# Simulated properties of Si3SnGeO9, polymorph F1 (part 2 of 5)

The nominal charges in Si3SnGeO9 are Si +4, Sn +2, Ge +4 and O -2. A structure search gave the polymorphs and their orderings their names. “The learned potential” is the interatomic potential of that search. PET-MAD and PET-OMat are open learned potentials, and are named wherever they're used. Our DFT code, like VASP, is a plane-wave DFT code. These logs supplement a report on the compound, whose other calculations supply the inputs that aren't derived here.

F1-28, an ordering of polymorph F1, as relaxed in r²SCAN+rVV10 with no U, in fractional coordinates:
P1; a 4.975, b 8.229, c 19.475, α 95.2, β 93.2, γ 92.9
Si 0.296 0.870 0.354
Si 0.258 0.666 0.610
Si 0.747 0.335 0.391
Si 0.232 0.295 0.604
Si 0.789 0.710 0.398
Si 0.259 0.177 0.450
Si 0.747 0.821 0.551
Si 0.318 0.365 0.849
Si 0.662 0.634 0.148
Si 0.742 0.840 0.893
Si 0.169 0.785 0.103
Si 0.813 0.210 0.894
Sn 0.695 0.585 0.745
Sn 0.304 0.413 0.257
Sn 0.693 0.063 0.246
Sn 0.304 0.931 0.757
Ge 0.722 0.133 0.651
Ge 0.252 0.159 0.106
Ge 0.256 0.673 0.949
Ge 0.740 0.332 0.047
O 0.006 0.781 0.601
O 0.515 0.305 0.444
O 0.338 0.995 0.424
O 0.546 0.307 0.633
O 0.181 0.190 0.529
O 0.835 0.810 0.473
O 0.999 0.220 0.402
O 0.490 0.692 0.556
O 0.659 0.002 0.575
O 0.480 0.715 0.368
O 0.984 0.796 0.346
O 0.063 0.201 0.659
O 0.140 0.478 0.597
O 0.861 0.523 0.404
O 0.621 0.290 0.313
O 0.389 0.711 0.688
O 0.642 0.044 0.724
O 0.370 0.956 0.287
O 0.005 0.304 0.108
O 0.530 0.816 0.952
O 0.368 0.484 0.921
O 0.477 0.790 0.136
O 0.129 0.669 0.030
O 0.869 0.326 0.966
O 0.985 0.715 0.893
O 0.481 0.177 0.041
O 0.610 0.516 0.075
O 0.503 0.210 0.863
O 0.008 0.288 0.840
O 0.973 0.706 0.156
O 0.086 0.967 0.089
O 0.876 0.024 0.905
O 0.587 0.798 0.817
O 0.410 0.198 0.188
O 0.594 0.545 0.214
O 0.390 0.452 0.782
Si has 4 O at 1.58–1.65 Å; Sn has 3 O at 2.03–2.24 Å; Ge has 4 O at 1.71–1.77 Å.
By those neighbours, the Si polyhedra share corners with one another and form chains and sheets; the Sn polyhedra share edges with one another and form isolated groups; the Ge polyhedra share corners with one another and form isolated groups and chains. All the bonds between cations and anions together form a three-dimensional network.

F1-1, one ordering of polymorph F1, as relaxed in r²SCAN+rVV10 with no U, in fractional coordinates:
P-1; a 4.986, b 8.206, c 19.466, α 95.3, β 93.0, γ 92.9
Si 2i 0.292 0.869 0.353
Si 2i 0.261 0.664 0.609
Si 2i 0.215 0.289 0.603
Si 2i 0.250 0.176 0.449
Si 2i 0.342 0.363 0.851
Si 2i 0.164 0.787 0.103
Sn 2i 0.701 0.587 0.743
Sn 2i 0.691 0.065 0.246
Ge 2i 0.254 0.161 0.104
Ge 2i 0.256 0.664 0.952
O 2i 0.011 0.780 0.598
O 2i 0.504 0.306 0.444
O 2i 0.332 0.995 0.423
O 2i 0.522 0.285 0.633
O 2i 0.170 0.184 0.528
O 2i 0.982 0.794 0.345
O 2i 0.146 0.476 0.595
O 2i 0.615 0.292 0.313
O 2i 0.633 0.044 0.714
O 2i 0.006 0.307 0.108
O 2i 0.515 0.819 0.960
O 2i 0.392 0.481 0.923
O 2i 0.470 0.792 0.136
O 2i 0.119 0.665 0.033
O 2i 0.034 0.287 0.843
O 2i 0.087 0.969 0.087
O 2i 0.589 0.800 0.813
O 2i 0.589 0.549 0.215
Si has 4 O at 1.58–1.65 Å; Sn has 3 O at 2.03–2.23 Å; Ge has 4 O at 1.73–1.76 Å.
By those neighbours, the Si polyhedra share corners with one another and form chains and sheets; the Sn polyhedra share edges with one another and form isolated groups; the Ge polyhedra share corners with one another and form chains. All the bonds between cations and anions together form a three-dimensional network.

F1-127, an ordering of polymorph F1, as relaxed in r²SCAN+rVV10 with no U, in fractional coordinates:
P1; a 4.969, b 8.223, c 19.441, α 95.5, β 93.2, γ 92.9
Si 0.313 0.865 0.349
Si 0.743 0.340 0.391
Si 0.197 0.292 0.602
Si 0.806 0.711 0.395
Si 0.745 0.829 0.546
Si 0.307 0.365 0.852
Si 0.699 0.629 0.150
Si 0.255 0.163 0.109
Si 0.742 0.840 0.892
Si 0.203 0.787 0.106
Si 0.797 0.210 0.898
Si 0.744 0.322 0.052
Sn 0.691 0.576 0.747
Sn 0.302 0.429 0.256
Sn 0.691 0.081 0.244
Sn 0.292 0.923 0.758
Ge 0.691 0.134 0.649
Ge 0.256 0.666 0.605
Ge 0.258 0.175 0.449
Ge 0.258 0.677 0.951
O 0.000 0.804 0.601
O 0.528 0.321 0.451
O 0.370 0.986 0.420
O 0.511 0.308 0.632
O 0.144 0.172 0.531
O 0.849 0.819 0.469
O 0.984 0.213 0.393
O 0.503 0.687 0.546
O 0.630 0.004 0.572
O 0.497 0.709 0.362
O 0.001 0.793 0.342
O 0.028 0.209 0.660
O 0.100 0.471 0.588
O 0.878 0.524 0.404
O 0.592 0.297 0.315
O 0.395 0.706 0.690
O 0.615 0.045 0.722
O 0.383 0.951 0.282
O 0.002 0.277 0.100
O 0.529 0.822 0.953
O 0.367 0.486 0.923
O 0.514 0.783 0.135
O 0.144 0.676 0.033
O 0.834 0.313 0.973
O 0.985 0.714 0.895
O 0.486 0.194 0.055
O 0.662 0.503 0.079
O 0.489 0.208 0.865
O 0.993 0.297 0.846
O 0.008 0.707 0.159
O 0.140 0.974 0.096
O 0.876 0.024 0.904
O 0.588 0.794 0.817
O 0.385 0.206 0.187
O 0.623 0.542 0.216
O 0.379 0.449 0.785
Si has 4 O at 1.58–1.64 Å; Sn has 3 O at 2.04–2.25 Å; Ge has 4 O at 1.70–1.78 Å.
By those neighbours, the Si polyhedra share corners with one another and form isolated groups, chains and sheets; the Sn polyhedra share edges with one another and form isolated groups; no two Ge share an anion. All the bonds between cations and anions together form a three-dimensional network.

A calculation below may use another cell or other axes, or relax the structure again.

## Vibrations at the zone centre, in DFT: polymorph F1 of Si3SnGeO9

Polymorph F1 of Si3SnGeO9 has several orderings, and each that is calculated stands for those nearest to it. At 300 K, ordering F1-28 (P1) stands for 66%, ordering F1-1 (P-1) stands for 17% and ordering F1-127 (P1) stands for 13% of the polymorph. Orderings that stand for the other 5% weren't taken further.

### Ordering F1-28 (P1)

#### The relaxed cell

Frequencies are curvatures of the energy at its minimum, and a low one moves a lot with a small error in the structure. So the cell and the atoms were relaxed again with the settings that give the forces: r²SCAN+rVV10 in our DFT code, with projector-augmented waves up to 500 eV and a mesh of 5×3×2 k-points through Γ. All the runs here are without spin polarisation or spin–orbit coupling. Our DFT code's steps follow, between which the energy can also shift slightly as the basis follows the cell. The aim was forces under 0.004 eV/Å and stresses under 0.01 GPa.

| Step | Energy above the lowest (meV/atom) | Largest force component (eV/Å) | Pressure (GPa) |
| --- | --- | --- | --- |
| 1 | 0.181 | 0.1666 | -0.349 |
| 2 | 0.054 | 0.0623 | 0.030 |
| 3 | 0.048 | 0.0902 | 0.073 |
| 4 | 0.004 | 0.0137 | 0.027 |
| 5 | 0.001 | 0.0054 | 0.010 |
| 6 | 0.000 | 0.0026 | 0.003 |

The volume went from 14.134 to 14.178 Å³ per atom. The total energy at rest is -1241.4490 eV per atom, which compares only with runs of the same build and settings. The space group is P1 and the point group 1. The gap on this mesh is 3.37 eV. The primitive cell that it returned, averaged over that symmetry, has these vectors, as rows in Å. They fix the Cartesian axes x, y and z of every tensor below:

```
 4.9807   0.0003   0.0035
-0.4112   8.2302   0.0029
-1.0858  -1.8339  19.3674
```

| Atom | Fractional coordinates in the primitive cell |
| --- | --- |
| O1 | 0.00805 0.78088 0.60043 |
| O2 | 0.51379 0.30575 0.44380 |
| O3 | 0.33710 0.99639 0.42410 |
| O4 | 0.54483 0.30548 0.63290 |
| O5 | 0.18206 0.19088 0.52936 |
| O6 | 0.83585 0.80898 0.47287 |
| O7 | 0.99830 0.22096 0.40225 |
| O8 | 0.49285 0.69309 0.55659 |
| O9 | 0.66287 0.00229 0.57473 |
| O10 | 0.48109 0.71649 0.36758 |
| O11 | 0.98534 0.79711 0.34643 |
| O12 | 0.06087 0.20221 0.65840 |
| O13 | 0.14255 0.47861 0.59710 |
| O14 | 0.85917 0.52307 0.40293 |
| O15 | 0.62257 0.29007 0.31215 |
| O16 | 0.38823 0.71019 0.68838 |
| O17 | 0.64190 0.04297 0.72274 |
| O18 | 0.37035 0.95703 0.28751 |
| O19 | 0.00132 0.30226 0.10743 |
| O20 | 0.52838 0.81527 0.95196 |
| O21 | 0.36568 0.48463 0.92071 |
| O22 | 0.47716 0.78838 0.13558 |
| O23 | 0.13047 0.67004 0.03033 |
| O24 | 0.86518 0.32442 0.96617 |
| O25 | 0.98608 0.71507 0.89367 |
| O26 | 0.47832 0.17802 0.04179 |
| O27 | 0.61146 0.51519 0.07526 |
| O28 | 0.50302 0.21101 0.86278 |
| O29 | 0.00817 0.28823 0.84088 |
| O30 | 0.97367 0.70573 0.15540 |
| O31 | 0.08886 0.96712 0.08954 |
| O32 | 0.87384 0.02370 0.90507 |
| O33 | 0.58962 0.79736 0.81687 |
| O34 | 0.40734 0.19864 0.18784 |
| O35 | 0.59540 0.54409 0.21392 |
| O36 | 0.38882 0.45315 0.78289 |
| Si1 | 0.29610 0.87087 0.35404 |
| Si2 | 0.25980 0.66586 0.61020 |
| Si3 | 0.74721 0.33502 0.39063 |
| Si4 | 0.23173 0.29498 0.60362 |
| Si5 | 0.78977 0.71044 0.39750 |
| Si6 | 0.25898 0.17829 0.44999 |
| Si7 | 0.74896 0.82065 0.55127 |
| Si8 | 0.31688 0.36504 0.84893 |
| Si9 | 0.66345 0.63278 0.14783 |
| Si10 | 0.74185 0.83921 0.89261 |
| Si11 | 0.17017 0.78437 0.10266 |
| Si12 | 0.81119 0.21015 0.89389 |
| Ge1 | 0.72258 0.13250 0.65084 |
| Ge2 | 0.24956 0.15941 0.10585 |
| Ge3 | 0.25548 0.67267 0.94945 |
| Ge4 | 0.73794 0.33080 0.04704 |
| Sn1 | 0.69325 0.58526 0.74519 |
| Sn2 | 0.30628 0.41260 0.25715 |
| Sn3 | 0.69164 0.06412 0.24572 |
| Sn4 | 0.30667 0.93021 0.75725 |

#### Displaced cells and force constants

Each atom that symmetry doesn't relate to an earlier one was moved by 0.015 Å, in as many directions as its site's symmetry needs, and in both senses unless symmetry turns one into the other. That takes 336 cells, where there would be 336 without symmetry. Our DFT code returned these energies in eV (at zero smearing) and forces along x, y and z in eV/Å, with the shifts in Å:

```
at rest; energy -69521.143003
O1 -0.00071 0.00101 0.00028
O2 0.00026 -0.00017 -0.00056
O3 0.00000 0.00099 0.00010
O4 0.00056 0.00017 -0.00048
O5 -0.00052 0.00036 0.00031
O6 0.00061 -0.00018 -0.00037
O7 0.00084 -0.00112 -0.00045
O8 0.00011 0.00019 0.00061
O9 0.00041 -0.00066 0.00020
O10 0.00061 -0.00006 0.00035
O11 -0.00059 -0.00015 0.00089
O12 0.00026 0.00056 -0.00055
O13 0.00037 -0.00061 -0.00075
O14 -0.00041 0.00065 0.00088
O15 0.00068 -0.00019 0.00010
O16 -0.00091 -0.00022 0.00009
O17 0.00002 -0.00004 0.00037
O18 0.00003 0.00042 -0.00041
O19 -0.00032 0.00061 0.00036
O20 -0.00044 -0.00081 0.00077
O21 0.00038 0.00050 0.00037
O22 -0.00050 0.00057 -0.00029
O23 -0.00062 -0.00060 0.00079
O24 0.00017 -0.00012 -0.00091
O25 0.00030 -0.00088 -0.00033
O26 0.00002 0.00031 -0.00027
O27 -0.00038 -0.00028 -0.00036
O28 0.00001 -0.00016 0.00026
O29 -0.00003 -0.00059 0.00038
O30 0.00057 0.00057 -0.00056
O31 0.00015 0.00038 -0.00006
O32 0.00002 0.00071 0.00034
O33 0.00012 0.00060 -0.00002
O34 0.00002 -0.00087 -0.00117
O35 0.00048 0.00127 -0.00059
O36 -0.00026 -0.00097 0.00070
Si1 0.00028 -0.00100 -0.00074
Si2 -0.00102 -0.00098 -0.00265
Si3 0.00044 0.00098 0.00192
Si4 0.00012 0.00013 0.00173
Si5 -0.00073 -0.00087 -0.00226
Si6 -0.00088 0.00091 -0.00125
Si7 0.00072 -0.00092 0.00068
Si8 0.00119 0.00059 -0.00263
Si9 -0.00127 -0.00167 0.00251
Si10 0.00091 0.00053 0.00122
Si11 0.00076 -0.00020 0.00074
Si12 -0.00033 -0.00001 -0.00087
Ge1 -0.00091 0.00059 -0.00013
Ge2 -0.00060 0.00018 -0.00030
Ge3 0.00018 -0.00040 -0.00066
Ge4 0.00027 0.00053 0.00114
Sn1 0.00012 -0.00080 0.00055
Sn2 -0.00038 0.00104 0.00052
Sn3 -0.00019 0.00011 0.00041
Sn4 0.00000 0.00006 0.00007

O1 moved by 0.01500 0.00000 0.00001; energy -69521.138636
O1 -0.58200 0.29265 -0.22381
O2 0.00056 -0.00057 -0.00072
O3 0.00037 -0.00002 0.00050
O4 0.00314 -0.00521 -0.00274
O5 0.00042 -0.00342 -0.00336
O6 0.00249 0.00092 0.02018
O7 0.00090 -0.00145 -0.00038
O8 0.10375 0.00735 -0.00609
O9 0.02825 -0.03351 0.00139
O10 0.00205 0.00039 0.00238
O11 -0.00188 -0.00050 0.00332
O12 -0.00221 -0.00298 -0.00235
O13 0.00483 -0.02416 -0.00307
O14 -0.00059 0.00336 0.00181
O15 0.00102 0.00005 0.00114
O16 0.03381 -0.01660 0.03036
O17 0.00401 0.00165 -0.00563
O18 -0.00067 -0.00048 0.00101
O19 0.00009 0.00040 0.00148
O20 -0.00082 -0.00097 0.00203
O21 0.00028 0.00075 0.00170
O22 -0.00013 0.00066 0.00072
O23 -0.00081 -0.00027 0.00298
O24 0.00000 0.00019 0.00115
O25 0.00085 -0.00096 0.00105
O26 -0.00037 0.00011 0.00081
O27 -0.00044 0.00005 0.00094
O28 0.00066 -0.00031 0.00113
O29 -0.00041 -0.00102 0.00130
O30 0.00029 0.00045 0.00047
O31 0.00016 0.00064 0.00080
O32 0.00007 0.00118 0.00116
O33 0.00112 0.00120 0.00229
O34 0.00042 -0.00083 0.00048
O35 0.00006 0.00083 0.00069
O36 -0.00063 -0.00276 0.00218
Si1 0.00091 0.00058 -0.00293
Si2 0.22596 -0.16121 0.05028
Si3 -0.00006 0.00002 0.00107
Si4 -0.00399 0.01238 0.00466
Si5 -0.00091 -0.00656 -0.01041
Si6 -0.00195 0.00329 0.00018
Si7 0.18791 -0.07600 0.12885
Si8 0.00152 0.00144 -0.00496
Si9 -0.00113 -0.00152 0.00018
Si10 0.00061 0.00018 -0.00128
Si11 0.00065 -0.00071 -0.00184
Si12 -0.00039 -0.00038 -0.00299
Ge1 -0.00013 0.01413 0.01979
Ge2 -0.00079 0.00022 -0.00270
Ge3 0.00031 -0.00018 -0.00358
Ge4 0.00053 0.00070 -0.00147
Sn1 -0.00619 0.00415 -0.00295
Sn2 -0.00017 0.00087 -0.00089
Sn3 -0.00008 0.00056 -0.00102
Sn4 -0.00124 -0.00874 -0.00526

O1 moved by -0.01500 0.00000 -0.00001; energy -69521.138670
O1 0.57808 -0.28089 0.23509
O2 -0.00004 0.00023 -0.00042
O3 -0.00037 0.00197 -0.00032
O4 -0.00206 0.00560 0.00177
O5 -0.00147 0.00415 0.00398
O6 -0.00097 -0.00127 -0.02059
O7 0.00078 -0.00078 -0.00052
O8 -0.10357 -0.00761 0.00650
O9 -0.02775 0.03298 -0.00126
O10 -0.00081 -0.00051 -0.00164
O11 0.00069 0.00020 -0.00153
O12 0.00277 0.00410 0.00126
O13 -0.00441 0.02320 0.00156
O14 -0.00022 -0.00203 -0.00004
O15 0.00034 -0.00043 -0.00094
O16 -0.03515 0.01571 -0.02942
O17 -0.00397 -0.00172 0.00641
O18 0.00074 0.00132 -0.00183
O19 -0.00073 0.00083 -0.00075
O20 -0.00005 -0.00066 -0.00049
O21 0.00047 0.00025 -0.00095
O22 -0.00087 0.00048 -0.00130
O23 -0.00043 -0.00093 -0.00139
O24 0.00034 -0.00044 -0.00296
O25 -0.00025 -0.00079 -0.00171
O26 0.00041 0.00052 -0.00135
O27 -0.00032 -0.00061 -0.00166
O28 -0.00063 -0.00001 -0.00061
O29 0.00035 -0.00017 -0.00053
O30 0.00086 0.00069 -0.00159
O31 0.00014 0.00013 -0.00091
O32 -0.00003 0.00024 -0.00049
O33 -0.00088 0.00002 -0.00231
O34 -0.00037 -0.00090 -0.00282
O35 0.00090 0.00170 -0.00186
O36 0.00011 0.00082 -0.00077
Si1 -0.00036 -0.00255 0.00145
Si2 -0.21036 0.14305 -0.05195
Si3 0.00094 0.00194 0.00278
Si4 0.00426 -0.01218 -0.00117
Si5 -0.00053 0.00472 0.00579
Si6 0.00021 -0.00145 -0.00267
Si7 -0.20166 0.08082 -0.14166
Si8 0.00086 -0.00025 -0.00031
Si9 -0.00142 -0.00181 0.00483
Si10 0.00121 0.00087 0.00370
Si11 0.00086 0.00030 0.00331
Si12 -0.00027 0.00037 0.00124
Ge1 -0.00178 -0.01305 -0.02014
Ge2 -0.00041 0.00014 0.00210
Ge3 0.00004 -0.00062 0.00225
Ge4 0.00002 0.00036 0.00374
Sn1 0.00633 -0.00568 0.00400
Sn2 -0.00058 0.00121 0.00192
Sn3 -0.00030 -0.00034 0.00184
Sn4 0.00134 0.00879 0.00534

O1 moved by -0.00075 0.01498 0.00001; energy -69521.140798
O1 0.30846 -0.27872 0.11077
O2 0.00047 0.00124 -0.00023
O3 -0.00024 0.00188 -0.00109
O4 -0.00528 0.01070 -0.00068
O5 -0.00135 0.00927 0.00369
O6 -0.00424 -0.01106 -0.01718
O7 0.00051 -0.00026 -0.00058
O8 -0.01143 -0.01720 0.00578
O9 -0.03472 0.02846 -0.00182
O10 -0.00048 -0.00083 -0.00130
O11 -0.00012 -0.00022 -0.00045
O12 0.00310 0.01135 -0.00026
O13 -0.02425 0.05842 -0.00323
O14 0.00005 -0.00146 0.00115
O15 0.00053 -0.00011 -0.00010
O16 -0.01692 -0.00377 -0.01511
O17 -0.00304 -0.00033 0.00567
O18 0.00052 0.00095 -0.00146
O19 -0.00053 0.00073 -0.00018
O20 -0.00028 -0.00082 0.00017
O21 0.00047 0.00036 -0.00069
O22 -0.00068 0.00051 -0.00080
O23 -0.00051 -0.00080 -0.00032
O24 0.00031 -0.00019 -0.00190
O25 0.00017 -0.00133 -0.00103
O26 0.00021 0.00043 -0.00079
O27 -0.00036 -0.00044 -0.00101
O28 -0.00032 0.00078 -0.00003
O29 0.00050 0.00048 -0.00041
O30 0.00071 0.00061 -0.00107
O31 0.00015 0.00025 -0.00048
O32 -0.00017 0.00054 0.00012
O33 0.00203 -0.00276 -0.00149
O34 -0.00020 -0.00083 -0.00196
O35 0.00067 0.00143 -0.00119
O36 0.00153 0.00135 -0.00143
Si1 0.00002 -0.00124 0.00130
Si2 -0.15316 0.15864 -0.02438
Si3 0.00079 0.00036 0.00116
Si4 0.00481 -0.03115 0.00236
Si5 -0.00154 0.00384 0.00183
Si6 -0.00028 -0.00360 -0.00080
Si7 -0.06461 0.08022 -0.04902
Si8 0.00109 -0.00155 0.00005
Si9 -0.00134 -0.00170 0.00365
Si10 0.00121 0.00107 0.00199
Si11 0.00081 0.00008 0.00204
Si12 -0.00059 -0.00043 0.00001
Ge1 0.00051 -0.02063 -0.01992
Ge2 -0.00050 0.00015 0.00087
Ge3 0.00009 -0.00017 0.00091
Ge4 0.00016 0.00039 0.00241
Sn1 -0.00017 -0.00189 0.00483
Sn2 -0.00049 0.00117 0.00111
Sn3 -0.00030 -0.00032 0.00114
Sn4 -0.00177 0.00817 -0.00060

O1 moved by 0.00075 -0.01498 -0.00001; energy -69521.140725
O1 -0.32158 0.28841 -0.11166
O2 0.00007 -0.00156 -0.00093
O3 0.00025 0.00004 0.00125
O4 0.00648 -0.01040 -0.00025
O5 0.00032 -0.00861 -0.00321
O6 0.00557 0.01052 0.01679
O7 0.00116 -0.00197 -0.00034
O8 0.01197 0.01779 -0.00460
O9 0.03476 -0.02932 0.00196
O10 0.00172 0.00070 0.00205
O11 -0.00108 -0.00009 0.00227
O12 -0.00261 -0.01026 -0.00079
O13 0.02575 -0.06122 0.00171
O14 -0.00086 0.00283 0.00064
O15 0.00083 -0.00026 0.00029
O16 0.01521 0.00349 0.01532
O17 0.00305 0.00021 -0.00489
O18 -0.00046 -0.00012 0.00065
O19 -0.00011 0.00049 0.00091
O20 -0.00059 -0.00081 0.00137
O21 0.00028 0.00064 0.00145
O22 -0.00032 0.00063 0.00022
O23 -0.00072 -0.00041 0.00192
O24 0.00003 -0.00005 0.00010
O25 0.00043 -0.00043 0.00038
O26 -0.00017 0.00019 0.00026
O27 -0.00041 -0.00012 0.00030
O28 0.00035 -0.00110 0.00055
O29 -0.00056 -0.00167 0.00118
O30 0.00044 0.00053 -0.00004
O31 0.00015 0.00052 0.00037
O32 0.00021 0.00088 0.00056
O33 -0.00178 0.00397 0.00147
O34 0.00025 -0.00090 -0.00037
O35 0.00030 0.00110 0.00003
O36 -0.00205 -0.00327 0.00283
Si1 0.00054 -0.00070 -0.00280
Si2 0.16358 -0.16630 0.02134
Si3 0.00009 0.00156 0.00271
Si4 -0.00463 0.03153 0.00113
Si5 0.00009 -0.00573 -0.00655
Si6 -0.00151 0.00547 -0.00155
Si7 0.06470 -0.08303 0.04959
Si8 0.00129 0.00274 -0.00533
Si9 -0.00120 -0.00163 0.00135
Si10 0.00061 -0.00001 0.00041
Si11 0.00070 -0.00050 -0.00058
Si12 -0.00007 0.00041 -0.00178
Ge1 -0.00227 0.02186 0.01964
Ge2 -0.00069 0.00022 -0.00148
Ge3 0.00026 -0.00062 -0.00225
Ge4 0.00039 0.00067 -0.00016
Sn1 0.00043 0.00026 -0.00372
Sn2 -0.00027 0.00091 -0.00008
Sn3 -0.00008 0.00055 -0.00033
Sn4 0.00178 -0.00801 0.00073

O1 moved by -0.00084 -0.00141 0.01491; energy -69521.141295
O1 -0.21778 0.10763 -0.23057
O2 0.00113 0.00030 -0.00159
O3 0.00039 -0.00258 0.00010
O4 -0.00043 -0.00204 -0.00585
O5 -0.00007 -0.00374 -0.00838
O6 0.02118 -0.00503 0.04977
O7 0.00089 -0.00129 -0.00066
O8 0.00182 0.00677 -0.01761
O9 0.01007 -0.01406 -0.01631
O10 0.00455 0.00068 0.00650
O11 -0.00357 -0.00152 0.00643
O12 0.00034 0.00131 -0.00598
O13 0.00427 -0.00737 -0.01379
O14 -0.00047 0.00724 0.00381
O15 0.00160 0.00068 0.00283
O16 0.03229 -0.01465 0.01589
O17 0.00267 0.00464 -0.00604
O18 -0.00168 -0.00204 0.00321
O19 0.00078 0.00005 0.00334
O20 -0.00142 -0.00124 0.00393
O21 0.00020 0.00134 0.00382
O22 0.00049 0.00078 0.00238
O23 -0.00112 0.00027 0.00653
O24 -0.00027 0.00078 0.00469
O25 0.00166 -0.00132 0.00318
O26 -0.00102 -0.00024 0.00263
O27 -0.00055 0.00062 0.00310
O28 0.00133 0.00003 0.00279
O29 -0.00097 -0.00149 0.00302
O30 -0.00018 0.00023 0.00217
O31 0.00018 0.00103 0.00221
O32 0.00005 0.00157 0.00262
O33 0.00214 0.00081 0.00434
O34 0.00102 -0.00069 0.00323
O35 -0.00065 0.00009 0.00285
O36 -0.00358 -0.00446 0.00412
Si1 0.00135 0.00441 -0.00653
Si2 0.02819 -0.03199 0.06603
Si3 -0.00124 -0.00346 -0.00057
Si4 -0.00005 0.00452 0.01276
Si5 0.00017 -0.01339 -0.02381
Si6 -0.00215 0.00524 0.00469
Si7 0.11997 -0.03973 0.15112
Si8 0.00155 0.00191 -0.00875
Si9 -0.00087 -0.00125 -0.00370
Si10 0.00044 0.00007 -0.00538
Si11 0.00048 -0.00152 -0.00605
Si12 -0.00065 -0.00122 -0.00725
Ge1 0.00067 0.00221 0.01939
Ge2 -0.00110 0.00030 -0.00670
Ge3 0.00053 0.00014 -0.00822
Ge4 0.00097 0.00095 -0.00586
Sn1 0.00061 0.00485 -0.00303
Sn2 0.00020 0.00046 -0.00330
Sn3 0.00012 0.00123 -0.00331
Sn4 -0.00448 -0.00681 -0.00423

O1 moved by 0.00084 0.00141 -0.01491; energy -69521.141264
O1 0.22704 -0.10998 0.23617
O2 -0.00063 -0.00063 0.00051
O3 -0.00039 0.00459 0.00013
O4 0.00152 0.00242 0.00485
O5 -0.00098 0.00450 0.00910
O6 -0.02065 0.00495 -0.05198
O7 0.00080 -0.00094 -0.00021
O8 -0.00177 -0.00646 0.01904
O9 -0.00927 0.01273 0.01682
O10 -0.00339 -0.00083 -0.00586
O11 0.00243 0.00123 -0.00469
O12 0.00020 -0.00015 0.00485
O13 -0.00370 0.00656 0.01218
O14 -0.00033 -0.00600 -0.00204
O15 -0.00024 -0.00106 -0.00261
O16 -0.03354 0.01399 -0.01548
O17 -0.00262 -0.00470 0.00674
O18 0.00175 0.00290 -0.00405
O19 -0.00142 0.00117 -0.00263
O20 0.00055 -0.00038 -0.00240
O21 0.00055 -0.00035 -0.00309
O22 -0.00149 0.00036 -0.00296
O23 -0.00011 -0.00148 -0.00496
O24 0.00061 -0.00103 -0.00652
O25 -0.00106 -0.00043 -0.00385
O26 0.00106 0.00087 -0.00317
O27 -0.00022 -0.00118 -0.00383
O28 -0.00130 -0.00034 -0.00228
O29 0.00091 0.00031 -0.00227
O30 0.00133 0.00091 -0.00330
O31 0.00012 -0.00026 -0.00233
O32 -0.00001 -0.00016 -0.00195
O33 -0.00188 0.00038 -0.00439
O34 -0.00098 -0.00104 -0.00558
O35 0.00161 0.00244 -0.00403
O36 0.00303 0.00252 -0.00274
Si1 -0.00080 -0.00646 0.00504
Si2 -0.03151 0.03121 -0.07208
Si3 0.00215 0.00546 0.00436
Si4 0.00033 -0.00445 -0.00930
Si5 -0.00165 0.01179 0.01943
Si6 0.00039 -0.00346 -0.00731
Si7 -0.12744 0.04071 -0.15317
Si8 0.00083 -0.00073 0.00350
Si9 -0.00168 -0.00209 0.00873
Si10 0.00139 0.00098 0.00782
Si11 0.00103 0.00111 0.00754
Si12 -0.00001 0.00121 0.00552
Ge1 -0.00250 -0.00103 -0.01952
Ge2 -0.00009 0.00006 0.00611
Ge3 -0.00017 -0.00094 0.00691
Ge4 -0.00043 0.00011 0.00815
Sn1 -0.00033 -0.00644 0.00418
Sn2 -0.00096 0.00163 0.00435
Sn3 -0.00050 -0.00102 0.00413
Sn4 0.00442 0.00694 0.00442

O2 moved by 0.01500 0.00000 0.00001; energy -69521.138892
O1 -0.00042 0.00123 0.00121
O2 -0.54847 -0.27307 0.23502
O3 0.00088 0.02054 0.01170
O4 -0.00149 -0.00050 -0.00265
O5 0.02232 0.01456 -0.02702
O6 -0.00023 0.00392 0.00573
O7 0.10965 -0.00899 0.00640
O8 -0.00123 -0.00003 0.00190
O9 0.00010 0.00147 0.00104
O10 -0.00259 0.00447 0.00166
O11 0.00215 0.00578 0.00165
O12 0.00208 0.00107 -0.00499
O13 0.00122 -0.00496 -0.00213
O14 0.01743 0.03468 -0.01224
O15 -0.00041 -0.00236 -0.01706
O16 -0.00121 -0.00057 -0.00042
O17 0.00078 0.00092 -0.00080
O18 -0.00110 -0.00021 0.00269
O19 -0.00076 0.00080 -0.00081
O20 -0.00006 -0.00064 -0.00043
O21 0.00045 0.00010 -0.00101
O22 -0.00098 0.00060 -0.00126
O23 -0.00042 -0.00094 -0.00133
O24 0.00035 -0.00049 -0.00313
O25 -0.00015 -0.00064 -0.00150
O26 0.00044 0.00054 -0.00143
O27 -0.00030 -0.00059 -0.00171
O28 -0.00036 -0.00025 -0.00080
O29 0.00025 -0.00046 -0.00074
O30 0.00095 0.00077 -0.00154
O31 0.00010 0.00004 -0.00092
O32 0.00000 0.00049 -0.00058
O33 -0.00032 0.00057 -0.00177
O34 -0.00056 -0.00143 -0.00337
O35 0.00087 0.00237 -0.00220
O36 0.00010 -0.00062 -0.00058
Si1 -0.00118 -0.00835 -0.01261
Si2 -0.00024 0.00155 -0.00276
Si3 0.20139 0.07027 -0.15852
Si4 0.00159 0.00972 0.01828
Si5 0.00578 -0.02118 -0.00610
Si6 0.19113 0.15329 -0.04111
Si7 0.00209 -0.00423 -0.00491
Si8 0.00106 0.00048 -0.00017
Si9 -0.00152 -0.00210 0.00494
Si10 0.00115 0.00049 0.00374
Si11 0.00083 0.00028 0.00311
Si12 -0.00019 0.00047 0.00190
Ge1 -0.00243 -0.00166 0.00167
Ge2 -0.00034 0.00019 0.00217
Ge3 -0.00004 -0.00053 0.00214
Ge4 -0.00002 0.00037 0.00388
Sn1 -0.00010 -0.00044 0.00186
Sn2 0.00229 -0.00040 0.00252
Sn3 -0.00015 0.00421 0.00204
Sn4 -0.00012 -0.00056 0.00139

O2 moved by -0.01500 0.00000 -0.00001; energy -69521.138881
O1 -0.00102 0.00080 -0.00064
O2 0.54972 0.28345 -0.22321
O3 -0.00055 -0.01826 -0.01137
O4 0.00264 0.00085 0.00169
O5 -0.02359 -0.01432 0.02827
O6 0.00143 -0.00426 -0.00646
O7 -0.10796 0.00606 -0.00820
O8 0.00147 0.00040 -0.00068
O9 0.00070 -0.00280 -0.00065
O10 0.00376 -0.00456 -0.00097
O11 -0.00327 -0.00600 0.00013
O12 -0.00157 0.00004 0.00394
O13 -0.00047 0.00377 0.00065
O14 -0.01806 -0.03270 0.01364
O15 0.00142 0.00203 0.01762
O16 -0.00060 0.00014 0.00060
O17 -0.00075 -0.00101 0.00155
O18 0.00119 0.00107 -0.00352
O19 0.00013 0.00043 0.00153
O20 -0.00081 -0.00098 0.00197
O21 0.00030 0.00090 0.00176
O22 -0.00002 0.00054 0.00069
O23 -0.00082 -0.00026 0.00293
O24 -0.00001 0.00024 0.00133
O25 0.00075 -0.00112 0.00085
O26 -0.00040 0.00009 0.00090
O27 -0.00047 0.00004 0.00100
O28 0.00039 -0.00007 0.00132
O29 -0.00031 -0.00072 0.00151
O30 0.00020 0.00037 0.00042
O31 0.00020 0.00073 0.00081
O32 0.00004 0.00093 0.00126
O33 0.00056 0.00064 0.00175
O34 0.00062 -0.00029 0.00104
O35 0.00010 0.00015 0.00103
O36 -0.00062 -0.00132 0.00198
Si1 0.00172 0.00629 0.01101
Si2 -0.00183 -0.00354 -0.00253
Si3 -0.18672 -0.06300 0.14755
Si4 -0.00142 -0.00954 -0.01495
Si5 -0.00717 0.01930 0.00160
Si6 -0.20730 -0.16717 0.04083
Si7 -0.00061 0.00240 0.00627
Si8 0.00132 0.00071 -0.00511
Si9 -0.00102 -0.00123 0.00006
Si10 0.00067 0.00056 -0.00133
Si11 0.00068 -0.00070 -0.00164
Si12 -0.00047 -0.00049 -0.00366
Ge1 0.00063 0.00285 -0.00193
Ge2 -0.00086 0.00018 -0.00278
Ge3 0.00040 -0.00027 -0.00348
Ge4 0.00056 0.00070 -0.00162
Sn1 0.00034 -0.00115 -0.00076
Sn2 -0.00311 0.00251 -0.00150
Sn3 -0.00022 -0.00406 -0.00122
Sn4 0.00012 0.00069 -0.00125

O2 moved by -0.00075 0.01498 0.00001; energy -69521.141062
O1 -0.00113 0.00238 0.00082
O2 -0.24375 -0.26996 0.06663
O3 0.01920 0.05105 0.02111
O4 -0.00021 -0.00139 -0.00196
O5 0.01373 -0.00339 -0.01661
O6 0.00038 0.00653 0.00294
O7 0.00347 -0.01866 0.00504
O8 -0.00008 0.00331 0.00303
O9 0.00000 0.00247 -0.00124
O10 -0.00449 0.01028 0.00068
O11 0.00519 0.01014 0.00264
O12 0.00099 0.00042 -0.00339
O13 0.00060 -0.00455 -0.00015
O14 0.02590 0.03307 -0.01515
O15 0.00466 -0.01549 -0.00842
O16 -0.00106 -0.00011 0.00086
O17 0.00068 0.00060 -0.00075
O18 -0.00227 0.00057 0.00559
O19 -0.00052 0.00059 -0.00022
O20 -0.00027 -0.00073 0.00024
O21 0.00040 0.00031 -0.00025
O22 -0.00081 0.00073 -0.00064
O23 -0.00052 -0.00073 -0.00014
O24 0.00025 -0.00029 -0.00195
O25 0.00010 -0.00075 -0.00085
O26 0.00020 0.00041 -0.00081
O27 -0.00033 -0.00039 -0.00104
O28 -0.00014 -0.00023 -0.00024
O29 0.00008 -0.00057 -0.00014
O30 0.00087 0.00085 -0.00105
O31 0.00010 0.00021 -0.00039
O32 0.00002 0.00062 -0.00009
O33 -0.00012 0.00071 -0.00078
O34 0.00068 -0.00230 -0.00228
O35 0.00109 0.00208 -0.00150
O36 -0.00018 -0.00095 0.00017
Si1 0.00100 -0.02026 -0.02504
Si2 0.00076 -0.00123 -0.00589
Si3 0.03183 0.06668 -0.02929
Si4 0.00178 0.01023 0.01115
Si5 0.00409 -0.03107 -0.00133
Si6 0.13790 0.17439 -0.01642
Si7 0.00072 -0.00916 -0.00128
Si8 0.00114 0.00063 -0.00154
Si9 -0.00136 -0.00232 0.00392
Si10 0.00101 0.00049 0.00235
Si11 0.00070 -0.00012 0.00165
Si12 -0.00026 0.00024 0.00044
Ge1 -0.00185 0.00017 0.00305
Ge2 -0.00041 0.00032 0.00072
Ge3 0.00008 -0.00047 0.00058
Ge4 0.00016 0.00048 0.00241
Sn1 -0.00004 -0.00045 0.00087
Sn2 -0.00075 0.00126 0.00415
Sn3 0.00091 0.00416 -0.00087
Sn4 -0.00014 -0.00076 0.00064

O2 moved by 0.00075 -0.01498 -0.00001; energy -69521.141032
O1 -0.00029 -0.00036 -0.00024
O2 0.25687 0.27744 -0.07006
O3 -0.01986 -0.05052 -0.02133
O4 0.00135 0.00173 0.00100
O5 -0.01497 0.00421 0.01738
O6 0.00083 -0.00690 -0.00367
O7 -0.00192 0.01666 -0.00593
O8 0.00030 -0.00293 -0.00177
O9 0.00081 -0.00378 0.00166
O10 0.00573 -0.01045 -0.00003
O11 -0.00642 -0.01046 -0.00095
O12 -0.00046 0.00070 0.00230
O13 0.00013 0.00331 -0.00135
O14 -0.02609 -0.03142 0.01664
O15 -0.00341 0.01502 0.00903
O16 -0.00076 -0.00032 -0.00067
O17 -0.00065 -0.00069 0.00151
O18 0.00238 0.00034 -0.00653
O19 -0.00012 0.00064 0.00095
O20 -0.00061 -0.00089 0.00131
O21 0.00035 0.00069 0.00100
O22 -0.00019 0.00041 0.00006
O23 -0.00072 -0.00047 0.00174
O24 0.00008 0.00005 0.00015
O25 0.00050 -0.00100 0.00020
O26 -0.00017 0.00021 0.00028
O27 -0.00044 -0.00016 0.00033
O28 0.00017 -0.00009 0.00076
O29 -0.00014 -0.00061 0.00091
O30 0.00027 0.00028 -0.00007
O31 0.00020 0.00057 0.00028
O32 0.00003 0.00080 0.00077
O33 0.00037 0.00050 0.00076
O34 -0.00062 0.00057 -0.00005
O35 -0.00014 0.00043 0.00034
O36 -0.00035 -0.00099 0.00123
Si1 -0.00047 0.01831 0.02387
Si2 -0.00279 -0.00070 0.00056
Si3 -0.03171 -0.06575 0.03408
Si4 -0.00156 -0.00996 -0.00767
Si5 -0.00556 0.02936 -0.00317
Si6 -0.15089 -0.17848 0.01533
Si7 0.00072 0.00731 0.00259
Si8 0.00123 0.00056 -0.00374
Si9 -0.00118 -0.00101 0.00108
Si10 0.00081 0.00057 0.00005
Si11 0.00081 -0.00029 -0.00018
Si12 -0.00040 -0.00025 -0.00221
Ge1 0.00003 0.00099 -0.00333
Ge2 -0.00079 0.00004 -0.00133
Ge3 0.00028 -0.00032 -0.00193
Ge4 0.00039 0.00058 -0.00016
Sn1 0.00028 -0.00113 0.00022
Sn2 -0.00008 0.00090 -0.00313
Sn3 -0.00131 -0.00407 0.00166
Sn4 0.00015 0.00088 -0.00051

O2 moved by -0.00084 -0.00141 0.01491; energy -69521.140681
O1 -0.00085 0.00121 -0.00086
O2 0.27707 0.11943 -0.28233
O3 0.00023 -0.00570 -0.02080
O4 0.00229 -0.00036 0.00531
O5 -0.03262 -0.01662 0.02214
O6 0.00208 -0.00409 -0.01251
O7 -0.01284 0.00607 -0.02039
O8 0.00149 0.00220 -0.00109
O9 0.00109 -0.00564 -0.00017
O10 0.00055 -0.00279 -0.00371
O11 -0.00099 -0.00246 -0.00314
O12 -0.00174 -0.00108 0.00546
O13 0.00010 0.00558 0.00217
O14 -0.01146 -0.01648 -0.00408
O15 -0.01784 0.00026 0.04905
O16 -0.00009 0.00076 0.00277
O17 -0.00167 -0.00233 0.00374
O18 0.00292 0.00371 -0.00564
O19 0.00092 0.00006 0.00364
O20 -0.00149 -0.00129 0.00413
O21 0.00016 0.00161 0.00425
O22 0.00083 0.00078 0.00253
O23 -0.00115 0.00036 0.00675
O24 -0.00032 0.00088 0.00529
O25 0.00157 -0.00153 0.00297
O26 -0.00114 -0.00033 0.00295
O27 -0.00059 0.00061 0.00329
O28 0.00108 0.00010 0.00323
O29 -0.00082 -0.00099 0.00345
O30 -0.00041 0.00012 0.00211
O31 0.00023 0.00130 0.00239
O32 0.00010 0.00134 0.00290
O33 0.00126 0.00083 0.00494
O34 0.00153 0.00023 0.00428
O35 -0.00127 -0.00196 0.00342
O36 -0.00147 -0.00216 0.00435
Si1 -0.00063 0.00084 0.01217
Si2 -0.00189 -0.00695 -0.00513
Si3 -0.15921 -0.04966 0.19728
Si4 0.00047 -0.00794 -0.01960
Si5 -0.00331 0.01201 0.01047
Si6 -0.03552 -0.03409 0.07242
Si7 -0.00275 0.00294 0.01166
Si8 0.00163 0.00104 -0.00951
Si9 -0.00063 -0.00084 -0.00388
Si10 0.00022 0.00060 -0.00588
Si11 0.00041 -0.00169 -0.00596
Si12 -0.00076 -0.00137 -0.00858
Ge1 -0.00002 0.00633 -0.00729
Ge2 -0.00124 0.00025 -0.00725
Ge3 0.00079 -0.00003 -0.00853
Ge4 0.00103 0.00107 -0.00652
Sn1 0.00063 -0.00153 -0.00364
Sn2 -0.00601 0.00710 -0.00676
Sn3 -0.00048 -0.01081 -0.00451
Sn4 0.00051 0.00111 -0.00371

O2 moved by 0.00084 0.00141 -0.01491; energy -69521.140642
O1 -0.00059 0.00082 0.00141
O2 -0.29219 -0.12481 0.29103
O3 -0.00006 0.00816 0.02118
O4 -0.00117 0.00069 -0.00626
O5 0.03092 0.01691 -0.02116
O6 -0.00086 0.00375 0.01176
O7 0.01488 -0.00837 0.01975
O8 -0.00125 -0.00181 0.00230
O9 -0.00028 0.00429 0.00054
O10 0.00064 0.00271 0.00446
O11 -0.00015 0.00221 0.00498
O12 0.00226 0.00220 -0.00656
O13 0.00063 -0.00680 -0.00368
O14 0.01086 0.01796 0.00596
O15 0.01987 -0.00066 -0.05054
O16 -0.00173 -0.00120 -0.00262
O17 0.00171 0.00224 -0.00300
O18 -0.00291 -0.00290 0.00494
O19 -0.00157 0.00117 -0.00293
O20 0.00062 -0.00034 -0.00260
O21 0.00059 -0.00062 -0.00351
O22 -0.00184 0.00036 -0.00312
O23 -0.00009 -0.00157 -0.00518
O24 0.00066 -0.00113 -0.00713
O25 -0.00097 -0.00022 -0.00365
O26 0.00119 0.00096 -0.00350
O27 -0.00018 -0.00117 -0.00402
O28 -0.00105 -0.00042 -0.00272
O29 0.00076 -0.00019 -0.00270
O30 0.00156 0.00102 -0.00324
O31 0.00007 -0.00054 -0.00251
O32 -0.00006 0.00008 -0.00224
O33 -0.00102 0.00038 -0.00499
O34 -0.00150 -0.00197 -0.00665
O35 0.00223 0.00452 -0.00461
O36 0.00095 0.00024 -0.00296
Si1 0.00121 -0.00297 -0.01401
Si2 -0.00015 0.00498 -0.00013
Si3 0.17431 0.05570 -0.20152
Si4 -0.00023 0.00821 0.02310
Si5 0.00186 -0.01382 -0.01500
Si6 0.03438 0.03677 -0.07577
Si7 0.00419 -0.00478 -0.01024
Si8 0.00074 0.00015 0.00427
Si9 -0.00192 -0.00249 0.00891
Si10 0.00160 0.00045 0.00832
Si11 0.00111 0.00129 0.00746
Si12 0.00010 0.00136 0.00685
Ge1 -0.00181 -0.00512 0.00705
Ge2 0.00005 0.00011 0.00667
Ge3 -0.00043 -0.00077 0.00723
Ge4 -0.00049 -0.00001 0.00882
Sn1 -0.00039 -0.00007 0.00475
Sn2 0.00534 -0.00508 0.00784
Sn3 0.00011 0.01120 0.00533
Sn4 -0.00051 -0.00099 0.00387

O3 moved by 0.01500 0.00000 0.00001; energy -69521.142017
O1 -0.00034 0.00078 0.00068
O2 0.00094 0.01946 0.00147
O3 -0.13184 0.11084 0.02437
O4 -0.00053 0.00023 -0.00162
O5 -0.00263 -0.00912 -0.01379
O6 0.00978 -0.00088 -0.00011
O7 0.02848 -0.03486 0.00691
O8 -0.00006 -0.00020 0.00114
O9 0.00111 0.00019 0.00265
O10 0.00688 -0.02055 -0.00901
O11 0.01279 0.02155 0.01482
O12 0.00115 0.00119 -0.00181
O13 0.00040 -0.00298 -0.00170
O14 0.00378 -0.00241 0.00051
O15 0.00332 0.00034 0.00171
O16 -0.00105 -0.00050 0.00000
O17 0.00008 0.00028 0.00042
O18 -0.00743 -0.00015 -0.01440
O19 -0.00042 0.00072 0.00015
O20 -0.00035 -0.00078 0.00048
O21 0.00039 0.00040 0.00004
O22 -0.00041 0.00028 -0.00071
O23 -0.00061 -0.00071 0.00029
O24 0.00021 -0.00020 -0.00140
O25 0.00020 -0.00083 -0.00061
O26 0.00013 0.00038 -0.00055
O27 -0.00036 -0.00039 -0.00061
O28 -0.00008 -0.00016 0.00002
O29 0.00004 -0.00055 0.00012
O30 0.00044 0.00036 -0.00061
O31 0.00011 0.00036 -0.00032
O32 0.00001 0.00066 0.00013
O33 0.00005 0.00054 -0.00044
O34 0.00013 -0.00039 -0.00158
O35 0.00057 0.00114 -0.00060
O36 -0.00018 -0.00088 0.00037
Si1 0.04501 0.00766 0.01233
Si2 -0.00016 0.00047 -0.00306
Si3 -0.01870 0.00351 0.00217
Si4 0.00078 0.00228 0.00768
Si5 -0.01935 -0.00240 0.00223
Si6 0.07330 -0.09250 -0.03525
Si7 -0.00142 0.00026 -0.00169
Si8 0.00116 0.00053 -0.00202
Si9 -0.00154 -0.00134 0.00257
Si10 0.00097 0.00053 0.00181
Si11 0.00103 0.00016 0.00159
Si12 -0.00031 0.00008 -0.00025
Ge1 -0.00134 -0.00143 -0.00054
Ge2 -0.00049 -0.00001 0.00041
Ge3 0.00012 -0.00041 0.00001
Ge4 0.00018 0.00045 0.00173
Sn1 0.00003 -0.00061 0.00090
Sn2 0.00026 0.00173 0.00074
Sn3 -0.00429 -0.00208 0.00194
Sn4 0.00003 -0.00002 0.00033

O3 moved by -0.01500 0.00000 -0.00001; energy -69521.142025
O1 -0.00108 0.00124 -0.00010
O2 -0.00051 -0.01975 -0.00258
O3 0.13025 -0.11161 -0.02688
O4 0.00166 0.00011 0.00066
O5 0.00163 0.00989 0.01451
O6 -0.00855 0.00032 -0.00057
O7 -0.02712 0.03338 -0.00798
O8 0.00027 0.00056 0.00010
O9 -0.00030 -0.00150 -0.00221
O10 -0.00575 0.02024 0.00962
O11 -0.01406 -0.02218 -0.01334
O12 -0.00062 -0.00006 0.00072
O13 0.00033 0.00175 0.00019
O14 -0.00463 0.00375 0.00125
O15 -0.00199 -0.00072 -0.00156
O16 -0.00077 0.00006 0.00018
O17 -0.00005 -0.00037 0.00034
O18 0.00732 0.00104 0.01372
O19 -0.00022 0.00051 0.00057
O20 -0.00052 -0.00085 0.00106
O21 0.00035 0.00060 0.00071
O22 -0.00059 0.00086 0.00014
O23 -0.00063 -0.00049 0.00130
O24 0.00012 -0.00004 -0.00040
O25 0.00040 -0.00092 -0.00005
O26 -0.00009 0.00024 0.00002
O27 -0.00040 -0.00016 -0.00010
O28 0.00011 -0.00016 0.00050
O29 -0.00010 -0.00064 0.00065
O30 0.00071 0.00078 -0.00051
O31 0.00019 0.00041 0.00021
O32 0.00003 0.00075 0.00055
O33 0.00020 0.00066 0.00042
O34 -0.00008 -0.00135 -0.00076
O35 0.00040 0.00140 -0.00058
O36 -0.00035 -0.00105 0.00103
Si1 -0.04402 -0.00837 -0.01155
Si2 -0.00188 -0.00241 -0.00225
Si3 0.01973 -0.00162 0.00165
Si4 -0.00054 -0.00201 -0.00419
Si5 0.01793 0.00071 -0.00662
Si6 -0.07341 0.09555 0.03337
Si7 0.00288 -0.00209 0.00296
Si8 0.00122 0.00065 -0.00325
Si9 -0.00100 -0.00201 0.00244
Si10 0.00085 0.00053 0.00061
Si11 0.00047 -0.00058 -0.00013
Si12 -0.00035 -0.00009 -0.00151
Ge1 -0.00047 0.00260 0.00027
Ge2 -0.00071 0.00038 -0.00102
Ge3 0.00023 -0.00039 -0.00135
Ge4 0.00037 0.00061 0.00054
Sn1 0.00021 -0.00098 0.00019
Sn2 -0.00102 0.00036 0.00032
Sn3 0.00397 0.00237 -0.00110
Sn4 -0.00003 0.00014 -0.00020

O3 moved by -0.00075 0.01498 0.00001; energy -69521.138423
O1 -0.00173 0.00190 -0.00331
O2 0.01986 0.05130 -0.00155
O3 0.12431 -0.61089 -0.32414
O4 0.00281 0.00009 0.00356
O5 -0.00923 0.01249 0.03003
O6 0.00116 0.00282 -0.01551
O7 -0.03527 0.02978 -0.01318
O8 0.00232 0.00343 -0.00410
O9 0.00129 -0.00701 -0.00259
O10 -0.02516 0.04262 0.02095
O11 0.02181 0.01740 0.01862
O12 -0.00185 -0.00113 0.00391
O13 0.00061 0.00701 0.00196
O14 -0.00070 0.02836 -0.00594
O15 -0.00220 0.00123 -0.01499
O16 -0.00063 0.00070 -0.00023
O17 -0.00082 -0.00150 0.00163
O18 -0.00345 -0.01451 0.01160
O19 0.00003 0.00030 0.00138
O20 -0.00085 -0.00101 0.00208
O21 0.00028 0.00096 0.00191
O22 -0.00034 0.00065 0.00087
O23 -0.00085 -0.00021 0.00324
O24 -0.00003 0.00028 0.00141
O25 0.00079 -0.00113 0.00095
O26 -0.00040 0.00010 0.00087
O27 -0.00047 0.00025 0.00125
O28 0.00041 -0.00009 0.00138
O29 -0.00033 -0.00074 0.00159
O30 0.00044 0.00068 0.00079
O31 0.00014 0.00038 0.00091
O32 0.00005 0.00091 0.00132
O33 0.00049 0.00073 0.00191
O34 0.00012 -0.00158 0.00039
O35 0.00170 0.00317 0.00073
O36 -0.00062 -0.00127 0.00214
Si1 0.00516 0.13464 0.12642
Si2 -0.00283 -0.00828 -0.00022
Si3 -0.00820 -0.02810 0.03287
Si4 -0.00144 -0.00728 -0.01629
Si5 0.01241 -0.02661 0.02083
Si6 -0.10319 0.35870 0.10883
Si7 -0.00109 0.00265 0.01877
Si8 0.00134 0.00075 -0.00537
Si9 -0.00118 -0.00201 -0.00049
Si10 0.00065 0.00059 -0.00152
Si11 0.00067 -0.00064 -0.00262
Si12 -0.00048 -0.00047 -0.00382
Ge1 0.00012 0.00595 -0.00258
Ge2 -0.00077 0.00052 -0.00290
Ge3 0.00044 -0.00029 -0.00377
Ge4 0.00068 0.00051 -0.00171
Sn1 0.00047 -0.00167 -0.00092
Sn2 0.00094 -0.00588 0.00210
Sn3 0.00233 0.00952 0.00166
Sn4 0.00025 0.00096 -0.00110

O3 moved by 0.00075 -0.01498 -0.00001; energy -69521.138530
O1 0.00029 0.00014 0.00387
O2 -0.01883 -0.05027 0.00061
O3 -0.11183 0.58613 0.32103
O4 -0.00166 0.00024 -0.00448
O5 0.00797 -0.01169 -0.02903
O6 0.00009 -0.00312 0.01474
O7 0.03624 -0.03158 0.01208
O8 -0.00208 -0.00303 0.00533
O9 -0.00048 0.00565 0.00294
O10 0.02687 -0.04366 -0.02096
O11 -0.02312 -0.01745 -0.01719
O12 0.00236 0.00222 -0.00495
O13 0.00012 -0.00818 -0.00344
O14 -0.00004 -0.02690 0.00765
O15 0.00353 -0.00169 0.01498
O16 -0.00118 -0.00113 0.00042
O17 0.00084 0.00140 -0.00088
O18 0.00325 0.01548 -0.01167
O19 -0.00066 0.00091 -0.00065
O20 -0.00002 -0.00062 -0.00053
O21 0.00046 0.00004 -0.00114
O22 -0.00067 0.00051 -0.00143
O23 -0.00038 -0.00099 -0.00162
O24 0.00036 -0.00053 -0.00320
O25 -0.00018 -0.00063 -0.00159
O26 0.00043 0.00052 -0.00139
O27 -0.00030 -0.00080 -0.00196
O28 -0.00037 -0.00023 -0.00085
O29 0.00026 -0.00044 -0.00081
O30 0.00072 0.00047 -0.00190
O31 0.00016 0.00039 -0.00101
O32 -0.00001 0.00051 -0.00063
O33 -0.00024 0.00048 -0.00192
O34 -0.00004 -0.00022 -0.00272
O35 -0.00072 -0.00061 -0.00193
O36 0.00009 -0.00067 -0.00073
Si1 -0.00517 -0.14068 -0.13763
Si2 0.00079 0.00628 -0.00510
Si3 0.00891 0.03000 -0.02865
Si4 0.00166 0.00749 0.01963
Si5 -0.01398 0.02461 -0.02531
Si6 0.08986 -0.32736 -0.09849
Si7 0.00252 -0.00454 -0.01733
Si8 0.00104 0.00044 0.00007
Si9 -0.00137 -0.00137 0.00550
Si10 0.00117 0.00046 0.00391
Si11 0.00083 0.00021 0.00404
Si12 -0.00019 0.00046 0.00204
Ge1 -0.00193 -0.00471 0.00231
Ge2 -0.00043 -0.00014 0.00225
Ge3 -0.00008 -0.00051 0.00240
Ge4 -0.00013 0.00056 0.00394
Sn1 -0.00023 0.00007 0.00200
Sn2 -0.00170 0.00799 -0.00096
Sn3 -0.00257 -0.00907 -0.00088
Sn4 -0.00025 -0.00083 0.00122

O3 moved by -0.00084 -0.00141 0.01491; energy -69521.140352
O1 -0.00024 -0.00021 0.00049
O2 0.00982 0.01538 -0.01893
O3 0.02305 -0.26182 -0.37643
O4 0.00268 0.00134 0.00365
O5 -0.01269 0.03096 0.03139
O6 -0.00025 -0.00873 -0.01625
O7 0.00138 -0.00150 -0.01752
O8 0.00085 -0.00134 0.00032
O9 0.00270 -0.00254 0.00547
O10 -0.00864 0.01670 -0.00625
O11 0.01599 0.01838 -0.00258
O12 -0.00093 -0.00022 0.00467
O13 0.00013 0.00584 0.00217
O14 -0.00037 0.00636 -0.00681
O15 -0.00071 -0.00410 -0.01042
O16 0.00013 0.00034 0.00347
O17 -0.00197 -0.00187 0.00447
O18 -0.01509 0.00414 0.04781
O19 0.00088 -0.00042 0.00346
O20 -0.00156 -0.00132 0.00433
O21 0.00014 0.00170 0.00439
O22 0.00004 0.00195 0.00338
O23 -0.00110 0.00053 0.00724
O24 -0.00033 0.00093 0.00541
O25 0.00164 -0.00158 0.00316
O26 -0.00119 -0.00040 0.00297
O27 -0.00052 0.00097 0.00313
O28 0.00111 0.00017 0.00336
O29 -0.00082 -0.00096 0.00354
O30 0.00041 0.00115 0.00217
O31 0.00010 0.00083 0.00274
O32 0.00009 0.00132 0.00303
O33 0.00145 0.00067 0.00515
O34 0.00225 -0.00402 0.00302
O35 0.00028 0.00184 0.00115
O36 -0.00155 -0.00226 0.00438
Si1 0.00767 0.11658 0.24338
Si2 -0.00229 -0.00268 -0.00610
Si3 -0.00256 -0.00427 0.02171
Si4 -0.00265 -0.00771 -0.01512
Si5 0.00244 -0.00453 0.03273
Si6 -0.02739 0.06492 0.08165
Si7 -0.00343 0.00762 0.00468
Si8 0.00164 0.00092 -0.00967
Si9 -0.00068 -0.00371 -0.00264
Si10 0.00022 0.00067 -0.00626
Si11 -0.00026 -0.00235 -0.00779
Si12 -0.00080 -0.00140 -0.00884
Ge1 0.00040 0.00123 -0.00864
Ge2 -0.00096 0.00118 -0.00784
Ge3 0.00085 -0.00007 -0.00901
Ge4 0.00114 0.00112 -0.00657
Sn1 0.00053 -0.00102 -0.00366
Sn2 -0.00007 0.00081 0.00146
Sn3 0.00849 0.01338 -0.00399
Sn4 0.00054 0.00114 -0.00418

O3 moved by 0.00084 0.00141 -0.01491; energy -69521.140272
O1 -0.00120 0.00223 0.00006
O2 -0.00941 -0.01607 0.01770
O3 -0.02209 0.27796 0.39425
O4 -0.00155 -0.00100 -0.00463
O5 0.01131 -0.02968 -0.03035
O6 0.00145 0.00838 0.01549
O7 0.00068 -0.00114 0.01677
O8 -0.00061 0.00170 0.00089
O9 -0.00185 0.00121 -0.00501
O10 0.00992 -0.01708 0.00707
O11 -0.01734 -0.01887 0.00449
O12 0.00146 0.00135 -0.00577
O13 0.00060 -0.00704 -0.00368
O14 -0.00043 -0.00523 0.00864
O15 0.00211 0.00376 0.01082
O16 -0.00194 -0.00078 -0.00332
O17 0.00200 0.00179 -0.00373
O18 0.01553 -0.00344 -0.05034
O19 -0.00152 0.00165 -0.00275
O20 0.00069 -0.00030 -0.00281
O21 0.00061 -0.00071 -0.00366
O22 -0.00103 -0.00083 -0.00399
O23 -0.00013 -0.00175 -0.00568
O24 0.00067 -0.00118 -0.00725
O25 -0.00105 -0.00017 -0.00384
O26 0.00124 0.00102 -0.00352
O27 -0.00025 -0.00153 -0.00386
O28 -0.00108 -0.00049 -0.00285
O29 0.00076 -0.00022 -0.00278
O30 0.00073 -0.00003 -0.00329
O31 0.00020 -0.00006 -0.00287
O32 -0.00005 0.00010 -0.00237
O33 -0.00121 0.00053 -0.00521
O34 -0.00222 0.00235 -0.00537
O35 0.00067 0.00067 -0.00230
O36 0.00103 0.00034 -0.00300
Si1 -0.00821 -0.13231 -0.26020
Si2 0.00025 0.00074 0.00084
Si3 0.00342 0.00646 -0.01822
Si4 0.00287 0.00797 0.01864
Si5 -0.00394 0.00287 -0.03736
Si6 0.02571 -0.06276 -0.08532
Si7 0.00485 -0.00944 -0.00326
Si8 0.00073 0.00026 0.00444
Si9 -0.00187 0.00042 0.00765
Si10 0.00160 0.00038 0.00871
Si11 0.00178 0.00196 0.00932
Si12 0.00015 0.00139 0.00712
Ge1 -0.00221 -0.00006 0.00841
Ge2 -0.00024 -0.00084 0.00727
Ge3 -0.00050 -0.00073 0.00772
Ge4 -0.00060 -0.00006 0.00887
Sn1 -0.00029 -0.00057 0.00478
Sn2 -0.00069 0.00128 -0.00048
Sn3 -0.00899 -0.01336 0.00479
Sn4 -0.00054 -0.00102 0.00434

O4 moved by 0.01500 0.00000 0.00001; energy -69521.139109
O1 0.00186 -0.00470 -0.00109
O2 -0.00179 -0.00105 0.00098
O3 -0.00109 0.00316 0.00236
O4 -0.51490 0.14091 -0.16158
O5 0.01128 0.00823 0.02224
O6 0.00152 -0.00140 -0.00283
O7 0.00225 -0.00214 0.00318
O8 -0.00283 -0.00480 -0.00003
O9 0.00531 -0.02012 -0.00925
O10 0.00053 0.00004 0.00060
O11 -0.00041 -0.00009 0.00115
O12 0.09882 0.01500 -0.00999
O13 0.02950 -0.02842 0.00713
O14 -0.00027 -0.00060 0.00133
O15 0.00126 -0.00025 0.00187
O16 -0.00321 -0.00470 -0.00624
O17 -0.00244 -0.01050 0.00641
O18 -0.00032 0.00025 0.00062
O19 0.00002 0.00045 0.00128
O20 -0.00082 -0.00109 0.00203
O21 0.00049 0.00060 0.00070
O22 -0.00019 0.00064 0.00054
O23 -0.00076 -0.00040 0.00255
O24 0.00004 0.00022 0.00076
O25 0.00089 -0.00121 0.00091
O26 -0.00029 0.00016 0.00062
O27 -0.00044 -0.00002 0.00066
O28 -0.00001 0.00046 0.00093
O29 0.00020 -0.00030 0.00095
O30 0.00033 0.00045 0.00026
O31 0.00016 0.00060 0.00065
O32 0.00012 0.00122 0.00120
O33 -0.00079 0.00120 0.00286
O34 0.00037 -0.00082 0.00018
O35 0.00004 0.00077 0.00046
O36 -0.00088 -0.00152 -0.00183
Si1 0.00023 -0.00192 -0.00266
Si2 0.00629 0.01970 0.00474
Si3 -0.00062 0.00253 -0.00054
Si4 0.28814 -0.00979 0.12080
Si5 -0.00078 0.00025 -0.00167
Si6 0.00541 0.00014 -0.01386
Si7 -0.00350 0.00718 0.00439
Si8 0.00079 -0.00063 -0.00283
Si9 -0.00114 -0.00150 0.00066
Si10 0.00026 0.00049 -0.00187
Si11 0.00067 -0.00061 -0.00134
Si12 -0.00044 -0.00096 -0.00310
Ge1 0.07175 -0.10945 0.03060
Ge2 -0.00075 0.00018 -0.00228
Ge3 0.00020 0.00034 -0.00293
Ge4 0.00048 0.00064 -0.00096
Sn1 0.00661 -0.00152 0.00158
Sn2 -0.00028 0.00129 -0.00078
Sn3 -0.00018 0.00003 -0.00091
Sn4 0.00329 0.00341 0.00039

O4 moved by -0.01500 0.00000 -0.00001; energy -69521.138945
O1 -0.00334 0.00681 0.00167
O2 0.00234 0.00072 -0.00211
O3 0.00110 -0.00121 -0.00219
O4 0.54559 -0.13373 0.17267
O5 -0.01230 -0.00762 -0.02193
O6 -0.00031 0.00106 0.00211
O7 -0.00059 -0.00009 -0.00410
O8 0.00312 0.00522 0.00126
O9 -0.00474 0.01891 0.00966
O10 0.00068 -0.00017 0.00010
O11 -0.00076 -0.00020 0.00062
O12 -0.09840 -0.01472 0.00932
O13 -0.02940 0.02803 -0.00898
O14 -0.00054 0.00192 0.00043
O15 0.00009 -0.00013 -0.00168
O16 0.00142 0.00432 0.00649
O17 0.00232 0.01051 -0.00576
O18 0.00039 0.00060 -0.00146
O19 -0.00066 0.00078 -0.00057
O20 -0.00005 -0.00054 -0.00051
O21 0.00026 0.00039 0.00002
O22 -0.00082 0.00050 -0.00113
O23 -0.00048 -0.00081 -0.00098
O24 0.00030 -0.00047 -0.00260
O25 -0.00030 -0.00054 -0.00158
O26 0.00034 0.00046 -0.00117
O27 -0.00033 -0.00054 -0.00140
O28 0.00004 -0.00078 -0.00043
O29 -0.00026 -0.00089 -0.00019
O30 0.00082 0.00069 -0.00139
O31 0.00014 0.00017 -0.00078
O32 -0.00008 0.00020 -0.00054
O33 0.00105 0.00002 -0.00292
O34 -0.00033 -0.00091 -0.00254
O35 0.00093 0.00177 -0.00165
O36 0.00038 -0.00042 0.00319
Si1 0.00033 -0.00007 0.00120
Si2 -0.00848 -0.02195 -0.01016
Si3 0.00152 -0.00057 0.00440
Si4 -0.31860 0.00985 -0.13086
Si5 -0.00068 -0.00200 -0.00285
Si6 -0.00721 0.00169 0.01144
Si7 0.00498 -0.00912 -0.00306
Si8 0.00156 0.00180 -0.00242
Si9 -0.00141 -0.00183 0.00438
Si10 0.00157 0.00057 0.00433
Si11 0.00085 0.00021 0.00284
Si12 -0.00021 0.00096 0.00138
Ge1 -0.07120 0.10411 -0.02905
Ge2 -0.00044 0.00018 0.00171
Ge3 0.00015 -0.00114 0.00164
Ge4 0.00006 0.00042 0.00326
Sn1 -0.00634 -0.00002 -0.00045
Sn2 -0.00048 0.00079 0.00183
Sn3 -0.00021 0.00019 0.00175
Sn4 -0.00339 -0.00334 -0.00026

O4 moved by -0.00075 0.01498 0.00001; energy -69521.140737
O1 -0.00622 0.01155 -0.00122
O2 -0.00032 -0.00173 -0.00132
O3 0.00010 0.00084 0.00118
O4 0.15658 -0.29231 0.05464
O5 0.00293 -0.00975 0.00790
O6 -0.00038 0.00345 0.00292
O7 0.00144 -0.00202 0.00069
O8 0.00437 0.01077 -0.00127
O9 -0.01275 0.03417 0.01470
O10 0.00069 0.00038 0.00064
O11 -0.00061 0.00007 0.00134
O12 0.00173 -0.00990 0.00010
O13 -0.03138 0.02281 -0.01134
O14 -0.00052 0.00155 0.00049
O15 0.00087 -0.00032 -0.00005
O16 -0.00078 0.00822 0.00420
O17 0.00377 0.01949 -0.01728
O18 -0.00017 0.00030 0.00003
O19 -0.00027 0.00057 0.00047
O20 -0.00035 -0.00071 0.00097
O21 0.00016 0.00025 0.00153
O22 -0.00044 0.00061 -0.00012
O23 -0.00066 -0.00051 0.00130
O24 0.00008 -0.00032 -0.00092
O25 0.00022 0.00015 0.00031
O26 -0.00001 0.00028 -0.00019
O27 -0.00037 -0.00029 -0.00019
O28 0.00057 -0.00193 -0.00018
O29 -0.00095 -0.00239 0.00053
O30 0.00053 0.00057 -0.00039
O31 0.00014 0.00049 0.00005
O32 0.00037 0.00117 -0.00010
O33 -0.00495 0.00916 0.00133
O34 0.00010 -0.00091 -0.00099
O35 0.00043 0.00122 -0.00043
O36 -0.00202 -0.00403 0.00494
Si1 0.00042 -0.00146 -0.00178
Si2 -0.00464 -0.02893 -0.00424
Si3 -0.00058 0.00186 0.00312
Si4 -0.00509 0.06803 -0.00655
Si5 -0.00088 -0.00285 -0.00359
Si6 0.00102 0.00411 -0.00418
Si7 0.00479 -0.02374 -0.00173
Si8 0.00197 0.00560 -0.00564
Si9 -0.00125 -0.00165 0.00219
Si10 0.00038 -0.00084 0.00140
Si11 0.00074 -0.00040 0.00026
Si12 0.00011 0.00115 0.00040
Ge1 -0.10452 0.19900 -0.03890
Ge2 -0.00064 0.00016 -0.00056
Ge3 0.00007 -0.00083 -0.00152
Ge4 0.00024 0.00070 0.00093
Sn1 0.00334 -0.00960 -0.00935
Sn2 -0.00033 0.00103 0.00043
Sn3 -0.00016 0.00031 0.00018
Sn4 -0.00696 -0.01253 0.00486

O4 moved by 0.00075 -0.01498 -0.00001; energy -69521.140654
O1 0.00483 -0.00958 0.00179
O2 0.00081 0.00137 0.00025
O3 -0.00012 0.00119 -0.00094
O4 -0.17069 0.30762 -0.06113
O5 -0.00376 0.01065 -0.00694
O6 0.00162 -0.00386 -0.00376
O7 0.00026 -0.00023 -0.00151
O8 -0.00418 -0.01046 0.00248
O9 0.01399 -0.03642 -0.01489
O10 0.00052 -0.00050 0.00005
O11 -0.00056 -0.00036 0.00044
O12 -0.00043 0.01136 -0.00123
O13 0.03153 -0.02392 0.00958
O14 -0.00029 -0.00029 0.00128
O15 0.00050 -0.00007 0.00029
O16 -0.00105 -0.00865 -0.00403
O17 -0.00363 -0.02003 0.01850
O18 0.00023 0.00055 -0.00084
O19 -0.00037 0.00066 0.00026
O20 -0.00053 -0.00092 0.00057
O21 0.00059 0.00075 -0.00078
O22 -0.00056 0.00053 -0.00045
O23 -0.00058 -0.00069 0.00031
O24 0.00026 0.00008 -0.00087
O25 0.00038 -0.00191 -0.00095
O26 0.00005 0.00035 -0.00034
O27 -0.00040 -0.00027 -0.00052
O28 -0.00054 0.00162 0.00070
O29 0.00089 0.00122 0.00024
O30 0.00062 0.00057 -0.00072
O31 0.00016 0.00028 -0.00016
O32 -0.00033 0.00026 0.00078
O33 0.00518 -0.00796 -0.00134
O34 -0.00005 -0.00082 -0.00134
O35 0.00053 0.00130 -0.00074
O36 0.00148 0.00207 -0.00356
Si1 0.00013 -0.00056 0.00027
Si2 0.00267 0.02714 -0.00099
Si3 0.00146 0.00017 0.00066
Si4 0.00796 -0.06778 0.01124
Si5 -0.00058 0.00115 -0.00088
Si6 -0.00268 -0.00231 0.00142
Si7 -0.00340 0.02202 0.00314
Si8 0.00040 -0.00444 0.00040
Si9 -0.00130 -0.00168 0.00280
Si10 0.00144 0.00190 0.00100
Si11 0.00077 -0.00002 0.00119
Si12 -0.00078 -0.00118 -0.00217
Ge1 0.11424 -0.21216 0.04321
Ge2 -0.00056 0.00020 -0.00007
Ge3 0.00028 0.00004 0.00016
Ge4 0.00031 0.00036 0.00132
Sn1 -0.00312 0.00802 0.01038
Sn2 -0.00043 0.00106 0.00060
Sn3 -0.00022 -0.00009 0.00062
Sn4 0.00702 0.01267 -0.00475

O4 moved by -0.00084 -0.00141 0.01491; energy -69521.141971
O1 -0.00259 0.00004 -0.00500
O2 -0.00172 -0.00155 0.00492
O3 -0.00108 0.00481 0.00431
O4 -0.14789 0.06950 -0.13962
O5 0.02270 0.00955 0.02206
O6 0.00087 0.00020 -0.00190
O7 0.00274 -0.00254 0.00522
O8 0.00084 -0.00113 -0.00299
O9 -0.00442 0.00921 -0.00743
O10 0.00079 0.00016 0.00148
O11 -0.00047 -0.00021 0.00218
O12 -0.00569 -0.00233 -0.01658
O13 0.01242 -0.01437 -0.00969
O14 -0.00056 -0.00139 0.00222
O15 0.00168 -0.00016 0.00485
O16 -0.00404 -0.00396 -0.01103
O17 0.00072 -0.02024 0.00594
O18 -0.00096 -0.00021 0.00229
O19 0.00059 0.00015 0.00282
O20 -0.00122 -0.00112 0.00339
O21 0.00011 0.00130 0.00389
O22 0.00032 0.00078 0.00188
O23 -0.00105 0.00016 0.00537
O24 -0.00017 0.00061 0.00369
O25 0.00117 -0.00127 0.00204
O26 -0.00083 -0.00016 0.00211
O27 -0.00052 0.00045 0.00245
O28 0.00064 -0.00033 0.00252
O29 -0.00060 -0.00085 0.00233
O30 -0.00005 0.00029 0.00161
O31 0.00017 0.00093 0.00179
O32 0.00023 0.00118 0.00223
O33 -0.00065 0.00113 0.00432
O34 0.00093 -0.00074 0.00242
O35 -0.00065 0.00000 0.00220
O36 -0.00135 0.00068 0.00642
Si1 0.00041 -0.00256 -0.00581
Si2 0.00218 0.01076 0.01346
Si3 0.00080 0.00428 -0.00595
Si4 0.08150 -0.00531 0.09427
Si5 -0.00101 0.00055 -0.00335
Si6 0.00345 -0.00141 -0.01975
Si7 0.00174 -0.00127 0.00630
Si8 0.00246 0.00239 -0.00872
Si9 -0.00093 -0.00132 -0.00245
Si10 0.00000 0.00049 -0.00438
Si11 0.00050 -0.00129 -0.00468
Si12 -0.00094 -0.00110 -0.00679
Ge1 0.03129 -0.05492 0.05235
Ge2 -0.00100 0.00028 -0.00554
Ge3 0.00084 -0.00039 -0.00672
Ge4 0.00081 0.00091 -0.00462
Sn1 0.00214 -0.00617 0.00300
Sn2 -0.00017 0.00159 -0.00294
Sn3 -0.00008 -0.00002 -0.00302
Sn4 0.00558 0.00595 0.00066

O4 moved by 0.00084 0.00141 -0.01491; energy -69521.141988
O1 0.00116 0.00199 0.00556
O2 0.00224 0.00122 -0.00607
O3 0.00109 -0.00285 -0.00412
O4 0.15048 -0.06903 0.13858
O5 -0.02430 -0.00910 -0.02177
O6 0.00033 -0.00055 0.00121
O7 -0.00107 0.00031 -0.00612
O8 -0.00062 0.00152 0.00422
O9 0.00521 -0.01050 0.00789
O10 0.00043 -0.00029 -0.00077
O11 -0.00071 -0.00009 -0.00039
O12 0.00653 0.00349 0.01537
O13 -0.01179 0.01313 0.00830
O14 -0.00025 0.00271 -0.00045
O15 -0.00032 -0.00022 -0.00465
O16 0.00220 0.00352 0.01117
O17 -0.00058 0.01981 -0.00510
O18 0.00102 0.00105 -0.00311
O19 -0.00123 0.00107 -0.00210
O20 0.00035 -0.00051 -0.00186
O21 0.00064 -0.00030 -0.00313
O22 -0.00132 0.00036 -0.00246
O23 -0.00018 -0.00137 -0.00379
O24 0.00051 -0.00086 -0.00551
O25 -0.00058 -0.00048 -0.00270
O26 0.00088 0.00078 -0.00265
O27 -0.00025 -0.00101 -0.00317
O28 -0.00061 0.00000 -0.00201
O29 0.00054 -0.00034 -0.00157
O30 0.00119 0.00085 -0.00273
O31 0.00013 -0.00016 -0.00191
O32 -0.00019 0.00024 -0.00157
O33 0.00087 0.00010 -0.00435
O34 -0.00089 -0.00099 -0.00477
O35 0.00162 0.00253 -0.00338
O36 0.00078 -0.00255 -0.00490
Si1 0.00014 0.00058 0.00432
Si2 -0.00417 -0.01264 -0.01871
Si3 0.00007 -0.00233 0.00981
Si4 -0.08248 0.00565 -0.08961
Si5 -0.00044 -0.00231 -0.00121
Si6 -0.00521 0.00326 0.01729
Si7 -0.00027 -0.00067 -0.00499
Si8 -0.00007 -0.00117 0.00344
Si9 -0.00162 -0.00202 0.00747
Si10 0.00182 0.00056 0.00682
Si11 0.00101 0.00089 0.00617
Si12 0.00028 0.00109 0.00505
Ge1 -0.03307 0.05642 -0.05372
Ge2 -0.00020 0.00008 0.00494
Ge3 -0.00049 -0.00041 0.00540
Ge4 -0.00027 0.00015 0.00690
Sn1 -0.00187 0.00452 -0.00188
Sn2 -0.00059 0.00049 0.00398
Sn3 -0.00029 0.00024 0.00384
Sn4 -0.00556 -0.00585 -0.00049

O5 moved by 0.01500 0.00000 0.00001; energy -69521.142056
O1 0.00025 0.00020 0.00072
O2 0.02334 0.01554 -0.03005
O3 -0.00215 -0.00774 -0.01293
O4 0.01241 0.00417 0.02441
O5 -0.12554 -0.01678 0.10380
O6 0.00089 0.00088 0.00237
O7 0.00371 -0.00652 0.02105
O8 -0.00079 -0.00016 0.00183
O9 0.01037 -0.00149 0.00034
O10 0.00145 -0.00090 0.00049
O11 -0.00170 -0.00081 0.00082
O12 0.00283 0.00268 -0.02234
O13 -0.00706 -0.01429 -0.00680
O14 0.00193 0.00194 0.00109
O15 0.00304 -0.00085 -0.00297
O16 -0.00179 -0.00119 -0.00120
O17 0.00096 -0.00071 0.00054
O18 0.00057 0.00061 -0.00221
O19 -0.00048 0.00071 -0.00005
O20 -0.00029 -0.00074 0.00035
O21 0.00038 0.00031 -0.00007
O22 -0.00063 0.00050 -0.00069
O23 -0.00055 -0.00074 0.00001
O24 0.00025 -0.00027 -0.00178
O25 0.00013 -0.00072 -0.00073
O26 0.00018 0.00040 -0.00070
O27 -0.00036 -0.00042 -0.00085
O28 -0.00014 -0.00027 -0.00013
O29 0.00008 -0.00063 -0.00019
O30 0.00066 0.00057 -0.00092
O31 0.00014 0.00030 -0.00039
O32 0.00006 0.00069 -0.00003
O33 -0.00063 0.00113 -0.00050
O34 -0.00012 -0.00088 -0.00187
O35 0.00053 0.00141 -0.00101
O36 -0.00050 -0.00099 0.00058
Si1 0.00075 0.00212 0.00286
Si2 0.00075 0.00260 -0.00323
Si3 -0.01766 0.00425 0.00503
Si4 0.04259 0.01385 0.02365
Si5 -0.00100 -0.00198 -0.00527
Si6 0.06894 0.00324 -0.10412
Si7 -0.00081 -0.00235 -0.00112
Si8 0.00139 0.00098 -0.00177
Si9 -0.00135 -0.00163 0.00332
Si10 0.00090 0.00042 0.00209
Si11 0.00082 0.00000 0.00171
Si12 -0.00038 0.00013 0.00024
Ge1 -0.01669 0.00494 0.00024
Ge2 -0.00052 0.00011 0.00064
Ge3 0.00010 -0.00045 0.00035
Ge4 0.00015 0.00048 0.00216
Sn1 0.00046 -0.00218 0.00012
Sn2 0.00015 0.00088 0.00127
Sn3 -0.00086 0.00008 0.00091
Sn4 0.00084 -0.00042 0.00095

O5 moved by -0.01500 0.00000 -0.00001; energy -69521.142061
O1 -0.00164 0.00178 -0.00014
O2 -0.02257 -0.01550 0.02834
O3 0.00211 0.00964 0.01305
O4 -0.01116 -0.00371 -0.02497
O5 0.12659 0.01882 -0.09947
O6 0.00032 -0.00126 -0.00310
O7 -0.00195 0.00428 -0.02202
O8 0.00099 0.00051 -0.00058
O9 -0.00956 -0.00001 0.00020
O10 -0.00024 0.00077 0.00021
O11 0.00052 0.00051 0.00095
O12 -0.00220 -0.00159 0.02137
O13 0.00784 0.01291 0.00520
O14 -0.00272 -0.00062 0.00067
O15 -0.00166 0.00045 0.00313
O16 -0.00004 0.00073 0.00136
O17 -0.00093 0.00062 0.00022
O18 -0.00050 0.00024 0.00139
O19 -0.00017 0.00052 0.00077
O20 -0.00058 -0.00088 0.00118
O21 0.00037 0.00069 0.00081
O22 -0.00038 0.00064 0.00011
O23 -0.00068 -0.00047 0.00157
O24 0.00009 0.00002 -0.00005
O25 0.00046 -0.00104 0.00007
O26 -0.00014 0.00022 0.00015
O27 -0.00041 -0.00014 0.00012
O28 0.00017 -0.00005 0.00063
O29 -0.00014 -0.00055 0.00094
O30 0.00049 0.00057 -0.00020
O31 0.00016 0.00047 0.00027
O32 -0.00002 0.00073 0.00070
O33 0.00088 0.00008 0.00045
O34 0.00017 -0.00086 -0.00049
O35 0.00043 0.00113 -0.00017
O36 -0.00002 -0.00094 0.00081
Si1 -0.00022 -0.00414 -0.00436
Si2 -0.00273 -0.00442 -0.00209
Si3 0.01843 -0.00223 -0.00113
Si4 -0.04310 -0.01496 -0.02266
Si5 -0.00045 0.00023 0.00076
Si6 -0.07248 -0.00150 0.10065
Si7 0.00224 0.00058 0.00246
Si8 0.00098 0.00020 -0.00348
Si9 -0.00119 -0.00170 0.00171
Si10 0.00092 0.00063 0.00035
Si11 0.00069 -0.00041 -0.00021
Si12 -0.00028 -0.00014 -0.00197
Ge1 0.01482 -0.00381 -0.00061
Ge2 -0.00068 0.00025 -0.00123
Ge3 0.00026 -0.00035 -0.00166
Ge4 0.00039 0.00058 0.00013
Sn1 -0.00023 0.00058 0.00099
Sn2 -0.00091 0.00120 -0.00021
Sn3 0.00048 0.00014 -0.00009
Sn4 -0.00083 0.00054 -0.00080

O5 moved by -0.00075 0.01498 0.00001; energy -69521.141726
O1 -0.00456 0.00982 -0.00327
O2 0.01354 -0.00409 -0.01541
O3 -0.00932 0.01299 0.03160
O4 0.00791 -0.00990 0.00715
O5 -0.01161 -0.17144 -0.17810
O6 0.00183 0.00421 -0.00154
O7 0.00212 -0.01171 -0.00654
O8 0.00432 0.00709 -0.00251
O9 -0.00196 0.00283 -0.00827
O10 -0.00073 0.00360 0.00133
O11 0.00110 0.00214 0.00225
O12 0.00317 -0.00963 -0.00592
O13 -0.00113 0.04062 0.02791
O14 -0.00069 0.00426 -0.00035
O15 0.00073 -0.00040 -0.00245
O16 0.00079 0.00457 0.00290
O17 0.00072 -0.00078 -0.00113
O18 -0.00164 -0.00054 0.00493
O19 -0.00004 0.00042 0.00110
O20 -0.00069 -0.00092 0.00161
O21 0.00029 0.00075 0.00142
O22 -0.00031 0.00074 0.00047
O23 -0.00075 -0.00035 0.00231
O24 0.00004 0.00010 0.00055
O25 0.00060 -0.00093 0.00051
O26 -0.00025 0.00016 0.00048
O27 -0.00042 -0.00002 0.00052
O28 0.00034 -0.00031 0.00092
O29 -0.00033 -0.00089 0.00111
O30 0.00046 0.00059 0.00014
O31 0.00015 0.00051 0.00056
O32 0.00008 0.00090 0.00091
O33 -0.00003 0.00136 0.00142
O34 0.00040 -0.00123 -0.00012
O35 0.00038 0.00131 0.00008
O36 -0.00083 -0.00168 0.00202
Si1 -0.00144 -0.00903 -0.01176
Si2 -0.00692 -0.02582 -0.00059
Si3 -0.00138 -0.00117 0.00711
Si4 0.01044 0.11405 0.14323
Si5 0.00023 -0.00731 -0.00239
Si6 -0.00293 0.04852 -0.00532
Si7 -0.00120 -0.01491 0.00695
Si8 0.00141 0.00123 -0.00463
Si9 -0.00118 -0.00184 0.00104
Si10 0.00067 0.00041 -0.00048
Si11 0.00063 -0.00061 -0.00117
Si12 -0.00040 -0.00022 -0.00256
Ge1 -0.00276 0.01211 0.00938
Ge2 -0.00071 0.00031 -0.00201
Ge3 0.00033 -0.00037 -0.00265
Ge4 0.00046 0.00065 -0.00067
Sn1 0.00022 -0.00138 -0.00151
Sn2 -0.00006 0.00054 0.00029
Sn3 0.00078 0.00228 -0.00068
Sn4 0.00011 -0.00158 -0.00016

O5 moved by 0.00075 -0.01498 -0.00001; energy -69521.141715
O1 0.00310 -0.00776 0.00384
O2 -0.01301 0.00362 0.01432
O3 0.00951 -0.01111 -0.03179
O4 -0.00676 0.01011 -0.00817
O5 0.01103 0.17210 0.16941
O6 -0.00062 -0.00461 0.00071
O7 -0.00039 0.00940 0.00577
O8 -0.00406 -0.00668 0.00371
O9 0.00281 -0.00413 0.00873
O10 0.00194 -0.00374 -0.00065
O11 -0.00227 -0.00244 -0.00049
O12 -0.00258 0.01070 0.00475
O13 0.00166 -0.04083 -0.02854
O14 -0.00013 -0.00304 0.00211
O15 0.00064 0.00001 0.00271
O16 -0.00256 -0.00495 -0.00264
O17 -0.00068 0.00071 0.00188
O18 0.00171 0.00141 -0.00577
O19 -0.00060 0.00081 -0.00037
O20 -0.00018 -0.00071 -0.00007
O21 0.00045 0.00025 -0.00066
O22 -0.00069 0.00040 -0.00104
O23 -0.00049 -0.00086 -0.00070
O24 0.00029 -0.00034 -0.00234
O25 0.00000 -0.00082 -0.00116
O26 0.00029 0.00047 -0.00101
O27 -0.00035 -0.00054 -0.00123
O28 -0.00031 -0.00001 -0.00040
O29 0.00026 -0.00030 -0.00034
O30 0.00069 0.00054 -0.00125
O31 0.00016 0.00026 -0.00067
O32 -0.00003 0.00052 -0.00023
O33 0.00028 -0.00016 -0.00144
O34 -0.00035 -0.00049 -0.00221
O35 0.00058 0.00121 -0.00125
O36 0.00029 -0.00027 -0.00061
Si1 0.00199 0.00699 0.01026
Si2 0.00479 0.02371 -0.00473
Si3 0.00227 0.00326 -0.00332
Si4 -0.00974 -0.11380 -0.13398
Si5 -0.00169 0.00562 -0.00205
Si6 0.00014 -0.04702 0.00585
Si7 0.00270 0.01306 -0.00554
Si8 0.00097 -0.00004 -0.00066
Si9 -0.00137 -0.00148 0.00396
Si10 0.00115 0.00064 0.00289
Si11 0.00088 0.00020 0.00262
Si12 -0.00026 0.00020 0.00079
Ge1 0.00090 -0.01104 -0.00967
Ge2 -0.00049 0.00005 0.00139
Ge3 0.00002 -0.00043 0.00130
Ge4 0.00008 0.00041 0.00292
Sn1 0.00002 -0.00019 0.00258
Sn2 -0.00070 0.00156 0.00073
Sn3 -0.00117 -0.00208 0.00148
Sn4 -0.00011 0.00167 0.00028

O5 moved by -0.00084 -0.00141 0.01491; energy -69521.136579
O1 -0.00406 0.00349 -0.00804
O2 -0.02968 -0.01891 0.02094
O3 -0.01291 0.02885 0.03048
O4 0.02120 0.00951 0.02126
O5 0.10215 -0.15793 -0.86900
O6 0.00386 -0.00149 -0.02334
O7 0.02163 -0.01612 0.04721
O8 0.00570 0.00284 -0.01044
O9 0.00134 -0.01568 -0.01581
O10 -0.00209 0.00334 -0.00080
O11 0.00268 0.00252 0.00047
O12 -0.02465 -0.00491 0.05082
O13 0.00058 0.03573 0.00156
O14 -0.00117 -0.01252 -0.00132
O15 0.00610 -0.00261 0.01317
O16 -0.00011 0.00191 -0.00155
O17 -0.00495 -0.00758 0.00494
O18 -0.00219 0.00058 0.00697
O19 0.00194 -0.00053 0.00644
O20 -0.00238 -0.00169 0.00696
O21 -0.00001 0.00265 0.00762
O22 0.00151 0.00118 0.00500
O23 -0.00162 0.00121 0.01191
O24 -0.00077 0.00174 0.01064
O25 0.00260 -0.00211 0.00572
O26 -0.00209 -0.00085 0.00557
O27 -0.00072 0.00151 0.00641
O28 0.00194 0.00017 0.00566
O29 -0.00150 -0.00126 0.00643
O30 -0.00092 -0.00009 0.00464
O31 0.00019 0.00172 0.00446
O32 0.00013 0.00171 0.00507
O33 0.00221 0.00095 0.00909
O34 0.00255 -0.00091 0.00753
O35 -0.00256 -0.00208 0.00605
O36 -0.00158 -0.00206 0.00730
Si1 -0.00155 -0.01538 -0.01524
Si2 -0.00752 -0.01777 0.00851
Si3 -0.00958 0.02535 -0.00968
Si4 0.02063 0.13041 0.33391
Si5 -0.00085 0.00540 0.01371
Si6 -0.09765 -0.01637 0.37294
Si7 -0.00322 0.00571 0.03450
Si8 0.00163 0.00106 -0.01580
Si9 -0.00043 -0.00092 -0.00932
Si10 -0.00032 0.00076 -0.01182
Si11 0.00010 -0.00291 -0.01240
Si12 -0.00087 -0.00227 -0.01535
Ge1 0.01403 0.02948 0.00516
Ge2 -0.00155 0.00045 -0.01316
Ge3 0.00136 0.00016 -0.01524
Ge4 0.00165 0.00144 -0.01298
Sn1 0.00198 -0.00478 -0.00565
Sn2 0.00000 0.00384 -0.00780
Sn3 -0.00033 -0.00092 -0.00880
Sn4 0.00012 0.00502 -0.00548

O5 moved by 0.00084 0.00141 -0.01491; energy -69521.136491
O1 0.00263 -0.00146 0.00861
O2 0.03059 0.01883 -0.02214
O3 0.01325 -0.02728 -0.03071
O4 -0.01987 -0.00885 -0.02220
O5 -0.11889 0.14304 0.88305
O6 -0.00264 0.00116 0.02277
O7 -0.02045 0.01423 -0.04933
O8 -0.00550 -0.00247 0.01170
O9 -0.00057 0.01446 0.01606
O10 0.00334 -0.00351 0.00153
O11 -0.00389 -0.00285 0.00133
O12 0.02458 0.00602 -0.05038
O13 0.00019 -0.03720 -0.00345
O14 0.00036 0.01391 0.00314
O15 -0.00481 0.00226 -0.01302
O16 -0.00174 -0.00239 0.00165
O17 0.00496 0.00746 -0.00422
O18 0.00226 0.00027 -0.00783
O19 -0.00259 0.00177 -0.00574
O20 0.00152 0.00007 -0.00545
O21 0.00076 -0.00166 -0.00691
O22 -0.00252 -0.00004 -0.00560
O23 0.00039 -0.00243 -0.01036
O24 0.00111 -0.00200 -0.01250
O25 -0.00201 0.00036 -0.00641
O26 0.00215 0.00148 -0.00614
O27 -0.00005 -0.00208 -0.00716
O28 -0.00192 -0.00049 -0.00517
O29 0.00145 0.00008 -0.00568
O30 0.00207 0.00123 -0.00578
O31 0.00011 -0.00096 -0.00460
O32 -0.00009 -0.00030 -0.00442
O33 -0.00197 0.00025 -0.00917
O34 -0.00252 -0.00082 -0.00991
O35 0.00353 0.00463 -0.00725
O36 0.00108 0.00015 -0.00594
Si1 0.00212 0.01346 0.01382
Si2 0.00557 0.01601 -0.01377
Si3 0.01068 -0.02354 0.01343
Si4 -0.01781 -0.11503 -0.30576
Si5 -0.00061 -0.00716 -0.01840
Si6 0.10880 0.01827 -0.41295
Si7 0.00468 -0.00768 -0.03331
Si8 0.00073 0.00011 0.01059
Si9 -0.00212 -0.00242 0.01438
Si10 0.00215 0.00030 0.01430
Si11 0.00142 0.00252 0.01393
Si12 0.00022 0.00227 0.01366
Ge1 -0.01566 -0.02819 -0.00514
Ge2 0.00036 -0.00009 0.01261
Ge3 -0.00101 -0.00096 0.01397
Ge4 -0.00111 -0.00038 0.01531
Sn1 -0.00173 0.00316 0.00679
Sn2 -0.00077 -0.00178 0.00887
Sn3 -0.00004 0.00115 0.00966
Sn4 -0.00014 -0.00485 0.00566

O6 moved by 0.01500 0.00000 0.00001; energy -69521.142003
O1 0.00098 -0.00382 0.02102
O2 -0.00055 -0.00042 0.00083
O3 0.00918 0.00204 -0.00024
O4 0.00148 -0.00079 -0.00025
O5 -0.00024 0.00161 0.00369
O6 -0.13446 -0.01731 0.11448
O7 0.00152 -0.00157 0.00008
O8 0.02333 0.01474 -0.02695
O9 -0.00097 -0.01090 -0.01452
O10 0.01374 0.00131 0.02657
O11 0.00540 0.00231 -0.02289
O12 -0.00089 -0.00011 -0.00038
O13 0.00269 0.00067 -0.00040
O14 -0.00857 -0.01157 -0.00437
O15 -0.00004 -0.00117 -0.00103
O16 0.00122 -0.00074 -0.00298
O17 0.00065 0.00029 -0.00159
O18 0.00191 -0.00039 -0.00047
O19 -0.00053 0.00077 -0.00018
O20 -0.00024 -0.00072 0.00016
O21 0.00042 0.00028 -0.00029
O22 -0.00069 0.00045 -0.00077
O23 -0.00051 -0.00079 -0.00031
O24 0.00024 -0.00031 -0.00198
O25 0.00008 -0.00074 -0.00089
O26 0.00022 0.00043 -0.00081
O27 -0.00038 -0.00049 -0.00094
O28 -0.00015 -0.00026 -0.00030
O29 0.00007 -0.00059 -0.00013
O30 0.00068 0.00055 -0.00121
O31 0.00019 0.00031 -0.00052
O32 0.00000 0.00061 -0.00014
O33 -0.00010 0.00062 -0.00094
O34 -0.00064 -0.00045 -0.00189
O35 0.00041 0.00142 -0.00084
O36 -0.00016 -0.00078 0.00014
Si1 -0.01836 0.00392 -0.00066
Si2 -0.01824 0.00209 0.00002
Si3 0.00187 0.00424 0.00109
Si4 -0.00043 -0.00102 -0.00188
Si5 0.04245 0.01260 0.01998
Si6 -0.00235 -0.00135 -0.00395
Si7 0.07833 0.00251 -0.11216
Si8 0.00108 0.00065 -0.00153
Si9 -0.00108 -0.00135 0.00352
Si10 0.00104 0.00045 0.00249
Si11 0.00070 0.00002 0.00210
Si12 -0.00021 0.00028 0.00052
Ge1 0.00018 0.00387 0.00370
Ge2 -0.00058 0.00007 0.00090
Ge3 0.00005 -0.00046 0.00073
Ge4 0.00014 0.00044 0.00245
Sn1 0.00064 -0.00097 0.00142
Sn2 -0.00034 -0.00003 0.00050
Sn3 0.00062 -0.00033 0.00127
Sn4 -0.00081 -0.00010 0.00071

O6 moved by -0.01500 0.00000 -0.00001; energy -69521.141994
O1 -0.00249 0.00586 -0.02040
O2 0.00110 0.00012 -0.00197
O3 -0.00915 0.00008 0.00028
O4 -0.00035 0.00112 -0.00071
O5 -0.00080 -0.00087 -0.00308
O6 0.13375 0.01566 -0.11991
O7 0.00013 -0.00062 -0.00099
O8 -0.02338 -0.01475 0.02878
O9 0.00183 0.00968 0.01501
O10 -0.01263 -0.00153 -0.02630
O11 -0.00666 -0.00259 0.02447
O12 0.00142 0.00123 -0.00070
O13 -0.00198 -0.00192 -0.00109
O14 0.00771 0.01306 0.00624
O15 0.00141 0.00082 0.00124
O16 -0.00306 0.00032 0.00320
O17 -0.00062 -0.00038 0.00234
O18 -0.00185 0.00123 -0.00038
O19 -0.00011 0.00045 0.00091
O20 -0.00063 -0.00091 0.00138
O21 0.00033 0.00071 0.00104
O22 -0.00032 0.00069 0.00019
O23 -0.00073 -0.00042 0.00190
O24 0.00009 0.00006 0.00017
O25 0.00052 -0.00102 0.00024
O26 -0.00018 0.00020 0.00027
O27 -0.00039 -0.00007 0.00022
O28 0.00018 -0.00005 0.00082
O29 -0.00013 -0.00059 0.00090
O30 0.00046 0.00059 0.00009
O31 0.00011 0.00046 0.00040
O32 0.00004 0.00081 0.00081
O33 0.00035 0.00058 0.00091
O34 0.00069 -0.00128 -0.00045
O35 0.00055 0.00110 -0.00034
O36 -0.00037 -0.00115 0.00126
Si1 0.01897 -0.00583 -0.00072
Si2 0.01633 -0.00409 -0.00539
Si3 -0.00104 -0.00241 0.00278
Si4 0.00066 0.00129 0.00534
Si5 -0.04323 -0.01303 -0.02188
Si6 0.00061 0.00310 0.00148
Si7 -0.07521 -0.00433 0.11541
Si8 0.00129 0.00054 -0.00375
Si9 -0.00147 -0.00198 0.00149
Si10 0.00078 0.00061 -0.00007
Si11 0.00081 -0.00043 -0.00063
Si12 -0.00045 -0.00029 -0.00228
Ge1 -0.00198 -0.00267 -0.00395
Ge2 -0.00061 0.00029 -0.00150
Ge3 0.00031 -0.00033 -0.00207
Ge4 0.00040 0.00062 -0.00018
Sn1 -0.00041 -0.00062 -0.00033
Sn2 -0.00041 0.00212 0.00053
Sn3 -0.00101 0.00055 -0.00045
Sn4 0.00081 0.00022 -0.00057

O6 moved by -0.00075 0.01498 0.00001; energy -69521.141794
O1 0.00028 -0.00944 -0.00676
O2 0.00438 0.00675 -0.00368
O3 -0.00106 0.00386 -0.00829
O4 -0.00071 0.00382 0.00016
O5 0.00054 0.00478 -0.00067
O6 -0.00936 -0.16171 -0.16589
O7 -0.00282 0.00751 -0.00399
O8 0.01350 -0.00325 -0.01411
O9 -0.01009 0.01209 0.03215
O10 0.00681 -0.01189 0.00573
O11 0.00204 -0.01032 -0.00390
O12 0.00173 0.00263 0.00041
O13 -0.00007 0.00334 -0.00220
O14 -0.00123 0.04128 0.02936
O15 0.00236 0.00471 0.00305
O16 -0.00099 -0.00047 -0.00289
O17 -0.00166 -0.00120 0.00517
O18 0.00078 -0.00055 -0.00229
O19 -0.00003 0.00055 0.00119
O20 -0.00070 -0.00094 0.00159
O21 0.00033 0.00081 0.00129
O22 -0.00019 0.00044 0.00036
O23 -0.00076 -0.00039 0.00224
O24 0.00005 0.00015 0.00066
O25 0.00061 -0.00110 0.00044
O26 -0.00026 0.00017 0.00053
O27 -0.00046 -0.00005 0.00065
O28 0.00017 0.00005 0.00107
O29 -0.00012 -0.00053 0.00113
O30 0.00027 0.00031 0.00016
O31 0.00020 0.00058 0.00050
O32 0.00003 0.00081 0.00101
O33 0.00050 0.00021 0.00108
O34 -0.00012 -0.00013 0.00019
O35 -0.00003 0.00057 0.00073
O36 -0.00034 -0.00086 0.00135
Si1 -0.00159 0.01009 0.00891
Si2 -0.00255 -0.00344 0.00345
Si3 -0.00499 -0.02401 0.00404
Si4 0.00151 -0.00643 0.00195
Si5 0.00771 0.10636 0.13017
Si6 -0.00276 -0.01335 0.00510
Si7 0.00007 0.04547 -0.00609
Si8 0.00128 0.00035 -0.00413
Si9 -0.00108 -0.00111 0.00056
Si10 0.00077 0.00067 -0.00057
Si11 0.00072 -0.00044 -0.00090
Si12 -0.00050 -0.00045 -0.00298
Ge1 -0.00327 -0.00675 -0.01015
Ge2 -0.00079 0.00010 -0.00194
Ge3 0.00034 -0.00028 -0.00257
Ge4 0.00047 0.00059 -0.00079
Sn1 0.00044 -0.00141 0.00039
Sn2 -0.00032 0.00062 -0.00145
Sn3 -0.00014 -0.00151 0.00024
Sn4 0.00113 0.00238 -0.00077

O6 moved by 0.00075 -0.01498 -0.00001; energy -69521.141803
O1 -0.00176 0.01156 0.00721
O2 -0.00389 -0.00711 0.00258
O3 0.00104 -0.00191 0.00841
O4 0.00184 -0.00347 -0.00111
O5 -0.00157 -0.00402 0.00138
O6 0.00985 0.16086 0.17351
O7 0.00453 -0.00976 0.00309
O8 -0.01329 0.00375 0.01531
O9 0.01070 -0.01332 -0.03139
O10 -0.00556 0.01187 -0.00491
O11 -0.00328 0.01007 0.00575
O12 -0.00120 -0.00151 -0.00149
O13 0.00082 -0.00449 0.00071
O14 0.00057 -0.04096 -0.02848
O15 -0.00104 -0.00515 -0.00293
O16 -0.00084 0.00004 0.00301
O17 0.00169 0.00110 -0.00440
O18 -0.00073 0.00137 0.00146
O19 -0.00061 0.00068 -0.00048
O20 -0.00017 -0.00068 -0.00007
O21 0.00042 0.00018 -0.00056
O22 -0.00082 0.00070 -0.00095
O23 -0.00047 -0.00083 -0.00068
O24 0.00028 -0.00040 -0.00250
O25 -0.00001 -0.00065 -0.00111
O26 0.00031 0.00045 -0.00108
O27 -0.00031 -0.00051 -0.00139
O28 -0.00015 -0.00037 -0.00057
O29 0.00006 -0.00065 -0.00038
O30 0.00088 0.00083 -0.00129
O31 0.00010 0.00019 -0.00062
O32 0.00001 0.00060 -0.00035
O33 -0.00025 0.00099 -0.00114
O34 0.00016 -0.00161 -0.00256
O35 0.00101 0.00197 -0.00193
O36 -0.00018 -0.00107 0.00003
Si1 0.00218 -0.01192 -0.01033
Si2 0.00051 0.00137 -0.00870
Si3 0.00596 0.02612 -0.00017
Si4 -0.00128 0.00664 0.00144
Si5 -0.00948 -0.10758 -0.13954
Si6 0.00095 0.01518 -0.00764
Si7 0.00253 -0.04700 0.00438
Si8 0.00109 0.00083 -0.00111
Si9 -0.00146 -0.00223 0.00448
Si10 0.00106 0.00038 0.00302
Si11 0.00080 0.00004 0.00240
Si12 -0.00015 0.00045 0.00126
Ge1 0.00145 0.00797 0.00991
Ge2 -0.00040 0.00026 0.00137
Ge3 0.00001 -0.00051 0.00127
Ge4 0.00007 0.00047 0.00309
Sn1 -0.00020 -0.00020 0.00074
Sn2 -0.00044 0.00144 0.00252
Sn3 -0.00024 0.00177 0.00060
Sn4 -0.00112 -0.00224 0.00093

O6 moved by -0.00084 -0.00141 0.01491; energy -69521.136329
O1 0.01957 -0.01380 0.05084
O2 0.00600 0.00280 -0.01182
O3 -0.00019 -0.01441 -0.01631
O4 -0.00184 0.00311 -0.00195
O5 0.00209 -0.00113 -0.02287
O6 0.13537 -0.13910 -0.90298
O7 -0.00263 0.00140 -0.00891
O8 -0.02884 -0.01700 0.01954
O9 -0.01400 0.02806 0.03002
O10 0.02494 0.00601 0.02528
O11 -0.02775 -0.00648 0.04695
O12 0.00319 0.00289 -0.00153
O13 -0.00024 -0.01346 -0.00326
O14 0.00008 0.03925 0.00440
O15 0.00165 0.00211 -0.00095
O16 0.00454 -0.00280 0.01264
O17 -0.00207 -0.00011 0.00705
O18 -0.00573 -0.00939 0.00537
O19 0.00184 -0.00052 0.00628
O20 -0.00245 -0.00175 0.00712
O21 -0.00002 0.00255 0.00745
O22 0.00141 0.00090 0.00499
O23 -0.00168 0.00119 0.01220
O24 -0.00071 0.00180 0.01054
O25 0.00276 -0.00215 0.00599
O26 -0.00207 -0.00081 0.00554
O27 -0.00072 0.00166 0.00668
O28 0.00205 0.00060 0.00584
O29 -0.00145 -0.00129 0.00588
O30 -0.00087 -0.00004 0.00518
O31 0.00019 0.00147 0.00448
O32 0.00013 0.00197 0.00517
O33 0.00292 0.00049 0.00916
O34 0.00199 -0.00065 0.00757
O35 -0.00095 -0.00003 0.00612
O36 -0.00330 -0.00423 0.00711
Si1 0.01464 0.03380 0.00675
Si2 -0.01240 0.02307 -0.01282
Si3 -0.00636 -0.01709 0.01293
Si4 0.00030 0.00659 0.01794
Si5 0.01590 0.10915 0.32032
Si6 -0.00391 0.00741 0.03390
Si7 -0.12140 -0.02062 0.41450
Si8 0.00206 0.00125 -0.01483
Si9 -0.00075 -0.00113 -0.01028
Si10 -0.00031 0.00069 -0.01217
Si11 0.00038 -0.00256 -0.01305
Si12 -0.00127 -0.00275 -0.01503
Ge1 -0.00349 -0.01269 -0.01333
Ge2 -0.00156 0.00056 -0.01305
Ge3 0.00127 0.00044 -0.01552
Ge4 0.00176 0.00120 -0.01299
Sn1 0.00036 0.00209 -0.00755
Sn2 0.00155 -0.00285 -0.00571
Sn3 -0.00003 0.00536 -0.00567
Sn4 0.00004 -0.00100 -0.00918

O6 moved by 0.00084 0.00141 -0.01491; energy -69521.136406
O1 -0.02051 0.01548 -0.04897
O2 -0.00545 -0.00312 0.01068
O3 0.00023 0.01631 0.01665
O4 0.00294 -0.00273 0.00097
O5 -0.00314 0.00180 0.02334
O6 -0.11732 0.15440 0.89152
O7 0.00431 -0.00364 0.00802
O8 0.02873 0.01718 -0.01830
O9 0.01446 -0.02900 -0.02927
O10 -0.02404 -0.00646 -0.02471
O11 0.02725 0.00619 -0.04660
O12 -0.00264 -0.00175 0.00042
O13 0.00098 0.01216 0.00170
O14 -0.00093 -0.03773 -0.00225
O15 -0.00026 -0.00244 0.00124
O16 -0.00629 0.00233 -0.01244
O17 0.00210 0.00003 -0.00628
O18 0.00583 0.01027 -0.00617
O19 -0.00247 0.00175 -0.00554
O20 0.00157 0.00013 -0.00556
O21 0.00077 -0.00155 -0.00669
O22 -0.00240 0.00024 -0.00556
O23 0.00044 -0.00239 -0.01059
O24 0.00104 -0.00204 -0.01233
O25 -0.00216 0.00039 -0.00664
O26 0.00211 0.00143 -0.00607
O27 -0.00006 -0.00221 -0.00739
O28 -0.00202 -0.00092 -0.00531
O29 0.00138 0.00011 -0.00511
O30 0.00201 0.00118 -0.00629
O31 0.00011 -0.00070 -0.00459
O32 -0.00009 -0.00055 -0.00448
O33 -0.00267 0.00071 -0.00918
O34 -0.00194 -0.00108 -0.00989
O35 0.00190 0.00254 -0.00727
O36 0.00276 0.00229 -0.00570
Si1 -0.01430 -0.03596 -0.00852
Si2 0.01014 -0.02487 0.00765
Si3 0.00716 0.01887 -0.00914
Si4 -0.00005 -0.00631 -0.01433
Si5 -0.01971 -0.12587 -0.35157
Si6 0.00215 -0.00546 -0.03627
Si7 0.10858 0.01853 -0.37620
Si8 0.00031 -0.00006 0.00953
Si9 -0.00179 -0.00219 0.01526
Si10 0.00212 0.00037 0.01456
Si11 0.00113 0.00214 0.01450
Si12 0.00061 0.00273 0.01325
Ge1 0.00165 0.01382 0.01304
Ge2 0.00036 -0.00020 0.01241
Ge3 -0.00091 -0.00124 0.01416
Ge4 -0.00121 -0.00013 0.01523
Sn1 -0.00011 -0.00366 0.00864
Sn2 -0.00231 0.00496 0.00672
Sn3 -0.00032 -0.00518 0.00645
Sn4 -0.00005 0.00112 0.00928

O7 moved by 0.01500 0.00000 0.00001; energy -69521.138576
O1 -0.00066 0.00070 0.00031
O2 0.10909 0.00831 -0.00723
O3 0.02796 -0.03384 -0.00115
O4 0.00198 0.00082 0.00157
O5 0.00215 0.00173 0.02166
O6 0.00131 -0.00383 -0.00417
O7 -0.59079 0.28922 -0.24030
O8 0.00045 -0.00019 0.00040
O9 0.00084 -0.00164 0.00060
O10 0.00386 -0.00639 -0.00259
O11 -0.00366 -0.00421 -0.00157
O12 -0.00099 0.00019 0.00215
O13 0.00013 0.00213 0.00018
O14 0.00399 -0.02348 -0.00121
O15 0.03382 -0.01556 0.02897
O16 -0.00057 0.00002 0.00112
O17 -0.00068 -0.00083 0.00167
O18 0.00430 0.00209 -0.00754
O19 0.00021 0.00049 0.00174
O20 -0.00082 -0.00099 0.00200
O21 0.00030 0.00090 0.00180
O22 0.00009 0.00046 0.00062
O23 -0.00082 -0.00027 0.00295
O24 -0.00001 0.00024 0.00145
O25 0.00077 -0.00112 0.00089
O26 -0.00042 0.00008 0.00097
O27 -0.00047 -0.00004 0.00098
O28 0.00041 -0.00005 0.00137
O29 -0.00032 -0.00073 0.00153
O30 0.00020 0.00027 0.00036
O31 0.00021 0.00086 0.00080
O32 0.00005 0.00096 0.00130
O33 0.00058 0.00065 0.00182
O34 0.00103 -0.00029 0.00124
O35 0.00017 -0.00039 0.00092
O36 -0.00070 -0.00141 0.00203
Si1 0.00103 0.01294 0.02182
Si2 -0.00155 -0.00198 -0.00345
Si3 0.21202 -0.14517 0.05787
Si4 -0.00023 -0.00594 -0.00676
Si5 -0.00399 0.01194 0.00097
Si6 0.20700 -0.08621 0.14160
Si7 -0.00038 0.00140 0.00230
Si8 0.00134 0.00074 -0.00517
Si9 -0.00093 -0.00094 0.00017
Si10 0.00066 0.00055 -0.00142
Si11 0.00072 -0.00071 -0.00147
Si12 -0.00049 -0.00054 -0.00377
Ge1 -0.00022 0.00196 -0.00244
Ge2 -0.00087 -0.00005 -0.00288
Ge3 0.00039 -0.00024 -0.00355
Ge4 0.00049 0.00079 -0.00178
Sn1 0.00031 -0.00099 -0.00093
Sn2 -0.00673 0.00568 -0.00293
Sn3 -0.00170 -0.00858 -0.00439
Sn4 0.00016 0.00049 -0.00139

O7 moved by -0.01500 0.00000 -0.00001; energy -69521.138542
O1 -0.00077 0.00133 0.00026
O2 -0.10853 -0.00798 0.00694
O3 -0.02765 0.03500 0.00156
O4 -0.00087 -0.00050 -0.00256
O5 -0.00351 -0.00104 -0.02131
O6 -0.00009 0.00346 0.00343
O7 0.59430 -0.30067 0.22923
O8 -0.00022 0.00057 0.00084
O9 -0.00003 0.00033 -0.00020
O10 -0.00260 0.00619 0.00329
O11 0.00245 0.00392 0.00335
O12 0.00153 0.00093 -0.00325
O13 0.00060 -0.00338 -0.00169
O14 -0.00449 0.02453 0.00299
O15 -0.03289 0.01560 -0.02951
O16 -0.00125 -0.00046 -0.00094
O17 0.00072 0.00075 -0.00093
O18 -0.00423 -0.00126 0.00667
O19 -0.00085 0.00074 -0.00103
O20 -0.00005 -0.00064 -0.00048
O21 0.00045 0.00009 -0.00106
O22 -0.00109 0.00068 -0.00121
O23 -0.00041 -0.00094 -0.00137
O24 0.00035 -0.00049 -0.00328
O25 -0.00017 -0.00063 -0.00156
O26 0.00046 0.00054 -0.00152
O27 -0.00030 -0.00052 -0.00171
O28 -0.00039 -0.00027 -0.00086
O29 0.00026 -0.00045 -0.00078
O30 0.00095 0.00087 -0.00148
O31 0.00009 -0.00009 -0.00092
O32 -0.00001 0.00046 -0.00063
O33 -0.00033 0.00055 -0.00186
O34 -0.00098 -0.00146 -0.00361
O35 0.00078 0.00293 -0.00211
O36 0.00018 -0.00052 -0.00064
Si1 -0.00040 -0.01483 -0.02318
Si2 -0.00047 0.00004 -0.00185
Si3 -0.22881 0.16342 -0.05830
Si4 0.00045 0.00629 0.01030
Si5 0.00251 -0.01362 -0.00551
Si6 -0.19289 0.08085 -0.12989
Si7 0.00181 -0.00326 -0.00095
Si8 0.00103 0.00045 -0.00008
Si9 -0.00162 -0.00240 0.00486
Si10 0.00117 0.00051 0.00386
Si11 0.00079 0.00030 0.00296
Si12 -0.00017 0.00053 0.00204
Ge1 -0.00159 -0.00079 0.00220
Ge2 -0.00032 0.00041 0.00230
Ge3 -0.00004 -0.00056 0.00224
Ge4 0.00005 0.00026 0.00408
Sn1 -0.00007 -0.00060 0.00205
Sn2 0.00608 -0.00365 0.00403
Sn3 0.00122 0.00887 0.00526
Sn4 -0.00016 -0.00037 0.00154

O7 moved by -0.00075 0.01498 0.00001; energy -69521.140695
O1 -0.00105 0.00186 0.00019
O2 -0.01284 -0.01872 0.00493
O3 -0.03506 0.03143 0.00092
O4 -0.00054 -0.00082 -0.00218
O5 -0.00610 -0.01045 -0.01747
O6 0.00008 0.00864 0.00321
O7 0.33028 -0.29187 0.11875
O8 0.00029 0.00159 0.00106
O9 0.00016 0.00028 -0.00103
O10 -0.00596 0.01213 0.00116
O11 0.00322 0.01075 0.00192
O12 0.00080 0.00053 -0.00211
O13 0.00089 -0.00284 -0.00047
O14 -0.02440 0.06048 -0.00228
O15 -0.01505 -0.00412 -0.01487
O16 -0.00106 -0.00014 -0.00012
O17 0.00053 0.00046 -0.00063
O18 -0.00333 0.00025 0.00626
O19 -0.00051 0.00025 -0.00045
O20 -0.00022 -0.00070 0.00010
O21 0.00041 0.00028 -0.00042
O22 -0.00081 0.00144 -0.00065
O23 -0.00045 -0.00070 -0.00036
O24 0.00027 -0.00035 -0.00225
O25 0.00004 -0.00073 -0.00099
O26 0.00024 0.00036 -0.00093
O27 -0.00028 -0.00043 -0.00149
O28 -0.00020 -0.00024 -0.00036
O29 0.00012 -0.00054 -0.00025
O30 0.00113 0.00154 -0.00140
O31 -0.00006 0.00018 -0.00033
O32 0.00001 0.00056 -0.00019
O33 -0.00014 0.00063 -0.00100
O34 0.00193 -0.00435 -0.00279
O35 0.00232 0.00358 -0.00298
O36 -0.00004 -0.00077 -0.00001
Si1 0.00098 -0.02270 -0.02305
Si2 -0.00063 -0.00155 -0.00345
Si3 -0.16609 0.16705 -0.02787
Si4 -0.00066 0.00551 0.00640
Si5 0.00228 -0.03371 -0.00276
Si6 -0.06891 0.08556 -0.05232
Si7 0.00130 -0.00549 0.00083
Si8 0.00110 0.00055 -0.00125
Si9 -0.00139 -0.00373 0.00529
Si10 0.00105 0.00050 0.00264
Si11 0.00052 -0.00049 0.00184
Si12 -0.00023 0.00033 0.00075
Ge1 -0.00123 0.00037 0.00207
Ge2 -0.00030 0.00074 0.00064
Ge3 0.00007 -0.00054 0.00090
Ge4 0.00014 0.00066 0.00284
Sn1 0.00000 -0.00064 0.00126
Sn2 -0.00077 0.00025 0.00483
Sn3 -0.00174 0.00825 -0.00093
Sn4 -0.00014 -0.00038 0.00087

O7 moved by 0.00075 -0.01498 -0.00001; energy -69521.140770
O1 -0.00037 0.00016 0.00041
O2 0.01304 0.01816 -0.00601
O3 0.03587 -0.02996 -0.00050
O4 0.00165 0.00115 0.00118
O5 0.00494 0.01133 0.01777
O6 0.00112 -0.00894 -0.00381
O7 -0.31728 0.28215 -0.11802
O8 -0.00009 -0.00123 0.00021
O9 0.00063 -0.00155 0.00145
O10 0.00709 -0.01220 -0.00049
O11 -0.00435 -0.01102 -0.00018
O12 -0.00025 0.00060 0.00097
O13 -0.00015 0.00155 -0.00105
O14 0.02283 -0.05764 0.00403
O15 0.01632 0.00358 0.01504
O16 -0.00075 -0.00030 0.00030
O17 -0.00049 -0.00054 0.00136
O18 0.00343 0.00063 -0.00713
O19 -0.00014 0.00098 0.00116
O20 -0.00065 -0.00092 0.00142
O21 0.00034 0.00071 0.00115
O22 -0.00019 -0.00030 0.00006
O23 -0.00078 -0.00051 0.00192
O24 0.00007 0.00010 0.00041
O25 0.00055 -0.00102 0.00032
O26 -0.00019 0.00027 0.00038
O27 -0.00049 -0.00013 0.00075
O28 0.00022 -0.00008 0.00087
O29 -0.00018 -0.00065 0.00101
O30 0.00002 -0.00040 0.00026
O31 0.00036 0.00059 0.00020
O32 0.00003 0.00085 0.00085
O33 0.00039 0.00058 0.00095
O34 -0.00189 0.00262 0.00043
O35 -0.00137 -0.00106 0.00180
O36 -0.00048 -0.00116 0.00139
Si1 -0.00046 0.02064 0.02161
Si2 -0.00140 -0.00035 -0.00187
Si3 0.15449 -0.15939 0.02910
Si4 0.00088 -0.00511 -0.00273
Si5 -0.00371 0.03182 -0.00180
Si6 0.06883 -0.08280 0.05085
Si7 0.00018 0.00361 0.00038
Si8 0.00127 0.00063 -0.00398
Si9 -0.00116 0.00040 -0.00025
Si10 0.00077 0.00055 -0.00019
Si11 0.00099 0.00009 -0.00033
Si12 -0.00042 -0.00034 -0.00247
Ge1 -0.00059 0.00076 -0.00230
Ge2 -0.00090 -0.00038 -0.00121
Ge3 0.00028 -0.00026 -0.00220
Ge4 0.00040 0.00040 -0.00054
Sn1 0.00024 -0.00095 -0.00014
Sn2 -0.00001 0.00187 -0.00380
Sn3 0.00136 -0.00807 0.00176
Sn4 0.00014 0.00050 -0.00072

O7 moved by -0.00084 -0.00141 0.01491; energy -69521.141305
O1 -0.00062 0.00083 0.00005
O2 0.00226 0.00694 -0.01987
O3 0.00907 -0.01200 -0.01783
O4 0.00422 0.00151 0.00557
O5 0.02156 -0.00391 0.05036
O6 0.00115 -0.00430 -0.00928
O7 -0.23192 0.11647 -0.23014
O8 0.00101 0.00061 -0.00049
O9 0.00100 -0.00417 0.00039
O10 -0.00006 -0.00246 -0.00519
O11 -0.00047 0.00010 -0.00481
O12 -0.00259 -0.00079 0.00540
O13 0.00029 0.00577 0.00213
O14 0.00394 -0.00781 -0.01181
O15 0.03340 -0.01426 0.01578
O16 -0.00002 0.00062 0.00278
O17 -0.00168 -0.00214 0.00363
O18 0.00245 0.00510 -0.00786
O19 0.00097 0.00018 0.00384
O20 -0.00145 -0.00127 0.00401
O21 0.00017 0.00156 0.00411
O22 0.00076 0.00066 0.00225
O23 -0.00115 0.00029 0.00651
O24 -0.00029 0.00085 0.00517
O25 0.00153 -0.00151 0.00287
O26 -0.00106 -0.00026 0.00278
O27 -0.00054 0.00051 0.00314
O28 0.00105 0.00010 0.00314
O29 -0.00079 -0.00097 0.00336
O30 -0.00044 -0.00024 0.00210
O31 0.00017 0.00126 0.00221
O32 0.00009 0.00134 0.00283
O33 0.00125 0.00080 0.00478
O34 0.00181 -0.00052 0.00316
O35 -0.00289 -0.00229 0.00339
O36 -0.00144 -0.00214 0.00420
Si1 0.00140 0.00141 0.02019
Si2 -0.00273 -0.00533 -0.00501
Si3 0.03691 -0.03586 0.07318
Si4 0.00051 -0.01283 -0.01991
Si5 -0.00108 0.00425 0.00926
Si6 0.12661 -0.04327 0.14765
Si7 -0.00073 0.00338 0.00673
Si8 0.00161 0.00101 -0.00927
Si9 -0.00091 -0.00032 -0.00380
Si10 0.00024 0.00059 -0.00565
Si11 0.00056 -0.00151 -0.00561
Si12 -0.00075 -0.00136 -0.00837
Ge1 0.00027 0.00518 -0.00634
Ge2 -0.00100 -0.00014 -0.00691
Ge3 0.00076 -0.00001 -0.00825
Ge4 0.00083 0.00109 -0.00635
Sn1 0.00063 -0.00141 -0.00343
Sn2 0.00000 0.00629 -0.00351
Sn3 -0.00434 -0.00668 -0.00362
Sn4 0.00044 0.00108 -0.00366

O7 moved by 0.00084 0.00141 -0.01491; energy -69521.141339
O1 -0.00082 0.00119 0.00049
O2 -0.00157 -0.00721 0.01853
O3 -0.00907 0.01401 0.01791
O4 -0.00305 -0.00114 -0.00648
O5 -0.02190 0.00436 -0.04835
O6 0.00007 0.00390 0.00846
O7 0.22359 -0.11455 0.22465
O8 -0.00077 -0.00023 0.00168
O9 -0.00018 0.00280 -0.00003
O10 0.00131 0.00229 0.00593
O11 -0.00073 -0.00043 0.00663
O12 0.00309 0.00190 -0.00645
O13 0.00043 -0.00693 -0.00364
O14 -0.00461 0.00872 0.01370
O15 -0.03262 0.01412 -0.01584
O16 -0.00180 -0.00105 -0.00262
O17 0.00170 0.00204 -0.00288
O18 -0.00240 -0.00429 0.00709
O19 -0.00161 0.00105 -0.00312
O20 0.00058 -0.00035 -0.00247
O21 0.00058 -0.00057 -0.00336
O22 -0.00176 0.00048 -0.00283
O23 -0.00009 -0.00150 -0.00492
O24 0.00062 -0.00109 -0.00698
O25 -0.00093 -0.00024 -0.00353
O26 0.00110 0.00088 -0.00332
O27 -0.00023 -0.00107 -0.00386
O28 -0.00102 -0.00042 -0.00262
O29 0.00073 -0.00022 -0.00260
O30 0.00159 0.00138 -0.00321
O31 0.00013 -0.00049 -0.00232
O32 -0.00005 0.00008 -0.00215
O33 -0.00101 0.00041 -0.00481
O34 -0.00178 -0.00119 -0.00550
O35 0.00388 0.00483 -0.00457
O36 0.00091 0.00021 -0.00281
Si1 -0.00084 -0.00340 -0.02182
Si2 0.00068 0.00334 -0.00024
Si3 -0.03497 0.03682 -0.06846
Si4 -0.00026 0.01294 0.02325
Si5 -0.00040 -0.00581 -0.01376
Si6 -0.11988 0.04228 -0.14721
Si7 0.00217 -0.00518 -0.00526
Si8 0.00076 0.00018 0.00400
Si9 -0.00163 -0.00301 0.00881
Si10 0.00158 0.00046 0.00807
Si11 0.00095 0.00110 0.00708
Si12 0.00009 0.00135 0.00661
Ge1 -0.00208 -0.00396 0.00608
Ge2 -0.00020 0.00050 0.00631
Ge3 -0.00040 -0.00078 0.00692
Ge4 -0.00029 -0.00003 0.00863
Sn1 -0.00038 -0.00020 0.00453
Sn2 -0.00080 -0.00421 0.00451
Sn3 0.00401 0.00689 0.00439
Sn4 -0.00044 -0.00095 0.00380

O8 moved by 0.01500 0.00000 0.00001; energy -69521.138953
O1 0.10295 -0.00518 0.00772
O2 -0.00109 -0.00042 0.00073
O3 -0.00016 0.00318 0.00104
O4 -0.00239 0.00429 0.00048
O5 -0.00141 0.00450 0.00629
O6 0.02409 0.01464 -0.02694
O7 0.00118 -0.00091 0.00049
O8 -0.54057 -0.27701 0.21705
O9 0.00047 0.01871 0.01113
O10 -0.00155 -0.00045 -0.00189
O11 0.00154 0.00039 -0.00327
O12 0.00222 0.00612 -0.00041
O13 0.01840 0.03317 -0.01417
O14 0.00040 -0.00380 -0.00056
O15 0.00037 -0.00057 -0.00043
O16 -0.00187 -0.00253 -0.01734
O17 -0.00115 -0.00085 0.00293
O18 0.00084 0.00160 -0.00175
O19 -0.00072 0.00083 -0.00074
O20 -0.00005 -0.00064 -0.00044
O21 0.00047 0.00015 -0.00100
O22 -0.00086 0.00049 -0.00127
O23 -0.00042 -0.00094 -0.00131
O24 0.00033 -0.00046 -0.00300
O25 -0.00016 -0.00069 -0.00149
O26 0.00041 0.00052 -0.00134
O27 -0.00032 -0.00062 -0.00165
O28 -0.00049 -0.00012 -0.00072
O29 0.00035 -0.00034 -0.00062
O30 0.00084 0.00068 -0.00159
O31 0.00014 0.00016 -0.00090
O32 -0.00003 0.00039 -0.00053
O33 -0.00048 0.00000 -0.00227
O34 -0.00037 -0.00089 -0.00279
O35 0.00083 0.00162 -0.00184
O36 0.00016 0.00021 -0.00088
Si1 -0.00116 -0.00373 0.00077
Si2 0.18365 0.05980 -0.14571
Si3 0.00122 0.00367 0.00184
Si4 0.00803 -0.01992 -0.00136
Si5 0.00032 0.00839 0.01439
Si6 0.00032 -0.00241 -0.00688
Si7 0.20567 0.16286 -0.03806
Si8 0.00093 0.00011 -0.00016
Si9 -0.00140 -0.00178 0.00482
Si10 0.00123 0.00058 0.00367
Si11 0.00085 0.00026 0.00326
Si12 -0.00020 0.00042 0.00152
Ge1 -0.00273 -0.00609 -0.01063
Ge2 -0.00042 0.00012 0.00206
Ge3 -0.00005 -0.00053 0.00211
Ge4 0.00001 0.00038 0.00373
Sn1 0.00281 -0.00244 0.00254
Sn2 -0.00062 0.00139 0.00178
Sn3 -0.00028 -0.00055 0.00174
Sn4 -0.00009 0.00424 0.00189

O8 moved by -0.01500 0.00000 -0.00001; energy -69521.138954
O1 -0.10436 0.00789 -0.00625
O2 0.00161 0.00010 -0.00183
O3 0.00017 -0.00120 -0.00084
O4 0.00356 -0.00398 -0.00144
O5 0.00038 -0.00380 -0.00566
O6 -0.02261 -0.01452 0.02558
O7 0.00051 -0.00132 -0.00138
O8 0.53989 0.26657 -0.22892
O9 0.00001 -0.02036 -0.01088
O10 0.00273 0.00031 0.00258
O11 -0.00269 -0.00068 0.00501
O12 -0.00174 -0.00508 -0.00066
O13 -0.01787 -0.03511 0.01305
O14 -0.00123 0.00506 0.00231
O15 0.00098 0.00018 0.00063
O16 0.00040 0.00204 0.01714
O17 0.00117 0.00076 -0.00218
O18 -0.00077 -0.00074 0.00092
O19 0.00008 0.00040 0.00145
O20 -0.00081 -0.00098 0.00196
O21 0.00028 0.00084 0.00173
O22 -0.00015 0.00065 0.00068
O23 -0.00081 -0.00027 0.00288
O24 0.00000 0.00021 0.00116
O25 0.00076 -0.00106 0.00082
O26 -0.00036 0.00011 0.00079
O27 -0.00044 0.00006 0.00091
O28 0.00052 -0.00021 0.00122
O29 -0.00041 -0.00084 0.00137
O30 0.00031 0.00046 0.00046
O31 0.00016 0.00061 0.00077
O32 0.00007 0.00103 0.00120
O33 0.00072 0.00121 0.00222
O34 0.00041 -0.00084 0.00043
O35 0.00013 0.00091 0.00065
O36 -0.00069 -0.00213 0.00226
Si1 0.00169 0.00171 -0.00225
Si2 -0.19931 -0.06674 0.15513
Si3 -0.00030 -0.00166 0.00200
Si4 -0.00790 0.02031 0.00479
Si5 -0.00172 -0.01006 -0.01876
Si6 -0.00211 0.00422 0.00437
Si7 -0.18982 -0.14913 0.03745
Si8 0.00144 0.00108 -0.00508
Si9 -0.00115 -0.00155 0.00022
Si10 0.00060 0.00047 -0.00122
Si11 0.00066 -0.00067 -0.00176
Si12 -0.00045 -0.00042 -0.00324
Ge1 0.00094 0.00732 0.01048
Ge2 -0.00078 0.00024 -0.00264
Ge3 0.00040 -0.00027 -0.00341
Ge4 0.00053 0.00068 -0.00143
Sn1 -0.00251 0.00081 -0.00141
Sn2 -0.00014 0.00070 -0.00073
Sn3 -0.00010 0.00077 -0.00090
Sn4 0.00008 -0.00406 -0.00175

O8 moved by -0.00075 0.01498 0.00001; energy -69521.141045
O1 0.00164 -0.01589 0.00538
O2 0.00012 0.00295 0.00166
O3 -0.00037 0.00407 -0.00121
O4 -0.00430 0.01035 -0.00113
O5 -0.00081 0.00702 0.00330
O6 0.01426 -0.00371 -0.01572
O7 0.00044 0.00027 0.00003
O8 -0.25043 -0.27529 0.06379
O9 0.02022 0.05246 0.02086
O10 -0.00017 -0.00143 -0.00120
O11 0.00020 -0.00033 -0.00172
O12 0.00520 0.00994 0.00007
O13 0.02559 0.03092 -0.01686
O14 -0.00027 -0.00316 0.00150
O15 0.00054 -0.00007 0.00086
O16 0.00309 -0.01526 -0.00915
O17 -0.00222 -0.00020 0.00536
O18 0.00071 0.00114 -0.00166
O19 -0.00047 0.00071 -0.00005
O20 -0.00030 -0.00075 0.00028
O21 0.00043 0.00040 -0.00023
O22 -0.00063 0.00051 -0.00069
O23 -0.00054 -0.00074 -0.00005
O24 0.00024 -0.00023 -0.00169
O25 0.00014 -0.00093 -0.00083
O26 0.00017 0.00040 -0.00067
O27 -0.00037 -0.00042 -0.00085
O28 -0.00032 0.00001 -0.00002
O29 0.00026 -0.00028 -0.00003
O30 0.00066 0.00058 -0.00097
O31 0.00015 0.00031 -0.00039
O32 -0.00002 0.00054 0.00006
O33 0.00067 -0.00069 -0.00102
O34 -0.00019 -0.00074 -0.00176
O35 0.00054 0.00127 -0.00102
O36 0.00029 -0.00019 -0.00009
Si1 -0.00060 -0.00159 0.00228
Si2 0.02834 0.06393 -0.03180
Si3 0.00215 0.00063 -0.00127
Si4 0.00618 -0.02925 0.00380
Si5 0.00069 0.00867 0.00686
Si6 -0.00094 -0.00729 -0.00281
Si7 0.14968 0.17525 -0.01307
Si8 0.00109 -0.00009 -0.00137
Si9 -0.00131 -0.00163 0.00338
Si10 0.00110 0.00068 0.00208
Si11 0.00080 0.00000 0.00177
Si12 -0.00037 0.00000 -0.00017
Ge1 -0.00087 -0.01711 -0.02208
Ge2 -0.00054 0.00013 0.00062
Ge3 0.00010 -0.00042 0.00046
Ge4 0.00017 0.00046 0.00212
Sn1 -0.00004 -0.00079 0.00413
Sn2 -0.00052 0.00135 0.00073
Sn3 -0.00032 -0.00070 0.00094
Sn4 0.00104 0.00421 -0.00070

O8 moved by 0.00075 -0.01498 -0.00001; energy -69521.141075
O1 -0.00294 0.01771 -0.00480
O2 0.00042 -0.00329 -0.00281
O3 0.00037 -0.00212 0.00138
O4 0.00541 -0.00997 0.00022
O5 -0.00023 -0.00629 -0.00269
O6 -0.01285 0.00327 0.01486
O7 0.00123 -0.00249 -0.00094
O8 0.23814 0.26800 -0.06034
O9 -0.01879 -0.05229 -0.02007
O10 0.00138 0.00130 0.00191
O11 -0.00137 0.00003 0.00350
O12 -0.00461 -0.00880 -0.00108
O13 -0.02547 -0.03248 0.01562
O14 -0.00054 0.00448 0.00026
O15 0.00081 -0.00031 -0.00068
O16 -0.00479 0.01491 0.00891
O17 0.00220 0.00005 -0.00452
O18 -0.00064 -0.00029 0.00082
O19 -0.00017 0.00052 0.00076
O20 -0.00057 -0.00087 0.00124
O21 0.00032 0.00059 0.00096
O22 -0.00038 0.00063 0.00010
O23 -0.00069 -0.00047 0.00162
O24 0.00009 -0.00002 -0.00015
O25 0.00046 -0.00082 0.00015
O26 -0.00012 0.00023 0.00012
O27 -0.00040 -0.00015 0.00012
O28 0.00034 -0.00033 0.00052
O29 -0.00031 -0.00090 0.00079
O30 0.00049 0.00056 -0.00016
O31 0.00015 0.00046 0.00027
O32 0.00006 0.00087 0.00060
O33 -0.00044 0.00189 0.00096
O34 0.00023 -0.00099 -0.00060
O35 0.00043 0.00127 -0.00017
O36 -0.00080 -0.00172 0.00147
Si1 0.00115 -0.00039 -0.00374
Si2 -0.02951 -0.06491 0.02546
Si3 -0.00128 0.00132 0.00515
Si4 -0.00592 0.02948 -0.00035
Si5 -0.00214 -0.01043 -0.01140
Si6 -0.00081 0.00912 0.00036
Si7 -0.13714 -0.17137 0.01318
Si8 0.00128 0.00126 -0.00388
Si9 -0.00124 -0.00170 0.00166
Si10 0.00072 0.00037 0.00037
Si11 0.00072 -0.00040 -0.00027
Si12 -0.00028 -0.00001 -0.00155
Ge1 -0.00094 0.01827 0.02155
Ge2 -0.00066 0.00023 -0.00119
Ge3 0.00025 -0.00038 -0.00176
Ge4 0.00037 0.00060 0.00018
Sn1 0.00035 -0.00089 -0.00300
Sn2 -0.00024 0.00073 0.00033
Sn3 -0.00007 0.00092 -0.00011
Sn4 -0.00102 -0.00396 0.00089

O8 moved by -0.00084 -0.00141 0.01491; energy -69521.140662
O1 -0.01362 0.00788 -0.01895
O2 0.00164 0.00200 -0.00223
O3 0.00056 -0.00409 -0.00053
O4 0.00058 -0.00296 -0.00432
O5 0.00076 -0.00356 -0.01161
O6 -0.02948 -0.01657 0.01836
O7 0.00065 -0.00085 -0.00160
O8 0.28546 0.11765 -0.28936
O9 0.00086 -0.00862 -0.02131
O10 0.00223 -0.00109 0.00574
O11 -0.00279 -0.00181 0.00654
O12 -0.00018 -0.00150 -0.00429
O13 -0.01078 -0.01747 -0.00566
O14 -0.00070 0.00695 0.00387
O15 0.00152 0.00084 0.00283
O16 -0.01981 0.00046 0.05179
O17 0.00291 0.00321 -0.00400
O18 -0.00163 -0.00222 0.00331
O19 0.00081 0.00004 0.00345
O20 -0.00149 -0.00131 0.00411
O21 0.00014 0.00147 0.00402
O22 0.00051 0.00078 0.00246
O23 -0.00116 0.00032 0.00664
O24 -0.00027 0.00084 0.00494
O25 0.00159 -0.00145 0.00292
O26 -0.00106 -0.00026 0.00274
O27 -0.00056 0.00067 0.00323
O28 0.00141 0.00011 0.00311
O29 -0.00097 -0.00112 0.00307
O30 -0.00020 0.00021 0.00225
O31 0.00019 0.00103 0.00228
O32 0.00012 0.00157 0.00281
O33 0.00176 0.00170 0.00552
O34 0.00102 -0.00065 0.00338
O35 -0.00068 0.00005 0.00298
O36 -0.00203 -0.00430 0.00445
Si1 0.00100 0.00548 -0.00752
Si2 -0.17333 -0.05295 0.20071
Si3 -0.00037 -0.00524 -0.00074
Si4 -0.00274 0.01271 0.01370
Si5 0.00006 -0.00825 -0.02302
Si6 -0.00408 0.00471 0.00981
Si7 -0.03219 -0.03217 0.07467
Si8 0.00187 0.00143 -0.00895
Si9 -0.00086 -0.00122 -0.00393
Si10 0.00013 0.00049 -0.00568
Si11 0.00047 -0.00152 -0.00623
Si12 -0.00083 -0.00137 -0.00768
Ge1 -0.00167 0.00254 0.01229
Ge2 -0.00112 0.00032 -0.00691
Ge3 0.00076 0.00007 -0.00837
Ge4 0.00101 0.00093 -0.00613
Sn1 -0.00576 0.00573 -0.00664
Sn2 0.00023 0.00036 -0.00351
Sn3 0.00018 0.00125 -0.00335
Sn4 -0.00006 -0.01123 -0.00543

O8 moved by 0.00084 0.00141 -0.01491; energy -69521.140701
O1 0.01183 -0.00579 0.01928
O2 -0.00112 -0.00235 0.00113
O3 -0.00056 0.00609 0.00074
O4 0.00057 0.00325 0.00331
O5 -0.00181 0.00426 0.01225
O6 0.03131 0.01660 -0.01940
O7 0.00104 -0.00139 0.00072
O8 -0.26941 -0.11229 0.28064
O9 -0.00022 0.00679 0.02152
O10 -0.00100 0.00097 -0.00505
O11 0.00161 0.00151 -0.00476
O12 0.00068 0.00259 0.00315
O13 0.01131 0.01607 0.00405
O14 -0.00011 -0.00565 -0.00210
O15 -0.00016 -0.00122 -0.00261
O16 0.01734 -0.00086 -0.04990
O17 -0.00283 -0.00326 0.00465
O18 0.00170 0.00307 -0.00413
O19 -0.00145 0.00119 -0.00272
O20 0.00062 -0.00032 -0.00257
O21 0.00061 -0.00047 -0.00327
O22 -0.00151 0.00036 -0.00303
O23 -0.00008 -0.00152 -0.00504
O24 0.00060 -0.00109 -0.00675
O25 -0.00099 -0.00031 -0.00358
O26 0.00110 0.00089 -0.00327
O27 -0.00021 -0.00122 -0.00395
O28 -0.00137 -0.00043 -0.00259
O29 0.00090 -0.00007 -0.00230
O30 0.00135 0.00093 -0.00337
O31 0.00011 -0.00026 -0.00239
O32 -0.00008 -0.00014 -0.00213
O33 -0.00150 -0.00048 -0.00553
O34 -0.00097 -0.00108 -0.00572
O35 0.00164 0.00247 -0.00415
O36 0.00150 0.00234 -0.00304
Si1 -0.00043 -0.00750 0.00602
Si2 0.15706 0.04714 -0.19780
Si3 0.00126 0.00723 0.00455
Si4 0.00296 -0.01239 -0.01023
Si5 -0.00154 0.00650 0.01847
Si6 0.00232 -0.00288 -0.01237
Si7 0.03289 0.02937 -0.07256
Si8 0.00051 -0.00024 0.00368
Si9 -0.00169 -0.00211 0.00894
Si10 0.00169 0.00056 0.00810
Si11 0.00104 0.00111 0.00770
Si12 0.00017 0.00136 0.00593
Ge1 -0.00016 -0.00123 -0.01221
Ge2 -0.00008 0.00005 0.00630
Ge3 -0.00041 -0.00086 0.00703
Ge4 -0.00046 0.00013 0.00839
Sn1 0.00590 -0.00725 0.00771
Sn2 -0.00098 0.00173 0.00455
Sn3 -0.00056 -0.00103 0.00416
Sn4 0.00005 0.01118 0.00556

O9 moved by 0.01500 0.00000 0.00001; energy -69521.142115
O1 0.02743 -0.03274 0.00850
O2 -0.00003 -0.00059 0.00006
O3 0.00071 0.00190 0.00250
O4 0.00560 -0.01286 -0.00626
O5 0.00942 -0.00143 0.00158
O6 -0.00081 -0.01066 -0.01577
O7 0.00127 -0.00133 0.00014
O8 0.00041 0.01977 0.00299
O9 -0.11857 0.11822 0.01289
O10 -0.00063 0.00016 -0.00086
O11 0.00042 0.00052 -0.00036
O12 0.00910 0.01313 0.00621
O13 0.00417 -0.00436 -0.00102
O14 -0.00039 -0.00202 -0.00014
O15 0.00054 -0.00049 0.00000
O16 0.00189 0.00031 0.00172
O17 -0.00359 -0.00016 -0.00836
O18 0.00014 0.00089 -0.00046
O19 -0.00043 0.00067 0.00005
O20 -0.00031 -0.00074 0.00041
O21 0.00039 0.00036 0.00009
O22 -0.00060 0.00056 -0.00055
O23 -0.00056 -0.00069 0.00023
O24 0.00019 -0.00025 -0.00149
O25 0.00016 -0.00074 -0.00059
O26 0.00013 0.00037 -0.00057
O27 -0.00036 -0.00038 -0.00072
O28 0.00012 -0.00046 -0.00015
O29 -0.00020 -0.00084 0.00025
O30 0.00065 0.00061 -0.00085
O31 0.00015 0.00033 -0.00029
O32 -0.00002 0.00068 0.00000
O33 0.00023 0.00104 -0.00051
O34 -0.00006 -0.00092 -0.00163
O35 0.00058 0.00136 -0.00096
O36 -0.00012 -0.00096 0.00072
Si1 -0.00013 -0.00329 -0.00126
Si2 -0.02000 0.00178 -0.00238
Si3 0.00128 0.00260 0.00146
Si4 -0.01414 -0.00065 0.00599
Si5 -0.00015 0.00135 0.00414
Si6 -0.00278 0.00186 -0.00433
Si7 0.07724 -0.10427 -0.03250
Si8 0.00102 0.00094 -0.00258
Si9 -0.00131 -0.00172 0.00317
Si10 0.00104 0.00031 0.00204
Si11 0.00077 -0.00010 0.00142
Si12 -0.00010 0.00044 0.00018
Ge1 0.02416 0.01308 0.02180
Ge2 -0.00055 0.00017 0.00036
Ge3 0.00009 -0.00050 0.00004
Ge4 0.00019 0.00051 0.00187
Sn1 0.00058 -0.00013 0.00094
Sn2 -0.00048 0.00123 0.00090
Sn3 -0.00017 -0.00003 0.00072
Sn4 -0.00357 -0.00184 0.00122

O9 moved by -0.01500 0.00000 -0.00001; energy -69521.142093
O1 -0.02857 0.03404 -0.00776
O2 0.00057 0.00026 -0.00120
O3 -0.00070 0.00006 -0.00234
O4 -0.00444 0.01338 0.00536
O5 -0.01050 0.00236 -0.00107
O6 0.00198 0.01024 0.01495
O7 0.00040 -0.00090 -0.00105
O8 -0.00005 -0.01934 -0.00179
O9 0.12133 -0.11646 -0.00997
O10 0.00184 -0.00029 0.00156
O11 -0.00160 -0.00082 0.00215
O12 -0.00851 -0.01179 -0.00708
O13 -0.00340 0.00314 -0.00049
O14 -0.00042 0.00334 0.00192
O15 0.00082 0.00011 0.00020
O16 -0.00368 -0.00075 -0.00153
O17 0.00372 0.00007 0.00905
O18 -0.00008 -0.00005 -0.00037
O19 -0.00021 0.00056 0.00066
O20 -0.00056 -0.00088 0.00112
O21 0.00036 0.00063 0.00065
O22 -0.00040 0.00057 -0.00003
O23 -0.00067 -0.00052 0.00134
O24 0.00015 0.00000 -0.00033
O25 0.00044 -0.00101 -0.00007
O26 -0.00008 0.00026 0.00003
O27 -0.00040 -0.00018 0.00000
O28 -0.00009 0.00013 0.00065
O29 0.00014 -0.00035 0.00051
O30 0.00050 0.00053 -0.00028
O31 0.00016 0.00044 0.00017
O32 0.00006 0.00074 0.00067
O33 0.00002 0.00017 0.00048
O34 0.00010 -0.00082 -0.00072
O35 0.00039 0.00117 -0.00022
O36 -0.00041 -0.00097 0.00067
Si1 0.00068 0.00130 -0.00022
Si2 0.01779 -0.00369 -0.00283
Si3 -0.00039 -0.00065 0.00239
Si4 0.01433 0.00080 -0.00259
Si5 -0.00132 -0.00310 -0.00871
Si6 0.00099 -0.00002 0.00193
Si7 -0.07735 0.10058 0.03307
Si8 0.00136 0.00025 -0.00269
Si9 -0.00124 -0.00161 0.00185
Si10 0.00078 0.00073 0.00039
Si11 0.00074 -0.00031 0.00007
Si12 -0.00055 -0.00044 -0.00191
Ge1 -0.02668 -0.01290 -0.02397
Ge2 -0.00065 0.00019 -0.00095
Ge3 0.00026 -0.00030 -0.00136
Ge4 0.00035 0.00055 0.00042
Sn1 -0.00034 -0.00147 0.00016
Sn2 -0.00028 0.00085 0.00014
Sn3 -0.00021 0.00025 0.00010
Sn4 0.00352 0.00192 -0.00111

O9 moved by -0.00075 0.01498 0.00001; energy -69521.138829
O1 -0.03500 0.02975 -0.01277
O2 0.00240 0.00308 -0.00516
O3 0.00082 -0.00533 -0.00243
O4 -0.01938 0.03557 0.01211
O5 -0.00177 0.00387 -0.01461
O6 -0.00950 0.01249 0.02946
O7 -0.00016 -0.00024 -0.00395
O8 0.01937 0.05186 -0.00119
O9 0.11722 -0.54588 -0.28156
O10 0.00299 -0.00050 0.00445
O11 -0.00292 -0.00190 0.00528
O12 0.01733 0.01293 0.00835
O13 -0.00066 0.02550 -0.00755
O14 -0.00012 0.00859 0.00375
O15 0.00102 0.00077 0.00006
O16 -0.00378 0.00135 -0.01583
O17 -0.00507 -0.01243 0.01313
O18 -0.00095 -0.00143 0.00134
O19 0.00019 0.00036 0.00175
O20 -0.00088 -0.00101 0.00215
O21 0.00027 0.00114 0.00218
O22 -0.00007 0.00064 0.00092
O23 -0.00086 -0.00017 0.00334
O24 -0.00006 0.00035 0.00187
O25 0.00074 -0.00128 0.00086
O26 -0.00048 0.00004 0.00110
O27 -0.00047 0.00018 0.00128
O28 0.00010 0.00003 0.00164
O29 -0.00015 -0.00037 0.00188
O30 0.00024 0.00042 0.00072
O31 0.00017 0.00063 0.00098
O32 0.00006 0.00069 0.00152
O33 0.00015 -0.00015 0.00180
O34 0.00042 -0.00075 0.00087
O35 0.00007 0.00087 0.00102
O36 0.00080 0.00098 0.00216
Si1 0.00123 0.00490 -0.00340
Si2 -0.00956 -0.02989 0.02844
Si3 -0.00136 -0.00649 0.00398
Si4 0.01492 -0.02212 0.02309
Si5 -0.00204 -0.00814 -0.02086
Si6 -0.00248 0.00492 0.01662
Si7 -0.09929 0.32904 0.09007
Si8 0.00133 0.00006 -0.00583
Si9 -0.00110 -0.00150 -0.00043
Si10 0.00063 0.00094 -0.00182
Si11 0.00064 -0.00074 -0.00236
Si12 -0.00055 -0.00065 -0.00491
Ge1 0.01023 0.10524 0.12415
Ge2 -0.00083 0.00028 -0.00326
Ge3 0.00056 -0.00040 -0.00394
Ge4 0.00063 0.00067 -0.00219
Sn1 0.00155 -0.00789 0.00175
Sn2 0.00002 0.00022 -0.00111
Sn3 0.00004 0.00113 -0.00104
Sn4 0.00332 0.00982 0.00216

O9 moved by 0.00075 -0.01498 -0.00001; energy -69521.138703
O1 0.03419 -0.02805 0.01355
O2 -0.00189 -0.00343 0.00403
O3 -0.00081 0.00734 0.00267
O4 0.02014 -0.03438 -0.01258
O5 0.00068 -0.00320 0.01524
O6 0.01096 -0.01294 -0.03057
O7 0.00185 -0.00200 0.00306
O8 -0.01966 -0.05291 0.00225
O9 -0.12999 0.57315 0.28687
O10 -0.00180 0.00038 -0.00379
O11 0.00177 0.00162 -0.00355
O12 -0.01670 -0.01199 -0.00921
O13 0.00133 -0.02687 0.00610
O14 -0.00069 -0.00733 -0.00201
O15 0.00034 -0.00116 0.00012
O16 0.00198 -0.00171 0.01621
O17 0.00530 0.01231 -0.01282
O18 0.00102 0.00229 -0.00218
O19 -0.00084 0.00088 -0.00105
O20 0.00002 -0.00061 -0.00064
O21 0.00048 -0.00016 -0.00145
O22 -0.00094 0.00049 -0.00152
O23 -0.00037 -0.00104 -0.00179
O24 0.00039 -0.00061 -0.00372
O25 -0.00015 -0.00046 -0.00154
O26 0.00053 0.00059 -0.00166
O27 -0.00030 -0.00075 -0.00203
O28 -0.00007 -0.00037 -0.00116
O29 0.00008 -0.00083 -0.00113
O30 0.00091 0.00073 -0.00186
O31 0.00013 0.00014 -0.00111
O32 -0.00002 0.00073 -0.00087
O33 0.00006 0.00142 -0.00185
O34 -0.00038 -0.00098 -0.00325
O35 0.00090 0.00166 -0.00222
O36 -0.00134 -0.00294 -0.00075
Si1 -0.00068 -0.00697 0.00194
Si2 0.00771 0.02797 -0.03410
Si3 0.00225 0.00851 -0.00011
Si4 -0.01459 0.02260 -0.01972
Si5 0.00059 0.00644 0.01647
Si6 0.00073 -0.00304 -0.01919
Si7 0.11325 -0.36068 -0.10060
Si8 0.00104 0.00117 0.00058
Si9 -0.00145 -0.00184 0.00549
Si10 0.00119 0.00009 0.00430
Si11 0.00087 0.00034 0.00389
Si12 -0.00009 0.00067 0.00323
Ge1 -0.01133 -0.10166 -0.11717
Ge2 -0.00037 0.00008 0.00271
Ge3 -0.00021 -0.00040 0.00266
Ge4 -0.00009 0.00039 0.00452
Sn1 -0.00131 0.00628 -0.00074
Sn2 -0.00078 0.00187 0.00217
Sn3 -0.00042 -0.00091 0.00189
Sn4 -0.00344 -0.00990 -0.00200

O9 moved by -0.00084 -0.00141 0.01491; energy -69521.140670
O1 0.00201 -0.00132 -0.01573
O2 0.00091 -0.00184 -0.00060
O3 0.00227 -0.00110 0.00529
O4 -0.00735 0.01213 -0.00817
O5 -0.00093 -0.00833 -0.01510
O6 -0.01287 0.02987 0.02930
O7 0.00131 -0.00240 -0.00003
O8 0.00929 0.01520 -0.01815
O9 0.00678 -0.24329 -0.33827
O10 0.00261 0.00086 0.00440
O11 -0.00194 -0.00086 0.00588
O12 0.01389 0.01369 -0.00671
O13 0.00006 0.00374 -0.00810
O14 -0.00054 0.00697 0.00382
O15 0.00175 0.00040 0.00358
O16 -0.00227 -0.00405 -0.00973
O17 -0.01151 -0.00076 0.03120
O18 -0.00200 -0.00160 0.00411
O19 0.00087 0.00000 0.00361
O20 -0.00155 -0.00137 0.00409
O21 0.00021 0.00187 0.00384
O22 0.00054 0.00084 0.00256
O23 -0.00116 0.00035 0.00672
O24 -0.00023 0.00103 0.00540
O25 0.00155 -0.00197 0.00271
O26 -0.00112 -0.00030 0.00291
O27 -0.00058 0.00075 0.00335
O28 0.00033 0.00134 0.00395
O29 -0.00006 0.00012 0.00315
O30 -0.00021 0.00023 0.00232
O31 0.00018 0.00101 0.00239
O32 0.00005 0.00100 0.00321
O33 0.00213 -0.00220 0.00405
O34 0.00120 -0.00080 0.00356
O35 -0.00076 -0.00005 0.00302
O36 -0.00051 -0.00043 0.00234
Si1 0.00159 -0.00012 -0.00934
Si2 -0.00405 -0.00513 0.01634
Si3 -0.00074 -0.00055 -0.00184
Si4 0.00452 -0.00127 0.03537
Si5 -0.00310 -0.00815 -0.01873
Si6 -0.00499 0.00974 0.00203
Si7 -0.02538 0.05762 0.08013
Si8 0.00174 -0.00152 -0.00756
Si9 -0.00085 -0.00132 -0.00406
Si10 0.00043 0.00154 -0.00609
Si11 0.00043 -0.00154 -0.00642
Si12 -0.00149 -0.00224 -0.00985
Ge1 0.02008 0.12012 0.23088
Ge2 -0.00111 0.00038 -0.00725
Ge3 0.00087 0.00012 -0.00830
Ge4 0.00107 0.00088 -0.00655
Sn1 0.00035 -0.00095 0.00134
Sn2 0.00011 0.00085 -0.00356
Sn3 0.00020 0.00124 -0.00383
Sn4 0.00794 0.01159 -0.00287

O9 moved by 0.00084 0.00141 -0.01491; energy -69521.140731
O1 -0.00378 0.00371 0.01610
O2 -0.00040 0.00152 -0.00051
O3 -0.00231 0.00307 -0.00515
O4 0.00833 -0.01138 0.00713
O5 -0.00011 0.00901 0.01571
O6 0.01443 -0.03075 -0.03039
O7 0.00038 0.00017 -0.00085
O8 -0.00891 -0.01440 0.01946
O9 -0.00766 0.22965 0.32359
O10 -0.00139 -0.00099 -0.00367
O11 0.00076 0.00055 -0.00409
O12 -0.01308 -0.01234 0.00556
O13 0.00065 -0.00478 0.00652
O14 -0.00027 -0.00567 -0.00204
O15 -0.00039 -0.00077 -0.00335
O16 0.00040 0.00358 0.00971
O17 0.01125 0.00065 -0.02925
O18 0.00206 0.00244 -0.00492
O19 -0.00151 0.00122 -0.00288
O20 0.00067 -0.00026 -0.00255
O21 0.00054 -0.00087 -0.00309
O22 -0.00154 0.00030 -0.00313
O23 -0.00008 -0.00156 -0.00511
O24 0.00056 -0.00127 -0.00719
O25 -0.00095 0.00020 -0.00336
O26 0.00116 0.00092 -0.00344
O27 -0.00019 -0.00130 -0.00406
O28 -0.00031 -0.00164 -0.00341
O29 0.00000 -0.00128 -0.00238
O30 0.00135 0.00090 -0.00342
O31 0.00012 -0.00024 -0.00249
O32 -0.00001 0.00041 -0.00252
O33 -0.00187 0.00336 -0.00408
O34 -0.00115 -0.00093 -0.00588
O35 0.00172 0.00257 -0.00418
O36 -0.00001 -0.00148 -0.00096
Si1 -0.00104 -0.00185 0.00783
Si2 0.00201 0.00295 -0.02126
Si3 0.00162 0.00250 0.00564
Si4 -0.00421 0.00144 -0.03169
Si5 0.00165 0.00639 0.01411
Si6 0.00324 -0.00793 -0.00457
Si7 0.02651 -0.05910 -0.07742
Si8 0.00064 0.00267 0.00230
Si9 -0.00169 -0.00201 0.00905
Si10 0.00139 -0.00048 0.00848
Si11 0.00108 0.00113 0.00786
Si12 0.00082 0.00220 0.00805
Ge1 -0.02004 -0.10779 -0.21820
Ge2 -0.00009 -0.00002 0.00662
Ge3 -0.00051 -0.00092 0.00694
Ge4 -0.00053 0.00018 0.00879
Sn1 -0.00011 -0.00065 -0.00017
Sn2 -0.00087 0.00123 0.00458
Sn3 -0.00058 -0.00101 0.00463
Sn4 -0.00781 -0.01128 0.00303

O10 moved by 0.01500 0.00000 0.00001; energy -69521.138452
O1 0.00072 -0.00002 0.00428
O2 -0.00294 -0.00546 -0.00128
O3 0.00649 -0.02481 -0.01138
O4 0.00049 0.00025 -0.00030
O5 0.00033 -0.00094 -0.00251
O6 0.01378 0.00670 0.02588
O7 0.00410 -0.00753 -0.00156
O8 -0.00204 -0.00070 0.00205
O9 -0.00084 0.00169 0.00237
O10 -0.61203 0.21125 -0.18821
O11 0.11785 0.00551 -0.00305
O12 0.00045 0.00060 -0.00038
O13 0.00055 -0.00198 -0.00037
O14 0.02461 -0.03062 0.00871
O15 -0.00156 -0.00485 -0.00579
O16 -0.00031 -0.00032 0.00182
O17 -0.00031 -0.00019 0.00129
O18 -0.00410 -0.01468 0.00724
O19 0.00019 0.00026 0.00147
O20 -0.00073 -0.00093 0.00172
O21 0.00031 0.00080 0.00143
O22 -0.00048 0.00114 0.00045
O23 -0.00076 -0.00028 0.00245
O24 0.00004 0.00011 0.00086
O25 0.00066 -0.00105 0.00062
O26 -0.00037 0.00003 0.00081
O27 -0.00028 -0.00014 0.00008
O28 0.00033 -0.00007 0.00111
O29 -0.00026 -0.00071 0.00123
O30 0.00076 0.00084 0.00002
O31 0.00019 0.00080 0.00073
O32 0.00004 0.00091 0.00108
O33 0.00051 0.00064 0.00139
O34 -0.00051 -0.00072 0.00123
O35 -0.00031 0.00082 -0.00244
O36 -0.00070 -0.00145 0.00170
Si1 0.11609 -0.12872 0.02757
Si2 -0.00231 0.00070 -0.00499
Si3 0.00822 0.02232 0.00921
Si4 0.00003 0.00137 0.00258
Si5 0.32361 -0.03994 0.13668
Si6 -0.00529 0.01019 0.00397
Si7 0.00822 -0.00196 -0.01244
Si8 0.00132 0.00074 -0.00452
Si9 -0.00149 -0.00278 0.00216
Si10 0.00072 0.00052 -0.00082
Si11 0.00063 -0.00105 -0.00138
Si12 -0.00046 -0.00041 -0.00306
Ge1 -0.00103 -0.00034 -0.00186
Ge2 -0.00104 0.00028 -0.00304
Ge3 0.00035 -0.00031 -0.00287
Ge4 0.00037 0.00113 -0.00099
Sn1 0.00018 -0.00052 -0.00071
Sn2 0.00472 0.00021 0.00104
Sn3 0.00325 0.00376 -0.00001
Sn4 0.00004 -0.00005 -0.00124

O10 moved by -0.01500 0.00000 -0.00001; energy -69521.138569
O1 -0.00214 0.00204 -0.00368
O2 0.00341 0.00509 0.00016
O3 -0.00614 0.02661 0.01147
O4 0.00064 0.00009 -0.00066
O5 -0.00137 0.00165 0.00310
O6 -0.01259 -0.00699 -0.02620
O7 -0.00236 0.00521 0.00066
O8 0.00225 0.00107 -0.00081
O9 0.00164 -0.00299 -0.00195
O10 0.58620 -0.21868 0.17672
O11 -0.11917 -0.00488 0.00440
O12 0.00008 0.00052 -0.00070
O13 0.00019 0.00075 -0.00113
O14 -0.02494 0.03113 -0.00663
O15 0.00289 0.00441 0.00593
O16 -0.00150 -0.00012 -0.00163
O17 0.00034 0.00010 -0.00053
O18 0.00449 0.01527 -0.00785
O19 -0.00083 0.00096 -0.00074
O20 -0.00014 -0.00070 -0.00018
O21 0.00044 0.00020 -0.00068
O22 -0.00052 0.00000 -0.00102
O23 -0.00048 -0.00093 -0.00086
O24 0.00029 -0.00036 -0.00266
O25 -0.00006 -0.00070 -0.00127
O26 0.00041 0.00060 -0.00134
O27 -0.00049 -0.00042 -0.00079
O28 -0.00030 -0.00025 -0.00059
O29 0.00019 -0.00047 -0.00046
O30 0.00039 0.00030 -0.00114
O31 0.00012 -0.00002 -0.00084
O32 0.00000 0.00051 -0.00040
O33 -0.00026 0.00057 -0.00141
O34 0.00055 -0.00102 -0.00356
O35 0.00124 0.00172 0.00129
O36 0.00017 -0.00049 -0.00030
Si1 -0.12088 0.13701 -0.03133
Si2 0.00026 -0.00265 -0.00033
Si3 -0.00721 -0.02009 -0.00527
Si4 0.00020 -0.00110 0.00089
Si5 -0.29382 0.03524 -0.12718
Si6 0.00351 -0.00824 -0.00642
Si7 -0.00672 0.00011 0.01372
Si8 0.00105 0.00045 -0.00076
Si9 -0.00103 -0.00053 0.00285
Si10 0.00110 0.00053 0.00323
Si11 0.00088 0.00063 0.00285
Si12 -0.00020 0.00039 0.00130
Ge1 -0.00079 0.00152 0.00159
Ge2 -0.00017 0.00008 0.00241
Ge3 0.00001 -0.00049 0.00153
Ge4 0.00018 -0.00007 0.00325
Sn1 0.00006 -0.00107 0.00181
Sn2 -0.00550 0.00183 -0.00002
Sn3 -0.00352 -0.00348 0.00082
Sn4 -0.00004 0.00017 0.00137

O10 moved by -0.00075 0.01498 0.00001; energy -69521.140316
O1 -0.00035 0.00033 0.00076
O2 0.00494 0.01071 -0.00202
O3 -0.02103 0.04486 0.02078
O4 0.00067 0.00061 -0.00021
O5 -0.00141 0.00407 0.00425
O6 0.00125 -0.01238 0.00334
O7 -0.00562 0.01108 -0.00201
O8 -0.00014 -0.00114 -0.00067
O9 0.00070 -0.00124 0.00097
O10 0.25431 -0.34905 0.07342
O11 -0.01150 -0.01490 0.00201
O12 0.00020 0.00075 -0.00010
O13 0.00021 0.00058 -0.00120
O14 -0.03211 0.02976 -0.00977
O15 0.00132 0.00847 0.00432
O16 -0.00080 -0.00033 -0.00043
O17 -0.00014 -0.00016 0.00064
O18 -0.00441 0.03131 -0.02714
O19 -0.00039 0.00147 0.00077
O20 -0.00043 -0.00083 0.00073
O21 0.00040 0.00046 0.00040
O22 -0.00008 -0.00120 -0.00082
O23 -0.00070 -0.00083 0.00057
O24 0.00015 -0.00007 -0.00065
O25 0.00030 -0.00089 -0.00035
O26 0.00011 0.00046 -0.00023
O27 -0.00063 -0.00050 0.00068
O28 0.00003 -0.00013 0.00030
O29 -0.00004 -0.00058 0.00044
O30 -0.00031 -0.00100 -0.00041
O31 0.00050 0.00068 -0.00057
O32 0.00002 0.00078 0.00035
O33 0.00015 0.00056 -0.00003
O34 -0.00481 0.00723 -0.00022
O35 -0.00081 -0.00115 0.00376
O36 -0.00025 -0.00093 0.00071
Si1 -0.14086 0.23679 -0.04162
Si2 -0.00201 -0.00052 -0.00092
Si3 -0.00467 -0.03035 -0.00078
Si4 0.00005 -0.00213 0.00021
Si5 -0.03221 0.06793 -0.02106
Si6 0.00306 -0.02384 -0.00640
Si7 0.00176 0.00254 0.00019
Si8 0.00119 0.00058 -0.00268
Si9 -0.00052 0.00313 -0.00058
Si10 0.00090 0.00050 0.00123
Si11 0.00123 0.00089 0.00197
Si12 -0.00034 -0.00014 -0.00105
Ge1 -0.00076 0.00031 -0.00088
Ge2 -0.00108 -0.00112 0.00036
Ge3 0.00012 -0.00025 -0.00058
Ge4 0.00022 0.00008 0.00074
Sn1 0.00017 -0.00087 0.00066
Sn2 0.00240 -0.00763 -0.00811
Sn3 -0.00800 -0.01305 0.00689
Sn4 0.00003 0.00030 0.00006

O10 moved by 0.00075 -0.01498 -0.00001; energy -69521.140410
O1 -0.00111 0.00172 -0.00028
O2 -0.00440 -0.01100 0.00092
O3 0.02039 -0.04195 -0.02000
O4 0.00046 -0.00027 -0.00074
O5 0.00035 -0.00332 -0.00352
O6 -0.00029 0.01192 -0.00452
O7 0.00727 -0.01326 0.00111
O8 0.00040 0.00154 0.00184
O9 0.00014 -0.00014 -0.00062
O10 -0.23478 0.33166 -0.06761
O11 0.00965 0.01424 -0.00019
O12 0.00032 0.00036 -0.00098
O13 0.00052 -0.00176 -0.00030
O14 0.03197 -0.02870 0.01183
O15 0.00004 -0.00884 -0.00411
O16 -0.00102 -0.00010 0.00056
O17 0.00017 0.00007 0.00009
O18 0.00417 -0.02989 0.02568
O19 -0.00026 -0.00024 -0.00007
O20 -0.00044 -0.00079 0.00079
O21 0.00035 0.00053 0.00033
O22 -0.00093 0.00233 0.00023
O23 -0.00054 -0.00038 0.00098
O24 0.00018 -0.00019 -0.00120
O25 0.00029 -0.00086 -0.00033
O26 -0.00006 0.00017 -0.00033
O27 -0.00014 -0.00006 -0.00141
O28 0.00000 -0.00019 0.00019
O29 -0.00001 -0.00060 0.00031
O30 0.00146 0.00213 -0.00072
O31 -0.00020 0.00008 0.00044
O32 0.00002 0.00064 0.00031
O33 0.00009 0.00065 -0.00003
O34 0.00487 -0.00896 -0.00215
O35 0.00179 0.00371 -0.00494
O36 -0.00027 -0.00100 0.00067
Si1 0.12633 -0.22278 0.03581
Si2 -0.00003 -0.00149 -0.00431
Si3 0.00550 0.03223 0.00457
Si4 0.00018 0.00236 0.00320
Si5 0.02888 -0.06921 0.01567
Si6 -0.00479 0.02558 0.00382
Si7 -0.00043 -0.00435 0.00145
Si8 0.00118 0.00060 -0.00254
Si9 -0.00203 -0.00645 0.00560
Si10 0.00093 0.00055 0.00123
Si11 0.00029 -0.00128 -0.00045
Si12 -0.00032 0.00013 -0.00065
Ge1 -0.00105 0.00090 0.00065
Ge2 -0.00011 0.00147 -0.00091
Ge3 0.00023 -0.00055 -0.00071
Ge4 0.00032 0.00097 0.00158
Sn1 0.00007 -0.00073 0.00047
Sn2 -0.00315 0.00970 0.00924
Sn3 0.00755 0.01327 -0.00604
Sn4 -0.00003 -0.00017 0.00011

O10 moved by -0.00084 -0.00141 0.01491; energy -69521.141817
O1 0.00116 -0.00043 0.00615
O2 0.00132 -0.00046 -0.00435
O3 -0.00767 0.01882 -0.00644
O4 0.00081 0.00043 0.00065
O5 -0.00035 0.00107 -0.00097
O6 0.02634 0.00728 0.02502
O7 -0.00166 -0.00121 -0.00589
O8 -0.00196 -0.00129 0.00578
O9 -0.00075 0.00330 0.00434
O10 -0.16846 0.08030 -0.16128
O11 -0.00317 -0.00220 -0.01859
O12 0.00042 0.00048 0.00069
O13 0.00026 -0.00260 0.00046
O14 0.01050 -0.01272 -0.00862
O15 -0.00231 -0.00424 -0.01039
O16 0.00007 -0.00025 0.00471
O17 -0.00095 -0.00063 0.00284
O18 0.00713 -0.03310 0.00912
O19 0.00046 0.00018 0.00260
O20 -0.00126 -0.00120 0.00337
O21 0.00021 0.00135 0.00332
O22 0.00016 0.00054 0.00205
O23 -0.00101 0.00012 0.00542
O24 -0.00022 0.00069 0.00377
O25 0.00129 -0.00139 0.00224
O26 -0.00083 -0.00009 0.00212
O27 -0.00064 0.00052 0.00299
O28 0.00085 0.00010 0.00253
O29 -0.00062 -0.00089 0.00267
O30 0.00002 0.00041 0.00144
O31 0.00026 0.00075 0.00176
O32 0.00007 0.00121 0.00230
O33 0.00114 0.00070 0.00378
O34 -0.00001 -0.00124 0.00259
O35 0.00015 0.00316 0.00429
O36 -0.00139 -0.00219 0.00342
Si1 0.03109 -0.05231 0.06779
Si2 -0.00090 0.00237 -0.01007
Si3 0.00378 0.01115 0.01786
Si4 -0.00027 0.00138 0.00065
Si5 0.09262 -0.01487 0.09551
Si6 0.00026 -0.00197 0.00409
Si7 0.00605 -0.00308 -0.01808
Si8 0.00155 0.00090 -0.00776
Si9 -0.00006 -0.00051 -0.00356
Si10 0.00040 0.00060 -0.00425
Si11 0.00018 -0.00125 -0.00508
Si12 -0.00070 -0.00109 -0.00668
Ge1 -0.00087 -0.00100 -0.00501
Ge2 -0.00120 0.00035 -0.00557
Ge3 0.00062 -0.00007 -0.00676
Ge4 0.00107 0.00056 -0.00468
Sn1 0.00024 -0.00023 -0.00286
Sn2 0.00058 -0.00384 0.00261
Sn3 0.00597 0.00773 -0.00068
Sn4 0.00020 -0.00009 -0.00336

O10 moved by 0.00084 0.00141 -0.01491; energy -69521.141808
O1 -0.00258 0.00245 -0.00556
O2 -0.00080 0.00010 0.00322
O3 0.00770 -0.01689 0.00651
O4 0.00032 -0.00009 -0.00162
O5 -0.00068 -0.00037 0.00154
O6 -0.02444 -0.00738 -0.02528
O7 0.00335 -0.00104 0.00500
O8 0.00218 0.00167 -0.00452
O9 0.00156 -0.00460 -0.00395
O10 0.16725 -0.08012 0.16184
O11 0.00184 0.00187 0.02050
O12 0.00011 0.00064 -0.00179
O13 0.00047 0.00135 -0.00197
O14 -0.01118 0.01400 0.01028
O15 0.00368 0.00386 0.01062
O16 -0.00189 -0.00019 -0.00453
O17 0.00099 0.00054 -0.00210
O18 -0.00727 0.03451 -0.01006
O19 -0.00110 0.00104 -0.00187
O20 0.00039 -0.00043 -0.00184
O21 0.00054 -0.00035 -0.00257
O22 -0.00116 0.00061 -0.00263
O23 -0.00023 -0.00133 -0.00384
O24 0.00055 -0.00094 -0.00559
O25 -0.00070 -0.00037 -0.00290
O26 0.00087 0.00071 -0.00266
O27 -0.00013 -0.00108 -0.00373
O28 -0.00082 -0.00042 -0.00202
O29 0.00056 -0.00029 -0.00191
O30 0.00113 0.00074 -0.00255
O31 0.00004 0.00002 -0.00188
O32 -0.00003 0.00021 -0.00163
O33 -0.00089 0.00051 -0.00382
O34 0.00008 -0.00052 -0.00494
O35 0.00084 -0.00068 -0.00557
O36 0.00087 0.00026 -0.00202
Si1 -0.03019 0.04948 -0.06806
Si2 -0.00112 -0.00430 0.00475
Si3 -0.00294 -0.00921 -0.01407
Si4 0.00050 -0.00110 0.00285
Si5 -0.09252 0.01288 -0.10127
Si6 -0.00204 0.00394 -0.00652
Si7 -0.00458 0.00122 0.01936
Si8 0.00083 0.00028 0.00249
Si9 -0.00249 -0.00286 0.00860
Si10 0.00142 0.00045 0.00668
Si11 0.00133 0.00083 0.00656
Si12 0.00004 0.00108 0.00494
Ge1 -0.00095 0.00218 0.00476
Ge2 0.00001 0.00001 0.00496
Ge3 -0.00027 -0.00073 0.00544
Ge4 -0.00053 0.00051 0.00695
Sn1 0.00000 -0.00136 0.00397
Sn2 -0.00135 0.00599 -0.00155
Sn3 -0.00636 -0.00747 0.00146
Sn4 -0.00020 0.00021 0.00350

O11 moved by 0.01500 0.00000 0.00001; energy -69521.138407
O1 -0.00200 0.00143 -0.00277
O2 0.00299 0.00581 -0.00027
O3 0.01340 0.02432 0.01995
O4 0.00074 0.00015 -0.00035
O5 -0.00164 0.00200 0.00372
O6 0.00684 0.00277 -0.02750
O7 -0.00223 0.00253 -0.00015
O8 0.00225 0.00109 -0.00141
O9 0.00142 -0.00297 -0.00133
O10 0.11910 -0.00515 0.00431
O11 -0.61641 -0.27998 0.12713
O12 0.00003 0.00048 -0.00038
O13 0.00031 0.00097 -0.00088
O14 0.00190 0.02076 -0.00475
O15 0.00193 0.00391 0.00294
O16 -0.00130 -0.00009 -0.00133
O17 0.00017 -0.00005 -0.00015
O18 0.03495 0.02229 -0.01602
O19 -0.00053 0.00102 -0.00022
O20 -0.00024 -0.00074 0.00013
O21 0.00042 0.00029 -0.00031
O22 -0.00031 -0.00024 -0.00093
O23 -0.00054 -0.00088 -0.00034
O24 0.00024 -0.00027 -0.00199
O25 0.00006 -0.00076 -0.00095
O26 0.00029 0.00053 -0.00092
O27 -0.00052 -0.00048 -0.00045
O28 -0.00019 -0.00022 -0.00029
O29 0.00011 -0.00051 -0.00015
O30 0.00004 -0.00006 -0.00099
O31 0.00026 0.00024 -0.00074
O32 0.00001 0.00060 -0.00014
O33 -0.00013 0.00058 -0.00093
O34 0.00008 0.00036 -0.00186
O35 0.00176 0.00207 0.00103
O36 0.00004 -0.00063 0.00006
Si1 0.29775 0.13197 0.02236
Si2 -0.00050 -0.00269 -0.00048
Si3 -0.00423 -0.01104 -0.00228
Si4 0.00014 -0.00139 0.00000
Si5 0.14832 0.09582 -0.12799
Si6 0.00682 -0.01337 -0.00720
Si7 -0.00353 0.00187 0.00940
Si8 0.00110 0.00050 -0.00143
Si9 -0.00092 0.00002 0.00119
Si10 0.00103 0.00052 0.00254
Si11 0.00090 0.00066 0.00260
Si12 -0.00024 0.00022 0.00049
Ge1 -0.00075 0.00147 0.00079
Ge2 -0.00061 -0.00039 0.00139
Ge3 0.00005 -0.00042 0.00080
Ge4 0.00021 0.00007 0.00242
Sn1 0.00011 -0.00107 0.00141
Sn2 -0.00160 -0.00097 -0.00002
Sn3 -0.00732 -0.00319 0.00229
Sn4 0.00000 0.00025 0.00096

O11 moved by -0.01500 0.00000 -0.00001; energy -69521.138542
O1 0.00056 0.00060 0.00332
O2 -0.00242 -0.00608 -0.00085
O3 -0.01343 -0.02202 -0.01947
O4 0.00039 0.00018 -0.00062
O5 0.00058 -0.00127 -0.00307
O6 -0.00522 -0.00317 0.02652
O7 0.00388 -0.00474 -0.00074
O8 -0.00198 -0.00069 0.00260
O9 -0.00060 0.00162 0.00170
O10 -0.11792 0.00418 -0.00302
O11 0.59176 0.27406 -0.13823
O12 0.00050 0.00064 -0.00071
O13 0.00043 -0.00218 -0.00063
O14 -0.00235 -0.01906 0.00651
O15 -0.00055 -0.00423 -0.00267
O16 -0.00052 -0.00034 0.00149
O17 -0.00013 -0.00004 0.00088
O18 -0.03435 -0.02083 0.01480
O19 -0.00011 0.00021 0.00093
O20 -0.00063 -0.00089 0.00139
O21 0.00033 0.00070 0.00104
O22 -0.00069 0.00138 0.00033
O23 -0.00069 -0.00033 0.00191
O24 0.00009 0.00001 0.00015
O25 0.00053 -0.00099 0.00028
O26 -0.00024 0.00009 0.00037
O27 -0.00025 -0.00008 -0.00029
O28 0.00021 -0.00010 0.00079
O29 -0.00017 -0.00067 0.00090
O30 0.00110 0.00120 -0.00013
O31 0.00004 0.00053 0.00061
O32 0.00003 0.00082 0.00081
O33 0.00038 0.00063 0.00088
O34 -0.00003 -0.00208 -0.00050
O35 -0.00079 0.00045 -0.00223
O36 -0.00056 -0.00130 0.00132
Si1 -0.26805 -0.12043 -0.02096
Si2 -0.00154 0.00072 -0.00478
Si3 0.00506 0.01287 0.00600
Si4 0.00010 0.00163 0.00346
Si5 -0.15661 -0.10585 0.13316
Si6 -0.00854 0.01514 0.00467
Si7 0.00497 -0.00370 -0.00793
Si8 0.00127 0.00068 -0.00381
Si9 -0.00165 -0.00335 0.00385
Si10 0.00079 0.00053 -0.00009
Si11 0.00063 -0.00105 -0.00109
Si12 -0.00041 -0.00023 -0.00221
Ge1 -0.00106 -0.00028 -0.00102
Ge2 -0.00058 0.00074 -0.00196
Ge3 0.00030 -0.00038 -0.00210
Ge4 0.00033 0.00099 -0.00011
Sn1 0.00013 -0.00053 -0.00028
Sn2 0.00087 0.00309 0.00107
Sn3 0.00681 0.00333 -0.00142
Sn4 0.00000 -0.00012 -0.00080

O11 moved by -0.00075 0.01498 0.00001; energy -69521.141289
O1 -0.00100 0.00092 -0.00099
O2 0.00598 0.01010 -0.00158
O3 0.02134 0.01831 0.02096
O4 0.00061 0.00039 -0.00052
O5 -0.00113 0.00253 0.00303
O6 0.00281 -0.01036 -0.00636
O7 -0.00305 0.00938 0.00060
O8 0.00056 0.00000 -0.00096
O9 0.00103 -0.00229 -0.00057
O10 -0.00026 -0.01402 -0.00295
O11 -0.24546 -0.24070 0.10678
O12 0.00017 0.00069 -0.00050
O13 0.00020 0.00061 -0.00132
O14 0.01687 0.05065 -0.01578
O15 0.00053 0.00803 0.00609
O16 -0.00112 -0.00029 -0.00115
O17 0.00013 0.00001 -0.00002
O18 0.02690 0.00929 -0.01250
O19 -0.00076 0.00169 -0.00032
O20 -0.00028 -0.00078 0.00022
O21 0.00042 0.00033 -0.00020
O22 -0.00044 -0.00123 -0.00075
O23 -0.00063 -0.00096 -0.00010
O24 0.00022 -0.00020 -0.00184
O25 0.00010 -0.00080 -0.00086
O26 0.00028 0.00062 -0.00087
O27 -0.00059 -0.00023 0.00016
O28 -0.00017 -0.00019 -0.00022
O29 0.00010 -0.00051 -0.00009
O30 -0.00002 -0.00079 -0.00021
O31 0.00061 -0.00009 -0.00095
O32 0.00000 0.00062 -0.00010
O33 -0.00008 0.00055 -0.00083
O34 -0.00497 0.00526 -0.00127
O35 0.00096 0.00069 0.00238
O36 -0.00001 -0.00067 0.00012
Si1 0.09011 0.09256 0.00407
Si2 -0.00117 -0.00138 -0.00007
Si3 -0.00451 -0.02884 -0.00553
Si4 0.00020 -0.00173 0.00078
Si5 0.08866 0.12123 -0.09218
Si6 0.00282 -0.01838 -0.00772
Si7 -0.00048 0.00103 0.00571
Si8 0.00111 0.00048 -0.00158
Si9 -0.00108 0.00154 -0.00033
Si10 0.00102 0.00055 0.00239
Si11 0.00118 0.00159 0.00190
Si12 -0.00026 0.00016 0.00033
Ge1 -0.00079 0.00081 0.00043
Ge2 -0.00109 -0.00066 0.00210
Ge3 0.00006 -0.00035 0.00057
Ge4 0.00037 -0.00039 0.00224
Sn1 0.00011 -0.00097 0.00134
Sn2 0.00170 -0.00460 -0.00431
Sn3 0.00218 -0.00942 0.00251
Sn4 -0.00002 0.00023 0.00080

O11 moved by 0.00075 -0.01498 -0.00001; energy -69521.141281
O1 -0.00044 0.00112 0.00152
O2 -0.00551 -0.01050 0.00048
O3 -0.02097 -0.01641 -0.02045
O4 0.00052 -0.00005 -0.00044
O5 0.00008 -0.00182 -0.00238
O6 -0.00147 0.01008 0.00528
O7 0.00477 -0.01162 -0.00146
O8 -0.00030 0.00040 0.00215
O9 -0.00021 0.00093 0.00094
O10 0.00119 0.01413 0.00365
O11 0.24714 0.24279 -0.10999
O12 0.00035 0.00042 -0.00059
O13 0.00054 -0.00181 -0.00018
O14 -0.01813 -0.05032 0.01817
O15 0.00081 -0.00844 -0.00592
O16 -0.00070 -0.00015 0.00131
O17 -0.00010 -0.00010 0.00075
O18 -0.02654 -0.00846 0.01152
O19 0.00011 -0.00046 0.00103
O20 -0.00059 -0.00084 0.00131
O21 0.00033 0.00067 0.00093
O22 -0.00057 0.00236 0.00016
O23 -0.00060 -0.00025 0.00167
O24 0.00012 -0.00005 0.00001
O25 0.00049 -0.00095 0.00019
O26 -0.00023 0.00001 0.00031
O27 -0.00018 -0.00033 -0.00089
O28 0.00019 -0.00013 0.00072
O29 -0.00016 -0.00067 0.00084
O30 0.00117 0.00193 -0.00090
O31 -0.00031 0.00085 0.00083
O32 0.00004 0.00080 0.00076
O33 0.00032 0.00066 0.00078
O34 0.00499 -0.00697 -0.00110
O35 0.00000 0.00185 -0.00357
O36 -0.00051 -0.00125 0.00126
Si1 -0.08751 -0.09538 -0.00566
Si2 -0.00087 -0.00061 -0.00520
Si3 0.00546 0.03091 0.00941
Si4 0.00003 0.00198 0.00266
Si5 -0.09509 -0.12389 0.09222
Si6 -0.00464 0.02029 0.00517
Si7 0.00189 -0.00285 -0.00421
Si8 0.00126 0.00071 -0.00367
Si9 -0.00148 -0.00487 0.00535
Si10 0.00081 0.00050 0.00006
Si11 0.00033 -0.00199 -0.00041
Si12 -0.00040 -0.00017 -0.00205
Ge1 -0.00103 0.00039 -0.00067
Ge2 -0.00011 0.00102 -0.00268
Ge3 0.00029 -0.00045 -0.00187
Ge4 0.00018 0.00144 0.00005
Sn1 0.00013 -0.00063 -0.00022
Sn2 -0.00247 0.00664 0.00535
Sn3 -0.00248 0.00966 -0.00169
Sn4 0.00002 -0.00011 -0.00065

O11 moved by -0.00084 -0.00141 0.01491; energy -69521.140738
O1 0.00181 -0.00024 0.00620
O2 0.00031 0.00030 -0.00433
O3 0.01120 0.01645 -0.00413
O4 0.00081 0.00061 0.00086
O5 -0.00046 0.00141 -0.00049
O6 -0.02395 -0.00546 0.04747
O7 -0.00103 -0.00143 -0.00634
O8 -0.00421 -0.00267 0.00607
O9 -0.00098 0.00400 0.00572
O10 -0.01043 0.00251 -0.01935
O11 0.19895 0.15916 -0.28027
O12 0.00044 0.00052 0.00091
O13 0.00028 -0.00239 0.00053
O14 -0.00813 -0.02484 -0.00407
O15 -0.00197 -0.00569 -0.01270
O16 0.00022 -0.00025 0.00479
O17 -0.00111 -0.00075 0.00321
O18 -0.03000 -0.01877 0.00269
O19 0.00058 -0.00039 0.00275
O20 -0.00135 -0.00124 0.00361
O21 0.00018 0.00146 0.00356
O22 0.00010 0.00129 0.00182
O23 -0.00120 0.00029 0.00613
O24 -0.00021 0.00071 0.00403
O25 0.00139 -0.00143 0.00248
O26 -0.00090 -0.00024 0.00216
O27 -0.00031 0.00078 0.00230
O28 0.00090 0.00012 0.00270
O29 -0.00066 -0.00091 0.00283
O30 0.00035 0.00102 0.00278
O31 -0.00018 0.00053 0.00220
O32 0.00007 0.00120 0.00246
O33 0.00123 0.00068 0.00410
O34 0.00373 -0.00430 0.00173
O35 0.00240 0.00337 -0.00022
O36 -0.00146 -0.00225 0.00362
Si1 0.00500 -0.01203 0.06125
Si2 -0.00161 0.00220 -0.00972
Si3 0.00387 0.01232 0.01983
Si4 -0.00027 0.00097 0.00016
Si5 -0.14951 -0.12345 0.19776
Si6 0.00254 -0.00622 0.00372
Si7 0.00502 -0.00290 -0.01829
Si8 0.00157 0.00089 -0.00815
Si9 -0.00268 -0.00419 -0.00216
Si10 0.00036 0.00064 -0.00473
Si11 0.00129 -0.00120 -0.00623
Si12 -0.00072 -0.00112 -0.00708
Ge1 -0.00093 -0.00121 -0.00576
Ge2 -0.00047 0.00105 -0.00603
Ge3 0.00073 -0.00012 -0.00735
Ge4 0.00091 0.00091 -0.00492
Sn1 0.00027 -0.00026 -0.00308
Sn2 0.00100 0.00066 0.00535
Sn3 -0.00303 0.00987 0.00122
Sn4 0.00026 0.00004 -0.00361

O11 moved by 0.00084 0.00141 -0.01491; energy -69521.140759
O1 -0.00321 0.00225 -0.00556
O2 0.00020 -0.00068 0.00320
O3 -0.01118 -0.01452 0.00414
O4 0.00031 -0.00027 -0.00183
O5 -0.00057 -0.00071 0.00103
O6 0.02433 0.00497 -0.04668
O7 0.00274 -0.00086 0.00543
O8 0.00437 0.00301 -0.00478
O9 0.00176 -0.00525 -0.00527
O10 0.01113 -0.00254 0.01980
O11 -0.18473 -0.14913 0.27399
O12 0.00009 0.00060 -0.00201
O13 0.00045 0.00113 -0.00204
O14 0.00723 0.02585 0.00576
O15 0.00332 0.00529 0.01290
O16 -0.00203 -0.00019 -0.00459
O17 0.00113 0.00067 -0.00246
O18 0.03031 0.01983 -0.00353
O19 -0.00122 0.00161 -0.00202
O20 0.00048 -0.00039 -0.00207
O21 0.00057 -0.00046 -0.00280
O22 -0.00110 -0.00015 -0.00239
O23 -0.00004 -0.00150 -0.00453
O24 0.00055 -0.00096 -0.00583
O25 -0.00078 -0.00032 -0.00313
O26 0.00094 0.00087 -0.00269
O27 -0.00046 -0.00133 -0.00301
O28 -0.00087 -0.00044 -0.00218
O29 0.00059 -0.00028 -0.00206
O30 0.00080 0.00012 -0.00392
O31 0.00049 0.00025 -0.00231
O32 -0.00003 0.00022 -0.00178
O33 -0.00097 0.00052 -0.00412
O34 -0.00370 0.00257 -0.00407
O35 -0.00145 -0.00086 -0.00094
O36 0.00093 0.00031 -0.00221
Si1 -0.00683 0.00919 -0.06324
Si2 -0.00044 -0.00410 0.00439
Si3 -0.00298 -0.01029 -0.01599
Si4 0.00050 -0.00068 0.00336
Si5 0.13621 0.11224 -0.19470
Si6 -0.00436 0.00821 -0.00608
Si7 -0.00353 0.00102 0.01949
Si8 0.00081 0.00029 0.00287
Si9 0.00015 0.00086 0.00716
Si10 0.00146 0.00041 0.00713
Si11 0.00021 0.00078 0.00769
Si12 0.00006 0.00110 0.00531
Ge1 -0.00089 0.00237 0.00548
Ge2 -0.00073 -0.00069 0.00540
Ge3 -0.00037 -0.00067 0.00600
Ge4 -0.00036 0.00015 0.00717
Sn1 -0.00003 -0.00133 0.00417
Sn2 -0.00176 0.00142 -0.00432
Sn3 0.00273 -0.00960 -0.00045
Sn4 -0.00025 0.00008 0.00374

O12 moved by 0.01500 0.00000 0.00001; energy -69521.139230
O1 -0.00319 0.00373 0.00047
O2 0.00207 0.00064 -0.00237
O3 0.00088 -0.00106 -0.00123
O4 0.09927 0.00677 -0.00085
O5 0.00181 0.00338 -0.02381
O6 -0.00054 0.00122 0.00261
O7 -0.00041 -0.00065 -0.00331
O8 0.00206 0.00515 0.00076
O9 0.00913 0.01659 0.01566
O10 0.00079 -0.00011 0.00051
O11 -0.00082 -0.00025 0.00104
O12 -0.49978 -0.23223 0.12813
O13 0.00054 0.01210 -0.00443
O14 -0.00043 0.00212 0.00081
O15 0.00032 -0.00007 -0.00115
O16 -0.00016 0.00305 0.00234
O17 0.02698 0.01408 -0.01067
O18 0.00015 0.00038 -0.00085
O19 -0.00050 0.00070 -0.00014
O20 -0.00019 -0.00062 0.00014
O21 0.00018 0.00033 0.00054
O22 -0.00067 0.00053 -0.00072
O23 -0.00056 -0.00070 -0.00007
O24 0.00025 -0.00038 -0.00189
O25 0.00008 -0.00040 -0.00088
O26 0.00020 0.00039 -0.00076
O27 -0.00035 -0.00043 -0.00090
O28 0.00028 -0.00104 -0.00020
O29 -0.00057 -0.00129 -0.00019
O30 0.00070 0.00063 -0.00098
O31 0.00014 0.00029 -0.00044
O32 0.00017 0.00056 -0.00032
O33 0.00003 0.00193 -0.00061
O34 -0.00017 -0.00089 -0.00190
O35 0.00074 0.00156 -0.00114
O36 0.00118 0.00052 0.00310
Si1 0.00037 -0.00013 0.00003
Si2 -0.00482 -0.00966 -0.00541
Si3 0.00090 -0.00070 0.00386
Si4 0.12513 0.09160 -0.12128
Si5 -0.00071 -0.00222 -0.00395
Si6 -0.00476 0.00352 0.00665
Si7 0.00837 -0.01364 -0.00375
Si8 0.00206 0.00251 -0.00450
Si9 -0.00134 -0.00175 0.00347
Si10 0.00089 0.00000 0.00275
Si11 0.00080 -0.00002 0.00179
Si12 -0.00041 0.00086 0.00087
Ge1 0.24191 0.09856 0.01723
Ge2 -0.00052 0.00017 0.00077
Ge3 0.00020 -0.00096 0.00041
Ge4 0.00014 0.00052 0.00229
Sn1 -0.00140 -0.00377 -0.00039
Sn2 -0.00040 0.00080 0.00125
Sn3 -0.00016 0.00029 0.00115
Sn4 -0.00588 -0.00250 0.00044

O12 moved by -0.01500 0.00000 -0.00001; energy -69521.139109
O1 0.00180 -0.00174 0.00010
O2 -0.00158 -0.00100 0.00129
O3 -0.00090 0.00307 0.00146
O4 -0.09794 -0.00525 -0.00072
O5 -0.00323 -0.00264 0.02478
O6 0.00178 -0.00161 -0.00339
O7 0.00210 -0.00158 0.00245
O8 -0.00190 -0.00486 0.00046
O9 -0.00846 -0.01837 -0.01576
O10 0.00042 -0.00002 0.00019
O11 -0.00035 -0.00005 0.00074
O12 0.52297 0.23762 -0.11941
O13 -0.00012 -0.01383 0.00301
O14 -0.00038 -0.00084 0.00096
O15 0.00105 -0.00031 0.00138
O16 -0.00169 -0.00355 -0.00223
O17 -0.02755 -0.01474 0.01189
O18 -0.00009 0.00047 0.00004
O19 -0.00013 0.00053 0.00087
O20 -0.00068 -0.00101 0.00140
O21 0.00056 0.00067 0.00022
O22 -0.00033 0.00061 0.00015
O23 -0.00068 -0.00051 0.00167
O24 0.00009 0.00014 0.00009
O25 0.00052 -0.00135 0.00023
O26 -0.00016 0.00023 0.00023
O27 -0.00042 -0.00012 0.00019
O28 -0.00025 0.00073 0.00074
O29 0.00052 0.00012 0.00095
O30 0.00045 0.00050 -0.00013
O31 0.00016 0.00048 0.00033
O32 -0.00012 0.00086 0.00100
O33 0.00020 -0.00073 0.00059
O34 0.00022 -0.00084 -0.00043
O35 0.00022 0.00097 -0.00003
O36 -0.00173 -0.00244 -0.00170
Si1 0.00018 -0.00188 -0.00154
Si2 0.00287 0.00790 0.00024
Si3 -0.00002 0.00268 -0.00006
Si4 -0.12141 -0.08509 0.11734
Si5 -0.00075 0.00049 -0.00056
Si6 0.00302 -0.00172 -0.00929
Si7 -0.00701 0.01193 0.00514
Si8 0.00033 -0.00134 -0.00076
Si9 -0.00120 -0.00158 0.00152
Si10 0.00093 0.00106 -0.00035
Si11 0.00071 -0.00039 -0.00033
Si12 -0.00026 -0.00088 -0.00265
Ge1 -0.26872 -0.10771 -0.01968
Ge2 -0.00068 0.00019 -0.00139
Ge3 0.00016 0.00017 -0.00176
Ge4 0.00041 0.00055 -0.00004
Sn1 0.00163 0.00214 0.00147
Sn2 -0.00036 0.00128 -0.00023
Sn3 -0.00022 -0.00007 -0.00035
Sn4 0.00605 0.00269 -0.00033

O12 moved by -0.00075 0.01498 0.00001; energy -69521.141446
O1 -0.00415 0.01150 0.00180
O2 0.00067 -0.00033 -0.00208
O3 0.00058 -0.00054 -0.00073
O4 0.01060 -0.01012 -0.00353
O5 0.00142 -0.00989 -0.00459
O6 0.00000 0.00179 0.00195
O7 0.00055 -0.00120 -0.00165
O8 0.00564 0.00962 -0.00024
O9 0.01230 0.01160 0.01433
O10 0.00064 0.00014 0.00029
O11 -0.00065 -0.00001 0.00085
O12 -0.21109 -0.21954 0.13177
O13 0.01474 0.04796 -0.01863
O14 -0.00055 0.00177 0.00027
O15 0.00045 -0.00028 -0.00115
O16 -0.00122 0.00780 0.00644
O17 0.01761 0.00650 -0.00794
O18 0.00017 0.00050 -0.00086
O19 -0.00051 0.00069 -0.00017
O20 -0.00012 -0.00049 0.00004
O21 0.00013 0.00057 0.00109
O22 -0.00069 0.00055 -0.00077
O23 -0.00057 -0.00065 -0.00020
O24 0.00015 -0.00050 -0.00184
O25 -0.00028 0.00041 -0.00120
O26 0.00019 0.00036 -0.00080
O27 -0.00034 -0.00043 -0.00093
O28 0.00016 -0.00221 -0.00017
O29 -0.00070 -0.00217 0.00067
O30 0.00072 0.00065 -0.00103
O31 0.00014 0.00027 -0.00049
O32 0.00047 0.00014 -0.00062
O33 -0.00532 0.00681 -0.00048
O34 -0.00016 -0.00093 -0.00199
O35 0.00075 0.00158 -0.00121
O36 0.00085 -0.00111 0.00459
Si1 0.00034 -0.00080 -0.00008
Si2 -0.00646 -0.03002 -0.01075
Si3 0.00031 0.00064 0.00453
Si4 0.08508 0.13242 -0.10727
Si5 -0.00065 -0.00260 -0.00299
Si6 -0.00185 0.00272 0.00357
Si7 0.00387 -0.01805 -0.00459
Si8 0.00162 0.00436 -0.00597
Si9 -0.00135 -0.00180 0.00358
Si10 0.00048 -0.00014 0.00388
Si11 0.00080 -0.00002 0.00194
Si12 0.00012 0.00203 0.00049
Ge1 0.07062 0.06652 -0.00018
Ge2 -0.00051 0.00021 0.00090
Ge3 0.00036 -0.00163 0.00052
Ge4 0.00013 0.00057 0.00234
Sn1 0.00173 -0.00695 -0.00444
Sn2 -0.00042 0.00089 0.00135
Sn3 -0.00020 0.00026 0.00116
Sn4 0.00343 -0.00938 0.00123

O12 moved by 0.00075 -0.01498 -0.00001; energy -69521.141446
O1 0.00268 -0.00948 -0.00127
O2 -0.00018 -0.00003 0.00099
O3 -0.00059 0.00254 0.00095
O4 -0.00923 0.01026 0.00253
O5 -0.00259 0.01052 0.00560
O6 0.00122 -0.00214 -0.00272
O7 0.00115 -0.00105 0.00080
O8 -0.00535 -0.00918 0.00144
O9 -0.01170 -0.01283 -0.01412
O10 0.00057 -0.00026 0.00042
O11 -0.00052 -0.00028 0.00093
O12 0.20687 0.21720 -0.12681
O13 -0.01368 -0.04827 0.01648
O14 -0.00027 -0.00049 0.00149
O15 0.00091 -0.00011 0.00137
O16 -0.00058 -0.00821 -0.00624
O17 -0.01780 -0.00659 0.00882
O18 -0.00011 0.00034 0.00005
O19 -0.00013 0.00054 0.00090
O20 -0.00075 -0.00114 0.00150
O21 0.00062 0.00043 -0.00035
O22 -0.00031 0.00059 0.00020
O23 -0.00067 -0.00055 0.00180
O24 0.00019 0.00026 0.00003
O25 0.00088 -0.00217 0.00055
O26 -0.00015 0.00027 0.00027
O27 -0.00043 -0.00012 0.00021
O28 -0.00012 0.00190 0.00069
O29 0.00064 0.00099 0.00008
O30 0.00042 0.00049 -0.00008
O31 0.00017 0.00050 0.00038
O32 -0.00043 0.00129 0.00129
O33 0.00560 -0.00563 0.00046
O34 0.00021 -0.00080 -0.00035
O35 0.00021 0.00095 0.00004
O36 -0.00138 -0.00084 -0.00318
Si1 0.00021 -0.00122 -0.00142
Si2 0.00434 0.02798 0.00541
Si3 0.00057 0.00136 -0.00072
Si4 -0.07954 -0.13032 0.10484
Si5 -0.00080 0.00087 -0.00151
Si6 0.00013 -0.00091 -0.00621
Si7 -0.00235 0.01611 0.00600
Si8 0.00077 -0.00317 0.00071
Si9 -0.00119 -0.00153 0.00142
Si10 0.00134 0.00119 -0.00147
Si11 0.00071 -0.00040 -0.00047
Si12 -0.00079 -0.00205 -0.00224
Ge1 -0.07301 -0.06428 0.00017
Ge2 -0.00069 0.00015 -0.00151
Ge3 0.00000 0.00084 -0.00187
Ge4 0.00041 0.00049 -0.00007
Sn1 -0.00148 0.00539 0.00555
Sn2 -0.00034 0.00120 -0.00032
Sn3 -0.00019 -0.00004 -0.00036
Sn4 -0.00352 0.00948 -0.00109

O12 moved by -0.00084 -0.00141 0.01491; energy -69521.140734
O1 -0.00204 0.00006 -0.00536
O2 -0.00429 -0.00323 0.00513
O3 -0.00136 0.00556 0.00579
O4 -0.01567 0.00094 -0.01658
O5 -0.02226 -0.00520 0.05024
O6 0.00088 0.00051 -0.00160
O7 0.00361 -0.00253 0.00574
O8 -0.00039 -0.00040 -0.00297
O9 0.00535 0.00626 -0.00690
O10 0.00075 0.00036 0.00164
O11 -0.00041 -0.00011 0.00236
O12 0.16670 0.16432 -0.27683
O13 -0.00678 -0.02706 -0.00447
O14 -0.00052 -0.00123 0.00220
O15 0.00187 -0.00020 0.00489
O16 -0.00328 -0.00559 -0.01293
O17 -0.02222 -0.01390 0.00326
O18 -0.00110 -0.00031 0.00267
O19 0.00067 0.00012 0.00303
O20 -0.00131 -0.00125 0.00331
O21 0.00042 0.00163 0.00305
O22 0.00036 0.00080 0.00200
O23 -0.00104 0.00017 0.00553
O24 -0.00038 0.00080 0.00448
O25 0.00129 -0.00205 0.00210
O26 -0.00093 -0.00021 0.00231
O27 -0.00055 0.00056 0.00264
O28 0.00059 0.00051 0.00226
O29 -0.00049 -0.00010 0.00414
O30 -0.00007 0.00028 0.00172
O31 0.00018 0.00090 0.00191
O32 -0.00031 0.00081 0.00260
O33 0.00429 -0.00299 0.00300
O34 0.00100 -0.00077 0.00267
O35 -0.00070 -0.00004 0.00236
O36 0.00239 0.00198 0.00136
Si1 0.00039 -0.00288 -0.00655
Si2 0.00324 0.01136 0.01492
Si3 -0.00015 0.00432 -0.00536
Si4 -0.11878 -0.12295 0.20652
Si5 -0.00102 0.00010 -0.00366
Si6 0.00328 -0.00114 -0.02112
Si7 0.00272 -0.00519 0.00592
Si8 -0.00047 -0.00222 -0.00767
Si9 -0.00092 -0.00134 -0.00275
Si10 0.00095 0.00125 -0.00451
Si11 0.00049 -0.00129 -0.00494
Si12 0.00031 -0.00089 -0.00800
Ge1 0.00762 -0.01037 0.04642
Ge2 -0.00102 0.00034 -0.00593
Ge3 0.00068 0.00000 -0.00677
Ge4 0.00094 0.00083 -0.00513
Sn1 0.00110 -0.00049 0.00634
Sn2 -0.00014 0.00158 -0.00310
Sn3 -0.00006 0.00011 -0.00325
Sn4 -0.00337 0.00951 0.00188

O12 moved by 0.00084 0.00141 -0.01491; energy -69521.140692
O1 0.00060 0.00201 0.00595
O2 0.00489 0.00295 -0.00632
O3 0.00139 -0.00366 -0.00566
O4 0.01729 -0.00063 0.01584
O5 0.02195 0.00607 -0.05122
O6 0.00031 -0.00086 0.00095
O7 -0.00197 0.00032 -0.00672
O8 0.00063 0.00082 0.00421
O9 -0.00455 -0.00747 0.00749
O10 0.00047 -0.00050 -0.00094
O11 -0.00077 -0.00019 -0.00057
O12 -0.18113 -0.17525 0.28596
O13 0.00758 0.02610 0.00305
O14 -0.00028 0.00258 -0.00043
O15 -0.00052 -0.00018 -0.00472
O16 0.00147 0.00517 0.01312
O17 0.02202 0.01364 -0.00244
O18 0.00117 0.00115 -0.00351
O19 -0.00131 0.00111 -0.00233
O20 0.00044 -0.00037 -0.00179
O21 0.00033 -0.00064 -0.00233
O22 -0.00137 0.00034 -0.00259
O23 -0.00019 -0.00138 -0.00397
O24 0.00071 -0.00105 -0.00632
O25 -0.00069 0.00030 -0.00278
O26 0.00098 0.00083 -0.00287
O27 -0.00021 -0.00112 -0.00338
O28 -0.00057 -0.00083 -0.00177
O29 0.00043 -0.00108 -0.00336
O30 0.00122 0.00086 -0.00286
O31 0.00013 -0.00013 -0.00204
O32 0.00035 0.00061 -0.00194
O33 -0.00404 0.00419 -0.00305
O34 -0.00096 -0.00096 -0.00504
O35 0.00167 0.00258 -0.00355
O36 -0.00290 -0.00390 0.00001
Si1 0.00017 0.00092 0.00510
Si2 -0.00528 -0.01336 -0.02023
Si3 0.00105 -0.00241 0.00924
Si4 0.13068 0.13441 -0.21274
Si5 -0.00044 -0.00187 -0.00091
Si6 -0.00508 0.00301 0.01881
Si7 -0.00120 0.00321 -0.00470
Si8 0.00282 0.00339 0.00245
Si9 -0.00163 -0.00200 0.00780
Si10 0.00088 -0.00020 0.00698
Si11 0.00103 0.00089 0.00646
Si12 -0.00095 0.00089 0.00629
Ge1 -0.00721 0.01219 -0.04626
Ge2 -0.00017 0.00002 0.00536
Ge3 -0.00032 -0.00080 0.00548
Ge4 -0.00040 0.00022 0.00744
Sn1 -0.00085 -0.00110 -0.00522
Sn2 -0.00061 0.00050 0.00417
Sn3 -0.00032 0.00011 0.00409
Sn4 0.00332 -0.00945 -0.00169

O13 moved by 0.01500 0.00000 0.00001; energy -69521.141771
O1 0.00393 -0.02373 0.00221
O2 0.00109 0.00010 -0.00076
O3 0.00003 0.00124 -0.00010
O4 0.03027 -0.03023 0.01066
O5 -0.00801 -0.00134 -0.00005
O6 0.00295 -0.00051 -0.00088
O7 0.00061 -0.00061 -0.00047
O8 0.01834 0.02692 -0.00710
O9 0.00420 -0.00148 0.00003
O10 0.00079 -0.00021 0.00024
O11 -0.00065 -0.00032 0.00078
O12 0.00065 0.01482 -0.00639
O13 -0.16413 0.00884 -0.03208
O14 -0.00003 0.00013 0.00169
O15 0.00076 -0.00003 0.00029
O16 -0.00386 0.01226 0.01120
O17 0.00069 -0.00186 0.00188
O18 0.00004 0.00045 -0.00046
O19 -0.00029 0.00061 0.00044
O20 -0.00048 -0.00085 0.00083
O21 0.00035 0.00058 0.00041
O22 -0.00048 0.00057 -0.00024
O23 -0.00063 -0.00058 0.00087
O24 0.00020 -0.00006 -0.00074
O25 0.00032 -0.00108 -0.00042
O26 0.00000 0.00030 -0.00019
O27 -0.00039 -0.00025 -0.00028
O28 0.00010 0.00022 0.00050
O29 0.00010 -0.00015 0.00027
O30 0.00056 0.00056 -0.00051
O31 0.00015 0.00039 -0.00001
O32 -0.00005 0.00067 0.00048
O33 0.00107 -0.00082 -0.00011
O34 0.00004 -0.00084 -0.00106
O35 0.00044 0.00121 -0.00050
O36 0.00070 -0.00015 0.00051
Si1 0.00036 -0.00095 -0.00045
Si2 0.07258 0.10147 0.01724
Si3 -0.00030 0.00013 0.00056
Si4 0.07321 -0.10868 0.01084
Si5 -0.00117 0.00044 -0.00188
Si6 -0.00102 0.00019 0.00037
Si7 -0.01736 -0.00099 -0.00449
Si8 0.00149 -0.00006 -0.00225
Si9 -0.00126 -0.00165 0.00237
Si10 0.00098 0.00083 0.00112
Si11 0.00075 -0.00021 0.00062
Si12 -0.00058 -0.00028 -0.00120
Ge1 -0.01285 0.00530 -0.00047
Ge2 -0.00061 0.00019 -0.00046
Ge3 0.00027 -0.00037 -0.00074
Ge4 0.00030 0.00051 0.00095
Sn1 -0.00566 0.00008 -0.00180
Sn2 -0.00037 0.00106 0.00039
Sn3 -0.00021 0.00004 0.00033
Sn4 0.00206 -0.00177 -0.00196

O13 moved by -0.01500 0.00000 -0.00001; energy -69521.141745
O1 -0.00530 0.02586 -0.00160
O2 -0.00059 -0.00045 -0.00037
O3 -0.00004 0.00074 0.00031
O4 -0.02863 0.02985 -0.01130
O5 0.00690 0.00215 0.00072
O6 -0.00172 0.00015 0.00015
O7 0.00108 -0.00163 -0.00041
O8 -0.01793 -0.02600 0.00810
O9 -0.00336 0.00014 0.00036
O10 0.00042 0.00008 0.00046
O11 -0.00053 0.00003 0.00100
O12 -0.00002 -0.01365 0.00534
O13 0.16781 -0.00966 0.03024
O14 -0.00078 0.00118 0.00008
O15 0.00059 -0.00035 -0.00008
O16 0.00190 -0.01266 -0.01097
O17 -0.00065 0.00172 -0.00111
O18 0.00002 0.00040 -0.00036
O19 -0.00035 0.00062 0.00028
O20 -0.00039 -0.00078 0.00070
O21 0.00040 0.00042 0.00034
O22 -0.00052 0.00057 -0.00034
O23 -0.00060 -0.00063 0.00071
O24 0.00014 -0.00019 -0.00108
O25 0.00028 -0.00067 -0.00025
O26 0.00005 0.00032 -0.00035
O27 -0.00038 -0.00031 -0.00044
O28 -0.00007 -0.00054 0.00001
O29 -0.00017 -0.00103 0.00049
O30 0.00059 0.00058 -0.00061
O31 0.00015 0.00038 -0.00011
O32 0.00010 0.00075 0.00019
O33 -0.00084 0.00205 0.00008
O34 0.00001 -0.00089 -0.00128
O35 0.00052 0.00132 -0.00068
O36 -0.00124 -0.00179 0.00088
Si1 0.00019 -0.00105 -0.00104
Si2 -0.07630 -0.10223 -0.02244
Si3 0.00118 0.00185 0.00329
Si4 -0.07474 0.10727 -0.00729
Si5 -0.00029 -0.00219 -0.00264
Si6 -0.00071 0.00166 -0.00297
Si7 0.01870 -0.00088 0.00577
Si8 0.00089 0.00125 -0.00301
Si9 -0.00128 -0.00169 0.00265
Si10 0.00084 0.00023 0.00131
Si11 0.00076 -0.00020 0.00086
Si12 -0.00008 0.00026 -0.00054
Ge1 0.01091 -0.00405 0.00022
Ge2 -0.00059 0.00017 -0.00014
Ge3 0.00008 -0.00043 -0.00058
Ge4 0.00025 0.00055 0.00133
Sn1 0.00595 -0.00172 0.00288
Sn2 -0.00039 0.00102 0.00065
Sn3 -0.00017 0.00019 0.00049
Sn4 -0.00206 0.00192 0.00213

O13 moved by -0.00075 0.01498 0.00001; energy -69521.136273
O1 -0.02487 0.06167 -0.00256
O2 -0.00413 -0.00430 0.00503
O3 -0.00236 0.00843 0.00712
O4 -0.02901 0.02373 -0.01432
O5 -0.01360 0.04007 0.03964
O6 0.00179 0.00380 -0.01281
O7 0.00359 -0.00318 0.00588
O8 0.03346 0.03227 -0.01082
O9 -0.00359 0.02540 0.00673
O10 -0.00076 0.00104 -0.00160
O11 0.00099 0.00114 -0.00067
O12 0.01316 0.04819 -0.02133
O13 0.00497 -0.89712 -0.03834
O14 -0.00093 -0.00458 -0.00080
O15 0.00119 -0.00104 0.00256
O16 0.01725 0.02235 0.03650
O17 0.00682 0.01226 -0.00640
O18 -0.00010 0.00120 0.00049
O19 -0.00012 0.00051 0.00090
O20 -0.00068 -0.00094 0.00155
O21 0.00035 0.00043 0.00071
O22 -0.00030 0.00066 0.00022
O23 -0.00070 -0.00047 0.00189
O24 0.00014 0.00002 -0.00008
O25 0.00070 -0.00083 0.00054
O26 -0.00015 0.00023 0.00024
O27 -0.00040 -0.00016 0.00020
O28 0.00056 0.00008 0.00069
O29 -0.00032 -0.00104 0.00039
O30 0.00043 0.00052 -0.00010
O31 0.00015 0.00056 0.00037
O32 0.00008 0.00129 0.00075
O33 0.00054 0.00181 0.00191
O34 0.00034 -0.00094 -0.00040
O35 0.00011 0.00082 -0.00003
O36 -0.00322 -0.00492 0.00115
Si1 -0.00020 -0.00665 -0.00275
Si2 0.09763 0.35618 0.04349
Si3 0.00065 0.00880 -0.00265
Si4 -0.09996 0.34328 -0.02194
Si5 -0.00092 0.00215 0.00770
Si6 0.00763 0.00050 -0.03280
Si7 0.01205 -0.03512 0.02072
Si8 0.00147 0.00145 -0.00278
Si9 -0.00119 -0.00160 0.00152
Si10 0.00058 0.00013 -0.00021
Si11 0.00068 -0.00052 -0.00050
Si12 -0.00056 -0.00051 -0.00126
Ge1 -0.01519 -0.03456 0.00118
Ge2 -0.00068 0.00017 -0.00147
Ge3 0.00014 0.00001 -0.00217
Ge4 0.00036 0.00065 -0.00005
Sn1 -0.00363 0.01080 -0.00441
Sn2 -0.00050 0.00190 -0.00032
Sn3 -0.00024 -0.00038 -0.00072
Sn4 0.00048 -0.01564 -0.00574

O13 moved by 0.00075 -0.01498 -0.00001; energy -69521.136268
O1 0.02291 -0.05807 0.00319
O2 0.00468 0.00403 -0.00616
O3 0.00238 -0.00649 -0.00700
O4 0.03028 -0.02318 0.01342
O5 0.01289 -0.04018 -0.03975
O6 -0.00059 -0.00419 0.01199
O7 -0.00194 0.00099 -0.00681
O8 -0.03293 -0.03189 0.01198
O9 0.00430 -0.02667 -0.00634
O10 0.00198 -0.00118 0.00230
O11 -0.00216 -0.00145 0.00244
O12 -0.01273 -0.04791 0.02082
O13 -0.03022 0.89954 0.02734
O14 0.00013 0.00586 0.00259
O15 0.00017 0.00066 -0.00236
O16 -0.01885 -0.02298 -0.03618
O17 -0.00686 -0.01239 0.00721
O18 0.00018 -0.00035 -0.00134
O19 -0.00053 0.00072 -0.00019
O20 -0.00019 -0.00068 -0.00002
O21 0.00040 0.00057 0.00002
O22 -0.00070 0.00048 -0.00081
O23 -0.00053 -0.00074 -0.00032
O24 0.00019 -0.00027 -0.00176
O25 -0.00010 -0.00093 -0.00121
O26 0.00020 0.00040 -0.00079
O27 -0.00036 -0.00040 -0.00094
O28 -0.00054 -0.00039 -0.00018
O29 0.00026 -0.00013 0.00037
O30 0.00072 0.00062 -0.00103
O31 0.00015 0.00021 -0.00050
O32 -0.00004 0.00013 -0.00008
O33 -0.00026 -0.00065 -0.00196
O34 -0.00030 -0.00078 -0.00196
O35 0.00086 0.00171 -0.00116
O36 0.00271 0.00302 0.00021
Si1 0.00075 0.00467 0.00131
Si2 -0.08764 -0.32572 -0.04269
Si3 0.00025 -0.00687 0.00646
Si4 0.11343 -0.37903 0.02863
Si5 -0.00055 -0.00382 -0.01219
Si6 -0.00944 0.00119 0.03049
Si7 -0.01031 0.03335 -0.01920
Si8 0.00089 -0.00030 -0.00245
Si9 -0.00136 -0.00173 0.00351
Si10 0.00124 0.00093 0.00265
Si11 0.00083 0.00011 0.00201
Si12 -0.00010 0.00049 -0.00048
Ge1 0.01361 0.03567 -0.00150
Ge2 -0.00051 0.00019 0.00090
Ge3 0.00021 -0.00081 0.00087
Ge4 0.00018 0.00041 0.00235
Sn1 0.00388 -0.01237 0.00555
Sn2 -0.00026 0.00018 0.00137
Sn3 -0.00014 0.00060 0.00155
Sn4 -0.00052 0.01585 0.00584

O13 moved by -0.00084 -0.00141 0.01491; energy -69521.142283
O1 -0.00102 -0.00574 -0.01289
O2 -0.00076 0.00072 0.00182
O3 -0.00072 0.00291 0.00258
O4 0.00960 -0.01019 -0.00940
O5 -0.00479 0.02434 0.00142
O6 0.00070 -0.00196 -0.00173
O7 0.00153 -0.00063 0.00193
O8 -0.01758 -0.02123 -0.00502
O9 0.00030 -0.00988 -0.00838
O10 0.00110 -0.00058 0.00174
O11 -0.00086 -0.00084 0.00227
O12 -0.00471 -0.02265 -0.00383
O13 -0.02146 0.04954 -0.09220
O14 0.00035 -0.00045 0.00358
O15 0.00154 0.00031 0.00383
O16 0.00813 0.02508 0.00647
O17 0.00058 0.00084 -0.00177
O18 -0.00082 -0.00038 0.00185
O19 0.00048 0.00021 0.00254
O20 -0.00114 -0.00110 0.00305
O21 0.00015 0.00123 0.00322
O22 0.00022 0.00073 0.00162
O23 -0.00100 0.00006 0.00486
O24 -0.00017 0.00051 0.00320
O25 0.00110 -0.00113 0.00189
O26 -0.00074 -0.00010 0.00183
O27 -0.00051 0.00037 0.00214
O28 0.00088 -0.00044 0.00215
O29 -0.00082 -0.00124 0.00248
O30 0.00002 0.00031 0.00137
O31 0.00018 0.00087 0.00157
O32 0.00013 0.00117 0.00196
O33 0.00019 0.00204 0.00371
O34 0.00076 -0.00069 0.00202
O35 -0.00049 0.00017 0.00191
O36 -0.00112 -0.00269 0.00409
Si1 0.00042 -0.00069 -0.00458
Si2 0.00544 0.01218 0.05297
Si3 -0.00025 0.00004 -0.00503
Si4 0.01589 -0.05505 0.06153
Si5 -0.00129 0.00207 -0.00486
Si6 0.00120 -0.00256 -0.00921
Si7 0.00287 0.00963 0.00697
Si8 0.00170 0.00194 -0.00803
Si9 -0.00096 -0.00132 -0.00192
Si10 0.00030 0.00037 -0.00341
Si11 0.00054 -0.00116 -0.00407
Si12 -0.00053 -0.00067 -0.00573
Ge1 0.00549 0.00797 0.01078
Ge2 -0.00096 0.00026 -0.00492
Ge3 0.00063 -0.00031 -0.00605
Ge4 0.00077 0.00086 -0.00395
Sn1 -0.00126 -0.00099 -0.00145
Sn2 -0.00012 0.00128 -0.00258
Sn3 -0.00007 0.00008 -0.00248
Sn4 0.00093 -0.00341 -0.00183

O13 moved by 0.00084 0.00141 -0.01491; energy -69521.142295
O1 -0.00039 0.00768 0.01352
O2 0.00128 -0.00108 -0.00295
O3 0.00072 -0.00094 -0.00237
O4 -0.00845 0.01061 0.00831
O5 0.00375 -0.02389 -0.00076
O6 0.00051 0.00161 0.00106
O7 0.00016 -0.00162 -0.00281
O8 0.01792 0.02169 0.00633
O9 0.00052 0.00854 0.00877
O10 0.00011 0.00046 -0.00103
O11 -0.00032 0.00054 -0.00049
O12 0.00516 0.02343 0.00277
O13 0.02361 -0.05014 0.09260
O14 -0.00117 0.00178 -0.00183
O15 -0.00019 -0.00069 -0.00364
O16 -0.00978 -0.02517 -0.00618
O17 -0.00054 -0.00091 0.00250
O18 0.00089 0.00123 -0.00267
O19 -0.00113 0.00101 -0.00182
O20 0.00027 -0.00052 -0.00152
O21 0.00060 -0.00024 -0.00248
O22 -0.00123 0.00041 -0.00221
O23 -0.00024 -0.00127 -0.00328
O24 0.00051 -0.00076 -0.00502
O25 -0.00050 -0.00061 -0.00255
O26 0.00078 0.00073 -0.00238
O27 -0.00026 -0.00093 -0.00286
O28 -0.00085 0.00011 -0.00164
O29 0.00076 0.00005 -0.00172
O30 0.00113 0.00083 -0.00249
O31 0.00013 -0.00010 -0.00169
O32 -0.00009 0.00025 -0.00130
O33 0.00004 -0.00081 -0.00375
O34 -0.00072 -0.00104 -0.00437
O35 0.00146 0.00236 -0.00309
O36 0.00059 0.00075 -0.00268
Si1 0.00013 -0.00131 0.00308
Si2 -0.00842 -0.01671 -0.05907
Si3 0.00114 0.00195 0.00890
Si4 -0.01644 0.05744 -0.05930
Si5 -0.00016 -0.00386 0.00031
Si6 -0.00294 0.00446 0.00664
Si7 -0.00143 -0.01143 -0.00571
Si8 0.00068 -0.00074 0.00276
Si9 -0.00158 -0.00201 0.00695
Si10 0.00152 0.00068 0.00585
Si11 0.00097 0.00075 0.00555
Si12 -0.00013 0.00066 0.00400
Ge1 -0.00726 -0.00684 -0.01101
Ge2 -0.00023 0.00010 0.00433
Ge3 -0.00028 -0.00049 0.00473
Ge4 -0.00023 0.00020 0.00624
Sn1 0.00150 -0.00063 0.00259
Sn2 -0.00064 0.00080 0.00362
Sn3 -0.00031 0.00014 0.00330
Sn4 -0.00093 0.00353 0.00200

O14 moved by 0.01500 0.00000 0.00001; energy -69521.141900
O1 -0.00091 0.00146 0.00024
O2 0.01792 0.02647 -0.00814
O3 0.00419 0.00086 0.00034
O4 0.00070 0.00006 -0.00064
O5 0.00179 0.00019 -0.00035
O6 -0.00750 -0.00152 -0.00047
O7 0.00505 -0.02460 0.00185
O8 0.00094 0.00037 0.00038
O9 0.00042 -0.00038 0.00008
O10 0.02519 -0.03057 0.00959
O11 0.00149 0.01746 -0.00508
O12 0.00024 0.00042 -0.00068
O13 0.00074 -0.00112 -0.00001
O14 -0.14725 -0.00877 -0.02423
O15 -0.00211 0.01336 0.01202
O16 -0.00083 -0.00008 0.00020
O17 0.00004 0.00000 0.00032
O18 0.00187 -0.00115 0.00085
O19 -0.00035 0.00047 0.00022
O20 -0.00045 -0.00082 0.00081
O21 0.00037 0.00052 0.00041
O22 -0.00040 0.00090 -0.00007
O23 -0.00058 -0.00056 0.00088
O24 0.00016 -0.00011 -0.00091
O25 0.00031 -0.00088 -0.00030
O26 0.00000 0.00029 -0.00026
O27 -0.00041 -0.00022 -0.00035
O28 0.00002 -0.00016 0.00027
O29 -0.00004 -0.00060 0.00040
O30 0.00069 0.00096 -0.00071
O31 0.00008 0.00034 0.00005
O32 0.00002 0.00070 0.00036
O33 0.00013 0.00062 0.00003
O34 0.00106 -0.00230 -0.00138
O35 0.00158 0.00214 -0.00084
O36 -0.00028 -0.00100 0.00073
Si1 -0.01472 0.00280 -0.00164
Si2 -0.00176 -0.00178 -0.00384
Si3 0.07176 0.09727 0.01983
Si4 -0.00037 0.00137 0.00226
Si5 0.06359 -0.08953 0.00380
Si6 -0.01868 -0.00005 -0.00599
Si7 0.00065 -0.00139 0.00203
Si8 0.00119 0.00060 -0.00269
Si9 -0.00095 -0.00222 0.00283
Si10 0.00091 0.00053 0.00115
Si11 0.00052 -0.00041 0.00057
Si12 -0.00033 0.00001 -0.00090
Ge1 -0.00085 0.00058 0.00018
Ge2 -0.00050 0.00047 -0.00029
Ge3 0.00019 -0.00042 -0.00076
Ge4 0.00036 0.00052 0.00115
Sn1 0.00012 -0.00077 0.00049
Sn2 -0.00658 0.00192 -0.00206
Sn3 0.00158 -0.00224 -0.00175
Sn4 -0.00002 -0.00001 0.00004

O14 moved by -0.01500 0.00000 -0.00001; energy -69521.141928
O1 -0.00053 0.00057 0.00031
O2 -0.01757 -0.02735 0.00724
O3 -0.00422 0.00111 -0.00016
O4 0.00043 0.00027 -0.00032
O5 -0.00285 0.00052 0.00098
O6 0.00879 0.00105 -0.00034
O7 -0.00342 0.02226 -0.00277
O8 -0.00069 0.00002 0.00085
O9 0.00040 -0.00096 0.00029
O10 -0.02436 0.03112 -0.00915
O11 -0.00276 -0.01778 0.00681
O12 0.00028 0.00070 -0.00041
O13 -0.00001 -0.00010 -0.00149
O14 0.14326 0.01083 0.02614
O15 0.00362 -0.01378 -0.01188
O16 -0.00098 -0.00035 -0.00002
O17 -0.00001 -0.00009 0.00042
O18 -0.00182 0.00203 -0.00169
O19 -0.00030 0.00076 0.00049
O20 -0.00042 -0.00081 0.00072
O21 0.00038 0.00048 0.00034
O22 -0.00061 0.00024 -0.00051
O23 -0.00065 -0.00065 0.00070
O24 0.00018 -0.00014 -0.00091
O25 0.00029 -0.00087 -0.00037
O26 0.00004 0.00033 -0.00028
O27 -0.00035 -0.00034 -0.00038
O28 0.00001 -0.00016 0.00024
O29 -0.00003 -0.00058 0.00036
O30 0.00046 0.00018 -0.00042
O31 0.00022 0.00043 -0.00017
O32 0.00002 0.00072 0.00032
O33 0.00012 0.00059 -0.00007
O34 -0.00099 0.00055 -0.00097
O35 -0.00060 0.00040 -0.00034
O36 -0.00024 -0.00093 0.00066
Si1 0.01541 -0.00483 0.00017
Si2 -0.00027 -0.00019 -0.00147
Si3 -0.06914 -0.09609 -0.01601
Si4 0.00060 -0.00110 0.00119
Si5 -0.06325 0.08791 -0.00831
Si6 0.01703 0.00193 0.00356
Si7 0.00075 -0.00048 -0.00057
Si8 0.00118 0.00058 -0.00257
Si9 -0.00160 -0.00112 0.00219
Si10 0.00091 0.00052 0.00129
Si11 0.00099 0.00000 0.00092
Si12 -0.00033 -0.00002 -0.00084
Ge1 -0.00097 0.00062 -0.00043
Ge2 -0.00069 -0.00010 -0.00030
Ge3 0.00016 -0.00038 -0.00056
Ge4 0.00019 0.00054 0.00113
Sn1 0.00012 -0.00082 0.00062
Sn2 0.00576 0.00020 0.00313
Sn3 -0.00196 0.00244 0.00254
Sn4 0.00002 0.00013 0.00011

O14 moved by -0.00075 0.01498 0.00001; energy -69521.136047
O1 0.00200 -0.00104 0.00692
O2 0.03287 0.03240 -0.01234
O3 -0.00324 0.02844 0.00833
O4 -0.00070 0.00105 -0.00252
O5 0.00065 0.00410 -0.01246
O6 -0.01146 0.04077 0.04183
O7 -0.02310 0.05716 -0.00475
O8 -0.00437 -0.00389 0.00633
O9 -0.00229 0.00717 0.00718
O10 -0.03157 0.02912 -0.01271
O11 0.01931 0.05089 -0.01858
O12 0.00174 0.00178 -0.00225
O13 -0.00018 -0.00582 -0.00245
O14 0.00887 -0.93035 -0.03133
O15 0.01890 0.02460 0.03714
O16 -0.00037 -0.00109 0.00274
O17 -0.00016 0.00051 0.00140
O18 0.00785 0.01513 -0.00928
O19 0.00014 0.00058 0.00137
O20 -0.00064 -0.00089 0.00145
O21 0.00034 0.00069 0.00111
O22 0.00004 0.00078 0.00020
O23 -0.00068 -0.00041 0.00186
O24 0.00008 0.00005 0.00048
O25 0.00057 -0.00102 0.00036
O26 -0.00029 0.00012 0.00061
O27 -0.00040 -0.00035 0.00009
O28 0.00026 -0.00003 0.00092
O29 -0.00019 -0.00066 0.00099
O30 0.00018 0.00022 -0.00046
O31 0.00023 0.00103 0.00045
O32 0.00003 0.00090 0.00090
O33 0.00053 0.00051 0.00100
O34 0.00051 0.00037 0.00104
O35 -0.00257 -0.00269 0.00027
O36 -0.00069 -0.00146 0.00136
Si1 -0.01532 -0.03987 -0.00066
Si2 -0.00088 0.00689 -0.00745
Si3 0.08448 0.33346 0.04062
Si4 0.00010 0.00332 0.01179
Si5 -0.09594 0.39189 -0.02602
Si6 0.00976 -0.03395 0.01838
Si7 0.01059 -0.00149 -0.03148
Si8 0.00130 0.00066 -0.00391
Si9 -0.00101 -0.00089 0.00212
Si10 0.00078 0.00050 -0.00030
Si11 0.00058 -0.00086 0.00014
Si12 -0.00046 -0.00039 -0.00254
Ge1 -0.00159 -0.00469 -0.00200
Ge2 -0.00095 -0.00017 -0.00202
Ge3 0.00027 -0.00027 -0.00223
Ge4 0.00029 0.00101 -0.00060
Sn1 -0.00002 0.00012 -0.00040
Sn2 -0.00426 0.01259 -0.00476
Sn3 0.00012 -0.01610 -0.00463
Sn4 -0.00001 -0.00040 -0.00126

O14 moved by 0.00075 -0.01498 -0.00001; energy -69521.136058
O1 -0.00340 0.00303 -0.00631
O2 -0.03266 -0.03275 0.01130
O3 0.00335 -0.02651 -0.00813
O4 0.00183 -0.00069 0.00156
O5 -0.00169 -0.00335 0.01318
O6 0.01240 -0.04034 -0.04182
O7 0.02529 -0.06090 0.00384
O8 0.00457 0.00421 -0.00510
O9 0.00308 -0.00846 -0.00672
O10 0.03255 -0.02933 0.01330
O11 -0.02028 -0.05030 0.01980
O12 -0.00121 -0.00065 0.00117
O13 0.00090 0.00462 0.00092
O14 0.01382 0.92656 0.04193
O15 -0.01778 -0.02480 -0.03713
O16 -0.00144 0.00065 -0.00257
O17 0.00019 -0.00060 -0.00064
O18 -0.00770 -0.01423 0.00838
O19 -0.00078 0.00065 -0.00064
O20 -0.00023 -0.00073 0.00008
O21 0.00041 0.00031 -0.00036
O22 -0.00103 0.00035 -0.00077
O23 -0.00055 -0.00080 -0.00026
O24 0.00026 -0.00030 -0.00229
O25 0.00003 -0.00073 -0.00102
O26 0.00033 0.00050 -0.00114
O27 -0.00037 -0.00021 -0.00080
O28 -0.00023 -0.00029 -0.00040
O29 0.00013 -0.00052 -0.00022
O30 0.00096 0.00091 -0.00066
O31 0.00007 -0.00025 -0.00057
O32 0.00001 0.00052 -0.00023
O33 -0.00028 0.00070 -0.00103
O34 -0.00050 -0.00204 -0.00338
O35 0.00352 0.00518 -0.00142
O36 0.00016 -0.00047 0.00004
Si1 0.01564 0.03791 -0.00076
Si2 -0.00117 -0.00881 0.00219
Si3 -0.09535 -0.36510 -0.04265
Si4 0.00014 -0.00314 -0.00835
Si5 0.08340 -0.35517 0.01872
Si6 -0.01181 0.03570 -0.02103
Si7 -0.00908 -0.00022 0.03266
Si8 0.00108 0.00053 -0.00137
Si9 -0.00152 -0.00241 0.00287
Si10 0.00105 0.00055 0.00271
Si11 0.00093 0.00045 0.00133
Si12 -0.00020 0.00037 0.00078
Ge1 -0.00022 0.00586 0.00171
Ge2 -0.00025 0.00053 0.00141
Ge3 0.00008 -0.00053 0.00089
Ge4 0.00025 0.00005 0.00285
Sn1 0.00026 -0.00172 0.00150
Sn2 0.00350 -0.01053 0.00576
Sn3 -0.00047 0.01622 0.00549
Sn4 0.00001 0.00053 0.00140

O14 moved by -0.00084 -0.00141 0.01491; energy -69521.142309
O1 -0.00005 0.00148 0.00266
O2 -0.01681 -0.02137 -0.00632
O3 -0.00030 -0.00837 -0.00908
O4 0.00112 -0.00028 0.00104
O5 -0.00056 -0.00120 -0.00080
O6 -0.00305 0.02473 0.00141
O7 0.00077 -0.00846 -0.01339
O8 -0.00094 0.00112 0.00305
O9 -0.00037 0.00140 0.00268
O10 0.00975 -0.01134 -0.00893
O11 -0.00813 -0.02300 -0.00380
O12 0.00005 -0.00016 0.00087
O13 0.00120 -0.00175 0.00196
O14 -0.01701 0.05073 -0.09039
O15 0.00910 0.02588 0.00654
O16 -0.00007 0.00025 0.00386
O17 -0.00084 -0.00078 0.00249
O18 0.00034 0.00110 -0.00304
O19 0.00046 0.00036 0.00260
O20 -0.00117 -0.00116 0.00311
O21 0.00022 0.00126 0.00305
O22 0.00034 0.00031 0.00159
O23 -0.00102 0.00002 0.00496
O24 -0.00017 0.00059 0.00339
O25 0.00119 -0.00133 0.00199
O26 -0.00076 -0.00008 0.00193
O27 -0.00059 0.00039 0.00246
O28 0.00077 0.00005 0.00232
O29 -0.00058 -0.00088 0.00247
O30 -0.00023 -0.00001 0.00151
O31 0.00025 0.00088 0.00154
O32 0.00007 0.00117 0.00212
O33 0.00098 0.00077 0.00344
O34 -0.00006 0.00068 0.00257
O35 -0.00039 -0.00043 0.00291
O36 -0.00126 -0.00205 0.00321
Si1 0.00708 0.00671 0.01098
Si2 -0.00169 -0.00191 -0.00952
Si3 0.00694 0.01413 0.05744
Si4 -0.00061 0.00301 -0.00098
Si5 0.01146 -0.05599 0.05799
Si6 0.00138 0.01084 0.00503
Si7 0.00308 -0.00449 -0.00739
Si8 0.00152 0.00093 -0.00734
Si9 -0.00080 -0.00038 -0.00284
Si10 0.00043 0.00057 -0.00372
Si11 0.00064 -0.00095 -0.00404
Si12 -0.00065 -0.00099 -0.00617
Ge1 -0.00084 0.00082 -0.00399
Ge2 -0.00113 0.00007 -0.00492
Ge3 0.00058 -0.00010 -0.00615
Ge4 0.00085 0.00070 -0.00419
Sn1 0.00029 -0.00054 -0.00260
Sn2 -0.00170 0.00059 -0.00148
Sn3 0.00069 -0.00352 -0.00119
Sn4 0.00023 -0.00001 -0.00289

O14 moved by 0.00084 0.00141 -0.01491; energy -69521.142292
O1 -0.00139 0.00056 -0.00211
O2 0.01722 0.02094 0.00512
O3 0.00030 0.01036 0.00928
O4 0.00001 0.00061 -0.00201
O5 -0.00048 0.00191 0.00137
O6 0.00428 -0.02481 -0.00217
O7 0.00088 0.00631 0.01244
O8 0.00117 -0.00072 -0.00182
O9 0.00118 -0.00272 -0.00230
O10 -0.00856 0.01116 0.00976
O11 0.00705 0.02301 0.00557
O12 0.00048 0.00127 -0.00197
O13 -0.00045 0.00050 -0.00345
O14 0.01490 -0.04999 0.09041
O15 -0.00790 -0.02662 -0.00647
O16 -0.00175 -0.00068 -0.00368
O17 0.00088 0.00070 -0.00175
O18 -0.00029 -0.00028 0.00224
O19 -0.00110 0.00086 -0.00188
O20 0.00030 -0.00047 -0.00158
O21 0.00053 -0.00026 -0.00231
O22 -0.00135 0.00083 -0.00217
O23 -0.00022 -0.00123 -0.00338
O24 0.00051 -0.00084 -0.00521
O25 -0.00060 -0.00042 -0.00265
O26 0.00081 0.00071 -0.00247
O27 -0.00018 -0.00095 -0.00318
O28 -0.00075 -0.00037 -0.00181
O29 0.00052 -0.00030 -0.00171
O30 0.00138 0.00116 -0.00263
O31 0.00005 -0.00011 -0.00166
O32 -0.00003 0.00024 -0.00145
O33 -0.00073 0.00044 -0.00348
O34 0.00013 -0.00243 -0.00492
O35 0.00135 0.00297 -0.00410
O36 0.00074 0.00012 -0.00182
Si1 -0.00656 -0.00866 -0.01247
Si2 -0.00035 -0.00006 0.00419
Si3 -0.00516 -0.00950 -0.05288
Si4 0.00083 -0.00271 0.00447
Si5 -0.01225 0.05199 -0.06137
Si6 -0.00313 -0.00904 -0.00743
Si7 -0.00165 0.00258 0.00882
Si8 0.00085 0.00026 0.00207
Si9 -0.00175 -0.00296 0.00787
Si10 0.00139 0.00048 0.00615
Si11 0.00087 0.00053 0.00552
Si12 -0.00001 0.00098 0.00443
Ge1 -0.00097 0.00037 0.00375
Ge2 -0.00007 0.00030 0.00432
Ge3 -0.00023 -0.00070 0.00483
Ge4 -0.00031 0.00036 0.00647
Sn1 -0.00005 -0.00105 0.00371
Sn2 0.00095 0.00152 0.00249
Sn3 -0.00106 0.00374 0.00199
Sn4 -0.00023 0.00013 0.00303

O15 moved by 0.01500 0.00000 0.00001; energy -69521.141868
O1 -0.00037 0.00088 0.00121
O2 -0.00052 0.00383 -0.01927
O3 0.00267 -0.00175 -0.00143
O4 0.00115 0.00038 0.00057
O5 0.00185 0.00053 0.00596
O6 -0.00012 0.00148 0.00070
O7 0.03438 -0.01532 0.03372
O8 -0.00019 0.00004 0.00142
O9 0.00026 -0.00033 0.00129
O10 -0.00161 0.00048 -0.00272
O11 0.00066 -0.00022 -0.00171
O12 -0.00010 0.00031 0.00061
O13 0.00045 -0.00010 0.00016
O14 -0.00334 0.01886 0.01102
O15 -0.15138 0.01192 -0.15082
O16 -0.00056 -0.00006 0.00149
O17 -0.00045 -0.00047 0.00143
O18 -0.00205 0.00755 0.00129
O19 0.00087 0.00230 0.00363
O20 -0.00071 -0.00096 0.00164
O21 0.00035 0.00068 0.00153
O22 -0.00172 -0.00406 -0.00146
O23 -0.00117 -0.00080 0.00192
O24 0.00006 0.00017 0.00170
O25 0.00067 -0.00108 0.00058
O26 -0.00041 0.00061 0.00125
O27 -0.00033 -0.00091 0.00132
O28 0.00040 -0.00005 0.00127
O29 -0.00034 -0.00072 0.00143
O30 0.00033 -0.00357 0.00114
O31 0.00126 0.00168 -0.00041
O32 0.00004 0.00112 0.00114
O33 0.00051 0.00067 0.00146
O34 -0.00153 0.00784 0.00927
O35 -0.00606 -0.00210 0.00140
O36 -0.00070 -0.00145 0.00184
Si1 -0.00132 0.00159 0.00587
Si2 -0.00136 -0.00122 -0.00476
Si3 0.07908 0.00564 0.09944
Si4 -0.00023 -0.00101 -0.00152
Si5 0.00260 -0.00930 0.00310
Si6 -0.01963 0.00207 -0.00563
Si7 0.00118 -0.00075 -0.00165
Si8 0.00136 0.00084 -0.00478
Si9 -0.00180 0.00687 -0.00356
Si10 0.00065 0.00039 -0.00083
Si11 0.00287 0.00133 -0.00012
Si12 -0.00047 -0.00076 -0.00364
Ge1 -0.00069 0.00084 -0.00216
Ge2 -0.00134 -0.00431 -0.00212
Ge3 0.00021 0.00004 -0.00266
Ge4 -0.00032 0.00080 -0.00227
Sn1 0.00023 -0.00073 -0.00078
Sn2 0.04569 -0.01699 0.01734
Sn3 0.02090 -0.01285 -0.00362
Sn4 0.00013 0.00015 -0.00123

O15 moved by -0.01500 0.00000 -0.00001; energy -69521.141833
O1 -0.00106 0.00115 -0.00066
O2 0.00130 -0.00416 0.01793
O3 -0.00264 0.00375 0.00164
O4 -0.00002 -0.00004 -0.00155
O5 -0.00284 0.00021 -0.00533
O6 0.00134 -0.00186 -0.00145
O7 -0.03233 0.01281 -0.03380
O8 0.00043 0.00034 -0.00021
O9 0.00055 -0.00100 -0.00091
O10 0.00284 -0.00059 0.00346
O11 -0.00183 -0.00008 0.00351
O12 0.00063 0.00081 -0.00171
O13 0.00028 -0.00113 -0.00168
O14 0.00238 -0.01762 -0.00923
O15 0.15583 -0.01417 0.15076
O16 -0.00126 -0.00038 -0.00134
O17 0.00049 0.00039 -0.00070
O18 0.00213 -0.00670 -0.00207
O19 -0.00153 -0.00109 -0.00294
O20 -0.00015 -0.00066 -0.00012
O21 0.00040 0.00032 -0.00081
O22 0.00072 0.00522 0.00088
O23 -0.00007 -0.00041 -0.00036
O24 0.00028 -0.00042 -0.00356
O25 -0.00008 -0.00067 -0.00126
O26 0.00046 0.00002 -0.00182
O27 -0.00044 0.00035 -0.00206
O28 -0.00038 -0.00027 -0.00078
O29 0.00028 -0.00046 -0.00068
O30 0.00083 0.00475 -0.00228
O31 -0.00097 -0.00093 0.00028
O32 0.00000 0.00029 -0.00049
O33 -0.00027 0.00053 -0.00152
O34 0.00159 -0.00963 -0.01177
O35 0.00715 0.00472 -0.00263
O36 0.00018 -0.00047 -0.00047
Si1 0.00187 -0.00364 -0.00736
Si2 -0.00067 -0.00072 -0.00050
Si3 -0.07935 -0.00326 -0.09384
Si4 0.00045 0.00126 0.00503
Si5 -0.00412 0.00769 -0.00769
Si6 0.01761 -0.00038 0.00308
Si7 0.00027 -0.00108 0.00302
Si8 0.00101 0.00034 -0.00044
Si9 -0.00073 -0.01026 0.00863
Si10 0.00117 0.00067 0.00329
Si11 -0.00137 -0.00175 0.00163
Si12 -0.00019 0.00076 0.00194
Ge1 -0.00112 0.00034 0.00194
Ge2 0.00015 0.00470 0.00151
Ge3 0.00014 -0.00084 0.00138
Ge4 0.00086 0.00025 0.00459
Sn1 0.00001 -0.00086 0.00191
Sn2 -0.04869 0.02092 -0.01803
Sn3 -0.02140 0.01303 0.00426
Sn4 -0.00013 -0.00003 0.00140

O15 moved by -0.00075 0.01498 0.00001; energy -69521.141972
O1 -0.00049 0.00111 0.00113
O2 -0.00182 -0.01569 -0.00094
O3 0.00038 0.00267 -0.00355
O4 0.00047 0.00003 -0.00053
O5 -0.00127 0.00013 -0.00251
O6 -0.00035 0.00462 0.00228
O7 -0.01637 -0.00492 -0.01768
O8 -0.00025 0.00029 0.00160
O9 0.00011 0.00027 0.00080
O10 -0.00390 0.00834 -0.00300
O11 0.00341 0.00828 -0.00345
O12 0.00041 0.00050 -0.00063
O13 0.00052 -0.00149 -0.00038
O14 0.01346 0.02516 0.03017
O15 0.02180 -0.13581 -0.05509
O16 -0.00076 -0.00019 0.00091
O17 -0.00008 -0.00007 0.00066
O18 0.00803 0.01883 -0.00665
O19 -0.00027 -0.00247 -0.00129
O20 -0.00058 -0.00078 0.00131
O21 0.00029 0.00077 0.00074
O22 0.00091 0.00894 0.00139
O23 -0.00026 0.00031 0.00214
O24 0.00008 -0.00021 -0.00108
O25 0.00045 -0.00091 0.00014
O26 -0.00051 -0.00082 0.00042
O27 0.00011 0.00016 -0.00291
O28 0.00008 -0.00018 0.00050
O29 -0.00006 -0.00065 0.00059
O30 0.00188 0.00661 -0.00166
O31 -0.00149 0.00021 0.00203
O32 0.00004 0.00055 0.00065
O33 0.00027 0.00062 0.00061
O34 0.00970 -0.01391 0.00134
O35 0.00316 0.01400 -0.01371
O36 -0.00041 -0.00112 0.00104
Si1 -0.00343 -0.01834 0.01378
Si2 -0.00101 -0.00060 -0.00439
Si3 0.00286 0.07084 0.03285
Si4 -0.00004 0.00149 0.00264
Si5 0.00367 -0.02607 0.00042
Si6 0.00353 0.00232 0.00545
Si7 0.00155 -0.00247 -0.00226
Si8 0.00120 0.00059 -0.00327
Si9 -0.00333 -0.01588 0.01230
Si10 0.00088 0.00062 0.00021
Si11 -0.00100 -0.00432 -0.00125
Si12 -0.00035 0.00027 -0.00131
Ge1 -0.00098 0.00028 -0.00061
Ge2 -0.00071 0.00565 -0.00289
Ge3 0.00044 -0.00086 -0.00187
Ge4 0.00103 0.00234 0.00184
Sn1 0.00011 -0.00071 0.00003
Sn2 -0.02346 0.02797 -0.00059
Sn3 -0.01767 0.03375 0.01399
Sn4 0.00001 -0.00002 -0.00043

O15 moved by 0.00075 -0.01498 -0.00001; energy -69521.141963
O1 -0.00094 0.00092 -0.00057
O2 0.00249 0.01544 -0.00060
O3 -0.00042 -0.00057 0.00385
O4 0.00065 0.00031 -0.00046
O5 0.00026 0.00062 0.00305
O6 0.00157 -0.00498 -0.00299
O7 0.01804 0.00292 0.01680
O8 0.00048 0.00008 -0.00038
O9 0.00070 -0.00159 -0.00042
O10 0.00513 -0.00847 0.00377
O11 -0.00462 -0.00861 0.00528
O12 0.00013 0.00063 -0.00050
O13 0.00021 0.00024 -0.00115
O14 -0.01390 -0.02379 -0.02790
O15 -0.01959 0.13865 0.06126
O16 -0.00107 -0.00025 -0.00077
O17 0.00012 0.00000 0.00006
O18 -0.00818 -0.01842 0.00581
O19 -0.00038 0.00372 0.00199
O20 -0.00028 -0.00084 0.00020
O21 0.00046 0.00022 -0.00003
O22 -0.00193 -0.00785 -0.00201
O23 -0.00097 -0.00153 -0.00060
O24 0.00026 -0.00004 -0.00078
O25 0.00014 -0.00084 -0.00083
O26 0.00056 0.00145 -0.00099
O27 -0.00088 -0.00072 0.00216
O28 -0.00006 -0.00014 -0.00001
O29 0.00001 -0.00053 0.00015
O30 -0.00073 -0.00551 0.00054
O31 0.00180 0.00055 -0.00217
O32 0.00000 0.00087 0.00000
O33 -0.00003 0.00058 -0.00068
O34 -0.00963 0.01223 -0.00370
O35 -0.00231 -0.01137 0.01240
O36 -0.00011 -0.00080 0.00033
Si1 0.00405 0.01635 -0.01551
Si2 -0.00103 -0.00133 -0.00086
Si3 -0.00272 -0.06995 -0.03146
Si4 0.00026 -0.00121 0.00093
Si5 -0.00519 0.02440 -0.00505
Si6 -0.00537 -0.00077 -0.00791
Si7 -0.00009 0.00062 0.00361
Si8 0.00117 0.00059 -0.00194
Si9 0.00077 0.01264 -0.00733
Si10 0.00094 0.00044 0.00227
Si11 0.00253 0.00396 0.00278
Si12 -0.00031 -0.00028 -0.00038
Ge1 -0.00084 0.00089 0.00041
Ge2 -0.00050 -0.00531 0.00231
Ge3 -0.00009 0.00006 0.00060
Ge4 -0.00050 -0.00129 0.00048
Sn1 0.00013 -0.00088 0.00111
Sn2 0.02156 -0.02543 0.00074
Sn3 0.01825 -0.03616 -0.01552
Sn4 -0.00001 0.00014 0.00061

O15 moved by -0.00084 -0.00141 0.01491; energy -69521.139364
O1 0.00028 0.00087 0.00292
O2 -0.01701 -0.00857 0.04930
O3 0.00144 -0.01392 -0.01147
O4 0.00231 0.00009 0.00432
O5 -0.00366 -0.00238 0.01296
O6 -0.00039 0.00218 -0.00159
O7 0.02976 -0.01341 0.01540
O8 -0.00036 0.00093 0.00324
O9 0.00034 -0.00081 0.00354
O10 -0.00467 0.00304 -0.00965
O11 0.00177 0.00519 -0.01066
O12 -0.00099 -0.00075 0.00402
O13 0.00053 0.00191 0.00315
O14 0.01046 0.03497 0.00824
O15 -0.14715 -0.05591 -0.50646
O16 0.00042 0.00061 0.00563
O17 -0.00189 -0.00201 0.00464
O18 0.00996 0.00713 -0.02089
O19 0.00157 -0.00041 0.00406
O20 -0.00178 -0.00139 0.00509
O21 0.00009 0.00191 0.00529
O22 0.00206 0.00132 0.00367
O23 -0.00124 0.00081 0.00844
O24 -0.00051 0.00110 0.00686
O25 0.00193 -0.00170 0.00394
O26 -0.00190 -0.00086 0.00446
O27 -0.00062 0.00073 0.00367
O28 0.00139 0.00020 0.00408
O29 -0.00103 -0.00111 0.00426
O30 -0.00053 0.00102 0.00222
O31 0.00050 0.00244 0.00361
O32 0.00012 0.00152 0.00365
O33 0.00168 0.00086 0.00636
O34 0.01109 0.00325 0.02306
O35 0.00171 -0.00602 0.00550
O36 -0.00198 -0.00277 0.00532
Si1 -0.00115 0.00017 0.02935
Si2 -0.00172 -0.00358 -0.01095
Si3 0.09052 0.03411 0.35223
Si4 0.00007 -0.00230 -0.01224
Si5 0.00477 -0.02367 0.01431
Si6 0.01068 0.03235 -0.00781
Si7 0.00013 -0.00052 -0.00281
Si8 0.00177 0.00118 -0.01133
Si9 0.00013 -0.00265 -0.00371
Si10 0.00004 0.00059 -0.00795
Si11 0.00022 -0.00296 -0.00703
Si12 -0.00090 -0.00172 -0.01069
Ge1 -0.00039 0.00293 -0.00868
Ge2 -0.00211 0.00149 -0.00923
Ge3 0.00097 0.00002 -0.01077
Ge4 0.00162 0.00174 -0.00837
Sn1 0.00055 -0.00084 -0.00502
Sn2 0.01310 -0.00799 0.02940
Sn3 -0.01253 0.01100 0.03633
Sn4 0.00054 0.00061 -0.00520

O15 moved by 0.00084 0.00141 -0.01491; energy -69521.139498
O1 -0.00170 0.00116 -0.00234
O2 0.01702 0.00811 -0.04883
O3 -0.00143 0.01572 0.01152
O4 -0.00116 0.00025 -0.00524
O5 0.00256 0.00305 -0.01222
O6 0.00160 -0.00255 0.00081
O7 -0.02756 0.01103 -0.01610
O8 0.00059 -0.00054 -0.00199
O9 0.00047 -0.00052 -0.00312
O10 0.00585 -0.00314 0.01026
O11 -0.00292 -0.00547 0.01233
O12 0.00151 0.00185 -0.00507
O13 0.00021 -0.00311 -0.00462
O14 -0.01106 -0.03331 -0.00651
O15 0.13762 0.05037 0.47815
O16 -0.00222 -0.00104 -0.00541
O17 0.00191 0.00190 -0.00385
O18 -0.00981 -0.00607 0.01992
O19 -0.00224 0.00167 -0.00329
O20 0.00090 -0.00024 -0.00352
O21 0.00066 -0.00090 -0.00450
O22 -0.00303 -0.00018 -0.00421
O23 0.00000 -0.00201 -0.00678
O24 0.00085 -0.00133 -0.00862
O25 -0.00132 -0.00006 -0.00456
O26 0.00195 0.00150 -0.00501
O27 -0.00015 -0.00126 -0.00434
O28 -0.00135 -0.00051 -0.00353
O29 0.00096 -0.00007 -0.00347
O30 0.00167 0.00010 -0.00329
O31 -0.00023 -0.00172 -0.00372
O32 -0.00008 -0.00010 -0.00295
O33 -0.00143 0.00035 -0.00635
O34 -0.01150 -0.00524 -0.02635
O35 -0.00087 0.00868 -0.00672
O36 0.00144 0.00082 -0.00389
Si1 0.00166 -0.00217 -0.03047
Si2 -0.00032 0.00160 0.00559
Si3 -0.07782 -0.02667 -0.31962
Si4 0.00017 0.00254 0.01557
Si5 -0.00620 0.02183 -0.01868
Si6 -0.01220 -0.03016 0.00536
Si7 0.00130 -0.00131 0.00417
Si8 0.00061 0.00000 0.00599
Si9 -0.00268 -0.00064 0.00860
Si10 0.00178 0.00047 0.01030
Si11 0.00129 0.00258 0.00840
Si12 0.00023 0.00169 0.00887
Ge1 -0.00142 -0.00172 0.00836
Ge2 0.00094 -0.00115 0.00856
Ge3 -0.00061 -0.00081 0.00935
Ge4 -0.00109 -0.00070 0.01056
Sn1 -0.00031 -0.00075 0.00608
Sn2 -0.01488 0.01077 -0.02875
Sn3 0.01237 -0.01207 -0.03609
Sn4 -0.00054 -0.00048 0.00530

O16 moved by 0.01500 0.00000 0.00001; energy -69521.141793
O1 0.03356 -0.01322 0.03356
O2 -0.00004 -0.00033 0.00024
O3 -0.00014 0.00125 0.00116
O4 -0.00176 0.00018 -0.00378
O5 -0.00140 0.00200 0.00124
O6 0.00272 -0.00016 0.00520
O7 0.00118 -0.00125 0.00046
O8 -0.00115 0.00407 -0.01762
O9 0.00318 -0.00342 -0.00126
O10 0.00120 0.00007 0.00139
O11 -0.00098 -0.00038 0.00198
O12 0.00103 0.00029 -0.00294
O13 -0.00244 0.01736 0.00979
O14 -0.00033 0.00120 0.00180
O15 0.00103 -0.00002 0.00148
O16 -0.16082 0.01818 -0.15440
O17 -0.00199 0.00643 0.00252
O18 -0.00044 -0.00005 0.00072
O19 0.00002 0.00042 0.00122
O20 -0.00078 -0.00033 0.00226
O21 0.00048 -0.00004 0.00226
O22 -0.00014 0.00067 0.00063
O23 -0.00076 -0.00033 0.00319
O24 -0.00040 -0.00035 0.00027
O25 0.00129 0.00145 0.00286
O26 -0.00027 0.00012 0.00049
O27 -0.00040 -0.00014 0.00073
O28 -0.00128 -0.00533 -0.00088
O29 -0.00014 -0.00541 0.00254
O30 0.00028 0.00046 0.00038
O31 0.00015 0.00079 0.00066
O32 0.00109 0.00182 0.00005
O33 -0.00192 0.00932 0.00926
O34 0.00036 -0.00080 0.00017
O35 0.00006 0.00079 0.00053
O36 -0.00678 -0.00433 0.00226
Si1 0.00051 -0.00065 -0.00272
Si2 0.08151 0.00406 0.09646
Si3 0.00010 0.00073 -0.00019
Si4 0.00491 -0.00839 0.00728
Si5 -0.00097 -0.00194 -0.00547
Si6 -0.00050 0.00115 -0.00353
Si7 -0.01749 0.00020 -0.00378
Si8 0.00012 0.00952 -0.00915
Si9 -0.00112 -0.00144 0.00050
Si10 0.00031 -0.00400 -0.00028
Si11 0.00068 -0.00093 -0.00175
Si12 0.00207 0.00212 -0.00205
Ge1 -0.00297 0.00371 0.00630
Ge2 -0.00081 0.00010 -0.00217
Ge3 -0.00052 -0.00058 -0.00430
Ge4 0.00036 0.00101 -0.00074
Sn1 0.04841 -0.02316 0.02126
Sn2 -0.00024 0.00110 -0.00076
Sn3 -0.00011 0.00023 -0.00086
Sn4 0.02249 -0.01375 -0.00448

O16 moved by -0.01500 0.00000 -0.00001; energy -69521.141834
O1 -0.03540 0.01556 -0.03383
O2 0.00057 0.00000 -0.00135
O3 0.00014 0.00072 -0.00096
O4 0.00287 0.00014 0.00277
O5 0.00035 -0.00126 -0.00061
O6 -0.00155 -0.00022 -0.00596
O7 0.00050 -0.00098 -0.00135
O8 0.00112 -0.00370 0.01906
O9 -0.00240 0.00208 0.00164
O10 0.00001 -0.00020 -0.00068
O11 -0.00020 0.00008 -0.00019
O12 -0.00050 0.00084 0.00182
O13 0.00332 -0.01854 -0.01131
O14 -0.00048 0.00011 -0.00001
O15 0.00033 -0.00036 -0.00125
O16 0.15617 -0.01677 0.15514
O17 0.00201 -0.00651 -0.00182
O18 0.00050 0.00090 -0.00153
O19 -0.00066 0.00081 -0.00049
O20 -0.00009 -0.00130 -0.00071
O21 0.00027 0.00103 -0.00150
O22 -0.00086 0.00047 -0.00120
O23 -0.00048 -0.00088 -0.00158
O24 0.00073 0.00010 -0.00207
O25 -0.00068 -0.00318 -0.00349
O26 0.00031 0.00050 -0.00102
O27 -0.00037 -0.00042 -0.00144
O28 0.00130 0.00498 0.00140
O29 0.00007 0.00418 -0.00176
O30 0.00086 0.00068 -0.00149
O31 0.00015 -0.00001 -0.00077
O32 -0.00104 -0.00039 0.00063
O33 0.00215 -0.00804 -0.00914
O34 -0.00031 -0.00093 -0.00249
O35 0.00090 0.00173 -0.00170
O36 0.00613 0.00232 -0.00084
Si1 0.00004 -0.00134 0.00120
Si2 -0.08248 -0.00644 -0.10387
Si3 0.00079 0.00123 0.00399
Si4 -0.00461 0.00852 -0.00376
Si5 -0.00048 0.00020 0.00091
Si6 -0.00127 0.00068 0.00101
Si7 0.01920 -0.00191 0.00520
Si8 0.00224 -0.00827 0.00384
Si9 -0.00143 -0.00189 0.00449
Si10 0.00150 0.00503 0.00271
Si11 0.00083 0.00051 0.00320
Si12 -0.00271 -0.00211 0.00029
Ge1 0.00117 -0.00248 -0.00654
Ge2 -0.00038 0.00026 0.00155
Ge3 0.00087 -0.00022 0.00294
Ge4 0.00019 0.00006 0.00299
Sn1 -0.04610 0.01970 -0.01836
Sn2 -0.00052 0.00098 0.00179
Sn3 -0.00027 0.00000 0.00166
Sn4 -0.02236 0.01397 0.00484

O16 moved by -0.00075 0.01498 0.00001; energy -69521.141966
O1 -0.01855 -0.00282 -0.01711
O2 -0.00008 -0.00007 0.00038
O3 -0.00027 0.00187 0.00068
O4 -0.00383 0.00836 -0.00359
O5 -0.00144 0.00499 0.00280
O6 -0.00004 -0.00048 -0.00323
O7 0.00106 -0.00102 0.00037
O8 -0.00219 -0.01525 0.00085
O9 0.00082 0.00096 -0.00344
O10 0.00049 -0.00019 0.00027
O11 -0.00045 -0.00020 0.00082
O12 0.00354 0.00876 -0.00490
O13 0.01276 0.02176 0.02664
O14 -0.00027 -0.00022 0.00124
O15 0.00083 -0.00016 0.00089
O16 0.02396 -0.13754 -0.05492
O17 0.00767 0.01764 -0.00335
O18 -0.00005 0.00041 -0.00014
O19 -0.00020 0.00060 0.00077
O20 -0.00100 -0.00197 0.00157
O21 0.00078 0.00090 -0.00240
O22 -0.00043 0.00054 -0.00008
O23 -0.00065 -0.00071 0.00066
O24 0.00058 0.00078 0.00032
O25 0.00050 -0.00460 -0.00185
O26 -0.00012 0.00035 0.00022
O27 -0.00046 -0.00005 -0.00007
O28 0.00143 0.00884 0.00182
O29 0.00131 0.00599 -0.00102
O30 0.00053 0.00051 -0.00038
O31 0.00017 0.00024 0.00022
O32 -0.00159 0.00061 0.00227
O33 0.00933 -0.01203 0.00167
O34 0.00014 -0.00084 -0.00062
O35 0.00034 0.00111 -0.00027
O36 0.00227 0.01250 -0.01268
Si1 0.00023 -0.00132 -0.00121
Si2 0.00217 0.06903 0.02893
Si3 0.00045 0.00135 0.00021
Si4 0.00522 -0.02370 0.00434
Si5 -0.00086 0.00047 -0.00135
Si6 -0.00014 -0.00062 -0.00406
Si7 0.00503 0.00105 0.00754
Si8 -0.00059 -0.01380 0.00762
Si9 -0.00126 -0.00164 0.00195
Si10 0.00071 0.00567 -0.00124
Si11 0.00073 0.00006 0.00039
Si12 -0.00236 -0.00453 -0.00287
Ge1 -0.00414 -0.01668 0.01278
Ge2 -0.00059 0.00024 -0.00121
Ge3 0.00093 0.00187 0.00026
Ge4 0.00052 0.00007 0.00012
Sn1 -0.02274 0.02818 -0.00191
Sn2 -0.00037 0.00112 0.00002
Sn3 -0.00020 0.00003 -0.00006
Sn4 -0.01963 0.03362 0.01533

O16 moved by 0.00075 -0.01498 -0.00001; energy -69521.141984
O1 0.01711 0.00462 0.01766
O2 0.00060 -0.00026 -0.00150
O3 0.00027 0.00009 -0.00047
O4 0.00495 -0.00805 0.00256
O5 0.00040 -0.00427 -0.00221
O6 0.00123 0.00009 0.00258
O7 0.00062 -0.00121 -0.00126
O8 0.00228 0.01554 0.00079
O9 0.00004 -0.00241 0.00374
O10 0.00074 0.00006 0.00046
O11 -0.00074 -0.00010 0.00099
O12 -0.00298 -0.00761 0.00376
O13 -0.01238 -0.02303 -0.02861
O14 -0.00054 0.00155 0.00055
O15 0.00053 -0.00021 -0.00066
O16 -0.02675 0.13440 0.04899
O17 -0.00744 -0.01734 0.00415
O18 0.00011 0.00042 -0.00066
O19 -0.00044 0.00062 -0.00003
O20 0.00012 0.00034 -0.00002
O21 -0.00003 0.00011 0.00316
O22 -0.00056 0.00060 -0.00048
O23 -0.00059 -0.00049 0.00096
O24 -0.00024 -0.00101 -0.00210
O25 0.00010 0.00283 0.00121
O26 0.00016 0.00028 -0.00074
O27 -0.00031 -0.00051 -0.00063
O28 -0.00138 -0.00912 -0.00128
O29 -0.00138 -0.00714 0.00177
O30 0.00061 0.00063 -0.00073
O31 0.00013 0.00053 -0.00033
O32 0.00162 0.00081 -0.00157
O33 -0.00910 0.01320 -0.00167
O34 -0.00009 -0.00089 -0.00170
O35 0.00061 0.00141 -0.00089
O36 -0.00270 -0.01457 0.01424
Si1 0.00032 -0.00065 -0.00032
Si2 -0.00342 -0.06995 -0.03176
Si3 0.00043 0.00059 0.00359
Si4 -0.00490 0.02389 -0.00076
Si5 -0.00060 -0.00223 -0.00327
Si6 -0.00163 0.00246 0.00157
Si7 -0.00351 -0.00260 -0.00622
Si8 0.00297 0.01490 -0.01283
Si9 -0.00128 -0.00169 0.00303
Si10 0.00113 -0.00460 0.00365
Si11 0.00078 -0.00047 0.00105
Si12 0.00168 0.00448 0.00109
Ge1 0.00225 0.01786 -0.01283
Ge2 -0.00061 0.00012 0.00057
Ge3 -0.00057 -0.00266 -0.00163
Ge4 0.00002 0.00099 0.00211
Sn1 0.02425 -0.03031 0.00404
Sn2 -0.00038 0.00096 0.00099
Sn3 -0.00018 0.00019 0.00085
Sn4 0.01863 -0.03117 -0.01295

O16 moved by -0.00084 -0.00141 0.01491; energy -69521.139496
O1 0.02833 -0.01136 0.01586
O2 -0.00020 0.00056 0.00203
O3 -0.00006 0.00056 0.00332
O4 -0.00518 0.00317 -0.01105
O5 -0.00165 0.00252 -0.00138
O6 -0.00251 -0.00323 0.01159
O7 0.00182 -0.00127 0.00216
O8 -0.01654 -0.00840 0.04986
O9 0.00182 -0.01643 -0.01045
O10 0.00228 -0.00047 0.00495
O11 -0.00197 -0.00142 0.00530
O12 0.00218 0.00622 -0.01223
O13 0.01027 0.03275 0.00645
O14 -0.00032 0.00334 0.00481
O15 0.00204 0.00070 0.00561
O16 -0.14183 -0.04522 -0.47849
O17 0.00979 0.00741 -0.01775
O18 -0.00187 -0.00180 0.00424
O19 0.00115 -0.00012 0.00436
O20 -0.00222 -0.00172 0.00575
O21 0.00006 0.00166 0.00452
O22 0.00081 0.00085 0.00324
O23 -0.00135 0.00054 0.00816
O24 -0.00031 0.00124 0.00664
O25 0.00229 -0.00190 0.00333
O26 -0.00136 -0.00041 0.00361
O27 -0.00062 0.00093 0.00421
O28 0.00288 0.00065 0.00437
O29 -0.00122 -0.00054 0.00328
O30 -0.00043 0.00010 0.00300
O31 0.00020 0.00122 0.00296
O32 0.00030 0.00256 0.00390
O33 0.01003 0.00480 0.02322
O34 0.00139 -0.00061 0.00470
O35 -0.00118 -0.00054 0.00398
O36 0.00048 -0.00977 0.00720
Si1 0.00082 0.00180 -0.00917
Si2 0.07979 0.02544 0.31508
Si3 -0.00025 -0.00174 -0.00650
Si4 0.00726 -0.02228 0.01841
Si5 -0.00042 -0.00309 -0.01597
Si6 -0.00163 0.00160 -0.00458
Si7 0.01209 0.03107 -0.00642
Si8 0.00264 -0.00021 -0.00913
Si9 -0.00072 -0.00107 -0.00567
Si10 -0.00080 0.00141 -0.00723
Si11 0.00038 -0.00187 -0.00814
Si12 -0.00118 -0.00224 -0.00879
Ge1 -0.00164 0.00259 0.02980
Ge2 -0.00126 0.00033 -0.00886
Ge3 0.00135 0.00060 -0.01032
Ge4 0.00122 0.00101 -0.00823
Sn1 0.01784 -0.01235 0.03367
Sn2 0.00019 0.00100 -0.00489
Sn3 0.00016 0.00076 -0.00478
Sn4 -0.01312 0.01068 0.03648

O16 moved by 0.00084 0.00141 -0.01491; energy -69521.139359
O1 -0.03027 0.01353 -0.01546
O2 0.00072 -0.00091 -0.00317
O3 0.00006 0.00142 -0.00315
O4 0.00634 -0.00285 0.01017
O5 0.00061 -0.00179 0.00204
O6 0.00378 0.00291 -0.01243
O7 -0.00014 -0.00096 -0.00307
O8 0.01727 0.00890 -0.05025
O9 -0.00102 0.01528 0.01096
O10 -0.00108 0.00034 -0.00429
O11 0.00081 0.00113 -0.00356
O12 -0.00167 -0.00512 0.01124
O13 -0.00973 -0.03429 -0.00790
O14 -0.00049 -0.00206 -0.00307
O15 -0.00070 -0.00108 -0.00545
O16 0.15117 0.04985 0.50649
O17 -0.00983 -0.00768 0.01860
O18 0.00196 0.00266 -0.00510
O19 -0.00180 0.00135 -0.00367
O20 0.00135 0.00009 -0.00421
O21 0.00069 -0.00069 -0.00383
O22 -0.00183 0.00028 -0.00385
O23 0.00012 -0.00176 -0.00664
O24 0.00065 -0.00150 -0.00854
O25 -0.00167 0.00013 -0.00404
O26 0.00142 0.00104 -0.00419
O27 -0.00015 -0.00150 -0.00498
O28 -0.00287 -0.00098 -0.00388
O29 0.00116 -0.00062 -0.00257
O30 0.00158 0.00104 -0.00415
O31 0.00010 -0.00046 -0.00311
O32 -0.00023 -0.00111 -0.00324
O33 -0.00938 -0.00336 -0.02231
O34 -0.00135 -0.00113 -0.00710
O35 0.00216 0.00309 -0.00520
O36 -0.00090 0.00769 -0.00574
Si1 -0.00027 -0.00383 0.00776
Si2 -0.09396 -0.03268 -0.34869
Si3 0.00114 0.00374 0.01040
Si4 -0.00707 0.02261 -0.01509
Si5 -0.00104 0.00137 0.01158
Si6 -0.00012 0.00022 0.00208
Si7 -0.01089 -0.03327 0.00772
Si8 -0.00027 0.00135 0.00397
Si9 -0.00183 -0.00227 0.01076
Si10 0.00258 -0.00034 0.00973
Si11 0.00114 0.00148 0.00970
Si12 0.00052 0.00221 0.00715
Ge1 -0.00013 -0.00141 -0.03036
Ge2 0.00007 0.00003 0.00833
Ge3 -0.00098 -0.00138 0.00909
Ge4 -0.00069 0.00004 0.01060
Sn1 -0.01642 0.00993 -0.03204
Sn2 -0.00095 0.00109 0.00599
Sn3 -0.00055 -0.00055 0.00565
Sn4 0.01285 -0.00921 -0.03563

O17 moved by 0.01500 0.00000 0.00001; energy -69521.141736
O1 0.00325 -0.00183 0.00285
O2 0.00102 0.00054 -0.00214
O3 0.00007 0.00016 -0.00196
O4 -0.00170 0.00360 0.00047
O5 0.00044 0.00111 -0.00455
O6 0.00123 -0.00180 -0.00255
O7 0.00014 -0.00064 -0.00213
O8 -0.00103 -0.00206 0.00320
O9 -0.00334 -0.00596 -0.01183
O10 0.00029 -0.00023 -0.00065
O11 -0.00044 -0.00003 -0.00020
O12 0.02774 0.01989 -0.01965
O13 0.00106 0.00625 0.00048
O14 -0.00038 0.00049 0.00001
O15 0.00021 -0.00031 -0.00183
O16 -0.00289 0.00718 0.01046
O17 -0.16788 -0.12837 0.14124
O18 0.00064 0.00093 -0.00194
O19 -0.00072 0.00080 -0.00074
O20 0.00007 -0.00036 -0.00090
O21 0.00064 0.00149 0.00043
O22 -0.00095 0.00049 -0.00144
O23 -0.00048 -0.00080 -0.00189
O24 -0.00005 -0.00066 -0.00220
O25 -0.00008 0.00108 -0.00307
O26 0.00034 0.00039 -0.00137
O27 -0.00034 -0.00052 -0.00163
O28 -0.00047 -0.00202 -0.00133
O29 0.00187 0.00016 0.00333
O30 0.00093 0.00074 -0.00171
O31 0.00012 0.00000 -0.00105
O32 0.00103 -0.00200 -0.00106
O33 -0.00508 0.00323 -0.00003
O34 -0.00042 -0.00094 -0.00296
O35 0.00102 0.00187 -0.00198
O36 0.00120 0.00064 0.00085
Si1 0.00010 -0.00073 0.00216
Si2 -0.00538 -0.00296 -0.01567
Si3 0.00063 0.00045 0.00486
Si4 -0.00506 -0.00894 0.00898
Si5 -0.00052 -0.00037 0.00031
Si6 -0.00120 0.00036 0.00321
Si7 -0.00212 0.00984 0.00359
Si8 -0.00191 0.00019 -0.00356
Si9 -0.00146 -0.00198 0.00498
Si10 -0.00036 0.00118 0.00601
Si11 0.00086 0.00043 0.00374
Si12 0.00189 0.00339 -0.00334
Ge1 0.04508 0.04850 -0.07482
Ge2 -0.00039 0.00031 0.00231
Ge3 0.00092 -0.00280 0.00318
Ge4 0.00011 0.00040 0.00357
Sn1 0.00119 -0.00557 -0.00301
Sn2 -0.00053 0.00091 0.00218
Sn3 -0.00029 -0.00001 0.00209
Sn4 0.11140 0.05486 -0.04126

O17 moved by -0.01500 0.00000 -0.00001; energy -69521.141698
O1 -0.00472 0.00387 -0.00237
O2 -0.00050 -0.00088 0.00104
O3 -0.00006 0.00182 0.00218
O4 0.00304 -0.00354 -0.00125
O5 -0.00145 -0.00039 0.00517
O6 -0.00004 0.00148 0.00187
O7 0.00154 -0.00159 0.00126
O8 0.00129 0.00248 -0.00201
O9 0.00397 0.00477 0.01245
O10 0.00093 0.00011 0.00137
O11 -0.00074 -0.00027 0.00200
O12 -0.02679 -0.01829 0.01817
O13 -0.00028 -0.00751 -0.00203
O14 -0.00043 0.00083 0.00177
O15 0.00115 -0.00007 0.00206
O16 0.00112 -0.00774 -0.01045
O17 0.17544 0.13305 -0.14388
O18 -0.00058 -0.00009 0.00114
O19 0.00009 0.00043 0.00148
O20 -0.00095 -0.00127 0.00247
O21 0.00011 -0.00051 0.00031
O22 -0.00004 0.00065 0.00088
O23 -0.00076 -0.00041 0.00352
O24 0.00039 0.00042 0.00041
O25 0.00070 -0.00286 0.00245
O26 -0.00030 0.00023 0.00084
O27 -0.00043 -0.00004 0.00092
O28 0.00054 0.00174 0.00186
O29 -0.00194 -0.00133 -0.00255
O30 0.00021 0.00040 0.00060
O31 0.00018 0.00077 0.00095
O32 -0.00099 0.00345 0.00175
O33 0.00552 -0.00223 0.00012
O34 0.00047 -0.00079 0.00064
O35 -0.00006 0.00065 0.00082
O36 -0.00172 -0.00259 0.00052
Si1 0.00045 -0.00126 -0.00369
Si2 0.00334 0.00103 0.01051
Si3 0.00026 0.00152 -0.00107
Si4 0.00500 0.00918 -0.00549
Si5 -0.00094 -0.00138 -0.00489
Si6 -0.00057 0.00148 -0.00576
Si7 0.00368 -0.01193 -0.00224
Si8 0.00428 0.00099 -0.00168
Si9 -0.00108 -0.00135 0.00000
Si10 0.00218 -0.00017 -0.00369
Si11 0.00065 -0.00085 -0.00231
Si12 -0.00255 -0.00343 0.00162
Ge1 -0.04819 -0.04717 0.07442
Ge2 -0.00081 0.00004 -0.00294
Ge3 -0.00057 0.00203 -0.00456
Ge4 0.00044 0.00067 -0.00133
Sn1 -0.00094 0.00408 0.00421
Sn2 -0.00023 0.00117 -0.00117
Sn3 -0.00008 0.00023 -0.00130
Sn4 -0.11821 -0.05960 0.04485

O17 moved by -0.00075 0.01498 0.00001; energy -69521.141585
O1 0.00075 0.00099 0.00491
O2 0.00119 0.00049 -0.00266
O3 0.00032 -0.00041 -0.00176
O4 -0.00989 0.01944 -0.01965
O5 -0.00124 -0.00047 -0.00714
O6 0.00090 -0.00122 -0.00040
O7 0.00008 -0.00068 -0.00246
O8 -0.00062 0.00016 0.00367
O9 0.00045 -0.01274 -0.00100
O10 0.00048 -0.00018 -0.00020
O11 -0.00060 -0.00010 0.00024
O12 0.01343 0.00687 -0.01203
O13 -0.00147 0.01129 0.00111
O14 -0.00037 0.00123 0.00024
O15 0.00027 -0.00024 -0.00179
O16 0.00553 0.01706 0.00916
O17 -0.12224 -0.19561 0.21489
O18 0.00048 0.00073 -0.00161
O19 -0.00063 0.00074 -0.00049
O20 0.00042 -0.00027 -0.00203
O21 0.00042 0.00221 0.00134
O22 -0.00090 0.00053 -0.00129
O23 -0.00046 -0.00062 -0.00153
O24 0.00023 -0.00059 -0.00152
O25 -0.00125 0.00109 -0.00272
O26 0.00023 0.00028 -0.00109
O27 -0.00036 -0.00039 -0.00134
O28 -0.00088 -0.00256 0.00288
O29 0.00158 -0.00088 0.00301
O30 0.00090 0.00073 -0.00154
O31 0.00011 -0.00001 -0.00093
O32 0.00054 -0.00255 -0.00147
O33 -0.00152 0.01258 -0.00828
O34 -0.00035 -0.00095 -0.00264
O35 0.00095 0.00182 -0.00175
O36 0.00142 0.00465 0.00198
Si1 0.00019 -0.00042 0.00150
Si2 -0.00490 -0.01044 -0.01799
Si3 0.00038 -0.00010 0.00503
Si4 0.01376 -0.00822 0.01411
Si5 -0.00052 -0.00124 -0.00135
Si6 -0.00180 0.00163 0.00488
Si7 -0.00112 0.00547 -0.00380
Si8 0.00122 -0.00101 -0.00686
Si9 -0.00144 -0.00202 0.00456
Si10 0.00279 0.00176 0.00955
Si11 0.00082 0.00034 0.00339
Si12 -0.00084 0.00536 -0.00334
Ge1 0.05112 0.12779 -0.16035
Ge2 -0.00039 0.00044 0.00185
Ge3 0.00036 -0.00369 0.00265
Ge4 0.00019 0.00042 0.00280
Sn1 0.00168 -0.01697 -0.00248
Sn2 -0.00048 0.00083 0.00194
Sn3 -0.00026 0.00015 0.00185
Sn4 0.05130 0.03753 -0.02200

O17 moved by 0.00075 -0.01498 -0.00001; energy -69521.141590
O1 -0.00220 0.00108 -0.00436
O2 -0.00066 -0.00083 0.00152
O3 -0.00032 0.00237 0.00195
O4 0.01083 -0.01867 0.01822
O5 0.00018 0.00116 0.00770
O6 0.00030 0.00088 -0.00030
O7 0.00159 -0.00155 0.00156
O8 0.00087 0.00026 -0.00245
O9 0.00032 0.01147 0.00154
O10 0.00073 0.00005 0.00091
O11 -0.00058 -0.00020 0.00154
O12 -0.01263 -0.00575 0.01077
O13 0.00217 -0.01248 -0.00264
O14 -0.00045 0.00009 0.00153
O15 0.00108 -0.00014 0.00199
O16 -0.00759 -0.01781 -0.00905
O17 0.12184 0.19480 -0.20757
O18 -0.00041 0.00012 0.00078
O19 -0.00001 0.00049 0.00120
O20 -0.00129 -0.00135 0.00356
O21 0.00033 -0.00121 -0.00058
O22 -0.00010 0.00061 0.00071
O23 -0.00078 -0.00059 0.00311
O24 0.00010 0.00034 -0.00030
O25 0.00185 -0.00282 0.00205
O26 -0.00019 0.00034 0.00054
O27 -0.00041 -0.00017 0.00062
O28 0.00092 0.00220 -0.00237
O29 -0.00164 -0.00032 -0.00221
O30 0.00025 0.00041 0.00042
O31 0.00019 0.00078 0.00081
O32 -0.00049 0.00396 0.00213
O33 0.00164 -0.01152 0.00845
O34 0.00040 -0.00078 0.00029
O35 0.00001 0.00071 0.00057
O36 -0.00196 -0.00655 -0.00054
Si1 0.00037 -0.00158 -0.00298
Si2 0.00287 0.00839 0.01275
Si3 0.00050 0.00207 -0.00118
Si4 -0.01341 0.00852 -0.01058
Si5 -0.00093 -0.00052 -0.00319
Si6 0.00003 0.00022 -0.00734
Si7 0.00262 -0.00749 0.00514
Si8 0.00115 0.00224 0.00152
Si9 -0.00111 -0.00131 0.00047
Si10 -0.00099 -0.00073 -0.00709
Si11 0.00069 -0.00074 -0.00190
Si12 0.00020 -0.00533 0.00160
Ge1 -0.05033 -0.12545 0.15297
Ge2 -0.00080 -0.00008 -0.00244
Ge3 0.00000 0.00287 -0.00397
Ge4 0.00035 0.00065 -0.00051
Sn1 -0.00145 0.01531 0.00352
Sn2 -0.00028 0.00125 -0.00090
Sn3 -0.00012 0.00008 -0.00103
Sn4 -0.05325 -0.03768 0.02307

O17 moved by -0.00084 -0.00141 0.01491; energy -69521.139892
O1 -0.00703 0.00611 -0.00653
O2 -0.00104 -0.00145 0.00291
O3 0.00000 0.00241 0.00459
O4 0.00767 -0.01909 0.00540
O5 -0.00035 -0.00109 0.00574
O6 -0.00140 0.00464 0.00672
O7 0.00224 -0.00211 0.00307
O8 0.00278 0.00534 -0.00351
O9 -0.00796 0.01313 0.03137
O10 0.00154 0.00027 0.00300
O11 -0.00111 -0.00057 0.00377
O12 -0.01360 -0.00995 0.00304
O13 0.00198 -0.00880 -0.00367
O14 -0.00046 0.00161 0.00320
O15 0.00179 0.00017 0.00471
O16 0.00082 -0.00584 -0.01969
O17 0.16014 0.23561 -0.38236
O18 -0.00146 -0.00092 0.00330
O19 0.00079 0.00008 0.00343
O20 -0.00177 -0.00147 0.00429
O21 0.00031 0.00204 0.00195
O22 0.00049 0.00079 0.00236
O23 -0.00110 0.00018 0.00615
O24 0.00019 0.00133 0.00489
O25 0.00152 -0.00315 0.00221
O26 -0.00104 -0.00020 0.00277
O27 -0.00058 0.00070 0.00305
O28 -0.00331 0.00575 0.00771
O29 0.00228 0.00309 0.00120
O30 -0.00017 0.00021 0.00209
O31 0.00019 0.00093 0.00226
O32 -0.00004 0.00102 0.00400
O33 0.00057 -0.01357 0.00678
O34 0.00112 -0.00073 0.00331
O35 -0.00080 -0.00013 0.00282
O36 -0.00030 0.00037 -0.00362
Si1 0.00076 -0.00118 -0.00776
Si2 0.00229 0.00059 0.01733
Si3 0.00009 0.00171 -0.00511
Si4 -0.00891 0.00916 -0.00438
Si5 -0.00127 -0.00244 -0.00965
Si6 -0.00081 0.00247 -0.01014
Si7 0.01003 -0.02885 -0.00377
Si8 0.00261 -0.00693 0.00070
Si9 -0.00087 -0.00126 -0.00360
Si10 0.00055 0.00283 -0.00735
Si11 0.00046 -0.00133 -0.00585
Si12 -0.00396 -0.00559 -0.01112
Ge1 -0.08730 -0.16998 0.30596
Ge2 -0.00106 0.00032 -0.00690
Ge3 0.00088 0.00128 -0.00742
Ge4 0.00103 0.00067 -0.00612
Sn1 -0.00012 0.00693 0.01225
Sn2 -0.00002 0.00126 -0.00357
Sn3 0.00005 0.00052 -0.00368
Sn4 -0.05730 -0.02686 0.03747

O17 moved by 0.00084 0.00141 -0.01491; energy -69521.139756
O1 0.00569 -0.00416 0.00718
O2 0.00157 0.00113 -0.00406
O3 0.00000 -0.00045 -0.00444
O4 -0.00667 0.01995 -0.00648
O5 -0.00069 0.00184 -0.00514
O6 0.00265 -0.00508 -0.00755
O7 -0.00057 -0.00011 -0.00399
O8 -0.00259 -0.00504 0.00480
O9 0.00896 -0.01475 -0.03218
O10 -0.00033 -0.00040 -0.00233
O11 -0.00006 0.00028 -0.00202
O12 0.01458 0.01136 -0.00415
O13 -0.00126 0.00766 0.00221
O14 -0.00034 -0.00032 -0.00145
O15 -0.00045 -0.00055 -0.00455
O16 -0.00253 0.00559 0.02008
O17 -0.16772 -0.25229 0.40623
O18 0.00154 0.00179 -0.00417
O19 -0.00144 0.00115 -0.00273
O20 0.00091 -0.00014 -0.00279
O21 0.00043 -0.00103 -0.00122
O22 -0.00150 0.00035 -0.00297
O23 -0.00013 -0.00139 -0.00462
O24 0.00016 -0.00159 -0.00676
O25 -0.00093 0.00143 -0.00292
O26 0.00109 0.00083 -0.00334
O27 -0.00018 -0.00126 -0.00381
O28 0.00325 -0.00597 -0.00702
O29 -0.00233 -0.00427 -0.00046
O30 0.00132 0.00093 -0.00324
O31 0.00011 -0.00017 -0.00240
O32 0.00011 0.00036 -0.00335
O33 -0.00049 0.01457 -0.00666
O34 -0.00108 -0.00100 -0.00570
O35 0.00178 0.00268 -0.00403
O36 -0.00021 -0.00231 0.00501
Si1 -0.00022 -0.00081 0.00635
Si2 -0.00439 -0.00255 -0.02293
Si3 0.00080 0.00026 0.00901
Si4 0.00921 -0.00897 0.00784
Si5 -0.00018 0.00071 0.00520
Si6 -0.00095 -0.00067 0.00771
Si7 -0.00870 0.02740 0.00511
Si8 -0.00020 0.00813 -0.00591
Si9 -0.00168 -0.00208 0.00868
Si10 0.00125 -0.00179 0.00987
Si11 0.00106 0.00094 0.00740
Si12 0.00325 0.00561 0.00942
Ge1 0.09433 0.18820 -0.32819
Ge2 -0.00013 0.00004 0.00637
Ge3 -0.00051 -0.00211 0.00618
Ge4 -0.00050 0.00039 0.00846
Sn1 0.00039 -0.00860 -0.01123
Sn2 -0.00074 0.00083 0.00465
Sn3 -0.00044 -0.00030 0.00454
Sn4 0.05570 0.02581 -0.03750

O18 moved by 0.01500 0.00000 0.00001; energy -69521.141530
O1 -0.00142 0.00147 -0.00145
O2 -0.00090 -0.00258 0.00210
O3 -0.00723 -0.00279 -0.01623
O4 0.00021 -0.00005 -0.00153
O5 0.00002 -0.00131 -0.00208
O6 0.00247 0.00067 -0.00600
O7 0.00513 -0.00430 0.00198
O8 0.00093 0.00091 -0.00096
O9 0.00052 -0.00165 -0.00194
O10 -0.00383 -0.00440 0.00677
O11 0.03387 0.02803 -0.02456
O12 0.00039 0.00071 -0.00168
O13 0.00038 -0.00075 -0.00163
O14 0.00142 0.00854 0.00207
O15 -0.00144 0.00789 0.01077
O16 -0.00138 -0.00032 -0.00189
O17 0.00063 0.00044 -0.00107
O18 -0.19790 -0.14003 0.16775
O19 -0.00078 0.00255 -0.00222
O20 -0.00010 -0.00076 -0.00050
O21 0.00044 0.00017 -0.00105
O22 -0.00127 -0.00073 -0.00055
O23 -0.00063 -0.00120 -0.00072
O24 0.00029 -0.00038 -0.00372
O25 -0.00017 -0.00067 -0.00157
O26 0.00053 0.00091 -0.00184
O27 -0.00034 0.00071 -0.00035
O28 -0.00047 -0.00026 -0.00101
O29 0.00033 -0.00041 -0.00089
O30 0.00183 0.00038 0.00127
O31 0.00147 -0.00208 -0.00172
O32 -0.00003 0.00034 -0.00077
O33 -0.00039 0.00053 -0.00201
O34 -0.00610 0.00152 -0.00059
O35 0.00150 0.00287 -0.00042
O36 0.00030 -0.00035 -0.00074
Si1 0.07213 0.04974 -0.08125
Si2 -0.00079 -0.00152 0.00031
Si3 -0.00427 -0.00077 -0.01171
Si4 0.00040 0.00068 0.00438
Si5 -0.01289 -0.01053 0.00411
Si6 -0.00352 0.01252 0.00304
Si7 0.00022 -0.00140 0.00526
Si8 0.00098 0.00030 0.00007
Si9 -0.00297 -0.00210 0.00146
Si10 0.00120 0.00068 0.00409
Si11 0.00151 0.00327 -0.00121
Si12 -0.00015 0.00063 0.00246
Ge1 -0.00104 0.00092 0.00281
Ge2 -0.00228 0.00013 0.00461
Ge3 0.00001 -0.00049 0.00211
Ge4 0.00090 -0.00163 0.00491
Sn1 0.00001 -0.00094 0.00229
Sn2 0.00081 -0.00340 -0.00269
Sn3 0.12162 0.06036 -0.05783
Sn4 -0.00016 -0.00004 0.00182

O18 moved by -0.01500 0.00000 -0.00001; energy -69521.141566
O1 -0.00002 0.00056 0.00199
O2 0.00139 0.00219 -0.00318
O3 0.00751 0.00463 0.01603
O4 0.00091 0.00038 0.00054
O5 -0.00105 0.00198 0.00264
O6 -0.00129 -0.00103 0.00525
O7 -0.00339 0.00204 -0.00278
O8 -0.00069 -0.00052 0.00216
O9 0.00029 0.00031 0.00230
O10 0.00476 0.00465 -0.00638
O11 -0.03545 -0.02895 0.02685
O12 0.00014 0.00042 0.00056
O13 0.00036 -0.00048 0.00011
O14 -0.00228 -0.00719 -0.00025
O15 0.00275 -0.00812 -0.01037
O16 -0.00045 -0.00012 0.00203
O17 -0.00058 -0.00052 0.00179
O18 0.19041 0.13632 -0.16457
O19 0.00011 -0.00129 0.00289
O20 -0.00076 -0.00087 0.00201
O21 0.00031 0.00081 0.00176
O22 0.00024 0.00184 -0.00003
O23 -0.00060 -0.00002 0.00227
O24 0.00004 0.00013 0.00185
O25 0.00075 -0.00108 0.00088
O26 -0.00048 -0.00027 0.00126
O27 -0.00043 -0.00126 -0.00037
O28 0.00048 -0.00006 0.00150
O29 -0.00038 -0.00077 0.00163
O30 -0.00069 0.00074 -0.00239
O31 -0.00116 0.00282 0.00158
O32 0.00007 0.00107 0.00142
O33 0.00063 0.00067 0.00193
O34 0.00597 -0.00308 -0.00184
O35 -0.00054 -0.00031 -0.00074
O36 -0.00081 -0.00157 0.00211
Si1 -0.07016 -0.05196 0.08011
Si2 -0.00125 -0.00044 -0.00554
Si3 0.00515 0.00272 0.01537
Si4 -0.00016 -0.00041 -0.00085
Si5 0.01177 0.00875 -0.00863
Si6 0.00164 -0.01037 -0.00550
Si7 0.00123 -0.00045 -0.00383
Si8 0.00139 0.00088 -0.00527
Si9 0.00044 -0.00123 0.00353
Si10 0.00063 0.00037 -0.00160
Si11 -0.00001 -0.00362 0.00269
Si12 -0.00051 -0.00063 -0.00414
Ge1 -0.00078 0.00027 -0.00300
Ge2 0.00107 0.00024 -0.00509
Ge3 0.00034 -0.00031 -0.00338
Ge4 -0.00035 0.00265 -0.00256
Sn1 0.00023 -0.00066 -0.00115
Sn2 -0.00159 0.00537 0.00364
Sn3 -0.11534 -0.05537 0.05443
Sn4 0.00016 0.00016 -0.00165

O18 moved by -0.00075 0.01498 0.00001; energy -69521.141251
O1 -0.00157 0.00148 -0.00211
O2 -0.00034 0.00000 0.00261
O3 -0.00018 -0.01388 0.00306
O4 0.00041 0.00004 -0.00109
O5 -0.00036 -0.00054 0.00048
O6 -0.00028 -0.00120 -0.01007
O7 0.00231 -0.00109 0.00425
O8 0.00124 0.00093 -0.00182
O9 0.00087 -0.00244 -0.00188
O10 -0.01398 0.02974 -0.03156
O11 0.01911 0.00843 -0.01497
O12 0.00021 0.00063 -0.00122
O13 0.00039 0.00016 -0.00144
O14 -0.00207 0.01485 0.00283
O15 0.00802 0.01858 0.00843
O16 -0.00136 -0.00024 -0.00208
O17 0.00050 0.00026 -0.00086
O18 -0.12777 -0.24053 0.24598
O19 -0.00169 0.00240 -0.00180
O20 -0.00017 -0.00082 -0.00033
O21 0.00043 0.00026 -0.00087
O22 -0.00121 -0.00169 0.00126
O23 -0.00048 -0.00113 -0.00033
O24 0.00035 -0.00024 -0.00346
O25 -0.00011 -0.00072 -0.00142
O26 0.00090 0.00099 -0.00278
O27 -0.00048 0.00110 0.00035
O28 -0.00043 -0.00023 -0.00093
O29 0.00031 -0.00040 -0.00078
O30 0.00146 -0.00031 0.00104
O31 0.00081 -0.00236 -0.00171
O32 -0.00003 0.00033 -0.00070
O33 -0.00035 0.00052 -0.00181
O34 -0.00177 0.01065 -0.00916
O35 0.00202 0.00630 0.00083
O36 0.00028 -0.00035 -0.00061
Si1 0.05272 0.16278 -0.17123
Si2 -0.00108 -0.00228 0.00087
Si3 -0.00398 -0.00983 -0.01437
Si4 0.00037 -0.00038 0.00257
Si5 0.01456 -0.01220 0.01158
Si6 -0.00214 0.00677 -0.00603
Si7 -0.00068 0.00014 0.00803
Si8 0.00100 0.00025 -0.00019
Si9 -0.00086 -0.00226 -0.00161
Si10 0.00119 0.00077 0.00381
Si11 0.00007 0.00434 -0.00076
Si12 -0.00019 0.00056 0.00225
Ge1 -0.00094 0.00129 0.00230
Ge2 0.00102 0.00090 0.00757
Ge3 0.00007 -0.00048 0.00162
Ge4 0.00029 -0.00231 0.00448
Sn1 0.00005 -0.00105 0.00218
Sn2 0.00170 -0.01493 -0.00222
Sn3 0.05191 0.03835 -0.02785
Sn4 -0.00012 0.00013 0.00172

O18 moved by 0.00075 -0.01498 -0.00001; energy -69521.141229
O1 0.00015 0.00055 0.00269
O2 0.00083 -0.00040 -0.00371
O3 0.00028 0.01579 -0.00329
O4 0.00072 0.00029 0.00012
O5 -0.00067 0.00122 0.00010
O6 0.00151 0.00088 0.00940
O7 -0.00059 -0.00120 -0.00510
O8 -0.00102 -0.00054 0.00305
O9 -0.00006 0.00113 0.00227
O10 0.01547 -0.03043 0.03304
O11 -0.02051 -0.00864 0.01695
O12 0.00031 0.00049 0.00012
O13 0.00034 -0.00140 -0.00007
O14 0.00130 -0.01356 -0.00102
O15 -0.00641 -0.01857 -0.00816
O16 -0.00046 -0.00019 0.00226
O17 -0.00047 -0.00035 0.00160
O18 0.12903 0.24335 -0.25559
O19 0.00104 -0.00118 0.00252
O20 -0.00070 -0.00080 0.00185
O21 0.00032 0.00073 0.00160
O22 0.00020 0.00285 -0.00185
O23 -0.00076 -0.00008 0.00190
O24 -0.00001 -0.00001 0.00163
O25 0.00070 -0.00103 0.00075
O26 -0.00085 -0.00037 0.00222
O27 -0.00029 -0.00166 -0.00109
O28 0.00046 -0.00009 0.00143
O29 -0.00037 -0.00078 0.00154
O30 -0.00031 0.00147 -0.00218
O31 -0.00052 0.00313 0.00160
O32 0.00007 0.00109 0.00137
O33 0.00060 0.00069 0.00177
O34 0.00192 -0.01225 0.00660
O35 -0.00104 -0.00378 -0.00204
O36 -0.00080 -0.00158 0.00200
Si1 -0.05557 -0.16709 0.17915
Si2 -0.00096 0.00033 -0.00617
Si3 0.00485 0.01189 0.01809
Si4 -0.00014 0.00066 0.00093
Si5 -0.01617 0.01039 -0.01614
Si6 0.00032 -0.00466 0.00356
Si7 0.00214 -0.00201 -0.00669
Si8 0.00137 0.00094 -0.00506
Si9 -0.00170 -0.00110 0.00668
Si10 0.00064 0.00028 -0.00137
Si11 0.00144 -0.00477 0.00225
Si12 -0.00047 -0.00057 -0.00398
Ge1 -0.00088 -0.00010 -0.00254
Ge2 -0.00218 -0.00051 -0.00816
Ge3 0.00029 -0.00032 -0.00293
Ge4 0.00024 0.00337 -0.00219
Sn1 0.00019 -0.00054 -0.00107
Sn2 -0.00245 0.01704 0.00332
Sn3 -0.05048 -0.03797 0.02761
Sn4 0.00012 -0.00001 -0.00157

O18 moved by -0.00084 -0.00141 0.01491; energy -69521.139132
O1 0.00083 -0.00004 0.00424
O2 0.00350 0.00619 -0.00557
O3 -0.01371 0.01354 0.05085
O4 0.00163 0.00068 0.00245
O5 -0.00238 0.00581 0.00827
O6 0.00053 -0.00202 0.00647
O7 -0.00665 0.00542 -0.00834
O8 -0.00137 -0.00123 0.00447
O9 0.00030 0.00131 0.00522
O10 0.00977 -0.02872 0.01052
O11 -0.01995 -0.01548 0.00493
O12 -0.00019 0.00007 0.00261
O13 0.00031 0.00024 0.00171
O14 0.00091 -0.00990 -0.00278
O15 0.00176 -0.00860 -0.02226
O16 0.00028 0.00011 0.00519
O17 -0.00160 -0.00137 0.00411
O18 0.19362 0.29976 -0.48472
O19 0.00099 -0.00176 0.00347
O20 -0.00155 -0.00125 0.00443
O21 0.00012 0.00171 0.00439
O22 -0.00237 0.00531 0.00533
O23 -0.00078 0.00092 0.00712
O24 -0.00033 0.00081 0.00541
O25 0.00165 -0.00154 0.00324
O26 -0.00148 -0.00065 0.00350
O27 -0.00037 0.00083 0.00142
O28 0.00116 0.00015 0.00342
O29 -0.00085 -0.00102 0.00357
O30 0.00199 0.00348 0.00005
O31 -0.00020 0.00143 0.00363
O32 0.00010 0.00133 0.00312
O33 0.00149 0.00074 0.00531
O34 0.00215 -0.01534 0.00583
O35 0.00036 0.00236 -0.00458
O36 -0.00171 -0.00250 0.00448
Si1 -0.10313 -0.21191 0.37521
Si2 -0.00142 -0.00002 -0.01030
Si3 0.00480 0.00242 0.02622
Si4 -0.00066 -0.00162 -0.00615
Si5 -0.01023 0.01159 -0.00852
Si6 0.00917 -0.03274 -0.00809
Si7 0.00121 0.00045 -0.00950
Si8 0.00167 0.00105 -0.00976
Si9 0.00013 -0.00857 0.00472
Si10 0.00021 0.00059 -0.00650
Si11 -0.00225 -0.00577 -0.00857
Si12 -0.00081 -0.00133 -0.00895
Ge1 -0.00048 0.00012 -0.00775
Ge2 -0.00087 0.00234 -0.01074
Ge3 0.00086 -0.00024 -0.00914
Ge4 0.00107 0.00257 -0.00660
Sn1 0.00040 -0.00053 -0.00404
Sn2 -0.00115 0.00971 0.01244
Sn3 -0.06692 -0.02925 0.05000
Sn4 0.00042 0.00042 -0.00449

O18 moved by 0.00084 0.00141 -0.01491; energy -69521.139294
O1 -0.00225 0.00206 -0.00365
O2 -0.00293 -0.00644 0.00440
O3 0.01338 -0.01143 -0.04915
O4 -0.00050 -0.00034 -0.00340
O5 0.00131 -0.00502 -0.00757
O6 0.00068 0.00162 -0.00723
O7 0.00826 -0.00758 0.00737
O8 0.00160 0.00160 -0.00323
O9 0.00051 -0.00263 -0.00479
O10 -0.00852 0.02822 -0.00988
O11 0.01860 0.01501 -0.00328
O12 0.00071 0.00105 -0.00368
O13 0.00042 -0.00145 -0.00320
O14 -0.00171 0.01117 0.00451
O15 -0.00050 0.00809 0.02236
O16 -0.00209 -0.00054 -0.00499
O17 0.00162 0.00127 -0.00335
O18 -0.18523 -0.27908 0.45635
O19 -0.00164 0.00297 -0.00273
O20 0.00067 -0.00038 -0.00288
O21 0.00063 -0.00071 -0.00363
O22 0.00142 -0.00424 -0.00604
O23 -0.00047 -0.00212 -0.00550
O24 0.00066 -0.00105 -0.00719
O25 -0.00105 -0.00021 -0.00388
O26 0.00152 0.00126 -0.00403
O27 -0.00039 -0.00139 -0.00213
O28 -0.00112 -0.00047 -0.00289
O29 0.00078 -0.00017 -0.00278
O30 -0.00085 -0.00233 -0.00115
O31 0.00048 -0.00064 -0.00373
O32 -0.00006 0.00009 -0.00244
O33 -0.00124 0.00046 -0.00531
O34 -0.00195 0.01382 -0.00835
O35 0.00060 0.00018 0.00341
O36 0.00118 0.00056 -0.00306
Si1 0.09314 0.18890 -0.34994
Si2 -0.00062 -0.00193 0.00497
Si3 -0.00388 -0.00045 -0.02215
Si4 0.00088 0.00185 0.00956
Si5 0.00876 -0.01330 0.00406
Si6 -0.01084 0.03417 0.00562
Si7 0.00023 -0.00227 0.01083
Si8 0.00071 0.00014 0.00446
Si9 -0.00271 0.00525 0.00024
Si10 0.00160 0.00046 0.00888
Si11 0.00382 0.00535 0.01003
Si12 0.00015 0.00131 0.00716
Ge1 -0.00133 0.00106 0.00745
Ge2 -0.00030 -0.00195 0.01009
Ge3 -0.00050 -0.00056 0.00778
Ge4 -0.00053 -0.00149 0.00883
Sn1 -0.00016 -0.00106 0.00512
Sn2 0.00037 -0.00760 -0.01137
Sn3 0.06909 0.03119 -0.04948
Sn4 -0.00042 -0.00029 0.00461

O19 moved by 0.01500 0.00000 0.00001; energy -69521.139868
O1 -0.00030 0.00083 0.00140
O2 -0.00019 -0.00039 0.00065
O3 -0.00010 0.00133 0.00134
O4 0.00091 0.00023 0.00047
O5 -0.00068 0.00063 0.00262
O6 0.00039 0.00010 0.00183
O7 0.00137 -0.00128 0.00087
O8 -0.00029 0.00002 0.00172
O9 0.00029 -0.00015 0.00145
O10 0.00112 -0.00010 0.00117
O11 -0.00080 -0.00059 0.00175
O12 0.00008 0.00036 0.00043
O13 0.00039 -0.00040 0.00008
O14 -0.00043 0.00111 0.00172
O15 0.00188 -0.00007 0.00211
O16 -0.00057 -0.00008 0.00161
O17 -0.00039 -0.00038 0.00145
O18 -0.00041 -0.00097 0.00076
O19 -0.41790 0.23578 -0.15974
O20 -0.00041 -0.00137 0.00086
O21 0.00068 -0.00016 0.00102
O22 0.00172 -0.00485 -0.00353
O23 0.00044 -0.00383 -0.00155
O24 -0.00007 0.00356 0.01227
O25 0.00048 -0.00121 -0.00006
O26 0.06273 0.00902 -0.00751
O27 0.02255 -0.02337 -0.00374
O28 0.00096 0.00036 0.00169
O29 -0.00119 -0.00063 0.00252
O30 -0.00167 -0.00311 -0.00294
O31 0.00099 -0.01442 -0.00287
O32 0.00009 0.00263 0.00081
O33 0.00043 0.00070 0.00096
O34 0.02960 -0.01543 0.02060
O35 0.00509 0.00329 -0.00751
O36 -0.00088 -0.00173 0.00196
Si1 0.00052 -0.00044 -0.00274
Si2 -0.00115 -0.00097 -0.00500
Si3 0.00031 0.00076 -0.00059
Si4 -0.00003 -0.00022 -0.00081
Si5 -0.00074 -0.00123 -0.00441
Si6 -0.00075 0.00108 -0.00420
Si7 0.00100 -0.00098 -0.00204
Si8 0.00195 0.00165 -0.00461
Si9 -0.00162 0.00953 0.02323
Si10 0.00050 0.00011 0.00046
Si11 -0.00196 0.00930 0.00228
Si12 -0.00110 -0.00533 -0.00630
Ge1 -0.00081 0.00067 -0.00231
Ge2 0.16490 -0.14865 0.01328
Ge3 -0.00098 0.00176 -0.00059
Ge4 0.14113 -0.05097 0.12582
Sn1 0.00024 -0.00046 -0.00073
Sn2 -0.00229 -0.00616 -0.00406
Sn3 -0.00522 0.00524 -0.00217
Sn4 0.00020 -0.00009 -0.00117

O19 moved by -0.01500 0.00000 -0.00001; energy -69521.139885
O1 -0.00112 0.00120 -0.00083
O2 0.00071 0.00005 -0.00176
O3 0.00010 0.00065 -0.00114
O4 0.00022 0.00011 -0.00142
O5 -0.00036 0.00009 -0.00198
O6 0.00082 -0.00046 -0.00254
O7 0.00031 -0.00096 -0.00176
O8 0.00052 0.00036 -0.00049
O9 0.00052 -0.00117 -0.00104
O10 0.00009 -0.00003 -0.00046
O11 -0.00037 0.00030 0.00004
O12 0.00045 0.00076 -0.00151
O13 0.00034 -0.00082 -0.00158
O14 -0.00038 0.00020 0.00006
O15 -0.00052 -0.00030 -0.00188
O16 -0.00124 -0.00035 -0.00143
O17 0.00042 0.00029 -0.00070
O18 0.00049 0.00181 -0.00158
O19 0.41582 -0.22553 0.17174
O20 -0.00046 -0.00026 0.00066
O21 0.00007 0.00115 -0.00029
O22 -0.00276 0.00605 0.00294
O23 -0.00169 0.00262 0.00313
O24 0.00056 -0.00376 -0.01397
O25 0.00012 -0.00054 -0.00060
O26 -0.06271 -0.00891 0.00625
O27 -0.02374 0.02355 0.00284
O28 -0.00092 -0.00067 -0.00116
O29 0.00111 -0.00056 -0.00174
O30 0.00287 0.00425 0.00180
O31 -0.00086 0.01529 0.00271
O32 -0.00004 -0.00119 -0.00014
O33 -0.00018 0.00051 -0.00100
O34 -0.02899 0.01322 -0.02223
O35 -0.00414 -0.00072 0.00638
O36 0.00035 -0.00021 -0.00056
Si1 0.00004 -0.00156 0.00124
Si2 -0.00089 -0.00098 -0.00031
Si3 0.00057 0.00121 0.00441
Si4 0.00026 0.00047 0.00426
Si5 -0.00072 -0.00052 -0.00014
Si6 -0.00101 0.00075 0.00168
Si7 0.00046 -0.00087 0.00337
Si8 0.00043 -0.00044 -0.00065
Si9 -0.00099 -0.01301 -0.01830
Si10 0.00131 0.00093 0.00198
Si11 0.00350 -0.00976 -0.00074
Si12 0.00044 0.00523 0.00449
Ge1 -0.00100 0.00051 0.00205
Ge2 -0.15578 0.13657 -0.01378
Ge3 0.00136 -0.00254 -0.00072
Ge4 -0.14952 0.05569 -0.13469
Sn1 0.00000 -0.00113 0.00183
Sn2 0.00161 0.00820 0.00501
Sn3 0.00474 -0.00495 0.00294
Sn4 -0.00019 0.00021 0.00131

O19 moved by -0.00075 0.01498 0.00001; energy -69521.141126
O1 -0.00095 0.00113 -0.00033
O2 0.00047 -0.00017 -0.00117
O3 0.00011 0.00067 -0.00102
O4 0.00039 0.00012 -0.00100
O5 -0.00042 0.00016 -0.00096
O6 0.00078 -0.00025 -0.00160
O7 0.00069 -0.00148 -0.00099
O8 0.00034 0.00030 0.00001
O9 0.00046 -0.00094 -0.00049
O10 0.00024 0.00077 -0.00006
O11 -0.00017 0.00096 -0.00002
O12 0.00036 0.00065 -0.00107
O13 0.00036 -0.00073 -0.00120
O14 -0.00055 0.00059 0.00058
O15 0.00231 -0.00319 -0.00122
O16 -0.00112 -0.00024 -0.00073
O17 0.00022 0.00010 -0.00019
O18 0.00197 0.00237 -0.00255
O19 0.24446 -0.23747 0.05292
O20 0.00011 0.00072 0.00073
O21 0.00022 0.00089 -0.00094
O22 -0.00515 0.01050 0.00080
O23 -0.00128 0.00910 0.00209
O24 -0.00226 -0.00858 -0.01323
O25 -0.00016 -0.00011 -0.00082
O26 -0.01100 -0.01327 0.00545
O27 -0.02274 0.01958 0.00078
O28 -0.00077 -0.00101 -0.00083
O29 0.00054 -0.00078 -0.00098
O30 0.00305 0.01149 0.00049
O31 -0.01298 0.04261 -0.00060
O32 0.00030 -0.00079 0.00080
O33 -0.00005 0.00075 -0.00033
O34 -0.01378 -0.00075 -0.01460
O35 -0.00293 0.00045 0.00620
O36 0.00018 -0.00052 -0.00025
Si1 0.00027 -0.00285 0.00190
Si2 -0.00095 -0.00100 -0.00137
Si3 0.00070 0.00138 0.00272
Si4 0.00020 0.00034 0.00313
Si5 -0.00101 -0.00139 -0.00112
Si6 -0.00104 0.00132 0.00042
Si7 0.00058 -0.00093 0.00218
Si8 0.00076 0.00064 -0.00091
Si9 -0.00007 -0.01928 -0.01679
Si10 0.00121 -0.00045 0.00073
Si11 0.00441 -0.02826 0.00329
Si12 -0.00025 0.00452 0.00162
Ge1 -0.00096 0.00059 0.00106
Ge2 -0.14159 0.15704 0.00612
Ge3 0.00049 -0.00442 0.00157
Ge4 -0.04180 0.05252 -0.03463
Sn1 0.00003 -0.00113 0.00129
Sn2 -0.00202 0.00986 -0.00034
Sn3 -0.00010 -0.00226 0.00482
Sn4 -0.00011 0.00015 0.00066

O19 moved by 0.00075 -0.01498 -0.00001; energy -69521.141060
O1 -0.00048 0.00089 0.00091
O2 0.00005 -0.00016 0.00005
O3 -0.00011 0.00130 0.00122
O4 0.00075 0.00022 0.00004
O5 -0.00062 0.00057 0.00160
O6 0.00043 -0.00011 0.00089
O7 0.00099 -0.00075 0.00010
O8 -0.00012 0.00007 0.00123
O9 0.00035 -0.00038 0.00090
O10 0.00098 -0.00091 0.00077
O11 -0.00101 -0.00127 0.00182
O12 0.00017 0.00047 -0.00001
O13 0.00038 -0.00049 -0.00029
O14 -0.00026 0.00072 0.00119
O15 -0.00096 0.00284 0.00145
O16 -0.00070 -0.00019 0.00092
O17 -0.00019 -0.00019 0.00095
O18 -0.00191 -0.00154 0.00175
O19 -0.25758 0.24749 -0.05260
O20 -0.00097 -0.00234 0.00077
O21 0.00054 0.00006 0.00166
O22 0.00421 -0.00941 -0.00136
O23 0.00007 -0.01038 -0.00064
O24 0.00267 0.00830 0.01165
O25 0.00075 -0.00164 0.00014
O26 0.01143 0.01407 -0.00614
O27 0.02148 -0.01985 -0.00168
O28 0.00082 0.00070 0.00138
O29 -0.00063 -0.00040 0.00178
O30 -0.00195 -0.01034 -0.00158
O31 0.01362 -0.04302 0.00033
O32 -0.00026 0.00227 -0.00012
O33 0.00030 0.00046 0.00028
O34 0.01419 -0.00100 0.01252
O35 0.00387 0.00206 -0.00735
O36 -0.00071 -0.00143 0.00166
Si1 0.00028 0.00087 -0.00341
Si2 -0.00109 -0.00095 -0.00394
Si3 0.00018 0.00059 0.00110
Si4 0.00003 -0.00009 0.00032
Si5 -0.00045 -0.00035 -0.00343
Si6 -0.00072 0.00050 -0.00294
Si7 0.00088 -0.00091 -0.00085
Si8 0.00163 0.00059 -0.00436
Si9 -0.00242 0.01603 0.02184
Si10 0.00061 0.00146 0.00173
Si11 -0.00297 0.02800 -0.00181
Si12 -0.00041 -0.00469 -0.00351
Ge1 -0.00086 0.00059 -0.00133
Ge2 0.15221 -0.16371 -0.00662
Ge3 -0.00017 0.00367 -0.00278
Ge4 0.04235 -0.05246 0.03718
Sn1 0.00021 -0.00046 -0.00019
Sn2 0.00130 -0.00779 0.00138
Sn3 -0.00028 0.00246 -0.00402
Sn4 0.00012 -0.00004 -0.00053

O19 moved by -0.00084 -0.00141 0.01491; energy -69521.141501
O1 0.00039 0.00052 0.00327
O2 -0.00089 -0.00079 0.00258
O3 -0.00022 0.00199 0.00331
O4 0.00148 0.00032 0.00204
O5 -0.00093 0.00107 0.00642
O6 0.00006 0.00061 0.00556
O7 0.00219 -0.00181 0.00301
O8 -0.00097 -0.00027 0.00358
O9 0.00010 0.00071 0.00354
O10 0.00171 0.00034 0.00268
O11 -0.00119 -0.00093 0.00321
O12 -0.00024 0.00000 0.00204
O13 0.00044 -0.00007 0.00147
O14 -0.00053 0.00162 0.00318
O15 0.00373 -0.00139 0.00382
O16 -0.00006 0.00022 0.00417
O17 -0.00109 -0.00094 0.00329
O18 -0.00267 -0.00196 0.00246
O19 -0.15769 0.05175 -0.20498
O20 0.00013 -0.00055 0.00000
O21 0.00065 -0.00229 0.00073
O22 -0.00173 -0.00156 -0.00630
O23 -0.00016 -0.00546 -0.00611
O24 0.01059 0.00104 0.03379
O25 0.00055 -0.00118 -0.00013
O26 0.00420 0.00698 -0.01323
O27 0.00502 -0.00956 -0.01536
O28 0.00313 0.00092 0.00498
O29 -0.00309 -0.00111 0.00562
O30 0.00115 0.00140 -0.00656
O31 0.00150 -0.00299 -0.00962
O32 0.00019 0.00613 0.00244
O33 0.00097 0.00111 0.00243
O34 0.02160 -0.01379 0.00790
O35 0.00285 0.00662 -0.00836
O36 -0.00177 -0.00312 0.00389
Si1 0.00058 -0.00033 -0.00597
Si2 -0.00138 -0.00095 -0.00893
Si3 0.00028 0.00073 -0.00493
Si4 -0.00026 -0.00075 -0.00501
Si5 -0.00096 -0.00206 -0.00849
Si6 -0.00052 0.00140 -0.00898
Si7 0.00146 -0.00111 -0.00660
Si8 0.00271 0.00469 -0.00768
Si9 -0.00024 -0.00050 0.02377
Si10 -0.00078 -0.00272 -0.00075
Si11 0.00038 0.00375 0.01188
Si12 -0.00071 -0.01286 -0.01747
Ge1 -0.00064 0.00084 -0.00599
Ge2 -0.00153 -0.00200 0.04814
Ge3 -0.00063 0.00378 0.00312
Ge4 0.11737 -0.02737 0.15375
Sn1 0.00047 0.00007 -0.00279
Sn2 -0.00606 -0.00357 -0.00244
Sn3 0.00050 0.00591 -0.00204
Sn4 0.00056 -0.00052 -0.00332

O19 moved by 0.00084 0.00141 -0.01491; energy -69521.141466
O1 -0.00182 0.00150 -0.00271
O2 0.00142 0.00046 -0.00371
O3 0.00022 -0.00003 -0.00313
O4 -0.00035 0.00002 -0.00301
O5 -0.00011 -0.00036 -0.00582
O6 0.00116 -0.00097 -0.00632
O7 -0.00052 -0.00043 -0.00391
O8 0.00120 0.00065 -0.00236
O9 0.00071 -0.00204 -0.00316
O10 -0.00049 -0.00046 -0.00198
O11 0.00002 0.00063 -0.00144
O12 0.00077 0.00112 -0.00314
O13 0.00029 -0.00115 -0.00298
O14 -0.00028 -0.00032 -0.00142
O15 -0.00235 0.00099 -0.00363
O16 -0.00175 -0.00065 -0.00401
O17 0.00112 0.00085 -0.00255
O18 0.00273 0.00281 -0.00329
O19 0.16838 -0.05490 0.21102
O20 -0.00101 -0.00107 0.00156
O21 0.00009 0.00333 0.00004
O22 0.00070 0.00274 0.00571
O23 -0.00109 0.00432 0.00779
O24 -0.01057 -0.00116 -0.03672
O25 0.00006 -0.00057 -0.00051
O26 -0.00445 -0.00653 0.01284
O27 -0.00598 0.00920 0.01470
O28 -0.00314 -0.00126 -0.00451
O29 0.00307 -0.00007 -0.00491
O30 0.00002 -0.00024 0.00544
O31 -0.00130 0.00407 0.00948
O32 -0.00015 -0.00478 -0.00178
O33 -0.00072 0.00009 -0.00246
O34 -0.02120 0.01190 -0.01009
O35 -0.00187 -0.00408 0.00716
O36 0.00125 0.00121 -0.00251
Si1 -0.00003 -0.00167 0.00451
Si2 -0.00066 -0.00100 0.00366
Si3 0.00061 0.00124 0.00879
Si4 0.00049 0.00101 0.00850
Si5 -0.00050 0.00032 0.00399
Si6 -0.00124 0.00043 0.00651
Si7 -0.00002 -0.00073 0.00798
Si8 -0.00035 -0.00354 0.00244
Si9 -0.00234 -0.00284 -0.01876
Si10 0.00262 0.00380 0.00315
Si11 0.00117 -0.00431 -0.01042
Si12 0.00005 0.01300 0.01585
Ge1 -0.00118 0.00035 0.00576
Ge2 -0.00136 0.00406 -0.04854
Ge3 0.00100 -0.00463 -0.00453
Ge4 -0.12594 0.03080 -0.15633
Sn1 -0.00024 -0.00168 0.00391
Sn2 0.00527 0.00567 0.00353
Sn3 -0.00085 -0.00571 0.00290
Sn4 -0.00056 0.00065 0.00347

O20 moved by 0.01500 0.00000 0.00001; energy -69521.139706
O1 -0.00110 0.00115 -0.00071
O2 0.00064 0.00002 -0.00157
O3 0.00009 0.00058 -0.00106
O4 0.00018 0.00024 -0.00127
O5 -0.00038 0.00012 -0.00165
O6 0.00080 -0.00044 -0.00238
O7 0.00046 -0.00092 -0.00146
O8 0.00049 0.00034 -0.00040
O9 0.00053 -0.00110 -0.00094
O10 0.00032 -0.00007 -0.00048
O11 -0.00040 0.00001 0.00001
O12 0.00051 0.00089 -0.00137
O13 0.00032 -0.00086 -0.00148
O14 -0.00042 0.00045 0.00013
O15 0.00040 -0.00035 -0.00126
O16 -0.00124 -0.00079 -0.00176
O17 0.00052 0.00083 -0.00086
O18 0.00036 0.00070 -0.00147
O19 -0.00030 0.00116 0.00098
O20 -0.43925 -0.22720 0.19426
O21 -0.00007 0.01562 0.01270
O22 -0.00209 0.00010 -0.00235
O23 0.01701 0.00602 -0.01534
O24 -0.00042 0.00416 0.00421
O25 0.07997 -0.01450 -0.00430
O26 -0.00138 0.00003 0.00086
O27 -0.00049 0.00150 0.00035
O28 -0.00337 0.00449 0.00137
O29 0.00249 0.00486 0.00078
O30 0.00256 0.00042 -0.00410
O31 0.00178 -0.00327 -0.00061
O32 0.01807 0.03400 -0.01508
O33 -0.00283 -0.00183 -0.01049
O34 -0.00016 -0.00097 -0.00139
O35 0.00118 0.00237 -0.00179
O36 -0.00086 -0.00156 0.00308
Si1 0.00018 -0.00110 0.00128
Si2 -0.00084 -0.00092 -0.00055
Si3 0.00056 0.00096 0.00407
Si4 0.00022 0.00039 0.00378
Si5 -0.00067 -0.00059 0.00004
Si6 -0.00106 0.00088 0.00124
Si7 0.00046 -0.00084 0.00312
Si8 -0.00060 -0.00515 -0.01380
Si9 -0.00256 -0.00384 0.00374
Si10 0.16866 0.05656 -0.14794
Si11 0.00040 0.00969 0.01400
Si12 0.00569 -0.01987 -0.00302
Ge1 -0.00107 0.00023 0.00189
Ge2 -0.00002 0.00173 -0.00069
Ge3 0.15514 0.13714 -0.01329
Ge4 0.00138 -0.00315 -0.00345
Sn1 -0.00019 0.00200 0.00178
Sn2 -0.00056 0.00046 0.00158
Sn3 -0.00043 0.00050 0.00143
Sn4 0.00140 -0.00124 0.00165

O20 moved by -0.01500 0.00000 -0.00001; energy -69521.139713
O1 -0.00032 0.00088 0.00129
O2 -0.00012 -0.00036 0.00047
O3 -0.00009 0.00140 0.00127
O4 0.00095 0.00010 0.00033
O5 -0.00067 0.00061 0.00230
O6 0.00041 0.00008 0.00168
O7 0.00123 -0.00131 0.00058
O8 -0.00027 0.00003 0.00165
O9 0.00028 -0.00021 0.00136
O10 0.00090 -0.00006 0.00120
O11 -0.00078 -0.00031 0.00179
O12 0.00002 0.00023 0.00029
O13 0.00041 -0.00037 -0.00002
O14 -0.00039 0.00086 0.00165
O15 0.00096 -0.00003 0.00149
O16 -0.00056 0.00036 0.00196
O17 -0.00049 -0.00094 0.00162
O18 -0.00030 0.00014 0.00066
O19 -0.00035 0.00007 -0.00027
O20 0.43949 0.23446 -0.17913
O21 0.00100 -0.01456 -0.01189
O22 0.00112 0.00105 0.00179
O23 -0.01861 -0.00761 0.01746
O24 0.00075 -0.00440 -0.00606
O25 -0.07931 0.01223 0.00267
O26 0.00144 0.00059 -0.00142
O27 -0.00029 -0.00206 -0.00109
O28 0.00334 -0.00479 -0.00088
O29 -0.00251 -0.00598 -0.00005
O30 -0.00144 0.00071 0.00302
O31 -0.00147 0.00408 0.00054
O32 -0.01785 -0.03195 0.01534
O33 0.00279 0.00308 0.01094
O34 0.00022 -0.00075 -0.00095
O35 -0.00022 0.00015 0.00062
O36 0.00036 -0.00035 -0.00171
Si1 0.00037 -0.00089 -0.00279
Si2 -0.00120 -0.00103 -0.00478
Si3 0.00032 0.00101 -0.00026
Si4 0.00001 -0.00014 -0.00034
Si5 -0.00079 -0.00115 -0.00460
Si6 -0.00070 0.00095 -0.00377
Si7 0.00100 -0.00100 -0.00181
Si8 0.00296 0.00629 0.00847
Si9 0.00002 0.00053 0.00128
Si10 -0.15723 -0.05161 0.13736
Si11 0.00109 -0.01016 -0.01269
Si12 -0.00628 0.01976 0.00134
Ge1 -0.00074 0.00095 -0.00217
Ge2 -0.00121 -0.00142 0.00009
Ge3 -0.16528 -0.15043 0.01185
Ge4 -0.00081 0.00422 0.00576
Sn1 0.00045 -0.00368 -0.00069
Sn2 -0.00020 0.00163 -0.00055
Sn3 0.00005 -0.00028 -0.00063
Sn4 -0.00147 0.00141 -0.00154

O20 moved by -0.00075 0.01498 0.00001; energy -69521.141332
O1 -0.00085 0.00099 -0.00010
O2 0.00041 -0.00009 -0.00096
O3 0.00003 0.00082 -0.00036
O4 0.00032 0.00026 -0.00075
O5 -0.00046 0.00028 -0.00046
O6 0.00069 -0.00029 -0.00120
O7 0.00069 -0.00103 -0.00085
O8 0.00026 0.00025 0.00019
O9 0.00047 -0.00084 -0.00031
O10 0.00051 -0.00009 0.00000
O11 -0.00053 -0.00013 0.00052
O12 0.00045 0.00087 -0.00090
O13 0.00034 -0.00073 -0.00102
O14 -0.00041 0.00058 0.00058
O15 0.00055 -0.00016 -0.00040
O16 -0.00040 -0.00132 -0.00079
O17 0.00044 0.00046 -0.00015
O18 0.00007 0.00040 -0.00078
O19 -0.00087 0.00209 0.00070
O20 -0.20348 -0.23149 0.03681
O21 0.01059 0.03495 0.02122
O22 -0.00114 -0.00095 -0.00184
O23 0.00738 -0.00374 -0.01049
O24 -0.00001 0.00616 0.00141
O25 -0.00102 -0.01560 0.00547
O26 -0.00015 0.00461 0.00258
O27 -0.00067 0.00341 -0.00204
O28 -0.00492 0.00929 0.00060
O29 0.00474 0.00790 0.00142
O30 0.00148 -0.00004 -0.00316
O31 0.00057 -0.00331 0.00119
O32 0.02430 0.02983 -0.01652
O33 0.00380 -0.01404 -0.00817
O34 -0.00006 -0.00070 -0.00013
O35 0.00116 0.00205 -0.00195
O36 -0.00198 -0.00104 0.00553
Si1 0.00025 -0.00096 0.00006
Si2 -0.00088 -0.00091 -0.00188
Si3 0.00048 0.00095 0.00278
Si4 0.00011 0.00014 0.00242
Si5 -0.00070 -0.00075 -0.00128
Si6 -0.00095 0.00089 -0.00026
Si7 0.00061 -0.00084 0.00168
Si8 0.00113 -0.01401 -0.02369
Si9 -0.00228 -0.00203 0.00551
Si10 0.02611 0.06232 -0.02681
Si11 0.00180 0.01053 0.00922
Si12 0.00405 -0.02661 0.00128
Ge1 -0.00097 0.00014 0.00086
Ge2 0.00129 -0.00059 -0.00402
Ge3 0.12814 0.14708 0.00469
Ge4 0.00020 -0.00852 0.00039
Sn1 0.00049 0.00274 -0.00032
Sn2 -0.00055 0.00015 0.00093
Sn3 -0.00039 0.00056 0.00057
Sn4 -0.00023 0.00010 0.00299

O20 moved by 0.00075 -0.01498 -0.00001; energy -69521.141325
O1 -0.00057 0.00103 0.00069
O2 0.00011 -0.00025 -0.00015
O3 -0.00003 0.00116 0.00057
O4 0.00082 0.00008 -0.00020
O5 -0.00058 0.00045 0.00112
O6 0.00052 -0.00007 0.00050
O7 0.00100 -0.00121 -0.00003
O8 -0.00004 0.00012 0.00105
O9 0.00034 -0.00048 0.00072
O10 0.00071 -0.00004 0.00071
O11 -0.00065 -0.00017 0.00127
O12 0.00008 0.00024 -0.00018
O13 0.00040 -0.00049 -0.00048
O14 -0.00040 0.00072 0.00121
O15 0.00081 -0.00022 0.00062
O16 -0.00140 0.00089 0.00100
O17 -0.00042 -0.00058 0.00091
O18 -0.00001 0.00044 -0.00003
O19 0.00024 -0.00087 0.00003
O20 0.21346 0.23661 -0.03640
O21 -0.01018 -0.03507 -0.02095
O22 0.00014 0.00210 0.00126
O23 -0.00891 0.00249 0.01233
O24 0.00035 -0.00644 -0.00325
O25 0.00124 0.01404 -0.00620
O26 0.00019 -0.00396 -0.00309
O27 -0.00009 -0.00398 0.00136
O28 0.00499 -0.00967 -0.00015
O29 -0.00485 -0.00912 -0.00073
O30 -0.00033 0.00118 0.00206
O31 -0.00027 0.00409 -0.00131
O32 -0.02374 -0.02817 0.01694
O33 -0.00365 0.01519 0.00855
O34 0.00011 -0.00103 -0.00220
O35 -0.00020 0.00047 0.00079
O36 0.00150 -0.00083 -0.00424
Si1 0.00030 -0.00104 -0.00157
Si2 -0.00116 -0.00105 -0.00345
Si3 0.00040 0.00102 0.00102
Si4 0.00012 0.00011 0.00102
Si5 -0.00076 -0.00100 -0.00327
Si6 -0.00081 0.00094 -0.00227
Si7 0.00084 -0.00100 -0.00037
Si8 0.00125 0.01525 0.01872
Si9 -0.00026 -0.00132 -0.00053
Si10 -0.02510 -0.06229 0.03039
Si11 -0.00030 -0.01100 -0.00779
Si12 -0.00474 0.02671 -0.00299
Ge1 -0.00084 0.00105 -0.00113
Ge2 -0.00249 0.00097 0.00340
Ge3 -0.13716 -0.15285 -0.00599
Ge4 0.00032 0.00962 0.00187
Sn1 -0.00027 -0.00446 0.00140
Sn2 -0.00020 0.00193 0.00009
Sn3 0.00001 -0.00034 0.00023
Sn4 0.00017 0.00010 -0.00288

O20 moved by -0.00084 -0.00141 0.01491; energy -69521.140722
O1 0.00057 0.00047 0.00356
O2 -0.00097 -0.00078 0.00277
O3 -0.00030 0.00231 0.00388
O4 0.00187 0.00042 0.00231
O5 -0.00095 0.00119 0.00675
O6 -0.00002 0.00063 0.00620
O7 0.00211 -0.00173 0.00290
O8 -0.00112 -0.00036 0.00394
O9 0.00004 0.00075 0.00374
O10 0.00158 -0.00005 0.00309
O11 -0.00123 -0.00074 0.00372
O12 -0.00040 -0.00025 0.00197
O13 0.00044 0.00019 0.00168
O14 -0.00036 0.00135 0.00337
O15 0.00157 0.00041 0.00464
O16 0.00053 0.00078 0.00541
O17 -0.00173 -0.00300 0.00367
O18 -0.00124 -0.00074 0.00315
O19 -0.00017 0.00043 -0.00049
O20 0.22281 0.07806 -0.28474
O21 0.00091 -0.00568 -0.01684
O22 0.00060 -0.00043 0.00499
O23 -0.01880 -0.01058 0.01044
O24 0.00131 -0.00489 -0.01243
O25 -0.01933 0.00697 -0.01481
O26 0.00147 0.00306 -0.00229
O27 0.00018 -0.00544 -0.00037
O28 0.00000 -0.00348 -0.00373
O29 -0.00012 -0.00292 -0.00361
O30 -0.00136 -0.00035 0.00417
O31 -0.00026 0.00618 0.00228
O32 -0.01142 -0.01634 -0.00257
O33 -0.01458 0.00085 0.05054
O34 0.00080 -0.00016 0.00128
O35 -0.00104 -0.00134 0.00312
O36 0.00231 0.00242 -0.00419
Si1 0.00067 -0.00052 -0.00735
Si2 -0.00148 -0.00097 -0.00956
Si3 0.00004 0.00103 -0.00516
Si4 -0.00044 -0.00098 -0.00500
Si5 -0.00095 -0.00180 -0.00971
Si6 -0.00029 0.00103 -0.00944
Si7 0.00155 -0.00100 -0.00731
Si8 0.00070 0.00224 0.00971
Si9 -0.00070 0.00401 -0.00417
Si10 -0.14745 -0.04603 0.21650
Si11 0.00235 -0.00689 -0.01577
Si12 -0.00235 0.01435 0.01112
Ge1 -0.00033 0.00107 -0.00597
Ge2 -0.00151 -0.00536 -0.00213
Ge3 -0.00592 -0.00970 0.05294
Ge4 -0.00326 0.00508 0.01161
Sn1 0.00082 -0.01134 -0.00464
Sn2 0.00026 0.00199 -0.00310
Sn3 0.00033 -0.00058 -0.00353
Sn4 -0.00574 0.00715 -0.00655

O20 moved by 0.00084 0.00141 -0.01491; energy -69521.140626
O1 -0.00200 0.00156 -0.00300
O2 0.00150 0.00045 -0.00391
O3 0.00030 -0.00034 -0.00370
O4 -0.00075 -0.00008 -0.00329
O5 -0.00009 -0.00048 -0.00615
O6 0.00124 -0.00100 -0.00696
O7 -0.00043 -0.00050 -0.00381
O8 0.00135 0.00074 -0.00272
O9 0.00077 -0.00208 -0.00336
O10 -0.00036 -0.00008 -0.00239
O11 0.00006 0.00044 -0.00195
O12 0.00093 0.00137 -0.00307
O13 0.00030 -0.00143 -0.00319
O14 -0.00045 -0.00005 -0.00161
O15 -0.00022 -0.00079 -0.00445
O16 -0.00236 -0.00123 -0.00528
O17 0.00177 0.00294 -0.00294
O18 0.00131 0.00159 -0.00399
O19 -0.00047 0.00080 0.00120
O20 -0.24120 -0.08564 0.29880
O21 -0.00008 0.00703 0.01782
O22 -0.00162 0.00156 -0.00555
O23 0.01722 0.00911 -0.00870
O24 -0.00097 0.00467 0.01061
O25 0.02023 -0.00887 0.01434
O26 -0.00142 -0.00243 0.00172
O27 -0.00095 0.00485 -0.00037
O28 0.00000 0.00322 0.00429
O29 0.00009 0.00179 0.00442
O30 0.00251 0.00149 -0.00530
O31 0.00054 -0.00540 -0.00240
O32 0.01170 0.01801 0.00328
O33 0.01532 0.00034 -0.05228
O34 -0.00076 -0.00157 -0.00365
O35 0.00201 0.00387 -0.00431
O36 -0.00289 -0.00440 0.00568
Si1 -0.00012 -0.00148 0.00589
Si2 -0.00055 -0.00098 0.00429
Si3 0.00085 0.00094 0.00903
Si4 0.00067 0.00124 0.00849
Si5 -0.00050 0.00006 0.00521
Si6 -0.00147 0.00080 0.00697
Si7 -0.00010 -0.00084 0.00869
Si8 0.00169 -0.00116 -0.01530
Si9 -0.00186 -0.00733 0.00921
Si10 0.16461 0.05138 -0.22544
Si11 -0.00080 0.00651 0.01729
Si12 0.00171 -0.01446 -0.01290
Ge1 -0.00149 0.00011 0.00573
Ge2 0.00031 0.00571 0.00157
Ge3 0.00760 0.01039 -0.05429
Ge4 0.00381 -0.00401 -0.00929
Sn1 -0.00059 0.00991 0.00577
Sn2 -0.00102 0.00010 0.00416
Sn3 -0.00071 0.00080 0.00437
Sn4 0.00583 -0.00711 0.00673

O21 moved by 0.01500 0.00000 0.00001; energy -69521.142039
O1 -0.00081 0.00110 0.00012
O2 0.00033 -0.00013 -0.00077
O3 0.00002 0.00090 -0.00014
O4 0.00068 -0.00004 -0.00075
O5 -0.00052 0.00028 -0.00006
O6 0.00065 -0.00022 -0.00075
O7 0.00077 -0.00109 -0.00065
O8 0.00021 0.00025 0.00040
O9 0.00042 -0.00076 0.00003
O10 0.00055 -0.00005 0.00019
O11 -0.00054 -0.00010 0.00071
O12 0.00008 0.00031 -0.00053
O13 0.00034 -0.00064 -0.00097
O14 -0.00041 0.00062 0.00074
O15 0.00065 -0.00028 -0.00018
O16 -0.00080 0.00018 -0.00018
O17 0.00028 0.00002 0.00034
O18 0.00010 0.00048 -0.00065
O19 -0.00001 0.00047 0.00065
O20 -0.00096 0.00965 0.00221
O21 -0.12930 0.11502 0.02557
O22 -0.00145 0.00068 -0.00111
O23 -0.00031 -0.00742 -0.00979
O24 0.01430 -0.00171 -0.00138
O25 0.02084 -0.02083 0.00329
O26 0.00009 0.00004 0.00018
O27 0.00015 0.00039 0.00257
O28 0.00618 -0.02135 -0.00970
O29 0.01288 0.02032 0.01368
O30 0.00163 0.00107 -0.00172
O31 0.00013 -0.00165 -0.00064
O32 0.00308 -0.00128 -0.00026
O33 0.00252 0.00115 0.00099
O34 -0.00006 -0.00108 -0.00116
O35 0.00054 0.00163 -0.00040
O36 -0.00815 -0.00106 -0.01141
Si1 0.00026 -0.00105 -0.00031
Si2 -0.00095 -0.00115 -0.00212
Si3 0.00047 0.00099 0.00235
Si4 0.00029 0.00048 0.00242
Si5 -0.00073 -0.00084 -0.00182
Si6 -0.00092 0.00093 -0.00075
Si7 0.00066 -0.00097 0.00112
Si8 0.04425 0.00964 0.01456
Si9 -0.00181 -0.00377 0.00167
Si10 -0.01247 0.00164 0.00320
Si11 0.00173 0.00245 0.00566
Si12 -0.01776 -0.00167 0.00447
Ge1 -0.00111 0.00080 -0.00033
Ge2 0.00021 0.00131 -0.00074
Ge3 0.06936 -0.10565 -0.03951
Ge4 -0.00246 0.00286 -0.00225
Sn1 -0.00332 -0.00291 0.00208
Sn2 -0.00035 0.00100 0.00066
Sn3 -0.00029 0.00029 0.00065
Sn4 0.00088 0.00077 0.00057

O21 moved by -0.01500 0.00000 -0.00001; energy -69521.142035
O1 -0.00062 0.00092 0.00046
O2 0.00018 -0.00020 -0.00034
O3 -0.00002 0.00108 0.00035
O4 0.00045 0.00039 -0.00019
O5 -0.00053 0.00044 0.00071
O6 0.00056 -0.00014 0.00004
O7 0.00092 -0.00115 -0.00023
O8 0.00002 0.00013 0.00085
O9 0.00039 -0.00056 0.00038
O10 0.00067 -0.00008 0.00052
O11 -0.00063 -0.00020 0.00108
O12 0.00046 0.00082 -0.00055
O13 0.00039 -0.00059 -0.00052
O14 -0.00040 0.00069 0.00104
O15 0.00071 -0.00010 0.00040
O16 -0.00101 -0.00063 0.00037
O17 -0.00025 -0.00010 0.00041
O18 -0.00004 0.00036 -0.00016
O19 -0.00062 0.00076 0.00008
O20 0.00010 -0.01112 -0.00067
O21 0.12853 -0.11791 -0.02833
O22 0.00046 0.00047 0.00055
O23 -0.00099 0.00633 0.01158
O24 -0.01395 0.00117 -0.00036
O25 -0.02054 0.01960 -0.00412
O26 -0.00006 0.00058 -0.00072
O27 -0.00092 -0.00097 -0.00328
O28 -0.00627 0.02088 0.01012
O29 -0.01296 -0.02177 -0.01316
O30 -0.00049 0.00006 0.00062
O31 0.00017 0.00244 0.00053
O32 -0.00307 0.00277 0.00091
O33 -0.00231 0.00006 -0.00112
O34 0.00011 -0.00065 -0.00118
O35 0.00042 0.00089 -0.00077
O36 0.00746 -0.00086 0.01302
Si1 0.00029 -0.00095 -0.00120
Si2 -0.00108 -0.00080 -0.00320
Si3 0.00042 0.00098 0.00146
Si4 -0.00006 -0.00023 0.00101
Si5 -0.00073 -0.00090 -0.00274
Si6 -0.00084 0.00090 -0.00178
Si7 0.00080 -0.00087 0.00020
Si8 -0.04117 -0.00729 -0.01767
Si9 -0.00073 0.00045 0.00333
Si10 0.01440 -0.00072 -0.00073
Si11 -0.00021 -0.00288 -0.00421
Si12 0.01716 0.00164 -0.00601
Ge1 -0.00070 0.00036 0.00006
Ge2 -0.00141 -0.00096 0.00013
Ge3 -0.06772 0.10749 0.03938
Ge4 0.00302 -0.00178 0.00450
Sn1 0.00364 0.00142 -0.00095
Sn2 -0.00040 0.00109 0.00037
Sn3 -0.00009 -0.00007 0.00016
Sn4 -0.00088 -0.00066 -0.00041

O21 moved by -0.00075 0.01498 0.00001; energy -69521.139185
O1 -0.00046 0.00088 0.00115
O2 -0.00015 -0.00038 0.00054
O3 -0.00010 0.00145 0.00137
O4 0.00066 -0.00006 0.00033
O5 -0.00071 0.00060 0.00253
O6 0.00039 0.00012 0.00175
O7 0.00125 -0.00131 0.00065
O8 -0.00024 0.00007 0.00158
O9 0.00027 0.00000 0.00165
O10 0.00091 -0.00009 0.00124
O11 -0.00080 -0.00034 0.00185
O12 0.00011 0.00064 0.00060
O13 0.00045 -0.00068 0.00001
O14 -0.00039 0.00084 0.00168
O15 0.00086 0.00010 0.00159
O16 -0.00144 0.00010 0.00130
O17 0.00101 0.00172 0.00213
O18 -0.00030 0.00017 0.00078
O19 -0.00099 0.00101 -0.00248
O20 0.01493 0.03503 -0.00139
O21 0.12967 -0.50708 -0.30053
O22 0.00134 0.00033 0.00280
O23 -0.00740 0.00647 0.02213
O24 -0.00002 0.00221 -0.01500
O25 -0.02443 0.01994 -0.00956
O26 0.00193 0.00413 -0.00487
O27 0.00029 -0.00549 -0.00244
O28 -0.02545 0.04356 0.02241
O29 0.01970 0.01375 0.01636
O30 -0.00164 -0.00043 0.00317
O31 0.00055 0.00689 0.00183
O32 0.00068 0.02480 -0.00625
O33 -0.00310 0.00396 -0.01432
O34 0.00024 -0.00021 -0.00159
O35 -0.00032 -0.00030 0.00078
O36 -0.00207 -0.01563 0.00889
Si1 0.00038 -0.00086 -0.00299
Si2 -0.00118 -0.00077 -0.00465
Si3 0.00031 0.00103 -0.00038
Si4 0.00009 0.00005 -0.00110
Si5 -0.00079 -0.00113 -0.00471
Si6 -0.00067 0.00092 -0.00398
Si7 0.00111 -0.00128 -0.00185
Si8 0.00894 0.12500 0.12229
Si9 -0.00003 0.00302 0.00088
Si10 -0.00795 -0.02581 0.02664
Si11 -0.00068 -0.00762 -0.01342
Si12 0.01173 -0.02167 0.02074
Ge1 -0.00086 0.00057 -0.00314
Ge2 -0.00258 -0.00582 0.00210
Ge3 -0.11644 0.29364 0.10018
Ge4 -0.00053 0.00386 0.01775
Sn1 0.00233 0.00702 0.00340
Sn2 -0.00004 0.00184 -0.00039
Sn3 0.00019 -0.00072 -0.00078
Sn4 0.00142 -0.00804 0.00075

O21 moved by 0.00075 -0.01498 -0.00001; energy -69521.139271
O1 -0.00097 0.00114 -0.00056
O2 0.00067 0.00004 -0.00164
O3 0.00010 0.00053 -0.00115
O4 0.00046 0.00042 -0.00127
O5 -0.00033 0.00012 -0.00186
O6 0.00082 -0.00048 -0.00244
O7 0.00044 -0.00092 -0.00152
O8 0.00046 0.00030 -0.00033
O9 0.00054 -0.00131 -0.00123
O10 0.00031 -0.00004 -0.00052
O11 -0.00038 0.00003 -0.00005
O12 0.00043 0.00050 -0.00167
O13 0.00029 -0.00055 -0.00149
O14 -0.00042 0.00046 0.00010
O15 0.00050 -0.00048 -0.00135
O16 -0.00036 -0.00059 -0.00111
O17 -0.00096 -0.00179 -0.00140
O18 0.00035 0.00067 -0.00158
O19 0.00034 0.00022 0.00319
O20 -0.01528 -0.03548 0.00307
O21 -0.11662 0.48864 0.29919
O22 -0.00232 0.00080 -0.00334
O23 0.00586 -0.00755 -0.02006
O24 0.00041 -0.00239 0.01311
O25 0.02434 -0.02129 0.00859
O26 -0.00186 -0.00347 0.00432
O27 -0.00106 0.00487 0.00166
O28 0.02594 -0.04481 -0.02263
O29 -0.01986 -0.01468 -0.01590
O30 0.00275 0.00155 -0.00423
O31 -0.00025 -0.00606 -0.00192
O32 -0.00058 -0.02318 0.00685
O33 0.00331 -0.00279 0.01404
O34 -0.00019 -0.00151 -0.00074
O35 0.00127 0.00281 -0.00194
O36 0.00134 0.01373 -0.00676
Si1 0.00017 -0.00114 0.00146
Si2 -0.00086 -0.00117 -0.00070
Si3 0.00058 0.00094 0.00417
Si4 0.00013 0.00019 0.00449
Si5 -0.00067 -0.00062 0.00013
Si6 -0.00108 0.00090 0.00143
Si7 0.00035 -0.00056 0.00315
Si8 -0.00734 -0.12660 -0.13605
Si9 -0.00251 -0.00628 0.00411
Si10 0.00961 0.02673 -0.02384
Si11 0.00218 0.00714 0.01476
Si12 -0.01242 0.02140 -0.02236
Ge1 -0.00095 0.00058 0.00288
Ge2 0.00138 0.00612 -0.00271
Ge3 0.10553 -0.27326 -0.09113
Ge4 0.00105 -0.00282 -0.01534
Sn1 -0.00196 -0.00837 -0.00231
Sn2 -0.00072 0.00025 0.00141
Sn3 -0.00057 0.00094 0.00157
Sn4 -0.00140 0.00816 -0.00052

O21 moved by -0.00084 -0.00141 0.01491; energy -69521.140408
O1 0.00059 0.00003 0.00365
O2 -0.00108 -0.00084 0.00308
O3 -0.00032 0.00245 0.00414
O4 0.00089 0.00137 0.00309
O5 -0.00095 0.00135 0.00745
O6 -0.00004 0.00068 0.00657
O7 0.00223 -0.00181 0.00321
O8 -0.00121 -0.00047 0.00404
O9 0.00014 0.00107 0.00369
O10 0.00163 0.00002 0.00329
O11 -0.00124 -0.00073 0.00389
O12 0.00045 0.00128 0.00212
O13 0.00039 -0.00026 0.00207
O14 -0.00037 0.00137 0.00357
O15 0.00182 0.00022 0.00498
O16 0.00099 -0.00293 0.00402
O17 -0.00004 0.00073 0.00190
O18 -0.00134 -0.00085 0.00329
O19 0.00037 -0.00068 0.00087
O20 0.01038 0.01676 -0.01376
O21 0.02443 -0.24963 -0.36792
O22 0.00113 0.00183 0.00331
O23 -0.01069 0.01973 0.02270
O24 -0.00148 -0.01063 -0.01624
O25 -0.00345 0.00119 -0.01510
O26 0.00074 -0.00154 -0.00032
O27 0.00236 -0.00184 0.00703
O28 -0.01119 0.01985 -0.00498
O29 0.01674 0.01758 -0.00338
O30 -0.00077 0.00058 0.00450
O31 0.00001 0.00565 0.00166
O32 0.00029 0.00746 -0.00846
O33 -0.00209 -0.00300 -0.01222
O34 0.00101 -0.00068 0.00208
O35 -0.00153 -0.00083 0.00416
O36 -0.01401 0.00066 0.04877
Si1 0.00069 -0.00062 -0.00769
Si2 -0.00122 -0.00008 -0.01016
Si3 0.00004 0.00109 -0.00578
Si4 -0.00091 -0.00170 -0.00722
Si5 -0.00100 -0.00187 -0.01020
Si6 -0.00023 0.00100 -0.01019
Si7 0.00162 -0.00086 -0.00766
Si8 0.01539 0.11023 0.24622
Si9 0.00044 -0.00166 -0.00579
Si10 -0.00202 -0.00556 0.02451
Si11 -0.00201 -0.00864 -0.01254
Si12 0.00405 -0.00347 0.03635
Ge1 -0.00050 -0.00161 -0.00520
Ge2 -0.00157 -0.00051 -0.00343
Ge3 -0.03115 0.06387 0.06409
Ge4 -0.00607 0.01040 0.00261
Sn1 0.00890 0.01389 -0.00273
Sn2 0.00026 0.00210 -0.00372
Sn3 0.00021 -0.00002 -0.00360
Sn4 0.00032 -0.00112 0.00145

O21 moved by 0.00084 0.00141 -0.01491; energy -69521.140312
O1 -0.00202 0.00201 -0.00309
O2 0.00161 0.00051 -0.00422
O3 0.00033 -0.00048 -0.00396
O4 0.00025 -0.00104 -0.00407
O5 -0.00009 -0.00064 -0.00685
O6 0.00126 -0.00104 -0.00732
O7 -0.00055 -0.00042 -0.00411
O8 0.00145 0.00085 -0.00282
O9 0.00067 -0.00240 -0.00330
O10 -0.00042 -0.00015 -0.00259
O11 0.00007 0.00044 -0.00212
O12 0.00007 -0.00018 -0.00321
O13 0.00034 -0.00096 -0.00359
O14 -0.00044 -0.00007 -0.00181
O15 -0.00047 -0.00061 -0.00479
O16 -0.00282 0.00253 -0.00384
O17 0.00006 -0.00084 -0.00114
O18 0.00141 0.00171 -0.00413
O19 -0.00101 0.00190 -0.00016
O20 -0.01130 -0.01853 0.01519
O21 -0.02207 0.26451 0.38744
O22 -0.00214 -0.00068 -0.00390
O23 0.00913 -0.02063 -0.02081
O24 0.00179 0.01041 0.01436
O25 0.00436 -0.00325 0.01454
O26 -0.00069 0.00214 -0.00024
O27 -0.00307 0.00128 -0.00762
O28 0.01130 -0.02050 0.00557
O29 -0.01694 -0.01892 0.00428
O30 0.00192 0.00057 -0.00561
O31 0.00029 -0.00486 -0.00180
O32 -0.00024 -0.00618 0.00919
O33 0.00239 0.00423 0.01237
O34 -0.00096 -0.00106 -0.00444
O35 0.00249 0.00337 -0.00534
O36 0.01380 -0.00268 -0.04900
Si1 -0.00013 -0.00138 0.00623
Si2 -0.00082 -0.00189 0.00489
Si3 0.00085 0.00088 0.00964
Si4 0.00115 0.00197 0.01073
Si5 -0.00046 0.00013 0.00570
Si6 -0.00153 0.00082 0.00772
Si7 -0.00017 -0.00099 0.00903
Si8 -0.01468 -0.12272 -0.26810
Si9 -0.00298 -0.00170 0.01081
Si10 0.00381 0.00683 -0.02233
Si11 0.00351 0.00823 0.01408
Si12 -0.00480 0.00349 -0.03823
Ge1 -0.00132 0.00283 0.00495
Ge2 0.00037 0.00089 0.00287
Ge3 0.03155 -0.06421 -0.06646
Ge4 0.00658 -0.00929 -0.00024
Sn1 -0.00877 -0.01568 0.00381
Sn2 -0.00101 -0.00001 0.00478
Sn3 -0.00059 0.00024 0.00443
Sn4 -0.00032 0.00125 -0.00136

O22 moved by 0.01500 0.00000 0.00001; energy -69521.138727
O1 -0.00034 0.00085 0.00128
O2 -0.00022 -0.00050 0.00073
O3 0.00009 0.00116 0.00065
O4 0.00088 0.00024 0.00037
O5 -0.00065 0.00054 0.00234
O6 0.00042 0.00012 0.00157
O7 0.00143 -0.00140 0.00083
O8 -0.00024 0.00005 0.00160
O9 0.00030 -0.00023 0.00128
O10 0.00062 0.00036 0.00105
O11 -0.00040 -0.00007 0.00151
O12 0.00010 0.00036 0.00029
O13 0.00039 -0.00041 0.00000
O14 -0.00030 0.00119 0.00179
O15 -0.00055 0.00118 0.00272
O16 -0.00055 -0.00014 0.00144
O17 -0.00044 -0.00047 0.00130
O18 -0.00071 -0.00033 -0.00245
O19 0.00190 -0.00392 -0.00117
O20 -0.00204 -0.00153 0.00173
O21 -0.00058 0.00228 0.00212
O22 -0.56549 0.19271 -0.17602
O23 0.01065 0.00720 0.02329
O24 0.00108 -0.00097 -0.00315
O25 0.00147 -0.00187 0.00278
O26 -0.00251 -0.00453 -0.00122
O27 0.00597 -0.02453 -0.01344
O28 -0.00002 -0.00002 0.00054
O29 0.00013 -0.00056 0.00056
O30 0.11737 0.00518 -0.00472
O31 0.02481 -0.02621 0.01016
O32 0.00015 -0.00062 0.00092
O33 0.00078 0.00044 0.00165
O34 -0.00207 -0.00506 -0.00684
O35 -0.00311 -0.01349 0.00603
O36 -0.00054 -0.00112 0.00159
Si1 -0.00004 -0.00177 -0.00134
Si2 -0.00114 -0.00100 -0.00476
Si3 -0.00005 0.00092 -0.00127
Si4 -0.00002 -0.00019 -0.00050
Si5 -0.00075 -0.00163 -0.00456
Si6 -0.00084 0.00152 -0.00381
Si7 0.00096 -0.00098 -0.00171
Si8 0.00104 -0.00025 -0.00445
Si9 0.11703 -0.13311 0.03089
Si10 -0.00055 0.00206 -0.00116
Si11 0.27930 -0.02104 0.13130
Si12 -0.00031 0.00135 -0.00043
Ge1 -0.00081 0.00070 -0.00200
Ge2 0.00764 0.01903 0.00623
Ge3 0.00745 -0.00082 -0.01102
Ge4 -0.00540 0.00766 0.00638
Sn1 0.00009 -0.00092 -0.00081
Sn2 0.00266 0.00476 0.00068
Sn3 0.00587 -0.00252 0.00040
Sn4 0.00010 0.00037 -0.00115

O22 moved by -0.01500 0.00000 -0.00001; energy -69521.138616
O1 -0.00109 0.00118 -0.00072
O2 0.00075 0.00017 -0.00186
O3 -0.00009 0.00081 -0.00047
O4 0.00025 0.00010 -0.00134
O5 -0.00039 0.00018 -0.00173
O6 0.00079 -0.00049 -0.00231
O7 0.00025 -0.00083 -0.00173
O8 0.00047 0.00033 -0.00038
O9 0.00051 -0.00110 -0.00089
O10 0.00059 -0.00049 -0.00036
O11 -0.00077 -0.00022 0.00027
O12 0.00043 0.00076 -0.00139
O13 0.00035 -0.00082 -0.00151
O14 -0.00051 0.00011 -0.00003
O15 0.00190 -0.00154 -0.00252
O16 -0.00127 -0.00030 -0.00128
O17 0.00048 0.00038 -0.00057
O18 0.00080 0.00116 0.00158
O19 -0.00258 0.00522 0.00190
O20 0.00118 -0.00009 -0.00020
O21 0.00134 -0.00130 -0.00140
O22 0.58965 -0.18245 0.18852
O23 -0.01181 -0.00850 -0.02203
O24 -0.00075 0.00074 0.00135
O25 -0.00088 0.00013 -0.00346
O26 0.00259 0.00519 0.00068
O27 -0.00709 0.02415 0.01283
O28 0.00004 -0.00030 -0.00003
O29 -0.00019 -0.00062 0.00021
O30 -0.11611 -0.00498 0.00397
O31 -0.02498 0.02769 -0.01069
O32 -0.00011 0.00205 -0.00025
O33 -0.00054 0.00077 -0.00170
O34 0.00215 0.00335 0.00454
O35 0.00377 0.01624 -0.00740
O36 0.00001 -0.00081 -0.00020
Si1 0.00058 -0.00025 -0.00013
Si2 -0.00090 -0.00096 -0.00052
Si3 0.00094 0.00105 0.00512
Si4 0.00025 0.00045 0.00398
Si5 -0.00069 -0.00010 0.00005
Si6 -0.00093 0.00031 0.00133
Si7 0.00049 -0.00087 0.00308
Si8 0.00134 0.00144 -0.00080
Si9 -0.11434 0.11978 -0.02384
Si10 0.00239 -0.00101 0.00361
Si11 -0.30711 0.02164 -0.14445
Si12 -0.00035 -0.00137 -0.00132
Ge1 -0.00101 0.00049 0.00176
Ge2 -0.00899 -0.01889 -0.00692
Ge3 -0.00714 0.00002 0.00973
Ge4 0.00599 -0.00671 -0.00412
Sn1 0.00015 -0.00067 0.00193
Sn2 -0.00352 -0.00274 0.00038
Sn3 -0.00617 0.00277 0.00045
Sn4 -0.00010 -0.00025 0.00130

O22 moved by -0.00075 0.01498 0.00001; energy -69521.140514
O1 -0.00064 0.00096 0.00046
O2 0.00032 0.00001 -0.00039
O3 -0.00030 0.00103 0.00146
O4 0.00062 0.00021 -0.00030
O5 -0.00058 0.00052 0.00085
O6 0.00049 -0.00033 -0.00014
O7 0.00071 -0.00024 -0.00033
O8 0.00005 0.00013 0.00077
O9 0.00040 -0.00060 0.00043
O10 0.00118 -0.00182 0.00016
O11 -0.00141 -0.00199 0.00137
O12 0.00023 0.00054 -0.00036
O13 0.00036 -0.00053 -0.00061
O14 -0.00008 0.00086 0.00063
O15 -0.00389 0.00790 0.00125
O16 -0.00082 -0.00025 0.00032
O17 -0.00004 -0.00007 0.00054
O18 -0.00122 -0.00188 0.00419
O19 -0.00586 0.01051 -0.00111
O20 -0.00085 -0.00234 -0.00043
O21 0.00052 0.00020 0.00155
O22 0.20655 -0.31986 0.05027
O23 0.00212 -0.01078 0.00892
O24 -0.00075 0.00327 0.00228
O25 0.00091 -0.00184 0.00056
O26 0.00388 0.01025 -0.00179
O27 -0.02127 0.04175 0.02326
O28 0.00010 0.00034 0.00059
O29 -0.00011 -0.00035 0.00097
O30 -0.00802 -0.01288 0.00106
O31 -0.03066 0.02429 -0.01404
O32 -0.00010 0.00174 -0.00020
O33 0.00032 0.00046 -0.00034
O34 -0.00058 0.00889 0.00259
O35 -0.00388 0.03217 -0.02568
O36 -0.00049 -0.00114 0.00120
Si1 0.00099 0.00367 -0.00421
Si2 -0.00105 -0.00097 -0.00301
Si3 -0.00018 -0.00002 0.00210
Si4 0.00008 -0.00001 0.00121
Si5 -0.00025 0.00035 -0.00156
Si6 -0.00076 0.00004 -0.00206
Si7 0.00074 -0.00081 0.00028
Si8 0.00138 0.00018 -0.00371
Si9 -0.12189 0.21098 -0.02958
Si10 -0.00014 0.00129 0.00263
Si11 -0.01234 0.06672 -0.01094
Si12 -0.00065 -0.00241 -0.00232
Ge1 -0.00089 0.00057 -0.00052
Ge2 -0.00402 -0.02975 -0.00021
Ge3 0.00189 0.00398 -0.00284
Ge4 0.00581 -0.02105 -0.00329
Sn1 0.00014 -0.00055 0.00031
Sn2 -0.00716 -0.01326 0.00655
Sn3 0.00099 -0.00803 -0.00870
Sn4 0.00008 0.00000 -0.00004

O22 moved by 0.00075 -0.01498 -0.00001; energy -69521.140410
O1 -0.00078 0.00106 0.00013
O2 0.00020 -0.00034 -0.00072
O3 0.00030 0.00094 -0.00126
O4 0.00051 0.00014 -0.00065
O5 -0.00046 0.00020 -0.00020
O6 0.00072 -0.00003 -0.00057
O7 0.00098 -0.00200 -0.00054
O8 0.00017 0.00024 0.00047
O9 0.00041 -0.00071 -0.00001
O10 0.00004 0.00170 0.00056
O11 0.00024 0.00169 0.00042
O12 0.00029 0.00057 -0.00072
O13 0.00037 -0.00069 -0.00088
O14 -0.00073 0.00045 0.00116
O15 0.00525 -0.00829 -0.00103
O16 -0.00099 -0.00019 -0.00013
O17 0.00007 -0.00003 0.00021
O18 0.00127 0.00270 -0.00502
O19 0.00525 -0.00931 0.00183
O20 -0.00006 0.00068 0.00201
O21 0.00022 0.00084 -0.00077
O22 -0.22578 0.33733 -0.05556
O23 -0.00314 0.00972 -0.00698
O24 0.00112 -0.00355 -0.00421
O25 -0.00029 0.00007 -0.00116
O26 -0.00386 -0.00967 0.00122
O27 0.02110 -0.04319 -0.02466
O28 -0.00008 -0.00065 -0.00008
O29 0.00006 -0.00083 -0.00022
O30 0.00980 0.01435 -0.00223
O31 0.03037 -0.02337 0.01360
O32 0.00013 -0.00037 0.00087
O33 -0.00006 0.00074 0.00034
O34 0.00061 -0.01056 -0.00491
O35 0.00516 -0.03021 0.02509
O36 -0.00004 -0.00079 0.00020
Si1 -0.00044 -0.00568 0.00274
Si2 -0.00099 -0.00098 -0.00231
Si3 0.00106 0.00199 0.00170
Si4 0.00014 0.00026 0.00223
Si5 -0.00122 -0.00211 -0.00300
Si6 -0.00101 0.00180 -0.00047
Si7 0.00072 -0.00103 0.00104
Si8 0.00098 0.00098 -0.00157
Si9 0.13399 -0.22984 0.03847
Si10 0.00196 -0.00018 -0.00025
Si11 0.01612 -0.06717 0.01355
Si12 -0.00001 0.00243 0.00063
Ge1 -0.00092 0.00061 0.00024
Ge2 0.00292 0.03018 -0.00031
Ge3 -0.00143 -0.00479 0.00128
Ge4 -0.00531 0.02215 0.00563
Sn1 0.00010 -0.00105 0.00078
Sn2 0.00646 0.01536 -0.00555
Sn3 -0.00142 0.00829 0.00945
Sn4 -0.00008 0.00013 0.00016

O22 moved by -0.00084 -0.00141 0.01491; energy -69521.141777
O1 0.00026 0.00057 0.00289
O2 -0.00069 -0.00056 0.00208
O3 -0.00041 0.00209 0.00371
O4 0.00136 0.00036 0.00168
O5 -0.00091 0.00107 0.00549
O6 0.00015 0.00044 0.00480
O7 0.00172 -0.00149 0.00203
O8 -0.00083 -0.00024 0.00319
O9 0.00015 0.00051 0.00305
O10 0.00128 -0.00042 0.00266
O11 -0.00115 -0.00047 0.00283
O12 -0.00015 0.00007 0.00161
O13 0.00042 -0.00012 0.00115
O14 -0.00023 0.00109 0.00279
O15 0.00000 0.00061 0.00387
O16 -0.00003 0.00003 0.00360
O17 -0.00111 -0.00107 0.00280
O18 -0.00009 0.00224 0.00515
O19 -0.00315 0.00089 -0.00551
O20 -0.00236 -0.00227 0.00580
O21 -0.00040 0.00342 0.00400
O22 -0.16509 0.06364 -0.16743
O23 0.02263 0.00862 0.02251
O24 0.00037 0.00106 -0.00177
O25 0.00184 -0.00219 0.00423
O26 0.00093 0.00033 -0.00349
O27 -0.00880 0.01892 -0.00473
O28 0.00025 0.00023 0.00152
O29 0.00002 -0.00058 0.00165
O30 -0.00171 -0.00155 -0.01975
O31 0.01304 -0.01320 -0.00692
O32 -0.00020 -0.00104 0.00158
O33 0.00115 0.00037 0.00456
O34 -0.00325 -0.00378 -0.01221
O35 0.00768 -0.03229 0.00837
O36 -0.00111 -0.00160 0.00313
Si1 0.00163 0.00058 -0.00716
Si2 -0.00132 -0.00094 -0.00808
Si3 -0.00013 0.00097 -0.00369
Si4 -0.00024 -0.00068 -0.00395
Si5 -0.00125 -0.00155 -0.00835
Si6 -0.00022 0.00059 -0.00780
Si7 0.00134 -0.00102 -0.00565
Si8 0.00123 -0.00075 -0.00748
Si9 0.02373 -0.04461 0.06635
Si10 0.00109 0.00363 -0.00548
Si11 0.09747 -0.00917 0.10572
Si12 -0.00063 0.00101 -0.00251
Ge1 -0.00065 0.00078 -0.00500
Ge2 0.00327 0.00990 0.01568
Ge3 0.00457 -0.00175 -0.01675
Ge4 0.00176 -0.00286 0.00659
Sn1 0.00021 -0.00098 -0.00284
Sn2 0.00533 0.00904 0.00026
Sn3 0.00102 -0.00658 0.00233
Sn4 0.00017 0.00069 -0.00309

O22 moved by 0.00084 0.00141 -0.01491; energy -69521.141785
O1 -0.00169 0.00146 -0.00232
O2 0.00121 0.00023 -0.00320
O3 0.00040 -0.00012 -0.00351
O4 -0.00024 -0.00002 -0.00265
O5 -0.00013 -0.00034 -0.00486
O6 0.00106 -0.00081 -0.00554
O7 -0.00005 -0.00074 -0.00292
O8 0.00106 0.00062 -0.00196
O9 0.00066 -0.00183 -0.00266
O10 -0.00006 0.00028 -0.00196
O11 -0.00003 0.00016 -0.00105
O12 0.00068 0.00105 -0.00270
O13 0.00032 -0.00110 -0.00266
O14 -0.00058 0.00021 -0.00103
O15 0.00133 -0.00096 -0.00366
O16 -0.00179 -0.00046 -0.00343
O17 0.00114 0.00098 -0.00206
O18 0.00012 -0.00134 -0.00586
O19 0.00249 0.00037 0.00623
O20 0.00150 0.00065 -0.00431
O21 0.00116 -0.00245 -0.00325
O22 0.16746 -0.06287 0.16713
O23 -0.02450 -0.01018 -0.02134
O24 -0.00004 -0.00129 -0.00001
O25 -0.00125 0.00044 -0.00491
O26 -0.00089 0.00032 0.00294
O27 0.00798 -0.01947 0.00413
O28 -0.00022 -0.00055 -0.00100
O29 -0.00009 -0.00060 -0.00088
O30 0.00303 0.00273 0.01852
O31 -0.01293 0.01405 0.00688
O32 0.00024 0.00247 -0.00090
O33 -0.00091 0.00084 -0.00461
O34 0.00328 0.00207 0.00985
O35 -0.00652 0.03431 -0.00946
O36 0.00058 -0.00034 -0.00174
Si1 -0.00106 -0.00254 0.00565
Si2 -0.00072 -0.00102 0.00279
Si3 0.00101 0.00099 0.00754
Si4 0.00047 0.00094 0.00742
Si5 -0.00021 -0.00018 0.00383
Si6 -0.00154 0.00123 0.00531
Si7 0.00011 -0.00082 0.00700
Si8 0.00114 0.00194 0.00221
Si9 -0.02672 0.04223 -0.06237
Si10 0.00072 -0.00260 0.00793
Si11 -0.09837 0.00896 -0.10333
Si12 -0.00003 -0.00104 0.00074
Ge1 -0.00117 0.00040 0.00475
Ge2 -0.00443 -0.00955 -0.01624
Ge3 -0.00422 0.00098 0.01549
Ge4 -0.00117 0.00379 -0.00437
Sn1 0.00003 -0.00061 0.00395
Sn2 -0.00610 -0.00700 0.00081
Sn3 -0.00139 0.00672 -0.00153
Sn4 -0.00017 -0.00057 0.00323

O23 moved by 0.01500 0.00000 0.00001; energy -69521.141973
O1 -0.00091 0.00111 -0.00023
O2 0.00046 -0.00005 -0.00108
O3 0.00001 0.00075 -0.00042
O4 0.00042 0.00012 -0.00094
O5 -0.00045 0.00023 -0.00072
O6 0.00072 -0.00032 -0.00145
O7 0.00063 -0.00096 -0.00098
O8 0.00031 0.00028 0.00009
O9 0.00046 -0.00091 -0.00037
O10 0.00046 -0.00015 -0.00006
O11 -0.00051 -0.00016 0.00030
O12 0.00033 0.00061 -0.00097
O13 0.00035 -0.00070 -0.00115
O14 -0.00037 0.00059 0.00047
O15 0.00013 0.00014 -0.00053
O16 -0.00105 -0.00026 -0.00067
O17 0.00016 0.00012 -0.00010
O18 0.00002 0.00057 -0.00057
O19 0.00076 -0.00003 0.00084
O20 0.01752 0.00839 -0.01569
O21 0.00075 -0.00618 -0.01029
O22 0.01074 0.00380 0.02452
O23 -0.13671 -0.02050 0.13450
O24 0.00063 0.00233 0.00266
O25 -0.00020 -0.00383 0.00990
O26 -0.00076 -0.00017 0.00088
O27 0.01513 -0.00213 0.00048
O28 0.00105 -0.00128 0.00043
O29 -0.00107 -0.00112 0.00054
O30 0.00852 0.00111 -0.02422
O31 -0.00774 -0.01333 -0.00441
O32 0.00196 0.00279 0.00044
O33 0.00114 0.00038 -0.00229
O34 -0.00083 -0.00154 -0.00225
O35 0.00223 0.00082 -0.00061
O36 0.00017 -0.00076 -0.00110
Si1 0.00049 -0.00066 0.00015
Si2 -0.00095 -0.00102 -0.00154
Si3 0.00043 0.00090 0.00301
Si4 0.00020 0.00031 0.00290
Si5 -0.00080 -0.00075 -0.00098
Si6 -0.00096 0.00085 0.00004
Si7 0.00058 -0.00089 0.00196
Si8 0.00260 0.00400 0.00155
Si9 -0.01873 0.00224 0.00140
Si10 -0.01018 0.00312 0.00442
Si11 0.04105 0.01035 0.00793
Si12 -0.00068 -0.00163 -0.00462
Ge1 -0.00098 0.00062 0.00082
Ge2 0.00179 0.00272 -0.00122
Ge3 0.07513 0.01405 -0.12415
Ge4 -0.00295 -0.00253 -0.00005
Sn1 -0.00056 -0.00095 0.00116
Sn2 0.00012 0.00078 0.00132
Sn3 -0.00044 -0.00112 0.00018
Sn4 0.00035 -0.00012 0.00076

O23 moved by -0.01500 0.00000 -0.00001; energy -69521.141987
O1 -0.00053 0.00092 0.00078
O2 0.00007 -0.00028 -0.00006
O3 -0.00001 0.00121 0.00059
O4 0.00070 0.00022 -0.00004
O5 -0.00059 0.00048 0.00130
O6 0.00049 -0.00005 0.00068
O7 0.00104 -0.00127 0.00007
O8 -0.00008 0.00010 0.00112
O9 0.00035 -0.00042 0.00075
O10 0.00075 0.00002 0.00075
O11 -0.00066 -0.00014 0.00146
O12 0.00020 0.00051 -0.00014
O13 0.00038 -0.00053 -0.00037
O14 -0.00044 0.00071 0.00128
O15 0.00123 -0.00052 0.00071
O16 -0.00077 -0.00018 0.00082
O17 -0.00012 -0.00020 0.00082
O18 0.00005 0.00029 -0.00028
O19 -0.00136 0.00122 -0.00009
O20 -0.01810 -0.00969 0.01683
O21 0.00007 0.00702 0.01082
O22 -0.01173 -0.00259 -0.02479
O23 0.13642 0.02076 -0.12662
O24 -0.00030 -0.00259 -0.00443
O25 0.00079 0.00211 -0.01069
O26 0.00077 0.00077 -0.00138
O27 -0.01585 0.00134 -0.00094
O28 -0.00102 0.00095 0.00008
O29 0.00100 -0.00007 0.00022
O30 -0.00728 0.00003 0.02331
O31 0.00810 0.01385 0.00418
O32 -0.00189 -0.00133 0.00022
O33 -0.00089 0.00082 0.00219
O34 0.00087 -0.00021 -0.00009
O35 -0.00125 0.00174 -0.00056
O36 -0.00069 -0.00117 0.00246
Si1 0.00006 -0.00134 -0.00160
Si2 -0.00108 -0.00093 -0.00371
Si3 0.00045 0.00107 0.00086
Si4 0.00003 -0.00004 0.00060
Si5 -0.00066 -0.00099 -0.00350
Si6 -0.00080 0.00097 -0.00249
Si7 0.00086 -0.00095 -0.00056
Si8 -0.00023 -0.00280 -0.00677
Si9 0.01614 -0.00573 0.00354
Si10 0.01190 -0.00207 -0.00189
Si11 -0.04008 -0.01227 -0.00896
Si12 0.00002 0.00159 0.00284
Ge1 -0.00084 0.00056 -0.00103
Ge2 -0.00290 -0.00220 0.00059
Ge3 -0.07572 -0.01458 0.11912
Ge4 0.00347 0.00365 0.00224
Sn1 0.00079 -0.00064 -0.00003
Sn2 -0.00088 0.00130 -0.00027
Sn3 0.00005 0.00135 0.00066
Sn4 -0.00034 0.00023 -0.00059

O23 moved by -0.00075 0.01498 0.00001; energy -69521.141656
O1 -0.00037 0.00083 0.00120
O2 -0.00009 -0.00032 0.00041
O3 -0.00011 0.00138 0.00130
O4 0.00078 0.00027 0.00034
O5 -0.00066 0.00061 0.00222
O6 0.00042 0.00004 0.00151
O7 0.00119 -0.00120 0.00050
O8 -0.00023 0.00003 0.00154
O9 0.00032 -0.00022 0.00123
O10 0.00094 -0.00027 0.00110
O11 -0.00086 -0.00052 0.00177
O12 0.00017 0.00050 0.00025
O13 0.00039 -0.00048 -0.00005
O14 -0.00036 0.00085 0.00156
O15 0.00051 0.00070 0.00163
O16 -0.00062 -0.00031 0.00130
O17 -0.00019 -0.00008 0.00118
O18 -0.00056 -0.00015 0.00104
O19 -0.00361 0.01024 -0.00384
O20 0.00548 -0.00408 -0.00818
O21 -0.00644 0.00746 0.02132
O22 0.00677 -0.00952 0.00739
O23 -0.01381 -0.17999 -0.16782
O24 0.00266 0.00672 -0.00039
O25 0.00277 -0.00840 -0.00332
O26 0.00397 0.00676 -0.00362
O27 -0.00482 0.00285 -0.01083
O28 -0.00087 0.00325 0.00165
O29 0.00108 0.00113 0.00170
O30 0.00122 -0.00907 -0.00255
O31 -0.00128 0.04611 0.02619
O32 -0.00026 0.00443 -0.00078
O33 0.00015 0.00038 -0.00159
O34 0.00150 0.00306 0.00077
O35 0.00088 -0.00026 -0.00249
O36 -0.00147 -0.00206 0.00494
Si1 0.00043 -0.00042 -0.00303
Si2 -0.00112 -0.00089 -0.00461
Si3 0.00026 0.00091 -0.00005
Si4 -0.00003 -0.00019 -0.00047
Si5 -0.00073 -0.00099 -0.00431
Si6 -0.00069 0.00084 -0.00365
Si7 0.00096 -0.00096 -0.00159
Si8 -0.00095 -0.00506 -0.01241
Si9 -0.00218 0.01221 0.01295
Si10 0.00012 -0.00077 0.00674
Si11 0.01013 0.12747 0.15158
Si12 0.00080 -0.00595 -0.00233
Ge1 -0.00083 0.00048 -0.00188
Ge2 -0.00790 -0.02351 0.00237
Ge3 0.00972 0.03242 -0.02454
Ge4 -0.00385 -0.01568 0.00878
Sn1 0.00100 0.00093 -0.00053
Sn2 -0.00008 -0.00032 0.00044
Sn3 0.00012 -0.00068 -0.00151
Sn4 0.00027 -0.00052 -0.00048

O23 moved by 0.00075 -0.01498 -0.00001; energy -69521.141676
O1 -0.00105 0.00120 -0.00062
O2 0.00061 -0.00001 -0.00152
O3 0.00011 0.00059 -0.00110
O4 0.00035 0.00007 -0.00129
O5 -0.00038 0.00011 -0.00158
O6 0.00080 -0.00040 -0.00223
O7 0.00050 -0.00103 -0.00139
O8 0.00046 0.00034 -0.00030
O9 0.00049 -0.00110 -0.00082
O10 0.00028 0.00014 -0.00039
O11 -0.00031 0.00022 0.00001
O12 0.00036 0.00062 -0.00134
O13 0.00035 -0.00075 -0.00145
O14 -0.00045 0.00046 0.00021
O15 0.00085 -0.00108 -0.00141
O16 -0.00119 -0.00012 -0.00111
O17 0.00022 -0.00001 -0.00043
O18 0.00062 0.00098 -0.00186
O19 0.00294 -0.00898 0.00458
O20 -0.00636 0.00237 0.00974
O21 0.00736 -0.00653 -0.02079
O22 -0.00779 0.01052 -0.00807
O23 0.01343 0.17827 0.15899
O24 -0.00237 -0.00706 -0.00153
O25 -0.00214 0.00659 0.00270
O26 -0.00390 -0.00610 0.00306
O27 0.00410 -0.00335 0.01018
O28 0.00088 -0.00358 -0.00115
O29 -0.00114 -0.00231 -0.00095
O30 -0.00001 0.01015 0.00139
O31 0.00136 -0.04425 -0.02552
O32 0.00029 -0.00308 0.00144
O33 0.00011 0.00081 0.00158
O34 -0.00141 -0.00475 -0.00305
O35 0.00010 0.00282 0.00130
O36 0.00095 0.00014 -0.00357
Si1 0.00013 -0.00157 0.00153
Si2 -0.00092 -0.00106 -0.00070
Si3 0.00062 0.00106 0.00387
Si4 0.00026 0.00045 0.00392
Si5 -0.00073 -0.00076 -0.00023
Si6 -0.00107 0.00099 0.00114
Si7 0.00049 -0.00088 0.00293
Si8 0.00332 0.00622 0.00715
Si9 -0.00038 -0.01567 -0.00793
Si10 0.00170 0.00191 -0.00434
Si11 -0.00828 -0.12690 -0.14251
Si12 -0.00146 0.00598 0.00066
Ge1 -0.00098 0.00070 0.00161
Ge2 0.00661 0.02375 -0.00297
Ge3 -0.01057 -0.03420 0.02555
Ge4 0.00446 0.01670 -0.00650
Sn1 -0.00076 -0.00253 0.00163
Sn2 -0.00068 0.00237 0.00058
Sn3 -0.00050 0.00093 0.00231
Sn4 -0.00027 0.00065 0.00062

O23 moved by -0.00084 -0.00141 0.01491; energy -69521.137577
O1 0.00143 0.00002 0.00599
O2 -0.00183 -0.00120 0.00511
O3 -0.00050 0.00334 0.00665
O4 0.00230 0.00074 0.00419
O5 -0.00129 0.00179 0.01140
O6 -0.00048 0.00120 0.01096
O7 0.00296 -0.00215 0.00522
O8 -0.00195 -0.00074 0.00618
O9 -0.00014 0.00183 0.00624
O10 0.00222 -0.00016 0.00500
O11 -0.00168 -0.00105 0.00601
O12 -0.00060 -0.00048 0.00400
O13 0.00044 0.00048 0.00338
O14 -0.00032 0.00169 0.00511
O15 0.00185 0.00112 0.00778
O16 0.00144 -0.00023 0.00753
O17 -0.00266 -0.00249 0.00531
O18 -0.00139 -0.00071 0.00555
O19 -0.00240 0.00099 -0.00623
O20 -0.01819 -0.01309 0.01010
O21 -0.00942 0.02047 0.02187
O22 0.02078 0.01053 0.02160
O23 0.13170 -0.14755 -0.73420
O24 0.00315 -0.00017 -0.01988
O25 0.01669 -0.01609 0.03451
O26 0.00472 0.00248 -0.01009
O27 -0.00040 -0.01397 -0.01608
O28 -0.00252 0.00326 -0.00064
O29 0.00290 0.00152 -0.00080
O30 -0.02803 -0.00008 0.04400
O31 0.00104 0.03065 -0.00292
O32 -0.00101 -0.01100 -0.00194
O33 0.00581 -0.00260 0.00975
O34 0.00035 0.00056 -0.00315
O35 -0.00462 -0.00795 0.00466
O36 -0.00156 -0.00066 0.00614
Si1 0.00068 -0.00043 -0.01240
Si2 -0.00161 -0.00091 -0.01446
Si3 -0.00025 0.00115 -0.01008
Si4 -0.00069 -0.00172 -0.01042
Si5 -0.00094 -0.00222 -0.01526
Si6 0.00016 0.00098 -0.01526
Si7 0.00205 -0.00107 -0.01300
Si8 -0.00213 -0.01161 -0.01510
Si9 0.01228 0.02893 0.00961
Si10 -0.01166 0.02239 -0.00481
Si11 0.01127 0.13735 0.30973
Si12 0.00048 0.00651 0.01273
Ge1 -0.00036 0.00090 -0.01026
Ge2 -0.00724 -0.01179 0.01037
Ge3 -0.12031 -0.03676 0.30150
Ge4 -0.00269 0.00571 0.03259
Sn1 -0.00059 -0.00182 -0.00781
Sn2 0.00047 0.00546 -0.00425
Sn3 0.00189 -0.00437 -0.00535
Sn4 0.00043 0.00305 -0.00640

O23 moved by 0.00084 0.00141 -0.01491; energy -69521.137511
O1 -0.00287 0.00202 -0.00544
O2 0.00237 0.00087 -0.00626
O3 0.00050 -0.00138 -0.00649
O4 -0.00118 -0.00040 -0.00518
O5 0.00026 -0.00108 -0.01083
O6 0.00170 -0.00157 -0.01175
O7 -0.00129 -0.00008 -0.00614
O8 0.00219 0.00112 -0.00498
O9 0.00096 -0.00316 -0.00588
O10 -0.00102 0.00003 -0.00432
O11 0.00051 0.00075 -0.00425
O12 0.00113 0.00160 -0.00511
O13 0.00029 -0.00171 -0.00490
O14 -0.00049 -0.00040 -0.00336
O15 -0.00050 -0.00151 -0.00762
O16 -0.00326 -0.00020 -0.00739
O17 0.00270 0.00241 -0.00459
O18 0.00148 0.00158 -0.00642
O19 0.00176 0.00023 0.00696
O20 0.01768 0.01174 -0.00856
O21 0.01060 -0.01993 -0.02162
O22 -0.02151 -0.00904 -0.02205
O23 -0.14833 0.12818 0.74123
O24 -0.00281 -0.00004 0.01822
O25 -0.01661 0.01475 -0.03634
O26 -0.00471 -0.00188 0.00958
O27 -0.00044 0.01351 0.01522
O28 0.00259 -0.00363 0.00116
O29 -0.00299 -0.00273 0.00158
O30 0.02852 0.00134 -0.04379
O31 -0.00073 -0.03029 0.00242
O32 0.00106 0.01251 0.00265
O33 -0.00564 0.00385 -0.00983
O34 -0.00034 -0.00232 0.00073
O35 0.00557 0.01047 -0.00586
O36 0.00104 -0.00128 -0.00478
Si1 -0.00014 -0.00157 0.01097
Si2 -0.00043 -0.00104 0.00922
Si3 0.00114 0.00082 0.01398
Si4 0.00093 0.00199 0.01395
Si5 -0.00052 0.00048 0.01079
Si6 -0.00193 0.00084 0.01283
Si7 -0.00060 -0.00077 0.01442
Si8 0.00452 0.01288 0.00992
Si9 -0.01472 -0.03214 -0.00438
Si10 0.01368 -0.02150 0.00713
Si11 -0.00834 -0.12247 -0.28700
Si12 -0.00116 -0.00654 -0.01462
Ge1 -0.00146 0.00028 0.01005
Ge2 0.00617 0.01233 -0.01096
Ge3 0.13453 0.03840 -0.32890
Ge4 0.00322 -0.00478 -0.03049
Sn1 0.00085 0.00023 0.00897
Sn2 -0.00125 -0.00335 0.00533
Sn3 -0.00226 0.00455 0.00619
Sn4 -0.00043 -0.00295 0.00658

O24 moved by 0.01500 0.00000 0.00001; energy -69521.141939
O1 -0.00088 0.00114 -0.00014
O2 0.00044 -0.00008 -0.00102
O3 0.00004 0.00080 -0.00041
O4 0.00044 0.00007 -0.00083
O5 -0.00044 0.00025 -0.00061
O6 0.00068 -0.00029 -0.00123
O7 0.00067 -0.00102 -0.00089
O8 0.00028 0.00027 0.00021
O9 0.00043 -0.00088 -0.00020
O10 0.00049 -0.00009 -0.00003
O11 -0.00052 -0.00010 0.00053
O12 0.00034 0.00054 -0.00108
O13 0.00040 -0.00063 -0.00109
O14 -0.00041 0.00056 0.00054
O15 0.00058 -0.00028 -0.00058
O16 -0.00147 0.00017 -0.00037
O17 -0.00021 0.00001 0.00039
O18 0.00015 0.00061 -0.00087
O19 -0.00063 -0.00190 0.01085
O20 -0.00100 -0.00101 0.00183
O21 0.01451 0.00108 -0.00057
O22 0.00041 -0.00031 -0.00012
O23 -0.00015 0.00194 0.00401
O24 -0.14236 -0.02944 0.11803
O25 0.00096 -0.00126 -0.00007
O26 0.01907 0.01039 -0.01727
O27 -0.00034 -0.00554 -0.00917
O28 0.01266 0.00298 0.02470
O29 0.00676 0.00044 -0.02391
O30 -0.00035 0.00029 -0.00043
O31 0.00195 0.00250 0.00017
O32 -0.00798 -0.00993 -0.00345
O33 -0.00063 -0.00004 -0.00095
O34 0.00085 -0.00123 -0.00332
O35 0.00076 0.00148 -0.00211
O36 0.00141 -0.00159 0.00056
Si1 0.00020 -0.00101 0.00010
Si2 -0.00105 -0.00106 -0.00178
Si3 0.00050 0.00094 0.00288
Si4 0.00008 0.00020 0.00279
Si5 -0.00068 -0.00073 -0.00126
Si6 -0.00097 0.00090 -0.00013
Si7 0.00063 -0.00093 0.00171
Si8 -0.01600 0.00539 -0.00282
Si9 0.00022 0.00113 0.00622
Si10 0.00237 0.00275 0.00061
Si11 0.00066 -0.00206 -0.00267
Si12 0.04335 0.01675 0.02187
Ge1 -0.00066 0.00100 0.00069
Ge2 -0.01179 0.00389 0.00164
Ge3 -0.00219 -0.00363 -0.00177
Ge4 0.07878 0.00801 -0.12209
Sn1 0.00069 -0.00113 0.00128
Sn2 -0.00106 0.00104 0.00096
Sn3 0.00019 -0.00006 0.00103
Sn4 -0.00016 -0.00125 -0.00033

O24 moved by -0.01500 0.00000 -0.00001; energy -69521.141941
O1 -0.00054 0.00088 0.00073
O2 0.00008 -0.00026 -0.00008
O3 -0.00005 0.00118 0.00062
O4 0.00070 0.00027 -0.00012
O5 -0.00060 0.00048 0.00128
O6 0.00053 -0.00007 0.00053
O7 0.00102 -0.00121 0.00002
O8 -0.00005 0.00011 0.00104
O9 0.00038 -0.00043 0.00062
O10 0.00073 -0.00004 0.00075
O11 -0.00066 -0.00020 0.00127
O12 0.00018 0.00058 0.00001
O13 0.00034 -0.00059 -0.00040
O14 -0.00040 0.00074 0.00124
O15 0.00079 -0.00009 0.00081
O16 -0.00034 -0.00060 0.00057
O17 0.00024 -0.00010 0.00037
O18 -0.00010 0.00023 0.00007
O19 0.00000 0.00310 -0.00999
O20 0.00017 -0.00059 -0.00034
O21 -0.01374 0.00012 0.00107
O22 -0.00142 0.00146 -0.00046
O23 -0.00108 -0.00314 -0.00249
O24 0.14134 0.02778 -0.12616
O25 -0.00040 -0.00044 -0.00063
O26 -0.01932 -0.01013 0.01711
O27 -0.00051 0.00512 0.00866
O28 -0.01268 -0.00338 -0.02454
O29 -0.00693 -0.00163 0.02450
O30 0.00151 0.00085 -0.00069
O31 -0.00167 -0.00178 -0.00029
O32 0.00800 0.01161 0.00423
O33 0.00089 0.00128 0.00091
O34 -0.00080 -0.00050 0.00103
O35 0.00019 0.00105 0.00096
O36 -0.00195 -0.00036 0.00082
Si1 0.00035 -0.00098 -0.00162
Si2 -0.00099 -0.00089 -0.00355
Si3 0.00038 0.00103 0.00092
Si4 0.00015 0.00005 0.00063
Si5 -0.00078 -0.00102 -0.00331
Si6 -0.00078 0.00092 -0.00241
Si7 0.00083 -0.00092 -0.00041
Si8 0.01846 -0.00406 -0.00236
Si9 -0.00276 -0.00449 -0.00125
Si10 -0.00063 -0.00187 0.00187
Si11 0.00085 0.00168 0.00419
Si12 -0.04311 -0.01542 -0.02137
Ge1 -0.00115 0.00019 -0.00098
Ge2 0.01067 -0.00353 -0.00232
Ge3 0.00257 0.00279 0.00054
Ge4 -0.07734 -0.00702 0.12833
Sn1 -0.00045 -0.00046 -0.00019
Sn2 0.00031 0.00104 0.00005
Sn3 -0.00057 0.00029 -0.00024
Sn4 0.00017 0.00136 0.00046

O24 moved by -0.00075 0.01498 0.00001; energy -69521.141727
O1 -0.00039 0.00095 0.00122
O2 -0.00011 -0.00036 0.00043
O3 -0.00008 0.00140 0.00121
O4 0.00091 -0.00001 0.00027
O5 -0.00067 0.00058 0.00225
O6 0.00042 0.00009 0.00162
O7 0.00122 -0.00133 0.00055
O8 -0.00023 0.00006 0.00157
O9 0.00028 -0.00018 0.00141
O10 0.00085 0.00001 0.00121
O11 -0.00073 -0.00024 0.00173
O12 0.00000 0.00017 0.00036
O13 0.00043 -0.00046 -0.00008
O14 -0.00039 0.00083 0.00164
O15 0.00097 -0.00025 0.00136
O16 -0.00111 0.00065 0.00155
O17 -0.00051 -0.00053 0.00176
O18 -0.00023 0.00028 0.00051
O19 0.00334 -0.00752 0.00035
O20 0.00386 0.00570 -0.00323
O21 -0.00178 0.00267 -0.01007
O22 -0.00140 0.00399 0.00116
O23 0.00184 0.00633 0.00141
O24 -0.02145 -0.17109 -0.16653
O25 -0.00330 0.00883 -0.00402
O26 0.00800 -0.00243 -0.01071
O27 -0.00671 0.00585 0.01957
O28 0.00723 -0.01039 0.00718
O29 0.00014 -0.01091 0.00013
O30 0.00170 0.00235 0.00076
O31 -0.00028 0.00418 -0.00143
O32 0.00169 0.04447 0.02545
O33 0.00179 0.00522 0.00183
O34 0.00044 -0.00133 -0.00249
O35 -0.00063 0.00011 0.00367
O36 -0.00002 -0.00263 -0.00109
Si1 0.00039 -0.00104 -0.00262
Si2 -0.00120 -0.00104 -0.00456
Si3 0.00034 0.00106 -0.00020
Si4 0.00005 0.00001 -0.00035
Si5 -0.00083 -0.00120 -0.00459
Si6 -0.00071 0.00097 -0.00369
Si7 0.00100 -0.00111 -0.00172
Si8 0.00126 0.01497 0.00777
Si9 -0.00368 -0.00720 -0.00746
Si10 -0.00591 -0.02499 0.00452
Si11 0.00231 -0.00652 -0.00089
Si12 0.01299 0.12408 0.13573
Ge1 -0.00076 0.00111 -0.00242
Ge2 -0.00238 0.00040 0.00630
Ge3 -0.00359 -0.01576 0.00716
Ge4 0.00449 0.03179 -0.01307
Sn1 0.00035 -0.00199 0.00055
Sn2 0.00041 0.00272 -0.00077
Sn3 0.00012 -0.00040 -0.00030
Sn4 0.00027 -0.00093 -0.00187

O24 moved by 0.00075 -0.01498 -0.00001; energy -69521.141727
O1 -0.00104 0.00108 -0.00066
O2 0.00064 0.00003 -0.00156
O3 0.00008 0.00057 -0.00103
O4 0.00021 0.00035 -0.00124
O5 -0.00037 0.00014 -0.00164
O6 0.00080 -0.00045 -0.00236
O7 0.00046 -0.00090 -0.00145
O8 0.00046 0.00032 -0.00035
O9 0.00053 -0.00115 -0.00102
O10 0.00037 -0.00014 -0.00051
O11 -0.00044 -0.00006 0.00004
O12 0.00053 0.00096 -0.00145
O13 0.00031 -0.00076 -0.00143
O14 -0.00042 0.00047 0.00012
O15 0.00038 -0.00012 -0.00117
O16 -0.00071 -0.00108 -0.00139
O17 0.00055 0.00046 -0.00102
O18 0.00030 0.00057 -0.00135
O19 -0.00401 0.00876 0.00030
O20 -0.00476 -0.00736 0.00478
O21 0.00250 -0.00174 0.01074
O22 0.00040 -0.00284 -0.00172
O23 -0.00303 -0.00744 0.00027
O24 0.02120 0.17168 0.17497
O25 0.00393 -0.01061 0.00334
O26 -0.00794 0.00314 0.01013
O27 0.00577 -0.00635 -0.02008
O28 -0.00717 0.01020 -0.00656
O29 -0.00026 0.00980 0.00069
O30 -0.00056 -0.00121 -0.00186
O31 0.00059 -0.00335 0.00132
O32 -0.00154 -0.04411 -0.02558
O33 -0.00159 -0.00406 -0.00194
O34 -0.00040 -0.00040 0.00012
O35 0.00159 0.00241 -0.00483
O36 -0.00052 0.00067 0.00249
Si1 0.00016 -0.00096 0.00115
Si2 -0.00084 -0.00091 -0.00072
Si3 0.00055 0.00091 0.00406
Si4 0.00018 0.00025 0.00383
Si5 -0.00062 -0.00054 0.00008
Si6 -0.00106 0.00085 0.00121
Si7 0.00045 -0.00073 0.00309
Si8 0.00113 -0.01365 -0.01302
Si9 0.00114 0.00389 0.01247
Si10 0.00783 0.02619 -0.00206
Si11 -0.00079 0.00607 0.00230
Si12 -0.01429 -0.12511 -0.14476
Ge1 -0.00105 0.00007 0.00218
Ge2 0.00116 -0.00012 -0.00686
Ge3 0.00389 0.01500 -0.00848
Ge4 -0.00263 -0.03009 0.01287
Sn1 -0.00011 0.00043 0.00058
Sn2 -0.00116 -0.00062 0.00182
Sn3 -0.00050 0.00060 0.00113
Sn4 -0.00027 0.00102 0.00203

O24 moved by -0.00084 -0.00141 0.01491; energy -69521.137615
O1 0.00131 0.00011 0.00587
O2 -0.00194 -0.00131 0.00536
O3 -0.00050 0.00323 0.00655
O4 0.00221 0.00025 0.00418
O5 -0.00138 0.00174 0.01187
O6 -0.00046 0.00132 0.01104
O7 0.00316 -0.00232 0.00559
O8 -0.00194 -0.00068 0.00621
O9 -0.00017 0.00206 0.00665
O10 0.00234 0.00029 0.00512
O11 -0.00164 -0.00112 0.00562
O12 -0.00071 -0.00039 0.00466
O13 0.00052 0.00022 0.00342
O14 -0.00041 0.00202 0.00528
O15 0.00327 -0.00020 0.00793
O16 0.00031 0.00094 0.00777
O17 -0.00123 -0.00068 0.00594
O18 -0.00273 -0.00226 0.00543
O19 0.01260 -0.01036 0.03518
O20 0.00432 0.00117 -0.00993
O21 -0.00074 -0.01379 -0.01520
O22 -0.00273 0.00344 -0.00115
O23 0.00266 -0.00067 -0.01833
O24 0.14115 -0.13794 -0.72854
O25 -0.00231 0.00078 -0.00747
O26 -0.02029 -0.01299 0.01005
O27 -0.00923 0.01727 0.01781
O28 0.02115 0.00854 0.02049
O29 -0.02786 -0.00215 0.04730
O30 0.00323 0.00239 -0.00153
O31 -0.00083 -0.01077 -0.00220
O32 0.00236 0.03209 -0.00139
O33 0.00040 0.00235 -0.00270
O34 0.00426 -0.00349 0.00764
O35 -0.00085 0.00148 0.00469
O36 -0.00534 -0.00991 0.00555
Si1 0.00101 -0.00037 -0.01162
Si2 -0.00171 -0.00081 -0.01440
Si3 -0.00018 0.00108 -0.01072
Si4 -0.00039 -0.00122 -0.01121
Si5 -0.00124 -0.00280 -0.01506
Si6 0.00009 0.00135 -0.01574
Si7 0.00219 -0.00145 -0.01318
Si8 0.01556 0.03160 0.00452
Si9 -0.00414 -0.01278 -0.00888
Si10 -0.00549 -0.01359 0.01268
Si11 0.00055 0.00649 0.01361
Si12 0.01902 0.11697 0.27725
Ge1 -0.00071 0.00082 -0.01186
Ge2 -0.00997 0.01987 -0.00746
Ge3 -0.00259 0.00547 0.03186
Ge4 -0.13562 -0.02353 0.32857
Sn1 0.00068 0.00370 -0.00384
Sn2 -0.00116 0.00027 -0.00785
Sn3 -0.00004 0.00300 -0.00623
Sn4 0.00217 -0.00472 -0.00518

O24 moved by 0.00084 0.00141 -0.01491; energy -69521.137683
O1 -0.00273 0.00191 -0.00528
O2 0.00245 0.00098 -0.00646
O3 0.00050 -0.00125 -0.00633
O4 -0.00107 0.00009 -0.00512
O5 0.00033 -0.00101 -0.01119
O6 0.00167 -0.00168 -0.01172
O7 -0.00147 0.00008 -0.00646
O8 0.00216 0.00105 -0.00496
O9 0.00097 -0.00337 -0.00622
O10 -0.00112 -0.00042 -0.00439
O11 0.00046 0.00082 -0.00382
O12 0.00123 0.00150 -0.00573
O13 0.00021 -0.00144 -0.00490
O14 -0.00040 -0.00071 -0.00349
O15 -0.00190 -0.00018 -0.00769
O16 -0.00212 -0.00137 -0.00756
O17 0.00124 0.00058 -0.00516
O18 0.00278 0.00309 -0.00623
O19 -0.01280 0.01130 -0.03331
O20 -0.00516 -0.00278 0.01142
O21 0.00155 0.01469 0.01605
O22 0.00169 -0.00226 0.00056
O23 -0.00389 -0.00057 0.01974
O24 -0.12408 0.15381 0.72102
O25 0.00290 -0.00252 0.00679
O26 0.01993 0.01331 -0.01061
O27 0.00808 -0.01745 -0.01811
O28 -0.02137 -0.00918 -0.02005
O29 0.02846 0.00085 -0.04800
O30 -0.00205 -0.00122 0.00039
O31 0.00112 0.01146 0.00204
O32 -0.00231 -0.03029 0.00243
O33 -0.00012 -0.00110 0.00272
O34 -0.00415 0.00172 -0.00995
O35 0.00181 0.00105 -0.00583
O36 0.00483 0.00799 -0.00413
Si1 -0.00045 -0.00163 0.01009
Si2 -0.00033 -0.00114 0.00904
Si3 0.00106 0.00089 0.01450
Si4 0.00061 0.00147 0.01462
Si5 -0.00022 0.00105 0.01048
Si6 -0.00185 0.00048 0.01318
Si7 -0.00074 -0.00040 0.01446
Si8 -0.01329 -0.03051 -0.00999
Si9 0.00157 0.00938 0.01382
Si10 0.00720 0.01444 -0.01024
Si11 0.00097 -0.00688 -0.01198
Si12 -0.02232 -0.13178 -0.29950
Ge1 -0.00110 0.00038 0.01156
Ge2 0.00859 -0.01934 0.00697
Ge3 0.00295 -0.00614 -0.03299
Ge4 0.12222 0.02367 -0.30051
Sn1 -0.00042 -0.00532 0.00490
Sn2 0.00038 0.00181 0.00883
Sn3 -0.00033 -0.00276 0.00702
Sn4 -0.00217 0.00487 0.00530

O25 moved by 0.01500 0.00000 0.00001; energy -69521.139280
O1 -0.00016 0.00091 0.00168
O2 -0.00019 -0.00039 0.00067
O3 -0.00011 0.00146 0.00149
O4 0.00116 0.00012 0.00043
O5 -0.00069 0.00065 0.00265
O6 0.00038 0.00011 0.00212
O7 0.00131 -0.00135 0.00079
O8 -0.00034 0.00001 0.00187
O9 0.00027 -0.00022 0.00149
O10 0.00097 -0.00004 0.00138
O11 -0.00082 -0.00036 0.00195
O12 0.00005 -0.00003 0.00038
O13 0.00038 -0.00021 0.00009
O14 -0.00039 0.00093 0.00181
O15 0.00105 -0.00002 0.00178
O16 0.00008 0.00002 0.00215
O17 -0.00038 -0.00161 0.00143
O18 -0.00043 0.00000 0.00088
O19 -0.00014 0.00017 0.00057
O20 0.07919 0.00234 -0.01403
O21 0.02126 -0.02325 -0.00457
O22 0.00066 0.00123 0.00138
O23 -0.00121 0.00180 0.01772
O24 0.00086 -0.00371 -0.00384
O25 -0.49586 0.26590 -0.17957
O26 0.00020 -0.00027 -0.00041
O27 -0.00002 -0.00117 0.00018
O28 0.00275 -0.00626 -0.00302
O29 -0.00232 -0.00429 -0.00210
O30 -0.00086 0.00061 0.00182
O31 0.00002 0.00272 0.00037
O32 0.00184 -0.01888 -0.00311
O33 0.04075 -0.01895 0.02952
O34 0.00034 -0.00076 -0.00022
O35 -0.00020 0.00036 0.00083
O36 0.00385 0.00113 -0.00598
Si1 0.00041 -0.00084 -0.00317
Si2 -0.00115 -0.00129 -0.00519
Si3 0.00029 0.00100 -0.00071
Si4 0.00002 -0.00020 -0.00050
Si5 -0.00081 -0.00124 -0.00506
Si6 -0.00067 0.00098 -0.00426
Si7 0.00093 -0.00089 -0.00238
Si8 0.00155 0.01208 0.01881
Si9 -0.00046 -0.00038 0.00045
Si10 0.19992 -0.14379 0.02616
Si11 0.00048 -0.00681 -0.00588
Si12 -0.00291 0.01129 0.00142
Ge1 -0.00071 0.00115 -0.00213
Ge2 -0.00114 -0.00026 -0.00086
Ge3 0.15882 -0.07042 0.13134
Ge4 -0.00088 0.00308 0.00173
Sn1 -0.00110 -0.00913 -0.00527
Sn2 -0.00020 0.00144 -0.00089
Sn3 0.00000 -0.00005 -0.00097
Sn4 -0.00566 0.00559 -0.00319

O25 moved by -0.01500 0.00000 -0.00001; energy -69521.139243
O1 -0.00127 0.00111 -0.00111
O2 0.00072 0.00006 -0.00180
O3 0.00011 0.00050 -0.00130
O4 -0.00003 0.00022 -0.00140
O5 -0.00035 0.00007 -0.00204
O6 0.00083 -0.00048 -0.00287
O7 0.00037 -0.00088 -0.00169
O8 0.00058 0.00037 -0.00065
O9 0.00054 -0.00111 -0.00110
O10 0.00024 -0.00009 -0.00068
O11 -0.00035 0.00006 -0.00017
O12 0.00048 0.00116 -0.00148
O13 0.00035 -0.00102 -0.00160
O14 -0.00042 0.00038 -0.00005
O15 0.00030 -0.00037 -0.00158
O16 -0.00188 -0.00048 -0.00200
O17 0.00040 0.00153 -0.00069
O18 0.00050 0.00085 -0.00171
O19 -0.00050 0.00106 0.00014
O20 -0.08010 -0.00337 0.01632
O21 -0.02013 0.02352 0.00541
O22 -0.00168 -0.00010 -0.00198
O23 -0.00021 -0.00305 -0.01622
O24 -0.00051 0.00345 0.00201
O25 0.50190 -0.27867 0.16830
O26 -0.00015 0.00090 -0.00013
O27 -0.00075 0.00062 -0.00089
O28 -0.00267 0.00587 0.00354
O29 0.00221 0.00309 0.00287
O30 0.00202 0.00053 -0.00295
O31 0.00028 -0.00197 -0.00049
O32 -0.00151 0.01993 0.00379
O33 -0.04116 0.02075 -0.03041
O34 -0.00029 -0.00097 -0.00213
O35 0.00117 0.00217 -0.00202
O36 -0.00435 -0.00309 0.00732
Si1 0.00014 -0.00115 0.00170
Si2 -0.00088 -0.00067 -0.00009
Si3 0.00059 0.00097 0.00456
Si4 0.00021 0.00046 0.00398
Si5 -0.00065 -0.00050 0.00055
Si6 -0.00109 0.00085 0.00177
Si7 0.00051 -0.00095 0.00375
Si8 0.00088 -0.01076 -0.02395
Si9 -0.00209 -0.00297 0.00457
Si10 -0.21385 0.16072 -0.02454
Si11 0.00103 0.00648 0.00743
Si12 0.00224 -0.01120 -0.00321
Ge1 -0.00111 0.00003 0.00189
Ge2 -0.00004 0.00062 0.00026
Ge3 -0.14801 0.06454 -0.12133
Ge4 0.00140 -0.00203 0.00055
Sn1 0.00122 0.00760 0.00645
Sn2 -0.00056 0.00064 0.00193
Sn3 -0.00038 0.00028 0.00179
Sn4 0.00576 -0.00554 0.00340

O25 moved by -0.00075 0.01498 0.00001; energy -69521.140808
O1 -0.00082 0.00056 -0.00028
O2 0.00053 -0.00002 -0.00125
O3 0.00005 0.00071 -0.00071
O4 0.00020 0.00119 -0.00085
O5 -0.00035 0.00030 -0.00104
O6 0.00076 -0.00042 -0.00179
O7 0.00057 -0.00097 -0.00115
O8 0.00032 0.00015 -0.00002
O9 0.00054 -0.00109 -0.00099
O10 0.00041 -0.00009 -0.00023
O11 -0.00046 -0.00005 0.00029
O12 0.00075 0.00190 -0.00162
O13 0.00016 -0.00059 -0.00107
O14 -0.00041 0.00050 0.00037
O15 0.00046 -0.00025 -0.00082
O16 0.00136 -0.00384 -0.00125
O17 0.00200 0.00208 -0.00169
O18 0.00026 0.00061 -0.00112
O19 -0.00066 0.00139 0.00011
O20 -0.01781 -0.01654 0.00730
O21 -0.02059 0.02110 0.00365
O22 -0.00157 -0.00047 -0.00186
O23 -0.00357 -0.00831 -0.01652
O24 -0.00029 0.00978 0.00185
O25 0.30344 -0.27865 0.07685
O26 0.00026 0.00177 0.00017
O27 -0.00067 0.00068 -0.00144
O28 -0.00622 0.01157 0.00087
O29 0.00322 0.00979 0.00121
O30 0.00150 0.00031 -0.00230
O31 0.00064 -0.00181 0.00060
O32 -0.02185 0.06160 0.00068
O33 -0.01999 -0.00068 -0.01595
O34 -0.00012 -0.00076 -0.00133
O35 0.00100 0.00191 -0.00171
O36 -0.00322 -0.00128 0.00663
Si1 0.00020 -0.00104 0.00063
Si2 -0.00074 -0.00058 -0.00191
Si3 0.00053 0.00095 0.00339
Si4 -0.00016 -0.00044 0.00305
Si5 -0.00067 -0.00064 -0.00067
Si6 -0.00099 0.00083 0.00047
Si7 0.00049 -0.00035 0.00243
Si8 0.00162 -0.01874 -0.02305
Si9 -0.00174 -0.00215 0.00435
Si10 -0.16185 0.17497 -0.00276
Si11 0.00019 0.00635 0.00495
Si12 0.00225 -0.03230 0.00061
Ge1 -0.00086 -0.00145 0.00271
Ge2 -0.00022 -0.00058 -0.00128
Ge3 -0.05502 0.06000 -0.04619
Ge4 0.00092 -0.00423 0.00215
Sn1 -0.00252 0.00796 0.00027
Sn2 -0.00051 0.00058 0.00132
Sn3 -0.00033 0.00030 0.00110
Sn4 -0.00038 -0.00156 0.00486

O25 moved by 0.00075 -0.01498 -0.00001; energy -69521.140883
O1 -0.00061 0.00146 0.00085
O2 0.00000 -0.00032 0.00012
O3 -0.00005 0.00126 0.00089
O4 0.00092 -0.00085 -0.00012
O5 -0.00069 0.00042 0.00165
O6 0.00046 0.00005 0.00104
O7 0.00111 -0.00126 0.00025
O8 -0.00009 0.00023 0.00124
O9 0.00027 -0.00024 0.00138
O10 0.00080 -0.00004 0.00092
O11 -0.00071 -0.00024 0.00148
O12 -0.00022 -0.00078 0.00052
O13 0.00057 -0.00063 -0.00044
O14 -0.00040 0.00081 0.00140
O15 0.00090 -0.00014 0.00101
O16 -0.00316 0.00338 0.00141
O17 -0.00197 -0.00218 0.00242
O18 -0.00019 0.00023 0.00029
O19 0.00003 -0.00016 0.00063
O20 0.01683 0.01472 -0.00569
O21 0.02186 -0.02045 -0.00275
O22 0.00054 0.00160 0.00125
O23 0.00228 0.00720 0.01791
O24 0.00061 -0.00997 -0.00354
O25 -0.28979 0.26790 -0.07736
O26 -0.00024 -0.00116 -0.00068
O27 -0.00011 -0.00120 0.00074
O28 0.00618 -0.01185 -0.00040
O29 -0.00324 -0.01096 -0.00048
O30 -0.00033 0.00083 0.00114
O31 -0.00034 0.00252 -0.00072
O32 0.02122 -0.05864 0.00013
O33 0.02004 0.00176 0.01583
O34 0.00017 -0.00097 -0.00101
O35 -0.00003 0.00063 0.00052
O36 0.00274 -0.00061 -0.00529
Si1 0.00035 -0.00096 -0.00210
Si2 -0.00129 -0.00138 -0.00337
Si3 0.00036 0.00102 0.00047
Si4 0.00039 0.00070 0.00044
Si5 -0.00078 -0.00110 -0.00384
Si6 -0.00077 0.00100 -0.00295
Si7 0.00095 -0.00149 -0.00106
Si8 0.00070 0.01988 0.01782
Si9 -0.00081 -0.00123 0.00068
Si10 0.15028 -0.16683 0.00446
Si11 0.00131 -0.00661 -0.00331
Si12 -0.00287 0.03215 -0.00235
Ge1 -0.00095 0.00263 -0.00294
Ge2 -0.00096 0.00098 0.00065
Ge3 0.05632 -0.05992 0.04533
Ge4 -0.00034 0.00525 -0.00001
Sn1 0.00273 -0.00959 0.00084
Sn2 -0.00025 0.00149 -0.00027
Sn3 -0.00006 -0.00007 -0.00027
Sn4 0.00036 0.00172 -0.00472

O25 moved by -0.00084 -0.00141 0.01491; energy -69521.141472
O1 0.00063 0.00043 0.00379
O2 -0.00091 -0.00075 0.00262
O3 -0.00028 0.00224 0.00370
O4 0.00180 0.00076 0.00201
O5 -0.00093 0.00116 0.00642
O6 0.00004 0.00057 0.00598
O7 0.00205 -0.00171 0.00276
O8 -0.00103 -0.00034 0.00373
O9 0.00014 0.00054 0.00337
O10 0.00154 -0.00003 0.00298
O11 -0.00120 -0.00070 0.00361
O12 -0.00032 -0.00043 0.00183
O13 0.00030 0.00023 0.00153
O14 -0.00037 0.00134 0.00327
O15 0.00159 0.00033 0.00445
O16 0.00196 -0.00125 0.00383
O17 -0.00289 -0.00266 0.00269
O18 -0.00119 -0.00071 0.00297
O19 -0.00003 0.00010 0.00053
O20 -0.00690 0.00621 -0.01325
O21 0.00490 -0.00899 -0.01512
O22 0.00265 0.00165 0.00462
O23 0.01007 -0.00263 0.03773
O24 0.00046 -0.00451 -0.00850
O25 -0.17544 0.07905 -0.20817
O26 0.00078 0.00078 -0.00121
O27 0.00010 -0.00326 -0.00015
O28 -0.00136 -0.00223 -0.00583
O29 0.00068 0.00007 -0.00568
O30 -0.00260 0.00009 0.00452
O31 0.00008 0.00594 0.00212
O32 0.00231 -0.00262 -0.01308
O33 0.03041 -0.01433 0.01078
O34 0.00087 -0.00035 0.00140
O35 -0.00107 -0.00105 0.00284
O36 0.00253 0.00423 -0.00707
Si1 0.00064 -0.00055 -0.00703
Si2 -0.00115 -0.00131 -0.00942
Si3 0.00006 0.00101 -0.00487
Si4 -0.00032 -0.00103 -0.00450
Si5 -0.00094 -0.00179 -0.00943
Si6 -0.00033 0.00104 -0.00905
Si7 0.00126 -0.00073 -0.00707
Si8 0.00228 0.00150 0.01793
Si9 0.00009 0.00260 -0.00265
Si10 0.01091 -0.01428 0.06614
Si11 0.00138 -0.01331 -0.01667
Si12 -0.00030 0.00343 0.01066
Ge1 -0.00072 0.00116 -0.00518
Ge2 -0.00238 -0.00304 -0.00237
Ge3 0.12504 -0.03815 0.14100
Ge4 -0.00073 0.00480 0.00563
Sn1 -0.00564 -0.00621 -0.00250
Sn2 0.00011 0.00190 -0.00305
Sn3 0.00030 -0.00038 -0.00326
Sn4 0.00107 0.00619 -0.00229

O25 moved by 0.00084 0.00141 -0.01491; energy -69521.141500
O1 -0.00206 0.00160 -0.00321
O2 0.00143 0.00041 -0.00374
O3 0.00028 -0.00026 -0.00349
O4 -0.00067 -0.00043 -0.00296
O5 -0.00011 -0.00044 -0.00578
O6 0.00117 -0.00093 -0.00670
O7 -0.00037 -0.00053 -0.00364
O8 0.00125 0.00072 -0.00250
O9 0.00067 -0.00185 -0.00296
O10 -0.00032 -0.00010 -0.00227
O11 0.00003 0.00040 -0.00182
O12 0.00085 0.00155 -0.00291
O13 0.00044 -0.00145 -0.00302
O14 -0.00044 -0.00003 -0.00149
O15 -0.00023 -0.00071 -0.00423
O16 -0.00380 0.00084 -0.00363
O17 0.00293 0.00257 -0.00192
O18 0.00125 0.00155 -0.00378
O19 -0.00061 0.00112 0.00018
O20 0.00637 -0.00768 0.01461
O21 -0.00399 0.00978 0.01578
O22 -0.00361 -0.00049 -0.00515
O23 -0.01096 0.00119 -0.03499
O24 -0.00012 0.00420 0.00658
O25 0.16555 -0.07600 0.20341
O26 -0.00072 -0.00016 0.00063
O27 -0.00086 0.00267 -0.00061
O28 0.00142 0.00186 0.00635
O29 -0.00076 -0.00129 0.00645
O30 0.00371 0.00105 -0.00559
O31 0.00022 -0.00510 -0.00224
O32 -0.00211 0.00360 0.01378
O33 -0.03059 0.01570 -0.01093
O34 -0.00083 -0.00137 -0.00375
O35 0.00203 0.00356 -0.00400
O36 -0.00306 -0.00618 0.00849
Si1 -0.00009 -0.00144 0.00552
Si2 -0.00089 -0.00064 0.00410
Si3 0.00083 0.00096 0.00869
Si4 0.00055 0.00128 0.00795
Si5 -0.00052 0.00004 0.00488
Si6 -0.00143 0.00079 0.00653
Si7 0.00019 -0.00111 0.00840
Si8 0.00012 -0.00028 -0.02320
Si9 -0.00262 -0.00589 0.00766
Si10 -0.00721 0.01368 -0.06359
Si11 0.00014 0.01274 0.01802
Si12 -0.00038 -0.00324 -0.01237
Ge1 -0.00110 0.00003 0.00490
Ge2 0.00116 0.00337 0.00181
Ge3 -0.11665 0.03475 -0.13899
Ge4 0.00126 -0.00369 -0.00325
Sn1 0.00593 0.00456 0.00351
Sn2 -0.00087 0.00019 0.00408
Sn3 -0.00068 0.00059 0.00406
Sn4 -0.00111 -0.00605 0.00238

O26 moved by 0.01500 0.00000 0.00001; energy -69521.140153
O1 -0.00110 0.00119 -0.00077
O2 0.00069 0.00004 -0.00170
O3 0.00011 0.00057 -0.00116
O4 0.00025 0.00013 -0.00137
O5 -0.00036 0.00009 -0.00185
O6 0.00081 -0.00046 -0.00250
O7 0.00040 -0.00092 -0.00155
O8 0.00050 0.00036 -0.00044
O9 0.00051 -0.00116 -0.00100
O10 0.00022 0.00000 -0.00052
O11 -0.00032 0.00012 0.00000
O12 0.00044 0.00074 -0.00148
O13 0.00034 -0.00079 -0.00154
O14 -0.00043 0.00034 0.00006
O15 0.00024 -0.00075 -0.00192
O16 -0.00119 -0.00037 -0.00135
O17 0.00034 0.00018 -0.00067
O18 0.00054 0.00133 -0.00181
O19 0.06239 -0.00721 0.00784
O20 -0.00185 -0.00105 0.00213
O21 0.00045 0.00240 0.00128
O22 -0.00302 0.00430 0.00084
O23 -0.00138 0.00329 0.00586
O24 0.01954 0.00903 -0.01949
O25 0.00047 -0.00062 0.00046
O26 -0.38027 -0.21809 0.15549
O27 -0.00149 0.01083 0.01053
O28 -0.00183 -0.00050 -0.00185
O29 0.00200 -0.00055 -0.00343
O30 0.00248 0.00547 -0.00032
O31 0.01343 0.02520 -0.00873
O32 0.00125 -0.00337 -0.00086
O33 -0.00011 0.00035 -0.00025
O34 -0.00160 -0.00370 -0.01135
O35 0.00007 0.00066 0.00163
O36 0.00044 0.00015 -0.00046
Si1 0.00007 -0.00135 0.00147
Si2 -0.00089 -0.00100 -0.00043
Si3 0.00063 0.00100 0.00431
Si4 0.00024 0.00042 0.00414
Si5 -0.00067 -0.00056 0.00002
Si6 -0.00110 0.00087 0.00147
Si7 0.00046 -0.00085 0.00327
Si8 -0.00025 -0.00182 -0.00146
Si9 -0.00340 -0.00638 -0.00689
Si10 0.00173 0.00298 0.00074
Si11 0.00764 -0.01746 -0.00136
Si12 0.00012 0.00934 0.01320
Ge1 -0.00098 0.00053 0.00200
Ge2 0.13493 0.04221 -0.13295
Ge3 0.00112 -0.00401 -0.00561
Ge4 0.14703 0.14698 -0.00569
Sn1 -0.00002 -0.00138 0.00163
Sn2 -0.00086 0.00417 0.00134
Sn3 0.00150 -0.00141 0.00196
Sn4 -0.00026 0.00051 0.00112

O26 moved by -0.01500 0.00000 -0.00001; energy -69521.140155
O1 -0.00033 0.00084 0.00133
O2 -0.00016 -0.00037 0.00056
O3 -0.00011 0.00139 0.00134
O4 0.00087 0.00021 0.00039
O5 -0.00068 0.00062 0.00244
O6 0.00040 0.00009 0.00174
O7 0.00128 -0.00130 0.00064
O8 -0.00027 0.00003 0.00165
O9 0.00030 -0.00017 0.00138
O10 0.00099 -0.00013 0.00121
O11 -0.00085 -0.00042 0.00177
O12 0.00009 0.00038 0.00038
O13 0.00039 -0.00044 0.00002
O14 -0.00038 0.00096 0.00170
O15 0.00111 0.00037 0.00210
O16 -0.00062 -0.00007 0.00151
O17 -0.00030 -0.00027 0.00140
O18 -0.00047 -0.00047 0.00097
O19 -0.06304 0.00898 -0.00635
O20 0.00097 -0.00057 -0.00058
O21 0.00031 -0.00140 -0.00053
O22 0.00208 -0.00319 -0.00141
O23 0.00016 -0.00452 -0.00426
O24 -0.01886 -0.00885 0.01711
O25 0.00013 -0.00114 -0.00112
O26 0.37978 0.20979 -0.16800
O27 0.00057 -0.01152 -0.01136
O28 0.00183 0.00018 0.00235
O29 -0.00203 -0.00062 0.00416
O30 -0.00138 -0.00440 -0.00078
O31 -0.01344 -0.02509 0.00892
O32 -0.00121 0.00475 0.00148
O33 0.00035 0.00084 0.00020
O34 0.00178 0.00196 0.00888
O35 0.00088 0.00186 -0.00280
O36 -0.00096 -0.00207 0.00185
Si1 0.00047 -0.00065 -0.00293
Si2 -0.00114 -0.00095 -0.00484
Si3 0.00026 0.00097 -0.00044
Si4 0.00000 -0.00016 -0.00064
Si5 -0.00079 -0.00118 -0.00452
Si6 -0.00067 0.00095 -0.00394
Si7 0.00099 -0.00100 -0.00189
Si8 0.00261 0.00298 -0.00380
Si9 0.00087 0.00310 0.01202
Si10 0.00013 -0.00187 0.00170
Si11 -0.00620 0.01718 0.00277
Si12 -0.00074 -0.00932 -0.01480
Ge1 -0.00084 0.00065 -0.00222
Ge2 -0.14368 -0.04462 0.14331
Ge3 -0.00080 0.00322 0.00427
Ge4 -0.13842 -0.13449 0.00852
Sn1 0.00026 -0.00022 -0.00051
Sn2 0.00009 -0.00203 -0.00030
Sn3 -0.00183 0.00159 -0.00112
Sn4 0.00026 -0.00038 -0.00096

O26 moved by -0.00075 0.01498 0.00001; energy -69521.141326
O1 -0.00090 0.00111 -0.00023
O2 0.00047 -0.00007 -0.00114
O3 0.00007 0.00079 -0.00058
O4 0.00043 0.00013 -0.00093
O5 -0.00044 0.00022 -0.00077
O6 0.00071 -0.00030 -0.00140
O7 0.00063 -0.00109 -0.00098
O8 0.00030 0.00027 0.00010
O9 0.00045 -0.00091 -0.00039
O10 0.00034 0.00006 -0.00001
O11 -0.00038 0.00015 0.00041
O12 0.00033 0.00060 -0.00102
O13 0.00036 -0.00069 -0.00114
O14 -0.00042 0.00047 0.00050
O15 0.00099 -0.00128 -0.00108
O16 -0.00109 -0.00018 -0.00058
O17 0.00008 -0.00008 -0.00010
O18 0.00061 0.00110 -0.00121
O19 0.00563 -0.01230 0.00610
O20 -0.00064 0.00347 0.00383
O21 0.00010 0.00419 -0.00120
O22 -0.00525 0.01012 0.00033
O23 -0.00105 0.00562 0.00331
O24 0.00961 -0.00281 -0.01298
O25 -0.00030 0.00056 0.00020
O26 -0.20056 -0.23553 0.01460
O27 0.00872 0.03475 0.02158
O28 -0.00070 -0.00162 -0.00144
O29 0.00088 -0.00107 -0.00244
O30 0.00522 0.00877 0.00066
O31 0.01488 0.02344 -0.01153
O32 0.00018 -0.00321 0.00137
O33 0.00002 0.00074 0.00110
O34 0.00276 -0.01067 -0.00949
O35 -0.00125 0.00097 0.00453
O36 0.00047 -0.00013 -0.00071
Si1 0.00021 -0.00149 0.00055
Si2 -0.00097 -0.00101 -0.00156
Si3 0.00060 0.00105 0.00303
Si4 0.00018 0.00028 0.00297
Si5 -0.00077 -0.00081 -0.00127
Si6 -0.00099 0.00093 0.00012
Si7 0.00059 -0.00089 0.00194
Si8 0.00010 0.00000 0.00055
Si9 -0.00168 -0.01573 -0.01918
Si10 0.00289 0.00027 -0.00256
Si11 0.00580 -0.02511 0.00281
Si12 0.00115 0.01080 0.00805
Ge1 -0.00093 0.00065 0.00091
Ge2 0.01713 0.04208 -0.01853
Ge3 0.00001 -0.00982 -0.00203
Ge4 0.13602 0.16966 0.01278
Sn1 -0.00005 -0.00171 0.00105
Sn2 -0.00020 0.00501 -0.00024
Sn3 -0.00015 -0.00031 0.00306
Sn4 -0.00021 0.00055 0.00029

O26 moved by 0.00075 -0.01498 -0.00001; energy -69521.141355
O1 -0.00053 0.00091 0.00079
O2 0.00006 -0.00026 0.00000
O3 -0.00006 0.00117 0.00075
O4 0.00069 0.00021 -0.00005
O5 -0.00060 0.00049 0.00137
O6 0.00050 -0.00006 0.00064
O7 0.00104 -0.00114 0.00007
O8 -0.00007 0.00011 0.00111
O9 0.00036 -0.00042 0.00077
O10 0.00087 -0.00019 0.00071
O11 -0.00079 -0.00045 0.00136
O12 0.00020 0.00052 -0.00008
O13 0.00038 -0.00054 -0.00037
O14 -0.00038 0.00083 0.00126
O15 0.00035 0.00090 0.00126
O16 -0.00073 -0.00025 0.00074
O17 -0.00005 0.00000 0.00083
O18 -0.00053 -0.00023 0.00037
O19 -0.00600 0.01335 -0.00526
O20 -0.00021 -0.00510 -0.00233
O21 0.00064 -0.00319 0.00190
O22 0.00421 -0.00893 -0.00086
O23 -0.00019 -0.00680 -0.00173
O24 -0.00897 0.00262 0.01089
O25 0.00089 -0.00230 -0.00087
O26 0.18866 0.22796 -0.01432
O27 -0.00922 -0.03424 -0.02185
O28 0.00073 0.00129 0.00195
O29 -0.00094 -0.00012 0.00318
O30 -0.00404 -0.00760 -0.00171
O31 -0.01496 -0.02287 0.01157
O32 -0.00014 0.00462 -0.00070
O33 0.00022 0.00047 -0.00115
O34 -0.00268 0.00897 0.00689
O35 0.00218 0.00151 -0.00561
O36 -0.00099 -0.00179 0.00209
Si1 0.00034 -0.00051 -0.00201
Si2 -0.00107 -0.00094 -0.00371
Si3 0.00029 0.00092 0.00084
Si4 0.00005 -0.00002 0.00053
Si5 -0.00069 -0.00093 -0.00324
Si6 -0.00077 0.00089 -0.00258
Si7 0.00085 -0.00095 -0.00056
Si8 0.00227 0.00120 -0.00577
Si9 -0.00088 0.01237 0.02393
Si10 -0.00106 0.00076 0.00500
Si11 -0.00424 0.02462 -0.00136
Si12 -0.00179 -0.01075 -0.00974
Ge1 -0.00089 0.00054 -0.00114
Ge2 -0.01722 -0.04097 0.01649
Ge3 0.00035 0.00898 0.00074
Ge4 -0.12522 -0.16196 -0.01002
Sn1 0.00029 0.00011 0.00008
Sn2 -0.00054 -0.00282 0.00129
Sn3 -0.00017 0.00045 -0.00223
Sn4 0.00021 -0.00043 -0.00014

O26 moved by -0.00084 -0.00141 0.01491; energy -69521.140985
O1 0.00040 0.00052 0.00332
O2 -0.00095 -0.00079 0.00267
O3 -0.00030 0.00214 0.00358
O4 0.00148 0.00029 0.00206
O5 -0.00097 0.00111 0.00646
O6 0.00004 0.00062 0.00572
O7 0.00212 -0.00172 0.00274
O8 -0.00099 -0.00028 0.00363
O9 0.00009 0.00075 0.00362
O10 0.00173 0.00002 0.00290
O11 -0.00127 -0.00082 0.00332
O12 -0.00025 -0.00002 0.00207
O13 0.00045 -0.00008 0.00150
O14 -0.00040 0.00156 0.00326
O15 0.00220 0.00073 0.00525
O16 -0.00013 0.00030 0.00424
O17 -0.00112 -0.00092 0.00340
O18 -0.00160 -0.00227 0.00320
O19 -0.01172 0.00784 -0.01359
O20 0.00080 0.00168 -0.00126
O21 0.00084 -0.00451 0.00002
O22 -0.00083 -0.00213 -0.00385
O23 0.00060 -0.00472 -0.00985
O24 -0.01878 -0.01152 0.00954
O25 0.00021 -0.00061 -0.00131
O26 0.20980 0.06000 -0.25483
O27 0.00014 -0.00400 -0.01583
O28 0.00112 -0.00127 0.00569
O29 -0.00182 -0.00163 0.00502
O30 0.00074 -0.00130 -0.00402
O31 -0.00542 -0.01174 -0.00418
O32 -0.00025 0.00640 0.00283
O33 0.00086 0.00140 0.00217
O34 -0.00765 0.00025 0.03088
O35 0.00261 0.00431 -0.00499
O36 -0.00165 -0.00339 0.00400
Si1 0.00088 -0.00029 -0.00663
Si2 -0.00139 -0.00094 -0.00902
Si3 0.00000 0.00101 -0.00492
Si4 -0.00027 -0.00074 -0.00508
Si5 -0.00102 -0.00193 -0.00881
Si6 -0.00031 0.00115 -0.00902
Si7 0.00149 -0.00113 -0.00676
Si8 0.00165 0.00631 -0.00877
Si9 -0.00143 -0.00071 0.01281
Si10 -0.00014 -0.00547 -0.00030
Si11 -0.00178 0.01161 0.01142
Si12 0.00094 -0.00605 -0.01705
Ge1 -0.00062 0.00088 -0.00613
Ge2 -0.15766 -0.03614 0.20085
Ge3 -0.00283 0.00356 0.00965
Ge4 -0.00407 -0.00469 0.05313
Sn1 0.00061 0.00012 -0.00270
Sn2 0.00023 -0.00808 -0.00340
Sn3 -0.00504 0.00613 -0.00514
Sn4 0.00058 -0.00078 -0.00352

O26 moved by 0.00084 0.00141 -0.01491; energy -69521.141050
O1 -0.00182 0.00150 -0.00273
O2 0.00146 0.00045 -0.00378
O3 0.00030 -0.00016 -0.00337
O4 -0.00035 0.00005 -0.00301
O5 -0.00008 -0.00039 -0.00581
O6 0.00117 -0.00098 -0.00642
O7 -0.00043 -0.00051 -0.00362
O8 0.00121 0.00066 -0.00239
O9 0.00072 -0.00207 -0.00321
O10 -0.00051 -0.00015 -0.00219
O11 0.00009 0.00051 -0.00153
O12 0.00077 0.00113 -0.00315
O13 0.00029 -0.00114 -0.00299
O14 -0.00041 -0.00025 -0.00148
O15 -0.00083 -0.00109 -0.00500
O16 -0.00168 -0.00073 -0.00404
O17 0.00114 0.00083 -0.00264
O18 0.00166 0.00309 -0.00400
O19 0.01062 -0.00641 0.01415
O20 -0.00168 -0.00330 0.00281
O21 -0.00009 0.00552 0.00073
O22 -0.00014 0.00320 0.00322
O23 -0.00183 0.00346 0.01141
O24 0.01947 0.01152 -0.01154
O25 0.00039 -0.00114 0.00066
O26 -0.19477 -0.05461 0.24446
O27 -0.00098 0.00311 0.01483
O28 -0.00107 0.00097 -0.00521
O29 0.00175 0.00044 -0.00424
O30 0.00038 0.00238 0.00285
O31 0.00543 0.01215 0.00408
O32 0.00031 -0.00498 -0.00216
O33 -0.00061 -0.00020 -0.00219
O34 0.00742 -0.00193 -0.03205
O35 -0.00160 -0.00174 0.00371
O36 0.00112 0.00145 -0.00260
Si1 -0.00033 -0.00170 0.00511
Si2 -0.00065 -0.00102 0.00369
Si3 0.00088 0.00096 0.00872
Si4 0.00049 0.00099 0.00851
Si5 -0.00044 0.00018 0.00425
Si6 -0.00144 0.00068 0.00649
Si7 -0.00003 -0.00071 0.00807
Si8 0.00074 -0.00513 0.00349
Si9 -0.00113 -0.00252 -0.00747
Si10 0.00197 0.00652 0.00269
Si11 0.00325 -0.01188 -0.00989
Si12 -0.00162 0.00600 0.01524
Ge1 -0.00120 0.00031 0.00585
Ge2 0.14366 0.03359 -0.19221
Ge3 0.00316 -0.00435 -0.01099
Ge4 0.00320 0.00405 -0.05087
Sn1 -0.00037 -0.00171 0.00379
Sn2 -0.00096 0.01001 0.00442
Sn3 0.00457 -0.00583 0.00591
Sn4 -0.00057 0.00090 0.00365

O27 moved by 0.01500 0.00000 0.00001; energy -69521.141902
O1 -0.00078 0.00103 0.00011
O2 0.00035 -0.00011 -0.00076
O3 0.00002 0.00090 -0.00005
O4 0.00051 0.00018 -0.00062
O5 -0.00049 0.00033 -0.00004
O6 0.00061 -0.00026 -0.00071
O7 0.00075 -0.00102 -0.00061
O8 0.00018 0.00021 0.00044
O9 0.00043 -0.00075 -0.00001
O10 0.00071 -0.00031 0.00007
O11 -0.00073 -0.00037 0.00093
O12 0.00030 0.00060 -0.00071
O13 0.00036 -0.00063 -0.00088
O14 -0.00043 0.00064 0.00067
O15 0.00073 0.00031 -0.00009
O16 -0.00092 -0.00030 -0.00016
O17 0.00006 -0.00002 0.00017
O18 0.00008 0.00033 -0.00041
O19 0.02300 -0.02065 0.00531
O20 -0.00053 -0.00111 0.00130
O21 0.00092 0.00120 0.00319
O22 0.00609 -0.02021 -0.01029
O23 0.01484 -0.00415 0.00127
O24 0.00029 -0.00642 -0.01029
O25 0.00066 -0.00113 0.00014
O26 -0.00100 0.00919 0.00107
O27 -0.14632 0.12967 0.02449
O28 -0.00089 -0.00002 -0.00048
O29 0.00096 -0.00004 -0.00084
O30 0.01442 0.02177 0.01395
O31 0.00275 -0.00211 -0.00066
O32 -0.00017 -0.00139 -0.00028
O33 0.00005 0.00036 0.00007
O34 0.00258 -0.00075 0.00067
O35 -0.00672 0.00137 -0.01301
O36 -0.00021 -0.00060 0.00089
Si1 0.00003 -0.00073 -0.00086
Si2 -0.00100 -0.00097 -0.00228
Si3 0.00049 0.00081 0.00243
Si4 0.00012 0.00015 0.00213
Si5 -0.00049 -0.00053 -0.00163
Si6 -0.00093 0.00085 -0.00083
Si7 0.00068 -0.00089 0.00112
Si8 0.00059 -0.00153 -0.00347
Si9 0.04237 0.00829 0.02028
Si10 0.00163 0.00184 0.00071
Si11 -0.01701 -0.00155 0.00648
Si12 0.00115 0.00258 0.00420
Ge1 -0.00091 0.00056 0.00027
Ge2 -0.01307 0.00133 0.00179
Ge3 -0.00190 0.00184 -0.00440
Ge4 0.07880 -0.11653 -0.04325
Sn1 0.00016 -0.00086 0.00065
Sn2 -0.00360 -0.00159 0.00192
Sn3 0.00055 0.00095 0.00066
Sn4 -0.00009 0.00027 0.00027

O27 moved by -0.01500 0.00000 -0.00001; energy -69521.141908
O1 -0.00066 0.00099 0.00045
O2 0.00018 -0.00022 -0.00037
O3 -0.00002 0.00106 0.00023
O4 0.00062 0.00016 -0.00035
O5 -0.00055 0.00039 0.00063
O6 0.00060 -0.00011 -0.00005
O7 0.00092 -0.00121 -0.00030
O8 0.00006 0.00017 0.00078
O9 0.00039 -0.00058 0.00039
O10 0.00050 0.00017 0.00062
O11 -0.00045 0.00006 0.00084
O12 0.00023 0.00052 -0.00039
O13 0.00037 -0.00059 -0.00063
O14 -0.00038 0.00067 0.00108
O15 0.00062 -0.00068 0.00028
O16 -0.00089 -0.00014 0.00032
O17 -0.00002 -0.00007 0.00056
O18 -0.00002 0.00051 -0.00042
O19 -0.02328 0.02132 -0.00436
O20 -0.00033 -0.00051 0.00023
O21 -0.00016 -0.00019 -0.00247
O22 -0.00697 0.02150 0.00981
O23 -0.01615 0.00325 0.00022
O24 0.00012 0.00603 0.00827
O25 -0.00007 -0.00062 -0.00081
O26 0.00104 -0.00871 -0.00162
O27 0.14664 -0.12529 -0.02144
O28 0.00091 -0.00030 0.00098
O29 -0.00101 -0.00114 0.00158
O30 -0.01324 -0.02035 -0.01480
O31 -0.00242 0.00280 0.00057
O32 0.00021 0.00279 0.00094
O33 0.00019 0.00085 -0.00012
O34 -0.00249 -0.00098 -0.00292
O35 0.00785 0.00115 0.01161
O36 -0.00031 -0.00132 0.00048
Si1 0.00052 -0.00125 -0.00061
Si2 -0.00104 -0.00098 -0.00299
Si3 0.00039 0.00115 0.00144
Si4 0.00011 0.00011 0.00137
Si5 -0.00096 -0.00121 -0.00286
Si6 -0.00083 0.00098 -0.00163
Si7 0.00077 -0.00095 0.00027
Si8 0.00178 0.00270 -0.00177
Si9 -0.04571 -0.01269 -0.01731
Si10 0.00020 -0.00078 0.00173
Si11 0.01846 0.00118 -0.00518
Si12 -0.00181 -0.00256 -0.00589
Ge1 -0.00090 0.00062 -0.00049
Ge2 0.01178 -0.00083 -0.00243
Ge3 0.00223 -0.00265 0.00309
Ge4 -0.07904 0.11380 0.04387
Sn1 0.00008 -0.00074 0.00047
Sn2 0.00277 0.00357 -0.00089
Sn3 -0.00093 -0.00071 0.00014
Sn4 0.00009 -0.00014 -0.00011

O27 moved by -0.00075 0.01498 0.00001; energy -69521.139472
O1 -0.00039 0.00087 0.00120
O2 -0.00005 -0.00030 0.00030
O3 -0.00012 0.00151 0.00139
O4 0.00082 0.00017 0.00026
O5 -0.00067 0.00062 0.00213
O6 0.00040 0.00004 0.00158
O7 0.00108 -0.00125 0.00034
O8 -0.00023 0.00004 0.00153
O9 0.00031 -0.00020 0.00127
O10 0.00074 -0.00028 0.00115
O11 -0.00078 -0.00011 0.00193
O12 0.00011 0.00040 0.00027
O13 0.00040 -0.00049 -0.00009
O14 -0.00034 0.00058 0.00156
O15 0.00004 0.00022 0.00110
O16 -0.00077 0.00002 0.00134
O17 -0.00022 -0.00016 0.00133
O18 0.00101 0.00185 0.00090
O19 -0.02456 0.02005 -0.00871
O20 0.00134 0.00298 -0.00397
O21 0.00103 -0.00466 -0.00176
O22 -0.02539 0.04330 0.02240
O23 -0.00316 0.00257 -0.01283
O24 -0.00504 0.00595 0.01705
O25 -0.00061 0.00003 -0.00329
O26 0.01104 0.03435 -0.00007
O27 0.12813 -0.46169 -0.28090
O28 0.00172 -0.00050 0.00312
O29 -0.00197 -0.00167 0.00385
O30 0.02064 0.01400 0.01620
O31 -0.00052 0.02227 -0.00581
O32 0.00067 0.00692 0.00216
O33 0.00025 0.00135 -0.00078
O34 -0.00316 0.00250 -0.01382
O35 -0.00111 -0.01348 0.00677
O36 -0.00097 -0.00236 0.00181
Si1 0.00032 -0.00104 -0.00333
Si2 -0.00114 -0.00093 -0.00454
Si3 0.00031 0.00116 0.00012
Si4 0.00002 -0.00008 -0.00031
Si5 -0.00070 -0.00089 -0.00482
Si6 -0.00063 0.00069 -0.00351
Si7 0.00098 -0.00102 -0.00162
Si8 0.00237 0.00514 -0.00394
Si9 0.00858 0.11864 0.12610
Si10 -0.00092 -0.00585 0.00380
Si11 0.01279 -0.02125 0.02195
Si12 -0.00223 -0.00646 -0.01428
Ge1 -0.00084 0.00066 -0.00203
Ge2 -0.00893 -0.02639 0.02094
Ge3 -0.00029 0.00225 0.01596
Ge4 -0.11314 0.25981 0.08621
Sn1 0.00039 -0.00002 -0.00009
Sn2 0.00161 0.00853 0.00272
Sn3 0.00144 -0.00750 0.00065
Sn4 0.00036 -0.00083 -0.00087

O27 moved by 0.00075 -0.01498 -0.00001; energy -69521.139386
O1 -0.00105 0.00116 -0.00065
O2 0.00059 -0.00003 -0.00144
O3 0.00012 0.00045 -0.00122
O4 0.00030 0.00017 -0.00125
O5 -0.00037 0.00010 -0.00155
O6 0.00082 -0.00041 -0.00236
O7 0.00059 -0.00097 -0.00126
O8 0.00046 0.00034 -0.00032
O9 0.00051 -0.00113 -0.00089
O10 0.00048 0.00013 -0.00047
O11 -0.00040 -0.00021 -0.00017
O12 0.00042 0.00073 -0.00138
O13 0.00034 -0.00074 -0.00143
O14 -0.00047 0.00072 0.00019
O15 0.00130 -0.00055 -0.00091
O16 -0.00105 -0.00046 -0.00119
O17 0.00026 0.00008 -0.00061
O18 -0.00095 -0.00102 -0.00171
O19 0.02459 -0.01914 0.00975
O20 -0.00223 -0.00463 0.00551
O21 -0.00028 0.00570 0.00255
O22 0.02394 -0.04129 -0.02227
O23 0.00183 -0.00384 0.01447
O24 0.00565 -0.00634 -0.01929
O25 0.00122 -0.00179 0.00264
O26 -0.01140 -0.03488 -0.00068
O27 -0.14186 0.47910 0.28215
O28 -0.00172 0.00019 -0.00265
O29 0.00193 0.00051 -0.00315
O30 -0.01941 -0.01313 -0.01703
O31 0.00077 -0.02167 0.00575
O32 -0.00063 -0.00556 -0.00152
O33 -0.00001 -0.00015 0.00072
O34 0.00324 -0.00420 0.01170
O35 0.00227 0.01599 -0.00866
O36 0.00045 0.00045 -0.00043
Si1 0.00023 -0.00092 0.00187
Si2 -0.00090 -0.00102 -0.00071
Si3 0.00057 0.00080 0.00377
Si4 0.00021 0.00035 0.00383
Si5 -0.00074 -0.00084 0.00036
Si6 -0.00114 0.00113 0.00107
Si7 0.00047 -0.00082 0.00302
Si8 0.00000 -0.00402 -0.00129
Si9 -0.01036 -0.11957 -0.11324
Si10 0.00275 0.00697 -0.00136
Si11 -0.01125 0.02110 -0.02058
Si12 0.00159 0.00651 0.01268
Ge1 -0.00098 0.00052 0.00183
Ge2 0.00791 0.02687 -0.02186
Ge3 0.00065 -0.00302 -0.01741
Ge4 0.12557 -0.27813 -0.09357
Sn1 -0.00015 -0.00158 0.00122
Sn2 -0.00248 -0.00668 -0.00165
Sn3 -0.00184 0.00773 0.00009
Sn4 -0.00036 0.00096 0.00104

O27 moved by -0.00084 -0.00141 0.01491; energy -69521.140365
O1 0.00055 0.00044 0.00370
O2 -0.00107 -0.00091 0.00288
O3 -0.00025 0.00252 0.00361
O4 0.00157 0.00039 0.00235
O5 -0.00099 0.00118 0.00701
O6 0.00004 0.00078 0.00657
O7 0.00216 -0.00216 0.00297
O8 -0.00113 -0.00035 0.00401
O9 0.00005 0.00093 0.00395
O10 0.00101 0.00104 0.00379
O11 -0.00064 0.00039 0.00349
O12 -0.00027 -0.00002 0.00231
O13 0.00044 -0.00005 0.00175
O14 -0.00040 0.00110 0.00370
O15 0.00242 -0.00272 0.00389
O16 0.00016 0.00010 0.00468
O17 -0.00124 -0.00108 0.00356
O18 -0.00005 0.00102 0.00130
O19 -0.00283 0.00126 -0.01423
O20 0.00012 -0.00280 0.00107
O21 0.00315 -0.00095 0.00764
O22 -0.01168 0.02121 -0.00479
O23 -0.00058 -0.01111 -0.01452
O24 -0.00806 0.01881 0.01710
O25 0.00090 -0.00200 0.00009
O26 0.00993 0.01874 -0.01295
O27 0.01794 -0.24935 -0.37922
O28 0.00151 0.00113 0.00364
O29 -0.00113 -0.00066 0.00529
O30 0.01803 0.01881 -0.00406
O31 -0.00005 0.00633 -0.00840
O32 0.00013 0.00556 0.00217
O33 0.00108 0.00079 0.00323
O34 -0.00175 -0.00431 -0.01220
O35 -0.01228 0.00182 0.04873
O36 -0.00222 -0.00285 0.00515
Si1 0.00083 -0.00294 -0.00585
Si2 -0.00140 -0.00088 -0.00979
Si3 0.00028 0.00182 -0.00563
Si4 -0.00033 -0.00084 -0.00575
Si5 -0.00165 -0.00262 -0.01108
Si6 -0.00026 0.00131 -0.00960
Si7 0.00159 -0.00117 -0.00768
Si8 0.00294 0.00028 -0.01086
Si9 0.01643 0.11498 0.26334
Si10 0.00019 -0.00035 -0.00207
Si11 0.00549 -0.00348 0.03807
Si12 -0.00383 -0.00788 -0.01389
Ge1 -0.00061 0.00075 -0.00660
Ge2 -0.00349 -0.00508 0.02149
Ge3 -0.00622 0.00937 0.00069
Ge4 -0.03401 0.05877 0.06543
Sn1 0.00061 0.00022 -0.00347
Sn2 0.00808 0.01618 -0.00362
Sn3 0.00032 -0.00135 0.00131
Sn4 0.00047 -0.00012 -0.00367

O27 moved by 0.00084 0.00141 -0.01491; energy -69521.140461
O1 -0.00197 0.00159 -0.00312
O2 0.00159 0.00057 -0.00399
O3 0.00025 -0.00055 -0.00342
O4 -0.00044 -0.00005 -0.00330
O5 -0.00005 -0.00046 -0.00637
O6 0.00117 -0.00115 -0.00729
O7 -0.00047 -0.00008 -0.00386
O8 0.00136 0.00073 -0.00277
O9 0.00076 -0.00225 -0.00354
O10 0.00019 -0.00115 -0.00306
O11 -0.00053 -0.00067 -0.00171
O12 0.00079 0.00114 -0.00340
O13 0.00029 -0.00117 -0.00325
O14 -0.00041 0.00020 -0.00192
O15 -0.00105 0.00230 -0.00368
O16 -0.00197 -0.00053 -0.00449
O17 0.00126 0.00098 -0.00280
O18 0.00013 -0.00015 -0.00215
O19 0.00186 0.00028 0.01484
O20 -0.00100 0.00120 0.00048
O21 -0.00247 0.00195 -0.00704
O22 0.01058 -0.01972 0.00414
O23 -0.00062 0.00987 0.01617
O24 0.00870 -0.01935 -0.01919
O25 -0.00030 0.00026 -0.00073
O26 -0.00985 -0.01797 0.01252
O27 -0.02052 0.23524 0.35962
O28 -0.00148 -0.00146 -0.00312
O29 0.00106 -0.00054 -0.00453
O30 -0.01674 -0.01752 0.00280
O31 0.00033 -0.00544 0.00823
O32 -0.00008 -0.00416 -0.00148
O33 -0.00083 0.00042 -0.00325
O34 0.00175 0.00257 0.00968
O35 0.01297 0.00078 -0.04832
O36 0.00170 0.00092 -0.00376
Si1 -0.00027 0.00091 0.00438
Si2 -0.00064 -0.00108 0.00447
Si3 0.00061 0.00016 0.00945
Si4 0.00056 0.00110 0.00920
Si5 0.00018 0.00086 0.00652
Si6 -0.00150 0.00052 0.00709
Si7 -0.00014 -0.00067 0.00901
Si8 -0.00057 0.00093 0.00560
Si9 -0.01712 -0.10506 -0.24153
Si10 0.00163 0.00139 0.00447
Si11 -0.00388 0.00304 -0.03645
Si12 0.00318 0.00788 0.01210
Ge1 -0.00121 0.00043 0.00633
Ge2 0.00233 0.00520 -0.02188
Ge3 0.00662 -0.01022 -0.00211
Ge4 0.03453 -0.05809 -0.06216
Sn1 -0.00037 -0.00182 0.00457
Sn2 -0.00874 -0.01390 0.00468
Sn3 -0.00069 0.00155 -0.00044
Sn4 -0.00047 0.00024 0.00380

O28 moved by 0.01500 0.00000 0.00001; energy -69521.138474
O1 -0.00007 0.00071 0.00162
O2 -0.00012 -0.00034 0.00048
O3 -0.00009 0.00137 0.00123
O4 0.00054 0.00073 0.00020
O5 -0.00068 0.00068 0.00229
O6 0.00044 -0.00003 0.00170
O7 0.00124 -0.00131 0.00061
O8 -0.00039 -0.00016 0.00196
O9 0.00051 -0.00057 0.00055
O10 0.00092 -0.00003 0.00122
O11 -0.00079 -0.00034 0.00175
O12 0.00053 0.00071 0.00007
O13 0.00045 -0.00006 0.00018
O14 -0.00040 0.00090 0.00168
O15 0.00107 -0.00010 0.00152
O16 -0.00220 0.00111 0.00304
O17 -0.00051 -0.00096 -0.00301
O18 -0.00044 -0.00005 0.00067
O19 0.00062 -0.00014 0.00351
O20 -0.00381 -0.00596 0.00009
O21 0.00678 -0.02499 -0.01306
O22 -0.00053 0.00066 -0.00005
O23 0.00042 -0.00144 -0.00182
O24 0.01282 0.00777 0.02214
O25 0.00303 -0.00699 -0.00216
O26 -0.00182 -0.00050 0.00065
O27 -0.00129 0.00141 0.00126
O28 -0.60842 0.20201 -0.18969
O29 0.11811 0.00447 -0.00382
O30 0.00074 0.00058 -0.00042
O31 0.00029 -0.00096 0.00050
O32 0.02461 -0.03120 0.01058
O33 -0.00243 -0.00382 -0.00613
O34 0.00056 -0.00101 0.00043
O35 0.00020 0.00111 0.00031
O36 -0.00396 -0.01532 0.00717
Si1 0.00041 -0.00083 -0.00272
Si2 -0.00158 -0.00104 -0.00601
Si3 0.00032 0.00096 -0.00033
Si4 0.00016 -0.00072 -0.00057
Si5 -0.00080 -0.00119 -0.00459
Si6 -0.00071 0.00095 -0.00376
Si7 0.00078 -0.00020 -0.00188
Si8 0.11837 -0.12659 0.02771
Si9 -0.00141 -0.00248 0.00078
Si10 0.01044 0.02169 0.00825
Si11 0.00069 0.00124 0.00136
Si12 0.31877 -0.02939 0.14266
Ge1 -0.00149 -0.00050 -0.00050
Ge2 -0.00182 0.00169 -0.00271
Ge3 -0.00508 0.00721 0.00507
Ge4 0.00779 -0.00031 -0.00952
Sn1 0.00331 0.00269 0.00099
Sn2 -0.00039 0.00092 -0.00086
Sn3 -0.00015 0.00044 -0.00084
Sn4 0.00644 -0.00248 0.00023

O28 moved by -0.01500 0.00000 -0.00001; energy -69521.138605
O1 -0.00135 0.00132 -0.00104
O2 0.00064 0.00001 -0.00159
O3 0.00009 0.00060 -0.00103
O4 0.00059 -0.00038 -0.00115
O5 -0.00036 0.00004 -0.00165
O6 0.00077 -0.00033 -0.00242
O7 0.00044 -0.00093 -0.00149
O8 0.00062 0.00054 -0.00072
O9 0.00030 -0.00075 -0.00013
O10 0.00029 -0.00010 -0.00050
O11 -0.00039 0.00004 0.00003
O12 0.00000 0.00041 -0.00116
O13 0.00028 -0.00116 -0.00168
O14 -0.00041 0.00041 0.00010
O15 0.00029 -0.00028 -0.00130
O16 0.00039 -0.00157 -0.00286
O17 0.00050 0.00088 0.00380
O18 0.00051 0.00089 -0.00148
O19 -0.00125 0.00136 -0.00276
O20 0.00289 0.00429 0.00144
O21 -0.00567 0.02579 0.01368
O22 -0.00047 0.00048 -0.00053
O23 -0.00165 0.00021 0.00337
O24 -0.01251 -0.00791 -0.02357
O25 -0.00239 0.00515 0.00149
O26 0.00185 0.00112 -0.00120
O27 0.00051 -0.00195 -0.00197
O28 0.58213 -0.21061 0.17774
O29 -0.11837 -0.00475 0.00413
O30 0.00041 0.00056 -0.00070
O31 0.00002 0.00172 -0.00061
O32 -0.02410 0.03181 -0.00952
O33 0.00264 0.00499 0.00604
O34 -0.00051 -0.00072 -0.00277
O35 0.00076 0.00142 -0.00148
O36 0.00374 0.01315 -0.00559
Si1 0.00015 -0.00117 0.00122
Si2 -0.00046 -0.00091 0.00069
Si3 0.00056 0.00101 0.00414
Si4 0.00006 0.00096 0.00402
Si5 -0.00065 -0.00055 0.00005
Si6 -0.00105 0.00088 0.00125
Si7 0.00068 -0.00164 0.00321
Si8 -0.12133 0.13800 -0.03530
Si9 -0.00114 -0.00086 0.00422
Si10 -0.00847 -0.02039 -0.00572
Si11 0.00082 -0.00163 0.00013
Si12 -0.28881 0.02745 -0.13004
Ge1 -0.00031 0.00170 0.00024
Ge2 0.00060 -0.00132 0.00209
Ge3 0.00540 -0.00790 -0.00635
Ge4 -0.00718 0.00137 0.01175
Sn1 -0.00297 -0.00423 0.00011
Sn2 -0.00037 0.00116 0.00189
Sn3 -0.00023 -0.00022 0.00165
Sn4 -0.00651 0.00256 -0.00013

O28 moved by -0.00075 0.01498 0.00001; energy -69521.140341
O1 -0.00090 0.00196 0.00047
O2 0.00019 -0.00023 -0.00038
O3 0.00000 0.00103 0.00037
O4 0.00118 -0.00161 -0.00082
O5 -0.00063 0.00019 0.00052
O6 0.00051 0.00001 0.00030
O7 0.00092 -0.00118 -0.00024
O8 0.00019 0.00038 0.00083
O9 0.00010 -0.00048 0.00168
O10 0.00068 -0.00004 0.00057
O11 -0.00063 -0.00017 0.00112
O12 -0.00063 -0.00155 -0.00015
O13 0.00074 -0.00039 -0.00104
O14 -0.00041 0.00077 0.00106
O15 0.00077 -0.00021 0.00038
O16 -0.00599 0.00844 0.00129
O17 -0.00183 -0.00245 0.00609
O18 -0.00004 0.00037 -0.00018
O19 0.00014 -0.00017 0.00122
O20 0.00439 0.00919 -0.00138
O21 -0.02136 0.04537 0.02456
O22 -0.00036 0.00106 0.00015
O23 -0.00181 0.00281 0.00469
O24 0.00260 -0.01072 0.00590
O25 -0.00591 0.01086 -0.00156
O26 -0.00021 -0.00110 -0.00163
O27 -0.00019 -0.00073 0.00082
O28 0.24490 -0.34608 0.06636
O29 -0.01037 -0.01487 0.00176
O30 0.00043 0.00081 0.00013
O31 -0.00003 0.00154 -0.00055
O32 -0.03175 0.02965 -0.01340
O33 -0.00006 0.00981 0.00365
O34 0.00018 -0.00098 -0.00147
O35 0.00023 0.00103 -0.00001
O36 -0.00452 0.02990 -0.02471
Si1 0.00031 -0.00099 -0.00122
Si2 -0.00168 -0.00209 -0.00243
Si3 0.00041 0.00097 0.00147
Si4 0.00048 0.00131 0.00252
Si5 -0.00075 -0.00104 -0.00292
Si6 -0.00089 0.00107 -0.00170
Si7 0.00090 -0.00192 -0.00020
Si8 -0.13881 0.23351 -0.04418
Si9 -0.00107 -0.00196 0.00135
Si10 -0.00467 -0.03005 0.00082
Si11 0.00057 -0.00278 -0.00107
Si12 -0.02485 0.06600 -0.01750
Ge1 -0.00010 0.00576 -0.00330
Ge2 -0.00164 0.00083 0.00096
Ge3 0.00513 -0.02287 -0.00568
Ge4 0.00168 0.00470 -0.00096
Sn1 -0.00693 -0.01482 0.00645
Sn2 -0.00035 0.00133 0.00023
Sn3 -0.00010 0.00003 0.00024
Sn4 0.00185 -0.00921 -0.00926

O28 moved by 0.00075 -0.01498 -0.00001; energy -69521.140433
O1 -0.00054 0.00007 0.00007
O2 0.00034 -0.00010 -0.00076
O3 0.00000 0.00093 -0.00020
O4 -0.00005 0.00194 -0.00016
O5 -0.00041 0.00053 0.00008
O6 0.00070 -0.00038 -0.00106
O7 0.00075 -0.00105 -0.00067
O8 0.00005 0.00000 0.00038
O9 0.00071 -0.00085 -0.00129
O10 0.00053 -0.00009 0.00012
O11 -0.00054 -0.00012 0.00065
O12 0.00116 0.00267 -0.00094
O13 -0.00001 -0.00084 -0.00048
O14 -0.00040 0.00053 0.00070
O15 0.00058 -0.00017 -0.00020
O16 0.00418 -0.00887 -0.00114
O17 0.00188 0.00241 -0.00535
O18 0.00012 0.00048 -0.00067
O19 -0.00080 0.00141 -0.00057
O20 -0.00522 -0.01075 0.00294
O21 0.02148 -0.04343 -0.02313
O22 -0.00064 0.00007 -0.00073
O23 0.00054 -0.00399 -0.00300
O24 -0.00249 0.01033 -0.00809
O25 0.00647 -0.01256 0.00089
O26 0.00029 0.00176 0.00103
O27 -0.00056 0.00012 -0.00158
O28 -0.22655 0.32914 -0.06072
O29 0.00966 0.01335 -0.00094
O30 0.00071 0.00032 -0.00124
O31 0.00034 -0.00073 0.00044
O32 0.03247 -0.02847 0.01441
O33 0.00033 -0.00863 -0.00370
O34 -0.00014 -0.00075 -0.00092
O35 0.00073 0.00150 -0.00118
O36 0.00369 -0.03128 0.02552
Si1 0.00024 -0.00101 -0.00023
Si2 -0.00036 0.00013 -0.00282
Si3 0.00048 0.00099 0.00240
Si4 -0.00024 -0.00104 0.00098
Si5 -0.00070 -0.00070 -0.00157
Si6 -0.00087 0.00076 -0.00075
Si7 0.00055 0.00007 0.00159
Si8 0.12630 -0.21673 0.03450
Si9 -0.00147 -0.00134 0.00369
Si10 0.00642 0.03100 0.00155
Si11 0.00094 0.00234 0.00251
Si12 0.02204 -0.06573 0.01474
Ge1 -0.00171 -0.00457 0.00303
Ge2 0.00045 -0.00053 -0.00150
Ge3 -0.00474 0.02202 0.00428
Ge4 -0.00125 -0.00361 0.00348
Sn1 0.00711 0.01321 -0.00530
Sn2 -0.00041 0.00076 0.00084
Sn3 -0.00028 0.00018 0.00060
Sn4 -0.00182 0.00930 0.00949

O28 moved by -0.00084 -0.00141 0.01491; energy -69521.141798
O1 0.00013 0.00069 0.00275
O2 -0.00077 -0.00070 0.00222
O3 -0.00023 0.00206 0.00320
O4 0.00118 -0.00010 0.00177
O5 -0.00088 0.00099 0.00563
O6 0.00006 0.00057 0.00506
O7 0.00192 -0.00165 0.00236
O8 -0.00083 -0.00012 0.00328
O9 0.00003 0.00069 0.00382
O10 0.00143 0.00003 0.00261
O11 -0.00111 -0.00063 0.00318
O12 -0.00013 0.00030 0.00133
O13 0.00057 -0.00023 0.00117
O14 -0.00039 0.00128 0.00295
O15 0.00166 0.00011 0.00388
O16 -0.00147 0.00035 0.00399
O17 -0.00134 0.00273 0.00747
O18 -0.00118 -0.00078 0.00247
O19 0.00099 -0.00030 0.00482
O20 0.00044 -0.00102 -0.00290
O21 -0.00781 0.01975 -0.00488
O22 -0.00023 0.00086 0.00096
O23 -0.00039 0.00052 -0.00019
O24 0.02392 0.00860 0.01963
O25 -0.00253 -0.00115 -0.00633
O26 -0.00194 -0.00130 0.00499
O27 -0.00108 0.00250 0.00304
O28 -0.16984 0.07345 -0.16454
O29 -0.00173 -0.00243 -0.01872
O30 0.00058 0.00054 0.00071
O31 -0.00002 -0.00129 0.00113
O32 0.01329 -0.01468 -0.00748
O33 -0.00357 -0.00283 -0.01197
O34 0.00094 -0.00101 0.00332
O35 -0.00040 0.00057 0.00196
O36 0.00664 -0.03383 0.00931
Si1 0.00062 -0.00063 -0.00605
Si2 -0.00162 -0.00097 -0.00824
Si3 0.00012 0.00103 -0.00400
Si4 -0.00050 -0.00067 -0.00446
Si5 -0.00095 -0.00173 -0.00836
Si6 -0.00043 0.00109 -0.00805
Si7 0.00163 -0.00154 -0.00592
Si8 0.03124 -0.04946 0.06433
Si9 -0.00120 -0.00286 -0.00226
Si10 0.00572 0.01147 0.01745
Si11 0.00040 0.00091 -0.00073
Si12 0.09583 -0.01201 0.09892
Ge1 0.00037 0.00222 -0.00644
Ge2 -0.00009 0.00310 -0.00706
Ge3 0.00130 -0.00344 0.00513
Ge4 0.00458 -0.00150 -0.01447
Sn1 0.00610 0.00693 0.00109
Sn2 -0.00020 0.00085 -0.00300
Sn3 -0.00013 0.00080 -0.00293
Sn4 0.00129 -0.00611 0.00311

O28 moved by 0.00084 0.00141 -0.01491; energy -69521.141789
O1 -0.00155 0.00133 -0.00218
O2 0.00129 0.00037 -0.00334
O3 0.00023 -0.00009 -0.00300
O4 -0.00006 0.00045 -0.00274
O5 -0.00016 -0.00027 -0.00500
O6 0.00115 -0.00094 -0.00579
O7 -0.00023 -0.00058 -0.00325
O8 0.00106 0.00050 -0.00205
O9 0.00079 -0.00201 -0.00344
O10 -0.00021 -0.00016 -0.00191
O11 -0.00007 0.00033 -0.00140
O12 0.00067 0.00082 -0.00242
O13 0.00016 -0.00100 -0.00267
O14 -0.00042 0.00002 -0.00118
O15 -0.00030 -0.00049 -0.00368
O16 -0.00032 -0.00082 -0.00383
O17 0.00144 -0.00290 -0.00689
O18 0.00125 0.00163 -0.00330
O19 -0.00163 0.00152 -0.00408
O20 -0.00130 -0.00062 0.00443
O21 0.00861 -0.01878 0.00550
O22 -0.00078 0.00028 -0.00155
O23 -0.00084 -0.00174 0.00173
O24 -0.02298 -0.00855 -0.02109
O25 0.00314 -0.00062 0.00567
O26 0.00198 0.00192 -0.00548
O27 0.00031 -0.00304 -0.00376
O28 0.16716 -0.07348 0.16501
O29 0.00151 0.00121 0.01960
O30 0.00057 0.00060 -0.00184
O31 0.00032 0.00204 -0.00125
O32 -0.01307 0.01603 0.00806
O33 0.00383 0.00403 0.01195
O34 -0.00090 -0.00072 -0.00566
O35 0.00137 0.00197 -0.00314
O36 -0.00736 0.03243 -0.00803
Si1 -0.00007 -0.00136 0.00457
Si2 -0.00042 -0.00098 0.00294
Si3 0.00076 0.00094 0.00783
Si4 0.00073 0.00092 0.00792
Si5 -0.00051 -0.00002 0.00384
Si6 -0.00133 0.00073 0.00555
Si7 -0.00018 -0.00029 0.00727
Si8 -0.02856 0.04986 -0.06840
Si9 -0.00135 -0.00048 0.00728
Si10 -0.00394 -0.01043 -0.01506
Si11 0.00112 -0.00130 0.00224
Si12 -0.09461 0.01180 -0.10177
Ge1 -0.00220 -0.00107 0.00621
Ge2 -0.00109 -0.00272 0.00645
Ge3 -0.00099 0.00277 -0.00639
Ge4 -0.00403 0.00252 0.01669
Sn1 -0.00586 -0.00849 -0.00001
Sn2 -0.00056 0.00123 0.00404
Sn3 -0.00025 -0.00057 0.00375
Sn4 -0.00130 0.00629 -0.00295

O29 moved by 0.01500 0.00000 0.00001; energy -69521.138383
O1 -0.00109 0.00153 -0.00064
O2 0.00054 -0.00004 -0.00133
O3 0.00007 0.00069 -0.00072
O4 0.00080 -0.00074 -0.00113
O5 -0.00041 0.00007 -0.00120
O6 0.00071 -0.00027 -0.00180
O7 0.00055 -0.00098 -0.00122
O8 0.00049 0.00049 -0.00028
O9 0.00024 -0.00079 0.00014
O10 0.00038 -0.00009 -0.00026
O11 -0.00044 -0.00001 0.00028
O12 -0.00029 -0.00014 -0.00110
O13 0.00050 -0.00090 -0.00157
O14 -0.00041 0.00049 0.00031
O15 0.00037 -0.00024 -0.00093
O16 -0.00101 0.00113 -0.00100
O17 0.00193 0.00166 0.00295
O18 0.00039 0.00079 -0.00118
O19 -0.00147 0.00115 -0.00275
O20 0.00209 0.00414 0.00126
O21 0.01326 0.02109 0.02011
O22 -0.00034 0.00049 -0.00023
O23 -0.00166 0.00046 0.00381
O24 0.00722 0.00041 -0.02888
O25 -0.00197 0.00225 0.00057
O26 0.00205 0.00134 -0.00187
O27 0.00061 -0.00219 -0.00161
O28 0.11826 -0.00469 0.00516
O29 -0.62006 -0.27534 0.13398
O30 0.00033 0.00053 -0.00041
O31 0.00014 0.00202 -0.00028
O32 0.00359 0.01990 -0.00597
O33 0.00148 0.00446 0.00326
O34 -0.00041 -0.00068 -0.00257
O35 0.00061 0.00125 -0.00112
O36 0.03338 0.02216 -0.01425
Si1 0.00018 -0.00112 0.00067
Si2 -0.00103 -0.00144 -0.00043
Si3 0.00052 0.00099 0.00356
Si4 0.00005 0.00109 0.00388
Si5 -0.00067 -0.00066 -0.00062
Si6 -0.00102 0.00092 0.00061
Si7 0.00072 -0.00161 0.00243
Si8 0.29922 0.13820 0.02179
Si9 -0.00105 -0.00080 0.00356
Si10 -0.00458 -0.01122 -0.00322
Si11 0.00080 -0.00187 -0.00077
Si12 0.15225 0.09064 -0.13406
Ge1 -0.00015 0.00235 -0.00197
Ge2 0.00013 -0.00157 0.00178
Ge3 0.00775 -0.01181 -0.00710
Ge4 -0.00520 0.00293 0.00793
Sn1 -0.00598 -0.00540 0.00214
Sn2 -0.00031 0.00124 0.00156
Sn3 -0.00019 -0.00024 0.00133
Sn4 -0.00184 -0.00199 -0.00058

O29 moved by -0.01500 0.00000 -0.00001; energy -69521.138497
O1 -0.00034 0.00050 0.00120
O2 -0.00001 -0.00029 0.00020
O3 -0.00007 0.00127 0.00090
O4 0.00033 0.00107 0.00015
O5 -0.00063 0.00065 0.00180
O6 0.00050 -0.00010 0.00104
O7 0.00113 -0.00125 0.00032
O8 -0.00026 -0.00011 0.00150
O9 0.00057 -0.00054 0.00024
O10 0.00083 -0.00004 0.00096
O11 -0.00073 -0.00029 0.00149
O12 0.00081 0.00125 0.00001
O13 0.00023 -0.00033 0.00006
O14 -0.00040 0.00081 0.00145
O15 0.00098 -0.00014 0.00112
O16 -0.00080 -0.00155 0.00116
O17 -0.00189 -0.00176 -0.00223
O18 -0.00032 0.00007 0.00035
O19 0.00082 0.00009 0.00346
O20 -0.00291 -0.00571 0.00028
O21 -0.01257 -0.01981 -0.01909
O22 -0.00066 0.00064 -0.00035
O23 0.00041 -0.00166 -0.00220
O24 -0.00648 -0.00070 0.02683
O25 0.00256 -0.00399 -0.00122
O26 -0.00197 -0.00069 0.00130
O27 -0.00136 0.00161 0.00085
O28 -0.11821 0.00355 -0.00403
O29 0.59734 0.26778 -0.14701
O30 0.00082 0.00061 -0.00072
O31 0.00016 -0.00123 0.00015
O32 -0.00319 -0.01815 0.00665
O33 -0.00121 -0.00321 -0.00325
O34 0.00045 -0.00105 0.00020
O35 0.00035 0.00128 -0.00007
O36 -0.03340 -0.02347 0.01527
Si1 0.00037 -0.00088 -0.00213
Si2 -0.00101 -0.00052 -0.00484
Si3 0.00036 0.00098 0.00030
Si4 0.00020 -0.00082 -0.00038
Si5 -0.00078 -0.00108 -0.00387
Si6 -0.00075 0.00091 -0.00308
Si7 0.00073 -0.00023 -0.00105
Si8 -0.26817 -0.12307 -0.02404
Si9 -0.00149 -0.00252 0.00148
Si10 0.00633 0.01216 0.00554
Si11 0.00071 0.00145 0.00225
Si12 -0.16011 -0.09853 0.14274
Ge1 -0.00169 -0.00117 0.00173
Ge2 -0.00132 0.00192 -0.00234
Ge3 -0.00734 0.01099 0.00574
Ge4 0.00573 -0.00188 -0.00555
Sn1 0.00611 0.00373 -0.00099
Sn2 -0.00044 0.00085 -0.00051
Sn3 -0.00019 0.00046 -0.00049
Sn4 0.00189 0.00216 0.00075

O29 moved by -0.00075 0.01498 0.00001; energy -69521.141397
O1 -0.00112 0.00204 -0.00051
O2 0.00038 -0.00014 -0.00092
O3 0.00004 0.00085 -0.00025
O4 0.00085 -0.00158 -0.00086
O5 -0.00056 0.00008 -0.00032
O6 0.00060 -0.00012 -0.00100
O7 0.00071 -0.00107 -0.00079
O8 0.00035 0.00050 0.00017
O9 0.00017 -0.00044 0.00091
O10 0.00050 -0.00006 0.00007
O11 -0.00051 -0.00007 0.00061
O12 -0.00041 -0.00102 -0.00022
O13 0.00080 -0.00103 -0.00138
O14 -0.00041 0.00059 0.00061
O15 0.00056 -0.00026 -0.00039
O16 -0.00570 0.00604 0.00050
O17 0.00066 -0.00037 0.00395
O18 0.00020 0.00061 -0.00078
O19 -0.00030 0.00040 -0.00004
O20 0.00483 0.00769 -0.00048
O21 0.02091 0.01470 0.02051
O22 -0.00047 0.00081 -0.00026
O23 -0.00109 0.00103 0.00293
O24 0.00093 -0.01044 -0.00211
O25 -0.00326 0.00916 0.00108
O26 -0.00003 -0.00020 -0.00129
O27 0.00012 -0.00126 -0.00044
O28 -0.00141 -0.01372 -0.00287
O29 -0.23995 -0.22568 0.09798
O30 0.00052 0.00075 -0.00042
O31 -0.00004 0.00131 -0.00067
O32 0.01790 0.04511 -0.01743
O33 -0.00053 0.00842 0.00472
O34 -0.00009 -0.00092 -0.00200
O35 0.00049 0.00127 -0.00071
O36 0.02744 0.01006 -0.01203
Si1 0.00023 -0.00109 -0.00010
Si2 -0.00171 -0.00154 -0.00079
Si3 0.00048 0.00102 0.00269
Si4 0.00044 0.00172 0.00275
Si5 -0.00071 -0.00081 -0.00152
Si6 -0.00095 0.00099 -0.00043
Si7 0.00097 -0.00211 0.00148
Si8 0.09533 0.09597 0.00364
Si9 -0.00114 -0.00168 0.00268
Si10 -0.00516 -0.02680 -0.00496
Si11 0.00080 -0.00200 -0.00004
Si12 0.08269 0.10965 -0.08668
Ge1 -0.00052 0.00403 -0.00315
Ge2 -0.00076 0.00021 0.00161
Ge3 0.00350 -0.01735 -0.00777
Ge4 -0.00082 0.00228 0.00379
Sn1 0.00185 -0.01099 0.00322
Sn2 -0.00038 0.00122 0.00096
Sn3 -0.00017 -0.00003 0.00088
Sn4 0.00295 -0.00571 -0.00413

O29 moved by 0.00075 -0.01498 -0.00001; energy -69521.141408
O1 -0.00031 -0.00001 0.00106
O2 0.00015 -0.00019 -0.00022
O3 -0.00004 0.00112 0.00043
O4 0.00028 0.00191 -0.00011
O5 -0.00048 0.00064 0.00093
O6 0.00061 -0.00025 0.00025
O7 0.00096 -0.00116 -0.00011
O8 -0.00012 -0.00012 0.00105
O9 0.00064 -0.00089 -0.00052
O10 0.00071 -0.00007 0.00063
O11 -0.00066 -0.00023 0.00116
O12 0.00094 0.00214 -0.00087
O13 -0.00007 -0.00020 -0.00013
O14 -0.00040 0.00071 0.00115
O15 0.00079 -0.00012 0.00058
O16 0.00387 -0.00647 -0.00035
O17 -0.00063 0.00029 -0.00322
O18 -0.00013 0.00025 -0.00006
O19 -0.00035 0.00084 0.00072
O20 -0.00575 -0.00937 0.00204
O21 -0.01981 -0.01379 -0.01946
O22 -0.00053 0.00032 -0.00032
O23 -0.00015 -0.00225 -0.00131
O24 -0.00044 0.01022 -0.00007
O25 0.00388 -0.01091 -0.00171
O26 0.00010 0.00086 0.00072
O27 -0.00088 0.00068 -0.00031
O28 0.00119 0.01363 0.00337
O29 0.24124 0.22589 -0.10123
O30 0.00063 0.00039 -0.00070
O31 0.00035 -0.00052 0.00056
O32 -0.01829 -0.04450 0.01871
O33 0.00076 -0.00723 -0.00478
O34 0.00013 -0.00080 -0.00037
O35 0.00047 0.00126 -0.00048
O36 -0.02764 -0.01198 0.01324
Si1 0.00032 -0.00090 -0.00137
Si2 -0.00033 -0.00041 -0.00448
Si3 0.00041 0.00095 0.00117
Si4 -0.00020 -0.00145 0.00073
Si5 -0.00074 -0.00092 -0.00298
Si6 -0.00081 0.00084 -0.00204
Si7 0.00047 0.00026 -0.00010
Si8 -0.09054 -0.09554 -0.00893
Si9 -0.00141 -0.00163 0.00236
Si10 0.00705 0.02793 0.00742
Si11 0.00071 0.00158 0.00150
Si12 -0.08724 -0.10971 0.08857
Ge1 -0.00131 -0.00285 0.00290
Ge2 -0.00043 0.00011 -0.00219
Ge3 -0.00320 0.01662 0.00638
Ge4 0.00131 -0.00122 -0.00138
Sn1 -0.00154 0.00941 -0.00211
Sn2 -0.00037 0.00087 0.00009
Sn3 -0.00021 0.00025 -0.00005
Sn4 -0.00297 0.00577 0.00426

O29 moved by -0.00084 -0.00141 0.01491; energy -69521.140623
O1 0.00026 0.00014 0.00305
O2 -0.00089 -0.00076 0.00248
O3 -0.00028 0.00220 0.00344
O4 0.00109 0.00057 0.00160
O5 -0.00109 0.00110 0.00656
O6 0.00008 0.00054 0.00533
O7 0.00202 -0.00170 0.00263
O8 -0.00092 -0.00032 0.00331
O9 0.00030 0.00082 0.00304
O10 0.00147 0.00004 0.00277
O11 -0.00113 -0.00066 0.00333
O12 -0.00021 0.00101 0.00319
O13 0.00021 -0.00055 0.00146
O14 -0.00039 0.00127 0.00310
O15 0.00175 0.00009 0.00417
O16 0.00169 -0.00217 0.00305
O17 0.00275 0.00262 0.00114
O18 -0.00126 -0.00084 0.00267
O19 0.00187 -0.00067 0.00589
O20 -0.00068 -0.00084 -0.00305
O21 0.01102 0.01462 -0.00429
O22 -0.00034 0.00116 0.00104
O23 -0.00034 0.00050 -0.00069
O24 -0.02481 -0.00065 0.04781
O25 -0.00168 -0.00133 -0.00667
O26 -0.00391 -0.00272 0.00408
O27 -0.00172 0.00338 0.00492
O28 -0.01121 0.00258 -0.01913
O29 0.20761 0.14847 -0.29597
O30 0.00071 0.00067 0.00077
O31 -0.00005 -0.00151 0.00108
O32 -0.00915 -0.02403 -0.00284
O33 -0.00323 -0.00357 -0.01341
O34 0.00118 -0.00111 0.00323
O35 -0.00052 0.00048 0.00239
O36 -0.03036 -0.02203 0.00420
Si1 0.00064 -0.00065 -0.00643
Si2 -0.00088 -0.00033 -0.00847
Si3 0.00010 0.00107 -0.00449
Si4 0.00061 -0.00018 -0.00567
Si5 -0.00096 -0.00174 -0.00874
Si6 -0.00032 0.00102 -0.00875
Si7 0.00141 -0.00099 -0.00619
Si8 0.00827 -0.00886 0.05849
Si9 -0.00141 -0.00346 -0.00317
Si10 0.00575 0.01153 0.01871
Si11 0.00043 0.00077 -0.00047
Si12 -0.15849 -0.11877 0.21006
Ge1 -0.00265 -0.00215 -0.00620
Ge2 -0.00140 0.00334 -0.00671
Ge3 0.00296 -0.00692 0.00585
Ge4 0.00566 0.00017 -0.01446
Sn1 -0.00158 0.00864 0.00189
Sn2 -0.00020 0.00100 -0.00330
Sn3 -0.00009 0.00081 -0.00312
Sn4 0.00228 -0.00108 0.00552

O29 moved by 0.00084 0.00141 -0.01491; energy -69521.140665
O1 -0.00168 0.00188 -0.00246
O2 0.00141 0.00042 -0.00359
O3 0.00028 -0.00022 -0.00323
O4 0.00004 -0.00022 -0.00255
O5 0.00005 -0.00037 -0.00591
O6 0.00113 -0.00091 -0.00603
O7 -0.00033 -0.00053 -0.00351
O8 0.00115 0.00069 -0.00206
O9 0.00050 -0.00214 -0.00263
O10 -0.00025 -0.00017 -0.00205
O11 -0.00005 0.00035 -0.00154
O12 0.00074 0.00010 -0.00430
O13 0.00053 -0.00067 -0.00295
O14 -0.00042 0.00004 -0.00132
O15 -0.00039 -0.00047 -0.00394
O16 -0.00350 0.00174 -0.00285
O17 -0.00274 -0.00273 -0.00038
O18 0.00132 0.00168 -0.00347
O19 -0.00248 0.00188 -0.00509
O20 -0.00021 -0.00083 0.00456
O21 -0.01026 -0.01366 0.00484
O22 -0.00067 -0.00001 -0.00162
O23 -0.00088 -0.00172 0.00219
O24 0.02434 0.00047 -0.04808
O25 0.00230 -0.00049 0.00598
O26 0.00388 0.00329 -0.00458
O27 0.00091 -0.00387 -0.00558
O28 0.01071 -0.00280 0.01939
O29 -0.19115 -0.13948 0.28742
O30 0.00044 0.00047 -0.00190
O31 0.00035 0.00223 -0.00120
O32 0.00905 0.02510 0.00349
O33 0.00347 0.00475 0.01335
O34 -0.00113 -0.00062 -0.00555
O35 0.00148 0.00205 -0.00355
O36 0.03007 0.02031 -0.00281
Si1 -0.00009 -0.00134 0.00491
Si2 -0.00116 -0.00162 0.00314
Si3 0.00078 0.00089 0.00829
Si4 -0.00040 0.00042 0.00910
Si5 -0.00049 -0.00001 0.00417
Si6 -0.00144 0.00081 0.00622
Si7 0.00004 -0.00085 0.00750
Si8 -0.00825 0.00914 -0.06432
Si9 -0.00114 0.00010 0.00816
Si10 -0.00392 -0.01040 -0.01624
Si11 0.00108 -0.00114 0.00200
Si12 0.14490 0.10937 -0.20307
Ge1 0.00086 0.00335 0.00593
Ge2 0.00019 -0.00293 0.00608
Ge3 -0.00267 0.00627 -0.00701
Ge4 -0.00506 0.00088 0.01664
Sn1 0.00188 -0.01017 -0.00082
Sn2 -0.00056 0.00108 0.00432
Sn3 -0.00030 -0.00058 0.00392
Sn4 -0.00228 0.00120 -0.00539

O30 moved by 0.01500 0.00000 0.00001; energy -69521.138399
O1 -0.00099 0.00113 -0.00047
O2 0.00063 0.00015 -0.00149
O3 -0.00013 0.00084 -0.00008
O4 0.00032 0.00011 -0.00112
O5 -0.00044 0.00025 -0.00118
O6 0.00072 -0.00048 -0.00182
O7 0.00047 -0.00058 -0.00143
O8 0.00038 0.00029 -0.00014
O9 0.00048 -0.00099 -0.00060
O10 0.00079 -0.00094 -0.00027
O11 -0.00112 -0.00077 0.00058
O12 0.00039 0.00072 -0.00117
O13 0.00035 -0.00076 -0.00132
O14 -0.00029 0.00026 0.00005
O15 0.00043 0.00110 -0.00089
O16 -0.00119 -0.00027 -0.00094
O17 0.00038 0.00030 -0.00032
O18 0.00129 0.00138 0.00119
O19 -0.00259 0.00300 0.00102
O20 0.00155 0.00018 -0.00096
O21 0.00143 -0.00163 -0.00111
O22 0.11627 -0.00210 0.00328
O23 0.00709 0.00043 -0.02699
O24 -0.00076 0.00095 0.00178
O25 -0.00114 -0.00003 -0.00349
O26 0.00193 0.00501 0.00046
O27 0.01345 0.02031 0.01971
O28 0.00018 -0.00029 0.00026
O29 -0.00027 -0.00066 0.00050
O30 -0.61075 -0.27037 0.15159
O31 0.00213 0.01866 -0.00667
O32 0.00004 0.00235 0.00009
O33 -0.00044 0.00083 -0.00157
O34 0.00108 0.00286 0.00201
O35 0.03443 0.02446 -0.01645
O36 -0.00012 -0.00097 0.00013
Si1 0.00058 0.00047 -0.00204
Si2 -0.00094 -0.00096 -0.00104
Si3 0.00041 0.00058 0.00421
Si4 0.00022 0.00035 0.00339
Si5 -0.00057 0.00022 -0.00020
Si6 -0.00086 0.00021 0.00062
Si7 0.00055 -0.00085 0.00248
Si8 0.00143 0.00151 -0.00142
Si9 0.27888 0.12113 0.02384
Si10 0.00185 -0.00141 0.00334
Si11 0.16397 0.10130 -0.14555
Si12 -0.00040 -0.00158 -0.00224
Ge1 -0.00099 0.00051 0.00126
Ge2 -0.00619 -0.01063 -0.00484
Ge3 -0.00506 0.00175 0.00649
Ge4 0.00870 -0.01077 -0.00497
Sn1 0.00019 -0.00059 0.00164
Sn2 -0.00593 -0.00384 0.00238
Sn3 -0.00177 -0.00186 -0.00050
Sn4 -0.00004 -0.00029 0.00101

O30 moved by -0.01500 0.00000 -0.00001; energy -69521.138262
O1 -0.00043 0.00089 0.00105
O2 -0.00012 -0.00048 0.00038
O3 0.00013 0.00113 0.00029
O4 0.00081 0.00023 0.00016
O5 -0.00061 0.00047 0.00183
O6 0.00049 0.00011 0.00111
O7 0.00121 -0.00166 0.00055
O8 -0.00016 0.00009 0.00138
O9 0.00033 -0.00033 0.00101
O10 0.00042 0.00082 0.00099
O11 -0.00005 0.00048 0.00120
O12 0.00014 0.00040 0.00008
O13 0.00038 -0.00047 -0.00018
O14 -0.00052 0.00104 0.00173
O15 0.00093 -0.00150 0.00111
O16 -0.00062 -0.00017 0.00113
O17 -0.00035 -0.00039 0.00107
O18 -0.00123 -0.00052 -0.00199
O19 0.00195 -0.00177 -0.00031
O20 -0.00245 -0.00183 0.00251
O21 -0.00069 0.00265 0.00188
O22 -0.11720 0.00409 -0.00442
O23 -0.00871 -0.00161 0.02875
O24 0.00110 -0.00121 -0.00362
O25 0.00174 -0.00172 0.00284
O26 -0.00194 -0.00445 -0.00101
O27 -0.01419 -0.02118 -0.02075
O28 -0.00015 -0.00002 0.00025
O29 0.00021 -0.00052 0.00027
O30 0.63584 0.27763 -0.13889
O31 -0.00220 -0.01828 0.00657
O32 0.00000 -0.00095 0.00059
O33 0.00069 0.00037 0.00155
O34 -0.00105 -0.00464 -0.00442
O35 -0.03399 -0.02257 0.01568
O36 -0.00040 -0.00097 0.00128
Si1 0.00000 -0.00247 0.00054
Si2 -0.00110 -0.00100 -0.00428
Si3 0.00047 0.00139 -0.00040
Si4 0.00001 -0.00010 0.00005
Si5 -0.00090 -0.00198 -0.00435
Si6 -0.00089 0.00162 -0.00315
Si7 0.00090 -0.00099 -0.00116
Si8 0.00094 -0.00034 -0.00386
Si9 -0.31146 -0.13826 -0.02176
Si10 -0.00003 0.00247 -0.00093
Si11 -0.15519 -0.09362 0.13647
Si12 -0.00026 0.00158 0.00050
Ge1 -0.00083 0.00067 -0.00153
Ge2 0.00509 0.01110 0.00437
Ge3 0.00543 -0.00255 -0.00791
Ge4 -0.00823 0.01187 0.00728
Sn1 0.00005 -0.00101 -0.00054
Sn2 0.00527 0.00601 -0.00138
Sn3 0.00135 0.00203 0.00130
Sn4 0.00004 0.00042 -0.00088

O30 moved by -0.00075 0.01498 0.00001; energy -69521.141394
O1 -0.00082 0.00104 -0.00001
O2 0.00044 0.00011 -0.00092
O3 -0.00020 0.00109 0.00070
O4 0.00046 0.00017 -0.00074
O5 -0.00052 0.00039 -0.00027
O6 0.00058 -0.00042 -0.00092
O7 0.00056 -0.00019 -0.00113
O8 0.00021 0.00020 0.00031
O9 0.00044 -0.00080 -0.00011
O10 0.00087 -0.00157 0.00009
O11 -0.00119 -0.00151 0.00119
O12 0.00032 0.00064 -0.00080
O13 0.00035 -0.00066 -0.00099
O14 -0.00002 0.00035 0.00033
O15 -0.00346 0.00560 0.00094
O16 -0.00100 -0.00028 -0.00034
O17 0.00016 0.00011 0.00008
O18 -0.00021 -0.00053 0.00233
O19 -0.00389 0.01121 0.00194
O20 -0.00069 -0.00149 -0.00013
O21 0.00082 -0.00035 0.00040
O22 -0.00114 -0.01274 -0.00362
O23 -0.00056 -0.01026 0.00077
O24 -0.00007 0.00160 0.00091
O25 0.00042 -0.00118 -0.00066
O26 0.00489 0.00854 -0.00110
O27 0.01978 0.01336 0.01930
O28 0.00002 0.00010 0.00025
O29 -0.00006 -0.00041 0.00049
O30 -0.24272 -0.22774 0.10751
O31 0.01727 0.04698 -0.02009
O32 -0.00015 0.00156 -0.00031
O33 0.00002 0.00052 -0.00083
O34 -0.00075 0.00628 0.00301
O35 0.02849 0.01273 -0.01451
O36 -0.00026 -0.00095 0.00060
Si1 0.00049 0.00195 -0.00338
Si2 -0.00099 -0.00095 -0.00198
Si3 -0.00025 0.00039 0.00335
Si4 0.00015 0.00018 0.00239
Si5 -0.00034 0.00060 -0.00127
Si6 -0.00068 -0.00008 -0.00056
Si7 0.00065 -0.00083 0.00138
Si8 0.00131 0.00048 -0.00253
Si9 0.08819 0.09027 0.00836
Si10 0.00080 0.00069 0.00310
Si11 0.09370 0.11187 -0.09199
Si12 -0.00035 -0.00172 -0.00139
Ge1 -0.00094 0.00052 0.00043
Ge2 -0.00657 -0.02548 -0.00676
Ge3 -0.00075 0.00148 0.00157
Ge4 0.00361 -0.01613 -0.00603
Sn1 0.00013 -0.00063 0.00095
Sn2 0.00075 -0.00943 0.00377
Sn3 0.00270 -0.00457 -0.00361
Sn4 0.00000 -0.00006 0.00051

O30 moved by 0.00075 -0.01498 -0.00001; energy -69521.141386
O1 -0.00061 0.00098 0.00059
O2 0.00008 -0.00045 -0.00019
O3 0.00020 0.00088 -0.00050
O4 0.00067 0.00018 -0.00022
O5 -0.00052 0.00033 0.00090
O6 0.00063 0.00006 0.00020
O7 0.00112 -0.00204 0.00025
O8 0.00001 0.00018 0.00093
O9 0.00037 -0.00052 0.00051
O10 0.00034 0.00144 0.00062
O11 0.00001 0.00121 0.00059
O12 0.00020 0.00048 -0.00029
O13 0.00038 -0.00056 -0.00051
O14 -0.00079 0.00096 0.00144
O15 0.00482 -0.00598 -0.00072
O16 -0.00081 -0.00016 0.00052
O17 -0.00014 -0.00020 0.00067
O18 0.00027 0.00136 -0.00315
O19 0.00324 -0.01001 -0.00125
O20 -0.00021 -0.00016 0.00168
O21 -0.00008 0.00137 0.00037
O22 0.00036 0.01367 0.00304
O23 -0.00083 0.00901 0.00114
O24 0.00041 -0.00183 -0.00276
O25 0.00019 -0.00058 0.00003
O26 -0.00478 -0.00785 0.00053
O27 -0.02089 -0.01380 -0.02031
O28 0.00001 -0.00041 0.00026
O29 0.00000 -0.00077 0.00027
O30 0.24188 0.22725 -0.10446
O31 -0.01659 -0.04535 0.01932
O32 0.00019 -0.00016 0.00097
O33 0.00023 0.00068 0.00080
O34 0.00081 -0.00799 -0.00534
O35 -0.02785 -0.01019 0.01352
O36 -0.00027 -0.00098 0.00079
Si1 0.00007 -0.00394 0.00189
Si2 -0.00105 -0.00101 -0.00332
Si3 0.00114 0.00158 0.00046
Si4 0.00008 0.00007 0.00106
Si5 -0.00112 -0.00235 -0.00326
Si6 -0.00108 0.00191 -0.00195
Si7 0.00080 -0.00101 -0.00004
Si8 0.00106 0.00069 -0.00275
Si9 -0.09264 -0.09262 -0.00325
Si10 0.00103 0.00040 -0.00069
Si11 -0.08813 -0.11228 0.08970
Si12 -0.00031 0.00172 -0.00033
Ge1 -0.00087 0.00066 -0.00070
Ge2 0.00529 0.02578 0.00612
Ge3 0.00115 -0.00227 -0.00302
Ge4 -0.00300 0.01710 0.00838
Sn1 0.00011 -0.00096 0.00015
Sn2 -0.00157 0.01149 -0.00273
Sn3 -0.00306 0.00484 0.00444
Sn4 0.00000 0.00018 -0.00038

O30 moved by -0.00084 -0.00141 0.01491; energy -69521.140658
O1 0.00033 0.00054 0.00310
O2 -0.00075 -0.00075 0.00209
O3 -0.00003 0.00232 0.00290
O4 0.00140 0.00038 0.00181
O5 -0.00089 0.00104 0.00569
O6 -0.00005 0.00054 0.00553
O7 0.00180 -0.00201 0.00230
O8 -0.00093 -0.00027 0.00339
O9 0.00011 0.00063 0.00324
O10 0.00115 0.00031 0.00245
O11 -0.00092 0.00034 0.00424
O12 -0.00017 0.00005 0.00173
O13 0.00042 -0.00014 0.00127
O14 -0.00059 0.00079 0.00305
O15 0.00278 -0.00183 0.00283
O16 0.00004 0.00001 0.00383
O17 -0.00117 -0.00111 0.00294
O18 0.00180 0.00215 0.00008
O19 -0.00222 0.00042 -0.00586
O20 -0.00404 -0.00356 0.00520
O21 -0.00088 0.00429 0.00576
O22 -0.01154 0.00339 -0.01933
O23 -0.02436 -0.00293 0.04405
O24 0.00037 0.00097 -0.00204
O25 0.00272 -0.00248 0.00489
O26 -0.00031 0.00047 -0.00354
O27 0.01114 0.01445 -0.00435
O28 0.00014 0.00051 0.00160
O29 0.00014 -0.00046 0.00173
O30 0.19735 0.14627 -0.28719
O31 -0.00880 -0.02559 -0.00244
O32 -0.00019 -0.00111 0.00153
O33 0.00141 0.00029 0.00444
O34 -0.00310 -0.00461 -0.01357
O35 -0.03123 -0.02146 0.00435
O36 -0.00122 -0.00167 0.00351
Si1 -0.00114 -0.00344 -0.00580
Si2 -0.00133 -0.00090 -0.00847
Si3 0.00057 0.00165 -0.00382
Si4 -0.00026 -0.00069 -0.00424
Si5 -0.00015 -0.00132 -0.00958
Si6 -0.00043 0.00113 -0.00797
Si7 0.00144 -0.00110 -0.00619
Si8 0.00105 -0.00127 -0.00829
Si9 0.00710 -0.00950 0.06304
Si10 -0.00010 0.00375 -0.00504
Si11 -0.14864 -0.11264 0.20587
Si12 -0.00058 0.00080 -0.00235
Ge1 -0.00064 0.00076 -0.00529
Ge2 0.00411 0.00975 0.01670
Ge3 0.00473 -0.00023 -0.01615
Ge4 0.00320 -0.00636 0.00669
Sn1 0.00022 -0.00085 -0.00306
Sn2 -0.00177 0.01116 0.00100
Sn3 0.00267 -0.00153 0.00495
Sn4 0.00022 0.00068 -0.00323

O30 moved by 0.00084 0.00141 -0.01491; energy -69521.140622
O1 -0.00177 0.00149 -0.00254
O2 0.00128 0.00042 -0.00323
O3 0.00003 -0.00035 -0.00272
O4 -0.00028 -0.00004 -0.00278
O5 -0.00015 -0.00032 -0.00510
O6 0.00126 -0.00091 -0.00629
O7 -0.00013 -0.00021 -0.00321
O8 0.00116 0.00065 -0.00218
O9 0.00070 -0.00196 -0.00286
O10 0.00006 -0.00044 -0.00176
O11 -0.00025 -0.00063 -0.00245
O12 0.00070 0.00107 -0.00283
O13 0.00031 -0.00109 -0.00279
O14 -0.00022 0.00051 -0.00130
O15 -0.00142 0.00145 -0.00265
O16 -0.00186 -0.00045 -0.00368
O17 0.00121 0.00103 -0.00221
O18 -0.00172 -0.00129 -0.00093
O19 0.00154 0.00088 0.00661
O20 0.00324 0.00199 -0.00372
O21 0.00166 -0.00337 -0.00508
O22 0.01103 -0.00234 0.01899
O23 0.02394 0.00169 -0.04390
O24 -0.00005 -0.00120 0.00029
O25 -0.00216 0.00075 -0.00563
O26 0.00037 0.00020 0.00301
O27 -0.01194 -0.01499 0.00382
O28 -0.00011 -0.00084 -0.00109
O29 -0.00021 -0.00073 -0.00096
O30 -0.21292 -0.15548 0.29533
O31 0.00922 0.02674 0.00235
O32 0.00023 0.00257 -0.00086
O33 -0.00117 0.00093 -0.00451
O34 0.00315 0.00290 0.01124
O35 0.03195 0.02376 -0.00552
O36 0.00070 -0.00026 -0.00213
Si1 0.00168 0.00144 0.00434
Si2 -0.00071 -0.00105 0.00320
Si3 0.00031 0.00032 0.00770
Si4 0.00050 0.00095 0.00774
Si5 -0.00129 -0.00041 0.00509
Si6 -0.00134 0.00069 0.00552
Si7 0.00001 -0.00074 0.00758
Si8 0.00133 0.00248 0.00306
Si9 -0.00719 0.00707 -0.05750
Si10 0.00193 -0.00275 0.00751
Si11 0.16324 0.12176 -0.21316
Si12 -0.00009 -0.00084 0.00056
Ge1 -0.00118 0.00042 0.00506
Ge2 -0.00531 -0.00945 -0.01733
Ge3 -0.00442 -0.00056 0.01495
Ge4 -0.00259 0.00728 -0.00457
Sn1 0.00002 -0.00074 0.00419
Sn2 0.00095 -0.00914 0.00009
Sn3 -0.00304 0.00175 -0.00412
Sn4 -0.00022 -0.00057 0.00339

O31 moved by 0.01500 0.00000 0.00001; energy -69521.141813
O1 -0.00070 0.00101 0.00032
O2 0.00021 -0.00022 -0.00048
O3 -0.00004 0.00098 0.00005
O4 0.00058 0.00017 -0.00046
O5 -0.00053 0.00036 0.00036
O6 0.00065 -0.00013 -0.00031
O7 0.00090 -0.00133 -0.00044
O8 0.00011 0.00019 0.00065
O9 0.00040 -0.00064 0.00023
O10 0.00064 0.00028 0.00050
O11 -0.00048 0.00032 0.00061
O12 0.00025 0.00054 -0.00052
O13 0.00037 -0.00061 -0.00073
O14 -0.00048 0.00073 0.00099
O15 0.00179 -0.00177 0.00039
O16 -0.00090 -0.00020 0.00014
O17 -0.00001 -0.00008 0.00041
O18 0.00134 0.00115 -0.00061
O19 0.00059 -0.01258 0.00059
O20 0.00118 -0.00032 0.00050
O21 0.00035 0.00090 0.00028
O22 0.02457 -0.02906 0.01155
O23 -0.00857 -0.00223 0.00111
O24 0.00199 -0.00046 -0.00184
O25 0.00017 -0.00039 -0.00035
O26 0.01357 0.01613 -0.00360
O27 0.00221 -0.00078 -0.00046
O28 0.00015 -0.00033 0.00007
O29 -0.00004 -0.00079 0.00016
O30 0.00281 0.01766 -0.00787
O31 -0.15843 -0.02480 -0.04844
O32 0.00033 0.00001 0.00132
O33 0.00019 0.00076 0.00016
O34 0.00054 0.00725 0.00759
O35 0.00231 -0.00040 0.00064
O36 -0.00023 -0.00090 0.00061
Si1 0.00069 -0.00157 -0.00023
Si2 -0.00102 -0.00098 -0.00273
Si3 0.00048 0.00117 0.00176
Si4 0.00011 0.00013 0.00167
Si5 -0.00101 -0.00123 -0.00234
Si6 -0.00082 0.00105 -0.00128
Si7 0.00073 -0.00094 0.00059
Si8 0.00119 0.00056 -0.00230
Si9 -0.01631 0.00275 0.00258
Si10 0.00017 -0.00047 -0.00039
Si11 0.06896 -0.09177 0.01751
Si12 -0.00064 0.00179 -0.00018
Ge1 -0.00090 0.00061 -0.00019
Ge2 0.07601 0.11834 0.02803
Ge3 -0.00007 -0.00079 0.00125
Ge4 -0.01116 0.00070 -0.00419
Sn1 0.00010 -0.00089 0.00051
Sn2 0.00179 -0.00092 -0.00163
Sn3 -0.00609 0.00196 -0.00152
Sn4 0.00000 0.00010 -0.00001

O31 moved by -0.01500 0.00000 -0.00001; energy -69521.141797
O1 -0.00073 0.00101 0.00025
O2 0.00031 -0.00012 -0.00064
O3 0.00004 0.00099 0.00014
O4 0.00055 0.00018 -0.00051
O5 -0.00051 0.00037 0.00027
O6 0.00057 -0.00023 -0.00042
O7 0.00078 -0.00091 -0.00045
O8 0.00012 0.00019 0.00058
O9 0.00041 -0.00068 0.00017
O10 0.00057 -0.00041 0.00020
O11 -0.00070 -0.00062 0.00117
O12 0.00027 0.00058 -0.00057
O13 0.00036 -0.00062 -0.00078
O14 -0.00033 0.00058 0.00079
O15 -0.00044 0.00140 -0.00018
O16 -0.00091 -0.00024 0.00004
O17 0.00004 -0.00001 0.00033
O18 -0.00129 -0.00031 -0.00022
O19 -0.00125 0.01395 0.00020
O20 -0.00207 -0.00133 0.00103
O21 0.00039 0.00011 0.00049
O22 -0.02522 0.02958 -0.01181
O23 0.00728 0.00117 0.00054
O24 -0.00163 0.00023 -0.00001
O25 0.00043 -0.00137 -0.00029
O26 -0.01329 -0.01509 0.00287
O27 -0.00296 0.00026 -0.00025
O28 -0.00012 0.00002 0.00044
O29 -0.00002 -0.00039 0.00060
O30 -0.00152 -0.01643 0.00679
O31 0.16109 0.02272 0.04746
O32 -0.00029 0.00140 -0.00065
O33 0.00006 0.00044 -0.00019
O34 -0.00052 -0.00886 -0.00979
O35 -0.00131 0.00292 -0.00181
O36 -0.00030 -0.00103 0.00079
Si1 -0.00013 -0.00043 -0.00126
Si2 -0.00102 -0.00097 -0.00257
Si3 0.00040 0.00079 0.00208
Si4 0.00012 0.00012 0.00179
Si5 -0.00045 -0.00051 -0.00218
Si6 -0.00094 0.00077 -0.00122
Si7 0.00072 -0.00090 0.00076
Si8 0.00119 0.00061 -0.00297
Si9 0.01360 -0.00610 0.00244
Si10 0.00164 0.00155 0.00282
Si11 -0.06930 0.09069 -0.01600
Si12 -0.00002 -0.00179 -0.00154
Ge1 -0.00091 0.00057 -0.00006
Ge2 -0.07820 -0.11467 -0.02810
Ge3 0.00049 0.00000 -0.00268
Ge4 0.01162 0.00025 0.00643
Sn1 0.00014 -0.00070 0.00060
Sn2 -0.00254 0.00298 0.00268
Sn3 0.00573 -0.00175 0.00231
Sn4 0.00000 0.00002 0.00015

O31 moved by -0.00075 0.01498 0.00001; energy -69521.137197
O1 -0.00047 0.00089 0.00093
O2 -0.00008 -0.00036 0.00032
O3 -0.00003 0.00097 0.00053
O4 0.00078 0.00029 0.00008
O5 -0.00060 0.00048 0.00165
O6 0.00053 0.00000 0.00073
O7 0.00131 -0.00128 0.00044
O8 -0.00010 0.00010 0.00123
O9 0.00035 -0.00042 0.00084
O10 0.00101 0.00024 0.00076
O11 -0.00074 -0.00064 0.00099
O12 0.00017 0.00044 -0.00005
O13 0.00037 -0.00044 -0.00026
O14 -0.00045 0.00128 0.00144
O15 0.00194 -0.00023 0.00223
O16 -0.00051 -0.00035 0.00093
O17 -0.00037 -0.00045 0.00086
O18 -0.00247 -0.00247 0.00022
O19 -0.01541 0.04395 0.00004
O20 -0.00418 -0.00469 0.00603
O21 -0.00166 0.00683 0.00611
O22 -0.02858 0.02460 -0.01389
O23 -0.01366 0.04347 0.03451
O24 0.00222 0.00376 -0.01158
O25 0.00263 -0.00293 0.00514
O26 0.02464 0.02397 -0.00848
O27 -0.00302 0.02160 0.00749
O28 -0.00133 0.00091 -0.00139
O29 0.00159 0.00041 -0.00131
O30 0.01884 0.04642 -0.02068
O31 -0.02750 -0.77474 -0.00252
O32 -0.00081 -0.00453 -0.00143
O33 0.00072 -0.00041 0.00256
O34 0.01359 0.01079 0.02549
O35 0.00736 0.01525 -0.00887
O36 -0.00028 -0.00023 0.00144
Si1 0.00052 -0.00034 -0.00096
Si2 -0.00108 -0.00101 -0.00402
Si3 0.00022 0.00068 0.00008
Si4 0.00000 -0.00015 0.00030
Si5 -0.00089 -0.00153 -0.00292
Si6 -0.00085 0.00134 -0.00297
Si7 0.00084 -0.00089 -0.00079
Si8 0.00031 -0.00449 -0.00480
Si9 -0.01637 -0.03693 0.00127
Si10 0.00114 0.00859 -0.00341
Si11 -0.08883 0.33040 -0.04829
Si12 -0.00006 0.00352 0.00826
Ge1 -0.00083 0.00061 -0.00117
Ge2 0.11546 0.28061 0.04768
Ge3 0.01017 -0.00097 -0.02790
Ge4 0.00887 -0.03150 0.01567
Sn1 -0.00005 -0.00130 -0.00077
Sn2 -0.00050 -0.01191 -0.00443
Sn3 -0.00371 0.01171 -0.00263
Sn4 -0.00016 0.00110 -0.00072

O31 moved by 0.00075 -0.01498 -0.00001; energy -69521.137113
O1 -0.00097 0.00114 -0.00037
O2 0.00061 0.00003 -0.00145
O3 0.00003 0.00099 -0.00036
O4 0.00035 0.00005 -0.00106
O5 -0.00044 0.00024 -0.00105
O6 0.00068 -0.00037 -0.00148
O7 0.00036 -0.00095 -0.00135
O8 0.00034 0.00028 -0.00002
O9 0.00046 -0.00091 -0.00045
O10 0.00020 -0.00036 -0.00006
O11 -0.00043 0.00036 0.00078
O12 0.00036 0.00068 -0.00105
O13 0.00037 -0.00079 -0.00125
O14 -0.00036 0.00002 0.00033
O15 -0.00055 -0.00019 -0.00204
O16 -0.00131 -0.00009 -0.00078
O17 0.00040 0.00037 -0.00013
O18 0.00256 0.00334 -0.00107
O19 0.01438 -0.04152 0.00086
O20 0.00333 0.00312 -0.00449
O21 0.00243 -0.00587 -0.00543
O22 0.02771 -0.02329 0.01342
O23 0.01275 -0.04569 -0.03361
O24 -0.00189 -0.00403 0.00969
O25 -0.00206 0.00122 -0.00584
O26 -0.02425 -0.02329 0.00777
O27 0.00217 -0.02213 -0.00821
O28 0.00136 -0.00125 0.00189
O29 -0.00165 -0.00161 0.00205
O30 -0.01787 -0.04606 0.02018
O31 0.00388 0.78897 -0.00951
O32 0.00087 0.00593 0.00212
O33 -0.00048 0.00163 -0.00261
O34 -0.01336 -0.01264 -0.02765
O35 -0.00647 -0.01277 0.00777
O36 -0.00023 -0.00170 -0.00006
Si1 0.00003 -0.00168 -0.00049
Si2 -0.00096 -0.00095 -0.00125
Si3 0.00067 0.00129 0.00378
Si4 0.00023 0.00041 0.00319
Si5 -0.00056 -0.00021 -0.00159
Si6 -0.00092 0.00049 0.00051
Si7 0.00061 -0.00095 0.00217
Si8 0.00207 0.00569 -0.00042
Si9 0.01406 0.03358 0.00367
Si10 0.00069 -0.00757 0.00581
Si11 0.10179 -0.36560 0.05622
Si12 -0.00060 -0.00348 -0.00997
Ge1 -0.00099 0.00057 0.00094
Ge2 -0.10486 -0.25843 -0.04316
Ge3 -0.00988 0.00003 0.02674
Ge4 -0.00811 0.03262 -0.01328
Sn1 0.00029 -0.00029 0.00189
Sn2 -0.00030 0.01408 0.00544
Sn3 0.00333 -0.01149 0.00347
Sn4 0.00016 -0.00098 0.00088

O31 moved by -0.00084 -0.00141 0.01491; energy -69521.142354
O1 0.00011 0.00065 0.00251
O2 -0.00057 -0.00052 0.00172
O3 -0.00026 0.00193 0.00294
O4 0.00125 0.00030 0.00136
O5 -0.00085 0.00095 0.00475
O6 0.00015 0.00033 0.00409
O7 0.00165 -0.00131 0.00176
O8 -0.00070 -0.00017 0.00281
O9 0.00018 0.00035 0.00266
O10 0.00134 -0.00058 0.00212
O11 -0.00126 -0.00105 0.00303
O12 -0.00011 0.00012 0.00131
O13 0.00042 -0.00020 0.00087
O14 -0.00028 0.00110 0.00248
O15 0.00014 0.00199 0.00372
O16 -0.00024 0.00010 0.00311
O17 -0.00094 -0.00092 0.00251
O18 -0.00146 -0.00109 0.00297
O19 -0.00175 -0.00317 -0.00935
O20 -0.00076 0.00073 0.00271
O21 -0.00002 0.00172 0.00172
O22 0.01104 -0.01314 -0.00736
O23 -0.00319 0.02078 -0.00287
O24 0.00009 -0.00182 -0.00208
O25 0.00052 -0.00005 0.00143
O26 -0.01179 -0.01475 -0.00507
O27 -0.00091 -0.00807 -0.00999
O28 0.00068 -0.00071 0.00160
O29 -0.00040 -0.00129 0.00163
O30 -0.00791 -0.02492 -0.00284
O31 -0.03576 0.07727 -0.08129
O32 0.00106 -0.00067 0.00359
O33 0.00100 0.00099 0.00355
O34 0.00455 0.01200 -0.00124
O35 -0.00026 0.00043 -0.00206
O36 -0.00094 -0.00169 0.00253
Si1 0.00054 0.00038 -0.00618
Si2 -0.00129 -0.00095 -0.00727
Si3 -0.00002 0.00079 -0.00273
Si4 -0.00018 -0.00055 -0.00314
Si5 -0.00070 -0.00113 -0.00718
Si6 -0.00042 0.00073 -0.00689
Si7 0.00127 -0.00102 -0.00473
Si8 0.00139 0.00112 -0.00580
Si9 0.00632 0.00786 0.01342
Si10 -0.00038 -0.00103 -0.00557
Si11 0.02323 -0.07750 0.06725
Si12 -0.00105 0.00343 -0.00359
Ge1 -0.00068 0.00081 -0.00436
Ge2 0.01263 0.01987 0.03622
Ge3 0.00224 -0.00548 -0.00532
Ge4 0.00117 0.01013 0.01030
Sn1 0.00024 -0.00097 -0.00217
Sn2 0.00110 -0.00099 -0.00003
Sn3 0.00052 -0.00143 -0.00081
Sn4 0.00023 0.00035 -0.00273

O31 moved by 0.00084 0.00141 -0.01491; energy -69521.142346
O1 -0.00154 0.00138 -0.00194
O2 0.00109 0.00019 -0.00284
O3 0.00026 0.00004 -0.00274
O4 -0.00012 0.00004 -0.00233
O5 -0.00019 -0.00022 -0.00413
O6 0.00106 -0.00070 -0.00482
O7 0.00003 -0.00092 -0.00265
O8 0.00093 0.00055 -0.00158
O9 0.00063 -0.00167 -0.00226
O10 -0.00013 0.00045 -0.00142
O11 0.00008 0.00075 -0.00124
O12 0.00064 0.00100 -0.00240
O13 0.00032 -0.00103 -0.00238
O14 -0.00053 0.00021 -0.00071
O15 0.00120 -0.00235 -0.00352
O16 -0.00158 -0.00054 -0.00293
O17 0.00097 0.00084 -0.00176
O18 0.00151 0.00192 -0.00378
O19 0.00108 0.00448 0.01012
O20 -0.00012 -0.00238 -0.00117
O21 0.00076 -0.00071 -0.00095
O22 -0.01199 0.01430 0.00663
O23 0.00191 -0.02206 0.00457
O24 0.00024 0.00159 0.00028
O25 0.00009 -0.00173 -0.00207
O26 0.01197 0.01546 0.00451
O27 0.00012 0.00754 0.00927
O28 -0.00066 0.00040 -0.00108
O29 0.00034 0.00012 -0.00086
O30 0.00896 0.02573 0.00173
O31 0.03717 -0.07500 0.08370
O32 -0.00103 0.00209 -0.00295
O33 -0.00075 0.00021 -0.00359
O34 -0.00438 -0.01353 -0.00105
O35 0.00124 0.00215 0.00085
O36 0.00041 -0.00024 -0.00113
Si1 0.00001 -0.00236 0.00468
Si2 -0.00075 -0.00100 0.00198
Si3 0.00090 0.00117 0.00656
Si4 0.00041 0.00081 0.00660
Si5 -0.00076 -0.00060 0.00265
Si6 -0.00134 0.00109 0.00439
Si7 0.00018 -0.00082 0.00608
Si8 0.00099 0.00005 0.00052
Si9 -0.00884 -0.01129 -0.00840
Si10 0.00221 0.00212 0.00802
Si11 -0.02194 0.07769 -0.06735
Si12 0.00040 -0.00348 0.00184
Ge1 -0.00114 0.00037 0.00411
Ge2 -0.01492 -0.02159 -0.03774
Ge3 -0.00184 0.00476 0.00387
Ge4 -0.00061 -0.00910 -0.00805
Sn1 0.00001 -0.00062 0.00328
Sn2 -0.00186 0.00305 0.00109
Sn3 -0.00090 0.00163 0.00166
Sn4 -0.00022 -0.00023 0.00287

O32 moved by 0.01500 0.00000 0.00001; energy -69521.141819
O1 -0.00066 0.00082 0.00030
O2 0.00024 -0.00017 -0.00049
O3 -0.00001 0.00101 0.00017
O4 0.00067 0.00052 -0.00023
O5 -0.00048 0.00042 0.00043
O6 0.00059 -0.00017 -0.00026
O7 0.00087 -0.00113 -0.00037
O8 0.00006 0.00015 0.00071
O9 0.00036 -0.00062 0.00023
O10 0.00063 -0.00007 0.00040
O11 -0.00060 -0.00017 0.00094
O12 0.00041 0.00101 -0.00082
O13 0.00029 -0.00055 -0.00064
O14 -0.00040 0.00066 0.00094
O15 0.00070 -0.00017 0.00020
O16 0.00017 -0.00178 0.00026
O17 0.00104 0.00052 0.00041
O18 -0.00001 0.00037 -0.00034
O19 -0.00026 0.00090 0.00056
O20 0.01743 0.02387 -0.00738
O21 0.00344 0.00127 0.00087
O22 -0.00037 0.00046 -0.00051
O23 0.00130 -0.00079 -0.00016
O24 -0.00781 0.00106 0.00108
O25 0.00195 -0.02237 -0.00008
O26 0.00126 0.00055 -0.00046
O27 -0.00057 0.00036 -0.00021
O28 0.02420 -0.03079 0.01179
O29 0.00330 0.01768 -0.00689
O30 0.00059 0.00040 -0.00079
O31 0.00046 -0.00044 0.00094
O32 -0.15837 -0.03731 -0.03559
O33 0.00050 0.01550 0.01391
O34 0.00012 -0.00076 -0.00098
O35 0.00050 0.00134 -0.00064
O36 0.00185 -0.00196 0.00174
Si1 0.00029 -0.00098 -0.00087
Si2 -0.00096 -0.00079 -0.00280
Si3 0.00044 0.00098 0.00176
Si4 -0.00019 -0.00020 0.00159
Si5 -0.00073 -0.00088 -0.00240
Si6 -0.00087 0.00090 -0.00143
Si7 0.00080 -0.00083 0.00056
Si8 -0.01462 0.00358 -0.00310
Si9 -0.00127 -0.00188 0.00276
Si10 0.08387 0.10990 0.02284
Si11 0.00037 0.00153 0.00166
Si12 0.06030 -0.07918 0.01099
Ge1 -0.00044 0.00006 0.00033
Ge2 -0.00150 -0.00055 -0.00202
Ge3 -0.01487 -0.00124 -0.00577
Ge4 0.00082 0.00017 0.00128
Sn1 0.00258 -0.00351 -0.00219
Sn2 -0.00040 0.00095 0.00042
Sn3 -0.00018 0.00018 0.00030
Sn4 -0.00679 0.00218 -0.00297

O32 moved by -0.01500 0.00000 -0.00001; energy -69521.141832
O1 -0.00077 0.00120 0.00027
O2 0.00029 -0.00016 -0.00064
O3 0.00001 0.00096 0.00002
O4 0.00046 -0.00018 -0.00073
O5 -0.00056 0.00030 0.00019
O6 0.00062 -0.00019 -0.00048
O7 0.00081 -0.00111 -0.00052
O8 0.00017 0.00023 0.00052
O9 0.00045 -0.00070 0.00016
O10 0.00059 -0.00006 0.00030
O11 -0.00057 -0.00013 0.00084
O12 0.00012 0.00011 -0.00027
O13 0.00044 -0.00067 -0.00086
O14 -0.00041 0.00064 0.00083
O15 0.00065 -0.00021 0.00000
O16 -0.00197 0.00132 -0.00010
O17 -0.00099 -0.00060 0.00034
O18 0.00008 0.00048 -0.00049
O19 -0.00039 0.00034 0.00015
O20 -0.01849 -0.02602 0.00916
O21 -0.00271 -0.00029 -0.00014
O22 -0.00063 0.00068 -0.00007
O23 -0.00255 -0.00043 0.00175
O24 0.00818 -0.00142 -0.00296
O25 -0.00139 0.02057 -0.00063
O26 -0.00120 0.00010 -0.00008
O27 -0.00019 -0.00093 -0.00053
O28 -0.02452 0.03110 -0.01159
O29 -0.00347 -0.01887 0.00759
O30 0.00055 0.00074 -0.00034
O31 -0.00016 0.00122 -0.00105
O32 0.15570 0.04174 0.03664
O33 -0.00014 -0.01444 -0.01411
O34 -0.00008 -0.00097 -0.00137
O35 0.00046 0.00119 -0.00055
O36 -0.00240 0.00005 -0.00036
Si1 0.00027 -0.00102 -0.00061
Si2 -0.00108 -0.00116 -0.00250
Si3 0.00045 0.00099 0.00208
Si4 0.00042 0.00046 0.00188
Si5 -0.00072 -0.00086 -0.00213
Si6 -0.00089 0.00093 -0.00107
Si7 0.00065 -0.00101 0.00079
Si8 0.01712 -0.00240 -0.00216
Si9 -0.00127 -0.00144 0.00226
Si10 -0.08068 -0.11132 -0.02067
Si11 0.00114 -0.00193 -0.00019
Si12 -0.05917 0.07875 -0.01260
Ge1 -0.00137 0.00112 -0.00058
Ge2 0.00032 0.00089 0.00141
Ge3 0.01534 0.00051 0.00452
Ge4 -0.00034 0.00087 0.00110
Sn1 -0.00234 0.00192 0.00328
Sn2 -0.00036 0.00113 0.00062
Sn3 -0.00020 0.00004 0.00052
Sn4 0.00674 -0.00203 0.00315

O32 moved by -0.00075 0.01498 0.00001; energy -69521.136390
O1 -0.00025 0.00088 0.00117
O2 0.00005 -0.00027 0.00005
O3 -0.00005 0.00118 0.00073
O4 0.00107 0.00063 0.00005
O5 -0.00054 0.00055 0.00134
O6 0.00051 -0.00008 0.00091
O7 0.00109 -0.00125 0.00019
O8 -0.00020 0.00001 0.00144
O9 0.00038 -0.00068 0.00050
O10 0.00080 0.00002 0.00088
O11 -0.00070 -0.00025 0.00137
O12 0.00011 -0.00006 -0.00049
O13 0.00033 -0.00004 -0.00024
O14 -0.00041 0.00084 0.00137
O15 0.00110 -0.00033 0.00093
O16 0.00012 -0.00016 0.00199
O17 -0.00277 -0.00348 0.00025
O18 -0.00033 0.00003 0.00015
O19 0.00159 -0.00085 0.00582
O20 0.03146 0.02860 -0.01130
O21 -0.00177 0.02432 0.00934
O22 -0.00184 0.00157 -0.00202
O23 0.00135 0.00328 -0.01045
O24 -0.01033 0.04404 0.03421
O25 -0.01897 0.05857 0.00094
O26 -0.00411 -0.00385 0.00483
O27 -0.00248 0.00584 0.00501
O28 -0.03278 0.02884 -0.01500
O29 0.01890 0.04461 -0.01882
O30 0.00222 0.00153 -0.00221
O31 -0.00057 -0.00482 -0.00205
O32 -0.01989 -0.88639 0.00452
O33 0.01886 0.01942 0.03230
O34 0.00046 -0.00174 0.00111
O35 0.00050 0.00205 0.00003
O36 0.00679 0.01341 -0.00730
Si1 0.00037 -0.00094 -0.00179
Si2 -0.00121 -0.00130 -0.00438
Si3 0.00038 0.00096 0.00055
Si4 -0.00012 -0.00053 0.00118
Si5 -0.00080 -0.00114 -0.00365
Si6 -0.00080 0.00100 -0.00269
Si7 0.00074 -0.00049 -0.00094
Si8 -0.01324 -0.03584 -0.00418
Si9 -0.00212 -0.00664 0.00063
Si10 0.09589 0.31006 0.03946
Si11 0.00062 0.00340 0.00999
Si12 -0.08371 0.38118 -0.04970
Ge1 -0.00073 0.00110 0.00022
Ge2 -0.00006 0.00785 -0.00465
Ge3 0.00878 -0.03399 0.01554
Ge4 0.01099 -0.00075 -0.02614
Sn1 -0.00005 -0.01458 -0.00593
Sn2 -0.00057 0.00055 -0.00070
Sn3 -0.00042 0.00111 -0.00031
Sn4 -0.00366 0.01306 -0.00404

O32 moved by 0.00075 -0.01498 -0.00001; energy -69521.136413
O1 -0.00118 0.00115 -0.00059
O2 0.00047 -0.00007 -0.00116
O3 0.00004 0.00079 -0.00052
O4 0.00006 -0.00030 -0.00101
O5 -0.00050 0.00017 -0.00070
O6 0.00070 -0.00028 -0.00162
O7 0.00060 -0.00098 -0.00107
O8 0.00043 0.00037 -0.00020
O9 0.00043 -0.00064 -0.00009
O10 0.00041 -0.00015 -0.00016
O11 -0.00048 -0.00005 0.00042
O12 0.00041 0.00116 -0.00059
O13 0.00040 -0.00119 -0.00126
O14 -0.00040 0.00046 0.00040
O15 0.00026 -0.00005 -0.00071
O16 -0.00198 -0.00022 -0.00180
O17 0.00278 0.00336 0.00053
O18 0.00039 0.00082 -0.00097
O19 -0.00221 0.00205 -0.00506
O20 -0.03262 -0.03020 0.01290
O21 0.00260 -0.02336 -0.00860
O22 0.00084 -0.00041 0.00145
O23 -0.00259 -0.00447 0.01212
O24 0.01044 -0.04333 -0.03536
O25 0.01999 -0.06187 -0.00180
O26 0.00413 0.00441 -0.00538
O27 0.00168 -0.00638 -0.00567
O28 0.03256 -0.02923 0.01535
O29 -0.01878 -0.04508 0.01903
O30 -0.00107 -0.00038 0.00111
O31 0.00085 0.00562 0.00190
O32 0.04339 0.88016 0.00770
O33 -0.01879 -0.01797 -0.03242
O34 -0.00041 0.00000 -0.00345
O35 0.00046 0.00048 -0.00119
O36 -0.00724 -0.01528 0.00861
Si1 0.00019 -0.00106 0.00028
Si2 -0.00084 -0.00065 -0.00093
Si3 0.00050 0.00101 0.00326
Si4 0.00035 0.00079 0.00227
Si5 -0.00066 -0.00061 -0.00090
Si6 -0.00096 0.00083 0.00017
Si7 0.00071 -0.00136 0.00226
Si8 0.01540 0.03704 -0.00100
Si9 -0.00043 0.00329 0.00434
Si10 -0.10725 -0.33912 -0.04243
Si11 0.00090 -0.00389 -0.00854
Si12 0.07340 -0.34372 0.04219
Ge1 -0.00108 0.00011 -0.00050
Ge2 -0.00115 -0.00745 0.00409
Ge3 -0.00869 0.03310 -0.01698
Ge4 -0.01037 0.00196 0.02824
Sn1 0.00034 0.01289 0.00708
Sn2 -0.00018 0.00154 0.00173
Sn3 0.00004 -0.00089 0.00112
Sn4 0.00366 -0.01295 0.00415

O32 moved by -0.00084 -0.00141 0.01491; energy -69521.142225
O1 0.00006 0.00086 0.00252
O2 -0.00063 -0.00063 0.00185
O3 -0.00021 0.00192 0.00281
O4 0.00138 -0.00028 0.00137
O5 -0.00088 0.00089 0.00499
O6 0.00014 0.00046 0.00437
O7 0.00177 -0.00157 0.00199
O8 -0.00071 -0.00011 0.00292
O9 0.00008 0.00051 0.00312
O10 0.00132 -0.00002 0.00231
O11 -0.00105 -0.00059 0.00290
O12 -0.00039 -0.00039 0.00161
O13 0.00052 -0.00025 0.00087
O14 -0.00039 0.00120 0.00267
O15 0.00145 0.00018 0.00340
O16 -0.00135 0.00176 0.00363
O17 -0.00118 -0.00162 0.00379
O18 -0.00102 -0.00062 0.00215
O19 -0.00004 0.00122 0.00201
O20 -0.01972 -0.02255 -0.00303
O21 -0.00018 -0.00834 -0.00998
O22 0.00020 -0.00002 0.00111
O23 -0.00081 -0.00206 -0.00050
O24 -0.00217 0.02097 -0.00408
O25 -0.00140 -0.00510 -0.01412
O26 -0.00083 0.00167 0.00179
O27 -0.00079 0.00091 0.00108
O28 0.01157 -0.01437 -0.00742
O29 -0.00822 -0.02403 -0.00267
O30 0.00017 -0.00016 0.00073
O31 0.00118 -0.00081 0.00324
O32 -0.02386 0.08207 -0.09863
O33 0.00944 0.02264 0.00311
O34 0.00084 -0.00051 0.00238
O35 -0.00027 0.00044 0.00145
O36 -0.00061 -0.00106 -0.00125
Si1 0.00058 -0.00063 -0.00543
Si2 -0.00146 -0.00113 -0.00727
Si3 0.00015 0.00101 -0.00320
Si4 -0.00008 -0.00020 -0.00330
Si5 -0.00091 -0.00160 -0.00757
Si6 -0.00047 0.00106 -0.00717
Si7 0.00139 -0.00139 -0.00507
Si8 0.00834 0.00953 0.00940
Si9 -0.00106 -0.00107 -0.00086
Si10 0.00969 0.01183 0.05564
Si11 0.00005 0.00310 -0.00191
Si12 0.01629 -0.07613 0.06673
Ge1 -0.00047 0.00195 -0.00562
Ge2 -0.00162 -0.00133 -0.00700
Ge3 0.00284 0.00942 0.00868
Ge4 0.00233 -0.00390 -0.00365
Sn1 0.00177 -0.00356 -0.00051
Sn2 -0.00015 0.00089 -0.00238
Sn3 -0.00005 0.00046 -0.00258
Sn4 -0.00055 -0.00091 -0.00140

O32 moved by 0.00084 0.00141 -0.01491; energy -69521.142226
O1 -0.00148 0.00116 -0.00194
O2 0.00116 0.00030 -0.00298
O3 0.00021 0.00005 -0.00262
O4 -0.00025 0.00063 -0.00233
O5 -0.00016 -0.00017 -0.00436
O6 0.00107 -0.00083 -0.00510
O7 -0.00009 -0.00066 -0.00288
O8 0.00094 0.00048 -0.00169
O9 0.00073 -0.00183 -0.00273
O10 -0.00011 -0.00011 -0.00161
O11 -0.00012 0.00029 -0.00112
O12 0.00092 0.00152 -0.00270
O13 0.00021 -0.00098 -0.00237
O14 -0.00042 0.00011 -0.00090
O15 -0.00009 -0.00056 -0.00320
O16 -0.00044 -0.00222 -0.00346
O17 0.00122 0.00154 -0.00307
O18 0.00109 0.00147 -0.00297
O19 -0.00061 0.00002 -0.00130
O20 0.01871 0.02082 0.00453
O21 0.00093 0.00934 0.01073
O22 -0.00120 0.00115 -0.00170
O23 -0.00042 0.00084 0.00204
O24 0.00254 -0.02105 0.00220
O25 0.00197 0.00344 0.01340
O26 0.00087 -0.00102 -0.00232
O27 0.00002 -0.00146 -0.00182
O28 -0.01162 0.01404 0.00807
O29 0.00828 0.02322 0.00339
O30 0.00098 0.00129 -0.00185
O31 -0.00086 0.00155 -0.00333
O32 0.02286 -0.08227 0.09711
O33 -0.00937 -0.02170 -0.00320
O34 -0.00080 -0.00122 -0.00472
O35 0.00123 0.00210 -0.00263
O36 0.00009 -0.00089 0.00266
Si1 -0.00002 -0.00136 0.00394
Si2 -0.00058 -0.00082 0.00196
Si3 0.00073 0.00096 0.00704
Si4 0.00030 0.00045 0.00677
Si5 -0.00055 -0.00015 0.00305
Si6 -0.00129 0.00077 0.00467
Si7 0.00005 -0.00045 0.00642
Si8 -0.00603 -0.00830 -0.01467
Si9 -0.00149 -0.00226 0.00589
Si10 -0.00680 -0.00827 -0.05250
Si11 0.00145 -0.00345 0.00342
Si12 -0.01662 0.07500 -0.06693
Ge1 -0.00135 -0.00079 0.00538
Ge2 0.00042 0.00166 0.00637
Ge3 -0.00248 -0.01025 -0.00992
Ge4 -0.00182 0.00487 0.00601
Sn1 -0.00153 0.00196 0.00159
Sn2 -0.00061 0.00119 0.00342
Sn3 -0.00033 -0.00023 0.00340
Sn4 0.00055 0.00107 0.00150

O33 moved by 0.01500 0.00000 0.00001; energy -69521.141649
O1 0.00028 0.00296 0.00254
O2 -0.00018 -0.00044 0.00054
O3 -0.00007 0.00135 0.00146
O4 -0.00035 -0.00493 -0.00178
O5 -0.00128 0.00017 0.00235
O6 0.00038 0.00018 0.00246
O7 0.00129 -0.00136 0.00069
O8 -0.00049 0.00071 0.00227
O9 0.00051 -0.00061 0.00222
O10 0.00099 -0.00002 0.00140
O11 -0.00084 -0.00036 0.00196
O12 0.00018 -0.00489 0.00311
O13 0.00132 -0.00017 -0.00058
O14 -0.00040 0.00106 0.00178
O15 0.00106 -0.00002 0.00170
O16 -0.00294 0.00887 0.01054
O17 -0.00523 -0.00188 0.00044
O18 -0.00048 -0.00008 0.00088
O19 -0.00002 0.00045 0.00121
O20 -0.00314 0.00278 -0.01420
O21 0.00281 -0.00260 -0.00205
O22 0.00016 0.00080 0.00080
O23 0.00041 -0.00054 0.00665
O24 -0.00059 0.00152 -0.00054
O25 0.04155 -0.01912 0.03140
O26 -0.00021 0.00020 0.00044
O27 -0.00046 -0.00016 0.00060
O28 -0.00252 -0.00046 -0.00363
O29 0.00132 -0.00116 -0.00297
O30 0.00000 0.00043 0.00069
O31 0.00021 0.00099 0.00088
O32 0.00027 0.01961 0.01165
O33 -0.18036 0.01946 -0.18322
O34 0.00041 -0.00077 0.00028
O35 -0.00001 0.00070 0.00063
O36 -0.00300 0.00404 0.00229
Si1 0.00043 -0.00078 -0.00314
Si2 -0.00182 -0.00504 -0.00468
Si3 0.00026 0.00093 -0.00052
Si4 0.00330 0.00266 -0.00068
Si5 -0.00081 -0.00144 -0.00520
Si6 -0.00076 0.00124 -0.00394
Si7 0.00049 -0.00184 -0.00309
Si8 -0.00012 0.00410 0.00451
Si9 -0.00096 -0.00125 0.00049
Si10 0.09918 0.01140 0.12642
Si11 0.00050 -0.00179 -0.00268
Si12 0.00353 -0.00990 0.00646
Ge1 -0.00346 0.00861 -0.00666
Ge2 -0.00106 -0.00007 -0.00241
Ge3 -0.01558 0.00026 -0.00287
Ge4 0.00079 0.00083 -0.00086
Sn1 0.02433 -0.01477 -0.00502
Sn2 -0.00024 0.00115 -0.00092
Sn3 -0.00008 0.00020 -0.00101
Sn4 0.04148 -0.02118 0.02091

O33 moved by -0.01500 0.00000 -0.00001; energy -69521.141638
O1 -0.00172 -0.00095 -0.00199
O2 0.00071 0.00010 -0.00167
O3 0.00008 0.00062 -0.00128
O4 0.00149 0.00529 0.00082
O5 0.00024 0.00055 -0.00175
O6 0.00083 -0.00055 -0.00322
O7 0.00038 -0.00087 -0.00160
O8 0.00072 -0.00033 -0.00105
O9 0.00030 -0.00071 -0.00184
O10 0.00022 -0.00011 -0.00070
O11 -0.00033 0.00007 -0.00019
O12 0.00035 0.00605 -0.00423
O13 -0.00060 -0.00107 -0.00093
O14 -0.00041 0.00024 -0.00002
O15 0.00029 -0.00036 -0.00151
O16 0.00114 -0.00937 -0.01051
O17 0.00536 0.00182 0.00031
O18 0.00055 0.00093 -0.00172
O19 -0.00063 0.00077 -0.00050
O20 0.00247 -0.00439 0.01542
O21 -0.00202 0.00359 0.00279
O22 -0.00116 0.00035 -0.00139
O23 -0.00161 -0.00067 -0.00500
O24 0.00093 -0.00178 -0.00128
O25 -0.04037 0.01692 -0.03117
O26 0.00026 0.00042 -0.00099
O27 -0.00031 -0.00040 -0.00133
O28 0.00256 0.00017 0.00417
O29 -0.00138 -0.00002 0.00374
O30 0.00114 0.00071 -0.00182
O31 0.00009 -0.00022 -0.00101
O32 -0.00037 -0.01816 -0.01090
O33 0.18205 -0.02009 0.18015
O34 -0.00036 -0.00096 -0.00265
O35 0.00098 0.00184 -0.00182
O36 0.00250 -0.00593 -0.00087
Si1 0.00012 -0.00121 0.00168
Si2 -0.00021 0.00310 -0.00063
Si3 0.00063 0.00104 0.00438
Si4 -0.00309 -0.00242 0.00416
Si5 -0.00064 -0.00030 0.00070
Si6 -0.00101 0.00059 0.00147
Si7 0.00096 0.00001 0.00447
Si8 0.00249 -0.00296 -0.00973
Si9 -0.00159 -0.00208 0.00456
Si10 -0.09765 -0.00963 -0.11946
Si11 0.00101 0.00137 0.00418
Si12 -0.00423 0.00999 -0.00824
Ge1 0.00168 -0.00748 0.00644
Ge2 -0.00013 0.00044 0.00184
Ge3 0.01567 -0.00114 0.00146
Ge4 -0.00025 0.00023 0.00315
Sn1 -0.02420 0.01294 0.00581
Sn2 -0.00052 0.00094 0.00197
Sn3 -0.00030 0.00002 0.00184
Sn4 -0.04312 0.02308 -0.02247

O33 moved by -0.00075 0.01498 0.00001; energy -69521.142005
O1 -0.00018 -0.00241 0.00009
O2 0.00025 -0.00005 -0.00039
O3 -0.00005 0.00109 0.00009
O4 0.00119 0.00901 0.00093
O5 0.00004 0.00115 0.00065
O6 0.00064 -0.00059 -0.00068
O7 0.00086 -0.00107 -0.00031
O8 -0.00046 -0.00115 0.00146
O9 0.00084 -0.00143 -0.00276
O10 0.00062 -0.00011 0.00039
O11 -0.00059 -0.00019 0.00090
O12 0.00160 0.00711 -0.00366
O13 -0.00112 0.00052 0.00069
O14 -0.00039 0.00054 0.00099
O15 0.00072 -0.00018 0.00027
O16 0.00788 -0.01285 0.00299
O17 0.00300 0.01232 -0.01255
O18 -0.00001 0.00037 -0.00036
O19 -0.00024 0.00077 0.00085
O20 -0.00270 -0.01569 0.00005
O21 0.00078 0.00409 -0.00273
O22 -0.00071 0.00041 -0.00061
O23 -0.00087 -0.00083 -0.00280
O24 -0.00045 0.00440 0.00122
O25 -0.02152 -0.00208 -0.01828
O26 -0.00021 0.00043 0.00049
O27 -0.00063 0.00046 -0.00017
O28 -0.00425 0.00889 -0.00236
O29 0.00372 0.00744 -0.00264
O30 0.00084 0.00051 -0.00095
O31 0.00031 -0.00067 0.00019
O32 0.01511 0.01921 0.02492
O33 0.02955 -0.13208 -0.03222
O34 0.00008 -0.00088 -0.00073
O35 0.00053 0.00140 -0.00064
O36 0.00532 0.01821 -0.00321
Si1 0.00027 -0.00094 -0.00080
Si2 -0.00102 0.00298 -0.00567
Si3 0.00047 0.00095 0.00157
Si4 -0.00226 -0.00488 0.00173
Si5 -0.00071 -0.00064 -0.00224
Si6 -0.00078 0.00053 -0.00156
Si7 0.00094 0.00265 0.00137
Si8 -0.00206 -0.01841 0.00907
Si9 -0.00140 -0.00208 0.00255
Si10 0.00589 0.06753 0.02473
Si11 0.00062 0.00159 0.00237
Si12 0.00213 -0.02261 0.00083
Ge1 -0.00131 -0.01142 0.00967
Ge2 -0.00055 0.00057 -0.00154
Ge3 0.00290 0.00006 0.00889
Ge4 0.00118 -0.00128 -0.00078
Sn1 -0.01638 0.02447 0.00901
Sn2 -0.00041 0.00089 0.00036
Sn3 -0.00024 0.00023 0.00027
Sn4 -0.02678 0.03377 -0.00892

O33 moved by 0.00075 -0.01498 -0.00001; energy -69521.141977
O1 -0.00126 0.00445 0.00045
O2 0.00028 -0.00028 -0.00076
O3 0.00006 0.00087 0.00007
O4 -0.00007 -0.00868 -0.00193
O5 -0.00108 -0.00044 -0.00007
O6 0.00058 0.00022 -0.00010
O7 0.00081 -0.00115 -0.00060
O8 0.00069 0.00154 -0.00025
O9 -0.00002 0.00010 0.00312
O10 0.00059 -0.00002 0.00030
O11 -0.00058 -0.00010 0.00086
O12 -0.00107 -0.00601 0.00258
O13 0.00185 -0.00175 -0.00222
O14 -0.00042 0.00076 0.00076
O15 0.00062 -0.00021 -0.00010
O16 -0.00967 0.01242 -0.00284
O17 -0.00300 -0.01224 0.01311
O18 0.00009 0.00049 -0.00049
O19 -0.00040 0.00046 -0.00014
O20 0.00193 0.01415 0.00108
O21 -0.00007 -0.00301 0.00360
O22 -0.00031 0.00073 0.00000
O23 -0.00034 -0.00037 0.00432
O24 0.00079 -0.00464 -0.00301
O25 0.02217 0.00054 0.01765
O26 0.00025 0.00018 -0.00104
O27 -0.00014 -0.00100 -0.00057
O28 0.00429 -0.00915 0.00295
O29 -0.00381 -0.00865 0.00345
O30 0.00032 0.00063 -0.00020
O31 0.00000 0.00142 -0.00032
O32 -0.01474 -0.01779 -0.02387
O33 -0.02799 0.13533 0.03842
O34 -0.00004 -0.00085 -0.00165
O35 0.00044 0.00115 -0.00056
O36 -0.00599 -0.02057 0.00454
Si1 0.00028 -0.00106 -0.00064
Si2 -0.00103 -0.00495 0.00039
Si3 0.00042 0.00102 0.00232
Si4 0.00251 0.00516 0.00177
Si5 -0.00074 -0.00110 -0.00223
Si6 -0.00099 0.00130 -0.00088
Si7 0.00050 -0.00450 0.00004
Si8 0.00452 0.01960 -0.01454
Si9 -0.00115 -0.00128 0.00251
Si10 -0.00512 -0.06740 -0.02486
Si11 0.00089 -0.00198 -0.00081
Si12 -0.00289 0.02267 -0.00269
Ge1 -0.00051 0.01265 -0.00996
Ge2 -0.00064 -0.00019 0.00098
Ge3 -0.00259 -0.00110 -0.01019
Ge4 -0.00063 0.00233 0.00305
Sn1 0.01759 -0.02795 -0.00989
Sn2 -0.00035 0.00119 0.00071
Sn3 -0.00015 -0.00001 0.00058
Sn4 0.02532 -0.03289 0.00780

O33 moved by -0.00084 -0.00141 0.01491; energy -69521.139507
O1 0.00144 -0.00013 0.00454
O2 -0.00147 -0.00102 0.00416
O3 -0.00042 0.00284 0.00536
O4 0.00344 0.00112 0.00410
O5 -0.00101 0.00169 0.00943
O6 -0.00031 0.00090 0.00874
O7 0.00264 -0.00199 0.00430
O8 -0.00203 -0.00082 0.00572
O9 -0.00014 0.00121 0.00458
O10 0.00198 0.00001 0.00418
O11 -0.00148 -0.00098 0.00481
O12 -0.00045 -0.00024 0.00249
O13 0.00034 0.00115 0.00301
O14 -0.00036 0.00165 0.00439
O15 0.00213 0.00051 0.00652
O16 0.00732 0.00243 0.02218
O17 -0.00006 -0.00932 0.00744
O18 -0.00190 -0.00143 0.00454
O19 0.00063 0.00035 0.00274
O20 -0.01089 -0.00855 0.05253
O21 0.00125 -0.01377 -0.01281
O22 0.00115 0.00031 0.00435
O23 -0.00291 -0.00230 0.01030
O24 -0.00065 0.00117 -0.00375
O25 0.02987 -0.01405 0.01062
O26 -0.00017 0.00142 0.00189
O27 -0.00026 -0.00110 0.00274
O28 -0.00548 0.00237 -0.01128
O29 0.00279 0.00359 -0.01192
O30 -0.00097 -0.00031 0.00372
O31 0.00030 0.00304 0.00370
O32 0.01261 0.03083 0.00435
O33 -0.17851 -0.03433 -0.48609
O34 0.00140 -0.00033 0.00439
O35 -0.00136 -0.00111 0.00417
O36 0.00961 0.00803 -0.01962
Si1 0.00084 -0.00033 -0.00987
Si2 -0.00173 -0.00007 -0.01188
Si3 -0.00011 0.00104 -0.00811
Si4 -0.00104 -0.00204 -0.00698
Si5 -0.00106 -0.00219 -0.01263
Si6 -0.00004 0.00106 -0.01283
Si7 0.00214 -0.00055 -0.01027
Si8 0.00034 0.00160 0.03053
Si9 -0.00067 0.00104 -0.00587
Si10 0.11182 0.02794 0.32848
Si11 0.00114 -0.00273 -0.01183
Si12 0.00403 -0.02084 0.01869
Ge1 0.00040 -0.00093 -0.00660
Ge2 -0.00146 -0.00245 -0.00818
Ge3 0.01279 0.02874 -0.00581
Ge4 -0.00067 0.00153 -0.00122
Sn1 -0.01388 0.00753 0.03785
Sn2 0.00024 0.00151 -0.00500
Sn3 0.00023 0.00020 -0.00520
Sn4 0.01862 -0.01291 0.03622

O33 moved by 0.00084 0.00141 -0.01491; energy -69521.139624
O1 -0.00290 0.00218 -0.00395
O2 0.00198 0.00068 -0.00525
O3 0.00042 -0.00086 -0.00513
O4 -0.00229 -0.00077 -0.00505
O5 -0.00003 -0.00097 -0.00873
O6 0.00152 -0.00125 -0.00941
O7 -0.00095 -0.00025 -0.00516
O8 0.00226 0.00120 -0.00450
O9 0.00095 -0.00251 -0.00414
O10 -0.00075 -0.00014 -0.00345
O11 0.00030 0.00068 -0.00301
O12 0.00099 0.00132 -0.00355
O13 0.00037 -0.00242 -0.00451
O14 -0.00045 -0.00034 -0.00259
O15 -0.00076 -0.00089 -0.00627
O16 -0.00954 -0.00307 -0.02295
O17 0.00003 0.00943 -0.00682
O18 0.00195 0.00226 -0.00533
O19 -0.00126 0.00088 -0.00201
O20 0.00971 0.00682 -0.04931
O21 -0.00049 0.01463 0.01343
O22 -0.00214 0.00082 -0.00489
O23 0.00163 0.00106 -0.00866
O24 0.00098 -0.00143 0.00188
O25 -0.02886 0.01219 -0.01131
O26 0.00021 -0.00078 -0.00242
O27 -0.00050 0.00053 -0.00345
O28 0.00549 -0.00268 0.01171
O29 -0.00283 -0.00476 0.01258
O30 0.00211 0.00144 -0.00480
O31 0.00000 -0.00224 -0.00379
O32 -0.01238 -0.02920 -0.00379
O33 0.16591 0.03099 0.46198
O34 -0.00135 -0.00140 -0.00669
O35 0.00231 0.00362 -0.00532
O36 -0.01009 -0.00978 0.02092
Si1 -0.00029 -0.00167 0.00832
Si2 -0.00029 -0.00189 0.00653
Si3 0.00099 0.00093 0.01188
Si4 0.00127 0.00232 0.01036
Si5 -0.00040 0.00044 0.00804
Si6 -0.00171 0.00077 0.01024
Si7 -0.00070 -0.00132 0.01153
Si8 0.00200 -0.00043 -0.03550
Si9 -0.00187 -0.00435 0.01083
Si10 -0.09627 -0.02231 -0.30092
Si11 0.00039 0.00231 0.01321
Si12 -0.00467 0.02080 -0.02030
Ge1 -0.00222 0.00217 0.00627
Ge2 0.00026 0.00278 0.00753
Ge3 -0.01218 -0.02925 0.00461
Ge4 0.00120 -0.00046 0.00352
Sn1 0.01455 -0.01053 -0.03759
Sn2 -0.00099 0.00058 0.00600
Sn3 -0.00061 0.00001 0.00598
Sn4 -0.02000 0.01412 -0.03678

O34 moved by 0.01500 0.00000 0.00001; energy -69521.141864
O1 -0.00032 0.00081 0.00130
O2 -0.00033 0.00046 0.00100
O3 0.00010 0.00107 0.00237
O4 0.00092 0.00027 0.00047
O5 -0.00067 0.00073 0.00290
O6 -0.00006 -0.00036 0.00157
O7 0.00185 0.00085 0.00162
O8 -0.00028 -0.00004 0.00158
O9 0.00032 -0.00026 0.00142
O10 0.00008 -0.00494 -0.00019
O11 -0.00054 -0.00515 0.00417
O12 0.00007 0.00036 0.00042
O13 0.00038 -0.00029 0.00003
O14 0.00062 0.00122 0.00090
O15 -0.00087 0.00944 0.01241
O16 -0.00057 -0.00009 0.00151
O17 -0.00043 -0.00044 0.00142
O18 -0.00606 -0.00175 0.00112
O19 0.02875 -0.01174 0.02204
O20 -0.00063 -0.00090 0.00153
O21 0.00029 0.00070 0.00138
O22 -0.00262 -0.00014 -0.00377
O23 -0.00147 0.00081 0.00122
O24 0.00097 0.00033 0.00339
O25 0.00061 -0.00101 0.00053
O26 -0.00174 0.00293 -0.00762
O27 0.00213 -0.00336 -0.00228
O28 0.00055 0.00003 0.00123
O29 -0.00046 -0.00073 0.00151
O30 0.00164 -0.00016 -0.00372
O31 0.00071 0.01388 0.00570
O32 0.00012 0.00115 0.00121
O33 0.00051 0.00068 0.00140
O34 -0.15221 0.03268 -0.16252
O35 -0.00267 0.00571 0.00134
O36 -0.00070 -0.00145 0.00179
Si1 -0.00167 0.00669 -0.00780
Si2 -0.00119 -0.00101 -0.00477
Si3 -0.00034 -0.00326 -0.00002
Si4 -0.00002 -0.00041 -0.00088
Si5 0.00211 0.00218 -0.00444
Si6 -0.00115 -0.00014 -0.00487
Si7 0.00093 -0.00071 -0.00175
Si8 0.00146 0.00088 -0.00458
Si9 -0.00232 0.00212 0.00909
Si10 0.00048 0.00032 -0.00085
Si11 0.00480 -0.00849 0.00759
Si12 -0.00068 -0.00114 -0.00381
Ge1 -0.00079 0.00070 -0.00225
Ge2 0.07147 0.00469 0.11052
Ge3 0.00061 -0.00018 -0.00278
Ge4 -0.01130 -0.00084 -0.00218
Sn1 0.00021 -0.00071 -0.00075
Sn2 0.02355 -0.01570 -0.00765
Sn3 0.04572 -0.02641 0.02302
Sn4 0.00014 0.00013 -0.00120

O34 moved by -0.01500 0.00000 -0.00001; energy -69521.141873
O1 -0.00111 0.00122 -0.00073
O2 0.00085 -0.00079 -0.00211
O3 -0.00010 0.00090 -0.00217
O4 0.00021 0.00008 -0.00142
O5 -0.00037 0.00000 -0.00226
O6 0.00127 -0.00001 -0.00229
O7 -0.00016 -0.00307 -0.00249
O8 0.00050 0.00042 -0.00034
O9 0.00049 -0.00106 -0.00101
O10 0.00113 0.00480 0.00088
O11 -0.00064 0.00482 -0.00237
O12 0.00046 0.00076 -0.00151
O13 0.00035 -0.00094 -0.00153
O14 -0.00142 0.00010 0.00087
O15 0.00225 -0.00975 -0.01199
O16 -0.00124 -0.00035 -0.00132
O17 0.00046 0.00035 -0.00067
O18 0.00602 0.00256 -0.00193
O19 -0.02984 0.01337 -0.02194
O20 -0.00024 -0.00072 0.00000
O21 0.00046 0.00029 -0.00063
O22 0.00161 0.00125 0.00318
O23 0.00023 -0.00201 0.00036
O24 -0.00067 -0.00059 -0.00526
O25 -0.00002 -0.00075 -0.00119
O26 0.00164 -0.00234 0.00718
O27 -0.00294 0.00282 0.00156
O28 -0.00053 -0.00035 -0.00072
O29 0.00040 -0.00046 -0.00074
O30 -0.00050 0.00129 0.00260
O31 -0.00037 -0.01318 -0.00591
O32 -0.00008 0.00027 -0.00054
O33 -0.00026 0.00053 -0.00143
O34 0.15022 -0.03270 0.16181
O35 0.00360 -0.00324 -0.00253
O36 0.00018 -0.00049 -0.00039
Si1 0.00220 -0.00863 0.00629
Si2 -0.00085 -0.00095 -0.00054
Si3 0.00121 0.00521 0.00386
Si4 0.00025 0.00066 0.00433
Si5 -0.00355 -0.00391 -0.00009
Si6 -0.00061 0.00196 0.00235
Si7 0.00052 -0.00113 0.00309
Si8 0.00091 0.00031 -0.00070
Si9 -0.00021 -0.00540 -0.00414
Si10 0.00134 0.00073 0.00327
Si11 -0.00326 0.00802 -0.00609
Si12 0.00003 0.00115 0.00206
Ge1 -0.00102 0.00048 0.00198
Ge2 -0.07194 -0.00469 -0.11437
Ge3 -0.00026 -0.00062 0.00146
Ge4 0.01205 0.00197 0.00455
Sn1 0.00003 -0.00088 0.00185
Sn2 -0.02416 0.01801 0.00894
Sn3 -0.04441 0.02475 -0.02046
Sn4 -0.00014 -0.00001 0.00134

O34 moved by -0.00075 0.01498 0.00001; energy -69521.142048
O1 -0.00069 0.00106 0.00042
O2 -0.00028 -0.00167 0.00031
O3 0.00047 0.00033 -0.00324
O4 0.00059 0.00012 -0.00040
O5 -0.00053 -0.00003 0.00013
O6 0.00105 0.00059 -0.00013
O7 0.00138 -0.00468 -0.00049
O8 0.00011 0.00032 0.00081
O9 0.00036 -0.00057 0.00022
O10 0.00079 0.00829 0.00081
O11 0.00063 0.00628 -0.00207
O12 0.00025 0.00050 -0.00049
O13 0.00039 -0.00071 -0.00061
O14 -0.00188 0.00177 0.00248
O15 0.00948 -0.01330 0.00310
O16 -0.00086 -0.00019 0.00030
O17 -0.00004 -0.00011 0.00045
O18 0.00267 0.01203 -0.01383
O19 -0.01611 0.00059 -0.01453
O20 -0.00053 -0.00064 0.00145
O21 0.00017 0.00113 0.00057
O22 -0.00460 0.01008 -0.00244
O23 -0.00125 0.00320 0.00253
O24 -0.00025 -0.00064 -0.00379
O25 0.00039 -0.00076 0.00016
O26 -0.00277 -0.00983 0.00021
O27 -0.00038 0.00319 -0.00346
O28 -0.00015 -0.00029 0.00005
O29 0.00017 -0.00064 0.00010
O30 0.00429 0.00795 -0.00330
O31 0.00807 0.01188 0.01397
O32 0.00012 -0.00017 0.00058
O33 0.00020 0.00059 0.00046
O34 0.03951 -0.12503 -0.03037
O35 0.00658 0.02252 -0.00523
O36 -0.00024 -0.00088 0.00071
Si1 -0.00035 -0.01325 0.01002
Si2 -0.00099 -0.00104 -0.00306
Si3 0.00062 0.00545 -0.00079
Si4 0.00012 0.00034 0.00162
Si5 -0.00305 -0.00667 -0.00245
Si6 -0.00061 0.00460 -0.00041
Si7 0.00080 -0.00131 0.00039
Si8 0.00107 0.00029 -0.00270
Si9 -0.00426 -0.02038 0.01491
Si10 0.00091 0.00087 0.00003
Si11 0.00280 -0.01899 0.00170
Si12 -0.00035 0.00146 0.00027
Ge1 -0.00091 0.00066 -0.00026
Ge2 0.00215 0.04449 0.01865
Ge3 0.00094 -0.00198 -0.00234
Ge4 0.00282 0.00251 0.01044
Sn1 0.00009 -0.00092 0.00035
Sn2 -0.01981 0.03560 0.01660
Sn3 -0.02904 0.03583 -0.00827
Sn4 -0.00002 0.00016 -0.00012

O34 moved by 0.00075 -0.01498 -0.00001; energy -69521.142085
O1 -0.00073 0.00096 0.00016
O2 0.00080 0.00132 -0.00141
O3 -0.00048 0.00165 0.00345
O4 0.00054 0.00022 -0.00055
O5 -0.00052 0.00075 0.00054
O6 0.00016 -0.00095 -0.00057
O7 0.00031 0.00243 -0.00038
O8 0.00012 0.00006 0.00044
O9 0.00045 -0.00075 0.00020
O10 0.00043 -0.00840 -0.00009
O11 -0.00181 -0.00657 0.00384
O12 0.00028 0.00061 -0.00058
O13 0.00034 -0.00052 -0.00088
O14 0.00107 -0.00045 -0.00070
O15 -0.00813 0.01293 -0.00282
O16 -0.00095 -0.00024 -0.00010
O17 0.00006 0.00002 0.00031
O18 -0.00255 -0.01132 0.01317
O19 0.01538 0.00052 0.01519
O20 -0.00034 -0.00097 0.00009
O21 0.00058 -0.00014 0.00018
O22 0.00359 -0.00903 0.00177
O23 0.00000 -0.00440 -0.00098
O24 0.00056 0.00038 0.00200
O25 0.00021 -0.00099 -0.00081
O26 0.00272 0.01037 -0.00053
O27 -0.00035 -0.00382 0.00263
O28 0.00019 -0.00003 0.00048
O29 -0.00024 -0.00055 0.00069
O30 -0.00311 -0.00678 0.00214
O31 -0.00795 -0.01101 -0.01429
O32 -0.00008 0.00161 0.00011
O33 0.00005 0.00062 -0.00048
O34 -0.04085 0.12100 0.02158
O35 -0.00546 -0.01952 0.00413
O36 -0.00030 -0.00106 0.00070
Si1 0.00091 0.01123 -0.01146
Si2 -0.00105 -0.00091 -0.00228
Si3 0.00027 -0.00348 0.00461
Si4 0.00011 -0.00009 0.00180
Si5 0.00158 0.00489 -0.00211
Si6 -0.00115 -0.00276 -0.00213
Si7 0.00066 -0.00054 0.00092
Si8 0.00131 0.00092 -0.00260
Si9 0.00162 0.01706 -0.00971
Si10 0.00091 0.00016 0.00237
Si11 -0.00116 0.01851 -0.00007
Si12 -0.00030 -0.00149 -0.00207
Ge1 -0.00091 0.00052 -0.00003
Ge2 -0.00234 -0.04346 -0.01680
Ge3 -0.00059 0.00119 0.00103
Ge4 -0.00224 -0.00126 -0.00817
Sn1 0.00015 -0.00067 0.00074
Sn2 0.01794 -0.03131 -0.01331
Sn3 0.03023 -0.03640 0.01040
Sn4 0.00003 -0.00004 0.00024

O34 moved by -0.00084 -0.00141 0.01491; energy -69521.139993
O1 0.00089 0.00031 0.00462
O2 -0.00185 -0.00129 0.00448
O3 -0.00046 0.00256 0.00456
O4 0.00188 0.00041 0.00313
O5 -0.00120 0.00137 0.00891
O6 -0.00011 0.00108 0.00827
O7 0.00315 -0.00239 0.00374
O8 -0.00146 -0.00047 0.00491
O9 -0.00004 0.00132 0.00499
O10 0.00299 0.00052 0.00432
O11 -0.00138 -0.00056 0.00380
O12 -0.00045 -0.00027 0.00311
O13 0.00047 0.00016 0.00245
O14 -0.00052 0.00272 0.00467
O15 0.01060 0.00361 0.02514
O16 0.00038 0.00037 0.00599
O17 -0.00173 -0.00156 0.00454
O18 0.00081 -0.00846 0.00720
O19 0.02041 -0.01092 0.00940
O20 -0.00063 0.00019 0.00320
O21 0.00040 0.00001 0.00350
O22 -0.00562 0.00315 -0.01084
O23 -0.00158 0.00080 -0.00121
O24 -0.00199 -0.00150 0.00760
O25 0.00121 -0.00100 0.00218
O26 -0.00951 -0.00748 0.02963
O27 0.00124 -0.01295 -0.01192
O28 0.00158 -0.00035 0.00475
O29 -0.00140 -0.00146 0.00455
O30 0.00335 0.00423 -0.01187
O31 0.00788 0.02515 0.00116
O32 0.00019 0.00303 0.00402
O33 0.00154 0.00112 0.00550
O34 -0.15040 -0.02352 -0.41018
O35 0.00996 0.00895 -0.02158
O36 -0.00197 -0.00310 0.00505
Si1 0.00176 -0.00191 -0.00723
Si2 -0.00153 -0.00094 -0.01174
Si3 -0.00006 0.00202 -0.00697
Si4 -0.00045 -0.00112 -0.00783
Si5 -0.00140 -0.00303 -0.01079
Si6 0.00024 0.00165 -0.01195
Si7 0.00180 -0.00122 -0.00988
Si8 0.00174 0.00302 -0.01067
Si9 -0.00220 -0.00079 0.03289
Si10 -0.00004 -0.00200 -0.00659
Si11 0.00594 -0.01898 0.01873
Si12 -0.00016 -0.00214 -0.01313
Ge1 -0.00048 0.00098 -0.00844
Ge2 0.09325 0.01782 0.27377
Ge3 -0.00056 0.00020 -0.00385
Ge4 0.00943 0.02462 -0.00469
Sn1 0.00054 -0.00036 -0.00460
Sn2 -0.01538 0.01397 0.04141
Sn3 0.02034 -0.01560 0.03494
Sn4 0.00055 0.00005 -0.00513

O34 moved by 0.00084 0.00141 -0.01491; energy -69521.139929
O1 -0.00233 0.00172 -0.00409
O2 0.00237 0.00095 -0.00561
O3 0.00046 -0.00061 -0.00443
O4 -0.00077 -0.00007 -0.00413
O5 0.00016 -0.00066 -0.00837
O6 0.00133 -0.00145 -0.00909
O7 -0.00145 0.00014 -0.00467
O8 0.00170 0.00085 -0.00373
O9 0.00086 -0.00267 -0.00464
O10 -0.00180 -0.00065 -0.00365
O11 0.00020 0.00029 -0.00207
O12 0.00099 0.00140 -0.00423
O13 0.00026 -0.00139 -0.00398
O14 -0.00027 -0.00138 -0.00291
O15 -0.00881 -0.00374 -0.02399
O16 -0.00221 -0.00081 -0.00587
O17 0.00178 0.00148 -0.00384
O18 -0.00066 0.00912 -0.00793
O19 -0.02158 0.01244 -0.00877
O20 -0.00024 -0.00183 -0.00168
O21 0.00034 0.00100 -0.00278
O22 0.00465 -0.00204 0.01037
O23 0.00035 -0.00201 0.00283
O24 0.00237 0.00128 -0.00950
O25 -0.00062 -0.00076 -0.00286
O26 0.00993 0.00826 -0.03136
O27 -0.00204 0.01256 0.01133
O28 -0.00157 0.00004 -0.00429
O29 0.00135 0.00028 -0.00383
O30 -0.00223 -0.00311 0.01087
O31 -0.00782 -0.02481 -0.00133
O32 -0.00015 -0.00164 -0.00339
O33 -0.00131 0.00008 -0.00559
O34 0.16100 0.02482 0.42813
O35 -0.00906 -0.00664 0.02055
O36 0.00146 0.00119 -0.00370
Si1 -0.00122 -0.00014 0.00586
Si2 -0.00050 -0.00102 0.00653
Si3 0.00093 -0.00004 0.01091
Si4 0.00068 0.00139 0.01139
Si5 -0.00006 0.00127 0.00637
Si6 -0.00200 0.00020 0.00957
Si7 -0.00036 -0.00062 0.01134
Si8 0.00063 -0.00186 0.00548
Si9 -0.00030 -0.00253 -0.02824
Si10 0.00187 0.00308 0.00909
Si11 -0.00449 0.01868 -0.01744
Si12 -0.00051 0.00214 0.01152
Ge1 -0.00134 0.00020 0.00827
Ge2 -0.10578 -0.02072 -0.29579
Ge3 0.00093 -0.00100 0.00253
Ge4 -0.00911 -0.02387 0.00692
Sn1 -0.00031 -0.00123 0.00575
Sn2 0.01417 -0.01037 -0.03961
Sn3 -0.01937 0.01473 -0.03354
Sn4 -0.00055 0.00008 0.00532

O35 moved by 0.01500 0.00000 0.00001; energy -69521.141711
O1 -0.00113 0.00118 -0.00085
O2 0.00064 0.00046 -0.00222
O3 0.00009 0.00219 0.00003
O4 0.00012 0.00010 -0.00164
O5 -0.00047 0.00027 -0.00273
O6 0.00054 -0.00070 -0.00183
O7 0.00055 0.00070 -0.00367
O8 0.00046 0.00026 -0.00052
O9 0.00050 -0.00107 -0.00107
O10 -0.00016 -0.00139 -0.00016
O11 0.00068 0.00040 0.00295
O12 0.00052 0.00084 -0.00169
O13 0.00033 -0.00099 -0.00176
O14 0.00068 -0.00232 -0.00020
O15 -0.00584 0.00214 0.00129
O16 -0.00132 -0.00037 -0.00161
O17 0.00055 0.00045 -0.00083
O18 0.00105 0.00199 -0.00034
O19 0.00427 -0.00255 0.00265
O20 0.00026 -0.00010 -0.00064
O21 0.00044 -0.00029 -0.00171
O22 -0.00382 -0.00430 0.00635
O23 0.00114 -0.00013 -0.00419
O24 0.00045 -0.00120 -0.00231
O25 -0.00038 -0.00040 -0.00187
O26 -0.00037 -0.00140 0.00164
O27 -0.00778 -0.00228 -0.01345
O28 -0.00026 -0.00042 -0.00066
O29 0.00010 -0.00057 -0.00061
O30 0.03499 0.03080 -0.02784
O31 0.00199 0.00737 -0.00006
O32 0.00004 0.00073 -0.00041
O33 -0.00036 0.00062 -0.00187
O34 -0.00309 0.00496 0.00868
O35 -0.17196 -0.14335 0.15661
O36 0.00025 -0.00050 -0.00069
Si1 -0.00203 -0.00200 -0.00138
Si2 -0.00086 -0.00078 -0.00002
Si3 -0.00136 0.00217 0.00664
Si4 0.00027 0.00063 0.00490
Si5 0.00067 0.00221 -0.00446
Si6 0.00008 -0.00178 0.00311
Si7 0.00056 -0.00089 0.00318
Si8 0.00105 0.00096 0.00006
Si9 0.06390 0.04809 -0.07267
Si10 0.00119 -0.00008 0.00381
Si11 -0.01231 -0.00829 0.00761
Si12 -0.00009 0.00046 0.00126
Ge1 -0.00105 0.00034 0.00230
Ge2 -0.00510 -0.00091 -0.01106
Ge3 -0.00009 -0.00123 0.00340
Ge4 -0.00239 0.00911 0.00527
Sn1 0.00002 -0.00085 0.00218
Sn2 0.10305 0.06684 -0.05523
Sn3 0.00088 -0.00499 -0.00321
Sn4 -0.00013 -0.00011 0.00158

O35 moved by -0.01500 0.00000 -0.00001; energy -69521.141669
O1 -0.00029 0.00085 0.00144
O2 -0.00013 -0.00081 0.00113
O3 -0.00009 -0.00024 0.00017
O4 0.00101 0.00024 0.00070
O5 -0.00057 0.00046 0.00340
O6 0.00067 0.00034 0.00113
O7 0.00115 -0.00296 0.00283
O8 -0.00024 0.00012 0.00177
O9 0.00031 -0.00025 0.00149
O10 0.00139 0.00128 0.00086
O11 -0.00186 -0.00069 -0.00117
O12 0.00000 0.00028 0.00062
O13 0.00041 -0.00023 0.00027
O14 -0.00150 0.00367 0.00199
O15 0.00737 -0.00266 -0.00103
O16 -0.00049 -0.00006 0.00182
O17 -0.00053 -0.00055 0.00160
O18 -0.00098 -0.00117 -0.00051
O19 -0.00496 0.00379 -0.00201
O20 -0.00114 -0.00153 0.00220
O21 0.00031 0.00129 0.00248
O22 0.00306 0.00513 -0.00667
O23 -0.00235 -0.00108 0.00578
O24 -0.00013 0.00099 0.00053
O25 0.00098 -0.00136 0.00123
O26 0.00044 0.00207 -0.00221
O27 0.00679 0.00181 0.01309
O28 0.00029 0.00010 0.00119
O29 -0.00016 -0.00061 0.00139
O30 -0.03345 -0.02905 0.02622
O31 -0.00164 -0.00664 -0.00009
O32 0.00000 0.00069 0.00109
O33 0.00062 0.00058 0.00186
O34 0.00319 -0.00677 -0.01119
O35 0.17839 0.15062 -0.16158
O36 -0.00079 -0.00144 0.00211
Si1 0.00257 0.00001 -0.00009
Si2 -0.00118 -0.00118 -0.00532
Si3 0.00226 -0.00022 -0.00291
Si4 -0.00004 -0.00038 -0.00149
Si5 -0.00211 -0.00400 -0.00007
Si6 -0.00185 0.00364 -0.00568
Si7 0.00090 -0.00095 -0.00188
Si8 0.00133 0.00022 -0.00537
Si9 -0.06803 -0.05146 0.07780
Si10 0.00063 0.00114 -0.00142
Si11 0.01354 0.00791 -0.00614
Si12 -0.00058 -0.00048 -0.00305
Ge1 -0.00077 0.00084 -0.00259
Ge2 0.00390 0.00130 0.01059
Ge3 0.00044 0.00045 -0.00478
Ge4 0.00306 -0.00830 -0.00301
Sn1 0.00022 -0.00074 -0.00110
Sn2 -0.10830 -0.06958 0.05992
Sn3 -0.00123 0.00533 0.00413
Sn4 0.00013 0.00023 -0.00147

O35 moved by -0.00075 0.01498 0.00001; energy -69521.141026
O1 -0.00113 0.00115 -0.00085
O2 0.00135 0.00069 -0.00358
O3 -0.00014 0.00281 0.00086
O4 0.00009 0.00011 -0.00172
O5 -0.00038 0.00042 -0.00288
O6 0.00077 -0.00085 -0.00163
O7 -0.00079 0.00104 -0.00374
O8 0.00045 0.00020 -0.00052
O9 0.00050 -0.00103 -0.00108
O10 0.00020 -0.00246 0.00205
O11 0.00015 -0.00072 0.00291
O12 0.00055 0.00087 -0.00175
O13 0.00032 -0.00104 -0.00184
O14 0.00042 -0.00309 -0.00108
O15 -0.00243 0.01213 -0.00624
O16 -0.00136 -0.00038 -0.00169
O17 0.00060 0.00052 -0.00088
O18 0.00156 0.00547 0.00126
O19 0.00142 0.00010 0.00565
O20 0.00064 -0.00001 -0.00164
O21 0.00075 -0.00100 -0.00175
O22 -0.01530 0.03153 -0.03239
O23 -0.00117 -0.00221 -0.00841
O24 0.00036 -0.00119 -0.00070
O25 -0.00057 -0.00031 -0.00256
O26 -0.00055 0.00013 0.00259
O27 0.00004 -0.01489 -0.00032
O28 -0.00012 -0.00039 -0.00043
O29 -0.00005 -0.00059 -0.00035
O30 0.02248 0.01166 -0.01952
O31 -0.00163 0.01396 0.00028
O32 0.00009 0.00150 -0.00038
O33 -0.00042 0.00070 -0.00232
O34 0.00455 0.01985 0.00837
O35 -0.13776 -0.27240 0.27592
O36 0.00020 -0.00062 -0.00063
Si1 0.00039 -0.00223 -0.00522
Si2 -0.00084 -0.00067 0.00010
Si3 0.00115 0.00262 0.01110
Si4 0.00027 0.00064 0.00513
Si5 -0.00133 0.00477 -0.00392
Si6 -0.00040 -0.00298 0.00306
Si7 0.00059 -0.00086 0.00307
Si8 0.00115 0.00130 0.00000
Si9 0.05443 0.17291 -0.18617
Si10 0.00096 -0.00086 0.00462
Si11 0.01524 -0.00993 0.01701
Si12 -0.00007 -0.00045 0.00015
Ge1 -0.00106 0.00027 0.00239
Ge2 -0.00589 -0.00997 -0.01568
Ge3 -0.00113 0.00024 0.00606
Ge4 -0.00149 0.00714 -0.00358
Sn1 0.00005 -0.00071 0.00231
Sn2 0.06255 0.05470 -0.03713
Sn3 0.00180 -0.01732 -0.00399
Sn4 -0.00010 -0.00026 0.00169

O35 moved by 0.00075 -0.01498 -0.00001; energy -69521.140996
O1 -0.00030 0.00087 0.00142
O2 -0.00084 -0.00102 0.00247
O3 0.00013 -0.00083 -0.00066
O4 0.00104 0.00023 0.00076
O5 -0.00066 0.00030 0.00352
O6 0.00044 0.00048 0.00091
O7 0.00248 -0.00326 0.00285
O8 -0.00023 0.00018 0.00175
O9 0.00031 -0.00029 0.00148
O10 0.00103 0.00231 -0.00134
O11 -0.00133 0.00041 -0.00112
O12 -0.00002 0.00025 0.00067
O13 0.00042 -0.00018 0.00034
O14 -0.00122 0.00439 0.00285
O15 0.00372 -0.01266 0.00664
O16 -0.00046 -0.00005 0.00187
O17 -0.00057 -0.00061 0.00163
O18 -0.00151 -0.00462 -0.00206
O19 -0.00211 0.00119 -0.00496
O20 -0.00151 -0.00162 0.00317
O21 0.00001 0.00199 0.00251
O22 0.01401 -0.02984 0.03107
O23 -0.00008 0.00095 0.00994
O24 -0.00004 0.00097 -0.00108
O25 0.00117 -0.00145 0.00190
O26 0.00061 0.00055 -0.00316
O27 -0.00090 0.01435 0.00005
O28 0.00015 0.00007 0.00095
O29 -0.00001 -0.00060 0.00112
O30 -0.02109 -0.01063 0.01819
O31 0.00187 -0.01318 -0.00044
O32 -0.00005 -0.00007 0.00105
O33 0.00067 0.00051 0.00229
O34 -0.00470 -0.02203 -0.01081
O35 0.13863 0.27354 -0.26822
O36 -0.00073 -0.00132 0.00204
Si1 0.00017 0.00026 0.00369
Si2 -0.00120 -0.00129 -0.00541
Si3 -0.00028 -0.00068 -0.00728
Si4 -0.00004 -0.00038 -0.00168
Si5 -0.00013 -0.00650 -0.00061
Si6 -0.00135 0.00481 -0.00557
Si7 0.00087 -0.00098 -0.00174
Si8 0.00123 -0.00012 -0.00527
Si9 -0.05351 -0.17326 0.18079
Si10 0.00086 0.00191 -0.00219
Si11 -0.01357 0.00961 -0.01550
Si12 -0.00059 0.00042 -0.00192
Ge1 -0.00076 0.00092 -0.00265
Ge2 0.00473 0.01023 0.01521
Ge3 0.00146 -0.00101 -0.00738
Ge4 0.00211 -0.00634 0.00581
Sn1 0.00019 -0.00089 -0.00121
Sn2 -0.06644 -0.05386 0.04015
Sn3 -0.00220 0.01749 0.00476
Sn4 0.00010 0.00038 -0.00155

O35 moved by -0.00084 -0.00141 0.01491; energy -69521.139241
O1 0.00061 0.00045 0.00391
O2 -0.00147 -0.00128 0.00365
O3 0.00000 0.00207 0.00187
O4 0.00168 0.00039 0.00256
O5 -0.00096 0.00100 0.00746
O6 0.00035 0.00122 0.00663
O7 0.00252 -0.00372 0.00389
O8 -0.00117 -0.00030 0.00423
O9 0.00002 0.00099 0.00412
O10 -0.00119 0.00451 0.00550
O11 0.00089 0.00291 0.00130
O12 -0.00033 -0.00013 0.00249
O13 0.00046 0.00001 0.00196
O14 -0.00078 0.00200 0.00470
O15 0.00331 -0.01449 0.00571
O16 0.00026 0.00017 0.00503
O17 -0.00146 -0.00135 0.00379
O18 -0.00001 0.00129 -0.00443
O19 -0.00763 0.00723 -0.00778
O20 -0.00178 -0.00235 0.00459
O21 0.00051 0.00204 0.00557
O22 0.00775 -0.02681 0.00928
O23 -0.00070 -0.00236 0.00705
O24 -0.00139 0.00417 0.00470
O25 0.00183 -0.00199 0.00337
O26 0.00229 0.00557 -0.00438
O27 -0.01214 0.00826 0.04825
O28 0.00093 0.00050 0.00303
O29 -0.00056 -0.00074 0.00343
O30 -0.01943 -0.01695 0.00556
O31 0.00142 -0.00953 -0.00224
O32 -0.00003 0.00123 0.00254
O33 0.00142 0.00061 0.00511
O34 0.00175 -0.00767 -0.02402
O35 0.17891 0.30486 -0.46017
O36 -0.00175 -0.00238 0.00458
Si1 0.00169 -0.00755 0.00149
Si2 -0.00142 -0.00099 -0.01034
Si3 0.00101 0.00241 -0.00875
Si4 -0.00036 -0.00087 -0.00627
Si5 -0.00366 -0.00655 -0.01213
Si6 -0.00066 0.00349 -0.01023
Si7 0.00161 -0.00130 -0.00809
Si8 0.00173 -0.00002 -0.01013
Si9 -0.09040 -0.20168 0.35399
Si10 0.00043 0.00174 -0.00596
Si11 -0.00725 0.01126 -0.00700
Si12 -0.00118 -0.00185 -0.00788
Ge1 -0.00056 0.00091 -0.00697
Ge2 0.00408 0.00036 0.02101
Ge3 -0.00011 0.00190 -0.01072
Ge4 0.01179 -0.02765 -0.00510
Sn1 0.00042 -0.00052 -0.00398
Sn2 -0.07158 -0.04205 0.05522
Sn3 -0.00007 0.00913 0.01324
Sn4 0.00037 0.00042 -0.00422

O35 moved by 0.00084 0.00141 -0.01491; energy -69521.139115
O1 -0.00205 0.00158 -0.00336
O2 0.00200 0.00096 -0.00479
O3 0.00000 -0.00008 -0.00169
O4 -0.00056 -0.00004 -0.00354
O5 -0.00008 -0.00028 -0.00688
O6 0.00088 -0.00159 -0.00740
O7 -0.00084 0.00151 -0.00481
O8 0.00141 0.00068 -0.00302
O9 0.00079 -0.00232 -0.00374
O10 0.00236 -0.00457 -0.00469
O11 -0.00206 -0.00321 0.00046
O12 0.00086 0.00126 -0.00360
O13 0.00027 -0.00124 -0.00348
O14 0.00000 -0.00072 -0.00294
O15 -0.00206 0.01393 -0.00536
O16 -0.00208 -0.00061 -0.00488
O17 0.00150 0.00127 -0.00306
O18 0.00007 -0.00045 0.00359
O19 0.00705 -0.00605 0.00859
O20 0.00091 0.00074 -0.00307
O21 0.00023 -0.00105 -0.00486
O22 -0.00877 0.02827 -0.00977
O23 -0.00054 0.00119 -0.00544
O24 0.00175 -0.00447 -0.00658
O25 -0.00124 0.00025 -0.00404
O26 -0.00228 -0.00500 0.00387
O27 0.01162 -0.00885 -0.05040
O28 -0.00091 -0.00082 -0.00253
O29 0.00050 -0.00045 -0.00268
O30 0.02075 0.01826 -0.00654
O31 -0.00113 0.01032 0.00215
O32 0.00007 0.00017 -0.00188
O33 -0.00118 0.00059 -0.00518
O34 -0.00162 0.00608 0.02176
O35 -0.18546 -0.32257 0.48644
O36 0.00124 0.00045 -0.00321
Si1 -0.00110 0.00554 -0.00293
Si2 -0.00062 -0.00096 0.00508
Si3 -0.00014 -0.00046 0.01263
Si4 0.00059 0.00114 0.00978
Si5 0.00215 0.00482 0.00762
Si6 -0.00110 -0.00168 0.00779
Si7 -0.00016 -0.00054 0.00949
Si8 0.00064 0.00121 0.00491
Si9 0.09772 0.22034 -0.37591
Si10 0.00140 -0.00069 0.00842
Si11 0.00876 -0.01169 0.00840
Si12 0.00053 0.00186 0.00619
Ge1 -0.00126 0.00027 0.00676
Ge2 -0.00530 0.00001 -0.02179
Ge3 0.00049 -0.00273 0.00944
Ge4 -0.01137 0.02902 0.00736
Sn1 -0.00018 -0.00107 0.00512
Sn2 0.06818 0.04176 -0.05370
Sn3 -0.00027 -0.00893 -0.01245
Sn4 -0.00037 -0.00030 0.00438

O36 moved by 0.01500 0.00000 0.00001; energy -69521.141624
O1 -0.00109 0.00280 -0.00292
O2 0.00063 -0.00006 -0.00176
O3 0.00009 0.00064 -0.00124
O4 -0.00008 -0.00162 -0.00176
O5 -0.00076 -0.00021 -0.00110
O6 0.00072 -0.00026 -0.00344
O7 0.00040 -0.00092 -0.00164
O8 0.00055 0.00076 -0.00110
O9 0.00055 0.00043 0.00006
O10 0.00017 -0.00007 -0.00082
O11 -0.00029 0.00012 -0.00027
O12 0.00172 0.00174 0.00230
O13 0.00135 -0.00356 -0.00184
O14 -0.00042 0.00022 -0.00017
O15 0.00023 -0.00036 -0.00167
O16 -0.00745 0.00201 0.00059
O17 0.00148 0.00173 0.00058
O18 0.00060 0.00100 -0.00179
O19 -0.00094 0.00103 -0.00116
O20 -0.00106 -0.00261 0.00320
O21 -0.00731 -0.00164 -0.01440
O22 -0.00078 0.00033 -0.00119
O23 -0.00018 -0.00182 -0.00063
O24 0.00183 0.00022 -0.00590
O25 0.00442 -0.00366 0.00249
O26 0.00072 0.00108 -0.00156
O27 -0.00034 -0.00099 -0.00241
O28 -0.00396 -0.00431 0.00654
O29 0.03317 0.02835 -0.02514
O30 0.00072 0.00058 -0.00153
O31 0.00019 0.00036 -0.00074
O32 0.00212 0.00786 0.00080
O33 -0.00266 0.00617 0.01034
O34 -0.00042 -0.00086 -0.00294
O35 0.00101 0.00176 -0.00203
O36 -0.18479 -0.15220 0.15742
Si1 0.00011 -0.00134 0.00179
Si2 -0.00263 0.00034 0.00237
Si3 0.00060 0.00118 0.00470
Si4 0.00225 0.00334 -0.00045
Si5 -0.00065 -0.00038 0.00100
Si6 -0.00098 0.00083 0.00142
Si7 0.00162 -0.00351 0.00505
Si8 0.07114 0.05179 -0.08147
Si9 -0.00141 -0.00132 0.00517
Si10 -0.00378 -0.00117 -0.01025
Si11 0.00096 0.00030 0.00276
Si12 -0.01304 -0.00795 0.00566
Ge1 -0.00397 -0.00007 -0.00093
Ge2 -0.00037 -0.00043 0.00222
Ge3 -0.00269 0.00936 0.00317
Ge4 -0.00006 -0.00032 0.00510
Sn1 0.11266 0.06987 -0.05102
Sn2 -0.00052 0.00097 0.00217
Sn3 -0.00027 -0.00009 0.00197
Sn4 0.00090 -0.00544 -0.00358

O36 moved by -0.01500 0.00000 -0.00001; energy -69521.141663
O1 -0.00036 -0.00075 0.00343
O2 -0.00009 -0.00027 0.00061
O3 -0.00009 0.00133 0.00140
O4 0.00119 0.00193 0.00078
O5 -0.00028 0.00092 0.00169
O6 0.00050 -0.00011 0.00265
O7 0.00128 -0.00131 0.00072
O8 -0.00031 -0.00037 0.00229
O9 0.00026 -0.00174 0.00034
O10 0.00104 -0.00006 0.00150
O11 -0.00088 -0.00041 0.00203
O12 -0.00118 -0.00064 -0.00340
O13 -0.00060 0.00229 0.00031
O14 -0.00039 0.00107 0.00192
O15 0.00111 -0.00002 0.00184
O16 0.00546 -0.00230 -0.00049
O17 -0.00145 -0.00180 0.00018
O18 -0.00052 -0.00014 0.00094
O19 0.00029 0.00020 0.00186
O20 0.00016 0.00094 -0.00162
O21 0.00829 0.00253 0.01477
O22 -0.00023 0.00080 0.00059
O23 -0.00104 0.00057 0.00217
O24 -0.00153 -0.00046 0.00407
O25 -0.00377 0.00189 -0.00306
O26 -0.00067 -0.00045 0.00099
O27 -0.00043 0.00042 0.00165
O28 0.00374 0.00433 -0.00630
O29 -0.03362 -0.03015 0.02638
O30 0.00044 0.00056 0.00039
O31 0.00011 0.00041 0.00061
O32 -0.00213 -0.00640 -0.00008
O33 0.00286 -0.00487 -0.01019
O34 0.00046 -0.00087 0.00056
O35 -0.00003 0.00078 0.00082
O36 0.17801 0.14538 -0.15266
Si1 0.00044 -0.00066 -0.00323
Si2 0.00058 -0.00227 -0.00755
Si3 0.00029 0.00079 -0.00082
Si4 -0.00202 -0.00304 0.00391
Si5 -0.00080 -0.00136 -0.00547
Si6 -0.00078 0.00100 -0.00387
Si7 -0.00016 0.00163 -0.00363
Si8 -0.06725 -0.05074 0.07636
Si9 -0.00114 -0.00201 -0.00010
Si10 0.00559 0.00220 0.01253
Si11 0.00056 -0.00069 -0.00124
Si12 0.01268 0.00791 -0.00741
Ge1 0.00215 0.00125 0.00067
Ge2 -0.00083 0.00079 -0.00277
Ge3 0.00292 -0.00990 -0.00448
Ge4 0.00061 0.00137 -0.00275
Sn1 -0.10715 -0.06634 0.04874
Sn2 -0.00024 0.00111 -0.00110
Sn3 -0.00011 0.00030 -0.00112
Sn4 -0.00093 0.00543 0.00363

O36 moved by -0.00075 0.01498 0.00001; energy -69521.141041
O1 -0.00249 0.00314 -0.00296
O2 0.00059 -0.00013 -0.00169
O3 0.00008 0.00071 -0.00117
O4 0.00004 -0.00281 0.00088
O5 -0.00053 -0.00032 -0.00080
O6 0.00079 -0.00006 -0.00347
O7 0.00042 -0.00095 -0.00158
O8 0.00127 0.00098 -0.00250
O9 0.00040 0.00125 0.00091
O10 0.00015 -0.00005 -0.00085
O11 -0.00027 0.00015 -0.00029
O12 0.00167 0.00045 0.00233
O13 0.00113 -0.00439 -0.00275
O14 -0.00043 0.00018 -0.00021
O15 0.00021 -0.00037 -0.00166
O16 -0.00386 0.01313 -0.00774
O17 0.00156 0.00554 0.00232
O18 0.00062 0.00104 -0.00179
O19 -0.00105 0.00101 -0.00174
O20 -0.00103 -0.00088 0.00404
O21 0.00070 -0.01410 0.00117
O22 -0.00064 0.00039 -0.00091
O23 -0.00043 -0.00165 0.00106
O24 -0.00051 -0.00179 -0.00982
O25 0.00222 -0.00100 0.00487
O26 0.00109 0.00116 -0.00249
O27 -0.00003 -0.00163 -0.00227
O28 -0.01386 0.02967 -0.03095
O29 0.02097 0.01015 -0.01707
O30 0.00057 0.00059 -0.00123
O31 0.00021 0.00112 -0.00068
O32 -0.00106 0.01464 0.00155
O33 0.00533 0.02017 0.01061
O34 -0.00043 -0.00080 -0.00327
O35 0.00093 0.00162 -0.00188
O36 -0.13983 -0.26782 0.25682
Si1 0.00010 -0.00142 0.00177
Si2 0.00009 0.00087 0.00710
Si3 0.00062 0.00130 0.00469
Si4 -0.00014 0.00589 -0.00013
Si5 -0.00067 -0.00038 0.00111
Si6 -0.00096 0.00085 0.00115
Si7 0.00115 -0.00485 0.00494
Si8 0.05474 0.17009 -0.17841
Si9 -0.00131 -0.00104 0.00493
Si10 -0.00482 -0.00942 -0.01476
Si11 0.00101 -0.00067 0.00154
Si12 0.01380 -0.01004 0.01408
Ge1 -0.00116 -0.00067 -0.00511
Ge2 -0.00065 -0.00108 0.00288
Ge3 -0.00129 0.00596 -0.00593
Ge4 -0.00113 0.00128 0.00740
Sn1 0.06496 0.05249 -0.03190
Sn2 -0.00048 0.00113 0.00222
Sn3 -0.00023 -0.00022 0.00200
Sn4 0.00186 -0.01836 -0.00437

O36 moved by 0.00075 -0.01498 -0.00001; energy -69521.141063
O1 0.00104 -0.00112 0.00352
O2 -0.00007 -0.00020 0.00056
O3 -0.00008 0.00126 0.00135
O4 0.00108 0.00316 -0.00185
O5 -0.00051 0.00104 0.00141
O6 0.00043 -0.00030 0.00272
O7 0.00126 -0.00128 0.00068
O8 -0.00103 -0.00061 0.00371
O9 0.00041 -0.00257 -0.00053
O10 0.00106 -0.00008 0.00154
O11 -0.00091 -0.00044 0.00206
O12 -0.00114 0.00069 -0.00344
O13 -0.00041 0.00317 0.00124
O14 -0.00038 0.00113 0.00197
O15 0.00114 -0.00001 0.00186
O16 0.00213 -0.01338 0.00770
O17 -0.00151 -0.00564 -0.00160
O18 -0.00055 -0.00019 0.00096
O19 0.00040 0.00022 0.00246
O20 0.00013 -0.00080 -0.00247
O21 0.00014 0.01507 -0.00089
O22 -0.00037 0.00074 0.00032
O23 -0.00079 0.00041 0.00048
O24 0.00087 0.00160 0.00805
O25 -0.00158 -0.00082 -0.00550
O26 -0.00105 -0.00053 0.00195
O27 -0.00074 0.00108 0.00153
O28 0.01416 -0.03052 0.03221
O29 -0.02128 -0.01125 0.01804
O30 0.00058 0.00055 0.00009
O31 0.00009 -0.00036 0.00056
O32 0.00115 -0.01323 -0.00084
O33 -0.00488 -0.01855 -0.01052
O34 0.00048 -0.00093 0.00091
O35 0.00004 0.00092 0.00069
O36 0.13949 0.26722 -0.26432
Si1 0.00045 -0.00057 -0.00324
Si2 -0.00211 -0.00279 -0.01238
Si3 0.00026 0.00067 -0.00084
Si4 0.00037 -0.00564 0.00360
Si5 -0.00079 -0.00136 -0.00561
Si6 -0.00080 0.00097 -0.00363
Si7 0.00029 0.00301 -0.00357
Si8 -0.05589 -0.17172 0.18323
Si9 -0.00124 -0.00229 0.00011
Si10 0.00661 0.01057 0.01706
Si11 0.00051 0.00028 -0.00003
Si12 -0.01461 0.00994 -0.01585
Ge1 -0.00067 0.00183 0.00490
Ge2 -0.00054 0.00144 -0.00347
Ge3 0.00157 -0.00650 0.00465
Ge4 0.00169 -0.00025 -0.00513
Sn1 -0.06164 -0.05294 0.03136
Sn2 -0.00028 0.00095 -0.00117
Sn3 -0.00015 0.00044 -0.00117
Sn4 -0.00184 0.01852 0.00456

O36 moved by -0.00084 -0.00141 0.01491; energy -69521.139192
O1 0.00094 -0.00135 0.00411
O2 -0.00107 -0.00077 0.00315
O3 -0.00035 0.00245 0.00411
O4 -0.00181 0.00463 0.00530
O5 -0.00063 0.00176 0.00725
O6 0.00002 0.00044 0.00657
O7 0.00223 -0.00177 0.00326
O8 -0.00159 -0.00078 0.00460
O9 0.00042 0.00054 0.00193
O10 0.00167 0.00000 0.00333
O11 -0.00127 -0.00079 0.00390
O12 0.00242 0.00448 0.00020
O13 0.00004 0.00039 0.00292
O14 -0.00037 0.00138 0.00364
O15 0.00190 0.00025 0.00510
O16 0.00136 -0.01482 0.00602
O17 -0.00005 0.00059 -0.00401
O18 -0.00148 -0.00104 0.00337
O19 0.00104 -0.00034 0.00384
O20 0.00206 0.00431 -0.00404
O21 -0.01150 0.00919 0.05078
O22 0.00042 0.00114 0.00237
O23 -0.00245 0.00373 0.00664
O24 0.00000 -0.00180 0.00488
O25 -0.00677 0.00494 -0.00864
O26 -0.00127 -0.00127 0.00312
O27 -0.00022 0.00101 0.00453
O28 0.00792 -0.02759 0.00950
O29 -0.01879 -0.01675 0.00495
O30 -0.00001 0.00044 0.00235
O31 0.00005 0.00106 0.00194
O32 0.00105 -0.00891 -0.00246
O33 0.00135 -0.00540 -0.02223
O34 0.00117 -0.00082 0.00358
O35 -0.00099 -0.00020 0.00332
O36 0.18267 0.31092 -0.47752
Si1 0.00071 -0.00050 -0.00772
Si2 -0.00082 0.00070 -0.01279
Si3 0.00005 0.00101 -0.00598
Si4 -0.00271 -0.00541 -0.00835
Si5 -0.00099 -0.00182 -0.01025
Si6 -0.00023 0.00085 -0.01024
Si7 0.00131 0.00115 -0.00776
Si8 -0.10164 -0.21814 0.37435
Si9 -0.00076 -0.00212 -0.00464
Si10 0.00599 0.00200 0.02270
Si11 0.00012 -0.00213 -0.00584
Si12 -0.00827 0.01108 -0.00680
Ge1 0.00013 -0.00630 0.00261
Ge2 -0.00097 0.00133 -0.00702
Ge3 0.01083 -0.02937 -0.00632
Ge4 0.00014 0.00277 -0.00819
Sn1 -0.06072 -0.03573 0.04547
Sn2 0.00003 0.00133 -0.00397
Sn3 0.00004 0.00052 -0.00388
Sn4 -0.00034 0.00952 0.01299

O36 moved by 0.00084 0.00141 -0.01491; energy -69521.139317
O1 -0.00237 0.00335 -0.00351
O2 0.00159 0.00044 -0.00426
O3 0.00034 -0.00047 -0.00390
O4 0.00302 -0.00435 -0.00641
O5 -0.00042 -0.00104 -0.00660
O6 0.00119 -0.00080 -0.00725
O7 -0.00055 -0.00046 -0.00414
O8 0.00181 0.00115 -0.00335
O9 0.00039 -0.00187 -0.00152
O10 -0.00045 -0.00013 -0.00260
O11 0.00009 0.00049 -0.00211
O12 -0.00191 -0.00337 -0.00128
O13 0.00067 -0.00159 -0.00441
O14 -0.00044 -0.00007 -0.00185
O15 -0.00054 -0.00063 -0.00487
O16 -0.00305 0.01458 -0.00597
O17 0.00008 -0.00068 0.00477
O18 0.00154 0.00188 -0.00417
O19 -0.00167 0.00156 -0.00311
O20 -0.00289 -0.00587 0.00552
O21 0.01197 -0.00813 -0.04856
O22 -0.00142 0.00000 -0.00293
O23 0.00118 -0.00489 -0.00499
O24 0.00034 0.00151 -0.00673
O25 0.00730 -0.00663 0.00790
O26 0.00131 0.00189 -0.00365
O27 -0.00055 -0.00157 -0.00522
O28 -0.00786 0.02692 -0.00905
O29 0.01856 0.01541 -0.00432
O30 0.00115 0.00070 -0.00345
O31 0.00025 -0.00028 -0.00205
O32 -0.00100 0.01030 0.00309
O33 -0.00119 0.00646 0.02207
O34 -0.00112 -0.00091 -0.00591
O35 0.00194 0.00272 -0.00447
O36 -0.17466 -0.29238 0.45134
Si1 -0.00016 -0.00150 0.00620
Si2 -0.00120 -0.00264 0.00743
Si3 0.00083 0.00095 0.00977
Si4 0.00300 0.00566 0.01181
Si5 -0.00047 0.00007 0.00568
Si6 -0.00152 0.00098 0.00770
Si7 0.00014 -0.00296 0.00905
Si8 0.09375 0.19770 -0.35304
Si9 -0.00179 -0.00122 0.00962
Si10 -0.00412 -0.00096 -0.02006
Si11 0.00139 0.00169 0.00728
Si12 0.00760 -0.01106 0.00513
Ge1 -0.00197 0.00750 -0.00292
Ge2 -0.00023 -0.00097 0.00640
Ge3 -0.01036 0.02824 0.00502
Ge4 0.00039 -0.00168 0.01044
Sn1 0.06295 0.03588 -0.04442
Sn2 -0.00079 0.00076 0.00498
Sn3 -0.00042 -0.00029 0.00468
Sn4 0.00031 -0.00936 -0.01281

Si1 moved by 0.01500 0.00000 0.00001; energy -69521.138142
O1 -0.00009 0.00079 0.00136
O2 -0.00117 0.00052 -0.00150
O3 0.04427 0.00739 0.01010
O4 0.00051 0.00031 -0.00034
O5 -0.00006 -0.00131 -0.00163
O6 -0.01799 -0.00296 0.01275
O7 0.00151 -0.00038 0.00078
O8 -0.00129 -0.00075 0.00115
O9 0.00001 0.00026 0.00157
O10 0.12146 -0.13278 0.02686
O11 0.26724 0.09618 0.03116
O12 0.00035 0.00063 -0.00042
O13 0.00045 -0.00107 -0.00065
O14 -0.01535 -0.01558 0.00541
O15 -0.00089 -0.00399 -0.00175
O16 -0.00067 -0.00025 0.00064
O17 -0.00016 -0.00014 0.00084
O18 0.07016 0.05789 -0.08917
O19 -0.00009 0.00062 0.00067
O20 -0.00053 -0.00084 0.00115
O21 0.00036 0.00060 0.00079
O22 -0.00081 0.00127 0.00110
O23 -0.00041 -0.00045 0.00122
O24 0.00009 -0.00002 -0.00018
O25 0.00043 -0.00094 0.00003
O26 -0.00018 0.00024 0.00031
O27 -0.00063 -0.00025 0.00018
O28 0.00014 -0.00012 0.00061
O29 -0.00012 -0.00064 0.00073
O30 0.00086 0.00079 -0.00194
O31 0.00056 0.00065 0.00025
O32 0.00003 0.00080 0.00064
O33 0.00028 0.00061 0.00055
O34 -0.00190 -0.00158 0.00013
O35 -0.00181 0.00126 0.00068
O36 -0.00043 -0.00114 0.00110
Si1 -0.64393 -0.03607 0.04250
Si2 -0.00176 -0.00047 -0.00339
Si3 0.00766 0.00449 0.00827
Si4 0.00014 0.00019 0.00175
Si5 0.15310 0.02474 -0.02502
Si6 -0.00339 -0.00325 -0.00698
Si7 0.00263 -0.00089 -0.00185
Si8 0.00124 0.00065 -0.00339
Si9 0.00160 -0.00112 0.00249
Si10 0.00085 0.00051 0.00039
Si11 -0.00124 -0.00153 -0.00022
Si12 -0.00038 -0.00017 -0.00179
Ge1 -0.00097 0.00017 -0.00107
Ge2 -0.00130 0.00033 -0.00164
Ge3 0.00021 -0.00036 -0.00152
Ge4 0.00053 0.00071 0.00026
Sn1 0.00015 -0.00072 0.00007
Sn2 -0.00355 -0.00159 -0.00299
Sn3 0.02420 0.00876 -0.01053
Sn4 0.00004 0.00009 -0.00045

Si1 moved by -0.01500 0.00000 -0.00001; energy -69521.137991
O1 -0.00136 0.00125 -0.00083
O2 0.00175 -0.00076 0.00038
O3 -0.04475 -0.00757 -0.01260
O4 0.00062 0.00003 -0.00062
O5 -0.00104 0.00209 0.00235
O6 0.01935 0.00268 -0.01375
O7 0.00006 -0.00187 -0.00173
O8 0.00156 0.00115 0.00006
O9 0.00082 -0.00161 -0.00120
O10 -0.11551 0.12271 -0.02405
O11 -0.29856 -0.11035 -0.03211
O12 0.00017 0.00049 -0.00066
O13 0.00028 -0.00013 -0.00085
O14 0.01479 0.01693 -0.00357
O15 0.00229 0.00363 0.00194
O16 -0.00114 -0.00018 -0.00047
O17 0.00019 0.00005 -0.00010
O18 -0.07213 -0.05741 0.08856
O19 -0.00056 0.00061 0.00005
O20 -0.00034 -0.00078 0.00038
O21 0.00039 0.00039 -0.00005
O22 -0.00018 -0.00014 -0.00170
O23 -0.00083 -0.00076 0.00036
O24 0.00024 -0.00023 -0.00164
O25 0.00016 -0.00081 -0.00070
O26 0.00022 0.00039 -0.00086
O27 -0.00014 -0.00032 -0.00090
O28 -0.00011 -0.00020 -0.00010
O29 0.00006 -0.00054 0.00003
O30 0.00028 0.00035 0.00083
O31 -0.00026 0.00012 -0.00037
O32 0.00001 0.00062 0.00003
O33 -0.00003 0.00060 -0.00059
O34 0.00199 -0.00014 -0.00250
O35 0.00279 0.00128 -0.00187
O36 -0.00009 -0.00079 0.00029
Si1 0.67297 0.06163 -0.04092
Si2 -0.00026 -0.00151 -0.00189
Si3 -0.00687 -0.00248 -0.00443
Si4 0.00009 0.00005 0.00168
Si5 -0.15544 -0.02814 0.02086
Si6 0.00183 0.00496 0.00439
Si7 -0.00127 -0.00093 0.00340
Si8 0.00113 0.00053 -0.00186
Si9 -0.00417 -0.00221 0.00252
Si10 0.00098 0.00054 0.00205
Si11 0.00277 0.00113 0.00173
Si12 -0.00027 0.00016 0.00005
Ge1 -0.00084 0.00103 0.00082
Ge2 0.00012 0.00004 0.00104
Ge3 0.00015 -0.00044 0.00021
Ge4 0.00000 0.00035 0.00203
Sn1 0.00009 -0.00087 0.00104
Sn2 0.00279 0.00371 0.00409
Sn3 -0.02474 -0.00835 0.01118
Sn4 -0.00004 0.00003 0.00060

Si1 moved by -0.00075 0.01498 0.00001; energy -69521.137745
O1 0.00082 0.00083 0.00576
O2 -0.00697 -0.01983 -0.00090
O3 0.00608 0.14052 0.14260
O4 -0.00036 -0.00033 -0.00217
O5 0.00256 -0.00735 -0.01462
O6 0.00634 0.01118 0.03536
O7 0.01472 -0.02216 0.00065
O8 -0.00254 -0.00051 0.00688
O9 -0.00187 0.00512 0.00143
O10 -0.13037 0.22105 -0.03619
O11 0.11041 0.09560 0.00509
O12 0.00114 0.00081 -0.00239
O13 0.00041 -0.00624 -0.00098
O14 0.00425 -0.03735 0.00496
O15 0.00334 -0.01721 -0.00008
O16 -0.00058 -0.00054 0.00288
O17 0.00029 0.00055 0.00023
O18 0.04901 0.16617 -0.18280
O19 0.00023 -0.00121 0.00088
O20 -0.00054 -0.00078 0.00123
O21 0.00033 0.00063 0.00074
O22 -0.00124 0.00515 0.00159
O23 -0.00029 -0.00002 0.00141
O24 0.00016 -0.00017 -0.00032
O25 0.00045 -0.00091 0.00010
O26 -0.00032 -0.00019 0.00034
O27 -0.00011 -0.00033 -0.00231
O28 0.00018 -0.00014 0.00062
O29 -0.00014 -0.00069 0.00070
O30 0.00202 0.00356 -0.00258
O31 -0.00044 0.00102 0.00132
O32 0.00004 0.00076 0.00070
O33 0.00033 0.00067 0.00064
O34 0.00774 -0.01263 -0.00279
O35 -0.00042 -0.00006 -0.00738
O36 -0.00059 -0.00140 0.00112
Si1 -0.02461 -0.70049 0.07057
Si2 0.00020 0.00350 -0.00868
Si3 0.00423 0.04819 0.00091
Si4 0.00014 0.00649 0.01035
Si5 -0.04089 0.02791 -0.05302
Si6 -0.01434 0.06577 0.04080
Si7 0.00675 -0.01057 -0.01875
Si8 0.00126 0.00075 -0.00336
Si9 -0.00085 -0.00885 0.01059
Si10 0.00084 0.00046 0.00023
Si11 -0.00142 -0.00420 -0.00072
Si12 -0.00038 -0.00005 -0.00171
Ge1 -0.00147 -0.00152 0.00069
Ge2 0.00029 0.00237 -0.00345
Ge3 0.00029 -0.00058 -0.00163
Ge4 0.00002 0.00229 0.00057
Sn1 -0.00004 -0.00004 -0.00029
Sn2 -0.00607 0.02663 0.01146
Sn3 0.01215 0.01922 -0.01550
Sn4 -0.00016 -0.00083 -0.00077

Si1 moved by 0.00075 -0.01498 -0.00001; energy -69521.137723
O1 -0.00224 0.00119 -0.00519
O2 0.00752 0.01956 -0.00030
O3 -0.00531 -0.13486 -0.13335
O4 0.00149 0.00068 0.00121
O5 -0.00367 0.00818 0.01530
O6 -0.00520 -0.01157 -0.03610
O7 -0.01297 0.01989 -0.00166
O8 0.00276 0.00087 -0.00565
O9 0.00268 -0.00643 -0.00100
O10 0.14706 -0.23802 0.04136
O11 -0.11301 -0.09462 -0.00356
O12 -0.00061 0.00031 0.00131
O13 0.00032 0.00503 -0.00053
O14 -0.00488 0.03843 -0.00315
O15 -0.00205 0.01682 0.00033
O16 -0.00123 0.00010 -0.00270
O17 -0.00026 -0.00064 0.00052
O18 -0.04571 -0.16301 0.17285
O19 -0.00086 0.00245 -0.00015
O20 -0.00034 -0.00085 0.00031
O21 0.00042 0.00037 0.00001
O22 0.00025 -0.00404 -0.00219
O23 -0.00094 -0.00119 0.00017
O24 0.00018 -0.00008 -0.00149
O25 0.00015 -0.00085 -0.00076
O26 0.00036 0.00082 -0.00087
O27 -0.00066 -0.00024 0.00159
O28 -0.00015 -0.00018 -0.00010
O29 0.00008 -0.00049 0.00007
O30 -0.00089 -0.00245 0.00146
O31 0.00074 -0.00024 -0.00144
O32 0.00000 0.00066 -0.00002
O33 -0.00008 0.00053 -0.00067
O34 -0.00775 0.01100 0.00051
O35 0.00135 0.00253 0.00625
O36 0.00006 -0.00053 0.00028
Si1 0.00665 0.70804 -0.07706
Si2 -0.00225 -0.00544 0.00339
Si3 -0.00339 -0.04609 0.00297
Si4 0.00008 -0.00626 -0.00689
Si5 0.03966 -0.02953 0.04869
Si6 0.01259 -0.06396 -0.04244
Si7 -0.00532 0.00877 0.02011
Si8 0.00112 0.00044 -0.00191
Si9 -0.00168 0.00558 -0.00562
Si10 0.00098 0.00059 0.00219
Si11 0.00294 0.00380 0.00222
Si12 -0.00028 0.00004 -0.00005
Ge1 -0.00035 0.00269 -0.00097
Ge2 -0.00152 -0.00203 0.00282
Ge3 0.00006 -0.00021 0.00030
Ge4 0.00053 -0.00123 0.00169
Sn1 0.00028 -0.00155 0.00139
Sn2 0.00539 -0.02453 -0.01047
Sn3 -0.01229 -0.01920 0.01611
Sn4 0.00016 0.00095 0.00091

Si1 moved by -0.00084 -0.00141 0.01491; energy -69521.137185
O1 -0.00307 0.00299 -0.00603
O2 -0.01072 -0.02326 0.00962
O3 0.00904 0.12645 0.25932
O4 -0.00125 -0.00091 -0.00560
O5 0.00273 -0.00958 -0.01346
O6 0.00124 0.00853 0.00414
O7 0.02189 -0.02034 0.01965
O8 0.00195 0.00340 -0.00643
O9 0.00013 -0.00396 -0.00889
O10 0.03518 -0.05042 0.06788
O11 -0.00505 -0.00865 0.06262
O12 0.00096 0.00124 -0.00609
O13 0.00066 -0.00204 -0.00473
O14 -0.00080 0.00512 0.01198
O15 0.00707 0.01653 0.03189
O16 -0.00289 -0.00072 -0.00885
O17 0.00291 0.00228 -0.00631
O18 -0.08399 -0.18668 0.34924
O19 -0.00237 0.00334 -0.00483
O20 0.00161 0.00010 -0.00572
O21 0.00083 -0.00171 -0.00684
O22 -0.00102 -0.00339 -0.00730
O23 0.00022 -0.00289 -0.01114
O24 0.00104 -0.00196 -0.01200
O25 -0.00214 0.00037 -0.00669
O26 0.00226 0.00175 -0.00599
O27 -0.00051 -0.00285 -0.00558
O28 -0.00197 -0.00076 -0.00528
O29 0.00138 0.00012 -0.00520
O30 -0.00083 -0.00240 -0.00566
O31 0.00070 0.00008 -0.00563
O32 -0.00011 -0.00034 -0.00451
O33 -0.00230 0.00040 -0.00937
O34 -0.00759 0.01064 -0.00710
O35 0.00007 -0.00304 0.00170
O36 0.00228 0.00171 -0.00595
Si1 0.07645 0.12484 -0.76101
Si2 -0.00095 -0.00334 0.01103
Si3 -0.00382 0.00457 -0.04653
Si4 0.00123 0.00383 0.01518
Si5 0.00130 -0.02439 -0.02615
Si6 -0.02239 0.07256 0.01501
Si7 0.00266 -0.00506 0.01787
Si8 0.00035 -0.00008 0.00994
Si9 -0.00144 0.00726 0.00810
Si10 0.00215 0.00026 0.01473
Si11 0.00273 0.00440 0.01810
Si12 0.00054 0.00240 0.01321
Ge1 -0.00168 0.00187 0.01366
Ge2 -0.00081 -0.00315 0.01324
Ge3 -0.00109 -0.00086 0.01453
Ge4 -0.00127 -0.00094 0.01458
Sn1 -0.00036 -0.00129 0.00860
Sn2 -0.00040 -0.00358 -0.01200
Sn3 -0.01996 -0.03779 0.01299
Sn4 -0.00077 -0.00063 0.00809

Si1 moved by 0.00084 0.00141 -0.01491; energy -69521.137119
O1 0.00164 -0.00095 0.00658
O2 0.01123 0.02296 -0.01070
O3 -0.00791 -0.11071 -0.24322
O4 0.00239 0.00124 0.00465
O5 -0.00382 0.01030 0.01419
O6 0.00002 -0.00881 -0.00462
O7 -0.02012 0.01802 -0.02051
O8 -0.00173 -0.00299 0.00761
O9 0.00067 0.00260 0.00925
O10 -0.03501 0.05143 -0.06846
O11 0.00729 0.00995 -0.06078
O12 -0.00044 -0.00012 0.00501
O13 0.00008 0.00084 0.00324
O14 0.00006 -0.00399 -0.01006
O15 -0.00572 -0.01692 -0.03175
O16 0.00108 0.00029 0.00900
O17 -0.00288 -0.00237 0.00705
O18 0.09474 0.20884 -0.37741
O19 0.00171 -0.00210 0.00552
O20 -0.00248 -0.00172 0.00725
O21 -0.00008 0.00271 0.00757
O22 -0.00001 0.00454 0.00675
O23 -0.00145 0.00168 0.01273
O24 -0.00070 0.00171 0.01016
O25 0.00273 -0.00212 0.00602
O26 -0.00221 -0.00112 0.00542
O27 -0.00025 0.00233 0.00486
O28 0.00199 0.00043 0.00578
O29 -0.00144 -0.00130 0.00595
O30 0.00203 0.00356 0.00458
O31 -0.00039 0.00064 0.00551
O32 0.00015 0.00175 0.00517
O33 0.00254 0.00081 0.00932
O34 0.00763 -0.01235 0.00467
O35 0.00092 0.00565 -0.00294
O36 -0.00280 -0.00364 0.00733
Si1 -0.09049 -0.16556 0.77230
Si2 -0.00112 0.00133 -0.01627
Si3 0.00470 -0.00252 0.05036
Si4 -0.00100 -0.00358 -0.01175
Si5 -0.00275 0.02263 0.02089
Si6 0.02066 -0.07014 -0.01738
Si7 -0.00116 0.00320 -0.01643
Si8 0.00202 0.00126 -0.01518
Si9 -0.00112 -0.01069 -0.00307
Si10 -0.00032 0.00080 -0.01228
Si11 -0.00123 -0.00477 -0.01670
Si12 -0.00120 -0.00240 -0.01493
Ge1 -0.00013 -0.00065 -0.01389
Ge2 -0.00038 0.00355 -0.01377
Ge3 0.00145 0.00006 -0.01584
Ge4 0.00182 0.00196 -0.01227
Sn1 0.00060 -0.00031 -0.00749
Sn2 -0.00041 0.00565 0.01319
Sn3 0.01981 0.03836 -0.01226
Sn4 0.00077 0.00076 -0.00794

Si2 moved by 0.01500 0.00000 0.00001; energy -69521.137824
O1 0.20845 -0.13878 0.02685
O2 0.00107 0.00165 -0.00122
O3 0.00086 -0.00078 -0.00131
O4 0.00799 -0.00310 0.00284
O5 0.00124 -0.00546 -0.00675
O6 -0.01658 -0.00254 -0.01292
O7 0.00030 -0.00075 -0.00217
O8 0.19851 0.04129 -0.15836
O9 -0.01858 -0.01019 -0.00482
O10 -0.00068 -0.00112 0.00028
O11 -0.00007 -0.00027 0.00031
O12 -0.00360 -0.00508 0.00304
O13 0.07552 0.09549 0.01943
O14 -0.00116 0.00076 0.00017
O15 0.00033 -0.00020 -0.00063
O16 0.08055 0.00690 0.09352
O17 -0.00435 -0.00416 0.00311
O18 0.00027 0.00038 -0.00081
O19 -0.00046 0.00068 -0.00002
O20 -0.00025 -0.00067 0.00031
O21 0.00044 0.00034 0.00015
O22 -0.00062 0.00053 -0.00061
O23 -0.00055 -0.00070 0.00017
O24 0.00014 -0.00030 -0.00164
O25 0.00016 -0.00061 -0.00046
O26 0.00015 0.00037 -0.00064
O27 -0.00036 -0.00040 -0.00077
O28 -0.00054 -0.00084 -0.00045
O29 -0.00004 -0.00127 0.00044
O30 0.00066 0.00061 -0.00088
O31 0.00015 0.00032 -0.00034
O32 0.00008 0.00052 -0.00013
O33 -0.00064 0.00054 -0.00078
O34 -0.00015 -0.00084 -0.00171
O35 0.00065 0.00146 -0.00098
O36 -0.00182 0.00008 0.00088
Si1 -0.00047 0.00019 -0.00057
Si2 -0.68901 -0.02059 -0.00594
Si3 0.00214 -0.00006 0.00304
Si4 -0.01055 0.01463 -0.00145
Si5 0.00166 0.00154 -0.00082
Si6 -0.00450 0.00061 0.00640
Si7 0.15237 0.02073 0.02553
Si8 0.00064 0.00173 -0.00306
Si9 -0.00131 -0.00169 0.00322
Si10 0.00097 -0.00001 0.00188
Si11 0.00079 -0.00007 0.00152
Si12 0.00012 0.00053 -0.00014
Ge1 0.00756 0.00323 -0.00372
Ge2 -0.00055 0.00016 0.00051
Ge3 0.00000 -0.00059 0.00014
Ge4 0.00018 0.00052 0.00202
Sn1 0.01969 -0.00883 0.01321
Sn2 -0.00041 0.00087 0.00096
Sn3 -0.00014 0.00013 0.00098
Sn4 -0.00624 0.01315 0.00314

Si2 moved by -0.01500 0.00000 -0.00001; energy -69521.137835
O1 -0.22789 0.15681 -0.02992
O2 -0.00053 -0.00197 0.00009
O3 -0.00085 0.00275 0.00148
O4 -0.00679 0.00349 -0.00378
O5 -0.00225 0.00608 0.00731
O6 0.01797 0.00223 0.01215
O7 0.00138 -0.00148 0.00126
O8 -0.18444 -0.03597 0.14505
O9 0.01921 0.00894 0.00519
O10 0.00189 0.00099 0.00042
O11 -0.00111 -0.00003 0.00146
O12 0.00410 0.00613 -0.00407
O13 -0.07336 -0.09709 -0.02118
O14 0.00034 0.00055 0.00159
O15 0.00102 -0.00018 0.00083
O16 -0.08345 -0.00688 -0.09184
O17 0.00439 0.00408 -0.00236
O18 -0.00020 0.00047 -0.00002
O19 -0.00019 0.00055 0.00073
O20 -0.00062 -0.00096 0.00121
O21 0.00031 0.00065 0.00058
O22 -0.00039 0.00060 0.00002
O23 -0.00068 -0.00051 0.00139
O24 0.00020 0.00006 -0.00020
O25 0.00044 -0.00115 -0.00022
O26 -0.00010 0.00025 0.00009
O27 -0.00041 -0.00016 0.00003
O28 0.00057 0.00053 0.00096
O29 -0.00002 0.00011 0.00030
O30 0.00049 0.00053 -0.00025
O31 0.00015 0.00045 0.00022
O32 -0.00004 0.00089 0.00080
O33 0.00098 0.00061 0.00078
O34 0.00019 -0.00089 -0.00065
O35 0.00032 0.00108 -0.00021
O36 0.00138 -0.00198 0.00050
Si1 0.00102 -0.00218 -0.00090
Si2 0.69087 -0.00354 0.01845
Si3 -0.00125 0.00202 0.00081
Si4 0.01067 -0.01424 0.00487
Si5 -0.00311 -0.00328 -0.00370
Si6 0.00271 0.00122 -0.00884
Si7 -0.15103 -0.02141 -0.02510
Si8 0.00175 -0.00059 -0.00216
Si9 -0.00123 -0.00164 0.00182
Si10 0.00086 0.00108 0.00056
Si11 0.00072 -0.00033 -0.00002
Si12 -0.00078 -0.00055 -0.00159
Ge1 -0.00932 -0.00208 0.00346
Ge2 -0.00065 0.00020 -0.00109
Ge3 0.00036 -0.00021 -0.00144
Ge4 0.00037 0.00054 0.00027
Sn1 -0.01964 0.00721 -0.01191
Sn2 -0.00035 0.00121 0.00009
Sn3 -0.00024 0.00009 -0.00015
Sn4 0.00624 -0.01310 -0.00315

Si2 moved by -0.00075 0.01498 0.00001; energy -69521.137637
O1 -0.16959 0.16625 -0.02771
O2 0.00275 -0.00040 -0.00637
O3 0.00140 -0.00612 -0.00214
O4 0.02090 -0.02654 0.00968
O5 0.00294 -0.02397 -0.01842
O6 0.00458 -0.00227 0.02427
O7 -0.00013 -0.00179 -0.00482
O8 0.05276 0.06497 -0.03148
O9 0.00400 -0.02884 -0.00616
O10 0.00234 0.00056 0.00384
O11 -0.00231 -0.00061 0.00393
O12 -0.00829 -0.02864 0.00845
O13 0.09249 0.32415 0.04823
O14 -0.00116 0.00844 0.00067
O15 0.00044 0.00016 -0.00244
O16 -0.00025 0.06860 0.03028
O17 -0.00175 -0.00933 0.00077
O18 -0.00052 -0.00090 0.00040
O19 -0.00031 0.00058 0.00040
O20 -0.00039 -0.00075 0.00080
O21 0.00020 0.00069 0.00129
O22 -0.00052 0.00057 -0.00024
O23 -0.00066 -0.00052 0.00088
O24 0.00008 -0.00019 -0.00073
O25 -0.00001 -0.00050 -0.00065
O26 -0.00001 0.00027 -0.00022
O27 -0.00038 -0.00023 -0.00024
O28 -0.00002 -0.00124 0.00019
O29 -0.00049 -0.00115 0.00094
O30 0.00059 0.00060 -0.00047
O31 0.00014 0.00036 -0.00003
O32 0.00020 0.00040 0.00018
O33 -0.00390 0.00439 0.00108
O34 0.00000 -0.00093 -0.00112
O35 0.00068 0.00158 -0.00055
O36 0.00110 0.00085 0.00262
Si1 0.00083 0.00341 -0.00264
Si2 0.03871 -0.70875 -0.01361
Si3 -0.00058 -0.00377 0.00924
Si4 -0.01623 0.12037 -0.00050
Si5 0.00044 -0.01163 -0.01712
Si6 -0.00526 0.01278 0.01641
Si7 -0.02624 0.03878 -0.04449
Si8 0.00148 0.00242 -0.00535
Si9 -0.00129 -0.00175 0.00231
Si10 0.00041 0.00047 0.00156
Si11 0.00076 -0.00021 0.00055
Si12 -0.00004 0.00074 -0.00119
Ge1 0.00198 0.04605 0.00714
Ge2 -0.00060 0.00024 -0.00040
Ge3 0.00047 -0.00103 -0.00080
Ge4 0.00029 0.00056 0.00097
Sn1 0.00341 -0.01505 -0.00605
Sn2 -0.00014 0.00010 0.00088
Sn3 0.00003 0.00131 0.00065
Sn4 0.00465 0.00647 0.01728

Si2 moved by 0.00075 -0.01498 -0.00001; energy -69521.137516
O1 0.15578 -0.15825 0.02631
O2 -0.00226 0.00004 0.00529
O3 -0.00140 0.00812 0.00236
O4 -0.01996 0.02713 -0.01073
O5 -0.00392 0.02462 0.01908
O6 -0.00328 0.00202 -0.02505
O7 0.00182 -0.00046 0.00396
O8 -0.05431 -0.06634 0.03384
O9 -0.00336 0.02777 0.00659
O10 -0.00113 -0.00068 -0.00316
O11 0.00115 0.00032 -0.00217
O12 0.00888 0.02970 -0.00949
O13 -0.10387 -0.35830 -0.05589
O14 0.00035 -0.00717 0.00108
O15 0.00091 -0.00055 0.00266
O16 -0.00255 -0.07022 -0.03272
O17 0.00181 0.00930 -0.00010
O18 0.00059 0.00175 -0.00123
O19 -0.00034 0.00064 0.00032
O20 -0.00048 -0.00088 0.00073
O21 0.00055 0.00030 -0.00055
O22 -0.00049 0.00057 -0.00035
O23 -0.00057 -0.00069 0.00070
O24 0.00025 -0.00006 -0.00110
O25 0.00060 -0.00125 -0.00001
O26 0.00005 0.00035 -0.00032
O27 -0.00039 -0.00033 -0.00049
O28 0.00006 0.00092 0.00032
O29 0.00043 -0.00004 -0.00018
O30 0.00056 0.00054 -0.00066
O31 0.00016 0.00041 -0.00009
O32 -0.00016 0.00102 0.00049
O33 0.00415 -0.00314 -0.00107
O34 0.00005 -0.00080 -0.00123
O35 0.00029 0.00095 -0.00064
O36 -0.00167 -0.00284 -0.00122
Si1 -0.00028 -0.00545 0.00115
Si2 -0.01269 0.73798 0.01818
Si3 0.00147 0.00580 -0.00542
Si4 0.01599 -0.12129 0.00369
Si5 -0.00190 0.00987 0.01265
Si6 0.00352 -0.01096 -0.01904
Si7 0.02740 -0.04117 0.04572
Si8 0.00088 -0.00122 0.00009
Si9 -0.00126 -0.00158 0.00271
Si10 0.00141 0.00058 0.00088
Si11 0.00075 -0.00020 0.00093
Si12 -0.00061 -0.00075 -0.00054
Ge1 -0.00369 -0.04495 -0.00728
Ge2 -0.00059 0.00012 -0.00019
Ge3 -0.00011 0.00023 -0.00053
Ge4 0.00025 0.00050 0.00132
Sn1 -0.00310 0.01360 0.00705
Sn2 -0.00062 0.00198 0.00016
Sn3 -0.00041 -0.00110 0.00017
Sn4 -0.00471 -0.00649 -0.01696

Si2 moved by -0.00084 -0.00141 0.01491; energy -69521.137684
O1 0.05328 -0.02634 0.07181
O2 -0.00013 -0.00345 -0.00280
O3 -0.00058 0.00414 -0.00289
O4 0.00564 0.00161 0.01478
O5 -0.00151 0.00499 0.01371
O6 0.00403 0.00636 -0.01156
O7 0.00017 -0.00189 -0.00245
O8 -0.15895 -0.04255 0.19596
O9 0.00135 0.03374 0.02280
O10 -0.00180 0.00150 -0.00736
O11 0.00168 0.00256 -0.00605
O12 -0.00152 -0.00459 0.01509
O13 0.00679 0.00696 0.05485
O14 -0.00145 -0.00493 -0.00642
O15 -0.00139 -0.00208 -0.00818
O16 0.09975 0.03063 0.34677
O17 -0.01261 -0.01490 0.01812
O18 0.00298 0.00420 -0.00759
O19 -0.00264 0.00178 -0.00594
O20 0.00165 0.00006 -0.00592
O21 0.00093 -0.00145 -0.00738
O22 -0.00259 0.00012 -0.00587
O23 0.00047 -0.00250 -0.01113
O24 0.00107 -0.00197 -0.01273
O25 -0.00219 -0.00033 -0.00714
O26 0.00221 0.00150 -0.00637
O27 -0.00003 -0.00216 -0.00764
O28 -0.00328 0.00002 -0.00547
O29 0.00222 0.00146 -0.00517
O30 0.00218 0.00131 -0.00622
O31 0.00008 -0.00099 -0.00480
O32 -0.00014 -0.00097 -0.00440
O33 -0.00142 -0.00287 -0.00961
O34 -0.00206 -0.00135 -0.01044
O35 0.00309 0.00410 -0.00786
O36 0.00464 0.00878 -0.00842
Si1 -0.00049 -0.00751 0.01246
Si2 0.01105 0.04580 -0.70966
Si3 0.00152 0.00897 0.01411
Si4 -0.00470 0.00326 -0.02506
Si5 -0.00061 0.00016 0.02068
Si6 0.00312 0.00027 -0.00636
Si7 -0.03057 -0.06485 0.00175
Si8 -0.00034 -0.00297 0.01091
Si9 -0.00216 -0.00264 0.01549
Si10 0.00215 0.00123 0.01404
Si11 0.00136 0.00256 0.01485
Si12 0.00052 0.00210 0.01239
Ge1 0.00399 -0.00489 -0.04555
Ge2 0.00047 -0.00006 0.01313
Ge3 -0.00087 -0.00105 0.01519
Ge4 -0.00119 -0.00038 0.01589
Sn1 0.01886 -0.01928 0.02207
Sn2 -0.00135 0.00137 0.00912
Sn3 -0.00080 -0.00098 0.00843
Sn4 0.00010 0.03841 0.02007

Si2 moved by 0.00084 0.00141 -0.01491; energy -69521.137859
O1 -0.05243 0.02683 -0.06982
O2 0.00067 0.00316 0.00164
O3 0.00059 -0.00223 0.00304
O4 -0.00441 -0.00133 -0.01566
O5 0.00050 -0.00435 -0.01327
O6 -0.00271 -0.00671 0.01057
O7 0.00150 -0.00032 0.00152
O8 0.17354 0.04664 -0.20346
O9 -0.00066 -0.03501 -0.02253
O10 0.00300 -0.00166 0.00808
O11 -0.00286 -0.00287 0.00782
O12 0.00204 0.00562 -0.01607
O13 -0.00510 -0.00465 -0.05545
O14 0.00067 0.00626 0.00821
O15 0.00275 0.00171 0.00838
O16 -0.08920 -0.02576 -0.31770
O17 0.01257 0.01475 -0.01725
O18 -0.00292 -0.00336 0.00676
O19 0.00200 -0.00055 0.00666
O20 -0.00253 -0.00169 0.00747
O21 -0.00018 0.00244 0.00812
O22 0.00159 0.00102 0.00529
O23 -0.00170 0.00129 0.01272
O24 -0.00073 0.00173 0.01091
O25 0.00280 -0.00144 0.00648
O26 -0.00217 -0.00087 0.00583
O27 -0.00074 0.00161 0.00691
O28 0.00329 -0.00032 0.00598
O29 -0.00227 -0.00263 0.00593
O30 -0.00103 -0.00018 0.00511
O31 0.00022 0.00176 0.00469
O32 0.00019 0.00240 0.00508
O33 0.00173 0.00406 0.00972
O34 0.00211 -0.00038 0.00810
O35 -0.00213 -0.00157 0.00668
O36 -0.00517 -0.01064 0.00975
Si1 0.00104 0.00557 -0.01395
Si2 -0.04383 -0.05922 0.68125
Si3 -0.00064 -0.00708 -0.01024
Si4 0.00497 -0.00282 0.02856
Si5 -0.00085 -0.00185 -0.02521
Si6 -0.00492 0.00154 0.00404
Si7 0.03233 0.06310 0.00005
Si8 0.00270 0.00412 -0.01614
Si9 -0.00039 -0.00069 -0.01048
Si10 -0.00034 -0.00017 -0.01163
Si11 0.00015 -0.00296 -0.01337
Si12 -0.00118 -0.00213 -0.01415
Ge1 -0.00578 0.00608 0.04518
Ge2 -0.00166 0.00042 -0.01373
Ge3 0.00123 0.00027 -0.01652
Ge4 0.00173 0.00144 -0.01362
Sn1 -0.01836 0.01769 -0.02082
Sn2 0.00059 0.00071 -0.00808
Sn3 0.00042 0.00120 -0.00761
Sn4 -0.00001 -0.03797 -0.01977

Si3 moved by 0.01500 0.00000 0.00001; energy -69521.137827
O1 -0.00121 0.00134 -0.00141
O2 0.18730 0.03882 -0.14610
O3 -0.01912 -0.00855 -0.00487
O4 -0.00050 -0.00090 -0.00028
O5 -0.01864 -0.00239 -0.01112
O6 0.00205 -0.00554 -0.00755
O7 0.23028 -0.15877 0.03617
O8 0.00087 0.00194 0.00000
O9 0.00124 -0.00242 -0.00110
O10 0.00828 -0.00478 0.00371
O11 -0.00522 -0.00534 0.00357
O12 0.00072 0.00045 -0.00113
O13 -0.00037 -0.00045 -0.00148
O14 0.06928 0.09400 0.01988
O15 0.08048 0.00635 0.08930
O16 -0.00125 -0.00023 -0.00064
O17 0.00020 -0.00009 0.00002
O18 -0.00470 -0.00425 0.00325
O19 -0.00045 0.00088 0.00022
O20 -0.00032 -0.00077 0.00037
O21 0.00040 0.00036 -0.00005
O22 -0.00100 -0.00008 -0.00096
O23 -0.00063 -0.00079 0.00007
O24 0.00023 -0.00022 -0.00154
O25 0.00015 -0.00080 -0.00072
O26 0.00021 0.00048 -0.00069
O27 -0.00033 -0.00041 -0.00053
O28 -0.00011 -0.00020 -0.00007
O29 0.00005 -0.00055 0.00005
O30 0.00054 -0.00014 -0.00049
O31 0.00019 0.00016 -0.00054
O32 0.00002 0.00065 0.00004
O33 -0.00006 0.00062 -0.00058
O34 -0.00080 -0.00069 -0.00172
O35 -0.00137 0.00188 -0.00004
O36 -0.00010 -0.00078 0.00033
Si1 0.00753 0.00319 -0.00425
Si2 0.00067 -0.00191 -0.00155
Si3 -0.69129 0.00524 -0.02024
Si4 0.00262 0.00243 0.00262
Si5 -0.00782 0.01443 -0.00439
Si6 0.15173 0.02103 0.02291
Si7 -0.00305 -0.00116 0.00817
Si8 0.00115 0.00057 -0.00190
Si9 -0.00179 -0.00046 0.00205
Si10 0.00098 0.00051 0.00204
Si11 0.00114 0.00037 0.00143
Si12 -0.00028 0.00012 -0.00004
Ge1 -0.00155 0.00178 0.00006
Ge2 -0.00058 -0.00037 0.00043
Ge3 0.00010 -0.00041 0.00026
Ge4 0.00011 0.00032 0.00191
Sn1 0.00010 -0.00099 0.00098
Sn2 0.01963 -0.00665 0.01233
Sn3 -0.00576 0.01310 0.00316
Sn4 0.00004 0.00009 0.00064

Si3 moved by -0.01500 0.00000 -0.00001; energy -69521.137832
O1 -0.00021 0.00068 0.00200
O2 -0.20080 -0.04440 0.15960
O3 0.01929 0.01045 0.00507
O4 0.00163 0.00124 -0.00068
O5 0.01743 0.00305 0.01181
O6 -0.00087 0.00527 0.00689
O7 -0.21058 0.14045 -0.03278
O8 -0.00065 -0.00157 0.00123
O9 -0.00043 0.00111 0.00152
O10 -0.00715 0.00464 -0.00304
O11 0.00409 0.00512 -0.00184
O12 -0.00020 0.00067 0.00005
O13 0.00111 -0.00077 -0.00002
O14 -0.07161 -0.09273 -0.01795
O15 -0.07795 -0.00715 -0.09028
O16 -0.00056 -0.00021 0.00082
O17 -0.00018 0.00000 0.00073
O18 0.00475 0.00509 -0.00410
O19 -0.00019 0.00036 0.00052
O20 -0.00056 -0.00086 0.00117
O21 0.00035 0.00063 0.00080
O22 0.00000 0.00120 0.00038
O23 -0.00061 -0.00042 0.00152
O24 0.00011 -0.00002 -0.00026
O25 0.00045 -0.00095 0.00007
O26 -0.00017 0.00015 0.00015
O27 -0.00043 -0.00015 -0.00018
O28 0.00014 -0.00012 0.00060
O29 -0.00011 -0.00063 0.00072
O30 0.00060 0.00125 -0.00061
O31 0.00011 0.00061 0.00042
O32 0.00003 0.00077 0.00064
O33 0.00031 0.00058 0.00056
O34 0.00075 -0.00096 -0.00065
O35 0.00224 0.00061 -0.00111
O36 -0.00042 -0.00116 0.00107
Si1 -0.00702 -0.00517 0.00278
Si2 -0.00272 -0.00004 -0.00376
Si3 0.68848 0.01962 0.00523
Si4 -0.00240 -0.00218 0.00083
Si5 0.00644 -0.01628 -0.00008
Si6 -0.15341 -0.02036 -0.02447
Si7 0.00452 -0.00068 -0.00688
Si8 0.00123 0.00062 -0.00338
Si9 -0.00076 -0.00283 0.00292
Si10 0.00084 0.00054 0.00037
Si11 0.00038 -0.00077 0.00004
Si12 -0.00038 -0.00014 -0.00173
Ge1 -0.00026 -0.00060 -0.00034
Ge2 -0.00062 0.00071 -0.00105
Ge3 0.00026 -0.00039 -0.00160
Ge4 0.00043 0.00074 0.00035
Sn1 0.00014 -0.00060 0.00012
Sn2 -0.02020 0.00877 -0.01148
Sn3 0.00539 -0.01280 -0.00218
Sn4 -0.00004 0.00004 -0.00051

Si3 moved by -0.00075 0.01498 0.00001; energy -69521.137432
O1 -0.00165 0.00036 -0.00424
O2 0.05788 0.06820 -0.03597
O3 0.00361 -0.02758 -0.00766
O4 0.00217 0.00114 0.00301
O5 0.00355 -0.00162 0.02546
O6 0.00385 -0.02477 -0.02026
O7 -0.15793 0.15891 -0.03142
O8 0.00276 -0.00010 -0.00551
O9 0.00199 -0.00801 -0.00190
O10 0.02147 -0.03017 0.00877
O11 -0.01232 -0.03033 0.00854
O12 -0.00145 0.00011 0.00273
O13 -0.00046 0.00719 -0.00098
O14 0.09871 0.36716 0.05380
O15 0.00164 0.07071 0.03442
O16 -0.00114 0.00015 -0.00262
O17 -0.00053 -0.00116 0.00098
O18 -0.00149 -0.01033 -0.00023
O19 -0.00054 0.00098 0.00013
O20 -0.00047 -0.00085 0.00083
O21 0.00038 0.00055 0.00050
O22 -0.00055 -0.00040 -0.00037
O23 -0.00070 -0.00068 0.00097
O24 0.00012 -0.00005 -0.00079
O25 0.00032 -0.00091 -0.00029
O26 0.00003 0.00037 -0.00022
O27 -0.00056 -0.00010 0.00048
O28 0.00000 -0.00017 0.00031
O29 -0.00003 -0.00056 0.00049
O30 0.00017 0.00000 0.00002
O31 0.00034 0.00009 -0.00025
O32 0.00002 0.00068 0.00037
O33 0.00007 0.00057 0.00006
O34 -0.00417 0.00335 0.00003
O35 0.00178 0.00298 0.00104
O36 -0.00007 -0.00065 0.00078
Si1 0.00333 0.04614 0.00761
Si2 -0.00215 -0.00580 0.00486
Si3 0.01366 -0.74940 -0.01097
Si4 0.00118 -0.01092 -0.01345
Si5 -0.01106 0.12272 -0.00209
Si6 -0.02690 0.04251 -0.04527
Si7 -0.00421 0.01111 0.01917
Si8 0.00117 0.00052 -0.00287
Si9 -0.00108 0.00008 -0.00008
Si10 0.00090 0.00058 0.00110
Si11 0.00104 0.00054 0.00039
Si12 -0.00032 -0.00002 -0.00109
Ge1 -0.00019 0.00460 -0.00224
Ge2 -0.00106 -0.00001 0.00011
Ge3 0.00019 -0.00037 -0.00084
Ge4 0.00053 0.00000 0.00100
Sn1 0.00040 -0.00182 0.00086
Sn2 0.00355 -0.01349 -0.00560
Sn3 0.00402 0.00670 0.01799
Sn4 0.00023 0.00125 0.00041

Si3 moved by 0.00075 -0.01498 -0.00001; energy -69521.137559
O1 0.00021 0.00168 0.00478
O2 -0.05565 -0.06673 0.03378
O3 -0.00346 0.02929 0.00779
O4 -0.00103 -0.00081 -0.00395
O5 -0.00468 0.00223 -0.02477
O6 -0.00268 0.02447 0.01949
O7 0.17199 -0.16707 0.03285
O8 -0.00250 0.00050 0.00670
O9 -0.00117 0.00666 0.00226
O10 -0.02011 0.02984 -0.00801
O11 0.01111 0.03011 -0.00681
O12 0.00197 0.00099 -0.00381
O13 0.00120 -0.00838 -0.00050
O14 -0.08771 -0.33174 -0.04610
O15 0.00067 -0.06985 -0.03161
O16 -0.00067 -0.00058 0.00278
O17 0.00056 0.00106 -0.00024
O18 0.00154 0.01112 -0.00049
O19 -0.00010 0.00024 0.00059
O20 -0.00041 -0.00078 0.00071
O21 0.00037 0.00045 0.00024
O22 -0.00046 0.00155 -0.00021
O23 -0.00053 -0.00053 0.00061
O24 0.00021 -0.00020 -0.00103
O25 0.00028 -0.00084 -0.00038
O26 0.00002 0.00025 -0.00032
O27 -0.00021 -0.00046 -0.00121
O28 0.00003 -0.00015 0.00020
O29 -0.00004 -0.00062 0.00027
O30 0.00098 0.00115 -0.00115
O31 -0.00004 0.00067 0.00013
O32 0.00002 0.00073 0.00030
O33 0.00017 0.00064 -0.00009
O34 0.00422 -0.00514 -0.00241
O35 -0.00078 -0.00039 -0.00223
O36 -0.00045 -0.00128 0.00061
Si1 -0.00289 -0.04806 -0.00918
Si2 0.00011 0.00379 -0.01013
Si3 -0.04041 0.71887 0.00472
Si4 -0.00095 0.01119 0.01685
Si5 0.01010 -0.12333 -0.00216
Si6 0.02543 -0.04017 0.04292
Si7 0.00563 -0.01295 -0.01767
Si8 0.00121 0.00067 -0.00240
Si9 -0.00146 -0.00342 0.00510
Si10 0.00092 0.00047 0.00133
Si11 0.00046 -0.00096 0.00109
Si12 -0.00034 0.00001 -0.00065
Ge1 -0.00162 -0.00337 0.00200
Ge2 -0.00013 0.00037 -0.00072
Ge3 0.00016 -0.00043 -0.00049
Ge4 0.00001 0.00106 0.00128
Sn1 -0.00015 0.00022 0.00025
Sn2 -0.00437 0.01545 0.00678
Sn3 -0.00435 -0.00636 -0.01737
Sn4 -0.00022 -0.00112 -0.00027

Si3 moved by -0.00084 -0.00141 0.01491; energy -69521.137801
O1 -0.00144 0.00023 -0.00176
O2 -0.17621 -0.05023 0.20341
O3 0.00112 0.03483 0.02405
O4 -0.00197 0.00126 -0.00875
O5 0.00321 0.00605 -0.01212
O6 -0.00065 0.00455 0.01322
O7 0.05966 -0.03221 0.07137
O8 -0.00026 -0.00311 -0.00170
O9 -0.00026 0.00217 -0.00309
O10 0.00532 0.00078 0.01547
O11 -0.00332 -0.00458 0.01690
O12 0.00235 0.00333 -0.00775
O13 -0.00088 -0.00597 -0.00817
O14 0.00387 0.00249 0.05478
O15 0.08584 0.02682 0.32169
O16 -0.00294 -0.00204 -0.00835
O17 0.00301 0.00330 -0.00625
O18 -0.01298 -0.01509 0.02112
O19 -0.00278 0.00126 -0.00654
O20 0.00172 0.00017 -0.00610
O21 0.00082 -0.00174 -0.00752
O22 -0.00364 0.00073 -0.00603
O23 0.00047 -0.00248 -0.01133
O24 0.00116 -0.00219 -0.01364
O25 -0.00231 0.00045 -0.00712
O26 0.00238 0.00151 -0.00684
O27 0.00012 -0.00207 -0.00811
O28 -0.00220 -0.00073 -0.00583
O29 0.00159 0.00024 -0.00584
O30 0.00290 0.00221 -0.00610
O31 -0.00003 -0.00143 -0.00485
O32 -0.00013 -0.00064 -0.00491
O33 -0.00228 0.00011 -0.01017
O34 -0.00149 -0.00404 -0.01064
O35 0.00522 0.01043 -0.01028
O36 0.00246 0.00189 -0.00674
Si1 0.00588 -0.00640 -0.04942
Si2 0.00008 0.00692 0.00950
Si3 0.04232 0.06846 -0.68748
Si4 0.00073 0.00130 0.02517
Si5 -0.00417 0.00170 -0.02869
Si6 -0.03280 -0.06137 0.00139
Si7 0.00492 -0.00116 -0.00432
Si8 0.00023 -0.00038 0.01130
Si9 -0.00273 -0.00488 0.01613
Si10 0.00232 0.00041 0.01571
Si11 0.00136 0.00231 0.01403
Si12 0.00059 0.00287 0.01482
Ge1 -0.00164 -0.00517 0.01349
Ge2 0.00050 0.00068 0.01269
Ge3 -0.00104 -0.00123 0.01541
Ge4 -0.00117 -0.00038 0.01693
Sn1 -0.00063 -0.00045 0.00950
Sn2 0.01822 -0.01653 0.02226
Sn3 0.00050 0.03793 0.01783
Sn4 -0.00092 -0.00085 0.00829

Si3 moved by 0.00084 0.00141 -0.01491; energy -69521.137643
O1 0.00003 0.00177 0.00237
O2 0.16240 0.04600 -0.19596
O3 -0.00102 -0.03292 -0.02376
O4 0.00311 -0.00089 0.00776
O5 -0.00433 -0.00534 0.01299
O6 0.00184 -0.00484 -0.01376
O7 -0.06004 0.03138 -0.07382
O8 0.00048 0.00345 0.00297
O9 0.00106 -0.00344 0.00352
O10 -0.00420 -0.00082 -0.01484
O11 0.00217 0.00438 -0.01523
O12 -0.00182 -0.00219 0.00666
O13 0.00158 0.00472 0.00664
O14 -0.00563 -0.00485 -0.05385
O15 -0.09656 -0.03268 -0.35084
O16 0.00113 0.00160 0.00853
O17 -0.00297 -0.00338 0.00700
O18 0.01311 0.01600 -0.02208
O19 0.00212 -0.00001 0.00727
O20 -0.00259 -0.00180 0.00763
O21 -0.00007 0.00273 0.00826
O22 0.00264 0.00039 0.00545
O23 -0.00171 0.00126 0.01291
O24 -0.00082 0.00195 0.01181
O25 0.00290 -0.00220 0.00645
O26 -0.00233 -0.00088 0.00627
O27 -0.00090 0.00152 0.00739
O28 0.00222 0.00041 0.00633
O29 -0.00165 -0.00142 0.00659
O30 -0.00177 -0.00109 0.00498
O31 0.00032 0.00219 0.00472
O32 0.00017 0.00206 0.00558
O33 0.00253 0.00109 0.01013
O34 0.00147 0.00233 0.00815
O35 -0.00425 -0.00796 0.00916
O36 -0.00298 -0.00382 0.00813
Si1 -0.00535 0.00437 0.04806
Si2 -0.00212 -0.00879 -0.01482
Si3 -0.01125 -0.05437 0.71513
Si4 -0.00050 -0.00111 -0.02169
Si5 0.00267 -0.00361 0.02413
Si6 0.03072 0.06307 -0.00433
Si7 -0.00343 -0.00067 0.00550
Si8 0.00215 0.00156 -0.01655
Si9 0.00020 0.00158 -0.01114
Si10 -0.00050 0.00065 -0.01326
Si11 0.00015 -0.00270 -0.01254
Si12 -0.00125 -0.00288 -0.01655
Ge1 -0.00017 0.00630 -0.01374
Ge2 -0.00168 -0.00033 -0.01327
Ge3 0.00139 0.00044 -0.01672
Ge4 0.00171 0.00142 -0.01464
Sn1 0.00087 -0.00114 -0.00838
Sn2 -0.01923 0.01861 -0.02136
Sn3 -0.00096 -0.03803 -0.01714
Sn4 0.00092 0.00097 -0.00814

Si4 moved by 0.01500 0.00000 0.00001; energy -69521.137994
O1 -0.00489 0.00558 0.00029
O2 0.00183 0.00161 0.00004
O3 0.00069 -0.00057 -0.00284
O4 0.31983 0.00884 0.10687
O5 0.04273 0.01343 0.02510
O6 0.00005 0.00120 -0.00006
O7 0.00047 -0.00189 -0.00021
O8 0.00813 0.00667 -0.00120
O9 -0.01391 0.01354 0.00513
O10 0.00053 -0.00014 -0.00005
O11 -0.00057 -0.00007 0.00051
O12 0.12215 0.08616 -0.10687
O13 0.07515 -0.10304 0.00995
O14 -0.00089 0.00062 0.00013
O15 0.00033 -0.00035 0.00001
O16 0.00387 0.00512 0.00810
O17 -0.00506 0.01331 -0.00777
O18 0.00031 0.00069 -0.00116
O19 -0.00046 0.00069 -0.00002
O20 -0.00033 -0.00081 0.00021
O21 0.00055 0.00049 -0.00066
O22 -0.00064 0.00053 -0.00067
O23 -0.00053 -0.00075 -0.00004
O24 0.00013 -0.00019 -0.00143
O25 0.00020 -0.00115 -0.00080
O26 0.00014 0.00038 -0.00064
O27 -0.00038 -0.00038 -0.00083
O28 0.00007 0.00020 -0.00033
O29 -0.00010 -0.00027 0.00091
O30 0.00068 0.00061 -0.00094
O31 0.00015 0.00027 -0.00037
O32 -0.00029 0.00045 0.00010
O33 0.00333 -0.00163 -0.00122
O34 -0.00012 -0.00087 -0.00176
O35 0.00064 0.00143 -0.00105
O36 0.00188 -0.00111 -0.00208
Si1 0.00031 -0.00095 0.00040
Si2 -0.01167 -0.01767 -0.00968
Si3 0.00299 0.00216 0.00278
Si4 -0.67348 0.00130 -0.03665
Si5 -0.00059 -0.00122 -0.00148
Si6 -0.00246 -0.00203 -0.00430
Si7 0.00473 -0.00690 0.00102
Si8 -0.00063 -0.00167 -0.00142
Si9 -0.00133 -0.00173 0.00335
Si10 0.00147 0.00081 0.00229
Si11 0.00080 0.00001 0.00171
Si12 0.00047 0.00043 -0.00008
Ge1 0.13187 -0.03296 0.00573
Ge2 -0.00053 0.00018 0.00056
Ge3 0.00000 -0.00027 0.00051
Ge4 0.00022 0.00043 0.00203
Sn1 0.00122 0.01077 0.00863
Sn2 -0.00049 0.00111 0.00101
Sn3 -0.00025 -0.00010 0.00093
Sn4 -0.00835 -0.00031 -0.00167

Si4 moved by -0.01500 0.00000 -0.00001; energy -69521.138150
O1 0.00335 -0.00346 0.00026
O2 -0.00120 -0.00190 -0.00114
O3 -0.00064 0.00249 0.00295
O4 -0.28695 -0.00829 -0.09430
O5 -0.04296 -0.01123 -0.02106
O6 0.00115 -0.00154 -0.00063
O7 0.00116 -0.00032 -0.00076
O8 -0.00780 -0.00624 0.00240
O9 0.01457 -0.01461 -0.00477
O10 0.00069 0.00000 0.00076
O11 -0.00061 -0.00023 0.00127
O12 -0.12437 -0.09095 0.11306
O13 -0.07279 0.10276 -0.01147
O14 0.00007 0.00069 0.00165
O15 0.00102 -0.00002 0.00020
O16 -0.00564 -0.00548 -0.00787
O17 0.00498 -0.01341 0.00850
O18 -0.00025 0.00015 0.00032
O19 -0.00018 0.00054 0.00074
O20 -0.00054 -0.00082 0.00132
O21 0.00020 0.00051 0.00140
O22 -0.00037 0.00061 0.00008
O23 -0.00071 -0.00046 0.00162
O24 0.00020 -0.00006 -0.00039
O25 0.00040 -0.00060 0.00014
O26 -0.00010 0.00024 0.00010
O27 -0.00039 -0.00018 0.00010
O28 -0.00004 -0.00052 0.00084
O29 0.00004 -0.00091 -0.00014
O30 0.00047 0.00053 -0.00019
O31 0.00015 0.00050 0.00025
O32 0.00033 0.00096 0.00057
O33 -0.00306 0.00282 0.00117
O34 0.00016 -0.00086 -0.00059
O35 0.00032 0.00110 -0.00013
O36 -0.00239 -0.00082 0.00346
Si1 0.00025 -0.00103 -0.00187
Si2 0.00954 0.01563 0.00442
Si3 -0.00204 -0.00020 0.00100
Si4 0.64179 0.00313 0.01471
Si5 -0.00087 -0.00052 -0.00308
Si6 0.00055 0.00387 0.00192
Si7 -0.00316 0.00489 0.00027
Si8 0.00300 0.00284 -0.00384
Si9 -0.00121 -0.00161 0.00167
Si10 0.00035 0.00024 0.00014
Si11 0.00071 -0.00042 -0.00022
Si12 -0.00113 -0.00044 -0.00166
Ge1 -0.13294 0.03296 -0.00472
Ge2 -0.00066 0.00018 -0.00115
Ge3 0.00035 -0.00053 -0.00183
Ge4 0.00032 0.00063 0.00025
Sn1 -0.00100 -0.01233 -0.00748
Sn2 -0.00027 0.00098 0.00003
Sn3 -0.00013 0.00032 -0.00011
Sn4 0.00826 0.00043 0.00180

Si4 moved by -0.00075 0.01498 0.00001; energy -69521.137250
O1 0.01173 -0.02980 0.00258
O2 0.00983 0.01036 -0.00720
O3 0.00214 -0.00626 -0.00822
O4 -0.02606 0.06755 -0.00576
O5 0.01131 0.11438 0.13142
O6 -0.00053 -0.00684 0.00547
O7 -0.00527 0.00395 -0.01336
O8 -0.02044 -0.03059 0.00933
O9 0.00035 -0.02381 -0.00361
O10 0.00185 -0.00225 0.00149
O11 -0.00210 -0.00209 0.00148
O12 0.07991 0.13092 -0.10351
O13 -0.11800 0.37870 -0.03187
O14 0.00085 0.00398 0.00418
O15 -0.00044 0.00112 -0.00228
O16 -0.00959 -0.02477 -0.02571
O17 -0.00886 -0.00965 0.00858
O18 0.00056 -0.00009 -0.00214
O19 -0.00066 0.00081 -0.00051
O20 -0.00018 -0.00078 -0.00031
O21 0.00072 0.00045 -0.00141
O22 -0.00081 0.00042 -0.00113
O23 -0.00044 -0.00091 -0.00106
O24 0.00025 -0.00024 -0.00225
O25 -0.00003 -0.00145 -0.00155
O26 0.00031 0.00048 -0.00110
O27 -0.00036 -0.00049 -0.00134
O28 -0.00083 0.00095 -0.00046
O29 0.00092 0.00103 0.00027
O30 0.00080 0.00063 -0.00135
O31 0.00016 0.00011 -0.00075
O32 -0.00029 0.00004 -0.00007
O33 0.00249 -0.00417 -0.00248
O34 -0.00050 -0.00067 -0.00242
O35 0.00098 0.00180 -0.00150
O36 0.00284 0.00499 -0.00399
Si1 0.00034 0.00540 0.00353
Si2 0.01371 0.12202 0.01306
Si3 0.00263 -0.01006 0.00221
Si4 0.04368 -0.77262 0.00848
Si5 -0.00086 0.00151 -0.00885
Si6 -0.01230 -0.00199 0.03711
Si7 0.00069 0.04518 -0.00547
Si8 -0.00054 -0.00404 0.00067
Si9 -0.00140 -0.00171 0.00420
Si10 0.00156 0.00149 0.00292
Si11 0.00087 0.00033 0.00284
Si12 0.00008 0.00005 -0.00028
Ge1 0.01748 0.02047 -0.02054
Ge2 -0.00046 0.00016 0.00161
Ge3 0.00002 -0.00023 0.00195
Ge4 0.00014 0.00027 0.00312
Sn1 0.00366 -0.00368 0.01212
Sn2 -0.00036 0.00016 0.00161
Sn3 -0.00011 0.00024 0.00212
Sn4 -0.00142 0.01926 0.00017

Si4 moved by 0.00075 -0.01498 -0.00001; energy -69521.137437
O1 -0.01322 0.03211 -0.00200
O2 -0.00927 -0.01064 0.00602
O3 -0.00210 0.00814 0.00839
O4 0.02371 -0.06643 0.00352
O5 -0.01302 -0.11368 -0.13605
O6 0.00173 0.00649 -0.00610
O7 0.00690 -0.00614 0.01232
O8 0.02056 0.03080 -0.00807
O9 0.00036 0.02236 0.00390
O10 -0.00063 0.00211 -0.00077
O11 0.00092 0.00178 0.00032
O12 -0.08429 -0.13180 0.10814
O13 0.10554 -0.34313 0.02713
O14 -0.00166 -0.00261 -0.00240
O15 0.00179 -0.00149 0.00246
O16 0.00773 0.02418 0.02571
O17 0.00874 0.00933 -0.00776
O18 -0.00050 0.00093 0.00131
O19 0.00001 0.00042 0.00123
O20 -0.00069 -0.00084 0.00183
O21 0.00003 0.00055 0.00215
O22 -0.00019 0.00072 0.00054
O23 -0.00079 -0.00030 0.00263
O24 0.00009 -0.00001 0.00042
O25 0.00062 -0.00030 0.00088
O26 -0.00026 0.00015 0.00055
O27 -0.00041 -0.00007 0.00061
O28 0.00085 -0.00128 0.00096
O29 -0.00099 -0.00221 0.00050
O30 0.00035 0.00050 0.00022
O31 0.00015 0.00066 0.00063
O32 0.00033 0.00137 0.00074
O33 -0.00227 0.00539 0.00243
O34 0.00055 -0.00106 0.00007
O35 -0.00001 0.00074 0.00032
O36 -0.00334 -0.00687 0.00538
Si1 0.00021 -0.00736 -0.00502
Si2 -0.01614 -0.12273 -0.01836
Si3 -0.00172 0.01194 0.00168
Si4 -0.02064 0.73584 -0.00104
Si5 -0.00060 -0.00330 0.00423
Si6 0.01048 0.00397 -0.03965
Si7 0.00086 -0.04703 0.00670
Si8 0.00291 0.00522 -0.00594
Si9 -0.00115 -0.00162 0.00083
Si10 0.00026 -0.00043 -0.00046
Si11 0.00064 -0.00074 -0.00134
Si12 -0.00073 -0.00004 -0.00146
Ge1 -0.01913 -0.01879 0.02073
Ge2 -0.00073 0.00020 -0.00219
Ge3 0.00033 -0.00058 -0.00326
Ge4 0.00040 0.00079 -0.00083
Sn1 -0.00334 0.00195 -0.01099
Sn2 -0.00040 0.00191 -0.00055
Sn3 -0.00026 -0.00001 -0.00129
Sn4 0.00143 -0.01906 0.00005

Si4 moved by -0.00084 -0.00141 0.01491; energy -69521.137585
O1 0.00123 0.00446 0.01133
O2 0.01573 0.00894 -0.01936
O3 0.00571 -0.01582 -0.01722
O4 0.10978 -0.00921 0.09180
O5 0.01724 0.12055 0.30813
O6 -0.00285 0.00042 0.01495
O7 -0.00704 0.00262 -0.02091
O8 -0.00147 0.00463 0.01184
O9 0.00549 0.02217 0.03599
O10 0.00133 -0.00131 -0.00093
O11 -0.00216 -0.00099 -0.00094
O12 -0.13964 -0.13456 0.21360
O13 0.01566 -0.05449 0.06041
O14 0.00004 0.01036 -0.00113
O15 -0.00244 0.00039 -0.01367
O16 0.00513 0.00459 0.01944
O17 0.00825 0.01263 -0.00431
O18 0.00257 0.00141 -0.00784
O19 -0.00280 0.00187 -0.00631
O20 0.00159 -0.00002 -0.00565
O21 0.00104 -0.00225 -0.00861
O22 -0.00268 -0.00003 -0.00606
O23 0.00051 -0.00269 -0.01130
O24 0.00125 -0.00212 -0.01380
O25 -0.00188 0.00038 -0.00642
O26 0.00237 0.00163 -0.00671
O27 -0.00001 -0.00229 -0.00789
O28 -0.00219 0.00039 -0.00590
O29 0.00201 0.00036 -0.00681
O30 0.00221 0.00131 -0.00629
O31 0.00009 -0.00102 -0.00498
O32 -0.00007 0.00024 -0.00470
O33 -0.00269 0.00103 -0.00851
O34 -0.00250 -0.00110 -0.01079
O35 0.00360 0.00475 -0.00799
O36 -0.00289 -0.00352 -0.00915
Si1 0.00030 0.00697 0.01309
Si2 -0.00490 -0.01382 -0.03092
Si3 0.00099 -0.01305 0.02384
Si4 0.01876 0.08986 -0.71696
Si5 -0.00004 -0.00749 -0.00800
Si6 -0.01888 0.01957 0.08746
Si7 0.00661 -0.00907 -0.02891
Si8 0.00008 -0.00081 0.01507
Si9 -0.00220 -0.00252 0.01567
Si10 0.00194 0.00002 0.01445
Si11 0.00146 0.00268 0.01509
Si12 0.00024 0.00164 0.01554
Ge1 -0.03305 -0.04398 -0.03025
Ge2 0.00046 -0.00018 0.01376
Ge3 -0.00143 -0.00012 0.01519
Ge4 -0.00128 -0.00045 0.01675
Sn1 0.00095 0.01098 0.00255
Sn2 -0.00081 -0.00099 0.00983
Sn3 -0.00036 0.00082 0.00987
Sn4 0.00164 -0.01377 0.00357

Si4 moved by 0.00084 0.00141 -0.01491; energy -69521.137469
O1 -0.00270 -0.00233 -0.01076
O2 -0.01534 -0.00926 0.01839
O3 -0.00564 0.01779 0.01730
O4 -0.10787 0.00977 -0.09432
O5 -0.02095 -0.13483 -0.33246
O6 0.00408 -0.00081 -0.01580
O7 0.00871 -0.00478 0.02003
O8 0.00176 -0.00419 -0.01069
O9 -0.00470 -0.02349 -0.03574
O10 -0.00012 0.00116 0.00161
O11 0.00099 0.00069 0.00270
O12 0.12837 0.12421 -0.20449
O13 -0.01435 0.05033 -0.06101
O14 -0.00085 -0.00913 0.00289
O15 0.00379 -0.00077 0.01391
O16 -0.00688 -0.00499 -0.01909
O17 -0.00841 -0.01284 0.00527
O18 -0.00250 -0.00055 0.00698
O19 0.00215 -0.00064 0.00703
O20 -0.00246 -0.00162 0.00720
O21 -0.00028 0.00323 0.00932
O22 0.00168 0.00117 0.00548
O23 -0.00175 0.00148 0.01289
O24 -0.00091 0.00188 0.01197
O25 0.00249 -0.00215 0.00577
O26 -0.00232 -0.00100 0.00616
O27 -0.00076 0.00173 0.00716
O28 0.00221 -0.00067 0.00641
O29 -0.00205 -0.00152 0.00755
O30 -0.00106 -0.00017 0.00517
O31 0.00021 0.00179 0.00486
O32 0.00011 0.00119 0.00538
O33 0.00295 0.00014 0.00851
O34 0.00255 -0.00063 0.00845
O35 -0.00264 -0.00223 0.00681
O36 0.00226 0.00150 0.01041
Si1 0.00026 -0.00897 -0.01453
Si2 0.00287 0.01170 0.02558
Si3 -0.00004 0.01511 -0.02011
Si4 -0.00516 -0.05944 0.73700
Si5 -0.00143 0.00584 0.00356
Si6 0.01707 -0.01856 -0.09077
Si7 -0.00512 0.00722 0.03036
Si8 0.00226 0.00192 -0.02020
Si9 -0.00035 -0.00081 -0.01065
Si10 -0.00012 0.00104 -0.01206
Si11 0.00006 -0.00309 -0.01361
Si12 -0.00090 -0.00170 -0.01727
Ge1 0.03111 0.04500 0.02970
Ge2 -0.00166 0.00053 -0.01436
Ge3 0.00177 -0.00065 -0.01652
Ge4 0.00182 0.00150 -0.01447
Sn1 -0.00062 -0.01244 -0.00157
Sn2 0.00005 0.00308 -0.00880
Sn3 -0.00002 -0.00063 -0.00906
Sn4 -0.00162 0.01388 -0.00350

Si5 moved by 0.01500 0.00000 0.00001; energy -69521.137871
O1 -0.00089 0.00018 0.00113
O2 0.00668 0.00495 -0.00229
O3 -0.01856 0.01312 0.00343
O4 0.00051 0.00002 -0.00079
O5 -0.00079 0.00130 0.00026
O6 0.04309 0.00994 0.01933
O7 -0.00235 0.00167 -0.00068
O8 0.00110 0.00164 0.00159
O9 0.00097 -0.00194 -0.00226
O10 0.29316 -0.01372 0.10252
O11 0.15496 0.10347 -0.12945
O12 0.00028 0.00064 -0.00083
O13 -0.00007 -0.00081 -0.00137
O14 0.06215 -0.08536 0.00818
O15 0.00401 0.00437 0.00622
O16 -0.00115 -0.00036 0.00035
O17 0.00022 0.00017 -0.00015
O18 -0.01219 0.01521 -0.00923
O19 -0.00034 0.00033 0.00010
O20 -0.00037 -0.00078 0.00054
O21 0.00038 0.00044 0.00009
O22 -0.00053 0.00105 -0.00077
O23 -0.00068 -0.00061 0.00057
O24 0.00022 -0.00023 -0.00144
O25 0.00021 -0.00082 -0.00055
O26 0.00009 0.00028 -0.00057
O27 -0.00015 -0.00025 -0.00127
O28 -0.00006 -0.00019 0.00003
O29 0.00003 -0.00057 0.00015
O30 0.00074 0.00096 0.00005
O31 -0.00013 0.00021 -0.00006
O32 0.00002 0.00064 0.00015
O33 0.00004 0.00061 -0.00037
O34 0.00284 -0.00303 -0.00189
O35 0.00186 0.00073 -0.00349
O36 -0.00018 -0.00090 0.00044
Si1 0.15411 -0.03312 0.00618
Si2 0.00133 0.00031 -0.00223
Si3 -0.00665 -0.00991 -0.00300
Si4 0.00026 0.00000 0.00244
Si5 -0.67894 -0.01091 -0.00002
Si6 0.00186 -0.00263 -0.00075
Si7 -0.00025 -0.00412 -0.00515
Si8 0.00115 0.00057 -0.00213
Si9 -0.00323 -0.00396 0.00416
Si10 0.00096 0.00053 0.00172
Si11 0.00158 0.00001 0.00096
Si12 -0.00029 0.00014 -0.00025
Ge1 -0.00080 0.00057 0.00062
Ge2 -0.00015 0.00055 0.00018
Ge3 0.00018 -0.00048 -0.00014
Ge4 0.00009 0.00073 0.00184
Sn1 0.00004 -0.00069 0.00079
Sn2 0.00195 0.01082 0.00672
Sn3 -0.00820 -0.00058 0.00009
Sn4 -0.00007 -0.00017 0.00033

Si5 moved by -0.01500 0.00000 -0.00001; energy -69521.137747
O1 -0.00049 0.00182 -0.00049
O2 -0.00626 -0.00536 0.00120
O3 0.01872 -0.01147 -0.00327
O4 0.00061 0.00033 -0.00018
O5 -0.00024 -0.00060 0.00032
O6 -0.04259 -0.01173 -0.02373
O7 0.00414 -0.00400 -0.00019
O8 -0.00097 -0.00131 -0.00039
O9 -0.00021 0.00066 0.00273
O10 -0.32430 0.01687 -0.11605
O11 -0.14996 -0.09581 0.12171
O12 0.00025 0.00049 -0.00026
O13 0.00081 -0.00042 -0.00015
O14 -0.06469 0.08743 -0.00650
O15 -0.00270 -0.00484 -0.00608
O16 -0.00065 -0.00008 -0.00019
O17 -0.00019 -0.00026 0.00090
O18 0.01246 -0.01436 0.00846
O19 -0.00031 0.00090 0.00062
O20 -0.00050 -0.00085 0.00099
O21 0.00037 0.00055 0.00065
O22 -0.00047 0.00009 0.00019
O23 -0.00055 -0.00060 0.00101
O24 0.00011 -0.00002 -0.00038
O25 0.00038 -0.00093 -0.00011
O26 -0.00004 0.00035 0.00003
O27 -0.00062 -0.00031 0.00055
O28 0.00009 -0.00013 0.00049
O29 -0.00009 -0.00061 0.00062
O30 0.00040 0.00017 -0.00118
O31 0.00043 0.00056 -0.00006
O32 0.00002 0.00078 0.00053
O33 0.00021 0.00059 0.00033
O34 -0.00281 0.00132 -0.00044
O35 -0.00092 0.00179 0.00231
O36 -0.00034 -0.00103 0.00095
Si1 -0.15440 0.03219 -0.00898
Si2 -0.00344 -0.00225 -0.00301
Si3 0.00760 0.01198 0.00678
Si4 -0.00002 0.00025 0.00106
Si5 0.70661 -0.00213 0.02427
Si6 -0.00374 0.00465 -0.00167
Si7 0.00187 0.00226 0.00641
Si8 0.00123 0.00062 -0.00313
Si9 0.00069 0.00064 0.00085
Si10 0.00087 0.00052 0.00071
Si11 -0.00007 -0.00042 0.00053
Si12 -0.00037 -0.00015 -0.00149
Ge1 -0.00102 0.00060 -0.00088
Ge2 -0.00105 -0.00019 -0.00078
Ge3 0.00018 -0.00032 -0.00118
Ge4 0.00045 0.00033 0.00044
Sn1 0.00020 -0.00091 0.00032
Sn2 -0.00267 -0.00876 -0.00570
Sn3 0.00789 0.00080 0.00074
Sn4 0.00007 0.00029 -0.00019

Si5 moved by -0.00075 0.01498 0.00001; energy -69521.137418
O1 -0.00630 0.00555 -0.01223
O2 -0.02023 -0.03158 0.00840
O3 -0.00058 -0.02523 -0.00625
O4 0.00168 -0.00176 0.00084
O5 -0.00161 -0.00621 0.00590
O6 0.01144 0.10662 0.12958
O7 0.01379 -0.03353 0.00230
O8 0.00926 0.01010 -0.00536
O9 0.00259 -0.00774 -0.00754
O10 -0.05073 0.06668 -0.01423
O11 0.09477 0.12297 -0.09562
O12 -0.00109 -0.00124 0.00020
O13 0.00170 0.00242 0.00261
O14 -0.08687 0.35442 -0.02245
O15 -0.00793 -0.02599 -0.02589
O16 -0.00196 0.00108 -0.00209
O17 0.00051 -0.00038 -0.00119
O18 -0.00893 -0.01198 0.01085
O19 -0.00067 0.00009 -0.00089
O20 -0.00016 -0.00068 -0.00013
O21 0.00041 0.00025 -0.00064
O22 -0.00126 0.00175 -0.00089
O23 -0.00049 -0.00071 -0.00056
O24 0.00031 -0.00044 -0.00284
O25 -0.00007 -0.00066 -0.00124
O26 0.00033 0.00039 -0.00129
O27 -0.00006 -0.00029 -0.00205
O28 -0.00030 -0.00035 -0.00063
O29 0.00017 -0.00053 -0.00046
O30 0.00167 0.00208 -0.00085
O31 -0.00019 -0.00028 -0.00041
O32 0.00001 0.00045 -0.00041
O33 -0.00044 0.00080 -0.00133
O34 0.00294 -0.00639 -0.00366
O35 0.00350 0.00706 -0.00544
O36 0.00022 -0.00046 -0.00016
Si1 0.01896 0.03033 -0.02060
Si2 0.00126 -0.01163 -0.00255
Si3 0.01628 0.12470 0.01741
Si4 -0.00024 0.00254 -0.00474
Si5 0.01986 -0.73688 0.00044
Si6 -0.00102 0.04837 -0.00663
Si7 -0.01148 -0.00383 0.03726
Si8 0.00105 0.00057 -0.00090
Si9 -0.00269 -0.00606 0.00600
Si10 0.00108 0.00053 0.00319
Si11 0.00097 -0.00014 0.00132
Si12 -0.00016 0.00055 0.00140
Ge1 -0.00068 0.00644 0.00361
Ge2 0.00005 0.00120 0.00125
Ge3 0.00008 -0.00066 0.00141
Ge4 0.00009 0.00059 0.00360
Sn1 0.00015 -0.00167 0.00156
Sn2 0.00229 -0.00178 0.01226
Sn3 -0.00137 0.02043 -0.00100
Sn4 0.00005 0.00014 0.00175

Si5 moved by 0.00075 -0.01498 -0.00001; energy -69521.137229
O1 0.00493 -0.00356 0.01294
O2 0.02086 0.03139 -0.00955
O3 0.00065 0.02734 0.00653
O4 -0.00057 0.00211 -0.00182
O5 0.00058 0.00692 -0.00538
O6 -0.00971 -0.10751 -0.12605
O7 -0.01206 0.03101 -0.00319
O8 -0.00908 -0.00978 0.00665
O9 -0.00181 0.00650 0.00795
O10 0.05491 -0.06824 0.01602
O11 -0.09137 -0.12227 0.09292
O12 0.00163 0.00237 -0.00131
O13 -0.00097 -0.00371 -0.00413
O14 0.09711 -0.39243 0.02700
O15 0.00933 0.02576 0.02624
O16 0.00016 -0.00153 0.00230
O17 -0.00048 0.00030 0.00193
O18 0.00911 0.01306 -0.01173
O19 0.00003 0.00113 0.00162
O20 -0.00071 -0.00095 0.00167
O21 0.00034 0.00075 0.00139
O22 0.00026 -0.00060 0.00031
O23 -0.00074 -0.00050 0.00215
O24 0.00002 0.00019 0.00103
O25 0.00067 -0.00109 0.00058
O26 -0.00029 0.00024 0.00076
O27 -0.00071 -0.00027 0.00132
O28 0.00033 0.00003 0.00115
O29 -0.00024 -0.00066 0.00123
O30 -0.00052 -0.00094 -0.00028
O31 0.00049 0.00106 0.00030
O32 0.00003 0.00097 0.00108
O33 0.00069 0.00040 0.00130
O34 -0.00287 0.00464 0.00133
O35 -0.00257 -0.00458 0.00426
O36 -0.00075 -0.00148 0.00156
Si1 -0.01846 -0.03298 0.01878
Si2 -0.00331 0.00977 -0.00280
Si3 -0.01507 -0.12396 -0.01356
Si4 0.00046 -0.00225 0.00831
Si5 -0.04094 0.77704 -0.00869
Si6 -0.00083 -0.04652 0.00427
Si7 0.01297 0.00182 -0.03587
Si8 0.00132 0.00062 -0.00437
Si9 0.00015 0.00273 -0.00097
Si10 0.00074 0.00052 -0.00078
Si11 0.00054 -0.00029 0.00016
Si12 -0.00050 -0.00056 -0.00316
Ge1 -0.00114 -0.00529 -0.00386
Ge2 -0.00125 -0.00084 -0.00187
Ge3 0.00027 -0.00014 -0.00274
Ge4 0.00045 0.00048 -0.00134
Sn1 0.00009 0.00009 -0.00047
Sn2 -0.00312 0.00400 -0.01123
Sn3 0.00100 -0.02028 0.00175
Sn4 -0.00005 -0.00003 -0.00162

Si5 moved by -0.00084 -0.00141 0.01491; energy -69521.137353
O1 -0.00821 0.00438 -0.02030
O2 -0.00207 0.00318 0.01132
O3 0.00555 0.02590 0.03803
O4 0.00105 -0.00094 -0.00174
O5 -0.00342 0.00061 0.01569
O6 0.01884 0.13187 0.34975
O7 0.00305 0.00138 0.01097
O8 0.01575 0.00908 -0.01784
O9 0.00653 -0.01816 -0.01667
O10 0.11718 -0.01737 0.10058
O11 -0.14251 -0.11128 0.19299
O12 -0.00129 -0.00009 -0.00213
O13 0.00065 0.00906 -0.00266
O14 0.01015 -0.04963 0.06030
O15 0.00661 0.00493 0.01917
O16 -0.00396 0.00047 -0.01362
O17 0.00254 0.00102 -0.00661
O18 0.00803 0.01487 -0.00564
O19 -0.00241 0.00173 -0.00577
O20 0.00184 0.00028 -0.00636
O21 0.00083 -0.00186 -0.00766
O22 -0.00271 0.00102 -0.00636
O23 0.00064 -0.00256 -0.01221
O24 0.00118 -0.00235 -0.01362
O25 -0.00245 0.00054 -0.00741
O26 0.00225 0.00140 -0.00646
O27 0.00018 -0.00282 -0.00914
O28 -0.00226 -0.00092 -0.00595
O29 0.00157 0.00021 -0.00581
O30 0.00252 0.00149 -0.00767
O31 0.00012 -0.00022 -0.00501
O32 -0.00011 -0.00064 -0.00503
O33 -0.00275 0.00043 -0.01039
O34 -0.00258 -0.00048 -0.00964
O35 -0.00201 -0.00096 -0.01007
O36 0.00291 0.00249 -0.00666
Si1 -0.03349 -0.05368 -0.02886
Si2 0.00000 -0.01484 0.01900
Si3 -0.00273 -0.01006 -0.02575
Si4 0.00095 -0.00660 -0.00408
Si5 0.02044 0.06049 -0.75191
Si6 0.00375 -0.00496 -0.03337
Si7 -0.02007 0.01825 0.09010
Si8 0.00020 -0.00019 0.01124
Si9 -0.00210 -0.00297 0.01981
Si10 0.00230 0.00028 0.01615
Si11 0.00103 0.00155 0.01678
Si12 0.00070 0.00297 0.01490
Ge1 -0.00040 0.00824 0.01314
Ge2 0.00020 -0.00040 0.01302
Ge3 -0.00109 -0.00131 0.01609
Ge4 -0.00167 0.00059 0.01686
Sn1 -0.00008 -0.00291 0.00990
Sn2 -0.00083 0.01298 0.00262
Sn3 0.00211 -0.01429 0.00432
Sn4 -0.00047 0.00084 0.00972

Si5 moved by 0.00084 0.00141 -0.01491; energy -69521.137505
O1 0.00679 -0.00242 0.02085
O2 0.00252 -0.00357 -0.01237
O3 -0.00556 -0.02391 -0.03773
O4 0.00008 0.00131 0.00080
O5 0.00236 0.00014 -0.01495
O6 -0.01520 -0.11734 -0.32340
O7 -0.00133 -0.00371 -0.01187
O8 -0.01538 -0.00870 0.01892
O9 -0.00578 0.01684 0.01715
O10 -0.11719 0.01708 -0.09832
O11 0.15337 0.12066 -0.19926
O12 0.00181 0.00122 0.00107
O13 0.00009 -0.01021 0.00115
O14 -0.01143 0.05404 -0.05935
O15 -0.00532 -0.00536 -0.01915
O16 0.00214 -0.00091 0.01375
O17 -0.00252 -0.00112 0.00739
O18 -0.00783 -0.01393 0.00461
O19 0.00176 -0.00049 0.00648
O20 -0.00271 -0.00191 0.00790
O21 -0.00008 0.00285 0.00841
O22 0.00172 0.00009 0.00579
O23 -0.00188 0.00134 0.01380
O24 -0.00084 0.00211 0.01180
O25 0.00304 -0.00230 0.00674
O26 -0.00221 -0.00077 0.00591
O27 -0.00096 0.00227 0.00845
O28 0.00228 0.00060 0.00646
O29 -0.00163 -0.00139 0.00658
O30 -0.00139 -0.00037 0.00658
O31 0.00018 0.00097 0.00489
O32 0.00015 0.00206 0.00570
O33 0.00299 0.00077 0.01035
O34 0.00262 -0.00123 0.00726
O35 0.00308 0.00357 0.00900
O36 -0.00343 -0.00442 0.00805
Si1 0.03424 0.05183 0.02774
Si2 -0.00210 0.01280 -0.02419
Si3 0.00361 0.01218 0.02965
Si4 -0.00070 0.00678 0.00746
Si5 -0.03490 -0.09065 0.72635
Si6 -0.00554 0.00678 0.03077
Si7 0.02153 -0.01932 -0.08787
Si8 0.00217 0.00138 -0.01651
Si9 -0.00042 -0.00031 -0.01490
Si10 -0.00048 0.00078 -0.01372
Si11 0.00049 -0.00192 -0.01531
Si12 -0.00136 -0.00298 -0.01664
Ge1 -0.00143 -0.00705 -0.01343
Ge2 -0.00140 0.00075 -0.01358
Ge3 0.00144 0.00051 -0.01742
Ge4 0.00222 0.00044 -0.01458
Sn1 0.00033 0.00131 -0.00879
Sn2 0.00000 -0.01099 -0.00144
Sn3 -0.00250 0.01454 -0.00341
Sn4 0.00047 -0.00069 -0.00957

Si6 moved by 0.01500 0.00000 0.00001; energy -69521.138011
O1 -0.00181 0.00159 -0.00100
O2 0.20680 0.16222 -0.01101
O3 0.07261 -0.09194 -0.03130
O4 0.00690 0.00233 0.00443
O5 0.07097 0.00239 -0.09880
O6 -0.00088 -0.00206 -0.00364
O7 0.19269 -0.05671 0.12238
O8 0.00135 0.00020 -0.00254
O9 -0.00148 -0.00232 -0.00427
O10 -0.00375 0.00361 0.00161
O11 0.00705 0.00395 0.00518
O12 -0.00365 -0.00064 0.00335
O13 0.00020 0.00795 0.00215
O14 -0.01819 0.01062 0.00309
O15 -0.01804 0.00335 0.01088
O16 -0.00052 0.00055 -0.00058
O17 -0.00029 -0.00097 0.00032
O18 -0.00253 -0.00094 0.00933
O19 -0.00020 0.00046 0.00070
O20 -0.00061 -0.00089 0.00133
O21 0.00034 0.00070 0.00104
O22 -0.00046 0.00070 0.00038
O23 -0.00070 -0.00042 0.00184
O24 0.00007 0.00004 0.00006
O25 0.00050 -0.00098 0.00022
O26 -0.00019 0.00019 0.00027
O27 -0.00043 -0.00003 0.00027
O28 0.00019 -0.00016 0.00071
O29 -0.00017 -0.00067 0.00092
O30 0.00059 0.00077 -0.00009
O31 0.00021 0.00042 0.00040
O32 0.00003 0.00079 0.00075
O33 0.00024 0.00072 0.00083
O34 -0.00025 -0.00061 -0.00005
O35 0.00146 0.00180 -0.00027
O36 -0.00036 -0.00104 0.00132
Si1 -0.00236 -0.01454 -0.02382
Si2 -0.00463 -0.00556 0.00077
Si3 0.15301 -0.01700 -0.02374
Si4 -0.00135 -0.01130 -0.01749
Si5 0.00206 -0.00087 0.00248
Si6 -0.66459 -0.00209 0.04489
Si7 0.00593 0.00075 0.00451
Si8 0.00122 0.00068 -0.00385
Si9 -0.00104 -0.00209 0.00149
Si10 0.00079 0.00054 0.00005
Si11 0.00057 -0.00051 -0.00076
Si12 -0.00036 -0.00017 -0.00212
Ge1 0.00103 0.00558 0.00218
Ge2 -0.00078 0.00048 -0.00146
Ge3 0.00029 -0.00037 -0.00200
Ge4 0.00050 0.00055 -0.00005
Sn1 0.00043 -0.00146 0.00002
Sn2 -0.00441 0.00062 -0.00148
Sn3 0.00607 0.00124 0.00052
Sn4 -0.00007 0.00057 -0.00033

Si6 moved by -0.01500 0.00000 -0.00001; energy -69521.138030
O1 0.00035 0.00046 0.00155
O2 -0.19158 -0.14701 0.00772
O3 -0.07409 0.09343 0.03133
O4 -0.00570 -0.00199 -0.00537
O5 -0.07044 -0.00167 0.09956
O6 0.00209 0.00180 0.00294
O7 -0.20719 0.06159 -0.13727
O8 -0.00109 0.00021 0.00376
O9 0.00230 0.00106 0.00454
O10 0.00504 -0.00380 -0.00092
O11 -0.00830 -0.00427 -0.00340
O12 0.00411 0.00173 -0.00437
O13 0.00051 -0.00907 -0.00361
O14 0.01753 -0.00921 -0.00133
O15 0.01922 -0.00370 -0.01071
O16 -0.00129 -0.00097 0.00075
O17 0.00033 0.00088 0.00040
O18 0.00264 0.00179 -0.01024
O19 -0.00045 0.00076 0.00001
O20 -0.00026 -0.00073 0.00020
O21 0.00041 0.00030 -0.00030
O22 -0.00054 0.00044 -0.00097
O23 -0.00054 -0.00079 -0.00027
O24 0.00026 -0.00029 -0.00189
O25 0.00009 -0.00077 -0.00089
O26 0.00024 0.00044 -0.00081
O27 -0.00033 -0.00053 -0.00100
O28 -0.00016 -0.00016 -0.00021
O29 0.00011 -0.00051 -0.00016
O30 0.00056 0.00037 -0.00104
O31 0.00009 0.00035 -0.00052
O32 0.00001 0.00063 -0.00008
O33 0.00000 0.00049 -0.00087
O34 0.00030 -0.00112 -0.00231
O35 -0.00049 0.00074 -0.00091
O36 -0.00016 -0.00088 0.00006
Si1 0.00284 0.01260 0.02232
Si2 0.00257 0.00356 -0.00605
Si3 -0.15220 0.02018 0.02657
Si4 0.00163 0.01158 0.02089
Si5 -0.00352 -0.00095 -0.00714
Si6 0.66432 -0.01970 -0.03003
Si7 -0.00447 -0.00272 -0.00311
Si8 0.00115 0.00051 -0.00140
Si9 -0.00150 -0.00124 0.00354
Si10 0.00103 0.00051 0.00240
Si11 0.00094 0.00010 0.00225
Si12 -0.00030 0.00016 0.00039
Ge1 -0.00282 -0.00432 -0.00232
Ge2 -0.00042 -0.00011 0.00088
Ge3 0.00006 -0.00043 0.00069
Ge4 0.00005 0.00050 0.00234
Sn1 -0.00019 -0.00014 0.00109
Sn2 0.00363 0.00146 0.00254
Sn3 -0.00645 -0.00104 0.00029
Sn4 0.00007 -0.00045 0.00049

Si6 moved by -0.00075 0.01498 0.00001; energy -69521.137708
O1 0.00170 -0.00343 0.00440
O2 0.15582 0.17966 -0.00988
O3 -0.09202 0.32873 0.08627
O4 -0.00049 0.00325 -0.00276
O5 -0.00119 0.04816 -0.00924
O6 -0.00150 -0.01442 0.00477
O7 -0.09273 0.08108 -0.04734
O8 -0.00325 -0.00819 0.00356
O9 0.00142 0.00338 0.00967
O10 0.01007 -0.02460 -0.00446
O11 -0.01519 -0.02038 -0.00923
O12 0.00305 0.00255 -0.00244
O13 -0.00036 -0.00134 -0.00452
O14 -0.00045 -0.03461 0.00744
O15 0.00275 0.00128 0.03112
O16 -0.00070 -0.00179 0.00065
O17 -0.00053 0.00067 0.00199
O18 0.01158 0.00677 -0.03322
O19 -0.00017 0.00104 0.00087
O20 -0.00046 -0.00083 0.00084
O21 0.00039 0.00050 0.00043
O22 0.00010 -0.00029 -0.00069
O23 -0.00067 -0.00069 0.00079
O24 0.00016 -0.00008 -0.00052
O25 0.00035 -0.00095 -0.00024
O26 -0.00001 0.00034 -0.00007
O27 -0.00045 -0.00051 -0.00002
O28 0.00004 0.00000 0.00043
O29 -0.00002 -0.00051 0.00047
O30 -0.00013 -0.00047 -0.00050
O31 0.00029 0.00082 -0.00021
O32 0.00001 0.00079 0.00046
O33 0.00044 0.00023 0.00006
O34 -0.00103 0.00276 -0.00022
O35 -0.00227 -0.00278 0.00145
O36 -0.00034 -0.00102 0.00059
Si1 -0.00356 0.06402 0.07766
Si2 -0.00116 0.01108 -0.00228
Si3 0.01359 0.04405 -0.05426
Si4 -0.00273 -0.00258 0.02132
Si5 -0.00455 0.04636 -0.00422
Si6 0.02945 -0.70188 -0.03806
Si7 0.00263 0.01128 -0.01761
Si8 0.00120 0.00039 -0.00263
Si9 -0.00115 0.00088 0.00123
Si10 0.00091 0.00055 0.00095
Si11 0.00112 0.00018 0.00170
Si12 -0.00040 -0.00023 -0.00129
Ge1 -0.00110 -0.00869 -0.00520
Ge2 -0.00083 -0.00070 -0.00029
Ge3 0.00015 -0.00026 -0.00081
Ge4 0.00016 0.00056 0.00061
Sn1 -0.00005 0.00005 0.00081
Sn2 -0.00112 0.00726 -0.00797
Sn3 -0.00689 -0.01779 0.00028
Sn4 0.00011 0.00038 -0.00062

Si6 moved by 0.00075 -0.01498 -0.00001; energy -69521.137540
O1 -0.00314 0.00547 -0.00390
O2 -0.14415 -0.17375 0.00754
O3 0.10370 -0.35722 -0.09911
O4 0.00169 -0.00287 0.00192
O5 0.00120 -0.04742 0.00603
O6 0.00281 0.01414 -0.00554
O7 0.09371 -0.08484 0.04557
O8 0.00349 0.00856 -0.00243
O9 -0.00063 -0.00485 -0.00939
O10 -0.00879 0.02426 0.00516
O11 0.01404 0.02013 0.01109
O12 -0.00259 -0.00147 0.00147
O13 0.00109 0.00029 0.00299
O14 -0.00024 0.03612 -0.00561
O15 -0.00150 -0.00156 -0.03104
O16 -0.00112 0.00135 -0.00053
O17 0.00055 -0.00078 -0.00124
O18 -0.01159 -0.00595 0.03251
O19 -0.00048 0.00019 -0.00016
O20 -0.00041 -0.00079 0.00069
O21 0.00036 0.00050 0.00032
O22 -0.00110 0.00142 0.00011
O23 -0.00056 -0.00052 0.00079
O24 0.00017 -0.00017 -0.00130
O25 0.00024 -0.00080 -0.00042
O26 0.00005 0.00029 -0.00048
O27 -0.00032 -0.00005 -0.00070
O28 -0.00001 -0.00032 0.00008
O29 -0.00005 -0.00067 0.00030
O30 0.00128 0.00161 -0.00062
O31 0.00001 -0.00005 0.00009
O32 0.00003 0.00063 0.00021
O33 -0.00020 0.00098 -0.00010
O34 0.00105 -0.00447 -0.00213
O35 0.00324 0.00533 -0.00263
O36 -0.00018 -0.00090 0.00080
Si1 0.00451 -0.06662 -0.07981
Si2 -0.00091 -0.01310 -0.00287
Si3 -0.01262 -0.04256 0.05792
Si4 0.00303 0.00253 -0.01804
Si5 0.00300 -0.04816 -0.00046
Si6 -0.05498 0.73047 0.05529
Si7 -0.00119 -0.01306 0.01919
Si8 0.00117 0.00079 -0.00264
Si9 -0.00140 -0.00421 0.00378
Si10 0.00091 0.00051 0.00148
Si11 0.00039 -0.00059 -0.00022
Si12 -0.00026 0.00022 -0.00045
Ge1 -0.00070 0.01002 0.00495
Ge2 -0.00037 0.00106 -0.00030
Ge3 0.00020 -0.00054 -0.00051
Ge4 0.00039 0.00050 0.00167
Sn1 0.00030 -0.00167 0.00030
Sn2 0.00038 -0.00523 0.00904
Sn3 0.00656 0.01808 0.00059
Sn4 -0.00011 -0.00024 0.00078

Si6 moved by -0.00084 -0.00141 0.01491; energy -69521.137081
O1 0.00054 0.00185 0.00612
O2 -0.06750 -0.04462 0.07180
O3 -0.02951 0.07568 0.08538
O4 -0.01230 -0.00366 -0.02016
O5 -0.11343 -0.01510 0.41245
O6 -0.00183 0.00747 0.03494
O7 0.12814 -0.04877 0.14529
O8 -0.00526 -0.00088 0.01116
O9 -0.00273 0.01679 0.00438
O10 0.00516 -0.00286 0.00580
O11 -0.00559 -0.00521 0.00545
O12 0.00815 0.00570 -0.01954
O13 0.00212 -0.03253 -0.01141
O14 -0.00404 0.02282 0.00789
O15 -0.00279 0.00588 -0.00981
O16 -0.00321 -0.00303 -0.00365
O17 0.00455 0.00625 -0.00786
O18 0.00334 -0.00458 -0.00502
O19 -0.00326 0.00212 -0.00747
O20 0.00208 0.00033 -0.00723
O21 0.00090 -0.00218 -0.00885
O22 -0.00311 -0.00028 -0.00708
O23 0.00065 -0.00293 -0.01347
O24 0.00132 -0.00251 -0.01563
O25 -0.00271 0.00069 -0.00819
O26 0.00273 0.00180 -0.00779
O27 0.00003 -0.00253 -0.00897
O28 -0.00248 -0.00077 -0.00679
O29 0.00182 0.00030 -0.00696
O30 0.00252 0.00145 -0.00716
O31 0.00011 -0.00139 -0.00588
O32 -0.00015 -0.00074 -0.00577
O33 -0.00259 0.00016 -0.01181
O34 -0.00344 -0.00055 -0.01223
O35 0.00505 0.00612 -0.00914
O36 0.00239 0.00156 -0.00792
Si1 -0.00487 0.03463 0.01324
Si2 0.00681 0.01622 -0.00600
Si3 0.01353 -0.04463 0.00914
Si4 -0.00291 0.03919 0.09415
Si5 -0.00006 -0.01071 -0.03493
Si6 0.08528 0.02296 -0.79333
Si7 0.00511 -0.02055 -0.03679
Si8 0.00018 -0.00034 0.01375
Si9 -0.00233 -0.00264 0.01750
Si10 0.00254 0.00030 0.01809
Si11 0.00163 0.00336 0.01752
Si12 0.00067 0.00320 0.01748
Ge1 -0.00442 -0.01565 0.01691
Ge2 0.00063 -0.00011 0.01629
Ge3 -0.00130 -0.00124 0.01809
Ge4 -0.00146 -0.00070 0.01923
Sn1 -0.00138 0.00182 0.00991
Sn2 -0.00197 -0.00526 0.01225
Sn3 -0.00011 0.00194 0.01382
Sn4 -0.00122 -0.00364 0.00884

Si6 moved by 0.00084 0.00141 -0.01491; energy -69521.137326
O1 -0.00196 0.00020 -0.00549
O2 0.06629 0.04303 -0.07121
O3 0.02929 -0.07340 -0.08330
O4 0.01337 0.00399 0.01909
O5 0.09944 0.01574 -0.37345
O6 0.00303 -0.00783 -0.03553
O7 -0.13472 0.04912 -0.14931
O8 0.00546 0.00126 -0.00986
O9 0.00347 -0.01797 -0.00396
O10 -0.00391 0.00264 -0.00522
O11 0.00438 0.00489 -0.00381
O12 -0.00765 -0.00461 0.01860
O13 -0.00137 0.03116 0.00985
O14 0.00329 -0.02140 -0.00621
O15 0.00400 -0.00630 0.00979
O16 0.00139 0.00259 0.00385
O17 -0.00452 -0.00633 0.00859
O18 -0.00329 0.00558 0.00407
O19 0.00262 -0.00089 0.00820
O20 -0.00295 -0.00195 0.00876
O21 -0.00014 0.00317 0.00959
O22 0.00211 0.00142 0.00650
O23 -0.00189 0.00171 0.01505
O24 -0.00098 0.00227 0.01380
O25 0.00331 -0.00244 0.00752
O26 -0.00269 -0.00118 0.00724
O27 -0.00080 0.00197 0.00824
O28 0.00251 0.00045 0.00730
O29 -0.00188 -0.00149 0.00772
O30 -0.00137 -0.00031 0.00604
O31 0.00019 0.00216 0.00575
O32 0.00019 0.00215 0.00644
O33 0.00284 0.00104 0.01177
O34 0.00350 -0.00119 0.00988
O35 -0.00410 -0.00361 0.00796
O36 -0.00291 -0.00349 0.00931
Si1 0.00539 -0.03696 -0.01424
Si2 -0.00880 -0.01809 0.00061
Si3 -0.01267 0.04671 -0.00474
Si4 0.00269 -0.03870 -0.08955
Si5 -0.00140 0.00897 0.03040
Si6 -0.06324 -0.02272 0.75048
Si7 -0.00364 0.01858 0.03789
Si8 0.00219 0.00152 -0.01900
Si9 -0.00021 -0.00069 -0.01247
Si10 -0.00072 0.00076 -0.01565
Si11 -0.00012 -0.00377 -0.01603
Si12 -0.00133 -0.00321 -0.01921
Ge1 0.00269 0.01679 -0.01709
Ge2 -0.00182 0.00047 -0.01688
Ge3 0.00165 0.00044 -0.01940
Ge4 0.00200 0.00176 -0.01695
Sn1 0.00162 -0.00341 -0.00880
Sn2 0.00122 0.00741 -0.01121
Sn3 -0.00024 -0.00174 -0.01300
Sn4 0.00121 0.00375 -0.00869

Si7 moved by 0.01500 0.00000 0.00001; energy -69521.138009
O1 0.20181 -0.05745 0.13762
O2 0.00160 -0.00011 -0.00396
O3 -0.00215 -0.00094 -0.00431
O4 -0.00371 0.00410 0.00067
O5 -0.00204 -0.00172 -0.00394
O6 0.07664 0.00247 -0.11150
O7 -0.00024 -0.00062 -0.00190
O8 0.19049 0.14606 -0.00556
O9 0.07840 -0.10237 -0.03103
O10 0.00803 0.00140 0.00623
O11 -0.00479 -0.00154 0.00477
O12 0.00798 0.00406 0.00219
O13 -0.01775 0.00964 0.00138
O14 -0.00045 0.01042 0.00416
O15 0.00113 0.00064 -0.00038
O16 -0.01917 0.00312 0.01094
O17 -0.00290 -0.00207 0.00947
O18 -0.00047 -0.00101 -0.00007
O19 -0.00005 0.00048 0.00110
O20 -0.00071 -0.00094 0.00157
O21 0.00030 0.00087 0.00130
O22 -0.00027 0.00059 0.00035
O23 -0.00076 -0.00037 0.00213
O24 0.00007 0.00014 0.00058
O25 0.00051 -0.00109 0.00020
O26 -0.00024 0.00017 0.00046
O27 -0.00043 -0.00003 0.00052
O28 0.00006 0.00002 0.00118
O29 -0.00003 -0.00034 0.00109
O30 0.00040 0.00048 0.00014
O31 0.00016 0.00050 0.00049
O32 0.00009 0.00072 0.00101
O33 -0.00012 0.00081 0.00141
O34 0.00023 -0.00079 -0.00007
O35 0.00031 0.00112 0.00027
O36 0.00062 -0.00049 0.00138
Si1 0.00222 0.00509 0.00182
Si2 0.15074 -0.02087 -0.02710
Si3 -0.00333 -0.00410 0.00541
Si4 0.00407 0.00027 0.00792
Si5 -0.00181 -0.01315 -0.02434
Si6 0.00431 0.00313 0.00359
Si7 -0.66688 0.02341 0.03776
Si8 0.00145 0.00010 -0.00411
Si9 -0.00120 -0.00157 0.00090
Si10 0.00065 0.00090 -0.00041
Si11 0.00071 -0.00046 -0.00092
Si12 -0.00060 -0.00044 -0.00309
Ge1 -0.00558 -0.01003 -0.02053
Ge2 -0.00072 0.00023 -0.00188
Ge3 0.00044 -0.00039 -0.00240
Ge4 0.00047 0.00059 -0.00065
Sn1 -0.00389 -0.00134 -0.00181
Sn2 -0.00006 0.00035 -0.00022
Sn3 -0.00023 0.00080 -0.00030
Sn4 0.00669 0.00154 0.00046

Si7 moved by -0.01500 0.00000 -0.00001; energy -69521.137991
O1 -0.18776 0.05290 -0.12312
O2 -0.00110 -0.00025 0.00284
O3 0.00215 0.00286 0.00462
O4 0.00476 -0.00367 -0.00163
O5 0.00101 0.00233 0.00452
O6 -0.07690 -0.00281 0.10971
O7 0.00195 -0.00164 0.00103
O8 -0.20495 -0.16106 0.00869
O9 -0.07619 0.10210 0.03176
O10 -0.00689 -0.00153 -0.00555
O11 0.00370 0.00126 -0.00306
O12 -0.00738 -0.00293 -0.00329
O13 0.01832 -0.01096 -0.00288
O14 -0.00034 -0.00921 -0.00244
O15 0.00022 -0.00103 0.00059
O16 0.01754 -0.00359 -0.01075
O17 0.00290 0.00197 -0.00864
O18 0.00053 0.00186 -0.00072
O19 -0.00059 0.00075 -0.00038
O20 -0.00017 -0.00068 -0.00003
O21 0.00045 0.00012 -0.00055
O22 -0.00073 0.00055 -0.00092
O23 -0.00048 -0.00083 -0.00054
O24 0.00027 -0.00039 -0.00239
O25 0.00009 -0.00066 -0.00085
O26 0.00029 0.00046 -0.00100
O27 -0.00034 -0.00053 -0.00124
O28 -0.00003 -0.00033 -0.00066
O29 -0.00003 -0.00084 -0.00033
O30 0.00075 0.00065 -0.00126
O31 0.00014 0.00027 -0.00061
O32 -0.00005 0.00069 -0.00034
O33 0.00036 0.00040 -0.00144
O34 -0.00018 -0.00094 -0.00227
O35 0.00065 0.00141 -0.00145
O36 -0.00116 -0.00145 0.00002
Si1 -0.00168 -0.00716 -0.00343
Si2 -0.15274 0.01771 0.02282
Si3 0.00423 0.00611 -0.00159
Si4 -0.00381 0.00006 -0.00431
Si5 0.00028 0.01138 0.01983
Si6 -0.00608 -0.00118 -0.00614
Si7 0.66757 -0.00301 -0.05264
Si8 0.00092 0.00108 -0.00116
Si9 -0.00134 -0.00176 0.00411
Si10 0.00117 0.00015 0.00283
Si11 0.00080 0.00005 0.00239
Si12 -0.00007 0.00043 0.00133
Ge1 0.00380 0.01117 0.02030
Ge2 -0.00048 0.00013 0.00127
Ge3 -0.00009 -0.00040 0.00106
Ge4 0.00008 0.00047 0.00292
Sn1 0.00416 -0.00025 0.00290
Sn2 -0.00070 0.00174 0.00126
Sn3 -0.00015 -0.00057 0.00111
Sn4 -0.00668 -0.00140 -0.00031

Si7 moved by -0.00075 0.01498 0.00001; energy -69521.137605
O1 -0.08838 0.08227 -0.04322
O2 -0.00313 -0.00857 0.00256
O3 0.00128 0.00481 0.00936
O4 0.00888 -0.02236 -0.00251
O5 -0.00195 -0.01364 0.00586
O6 -0.00045 0.04608 -0.00782
O7 0.00322 -0.00558 0.00367
O8 0.14045 0.17058 -0.00355
O9 -0.11236 0.35953 0.09298
O10 -0.00084 0.00324 -0.00190
O11 0.00244 0.00202 -0.00099
O12 -0.01288 -0.01734 -0.00732
O13 0.00114 -0.03545 0.00645
O14 -0.00085 -0.00060 -0.00291
O15 0.00082 -0.00177 0.00041
O16 0.00109 0.00143 0.03216
O17 0.01108 0.00710 -0.02707
O18 -0.00041 0.00157 0.00100
O19 -0.00039 0.00061 0.00013
O20 -0.00034 -0.00073 0.00065
O21 0.00033 0.00011 0.00035
O22 -0.00057 0.00067 -0.00042
O23 -0.00058 -0.00066 0.00057
O24 0.00017 -0.00033 -0.00153
O25 0.00032 -0.00029 -0.00011
O26 0.00011 0.00035 -0.00052
O27 -0.00035 -0.00039 -0.00067
O28 0.00073 -0.00112 -0.00047
O29 -0.00072 -0.00182 0.00012
O30 0.00065 0.00067 -0.00077
O31 0.00013 0.00040 -0.00018
O32 0.00011 0.00115 -0.00013
O33 -0.00078 0.00412 0.00058
O34 0.00022 -0.00124 -0.00156
O35 0.00052 0.00133 -0.00101
O36 -0.00288 -0.00506 0.00220
Si1 0.00019 -0.01106 -0.00594
Si2 0.01247 0.04125 -0.06052
Si3 0.00041 0.01330 0.00255
Si4 -0.00592 0.04595 -0.00267
Si5 -0.00391 -0.00308 0.01737
Si6 0.00061 0.01304 -0.02002
Si7 0.06000 -0.72156 -0.05133
Si8 0.00132 0.00333 -0.00336
Si9 -0.00130 -0.00187 0.00314
Si10 0.00074 -0.00048 0.00185
Si11 0.00073 -0.00028 0.00108
Si12 0.00010 0.00072 0.00115
Ge1 -0.00229 0.05933 0.06873
Ge2 -0.00055 0.00018 0.00013
Ge3 -0.00002 -0.00044 -0.00051
Ge4 0.00017 0.00062 0.00175
Sn1 -0.00089 0.00577 -0.00756
Sn2 -0.00062 0.00187 0.00111
Sn3 -0.00011 0.00028 0.00008
Sn4 -0.00699 -0.01797 -0.00142

Si7 moved by 0.00075 -0.01498 -0.00001; energy -69521.137776
O1 0.08734 -0.07866 0.04447
O2 0.00364 0.00824 -0.00358
O3 -0.00127 -0.00270 -0.00906
O4 -0.00784 0.02297 0.00153
O5 0.00083 0.01428 -0.00522
O6 0.00046 -0.04647 0.01100
O7 -0.00153 0.00334 -0.00450
O8 -0.15120 -0.17628 0.00582
O9 0.10055 -0.33019 -0.08070
O10 0.00198 -0.00339 0.00249
O11 -0.00355 -0.00228 0.00265
O12 0.01342 0.01845 0.00617
O13 -0.00054 0.03404 -0.00802
O14 0.00005 0.00172 0.00470
O15 0.00054 0.00139 -0.00016
O16 -0.00280 -0.00197 -0.03186
O17 -0.01100 -0.00717 0.02780
O18 0.00049 -0.00069 -0.00183
O19 -0.00025 0.00062 0.00060
O20 -0.00053 -0.00090 0.00088
O21 0.00042 0.00088 0.00039
O22 -0.00043 0.00047 -0.00017
O23 -0.00066 -0.00055 0.00102
O24 0.00017 0.00008 -0.00028
O25 0.00028 -0.00146 -0.00055
O26 -0.00007 0.00027 -0.00002
O27 -0.00042 -0.00017 -0.00006
O28 -0.00070 0.00081 0.00099
O29 0.00066 0.00064 0.00064
O30 0.00050 0.00047 -0.00036
O31 0.00017 0.00037 0.00007
O32 -0.00007 0.00027 0.00080
O33 0.00105 -0.00292 -0.00061
O34 -0.00017 -0.00049 -0.00079
O35 0.00044 0.00119 -0.00017
O36 0.00235 0.00311 -0.00081
Si1 0.00035 0.00890 0.00444
Si2 -0.01457 -0.04273 0.05540
Si3 0.00050 -0.01126 0.00115
Si4 0.00624 -0.04566 0.00631
Si5 0.00238 0.00164 -0.02171
Si6 -0.00237 -0.01126 0.01729
Si7 -0.03356 0.69255 0.03436
Si8 0.00105 -0.00215 -0.00189
Si9 -0.00124 -0.00146 0.00188
Si10 0.00108 0.00153 0.00058
Si11 0.00078 -0.00013 0.00040
Si12 -0.00076 -0.00074 -0.00289
Ge1 0.00010 -0.05764 -0.06837
Ge2 -0.00065 0.00018 -0.00073
Ge3 0.00037 -0.00036 -0.00082
Ge4 0.00037 0.00044 0.00053
Sn1 0.00111 -0.00731 0.00864
Sn2 -0.00015 0.00023 -0.00008
Sn3 -0.00027 -0.00008 0.00073
Sn4 0.00694 0.01803 0.00150

Si7 moved by -0.00084 -0.00141 0.01491; energy -69521.137318
O1 0.13441 -0.04700 0.15402
O2 -0.00505 -0.00159 0.00975
O3 -0.00227 0.01853 0.00501
O4 0.00372 -0.00012 0.00533
O5 -0.00210 0.00791 0.03436
O6 -0.11047 -0.01556 0.37632
O7 0.00229 -0.00043 0.00534
O8 -0.06220 -0.03970 0.07077
O9 -0.02669 0.06559 0.07869
O10 -0.01267 -0.00174 -0.01930
O11 0.00804 0.00512 -0.01715
O12 -0.00336 -0.00345 0.00452
O13 -0.00376 0.02159 0.00639
O14 0.00093 -0.03160 -0.00998
O15 -0.00168 -0.00313 -0.00382
O16 -0.00436 0.00607 -0.01017
O17 0.00205 -0.00496 -0.00223
O18 0.00463 0.00795 -0.00975
O19 -0.00301 0.00200 -0.00697
O20 0.00203 0.00033 -0.00702
O21 0.00085 -0.00195 -0.00823
O22 -0.00288 0.00007 -0.00682
O23 0.00064 -0.00280 -0.01311
O24 0.00124 -0.00246 -0.01492
O25 -0.00276 0.00067 -0.00814
O26 0.00260 0.00169 -0.00743
O27 0.00004 -0.00257 -0.00892
O28 -0.00258 -0.00110 -0.00656
O29 0.00177 0.00038 -0.00630
O30 0.00239 0.00137 -0.00729
O31 0.00007 -0.00110 -0.00563
O32 -0.00010 -0.00093 -0.00556
O33 -0.00353 0.00074 -0.01122
O34 -0.00240 -0.00121 -0.01198
O35 0.00301 0.00379 -0.00901
O36 0.00426 0.00385 -0.00723
Si1 -0.00251 -0.01987 0.01471
Si2 0.01372 -0.04745 0.00218
Si3 0.00813 0.01879 -0.00103
Si4 0.00084 -0.01022 -0.02840
Si5 -0.00593 0.03606 0.08875
Si6 0.00247 -0.01841 -0.03850
Si7 0.06944 0.02594 -0.75046
Si8 0.00012 -0.00040 0.01220
Si9 -0.00223 -0.00260 0.01784
Si10 0.00240 0.00046 0.01766
Si11 0.00142 0.00290 0.01738
Si12 0.00083 0.00337 0.01627
Ge1 -0.00619 0.03404 0.01047
Ge2 0.00062 -0.00020 0.01543
Ge3 -0.00112 -0.00149 0.01753
Ge4 -0.00151 -0.00039 0.01845
Sn1 -0.00109 -0.00749 0.01181
Sn2 -0.00200 0.00353 0.00943
Sn3 -0.00110 -0.00388 0.00922
Sn4 0.00057 0.00305 0.01328

Si7 moved by 0.00084 0.00141 -0.01491; energy -69521.137096
O1 -0.12710 0.04640 -0.14982
O2 0.00560 0.00125 -0.01094
O3 0.00234 -0.01670 -0.00485
O4 -0.00261 0.00056 -0.00620
O5 0.00106 -0.00719 -0.03388
O6 0.12599 0.01549 -0.41480
O7 -0.00062 -0.00181 -0.00629
O8 0.06424 0.04141 -0.07117
O9 0.02792 -0.06789 -0.08029
O10 0.01395 0.00160 0.02014
O11 -0.00917 -0.00540 0.01878
O12 0.00394 0.00459 -0.00550
O13 0.00443 -0.02293 -0.00781
O14 -0.00177 0.03307 0.01180
O15 0.00304 0.00275 0.00400
O16 0.00271 -0.00647 0.01056
O17 -0.00202 0.00474 0.00307
O18 -0.00456 -0.00712 0.00895
O19 0.00237 -0.00077 0.00770
O20 -0.00290 -0.00196 0.00856
O21 -0.00010 0.00295 0.00898
O22 0.00189 0.00107 0.00624
O23 -0.00188 0.00159 0.01470
O24 -0.00090 0.00222 0.01311
O25 0.00335 -0.00242 0.00748
O26 -0.00255 -0.00107 0.00689
O27 -0.00081 0.00201 0.00820
O28 0.00261 0.00077 0.00708
O29 -0.00183 -0.00157 0.00707
O30 -0.00124 -0.00023 0.00617
O31 0.00023 0.00187 0.00551
O32 0.00014 0.00235 0.00624
O33 0.00377 0.00047 0.01120
O34 0.00245 -0.00052 0.00965
O35 -0.00204 -0.00126 0.00784
O36 -0.00477 -0.00577 0.00863
Si1 0.00295 0.01794 -0.01627
Si2 -0.01574 0.04541 -0.00802
Si3 -0.00729 -0.01692 0.00496
Si4 -0.00061 0.01048 0.03187
Si5 0.00498 -0.03802 -0.09440
Si6 -0.00425 0.02036 0.03626
Si7 -0.09398 -0.02587 0.79094
Si8 0.00226 0.00158 -0.01748
Si9 -0.00032 -0.00073 -0.01284
Si10 -0.00058 0.00059 -0.01524
Si11 0.00009 -0.00331 -0.01590
Si12 -0.00149 -0.00339 -0.01803
Ge1 0.00442 -0.03248 -0.01106
Ge2 -0.00182 0.00056 -0.01604
Ge3 0.00148 0.00070 -0.01886
Ge4 0.00205 0.00145 -0.01619
Sn1 0.00132 0.00583 -0.01070
Sn2 0.00125 -0.00145 -0.00839
Sn3 0.00073 0.00411 -0.00841
Sn4 -0.00059 -0.00290 -0.01314

Si8 moved by 0.01500 0.00000 0.00001; energy -69521.138191
O1 -0.00039 0.00093 0.00065
O2 0.00013 -0.00022 -0.00013
O3 -0.00003 0.00113 0.00056
O4 0.00018 0.00093 0.00083
O5 -0.00032 0.00059 0.00078
O6 0.00050 -0.00009 0.00051
O7 0.00100 -0.00119 -0.00002
O8 -0.00014 0.00008 0.00126
O9 0.00024 -0.00053 0.00075
O10 0.00074 -0.00005 0.00072
O11 -0.00067 -0.00023 0.00125
O12 0.00112 0.00102 -0.00211
O13 0.00066 -0.00031 -0.00019
O14 -0.00040 0.00076 0.00123
O15 0.00085 -0.00017 0.00069
O16 -0.00196 -0.00204 0.00130
O17 -0.00307 -0.00016 0.00160
O18 -0.00017 0.00023 0.00003
O19 0.00043 0.00022 0.00188
O20 -0.00219 -0.00092 0.00016
O21 0.04275 0.00987 0.01771
O22 -0.00065 0.00076 -0.00024
O23 0.00077 -0.00265 -0.00263
O24 -0.01699 -0.00089 0.01241
O25 0.00061 -0.00043 0.00081
O26 -0.00139 -0.00083 -0.00001
O27 -0.00097 0.00086 0.00146
O28 0.12225 -0.13172 0.02622
O29 0.26884 0.09969 0.03337
O30 0.00082 0.00070 -0.00067
O31 0.00015 -0.00049 0.00006
O32 -0.01573 -0.01441 0.00529
O33 -0.00116 -0.00273 -0.00123
O34 0.00029 -0.00097 -0.00062
O35 0.00034 0.00122 -0.00006
O36 0.06790 0.05749 -0.08753
Si1 0.00033 -0.00093 -0.00156
Si2 -0.00157 -0.00071 -0.00417
Si3 0.00040 0.00096 0.00096
Si4 -0.00169 -0.00168 0.00039
Si5 -0.00077 -0.00100 -0.00326
Si6 -0.00085 0.00093 -0.00224
Si7 0.00099 -0.00077 -0.00036
Si8 -0.63833 -0.04345 0.03310
Si9 -0.00150 -0.00243 0.00142
Si10 0.00860 0.00373 0.00708
Si11 0.00096 0.00045 0.00142
Si12 0.15309 0.02264 -0.02500
Ge1 0.00219 0.00124 0.00105
Ge2 -0.00142 0.00096 -0.00128
Ge3 -0.00244 -0.00529 -0.00785
Ge4 0.00260 0.00103 -0.00063
Sn1 0.02119 0.01044 -0.01039
Sn2 -0.00037 0.00105 -0.00008
Sn3 -0.00017 0.00025 -0.00009
Sn4 -0.00562 -0.00285 -0.00455

Si8 moved by -0.01500 0.00000 -0.00001; energy -69521.138015
O1 -0.00105 0.00109 -0.00008
O2 0.00039 -0.00011 -0.00100
O3 0.00003 0.00084 -0.00037
O4 0.00096 -0.00060 -0.00181
O5 -0.00073 0.00013 -0.00016
O6 0.00071 -0.00027 -0.00124
O7 0.00068 -0.00104 -0.00087
O8 0.00037 0.00030 -0.00004
O9 0.00058 -0.00080 -0.00035
O10 0.00047 -0.00008 -0.00002
O11 -0.00050 -0.00007 0.00052
O12 -0.00061 0.00009 0.00103
O13 0.00007 -0.00091 -0.00131
O14 -0.00041 0.00054 0.00054
O15 0.00050 -0.00021 -0.00049
O16 0.00017 0.00163 -0.00115
O17 0.00312 0.00008 -0.00086
O18 0.00023 0.00062 -0.00086
O19 -0.00108 0.00101 -0.00120
O20 0.00138 -0.00060 0.00137
O21 -0.04266 -0.01084 -0.01961
O22 -0.00035 0.00038 -0.00034
O23 -0.00207 0.00149 0.00431
O24 0.01749 0.00071 -0.01454
O25 -0.00009 -0.00136 -0.00152
O26 0.00147 0.00148 -0.00055
O27 0.00022 -0.00145 -0.00220
O28 -0.11746 0.12155 -0.02356
O29 -0.29854 -0.11520 -0.03551
O30 0.00032 0.00043 -0.00044
O31 0.00015 0.00128 -0.00017
O32 0.01601 0.01586 -0.00454
O33 0.00144 0.00397 0.00117
O34 -0.00025 -0.00076 -0.00174
O35 0.00062 0.00131 -0.00112
O36 -0.07051 -0.05995 0.08934
Si1 0.00022 -0.00107 0.00008
Si2 -0.00046 -0.00125 -0.00112
Si3 0.00048 0.00101 0.00288
Si4 0.00193 0.00195 0.00310
Si5 -0.00069 -0.00074 -0.00126
Si6 -0.00092 0.00090 -0.00025
Si7 0.00046 -0.00107 0.00171
Si8 0.66882 0.07254 -0.03555
Si9 -0.00104 -0.00088 0.00361
Si10 -0.00689 -0.00264 -0.00464
Si11 0.00055 -0.00088 0.00002
Si12 -0.15454 -0.02433 0.02367
Ge1 -0.00402 -0.00006 -0.00133
Ge2 0.00023 -0.00063 0.00070
Ge3 0.00304 0.00444 0.00648
Ge4 -0.00217 0.00005 0.00309
Sn1 -0.02113 -0.01186 0.01137
Sn2 -0.00038 0.00104 0.00113
Sn3 -0.00021 -0.00004 0.00092
Sn4 0.00563 0.00302 0.00477

Si8 moved by -0.00075 0.01498 0.00001; energy -69521.137835
O1 0.00012 -0.00108 0.00145
O2 0.00016 -0.00014 -0.00014
O3 -0.00006 0.00113 0.00042
O4 -0.00062 0.00508 0.00163
O5 -0.00014 0.00100 0.00085
O6 0.00066 -0.00043 0.00024
O7 0.00098 -0.00114 -0.00004
O8 -0.00036 -0.00051 0.00133
O9 0.00076 -0.00121 -0.00196
O10 0.00075 -0.00007 0.00066
O11 -0.00067 -0.00026 0.00116
O12 0.00214 0.00438 -0.00281
O13 -0.00030 0.00022 0.00061
O14 -0.00040 0.00071 0.00121
O15 0.00092 -0.00018 0.00068
O16 0.00801 -0.01398 -0.00153
O17 -0.00024 -0.00171 -0.00741
O18 -0.00025 0.00007 -0.00003
O19 0.00068 0.00070 0.00449
O20 -0.00604 -0.01568 0.00074
O21 0.00709 0.12748 0.13272
O22 -0.00134 0.00012 -0.00173
O23 0.00268 -0.00592 -0.01164
O24 0.00569 0.01445 0.03125
O25 0.01171 -0.01965 -0.00069
O26 -0.00232 -0.00037 0.00525
O27 -0.00247 0.00414 -0.00046
O28 -0.13058 0.21648 -0.03540
O29 0.11514 0.09691 0.00649
O30 0.00149 0.00050 -0.00239
O31 0.00012 -0.00466 -0.00001
O32 0.00388 -0.03493 0.00580
O33 0.00367 -0.01806 -0.00050
O34 0.00030 -0.00116 0.00124
O35 0.00086 0.00200 -0.00114
O36 0.04932 0.17097 -0.18906
Si1 0.00033 -0.00084 -0.00136
Si2 0.00015 0.00087 -0.00592
Si3 0.00042 0.00091 0.00098
Si4 -0.00204 -0.00452 -0.00013
Si5 -0.00075 -0.00089 -0.00301
Si6 -0.00080 0.00072 -0.00215
Si7 0.00022 0.00179 -0.00005
Si8 -0.03291 -0.69039 0.08368
Si9 -0.00200 -0.00334 0.00336
Si10 0.00535 0.04484 0.00166
Si11 0.00078 0.00628 0.00792
Si12 -0.03880 0.02304 -0.05399
Ge1 -0.00043 -0.00692 0.00892
Ge2 0.00064 0.00381 -0.00534
Ge3 -0.01355 0.05331 0.04017
Ge4 0.00714 -0.00937 -0.01246
Sn1 0.01214 0.02349 -0.01726
Sn2 -0.00063 0.00016 -0.00022
Sn3 -0.00042 0.00092 -0.00024
Sn4 -0.00622 0.03096 0.01417

Si8 moved by 0.00075 -0.01498 -0.00001; energy -69521.137766
O1 -0.00154 0.00311 -0.00087
O2 0.00037 -0.00020 -0.00098
O3 0.00006 0.00085 -0.00022
O4 0.00177 -0.00476 -0.00261
O5 -0.00090 -0.00028 -0.00022
O6 0.00055 0.00006 -0.00095
O7 0.00070 -0.00109 -0.00084
O8 0.00058 0.00088 -0.00009
O9 0.00005 -0.00012 0.00237
O10 0.00047 -0.00006 0.00006
O11 -0.00050 -0.00004 0.00063
O12 -0.00162 -0.00330 0.00172
O13 0.00104 -0.00143 -0.00211
O14 -0.00041 0.00059 0.00056
O15 0.00044 -0.00020 -0.00047
O16 -0.00987 0.01364 0.00180
O17 0.00024 0.00156 0.00820
O18 0.00032 0.00077 -0.00079
O19 -0.00132 0.00052 -0.00375
O20 0.00522 0.01415 0.00072
O21 -0.00540 -0.12393 -0.12425
O22 0.00034 0.00103 0.00116
O23 -0.00399 0.00481 0.01329
O24 -0.00541 -0.01471 -0.03309
O25 -0.01109 0.01788 -0.00010
O26 0.00235 0.00096 -0.00580
O27 0.00170 -0.00470 -0.00023
O28 0.14584 -0.23320 0.04042
O29 -0.11705 -0.09692 -0.00601
O30 -0.00034 0.00064 0.00128
O31 0.00018 0.00544 -0.00011
O32 -0.00367 0.03614 -0.00509
O33 -0.00353 0.01925 0.00048
O34 -0.00025 -0.00057 -0.00358
O35 0.00010 0.00053 -0.00003
O36 -0.04644 -0.17009 0.18056
Si1 0.00022 -0.00115 -0.00015
Si2 -0.00223 -0.00285 0.00056
Si3 0.00046 0.00106 0.00284
Si4 0.00228 0.00478 0.00361
Si5 -0.00071 -0.00086 -0.00154
Si6 -0.00096 0.00111 -0.00036
Si7 0.00123 -0.00363 0.00137
Si8 0.01714 0.70140 -0.09182
Si9 -0.00055 0.00000 0.00163
Si10 -0.00355 -0.04368 0.00088
Si11 0.00073 -0.00671 -0.00645
Si12 0.03836 -0.02292 0.05244
Ge1 -0.00138 0.00818 -0.00921
Ge2 -0.00185 -0.00344 0.00475
Ge3 0.01388 -0.05409 -0.04067
Ge4 -0.00663 0.01049 0.01473
Sn1 -0.01162 -0.02525 0.01812
Sn2 -0.00013 0.00192 0.00125
Sn3 0.00004 -0.00070 0.00105
Sn4 0.00630 -0.03086 -0.01410

Si8 moved by -0.00084 -0.00141 0.01491; energy -69521.137117
O1 -0.00313 0.00378 -0.00588
O2 0.00274 0.00105 -0.00726
O3 0.00062 -0.00171 -0.00724
O4 0.00049 -0.00335 -0.00713
O5 0.00029 -0.00164 -0.01309
O6 0.00172 -0.00161 -0.01274
O7 -0.00171 0.00013 -0.00717
O8 0.00262 0.00164 -0.00555
O9 0.00044 -0.00379 -0.00486
O10 -0.00128 -0.00023 -0.00495
O11 0.00061 0.00097 -0.00450
O12 -0.00179 -0.00322 -0.00570
O13 0.00079 -0.00088 -0.00630
O14 -0.00046 -0.00063 -0.00399
O15 -0.00151 -0.00096 -0.00885
O16 -0.00815 0.01106 -0.00585
O17 -0.00069 -0.00406 0.00386
O18 0.00273 0.00302 -0.00720
O19 -0.00243 0.00226 -0.00514
O20 -0.01085 -0.02101 0.01065
O21 0.01390 0.12421 0.26604
O22 -0.00222 -0.00055 -0.00521
O23 0.00309 -0.00949 -0.01094
O24 0.00048 0.00894 0.00358
O25 0.02048 -0.01846 0.01954
O26 0.00149 0.00367 -0.00660
O27 -0.00099 -0.00214 -0.00889
O28 0.03652 -0.05067 0.06626
O29 -0.00369 -0.00802 0.06115
O30 0.00168 0.00074 -0.00597
O31 0.00049 -0.00123 -0.00341
O32 0.00018 0.00329 0.01146
O33 0.00690 0.01465 0.03462
O34 -0.00194 -0.00097 -0.00964
O35 0.00316 0.00396 -0.00768
O36 -0.08261 -0.19390 0.35175
Si1 -0.00050 -0.00178 0.01181
Si2 -0.00155 -0.00387 0.01103
Si3 0.00117 0.00080 0.01601
Si4 0.00162 0.00404 0.01996
Si5 -0.00024 0.00089 0.01194
Si6 -0.00212 0.00087 0.01519
Si7 -0.00072 -0.00201 0.01550
Si8 0.07046 0.13944 -0.76719
Si9 -0.00227 -0.00092 0.01554
Si10 -0.00439 0.00655 -0.04398
Si11 0.00177 0.00410 0.01305
Si12 -0.00045 -0.02366 -0.02638
Ge1 -0.00042 0.01002 0.00526
Ge2 -0.00057 -0.00204 0.01182
Ge3 -0.02181 0.06206 0.01270
Ge4 0.00356 -0.00485 0.01808
Sn1 -0.01887 -0.04151 0.01004
Sn2 -0.00116 0.00046 0.00854
Sn3 -0.00060 -0.00057 0.00809
Sn4 -0.00095 -0.00281 -0.01419

Si8 moved by 0.00084 0.00141 -0.01491; energy -69521.137122
O1 0.00169 -0.00175 0.00641
O2 -0.00222 -0.00139 0.00614
O3 -0.00062 0.00368 0.00743
O4 0.00062 0.00370 0.00619
O5 -0.00134 0.00236 0.01373
O6 -0.00051 0.00125 0.01199
O7 0.00339 -0.00236 0.00627
O8 -0.00239 -0.00126 0.00676
O9 0.00037 0.00250 0.00525
O10 0.00249 0.00010 0.00564
O11 -0.00178 -0.00126 0.00627
O12 0.00238 0.00439 0.00466
O13 -0.00006 -0.00041 0.00479
O14 -0.00035 0.00193 0.00576
O15 0.00286 0.00058 0.00904
O16 0.00632 -0.01148 0.00593
O17 0.00076 0.00406 -0.00318
O18 -0.00266 -0.00217 0.00637
O19 0.00178 -0.00102 0.00585
O20 0.01002 0.01949 -0.00908
O21 -0.01148 -0.10964 -0.24811
O22 0.00122 0.00169 0.00464
O23 -0.00440 0.00829 0.01265
O24 -0.00009 -0.00908 -0.00517
O25 -0.01981 0.01663 -0.02023
O26 -0.00145 -0.00300 0.00600
O27 0.00022 0.00155 0.00813
O28 -0.03751 0.05146 -0.06700
O29 0.00707 0.00848 -0.06027
O30 -0.00055 0.00039 0.00486
O31 -0.00019 0.00203 0.00330
O32 -0.00007 -0.00202 -0.01063
O33 -0.00668 -0.01345 -0.03472
O34 0.00199 -0.00075 0.00728
O35 -0.00220 -0.00143 0.00650
O36 0.09247 0.21391 -0.37754
Si1 0.00105 -0.00022 -0.01329
Si2 -0.00048 0.00197 -0.01625
Si3 -0.00028 0.00118 -0.01217
Si4 -0.00138 -0.00374 -0.01659
Si5 -0.00122 -0.00262 -0.01645
Si6 0.00036 0.00096 -0.01769
Si7 0.00217 0.00013 -0.01412
Si8 -0.08296 -0.17746 0.77308
Si9 -0.00028 -0.00237 -0.01051
Si10 0.00618 -0.00541 0.04643
Si11 -0.00027 -0.00453 -0.01161
Si12 -0.00023 0.02361 0.02390
Ge1 -0.00144 -0.00894 -0.00550
Ge2 -0.00066 0.00235 -0.01237
Ge3 0.02224 -0.06237 -0.01384
Ge4 -0.00295 0.00590 -0.01567
Sn1 0.01935 0.04026 -0.00899
Sn2 0.00039 0.00163 -0.00748
Sn3 0.00022 0.00079 -0.00727
Sn4 0.00091 0.00292 0.01450

Si9 moved by 0.01500 0.00000 0.00001; energy -69521.137970
O1 -0.00057 0.00095 0.00069
O2 0.00001 -0.00027 0.00006
O3 -0.00027 0.00107 0.00068
O4 0.00069 0.00020 -0.00013
O5 -0.00060 0.00045 0.00116
O6 0.00080 0.00002 0.00018
O7 0.00119 -0.00121 -0.00008
O8 -0.00001 0.00015 0.00102
O9 0.00037 -0.00049 0.00063
O10 0.00037 0.00068 0.00164
O11 -0.00022 0.00007 -0.00050
O12 0.00020 0.00048 -0.00020
O13 0.00038 -0.00052 -0.00043
O14 -0.00007 0.00092 0.00140
O15 0.00013 -0.00228 0.00130
O16 -0.00075 -0.00020 0.00065
O17 -0.00017 -0.00022 0.00075
O18 -0.00168 0.00075 0.00095
O19 -0.00059 0.00180 0.00155
O20 -0.00174 -0.00190 0.00118
O21 -0.00017 0.00173 0.00218
O22 0.11284 -0.11683 0.01914
O23 -0.01815 -0.00241 0.01338
O24 0.00169 -0.00249 -0.00397
O25 0.00112 -0.00130 0.00105
O26 -0.00214 -0.00027 -0.00059
O27 0.04402 0.01239 0.02150
O28 -0.00013 0.00004 0.00033
O29 0.00019 -0.00044 0.00026
O30 0.31127 0.11314 0.03462
O31 -0.01494 -0.01563 0.00518
O32 0.00002 -0.00015 0.00047
O33 0.00044 0.00049 0.00059
O34 -0.00104 -0.00387 -0.00245
O35 0.06752 0.05885 -0.08608
O36 -0.00040 -0.00101 0.00120
Si1 0.00317 -0.00044 -0.00068
Si2 -0.00106 -0.00099 -0.00354
Si3 -0.00007 0.00115 0.00043
Si4 0.00006 0.00000 0.00080
Si5 -0.00269 -0.00239 -0.00336
Si6 -0.00065 0.00105 -0.00228
Si7 0.00079 -0.00095 -0.00028
Si8 0.00096 -0.00015 -0.00371
Si9 -0.67499 -0.07534 0.03553
Si10 0.00008 0.00132 0.00022
Si11 0.15622 0.02594 -0.02308
Si12 -0.00001 0.00064 -0.00019
Ge1 -0.00086 0.00063 -0.00089
Ge2 0.00842 0.00223 0.00622
Ge3 0.00212 0.00003 -0.00228
Ge4 -0.00353 -0.00442 -0.00799
Sn1 0.00012 -0.00081 -0.00003
Sn2 0.01848 0.01214 -0.01028
Sn3 -0.00620 -0.00250 -0.00351
Sn4 0.00004 0.00020 -0.00042

Si9 moved by -0.01500 0.00000 -0.00001; energy -69521.138157
O1 -0.00086 0.00108 -0.00012
O2 0.00051 -0.00007 -0.00118
O3 0.00027 0.00091 -0.00049
O4 0.00043 0.00014 -0.00084
O5 -0.00044 0.00027 -0.00053
O6 0.00041 -0.00038 -0.00091
O7 0.00050 -0.00102 -0.00081
O8 0.00024 0.00023 0.00021
O9 0.00044 -0.00083 -0.00023
O10 0.00083 -0.00080 -0.00091
O11 -0.00094 -0.00036 0.00228
O12 0.00033 0.00064 -0.00089
O13 0.00036 -0.00070 -0.00107
O14 -0.00073 0.00038 0.00037
O15 0.00121 0.00187 -0.00107
O16 -0.00106 -0.00024 -0.00047
O17 0.00020 0.00013 -0.00001
O18 0.00174 0.00009 -0.00178
O19 0.00001 -0.00049 -0.00077
O20 0.00084 0.00026 0.00037
O21 0.00090 -0.00070 -0.00142
O22 -0.11853 0.12763 -0.02159
O23 0.01675 0.00113 -0.01150
O24 -0.00130 0.00220 0.00207
O25 -0.00051 -0.00046 -0.00168
O26 0.00214 0.00079 0.00004
O27 -0.04405 -0.01111 -0.01970
O28 0.00015 -0.00035 0.00017
O29 -0.00025 -0.00074 0.00049
O30 -0.27906 -0.09784 -0.03292
O31 0.01498 0.01633 -0.00538
O32 0.00002 0.00154 0.00020
O33 -0.00019 0.00071 -0.00062
O34 0.00106 0.00211 0.00011
O35 -0.06442 -0.05557 0.08414
O36 -0.00013 -0.00092 0.00020
Si1 -0.00260 -0.00157 -0.00079
Si2 -0.00098 -0.00096 -0.00177
Si3 0.00095 0.00082 0.00340
Si4 0.00017 0.00026 0.00267
Si5 0.00122 0.00064 -0.00119
Si6 -0.00111 0.00078 -0.00022
Si7 0.00066 -0.00090 0.00162
Si8 0.00141 0.00132 -0.00156
Si9 0.64271 0.04431 -0.03305
Si10 0.00172 -0.00023 0.00220
Si11 -0.15391 -0.02463 0.02412
Si12 -0.00065 -0.00063 -0.00151
Ge1 -0.00095 0.00055 0.00064
Ge2 -0.00946 -0.00192 -0.00680
Ge3 -0.00165 -0.00083 0.00077
Ge4 0.00379 0.00554 0.01030
Sn1 0.00012 -0.00079 0.00114
Sn2 -0.01906 -0.01019 0.01145
Sn3 0.00580 0.00267 0.00426
Sn4 -0.00004 -0.00008 0.00056

Si9 moved by -0.00075 0.01498 0.00001; energy -69521.137862
O1 -0.00058 0.00099 0.00069
O2 -0.00016 -0.00084 0.00014
O3 0.00035 0.00068 -0.00203
O4 0.00072 0.00019 -0.00014
O5 -0.00048 0.00018 0.00099
O6 0.00091 0.00038 0.00020
O7 0.00154 -0.00314 0.00073
O8 0.00001 0.00022 0.00103
O9 0.00035 -0.00050 0.00053
O10 -0.00051 0.00465 0.00186
O11 0.00108 0.00314 -0.00118
O12 0.00018 0.00043 -0.00026
O13 0.00039 -0.00055 -0.00042
O14 -0.00098 0.00136 0.00219
O15 0.00928 -0.01396 -0.00184
O16 -0.00070 -0.00019 0.00067
O17 -0.00028 -0.00041 0.00071
O18 -0.00030 -0.00016 -0.00753
O19 0.01093 -0.01652 0.00056
O20 -0.00255 -0.00121 0.00628
O21 -0.00171 0.00498 0.00059
O22 -0.14017 0.22895 -0.03377
O23 0.00424 0.01362 0.03242
O24 0.00294 -0.00546 -0.01228
O25 0.00154 -0.00125 0.00389
O26 -0.00463 -0.01400 -0.00093
O27 0.00734 0.11767 0.11748
O28 -0.00079 -0.00052 -0.00103
O29 0.00082 -0.00058 -0.00136
O30 0.11584 0.09253 0.00609
O31 0.00521 -0.03375 0.00620
O32 -0.00020 -0.00423 0.00044
O33 0.00052 0.00023 0.00264
O34 0.00388 -0.01923 -0.00178
O35 0.04537 0.17250 -0.18345
O36 0.00009 -0.00031 0.00029
Si1 0.00067 -0.00825 0.00765
Si2 -0.00104 -0.00106 -0.00358
Si3 0.00167 0.00280 -0.00098
Si4 0.00006 0.00009 0.00093
Si5 -0.00293 -0.00530 -0.00410
Si6 -0.00132 0.00343 -0.00194
Si7 0.00081 -0.00112 -0.00021
Si8 0.00042 -0.00107 -0.00204
Si9 -0.01868 -0.68757 0.09673
Si10 0.00190 0.00449 -0.00394
Si11 -0.03986 0.01994 -0.05490
Si12 0.00016 0.00611 0.00582
Ge1 -0.00085 0.00072 -0.00075
Ge2 0.00334 0.04498 0.00045
Ge3 0.00659 -0.00983 -0.01465
Ge4 -0.01480 0.05184 0.04026
Sn1 -0.00012 -0.00166 -0.00027
Sn2 0.01071 0.02634 -0.01717
Sn3 -0.00611 0.02840 0.01474
Sn4 -0.00016 0.00087 -0.00066

Si9 moved by 0.00075 -0.01498 -0.00001; energy -69521.137963
O1 -0.00085 0.00104 -0.00013
O2 0.00069 0.00051 -0.00128
O3 -0.00035 0.00130 0.00220
O4 0.00041 0.00015 -0.00083
O5 -0.00056 0.00054 -0.00039
O6 0.00030 -0.00075 -0.00094
O7 0.00013 0.00090 -0.00163
O8 0.00023 0.00016 0.00019
O9 0.00046 -0.00082 -0.00014
O10 0.00171 -0.00475 -0.00114
O11 -0.00225 -0.00341 0.00295
O12 0.00035 0.00069 -0.00084
O13 0.00035 -0.00068 -0.00109
O14 0.00016 -0.00008 -0.00042
O15 -0.00788 0.01348 0.00196
O16 -0.00112 -0.00025 -0.00050
O17 0.00032 0.00032 0.00003
O18 0.00039 0.00107 0.00666
O19 -0.01164 0.01779 0.00029
O20 0.00169 -0.00039 -0.00474
O21 0.00245 -0.00399 0.00011
O22 0.12416 -0.21145 0.02923
O23 -0.00541 -0.01482 -0.03082
O24 -0.00254 0.00512 0.01040
O25 -0.00095 -0.00049 -0.00456
O26 0.00463 0.01454 0.00045
O27 -0.00907 -0.12041 -0.12530
O28 0.00081 0.00020 0.00154
O29 -0.00088 -0.00060 0.00211
O30 -0.11333 -0.09277 -0.00698
O31 -0.00511 0.03472 -0.00639
O32 0.00024 0.00564 0.00023
O33 -0.00027 0.00098 -0.00268
O34 -0.00374 0.01753 -0.00059
O35 -0.04775 -0.17293 0.19247
O36 -0.00061 -0.00161 0.00109
Si1 -0.00012 0.00618 -0.00909
Si2 -0.00099 -0.00089 -0.00170
Si3 -0.00075 -0.00081 0.00488
Si4 0.00017 0.00017 0.00256
Si5 0.00146 0.00356 -0.00044
Si6 -0.00045 -0.00160 -0.00053
Si7 0.00063 -0.00073 0.00158
Si8 0.00195 0.00227 -0.00320
Si9 0.03452 0.67450 -0.09032
Si10 -0.00007 -0.00345 0.00637
Si11 0.04114 -0.02052 0.05623
Si12 -0.00081 -0.00610 -0.00755
Ge1 -0.00096 0.00046 0.00051
Ge2 -0.00451 -0.04475 -0.00113
Ge3 -0.00620 0.00898 0.01334
Ge4 0.01538 -0.05079 -0.03882
Sn1 0.00035 0.00006 0.00139
Sn2 -0.01174 -0.02410 0.01848
Sn3 0.00565 -0.02817 -0.01385
Sn4 0.00016 -0.00075 0.00081

Si9 moved by -0.00084 -0.00141 0.01491; energy -69521.137138
O1 -0.00304 0.00205 -0.00603
O2 0.00274 0.00144 -0.00677
O3 0.00005 -0.00198 -0.00517
O4 -0.00131 -0.00023 -0.00564
O5 0.00029 -0.00104 -0.01174
O6 0.00159 -0.00214 -0.01335
O7 -0.00157 0.00172 -0.00675
O8 0.00242 0.00116 -0.00567
O9 0.00107 -0.00360 -0.00666
O10 0.00040 -0.00365 -0.00628
O11 -0.00210 -0.00338 -0.00386
O12 0.00125 0.00170 -0.00571
O13 0.00022 -0.00162 -0.00534
O14 -0.00005 0.00024 -0.00464
O15 -0.00615 0.01069 -0.00535
O16 -0.00291 -0.00086 -0.00839
O17 0.00253 0.00216 -0.00548
O18 -0.00087 -0.00376 0.00199
O19 0.01922 -0.01599 0.02099
O20 0.00107 0.00234 -0.00608
O21 -0.00021 -0.00163 -0.00825
O22 0.03266 -0.04590 0.06483
O23 -0.00110 0.00844 0.00486
O24 0.00357 -0.00922 -0.01179
O25 -0.00191 0.00091 -0.00592
O26 -0.00882 -0.02028 0.00733
O27 0.01379 0.10130 0.24312
O28 -0.00161 -0.00138 -0.00462
O29 0.00092 -0.00039 -0.00504
O30 -0.00726 -0.00847 0.05894
O31 0.00059 0.00344 0.00975
O32 0.00029 -0.00062 -0.00322
O33 -0.00195 0.00056 -0.00877
O34 0.00629 0.01362 0.03113
O35 -0.08804 -0.21637 0.37914
O36 0.00233 0.00151 -0.00604
Si1 0.00005 0.00776 0.00481
Si2 -0.00033 -0.00114 0.01050
Si3 -0.00008 -0.00182 0.01562
Si4 0.00095 0.00185 0.01523
Si5 0.00123 0.00316 0.01581
Si6 -0.00189 -0.00064 0.01367
Si7 -0.00089 -0.00036 0.01613
Si8 0.00017 0.00158 0.01041
Si9 0.08313 0.18092 -0.77056
Si10 0.00096 -0.00172 0.01356
Si11 -0.00001 -0.02404 -0.02258
Si12 0.00113 0.00400 0.01165
Ge1 -0.00150 0.00019 0.01162
Ge2 -0.00444 0.00689 -0.04254
Ge3 0.00387 -0.00576 0.01653
Ge4 -0.02506 0.06294 0.01454
Sn1 -0.00042 -0.00135 0.00829
Sn2 -0.01890 -0.04179 0.01293
Sn3 -0.00176 -0.00095 -0.01257
Sn4 -0.00062 -0.00050 0.00740

Si9 moved by 0.00084 0.00141 -0.01491; energy -69521.137135
O1 0.00162 -0.00002 0.00660
O2 -0.00222 -0.00177 0.00567
O3 -0.00005 0.00392 0.00536
O4 0.00244 0.00057 0.00468
O5 -0.00134 0.00175 0.01238
O6 -0.00037 0.00178 0.01260
O7 0.00326 -0.00396 0.00588
O8 -0.00219 -0.00078 0.00689
O9 -0.00026 0.00228 0.00705
O10 0.00084 0.00351 0.00695
O11 0.00089 0.00304 0.00560
O12 -0.00072 -0.00059 0.00462
O13 0.00051 0.00040 0.00384
O14 -0.00076 0.00112 0.00641
O15 0.00752 -0.01108 0.00563
O16 0.00110 0.00042 0.00856
O17 -0.00250 -0.00225 0.00623
O18 0.00091 0.00452 -0.00276
O19 -0.01995 0.01732 -0.02024
O20 -0.00194 -0.00401 0.00767
O21 0.00097 0.00266 0.00902
O22 -0.03250 0.04574 -0.06426
O23 -0.00016 -0.00976 -0.00350
O24 -0.00317 0.00896 0.00984
O25 0.00251 -0.00267 0.00526
O26 0.00885 0.02081 -0.00792
O27 -0.01640 -0.11500 -0.26121
O28 0.00163 0.00107 0.00512
O29 -0.00097 -0.00079 0.00579
O30 0.00482 0.00795 -0.06014
O31 -0.00037 -0.00256 -0.01003
O32 -0.00025 0.00201 0.00388
O33 0.00220 0.00064 0.00875
O34 -0.00622 -0.01534 -0.03339
O35 0.07907 0.19660 -0.35280
O36 -0.00286 -0.00343 0.00743
Si1 0.00052 -0.00966 -0.00630
Si2 -0.00171 -0.00082 -0.01580
Si3 0.00096 0.00374 -0.01184
Si4 -0.00072 -0.00159 -0.01178
Si5 -0.00268 -0.00494 -0.02023
Si6 0.00012 0.00250 -0.01620
Si7 0.00234 -0.00148 -0.01477
Si8 0.00220 -0.00043 -0.01569
Si9 -0.07112 -0.14490 0.76429
Si10 0.00090 0.00282 -0.01117
Si11 0.00156 0.02369 0.02479
Si12 -0.00178 -0.00399 -0.01333
Ge1 -0.00032 0.00100 -0.01188
Ge2 0.00329 -0.00661 0.04193
Ge3 -0.00359 0.00497 -0.01799
Ge4 0.02553 -0.06240 -0.01247
Sn1 0.00066 -0.00025 -0.00719
Sn2 0.01791 0.04351 -0.01179
Sn3 0.00141 0.00118 0.01324
Sn4 0.00062 0.00063 -0.00726

Si10 moved by 0.01500 0.00000 0.00001; energy -69521.138013
O1 -0.00102 0.00130 -0.00018
O2 0.00050 -0.00005 -0.00123
O3 0.00006 0.00072 -0.00062
O4 -0.00009 -0.00040 -0.00149
O5 -0.00053 0.00012 -0.00096
O6 0.00074 -0.00032 -0.00160
O7 0.00058 -0.00099 -0.00112
O8 0.00043 0.00040 -0.00013
O9 0.00053 -0.00093 -0.00030
O10 0.00042 -0.00009 -0.00017
O11 -0.00047 -0.00004 0.00035
O12 0.00024 0.00011 -0.00055
O13 0.00044 -0.00094 -0.00139
O14 -0.00041 0.00052 0.00039
O15 0.00042 -0.00023 -0.00079
O16 -0.00155 -0.00044 -0.00171
O17 -0.00128 0.00178 0.00012
O18 0.00032 0.00071 -0.00107
O19 -0.00072 0.00089 -0.00134
O20 0.15768 0.03123 -0.13727
O21 -0.01297 -0.00903 -0.00420
O22 -0.00197 -0.00055 -0.00030
O23 -0.01173 -0.00196 -0.01266
O24 0.00166 -0.00688 -0.00782
O25 0.21521 -0.15463 0.00698
O26 0.00081 0.00232 -0.00110
O27 0.00033 -0.00209 -0.00121
O28 0.00944 -0.00527 0.00516
O29 -0.00547 -0.00696 0.00432
O30 0.00151 0.00050 -0.00153
O31 -0.00058 0.00058 -0.00140
O32 0.08175 0.10719 0.02351
O33 0.09869 0.01064 0.10923
O34 -0.00041 -0.00089 -0.00216
O35 0.00077 0.00133 -0.00106
O36 -0.00496 -0.00694 0.00495
Si1 0.00021 -0.00107 0.00049
Si2 -0.00097 -0.00148 -0.00143
Si3 0.00051 0.00097 0.00334
Si4 0.00068 0.00081 0.00286
Si5 -0.00068 -0.00070 -0.00084
Si6 -0.00100 0.00091 0.00038
Si7 0.00046 -0.00111 0.00214
Si8 0.00892 0.00547 -0.00706
Si9 -0.00209 -0.00072 0.00258
Si10 -0.66727 -0.01165 -0.01914
Si11 0.00314 0.00259 0.00320
Si12 -0.00914 0.02215 -0.00659
Ge1 -0.00158 0.00176 -0.00029
Ge2 0.00156 -0.00063 0.00146
Ge3 0.13181 0.01643 0.02120
Ge4 -0.00445 0.00089 0.00892
Sn1 -0.00895 0.01425 0.00418
Sn2 -0.00032 0.00109 0.00140
Sn3 -0.00025 -0.00012 0.00110
Sn4 0.02108 -0.01055 0.01246

Si10 moved by -0.01500 0.00000 -0.00001; energy -69521.138013
O1 -0.00041 0.00073 0.00076
O2 0.00002 -0.00028 0.00011
O3 -0.00006 0.00125 0.00082
O4 0.00122 0.00073 0.00053
O5 -0.00051 0.00060 0.00160
O6 0.00047 -0.00004 0.00088
O7 0.00110 -0.00124 0.00024
O8 -0.00020 -0.00002 0.00137
O9 0.00028 -0.00038 0.00071
O10 0.00080 -0.00004 0.00088
O11 -0.00071 -0.00026 0.00143
O12 0.00028 0.00098 -0.00053
O13 0.00030 -0.00029 -0.00011
O14 -0.00040 0.00079 0.00138
O15 0.00094 -0.00014 0.00101
O16 -0.00035 0.00004 0.00182
O17 0.00125 -0.00189 0.00063
O18 -0.00025 0.00013 0.00025
O19 0.00008 0.00033 0.00207
O20 -0.16821 -0.03649 0.15162
O21 0.01389 0.00985 0.00493
O22 0.00097 0.00169 -0.00028
O23 0.01033 0.00071 0.01432
O24 -0.00135 0.00672 0.00605
O25 -0.19858 0.13736 -0.00695
O26 -0.00079 -0.00171 0.00055
O27 -0.00110 0.00152 0.00051
O28 -0.00948 0.00490 -0.00468
O29 0.00545 0.00582 -0.00361
O30 -0.00037 0.00064 0.00043
O31 0.00089 0.00020 0.00127
O32 -0.08280 -0.10405 -0.02239
O33 -0.09816 -0.01019 -0.11316
O34 0.00046 -0.00084 -0.00018
O35 0.00019 0.00119 -0.00011
O36 0.00444 0.00500 -0.00359
Si1 0.00034 -0.00092 -0.00199
Si2 -0.00107 -0.00048 -0.00387
Si3 0.00037 0.00099 0.00048
Si4 -0.00044 -0.00054 0.00059
Si5 -0.00077 -0.00105 -0.00370
Si6 -0.00076 0.00092 -0.00290
Si7 0.00098 -0.00074 -0.00081
Si8 -0.00659 -0.00423 0.00185
Si9 -0.00045 -0.00261 0.00242
Si10 0.66349 0.03218 0.01076
Si11 -0.00162 -0.00301 -0.00173
Si12 0.00854 -0.02221 0.00490
Ge1 -0.00025 -0.00054 0.00000
Ge2 -0.00276 0.00100 -0.00205
Ge3 -0.13136 -0.01850 -0.02170
Ge4 0.00502 0.00019 -0.00668
Sn1 0.00918 -0.01579 -0.00295
Sn2 -0.00043 0.00100 -0.00036
Sn3 -0.00013 0.00034 -0.00029
Sn4 -0.02092 0.01069 -0.01251

Si10 moved by -0.00075 0.01498 0.00001; energy -69521.137647
O1 -0.00105 0.00152 -0.00012
O2 0.00021 -0.00021 -0.00046
O3 0.00000 0.00106 0.00028
O4 0.00056 -0.00117 -0.00060
O5 -0.00063 0.00025 0.00059
O6 0.00052 -0.00003 -0.00014
O7 0.00087 -0.00114 -0.00035
O8 0.00016 0.00034 0.00063
O9 0.00019 -0.00024 0.00126
O10 0.00061 -0.00009 0.00045
O11 -0.00060 -0.00013 0.00103
O12 -0.00026 -0.00010 0.00008
O13 0.00066 -0.00098 -0.00090
O14 -0.00040 0.00063 0.00095
O15 0.00055 -0.00010 0.00021
O16 -0.00539 0.00468 0.00124
O17 0.00077 0.00117 0.00286
O18 0.00017 0.00066 -0.00029
O19 -0.00072 -0.00037 -0.00296
O20 0.04625 0.06333 -0.03228
O21 0.00235 -0.02537 -0.00807
O22 0.00110 0.00143 0.00300
O23 0.00247 -0.00180 0.02357
O24 0.00239 -0.02521 -0.01694
O25 -0.15540 0.16601 -0.00753
O26 0.00242 0.00010 -0.00615
O27 0.00089 -0.00654 -0.00174
O28 0.02064 -0.02951 0.00945
O29 -0.01146 -0.02820 0.00788
O30 -0.00142 0.00061 0.00265
O31 -0.00082 0.00842 -0.00087
O32 0.11320 0.34080 0.04955
O33 0.00637 0.06861 0.02808
O34 -0.00016 -0.00052 -0.00366
O35 -0.00014 -0.00016 0.00049
O36 -0.00172 -0.01079 0.00098
Si1 0.00026 -0.00106 -0.00108
Si2 -0.00157 -0.00103 -0.00204
Si3 0.00042 0.00104 0.00174
Si4 0.00037 0.00107 0.00128
Si5 -0.00073 -0.00087 -0.00257
Si6 -0.00086 0.00094 -0.00155
Si7 0.00111 -0.00190 0.00047
Si8 0.00391 0.04482 0.00792
Si9 -0.00046 0.00231 0.00066
Si10 -0.00314 -0.72013 -0.02632
Si11 0.00206 -0.01240 -0.01335
Si12 -0.00637 0.12159 -0.00536
Ge1 -0.00045 0.00277 -0.00327
Ge2 -0.00175 -0.00394 0.00718
Ge3 -0.02066 0.03581 -0.04423
Ge4 -0.00456 0.01356 0.01538
Sn1 0.00643 0.00391 0.01862
Sn2 -0.00005 0.00226 0.00078
Sn3 0.00018 -0.00103 0.00054
Sn4 0.00265 -0.01463 -0.00694

Si10 moved by 0.00075 -0.01498 -0.00001; energy -69521.137760
O1 -0.00038 0.00050 0.00069
O2 0.00031 -0.00012 -0.00066
O3 0.00000 0.00091 -0.00009
O4 0.00057 0.00152 -0.00037
O5 -0.00042 0.00047 0.00004
O6 0.00069 -0.00033 -0.00059
O7 0.00081 -0.00109 -0.00054
O8 0.00007 0.00004 0.00059
O9 0.00062 -0.00109 -0.00087
O10 0.00061 -0.00004 0.00026
O11 -0.00058 -0.00017 0.00075
O12 0.00079 0.00123 -0.00118
O13 0.00007 -0.00024 -0.00061
O14 -0.00041 0.00067 0.00082
O15 0.00080 -0.00027 0.00000
O16 0.00358 -0.00516 -0.00111
O17 -0.00071 -0.00121 -0.00212
O18 -0.00011 0.00019 -0.00054
O19 0.00006 0.00161 0.00366
O20 -0.04537 -0.06331 0.03255
O21 -0.00137 0.02609 0.00874
O22 -0.00210 -0.00030 -0.00357
O23 -0.00379 0.00049 -0.02194
O24 -0.00210 0.02505 0.01509
O25 0.16923 -0.17516 0.00733
O26 -0.00234 0.00055 0.00556
O27 -0.00166 0.00596 0.00098
O28 -0.02044 0.02895 -0.00886
O29 0.01136 0.02707 -0.00717
O30 0.00256 0.00052 -0.00376
O31 0.00113 -0.00762 0.00077
O32 -0.09989 -0.30888 -0.04341
O33 -0.00484 -0.06633 -0.02544
O34 0.00020 -0.00121 0.00131
O35 0.00111 0.00268 -0.00167
O36 0.00118 0.00879 0.00051
Si1 0.00029 -0.00094 -0.00041
Si2 -0.00047 -0.00092 -0.00326
Si3 0.00046 0.00093 0.00210
Si4 -0.00014 -0.00081 0.00218
Si5 -0.00073 -0.00087 -0.00195
Si6 -0.00090 0.00089 -0.00095
Si7 0.00034 0.00006 0.00088
Si8 -0.00167 -0.04353 -0.01328
Si9 -0.00209 -0.00561 0.00437
Si10 -0.02538 0.69418 0.02126
Si11 -0.00054 0.01202 0.01479
Si12 0.00629 -0.12049 0.00386
Ge1 -0.00136 -0.00159 0.00301
Ge2 0.00054 0.00424 -0.00776
Ge3 0.02115 -0.03615 0.04295
Ge4 0.00508 -0.01248 -0.01298
Sn1 -0.00614 -0.00535 -0.01769
Sn2 -0.00070 -0.00017 0.00027
Sn3 -0.00056 0.00124 0.00028
Sn4 -0.00271 0.01460 0.00717

Si10 moved by -0.00084 -0.00141 0.01491; energy -69521.137919
O1 -0.00314 0.00162 -0.00633
O2 0.00278 0.00111 -0.00737
O3 0.00060 -0.00168 -0.00758
O4 -0.00247 0.00037 -0.00618
O5 0.00037 -0.00124 -0.01280
O6 0.00189 -0.00190 -0.01377
O7 -0.00177 0.00016 -0.00730
O8 0.00253 0.00114 -0.00601
O9 0.00124 -0.00368 -0.00739
O10 -0.00139 -0.00016 -0.00521
O11 0.00072 0.00107 -0.00483
O12 0.00186 0.00339 -0.00600
O13 0.00024 -0.00199 -0.00547
O14 -0.00047 -0.00084 -0.00417
O15 -0.00133 -0.00132 -0.00920
O16 -0.00195 -0.00317 -0.00878
O17 0.00485 0.00822 -0.00735
O18 0.00284 0.00311 -0.00766
O19 -0.00100 0.00014 -0.00126
O20 -0.16431 -0.04660 0.22823
O21 0.00300 0.02865 0.02739
O22 -0.00293 0.00189 -0.00732
O23 0.00280 0.00524 -0.00564
O24 -0.00078 0.00594 0.01283
O25 0.02676 -0.00945 0.06562
O26 -0.00074 -0.00360 -0.00153
O27 -0.00106 0.00298 -0.00323
O28 0.00439 0.00292 0.01569
O29 -0.00298 -0.00394 0.01600
O30 0.00283 0.00257 -0.00676
O31 -0.00133 -0.00506 -0.00725
O32 0.00603 0.00377 0.05340
O33 0.10884 0.02208 0.30243
O34 -0.00198 -0.00217 -0.00895
O35 0.00313 0.00492 -0.00737
O36 -0.01114 -0.01605 0.01954
Si1 -0.00055 -0.00201 0.01258
Si2 -0.00032 -0.00057 0.01014
Si3 0.00126 0.00090 0.01637
Si4 0.00111 0.00174 0.01518
Si5 -0.00024 0.00111 0.01283
Si6 -0.00205 0.00059 0.01545
Si7 -0.00092 -0.00028 0.01701
Si8 0.00630 -0.00318 -0.04811
Si9 -0.00228 -0.00730 0.01450
Si10 0.04264 0.04967 -0.67408
Si11 0.00134 0.00048 0.02131
Si12 -0.00461 -0.00256 -0.02854
Ge1 -0.00210 -0.00201 0.01229
Ge2 0.00100 0.00798 0.01004
Ge3 -0.03487 -0.05863 -0.01836
Ge4 0.00486 -0.00063 -0.00488
Sn1 -0.00191 0.03473 0.02052
Sn2 -0.00138 0.00036 0.00835
Sn3 -0.00088 0.00022 0.00863
Sn4 0.01670 -0.01902 0.02035

Si10 moved by 0.00084 0.00141 -0.01491; energy -69521.137823
O1 0.00170 0.00042 0.00689
O2 -0.00225 -0.00144 0.00625
O3 -0.00060 0.00365 0.00778
O4 0.00361 -0.00004 0.00522
O5 -0.00141 0.00196 0.01342
O6 -0.00067 0.00154 0.01304
O7 0.00345 -0.00239 0.00641
O8 -0.00230 -0.00076 0.00722
O9 -0.00043 0.00237 0.00779
O10 0.00261 0.00003 0.00592
O11 -0.00189 -0.00137 0.00661
O12 -0.00134 -0.00228 0.00491
O13 0.00049 0.00076 0.00396
O14 -0.00034 0.00214 0.00594
O15 0.00269 0.00094 0.00940
O16 0.00009 0.00274 0.00883
O17 -0.00481 -0.00839 0.00816
O18 -0.00277 -0.00226 0.00683
O19 0.00038 0.00107 0.00201
O20 0.14802 0.04079 -0.21464
O21 -0.00214 -0.02776 -0.02658
O22 0.00193 -0.00072 0.00673
O23 -0.00422 -0.00648 0.00753
O24 0.00109 -0.00610 -0.01450
O25 -0.02911 0.00978 -0.06705
O26 0.00077 0.00417 0.00102
O27 0.00028 -0.00350 0.00253
O28 -0.00447 -0.00316 -0.01528
O29 0.00295 0.00285 -0.01535
O30 -0.00169 -0.00142 0.00566
O31 0.00158 0.00580 0.00709
O32 -0.00714 -0.00575 -0.05355
O33 -0.12259 -0.02544 -0.32803
O34 0.00202 0.00043 0.00661
O35 -0.00217 -0.00239 0.00620
O36 0.01069 0.01419 -0.01829
Si1 0.00110 0.00001 -0.01406
Si2 -0.00171 -0.00138 -0.01541
Si3 -0.00038 0.00107 -0.01254
Si4 -0.00089 -0.00147 -0.01172
Si5 -0.00121 -0.00286 -0.01736
Si6 0.00029 0.00124 -0.01795
Si7 0.00236 -0.00158 -0.01567
Si8 -0.00394 0.00433 0.04298
Si9 -0.00025 0.00393 -0.00949
Si10 -0.00660 -0.03799 0.69205
Si11 0.00018 -0.00100 -0.01986
Si12 0.00392 0.00233 0.02684
Ge1 0.00031 0.00322 -0.01258
Ge2 -0.00218 -0.00753 -0.01066
Ge3 0.03503 0.05782 0.01675
Ge4 -0.00428 0.00172 0.00701
Sn1 0.00207 -0.03670 -0.01959
Sn2 0.00062 0.00173 -0.00731
Sn3 0.00050 0.00000 -0.00781
Sn4 -0.01696 0.01914 -0.02032

Si11 moved by 0.01500 0.00000 0.00001; energy -69521.137777
O1 -0.00082 0.00107 0.00000
O2 0.00034 -0.00021 -0.00092
O3 0.00028 0.00092 -0.00093
O4 0.00047 0.00015 -0.00075
O5 -0.00045 0.00023 -0.00037
O6 0.00055 -0.00023 -0.00076
O7 0.00080 -0.00135 -0.00067
O8 0.00021 0.00024 0.00033
O9 0.00042 -0.00078 -0.00014
O10 0.00048 0.00040 -0.00019
O11 -0.00045 0.00028 0.00148
O12 0.00031 0.00061 -0.00082
O13 0.00036 -0.00069 -0.00098
O14 -0.00064 0.00046 0.00074
O15 0.00280 -0.00185 -0.00049
O16 -0.00099 -0.00024 -0.00031
O17 0.00012 0.00003 0.00008
O18 0.00080 -0.00022 -0.00349
O19 -0.00310 0.00424 0.00015
O20 -0.00073 0.00024 0.00245
O21 0.00138 -0.00092 -0.00252
O22 0.30790 0.00023 0.12245
O23 0.04019 0.01158 0.01591
O24 0.00006 0.00143 -0.00095
O25 -0.00001 -0.00143 0.00016
O26 0.00699 0.00571 -0.00190
O27 -0.01820 0.01106 0.00447
O28 -0.00005 -0.00036 -0.00013
O29 0.00001 -0.00055 0.00006
O30 0.15682 0.09576 -0.13375
O31 0.07010 -0.09143 0.01791
O32 -0.00037 0.00056 -0.00040
O33 -0.00015 0.00046 0.00033
O34 0.00407 0.00134 0.00453
O35 -0.01253 0.01504 -0.00809
O36 -0.00006 -0.00070 0.00008
Si1 -0.00173 -0.00329 0.00094
Si2 -0.00098 -0.00097 -0.00202
Si3 0.00083 0.00129 0.00259
Si4 0.00016 0.00025 0.00246
Si5 0.00010 -0.00061 -0.00191
Si6 -0.00107 0.00127 -0.00033
Si7 0.00068 -0.00095 0.00135
Si8 0.00140 0.00064 -0.00157
Si9 0.15416 -0.03501 0.00799
Si10 0.00334 0.00193 0.00205
Si11 -0.70215 -0.01183 -0.01766
Si12 -0.00031 -0.00018 -0.00008
Ge1 -0.00094 0.00057 0.00048
Ge2 -0.01259 -0.00443 -0.00694
Ge3 -0.00026 -0.00545 -0.01159
Ge4 0.00382 -0.00330 0.00233
Sn1 0.00005 -0.00104 0.00088
Sn2 -0.00634 -0.00051 0.00041
Sn3 0.00501 0.01036 0.00769
Sn4 -0.00012 0.00019 0.00037

Si11 moved by -0.01500 0.00000 -0.00001; energy -69521.137885
O1 -0.00061 0.00096 0.00057
O2 0.00018 -0.00012 -0.00021
O3 -0.00028 0.00105 0.00112
O4 0.00065 0.00019 -0.00022
O5 -0.00059 0.00049 0.00099
O6 0.00066 -0.00014 0.00003
O7 0.00087 -0.00088 -0.00022
O8 0.00002 0.00014 0.00090
O9 0.00039 -0.00054 0.00054
O10 0.00073 -0.00053 0.00089
O11 -0.00073 -0.00058 0.00030
O12 0.00021 0.00051 -0.00028
O13 0.00037 -0.00054 -0.00053
O14 -0.00017 0.00084 0.00103
O15 -0.00143 0.00147 0.00068
O16 -0.00083 -0.00019 0.00048
O17 -0.00009 -0.00012 0.00067
O18 -0.00072 0.00107 0.00266
O19 0.00235 -0.00288 0.00056
O20 -0.00006 -0.00183 -0.00085
O21 -0.00057 0.00187 0.00321
O22 -0.27855 -0.00039 -0.10811
O23 -0.04093 -0.01110 -0.01088
O24 0.00025 -0.00166 -0.00084
O25 0.00055 -0.00029 -0.00092
O26 -0.00686 -0.00503 0.00134
O27 0.01727 -0.01126 -0.00513
O28 0.00008 0.00003 0.00064
O29 -0.00008 -0.00064 0.00071
O30 -0.16232 -0.10234 0.14300
O31 -0.06814 0.09214 -0.01798
O32 0.00040 0.00086 0.00108
O33 0.00038 0.00076 -0.00035
O34 -0.00398 -0.00302 -0.00685
O35 0.01330 -0.01254 0.00686
O36 -0.00046 -0.00123 0.00130
Si1 0.00228 0.00128 -0.00242
Si2 -0.00105 -0.00098 -0.00327
Si3 0.00006 0.00068 0.00125
Si4 0.00007 0.00001 0.00101
Si5 -0.00155 -0.00113 -0.00261
Si6 -0.00069 0.00056 -0.00216
Si7 0.00077 -0.00090 0.00000
Si8 0.00098 0.00056 -0.00367
Si9 -0.15594 0.03067 -0.00157
Si10 -0.00142 -0.00089 0.00032
Si11 0.67751 0.01951 -0.01100
Si12 -0.00036 0.00017 -0.00168
Ge1 -0.00088 0.00062 -0.00073
Ge2 0.01122 0.00470 0.00639
Ge3 0.00036 0.00465 0.01030
Ge4 -0.00309 0.00415 -0.00012
Sn1 0.00019 -0.00056 0.00023
Sn2 0.00553 0.00258 0.00063
Sn3 -0.00540 -0.01013 -0.00685
Sn4 0.00012 -0.00007 -0.00023

Si11 moved by -0.00075 0.01498 0.00001; energy -69521.137420
O1 -0.00122 0.00128 -0.00103
O2 0.00075 -0.00005 -0.00201
O3 0.00036 0.00059 -0.00204
O4 0.00016 -0.00004 -0.00161
O5 -0.00032 -0.00003 -0.00242
O6 0.00083 -0.00041 -0.00273
O7 0.00034 -0.00141 -0.00182
O8 0.00058 0.00041 -0.00065
O9 0.00051 -0.00119 -0.00118
O10 -0.00023 0.00095 -0.00062
O11 0.00026 0.00167 0.00008
O12 0.00045 0.00076 -0.00160
O13 0.00036 -0.00093 -0.00174
O14 -0.00059 -0.00001 0.00007
O15 0.00210 -0.00416 -0.00296
O16 -0.00162 0.00001 -0.00161
O17 0.00065 0.00053 -0.00067
O18 0.00346 0.00521 -0.00521
O19 0.00931 -0.02704 0.00237
O20 0.00952 0.01043 -0.00444
O21 0.00302 -0.00673 -0.00854
O22 -0.03799 0.06693 -0.01072
O23 0.00830 0.12601 0.13977
O24 -0.00170 -0.00658 0.00515
O25 -0.00635 0.00534 -0.01331
O26 -0.01765 -0.02573 0.00821
O27 -0.00090 -0.02212 -0.00599
O28 0.00145 -0.00265 0.00124
O29 -0.00170 -0.00247 0.00110
O30 0.08810 0.11255 -0.09291
O31 -0.10034 0.36622 -0.05492
O32 0.00177 0.00448 0.00412
O33 -0.00145 0.00232 -0.00251
O34 -0.00842 -0.02017 -0.02268
O35 -0.00702 -0.00971 0.00992
O36 0.00022 -0.00143 -0.00121
Si1 -0.00096 -0.00495 0.00333
Si2 -0.00089 -0.00098 0.00012
Si3 0.00100 0.00175 0.00453
Si4 0.00033 0.00067 0.00468
Si5 -0.00056 -0.00079 -0.00050
Si6 -0.00118 0.00126 0.00233
Si7 0.00047 -0.00100 0.00375
Si8 0.00184 0.00714 0.00232
Si9 0.01629 0.02179 -0.01812
Si10 0.00361 -0.01166 0.00095
Si11 0.02940 -0.75022 0.02124
Si12 -0.00074 0.00210 -0.00770
Ge1 -0.00103 0.00061 0.00214
Ge2 0.01944 0.11091 0.01016
Ge3 -0.01406 -0.00744 0.03368
Ge4 0.00116 0.04582 -0.00253
Sn1 0.00040 -0.00068 0.00288
Sn2 -0.00162 0.01867 0.00075
Sn3 0.00215 -0.00468 0.00977
Sn4 -0.00002 -0.00109 0.00137

Si11 moved by 0.00075 -0.01498 -0.00001; energy -69521.137617
O1 -0.00021 0.00075 0.00159
O2 -0.00022 -0.00028 0.00088
O3 -0.00036 0.00139 0.00223
O4 0.00097 0.00038 0.00064
O5 -0.00072 0.00075 0.00303
O6 0.00038 0.00005 0.00198
O7 0.00134 -0.00081 0.00091
O8 -0.00035 -0.00003 0.00187
O9 0.00030 -0.00014 0.00156
O10 0.00144 -0.00109 0.00132
O11 -0.00144 -0.00196 0.00170
O12 0.00008 0.00036 0.00050
O13 0.00037 -0.00030 0.00022
O14 -0.00021 0.00131 0.00169
O15 -0.00077 0.00380 0.00315
O16 -0.00020 -0.00045 0.00177
O17 -0.00061 -0.00061 0.00140
O18 -0.00336 -0.00432 0.00438
O19 -0.01000 0.02863 -0.00159
O20 -0.01035 -0.01199 0.00595
O21 -0.00222 0.00763 0.00921
O22 0.03372 -0.06479 0.00880
O23 -0.01005 -0.12836 -0.14529
O24 0.00204 0.00636 -0.00688
O25 0.00688 -0.00703 0.01250
O26 0.01765 0.02627 -0.00876
O27 0.00004 0.02146 0.00519
O28 -0.00141 0.00231 -0.00071
O29 0.00162 0.00128 -0.00032
O30 -0.09057 -0.11144 0.09541
O31 0.08916 -0.32986 0.04829
O32 -0.00172 -0.00300 -0.00343
O33 0.00168 -0.00111 0.00244
O34 0.00843 0.01836 0.02027
O35 0.00788 0.01201 -0.01105
O36 -0.00075 -0.00051 0.00260
Si1 0.00151 0.00295 -0.00482
Si2 -0.00114 -0.00098 -0.00539
Si3 -0.00011 0.00022 -0.00066
Si4 -0.00009 -0.00041 -0.00119
Si5 -0.00090 -0.00094 -0.00401
Si6 -0.00058 0.00056 -0.00480
Si7 0.00098 -0.00084 -0.00238
Si8 0.00054 -0.00592 -0.00756
Si9 -0.01875 -0.02444 0.02344
Si10 -0.00175 0.01263 0.00151
Si11 -0.00866 0.71274 -0.00823
Si12 0.00008 -0.00215 0.00587
Ge1 -0.00078 0.00057 -0.00237
Ge2 -0.02085 -0.10938 -0.01093
Ge3 0.01434 0.00671 -0.03503
Ge4 -0.00058 -0.04485 0.00467
Sn1 -0.00015 -0.00090 -0.00175
Sn2 0.00085 -0.01653 0.00037
Sn3 -0.00246 0.00476 -0.00895
Sn4 0.00002 0.00120 -0.00122

Si11 moved by -0.00084 -0.00141 0.01491; energy -69521.137576
O1 -0.00322 0.00217 -0.00641
O2 0.00257 0.00086 -0.00688
O3 0.00081 -0.00225 -0.00847
O4 -0.00146 -0.00037 -0.00596
O5 0.00042 -0.00143 -0.01268
O6 0.00196 -0.00173 -0.01398
O7 -0.00131 -0.00011 -0.00667
O8 0.00257 0.00131 -0.00597
O9 0.00107 -0.00368 -0.00705
O10 -0.00141 0.00093 -0.00536
O11 0.00117 0.00090 -0.00582
O12 0.00130 0.00179 -0.00595
O13 0.00025 -0.00183 -0.00558
O14 -0.00055 0.00014 -0.00387
O15 -0.00044 -0.00177 -0.00752
O16 -0.00329 -0.00068 -0.00883
O17 0.00296 0.00268 -0.00571
O18 -0.00231 -0.00161 -0.00939
O19 0.00041 0.00568 0.01169
O20 0.01189 0.00722 -0.01372
O21 0.00502 -0.01253 -0.01303
O22 0.12299 -0.01097 0.10477
O23 0.00356 0.12605 0.28854
O24 -0.00306 -0.00138 0.01090
O25 -0.00568 0.00239 -0.01651
O26 -0.00076 0.00443 0.00972
O27 0.00649 0.02256 0.03944
O28 0.00050 -0.00168 -0.00144
O29 -0.00137 -0.00126 -0.00108
O30 -0.16448 -0.11843 0.21376
O31 0.02150 -0.07864 0.06773
O32 0.00080 0.00959 -0.00171
O33 -0.00312 0.00187 -0.01237
O34 0.00740 0.00205 0.01918
O35 0.00873 0.01793 -0.00678
O36 0.00168 -0.00004 -0.00547
Si1 -0.00048 -0.00202 0.01603
Si2 -0.00028 -0.00113 0.01120
Si3 0.00105 0.00058 0.01492
Si4 0.00104 0.00220 0.01602
Si5 -0.00060 -0.00032 0.01367
Si6 -0.00235 0.00175 0.01514
Si7 -0.00091 -0.00066 0.01692
Si8 0.00180 0.00715 0.00992
Si9 -0.03585 -0.05840 -0.02634
Si10 0.00297 -0.01226 0.02055
Si11 0.04444 0.09767 -0.71542
Si12 -0.00010 -0.00633 -0.00452
Ge1 -0.00157 0.00017 0.01211
Ge2 -0.00764 -0.01304 -0.02880
Ge3 -0.02117 0.01633 0.07257
Ge4 0.00809 -0.00141 -0.02822
Sn1 0.00015 0.00002 0.00954
Sn2 0.00026 -0.01251 0.00218
Sn3 -0.00211 0.01427 0.00291
Sn4 -0.00035 -0.00217 0.00811

Si11 moved by 0.00084 0.00141 -0.01491; energy -69521.137504
O1 0.00179 -0.00014 0.00697
O2 -0.00205 -0.00119 0.00577
O3 -0.00080 0.00420 0.00863
O4 0.00259 0.00072 0.00499
O5 -0.00146 0.00215 0.01329
O6 -0.00074 0.00137 0.01323
O7 0.00299 -0.00213 0.00579
O8 -0.00233 -0.00093 0.00719
O9 -0.00026 0.00235 0.00744
O10 0.00261 -0.00103 0.00605
O11 -0.00233 -0.00119 0.00758
O12 -0.00078 -0.00067 0.00486
O13 0.00048 0.00061 0.00408
O14 -0.00027 0.00119 0.00565
O15 0.00181 0.00137 0.00775
O16 0.00147 0.00025 0.00900
O17 -0.00293 -0.00277 0.00645
O18 0.00229 0.00239 0.00846
O19 -0.00109 -0.00434 -0.01092
O20 -0.01283 -0.00881 0.01535
O21 -0.00420 0.01350 0.01364
O22 -0.12186 0.01228 -0.10653
O23 -0.00621 -0.14226 -0.30845
O24 0.00341 0.00110 -0.01284
O25 0.00625 -0.00409 0.01584
O26 0.00086 -0.00376 -0.01033
O27 -0.00728 -0.02308 -0.04027
O28 -0.00047 0.00133 0.00193
O29 0.00132 0.00007 0.00181
O30 0.15234 0.10982 -0.20558
O31 -0.02119 0.07791 -0.06660
O32 -0.00075 -0.00825 0.00238
O33 0.00336 -0.00067 0.01236
O34 -0.00727 -0.00375 -0.02133
O35 -0.00790 -0.01549 0.00580
O36 -0.00219 -0.00187 0.00683
Si1 0.00101 -0.00001 -0.01741
Si2 -0.00176 -0.00082 -0.01649
Si3 -0.00017 0.00139 -0.01111
Si4 -0.00081 -0.00194 -0.01254
Si5 -0.00086 -0.00145 -0.01818
Si6 0.00058 0.00011 -0.01762
Si7 0.00235 -0.00118 -0.01556
Si8 0.00058 -0.00598 -0.01512
Si9 0.03307 0.05492 0.03102
Si10 -0.00112 0.01340 -0.01822
Si11 -0.03026 -0.07114 0.73026
Si12 -0.00056 0.00641 0.00287
Ge1 -0.00024 0.00101 -0.01235
Ge2 0.00645 0.01327 0.02816
Ge3 0.02163 -0.01790 -0.07469
Ge4 -0.00750 0.00247 0.03057
Sn1 0.00009 -0.00163 -0.00843
Sn2 -0.00100 0.01457 -0.00122
Sn3 0.00178 -0.01396 -0.00223
Sn4 0.00034 0.00230 -0.00796

Si12 moved by 0.01500 0.00000 0.00001; energy -69521.137890
O1 -0.00077 0.00076 -0.00007
O2 0.00040 -0.00009 -0.00099
O3 0.00002 0.00084 -0.00040
O4 0.00045 0.00061 -0.00106
O5 -0.00056 0.00029 -0.00026
O6 0.00073 -0.00035 -0.00133
O7 0.00068 -0.00103 -0.00087
O8 0.00024 0.00015 0.00011
O9 0.00063 -0.00088 -0.00098
O10 0.00048 -0.00008 -0.00003
O11 -0.00050 -0.00008 0.00050
O12 0.00019 0.00101 0.00012
O13 0.00012 -0.00086 -0.00099
O14 -0.00041 0.00052 0.00054
O15 0.00054 -0.00022 -0.00048
O16 0.00147 -0.00212 -0.00082
O17 0.00222 -0.00045 -0.00317
O18 0.00021 0.00058 -0.00087
O19 -0.00108 0.00064 -0.00003
O20 0.00550 0.00386 -0.00047
O21 -0.01701 0.01155 0.00490
O22 -0.00048 0.00025 -0.00062
O23 -0.00096 0.00050 0.00169
O24 0.04298 0.01502 0.02240
O25 -0.00223 0.00150 -0.00019
O26 0.00042 0.00179 0.00113
O27 0.00107 -0.00211 -0.00396
O28 0.28796 -0.00745 0.10526
O29 0.15944 0.09612 -0.13962
O30 0.00050 0.00055 -0.00082
O31 -0.00015 0.00064 -0.00078
O32 0.05891 -0.07413 0.01303
O33 0.00398 0.00327 0.00482
O34 -0.00033 -0.00091 -0.00104
O35 0.00073 0.00154 -0.00141
O36 -0.01301 0.01263 -0.00669
Si1 0.00022 -0.00106 0.00013
Si2 -0.00057 -0.00067 -0.00173
Si3 0.00049 0.00100 0.00286
Si4 0.00091 0.00057 0.00241
Si5 -0.00069 -0.00070 -0.00120
Si6 -0.00091 0.00084 -0.00024
Si7 0.00046 -0.00050 0.00188
Si8 0.15459 -0.02988 0.00225
Si9 -0.00096 -0.00117 0.00404
Si10 -0.00787 -0.00618 -0.00426
Si11 0.00078 -0.00062 0.00094
Si12 -0.67696 -0.02701 0.00109
Ge1 -0.00308 -0.00195 0.00100
Ge2 0.00212 0.00096 0.00100
Ge3 0.00289 -0.00273 -0.00101
Ge4 -0.00184 -0.00514 -0.00640
Sn1 -0.00650 -0.00164 0.00036
Sn2 -0.00045 0.00078 0.00108
Sn3 -0.00032 0.00017 0.00087
Sn4 0.00528 0.01107 0.00842

Si12 moved by -0.01500 0.00000 -0.00001; energy -69521.137760
O1 -0.00065 0.00127 0.00064
O2 0.00012 -0.00024 -0.00014
O3 -0.00002 0.00113 0.00059
O4 0.00068 -0.00027 0.00010
O5 -0.00048 0.00043 0.00088
O6 0.00049 -0.00001 0.00060
O7 0.00100 -0.00120 -0.00002
O8 -0.00001 0.00023 0.00112
O9 0.00018 -0.00044 0.00138
O10 0.00074 -0.00005 0.00073
O11 -0.00067 -0.00022 0.00128
O12 0.00034 0.00011 -0.00121
O13 0.00061 -0.00037 -0.00051
O14 -0.00040 0.00078 0.00123
O15 0.00082 -0.00016 0.00069
O16 -0.00331 0.00169 0.00100
O17 -0.00221 0.00037 0.00393
O18 -0.00015 0.00027 0.00005
O19 0.00048 0.00055 0.00084
O20 -0.00647 -0.00555 0.00203
O21 0.01791 -0.01091 -0.00423
O22 -0.00052 0.00089 0.00004
O23 -0.00025 -0.00173 -0.00014
O24 -0.04348 -0.01678 -0.02737
O25 0.00292 -0.00337 -0.00046
O26 -0.00046 -0.00120 -0.00176
O27 -0.00190 0.00159 0.00329
O28 -0.31966 0.00936 -0.11940
O29 -0.15291 -0.08972 0.13014
O30 0.00065 0.00059 -0.00031
O31 0.00046 0.00012 0.00066
O32 -0.06055 0.07686 -0.01257
O33 -0.00379 -0.00214 -0.00490
O34 0.00039 -0.00083 -0.00133
O35 0.00023 0.00099 0.00024
O36 0.01269 -0.01455 0.00815
Si1 0.00033 -0.00094 -0.00162
Si2 -0.00147 -0.00128 -0.00357
Si3 0.00039 0.00097 0.00098
Si4 -0.00069 -0.00032 0.00106
Si5 -0.00077 -0.00104 -0.00333
Si6 -0.00085 0.00099 -0.00226
Si7 0.00099 -0.00134 -0.00053
Si8 -0.15301 0.03208 -0.00887
Si9 -0.00160 -0.00218 0.00097
Si10 0.00981 0.00737 0.00664
Si11 0.00073 0.00021 0.00056
Si12 0.70431 0.01666 0.02678
Ge1 0.00127 0.00315 -0.00125
Ge2 -0.00341 -0.00059 -0.00154
Ge3 -0.00268 0.00213 -0.00022
Ge4 0.00263 0.00621 0.00864
Sn1 0.00680 0.00005 0.00075
Sn2 -0.00031 0.00131 -0.00004
Sn3 -0.00006 0.00005 -0.00005
Sn4 -0.00527 -0.01098 -0.00832

Si12 moved by -0.00075 0.01498 0.00001; energy -69521.137511
O1 -0.00108 0.00058 -0.00097
O2 0.00074 0.00010 -0.00186
O3 0.00009 0.00053 -0.00132
O4 -0.00039 0.00127 -0.00150
O5 -0.00038 0.00016 -0.00195
O6 0.00089 -0.00061 -0.00309
O7 0.00032 -0.00081 -0.00179
O8 0.00053 0.00022 -0.00070
O9 0.00084 -0.00129 -0.00201
O10 0.00021 -0.00022 -0.00075
O11 -0.00036 0.00002 -0.00017
O12 0.00114 0.00262 -0.00123
O13 0.00011 -0.00111 -0.00147
O14 -0.00039 0.00028 -0.00012
O15 -0.00007 0.00005 -0.00160
O16 0.00110 -0.00453 -0.00239
O17 0.00330 0.00546 -0.00437
O18 0.00065 0.00101 -0.00163
O19 -0.00552 0.00494 -0.01242
O20 -0.02049 -0.02862 0.01156
O21 -0.00035 -0.02161 -0.00543
O22 0.00085 -0.00176 0.00060
O23 -0.00222 -0.00671 0.00660
O24 0.01440 0.12506 0.13893
O25 0.01168 -0.03280 0.00061
O26 0.00931 0.01145 -0.00481
O27 0.00209 -0.00651 -0.00854
O28 -0.04181 0.06410 -0.01211
O29 0.08831 0.10920 -0.09296
O30 -0.00099 -0.00122 0.00001
O31 0.00195 0.00393 0.00388
O32 -0.07721 0.34381 -0.04394
O33 -0.00995 -0.02259 -0.02385
O34 -0.00110 0.00055 -0.00325
O35 0.00094 0.00085 -0.00242
O36 -0.00749 -0.01191 0.01074
Si1 0.00011 -0.00105 0.00161
Si2 -0.00050 -0.00022 -0.00048
Si3 0.00057 0.00097 0.00476
Si4 0.00050 0.00016 0.00341
Si5 -0.00059 -0.00032 0.00073
Si6 -0.00104 0.00068 0.00189
Si7 0.00030 -0.00023 0.00405
Si8 0.01694 0.02593 -0.02321
Si9 -0.00066 0.00443 0.00707
Si10 0.02360 0.12237 0.01192
Si11 0.00058 0.00196 -0.00543
Si12 0.00377 -0.72645 0.01002
Ge1 -0.00253 -0.00375 0.00332
Ge2 0.00155 -0.01106 -0.00032
Ge3 0.00085 0.04454 -0.00537
Ge4 -0.01452 -0.00481 0.03546
Sn1 -0.00110 0.01704 0.00117
Sn2 -0.00007 0.00104 0.00274
Sn3 -0.00013 -0.00093 0.00169
Sn4 0.00273 -0.00417 0.01073

Si12 moved by 0.00075 -0.01498 -0.00001; energy -69521.137307
O1 -0.00034 0.00144 0.00156
O2 -0.00022 -0.00043 0.00074
O3 -0.00009 0.00144 0.00152
O4 0.00152 -0.00092 0.00055
O5 -0.00066 0.00056 0.00259
O6 0.00033 0.00025 0.00238
O7 0.00137 -0.00142 0.00090
O8 -0.00030 0.00016 0.00194
O9 -0.00003 -0.00003 0.00241
O10 0.00100 0.00009 0.00146
O11 -0.00081 -0.00032 0.00196
O12 -0.00061 -0.00150 0.00014
O13 0.00062 -0.00011 -0.00003
O14 -0.00042 0.00103 0.00190
O15 0.00143 -0.00043 0.00182
O16 -0.00289 0.00408 0.00259
O17 -0.00329 -0.00561 0.00512
O18 -0.00059 -0.00017 0.00081
O19 0.00494 -0.00375 0.01330
O20 0.01971 0.02715 -0.01007
O21 0.00119 0.02272 0.00626
O22 -0.00186 0.00291 -0.00120
O23 0.00098 0.00549 -0.00511
O24 -0.01324 -0.12414 -0.13396
O25 -0.01105 0.03077 -0.00134
O26 -0.00929 -0.01089 0.00428
O27 -0.00291 0.00603 0.00787
O28 0.04505 -0.06564 0.01388
O29 -0.08493 -0.11032 0.09023
O30 0.00216 0.00237 -0.00115
O31 -0.00166 -0.00322 -0.00402
O32 0.08683 -0.38076 0.05044
O33 0.01027 0.02394 0.02395
O34 0.00115 -0.00229 0.00093
O35 0.00002 0.00169 0.00125
O36 0.00707 0.01021 -0.00940
Si1 0.00045 -0.00094 -0.00311
Si2 -0.00154 -0.00173 -0.00485
Si3 0.00031 0.00099 -0.00095
Si4 -0.00028 0.00008 0.00004
Si5 -0.00087 -0.00143 -0.00528
Si6 -0.00072 0.00115 -0.00441
Si7 0.00115 -0.00160 -0.00272
Si8 -0.01463 -0.02544 0.01766
Si9 -0.00190 -0.00780 -0.00206
Si10 -0.02155 -0.12259 -0.00930
Si11 0.00093 -0.00232 0.00700
Si12 -0.02194 0.76641 -0.02237
Ge1 0.00073 0.00494 -0.00356
Ge2 -0.00278 0.01150 -0.00031
Ge3 -0.00055 -0.04528 0.00420
Ge4 0.01514 0.00578 -0.03313
Sn1 0.00135 -0.01870 -0.00015
Sn2 -0.00069 0.00104 -0.00172
Sn3 -0.00025 0.00116 -0.00088
Sn4 -0.00281 0.00446 -0.01058

Si12 moved by -0.00084 -0.00141 0.01491; energy -69521.137641
O1 -0.00278 0.00186 -0.00601
O2 0.00298 0.00126 -0.00783
O3 0.00063 -0.00184 -0.00795
O4 -0.00156 0.00119 -0.00628
O5 0.00058 -0.00123 -0.01402
O6 0.00197 -0.00216 -0.01430
O7 -0.00199 0.00031 -0.00780
O8 0.00244 0.00100 -0.00583
O9 0.00139 -0.00458 -0.00877
O10 -0.00151 -0.00035 -0.00548
O11 0.00073 0.00108 -0.00499
O12 0.00193 0.00178 -0.00742
O13 0.00008 -0.00096 -0.00559
O14 -0.00043 -0.00095 -0.00446
O15 -0.00201 -0.00081 -0.00969
O16 -0.00240 -0.00171 -0.00787
O17 -0.00283 -0.00307 -0.00954
O18 0.00325 0.00362 -0.00783
O19 -0.00512 0.00246 -0.01513
O20 -0.00110 0.00353 0.01193
O21 0.00669 0.02359 0.04033
O22 -0.00019 -0.00062 -0.00208
O23 -0.00417 -0.00176 0.01355
O24 0.01888 0.13513 0.29801
O25 0.00169 0.00351 0.01134
O26 0.01310 0.00871 -0.01445
O27 0.00428 -0.01273 -0.01327
O28 0.12018 -0.01517 0.10247
O29 -0.14881 -0.10600 0.20247
O30 -0.00064 0.00015 -0.00217
O31 0.00067 0.00917 -0.00220
O32 0.01578 -0.07295 0.06660
O33 0.00809 0.00472 0.02194
O34 -0.00276 0.00003 -0.01339
O35 0.00256 0.00242 -0.00716
O36 0.00777 0.01453 -0.00407
Si1 -0.00063 -0.00187 0.01292
Si2 -0.00038 -0.00136 0.01039
Si3 0.00126 0.00081 0.01730
Si4 0.00081 0.00074 0.01803
Si5 -0.00014 0.00136 0.01340
Si6 -0.00212 0.00046 0.01661
Si7 -0.00142 0.00087 0.01749
Si8 -0.03365 -0.05405 -0.03250
Si9 -0.00071 0.00441 0.01512
Si10 -0.00636 -0.01539 -0.02791
Si11 0.00157 -0.00714 -0.00302
Si12 0.02100 0.07381 -0.71197
Ge1 -0.00192 -0.00059 0.01811
Ge2 0.00029 -0.01141 0.01974
Ge3 0.00675 -0.00346 -0.03221
Ge4 -0.02111 0.01910 0.07392
Sn1 0.00128 -0.01385 0.00119
Sn2 -0.00061 0.00183 0.00997
Sn3 -0.00021 -0.00222 0.00905
Sn4 -0.00108 0.01480 0.00132

Si12 moved by 0.00084 0.00141 -0.01491; energy -69521.137714
O1 0.00134 0.00018 0.00657
O2 -0.00246 -0.00160 0.00672
O3 -0.00062 0.00382 0.00815
O4 0.00270 -0.00089 0.00533
O5 -0.00162 0.00194 0.01467
O6 -0.00076 0.00181 0.01358
O7 0.00367 -0.00255 0.00692
O8 -0.00221 -0.00061 0.00705
O9 -0.00059 0.00327 0.00921
O10 0.00272 0.00022 0.00619
O11 -0.00191 -0.00138 0.00677
O12 -0.00142 -0.00068 0.00636
O13 0.00065 -0.00028 0.00408
O14 -0.00038 0.00226 0.00623
O15 0.00337 0.00043 0.00990
O16 0.00058 0.00130 0.00801
O17 0.00298 0.00308 0.01045
O18 -0.00318 -0.00277 0.00701
O19 0.00451 -0.00130 0.01589
O20 0.00018 -0.00519 -0.01034
O21 -0.00593 -0.02262 -0.03950
O22 -0.00081 0.00179 0.00152
O23 0.00292 0.00059 -0.01186
O24 -0.01593 -0.12087 -0.27907
O25 -0.00106 -0.00536 -0.01205
O26 -0.01295 -0.00811 0.01378
O27 -0.00513 0.01219 0.01267
O28 -0.12178 0.01470 -0.10053
O29 0.16190 0.11441 -0.21097
O30 0.00178 0.00100 0.00108
O31 -0.00038 -0.00834 0.00209
O32 -0.01579 0.07619 -0.06717
O33 -0.00793 -0.00356 -0.02218
O34 0.00281 -0.00176 0.01102
O35 -0.00161 0.00009 0.00601
O36 -0.00815 -0.01636 0.00525
Si1 0.00118 -0.00013 -0.01441
Si2 -0.00165 -0.00060 -0.01565
Si3 -0.00037 0.00117 -0.01348
Si4 -0.00058 -0.00045 -0.01459
Si5 -0.00132 -0.00310 -0.01794
Si6 0.00036 0.00137 -0.01913
Si7 0.00289 -0.00275 -0.01615
Si8 0.03625 0.05537 0.02757
Si9 -0.00185 -0.00774 -0.01016
Si10 0.00820 0.01659 0.03038
Si11 -0.00005 0.00664 0.00441
Si12 -0.03597 -0.10053 0.69730
Ge1 0.00014 0.00184 -0.01850
Ge2 -0.00154 0.01171 -0.02024
Ge3 -0.00644 0.00265 0.03082
Ge4 0.02161 -0.01725 -0.07089
Sn1 -0.00105 0.01227 0.00002
Sn2 -0.00015 0.00027 -0.00893
Sn3 -0.00016 0.00243 -0.00823
Sn4 0.00100 -0.01478 -0.00100

Ge1 moved by 0.01500 0.00000 0.00001; energy -69521.139001
O1 0.00018 0.00243 0.00210
O2 -0.00129 -0.00119 0.00016
O3 -0.00044 0.00200 0.00149
O4 0.07119 -0.10261 0.02511
O5 -0.01637 -0.00230 0.01426
O6 0.00172 -0.00252 -0.00316
O7 0.00153 -0.00140 0.00076
O8 -0.00176 0.00007 -0.00024
O9 0.02616 0.01223 0.02411
O10 0.00049 0.00007 0.00039
O11 -0.00043 -0.00002 0.00088
O12 0.26841 0.09059 0.03025
O13 -0.01163 -0.01568 0.00358
O14 -0.00034 -0.00004 0.00088
O15 0.00089 -0.00025 0.00063
O16 -0.00299 -0.00351 -0.00106
O17 0.04760 0.05310 -0.08318
O18 -0.00010 0.00039 0.00000
O19 -0.00023 0.00057 0.00063
O20 -0.00060 -0.00089 0.00133
O21 0.00017 0.00053 0.00077
O22 -0.00040 0.00059 -0.00003
O23 -0.00069 -0.00053 0.00134
O24 0.00041 0.00003 -0.00070
O25 0.00050 -0.00082 -0.00013
O26 -0.00005 0.00029 0.00001
O27 -0.00039 -0.00022 -0.00006
O28 -0.00058 0.00062 0.00159
O29 0.00075 -0.00016 -0.00131
O30 0.00050 0.00053 -0.00030
O31 0.00016 0.00046 0.00017
O32 0.00049 0.00090 0.00081
O33 -0.00249 0.00009 0.00111
O34 0.00014 -0.00086 -0.00075
O35 0.00034 0.00111 -0.00027
O36 -0.00334 -0.00138 0.00155
Si1 0.00021 -0.00157 -0.00157
Si2 0.00746 0.00228 0.00301
Si3 -0.00021 0.00168 0.00122
Si4 0.13297 0.02576 -0.02091
Si5 -0.00062 -0.00062 -0.00168
Si6 0.00109 0.00080 -0.00479
Si7 -0.00408 -0.00221 -0.00498
Si8 0.00430 0.00124 -0.00187
Si9 -0.00123 -0.00161 0.00194
Si10 0.00024 0.00095 0.00002
Si11 0.00072 -0.00033 0.00007
Si12 -0.00251 -0.00174 -0.00219
Ge1 -0.53736 -0.06119 0.02382
Ge2 -0.00063 0.00016 -0.00093
Ge3 0.00040 -0.00022 -0.00137
Ge4 0.00029 0.00055 0.00051
Sn1 -0.00240 -0.00390 -0.00401
Sn2 -0.00035 0.00113 0.00013
Sn3 -0.00018 0.00011 -0.00002
Sn4 0.02435 0.00654 -0.00907

Ge1 moved by -0.01500 0.00000 -0.00001; energy -69521.139164
O1 -0.00150 -0.00040 -0.00148
O2 0.00177 0.00084 -0.00127
O3 0.00043 0.00000 -0.00128
O4 -0.07175 0.10909 -0.02772
O5 0.01517 0.00293 -0.01337
O6 -0.00045 0.00211 0.00234
O7 0.00016 -0.00083 -0.00162
O8 0.00193 0.00022 0.00148
O9 -0.02468 -0.01204 -0.02167
O10 0.00072 -0.00020 0.00031
O11 -0.00074 -0.00027 0.00089
O12 -0.24219 -0.07902 -0.02942
O13 0.01213 0.01435 -0.00510
O14 -0.00047 0.00133 0.00088
O15 0.00047 -0.00014 -0.00042
O16 0.00113 0.00307 0.00127
O17 -0.04568 -0.05294 0.08358
O18 0.00017 0.00046 -0.00083
O19 -0.00042 0.00066 0.00009
O20 -0.00027 -0.00074 0.00020
O21 0.00058 0.00047 -0.00003
O22 -0.00060 0.00055 -0.00056
O23 -0.00055 -0.00068 0.00023
O24 -0.00008 -0.00028 -0.00113
O25 0.00010 -0.00093 -0.00054
O26 0.00009 0.00034 -0.00055
O27 -0.00038 -0.00034 -0.00067
O28 0.00060 -0.00093 -0.00107
O29 -0.00079 -0.00102 0.00207
O30 0.00065 0.00061 -0.00082
O31 0.00014 0.00031 -0.00029
O32 -0.00044 0.00051 -0.00014
O33 0.00267 0.00113 -0.00113
O34 -0.00009 -0.00087 -0.00160
O35 0.00062 0.00142 -0.00092
O36 0.00279 -0.00057 -0.00015
Si1 0.00034 -0.00044 0.00009
Si2 -0.00940 -0.00426 -0.00833
Si3 0.00108 0.00031 0.00262
Si4 -0.13187 -0.02411 0.02411
Si5 -0.00084 -0.00110 -0.00280
Si6 -0.00277 0.00101 0.00214
Si7 0.00532 0.00053 0.00645
Si8 -0.00192 -0.00004 -0.00337
Si9 -0.00132 -0.00172 0.00309
Si10 0.00157 0.00011 0.00242
Si11 0.00079 -0.00008 0.00142
Si12 0.00184 0.00173 0.00043
Ge1 0.50846 0.04310 -0.02616
Ge2 -0.00056 0.00020 0.00034
Ge3 -0.00005 -0.00058 0.00006
Ge4 0.00025 0.00051 0.00178
Sn1 0.00265 0.00226 0.00502
Sn2 -0.00041 0.00095 0.00092
Sn3 -0.00020 0.00011 0.00084
Sn4 -0.02420 -0.00664 0.00936

Ge1 moved by -0.00075 0.01498 0.00001; energy -69521.138757
O1 0.01279 -0.01961 0.00071
O2 -0.00191 -0.00063 0.00497
O3 -0.00199 0.00616 0.00104
O4 -0.11576 0.21319 -0.04717
O5 0.00466 0.01230 0.02995
O6 0.00386 -0.00732 -0.01407
O7 0.00217 -0.00122 0.00414
O8 -0.00651 -0.01788 0.00052
O9 0.01162 0.10181 0.12080
O10 -0.00032 -0.00042 -0.00134
O11 0.00028 0.00010 -0.00085
O12 0.09055 0.06618 -0.00084
O13 0.00551 -0.03463 0.00341
O14 -0.00043 -0.00460 0.00060
O15 0.00092 -0.00048 0.00238
O16 0.00233 -0.01715 0.00071
O17 0.04434 0.12579 -0.15671
O18 0.00037 0.00114 -0.00083
O19 -0.00025 0.00062 0.00059
O20 -0.00078 -0.00128 0.00114
O21 0.00061 0.00050 -0.00187
O22 -0.00040 0.00056 -0.00012
O23 -0.00058 -0.00072 0.00105
O24 0.00056 0.00041 -0.00063
O25 0.00084 -0.00290 0.00006
O26 -0.00003 0.00037 0.00000
O27 -0.00042 -0.00021 -0.00022
O28 -0.00107 0.00492 0.00227
O29 0.00170 0.00292 -0.00187
O30 0.00050 0.00050 -0.00042
O31 0.00017 0.00040 0.00015
O32 -0.00054 0.00116 0.00170
O33 0.00831 -0.01105 -0.00232
O34 0.00013 -0.00079 -0.00080
O35 0.00024 0.00094 -0.00034
O36 -0.00075 -0.00219 -0.00646
Si1 -0.00015 -0.00309 0.00036
Si2 0.00124 0.04441 -0.00404
Si3 0.00167 0.00499 -0.00335
Si4 -0.03937 0.01678 -0.04205
Si5 -0.00075 0.00499 0.00596
Si6 0.00398 -0.00820 -0.01793
Si7 -0.00971 0.05715 0.03888
Si8 0.00167 -0.00700 0.00621
Si9 -0.00123 -0.00154 0.00216
Si10 0.00211 0.00275 -0.00104
Si11 0.00073 -0.00017 0.00037
Si12 -0.00277 -0.00439 -0.00260
Ge1 -0.01902 -0.57046 0.07998
Ge2 -0.00062 0.00012 -0.00087
Ge3 -0.00016 0.00151 -0.00070
Ge4 0.00036 0.00031 0.00064
Sn1 -0.00621 0.02584 0.01276
Sn2 -0.00052 0.00168 -0.00009
Sn3 -0.00036 -0.00073 -0.00009
Sn4 0.00839 0.01815 -0.01390

Ge1 moved by 0.00075 -0.01498 -0.00001; energy -69521.138794
O1 -0.01429 0.02169 -0.00001
O2 0.00245 0.00032 -0.00611
O3 0.00199 -0.00420 -0.00088
O4 0.10484 -0.19788 0.04149
O5 -0.00562 -0.01153 -0.02935
O6 -0.00259 0.00685 0.01330
O7 -0.00050 -0.00100 -0.00505
O8 0.00671 0.01818 0.00080
O9 -0.01164 -0.10516 -0.12704
O10 0.00153 0.00028 0.00204
O11 -0.00146 -0.00040 0.00261
O12 -0.08968 -0.06645 -0.00011
O13 -0.00501 0.03364 -0.00496
O14 -0.00038 0.00589 0.00116
O15 0.00044 0.00010 -0.00220
O16 -0.00406 0.01675 -0.00055
O17 -0.04676 -0.12692 0.16441
O18 -0.00030 -0.00029 -0.00001
O19 -0.00040 0.00061 0.00012
O20 -0.00009 -0.00034 0.00037
O21 0.00014 0.00050 0.00260
O22 -0.00060 0.00058 -0.00048
O23 -0.00065 -0.00049 0.00051
O24 -0.00022 -0.00066 -0.00120
O25 -0.00026 0.00114 -0.00074
O26 0.00007 0.00026 -0.00055
O27 -0.00035 -0.00035 -0.00051
O28 0.00108 -0.00522 -0.00174
O29 -0.00174 -0.00408 0.00263
O30 0.00065 0.00064 -0.00071
O31 0.00013 0.00037 -0.00028
O32 0.00057 0.00024 -0.00103
O33 -0.00802 0.01216 0.00221
O34 -0.00008 -0.00094 -0.00156
O35 0.00073 0.00160 -0.00085
O36 0.00026 0.00033 0.00781
Si1 0.00070 0.00111 -0.00181
Si2 -0.00322 -0.04654 -0.00135
Si3 -0.00078 -0.00304 0.00720
Si4 0.03963 -0.01672 0.04541
Si5 -0.00070 -0.00672 -0.01047
Si6 -0.00574 0.00999 0.01548
Si7 0.01108 -0.05893 -0.03834
Si8 0.00069 0.00811 -0.01143
Si9 -0.00131 -0.00180 0.00288
Si10 -0.00026 -0.00168 0.00353
Si11 0.00078 -0.00023 0.00114
Si12 0.00211 0.00438 0.00084
Ge1 0.03249 0.56113 -0.07522
Ge2 -0.00058 0.00024 0.00029
Ge3 0.00051 -0.00232 -0.00059
Ge4 0.00018 0.00074 0.00165
Sn1 0.00637 -0.02746 -0.01161
Sn2 -0.00024 0.00040 0.00115
Sn3 -0.00002 0.00095 0.00093
Sn4 -0.00857 -0.01786 0.01420

Ge1 moved by -0.00084 -0.00141 0.01491; energy -69521.137990
O1 0.01777 -0.01580 0.01893
O2 0.00236 0.00319 -0.00786
O3 -0.00018 -0.00200 -0.00885
O4 0.03641 -0.05220 0.05359
O5 0.00035 0.00885 0.00264
O6 0.00408 -0.00917 -0.01287
O7 -0.00163 0.00097 -0.00709
O8 -0.00965 -0.02036 0.01023
O9 0.01946 0.10441 0.21773
O10 -0.00102 -0.00088 -0.00456
O11 0.00023 0.00042 -0.00447
O12 -0.00670 -0.01062 0.04512
O13 0.00020 0.00490 0.00953
O14 -0.00010 -0.00066 -0.00312
O15 -0.00139 -0.00077 -0.00883
O16 0.00528 0.01465 0.03182
O17 -0.08605 -0.18357 0.32936
O18 0.00290 0.00292 -0.00759
O19 -0.00250 0.00170 -0.00557
O20 0.00163 0.00033 -0.00493
O21 0.00017 -0.00253 -0.00481
O22 -0.00238 0.00010 -0.00535
O23 0.00031 -0.00229 -0.00952
O24 0.00096 -0.00243 -0.01284
O25 -0.00175 0.00202 -0.00526
O26 0.00213 0.00144 -0.00608
O27 0.00000 -0.00219 -0.00702
O28 -0.00020 -0.00385 -0.00667
O29 -0.00210 -0.00407 -0.00580
O30 0.00197 0.00121 -0.00563
O31 0.00009 -0.00067 -0.00443
O32 0.00050 0.00106 -0.00526
O33 -0.00700 0.01117 -0.00573
O34 -0.00209 -0.00108 -0.00972
O35 0.00295 0.00394 -0.00711
O36 -0.00084 -0.00589 0.00360
Si1 -0.00063 -0.00001 0.01300
Si2 -0.00528 0.00152 -0.04778
Si3 0.00057 -0.00152 0.01587
Si4 0.00106 -0.02319 -0.02403
Si5 0.00001 0.00232 0.01064
Si6 0.00075 -0.00317 0.01715
Si7 -0.01838 0.06077 0.01334
Si8 0.00215 0.01041 0.00279
Si9 -0.00205 -0.00235 0.01422
Si10 0.00068 -0.00287 0.01360
Si11 0.00135 0.00207 0.01330
Si12 0.00113 0.00396 0.01813
Ge1 0.06524 0.15085 -0.65674
Ge2 0.00031 -0.00021 0.01225
Ge3 -0.00108 -0.00159 0.01241
Ge4 -0.00126 0.00003 0.01518
Sn1 -0.00060 -0.00514 -0.01343
Sn2 -0.00104 0.00056 0.00835
Sn3 -0.00067 -0.00065 0.00826
Sn4 -0.01646 -0.03400 0.00799

Ge1 moved by 0.00084 0.00141 -0.01491; energy -69521.138061
O1 -0.01925 0.01788 -0.01839
O2 -0.00183 -0.00355 0.00678
O3 0.00018 0.00400 0.00906
O4 -0.03491 0.05238 -0.05351
O5 -0.00143 -0.00823 -0.00224
O6 -0.00281 0.00879 0.01202
O7 0.00331 -0.00321 0.00621
O8 0.00989 0.02072 -0.00902
O9 -0.02049 -0.11709 -0.23073
O10 0.00222 0.00076 0.00525
O11 -0.00139 -0.00071 0.00623
O12 0.00456 0.01067 -0.04622
O13 0.00046 -0.00597 -0.01116
O14 -0.00071 0.00193 0.00488
O15 0.00275 0.00038 0.00905
O16 -0.00708 -0.01504 -0.03155
O17 0.07720 0.16654 -0.30657
O18 -0.00284 -0.00207 0.00677
O19 0.00185 -0.00047 0.00629
O20 -0.00250 -0.00195 0.00648
O21 0.00057 0.00349 0.00555
O22 0.00138 0.00104 0.00477
O23 -0.00155 0.00108 0.01112
O24 -0.00061 0.00218 0.01099
O25 0.00236 -0.00378 0.00463
O26 -0.00209 -0.00081 0.00553
O27 -0.00077 0.00163 0.00630
O28 0.00025 0.00353 0.00715
O29 0.00198 0.00284 0.00650
O30 -0.00083 -0.00007 0.00451
O31 0.00021 0.00144 0.00431
O32 -0.00046 0.00041 0.00593
O33 0.00724 -0.00998 0.00579
O34 0.00214 -0.00065 0.00738
O35 -0.00198 -0.00141 0.00594
O36 0.00029 0.00386 -0.00213
Si1 0.00118 -0.00202 -0.01449
Si2 0.00324 -0.00354 0.04246
Si3 0.00034 0.00354 -0.01207
Si4 -0.00082 0.02351 0.02821
Si5 -0.00146 -0.00405 -0.01510
Si6 -0.00255 0.00499 -0.01974
Si7 0.01972 -0.06288 -0.01206
Si8 0.00027 -0.00910 -0.00807
Si9 -0.00050 -0.00098 -0.00920
Si10 0.00112 0.00387 -0.01124
Si11 0.00016 -0.00248 -0.01182
Si12 -0.00180 -0.00402 -0.01975
Ge1 -0.05370 -0.11957 0.64664
Ge2 -0.00151 0.00057 -0.01285
Ge3 0.00142 0.00083 -0.01376
Ge4 0.00180 0.00103 -0.01289
Sn1 0.00090 0.00353 0.01436
Sn2 0.00028 0.00153 -0.00730
Sn3 0.00029 0.00087 -0.00744
Sn4 0.01631 0.03383 -0.00779

Ge2 moved by 0.01500 0.00000 0.00001; energy -69521.138903
O1 -0.00091 0.00110 -0.00024
O2 0.00052 0.00004 -0.00118
O3 0.00011 0.00082 -0.00029
O4 0.00041 0.00013 -0.00091
O5 -0.00044 0.00026 -0.00067
O6 0.00063 -0.00038 -0.00136
O7 0.00056 -0.00083 -0.00085
O8 0.00030 0.00026 0.00010
O9 0.00046 -0.00089 -0.00034
O10 0.00017 -0.00056 -0.00033
O11 -0.00060 -0.00063 0.00096
O12 0.00034 0.00065 -0.00097
O13 0.00036 -0.00070 -0.00113
O14 -0.00031 0.00031 0.00032
O15 -0.00003 -0.00036 -0.00147
O16 -0.00112 -0.00022 -0.00060
O17 0.00023 0.00018 -0.00007
O18 -0.00161 0.00195 -0.00066
O19 0.15481 -0.13243 -0.00387
O20 0.00017 0.00112 0.00006
O21 0.00119 -0.00144 -0.00075
O22 0.00785 -0.00248 0.00378
O23 0.00175 -0.00778 -0.00652
O24 -0.01098 -0.00242 -0.01113
O25 -0.00025 -0.00053 -0.00212
O26 0.14309 0.02579 -0.14692
O27 -0.01289 -0.00926 -0.00483
O28 -0.00120 -0.00127 0.00058
O29 0.00070 -0.00072 -0.00040
O30 -0.00509 -0.00568 0.00332
O31 0.07760 0.11288 0.02860
O32 -0.00089 0.00120 -0.00070
O33 -0.00034 0.00063 -0.00092
O34 0.07136 0.00512 0.10498
O35 -0.00403 -0.00429 0.00338
O36 -0.00003 -0.00100 0.00032
Si1 -0.00043 -0.00014 -0.00089
Si2 -0.00097 -0.00098 -0.00155
Si3 0.00046 0.00052 0.00299
Si4 0.00018 0.00027 0.00284
Si5 -0.00028 -0.00021 -0.00135
Si6 -0.00106 0.00067 -0.00003
Si7 0.00060 -0.00088 0.00192
Si8 0.00036 0.00180 -0.00250
Si9 0.00769 0.00269 -0.00052
Si10 0.00308 -0.00051 0.00285
Si11 -0.01118 0.01946 -0.00520
Si12 0.00244 0.00230 0.00045
Ge1 -0.00095 0.00057 0.00081
Ge2 -0.54568 -0.02954 -0.00148
Ge3 -0.00449 -0.00018 0.00725
Ge4 0.11835 0.02100 0.02117
Sn1 0.00021 -0.00073 0.00130
Sn2 -0.00861 0.01471 0.00300
Sn3 0.01845 -0.00914 0.01120
Sn4 -0.00006 -0.00020 0.00059

Ge2 moved by -0.01500 0.00000 -0.00001; energy -69521.138906
O1 -0.00053 0.00093 0.00080
O2 0.00000 -0.00037 0.00006
O3 -0.00011 0.00115 0.00047
O4 0.00072 0.00021 -0.00007
O5 -0.00060 0.00046 0.00128
O6 0.00059 0.00001 0.00061
O7 0.00112 -0.00141 -0.00006
O8 -0.00006 0.00012 0.00112
O9 0.00035 -0.00043 0.00073
O10 0.00104 0.00044 0.00103
O11 -0.00057 0.00035 0.00080
O12 0.00018 0.00047 -0.00013
O13 0.00037 -0.00053 -0.00038
O14 -0.00050 0.00100 0.00145
O15 0.00146 -0.00006 0.00172
O16 -0.00069 -0.00021 0.00077
O17 -0.00020 -0.00026 0.00081
O18 0.00174 -0.00110 -0.00018
O19 -0.16587 0.14571 0.00458
O20 -0.00102 -0.00273 0.00147
O21 -0.00043 0.00244 0.00148
O22 -0.00878 0.00364 -0.00434
O23 -0.00296 0.00651 0.00805
O24 0.01146 0.00222 0.00925
O25 0.00084 -0.00122 0.00144
O26 -0.13551 -0.02267 0.13567
O27 0.01196 0.00882 0.00410
O28 0.00122 0.00095 -0.00008
O29 -0.00076 -0.00046 0.00115
O30 0.00620 0.00677 -0.00438
O31 -0.07661 -0.11515 -0.02942
O32 0.00093 0.00021 0.00137
O33 0.00059 0.00058 0.00087
O34 -0.07206 -0.00651 -0.10446
O35 0.00499 0.00682 -0.00453
O36 -0.00049 -0.00092 0.00106
Si1 0.00099 -0.00188 -0.00055
Si2 -0.00107 -0.00097 -0.00372
Si3 0.00042 0.00146 0.00086
Si4 0.00005 -0.00001 0.00065
Si5 -0.00118 -0.00155 -0.00315
Si6 -0.00070 0.00116 -0.00244
Si7 0.00085 -0.00097 -0.00055
Si8 0.00201 -0.00061 -0.00274
Si9 -0.01020 -0.00607 0.00549
Si10 -0.00124 0.00156 -0.00041
Si11 0.01263 -0.01971 0.00664
Si12 -0.00310 -0.00231 -0.00217
Ge1 -0.00087 0.00061 -0.00104
Ge2 0.54738 0.01681 0.01017
Ge3 0.00483 -0.00063 -0.00854
Ge4 -0.11778 -0.01880 -0.01965
Sn1 0.00002 -0.00086 -0.00018
Sn2 0.00786 -0.01270 -0.00210
Sn3 -0.01901 0.00937 -0.01023
Sn4 0.00006 0.00032 -0.00044

Ge2 moved by -0.00075 0.01498 0.00001; energy -69521.138695
O1 -0.00066 0.00098 0.00043
O2 0.00025 -0.00003 -0.00045
O3 -0.00020 0.00131 0.00115
O4 0.00057 0.00015 -0.00036
O5 -0.00059 0.00049 0.00064
O6 0.00049 -0.00026 0.00004
O7 0.00063 -0.00058 -0.00072
O8 0.00005 0.00014 0.00076
O9 0.00039 -0.00055 0.00043
O10 0.00073 -0.00133 0.00044
O11 -0.00115 -0.00100 0.00164
O12 0.00025 0.00058 -0.00037
O13 0.00037 -0.00062 -0.00065
O14 -0.00012 0.00033 0.00078
O15 -0.00378 0.00509 0.00178
O16 -0.00097 -0.00016 0.00027
O17 0.00014 0.00021 0.00057
O18 0.00005 0.00103 0.00182
O19 -0.15662 0.16448 0.00410
O20 0.00110 -0.00162 -0.00472
O21 0.00147 -0.00531 -0.00076
O22 0.01794 -0.02817 0.00757
O23 0.00176 -0.02379 -0.01304
O24 0.00446 0.00048 0.01952
O25 -0.00010 -0.00170 -0.00356
O26 0.03557 0.04218 -0.02088
O27 0.00118 -0.02627 -0.00771
O28 0.00157 0.00066 0.00331
O29 -0.00181 -0.00062 0.00346
O30 -0.00999 -0.02533 0.00584
O31 0.10704 0.25914 0.04945
O32 -0.00066 0.00828 -0.00045
O33 -0.00011 0.00096 -0.00258
O34 0.00063 0.04272 0.01625
O35 -0.00040 -0.00858 -0.00167
O36 -0.00088 -0.00225 0.00171
Si1 0.00045 0.00117 -0.00388
Si2 -0.00105 -0.00092 -0.00293
Si3 -0.00010 0.00079 0.00233
Si4 0.00011 0.00011 0.00133
Si5 -0.00038 0.00014 -0.00276
Si6 -0.00058 0.00006 -0.00165
Si7 0.00078 -0.00092 0.00025
Si8 0.00202 0.00417 -0.00445
Si9 0.00043 0.04302 0.01383
Si10 -0.00001 -0.00353 0.00849
Si11 -0.00356 0.10829 -0.00220
Si12 0.00032 -0.01137 -0.01354
Ge1 -0.00092 0.00053 -0.00057
Ge2 0.01677 -0.57192 -0.03754
Ge3 -0.00380 0.01238 0.01210
Ge4 -0.01896 0.02717 -0.04525
Sn1 0.00042 0.00037 0.00081
Sn2 0.00587 0.00281 0.01812
Sn3 0.00327 -0.01235 -0.00675
Sn4 0.00031 -0.00103 0.00023

Ge2 moved by 0.00075 -0.01498 -0.00001; energy -69521.138609
O1 -0.00076 0.00105 0.00014
O2 0.00027 -0.00030 -0.00067
O3 0.00020 0.00066 -0.00096
O4 0.00056 0.00019 -0.00060
O5 -0.00045 0.00023 -0.00001
O6 0.00072 -0.00011 -0.00078
O7 0.00106 -0.00165 -0.00018
O8 0.00018 0.00024 0.00046
O9 0.00042 -0.00077 -0.00004
O10 0.00048 0.00120 0.00026
O11 -0.00003 0.00069 0.00014
O12 0.00027 0.00054 -0.00073
O13 0.00036 -0.00060 -0.00085
O14 -0.00068 0.00097 0.00099
O15 0.00514 -0.00543 -0.00153
O16 -0.00084 -0.00028 -0.00010
O17 -0.00011 -0.00030 0.00017
O18 -0.00002 -0.00023 -0.00264
O19 0.14421 -0.15591 -0.00334
O20 -0.00200 -0.00003 0.00629
O21 -0.00072 0.00632 0.00153
O22 -0.01911 0.02957 -0.00821
O23 -0.00294 0.02249 0.01464
O24 -0.00404 -0.00063 -0.02138
O25 0.00071 -0.00007 0.00291
O26 -0.03712 -0.04279 0.02175
O27 -0.00223 0.02596 0.00706
O28 -0.00155 -0.00097 -0.00281
O29 0.00175 -0.00055 -0.00271
O30 0.01117 0.02640 -0.00691
O31 -0.11822 -0.28014 -0.05464
O32 0.00069 -0.00690 0.00110
O33 0.00036 0.00024 0.00255
O34 -0.00161 -0.04512 -0.02103
O35 0.00136 0.01118 0.00040
O36 0.00036 0.00033 -0.00032
Si1 0.00009 -0.00315 0.00239
Si2 -0.00099 -0.00104 -0.00236
Si3 0.00098 0.00118 0.00151
Si4 0.00012 0.00015 0.00214
Si5 -0.00107 -0.00187 -0.00176
Si6 -0.00118 0.00177 -0.00084
Si7 0.00067 -0.00093 0.00111
Si8 0.00035 -0.00303 -0.00082
Si9 -0.00281 -0.04647 -0.00874
Si10 0.00185 0.00464 -0.00607
Si11 0.00438 -0.10961 0.00337
Si12 -0.00098 0.01133 0.01185
Ge1 -0.00089 0.00065 0.00032
Ge2 0.00869 0.58956 0.04316
Ge3 0.00417 -0.01319 -0.01353
Ge4 0.01950 -0.02651 0.04757
Sn1 -0.00018 -0.00196 0.00029
Sn2 -0.00665 -0.00090 -0.01694
Sn3 -0.00360 0.01272 0.00747
Sn4 -0.00031 0.00116 -0.00009

Ge2 moved by -0.00084 -0.00141 0.01491; energy -69521.138563
O1 -0.00309 0.00207 -0.00614
O2 0.00271 0.00095 -0.00725
O3 0.00074 -0.00157 -0.00774
O4 -0.00140 -0.00016 -0.00585
O5 0.00042 -0.00129 -0.01265
O6 0.00182 -0.00175 -0.01316
O7 -0.00169 -0.00039 -0.00707
O8 0.00245 0.00121 -0.00575
O9 0.00106 -0.00360 -0.00697
O10 -0.00209 0.00059 -0.00499
O11 0.00114 0.00243 -0.00458
O12 0.00134 0.00180 -0.00601
O13 0.00021 -0.00179 -0.00549
O14 -0.00042 -0.00100 -0.00385
O15 -0.00063 -0.00334 -0.00914
O16 -0.00273 -0.00120 -0.00868
O17 0.00261 0.00219 -0.00589
O18 0.00496 0.00837 -0.01002
O19 0.01866 -0.00001 0.05021
O20 -0.00100 -0.00454 -0.00091
O21 -0.00020 0.00352 -0.00242
O22 0.00382 0.00381 0.01513
O23 -0.00188 0.00457 0.01333
O24 0.00251 0.00662 -0.00883
O25 -0.00019 -0.00180 -0.00215
O26 -0.14283 -0.02813 0.19192
O27 0.00224 0.02418 0.02440
O28 -0.00245 0.00093 -0.00683
O29 0.00215 0.00141 -0.00597
O30 -0.00269 -0.00330 0.01479
O31 0.01322 0.01590 0.03666
O32 -0.00154 -0.00446 -0.00671
O33 -0.00193 -0.00078 -0.00783
O34 0.11305 0.01941 0.29475
O35 -0.00997 -0.01343 0.01863
O36 0.00226 0.00245 -0.00564
Si1 -0.00105 -0.00446 0.01271
Si2 -0.00024 -0.00105 0.01079
Si3 0.00121 0.00147 0.01487
Si4 0.00095 0.00205 0.01600
Si5 -0.00032 0.00056 0.01121
Si6 -0.00207 0.00096 0.01524
Si7 -0.00085 -0.00058 0.01633
Si8 0.00016 -0.00488 0.00910
Si9 0.00454 -0.00501 -0.04021
Si10 0.00260 0.00846 0.01161
Si11 -0.00474 -0.00136 -0.02655
Si12 0.00069 0.00102 0.02033
Ge1 -0.00155 -0.00001 0.01232
Ge2 0.01254 0.01253 -0.59545
Ge3 0.00430 -0.00060 -0.00578
Ge4 -0.02774 -0.05660 -0.01784
Sn1 -0.00060 -0.00149 0.00801
Sn2 -0.00163 0.03488 0.01860
Sn3 0.01403 -0.01614 0.01957
Sn4 -0.00089 0.00038 0.00789

Ge2 moved by 0.00084 0.00141 -0.01491; energy -69521.138627
O1 0.00166 -0.00004 0.00670
O2 -0.00219 -0.00129 0.00613
O3 -0.00073 0.00353 0.00792
O4 0.00253 0.00051 0.00489
O5 -0.00146 0.00200 0.01327
O6 -0.00061 0.00138 0.01242
O7 0.00338 -0.00185 0.00618
O8 -0.00222 -0.00083 0.00697
O9 -0.00025 0.00227 0.00736
O10 0.00329 -0.00071 0.00568
O11 -0.00231 -0.00272 0.00635
O12 -0.00081 -0.00069 0.00491
O13 0.00052 0.00057 0.00398
O14 -0.00038 0.00231 0.00563
O15 0.00203 0.00298 0.00948
O16 0.00091 0.00076 0.00885
O17 -0.00257 -0.00228 0.00664
O18 -0.00490 -0.00747 0.00913
O19 -0.01713 -0.00060 -0.04911
O20 0.00014 0.00296 0.00241
O21 0.00096 -0.00256 0.00313
O22 -0.00473 -0.00273 -0.01561
O23 0.00067 -0.00587 -0.01189
O24 -0.00199 -0.00685 0.00675
O25 0.00078 0.00007 0.00145
O26 0.15580 0.03157 -0.20224
O27 -0.00310 -0.02464 -0.02519
O28 0.00247 -0.00127 0.00735
O29 -0.00220 -0.00261 0.00671
O30 0.00381 0.00436 -0.01581
O31 -0.01200 -0.01255 -0.03593
O32 0.00162 0.00590 0.00741
O33 0.00218 0.00200 0.00778
O34 -0.10154 -0.01796 -0.27556
O35 0.01087 0.01588 -0.01967
O36 -0.00279 -0.00438 0.00703
Si1 0.00158 0.00243 -0.01416
Si2 -0.00180 -0.00091 -0.01607
Si3 -0.00034 0.00049 -0.01105
Si4 -0.00072 -0.00179 -0.01253
Si5 -0.00113 -0.00232 -0.01573
Si6 0.00031 0.00088 -0.01773
Si7 0.00230 -0.00126 -0.01497
Si8 0.00220 0.00610 -0.01435
Si9 -0.00708 0.00170 0.04510
Si10 -0.00079 -0.00748 -0.00915
Si11 0.00628 0.00120 0.02799
Si12 -0.00136 -0.00095 -0.02204
Ge1 -0.00027 0.00120 -0.01257
Ge2 -0.04174 -0.01935 0.58139
Ge3 -0.00398 -0.00022 0.00460
Ge4 0.02834 0.05757 0.02041
Sn1 0.00084 -0.00011 -0.00689
Sn2 0.00099 -0.03250 -0.01738
Sn3 -0.01425 0.01640 -0.01865
Sn4 0.00089 -0.00026 -0.00774

Ge3 moved by 0.01500 0.00000 0.00001; energy -69521.138768
O1 -0.00058 0.00094 0.00063
O2 0.00005 -0.00027 0.00002
O3 -0.00005 0.00124 0.00078
O4 0.00058 0.00007 0.00017
O5 -0.00060 0.00051 0.00150
O6 0.00048 -0.00003 0.00072
O7 0.00105 -0.00121 0.00013
O8 -0.00011 0.00011 0.00118
O9 0.00032 -0.00028 0.00092
O10 0.00077 -0.00012 0.00080
O11 -0.00071 -0.00027 0.00142
O12 0.00029 0.00074 -0.00003
O13 0.00046 -0.00064 -0.00030
O14 -0.00039 0.00074 0.00130
O15 0.00071 0.00008 0.00091
O16 -0.00160 0.00050 0.00128
O17 0.00076 0.00017 0.00113
O18 -0.00013 0.00031 0.00025
O19 -0.00150 0.00090 -0.00050
O20 0.16508 0.14615 0.01638
O21 0.06839 -0.10812 -0.03788
O22 0.00681 0.00259 0.00473
O23 0.07514 0.01317 -0.11974
O24 -0.00222 -0.00392 -0.00416
O25 0.14841 -0.04661 0.11995
O26 0.00099 0.00020 -0.00323
O27 -0.00244 -0.00081 -0.00706
O28 -0.00519 0.00448 0.00155
O29 0.00748 0.00313 0.00400
O30 -0.00471 -0.00065 0.00366
O31 -0.00014 0.01042 0.00293
O32 -0.01503 0.00874 0.00291
O33 -0.01560 0.00259 0.01186
O34 0.00046 -0.00008 -0.00183
O35 0.00022 -0.00004 -0.00105
O36 -0.00306 -0.00254 0.01101
Si1 0.00031 -0.00088 -0.00199
Si2 -0.00120 -0.00069 -0.00367
Si3 0.00036 0.00099 0.00071
Si4 -0.00006 -0.00003 0.00012
Si5 -0.00073 -0.00096 -0.00353
Si6 -0.00077 0.00090 -0.00271
Si7 0.00099 -0.00110 -0.00061
Si8 -0.00157 -0.01320 -0.02621
Si9 0.00061 0.00486 0.00705
Si10 0.13257 -0.01331 -0.02834
Si11 0.00049 -0.01443 -0.02212
Si12 0.00245 0.00079 0.00591
Ge1 -0.00068 0.00027 -0.00139
Ge2 -0.00526 -0.00405 0.00321
Ge3 -0.56483 0.00689 0.05424
Ge4 0.00947 0.00107 0.00391
Sn1 0.00786 0.00040 0.00113
Sn2 -0.00046 0.00142 0.00017
Sn3 0.00023 -0.00067 -0.00018
Sn4 -0.00418 -0.00043 -0.00201

Ge3 moved by -0.01500 0.00000 -0.00001; energy -69521.138762
O1 -0.00085 0.00109 -0.00007
O2 0.00048 -0.00006 -0.00115
O3 0.00005 0.00073 -0.00060
O4 0.00054 0.00027 -0.00114
O5 -0.00044 0.00021 -0.00088
O6 0.00074 -0.00034 -0.00147
O7 0.00062 -0.00102 -0.00103
O8 0.00034 0.00027 0.00005
O9 0.00049 -0.00104 -0.00052
O10 0.00044 -0.00001 -0.00010
O11 -0.00046 -0.00003 0.00036
O12 0.00024 0.00038 -0.00107
O13 0.00028 -0.00058 -0.00121
O14 -0.00042 0.00056 0.00047
O15 0.00064 -0.00045 -0.00071
O16 -0.00021 -0.00093 -0.00111
O17 -0.00072 -0.00026 -0.00038
O18 0.00019 0.00054 -0.00108
O19 0.00083 0.00035 0.00121
O20 -0.15529 -0.13561 -0.01469
O21 -0.06868 0.10676 0.03777
O22 -0.00776 -0.00146 -0.00530
O23 -0.07570 -0.01474 0.12470
O24 0.00254 0.00380 0.00237
O25 -0.15839 0.04982 -0.13158
O26 -0.00092 0.00044 0.00269
O27 0.00169 0.00031 0.00620
O28 0.00529 -0.00487 -0.00105
O29 -0.00760 -0.00432 -0.00323
O30 0.00578 0.00178 -0.00471
O31 0.00042 -0.00959 -0.00303
O32 0.01519 -0.00725 -0.00227
O33 0.01567 -0.00135 -0.01188
O34 -0.00041 -0.00165 -0.00053
O35 0.00075 0.00257 -0.00016
O36 0.00257 0.00061 -0.00968
Si1 0.00024 -0.00112 0.00051
Si2 -0.00084 -0.00126 -0.00161
Si3 0.00052 0.00097 0.00314
Si4 0.00029 0.00029 0.00336
Si5 -0.00073 -0.00078 -0.00099
Si6 -0.00099 0.00093 0.00022
Si7 0.00046 -0.00074 0.00198
Si8 0.00389 0.01445 0.02100
Si9 -0.00315 -0.00811 -0.00192
Si10 -0.13068 0.01543 0.02998
Si11 0.00110 0.01397 0.02355
Si12 -0.00311 -0.00089 -0.00778
Ge1 -0.00113 0.00091 0.00114
Ge2 0.00406 0.00438 -0.00380
Ge3 0.56545 -0.02329 -0.04641
Ge4 -0.00892 -0.00015 -0.00156
Sn1 -0.00761 -0.00200 -0.00003
Sn2 -0.00030 0.00066 0.00088
Sn3 -0.00061 0.00089 0.00101
Sn4 0.00415 0.00054 0.00216

Ge3 moved by -0.00075 0.01498 0.00001; energy -69521.138711
O1 -0.00050 0.00125 0.00084
O2 0.00014 -0.00024 -0.00024
O3 -0.00001 0.00108 0.00040
O4 0.00130 -0.00023 -0.00050
O5 -0.00057 0.00038 0.00081
O6 0.00055 -0.00008 0.00042
O7 0.00098 -0.00124 -0.00010
O8 0.00000 0.00017 0.00104
O9 0.00031 -0.00069 0.00068
O10 0.00069 0.00009 0.00068
O11 -0.00060 -0.00010 0.00114
O12 -0.00030 -0.00071 -0.00033
O13 0.00040 -0.00020 -0.00064
O14 -0.00043 0.00077 0.00117
O15 0.00111 -0.00064 0.00046
O16 -0.00107 0.00201 0.00121
O17 -0.00243 -0.00345 0.00158
O18 -0.00005 0.00035 -0.00030
O19 0.00188 -0.00334 0.00435
O20 0.13981 0.15195 0.01293
O21 -0.10420 0.27323 0.08192
O22 -0.00126 0.00484 -0.00148
O23 0.01041 0.03305 -0.02806
O24 -0.00285 -0.01541 0.00344
O25 -0.07482 0.05746 -0.04182
O26 -0.00364 -0.00927 0.00270
O27 0.00194 0.00243 0.01014
O28 0.00787 -0.02257 -0.00460
O29 -0.01178 -0.01830 -0.00868
O30 0.00295 0.00260 -0.00025
O31 -0.00023 -0.00056 -0.00545
O32 -0.00002 -0.03318 0.00689
O33 0.00153 0.00117 0.02857
O34 0.00022 -0.00248 -0.00070
O35 -0.00035 0.00190 0.00176
O36 0.00949 0.00582 -0.02755
Si1 0.00031 -0.00119 -0.00115
Si2 -0.00120 -0.00163 -0.00332
Si3 0.00044 0.00102 0.00115
Si4 0.00026 0.00032 0.00211
Si5 -0.00080 -0.00112 -0.00313
Si6 -0.00086 0.00105 -0.00199
Si7 0.00072 -0.00095 -0.00035
Si8 -0.00337 0.05453 0.06565
Si9 -0.00093 -0.01130 -0.00396
Si10 0.01179 0.03787 -0.05137
Si11 -0.00425 -0.00696 0.01801
Si12 -0.00296 0.04469 -0.00029
Ge1 -0.00074 0.00253 -0.00108
Ge2 -0.00016 0.01316 0.00063
Ge3 0.03284 -0.56791 -0.03612
Ge4 0.00060 0.01509 -0.01850
Sn1 -0.00635 -0.01729 -0.00141
Sn2 -0.00035 0.00168 -0.00051
Sn3 -0.00040 0.00089 0.00050
Sn4 -0.00107 0.00765 -0.00724

Ge3 moved by 0.00075 -0.01498 -0.00001; energy -69521.138630
O1 -0.00093 0.00077 -0.00028
O2 0.00038 -0.00009 -0.00089
O3 0.00001 0.00089 -0.00021
O4 -0.00018 0.00056 -0.00047
O5 -0.00047 0.00034 -0.00019
O6 0.00067 -0.00029 -0.00116
O7 0.00069 -0.00099 -0.00080
O8 0.00023 0.00021 0.00018
O9 0.00050 -0.00064 -0.00028
O10 0.00053 -0.00022 0.00002
O11 -0.00057 -0.00020 0.00064
O12 0.00083 0.00183 -0.00077
O13 0.00034 -0.00103 -0.00086
O14 -0.00038 0.00053 0.00059
O15 0.00024 0.00026 -0.00026
O16 -0.00077 -0.00243 -0.00105
O17 0.00247 0.00337 -0.00084
O18 0.00012 0.00050 -0.00053
O19 -0.00253 0.00457 -0.00368
O20 -0.13127 -0.14825 -0.01121
O21 0.11601 -0.29375 -0.09159
O22 0.00032 -0.00368 0.00100
O23 -0.01060 -0.03360 0.02689
O24 0.00333 0.01529 -0.00528
O25 0.07502 -0.06054 0.04063
O26 0.00369 0.00989 -0.00334
O27 -0.00273 -0.00313 -0.01098
O28 -0.00776 0.02204 0.00510
O29 0.01174 0.01717 0.00953
O30 -0.00187 -0.00149 -0.00077
O31 0.00053 0.00150 0.00529
O32 0.00023 0.03480 -0.00617
O33 -0.00139 0.00016 -0.02871
O34 -0.00018 0.00075 -0.00169
O35 0.00130 0.00060 -0.00294
O36 -0.01007 -0.00778 0.02901
Si1 0.00024 -0.00081 -0.00033
Si2 -0.00084 -0.00032 -0.00196
Si3 0.00045 0.00095 0.00270
Si4 -0.00002 -0.00006 0.00136
Si5 -0.00065 -0.00061 -0.00138
Si6 -0.00090 0.00077 -0.00049
Si7 0.00073 -0.00089 0.00171
Si8 0.00619 -0.05375 -0.07133
Si9 -0.00161 0.00812 0.00898
Si10 -0.01005 -0.03728 0.05381
Si11 0.00584 0.00626 -0.01675
Si12 0.00219 -0.04480 -0.00165
Ge1 -0.00108 -0.00135 0.00083
Ge2 -0.00107 -0.01286 -0.00109
Ge3 -0.05418 0.58476 0.04877
Ge4 -0.00006 -0.01398 0.02101
Sn1 0.00664 0.01575 0.00260
Sn2 -0.00040 0.00042 0.00157
Sn3 0.00003 -0.00069 0.00033
Sn4 0.00109 -0.00758 0.00740

Ge3 moved by -0.00084 -0.00141 0.01491; energy -69521.138245
O1 -0.00363 0.00243 -0.00738
O2 0.00309 0.00124 -0.00822
O3 0.00068 -0.00208 -0.00859
O4 -0.00178 -0.00073 -0.00680
O5 0.00050 -0.00157 -0.01454
O6 0.00202 -0.00203 -0.01545
O7 -0.00206 0.00030 -0.00814
O8 0.00289 0.00144 -0.00689
O9 0.00112 -0.00393 -0.00779
O10 -0.00159 -0.00012 -0.00593
O11 0.00087 0.00114 -0.00564
O12 0.00140 0.00192 -0.00654
O13 0.00029 -0.00216 -0.00633
O14 -0.00050 -0.00092 -0.00481
O15 -0.00136 -0.00149 -0.01028
O16 -0.00443 0.00029 -0.00993
O17 0.00405 0.00375 -0.00605
O18 0.00278 0.00284 -0.00855
O19 -0.00040 0.00315 0.00409
O20 -0.03639 -0.01962 0.05240
O21 -0.03267 0.07331 0.06716
O22 -0.01120 -0.00251 -0.01749
O23 -0.13422 -0.03688 0.32940
O24 -0.00056 0.00927 0.03203
O25 0.11949 -0.04161 0.13740
O26 -0.00462 -0.00041 0.00954
O27 -0.00428 0.01599 0.00180
O28 0.00528 -0.00306 0.00621
O29 -0.00578 -0.00651 0.00633
O30 0.00779 0.00310 -0.01565
O31 0.00218 -0.02730 -0.00681
O32 -0.00415 0.01941 0.01004
O33 -0.00135 0.00981 -0.00799
O34 -0.00213 -0.00254 -0.00464
O35 0.00465 0.00819 -0.00999
O36 0.00278 -0.00652 -0.00325
Si1 -0.00060 -0.00200 0.01442
Si2 -0.00021 -0.00103 0.01337
Si3 0.00136 0.00085 0.01817
Si4 0.00126 0.00277 0.01797
Si5 -0.00022 0.00124 0.01488
Si6 -0.00224 0.00068 0.01756
Si7 -0.00103 -0.00085 0.01896
Si8 -0.00532 0.03603 0.00919
Si9 -0.00287 -0.01517 0.01875
Si10 0.01337 -0.04450 -0.01220
Si11 -0.01000 0.03491 0.07712
Si12 -0.00063 -0.00904 -0.03332
Ge1 -0.00166 0.00033 0.01309
Ge2 0.00751 0.01239 -0.00414
Ge3 0.09304 0.01462 -0.63579
Ge4 0.00321 -0.02057 -0.03205
Sn1 0.00048 0.00101 0.01402
Sn2 -0.00195 -0.00230 0.00877
Sn3 -0.00163 0.00251 0.00896
Sn4 -0.00063 -0.00743 0.00957

Ge3 moved by 0.00084 0.00141 -0.01491; energy -69521.138400
O1 0.00220 -0.00040 0.00795
O2 -0.00256 -0.00157 0.00710
O3 -0.00068 0.00404 0.00878
O4 0.00291 0.00108 0.00583
O5 -0.00154 0.00228 0.01516
O6 -0.00081 0.00167 0.01471
O7 0.00374 -0.00253 0.00724
O8 -0.00266 -0.00107 0.00811
O9 -0.00031 0.00261 0.00817
O10 0.00280 -0.00001 0.00663
O11 -0.00204 -0.00144 0.00741
O12 -0.00087 -0.00079 0.00545
O13 0.00045 0.00094 0.00482
O14 -0.00031 0.00222 0.00658
O15 0.00272 0.00111 0.01048
O16 0.00263 -0.00074 0.01010
O17 -0.00403 -0.00385 0.00679
O18 -0.00272 -0.00199 0.00771
O19 -0.00024 -0.00190 -0.00332
O20 0.03356 0.01633 -0.05016
O21 0.03341 -0.07242 -0.06488
O22 0.01015 0.00366 0.01678
O23 0.11952 0.03334 -0.30151
O24 0.00091 -0.00951 -0.03373
O25 -0.12695 0.04239 -0.14179
O26 0.00464 0.00103 -0.01003
O27 0.00337 -0.01640 -0.00251
O28 -0.00523 0.00265 -0.00581
O29 0.00569 0.00532 -0.00569
O30 -0.00672 -0.00196 0.01470
O31 -0.00185 0.02791 0.00664
O32 0.00424 -0.01788 -0.00945
O33 0.00134 -0.00864 0.00773
O34 0.00218 0.00081 0.00233
O35 -0.00368 -0.00564 0.00879
O36 -0.00333 0.00472 0.00454
Si1 0.00115 0.00000 -0.01590
Si2 -0.00182 -0.00092 -0.01867
Si3 -0.00048 0.00112 -0.01433
Si4 -0.00103 -0.00251 -0.01450
Si5 -0.00124 -0.00299 -0.01940
Si6 0.00048 0.00115 -0.02005
Si7 0.00247 -0.00099 -0.01760
Si8 0.00772 -0.03517 -0.01405
Si9 0.00047 0.01181 -0.01363
Si10 -0.01135 0.04548 0.01511
Si11 0.01089 -0.03530 -0.07479
Si12 -0.00004 0.00903 0.03161
Ge1 -0.00015 0.00085 -0.01332
Ge2 -0.00866 -0.01196 0.00346
Ge3 -0.06850 -0.01356 0.60854
Ge4 -0.00264 0.02152 0.03408
Sn1 -0.00022 -0.00262 -0.01291
Sn2 0.00118 0.00438 -0.00772
Sn3 0.00126 -0.00228 -0.00814
Sn4 0.00062 0.00763 -0.00943

Ge4 moved by 0.01500 0.00000 0.00001; energy -69521.138916
O1 -0.00046 0.00091 0.00100
O2 -0.00003 -0.00029 0.00017
O3 -0.00010 0.00139 0.00100
O4 0.00078 0.00014 0.00007
O5 -0.00064 0.00055 0.00171
O6 0.00048 0.00001 0.00113
O7 0.00106 -0.00123 0.00011
O8 -0.00015 0.00008 0.00133
O9 0.00033 -0.00031 0.00103
O10 0.00070 -0.00011 0.00116
O11 -0.00065 -0.00006 0.00153
O12 0.00013 0.00041 0.00011
O13 0.00039 -0.00052 -0.00024
O14 -0.00032 0.00068 0.00147
O15 0.00009 0.00054 0.00150
O16 -0.00082 0.00003 0.00108
O17 -0.00015 -0.00013 0.00112
O18 0.00066 0.00048 0.00043
O19 0.14951 -0.03609 0.13314
O20 0.00064 -0.00083 -0.00272
O21 -0.00237 -0.00045 -0.00617
O22 -0.00623 0.00588 0.00138
O23 -0.00382 -0.00500 -0.00276
O24 0.07792 0.00747 -0.12691
O25 -0.00083 -0.00031 -0.00133
O26 0.13867 0.13271 0.01680
O27 0.07879 -0.11382 -0.04061
O28 0.00746 0.00168 0.00517
O29 -0.00546 -0.00192 0.00529
O30 0.00905 0.00429 0.00318
O31 -0.01131 0.00825 0.00096
O32 0.00061 0.01138 0.00345
O33 0.00064 0.00153 -0.00084
O34 -0.01158 0.00106 0.00772
O35 -0.00226 -0.00068 0.01074
O36 -0.00060 -0.00239 0.00042
Si1 0.00054 -0.00124 -0.00230
Si2 -0.00111 -0.00096 -0.00412
Si3 0.00028 0.00124 0.00049
Si4 0.00007 0.00000 0.00016
Si5 -0.00091 -0.00106 -0.00424
Si6 -0.00065 0.00081 -0.00299
Si7 0.00092 -0.00101 -0.00111
Si8 0.00356 0.00755 0.00140
Si9 -0.00490 -0.01693 -0.02460
Si10 -0.00382 -0.00451 0.00506
Si11 0.00421 0.00089 0.00893
Si12 -0.00257 -0.01491 -0.02381
Ge1 -0.00089 0.00068 -0.00165
Ge2 0.11749 -0.01374 -0.02273
Ge3 0.00937 0.00045 0.00281
Ge4 -0.54541 0.02666 0.04696
Sn1 0.00001 -0.00029 0.00010
Sn2 0.00686 0.00243 0.00106
Sn3 -0.00364 -0.00054 -0.00143
Sn4 0.00044 -0.00083 -0.00058

Ge4 moved by -0.01500 0.00000 -0.00001; energy -69521.138912
O1 -0.00097 0.00111 -0.00042
O2 0.00055 -0.00004 -0.00129
O3 0.00010 0.00058 -0.00080
O4 0.00036 0.00020 -0.00103
O5 -0.00040 0.00018 -0.00107
O6 0.00073 -0.00037 -0.00185
O7 0.00062 -0.00100 -0.00100
O8 0.00037 0.00030 -0.00009
O9 0.00048 -0.00101 -0.00062
O10 0.00052 -0.00002 -0.00045
O11 -0.00053 -0.00024 0.00025
O12 0.00040 0.00071 -0.00119
O13 0.00034 -0.00071 -0.00126
O14 -0.00049 0.00063 0.00030
O15 0.00127 -0.00093 -0.00129
O16 -0.00099 -0.00047 -0.00089
O17 0.00018 0.00004 -0.00037
O18 -0.00060 0.00037 -0.00125
O19 -0.14113 0.03387 -0.12160
O20 -0.00154 -0.00081 0.00426
O21 0.00310 0.00138 0.00704
O22 0.00515 -0.00467 -0.00194
O23 0.00260 0.00364 0.00431
O24 -0.07819 -0.00754 0.12147
O25 0.00145 -0.00146 0.00069
O26 -0.14673 -0.14315 -0.01806
O27 -0.07905 0.11681 0.04125
O28 -0.00749 -0.00200 -0.00466
O29 0.00547 0.00075 -0.00461
O30 -0.00786 -0.00316 -0.00431
O31 0.01148 -0.00762 -0.00107
O32 -0.00055 -0.01003 -0.00280
O33 -0.00039 -0.00033 0.00081
O34 0.01179 -0.00284 -0.00999
O35 0.00320 0.00321 -0.01188
O36 0.00007 0.00047 0.00100
Si1 0.00001 -0.00076 0.00080
Si2 -0.00093 -0.00099 -0.00119
Si3 0.00060 0.00073 0.00333
Si4 0.00016 0.00026 0.00329
Si5 -0.00055 -0.00068 -0.00030
Si6 -0.00111 0.00102 0.00047
Si7 0.00053 -0.00083 0.00244
Si8 -0.00121 -0.00645 -0.00677
Si9 0.00239 0.01357 0.02958
Si10 0.00565 0.00559 -0.00264
Si11 -0.00269 -0.00118 -0.00730
Si12 0.00187 0.01494 0.02213
Ge1 -0.00093 0.00050 0.00139
Ge2 -0.11871 0.01300 0.02301
Ge3 -0.00901 -0.00110 -0.00420
Ge4 0.54513 -0.01354 -0.05352
Sn1 0.00023 -0.00130 0.00100
Sn2 -0.00763 -0.00035 -0.00003
Sn3 0.00327 0.00078 0.00223
Sn4 -0.00044 0.00096 0.00072

Ge4 moved by -0.00075 0.01498 0.00001; energy -69521.138749
O1 -0.00056 0.00089 0.00067
O2 0.00011 -0.00022 -0.00007
O3 -0.00007 0.00093 0.00063
O4 0.00066 0.00035 -0.00011
O5 -0.00057 0.00047 0.00116
O6 0.00053 -0.00014 0.00022
O7 0.00109 -0.00097 0.00011
O8 -0.00002 0.00012 0.00097
O9 0.00039 -0.00054 0.00052
O10 0.00121 -0.00047 0.00033
O11 -0.00105 -0.00109 0.00112
O12 0.00026 0.00060 -0.00027
O13 0.00035 -0.00050 -0.00044
O14 -0.00042 0.00113 0.00107
O15 0.00099 0.00159 0.00145
O16 -0.00044 -0.00067 0.00051
O17 -0.00011 -0.00017 0.00045
O18 -0.00214 -0.00253 0.00118
O19 -0.06099 0.05288 -0.03352
O20 -0.00418 -0.01007 0.00448
O21 0.00283 0.00408 0.01111
O22 0.00692 -0.02084 -0.00532
O23 -0.00362 -0.01681 0.00454
O24 0.00316 0.03065 -0.01345
O25 0.00291 -0.00552 0.00372
O26 0.12831 0.16274 0.01840
O27 -0.12543 0.27854 0.08383
O28 -0.00123 0.00385 -0.00172
O29 0.00268 0.00136 0.00003
O30 -0.01116 -0.01683 -0.00991
O31 0.00084 -0.03218 0.00651
O32 -0.00036 -0.00129 -0.00436
O33 0.00040 -0.00124 0.00090
O34 -0.00077 0.00079 0.02290
O35 0.00936 0.00856 -0.02849
O36 -0.00109 -0.00016 0.00296
Si1 0.00045 0.00078 -0.00194
Si2 -0.00103 -0.00095 -0.00349
Si3 0.00024 0.00043 0.00102
Si4 0.00002 -0.00013 0.00080
Si5 -0.00052 -0.00080 -0.00207
Si6 -0.00087 0.00095 -0.00239
Si7 0.00077 -0.00082 -0.00015
Si8 0.00156 -0.00974 -0.00914
Si9 -0.00636 0.05033 0.07162
Si10 0.00152 0.01386 0.00103
Si11 -0.00309 0.04495 0.00254
Si12 -0.00594 -0.00468 0.01781
Ge1 -0.00089 0.00037 -0.00057
Ge2 0.01349 0.02888 -0.05278
Ge3 0.00034 0.01411 -0.02071
Ge4 0.05989 -0.56812 -0.06695
Sn1 0.00014 -0.00034 -0.00062
Sn2 -0.00643 -0.01455 -0.00073
Sn3 -0.00191 0.00711 -0.00552
Sn4 -0.00019 0.00106 0.00012

Ge4 moved by 0.00075 -0.01498 -0.00001; energy -69521.138812
O1 -0.00087 0.00114 -0.00009
O2 0.00041 -0.00011 -0.00105
O3 0.00007 0.00104 -0.00044
O4 0.00047 -0.00001 -0.00085
O5 -0.00047 0.00025 -0.00053
O6 0.00069 -0.00022 -0.00095
O7 0.00059 -0.00126 -0.00100
O8 0.00025 0.00026 0.00026
O9 0.00042 -0.00078 -0.00012
O10 0.00001 0.00035 0.00038
O11 -0.00013 0.00080 0.00066
O12 0.00027 0.00051 -0.00082
O13 0.00039 -0.00073 -0.00106
O14 -0.00039 0.00018 0.00070
O15 0.00039 -0.00199 -0.00123
O16 -0.00137 0.00023 -0.00033
O17 0.00014 0.00007 0.00029
O18 0.00220 0.00337 -0.00201
O19 0.05981 -0.05026 0.03398
O20 0.00330 0.00844 -0.00285
O21 -0.00206 -0.00293 -0.01025
O22 -0.00801 0.02218 0.00474
O23 0.00223 0.01545 -0.00294
O24 -0.00398 -0.03123 0.01453
O25 -0.00230 0.00376 -0.00433
O26 -0.13849 -0.16915 -0.01959
O27 0.11296 -0.25941 -0.07491
O28 0.00119 -0.00420 0.00214
O29 -0.00268 -0.00252 0.00062
O30 0.01228 0.01790 0.00869
O31 -0.00074 0.03271 -0.00667
O32 0.00039 0.00254 0.00507
O33 -0.00015 0.00244 -0.00088
O34 0.00091 -0.00263 -0.02513
O35 -0.00834 -0.00600 0.02725
O36 0.00057 -0.00175 -0.00157
Si1 0.00011 -0.00278 0.00046
Si2 -0.00101 -0.00100 -0.00182
Si3 0.00065 0.00153 0.00281
Si4 0.00021 0.00039 0.00266
Si5 -0.00094 -0.00095 -0.00246
Si6 -0.00090 0.00088 -0.00011
Si7 0.00068 -0.00102 0.00149
Si8 0.00081 0.01078 0.00387
Si9 0.00333 -0.05330 -0.06615
Si10 0.00033 -0.01274 0.00127
Si11 0.00471 -0.04524 -0.00086
Si12 0.00521 0.00497 -0.01936
Ge1 -0.00093 0.00081 0.00032
Ge2 -0.01456 -0.02812 0.05217
Ge3 0.00001 -0.01495 0.01914
Ge4 -0.03510 0.55477 0.05713
Sn1 0.00009 -0.00127 0.00171
Sn2 0.00563 0.01659 0.00171
Sn3 0.00150 -0.00684 0.00633
Sn4 0.00019 -0.00092 0.00002

Ge4 moved by -0.00084 -0.00141 0.01491; energy -69521.138359
O1 -0.00333 0.00218 -0.00683
O2 0.00303 0.00127 -0.00803
O3 0.00061 -0.00181 -0.00795
O4 -0.00155 -0.00014 -0.00645
O5 0.00051 -0.00139 -0.01410
O6 0.00194 -0.00206 -0.01472
O7 -0.00210 0.00042 -0.00804
O8 0.00271 0.00130 -0.00647
O9 0.00114 -0.00399 -0.00782
O10 -0.00156 -0.00055 -0.00567
O11 0.00072 0.00109 -0.00503
O12 0.00143 0.00182 -0.00671
O13 0.00018 -0.00183 -0.00603
O14 -0.00040 -0.00111 -0.00466
O15 -0.00272 0.00012 -0.00971
O16 -0.00280 -0.00127 -0.00962
O17 0.00247 0.00174 -0.00666
O18 0.00392 0.00421 -0.00778
O19 0.13048 -0.03262 0.15801
O20 -0.00472 -0.00091 0.01070
O21 -0.00299 0.01645 0.00254
O22 0.00434 -0.00186 0.00551
O23 -0.00131 0.00871 0.03277
O24 -0.12298 -0.02233 0.30066
O25 0.00070 0.00062 0.00390
O26 -0.02726 -0.01174 0.04926
O27 -0.03728 0.06853 0.06352
O28 -0.01085 -0.00338 -0.01623
O29 0.00679 0.00222 -0.01487
O30 -0.00491 -0.00550 0.00473
O31 -0.00455 0.01704 0.00950
O32 0.00011 -0.02674 -0.00678
O33 -0.00193 -0.00128 -0.00274
O34 -0.00241 0.00796 -0.00900
O35 0.00395 -0.00383 -0.00503
O36 0.00374 0.00547 -0.00798
Si1 -0.00064 -0.00176 0.01277
Si2 -0.00016 -0.00112 0.01230
Si3 0.00124 0.00092 0.01790
Si4 0.00100 0.00216 0.01776
Si5 -0.00005 0.00162 0.01382
Si6 -0.00210 0.00032 0.01692
Si7 -0.00108 -0.00041 0.01812
Si8 -0.00092 -0.01248 0.01316
Si9 -0.00972 0.03345 0.01415
Si10 0.00888 0.01405 -0.00310
Si11 0.00216 -0.00802 -0.02957
Si12 -0.00689 0.03503 0.07353
Ge1 -0.00155 0.00007 0.01395
Ge2 0.01113 -0.04683 -0.01642
Ge3 0.00234 -0.02126 -0.03362
Ge4 0.06673 -0.00698 -0.61687
Sn1 -0.00110 -0.00417 0.00812
Sn2 -0.00047 0.00211 0.01361
Sn3 -0.00040 -0.00622 0.00946
Sn4 -0.00154 0.00274 0.00781

Ge4 moved by 0.00084 0.00141 -0.01491; energy -69521.138201
O1 0.00190 -0.00016 0.00741
O2 -0.00251 -0.00160 0.00691
O3 -0.00061 0.00379 0.00816
O4 0.00268 0.00049 0.00550
O5 -0.00155 0.00211 0.01474
O6 -0.00073 0.00170 0.01400
O7 0.00379 -0.00265 0.00715
O8 -0.00249 -0.00092 0.00771
O9 -0.00033 0.00267 0.00823
O10 0.00278 0.00041 0.00638
O11 -0.00190 -0.00139 0.00682
O12 -0.00091 -0.00071 0.00563
O13 0.00055 0.00060 0.00453
O14 -0.00041 0.00241 0.00643
O15 0.00407 -0.00048 0.00993
O16 0.00098 0.00084 0.00981
O17 -0.00244 -0.00183 0.00742
O18 -0.00385 -0.00336 0.00697
O19 -0.12202 0.03159 -0.15200
O20 0.00388 -0.00071 -0.00923
O21 0.00387 -0.01560 -0.00181
O22 -0.00537 0.00309 -0.00599
O23 0.00007 -0.00993 -0.03134
O24 0.13687 0.02292 -0.32849
O25 -0.00011 -0.00239 -0.00461
O26 0.02931 0.01424 -0.05035
O27 0.03652 -0.06903 -0.06573
O28 0.01094 0.00306 0.01687
O29 -0.00679 -0.00340 0.01547
O30 0.00608 0.00664 -0.00573
O31 0.00479 -0.01640 -0.00957
O32 -0.00009 0.02830 0.00748
O33 0.00217 0.00249 0.00268
O34 0.00271 -0.00967 0.00687
O35 -0.00295 0.00624 0.00393
O36 -0.00427 -0.00742 0.00939
Si1 0.00120 -0.00023 -0.01428
Si2 -0.00189 -0.00084 -0.01761
Si3 -0.00035 0.00105 -0.01408
Si4 -0.00077 -0.00191 -0.01431
Si5 -0.00140 -0.00337 -0.01837
Si6 0.00034 0.00151 -0.01944
Si7 0.00253 -0.00143 -0.01679
Si8 0.00316 0.01370 -0.01853
Si9 0.00713 -0.03642 -0.00949
Si10 -0.00710 -0.01307 0.00562
Si11 -0.00064 0.00762 0.03105
Si12 0.00685 -0.03516 -0.07612
Ge1 -0.00026 0.00112 -0.01422
Ge2 -0.01257 0.04727 0.01546
Ge3 -0.00201 0.02059 0.03257
Ge4 -0.09146 0.00732 0.64295
Sn1 0.00135 0.00259 -0.00702
Sn2 -0.00031 -0.00003 -0.01258
Sn3 0.00002 0.00639 -0.00866
Sn4 0.00154 -0.00263 -0.00768

Sn1 moved by 0.01500 0.00000 0.00001; energy -69521.141398
O1 -0.00699 0.00039 0.00033
O2 0.00005 -0.00033 -0.00008
O3 -0.00009 0.00133 0.00053
O4 0.00701 0.00365 0.00217
O5 -0.00019 0.00048 0.00220
O6 0.00113 0.00016 -0.00008
O7 0.00103 -0.00123 0.00006
O8 0.00276 0.00013 -0.00509
O9 0.00087 0.00078 0.00059
O10 0.00067 -0.00001 0.00048
O11 -0.00059 -0.00016 0.00103
O12 -0.00125 0.00210 0.00052
O13 -0.00547 -0.00465 -0.00281
O14 -0.00040 0.00051 0.00104
O15 0.00079 -0.00019 0.00054
O16 0.04495 -0.02034 0.01700
O17 0.00104 0.00156 0.00036
O18 -0.00007 0.00035 -0.00015
O19 -0.00020 0.00053 0.00071
O20 -0.00076 -0.00046 0.00153
O21 -0.00311 0.00246 0.00922
O22 -0.00054 0.00059 -0.00021
O23 -0.00129 0.00024 0.00010
O24 0.00074 0.00014 -0.00031
O25 -0.00081 -0.00360 -0.00651
O26 -0.00012 0.00013 0.00019
O27 -0.00035 -0.00001 0.00016
O28 0.00314 -0.00700 0.00577
O29 -0.00608 0.00080 -0.00157
O30 0.00065 0.00058 -0.00046
O31 0.00013 0.00021 0.00004
O32 0.00250 0.00066 0.00214
O33 0.02432 -0.01490 -0.01422
O34 0.00011 -0.00089 -0.00075
O35 0.00038 0.00119 -0.00031
O36 0.10661 0.06523 -0.04701
Si1 0.00031 -0.00116 -0.00123
Si2 0.01867 0.00336 0.01749
Si3 0.00042 0.00126 0.00120
Si4 0.00134 0.00363 0.00290
Si5 -0.00081 -0.00085 -0.00246
Si6 -0.00057 0.00075 -0.00275
Si7 -0.00332 -0.00213 -0.00086
Si8 0.02231 0.01343 -0.01935
Si9 -0.00127 -0.00190 0.00195
Si10 -0.00826 0.00637 -0.00088
Si11 0.00069 0.00007 0.00080
Si12 -0.00698 -0.00159 -0.00020
Ge1 -0.00351 -0.00577 -0.00165
Ge2 -0.00050 0.00049 -0.00098
Ge3 0.00794 -0.00649 -0.00041
Ge4 0.00016 0.00055 -0.00008
Sn1 -0.21267 -0.02102 0.04487
Sn2 -0.00036 0.00107 0.00017
Sn3 -0.00019 0.00015 0.00008
Sn4 0.01606 -0.02066 -0.00576

Sn1 moved by -0.01500 0.00000 -0.00001; energy -69521.141349
O1 0.00554 0.00161 0.00021
O2 0.00048 0.00000 -0.00104
O3 0.00009 0.00064 -0.00034
O4 -0.00593 -0.00346 -0.00326
O5 -0.00088 0.00025 -0.00158
O6 0.00008 -0.00053 -0.00066
O7 0.00065 -0.00100 -0.00095
O8 -0.00257 0.00025 0.00636
O9 -0.00004 -0.00213 -0.00020
O10 0.00055 -0.00012 0.00022
O11 -0.00058 -0.00014 0.00075
O12 0.00178 -0.00095 -0.00157
O13 0.00614 0.00346 0.00140
O14 -0.00041 0.00079 0.00073
O15 0.00057 -0.00019 -0.00033
O16 -0.04956 0.02202 -0.01882
O17 -0.00108 -0.00167 0.00043
O18 0.00014 0.00050 -0.00068
O19 -0.00044 0.00069 0.00000
O20 -0.00012 -0.00120 0.00008
O21 0.00387 -0.00148 -0.00853
O22 -0.00047 0.00055 -0.00038
O23 0.00005 -0.00145 0.00147
O24 -0.00040 -0.00038 -0.00152
O25 0.00151 0.00177 0.00578
O26 0.00016 0.00050 -0.00074
O27 -0.00042 -0.00055 -0.00088
O28 -0.00314 0.00675 -0.00531
O29 0.00600 -0.00199 0.00232
O30 0.00050 0.00056 -0.00067
O31 0.00017 0.00056 -0.00016
O32 -0.00241 0.00082 -0.00144
O33 -0.02422 0.01664 0.01458
O34 -0.00007 -0.00084 -0.00160
O35 0.00059 0.00134 -0.00087
O36 -0.11320 -0.07258 0.05204
Si1 0.00024 -0.00084 -0.00025
Si2 -0.02064 -0.00510 -0.02299
Si3 0.00046 0.00071 0.00264
Si4 -0.00090 -0.00351 0.00052
Si5 -0.00064 -0.00090 -0.00206
Si6 -0.00119 0.00107 0.00026
Si7 0.00474 0.00029 0.00223
Si8 -0.02001 -0.01247 0.01428
Si9 -0.00128 -0.00143 0.00307
Si10 0.00986 -0.00534 0.00300
Si11 0.00083 -0.00048 0.00068
Si12 0.00632 0.00153 -0.00150
Ge1 0.00154 0.00706 0.00137
Ge2 -0.00069 -0.00013 0.00039
Ge3 -0.00753 0.00574 -0.00085
Ge4 0.00038 0.00051 0.00237
Sn1 0.22203 0.02219 -0.04553
Sn2 -0.00040 0.00102 0.00087
Sn3 -0.00019 0.00007 0.00074
Sn4 -0.01586 0.02100 0.00596

Sn1 moved by -0.00075 0.01498 0.00001; energy -69521.141896
O1 0.00448 0.00025 0.00609
O2 0.00062 0.00020 -0.00126
O3 0.00019 0.00011 -0.00022
O4 -0.00048 -0.00886 -0.00682
O5 -0.00191 -0.00031 -0.00388
O6 0.00040 -0.00081 0.00243
O7 0.00064 -0.00097 -0.00107
O8 -0.00164 0.00018 0.00731
O9 0.00104 -0.00774 -0.00058
O10 0.00088 -0.00013 0.00093
O11 -0.00086 -0.00033 0.00139
O12 -0.00261 -0.00584 -0.00104
O13 0.00157 0.01117 0.00032
O14 -0.00038 0.00158 0.00122
O15 0.00074 -0.00010 0.00005
O16 -0.02541 0.02942 -0.01104
O17 -0.00481 -0.01650 0.00637
O18 -0.00010 0.00016 -0.00019
O19 0.00001 0.00030 0.00121
O20 0.00243 0.00291 -0.00944
O21 -0.00163 0.00797 0.01540
O22 -0.00062 0.00081 -0.00046
O23 -0.00074 0.00108 -0.00004
O24 -0.00020 -0.00137 0.00344
O25 -0.00801 0.00765 -0.00510
O26 -0.00055 -0.00062 0.00050
O27 -0.00045 0.00048 0.00071
O28 0.00332 -0.01367 0.00660
O29 -0.00434 -0.01113 0.00869
O30 0.00078 0.00074 -0.00059
O31 0.00006 -0.00011 -0.00029
O32 -0.00280 -0.01315 -0.00400
O33 -0.01552 0.02796 0.01246
O34 0.00010 -0.00098 -0.00076
O35 0.00043 0.00135 -0.00032
O36 0.06072 0.05106 -0.02289
Si1 0.00035 -0.00023 -0.00113
Si2 -0.01000 -0.01589 -0.02396
Si3 0.00025 -0.00005 0.00219
Si4 0.01150 -0.00222 0.01382
Si5 -0.00062 -0.00174 -0.00445
Si6 -0.00156 0.00174 0.00148
Si7 0.00040 0.00559 -0.00534
Si8 0.01123 0.02495 -0.03986
Si9 -0.00128 -0.00251 0.00191
Si10 0.01635 0.00559 0.03865
Si11 0.00052 -0.00012 0.00156
Si12 -0.00084 0.01789 -0.01234
Ge1 -0.00380 0.02733 -0.00215
Ge2 -0.00054 0.00133 -0.00084
Ge3 0.00098 -0.01656 -0.00036
Ge4 0.00079 0.00103 -0.00211
Sn1 -0.00740 -0.14775 0.02864
Sn2 -0.00035 0.00089 0.00025
Sn3 -0.00019 0.00038 0.00025
Sn4 -0.02113 0.03762 -0.00129

Sn1 moved by 0.00075 -0.01498 -0.00001; energy -69521.141931
O1 -0.00595 0.00185 -0.00564
O2 -0.00011 -0.00054 0.00015
O3 -0.00019 0.00187 0.00042
O4 0.00166 0.00919 0.00595
O5 0.00088 0.00103 0.00457
O6 0.00081 0.00046 -0.00318
O7 0.00105 -0.00127 0.00019
O8 0.00188 0.00023 -0.00611
O9 -0.00026 0.00650 0.00103
O10 0.00034 0.00000 -0.00022
O11 -0.00032 0.00003 0.00039
O12 0.00314 0.00695 -0.00003
O13 -0.00081 -0.01250 -0.00183
O14 -0.00043 -0.00028 0.00055
O15 0.00062 -0.00028 0.00016
O16 0.02207 -0.02905 0.01018
O17 0.00495 0.01643 -0.00561
O18 0.00016 0.00069 -0.00063
O19 -0.00065 0.00093 -0.00049
O20 -0.00329 -0.00453 0.01095
O21 0.00237 -0.00700 -0.01462
O22 -0.00038 0.00032 -0.00011
O23 -0.00049 -0.00228 0.00165
O24 0.00054 0.00111 -0.00528
O25 0.00858 -0.00934 0.00447
O26 0.00060 0.00124 -0.00105
O27 -0.00032 -0.00104 -0.00143
O28 -0.00327 0.01333 -0.00611
O29 0.00419 0.00987 -0.00791
O30 0.00037 0.00040 -0.00052
O31 0.00025 0.00089 0.00017
O32 0.00286 0.01459 0.00465
O33 0.01463 -0.02465 -0.01045
O34 -0.00006 -0.00075 -0.00158
O35 0.00053 0.00117 -0.00085
O36 -0.06428 -0.05429 0.02585
Si1 0.00020 -0.00177 -0.00036
Si2 0.00795 0.01396 0.01886
Si3 0.00064 0.00203 0.00163
Si4 -0.01144 0.00261 -0.01046
Si5 -0.00084 0.00000 -0.00008
Si6 -0.00020 0.00008 -0.00402
Si7 0.00109 -0.00755 0.00670
Si8 -0.00897 -0.02363 0.03464
Si9 -0.00126 -0.00082 0.00310
Si10 -0.01451 -0.00458 -0.03603
Si11 0.00100 -0.00029 -0.00009
Si12 0.00018 -0.01793 0.01068
Ge1 0.00210 -0.02632 0.00174
Ge2 -0.00066 -0.00097 0.00024
Ge3 -0.00065 0.01576 -0.00102
Ge4 -0.00025 0.00004 0.00440
Sn1 0.01398 0.14434 -0.03046
Sn2 -0.00040 0.00120 0.00079
Sn3 -0.00019 -0.00016 0.00056
Sn4 0.02060 -0.03728 0.00150

Sn1 moved by -0.00084 -0.00141 0.01491; energy -69521.141983
O1 -0.00432 0.00521 -0.00373
O2 0.00155 0.00020 -0.00460
O3 0.00034 -0.00039 -0.00423
O4 0.00128 -0.00892 0.00149
O5 -0.00084 -0.00163 -0.00584
O6 0.00147 -0.00027 -0.00869
O7 -0.00063 -0.00050 -0.00441
O8 0.00209 0.00381 -0.00638
O9 0.00070 0.00117 0.00113
O10 -0.00067 -0.00003 -0.00318
O11 0.00028 0.00068 -0.00266
O12 -0.00029 -0.00393 0.00466
O13 -0.00169 -0.00655 -0.00338
O14 -0.00047 -0.00038 -0.00240
O15 -0.00066 -0.00080 -0.00559
O16 0.01751 -0.00327 0.03341
O17 -0.00316 -0.00175 0.01101
O18 0.00177 0.00215 -0.00477
O19 -0.00163 0.00132 -0.00309
O20 0.00054 -0.00200 -0.00352
O21 0.00230 0.00262 -0.00445
O22 -0.00184 0.00025 -0.00377
O23 0.00003 -0.00186 -0.00754
O24 0.00090 0.00001 -0.00566
O25 -0.00470 -0.00206 -0.00282
O26 0.00114 0.00094 -0.00350
O27 -0.00029 -0.00101 -0.00456
O28 -0.00004 0.00738 0.00048
O29 0.00227 0.00297 0.00149
O30 0.00164 0.00101 -0.00408
O31 0.00012 -0.00089 -0.00289
O32 -0.00257 -0.00461 -0.00118
O33 -0.00567 0.00892 0.03858
O34 -0.00128 -0.00111 -0.00650
O35 0.00212 0.00310 -0.00491
O36 -0.06344 -0.04480 0.04494
Si1 -0.00022 -0.00192 0.00725
Si2 0.01100 -0.00562 0.01974
Si3 0.00088 0.00139 0.01091
Si4 0.00693 0.01198 0.00417
Si5 -0.00051 0.00023 0.00739
Si6 -0.00137 0.00106 0.00792
Si7 -0.00132 -0.00960 0.01166
Si8 -0.01198 -0.02069 0.00894
Si9 -0.00186 -0.00243 0.01022
Si10 0.00350 0.01814 0.01987
Si11 0.00110 0.00209 0.00988
Si12 -0.00006 -0.00095 0.00075
Ge1 -0.00493 0.01032 -0.01278
Ge2 0.00012 0.00035 0.00730
Ge3 0.00021 -0.00048 0.01262
Ge4 -0.00022 -0.00070 0.00893
Sn1 0.06151 0.04544 -0.12988
Sn2 -0.00087 0.00076 0.00559
Sn3 -0.00050 -0.00023 0.00536
Sn4 -0.00526 -0.00413 -0.03468

Sn1 moved by 0.00084 0.00141 -0.01491; energy -69521.141967
O1 0.00282 -0.00318 0.00420
O2 -0.00103 -0.00053 0.00349
O3 -0.00034 0.00236 0.00443
O4 -0.00016 0.00934 -0.00254
O5 -0.00020 0.00237 0.00647
O6 -0.00026 -0.00010 0.00798
O7 0.00231 -0.00174 0.00353
O8 -0.00185 -0.00350 0.00763
O9 0.00010 -0.00252 -0.00077
O10 0.00189 -0.00010 0.00390
O11 -0.00146 -0.00098 0.00445
O12 0.00083 0.00509 -0.00582
O13 0.00247 0.00533 0.00183
O14 -0.00034 0.00168 0.00418
O15 0.00203 0.00042 0.00581
O16 -0.02057 0.00366 -0.03396
O17 0.00324 0.00169 -0.01034
O18 -0.00171 -0.00131 0.00396
O19 0.00100 -0.00009 0.00383
O20 -0.00142 0.00033 0.00507
O21 -0.00152 -0.00157 0.00527
O22 0.00084 0.00090 0.00320
O23 -0.00127 0.00065 0.00913
O24 -0.00057 -0.00023 0.00390
O25 0.00525 0.00036 0.00230
O26 -0.00111 -0.00032 0.00297
O27 -0.00048 0.00046 0.00386
O28 0.00009 -0.00773 0.00009
O29 -0.00237 -0.00430 -0.00058
O30 -0.00049 0.00013 0.00297
O31 0.00018 0.00165 0.00278
O32 0.00263 0.00598 0.00188
O33 0.00524 -0.00625 -0.03757
O34 0.00133 -0.00062 0.00418
O35 -0.00116 -0.00057 0.00375
O36 0.06077 0.04138 -0.04354
Si1 0.00078 -0.00007 -0.00876
Si2 -0.01327 0.00389 -0.02502
Si3 0.00000 0.00058 -0.00711
Si4 -0.00678 -0.01184 -0.00066
Si5 -0.00095 -0.00197 -0.01196
Si6 -0.00039 0.00076 -0.01044
Si7 0.00282 0.00786 -0.01036
Si8 0.01412 0.02175 -0.01450
Si9 -0.00069 -0.00090 -0.00523
Si10 -0.00174 -0.01667 -0.01729
Si11 0.00041 -0.00250 -0.00842
Si12 -0.00057 0.00094 -0.00261
Ge1 0.00316 -0.00923 0.01271
Ge2 -0.00132 0.00002 -0.00793
Ge3 0.00016 -0.00032 -0.01391
Ge4 0.00077 0.00176 -0.00670
Sn1 -0.05679 -0.04811 0.13047
Sn2 0.00011 0.00133 -0.00457
Sn3 0.00012 0.00046 -0.00456
Sn4 0.00530 0.00411 0.03490

Sn2 moved by 0.01500 0.00000 0.00001; energy -69521.141411
O1 -0.00051 0.00091 0.00086
O2 0.00299 -0.00036 -0.00616
O3 0.00063 0.00235 0.00057
O4 0.00066 0.00023 -0.00027
O5 0.00001 0.00071 0.00075
O6 0.00065 -0.00013 0.00158
O7 -0.00556 -0.00180 -0.00046
O8 -0.00012 0.00004 0.00119
O9 0.00031 -0.00027 0.00072
O10 0.00575 0.00304 0.00196
O11 -0.00183 0.00185 0.00239
O12 0.00024 0.00052 -0.00032
O13 0.00038 -0.00074 -0.00051
O14 -0.00654 -0.00356 -0.00124
O15 0.04936 -0.02144 0.01590
O16 -0.00077 -0.00021 0.00066
O17 -0.00013 -0.00015 0.00071
O18 0.00126 0.00257 -0.00092
O19 -0.00230 -0.00111 -0.00557
O20 -0.00061 -0.00100 0.00138
O21 0.00040 0.00084 0.00104
O22 0.00260 -0.00612 0.00502
O23 -0.00012 -0.00029 0.00171
O24 -0.00051 0.00063 -0.00165
O25 0.00048 -0.00100 0.00016
O26 -0.00044 0.00048 0.00027
O27 -0.00357 0.00161 0.00811
O28 0.00000 -0.00013 0.00043
O29 0.00004 -0.00059 0.00056
O30 -0.00500 0.00145 -0.00215
O31 0.00229 0.00036 0.00153
O32 0.00000 0.00051 0.00054
O33 0.00026 0.00058 0.00060
O34 0.02392 -0.01878 -0.01650
O35 0.10877 0.07369 -0.06029
O36 -0.00040 -0.00107 0.00108
Si1 -0.00282 -0.00693 -0.00147
Si2 -0.00104 -0.00074 -0.00359
Si3 0.02032 0.00583 0.02248
Si4 0.00001 0.00015 0.00131
Si5 0.00148 0.00203 -0.00226
Si6 -0.00489 -0.00005 -0.00316
Si7 0.00104 -0.00114 -0.00095
Si8 0.00119 0.00034 -0.00343
Si9 0.01752 0.01059 -0.01388
Si10 0.00097 0.00086 0.00025
Si11 -0.00517 -0.00171 0.00088
Si12 -0.00040 0.00030 -0.00107
Ge1 -0.00088 0.00045 -0.00079
Ge2 -0.00873 0.00606 -0.00138
Ge3 0.00010 -0.00038 -0.00224
Ge4 0.00748 -0.00516 0.00092
Sn1 0.00014 -0.00077 0.00007
Sn2 -0.21343 -0.02358 0.06021
Sn3 0.01455 -0.01988 -0.00517
Sn4 0.00002 0.00011 -0.00039

Sn2 moved by -0.01500 0.00000 -0.00001; energy -69521.141464
O1 -0.00092 0.00111 -0.00030
O2 -0.00242 0.00003 0.00500
O3 -0.00065 -0.00036 -0.00037
O4 0.00047 0.00011 -0.00070
O5 -0.00105 0.00001 -0.00013
O6 0.00058 -0.00025 -0.00231
O7 0.00725 -0.00040 -0.00042
O8 0.00035 0.00034 0.00004
O9 0.00050 -0.00106 -0.00032
O10 -0.00446 -0.00302 -0.00114
O11 0.00064 -0.00219 -0.00065
O12 0.00029 0.00060 -0.00078
O13 0.00036 -0.00049 -0.00100
O14 0.00579 0.00482 0.00291
O15 -0.04503 0.01895 -0.01378
O16 -0.00104 -0.00023 -0.00049
O17 0.00017 0.00007 0.00003
O18 -0.00113 -0.00170 0.00006
O19 0.00159 0.00240 0.00638
O20 -0.00026 -0.00063 0.00015
O21 0.00035 0.00016 -0.00030
O22 -0.00358 0.00721 -0.00556
O23 -0.00111 -0.00093 -0.00013
O24 0.00086 -0.00088 -0.00016
O25 0.00012 -0.00075 -0.00082
O26 0.00051 0.00019 -0.00089
O27 0.00280 -0.00216 -0.00881
O28 0.00003 -0.00019 0.00008
O29 -0.00010 -0.00059 0.00020
O30 0.00619 -0.00031 0.00105
O31 -0.00203 0.00035 -0.00168
O32 0.00004 0.00090 0.00013
O33 -0.00002 0.00063 -0.00064
O34 -0.02381 0.01657 0.01382
O35 -0.10258 -0.06607 0.05521
O36 -0.00012 -0.00086 0.00030
Si1 0.00352 0.00484 0.00000
Si2 -0.00099 -0.00121 -0.00170
Si3 -0.01949 -0.00406 -0.01840
Si4 0.00023 0.00011 0.00217
Si5 -0.00314 -0.00362 -0.00222
Si6 0.00315 0.00187 0.00066
Si7 0.00040 -0.00070 0.00231
Si8 0.00118 0.00084 -0.00183
Si9 -0.02002 -0.01375 0.01873
Si10 0.00085 0.00020 0.00219
Si11 0.00669 0.00135 0.00057
Si12 -0.00026 -0.00032 -0.00067
Ge1 -0.00094 0.00073 0.00055
Ge2 0.00773 -0.00568 0.00104
Ge3 0.00026 -0.00042 0.00091
Ge4 -0.00701 0.00618 0.00132
Sn1 0.00010 -0.00082 0.00104
Sn2 0.20428 0.02322 -0.05710
Sn3 -0.01510 0.01986 0.00592
Sn4 -0.00002 0.00001 0.00054

Sn2 moved by -0.00075 0.01498 0.00001; energy -69521.141914
O1 -0.00090 0.00114 -0.00034
O2 -0.00133 -0.00006 0.00577
O3 0.00066 -0.00602 -0.00081
O4 0.00081 0.00017 0.00008
O5 -0.00071 -0.00018 0.00306
O6 -0.00047 -0.00065 -0.00452
O7 0.00584 -0.00170 0.00510
O8 0.00048 0.00053 -0.00006
O9 0.00060 -0.00151 -0.00009
O10 -0.00048 -0.00892 -0.00559
O11 -0.00255 -0.00596 -0.00023
O12 0.00002 0.00039 -0.00005
O13 0.00039 0.00025 -0.00044
O14 0.00075 0.01251 0.00167
O15 -0.01990 0.02622 -0.00823
O16 -0.00085 -0.00014 0.00002
O17 -0.00011 -0.00026 0.00054
O18 -0.00446 -0.01591 0.00653
O19 -0.00739 0.00915 -0.00360
O20 -0.00101 -0.00172 0.00156
O21 0.00033 0.00127 0.00147
O22 0.00307 -0.01321 0.00638
O23 -0.00091 -0.00198 0.00503
O24 0.00020 0.00151 -0.00151
O25 0.00069 -0.00130 0.00049
O26 0.00314 0.00437 -0.00883
O27 -0.00281 0.00711 0.01487
O28 -0.00010 0.00012 0.00007
O29 0.00016 -0.00041 0.00035
O30 -0.00403 -0.01015 0.00843
O31 -0.00191 -0.01272 -0.00351
O32 -0.00007 0.00022 0.00012
O33 0.00022 0.00046 0.00041
O34 -0.01738 0.03142 0.01285
O35 0.06484 0.05615 -0.03146
O36 -0.00032 -0.00087 0.00096
Si1 -0.00226 0.02483 -0.00301
Si2 -0.00119 -0.00194 -0.00235
Si3 -0.00823 -0.01412 -0.01868
Si4 0.00019 -0.00075 -0.00037
Si5 0.00900 -0.00348 0.01016
Si6 -0.00112 0.00724 -0.00695
Si7 0.00001 -0.00012 0.00332
Si8 0.00119 -0.00028 -0.00326
Si9 0.00902 0.02345 -0.03649
Si10 0.00096 0.00173 0.00070
Si11 -0.00048 0.01741 -0.01133
Si12 -0.00059 -0.00003 -0.00008
Ge1 -0.00082 0.00124 -0.00051
Ge2 0.01347 0.00244 0.03453
Ge3 0.00057 0.00025 -0.00385
Ge4 0.00131 -0.01469 0.00086
Sn1 0.00014 -0.00095 0.00028
Sn2 -0.01646 -0.14699 0.03179
Sn3 -0.01925 0.03511 -0.00116
Sn4 0.00001 0.00032 -0.00006

Sn2 moved by 0.00075 -0.01498 -0.00001; energy -69521.141871
O1 -0.00053 0.00089 0.00089
O2 0.00185 -0.00030 -0.00687
O3 -0.00064 0.00791 0.00094
O4 0.00032 0.00017 -0.00104
O5 -0.00033 0.00089 -0.00242
O6 0.00167 0.00028 0.00373
O7 -0.00412 -0.00061 -0.00587
O8 -0.00024 -0.00014 0.00128
O9 0.00021 0.00017 0.00048
O10 0.00164 0.00880 0.00619
O11 0.00139 0.00568 0.00199
O12 0.00050 0.00072 -0.00105
O13 0.00035 -0.00147 -0.00106
O14 -0.00158 -0.01111 0.00011
O15 0.02263 -0.02731 0.00931
O16 -0.00096 -0.00030 0.00015
O17 0.00014 0.00017 0.00020
O18 0.00442 0.01672 -0.00736
O19 0.00676 -0.00796 0.00429
O20 0.00014 0.00010 -0.00003
O21 0.00042 -0.00028 -0.00073
O22 -0.00410 0.01437 -0.00695
O23 -0.00033 0.00078 -0.00344
O24 0.00013 -0.00176 -0.00034
O25 -0.00009 -0.00045 -0.00115
O26 -0.00311 -0.00375 0.00829
O27 0.00204 -0.00765 -0.01563
O28 0.00013 -0.00044 0.00044
O29 -0.00022 -0.00078 0.00040
O30 0.00527 0.01135 -0.00955
O31 0.00220 0.01346 0.00340
O32 0.00011 0.00119 0.00055
O33 0.00003 0.00074 -0.00045
O34 0.01872 -0.03557 -0.01747
O35 -0.06081 -0.05224 0.02839
O36 -0.00020 -0.00106 0.00042
Si1 0.00271 -0.02666 0.00168
Si2 -0.00085 -0.00002 -0.00293
Si3 0.00912 0.01608 0.02233
Si4 0.00004 0.00100 0.00383
Si5 -0.01031 0.00159 -0.01457
Si6 -0.00069 -0.00530 0.00445
Si7 0.00143 -0.00172 -0.00192
Si8 0.00118 0.00146 -0.00200
Si9 -0.01145 -0.02690 0.04145
Si10 0.00087 -0.00067 0.00174
Si11 0.00199 -0.01780 0.01274
Si12 -0.00007 0.00003 -0.00164
Ge1 -0.00099 -0.00005 0.00027
Ge2 -0.01468 -0.00204 -0.03530
Ge3 -0.00021 -0.00105 0.00253
Ge4 -0.00074 0.01575 0.00146
Sn1 0.00010 -0.00064 0.00083
Sn2 0.00936 0.15102 -0.02709
Sn3 0.01938 -0.03510 0.00190
Sn4 -0.00001 -0.00020 0.00021

Sn2 moved by -0.00084 -0.00141 0.01491; energy -69521.141896
O1 -0.00211 0.00153 -0.00356
O2 0.00225 0.00359 -0.00767
O3 0.00011 0.00311 0.00129
O4 -0.00076 0.00002 -0.00411
O5 0.00021 0.00021 -0.00830
O6 0.00069 -0.00212 -0.00651
O7 -0.00267 0.00310 -0.00473
O8 0.00135 0.00043 -0.00330
O9 0.00077 -0.00222 -0.00402
O10 0.00093 -0.00806 0.00214
O11 -0.00088 -0.00458 0.00528
O12 0.00103 0.00145 -0.00413
O13 0.00023 -0.00154 -0.00399
O14 -0.00274 -0.00558 -0.00167
O15 0.01790 -0.00162 0.03042
O16 -0.00219 -0.00077 -0.00552
O17 0.00171 0.00148 -0.00355
O18 -0.00280 -0.00110 0.01046
O19 -0.00403 -0.00118 -0.00232
O20 0.00069 -0.00024 -0.00289
O21 0.00053 -0.00049 -0.00411
O22 -0.00089 0.00830 -0.00096
O23 0.00018 -0.00053 -0.00444
O24 0.00066 -0.00159 -0.00927
O25 -0.00115 -0.00011 -0.00402
O26 0.00058 -0.00078 -0.00345
O27 0.00142 0.00113 -0.00619
O28 -0.00134 -0.00056 -0.00338
O29 0.00098 -0.00012 -0.00334
O30 0.00324 0.00491 -0.00050
O31 -0.00194 -0.00339 -0.00101
O32 -0.00007 -0.00044 -0.00269
O33 -0.00133 0.00038 -0.00572
O34 -0.00763 0.01072 0.03925
O35 -0.06766 -0.04835 0.05284
O36 0.00139 0.00081 -0.00358
Si1 -0.00283 0.00771 -0.01234
Si2 -0.00057 -0.00052 0.00606
Si3 0.01198 -0.00358 0.02455
Si4 0.00059 0.00131 0.01143
Si5 0.00442 0.01126 0.00006
Si6 -0.00265 -0.00825 0.01025
Si7 0.00003 -0.00043 0.00947
Si8 0.00058 -0.00007 0.00540
Si9 -0.01406 -0.02297 0.01730
Si10 0.00177 0.00069 0.00925
Si11 0.00111 -0.00158 0.00363
Si12 0.00025 0.00222 0.00878
Ge1 -0.00132 -0.00010 0.00771
Ge2 0.00111 0.01699 0.01621
Ge3 -0.00022 -0.00151 0.00789
Ge4 0.00026 0.00111 0.01418
Sn1 -0.00023 -0.00107 0.00566
Sn2 0.06936 0.04896 -0.14018
Sn3 -0.00580 -0.00573 -0.03307
Sn4 -0.00047 -0.00020 0.00500

Sn2 moved by 0.00084 0.00141 -0.01491; energy -69521.141877
O1 0.00067 0.00050 0.00411
O2 -0.00174 -0.00387 0.00653
O3 -0.00011 -0.00111 -0.00106
O4 0.00189 0.00032 0.00312
O5 -0.00125 0.00051 0.00889
O6 0.00052 0.00174 0.00576
O7 0.00441 -0.00533 0.00392
O8 -0.00111 -0.00005 0.00451
O9 0.00004 0.00089 0.00439
O10 0.00029 0.00785 -0.00137
O11 -0.00031 0.00424 -0.00344
O12 -0.00050 -0.00032 0.00302
O13 0.00050 0.00031 0.00247
O14 0.00189 0.00687 0.00349
O15 -0.01549 0.00057 -0.02961
O16 0.00037 0.00033 0.00567
O17 -0.00167 -0.00157 0.00428
O18 0.00282 0.00191 -0.01119
O19 0.00341 0.00238 0.00289
O20 -0.00156 -0.00138 0.00440
O21 0.00023 0.00147 0.00483
O22 -0.00013 -0.00716 0.00033
O23 -0.00141 -0.00070 0.00596
O24 -0.00032 0.00134 0.00741
O25 0.00174 -0.00164 0.00334
O26 -0.00052 0.00144 0.00287
O27 -0.00222 -0.00174 0.00542
O28 0.00136 0.00024 0.00388
O29 -0.00104 -0.00106 0.00408
O30 -0.00205 -0.00366 -0.00075
O31 0.00222 0.00418 0.00085
O32 0.00011 0.00186 0.00334
O33 0.00157 0.00083 0.00565
O34 0.00841 -0.01400 -0.04256
O35 0.07144 0.05297 -0.05445
O36 -0.00190 -0.00273 0.00495
Si1 0.00335 -0.00962 0.01068
Si2 -0.00146 -0.00143 -0.01132
Si3 -0.01089 0.00533 -0.02073
Si4 -0.00036 -0.00105 -0.00792
Si5 -0.00583 -0.01288 -0.00463
Si6 0.00085 0.00996 -0.01267
Si7 0.00142 -0.00141 -0.00808
Si8 0.00180 0.00126 -0.01062
Si9 0.01175 0.01982 -0.01206
Si10 0.00005 0.00037 -0.00678
Si11 0.00037 0.00118 -0.00205
Si12 -0.00091 -0.00223 -0.01048
Ge1 -0.00050 0.00128 -0.00793
Ge2 -0.00227 -0.01702 -0.01695
Ge3 0.00056 0.00072 -0.00916
Ge4 0.00027 -0.00006 -0.01194
Sn1 0.00047 -0.00052 -0.00452
Sn2 -0.07510 -0.04651 0.14228
Sn3 0.00540 0.00608 0.03379
Sn4 0.00047 0.00032 -0.00483

Sn3 moved by 0.01500 0.00000 0.00001; energy -69521.141367
O1 -0.00061 0.00091 0.00059
O2 0.00028 0.00093 -0.00071
O3 -0.00412 0.00321 0.00882
O4 0.00058 0.00020 -0.00038
O5 -0.00120 0.00130 0.00020
O6 0.00142 -0.00009 -0.00019
O7 -0.00057 -0.00277 -0.00489
O8 0.00003 0.00006 0.00096
O9 0.00043 -0.00043 0.00060
O10 0.00397 -0.00762 0.00598
O11 -0.00765 0.00185 -0.00224
O12 0.00029 0.00056 -0.00042
O13 0.00034 -0.00066 -0.00064
O14 0.00138 0.00108 0.00192
O15 0.02183 -0.01693 -0.01269
O16 -0.00083 -0.00023 0.00044
O17 -0.00009 -0.00012 0.00060
O18 0.11477 0.05515 -0.05452
O19 -0.00533 0.00047 0.00073
O20 -0.00068 -0.00102 0.00125
O21 0.00028 0.00087 0.00080
O22 0.00545 0.00199 0.00134
O23 -0.00088 -0.00030 0.00288
O24 0.00055 0.00020 -0.00073
O25 0.00049 -0.00100 0.00015
O26 0.00168 0.00041 -0.00501
O27 0.00036 0.00140 0.00035
O28 0.00005 -0.00007 0.00032
O29 -0.00003 -0.00057 0.00048
O30 -0.00098 0.00340 0.00253
O31 -0.00579 -0.00345 0.00000
O32 0.00003 0.00047 0.00045
O33 0.00023 0.00056 0.00040
O34 0.04392 -0.02723 0.01783
O35 0.00151 0.00330 -0.00020
O36 -0.00034 -0.00101 0.00091
Si1 0.02468 0.01233 -0.01794
Si2 -0.00097 -0.00075 -0.00322
Si3 -0.00523 0.00489 0.00256
Si4 0.00006 0.00020 0.00158
Si5 -0.00877 -0.00250 -0.00052
Si6 0.00540 -0.00546 -0.00140
Si7 0.00068 -0.00085 -0.00022
Si8 0.00121 0.00036 -0.00305
Si9 -0.00735 -0.00779 -0.00002
Si10 0.00085 0.00090 0.00056
Si11 0.00606 0.00231 -0.00072
Si12 -0.00046 0.00005 -0.00088
Ge1 -0.00090 0.00042 -0.00061
Ge2 0.01816 0.00465 0.01533
Ge3 0.00060 -0.00059 -0.00210
Ge4 -0.00319 -0.00136 0.00058
Sn1 0.00012 -0.00079 0.00024
Sn2 0.01455 -0.01746 -0.00606
Sn3 -0.21632 -0.00350 0.04819
Sn4 0.00002 0.00012 -0.00022

Sn3 moved by -0.01500 0.00000 -0.00001; energy -69521.141323
O1 -0.00083 0.00112 -0.00003
O2 0.00020 -0.00130 -0.00033
O3 0.00415 -0.00128 -0.00872
O4 0.00055 0.00014 -0.00059
O5 0.00015 -0.00059 0.00041
O6 -0.00021 -0.00027 -0.00058
O7 0.00235 0.00048 0.00398
O8 0.00021 0.00032 0.00026
O9 0.00039 -0.00089 -0.00022
O10 -0.00280 0.00760 -0.00536
O11 0.00648 -0.00211 0.00397
O12 0.00023 0.00056 -0.00068
O13 0.00039 -0.00056 -0.00087
O14 -0.00215 0.00032 -0.00011
O15 -0.02048 0.01687 0.01312
O16 -0.00099 -0.00021 -0.00028
O17 0.00012 0.00003 0.00014
O18 -0.12219 -0.05931 0.05821
O19 0.00463 0.00078 -0.00005
O20 -0.00019 -0.00060 0.00028
O21 0.00047 0.00012 -0.00006
O22 -0.00659 -0.00101 -0.00205
O23 -0.00039 -0.00090 -0.00131
O24 -0.00021 -0.00045 -0.00111
O25 0.00011 -0.00075 -0.00082
O26 -0.00166 0.00021 0.00446
O27 -0.00111 -0.00196 -0.00107
O28 -0.00003 -0.00025 0.00019
O29 -0.00003 -0.00061 0.00027
O30 0.00215 -0.00221 -0.00358
O31 0.00604 0.00420 -0.00004
O32 0.00001 0.00094 0.00021
O33 0.00001 0.00064 -0.00045
O34 -0.04621 0.02765 -0.02204
O35 -0.00060 -0.00080 -0.00093
O36 -0.00018 -0.00092 0.00048
Si1 -0.02427 -0.01458 0.01677
Si2 -0.00107 -0.00121 -0.00206
Si3 0.00592 -0.00296 0.00095
Si4 0.00017 0.00006 0.00190
Si5 0.00732 0.00067 -0.00395
Si6 -0.00712 0.00738 -0.00104
Si7 0.00076 -0.00100 0.00160
Si8 0.00116 0.00082 -0.00220
Si9 0.00465 0.00456 0.00503
Si10 0.00097 0.00016 0.00188
Si11 -0.00436 -0.00284 0.00211
Si12 -0.00020 -0.00006 -0.00084
Ge1 -0.00092 0.00076 0.00037
Ge2 -0.01929 -0.00408 -0.01607
Ge3 -0.00024 -0.00021 0.00079
Ge4 0.00372 0.00240 0.00173
Sn1 0.00012 -0.00080 0.00087
Sn2 -0.01510 0.01972 0.00711
Sn3 0.22599 0.00621 -0.05001
Sn4 -0.00001 0.00000 0.00037

Sn3 moved by -0.00075 0.01498 0.00001; energy -69521.141917
O1 -0.00027 0.00061 0.00138
O2 0.00441 0.00411 -0.01099
O3 -0.00203 0.01005 0.01387
O4 0.00048 0.00036 -0.00060
O5 -0.00052 0.00249 -0.00051
O6 0.00013 -0.00185 0.00473
O7 -0.00782 0.00673 -0.00680
O8 -0.00054 -0.00065 0.00162
O9 0.00027 0.00034 0.00140
O10 0.00407 -0.01269 0.00668
O11 -0.00356 -0.00999 0.00973
O12 0.00044 0.00072 -0.00053
O13 0.00029 -0.00110 -0.00084
O14 -0.00282 -0.01564 -0.00449
O15 -0.01390 0.03641 0.01612
O16 -0.00080 -0.00029 0.00073
O17 -0.00010 -0.00001 0.00077
O18 0.05096 0.03846 -0.02032
O19 0.00498 -0.00143 0.00621
O20 -0.00004 -0.00034 0.00012
O21 0.00056 -0.00034 0.00016
O22 -0.00340 -0.00781 -0.00794
O23 -0.00183 -0.00149 -0.00392
O24 -0.00003 -0.00065 0.00191
O25 0.00013 -0.00069 -0.00083
O26 -0.00156 -0.00014 0.00583
O27 0.00040 -0.00790 -0.00250
O28 0.00034 -0.00022 0.00095
O29 -0.00038 -0.00075 0.00103
O30 -0.00129 -0.00439 -0.00291
O31 0.00231 0.01222 -0.00039
O32 0.00009 0.00172 0.00077
O33 0.00021 0.00073 0.00007
O34 -0.02865 0.03591 -0.01619
O35 -0.00468 -0.01647 0.00651
O36 -0.00045 -0.00130 0.00105
Si1 0.00761 0.01811 -0.03580
Si2 -0.00101 0.00022 -0.00360
Si3 0.01364 0.00796 0.04156
Si4 -0.00009 0.00023 0.00247
Si5 -0.00102 0.01952 -0.01490
Si6 -0.00006 -0.01667 -0.00104
Si7 0.00141 -0.00070 -0.00323
Si8 0.00133 0.00141 -0.00321
Si9 -0.00352 0.02671 0.00398
Si10 0.00068 -0.00063 0.00123
Si11 0.01066 -0.00447 0.01511
Si12 -0.00026 -0.00105 -0.00329
Ge1 -0.00091 -0.00024 -0.00095
Ge2 -0.01078 -0.01303 -0.01908
Ge3 -0.00062 0.00036 0.00183
Ge4 -0.00019 0.00752 -0.00454
Sn1 0.00016 -0.00053 0.00025
Sn2 -0.02123 0.03620 -0.00295
Sn3 0.00871 -0.14546 0.02467
Sn4 0.00007 -0.00014 -0.00036

Sn3 moved by 0.00075 -0.01498 -0.00001; energy -69521.141935
O1 -0.00116 0.00142 -0.00081
O2 -0.00386 -0.00443 0.00982
O3 0.00201 -0.00809 -0.01361
O4 0.00065 -0.00002 -0.00036
O5 -0.00052 -0.00176 0.00116
O6 0.00109 0.00148 -0.00548
O7 0.00945 -0.00888 0.00591
O8 0.00077 0.00102 -0.00040
O9 0.00055 -0.00166 -0.00100
O10 -0.00282 0.01251 -0.00598
O11 0.00226 0.00961 -0.00795
O12 0.00009 0.00040 -0.00056
O13 0.00044 -0.00012 -0.00066
O14 0.00202 0.01695 0.00625
O15 0.01411 -0.03389 -0.01347
O16 -0.00102 -0.00014 -0.00055
O17 0.00013 -0.00008 -0.00002
O18 -0.05268 -0.03791 0.02050
O19 -0.00568 0.00276 -0.00559
O20 -0.00084 -0.00129 0.00143
O21 0.00019 0.00134 0.00060
O22 0.00247 0.00892 0.00746
O23 0.00061 0.00028 0.00556
O24 0.00036 0.00041 -0.00374
O25 0.00047 -0.00107 0.00018
O26 0.00161 0.00078 -0.00640
O27 -0.00119 0.00741 0.00184
O28 -0.00031 -0.00010 -0.00044
O29 0.00032 -0.00043 -0.00027
O30 0.00243 0.00550 0.00181
O31 -0.00198 -0.01154 0.00027
O32 -0.00005 -0.00031 -0.00010
O33 0.00004 0.00047 -0.00010
O34 0.02690 -0.03652 0.01252
O35 0.00575 0.01908 -0.00769
O36 -0.00007 -0.00063 0.00035
Si1 -0.00707 -0.01984 0.03428
Si2 -0.00103 -0.00217 -0.00170
Si3 -0.01274 -0.00599 -0.03750
Si4 0.00032 0.00002 0.00099
Si5 -0.00046 -0.02129 0.01047
Si6 -0.00172 0.01845 -0.00151
Si7 0.00003 -0.00113 0.00458
Si8 0.00104 -0.00024 -0.00206
Si9 0.00105 -0.03024 0.00083
Si10 0.00114 0.00170 0.00119
Si11 -0.00927 0.00421 -0.01374
Si12 -0.00040 0.00104 0.00156
Ge1 -0.00091 0.00142 0.00069
Ge2 0.00954 0.01339 0.01866
Ge3 0.00099 -0.00116 -0.00319
Ge4 0.00077 -0.00655 0.00683
Sn1 0.00008 -0.00107 0.00085
Sn2 0.01994 -0.03389 0.00405
Sn3 -0.00379 0.14162 -0.02623
Sn4 -0.00007 0.00026 0.00050

Sn3 moved by -0.00084 -0.00141 0.01491; energy -69521.141948
O1 -0.00218 0.00172 -0.00356
O2 0.00149 -0.00183 -0.00449
O3 0.00197 0.00136 -0.00588
O4 -0.00074 -0.00013 -0.00401
O5 0.00002 -0.00095 -0.00889
O6 0.00146 -0.00016 -0.00685
O7 -0.00307 -0.00331 -0.00396
O8 0.00149 0.00086 -0.00312
O9 0.00073 -0.00220 -0.00428
O10 -0.00032 0.00800 -0.00105
O11 0.00195 0.00275 0.00148
O12 0.00099 0.00134 -0.00410
O13 0.00030 -0.00170 -0.00375
O14 -0.00240 -0.00298 -0.00084
O15 -0.00348 0.01268 0.03723
O16 -0.00217 -0.00072 -0.00532
O17 0.00172 0.00147 -0.00354
O18 -0.06912 -0.03775 0.04876
O19 -0.00309 0.00509 -0.00246
O20 0.00057 -0.00062 -0.00306
O21 0.00061 -0.00060 -0.00374
O22 -0.00062 -0.00773 0.00137
O23 -0.00072 -0.00244 -0.00484
O24 0.00080 -0.00077 -0.00784
O25 -0.00106 -0.00027 -0.00398
O26 0.00161 0.00304 -0.00574
O27 -0.00025 0.00063 0.00070
O28 -0.00125 -0.00040 -0.00324
O29 0.00091 -0.00007 -0.00310
O30 -0.00005 -0.00316 0.00355
O31 -0.00158 -0.00364 -0.00169
O32 -0.00009 -0.00009 -0.00277
O33 -0.00130 0.00037 -0.00573
O34 0.02083 -0.01034 0.03326
O35 -0.00272 -0.00170 0.01088
O36 0.00129 0.00072 -0.00338
Si1 -0.01284 -0.01994 0.01398
Si2 -0.00047 -0.00084 0.00554
Si3 0.00216 0.01800 0.01748
Si4 0.00065 0.00183 0.01131
Si5 -0.00051 -0.00409 0.00250
Si6 -0.00123 0.00280 0.01214
Si7 -0.00004 -0.00131 0.00981
Si8 0.00067 -0.00014 0.00502
Si9 -0.00453 0.00999 -0.00919
Si10 0.00162 0.00078 0.00951
Si11 0.00669 0.00968 0.00336
Si12 0.00012 0.00139 0.00813
Ge1 -0.00134 0.00015 0.00774
Ge2 0.00978 -0.00528 0.01960
Ge3 -0.00037 -0.00041 0.00769
Ge4 -0.00129 -0.00598 0.01008
Sn1 -0.00022 -0.00099 0.00551
Sn2 -0.00480 -0.00299 -0.03260
Sn3 0.06389 0.04120 -0.13456
Sn4 -0.00045 -0.00028 0.00493

Sn3 moved by 0.00084 0.00141 -0.01491; energy -69521.141938
O1 0.00076 0.00031 0.00415
O2 -0.00098 0.00146 0.00340
O3 -0.00193 0.00066 0.00613
O4 0.00188 0.00047 0.00305
O5 -0.00107 0.00167 0.00954
O6 -0.00026 -0.00019 0.00618
O7 0.00472 0.00111 0.00316
O8 -0.00127 -0.00049 0.00437
O9 0.00008 0.00089 0.00469
O10 0.00156 -0.00813 0.00180
O11 -0.00314 -0.00322 0.00047
O12 -0.00047 -0.00022 0.00302
O13 0.00044 0.00047 0.00226
O14 0.00161 0.00427 0.00266
O15 0.00432 -0.01165 -0.03627
O16 0.00036 0.00029 0.00552
O17 -0.00169 -0.00157 0.00431
O18 0.06653 0.03717 -0.04937
O19 0.00239 -0.00386 0.00311
O20 -0.00144 -0.00100 0.00462
O21 0.00014 0.00160 0.00450
O22 -0.00039 0.00895 -0.00202
O23 -0.00051 0.00125 0.00645
O24 -0.00047 0.00052 0.00603
O25 0.00166 -0.00148 0.00334
O26 -0.00156 -0.00246 0.00520
O27 -0.00053 -0.00119 -0.00145
O28 0.00128 0.00008 0.00376
O29 -0.00097 -0.00112 0.00387
O30 0.00121 0.00435 -0.00473
O31 0.00191 0.00439 0.00152
O32 0.00013 0.00151 0.00345
O33 0.00155 0.00083 0.00572
O34 -0.02211 0.00962 -0.03639
O35 0.00373 0.00428 -0.01216
O36 -0.00183 -0.00266 0.00479
Si1 0.01310 0.01781 -0.01568
Si2 -0.00157 -0.00111 -0.01087
Si3 -0.00131 -0.01566 -0.01360
Si4 -0.00042 -0.00158 -0.00788
Si5 -0.00089 0.00233 -0.00711
Si6 -0.00053 -0.00097 -0.01464
Si7 0.00150 -0.00054 -0.00852
Si8 0.00171 0.00133 -0.01031
Si9 0.00202 -0.01347 0.01438
Si10 0.00020 0.00028 -0.00712
Si11 -0.00525 -0.01018 -0.00187
Si12 -0.00079 -0.00140 -0.00991
Ge1 -0.00047 0.00104 -0.00803
Ge2 -0.01115 0.00587 -0.02023
Ge3 0.00073 -0.00039 -0.00905
Ge4 0.00185 0.00711 -0.00784
Sn1 0.00046 -0.00060 -0.00443
Sn2 0.00408 0.00494 0.03377
Sn3 -0.05939 -0.04211 0.13507
Sn4 0.00046 0.00040 -0.00481

Sn4 moved by 0.01500 0.00000 0.00001; energy -69521.141338
O1 -0.00205 -0.00080 -0.00443
O2 0.00014 -0.00032 -0.00007
O3 0.00003 0.00124 0.00066
O4 0.00393 -0.00670 0.00470
O5 0.00032 0.00051 0.00051
O6 -0.00020 0.00091 -0.00027
O7 0.00100 -0.00125 -0.00001
O8 0.00005 0.00124 0.00060
O9 -0.00316 0.00257 0.00826
O10 0.00065 -0.00003 0.00056
O11 -0.00059 -0.00017 0.00114
O12 -0.00568 0.00375 -0.00393
O13 0.00240 -0.00006 0.00033
O14 -0.00043 0.00064 0.00111
O15 0.00081 -0.00017 0.00065
O16 0.02155 -0.01844 -0.01355
O17 0.11870 0.06066 -0.04642
O18 -0.00013 0.00030 -0.00001
O19 -0.00013 0.00051 0.00092
O20 0.00102 -0.00094 -0.00500
O21 0.00124 0.00196 0.00088
O22 -0.00041 0.00065 -0.00011
O23 -0.00027 -0.00032 0.00127
O24 0.00002 0.00013 0.00129
O25 -0.00539 -0.00152 0.00039
O26 -0.00024 0.00009 0.00027
O27 -0.00048 0.00007 0.00014
O28 0.00655 0.00208 0.00219
O29 -0.00191 0.00224 0.00281
O30 0.00053 0.00057 -0.00034
O31 0.00015 0.00023 0.00015
O32 -0.00672 -0.00329 -0.00102
O33 0.04357 -0.02440 0.02049
O34 0.00016 -0.00088 -0.00062
O35 0.00035 0.00116 -0.00024
O36 0.00068 0.00094 0.00058
Si1 0.00032 -0.00116 -0.00152
Si2 -0.00716 0.00344 -0.00235
Si3 0.00048 0.00122 0.00102
Si4 -0.00821 -0.00168 0.00272
Si5 -0.00080 -0.00083 -0.00273
Si6 -0.00095 0.00102 -0.00246
Si7 0.00739 -0.00760 0.00099
Si8 -0.00435 -0.00599 -0.00450
Si9 -0.00123 -0.00183 0.00188
Si10 0.02186 0.00412 0.01976
Si11 0.00064 -0.00023 0.00039
Si12 0.00485 0.00312 -0.00128
Ge1 0.02346 0.01042 -0.01446
Ge2 -0.00066 0.00049 -0.00116
Ge3 -0.00398 -0.00168 -0.00165
Ge4 0.00071 0.00036 -0.00040
Sn1 0.01597 -0.02097 -0.00580
Sn2 -0.00036 0.00106 0.00005
Sn3 -0.00018 0.00018 -0.00004
Sn4 -0.22386 -0.00653 0.03768

Sn4 moved by -0.01500 0.00000 -0.00001; energy -69521.141389
O1 0.00053 0.00288 0.00502
O2 0.00038 -0.00002 -0.00105
O3 -0.00003 0.00073 -0.00047
O4 -0.00275 0.00696 -0.00559
O5 -0.00135 0.00021 0.00013
O6 0.00142 -0.00126 -0.00046
O7 0.00068 -0.00099 -0.00088
O8 0.00021 -0.00082 0.00054
O9 0.00394 -0.00385 -0.00779
O10 0.00057 -0.00010 0.00014
O11 -0.00059 -0.00013 0.00064
O12 0.00624 -0.00262 0.00286
O13 -0.00171 -0.00125 -0.00189
O14 -0.00038 0.00067 0.00066
O15 0.00055 -0.00021 -0.00044
O16 -0.02330 0.01757 0.01342
O17 -0.11091 -0.05560 0.04343
O18 0.00020 0.00055 -0.00081
O19 -0.00052 0.00072 -0.00020
O20 -0.00186 -0.00068 0.00652
O21 -0.00051 -0.00096 -0.00014
O22 -0.00060 0.00049 -0.00047
O23 -0.00096 -0.00089 0.00032
O24 0.00034 -0.00039 -0.00311
O25 0.00603 -0.00022 -0.00103
O26 0.00028 0.00053 -0.00081
O27 -0.00029 -0.00063 -0.00086
O28 -0.00640 -0.00223 -0.00155
O29 0.00183 -0.00349 -0.00211
O30 0.00061 0.00057 -0.00078
O31 0.00015 0.00054 -0.00027
O32 0.00682 0.00471 0.00160
O33 -0.04104 0.02357 -0.01863
O34 -0.00011 -0.00085 -0.00173
O35 0.00061 0.00137 -0.00094
O36 -0.00114 -0.00285 0.00076
Si1 0.00024 -0.00084 0.00004
Si2 0.00532 -0.00534 -0.00262
Si3 0.00040 0.00076 0.00281
Si4 0.00841 0.00200 0.00071
Si5 -0.00066 -0.00092 -0.00180
Si6 -0.00081 0.00081 -0.00004
Si7 -0.00598 0.00567 0.00032
Si8 0.00689 0.00708 -0.00074
Si9 -0.00131 -0.00151 0.00314
Si10 -0.02013 -0.00332 -0.01719
Si11 0.00087 -0.00018 0.00109
Si12 -0.00572 -0.00297 -0.00036
Ge1 -0.02510 -0.00898 0.01394
Ge2 -0.00054 -0.00012 0.00056
Ge3 0.00435 0.00091 0.00031
Ge4 -0.00017 0.00070 0.00268
Sn1 -0.01595 0.01921 0.00688
Sn2 -0.00040 0.00103 0.00099
Sn3 -0.00020 0.00004 0.00086
Sn4 0.21353 0.00395 -0.03558

Sn4 moved by -0.00075 0.01498 0.00001; energy -69521.141967
O1 -0.00939 0.00873 -0.00616
O2 -0.00036 -0.00101 0.00035
O3 -0.00008 0.00186 0.00123
O4 0.00375 -0.01189 0.00420
O5 -0.00105 -0.00129 0.00509
O6 0.00049 0.00206 -0.00124
O7 0.00126 -0.00153 0.00053
O8 0.00426 0.00443 -0.00999
O9 -0.00130 0.00895 0.01207
O10 0.00049 0.00016 0.00020
O11 -0.00040 0.00004 0.00088
O12 -0.00197 -0.00912 0.00810
O13 -0.00159 -0.01649 -0.00589
O14 -0.00047 0.00018 0.00075
O15 0.00076 -0.00026 0.00061
O16 -0.01531 0.03108 0.01184
O17 0.05232 0.03771 -0.01723
O18 -0.00006 0.00050 -0.00008
O19 -0.00048 0.00071 -0.00026
O20 -0.00184 -0.00088 0.00815
O21 0.00106 -0.00768 -0.00160
O22 -0.00019 0.00052 0.00034
O23 -0.00081 -0.00122 0.00372
O24 -0.00113 -0.00117 -0.00605
O25 0.00616 -0.00226 0.00602
O26 0.00048 0.00084 -0.00108
O27 -0.00017 -0.00119 -0.00065
O28 -0.00286 -0.00963 -0.00715
O29 -0.00200 -0.00656 -0.00157
O30 0.00022 0.00043 0.00002
O31 0.00019 0.00144 0.00032
O32 0.00244 0.01407 0.00077
O33 -0.02319 0.03348 -0.01208
O34 0.00008 -0.00076 -0.00121
O35 0.00032 0.00095 -0.00029
O36 -0.00580 -0.01981 0.00812
Si1 0.00030 -0.00188 -0.00147
Si2 0.01237 0.00594 0.03704
Si3 0.00047 0.00216 0.00117
Si4 0.00019 0.01939 -0.01045
Si5 -0.00096 -0.00080 -0.00146
Si6 -0.00037 0.00124 -0.00484
Si7 0.00187 -0.01850 0.00206
Si8 -0.00152 0.03181 -0.00257
Si9 -0.00114 -0.00084 0.00207
Si10 -0.01071 -0.01481 -0.02099
Si11 0.00090 -0.00134 -0.00159
Si12 0.01049 -0.00401 0.01434
Ge1 0.00448 0.01834 -0.03137
Ge2 -0.00086 -0.00095 -0.00004
Ge3 -0.00012 0.00731 -0.00748
Ge4 -0.00065 0.00148 0.00398
Sn1 -0.02121 0.03650 -0.00104
Sn2 -0.00033 0.00130 0.00031
Sn3 -0.00013 -0.00009 0.00008
Sn4 0.00306 -0.13760 0.02152

Sn4 moved by 0.00075 -0.01498 -0.00001; energy -69521.141946
O1 0.00800 -0.00677 0.00672
O2 0.00088 0.00068 -0.00148
O3 0.00008 0.00011 -0.00104
O4 -0.00265 0.01228 -0.00517
O5 0.00000 0.00202 -0.00444
O6 0.00072 -0.00243 0.00048
O7 0.00042 -0.00070 -0.00143
O8 -0.00405 -0.00406 0.01125
O9 0.00213 -0.01026 -0.01174
O10 0.00072 -0.00029 0.00050
O11 -0.00077 -0.00033 0.00089
O12 0.00263 0.01032 -0.00919
O13 0.00230 0.01524 0.00440
O14 -0.00034 0.00112 0.00101
O15 0.00059 -0.00012 -0.00041
O16 0.01467 -0.03412 -0.01400
O17 -0.05043 -0.03740 0.01712
O18 0.00012 0.00035 -0.00075
O19 -0.00017 0.00052 0.00097
O20 0.00096 -0.00076 -0.00659
O21 -0.00029 0.00859 0.00228
O22 -0.00081 0.00062 -0.00093
O23 -0.00042 0.00000 -0.00212
O24 0.00145 0.00092 0.00416
O25 -0.00552 0.00041 -0.00657
O26 -0.00043 -0.00021 0.00052
O27 -0.00059 0.00062 -0.00009
O28 0.00281 0.00934 0.00755
O29 0.00195 0.00541 0.00231
O30 0.00092 0.00070 -0.00114
O31 0.00011 -0.00066 -0.00044
O32 -0.00243 -0.01255 -0.00009
O33 0.02519 -0.03337 0.01336
O34 -0.00004 -0.00097 -0.00115
O35 0.00065 0.00159 -0.00089
O36 0.00515 0.01780 -0.00672
Si1 0.00025 -0.00012 0.00000
Si2 -0.01441 -0.00788 -0.04252
Si3 0.00042 -0.00019 0.00267
Si4 0.00009 -0.01909 0.01383
Si5 -0.00050 -0.00094 -0.00304
Si6 -0.00139 0.00058 0.00234
Si7 -0.00040 0.01669 -0.00066
Si8 0.00380 -0.03038 -0.00248
Si9 -0.00141 -0.00248 0.00296
Si10 0.01255 0.01585 0.02324
Si11 0.00062 0.00093 0.00306
Si12 -0.01100 0.00383 -0.01595
Ge1 -0.00629 -0.01737 0.03115
Ge2 -0.00034 0.00130 -0.00054
Ge3 0.00043 -0.00800 0.00615
Ge4 0.00119 -0.00042 -0.00165
Sn1 0.02200 -0.03832 0.00208
Sn2 -0.00043 0.00078 0.00074
Sn3 -0.00025 0.00031 0.00075
Sn4 -0.00844 0.14130 -0.01924

Sn4 moved by -0.00084 -0.00141 0.01491; energy -69521.142033
O1 -0.00506 -0.00055 -0.00357
O2 0.00165 0.00056 -0.00435
O3 0.00027 -0.00026 -0.00441
O4 0.00037 0.00654 -0.00021
O5 0.00035 0.00032 -0.00572
O6 0.00131 -0.00127 -0.00957
O7 -0.00066 -0.00035 -0.00432
O8 0.00155 -0.00095 -0.00386
O9 0.00193 0.00034 -0.00412
O10 -0.00068 -0.00018 -0.00316
O11 0.00027 0.00060 -0.00268
O12 0.00124 0.00255 0.00068
O13 -0.00161 -0.00500 -0.00294
O14 -0.00043 -0.00063 -0.00221
O15 -0.00064 -0.00077 -0.00537
O16 -0.00523 0.01087 0.03635
O17 -0.05370 -0.03123 0.03758
O18 0.00178 0.00216 -0.00477
O19 -0.00155 0.00115 -0.00304
O20 0.00120 0.00223 -0.00586
O21 0.00074 0.00184 0.00204
O22 -0.00175 0.00041 -0.00361
O23 0.00006 -0.00108 -0.00602
O24 -0.00009 -0.00201 -0.00602
O25 -0.00315 0.00389 -0.00301
O26 0.00103 0.00054 -0.00374
O27 -0.00021 -0.00116 -0.00418
O28 0.00008 -0.00875 0.00303
O29 -0.00040 -0.00443 0.00547
O30 0.00156 0.00108 -0.00384
O31 0.00007 -0.00050 -0.00300
O32 -0.00286 -0.00453 -0.00162
O33 0.02209 -0.00889 0.03746
O34 -0.00125 -0.00111 -0.00654
O35 0.00203 0.00300 -0.00470
O36 -0.00341 -0.00396 0.01231
Si1 -0.00026 -0.00177 0.00730
Si2 0.00123 0.01511 0.01527
Si3 0.00100 0.00122 0.01035
Si4 -0.00113 -0.00160 0.00629
Si5 -0.00045 0.00081 0.00753
Si6 -0.00134 0.00016 0.00787
Si7 0.00058 -0.00029 0.01362
Si8 -0.00287 0.01195 -0.01590
Si9 -0.00178 -0.00249 0.00984
Si10 0.01323 -0.00478 0.02262
Si11 0.00104 0.00121 0.00917
Si12 0.00669 0.01126 0.00038
Ge1 -0.01193 -0.01607 0.00981
Ge2 -0.00006 0.00045 0.00761
Ge3 -0.00164 -0.00848 0.00875
Ge4 -0.00032 0.00047 0.00869
Sn1 -0.00463 -0.00471 -0.03424
Sn2 -0.00085 0.00086 0.00546
Sn3 -0.00049 -0.00032 0.00529
Sn4 0.04711 0.03658 -0.12414

Sn4 moved by 0.00084 0.00141 -0.01491; energy -69521.142031
O1 0.00368 0.00254 0.00405
O2 -0.00111 -0.00089 0.00320
O3 -0.00027 0.00222 0.00458
O4 0.00073 -0.00616 -0.00080
O5 -0.00139 0.00038 0.00628
O6 -0.00009 0.00091 0.00882
O7 0.00234 -0.00188 0.00341
O8 -0.00131 0.00137 0.00506
O9 -0.00114 -0.00172 0.00445
O10 0.00189 0.00005 0.00385
O11 -0.00145 -0.00090 0.00445
O12 -0.00067 -0.00125 -0.00194
O13 0.00232 0.00381 0.00139
O14 -0.00038 0.00193 0.00397
O15 0.00199 0.00038 0.00555
O16 0.00398 -0.01278 -0.03705
O17 0.05542 0.03201 -0.03661
O18 -0.00171 -0.00130 0.00392
O19 0.00090 0.00008 0.00374
O20 -0.00207 -0.00380 0.00737
O21 0.00001 -0.00083 -0.00126
O22 0.00074 0.00073 0.00302
O23 -0.00129 -0.00013 0.00759
O24 0.00042 0.00174 0.00418
O25 0.00381 -0.00565 0.00243
O26 -0.00098 0.00008 0.00318
O27 -0.00056 0.00060 0.00344
O28 -0.00003 0.00837 -0.00243
O29 0.00033 0.00320 -0.00464
O30 -0.00040 0.00007 0.00271
O31 0.00023 0.00127 0.00286
O32 0.00285 0.00594 0.00234
O33 -0.02042 0.00902 -0.03662
O34 0.00129 -0.00062 0.00416
O35 -0.00106 -0.00046 0.00351
O36 0.00285 0.00198 -0.01083
Si1 0.00081 -0.00023 -0.00874
Si2 -0.00322 -0.01744 -0.02066
Si3 -0.00012 0.00074 -0.00647
Si4 0.00133 0.00187 -0.00274
Si5 -0.00101 -0.00255 -0.01202
Si6 -0.00043 0.00167 -0.01030
Si7 0.00085 -0.00153 -0.01227
Si8 0.00520 -0.01066 0.01046
Si9 -0.00077 -0.00084 -0.00479
Si10 -0.01122 0.00560 -0.02016
Si11 0.00047 -0.00161 -0.00765
Si12 -0.00728 -0.01115 -0.00216
Ge1 0.01035 0.01736 -0.00982
Ge2 -0.00113 -0.00009 -0.00817
Ge3 0.00196 0.00759 -0.01002
Ge4 0.00086 0.00060 -0.00638
Sn1 0.00483 0.00325 0.03525
Sn2 0.00009 0.00123 -0.00439
Sn3 0.00011 0.00054 -0.00445
Sn4 -0.05116 -0.03465 0.12419
```

The force constants are Φ(iα, jβ) = −ΔF(jβ)/Δu(iα), with the forces at rest taken off. In the first cell the force on O1 changes by -0.58143 eV/Å along its shift, so its spring that way is 0.58143/0.015 = 38.762 eV/Å² from this one sense. The two senses are averaged, and symmetry supplies the other atoms.

An exact Φ is symmetric, and each row sums to zero over the atoms, since moving the whole crystal costs nothing. The raw one is asymmetric by 0.0016 eV/Å² in root mean square and 0.022 at most, and its sums miss zero by up to 0.00066. Both faults were taken out. That repair, weighted by the masses and applied to a mode's eigenvector, measures the mode's noise, which is taken as no less than the root-mean-square asymmetry divided by the mode's mean mass, weighted by the squared displacements. For the lowest mode its size is 0.000182 eV/Å²/amu, which is worth 521.47 × √0.000182 = 7.0 cm⁻¹. A mode whose frequency is under its own noise can't be told from zero.

Each site's own block of Φ gives the springs that hold it when all other atoms stand still, and the frequencies at which it would rattle alone:

| Site | Atoms | Principal springs (eV/Å²) | Lone frequencies (cm⁻¹) |
| --- | --- | --- | --- |
| O1 | 1 | 5.54 10.22 56.75 | 307 417 982 |
| O2 | 1 | 5.38 13.18 55.12 | 302 473 968 |
| O3 | 1 | 5.97 13.20 56.92 | 319 474 984 |
| O4 | 1 | 5.49 15.60 43.46 | 306 515 859 |
| O5 | 1 | 5.63 11.04 62.70 | 309 433 1032 |
| O6 | 1 | 5.56 10.90 64.07 | 307 430 1044 |
| O7 | 1 | 5.50 9.58 58.05 | 306 403 993 |
| O8 | 1 | 5.39 13.52 53.97 | 303 479 958 |
| O9 | 1 | 4.42 12.93 51.54 | 274 469 936 |
| O10 | 1 | 6.57 14.70 51.80 | 334 500 938 |
| O11 | 1 | 6.14 14.49 54.08 | 323 496 959 |
| O12 | 1 | 4.90 14.56 47.56 | 288 497 899 |
| O13 | 1 | 5.62 11.87 60.04 | 309 449 1010 |
| O14 | 1 | 5.62 10.34 62.13 | 309 419 1028 |
| O15 | 1 | 5.07 10.11 38.17 | 293 415 805 |
| O16 | 1 | 4.99 10.33 38.25 | 291 419 806 |
| O17 | 1 | 2.57 6.59 40.29 | 209 335 828 |
| O18 | 1 | 4.08 7.38 47.40 | 263 354 898 |
| O19 | 1 | 3.24 11.86 42.39 | 235 449 849 |
| O20 | 1 | 4.30 14.84 45.13 | 270 502 876 |
| O21 | 1 | 4.77 12.51 51.28 | 285 461 934 |
| O22 | 1 | 6.65 15.75 49.02 | 336 517 913 |
| O23 | 1 | 4.94 12.03 54.14 | 290 452 959 |
| O24 | 1 | 4.47 12.30 53.41 | 276 457 953 |
| O25 | 1 | 4.42 10.85 49.34 | 274 429 916 |
| O26 | 1 | 3.15 14.61 39.76 | 231 498 822 |
| O27 | 1 | 4.64 13.59 48.97 | 281 481 912 |
| O28 | 1 | 6.64 15.18 51.10 | 336 508 932 |
| O29 | 1 | 6.00 14.95 53.97 | 319 504 958 |
| O30 | 1 | 6.02 14.83 55.08 | 320 502 968 |
| O31 | 1 | 4.13 12.17 52.33 | 265 455 943 |
| O32 | 1 | 5.53 11.51 59.23 | 307 442 1003 |
| O33 | 1 | 4.93 10.27 38.48 | 290 418 809 |
| O34 | 1 | 3.35 9.86 33.89 | 239 409 759 |
| O35 | 1 | 3.82 6.90 49.05 | 255 343 913 |
| O36 | 1 | 3.90 7.47 47.97 | 257 356 903 |
| Si1 | 1 | 41.88 44.12 55.85 | 637 654 735 |
| Si2 | 1 | 45.51 46.47 49.12 | 664 671 690 |
| Si3 | 1 | 45.55 47.28 49.32 | 664 677 691 |
| Si4 | 1 | 43.33 49.29 50.39 | 648 691 699 |
| Si5 | 1 | 45.99 49.70 50.62 | 667 694 700 |
| Si6 | 1 | 43.50 46.37 54.11 | 649 670 724 |
| Si7 | 1 | 43.37 45.99 54.05 | 648 667 723 |
| Si8 | 1 | 40.60 44.06 56.51 | 627 653 740 |
| Si9 | 1 | 39.94 43.91 56.47 | 622 652 739 |
| Si10 | 1 | 43.70 44.91 49.04 | 650 659 689 |
| Si11 | 1 | 45.57 47.90 49.79 | 664 681 694 |
| Si12 | 1 | 44.98 47.61 50.55 | 660 679 700 |
| Ge1 | 1 | 32.31 36.31 47.30 | 348 369 421 |
| Ge2 | 1 | 35.41 37.30 42.31 | 364 374 398 |
| Ge3 | 1 | 35.67 37.30 44.91 | 365 374 410 |
| Ge4 | 1 | 34.68 35.55 45.97 | 360 365 415 |
| Sn1 | 1 | 6.43 9.80 16.44 | 121 150 194 |
| Sn2 | 1 | 6.44 9.60 16.96 | 121 148 197 |
| Sn3 | 1 | 6.43 10.25 16.35 | 121 153 194 |
| Sn4 | 1 | 6.60 9.86 15.50 | 123 150 188 |

#### The modes

Dividing Φ by the square roots of the two masses gives the dynamical matrix, whose eigenvalues are the squared frequencies. Three are the crystal's rigid translations, which leaves 165 optical modes. The matrix was first split by the point group's representations, so that each mode has a label however close two frequencies lie. By symmetry the optical modes are 165A, allowed in both Raman and infrared spectra.

For the highest mode the eigenvalue is 5.2865 eV/Å²/amu, and 521.47 × √5.2865 = 1199.0 cm⁻¹. These are transverse frequencies, without the field of a long polar wave. The number of atoms that take part is the inverse of the sum of the squares of their shares of the kinetic energy.

| Mode | cm⁻¹ | THz | Symmetry | Allowed in | Atoms taking part | Kinetic energy and motion |
| --- | --- | --- | --- | --- | --- | --- |
| 1 | 31.7 | 0.95 | A | Raman and infrared | 23.6 | O 36%, Sn 30%, Ge 20% |
| 2 | 38.1 | 1.14 | A | Raman and infrared | 31.4 | O 37%, Si 23%, Sn 22% |
| 3 | 42.9 | 1.29 | A | Raman and infrared | 12.0 | Sn 55%, O 26% |
| 4 | 43.4 | 1.30 | A | Raman and infrared | 29.1 | O 45%, Ge 25%, Si 21% |
| 5 | 47.3 | 1.42 | A | Raman and infrared | 33.9 | O 45%, Si 21%, Sn 19% |
| 6 | 52.1 | 1.56 | A | Raman and infrared | 26.0 | O 53%, Si 27% |
| 7 | 56.5 | 1.69 | A | Raman and infrared | 25.4 | O 45%, Ge 27% |
| 8 | 61.5 | 1.84 | A | Raman and infrared | 39.0 | O 61%, Si 25% |
| 9 | 66.3 | 1.99 | A | Raman and infrared | 26.5 | O 57%, Si 18%, Sn 16% |
| 10 | 68.4 | 2.05 | A | Raman and infrared | 29.4 | O 51%, Si 18%, Sn 18% |
| 11 | 72.5 | 2.17 | A | Raman and infrared | 14.9 | Sn 47%, O 36% |
| 12 | 74.0 | 2.22 | A | Raman and infrared | 19.3 | Sn 38%, O 37%, Si 20% |
| 13 | 75.6 | 2.27 | A | Raman and infrared | 24.4 | O 38%, Sn 31%, Ge 16% |
| 14 | 83.8 | 2.51 | A | Raman and infrared | 13.8 | Sn 48%, O 43% |
| 15 | 88.5 | 2.65 | A | Raman and infrared | 10.0 | Sn 57%, O 30% |
| 16 | 90.6 | 2.72 | A | Raman and infrared | 19.9 | O 41%, Sn 35%, Ge 15% |
| 17 | 94.9 | 2.84 | A | Raman and infrared | 18.0 | O 42%, Sn 42% |
| 18 | 103.2 | 3.09 | A | Raman and infrared | 25.8 | O 73% |
| 19 | 106.6 | 3.20 | A | Raman and infrared | 20.9 | O 64%, Sn 17% |
| 20 | 109.8 | 3.29 | A | Raman and infrared | 18.9 | O 47%, Sn 34% |
| 21 | 114.7 | 3.44 | A | Raman and infrared | 17.2 | O 49%, Sn 24%, Ge 16% |
| 22 | 121.5 | 3.64 | A | Raman and infrared | 18.3 | O 38%, Sn 35% |
| 23 | 122.3 | 3.67 | A | Raman and infrared | 21.1 | O 52%, Sn 28% |
| 24 | 126.7 | 3.80 | A | Raman and infrared | 21.9 | O 51%, Sn 26% |
| 25 | 134.0 | 4.02 | A | Raman and infrared | 17.6 | O 49%, Sn 31% |
| 26 | 138.3 | 4.15 | A | Raman and infrared | 19.7 | O 64%, Sn 19% |
| 27 | 140.7 | 4.22 | A | Raman and infrared | 17.4 | O 53%, Sn 33% |
| 28 | 144.4 | 4.33 | A | Raman and infrared | 18.6 | O 55%, Sn 27% |
| 29 | 149.2 | 4.47 | A | Raman and infrared | 27.9 | O 54%, Sn 17% |
| 30 | 150.8 | 4.52 | A | Raman and infrared | 25.8 | O 70% |
| 31 | 153.1 | 4.59 | A | Raman and infrared | 14.7 | O 68%, Ge 15% |
| 32 | 164.0 | 4.92 | A | Raman and infrared | 16.2 | Sn 43%, O 43% |
| 33 | 165.2 | 4.95 | A | Raman and infrared | 29.5 | O 70% |
| 34 | 166.4 | 4.99 | A | Raman and infrared | 28.4 | O 60%, Sn 18% |
| 35 | 170.0 | 5.10 | A | Raman and infrared | 22.3 | O 54%, Sn 23% |
| 36 | 173.3 | 5.20 | A | Raman and infrared | 14.7 | O 55%, Sn 31% |
| 37 | 174.3 | 5.23 | A | Raman and infrared | 21.2 | O 73% |
| 38 | 181.3 | 5.44 | A | Raman and infrared | 27.8 | O 65%, Si 16% |
| 39 | 189.9 | 5.69 | A | Raman and infrared | 28.8 | O 62% |
| 40 | 196.2 | 5.88 | A | Raman and infrared | 26.8 | O 68% |
| 41 | 214.5 | 6.43 | A | Raman and infrared | 27.7 | O 68% |
| 42 | 216.3 | 6.48 | A | Raman and infrared | 14.7 | O 65%, Ge 18% |
| 43 | 218.0 | 6.53 | A | Raman and infrared | 9.7 | O 46%, Ge 41% |
| 44 | 228.8 | 6.86 | A | Raman and infrared | 23.4 | O 63%, Ge 22% |
| 45 | 232.3 | 6.96 | A | Raman and infrared | 17.7 | O 58%, Ge 25% |
| 46 | 236.9 | 7.10 | A | Raman and infrared | 20.1 | O 81% |
| 47 | 240.1 | 7.20 | A | Raman and infrared | 29.4 | O 72%, Si 16% |
| 48 | 242.5 | 7.27 | A | Raman and infrared | 16.0 | O 78% |
| 49 | 251.5 | 7.54 | A | Raman and infrared | 9.5 | O 79% |
| 50 | 254.5 | 7.63 | A | Raman and infrared | 24.8 | O 68%, Si 16% |
| 51 | 258.3 | 7.74 | A | Raman and infrared | 23.1 | O 67%, Ge 20% |
| 52 | 263.9 | 7.91 | A | Raman and infrared | 23.0 | O 63%, Ge 24% |
| 53 | 267.3 | 8.01 | A | Raman and infrared | 12.2 | O 72% |
| 54 | 271.6 | 8.14 | A | Raman and infrared | 18.4 | O 65%, Ge 17% |
| 55 | 278.6 | 8.35 | A | Raman and infrared | 26.9 | O 77%, Si 16% |
| 56 | 283.9 | 8.51 | A | Raman and infrared | 18.5 | O 75%, Si 17% |
| 57 | 289.0 | 8.66 | A | Raman and infrared | 16.0 | O 73% |
| 58 | 292.0 | 8.76 | A | Raman and infrared | 21.8 | O 75%, Si 15% |
| 59 | 293.4 | 8.80 | A | Raman and infrared | 26.3 | O 77% |
| 60 | 304.3 | 9.12 | A | Raman and infrared | 14.3 | O 74%, Ge 17% |
| 61 | 305.9 | 9.17 | A | Raman and infrared | 19.2 | O 77% |
| 62 | 311.2 | 9.33 | A | Raman and infrared | 14.9 | O 84% |
| 63 | 316.4 | 9.48 | A | Raman and infrared | 11.9 | O 77% |
| 64 | 322.3 | 9.66 | A | Raman and infrared | 13.1 | O 80%, Si 16% |
| 65 | 328.5 | 9.85 | A | Raman and infrared | 24.2 | O 74% |
| 66 | 333.1 | 9.99 | A | Raman and infrared | 27.9 | O 76%, Si 17% |
| 67 | 337.1 | 10.11 | A | Raman and infrared | 22.4 | O 89% |
| 68 | 339.1 | 10.17 | A | Raman and infrared | 19.5 | O 85% |
| 69 | 343.4 | 10.30 | A | Raman and infrared | 19.5 | O 83% |
| 70 | 350.1 | 10.50 | A | Raman and infrared | 22.2 | O 84% |
| 71 | 354.4 | 10.62 | A | Raman and infrared | 15.6 | O 82% |
| 72 | 361.8 | 10.85 | A | Raman and infrared | 13.5 | O 86% |
| 73 | 365.1 | 10.95 | A | Raman and infrared | 8.6 | O 87% |
| 74 | 371.8 | 11.15 | A | Raman and infrared | 15.6 | O 89% |
| 75 | 377.7 | 11.32 | A | Raman and infrared | 17.2 | O 78%, Si 17% |
| 76 | 382.4 | 11.46 | A | Raman and infrared | 11.7 | O 84% |
| 77 | 385.9 | 11.57 | A | Raman and infrared | 9.1 | O 74%, Si 15% |
| 78 | 391.8 | 11.74 | A | Raman and infrared | 20.0 | O 82% |
| 79 | 394.9 | 11.84 | A | Raman and infrared | 13.8 | O 79% |
| 80 | 398.0 | 11.93 | A | Raman and infrared | 17.1 | O 75%, Si 23% |
| 81 | 401.2 | 12.03 | A | Raman and infrared | 15.6 | O 69%, Si 16% |
| 82 | 402.6 | 12.07 | A | Raman and infrared | 17.8 | O 79%, Si 18% |
| 83 | 408.9 | 12.26 | A | Raman and infrared | 20.2 | O 74%, Si 21% |
| 84 | 414.9 | 12.44 | A | Raman and infrared | 18.5 | O 72%, Si 23% |
| 85 | 419.4 | 12.57 | A | Raman and infrared | 10.3 | O 71%, Si 23% |
| 86 | 421.5 | 12.64 | A | Raman and infrared | 25.0 | O 73%, Si 23% |
| 87 | 425.2 | 12.75 | A | Raman and infrared | 14.7 | O 75%, Si 22% |
| 88 | 426.6 | 12.79 | A | Raman and infrared | 18.4 | O 85% |
| 89 | 428.3 | 12.84 | A | Raman and infrared | 12.1 | O 76%, Si 19% |
| 90 | 434.1 | 13.01 | A | Raman and infrared | 15.9 | O 79%, Si 16% |
| 91 | 439.5 | 13.18 | A | Raman and infrared | 19.3 | O 82% |
| 92 | 443.6 | 13.30 | A | Raman and infrared | 27.1 | O 77%, Si 19% |
| 93 | 448.1 | 13.44 | A | Raman and infrared | 24.1 | O 72%, Si 23% |
| 94 | 451.8 | 13.55 | A | Raman and infrared | 24.0 | O 73%, Si 21% |
| 95 | 453.7 | 13.60 | A | Raman and infrared | 14.8 | O 67%, Si 30% |
| 96 | 460.7 | 13.81 | A | Raman and infrared | 22.0 | O 74%, Si 20% |
| 97 | 465.6 | 13.96 | A | Raman and infrared | 22.6 | O 77%, Si 16% |
| 98 | 469.0 | 14.06 | A | Raman and infrared | 14.2 | O 70%, Si 28% |
| 99 | 477.3 | 14.31 | A | Raman and infrared | 17.4 | O 66%, Si 33% |
| 100 | 482.8 | 14.48 | A | Raman and infrared | 14.0 | O 69%, Si 27% |
| 101 | 494.5 | 14.83 | A | Raman and infrared | 16.9 | O 67%, Si 27% |
| 102 | 502.6 | 15.07 | A | Raman and infrared | 18.6 | O 72%, Si 19% |
| 103 | 523.6 | 15.70 | A | Raman and infrared | 8.4 | O 69%, Si 26% |
| 104 | 540.8 | 16.21 | A | Raman and infrared | 8.8 | O 65%, Si 31% |
| 105 | 545.5 | 16.36 | A | Raman and infrared | 19.3 | O 65%, Si 30% |
| 106 | 550.7 | 16.51 | A | Raman and infrared | 17.6 | O 62%, Si 31% |
| 107 | 557.1 | 16.70 | A | Raman and infrared | 15.2 | O 62%, Si 34% |
| 108 | 568.3 | 17.04 | A | Raman and infrared | 16.8 | O 62%, Si 26% |
| 109 | 597.1 | 17.90 | A | Raman and infrared | 4.2 | O 65%, Ge 31% |
| 110 | 601.7 | 18.04 | A | Raman and infrared | 12.4 | O 57%, Si 31% |
| 111 | 615.1 | 18.44 | A | Raman and infrared | 17.0 | O 54%, Si 42% |
| 112 | 630.6 | 18.91 | A | Raman and infrared | 11.8 | O 48%, Si 33%, Ge 19% |
| 113 | 649.4 | 19.47 | A | Raman and infrared | 6.2 | O 51%, Si 43% |
| 114 | 662.2 | 19.85 | A | Raman and infrared | 5.0 | O 47%, Si 38% |
| 115 | 665.0 | 19.94 | A | Raman and infrared | 4.2 | O 57%, Si 27%, Ge 16% |
| 116 | 680.8 | 20.41 | A | Raman and infrared | 4.8 | O 51%, Si 32%, Ge 17% |
| 117 | 697.2 | 20.90 | A | Raman and infrared | 12.5 | Si 52%, O 44% |
| 118 | 727.5 | 21.81 | A | Raman and infrared | 12.4 | O 50%, Si 45% |
| 119 | 740.0 | 22.18 | A | Raman and infrared | 15.7 | Si 53%, O 40% |
| 120 | 743.6 | 22.29 | A | Raman and infrared | 17.9 | Si 56%, O 39% |
| 121 | 750.3 | 22.49 | A | Raman and infrared | 6.7 | Si 61%, O 37% |
| 122 | 757.4 | 22.71 | A | Raman and infrared | 8.9 | Si 72%, O 27% |
| 123 | 777.1 | 23.30 | A | Raman and infrared | 7.6 | Si 77%, O 23%; stretches Si–O |
| 124 | 787.8 | 23.62 | A | Raman and infrared | 7.7 | Si 53%, O 42% |
| 125 | 792.1 | 23.75 | A | Raman and infrared | 8.3 | Si 57%, O 39% |
| 126 | 797.9 | 23.92 | A | Raman and infrared | 12.3 | Si 66%, O 33%; stretches Si–O |
| 127 | 800.5 | 24.00 | A | Raman and infrared | 4.7 | Si 74%, O 26%; stretches Si–O |
| 128 | 804.3 | 24.11 | A | Raman and infrared | 9.1 | Si 61%, O 36%; stretches Si–O |
| 129 | 810.9 | 24.31 | A | Raman and infrared | 9.3 | Si 74%, O 26%; stretches Si–O |
| 130 | 816.2 | 24.47 | A | Raman and infrared | 9.7 | Si 77%, O 23%; stretches Si–O |
| 131 | 844.1 | 25.30 | A | Raman and infrared | 2.0 | O 89% |
| 132 | 868.7 | 26.04 | A | Raman and infrared | 1.8 | O 83% |
| 133 | 889.8 | 26.67 | A | Raman and infrared | 2.4 | O 92% |
| 134 | 920.2 | 27.59 | A | Raman and infrared | 6.6 | O 65%, Si 34%; stretches Si–O |
| 135 | 941.3 | 28.22 | A | Raman and infrared | 5.3 | O 67%, Si 33%; stretches Si–O |
| 136 | 942.9 | 28.27 | A | Raman and infrared | 2.8 | O 69%, Si 30%; stretches Si–O |
| 137 | 949.5 | 28.47 | A | Raman and infrared | 4.0 | O 74%, Si 25%; stretches Si–O |
| 138 | 956.2 | 28.67 | A | Raman and infrared | 9.3 | O 71%, Si 28%; stretches Si–O |
| 139 | 967.7 | 29.01 | A | Raman and infrared | 5.3 | O 82%; stretches Si–O |
| 140 | 981.1 | 29.41 | A | Raman and infrared | 3.5 | O 78%, Si 20%; stretches Si–O |
| 141 | 993.0 | 29.77 | A | Raman and infrared | 4.8 | O 76%, Si 23%; stretches Si–O |
| 142 | 999.9 | 29.98 | A | Raman and infrared | 2.7 | O 79%, Si 21%; stretches Si–O |
| 143 | 1006.3 | 30.17 | A | Raman and infrared | 10.9 | O 86%; stretches Si–O |
| 144 | 1014.4 | 30.41 | A | Raman and infrared | 4.1 | O 76%, Si 24%; stretches Si–O |
| 145 | 1017.7 | 30.51 | A | Raman and infrared | 2.8 | O 75%, Si 25%; stretches Si–O |
| 146 | 1033.2 | 30.97 | A | Raman and infrared | 13.1 | O 73%, Si 26%; stretches Si–O |
| 147 | 1038.5 | 31.13 | A | Raman and infrared | 14.3 | O 80%, Si 19%; stretches Si–O |
| 148 | 1041.8 | 31.23 | A | Raman and infrared | 9.7 | O 79%, Si 21%; stretches Si–O |
| 149 | 1043.4 | 31.28 | A | Raman and infrared | 7.4 | O 77%, Si 23%; stretches Si–O |
| 150 | 1052.6 | 31.56 | A | Raman and infrared | 4.6 | O 76%, Si 24%; stretches Si–O |
| 151 | 1056.2 | 31.66 | A | Raman and infrared | 9.7 | O 74%, Si 25%; stretches Si–O |
| 152 | 1058.1 | 31.72 | A | Raman and infrared | 16.0 | O 76%, Si 23%; stretches Si–O |
| 153 | 1068.2 | 32.03 | A | Raman and infrared | 16.0 | O 75%, Si 24%; stretches Si–O |
| 154 | 1070.2 | 32.08 | A | Raman and infrared | 11.7 | O 77%, Si 22%; stretches Si–O |
| 155 | 1079.9 | 32.38 | A | Raman and infrared | 9.8 | O 75%, Si 24%; stretches Si–O |
| 156 | 1087.4 | 32.60 | A | Raman and infrared | 8.8 | O 79%, Si 20%; stretches Si–O |
| 157 | 1091.1 | 32.71 | A | Raman and infrared | 7.3 | O 78%, Si 21%; stretches Si–O |
| 158 | 1108.9 | 33.24 | A | Raman and infrared | 15.1 | O 71%, Si 29%; stretches Si–O |
| 159 | 1119.4 | 33.56 | A | Raman and infrared | 9.8 | O 84%, Si 16%; stretches Si–O |
| 160 | 1123.0 | 33.67 | A | Raman and infrared | 10.7 | O 75%, Si 25%; stretches Si–O |
| 161 | 1130.2 | 33.88 | A | Raman and infrared | 3.5 | O 78%, Si 21%; stretches Si–O |
| 162 | 1145.5 | 34.34 | A | Raman and infrared | 3.6 | O 78%, Si 22%; stretches Si–O |
| 163 | 1156.1 | 34.66 | A | Raman and infrared | 6.7 | O 80%, Si 20%; stretches Si–O |
| 164 | 1171.1 | 35.11 | A | Raman and infrared | 4.5 | O 79%, Si 21%; stretches Si–O |
| 165 | 1199.0 | 35.94 | A | Raman and infrared | 4.5 | O 73%, Si 26%; stretches Si–O |

The eigenvectors of the lowest and highest modes follow, weighted by mass and of unit length, with one partner of any degenerate set:

| Atom | 32 cm⁻¹ (A) | 38 cm⁻¹ (A) | 43 cm⁻¹ (A) | 1171 cm⁻¹ (A) | 1199 cm⁻¹ (A) |
| --- | --- | --- | --- | --- | --- |
| O1 | 0.136 -0.020 -0.039 | -0.066 0.033 0.032 | 0.000 -0.030 0.035 | 0.051 -0.029 0.031 | -0.024 0.005 -0.014 |
| O2 | -0.124 0.098 -0.045 | -0.165 0.097 0.007 | -0.073 0.030 -0.085 | 0.038 0.023 -0.026 | 0.074 0.041 -0.057 |
| O3 | -0.017 0.071 -0.055 | -0.095 0.077 0.001 | -0.041 0.003 0.005 | 0.034 -0.193 -0.147 | 0.028 -0.174 -0.132 |
| O4 | 0.047 -0.066 0.004 | -0.084 0.025 0.032 | 0.083 -0.028 -0.017 | 0.021 -0.001 0.010 | -0.012 0.007 -0.003 |
| O5 | 0.007 -0.028 0.005 | -0.088 0.018 0.039 | 0.007 0.058 -0.003 | -0.074 0.136 0.613 | 0.044 -0.069 -0.358 |
| O6 | 0.023 0.017 -0.012 | -0.073 0.036 0.030 | -0.021 -0.098 0.021 | 0.030 -0.052 -0.192 | 0.089 -0.127 -0.638 |
| O7 | -0.125 -0.001 0.038 | -0.164 0.026 0.065 | -0.073 -0.044 -0.005 | -0.058 0.029 -0.037 | -0.076 0.036 -0.045 |
| O8 | 0.135 -0.104 0.028 | -0.067 0.032 0.027 | 0.001 -0.046 0.064 | -0.041 -0.022 0.030 | 0.038 0.019 -0.034 |
| O9 | 0.036 -0.085 0.052 | -0.072 0.032 0.029 | 0.018 -0.040 0.014 | -0.010 0.069 0.059 | 0.010 -0.060 -0.035 |
| O10 | -0.010 0.056 -0.010 | -0.100 0.057 0.039 | -0.068 -0.008 0.024 | 0.043 -0.033 0.016 | -0.009 0.001 -0.003 |
| O11 | -0.011 0.030 -0.025 | -0.101 0.058 0.025 | -0.073 0.019 0.013 | -0.076 -0.054 0.023 | -0.023 -0.015 0.012 |
| O12 | 0.049 -0.051 0.018 | -0.088 0.045 0.042 | 0.094 -0.084 0.003 | 0.003 0.003 -0.004 | 0.002 0.003 0.007 |
| O13 | 0.062 -0.042 0.031 | -0.075 0.032 0.013 | 0.031 -0.021 0.150 | -0.007 -0.125 -0.001 | 0.001 0.037 -0.003 |
| O14 | -0.032 0.028 -0.030 | -0.104 0.047 0.003 | -0.038 -0.029 -0.108 | 0.011 0.473 0.020 | 0.007 0.188 0.002 |
| O15 | -0.062 0.048 -0.026 | -0.099 0.025 0.018 | -0.016 -0.076 -0.075 | -0.017 -0.003 -0.048 | -0.005 0.001 -0.021 |
| O16 | 0.085 -0.049 0.016 | -0.049 0.000 0.023 | 0.009 0.081 0.071 | 0.007 -0.002 0.025 | 0.001 0.001 0.001 |
| O17 | 0.057 -0.031 0.050 | -0.058 0.005 0.025 | 0.078 0.015 0.032 | 0.005 0.010 -0.005 | -0.009 -0.011 0.017 |
| O18 | -0.028 0.025 -0.053 | -0.084 0.026 0.002 | -0.068 -0.028 -0.005 | -0.013 -0.031 0.027 | -0.019 -0.031 0.036 |
| O19 | -0.156 0.011 0.041 | 0.113 -0.009 -0.046 | -0.024 -0.044 -0.038 | -0.005 0.003 -0.006 | 0.011 -0.005 0.014 |
| O20 | 0.110 -0.078 0.029 | 0.114 -0.061 -0.002 | 0.033 0.024 0.087 | 0.010 0.005 -0.011 | -0.024 -0.012 0.028 |
| O21 | 0.035 -0.070 0.058 | 0.077 -0.049 -0.014 | 0.035 0.051 -0.017 | 0.003 -0.020 -0.025 | -0.005 0.040 0.051 |
| O22 | -0.042 0.069 -0.013 | 0.077 -0.024 -0.033 | -0.037 -0.017 0.028 | -0.012 0.003 -0.007 | 0.033 -0.013 0.021 |
| O23 | -0.011 0.035 -0.010 | 0.074 -0.025 -0.029 | 0.011 -0.063 0.018 | 0.005 -0.009 -0.036 | -0.012 0.022 0.092 |
| O24 | 0.004 -0.039 0.029 | 0.081 -0.020 -0.033 | 0.004 0.090 -0.018 | 0.005 -0.011 -0.043 | -0.011 0.024 0.096 |
| O25 | 0.114 -0.018 -0.021 | 0.112 -0.019 -0.037 | 0.032 0.077 0.050 | -0.009 0.005 -0.008 | 0.022 -0.012 0.021 |
| O26 | -0.151 0.102 -0.036 | 0.114 -0.047 -0.017 | -0.026 0.027 -0.088 | 0.004 0.002 -0.006 | -0.010 -0.006 0.016 |
| O27 | -0.040 0.093 -0.055 | 0.077 -0.037 -0.018 | -0.017 0.000 0.002 | 0.001 -0.008 -0.011 | -0.004 0.029 0.040 |
| O28 | 0.033 -0.056 0.024 | 0.077 -0.040 -0.018 | 0.037 0.052 -0.024 | -0.025 0.012 -0.013 | 0.044 -0.018 0.027 |
| O29 | 0.033 -0.034 0.036 | 0.080 -0.045 -0.028 | 0.040 0.038 -0.005 | 0.024 0.013 -0.015 | -0.039 -0.021 0.028 |
| O30 | -0.042 0.048 -0.020 | 0.077 -0.030 -0.028 | -0.039 0.003 0.006 | 0.012 0.006 -0.007 | -0.035 -0.020 0.025 |
| O31 | -0.066 0.039 -0.030 | 0.078 -0.024 -0.022 | -0.003 -0.033 -0.084 | 0.000 -0.008 -0.003 | 0.001 0.004 0.010 |
| O32 | 0.053 -0.037 0.025 | 0.080 -0.033 -0.008 | 0.007 0.065 0.066 | -0.001 -0.012 -0.005 | 0.002 0.022 0.013 |
| O33 | 0.076 -0.054 0.021 | 0.066 -0.028 -0.003 | -0.005 0.067 0.085 | -0.007 -0.004 -0.022 | 0.017 0.006 0.050 |
| O34 | -0.090 0.057 -0.022 | 0.056 -0.004 -0.020 | 0.005 -0.068 -0.085 | -0.004 0.001 -0.009 | 0.007 0.005 0.028 |
| O35 | -0.057 0.038 -0.054 | 0.056 -0.011 -0.020 | -0.034 -0.041 -0.006 | 0.011 0.017 -0.020 | -0.013 -0.024 0.044 |
| O36 | 0.045 -0.033 0.055 | 0.070 -0.030 -0.013 | 0.035 0.056 -0.013 | 0.007 0.014 -0.026 | -0.019 -0.032 0.053 |
| Si1 | -0.021 0.061 -0.048 | -0.129 0.070 0.023 | -0.082 -0.011 0.017 | 0.033 0.130 0.056 | 0.027 0.082 0.040 |
| Si2 | 0.138 -0.070 0.012 | -0.089 0.037 0.032 | 0.011 -0.006 0.112 | 0.012 0.080 -0.038 | -0.016 -0.017 0.022 |
| Si3 | -0.111 0.055 -0.022 | -0.180 0.071 0.034 | -0.064 -0.040 -0.095 | -0.032 -0.212 0.033 | -0.024 -0.103 0.051 |
| Si4 | 0.058 -0.067 0.018 | -0.114 0.038 0.044 | 0.089 -0.022 0.040 | -0.035 -0.061 -0.231 | 0.016 0.033 0.119 |
| Si5 | -0.011 0.048 -0.025 | -0.128 0.066 0.032 | -0.076 -0.038 -0.011 | 0.045 -0.112 0.058 | 0.035 0.027 0.227 |
| Si6 | -0.094 0.051 -0.023 | -0.171 0.074 0.036 | -0.062 0.014 -0.025 | 0.046 0.074 -0.195 | -0.057 0.054 0.220 |
| Si7 | 0.119 -0.068 0.013 | -0.090 0.044 0.041 | 0.001 -0.070 0.038 | -0.021 -0.016 0.043 | -0.087 0.023 0.286 |
| Si8 | 0.050 -0.066 0.055 | 0.102 -0.052 -0.025 | 0.045 0.072 -0.022 | -0.007 -0.014 0.037 | 0.012 0.022 -0.075 |
| Si9 | -0.061 0.083 -0.045 | 0.097 -0.031 -0.033 | -0.042 -0.025 0.015 | -0.006 -0.009 0.021 | 0.011 0.018 -0.060 |
| Si10 | 0.117 -0.064 0.019 | 0.126 -0.052 -0.019 | 0.022 0.078 0.102 | 0.004 0.003 0.025 | -0.009 -0.004 -0.059 |
| Si11 | -0.055 0.067 -0.024 | 0.100 -0.034 -0.037 | -0.035 -0.036 -0.002 | 0.002 0.009 0.025 | -0.003 -0.009 -0.070 |
| Si12 | 0.042 -0.058 0.038 | 0.105 -0.048 -0.031 | 0.038 0.080 -0.003 | 0.004 0.005 0.037 | -0.008 -0.015 -0.077 |
| Ge1 | 0.106 -0.125 0.066 | -0.171 0.055 0.070 | 0.155 -0.057 0.003 | -0.007 -0.022 -0.019 | 0.004 0.007 0.000 |
| Ge2 | -0.249 0.123 -0.023 | 0.203 -0.065 -0.069 | -0.021 -0.063 -0.176 | 0.001 0.001 0.008 | -0.002 0.000 -0.019 |
| Ge3 | 0.159 -0.079 0.045 | 0.203 -0.083 -0.046 | 0.059 0.058 0.071 | -0.003 0.002 0.013 | 0.007 -0.002 -0.032 |
| Ge4 | -0.212 0.100 -0.029 | 0.202 -0.055 -0.059 | -0.031 0.033 -0.065 | -0.003 -0.001 0.012 | 0.007 -0.002 -0.029 |
| Sn1 | 0.178 -0.195 0.091 | 0.051 -0.004 -0.173 | 0.075 0.345 0.180 | -0.001 0.002 0.001 | 0.002 0.000 -0.005 |
| Sn2 | -0.167 0.191 -0.052 | -0.056 0.062 -0.256 | -0.069 -0.305 -0.191 | 0.001 -0.006 0.003 | 0.002 -0.003 -0.004 |
| Sn3 | -0.157 0.200 -0.138 | -0.072 0.011 0.225 | -0.113 -0.317 -0.131 | 0.001 0.005 0.004 | 0.002 0.004 -0.004 |
| Sn4 | 0.187 -0.184 0.067 | -0.027 -0.091 0.213 | 0.091 0.316 0.156 | 0.000 -0.002 0.000 | 0.001 0.001 -0.005 |

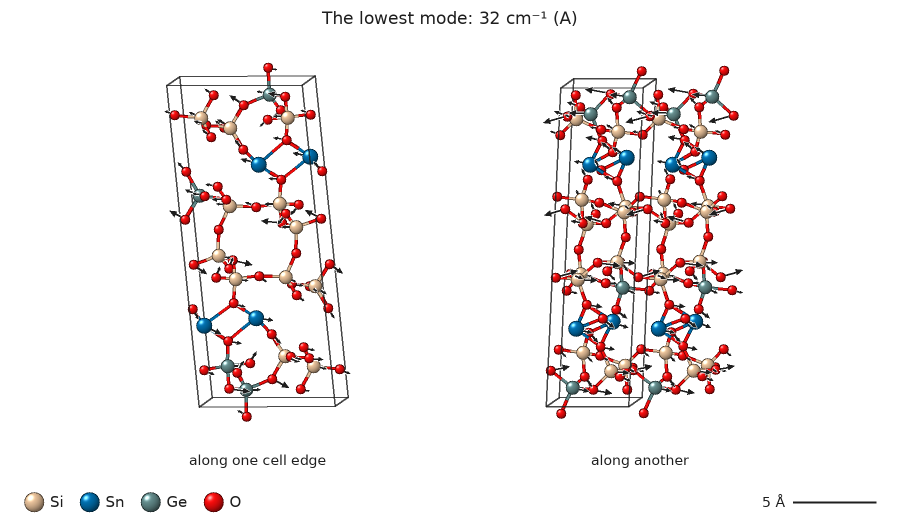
The lowest mode of ordering F1-28 (P1), at 32 cm⁻¹ (A). Its kinetic energy and motion: O 36%, Sn 30%, Ge 20%. The arrows give the atoms' displacements, much enlarged and seen along two edges of the cell. Those under 15% of the largest are left out.

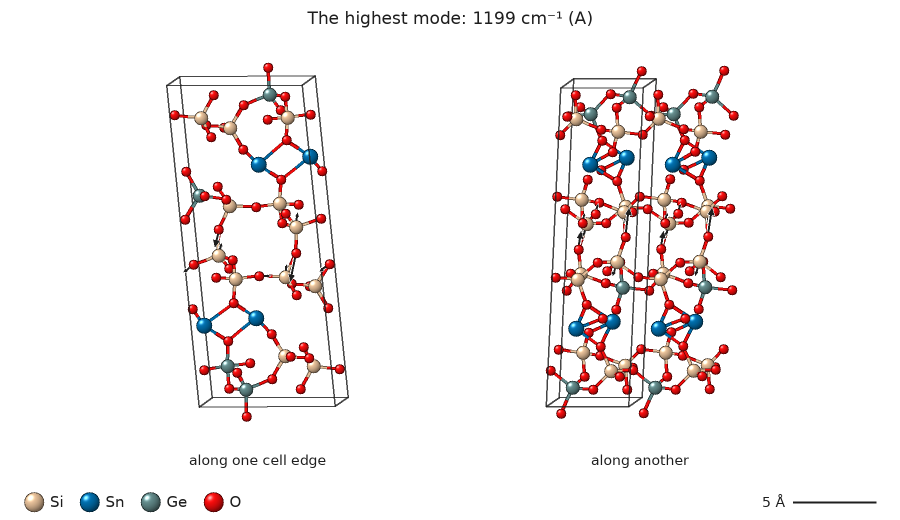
The highest mode of ordering F1-28 (P1), at 1199 cm⁻¹ (A). Its kinetic energy and motion: O 73%, Si 26%; stretches Si–O. The arrows give the atoms' displacements, much enlarged and seen along two edges of the cell. Those under 15% of the largest are left out.

#### Convergence and error bars

To test the settings, a mode was frozen in, by 0.03 Å for the atom that moves most, in both senses. The table has its normal coordinate Q in Å √amu, and the returned forces projected on it, in eV/(Å √amu). The frequency is 521.47 times the root of (F₋ − F₊)/2Q.

| Mode | k-mesh | Cutoff (eV) | Q | F₊ | F₋ | cm⁻¹ |
| --- | --- | --- | --- | --- | --- | --- |
| 73 cm⁻¹ (A) | 5×3×2 | 500 | 0.62309 | -0.012052 | 0.012164 | 72.69 |
| 73 cm⁻¹ (A) | 7×4×2 | 500 | 0.62309 | -0.012052 | 0.012163 | 72.69 |
| 73 cm⁻¹ (A) | 5×3×2 | 650 | 0.62309 | -0.012072 | 0.012216 | 72.80 |
| 1199 cm⁻¹ (A) | 5×3×2 | 500 | 0.18267 | -0.964316 | 0.973411 | 1200.96 |
| 1199 cm⁻¹ (A) | 7×4×2 | 500 | 0.18267 | -0.964315 | 0.973411 | 1200.96 |
| 1199 cm⁻¹ (A) | 5×3×2 | 650 | 0.18267 | -0.964546 | 0.973699 | 1201.12 |

So the mode at 73 cm⁻¹ (A) moves by 0.00 for the finer mesh, 0.11 for the higher cutoff, 0.19 for freezing the mode in place of single atoms and 0.46 for the noise in the force constants, which add in quadrature to ±0.6 cm⁻¹.

So the mode at 1199 cm⁻¹ (A) moves by 0.00 for the finer mesh, 0.16 for the higher cutoff, 1.98 for freezing the mode in place of single atoms and 0.10 for the noise in the force constants, which add in quadrature to ±2.0 cm⁻¹.

The error bars are numerical, and rounded up. They leave out the functional's own error, which is usually the larger, and all effects of temperature.

#### Against the learned potential

The search for structures calculated the same modes in its learned interatomic potential, which is neither PET-MAD nor PET-OMat, and returned the frequencies in the last column.

| Place | DFT (cm⁻¹) | Potential (cm⁻¹) |
| --- | --- | --- |
| 1 | 32 | 31 |
| 2 | 38 | 35 |
| 3 | 43 | 41 |
| 4 | 43 | 43 |
| 5 | 47 | 46 |
| 6 | 52 | 48 |
| 7 | 56 | 53 |
| 8 | 62 | 59 |
| 9 | 66 | 64 |
| 10 | 68 | 67 |
| 11 | 73 | 71 |
| 12 | 74 | 72 |
| 13 | 76 | 73 |
| 14 | 84 | 82 |
| 15 | 89 | 84 |
| 16 | 91 | 90 |
| 17 | 95 | 93 |
| 18 | 103 | 100 |
| 19 | 107 | 104 |
| 20 | 110 | 108 |
| 21 | 115 | 111 |
| 22 | 121 | 119 |
| 23 | 122 | 121 |
| 24 | 127 | 126 |
| 25 | 134 | 132 |
| 26 | 138 | 137 |
| 27 | 141 | 141 |
| 28 | 144 | 143 |
| 29 | 149 | 149 |
| 30 | 151 | 149 |
| 31 | 153 | 153 |
| 32 | 164 | 160 |
| 33 | 165 | 165 |
| 34 | 166 | 170 |
| 35 | 170 | 172 |
| 36 | 173 | 174 |
| 37 | 174 | 176 |
| 38 | 181 | 183 |
| 39 | 190 | 193 |
| 40 | 196 | 198 |
| 41 | 215 | 216 |
| 42 | 216 | 219 |
| 43 | 218 | 224 |
| 44 | 229 | 231 |
| 45 | 232 | 233 |
| 46 | 237 | 236 |
| 47 | 240 | 243 |
| 48 | 242 | 245 |
| 49 | 251 | 258 |
| 50 | 255 | 261 |
| 51 | 258 | 266 |
| 52 | 264 | 268 |
| 53 | 267 | 275 |
| 54 | 272 | 280 |
| 55 | 279 | 283 |
| 56 | 284 | 291 |
| 57 | 289 | 296 |
| 58 | 292 | 297 |
| 59 | 293 | 299 |
| 60 | 304 | 305 |
| 61 | 306 | 311 |
| 62 | 311 | 318 |
| 63 | 316 | 323 |
| 64 | 322 | 329 |
| 65 | 329 | 335 |
| 66 | 333 | 339 |
| 67 | 337 | 342 |
| 68 | 339 | 345 |
| 69 | 343 | 351 |
| 70 | 350 | 355 |
| 71 | 354 | 358 |
| 72 | 362 | 366 |
| 73 | 365 | 370 |
| 74 | 372 | 375 |
| 75 | 378 | 381 |
| 76 | 382 | 388 |
| 77 | 386 | 389 |
| 78 | 392 | 393 |
| 79 | 395 | 399 |
| 80 | 398 | 402 |
| 81 | 401 | 407 |
| 82 | 403 | 408 |
| 83 | 409 | 415 |
| 84 | 415 | 421 |
| 85 | 419 | 424 |
| 86 | 422 | 425 |
| 87 | 425 | 429 |
| 88 | 427 | 431 |
| 89 | 428 | 437 |
| 90 | 434 | 440 |
| 91 | 439 | 446 |
| 92 | 444 | 450 |
| 93 | 448 | 453 |
| 94 | 452 | 457 |
| 95 | 454 | 459 |
| 96 | 461 | 465 |
| 97 | 466 | 472 |
| 98 | 469 | 476 |
| 99 | 477 | 481 |
| 100 | 483 | 486 |
| 101 | 495 | 500 |
| 102 | 503 | 508 |
| 103 | 524 | 529 |
| 104 | 541 | 548 |
| 105 | 546 | 550 |
| 106 | 551 | 555 |
| 107 | 557 | 561 |
| 108 | 568 | 572 |
| 109 | 597 | 601 |
| 110 | 602 | 611 |
| 111 | 615 | 617 |
| 112 | 631 | 637 |
| 113 | 649 | 660 |
| 114 | 662 | 666 |
| 115 | 665 | 675 |
| 116 | 681 | 687 |
| 117 | 697 | 705 |
| 118 | 728 | 735 |
| 119 | 740 | 746 |
| 120 | 744 | 750 |
| 121 | 750 | 755 |
| 122 | 757 | 760 |
| 123 | 777 | 783 |
| 124 | 788 | 793 |
| 125 | 792 | 799 |
| 126 | 798 | 805 |
| 127 | 800 | 806 |
| 128 | 804 | 812 |
| 129 | 811 | 816 |
| 130 | 816 | 821 |
| 131 | 844 | 880 |
| 132 | 869 | 882 |
| 133 | 890 | 926 |
| 134 | 920 | 927 |
| 135 | 941 | 946 |
| 136 | 943 | 962 |
| 137 | 950 | 973 |
| 138 | 956 | 979 |
| 139 | 968 | 992 |
| 140 | 981 | 1005 |
| 141 | 993 | 1013 |
| 142 | 1000 | 1026 |
| 143 | 1006 | 1033 |
| 144 | 1014 | 1037 |
| 145 | 1018 | 1043 |
| 146 | 1033 | 1048 |
| 147 | 1038 | 1058 |
| 148 | 1042 | 1060 |
| 149 | 1043 | 1064 |
| 150 | 1053 | 1070 |
| 151 | 1056 | 1072 |
| 152 | 1058 | 1082 |
| 153 | 1068 | 1093 |
| 154 | 1070 | 1095 |
| 155 | 1080 | 1108 |
| 156 | 1087 | 1117 |
| 157 | 1091 | 1119 |
| 158 | 1109 | 1134 |
| 159 | 1119 | 1146 |
| 160 | 1123 | 1148 |
| 161 | 1130 | 1158 |
| 162 | 1146 | 1174 |
| 163 | 1156 | 1184 |
| 164 | 1171 | 1203 |
| 165 | 1199 | 1230 |

Paired in order of frequency, the learned potential's 165 optical modes differ from DFT's by 12 cm⁻¹ in root mean square, and by 36 at most. Above 100 cm⁻¹ the potential is 1.3% higher at the median. Its lowest is 31 cm⁻¹ and its highest 1230. Each method is on its own relaxed cell.

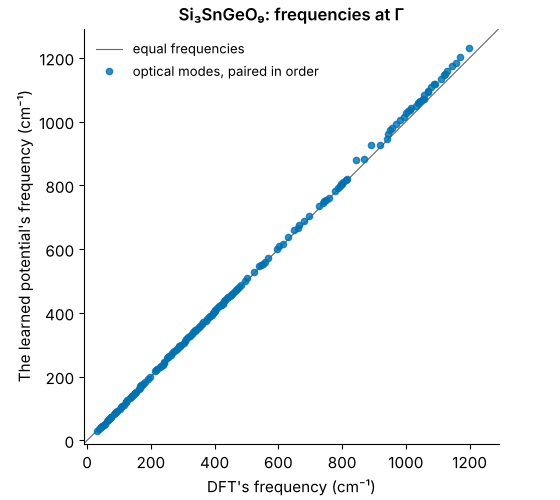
The optical frequencies at Γ of ordering F1-28 (P1), in the learned potential against DFT, paired in order of frequency and not by symmetry. An imaginary frequency is drawn as negative.

### Ordering F1-1 (P-1)

#### The relaxed cell

Frequencies are curvatures of the energy at its minimum, and a low one moves a lot with a small error in the structure. So the cell and the atoms were relaxed again with the settings that give the forces: r²SCAN+rVV10 in our DFT code, with projector-augmented waves up to 500 eV and a mesh of 5×3×2 k-points through Γ. All the runs here are without spin polarisation or spin–orbit coupling. Our DFT code's steps follow, between which the energy can also shift slightly as the basis follows the cell. The aim was forces under 0.004 eV/Å and stresses under 0.01 GPa.

| Step | Energy above the lowest (meV/atom) | Largest force component (eV/Å) | Pressure (GPa) |
| --- | --- | --- | --- |
| 1 | 0.186 | 0.1376 | -0.345 |
| 2 | 0.052 | 0.0710 | -0.006 |
| 3 | 0.002 | 0.0143 | 0.028 |
| 4 | 0.000 | 0.0064 | 0.004 |
| 5 | 0.000 | 0.0027 | 0.003 |

The volume went from 14.119 to 14.167 Å³ per atom. The total energy at rest is -1241.4504 eV per atom, which compares only with runs of the same build and settings. The space group is P-1 and the point group -1. The gap on this mesh is 3.25 eV. The primitive cell that it returned, averaged over that symmetry, has these vectors, as rows in Å. They fix the Cartesian axes x, y and z of every tensor below:

```
 4.9904   0.0000   0.0043
-0.4122   8.2064   0.0006
-1.0090  -1.8638  19.3709
```

| Atom | Fractional coordinates in the primitive cell |
| --- | --- |
| O1 | 0.01141 0.77915 0.59790 |
| O2 | 0.50323 0.30626 0.44405 |
| O3 | 0.33100 0.99635 0.42238 |
| O4 | 0.52199 0.28394 0.63325 |
| O5 | 0.16987 0.18450 0.52834 |
| O6 | 0.83013 0.81550 0.47166 |
| O7 | 0.98859 0.22085 0.40210 |
| O8 | 0.49677 0.69374 0.55595 |
| O9 | 0.66900 0.00365 0.57762 |
| O10 | 0.47801 0.71606 0.36675 |
| O11 | 0.98247 0.79461 0.34526 |
| O12 | 0.01753 0.20539 0.65474 |
| O13 | 0.14789 0.47590 0.59544 |
| O14 | 0.85211 0.52410 0.40456 |
| O15 | 0.61532 0.29165 0.31260 |
| O16 | 0.38468 0.70835 0.68740 |
| O17 | 0.63285 0.04428 0.71395 |
| O18 | 0.36715 0.95572 0.28605 |
| O19 | 0.00650 0.30505 0.10775 |
| O20 | 0.51452 0.81850 0.95858 |
| O21 | 0.38817 0.48208 0.92316 |
| O22 | 0.47195 0.79083 0.13644 |
| O23 | 0.12281 0.66553 0.03254 |
| O24 | 0.87719 0.33447 0.96746 |
| O25 | 0.99350 0.69495 0.89225 |
| O26 | 0.48548 0.18150 0.04142 |
| O27 | 0.61183 0.51792 0.07684 |
| O28 | 0.52805 0.20917 0.86356 |
| O29 | 0.03206 0.28756 0.84281 |
| O30 | 0.96794 0.71244 0.15719 |
| O31 | 0.09121 0.96899 0.08798 |
| O32 | 0.90879 0.03101 0.91202 |
| O33 | 0.59128 0.80028 0.81275 |
| O34 | 0.40872 0.19972 0.18725 |
| O35 | 0.59119 0.54722 0.21525 |
| O36 | 0.40881 0.45278 0.78475 |
| Si1 | 0.29200 0.86969 0.35259 |
| Si2 | 0.70800 0.13031 0.64741 |
| Si3 | 0.26168 0.66414 0.60881 |
| Si4 | 0.73832 0.33586 0.39119 |
| Si5 | 0.21469 0.28827 0.60284 |
| Si6 | 0.78531 0.71173 0.39716 |
| Si7 | 0.24905 0.17728 0.44921 |
| Si8 | 0.75095 0.82272 0.55079 |
| Si9 | 0.34007 0.36359 0.85068 |
| Si10 | 0.65993 0.63641 0.14932 |
| Si11 | 0.16627 0.78617 0.10352 |
| Si12 | 0.83373 0.21383 0.89648 |
| Ge1 | 0.25411 0.16131 0.10497 |
| Ge2 | 0.74589 0.83869 0.89503 |
| Ge3 | 0.25572 0.66460 0.95222 |
| Ge4 | 0.74428 0.33540 0.04778 |
| Sn1 | 0.69882 0.58714 0.74293 |
| Sn2 | 0.30118 0.41286 0.25707 |
| Sn3 | 0.68963 0.06567 0.24564 |
| Sn4 | 0.31037 0.93433 0.75436 |

#### Displaced cells and force constants

Each atom that symmetry doesn't relate to an earlier one was moved by 0.015 Å, in as many directions as its site's symmetry needs, and in both senses unless symmetry turns one into the other. That takes 168 cells, where there would be 336 without symmetry. Our DFT code returned these energies in eV (at zero smearing) and forces along x, y and z in eV/Å, with the shifts in Å:

```
at rest; energy -69521.222266
O1 0.00093 0.00061 0.00067
O2 -0.00043 -0.00010 -0.00036
O3 -0.00013 -0.00060 -0.00065
O4 0.00010 -0.00004 0.00067
O5 0.00004 0.00016 0.00057
O6 -0.00004 -0.00016 -0.00057
O7 -0.00093 -0.00061 -0.00067
O8 0.00043 0.00010 0.00036
O9 0.00013 0.00060 0.00065
O10 -0.00010 0.00004 -0.00067
O11 0.00033 0.00089 -0.00047
O12 -0.00033 -0.00089 0.00047
O13 0.00007 0.00014 0.00001
O14 -0.00007 -0.00014 -0.00001
O15 0.00069 -0.00040 -0.00030
O16 -0.00069 0.00040 0.00030
O17 -0.00011 -0.00046 0.00178
O18 0.00011 0.00046 -0.00178
O19 -0.00007 0.00005 -0.00104
O20 -0.00026 -0.00036 0.00102
O21 0.00024 0.00077 0.00158
O22 -0.00102 0.00089 -0.00059
O23 -0.00001 0.00007 -0.00070
O24 0.00001 -0.00007 0.00070
O25 0.00007 -0.00005 0.00104
O26 0.00026 0.00036 -0.00102
O27 -0.00024 -0.00077 -0.00158
O28 0.00102 -0.00089 0.00059
O29 -0.00105 0.00072 0.00138
O30 0.00105 -0.00072 -0.00138
O31 0.00028 0.00032 -0.00082
O32 -0.00028 -0.00032 0.00082
O33 -0.00028 -0.00013 0.00163
O34 0.00028 0.00013 -0.00163
O35 0.00074 0.00114 -0.00107
O36 -0.00074 -0.00114 0.00107
Si1 -0.00008 -0.00162 0.00268
Si2 0.00008 0.00162 -0.00268
Si3 0.00000 -0.00064 -0.00101
Si4 0.00000 0.00064 0.00101
Si5 -0.00030 0.00070 -0.00027
Si6 0.00030 -0.00070 0.00027
Si7 0.00076 0.00103 -0.00046
Si8 -0.00076 -0.00103 0.00046
Si9 0.00015 0.00099 -0.00195
Si10 -0.00015 -0.00099 0.00195
Si11 0.00024 0.00050 0.00169
Si12 -0.00024 -0.00050 -0.00169
Ge1 -0.00084 -0.00169 0.00111
Ge2 0.00084 0.00169 -0.00111
Ge3 -0.00019 0.00009 -0.00102
Ge4 0.00019 -0.00009 0.00102
Sn1 0.00065 -0.00092 -0.00166
Sn2 -0.00065 0.00092 0.00166
Sn3 -0.00020 0.00043 0.00259
Sn4 0.00020 -0.00043 -0.00259

O1 moved by 0.01500 0.00000 0.00001; energy -69521.217840
O1 -0.59124 0.30104 -0.22493
O2 -0.00009 -0.00051 -0.00057
O3 0.00021 -0.00171 -0.00031
O4 0.00334 -0.00634 -0.00221
O5 0.00067 -0.00355 -0.00313
O6 0.00274 0.00074 0.02140
O7 -0.00088 -0.00097 -0.00061
O8 0.10787 0.00802 -0.00684
O9 0.02813 -0.03303 -0.00128
O10 0.00149 0.00057 0.00153
O11 -0.00107 0.00056 0.00211
O12 -0.00335 -0.00500 -0.00194
O13 0.00399 -0.02387 -0.00212
O14 -0.00024 0.00279 0.00093
O15 0.00105 -0.00014 0.00079
O16 0.03326 -0.01576 0.03024
O17 0.00407 0.00128 -0.00520
O18 -0.00062 -0.00049 -0.00030
O19 0.00037 -0.00017 0.00013
O20 -0.00069 -0.00059 0.00224
O21 0.00015 0.00099 0.00290
O22 -0.00062 0.00098 0.00049
O23 -0.00022 0.00042 0.00155
O24 -0.00020 0.00027 0.00278
O25 0.00059 -0.00017 0.00243
O26 -0.00014 0.00015 0.00011
O27 -0.00031 -0.00042 -0.00021
O28 0.00161 -0.00100 0.00148
O29 -0.00143 0.00045 0.00229
O30 0.00074 -0.00083 -0.00028
O31 0.00030 0.00058 0.00009
O32 -0.00021 0.00016 0.00168
O33 0.00071 0.00042 0.00405
O34 0.00069 0.00017 0.00012
O35 0.00030 0.00069 0.00027
O36 -0.00103 -0.00283 0.00254
Si1 0.00058 0.00011 0.00037
Si2 0.00061 0.01550 0.01979
Si3 0.22706 -0.16223 0.05641
Si4 -0.00058 -0.00040 0.00014
Si5 -0.00341 0.01349 0.00260
Si6 0.00014 -0.00706 -0.00852
Si7 -0.00019 0.00347 0.00117
Si8 0.19300 -0.08218 0.12770
Si9 0.00049 0.00172 -0.00425
Si10 0.00000 -0.00083 -0.00052
Si11 0.00013 -0.00004 -0.00103
Si12 -0.00026 -0.00102 -0.00386
Ge1 -0.00104 -0.00166 -0.00143
Ge2 0.00057 0.00145 -0.00370
Ge3 0.00002 0.00040 -0.00387
Ge4 0.00046 0.00011 -0.00169
Sn1 -0.00588 0.00379 -0.00523
Sn2 -0.00044 0.00072 0.00017
Sn3 -0.00009 0.00090 0.00109
Sn4 -0.00110 -0.00914 -0.00757

O1 moved by -0.01500 0.00000 -0.00001; energy -69521.217820
O1 0.59165 -0.29083 0.23663
O2 -0.00077 0.00029 -0.00015
O3 -0.00048 0.00048 -0.00099
O4 -0.00320 0.00633 0.00355
O5 -0.00059 0.00386 0.00427
O6 -0.00250 -0.00103 -0.02227
O7 -0.00098 -0.00026 -0.00073
O8 -0.10705 -0.00845 0.00674
O9 -0.02819 0.03506 0.00236
O10 -0.00166 -0.00049 -0.00284
O11 0.00171 0.00122 -0.00304
O12 0.00273 0.00322 0.00288
O13 -0.00417 0.02441 0.00213
O14 0.00011 -0.00304 -0.00095
O15 0.00033 -0.00065 -0.00138
O16 -0.03420 0.01612 -0.02890
O17 -0.00429 -0.00219 0.00881
O18 0.00084 0.00141 -0.00327
O19 -0.00050 0.00028 -0.00221
O20 0.00017 -0.00014 -0.00020
O21 0.00032 0.00055 0.00026
O22 -0.00142 0.00080 -0.00166
O23 0.00020 -0.00029 -0.00293
O24 0.00022 -0.00040 -0.00138
O25 -0.00046 0.00007 -0.00034
O26 0.00066 0.00057 -0.00214
O27 -0.00017 -0.00111 -0.00294
O28 0.00043 -0.00078 -0.00030
O29 -0.00066 0.00098 0.00047
O30 0.00135 -0.00060 -0.00248
O31 0.00026 0.00006 -0.00173
O32 -0.00035 -0.00080 -0.00004
O33 -0.00128 -0.00067 -0.00076
O34 -0.00013 0.00010 -0.00338
O35 0.00117 0.00160 -0.00241
O36 -0.00044 0.00053 -0.00038
Si1 -0.00074 -0.00333 0.00498
Si2 -0.00053 -0.01239 -0.02528
Si3 -0.20949 0.14470 -0.05442
Si4 0.00058 0.00167 0.00189
Si5 0.00283 -0.01215 -0.00312
Si6 0.00047 0.00557 0.00899
Si7 0.00173 -0.00138 -0.00210
Si8 -0.21068 0.08749 -0.14095
Si9 -0.00018 0.00026 0.00034
Si10 -0.00030 -0.00115 0.00441
Si11 0.00035 0.00104 0.00439
Si12 -0.00021 0.00001 0.00047
Ge1 -0.00064 -0.00173 0.00364
Ge2 0.00111 0.00193 0.00148
Ge3 -0.00039 -0.00021 0.00183
Ge4 -0.00009 -0.00030 0.00371
Sn1 0.00707 -0.00558 0.00187
Sn2 -0.00086 0.00113 0.00314
Sn3 -0.00030 -0.00004 0.00409
Sn4 0.00159 0.00822 0.00233

O1 moved by -0.00075 0.01498 0.00000; energy -69521.220010
O1 0.32020 -0.28437 0.11696
O2 -0.00021 0.00137 0.00004
O3 -0.00035 0.00043 -0.00178
O4 -0.00639 0.01204 0.00133
O5 -0.00040 0.00930 0.00381
O6 -0.00583 -0.01076 -0.01946
O7 -0.00129 0.00029 -0.00083
O8 -0.01222 -0.01806 0.00568
O9 -0.03527 0.03071 0.00174
O10 -0.00133 -0.00085 -0.00255
O11 0.00094 0.00082 -0.00204
O12 0.00340 0.00979 0.00145
O13 -0.02307 0.05915 -0.00283
O14 0.00040 -0.00253 0.00030
O15 0.00052 -0.00032 -0.00053
O16 -0.01680 -0.00308 -0.01502
O17 -0.00337 -0.00070 0.00830
O18 0.00065 0.00106 -0.00292
O19 -0.00030 0.00018 -0.00166
O20 -0.00006 -0.00032 0.00038
O21 0.00034 0.00064 0.00049
O22 -0.00123 0.00082 -0.00117
O23 0.00011 -0.00015 -0.00196
O24 0.00018 -0.00016 -0.00038
O25 -0.00011 -0.00042 0.00022
O26 0.00048 0.00049 -0.00161
O27 -0.00020 -0.00095 -0.00232
O28 0.00072 -0.00002 0.00026
O29 -0.00049 0.00168 0.00059
O30 0.00120 -0.00067 -0.00198
O31 0.00027 0.00017 -0.00130
O32 -0.00049 -0.00054 0.00055
O33 0.00169 -0.00357 0.00006
O34 0.00003 0.00017 -0.00255
O35 0.00094 0.00133 -0.00177
O36 0.00109 0.00122 -0.00123
Si1 -0.00039 -0.00208 0.00489
Si2 0.00082 -0.01984 -0.02486
Si3 -0.15314 0.15984 -0.02644
Si4 0.00042 0.00003 0.00020
Si5 0.00253 -0.03216 -0.00013
Si6 -0.00055 0.00503 0.00522
Si7 0.00120 -0.00367 -0.00006
Si8 -0.07221 0.08337 -0.05162
Si9 0.00003 -0.00110 0.00076
Si10 -0.00023 -0.00103 0.00326
Si11 0.00030 0.00084 0.00318
Si12 -0.00047 -0.00076 -0.00066
Ge1 -0.00074 -0.00172 0.00245
Ge2 0.00112 0.00225 -0.00019
Ge3 -0.00030 0.00018 0.00063
Ge4 0.00006 -0.00026 0.00244
Sn1 0.00037 -0.00189 0.00268
Sn2 -0.00077 0.00109 0.00234
Sn3 -0.00031 -0.00004 0.00342
Sn4 -0.00151 0.00774 -0.00378

O1 moved by 0.00075 -0.01498 0.00000; energy -69521.219952
O1 -0.32962 0.29322 -0.11704
O2 -0.00062 -0.00156 -0.00079
O3 0.00010 -0.00169 0.00046
O4 0.00666 -0.01216 0.00005
O5 0.00049 -0.00905 -0.00280
O6 0.00586 0.01026 0.01862
O7 -0.00058 -0.00152 -0.00054
O8 0.01340 0.01849 -0.00501
O9 0.03474 -0.02902 -0.00066
O10 0.00117 0.00093 0.00125
O11 -0.00031 0.00096 0.00114
O12 -0.00410 -0.01161 -0.00047
O13 0.02396 -0.06043 0.00285
O14 -0.00054 0.00232 -0.00031
O15 0.00086 -0.00046 -0.00007
O16 0.01551 0.00403 0.01565
O17 0.00311 -0.00026 -0.00469
O18 -0.00043 -0.00016 -0.00063
O19 0.00017 -0.00008 -0.00042
O20 -0.00047 -0.00041 0.00166
O21 0.00013 0.00090 0.00268
O22 -0.00081 0.00096 0.00000
O23 -0.00013 0.00028 0.00058
O24 -0.00016 0.00003 0.00179
O25 0.00025 0.00032 0.00188
O26 0.00005 0.00024 -0.00042
O27 -0.00027 -0.00059 -0.00082
O28 0.00132 -0.00175 0.00092
O29 -0.00160 -0.00024 0.00218
O30 0.00089 -0.00076 -0.00078
O31 0.00029 0.00047 -0.00033
O32 -0.00007 -0.00010 0.00110
O33 -0.00224 0.00331 0.00323
O34 0.00053 0.00010 -0.00070
O35 0.00053 0.00095 -0.00037
O36 -0.00256 -0.00349 0.00338
Si1 0.00023 -0.00110 0.00045
Si2 -0.00062 0.02314 0.01947
Si3 0.16566 -0.16689 0.02690
Si4 -0.00043 0.00120 0.00184
Si5 -0.00316 0.03370 -0.00040
Si6 0.00115 -0.00657 -0.00487
Si7 0.00030 0.00578 -0.00072
Si8 0.06889 -0.08635 0.05148
Si9 0.00027 0.00307 -0.00468
Si10 -0.00007 -0.00094 0.00062
Si11 0.00017 0.00016 0.00017
Si12 0.00000 -0.00025 -0.00274
Ge1 -0.00095 -0.00166 -0.00025
Ge2 0.00056 0.00114 -0.00205
Ge3 -0.00007 0.00001 -0.00268
Ge4 0.00032 0.00007 -0.00043
Sn1 0.00095 0.00000 -0.00598
Sn2 -0.00052 0.00075 0.00096
Sn3 -0.00009 0.00091 0.00176
Sn4 0.00190 -0.00856 -0.00141

O1 moved by -0.00078 -0.00143 0.01491; energy -69521.220612
O1 -0.22080 0.11441 -0.22217
O2 0.00041 0.00031 -0.00134
O3 0.00030 -0.00414 -0.00043
O4 -0.00073 -0.00228 -0.00487
O5 0.00046 -0.00409 -0.00812
O6 0.02124 -0.00554 0.04803
O7 -0.00084 -0.00082 -0.00077
O8 0.00273 0.00709 -0.01860
O9 0.00872 -0.01180 -0.01719
O10 0.00382 0.00092 0.00551
O11 -0.00263 -0.00037 0.00513
O12 -0.00012 -0.00060 -0.00527
O13 0.00404 -0.00728 -0.01295
O14 -0.00002 0.00648 0.00293
O15 0.00165 0.00049 0.00260
O16 0.03272 -0.01412 0.01621
O17 0.00244 0.00416 -0.00564
O18 -0.00163 -0.00202 0.00196
O19 0.00106 -0.00053 0.00203
O20 -0.00132 -0.00092 0.00402
O21 0.00007 0.00151 0.00503
O22 0.00002 0.00111 0.00219
O23 -0.00055 0.00100 0.00509
O24 -0.00054 0.00085 0.00623
O25 0.00136 -0.00050 0.00454
O26 -0.00079 -0.00019 0.00194
O27 -0.00043 0.00014 0.00201
O28 0.00230 -0.00077 0.00311
O29 -0.00208 0.00000 0.00402
O30 0.00024 -0.00102 0.00147
O31 0.00034 0.00098 0.00153
O32 -0.00023 0.00057 0.00309
O33 0.00159 0.00007 0.00597
O34 0.00130 0.00029 0.00295
O35 -0.00041 -0.00007 0.00246
O36 -0.00409 -0.00472 0.00486
Si1 0.00098 0.00366 -0.00350
Si2 0.00109 0.00392 0.01789
Si3 0.03435 -0.03595 0.06869
Si4 -0.00177 -0.00379 -0.00170
Si5 -0.00055 0.00553 0.01120
Si6 0.00104 -0.01367 -0.02147
Si7 -0.00045 0.00547 0.00532
Si8 0.11817 -0.04281 0.14521
Si9 0.00050 0.00229 -0.00814
Si10 0.00026 -0.00055 -0.00450
Si11 -0.00005 -0.00089 -0.00532
Si12 -0.00044 -0.00187 -0.00795
Ge1 -0.00136 -0.00160 -0.00551
Ge2 0.00046 0.00134 -0.00773
Ge3 0.00035 0.00077 -0.00833
Ge4 0.00091 0.00041 -0.00608
Sn1 0.00104 0.00435 -0.00553
Sn2 -0.00009 0.00032 -0.00233
Sn3 0.00011 0.00154 -0.00126
Sn4 -0.00415 -0.00710 -0.00656

O1 moved by 0.00078 0.00143 -0.01491; energy -69521.220574
O1 0.23260 -0.11738 0.22791
O2 -0.00129 -0.00052 0.00066
O3 -0.00058 0.00297 -0.00082
O4 0.00088 0.00225 0.00617
O5 -0.00039 0.00445 0.00935
O6 -0.02202 0.00554 -0.05056
O7 -0.00102 -0.00041 -0.00054
O8 -0.00204 -0.00695 0.01952
O9 -0.00845 0.01297 0.01858
O10 -0.00406 -0.00087 -0.00690
O11 0.00333 0.00216 -0.00611
O12 -0.00052 -0.00115 0.00618
O13 -0.00405 0.00796 0.01286
O14 -0.00010 -0.00683 -0.00295
O15 -0.00027 -0.00128 -0.00318
O16 -0.03351 0.01468 -0.01536
O17 -0.00265 -0.00504 0.00915
O18 0.00186 0.00295 -0.00553
O19 -0.00120 0.00063 -0.00412
O20 0.00080 0.00019 -0.00199
O21 0.00040 0.00003 -0.00188
O22 -0.00206 0.00067 -0.00337
O23 0.00053 -0.00087 -0.00649
O24 0.00056 -0.00098 -0.00485
O25 -0.00122 0.00040 -0.00245
O26 0.00132 0.00092 -0.00398
O27 -0.00004 -0.00168 -0.00517
O28 -0.00026 -0.00101 -0.00193
O29 -0.00001 0.00143 -0.00126
O30 0.00185 -0.00041 -0.00424
O31 0.00022 -0.00033 -0.00318
O32 -0.00033 -0.00121 -0.00145
O33 -0.00213 -0.00036 -0.00272
O34 -0.00075 -0.00003 -0.00622
O35 0.00189 0.00235 -0.00461
O36 0.00259 0.00243 -0.00272
Si1 -0.00115 -0.00695 0.00886
Si2 -0.00093 -0.00069 -0.02311
Si3 -0.03544 0.03569 -0.07156
Si4 0.00180 0.00510 0.00367
Si5 -0.00002 -0.00433 -0.01176
Si6 -0.00046 0.01242 0.02216
Si7 0.00197 -0.00345 -0.00636
Si8 -0.12808 0.04355 -0.14706
Si9 -0.00020 -0.00032 0.00425
Si10 -0.00057 -0.00143 0.00841
Si11 0.00053 0.00189 0.00871
Si12 -0.00004 0.00086 0.00458
Ge1 -0.00032 -0.00179 0.00773
Ge2 0.00123 0.00204 0.00552
Ge3 -0.00072 -0.00058 0.00631
Ge4 -0.00054 -0.00060 0.00812
Sn1 0.00029 -0.00619 0.00226
Sn2 -0.00121 0.00153 0.00564
Sn3 -0.00050 -0.00069 0.00645
Sn4 0.00448 0.00624 0.00141

O2 moved by 0.01500 0.00000 0.00001; energy -69521.218185
O1 0.00127 0.00084 0.00156
O2 -0.54394 -0.27216 0.22834
O3 0.00039 0.01891 0.01110
O4 -0.00208 -0.00049 -0.00156
O5 0.02240 0.01486 -0.02565
O6 -0.00077 0.00400 0.00538
O7 0.10651 -0.00838 0.00614
O8 -0.00096 -0.00007 0.00168
O9 0.00000 0.00277 0.00150
O10 -0.00333 0.00457 0.00054
O11 0.00308 0.00680 0.00014
O12 0.00181 -0.00045 -0.00366
O13 0.00086 -0.00434 -0.00153
O14 0.01821 0.03403 -0.01302
O15 -0.00036 -0.00249 -0.01767
O16 -0.00102 0.00000 -0.00027
O17 0.00070 0.00070 0.00042
O18 -0.00102 -0.00016 0.00127
O19 -0.00050 0.00024 -0.00219
O20 0.00012 -0.00016 -0.00006
O21 0.00030 0.00042 0.00026
O22 -0.00150 0.00093 -0.00154
O23 0.00019 -0.00028 -0.00273
O24 0.00022 -0.00041 -0.00140
O25 -0.00034 0.00016 -0.00007
O26 0.00067 0.00058 -0.00215
O27 -0.00015 -0.00106 -0.00290
O28 0.00065 -0.00097 -0.00042
O29 -0.00076 0.00082 0.00032
O30 0.00143 -0.00054 -0.00236
O31 0.00022 -0.00002 -0.00168
O32 -0.00030 -0.00054 -0.00004
O33 -0.00067 -0.00016 -0.00003
O34 -0.00029 -0.00041 -0.00383
O35 0.00111 0.00225 -0.00263
O36 -0.00038 -0.00078 -0.00019
Si1 -0.00151 -0.00898 -0.00904
Si2 -0.00136 -0.00101 -0.00106
Si3 0.00092 0.00209 -0.00102
Si4 0.20053 0.06991 -0.15689
Si5 0.00078 0.01014 0.01623
Si6 0.00672 -0.02100 -0.00304
Si7 0.18976 0.15192 -0.03716
Si8 0.00029 -0.00445 -0.00511
Si9 0.00002 0.00087 0.00041
Si10 -0.00039 -0.00142 0.00434
Si11 0.00031 0.00100 0.00400
Si12 -0.00014 -0.00002 0.00088
Ge1 -0.00059 -0.00168 0.00355
Ge2 0.00103 0.00164 0.00130
Ge3 -0.00045 -0.00008 0.00158
Ge4 -0.00010 -0.00029 0.00367
Sn1 0.00041 -0.00057 -0.00036
Sn2 0.00207 -0.00054 0.00364
Sn3 -0.00021 0.00453 0.00424
Sn4 0.00011 -0.00108 -0.00124

O2 moved by -0.01500 0.00000 -0.00001; energy -69521.218197
O1 0.00060 0.00039 -0.00022
O2 0.54335 0.28244 -0.21590
O3 -0.00033 -0.01979 -0.01224
O4 0.00230 0.00043 0.00291
O5 -0.02253 -0.01504 0.02739
O6 0.00068 -0.00429 -0.00652
O7 -0.10839 0.00647 -0.00838
O8 0.00183 0.00027 -0.00098
O9 0.00026 -0.00157 -0.00022
O10 0.00309 -0.00447 -0.00189
O11 -0.00237 -0.00494 -0.00109
O12 -0.00249 -0.00134 0.00464
O13 -0.00072 0.00466 0.00157
O14 -0.01815 -0.03361 0.01262
O15 0.00138 0.00174 0.01743
O16 -0.00035 0.00080 0.00087
O17 -0.00093 -0.00163 0.00315
O18 0.00126 0.00109 -0.00484
O19 0.00037 -0.00014 0.00011
O20 -0.00065 -0.00057 0.00211
O21 0.00017 0.00111 0.00290
O22 -0.00054 0.00085 0.00037
O23 -0.00021 0.00041 0.00135
O24 -0.00020 0.00028 0.00280
O25 0.00048 -0.00027 0.00217
O26 -0.00015 0.00014 0.00012
O27 -0.00032 -0.00047 -0.00024
O28 0.00139 -0.00081 0.00161
O29 -0.00133 0.00061 0.00245
O30 0.00066 -0.00089 -0.00040
O31 0.00034 0.00066 0.00004
O32 -0.00026 -0.00010 0.00169
O33 0.00012 -0.00011 0.00331
O34 0.00086 0.00069 0.00059
O35 0.00037 0.00002 0.00050
O36 -0.00109 -0.00151 0.00235
Si1 0.00133 0.00569 0.01428
Si2 0.00154 0.00426 -0.00430
Si3 -0.00096 -0.00341 -0.00100
Si4 -0.18662 -0.06329 0.14420
Si5 -0.00143 -0.00881 -0.01691
Si6 -0.00606 0.01947 0.00363
Si7 -0.20238 -0.16543 0.03813
Si8 -0.00179 0.00239 0.00605
Si9 0.00028 0.00111 -0.00433
Si10 0.00009 -0.00056 -0.00045
Si11 0.00016 0.00000 -0.00065
Si12 -0.00033 -0.00099 -0.00428
Ge1 -0.00110 -0.00170 -0.00135
Ge2 0.00066 0.00174 -0.00354
Ge3 0.00009 0.00027 -0.00363
Ge4 0.00047 0.00011 -0.00165
Sn1 0.00088 -0.00128 -0.00296
Sn2 -0.00343 0.00242 -0.00036
Sn3 -0.00017 -0.00374 0.00095
Sn4 0.00028 0.00023 -0.00396

O2 moved by -0.00075 0.01498 0.00000; energy -69521.220308
O1 0.00052 0.00205 0.00117
O2 -0.24369 -0.27242 0.06305
O3 0.01882 0.05021 0.02141
O4 -0.00077 -0.00147 -0.00104
O5 0.01473 -0.00283 -0.01643
O6 -0.00021 0.00664 0.00255
O7 0.00183 -0.01799 0.00472
O8 0.00032 0.00333 0.00275
O9 -0.00022 0.00386 -0.00063
O10 -0.00521 0.01038 -0.00043
O11 0.00616 0.01116 0.00118
O12 0.00060 -0.00112 -0.00242
O13 0.00011 -0.00401 0.00074
O14 0.02636 0.03225 -0.01576
O15 0.00480 -0.01563 -0.00929
O16 -0.00084 0.00050 0.00106
O17 0.00062 0.00033 0.00045
O18 -0.00222 0.00055 0.00422
O19 -0.00026 0.00003 -0.00162
O20 -0.00009 -0.00027 0.00055
O21 0.00026 0.00061 0.00100
O22 -0.00132 0.00104 -0.00090
O23 0.00009 -0.00006 -0.00157
O24 0.00010 -0.00022 -0.00027
O25 -0.00011 0.00006 0.00056
O26 0.00044 0.00046 -0.00154
O27 -0.00018 -0.00087 -0.00223
O28 0.00087 -0.00095 0.00012
O29 -0.00094 0.00073 0.00089
O30 0.00134 -0.00046 -0.00185
O31 0.00023 0.00014 -0.00115
O32 -0.00028 -0.00041 0.00043
O33 -0.00051 -0.00002 0.00093
O34 0.00093 -0.00124 -0.00272
O35 0.00133 0.00196 -0.00193
O36 -0.00066 -0.00113 0.00056
Si1 0.00079 -0.02087 -0.02161
Si2 -0.00088 0.00085 0.00050
Si3 0.00187 -0.00097 -0.00436
Si4 0.03133 0.06635 -0.02972
Si5 0.00124 0.01123 0.00966
Si6 0.00500 -0.03075 0.00168
Si7 0.13828 0.17510 -0.01362
Si8 -0.00095 -0.00950 -0.00128
Si9 0.00011 0.00102 -0.00092
Si10 -0.00023 -0.00164 0.00330
Si11 0.00018 0.00060 0.00254
Si12 -0.00019 -0.00027 -0.00049
Ge1 -0.00066 -0.00155 0.00210
Ge2 0.00092 0.00165 -0.00004
Ge3 -0.00030 0.00001 0.00011
Ge4 0.00008 -0.00017 0.00223
Sn1 0.00049 -0.00057 -0.00137
Sn2 -0.00093 0.00103 0.00528
Sn3 0.00087 0.00456 0.00140
Sn4 0.00007 -0.00129 -0.00198

O2 moved by 0.00075 -0.01498 0.00000; energy -69521.220273
O1 0.00135 -0.00082 0.00019
O2 0.25545 0.28021 -0.06584
O3 -0.01974 -0.05288 -0.02315
O4 0.00097 0.00141 0.00238
O5 -0.01487 0.00321 0.01773
O6 0.00013 -0.00696 -0.00369
O7 -0.00383 0.01699 -0.00607
O8 0.00053 -0.00312 -0.00200
O9 0.00049 -0.00264 0.00195
O10 0.00505 -0.01035 -0.00096
O11 -0.00555 -0.00940 -0.00221
O12 -0.00125 -0.00067 0.00337
O13 0.00002 0.00428 -0.00071
O14 -0.02588 -0.03219 0.01547
O15 -0.00354 0.01474 0.00910
O16 -0.00053 0.00029 -0.00044
O17 -0.00085 -0.00125 0.00313
O18 0.00250 0.00043 -0.00790
O19 0.00013 0.00008 -0.00046
O20 -0.00043 -0.00046 0.00150
O21 0.00021 0.00093 0.00217
O22 -0.00071 0.00073 -0.00027
O23 -0.00011 0.00020 0.00020
O24 -0.00009 0.00010 0.00168
O25 0.00025 -0.00017 0.00153
O26 0.00008 0.00027 -0.00049
O27 -0.00029 -0.00067 -0.00092
O28 0.00117 -0.00083 0.00107
O29 -0.00116 0.00070 0.00188
O30 0.00074 -0.00098 -0.00091
O31 0.00033 0.00051 -0.00049
O32 -0.00028 -0.00023 0.00122
O33 -0.00004 -0.00025 0.00235
O34 -0.00035 0.00151 -0.00052
O35 0.00013 0.00029 -0.00020
O36 -0.00081 -0.00116 0.00160
Si1 -0.00097 0.01768 0.02728
Si2 0.00105 0.00236 -0.00588
Si3 -0.00186 -0.00029 0.00230
Si4 -0.03206 -0.06609 0.03266
Si5 -0.00185 -0.00982 -0.01020
Si6 -0.00442 0.02939 -0.00112
Si7 -0.14805 -0.17911 0.01393
Si8 -0.00059 0.00743 0.00216
Si9 0.00020 0.00096 -0.00301
Si10 -0.00007 -0.00033 0.00058
Si11 0.00030 0.00040 0.00082
Si12 -0.00028 -0.00074 -0.00291
Ge1 -0.00102 -0.00184 0.00009
Ge2 0.00077 0.00174 -0.00220
Ge3 -0.00006 0.00018 -0.00217
Ge4 0.00029 -0.00001 -0.00023
Sn1 0.00080 -0.00127 -0.00196
Sn2 -0.00044 0.00090 -0.00199
Sn3 -0.00128 -0.00383 0.00375
Sn4 0.00033 0.00043 -0.00322

O2 moved by -0.00078 -0.00143 0.01491; energy -69521.220003
O1 0.00075 0.00087 -0.00041
O2 0.26744 0.11476 -0.27648
O3 0.00052 -0.00626 -0.02132
O4 0.00182 -0.00099 0.00617
O5 -0.03108 -0.01723 0.02062
O6 0.00129 -0.00409 -0.01253
O7 -0.01384 0.00644 -0.02040
O8 0.00185 0.00224 -0.00130
O9 0.00071 -0.00437 0.00022
O10 -0.00026 -0.00259 -0.00463
O11 0.00003 -0.00129 -0.00440
O12 -0.00259 -0.00244 0.00626
O13 -0.00030 0.00655 0.00314
O14 -0.01087 -0.01649 -0.00525
O15 -0.01801 -0.00025 0.04865
O16 0.00020 0.00146 0.00317
O17 -0.00181 -0.00313 0.00561
O18 0.00294 0.00369 -0.00680
O19 0.00116 -0.00051 0.00221
O20 -0.00135 -0.00094 0.00407
O21 0.00003 0.00172 0.00528
O22 0.00032 0.00110 0.00221
O23 -0.00056 0.00104 0.00506
O24 -0.00056 0.00090 0.00657
O25 0.00123 -0.00064 0.00421
O26 -0.00088 -0.00026 0.00214
O27 -0.00045 0.00008 0.00203
O28 0.00208 -0.00068 0.00344
O29 -0.00187 0.00039 0.00431
O30 0.00004 -0.00109 0.00130
O31 0.00040 0.00123 0.00162
O32 -0.00021 0.00033 0.00324
O33 0.00074 0.00007 0.00635
O34 0.00175 0.00118 0.00383
O35 -0.00098 -0.00209 0.00282
O36 -0.00192 -0.00238 0.00472
Si1 -0.00103 0.00007 0.01496
Si2 0.00081 0.00796 -0.00972
Si3 -0.00091 -0.00698 -0.00387
Si4 -0.15709 -0.04948 0.19315
Si5 0.00059 -0.00701 -0.02127
Si6 -0.00206 0.01183 0.01264
Si7 -0.02993 -0.03092 0.07261
Si8 -0.00395 0.00288 0.01139
Si9 0.00058 0.00145 -0.00861
Si10 0.00047 -0.00018 -0.00436
Si11 -0.00010 -0.00101 -0.00493
Si12 -0.00053 -0.00189 -0.00886
Ge1 -0.00148 -0.00165 -0.00581
Ge2 0.00031 0.00180 -0.00792
Ge3 0.00057 0.00059 -0.00835
Ge4 0.00093 0.00054 -0.00643
Sn1 0.00123 -0.00164 -0.00583
Sn2 -0.00633 0.00697 -0.00564
Sn3 -0.00037 -0.01038 -0.00239
Sn4 0.00056 0.00071 -0.00647

O2 moved by 0.00078 0.00143 -0.01491; energy -69521.219960
O1 0.00111 0.00036 0.00173
O2 -0.28378 -0.12009 0.28514
O3 -0.00063 0.00555 0.02024
O4 -0.00164 0.00091 -0.00481
O5 0.03054 0.01711 -0.01917
O6 -0.00137 0.00381 0.01136
O7 0.01232 -0.00773 0.01931
O8 -0.00098 -0.00202 0.00199
O9 -0.00044 0.00556 0.00104
O10 0.00004 0.00272 0.00333
O11 0.00066 0.00312 0.00352
O12 0.00194 0.00065 -0.00532
O13 0.00042 -0.00627 -0.00313
O14 0.01094 0.01638 0.00534
O15 0.02007 -0.00056 -0.05094
O16 -0.00158 -0.00066 -0.00259
O17 0.00159 0.00220 -0.00205
O18 -0.00277 -0.00281 0.00335
O19 -0.00129 0.00061 -0.00430
O20 0.00083 0.00021 -0.00204
O21 0.00044 -0.00019 -0.00213
O22 -0.00237 0.00068 -0.00339
O23 0.00054 -0.00092 -0.00646
O24 0.00059 -0.00104 -0.00519
O25 -0.00110 0.00054 -0.00214
O26 0.00140 0.00099 -0.00418
O27 -0.00002 -0.00161 -0.00519
O28 -0.00005 -0.00110 -0.00227
O29 -0.00022 0.00104 -0.00155
O30 0.00206 -0.00034 -0.00406
O31 0.00016 -0.00059 -0.00327
O32 -0.00035 -0.00098 -0.00160
O33 -0.00130 -0.00034 -0.00310
O34 -0.00121 -0.00093 -0.00712
O35 0.00246 0.00440 -0.00497
O36 0.00045 0.00010 -0.00259
Si1 0.00090 -0.00344 -0.00996
Si2 -0.00066 -0.00470 0.00438
Si3 0.00091 0.00568 0.00188
Si4 0.17097 0.05474 -0.19885
Si5 -0.00117 0.00842 0.02076
Si6 0.00266 -0.01329 -0.01210
Si7 0.03223 0.03399 -0.07429
Si8 0.00243 -0.00495 -0.01040
Si9 -0.00028 0.00052 0.00472
Si10 -0.00077 -0.00180 0.00827
Si11 0.00058 0.00202 0.00832
Si12 0.00006 0.00089 0.00550
Ge1 -0.00020 -0.00174 0.00805
Ge2 0.00138 0.00159 0.00572
Ge3 -0.00094 -0.00040 0.00633
Ge4 -0.00056 -0.00073 0.00848
Sn1 0.00006 -0.00022 0.00253
Sn2 0.00513 -0.00519 0.00899
Sn3 -0.00001 0.01140 0.00759
Sn4 -0.00017 -0.00156 0.00129

O3 moved by 0.01500 0.00000 0.00001; energy -69521.221255
O1 0.00129 0.00040 0.00112
O2 -0.00011 0.01926 0.00210
O3 -0.13501 0.11435 0.02935
O4 -0.00109 0.00014 -0.00048
O5 -0.00174 -0.00952 -0.01429
O6 0.00981 -0.00084 -0.00025
O7 0.02705 -0.03387 0.00610
O8 0.00029 -0.00027 0.00090
O9 0.00082 0.00142 0.00269
O10 0.00652 -0.02111 -0.01012
O11 0.01352 0.02264 0.01331
O12 0.00065 -0.00027 -0.00075
O13 0.00003 -0.00239 -0.00092
O14 0.00409 -0.00337 -0.00031
O15 0.00333 0.00015 0.00134
O16 -0.00084 0.00012 0.00019
O17 0.00000 -0.00001 0.00172
O18 -0.00737 -0.00010 -0.01600
O19 -0.00017 0.00016 -0.00127
O20 -0.00016 -0.00031 0.00073
O21 0.00026 0.00067 0.00123
O22 -0.00093 0.00059 -0.00106
O23 0.00001 -0.00005 -0.00124
O24 0.00007 -0.00015 0.00017
O25 -0.00004 0.00000 0.00075
O26 0.00038 0.00043 -0.00132
O27 -0.00021 -0.00090 -0.00187
O28 0.00092 -0.00089 0.00033
O29 -0.00097 0.00075 0.00110
O30 0.00091 -0.00093 -0.00146
O31 0.00024 0.00030 -0.00110
O32 -0.00029 -0.00037 0.00060
O33 -0.00036 -0.00018 0.00118
O34 0.00038 0.00061 -0.00206
O35 0.00086 0.00101 -0.00114
O36 -0.00065 -0.00105 0.00072
Si1 0.04424 0.00676 0.01533
Si2 -0.00031 -0.00056 -0.00318
Si3 0.00087 0.00088 -0.00145
Si4 -0.01895 0.00313 0.00097
Si5 0.00028 0.00296 0.00569
Si6 -0.01857 -0.00205 0.00449
Si7 0.07743 -0.09650 -0.03754
Si8 -0.00290 -0.00001 -0.00193
Si9 0.00012 0.00093 -0.00131
Si10 -0.00045 -0.00065 0.00207
Si11 0.00054 0.00088 0.00262
Si12 -0.00022 -0.00040 -0.00103
Ge1 -0.00074 -0.00189 0.00187
Ge2 0.00089 0.00168 -0.00047
Ge3 -0.00026 0.00007 -0.00032
Ge4 0.00008 -0.00017 0.00166
Sn1 0.00056 -0.00074 -0.00129
Sn2 0.00006 0.00165 0.00194
Sn3 -0.00436 -0.00183 0.00418
Sn4 0.00022 -0.00056 -0.00229

O3 moved by -0.01500 0.00000 -0.00001; energy -69521.221267
O1 0.00059 0.00082 0.00024
O2 -0.00085 -0.01943 -0.00279
O3 0.13322 -0.11867 -0.03355
O4 0.00129 -0.00021 0.00183
O5 0.00187 0.00989 0.01554
O6 -0.00988 0.00031 -0.00083
O7 -0.02925 0.03340 -0.00760
O8 0.00055 0.00046 -0.00018
O9 -0.00056 -0.00020 -0.00137
O10 -0.00681 0.02099 0.00869
O11 -0.01295 -0.02118 -0.01454
O12 -0.00130 -0.00151 0.00169
O13 0.00010 0.00266 0.00094
O14 -0.00426 0.00312 0.00028
O15 -0.00198 -0.00094 -0.00199
O16 -0.00054 0.00067 0.00042
O17 -0.00022 -0.00091 0.00185
O18 0.00742 0.00106 0.01258
O19 0.00004 -0.00006 -0.00081
O20 -0.00037 -0.00042 0.00132
O21 0.00021 0.00086 0.00193
O22 -0.00111 0.00120 -0.00010
O23 -0.00003 0.00019 -0.00014
O24 -0.00005 0.00002 0.00123
O25 0.00018 -0.00010 0.00135
O26 0.00014 0.00029 -0.00071
O27 -0.00026 -0.00063 -0.00128
O28 0.00112 -0.00088 0.00085
O29 -0.00113 0.00068 0.00167
O30 0.00118 -0.00050 -0.00130
O31 0.00032 0.00035 -0.00054
O32 -0.00027 -0.00027 0.00105
O33 -0.00020 -0.00009 0.00209
O34 0.00018 -0.00035 -0.00120
O35 0.00062 0.00129 -0.00100
O36 -0.00083 -0.00124 0.00144
Si1 -0.04398 -0.00866 -0.00768
Si2 0.00047 0.00378 -0.00220
Si3 -0.00088 -0.00215 -0.00058
Si4 0.01910 -0.00193 0.00102
Si5 -0.00086 -0.00155 -0.00621
Si6 0.01920 0.00071 -0.00381
Si7 -0.07429 0.10011 0.03734
Si8 0.00140 -0.00204 0.00278
Si9 0.00018 0.00105 -0.00261
Si10 0.00015 -0.00134 0.00182
Si11 -0.00007 0.00012 0.00073
Si12 -0.00026 -0.00061 -0.00236
Ge1 -0.00095 -0.00149 0.00033
Ge2 0.00079 0.00170 -0.00176
Ge3 -0.00011 0.00012 -0.00173
Ge4 0.00029 -0.00002 0.00036
Sn1 0.00074 -0.00110 -0.00204
Sn2 -0.00135 0.00019 0.00139
Sn3 0.00403 0.00275 0.00103
Sn4 0.00017 -0.00030 -0.00291

O3 moved by -0.00075 0.01498 0.00000; energy -69521.217654
O1 -0.00018 0.00164 -0.00289
O2 0.01914 0.05214 -0.00024
O3 0.12983 -0.61313 -0.33465
O4 0.00244 -0.00047 0.00460
O5 -0.00918 0.01146 0.03006
O6 0.00042 0.00261 -0.01583
O7 -0.03669 0.02943 -0.01261
O8 0.00261 0.00349 -0.00422
O9 0.00091 -0.00549 -0.00224
O10 -0.02632 0.04313 0.01976
O11 0.02288 0.01872 0.01717
O12 -0.00268 -0.00255 0.00476
O13 0.00039 0.00785 0.00272
O14 -0.00017 0.02743 -0.00696
O15 -0.00212 0.00124 -0.01550
O16 -0.00040 0.00134 0.00011
O17 -0.00100 -0.00222 0.00331
O18 -0.00339 -0.01447 0.01029
O19 0.00027 -0.00025 -0.00004
O20 -0.00071 -0.00061 0.00224
O21 0.00015 0.00118 0.00307
O22 -0.00085 0.00095 0.00062
O23 -0.00026 0.00047 0.00172
O24 -0.00022 0.00034 0.00293
O25 0.00052 -0.00029 0.00230
O26 -0.00015 0.00016 0.00011
O27 -0.00034 -0.00022 0.00008
O28 0.00142 -0.00083 0.00169
O29 -0.00136 0.00059 0.00255
O30 0.00090 -0.00063 0.00002
O31 0.00029 0.00029 0.00016
O32 -0.00025 -0.00011 0.00176
O33 0.00006 -0.00003 0.00349
O34 0.00034 -0.00053 -0.00007
O35 0.00198 0.00311 0.00040
O36 -0.00108 -0.00147 0.00253
Si1 0.00458 0.13605 0.13251
Si2 0.00103 0.00753 -0.00491
Si3 -0.00177 -0.00812 0.00113
Si4 -0.00915 -0.02868 0.03174
Si5 -0.00156 -0.00660 -0.01793
Si6 0.01316 -0.02578 0.02408
Si7 -0.10600 0.35714 0.11467
Si8 -0.00236 0.00226 0.01834
Si9 0.00030 0.00115 -0.00464
Si10 -0.00004 -0.00129 -0.00117
Si11 0.00015 0.00008 -0.00173
Si12 -0.00034 -0.00099 -0.00449
Ge1 -0.00101 -0.00137 -0.00148
Ge2 0.00064 0.00177 -0.00378
Ge3 0.00014 0.00025 -0.00398
Ge4 0.00061 -0.00012 -0.00180
Sn1 0.00102 -0.00176 -0.00312
Sn2 0.00067 -0.00618 0.00319
Sn3 0.00234 0.00983 0.00401
Sn4 0.00040 0.00053 -0.00386

O3 moved by 0.00075 -0.01498 0.00000; energy -69521.217805
O1 0.00204 -0.00040 0.00422
O2 -0.01949 -0.05096 -0.00025
O3 -0.11729 0.58593 0.32989
O4 -0.00223 0.00039 -0.00322
O5 0.00905 -0.01110 -0.02857
O6 -0.00047 -0.00285 0.01465
O7 0.03413 -0.03025 0.01109
O8 -0.00174 -0.00326 0.00493
O9 -0.00065 0.00667 0.00349
O10 0.02665 -0.04400 -0.02181
O11 -0.02237 -0.01670 -0.01847
O12 0.00200 0.00074 -0.00377
O13 -0.00026 -0.00753 -0.00267
O14 0.00011 -0.02755 0.00688
O15 0.00348 -0.00210 0.01470
O16 -0.00097 -0.00054 0.00050
O17 0.00077 0.00129 0.00027
O18 0.00336 0.01551 -0.01312
O19 -0.00040 0.00034 -0.00204
O20 0.00017 -0.00013 -0.00018
O21 0.00032 0.00036 0.00010
O22 -0.00119 0.00085 -0.00176
O23 0.00024 -0.00033 -0.00308
O24 0.00024 -0.00047 -0.00151
O25 -0.00038 0.00018 -0.00019
O26 0.00067 0.00056 -0.00213
O27 -0.00013 -0.00130 -0.00322
O28 0.00063 -0.00095 -0.00050
O29 -0.00074 0.00084 0.00023
O30 0.00120 -0.00078 -0.00277
O31 0.00027 0.00035 -0.00178
O32 -0.00031 -0.00053 -0.00010
O33 -0.00062 -0.00024 -0.00020
O34 0.00024 0.00074 -0.00318
O35 -0.00049 -0.00080 -0.00257
O36 -0.00040 -0.00083 -0.00036
Si1 -0.00528 -0.14344 -0.13709
Si2 -0.00086 -0.00424 -0.00047
Si3 0.00176 0.00679 -0.00318
Si4 0.00898 0.02990 -0.02935
Si5 0.00096 0.00795 0.01726
Si6 -0.01269 0.02413 -0.02349
Si7 0.09559 -0.32619 -0.10243
Si8 0.00082 -0.00437 -0.01732
Si9 0.00000 0.00083 0.00070
Si10 -0.00025 -0.00073 0.00507
Si11 0.00031 0.00091 0.00505
Si12 -0.00014 -0.00002 0.00107
Ge1 -0.00067 -0.00200 0.00365
Ge2 0.00104 0.00161 0.00153
Ge3 -0.00050 -0.00007 0.00190
Ge4 -0.00024 -0.00006 0.00379
Sn1 0.00028 -0.00009 -0.00021
Sn2 -0.00196 0.00805 0.00022
Sn3 -0.00260 -0.00875 0.00114
Sn4 -0.00001 -0.00138 -0.00135

O3 moved by -0.00078 -0.00143 0.01491; energy -69521.219576
O1 0.00135 -0.00057 0.00109
O2 0.00926 0.01645 -0.01855
O3 0.02775 -0.27183 -0.38231
O4 0.00233 0.00091 0.00502
O5 -0.01351 0.03113 0.03319
O6 -0.00103 -0.00916 -0.01616
O7 -0.00074 -0.00067 -0.01772
O8 0.00109 -0.00145 0.00027
O9 0.00205 -0.00162 0.00512
O10 -0.00942 0.01671 -0.00759
O11 0.01707 0.01964 -0.00411
O12 -0.00195 -0.00169 0.00589
O13 0.00000 0.00691 0.00300
O14 0.00002 0.00556 -0.00785
O15 -0.00076 -0.00426 -0.01108
O16 0.00042 0.00103 0.00391
O17 -0.00218 -0.00260 0.00635
O18 -0.01533 0.00434 0.04669
O19 0.00111 -0.00097 0.00199
O20 -0.00143 -0.00098 0.00428
O21 0.00002 0.00181 0.00543
O22 -0.00048 0.00230 0.00321
O23 -0.00051 0.00123 0.00557
O24 -0.00058 0.00096 0.00668
O25 0.00130 -0.00069 0.00440
O26 -0.00092 -0.00031 0.00215
O27 -0.00040 0.00048 0.00191
O28 0.00212 -0.00062 0.00357
O29 -0.00188 0.00041 0.00440
O30 0.00090 -0.00009 0.00138
O31 0.00028 0.00072 0.00196
O32 -0.00021 0.00031 0.00337
O33 0.00092 -0.00008 0.00658
O34 0.00249 -0.00299 0.00254
O35 0.00057 0.00182 0.00062
O36 -0.00200 -0.00248 0.00480
Si1 0.00719 0.11812 0.24836
Si2 0.00151 0.00296 -0.01135
Si3 -0.00130 -0.00241 -0.00486
Si4 -0.00322 -0.00478 0.02123
Si5 -0.00290 -0.00743 -0.01774
Si6 0.00326 -0.00376 0.03565
Si7 -0.02794 0.06929 0.08469
Si8 -0.00464 0.00747 0.00383
Si9 0.00058 0.00136 -0.00880
Si10 0.00049 -0.00313 -0.00321
Si11 -0.00085 -0.00164 -0.00688
Si12 -0.00057 -0.00191 -0.00911
Ge1 -0.00121 -0.00072 -0.00635
Ge2 0.00031 0.00187 -0.00832
Ge3 0.00064 0.00055 -0.00883
Ge4 0.00106 0.00054 -0.00647
Sn1 0.00113 -0.00118 -0.00591
Sn2 -0.00034 0.00061 0.00266
Sn3 0.00852 0.01381 -0.00161
Sn4 0.00056 0.00071 -0.00696

O3 moved by 0.00078 0.00143 -0.01491; energy -69521.219513
O1 0.00051 0.00179 0.00024
O2 -0.01023 -0.01700 0.01770
O3 -0.02701 0.28462 0.39862
O4 -0.00214 -0.00097 -0.00369
O5 0.01322 -0.03024 -0.03159
O6 0.00094 0.00886 0.01498
O7 -0.00074 -0.00097 0.01652
O8 -0.00022 0.00164 0.00042
O9 -0.00175 0.00282 -0.00379
O10 0.00929 -0.01688 0.00637
O11 -0.01658 -0.01804 0.00330
O12 0.00129 -0.00010 -0.00495
O13 0.00013 -0.00661 -0.00298
O14 -0.00014 -0.00601 0.00789
O15 0.00218 0.00351 0.01068
O16 -0.00180 -0.00024 -0.00334
O17 0.00195 0.00168 -0.00279
O18 0.01594 -0.00358 -0.05198
O19 -0.00124 0.00108 -0.00408
O20 0.00091 0.00025 -0.00225
O21 0.00045 -0.00028 -0.00229
O22 -0.00156 -0.00055 -0.00442
O23 0.00049 -0.00110 -0.00699
O24 0.00060 -0.00109 -0.00531
O25 -0.00117 0.00059 -0.00233
O26 0.00144 0.00104 -0.00420
O27 -0.00007 -0.00203 -0.00507
O28 -0.00009 -0.00116 -0.00240
O29 -0.00021 0.00103 -0.00165
O30 0.00119 -0.00136 -0.00414
O31 0.00028 -0.00007 -0.00362
O32 -0.00034 -0.00096 -0.00173
O33 -0.00148 -0.00019 -0.00333
O34 -0.00195 0.00330 -0.00581
O35 0.00090 0.00044 -0.00274
O36 0.00053 0.00020 -0.00266
Si1 -0.00835 -0.13522 -0.25828
Si2 -0.00134 0.00026 0.00601
Si3 0.00130 0.00114 0.00288
Si4 0.00321 0.00629 -0.01954
Si5 0.00230 0.00883 0.01725
Si6 -0.00271 0.00243 -0.03521
Si7 0.02946 -0.06664 -0.08680
Si8 0.00310 -0.00950 -0.00283
Si9 -0.00029 0.00062 0.00492
Si10 -0.00079 0.00120 0.00710
Si11 0.00134 0.00266 0.01030
Si12 0.00010 0.00091 0.00575
Ge1 -0.00047 -0.00268 0.00859
Ge2 0.00137 0.00152 0.00612
Ge3 -0.00102 -0.00036 0.00683
Ge4 -0.00069 -0.00073 0.00853
Sn1 0.00016 -0.00067 0.00261
Sn2 -0.00096 0.00125 0.00059
Sn3 -0.00904 -0.01316 0.00678
Sn4 -0.00017 -0.00157 0.00178

O4 moved by 0.01500 0.00000 0.00001; energy -69521.217841
O1 0.00417 -0.00571 -0.00058
O2 -0.00261 -0.00108 0.00118
O3 -0.00132 0.00167 0.00175
O4 -0.58577 0.21731 -0.17898
O5 0.01319 0.00713 0.02606
O6 0.00089 -0.00134 -0.00334
O7 0.00063 -0.00179 0.00325
O8 -0.00276 -0.00518 -0.00048
O9 0.00662 -0.02547 -0.01089
O10 -0.00019 0.00015 -0.00045
O11 0.00053 0.00096 -0.00024
O12 0.11839 0.00384 -0.00344
O13 0.02459 -0.03057 0.00815
O14 0.00008 -0.00150 0.00041
O15 0.00130 -0.00048 0.00151
O16 -0.00293 -0.00423 -0.00566
O17 -0.00455 -0.01525 0.00917
O18 -0.00023 0.00031 -0.00075
O19 0.00027 -0.00011 -0.00012
O20 -0.00065 -0.00065 0.00210
O21 0.00034 0.00090 0.00201
O22 -0.00070 0.00096 0.00025
O23 -0.00016 0.00030 0.00101
O24 -0.00014 0.00027 0.00233
O25 0.00058 -0.00039 0.00217
O26 -0.00005 0.00022 -0.00013
O27 -0.00030 -0.00051 -0.00054
O28 0.00104 -0.00031 0.00134
O29 -0.00086 0.00099 0.00198
O30 0.00080 -0.00082 -0.00055
O31 0.00030 0.00053 -0.00011
O32 -0.00023 0.00009 0.00160
O33 -0.00090 0.00009 0.00408
O34 0.00063 0.00017 -0.00026
O35 0.00030 0.00064 -0.00004
O36 -0.00159 -0.00161 -0.00096
Si1 -0.00013 -0.00264 0.00074
Si2 0.12320 -0.13731 0.02967
Si3 0.00785 0.02050 0.00647
Si4 -0.00118 0.00233 -0.00141
Si5 0.29101 -0.03281 0.12640
Si6 0.00023 0.00051 0.00099
Si7 0.00763 0.00053 -0.01369
Si8 -0.00542 0.00804 0.00589
Si9 -0.00008 -0.00015 -0.00232
Si10 -0.00002 -0.00083 0.00009
Si11 0.00015 0.00008 -0.00038
Si12 -0.00038 -0.00135 -0.00382
Ge1 -0.00100 -0.00169 -0.00089
Ge2 0.00040 0.00178 -0.00386
Ge3 -0.00010 0.00073 -0.00312
Ge4 0.00040 0.00004 -0.00107
Sn1 0.00593 -0.00196 -0.00126
Sn2 -0.00056 0.00119 0.00035
Sn3 -0.00019 0.00034 0.00126
Sn4 0.00353 0.00315 -0.00285

O4 moved by -0.01500 0.00000 -0.00001; energy -69521.217704
O1 -0.00236 0.00703 0.00193
O2 0.00177 0.00089 -0.00190
O3 0.00107 -0.00290 -0.00306
O4 0.61259 -0.20963 0.19252
O5 -0.01308 -0.00690 -0.02532
O6 -0.00098 0.00104 0.00222
O7 -0.00251 0.00056 -0.00462
O8 0.00366 0.00542 0.00119
O9 -0.00671 0.02684 0.01228
O10 0.00000 -0.00008 -0.00090
O11 0.00013 0.00082 -0.00071
O12 -0.11890 -0.00653 0.00481
O13 -0.02493 0.03164 -0.00847
O14 -0.00021 0.00123 -0.00044
O15 0.00007 -0.00031 -0.00211
O16 0.00158 0.00507 0.00632
O17 0.00401 0.01458 -0.00582
O18 0.00046 0.00062 -0.00283
O19 -0.00041 0.00022 -0.00198
O20 0.00013 -0.00008 -0.00007
O21 0.00013 0.00064 0.00113
O22 -0.00134 0.00081 -0.00143
O23 0.00014 -0.00017 -0.00242
O24 0.00016 -0.00040 -0.00095
O25 -0.00045 0.00029 -0.00009
O26 0.00058 0.00051 -0.00191
O27 -0.00017 -0.00103 -0.00262
O28 0.00099 -0.00147 -0.00018
O29 -0.00123 0.00044 0.00079
O30 0.00130 -0.00061 -0.00222
O31 0.00026 0.00011 -0.00154
O32 -0.00033 -0.00074 0.00003
O33 0.00035 -0.00034 -0.00083
O34 -0.00008 0.00010 -0.00302
O35 0.00118 0.00164 -0.00212
O36 0.00015 -0.00068 0.00306
Si1 -0.00003 -0.00059 0.00464
Si2 -0.11753 0.13013 -0.03259
Si3 -0.00798 -0.02204 -0.00860
Si4 0.00121 -0.00105 0.00345
Si5 -0.32261 0.03685 -0.14113
Si6 0.00037 -0.00192 -0.00044
Si7 -0.00616 0.00154 0.01283
Si8 0.00392 -0.01023 -0.00500
Si9 0.00036 0.00211 -0.00156
Si10 -0.00028 -0.00115 0.00383
Si11 0.00033 0.00092 0.00378
Si12 -0.00008 0.00035 0.00046
Ge1 -0.00069 -0.00169 0.00312
Ge2 0.00129 0.00161 0.00167
Ge3 -0.00027 -0.00054 0.00111
Ge4 -0.00003 -0.00023 0.00312
Sn1 -0.00460 0.00016 -0.00203
Sn2 -0.00074 0.00066 0.00298
Sn3 -0.00020 0.00052 0.00394
Sn4 -0.00325 -0.00406 -0.00233

O4 moved by -0.00075 0.01498 0.00000; energy -69521.219687
O1 -0.00554 0.01269 -0.00074
O2 -0.00080 -0.00153 -0.00152
O3 0.00009 -0.00111 0.00017
O4 0.23416 -0.32969 0.06921
O5 0.00144 -0.01149 0.00581
O6 -0.00101 0.00348 0.00333
O7 -0.00047 -0.00143 0.00002
O8 0.00509 0.01094 -0.00103
O9 -0.02092 0.04395 0.02080
O10 0.00002 0.00048 -0.00035
O11 0.00026 0.00111 -0.00001
O12 -0.01050 -0.01543 0.00162
O13 -0.03244 0.02929 -0.01173
O14 -0.00019 0.00103 -0.00048
O15 0.00082 -0.00051 -0.00073
O16 -0.00013 0.00910 0.00455
O17 -0.00431 0.02938 -0.02414
O18 -0.00006 0.00033 -0.00145
O19 -0.00006 0.00003 -0.00104
O20 -0.00019 -0.00023 0.00108
O21 -0.00002 0.00052 0.00265
O22 -0.00100 0.00092 -0.00052
O23 -0.00003 0.00012 -0.00039
O24 -0.00007 -0.00029 0.00049
O25 0.00001 0.00080 0.00154
O26 0.00027 0.00034 -0.00104
O27 -0.00021 -0.00081 -0.00152
O28 0.00145 -0.00265 0.00002
O29 -0.00196 -0.00085 0.00148
O30 0.00103 -0.00070 -0.00131
O31 0.00027 0.00040 -0.00080
O32 0.00004 0.00001 0.00034
O33 -0.00508 0.00774 0.00256
O34 0.00032 0.00008 -0.00161
O35 0.00074 0.00117 -0.00103
O36 -0.00204 -0.00366 0.00571
Si1 0.00006 -0.00190 0.00184
Si2 -0.12653 0.22196 -0.04047
Si3 -0.00497 -0.03171 -0.00368
Si4 -0.00102 0.00122 0.00268
Si5 -0.02780 0.06827 -0.01773
Si6 0.00021 -0.00300 -0.00127
Si7 0.00215 0.00458 -0.00174
Si8 0.00343 -0.02554 -0.00494
Si9 0.00094 0.00593 -0.00498
Si10 -0.00014 -0.00099 0.00185
Si11 0.00023 0.00035 0.00146
Si12 0.00024 0.00053 -0.00041
Ge1 -0.00086 -0.00171 0.00109
Ge2 0.00041 0.00041 -0.00053
Ge3 -0.00025 -0.00031 -0.00148
Ge4 0.00012 0.00006 0.00105
Sn1 0.00304 -0.00958 -0.01057
Sn2 -0.00060 0.00086 0.00173
Sn3 -0.00017 0.00066 0.00253
Sn4 -0.00749 -0.01360 0.00362

O4 moved by 0.00075 -0.01498 0.00000; energy -69521.219599
O1 0.00744 -0.01151 0.00208
O2 -0.00010 0.00130 0.00087
O3 -0.00038 -0.00004 -0.00141
O4 -0.25229 0.34647 -0.07316
O5 -0.00112 0.01191 -0.00423
O6 0.00095 -0.00382 -0.00457
O7 -0.00137 0.00018 -0.00128
O8 -0.00426 -0.01078 0.00171
O9 0.02185 -0.04369 -0.02011
O10 -0.00022 -0.00040 -0.00100
O11 0.00041 0.00069 -0.00094
O12 0.01051 0.01399 -0.00074
O13 0.03190 -0.02878 0.01144
O14 0.00005 -0.00136 0.00046
O15 0.00057 -0.00028 0.00018
O16 -0.00125 -0.00831 -0.00396
O17 0.00440 -0.03085 0.02833
O18 0.00028 0.00059 -0.00210
O19 -0.00007 0.00007 -0.00103
O20 -0.00034 -0.00050 0.00097
O21 0.00049 0.00102 0.00051
O22 -0.00103 0.00086 -0.00064
O23 0.00001 0.00002 -0.00098
O24 0.00009 0.00017 0.00092
O25 0.00014 -0.00090 0.00057
O26 0.00025 0.00038 -0.00098
O27 -0.00026 -0.00073 -0.00162
O28 0.00059 0.00088 0.00117
O29 -0.00013 0.00229 0.00128
O30 0.00106 -0.00073 -0.00144
O31 0.00029 0.00025 -0.00083
O32 -0.00060 -0.00065 0.00131
O33 0.00451 -0.00801 0.00074
O34 0.00025 0.00018 -0.00163
O35 0.00072 0.00111 -0.00109
O36 0.00055 0.00134 -0.00357
Si1 -0.00023 -0.00137 0.00349
Si2 0.14172 -0.23438 0.03960
Si3 0.00502 0.03052 0.00172
Si4 0.00102 0.00012 -0.00072
Si5 0.02914 -0.06729 0.01810
Si6 0.00038 0.00164 0.00187
Si7 -0.00052 -0.00253 0.00052
Si8 -0.00499 0.02356 0.00596
Si9 -0.00064 -0.00396 0.00109
Si10 -0.00016 -0.00098 0.00202
Si11 0.00024 0.00064 0.00188
Si12 -0.00072 -0.00155 -0.00300
Ge1 -0.00083 -0.00167 0.00110
Ge2 0.00128 0.00298 -0.00173
Ge3 -0.00012 0.00050 -0.00058
Ge4 0.00025 -0.00024 0.00095
Sn1 -0.00177 0.00774 0.00717
Sn2 -0.00070 0.00099 0.00156
Sn3 -0.00022 0.00019 0.00263
Sn4 0.00795 0.01276 -0.00884

O4 moved by -0.00078 -0.00143 0.01491; energy -69521.221054
O1 -0.00150 0.00032 -0.00475
O2 -0.00250 -0.00172 0.00486
O3 -0.00124 0.00314 0.00380
O4 -0.17225 0.08172 -0.16432
O5 0.02480 0.00769 0.02514
O6 0.00015 0.00068 -0.00166
O7 0.00110 -0.00225 0.00518
O8 0.00137 -0.00030 -0.00335
O9 -0.00756 0.01813 -0.00612
O10 0.00012 0.00032 0.00055
O11 0.00043 0.00086 0.00092
O12 -0.00192 -0.00272 -0.01909
O13 0.01185 -0.01428 -0.00888
O14 -0.00022 -0.00204 0.00129
O15 0.00173 -0.00039 0.00444
O16 -0.00375 -0.00366 -0.01051
O17 0.00726 -0.03466 0.01171
O18 -0.00090 -0.00020 0.00098
O19 0.00085 -0.00042 0.00146
O20 -0.00109 -0.00074 0.00337
O21 -0.00005 0.00157 0.00504
O22 -0.00018 0.00110 0.00161
O23 -0.00047 0.00087 0.00378
O24 -0.00039 0.00067 0.00522
O25 0.00082 -0.00047 0.00324
O26 -0.00060 -0.00011 0.00138
O27 -0.00038 -0.00003 0.00127
O28 0.00170 -0.00096 0.00297
O29 -0.00163 0.00054 0.00339
O30 0.00041 -0.00096 0.00083
O31 0.00033 0.00085 0.00105
O32 -0.00014 0.00001 0.00265
O33 -0.00034 -0.00052 0.00535
O34 0.00119 0.00023 0.00204
O35 -0.00039 -0.00012 0.00171
O36 -0.00121 0.00105 0.00667
Si1 0.00009 -0.00323 -0.00259
Si2 0.03253 -0.05082 0.06545
Si3 0.00367 0.01016 0.01530
Si4 0.00015 0.00400 -0.00661
Si5 0.09378 -0.01277 0.10028
Si6 0.00000 0.00044 -0.00115
Si7 0.00552 -0.00034 -0.01928
Si8 0.00032 -0.00385 0.00560
Si9 0.00146 0.00235 -0.00820
Si10 0.00020 -0.00065 -0.00308
Si11 -0.00002 -0.00061 -0.00377
Si12 -0.00085 -0.00155 -0.00753
Ge1 -0.00124 -0.00160 -0.00421
Ge2 0.00025 0.00184 -0.00634
Ge3 0.00065 0.00013 -0.00673
Ge4 0.00074 0.00034 -0.00474
Sn1 0.00148 -0.00610 0.00054
Sn2 -0.00045 0.00145 -0.00183
Sn3 -0.00010 0.00033 -0.00088
Sn4 0.00644 0.00729 -0.00346

O4 moved by 0.00078 0.00143 -0.01491; energy -69521.221034
O1 0.00335 0.00093 0.00608
O2 0.00164 0.00152 -0.00560
O3 0.00098 -0.00437 -0.00510
O4 0.17503 -0.08195 0.16583
O5 -0.02539 -0.00766 -0.02446
O6 -0.00024 -0.00098 0.00057
O7 -0.00297 0.00103 -0.00655
O8 -0.00052 0.00053 0.00407
O9 0.00779 -0.01687 0.00753
O10 -0.00031 -0.00025 -0.00189
O11 0.00023 0.00092 -0.00185
O12 0.00143 0.00097 0.01991
O13 -0.01186 0.01461 0.00900
O14 0.00009 0.00179 -0.00131
O15 -0.00035 -0.00040 -0.00505
O16 0.00235 0.00446 0.01109
O17 -0.00728 0.03317 -0.00801
O18 0.00113 0.00112 -0.00455
O19 -0.00099 0.00052 -0.00354
O20 0.00057 0.00001 -0.00133
O21 0.00052 -0.00003 -0.00187
O22 -0.00186 0.00068 -0.00279
O23 0.00045 -0.00074 -0.00517
O24 0.00041 -0.00081 -0.00383
O25 -0.00069 0.00037 -0.00116
O26 0.00112 0.00084 -0.00342
O27 -0.00009 -0.00150 -0.00443
O28 0.00034 -0.00083 -0.00180
O29 -0.00047 0.00088 -0.00063
O30 0.00168 -0.00047 -0.00359
O31 0.00023 -0.00021 -0.00269
O32 -0.00041 -0.00066 -0.00101
O33 -0.00024 0.00028 -0.00208
O34 -0.00064 0.00004 -0.00530
O35 0.00186 0.00240 -0.00385
O36 -0.00029 -0.00329 -0.00441
Si1 -0.00025 0.00001 0.00795
Si2 -0.03261 0.05475 -0.07205
Si3 -0.00364 -0.01142 -0.01728
Si4 -0.00016 -0.00274 0.00865
Si5 -0.09620 0.01440 -0.09966
Si6 0.00060 -0.00185 0.00166
Si7 -0.00402 0.00243 0.01842
Si8 -0.00181 0.00165 -0.00474
Si9 -0.00114 -0.00033 0.00428
Si10 -0.00050 -0.00132 0.00698
Si11 0.00050 0.00161 0.00715
Si12 0.00037 0.00056 0.00416
Ge1 -0.00044 -0.00179 0.00643
Ge2 0.00143 0.00155 0.00413
Ge3 -0.00102 0.00005 0.00470
Ge4 -0.00037 -0.00053 0.00678
Sn1 -0.00018 0.00419 -0.00386
Sn2 -0.00084 0.00039 0.00515
Sn3 -0.00029 0.00053 0.00608
Sn4 -0.00604 -0.00818 -0.00170

O5 moved by 0.01500 0.00000 0.00001; energy -69521.221314
O1 0.00157 0.00018 0.00109
O2 0.02216 0.01603 -0.02891
O3 -0.00196 -0.00984 -0.01508
O4 0.01329 0.00196 0.02702
O5 -0.12680 -0.01979 0.10851
O6 0.00030 0.00123 0.00255
O7 0.00173 -0.00635 0.02067
O8 -0.00030 -0.00012 0.00164
O9 0.00996 0.00145 0.00033
O10 0.00084 -0.00089 -0.00051
O11 -0.00087 0.00015 -0.00053
O12 0.00563 0.00099 -0.02275
O13 -0.00809 -0.01148 -0.00474
O14 0.00227 0.00123 0.00024
O15 0.00303 -0.00102 -0.00340
O16 -0.00138 -0.00049 -0.00077
O17 0.00171 -0.00129 0.00181
O18 0.00074 0.00065 -0.00380
O19 -0.00024 0.00016 -0.00152
O20 -0.00009 -0.00027 0.00056
O21 0.00023 0.00059 0.00109
O22 -0.00117 0.00081 -0.00106
O23 0.00007 -0.00009 -0.00158
O24 0.00012 -0.00023 -0.00025
O25 -0.00012 0.00010 0.00058
O26 0.00044 0.00046 -0.00150
O27 -0.00020 -0.00093 -0.00213
O28 0.00086 -0.00101 0.00018
O29 -0.00095 0.00068 0.00078
O30 0.00115 -0.00072 -0.00181
O31 0.00027 0.00023 -0.00121
O32 -0.00025 -0.00037 0.00042
O33 -0.00091 0.00027 0.00101
O34 0.00011 0.00013 -0.00242
O35 0.00081 0.00131 -0.00156
O36 -0.00086 -0.00101 0.00096
Si1 0.00042 0.00194 0.00664
Si2 -0.01845 0.00653 -0.00284
Si3 0.00137 0.00232 -0.00179
Si4 -0.01803 0.00382 0.00425
Si5 0.04260 0.01298 0.01848
Si6 0.00002 -0.00188 -0.00302
Si7 0.07085 0.00615 -0.10445
Si8 -0.00246 -0.00327 -0.00170
Si9 0.00038 0.00134 -0.00109
Si10 -0.00024 -0.00095 0.00290
Si11 0.00032 0.00074 0.00281
Si12 -0.00031 -0.00032 -0.00048
Ge1 -0.00075 -0.00176 0.00219
Ge2 0.00085 0.00159 -0.00007
Ge3 -0.00030 0.00000 0.00009
Ge4 0.00005 -0.00017 0.00216
Sn1 0.00065 -0.00203 -0.00180
Sn2 -0.00012 0.00075 0.00249
Sn3 -0.00091 0.00035 0.00319
Sn4 0.00099 -0.00083 -0.00183

O5 moved by -0.01500 0.00000 -0.00001; energy -69521.221302
O1 0.00032 0.00100 0.00027
O2 -0.02278 -0.01585 0.02763
O3 0.00165 0.00855 0.01370
O4 -0.01298 -0.00193 -0.02525
O5 0.12895 0.02143 -0.10359
O6 -0.00038 -0.00156 -0.00370
O7 -0.00351 0.00512 -0.02209
O8 0.00113 0.00029 -0.00091
O9 -0.00972 -0.00041 0.00113
O10 -0.00103 0.00097 -0.00083
O11 0.00153 0.00164 -0.00041
O12 -0.00620 -0.00280 0.02388
O13 0.00826 0.01159 0.00467
O14 -0.00238 -0.00150 -0.00027
O15 -0.00163 0.00021 0.00277
O16 -0.00001 0.00126 0.00135
O17 -0.00193 0.00038 0.00178
O18 -0.00051 0.00027 0.00023
O19 0.00011 -0.00006 -0.00057
O20 -0.00043 -0.00046 0.00147
O21 0.00024 0.00095 0.00206
O22 -0.00087 0.00096 -0.00012
O23 -0.00009 0.00022 0.00018
O24 -0.00009 0.00010 0.00163
O25 0.00025 -0.00020 0.00150
O26 0.00008 0.00027 -0.00054
O27 -0.00027 -0.00061 -0.00102
O28 0.00118 -0.00077 0.00100
O29 -0.00114 0.00075 0.00198
O30 0.00095 -0.00071 -0.00096
O31 0.00029 0.00041 -0.00044
O32 -0.00031 -0.00027 0.00122
O33 0.00035 -0.00054 0.00225
O34 0.00045 0.00013 -0.00085
O35 0.00066 0.00098 -0.00059
O36 -0.00061 -0.00127 0.00118
Si1 -0.00060 -0.00520 -0.00130
Si2 0.01855 -0.00337 -0.00263
Si3 -0.00132 -0.00346 -0.00026
Si4 0.01792 -0.00248 -0.00216
Si5 -0.04384 -0.01296 -0.02158
Si6 0.00058 0.00047 0.00357
Si7 -0.07109 -0.00413 0.10244
Si8 0.00091 0.00129 0.00262
Si9 -0.00008 0.00064 -0.00280
Si10 -0.00006 -0.00102 0.00101
Si11 0.00016 0.00026 0.00058
Si12 -0.00016 -0.00069 -0.00288
Ge1 -0.00093 -0.00163 0.00004
Ge2 0.00084 0.00180 -0.00213
Ge3 -0.00008 0.00018 -0.00211
Ge4 0.00032 -0.00002 -0.00012
Sn1 0.00065 0.00018 -0.00151
Sn2 -0.00117 0.00109 0.00084
Sn3 0.00052 0.00051 0.00200
Sn4 -0.00060 -0.00002 -0.00336

O5 moved by -0.00075 0.01498 0.00000; energy -69521.220989
O1 -0.00281 0.00963 -0.00297
O2 0.01340 -0.00324 -0.01562
O3 -0.00967 0.01062 0.03126
O4 0.00643 -0.01154 0.00630
O5 -0.01370 -0.17126 -0.16608
O6 0.00133 0.00484 -0.00098
O7 -0.00015 -0.01085 -0.00821
O8 0.00463 0.00713 -0.00280
O9 -0.00092 0.00327 -0.00812
O10 -0.00133 0.00367 0.00043
O11 0.00193 0.00315 0.00101
O12 0.00189 -0.01117 -0.00355
O13 -0.00037 0.04240 0.02836
O14 -0.00030 0.00400 -0.00119
O15 0.00062 -0.00053 -0.00314
O16 0.00099 0.00527 0.00314
O17 0.00060 -0.00150 -0.00013
O18 -0.00159 -0.00055 0.00357
O19 0.00019 -0.00013 -0.00036
O20 -0.00052 -0.00049 0.00174
O21 0.00016 0.00097 0.00251
O22 -0.00085 0.00105 0.00014
O23 -0.00014 0.00031 0.00069
O24 -0.00013 0.00014 0.00199
O25 0.00033 -0.00011 0.00181
O26 0.00001 0.00023 -0.00033
O27 -0.00027 -0.00052 -0.00075
O28 0.00131 -0.00102 0.00118
O29 -0.00133 0.00048 0.00205
O30 0.00094 -0.00068 -0.00071
O31 0.00028 0.00043 -0.00024
O32 -0.00023 -0.00014 0.00133
O33 -0.00045 0.00057 0.00290
O34 0.00062 -0.00023 -0.00066
O35 0.00068 0.00125 -0.00045
O36 -0.00120 -0.00178 0.00230
Si1 -0.00170 -0.00950 -0.00826
Si2 -0.00158 0.01314 0.00721
Si3 -0.00555 -0.02585 0.00116
Si4 -0.00162 -0.00214 0.00644
Si5 0.00870 0.11438 0.14163
Si6 0.00123 -0.00756 -0.00060
Si7 0.00141 0.04993 -0.01491
Si8 -0.00289 -0.01568 0.00694
Si9 0.00032 0.00154 -0.00377
Si10 -0.00006 -0.00118 0.00057
Si11 0.00011 0.00012 -0.00011
Si12 -0.00026 -0.00072 -0.00318
Ge1 -0.00094 -0.00157 -0.00048
Ge2 0.00066 0.00161 -0.00261
Ge3 0.00000 0.00016 -0.00275
Ge4 0.00037 0.00003 -0.00063
Sn1 0.00069 -0.00137 -0.00352
Sn2 -0.00032 0.00032 0.00152
Sn3 0.00081 0.00268 0.00162
Sn4 0.00026 -0.00201 -0.00266

O5 moved by 0.00075 -0.01498 0.00000; energy -69521.220983
O1 0.00465 -0.00838 0.00431
O2 -0.01423 0.00290 0.01492
O3 0.00958 -0.01189 -0.03291
O4 -0.00626 0.01135 -0.00505
O5 0.01433 0.17189 0.15811
O6 -0.00143 -0.00520 -0.00027
O7 -0.00167 0.00951 0.00698
O8 -0.00373 -0.00690 0.00349
O9 0.00120 -0.00204 0.00948
O10 0.00113 -0.00360 -0.00179
O11 -0.00127 -0.00136 -0.00196
O12 -0.00249 0.00933 0.00442
O13 0.00036 -0.04109 -0.02747
O14 0.00016 -0.00436 0.00115
O15 0.00078 -0.00027 0.00260
O16 -0.00232 -0.00443 -0.00247
O17 -0.00081 0.00061 0.00370
O18 0.00182 0.00148 -0.00715
O19 -0.00032 0.00023 -0.00171
O20 -0.00001 -0.00024 0.00031
O21 0.00031 0.00057 0.00065
O22 -0.00119 0.00073 -0.00131
O23 0.00011 -0.00017 -0.00206
O24 0.00015 -0.00027 -0.00058
O25 -0.00019 0.00000 0.00029
O26 0.00051 0.00050 -0.00170
O27 -0.00020 -0.00101 -0.00239
O28 0.00073 -0.00075 0.00001
O29 -0.00076 0.00095 0.00072
O30 0.00115 -0.00075 -0.00204
O31 0.00028 0.00022 -0.00139
O32 -0.00033 -0.00049 0.00032
O33 -0.00011 -0.00083 0.00038
O34 -0.00006 0.00050 -0.00259
O35 0.00079 0.00103 -0.00168
O36 -0.00029 -0.00052 -0.00014
Si1 0.00153 0.00622 0.01360
Si2 0.00171 -0.01006 -0.01261
Si3 0.00546 0.02442 -0.00320
Si4 0.00163 0.00354 -0.00447
Si5 -0.00891 -0.11311 -0.13653
Si6 -0.00064 0.00621 0.00123
Si7 -0.00093 -0.04846 0.01701
Si8 0.00142 0.01361 -0.00596
Si9 -0.00002 0.00044 -0.00015
Si10 -0.00024 -0.00079 0.00331
Si11 0.00036 0.00088 0.00346
Si12 -0.00021 -0.00029 -0.00022
Ge1 -0.00074 -0.00182 0.00267
Ge2 0.00102 0.00178 0.00037
Ge3 -0.00037 0.00003 0.00069
Ge4 0.00000 -0.00021 0.00264
Sn1 0.00061 -0.00045 0.00018
Sn2 -0.00097 0.00154 0.00177
Sn3 -0.00121 -0.00184 0.00354
Sn4 0.00014 0.00112 -0.00255

O5 moved by -0.00078 -0.00143 0.01491; energy -69521.215761
O1 -0.00242 0.00288 -0.00763
O2 -0.02924 -0.01892 0.01944
O3 -0.01378 0.02707 0.03122
O4 0.02441 0.00740 0.02545
O5 0.10720 -0.14684 -0.87943
O6 0.00294 -0.00089 -0.02307
O7 0.02027 -0.01699 0.04695
O8 0.00598 0.00284 -0.01071
O9 -0.00003 -0.01482 -0.01558
O10 -0.00278 0.00351 -0.00167
O11 0.00359 0.00357 -0.00074
O12 -0.02834 -0.00565 0.04787
O13 0.00082 0.03665 0.00141
O14 -0.00088 -0.01298 -0.00235
O15 0.00614 -0.00287 0.01256
O16 0.00012 0.00243 -0.00106
O17 -0.00584 -0.01019 0.00757
O18 -0.00214 0.00054 0.00575
O19 0.00218 -0.00110 0.00501
O20 -0.00229 -0.00143 0.00668
O21 -0.00012 0.00265 0.00856
O22 0.00102 0.00151 0.00473
O23 -0.00105 0.00192 0.01011
O24 -0.00109 0.00176 0.01171
O25 0.00218 -0.00118 0.00686
O26 -0.00181 -0.00076 0.00474
O27 -0.00060 0.00097 0.00517
O28 0.00293 -0.00058 0.00585
O29 -0.00251 0.00017 0.00716
O30 -0.00048 -0.00127 0.00386
O31 0.00038 0.00163 0.00371
O32 -0.00018 0.00072 0.00533
O33 0.00162 0.00006 0.01032
O34 0.00280 0.00003 0.00712
O35 -0.00224 -0.00216 0.00544
O36 -0.00207 -0.00232 0.00769
Si1 -0.00191 -0.01618 -0.01220
Si2 0.01446 0.03614 0.00433
Si3 -0.00655 -0.01736 0.00979
Si4 -0.01029 0.02478 -0.00970
Si5 0.01783 0.12897 0.33716
Si6 0.00019 0.00526 0.01544
Si7 -0.09800 -0.02580 0.37758
Si8 -0.00388 0.00533 0.03530
Si9 0.00063 0.00152 -0.01468
Si10 0.00068 -0.00027 -0.00986
Si11 -0.00043 -0.00226 -0.01141
Si12 -0.00059 -0.00287 -0.01534
Ge1 -0.00178 -0.00148 -0.01174
Ge2 -0.00010 0.00201 -0.01369
Ge3 0.00128 0.00089 -0.01469
Ge4 0.00155 0.00097 -0.01279
Sn1 0.00256 -0.00499 -0.00780
Sn2 -0.00030 0.00365 -0.00660
Sn3 -0.00036 -0.00050 -0.00662
Sn4 0.00032 0.00486 -0.00850

O5 moved by 0.00078 0.00143 -0.01491; energy -69521.215667
O1 0.00428 -0.00166 0.00897
O2 0.02872 0.01895 -0.02019
O3 0.01389 -0.02869 -0.03297
O4 -0.02392 -0.00713 -0.02398
O5 -0.12271 0.13020 0.89369
O6 -0.00301 0.00062 0.02210
O7 -0.02263 0.01615 -0.04950
O8 -0.00515 -0.00265 0.01145
O9 0.00027 0.01610 0.01672
O10 0.00262 -0.00348 0.00035
O11 -0.00296 -0.00181 -0.00018
O12 0.02700 0.00391 -0.04552
O13 -0.00066 -0.03667 -0.00179
O14 0.00075 0.01278 0.00238
O15 -0.00483 0.00211 -0.01319
O16 -0.00154 -0.00170 0.00156
O17 0.00559 0.00924 -0.00402
O18 0.00237 0.00037 -0.00936
O19 -0.00232 0.00121 -0.00712
O20 0.00177 0.00071 -0.00466
O21 0.00059 -0.00112 -0.00543
O22 -0.00306 0.00027 -0.00593
O23 0.00103 -0.00180 -0.01154
O24 0.00111 -0.00189 -0.01035
O25 -0.00205 0.00108 -0.00480
O26 0.00234 0.00149 -0.00680
O27 0.00013 -0.00251 -0.00835
O28 -0.00091 -0.00120 -0.00469
O29 0.00043 0.00127 -0.00441
O30 0.00258 -0.00016 -0.00663
O31 0.00017 -0.00099 -0.00537
O32 -0.00038 -0.00137 -0.00370
O33 -0.00218 -0.00033 -0.00709
O34 -0.00225 0.00024 -0.01041
O35 0.00373 0.00446 -0.00761
O36 0.00062 0.00006 -0.00558
Si1 0.00176 0.01303 0.01762
Si2 -0.01410 -0.03275 -0.00941
Si3 0.00664 0.01628 -0.01177
Si4 0.01051 -0.02365 0.01161
Si5 -0.01619 -0.11245 -0.31254
Si6 0.00040 -0.00668 -0.01506
Si7 0.11269 0.02923 -0.41621
Si8 0.00236 -0.00752 -0.03452
Si9 -0.00034 0.00045 0.01082
Si10 -0.00099 -0.00171 0.01380
Si11 0.00091 0.00328 0.01483
Si12 0.00012 0.00188 0.01200
Ge1 0.00010 -0.00191 0.01399
Ge2 0.00179 0.00138 0.01152
Ge3 -0.00166 -0.00070 0.01271
Ge4 -0.00118 -0.00116 0.01488
Sn1 -0.00126 0.00311 0.00453
Sn2 -0.00100 -0.00183 0.00994
Sn3 -0.00002 0.00136 0.01185
Sn4 0.00005 -0.00567 0.00335

O11 moved by 0.01500 0.00000 0.00001; energy -69521.217686
O1 -0.00046 0.00117 -0.00235
O2 0.00232 0.00593 0.00005
O3 0.01307 0.02288 0.01936
O4 0.00030 -0.00010 0.00077
O5 -0.00117 0.00170 0.00397
O6 0.00608 0.00232 -0.02793
O7 -0.00399 0.00300 -0.00028
O8 0.00260 0.00115 -0.00172
O9 0.00111 -0.00170 -0.00117
O10 0.11853 -0.00492 0.00367
O11 -0.61515 -0.27616 0.12986
O12 -0.00059 -0.00100 0.00057
O13 0.00004 0.00173 -0.00014
O14 0.00256 0.02002 -0.00598
O15 0.00199 0.00368 0.00266
O16 -0.00110 0.00051 -0.00117
O17 0.00006 -0.00047 0.00118
O18 0.03453 0.02227 -0.01712
O19 -0.00028 0.00046 -0.00163
O20 -0.00005 -0.00027 0.00042
O21 0.00028 0.00059 0.00090
O22 -0.00083 0.00005 -0.00128
O23 0.00007 -0.00022 -0.00183
O24 0.00010 -0.00021 -0.00035
O25 -0.00016 0.00005 0.00043
O26 0.00053 0.00059 -0.00168
O27 -0.00038 -0.00098 -0.00166
O28 0.00081 -0.00094 0.00005
O29 -0.00089 0.00078 0.00086
O30 0.00047 -0.00138 -0.00184
O31 0.00037 0.00018 -0.00151
O32 -0.00030 -0.00044 0.00035
O33 -0.00052 -0.00016 0.00073
O34 0.00035 0.00132 -0.00237
O35 0.00217 0.00200 0.00067
O36 -0.00043 -0.00079 0.00040
Si1 0.29579 0.13254 0.02441
Si2 0.00018 0.00262 -0.00158
Si3 0.00046 -0.00239 0.00120
Si4 -0.00482 -0.01152 -0.00340
Si5 -0.00028 -0.00079 -0.00192
Si6 0.15051 0.09251 -0.12807
Si7 0.00875 -0.01308 -0.00665
Si8 -0.00455 0.00125 0.00929
Si9 0.00007 0.00089 -0.00075
Si10 0.00020 0.00080 0.00057
Si11 0.00040 0.00136 0.00362
Si12 -0.00018 -0.00026 -0.00038
Ge1 -0.00084 -0.00225 0.00283
Ge2 0.00094 0.00169 0.00022
Ge3 -0.00034 0.00004 0.00039
Ge4 0.00013 -0.00057 0.00229
Sn1 0.00062 -0.00118 -0.00076
Sn2 -0.00202 -0.00106 0.00114
Sn3 -0.00732 -0.00299 0.00436
Sn4 0.00022 -0.00026 -0.00168

O11 moved by -0.01500 0.00000 -0.00001; energy -69521.217792
O1 0.00231 0.00006 0.00367
O2 -0.00313 -0.00607 -0.00075
O3 -0.01338 -0.02377 -0.02036
O4 -0.00010 0.00003 0.00056
O5 0.00124 -0.00138 -0.00280
O6 -0.00576 -0.00266 0.02655
O7 0.00210 -0.00420 -0.00105
O8 -0.00170 -0.00092 0.00240
O9 -0.00084 0.00288 0.00242
O10 -0.11875 0.00419 -0.00441
O11 0.59276 0.27204 -0.14387
O12 -0.00007 -0.00079 0.00036
O13 0.00009 -0.00144 0.00016
O14 -0.00233 -0.01992 0.00595
O15 -0.00059 -0.00441 -0.00319
O16 -0.00028 0.00028 0.00174
O17 -0.00028 -0.00045 0.00238
O18 -0.03378 -0.02075 0.01316
O19 0.00015 -0.00036 -0.00047
O20 -0.00047 -0.00046 0.00161
O21 0.00019 0.00095 0.00224
O22 -0.00121 0.00172 0.00008
O23 -0.00009 0.00035 0.00042
O24 -0.00008 0.00007 0.00173
O25 0.00029 -0.00016 0.00165
O26 0.00000 0.00014 -0.00037
O27 -0.00009 -0.00056 -0.00151
O28 0.00122 -0.00084 0.00111
O29 -0.00120 0.00065 0.00190
O30 0.00162 -0.00006 -0.00092
O31 0.00018 0.00046 -0.00015
O32 -0.00026 -0.00020 0.00128
O33 -0.00005 -0.00011 0.00252
O34 0.00021 -0.00104 -0.00091
O35 -0.00068 0.00026 -0.00284
O36 -0.00104 -0.00149 0.00173
Si1 -0.26704 -0.12213 -0.01631
Si2 -0.00002 0.00062 -0.00375
Si3 -0.00046 0.00109 -0.00319
Si4 0.00477 0.01266 0.00530
Si5 -0.00032 0.00218 0.00138
Si6 -0.15698 -0.10202 0.13863
Si7 -0.00718 0.01510 0.00569
Si8 0.00302 -0.00332 -0.00824
Si9 0.00023 0.00109 -0.00313
Si10 -0.00053 -0.00277 0.00335
Si11 0.00009 -0.00035 -0.00022
Si12 -0.00030 -0.00074 -0.00297
Ge1 -0.00085 -0.00114 -0.00059
Ge2 0.00075 0.00170 -0.00241
Ge3 -0.00003 0.00014 -0.00240
Ge4 0.00024 0.00038 -0.00023
Sn1 0.00067 -0.00066 -0.00254
Sn2 0.00076 0.00294 0.00219
Sn3 0.00680 0.00377 0.00088
Sn4 0.00017 -0.00060 -0.00349

O11 moved by -0.00075 0.01498 0.00000; energy -69521.220615
O1 0.00066 0.00051 -0.00049
O2 0.00527 0.01013 -0.00126
O3 0.02126 0.01700 0.02040
O4 0.00016 0.00018 0.00066
O5 -0.00065 0.00229 0.00329
O6 0.00162 -0.01040 -0.00505
O7 -0.00487 0.00970 0.00040
O8 0.00078 -0.00014 -0.00111
O9 0.00071 -0.00091 -0.00020
O10 -0.00100 -0.01407 -0.00385
O11 -0.24187 -0.23312 0.10190
O12 -0.00042 -0.00077 0.00050
O13 -0.00008 0.00135 -0.00058
O14 0.01752 0.04838 -0.01725
O15 0.00046 0.00768 0.00556
O16 -0.00090 0.00032 -0.00090
O17 0.00000 -0.00041 0.00138
O18 0.02666 0.00934 -0.01364
O19 -0.00049 0.00112 -0.00164
O20 -0.00010 -0.00032 0.00053
O21 0.00028 0.00062 0.00106
O22 -0.00096 -0.00089 -0.00106
O23 -0.00002 -0.00028 -0.00154
O24 0.00007 -0.00014 -0.00014
O25 -0.00011 0.00002 0.00055
O26 0.00051 0.00065 -0.00157
O27 -0.00045 -0.00074 -0.00104
O28 0.00084 -0.00091 0.00015
O29 -0.00091 0.00078 0.00095
O30 0.00044 -0.00211 -0.00107
O31 0.00071 -0.00009 -0.00167
O32 -0.00030 -0.00041 0.00042
O33 -0.00045 -0.00019 0.00088
O34 -0.00477 0.00620 -0.00172
O35 0.00131 0.00052 0.00194
O36 -0.00050 -0.00086 0.00052
Si1 0.09102 0.09266 0.00747
Si2 0.00016 0.00187 -0.00211
Si3 -0.00016 -0.00099 0.00155
Si4 -0.00513 -0.02886 -0.00656
Si5 -0.00025 -0.00117 -0.00121
Si6 0.08622 0.11556 -0.08709
Si7 0.00479 -0.01823 -0.00710
Si8 -0.00174 0.00070 0.00517
Si9 0.00008 0.00088 -0.00097
Si10 0.00009 0.00232 -0.00090
Si11 0.00066 0.00222 0.00287
Si12 -0.00019 -0.00035 -0.00062
Ge1 -0.00131 -0.00252 0.00341
Ge2 0.00092 0.00172 -0.00001
Ge3 -0.00032 0.00012 0.00008
Ge4 0.00027 -0.00098 0.00202
Sn1 0.00062 -0.00108 -0.00089
Sn2 0.00151 -0.00460 -0.00310
Sn3 0.00216 -0.00905 0.00458
Sn4 0.00020 -0.00027 -0.00190

O11 moved by 0.00075 -0.01498 0.00000; energy -69521.220580
O1 0.00118 0.00073 0.00180
O2 -0.00619 -0.01040 0.00057
O3 -0.02114 -0.01828 -0.02136
O4 0.00004 -0.00026 0.00068
O5 0.00073 -0.00199 -0.00212
O6 -0.00157 0.01016 0.00356
O7 0.00304 -0.01093 -0.00171
O8 0.00011 0.00037 0.00178
O9 -0.00043 0.00208 0.00146
O10 0.00054 0.01437 0.00251
O11 0.24471 0.23680 -0.10739
O12 -0.00024 -0.00102 0.00044
O13 0.00021 -0.00105 0.00061
O14 -0.01810 -0.04958 0.01786
O15 0.00091 -0.00850 -0.00618
O16 -0.00049 0.00047 0.00148
O17 -0.00022 -0.00051 0.00217
O18 -0.02614 -0.00843 0.00992
O19 0.00035 -0.00101 -0.00046
O20 -0.00042 -0.00041 0.00150
O21 0.00020 0.00091 0.00209
O22 -0.00108 0.00267 -0.00012
O23 0.00000 0.00041 0.00013
O24 -0.00005 0.00001 0.00151
O25 0.00024 -0.00012 0.00153
O26 0.00002 0.00008 -0.00047
O27 -0.00002 -0.00079 -0.00212
O28 0.00119 -0.00087 0.00102
O29 -0.00118 0.00065 0.00180
O30 0.00166 0.00068 -0.00168
O31 -0.00015 0.00073 0.00002
O32 -0.00026 -0.00023 0.00121
O33 -0.00011 -0.00008 0.00237
O34 0.00530 -0.00591 -0.00156
O35 0.00017 0.00178 -0.00409
O36 -0.00097 -0.00143 0.00162
Si1 -0.08901 -0.09668 -0.00221
Si2 0.00000 0.00138 -0.00323
Si3 0.00016 -0.00032 -0.00354
Si4 0.00520 0.03023 0.00862
Si5 -0.00035 0.00256 0.00064
Si6 -0.09009 -0.11747 0.09175
Si7 -0.00332 0.02038 0.00612
Si8 0.00018 -0.00276 -0.00409
Si9 0.00022 0.00110 -0.00291
Si10 -0.00039 -0.00430 0.00480
Si11 -0.00018 -0.00120 0.00052
Si12 -0.00028 -0.00066 -0.00273
Ge1 -0.00037 -0.00087 -0.00117
Ge2 0.00076 0.00167 -0.00219
Ge3 -0.00005 0.00006 -0.00210
Ge4 0.00010 0.00078 0.00003
Sn1 0.00067 -0.00077 -0.00241
Sn2 -0.00282 0.00641 0.00641
Sn3 -0.00247 0.00992 0.00061
Sn4 0.00019 -0.00059 -0.00328

O11 moved by -0.00078 -0.00143 0.01491; energy -69521.219953
O1 0.00361 -0.00087 0.00660
O2 -0.00053 0.00027 -0.00406
O3 0.01094 0.01480 -0.00507
O4 0.00031 0.00042 0.00211
O5 0.00012 0.00133 -0.00006
O6 -0.02416 -0.00449 0.04713
O7 -0.00276 -0.00100 -0.00657
O8 -0.00389 -0.00305 0.00592
O9 -0.00120 0.00510 0.00662
O10 -0.01107 0.00268 -0.02035
O11 0.20203 0.15507 -0.28598
O12 -0.00020 -0.00086 0.00209
O13 -0.00007 -0.00156 0.00138
O14 -0.00842 -0.02630 -0.00432
O15 -0.00204 -0.00579 -0.01333
O16 0.00049 0.00040 0.00515
O17 -0.00129 -0.00125 0.00497
O18 -0.02977 -0.01874 0.00127
O19 0.00082 -0.00093 0.00129
O20 -0.00122 -0.00088 0.00363
O21 0.00005 0.00161 0.00465
O22 -0.00041 0.00156 0.00154
O23 -0.00063 0.00099 0.00456
O24 -0.00044 0.00076 0.00540
O25 0.00107 -0.00056 0.00377
O26 -0.00064 -0.00017 0.00137
O27 -0.00017 0.00031 0.00111
O28 0.00191 -0.00066 0.00295
O29 -0.00172 0.00045 0.00374
O30 0.00081 -0.00029 0.00218
O31 -0.00002 0.00040 0.00143
O32 -0.00023 0.00019 0.00284
O33 0.00072 -0.00006 0.00560
O34 0.00389 -0.00313 0.00133
O35 0.00279 0.00336 -0.00072
O36 -0.00192 -0.00246 0.00405
Si1 0.00483 -0.01251 0.06481
Si2 0.00022 -0.00025 -0.00874
Si3 -0.00051 0.00257 -0.00831
Si4 0.00360 0.01230 0.01929
Si5 -0.00060 0.00142 -0.00219
Si6 -0.15051 -0.11947 0.20378
Si7 0.00414 -0.00601 0.00435
Si8 0.00274 -0.00187 -0.01895
Si9 0.00051 0.00132 -0.00735
Si10 -0.00170 -0.00357 -0.00283
Si11 0.00088 -0.00045 -0.00538
Si12 -0.00052 -0.00163 -0.00750
Ge1 -0.00074 -0.00086 -0.00457
Ge2 0.00041 0.00183 -0.00688
Ge3 0.00050 0.00047 -0.00732
Ge4 0.00084 0.00030 -0.00490
Sn1 0.00087 -0.00042 -0.00536
Sn2 0.00093 0.00041 0.00658
Sn3 -0.00299 0.01015 0.00358
Sn4 0.00033 -0.00039 -0.00634

O11 moved by 0.00078 0.00143 -0.01491; energy -69521.220021
O1 -0.00171 0.00209 -0.00519
O2 -0.00035 -0.00052 0.00333
O3 -0.01119 -0.01605 0.00359
O4 -0.00012 -0.00049 -0.00077
O5 -0.00002 -0.00103 0.00112
O6 0.02325 0.00410 -0.04677
O7 0.00092 -0.00029 0.00521
O8 0.00468 0.00320 -0.00515
O9 0.00145 -0.00382 -0.00526
O10 0.01037 -0.00251 0.01874
O11 -0.18562 -0.14313 0.27656
O12 -0.00045 -0.00092 -0.00116
O13 0.00019 0.00180 -0.00136
O14 0.00817 0.02569 0.00424
O15 0.00341 0.00498 0.01273
O16 -0.00186 0.00038 -0.00452
O17 0.00106 0.00033 -0.00138
O18 0.03024 0.01987 -0.00484
O19 -0.00095 0.00104 -0.00336
O20 0.00069 0.00015 -0.00158
O21 0.00042 -0.00007 -0.00148
O22 -0.00162 0.00022 -0.00270
O23 0.00061 -0.00086 -0.00593
O24 0.00046 -0.00089 -0.00398
O25 -0.00093 0.00045 -0.00167
O26 0.00116 0.00089 -0.00339
O27 -0.00030 -0.00184 -0.00425
O28 0.00013 -0.00112 -0.00176
O29 -0.00038 0.00098 -0.00097
O30 0.00128 -0.00114 -0.00496
O31 0.00058 0.00024 -0.00306
O32 -0.00033 -0.00083 -0.00119
O33 -0.00127 -0.00021 -0.00231
O34 -0.00334 0.00340 -0.00458
O35 -0.00133 -0.00109 -0.00141
O36 0.00044 0.00017 -0.00189
Si1 -0.00735 0.00841 -0.05996
Si2 -0.00006 0.00345 0.00336
Si3 0.00050 -0.00380 0.00625
Si4 -0.00359 -0.01095 -0.01727
Si5 0.00000 0.00001 0.00169
Si6 0.13891 0.10879 -0.19523
Si7 -0.00268 0.00825 -0.00514
Si8 -0.00422 -0.00022 0.01972
Si9 -0.00021 0.00066 0.00342
Si10 0.00142 0.00160 0.00671
Si11 -0.00042 0.00144 0.00873
Si12 0.00004 0.00062 0.00410
Ge1 -0.00095 -0.00252 0.00675
Ge2 0.00127 0.00156 0.00464
Ge3 -0.00087 -0.00029 0.00525
Ge4 -0.00046 -0.00049 0.00690
Sn1 0.00043 -0.00142 0.00203
Sn2 -0.00223 0.00144 -0.00328
Sn3 0.00267 -0.00924 0.00155
Sn4 0.00007 -0.00047 0.00113

O13 moved by 0.01500 0.00000 0.00001; energy -69521.221183
O1 0.00504 -0.02267 0.00271
O2 0.00035 -0.00003 -0.00067
O3 -0.00017 -0.00027 -0.00066
O4 0.02504 -0.03135 0.01105
O5 -0.00817 -0.00055 0.00085
O6 0.00230 -0.00026 -0.00129
O7 -0.00110 -0.00016 -0.00058
O8 0.01870 0.02743 -0.00718
O9 0.00433 0.00067 0.00095
O10 0.00005 -0.00007 -0.00083
O11 0.00031 0.00075 -0.00062
O12 0.00217 0.01705 -0.00599
O13 -0.14396 -0.01499 -0.02968
O14 0.00035 -0.00073 0.00075
O15 0.00079 -0.00026 -0.00017
O16 -0.00350 0.01381 0.01234
O17 0.00181 -0.00202 0.00305
O18 0.00013 0.00051 -0.00183
O19 -0.00005 0.00005 -0.00099
O20 -0.00029 -0.00039 0.00105
O21 0.00020 0.00084 0.00162
O22 -0.00100 0.00089 -0.00056
O23 -0.00002 0.00008 -0.00066
O24 0.00004 -0.00002 0.00082
O25 0.00005 -0.00019 0.00092
O26 0.00024 0.00036 -0.00096
O27 -0.00024 -0.00074 -0.00152
O28 0.00113 -0.00058 0.00082
O29 -0.00096 0.00109 0.00127
O30 0.00103 -0.00072 -0.00135
O31 0.00028 0.00032 -0.00079
O32 -0.00034 -0.00036 0.00094
O33 0.00070 -0.00145 0.00150
O34 0.00029 0.00015 -0.00156
O35 0.00071 0.00110 -0.00102
O36 0.00025 -0.00033 0.00093
Si1 -0.00001 -0.00168 0.00295
Si2 -0.01541 0.00525 -0.00353
Si3 0.07068 0.09725 0.01844
Si4 -0.00094 -0.00011 -0.00025
Si5 0.06084 -0.08457 0.00800
Si6 -0.00016 0.00062 0.00088
Si7 0.00108 0.00056 0.00045
Si8 -0.01859 -0.00222 -0.00430
Si9 0.00047 0.00047 -0.00170
Si10 -0.00014 -0.00098 0.00186
Si11 0.00023 0.00051 0.00162
Si12 -0.00047 -0.00070 -0.00191
Ge1 -0.00085 -0.00169 0.00100
Ge2 0.00091 0.00196 -0.00114
Ge3 -0.00009 0.00008 -0.00105
Ge4 0.00020 -0.00011 0.00088
Sn1 -0.00542 -0.00008 -0.00423
Sn2 -0.00064 0.00095 0.00156
Sn3 -0.00022 0.00036 0.00254
Sn4 0.00205 -0.00280 -0.00473

O13 moved by -0.01500 0.00000 -0.00001; energy -69521.221165
O1 -0.00312 0.02401 -0.00134
O2 -0.00123 -0.00020 -0.00004
O3 -0.00011 -0.00093 -0.00060
O4 -0.02448 0.03060 -0.00942
O5 0.00819 0.00096 0.00036
O6 -0.00236 -0.00004 0.00014
O7 -0.00075 -0.00108 -0.00074
O8 -0.01765 -0.02667 0.00768
O9 -0.00402 0.00054 0.00035
O10 -0.00024 0.00015 -0.00052
O11 0.00035 0.00105 -0.00032
O12 -0.00272 -0.01883 0.00699
O13 0.14722 0.01414 0.02953
O14 -0.00048 0.00045 -0.00079
O15 0.00059 -0.00054 -0.00042
O16 0.00198 -0.01297 -0.01168
O17 -0.00202 0.00107 0.00054
O18 0.00010 0.00041 -0.00173
O19 -0.00009 0.00006 -0.00110
O20 -0.00023 -0.00034 0.00099
O21 0.00027 0.00070 0.00153
O22 -0.00103 0.00089 -0.00062
O23 0.00000 0.00005 -0.00072
O24 -0.00002 -0.00012 0.00057
O25 0.00008 0.00009 0.00117
O26 0.00028 0.00037 -0.00108
O27 -0.00023 -0.00079 -0.00163
O28 0.00090 -0.00119 0.00036
O29 -0.00114 0.00034 0.00150
O30 0.00106 -0.00071 -0.00141
O31 0.00028 0.00032 -0.00086
O32 -0.00022 -0.00028 0.00070
O33 -0.00128 0.00121 0.00177
O34 0.00027 0.00012 -0.00171
O35 0.00077 0.00118 -0.00113
O36 -0.00174 -0.00196 0.00121
Si1 -0.00015 -0.00156 0.00240
Si2 0.01544 -0.00199 -0.00184
Si3 -0.07238 -0.09759 -0.02043
Si4 0.00094 0.00141 0.00228
Si5 -0.06323 0.08603 -0.00860
Si6 0.00075 -0.00203 -0.00032
Si7 0.00049 0.00154 -0.00149
Si8 0.01695 0.00010 0.00516
Si9 -0.00017 0.00151 -0.00220
Si10 -0.00016 -0.00100 0.00204
Si11 0.00024 0.00050 0.00176
Si12 -0.00001 -0.00031 -0.00147
Ge1 -0.00084 -0.00170 0.00122
Ge2 0.00077 0.00142 -0.00107
Ge3 -0.00028 0.00011 -0.00098
Ge4 0.00017 -0.00008 0.00115
Sn1 0.00677 -0.00180 0.00089
Sn2 -0.00066 0.00090 0.00175
Sn3 -0.00017 0.00050 0.00265
Sn4 -0.00166 0.00196 -0.00043

O13 moved by -0.00075 0.01498 0.00000; energy -69521.215396
O1 -0.02365 0.06113 -0.00268
O2 -0.00495 -0.00445 0.00545
O3 -0.00265 0.00693 0.00671
O4 -0.03208 0.02903 -0.01327
O5 -0.01097 0.04093 0.04039
O6 0.00121 0.00408 -0.01304
O7 0.00197 -0.00290 0.00592
O8 0.03346 0.03267 -0.01080
O9 -0.00337 0.02795 0.00890
O10 -0.00146 0.00116 -0.00256
O11 0.00191 0.00217 -0.00195
O12 0.01941 0.04777 -0.01919
O13 -0.01872 -0.91762 -0.03454
O14 -0.00067 -0.00549 -0.00176
O15 0.00123 -0.00128 0.00236
O16 0.01747 0.02368 0.03703
O17 0.00751 0.01402 -0.00683
O18 -0.00007 0.00121 -0.00075
O19 0.00017 -0.00007 -0.00041
O20 -0.00056 -0.00055 0.00185
O21 0.00023 0.00066 0.00195
O22 -0.00078 0.00099 0.00001
O23 -0.00011 0.00022 0.00056
O24 -0.00005 0.00011 0.00165
O25 0.00051 -0.00009 0.00203
O26 0.00006 0.00027 -0.00043
O27 -0.00026 -0.00063 -0.00091
O28 0.00154 -0.00066 0.00102
O29 -0.00144 0.00045 0.00142
O30 0.00087 -0.00077 -0.00083
O31 0.00029 0.00052 -0.00031
O32 -0.00019 0.00032 0.00130
O33 0.00025 0.00096 0.00379
O34 0.00064 0.00005 -0.00071
O35 0.00032 0.00065 -0.00042
O36 -0.00373 -0.00508 0.00173
Si1 -0.00052 -0.00738 0.00043
Si2 -0.01480 -0.03682 -0.00258
Si3 0.09648 0.36044 0.04706
Si4 0.00028 0.00883 -0.00377
Si5 -0.08094 0.35303 -0.02844
Si6 0.00010 0.00229 0.01005
Si7 0.00960 0.00122 -0.03308
Si8 0.01051 -0.03624 0.01965
Si9 0.00040 0.00171 -0.00217
Si10 -0.00005 -0.00091 0.00077
Si11 0.00015 0.00013 0.00023
Si12 -0.00042 -0.00117 -0.00216
Ge1 -0.00095 -0.00171 -0.00028
Ge2 0.00051 0.00135 -0.00278
Ge3 -0.00019 0.00061 -0.00262
Ge4 0.00030 0.00006 -0.00035
Sn1 -0.00321 0.01064 -0.00682
Sn2 -0.00077 0.00181 0.00069
Sn3 -0.00025 -0.00006 0.00131
Sn4 0.00044 -0.01619 -0.00779

O13 moved by 0.00075 -0.01498 0.00000; energy -69521.215358
O1 0.02499 -0.05837 0.00408
O2 0.00412 0.00431 -0.00616
O3 0.00241 -0.00816 -0.00807
O4 0.03251 -0.02902 0.01474
O5 0.01132 -0.04147 -0.03998
O6 -0.00130 -0.00442 0.01181
O7 -0.00386 0.00171 -0.00730
O8 -0.03228 -0.03244 0.01144
O9 0.00354 -0.02670 -0.00761
O10 0.00127 -0.00110 0.00120
O11 -0.00125 -0.00039 0.00100
O12 -0.02027 -0.05039 0.02070
O13 -0.00425 0.92342 0.02421
O14 0.00055 0.00518 0.00176
O15 0.00014 0.00050 -0.00295
O16 -0.01863 -0.02308 -0.03627
O17 -0.00782 -0.01500 0.01048
O18 0.00030 -0.00028 -0.00284
O19 -0.00031 0.00018 -0.00168
O20 0.00004 -0.00017 0.00018
O21 0.00025 0.00087 0.00119
O22 -0.00126 0.00079 -0.00120
O23 0.00010 -0.00009 -0.00197
O24 0.00007 -0.00024 -0.00027
O25 -0.00038 -0.00002 0.00005
O26 0.00046 0.00046 -0.00162
O27 -0.00021 -0.00091 -0.00225
O28 0.00049 -0.00111 0.00016
O29 -0.00064 0.00099 0.00134
O30 0.00122 -0.00066 -0.00194
O31 0.00027 0.00013 -0.00133
O32 -0.00037 -0.00097 0.00034
O33 -0.00077 -0.00128 -0.00053
O34 -0.00009 0.00022 -0.00257
O35 0.00115 0.00164 -0.00173
O36 0.00227 0.00283 0.00038
Si1 0.00036 0.00416 0.00497
Si2 0.01518 0.04002 -0.00285
Si3 -0.08465 -0.32877 -0.04280
Si4 -0.00026 -0.00758 0.00575
Si5 0.09097 -0.38990 0.03171
Si6 0.00049 -0.00362 -0.00946
Si7 -0.00813 0.00069 0.03234
Si8 -0.01174 0.03425 -0.01857
Si9 -0.00011 0.00024 -0.00170
Si10 -0.00025 -0.00107 0.00314
Si11 0.00032 0.00087 0.00317
Si12 -0.00005 0.00016 -0.00120
Ge1 -0.00074 -0.00167 0.00251
Ge2 0.00118 0.00204 0.00058
Ge3 -0.00018 -0.00043 0.00061
Ge4 0.00007 -0.00024 0.00240
Sn1 0.00451 -0.01247 0.00355
Sn2 -0.00053 0.00004 0.00263
Sn3 -0.00015 0.00091 0.00389
Sn4 -0.00009 0.01543 0.00256

O13 moved by -0.00078 -0.00143 0.01491; energy -69521.221539
O1 0.00094 -0.00677 -0.01239
O2 -0.00158 0.00094 0.00222
O3 -0.00082 0.00129 0.00185
O4 0.01008 -0.01216 -0.00821
O5 -0.00312 0.02367 0.00074
O6 -0.00004 -0.00170 -0.00177
O7 -0.00027 -0.00007 0.00172
O8 -0.01643 -0.02069 -0.00564
O9 -0.00006 -0.00893 -0.00872
O10 0.00045 -0.00051 0.00080
O11 0.00003 0.00018 0.00099
O12 -0.00835 -0.02455 -0.00355
O13 -0.01977 0.05878 -0.09269
O14 0.00073 -0.00130 0.00281
O15 0.00157 0.00011 0.00363
O16 0.00799 0.02629 0.00690
O17 0.00004 0.00004 -0.00061
O18 -0.00076 -0.00037 0.00054
O19 0.00076 -0.00036 0.00121
O20 -0.00103 -0.00075 0.00320
O21 0.00003 0.00142 0.00438
O22 -0.00025 0.00106 0.00141
O23 -0.00042 0.00077 0.00342
O24 -0.00041 0.00058 0.00476
O25 0.00085 -0.00031 0.00328
O26 -0.00051 -0.00005 0.00113
O27 -0.00037 -0.00011 0.00101
O28 0.00186 -0.00113 0.00248
O29 -0.00186 0.00018 0.00347
O30 0.00045 -0.00095 0.00063
O31 0.00033 0.00081 0.00087
O32 -0.00017 0.00018 0.00244
O33 -0.00034 0.00131 0.00540
O34 0.00104 0.00030 0.00170
O35 -0.00026 0.00002 0.00149
O36 -0.00156 -0.00280 0.00447
Si1 0.00008 -0.00130 -0.00132
Si2 0.00699 0.00967 0.00892
Si3 0.00699 0.01352 0.05498
Si4 -0.00060 -0.00031 -0.00618
Si5 0.01349 -0.06131 0.06136
Si6 -0.00027 0.00234 -0.00249
Si7 0.00264 -0.00272 -0.00817
Si8 0.00123 0.00902 0.00698
Si9 0.00060 0.00224 -0.00727
Si10 0.00017 -0.00063 -0.00265
Si11 0.00001 -0.00051 -0.00328
Si12 -0.00034 -0.00129 -0.00647
Ge1 -0.00122 -0.00163 -0.00368
Ge2 0.00032 0.00157 -0.00576
Ge3 0.00039 0.00034 -0.00624
Ge4 0.00070 0.00030 -0.00415
Sn1 -0.00064 -0.00132 -0.00371
Sn2 -0.00041 0.00117 -0.00156
Sn3 -0.00008 0.00038 -0.00040
Sn4 0.00116 -0.00390 -0.00427

O13 moved by 0.00078 0.00143 -0.01491; energy -69521.221529
O1 0.00095 0.00790 0.01379
O2 0.00072 -0.00117 -0.00294
O3 0.00055 -0.00250 -0.00312
O4 -0.00984 0.01212 0.00942
O5 0.00319 -0.02361 0.00045
O6 -0.00005 0.00140 0.00069
O7 -0.00159 -0.00117 -0.00305
O8 0.01740 0.02097 0.00642
O9 0.00033 0.01011 0.01000
O10 -0.00064 0.00059 -0.00214
O11 0.00063 0.00161 -0.00193
O12 0.00758 0.02242 0.00450
O13 0.02106 -0.05763 0.09473
O14 -0.00087 0.00104 -0.00285
O15 -0.00020 -0.00091 -0.00423
O16 -0.00921 -0.02514 -0.00617
O17 -0.00026 -0.00093 0.00415
O18 0.00098 0.00129 -0.00410
O19 -0.00090 0.00047 -0.00330
O20 0.00051 0.00002 -0.00116
O21 0.00044 0.00012 -0.00123
O22 -0.00178 0.00072 -0.00259
O23 0.00039 -0.00063 -0.00481
O24 0.00043 -0.00071 -0.00337
O25 -0.00071 0.00021 -0.00120
O26 0.00103 0.00078 -0.00317
O27 -0.00010 -0.00142 -0.00416
O28 0.00017 -0.00065 -0.00130
O29 -0.00024 0.00125 -0.00071
O30 0.00164 -0.00048 -0.00340
O31 0.00023 -0.00017 -0.00251
O32 -0.00039 -0.00082 -0.00080
O33 -0.00023 -0.00156 -0.00213
O34 -0.00048 -0.00003 -0.00497
O35 0.00173 0.00227 -0.00363
O36 0.00009 0.00051 -0.00231
Si1 -0.00024 -0.00194 0.00666
Si2 -0.00678 -0.00648 -0.01427
Si3 -0.00789 -0.01737 -0.05783
Si4 0.00060 0.00161 0.00823
Si5 -0.01463 0.06459 -0.06324
Si6 0.00087 -0.00379 0.00300
Si7 -0.00110 0.00487 0.00716
Si8 -0.00276 -0.01105 -0.00614
Si9 -0.00030 -0.00025 0.00336
Si10 -0.00047 -0.00135 0.00655
Si11 0.00046 0.00152 0.00666
Si12 -0.00013 0.00029 0.00309
Ge1 -0.00047 -0.00176 0.00590
Ge2 0.00136 0.00181 0.00355
Ge3 -0.00076 -0.00015 0.00421
Ge4 -0.00033 -0.00049 0.00619
Sn1 0.00194 -0.00055 0.00043
Sn2 -0.00088 0.00068 0.00488
Sn3 -0.00031 0.00048 0.00559
Sn4 -0.00077 0.00305 -0.00090

O15 moved by 0.01500 0.00000 0.00001; energy -69521.221124
O1 0.00129 0.00046 0.00164
O2 -0.00117 0.00403 -0.01921
O3 0.00254 -0.00328 -0.00224
O4 0.00071 0.00012 0.00176
O5 0.00239 0.00020 0.00623
O6 -0.00072 0.00146 0.00038
O7 0.03298 -0.01526 0.03343
O8 0.00009 -0.00007 0.00121
O9 -0.00002 0.00088 0.00177
O10 -0.00234 0.00050 -0.00380
O11 0.00162 0.00074 -0.00316
O12 -0.00074 -0.00112 0.00161
O13 0.00017 0.00069 0.00095
O14 -0.00288 0.01779 0.01024
O15 -0.15234 0.01386 -0.15096
O16 -0.00032 0.00057 0.00176
O17 -0.00060 -0.00095 0.00296
O18 -0.00205 0.00724 -0.00007
O19 0.00110 0.00180 0.00240
O20 -0.00054 -0.00054 0.00179
O21 0.00022 0.00090 0.00270
O22 -0.00231 -0.00366 -0.00174
O23 -0.00055 -0.00014 0.00034
O24 -0.00013 0.00019 0.00324
O25 0.00041 -0.00025 0.00192
O26 -0.00016 0.00065 0.00046
O27 -0.00019 -0.00145 0.00008
O28 0.00141 -0.00079 0.00157
O29 -0.00137 0.00062 0.00238
O30 0.00086 -0.00499 0.00011
O31 0.00135 0.00168 -0.00114
O32 -0.00027 0.00011 0.00158
O33 0.00007 -0.00007 0.00304
O34 -0.00152 0.00865 0.00830
O35 -0.00593 -0.00237 0.00084
O36 -0.00117 -0.00164 0.00223
Si1 -0.00165 0.00103 0.00921
Si2 0.00033 0.00196 -0.00477
Si3 -0.00036 -0.00088 -0.00322
Si4 0.07862 0.00481 0.09810
Si5 -0.00057 -0.00045 -0.00359
Si6 0.00361 -0.00926 0.00596
Si7 -0.01817 0.00221 -0.00467
Si8 -0.00035 -0.00079 -0.00195
Si9 0.00031 0.00124 -0.00405
Si10 -0.00053 0.00771 -0.00405
Si11 0.00220 0.00191 0.00098
Si12 -0.00032 -0.00129 -0.00430
Ge1 -0.00144 -0.00616 -0.00065
Ge2 0.00062 0.00158 -0.00307
Ge3 -0.00011 0.00059 -0.00288
Ge4 -0.00048 0.00029 -0.00237
Sn1 0.00078 -0.00086 -0.00300
Sn2 0.04621 -0.01757 0.01902
Sn3 0.02111 -0.01230 -0.00137
Sn4 0.00028 -0.00032 -0.00392

O15 moved by -0.01500 0.00000 -0.00001; energy -69521.221088
O1 0.00057 0.00077 -0.00031
O2 0.00057 -0.00422 0.01829
O3 -0.00278 0.00209 0.00097
O4 -0.00052 -0.00019 -0.00043
O5 -0.00225 0.00013 -0.00507
O6 0.00065 -0.00179 -0.00153
O7 -0.03448 0.01374 -0.03395
O8 0.00077 0.00028 -0.00051
O9 0.00028 0.00032 -0.00050
O10 0.00217 -0.00041 0.00250
O11 -0.00097 0.00105 0.00224
O12 0.00008 -0.00066 -0.00068
O13 -0.00004 -0.00041 -0.00095
O14 0.00260 -0.01814 -0.01024
O15 0.15680 -0.01648 0.15016
O16 -0.00106 0.00021 -0.00119
O17 0.00038 0.00004 0.00059
O18 0.00229 -0.00632 -0.00346
O19 -0.00125 -0.00171 -0.00452
O20 0.00002 -0.00019 0.00023
O21 0.00025 0.00064 0.00044
O22 0.00028 0.00546 0.00056
O23 0.00053 0.00027 -0.00175
O24 0.00016 -0.00033 -0.00189
O25 -0.00028 0.00015 0.00015
O26 0.00069 0.00008 -0.00253
O27 -0.00028 -0.00008 -0.00325
O28 0.00062 -0.00099 -0.00041
O29 -0.00072 0.00082 0.00036
O30 0.00124 0.00360 -0.00289
O31 -0.00081 -0.00105 -0.00050
O32 -0.00029 -0.00076 0.00005
O33 -0.00063 -0.00020 0.00020
O34 0.00209 -0.00845 -0.01171
O35 0.00752 0.00475 -0.00303
O36 -0.00030 -0.00064 -0.00011
Si1 0.00148 -0.00431 -0.00386
Si2 -0.00016 0.00127 -0.00055
Si3 0.00035 -0.00039 0.00125
Si4 -0.07975 -0.00314 -0.09432
Si5 -0.00002 0.00184 0.00309
Si6 -0.00307 0.00800 -0.00548
Si7 0.01944 -0.00028 0.00369
Si8 -0.00117 -0.00127 0.00291
Si9 -0.00002 0.00073 0.00018
Si10 0.00024 -0.00975 0.00800
Si11 -0.00173 -0.00091 0.00241
Si12 -0.00015 0.00030 0.00097
Ge1 -0.00023 0.00279 0.00285
Ge2 0.00107 0.00181 0.00088
Ge3 -0.00026 -0.00041 0.00088
Ge4 0.00085 -0.00048 0.00445
Sn1 0.00051 -0.00099 -0.00029
Sn2 -0.04976 0.02127 -0.01749
Sn3 -0.02162 0.01309 0.00636
Sn4 0.00011 -0.00054 -0.00125

O15 moved by -0.00075 0.01498 0.00000; energy -69521.221253
O1 0.00117 0.00070 0.00153
O2 -0.00242 -0.01555 -0.00104
O3 0.00026 0.00128 -0.00423
O4 -0.00002 -0.00016 0.00059
O5 -0.00068 0.00001 -0.00230
O6 -0.00088 0.00457 0.00189
O7 -0.01852 -0.00413 -0.01806
O8 0.00005 0.00020 0.00136
O9 -0.00014 0.00152 0.00130
O10 -0.00461 0.00849 -0.00398
O11 0.00429 0.00918 -0.00471
O12 -0.00019 -0.00095 0.00041
O13 0.00020 -0.00078 0.00039
O14 0.01360 0.02303 0.02856
O15 0.02406 -0.13317 -0.05050
O16 -0.00053 0.00042 0.00114
O17 -0.00021 -0.00048 0.00208
O18 0.00767 0.01861 -0.00766
O19 -0.00004 -0.00300 -0.00287
O20 -0.00043 -0.00035 0.00153
O21 0.00015 0.00102 0.00191
O22 0.00044 0.00902 0.00102
O23 0.00032 0.00097 0.00066
O24 -0.00007 -0.00012 0.00045
O25 0.00020 -0.00007 0.00149
O26 -0.00025 -0.00072 -0.00036
O27 0.00028 -0.00027 -0.00407
O28 0.00109 -0.00092 0.00081
O29 -0.00108 0.00065 0.00157
O30 0.00224 0.00545 -0.00218
O31 -0.00125 0.00003 0.00116
O32 -0.00026 -0.00048 0.00113
O33 -0.00015 -0.00011 0.00222
O34 0.00979 -0.01259 0.00077
O35 0.00324 0.01402 -0.01407
O36 -0.00088 -0.00130 0.00141
Si1 -0.00364 -0.01904 0.01688
Si2 0.00004 0.00125 -0.00320
Si3 0.00002 -0.00022 -0.00280
Si4 0.00163 0.06988 0.02958
Si5 -0.00043 0.00209 0.00067
Si6 0.00421 -0.02544 0.00309
Si7 0.00510 0.00223 0.00632
Si8 -0.00003 -0.00259 -0.00247
Si9 0.00016 0.00100 -0.00256
Si10 -0.00243 -0.01520 0.01148
Si11 -0.00130 -0.00332 -0.00048
Si12 -0.00026 -0.00020 -0.00205
Ge1 -0.00108 0.00361 -0.00145
Ge2 0.00083 0.00177 -0.00208
Ge3 0.00010 -0.00036 -0.00212
Ge4 0.00097 0.00156 0.00178
Sn1 0.00065 -0.00084 -0.00219
Sn2 -0.02373 0.02787 0.00015
Sn3 -0.01745 0.03245 0.01516
Sn4 0.00018 -0.00051 -0.00309

O15 moved by 0.00075 -0.01498 0.00000; energy -69521.221251
O1 0.00069 0.00052 -0.00020
O2 0.00171 0.01544 -0.00009
O3 -0.00057 -0.00237 0.00304
O4 0.00020 0.00009 0.00072
O5 0.00079 0.00034 0.00336
O6 0.00080 -0.00488 -0.00300
O7 0.01666 0.00313 0.01674
O8 0.00081 0.00000 -0.00066
O9 0.00040 -0.00030 -0.00002
O10 0.00444 -0.00841 0.00271
O11 -0.00367 -0.00742 0.00382
O12 -0.00046 -0.00083 0.00050
O13 -0.00007 0.00104 -0.00039
O14 -0.01338 -0.02327 -0.02810
O15 -0.02182 0.13544 0.05587
O16 -0.00085 0.00037 -0.00057
O17 -0.00001 -0.00043 0.00146
O18 -0.00765 -0.01812 0.00408
O19 -0.00010 0.00313 0.00076
O20 -0.00009 -0.00038 0.00049
O21 0.00032 0.00051 0.00122
O22 -0.00250 -0.00728 -0.00223
O23 -0.00034 -0.00084 -0.00210
O24 0.00009 -0.00002 0.00090
O25 -0.00008 -0.00003 0.00057
O26 0.00079 0.00146 -0.00171
O27 -0.00075 -0.00127 0.00089
O28 0.00094 -0.00086 0.00034
O29 -0.00101 0.00078 0.00117
O30 -0.00015 -0.00692 -0.00058
O31 0.00182 0.00060 -0.00282
O32 -0.00031 -0.00016 0.00050
O33 -0.00041 -0.00016 0.00101
O34 -0.00921 0.01289 -0.00405
O35 -0.00189 -0.01163 0.01179
O36 -0.00058 -0.00097 0.00071
Si1 0.00356 0.01582 -0.01177
Si2 0.00012 0.00196 -0.00211
Si3 -0.00002 -0.00104 0.00082
Si4 -0.00239 -0.06963 -0.03006
Si5 -0.00017 -0.00067 -0.00112
Si6 -0.00369 0.02412 -0.00266
Si7 -0.00365 -0.00045 -0.00723
Si8 -0.00148 0.00051 0.00340
Si9 0.00014 0.00098 -0.00129
Si10 0.00212 0.01331 -0.00763
Si11 0.00179 0.00436 0.00390
Si12 -0.00021 -0.00080 -0.00127
Ge1 -0.00062 -0.00702 0.00368
Ge2 0.00085 0.00162 -0.00009
Ge3 -0.00048 0.00055 0.00014
Ge4 -0.00061 -0.00176 0.00029
Sn1 0.00064 -0.00101 -0.00109
Sn2 0.02129 -0.02558 0.00226
Sn3 0.01802 -0.03410 -0.01224
Sn4 0.00021 -0.00036 -0.00207

O15 moved by -0.00078 -0.00143 0.01491; energy -69521.218609
O1 0.00197 0.00044 0.00347
O2 -0.01793 -0.00896 0.04947
O3 0.00135 -0.01566 -0.01251
O4 0.00187 -0.00040 0.00544
O5 -0.00313 -0.00286 0.01300
O6 -0.00098 0.00204 -0.00198
O7 0.02849 -0.01331 0.01517
O8 -0.00009 0.00083 0.00314
O9 0.00005 0.00030 0.00413
O10 -0.00550 0.00315 -0.01095
O11 0.00281 0.00611 -0.01227
O12 -0.00178 -0.00214 0.00507
O13 0.00017 0.00286 0.00413
O14 0.01083 0.03389 0.00740
O15 -0.14762 -0.05138 -0.50768
O16 0.00074 0.00131 0.00613
O17 -0.00208 -0.00274 0.00660
O18 0.01001 0.00753 -0.02194
O19 0.00180 -0.00095 0.00269
O20 -0.00167 -0.00108 0.00501
O21 -0.00003 0.00199 0.00634
O22 0.00156 0.00154 0.00330
O23 -0.00067 0.00150 0.00678
O24 -0.00079 0.00113 0.00815
O25 0.00159 -0.00081 0.00519
O26 -0.00165 -0.00081 0.00368
O27 -0.00047 0.00019 0.00246
O28 0.00241 -0.00060 0.00430
O29 -0.00212 0.00028 0.00514
O30 -0.00018 -0.00018 0.00152
O31 0.00071 0.00236 0.00284
O32 -0.00019 0.00054 0.00399
O33 0.00113 0.00011 0.00780
O34 0.01084 0.00422 0.02247
O35 0.00182 -0.00637 0.00500
O36 -0.00245 -0.00302 0.00579
Si1 -0.00147 -0.00039 0.03328
Si2 0.00065 0.00436 -0.01152
Si3 -0.00073 -0.00341 -0.00987
Si4 0.08992 0.03177 0.35120
Si5 -0.00001 -0.00164 -0.01445
Si6 0.00558 -0.02352 0.01771
Si7 0.01212 0.03275 -0.00635
Si8 -0.00145 -0.00037 -0.00331
Si9 0.00072 0.00162 -0.01050
Si10 0.00114 -0.00186 -0.00433
Si11 -0.00021 -0.00225 -0.00606
Si12 -0.00063 -0.00227 -0.01095
Ge1 -0.00241 -0.00045 -0.00796
Ge2 0.00015 0.00179 -0.01004
Ge3 0.00080 0.00069 -0.01055
Ge4 0.00151 0.00124 -0.00835
Sn1 0.00119 -0.00098 -0.00733
Sn2 0.01406 -0.00859 0.03126
Sn3 -0.01233 0.01023 0.03784
Sn4 0.00054 0.00021 -0.00801

O15 moved by 0.00078 0.00143 -0.01491; energy -69521.218755
O1 -0.00010 0.00079 -0.00212
O2 0.01656 0.00862 -0.04859
O3 -0.00160 0.01428 0.01108
O4 -0.00167 0.00032 -0.00405
O5 0.00315 0.00313 -0.01174
O6 0.00089 -0.00235 0.00080
O7 -0.02983 0.01192 -0.01632
O8 0.00095 -0.00061 -0.00241
O9 0.00021 0.00090 -0.00282
O10 0.00527 -0.00305 0.00951
O11 -0.00212 -0.00430 0.01122
O12 0.00111 0.00034 -0.00408
O13 -0.00004 -0.00255 -0.00407
O14 -0.01075 -0.03381 -0.00746
O15 0.13814 0.04558 0.47842
O16 -0.00211 -0.00051 -0.00549
O17 0.00184 0.00179 -0.00299
O18 -0.00971 -0.00641 0.01824
O19 -0.00196 0.00109 -0.00473
O20 0.00114 0.00034 -0.00293
O21 0.00050 -0.00044 -0.00314
O22 -0.00356 0.00024 -0.00443
O23 0.00065 -0.00136 -0.00809
O24 0.00080 -0.00125 -0.00670
O25 -0.00144 0.00070 -0.00307
O26 0.00218 0.00154 -0.00573
O27 0.00000 -0.00169 -0.00556
O28 -0.00037 -0.00117 -0.00309
O29 0.00002 0.00115 -0.00234
O30 0.00226 -0.00127 -0.00423
O31 -0.00018 -0.00177 -0.00448
O32 -0.00037 -0.00118 -0.00232
O33 -0.00168 -0.00038 -0.00449
O34 -0.01071 -0.00421 -0.02669
O35 -0.00047 0.00878 -0.00720
O36 0.00096 0.00072 -0.00361
Si1 0.00127 -0.00286 -0.02756
Si2 -0.00049 -0.00110 0.00609
Si3 0.00072 0.00209 0.00779
Si4 -0.07810 -0.02521 -0.32024
Si5 -0.00058 0.00302 0.01376
Si6 -0.00495 0.02203 -0.01701
Si7 -0.01036 -0.03031 0.00548
Si8 -0.00009 -0.00169 0.00424
Si9 -0.00041 0.00036 0.00652
Si10 -0.00144 -0.00008 0.00810
Si11 0.00068 0.00328 0.00933
Si12 0.00015 0.00125 0.00750
Ge1 0.00076 -0.00296 0.01010
Ge2 0.00153 0.00160 0.00775
Ge3 -0.00116 -0.00050 0.00843
Ge4 -0.00116 -0.00144 0.01029
Sn1 0.00011 -0.00087 0.00397
Sn2 -0.01644 0.01117 -0.02839
Sn3 0.01216 -0.01064 -0.03323
Sn4 -0.00014 -0.00106 0.00278

O17 moved by 0.01500 0.00000 0.00001; energy -69521.220836
O1 0.00508 -0.00240 0.00311
O2 0.00038 0.00067 -0.00193
O3 -0.00002 -0.00147 -0.00278
O4 -0.00405 -0.00482 0.00748
O5 0.00188 0.00095 -0.00499
O6 0.00057 -0.00180 -0.00293
O7 -0.00166 -0.00012 -0.00240
O8 -0.00069 -0.00228 0.00291
O9 -0.00740 -0.00306 -0.01558
O10 -0.00044 -0.00014 -0.00171
O11 0.00050 0.00101 -0.00161
O12 0.03403 0.02755 -0.02548
O13 0.00201 0.00788 0.00098
O14 -0.00005 -0.00032 -0.00089
O15 0.00021 -0.00052 -0.00228
O16 -0.00285 0.00788 0.01071
O17 -0.18945 -0.13646 0.16365
O18 0.00072 0.00098 -0.00334
O19 -0.00048 0.00024 -0.00218
O20 0.00022 0.00021 -0.00049
O21 0.00031 0.00179 0.00162
O22 -0.00148 0.00081 -0.00177
O23 0.00015 -0.00017 -0.00330
O24 -0.00003 -0.00060 -0.00063
O25 -0.00037 0.00185 -0.00142
O26 0.00060 0.00045 -0.00213
O27 -0.00018 -0.00102 -0.00289
O28 0.00018 -0.00216 0.00018
O29 0.00042 0.00058 0.00339
O30 0.00142 -0.00056 -0.00256
O31 0.00024 -0.00004 -0.00184
O32 0.00090 -0.00274 -0.00073
O33 -0.00641 0.00203 0.00214
O34 -0.00017 0.00007 -0.00347
O35 0.00127 0.00175 -0.00248
O36 0.00041 0.00050 0.00114
Si1 -0.00026 -0.00136 0.00565
Si2 0.07070 0.05248 -0.08335
Si3 -0.00450 -0.00236 -0.01425
Si4 0.00023 0.00009 0.00398
Si5 -0.01303 -0.00854 0.00624
Si6 0.00051 -0.00013 0.00295
Si7 0.00038 0.00035 0.00414
Si8 -0.00358 0.01029 0.00476
Si9 -0.00171 0.00044 -0.00290
Si10 -0.00034 -0.00129 0.00448
Si11 0.00035 0.00113 0.00470
Si12 0.00067 0.00284 -0.00395
Ge1 -0.00062 -0.00155 0.00379
Ge2 -0.00069 0.00173 0.00368
Ge3 0.00043 -0.00208 0.00256
Ge4 -0.00002 -0.00024 0.00348
Sn1 0.00169 -0.00523 -0.00474
Sn2 -0.00079 0.00080 0.00336
Sn3 -0.00029 0.00031 0.00431
Sn4 0.11508 0.05580 -0.05439

O17 moved by -0.01500 0.00000 -0.00001; energy -69521.220802
O1 -0.00327 0.00366 -0.00186
O2 -0.00125 -0.00088 0.00125
O3 -0.00025 0.00028 0.00152
O4 0.00452 0.00438 -0.00583
O5 -0.00176 -0.00064 0.00615
O6 -0.00067 0.00154 0.00185
O7 -0.00020 -0.00112 0.00109
O8 0.00158 0.00255 -0.00224
O9 0.00739 0.00441 0.01727
O10 0.00025 0.00022 0.00040
O11 0.00015 0.00077 0.00070
O12 -0.03430 -0.02873 0.02591
O13 -0.00183 -0.00765 -0.00101
O14 -0.00008 0.00005 0.00089
O15 0.00118 -0.00027 0.00172
O16 0.00152 -0.00723 -0.01032
O17 0.19675 0.14015 -0.16395
O18 -0.00051 -0.00007 -0.00020
O19 0.00036 -0.00014 0.00012
O20 -0.00076 -0.00095 0.00256
O21 0.00017 -0.00027 0.00153
O22 -0.00054 0.00097 0.00061
O23 -0.00018 0.00030 0.00196
O24 0.00005 0.00048 0.00206
O25 0.00053 -0.00199 0.00356
O26 -0.00008 0.00028 0.00012
O27 -0.00029 -0.00051 -0.00024
O28 0.00188 0.00041 0.00099
O29 -0.00250 0.00087 -0.00062
O30 0.00067 -0.00087 -0.00018
O31 0.00032 0.00069 0.00022
O32 -0.00147 0.00213 0.00240
O33 0.00603 -0.00246 0.00121
O34 0.00074 0.00020 0.00024
O35 0.00019 0.00052 0.00036
O36 -0.00188 -0.00281 0.00098
Si1 0.00011 -0.00188 -0.00035
Si2 -0.07196 -0.04901 0.07766
Si3 0.00450 0.00110 0.01241
Si4 -0.00022 0.00120 -0.00203
Si5 0.01210 0.00997 -0.00680
Si6 0.00008 -0.00128 -0.00246
Si7 0.00114 0.00174 -0.00515
Si8 0.00218 -0.01268 -0.00386
Si9 0.00200 0.00153 -0.00097
Si10 0.00004 -0.00068 -0.00064
Si11 0.00013 -0.00013 -0.00138
Si12 -0.00113 -0.00390 0.00058
Ge1 -0.00107 -0.00183 -0.00163
Ge2 0.00238 0.00165 -0.00600
Ge3 -0.00081 0.00230 -0.00466
Ge4 0.00039 0.00005 -0.00149
Sn1 -0.00037 0.00350 0.00153
Sn2 -0.00050 0.00105 -0.00008
Sn3 -0.00010 0.00055 0.00084
Sn4 -0.12134 -0.06151 0.05325

O17 moved by -0.00075 0.01498 0.00000; energy -69521.220489
O1 0.00243 0.00066 0.00522
O2 0.00070 0.00070 -0.00281
O3 0.00031 -0.00230 -0.00283
O4 -0.01470 0.02983 -0.03207
O5 -0.00089 -0.00100 -0.00909
O6 0.00011 -0.00106 -0.00043
O7 -0.00184 -0.00007 -0.00307
O8 -0.00012 0.00029 0.00345
O9 -0.00013 -0.01419 0.00419
O10 -0.00023 -0.00009 -0.00130
O11 0.00031 0.00094 -0.00119
O12 0.01957 0.00762 -0.01566
O13 -0.00159 0.01419 0.00174
O14 -0.00002 0.00062 -0.00072
O15 0.00022 -0.00044 -0.00250
O16 0.00606 0.01853 0.00889
O17 -0.12929 -0.24357 0.25556
O18 0.00061 0.00080 -0.00313
O19 -0.00044 0.00020 -0.00206
O20 0.00062 0.00034 -0.00147
O21 0.00011 0.00221 0.00241
O22 -0.00146 0.00084 -0.00171
O23 0.00021 -0.00003 -0.00311
O24 0.00015 -0.00054 -0.00029
O25 -0.00131 0.00179 -0.00110
O26 0.00054 0.00038 -0.00199
O27 -0.00019 -0.00094 -0.00274
O28 0.00032 -0.00323 0.00246
O29 -0.00006 -0.00033 0.00308
O30 0.00141 -0.00056 -0.00248
O31 0.00023 -0.00007 -0.00180
O32 0.00034 -0.00310 -0.00079
O33 -0.00227 0.01134 -0.00621
O34 -0.00015 0.00006 -0.00333
O35 0.00127 0.00177 -0.00238
O36 0.00080 0.00426 0.00269
Si1 -0.00018 -0.00092 0.00523
Si2 0.05580 0.16736 -0.18249
Si3 -0.00441 -0.01133 -0.01719
Si4 -0.00007 -0.00068 0.00459
Si5 0.01488 -0.01000 0.01387
Si6 0.00050 -0.00118 0.00119
Si7 -0.00043 0.00181 0.00692
Si8 -0.00196 0.00445 -0.00414
Si9 0.00076 0.00040 -0.00647
Si10 -0.00032 -0.00134 0.00430
Si11 0.00031 0.00107 0.00458
Si12 -0.00099 0.00413 -0.00337
Ge1 -0.00061 -0.00146 0.00359
Ge2 0.00247 0.00240 0.00689
Ge3 -0.00013 -0.00285 0.00221
Ge4 0.00004 -0.00023 0.00306
Sn1 0.00252 -0.01721 -0.00451
Sn2 -0.00075 0.00068 0.00329
Sn3 -0.00026 0.00048 0.00424
Sn4 0.05123 0.03856 -0.02917

O17 moved by 0.00075 -0.01498 0.00000; energy -69521.220512
O1 -0.00061 0.00063 -0.00393
O2 -0.00155 -0.00091 0.00209
O3 -0.00057 0.00108 0.00154
O4 0.01462 -0.02937 0.03265
O5 0.00095 0.00127 0.01017
O6 -0.00021 0.00079 -0.00067
O7 -0.00002 -0.00115 0.00173
O8 0.00101 -0.00002 -0.00276
O9 0.00029 0.01546 -0.00247
O10 0.00004 0.00017 -0.00004
O11 0.00035 0.00085 0.00026
O12 -0.02000 -0.00949 0.01640
O13 0.00168 -0.01389 -0.00175
O14 -0.00011 -0.00089 0.00070
O15 0.00116 -0.00035 0.00191
O16 -0.00769 -0.01812 -0.00837
O17 0.12797 0.24076 -0.24323
O18 -0.00039 0.00012 -0.00043
O19 0.00031 -0.00010 -0.00002
O20 -0.00115 -0.00107 0.00352
O21 0.00035 -0.00068 0.00076
O22 -0.00057 0.00094 0.00054
O23 -0.00023 0.00016 0.00173
O24 -0.00013 0.00041 0.00168
O25 0.00145 -0.00189 0.00319
O26 -0.00002 0.00035 -0.00005
O27 -0.00028 -0.00059 -0.00041
O28 0.00172 0.00143 -0.00127
O29 -0.00203 0.00174 -0.00030
O30 0.00068 -0.00087 -0.00028
O31 0.00033 0.00071 0.00016
O32 -0.00089 0.00246 0.00243
O33 0.00161 -0.01175 0.00969
O34 0.00071 0.00021 0.00007
O35 0.00021 0.00052 0.00024
O36 -0.00229 -0.00654 -0.00051
Si1 0.00002 -0.00231 0.00012
Si2 -0.05224 -0.16182 0.16775
Si3 0.00442 0.00996 0.01530
Si4 0.00008 0.00196 -0.00258
Si5 -0.01533 0.01146 -0.01438
Si6 0.00009 -0.00023 -0.00067
Si7 0.00194 0.00029 -0.00784
Si8 0.00051 -0.00680 0.00504
Si9 -0.00045 0.00161 0.00252
Si10 0.00002 -0.00063 -0.00041
Si11 0.00016 -0.00007 -0.00121
Si12 0.00052 -0.00511 -0.00001
Ge1 -0.00107 -0.00193 -0.00138
Ge2 -0.00082 0.00096 -0.00910
Ge3 -0.00023 0.00304 -0.00426
Ge4 0.00033 0.00004 -0.00103
Sn1 -0.00123 0.01534 0.00114
Sn2 -0.00055 0.00116 0.00002
Sn3 -0.00013 0.00038 0.00094
Sn4 -0.05276 -0.03964 0.02506

O17 moved by -0.00078 -0.00143 0.01491; energy -69521.218589
O1 -0.00637 0.00687 -0.00704
O2 -0.00194 -0.00162 0.00359
O3 -0.00025 0.00111 0.00439
O4 0.00916 -0.02815 0.01118
O5 0.00003 -0.00167 0.00743
O6 -0.00209 0.00522 0.00746
O7 0.00066 -0.00176 0.00337
O8 0.00356 0.00637 -0.00439
O9 -0.01351 0.01310 0.05014
O10 0.00096 0.00043 0.00230
O11 -0.00028 0.00046 0.00276
O12 -0.01912 -0.01570 0.00459
O13 0.00136 -0.01018 -0.00333
O14 -0.00012 0.00083 0.00251
O15 0.00193 -0.00002 0.00491
O16 0.00053 -0.00748 -0.02162
O17 0.18219 0.27730 -0.45402
O18 -0.00153 -0.00102 0.00231
O19 0.00116 -0.00054 0.00234
O20 -0.00170 -0.00126 0.00465
O21 0.00019 0.00199 0.00333
O22 0.00011 0.00113 0.00240
O23 -0.00059 0.00097 0.00515
O24 -0.00010 0.00145 0.00677
O25 0.00132 -0.00233 0.00391
O26 -0.00089 -0.00018 0.00229
O27 -0.00047 0.00026 0.00221
O28 -0.00105 0.00426 0.00717
O29 0.00054 0.00370 0.00194
O30 0.00019 -0.00107 0.00161
O31 0.00036 0.00095 0.00177
O32 -0.00047 0.00055 0.00437
O33 0.00153 -0.01453 0.00869
O34 0.00149 0.00026 0.00339
O35 -0.00067 -0.00041 0.00269
O36 -0.00094 0.00005 -0.00305
Si1 0.00047 -0.00187 -0.00513
Si2 -0.09264 -0.18841 0.34704
Si3 0.00408 0.00081 0.02253
Si4 -0.00039 0.00159 -0.00686
Si5 -0.00971 0.01262 -0.00678
Si6 -0.00028 -0.00250 -0.00780
Si7 0.00106 0.00279 -0.01087
Si8 0.00961 -0.03393 -0.00662
Si9 0.00184 -0.00624 0.00050
Si10 0.00030 -0.00052 -0.00487
Si11 -0.00009 -0.00081 -0.00569
Si12 -0.00372 -0.00591 -0.01104
Ge1 -0.00136 -0.00160 -0.00622
Ge2 0.00045 0.00378 -0.01118
Ge3 0.00065 0.00205 -0.00834
Ge4 0.00102 0.00018 -0.00681
Sn1 0.00008 0.00760 0.01022
Sn2 -0.00028 0.00116 -0.00292
Sn3 0.00005 0.00084 -0.00196
Sn4 -0.06633 -0.03098 0.04463

O17 moved by 0.00078 0.00143 -0.01491; energy -69521.218385
O1 0.00831 -0.00571 0.00846
O2 0.00109 0.00143 -0.00431
O3 -0.00002 -0.00232 -0.00571
O4 -0.00902 0.02847 -0.00979
O5 0.00005 0.00202 -0.00627
O6 0.00204 -0.00561 -0.00869
O7 -0.00254 0.00054 -0.00473
O8 -0.00275 -0.00624 0.00515
O9 0.01412 -0.01203 -0.05037
O10 -0.00116 -0.00036 -0.00366
O11 0.00094 0.00133 -0.00372
O12 0.01864 0.01408 -0.00353
O13 -0.00124 0.01050 0.00339
O14 -0.00001 -0.00113 -0.00255
O15 -0.00056 -0.00078 -0.00553
O16 -0.00181 0.00840 0.02233
O17 -0.19099 -0.29817 0.48526
O18 0.00176 0.00195 -0.00591
O19 -0.00130 0.00065 -0.00445
O20 0.00118 0.00054 -0.00262
O21 0.00027 -0.00045 -0.00019
O22 -0.00215 0.00065 -0.00359
O23 0.00057 -0.00084 -0.00658
O24 0.00013 -0.00158 -0.00541
O25 -0.00119 0.00225 -0.00185
O26 0.00142 0.00091 -0.00435
O27 0.00000 -0.00181 -0.00539
O28 0.00303 -0.00596 -0.00584
O29 -0.00262 -0.00228 0.00079
O30 0.00191 -0.00036 -0.00439
O31 0.00020 -0.00031 -0.00343
O32 -0.00007 -0.00121 -0.00275
O33 -0.00224 0.01406 -0.00526
O34 -0.00094 0.00000 -0.00668
O35 0.00215 0.00270 -0.00485
O36 -0.00053 -0.00234 0.00518
Si1 -0.00063 -0.00137 0.01054
Si2 0.10337 0.21264 -0.37917
Si3 -0.00412 -0.00208 -0.02478
Si4 0.00040 -0.00031 0.00892
Si5 0.00913 -0.01126 0.00617
Si6 0.00088 0.00113 0.00840
Si7 0.00047 -0.00075 0.00997
Si8 -0.01123 0.03226 0.00754
Si9 -0.00149 0.00821 -0.00434
Si10 -0.00060 -0.00146 0.00881
Si11 0.00057 0.00182 0.00911
Si12 0.00318 0.00492 0.00769
Ge1 -0.00032 -0.00179 0.00848
Ge2 0.00121 -0.00042 0.00901
Ge3 -0.00102 -0.00188 0.00635
Ge4 -0.00065 -0.00037 0.00889
Sn1 0.00124 -0.00948 -0.01357
Sn2 -0.00101 0.00069 0.00626
Sn3 -0.00045 0.00001 0.00718
Sn4 0.06439 0.02851 -0.04963

O19 moved by 0.01500 0.00000 0.00001; energy -69521.219154
O1 0.00137 0.00040 0.00181
O2 -0.00087 -0.00032 0.00084
O3 -0.00024 -0.00027 0.00057
O4 0.00044 -0.00001 0.00162
O5 -0.00014 0.00040 0.00286
O6 -0.00022 0.00010 0.00158
O7 -0.00041 -0.00077 0.00065
O8 0.00002 -0.00010 0.00149
O9 0.00002 0.00105 0.00193
O10 0.00042 0.00000 0.00012
O11 0.00011 0.00046 0.00037
O12 -0.00055 -0.00108 0.00145
O13 0.00008 0.00038 0.00087
O14 -0.00008 0.00031 0.00082
O15 0.00186 -0.00030 0.00169
O16 -0.00034 0.00055 0.00186
O17 -0.00053 -0.00086 0.00297
O18 -0.00034 -0.00095 -0.00068
O19 -0.41500 0.23436 -0.15768
O20 -0.00022 -0.00097 0.00108
O21 0.00056 0.00011 0.00226
O22 0.00123 -0.00454 -0.00380
O23 0.00091 -0.00321 -0.00303
O24 -0.00071 0.00337 0.01397
O25 0.00026 -0.00047 0.00134
O26 0.06239 0.00938 -0.00796
O27 0.02281 -0.02308 -0.00513
O28 0.00194 -0.00031 0.00198
O29 -0.00224 0.00082 0.00345
O30 -0.00106 -0.00441 -0.00377
O31 0.00085 -0.01448 -0.00350
O32 -0.00025 0.00159 0.00110
O33 0.00001 -0.00006 0.00259
O34 0.03028 -0.01494 0.02066
O35 0.00525 0.00326 -0.00778
O36 -0.00135 -0.00192 0.00237
Si1 0.00015 -0.00106 0.00074
Si2 0.00021 0.00176 -0.00492
Si3 -0.00014 -0.00064 -0.00345
Si4 -0.00012 0.00040 -0.00148
Si5 -0.00037 0.00035 -0.00286
Si6 0.00029 -0.00106 -0.00183
Si7 0.00089 0.00122 -0.00338
Si8 -0.00056 -0.00097 -0.00230
Si9 0.00087 0.00199 -0.00394
Si10 -0.00080 0.01001 0.02254
Si11 -0.00222 0.01006 0.00302
Si12 -0.00076 -0.00618 -0.00690
Ge1 0.16184 -0.14825 0.01178
Ge2 0.00046 0.00150 -0.00174
Ge3 -0.00139 0.00232 -0.00097
Ge4 0.14183 -0.05320 0.12472
Sn1 0.00080 -0.00059 -0.00297
Sn2 -0.00238 -0.00621 -0.00313
Sn3 -0.00524 0.00561 -0.00002
Sn4 0.00036 -0.00056 -0.00387

O19 moved by -0.01500 0.00000 -0.00001; energy -69521.219163
O1 0.00050 0.00082 -0.00047
O2 0.00001 0.00011 -0.00154
O3 -0.00002 -0.00093 -0.00185
O4 -0.00025 -0.00006 -0.00028
O5 0.00022 -0.00009 -0.00170
O6 0.00014 -0.00041 -0.00271
O7 -0.00146 -0.00046 -0.00198
O8 0.00084 0.00030 -0.00077
O9 0.00024 0.00016 -0.00063
O10 -0.00061 0.00007 -0.00146
O11 0.00054 0.00133 -0.00130
O12 -0.00011 -0.00071 -0.00051
O13 0.00005 -0.00010 -0.00085
O14 -0.00005 -0.00059 -0.00084
O15 -0.00048 -0.00048 -0.00225
O16 -0.00103 0.00024 -0.00126
O17 0.00031 -0.00007 0.00061
O18 0.00057 0.00186 -0.00288
O19 0.41359 -0.22553 0.16705
O20 -0.00030 0.00024 0.00095
O21 -0.00010 0.00142 0.00089
O22 -0.00330 0.00637 0.00262
O23 -0.00094 0.00333 0.00164
O24 0.00088 -0.00346 -0.01244
O25 -0.00013 0.00037 0.00075
O26 -0.06190 -0.00915 0.00521
O27 -0.02372 0.02228 0.00182
O28 0.00012 -0.00146 -0.00078
O29 0.00013 0.00062 -0.00067
O30 0.00319 0.00299 0.00100
O31 -0.00046 0.01523 0.00181
O32 -0.00031 -0.00221 0.00055
O33 -0.00056 -0.00021 0.00068
O34 -0.02914 0.01471 -0.02319
O35 -0.00379 -0.00094 0.00569
O36 -0.00013 -0.00037 -0.00022
Si1 -0.00030 -0.00218 0.00460
Si2 -0.00005 0.00148 -0.00045
Si3 0.00013 -0.00064 0.00141
Si4 0.00012 0.00088 0.00348
Si5 -0.00022 0.00104 0.00230
Si6 0.00030 -0.00034 0.00236
Si7 0.00064 0.00085 0.00243
Si8 -0.00096 -0.00110 0.00321
Si9 -0.00057 0.00001 0.00003
Si10 0.00044 -0.01214 -0.01873
Si11 0.00273 -0.00911 0.00043
Si12 0.00029 0.00508 0.00345
Ge1 -0.15333 0.13258 -0.00972
Ge2 0.00121 0.00188 -0.00047
Ge3 0.00105 -0.00213 -0.00106
Ge4 -0.15048 0.05685 -0.13381
Sn1 0.00049 -0.00125 -0.00035
Sn2 0.00117 0.00801 0.00635
Sn3 0.00474 -0.00469 0.00516
Sn4 0.00004 -0.00030 -0.00133

O19 moved by -0.00075 0.01498 0.00000; energy -69521.220386
O1 0.00069 0.00075 0.00004
O2 -0.00022 -0.00011 -0.00096
O3 -0.00002 -0.00091 -0.00175
O4 -0.00009 -0.00007 0.00014
O5 0.00016 -0.00003 -0.00070
O6 0.00011 -0.00022 -0.00180
O7 -0.00108 -0.00098 -0.00123
O8 0.00067 0.00024 -0.00027
O9 0.00019 0.00035 -0.00007
O10 -0.00046 0.00087 -0.00107
O11 0.00075 0.00200 -0.00137
O12 -0.00021 -0.00081 -0.00007
O13 0.00006 0.00000 -0.00046
O14 -0.00021 -0.00021 -0.00033
O15 0.00238 -0.00337 -0.00160
O16 -0.00090 0.00036 -0.00054
O17 0.00010 -0.00028 0.00116
O18 0.00205 0.00246 -0.00384
O19 0.24411 -0.23733 0.05117
O20 0.00027 0.00128 0.00100
O21 0.00007 0.00117 0.00024
O22 -0.00566 0.01076 0.00042
O23 -0.00048 0.01051 0.00021
O24 -0.00239 -0.00845 -0.01264
O25 -0.00037 0.00071 0.00044
O26 -0.01063 -0.01318 0.00459
O27 -0.02202 0.01834 -0.00026
O28 0.00023 -0.00187 -0.00053
O29 -0.00038 0.00039 -0.00002
O30 0.00345 0.00974 -0.00036
O31 -0.01239 0.04296 -0.00133
O32 0.00008 -0.00183 0.00157
O33 -0.00043 0.00002 0.00134
O34 -0.01418 0.00068 -0.01560
O35 -0.00252 0.00026 0.00551
O36 -0.00030 -0.00066 0.00009
Si1 -0.00009 -0.00348 0.00530
Si2 0.00001 0.00158 -0.00146
Si3 0.00007 -0.00067 0.00032
Si4 0.00025 0.00103 0.00182
Si5 -0.00025 0.00092 0.00116
Si6 0.00001 -0.00118 0.00141
Si7 0.00061 0.00142 0.00121
Si8 -0.00087 -0.00112 0.00201
Si9 -0.00026 0.00102 -0.00024
Si10 0.00103 -0.01833 -0.01722
Si11 0.00360 -0.02775 0.00457
Si12 -0.00034 0.00476 0.00084
Ge1 -0.13935 0.15317 0.00994
Ge2 0.00109 0.00045 -0.00172
Ge3 0.00003 -0.00401 0.00165
Ge4 -0.04412 0.05262 -0.03581
Sn1 0.00055 -0.00127 -0.00090
Sn2 -0.00247 0.00976 0.00098
Sn3 -0.00002 -0.00213 0.00703
Sn4 0.00010 -0.00033 -0.00197

O19 moved by 0.00075 -0.01498 0.00000; energy -69521.220337
O1 0.00118 0.00048 0.00132
O2 -0.00064 -0.00010 0.00026
O3 -0.00025 -0.00030 0.00047
O4 0.00028 0.00000 0.00121
O5 -0.00008 0.00035 0.00187
O6 -0.00020 -0.00010 0.00067
O7 -0.00078 -0.00025 -0.00011
O8 0.00019 -0.00003 0.00099
O9 0.00008 0.00086 0.00138
O10 0.00027 -0.00080 -0.00026
O11 -0.00009 -0.00022 0.00044
O12 -0.00045 -0.00098 0.00102
O13 0.00007 0.00028 0.00049
O14 0.00008 -0.00007 0.00031
O15 -0.00101 0.00260 0.00103
O16 -0.00047 0.00043 0.00115
O17 -0.00032 -0.00064 0.00242
O18 -0.00183 -0.00155 0.00030
O19 -0.25651 0.24624 -0.05331
O20 -0.00078 -0.00200 0.00101
O21 0.00041 0.00032 0.00290
O22 0.00369 -0.00904 -0.00158
O23 0.00049 -0.01043 -0.00173
O24 0.00248 0.00827 0.01427
O25 0.00049 -0.00082 0.00163
O26 0.01153 0.01408 -0.00676
O27 0.02106 -0.01960 -0.00305
O28 0.00183 0.00010 0.00174
O29 -0.00174 0.00104 0.00282
O30 -0.00140 -0.01117 -0.00237
O31 0.01328 -0.04349 -0.00047
O32 -0.00064 0.00124 0.00007
O33 -0.00013 -0.00028 0.00192
O34 0.01510 -0.00044 0.01261
O35 0.00397 0.00200 -0.00762
O36 -0.00119 -0.00164 0.00207
Si1 -0.00007 0.00026 0.00003
Si2 0.00015 0.00165 -0.00392
Si3 -0.00008 -0.00062 -0.00236
Si4 -0.00025 0.00025 0.00018
Si5 -0.00035 0.00048 -0.00173
Si6 0.00059 -0.00021 -0.00089
Si7 0.00092 0.00064 -0.00216
Si8 -0.00065 -0.00095 -0.00111
Si9 0.00058 0.00101 -0.00367
Si10 -0.00127 0.01643 0.02115
Si11 -0.00320 0.02890 -0.00121
Si12 -0.00012 -0.00593 -0.00436
Ge1 0.14936 -0.16355 -0.00785
Ge2 0.00059 0.00291 -0.00046
Ge3 -0.00043 0.00425 -0.00357
Ge4 0.04439 -0.05381 0.03801
Sn1 0.00074 -0.00056 -0.00242
Sn2 0.00121 -0.00792 0.00234
Sn3 -0.00037 0.00297 -0.00187
Sn4 0.00030 -0.00054 -0.00323

O19 moved by -0.00078 -0.00143 0.01491; energy -69521.220733
O1 0.00209 0.00005 0.00375
O2 -0.00157 -0.00072 0.00276
O3 -0.00037 0.00039 0.00250
O4 0.00101 0.00000 0.00321
O5 -0.00043 0.00081 0.00666
O6 -0.00051 0.00056 0.00529
O7 0.00043 -0.00133 0.00280
O8 -0.00068 -0.00044 0.00341
O9 -0.00017 0.00182 0.00411
O10 0.00103 0.00050 0.00163
O11 -0.00028 0.00020 0.00180
O12 -0.00094 -0.00141 0.00310
O13 0.00012 0.00077 0.00232
O14 -0.00018 0.00082 0.00229
O15 0.00391 -0.00176 0.00344
O16 0.00019 0.00089 0.00451
O17 -0.00126 -0.00153 0.00500
O18 -0.00253 -0.00191 0.00088
O19 -0.15615 0.05192 -0.20697
O20 0.00032 -0.00015 0.00015
O21 0.00063 -0.00202 0.00194
O22 -0.00239 -0.00113 -0.00665
O23 0.00036 -0.00518 -0.00766
O24 0.00998 0.00043 0.03600
O25 0.00039 -0.00067 0.00130
O26 0.00478 0.00680 -0.01386
O27 0.00470 -0.00940 -0.01645
O28 0.00406 0.00036 0.00518
O29 -0.00418 0.00049 0.00640
O30 0.00176 0.00007 -0.00748
O31 0.00140 -0.00269 -0.01052
O32 -0.00029 0.00504 0.00260
O33 0.00052 0.00030 0.00408
O34 0.02209 -0.01308 0.00746
O35 0.00327 0.00646 -0.00879
O36 -0.00223 -0.00334 0.00437
Si1 0.00022 -0.00104 -0.00237
Si2 0.00043 0.00204 -0.00873
Si3 -0.00037 -0.00063 -0.00755
Si4 -0.00013 0.00037 -0.00587
Si5 -0.00050 -0.00020 -0.00717
Si6 0.00006 -0.00195 -0.00588
Si7 0.00112 0.00161 -0.00814
Si8 -0.00020 -0.00089 -0.00701
Si9 0.00154 0.00492 -0.00702
Si10 0.00070 -0.00009 0.02275
Si11 0.00001 0.00449 0.01329
Si12 0.00002 -0.01413 -0.01782
Ge1 -0.00337 -0.00244 0.04971
Ge2 -0.00088 -0.00104 -0.00291
Ge3 -0.00083 0.00463 0.00274
Ge4 0.11767 -0.02931 0.15344
Sn1 0.00109 -0.00008 -0.00509
Sn2 -0.00664 -0.00352 -0.00125
Sn3 0.00049 0.00628 0.00038
Sn4 0.00066 -0.00093 -0.00610

O19 moved by 0.00078 0.00143 -0.01491; energy -69521.220739
O1 -0.00023 0.00118 -0.00242
O2 0.00071 0.00052 -0.00349
O3 0.00011 -0.00160 -0.00380
O4 -0.00083 -0.00008 -0.00188
O5 0.00052 -0.00050 -0.00553
O6 0.00043 -0.00088 -0.00645
O7 -0.00230 0.00010 -0.00415
O8 0.00155 0.00064 -0.00271
O9 0.00043 -0.00062 -0.00283
O10 -0.00122 -0.00042 -0.00298
O11 0.00094 0.00159 -0.00275
O12 0.00028 -0.00038 -0.00217
O13 0.00001 -0.00050 -0.00231
O14 0.00005 -0.00110 -0.00232
O15 -0.00251 0.00095 -0.00405
O16 -0.00157 -0.00010 -0.00393
O17 0.00103 0.00061 -0.00145
O18 0.00275 0.00284 -0.00446
O19 0.16729 -0.05629 0.21006
O20 -0.00085 -0.00058 0.00192
O21 -0.00016 0.00360 0.00124
O22 0.00033 0.00295 0.00546
O23 -0.00039 0.00538 0.00636
O24 -0.01027 -0.00040 -0.03574
O25 -0.00025 0.00058 0.00081
O26 -0.00455 -0.00625 0.01197
O27 -0.00536 0.00805 0.01336
O28 -0.00207 -0.00216 -0.00405
O29 0.00213 0.00094 -0.00369
O30 0.00035 -0.00148 0.00472
O31 -0.00094 0.00366 0.00885
O32 -0.00026 -0.00575 -0.00095
O33 -0.00108 -0.00058 -0.00081
O34 -0.02118 0.01318 -0.01057
O35 -0.00178 -0.00416 0.00662
O36 0.00077 0.00107 -0.00223
Si1 -0.00038 -0.00220 0.00776
Si2 -0.00027 0.00120 0.00339
Si3 0.00036 -0.00065 0.00556
Si4 0.00014 0.00091 0.00791
Si5 -0.00010 0.00160 0.00665
Si6 0.00054 0.00055 0.00645
Si7 0.00040 0.00046 0.00723
Si8 -0.00132 -0.00118 0.00796
Si9 -0.00125 -0.00298 0.00313
Si10 -0.00103 -0.00190 -0.01886
Si11 0.00050 -0.00364 -0.00993
Si12 -0.00049 0.01328 0.01456
Ge1 0.00001 0.00072 -0.04723
Ge2 0.00258 0.00445 0.00066
Ge3 0.00046 -0.00450 -0.00487
Ge4 -0.12642 0.03159 -0.15619
Sn1 0.00020 -0.00177 0.00179
Sn2 0.00531 0.00539 0.00461
Sn3 -0.00085 -0.00544 0.00485
Sn4 -0.00027 0.00008 0.00092

O20 moved by 0.01500 0.00000 0.00001; energy -69521.219444
O1 0.00051 0.00080 -0.00039
O2 -0.00005 0.00009 -0.00140
O3 -0.00003 -0.00104 -0.00185
O4 -0.00029 0.00002 -0.00017
O5 0.00021 -0.00008 -0.00147
O6 0.00014 -0.00039 -0.00265
O7 -0.00133 -0.00042 -0.00172
O8 0.00084 0.00030 -0.00074
O9 0.00025 0.00021 -0.00056
O10 -0.00040 0.00003 -0.00154
O11 0.00054 0.00106 -0.00139
O12 -0.00006 -0.00064 -0.00039
O13 0.00004 -0.00016 -0.00079
O14 -0.00008 -0.00034 -0.00080
O15 0.00041 -0.00058 -0.00173
O16 -0.00111 -0.00015 -0.00169
O17 0.00038 0.00045 0.00045
O18 0.00045 0.00075 -0.00289
O19 -0.00003 0.00058 -0.00040
O20 -0.37620 -0.20890 0.16270
O21 -0.00107 0.01195 0.01265
O22 -0.00272 0.00049 -0.00275
O23 0.01893 0.00866 -0.01738
O24 -0.00070 0.00398 0.00571
O25 0.06221 -0.00829 0.00781
O26 -0.00125 0.00018 0.00032
O27 -0.00021 0.00101 -0.00077
O28 -0.00155 0.00289 0.00171
O29 0.00087 0.00555 0.00158
O30 0.00303 -0.00090 -0.00486
O31 0.00208 -0.00346 -0.00178
O32 0.01333 0.02474 -0.00789
O33 -0.00190 -0.00286 -0.00876
O34 0.00006 -0.00003 -0.00186
O35 0.00141 0.00226 -0.00227
O36 -0.00118 -0.00177 0.00332
Si1 -0.00018 -0.00173 0.00479
Si2 -0.00011 0.00128 -0.00056
Si3 0.00018 -0.00063 0.00130
Si4 0.00013 0.00062 0.00324
Si5 -0.00024 0.00101 0.00192
Si6 0.00036 -0.00041 0.00266
Si7 0.00056 0.00099 0.00212
Si8 -0.00098 -0.00109 0.00308
Si9 -0.00189 -0.00371 -0.01146
Si10 -0.00131 -0.00324 0.00317
Si11 -0.00037 0.01009 0.01498
Si12 0.00643 -0.01779 -0.00340
Ge1 0.00003 0.00030 0.00072
Ge2 0.14395 0.04765 -0.14234
Ge3 0.13621 0.13307 -0.00641
Ge4 0.00092 -0.00385 -0.00364
Sn1 0.00014 0.00222 -0.00086
Sn2 -0.00082 0.00035 0.00274
Sn3 -0.00045 0.00085 0.00367
Sn4 0.00192 -0.00200 -0.00106

O20 moved by -0.01500 0.00000 -0.00001; energy -69521.219451
O1 0.00136 0.00043 0.00174
O2 -0.00082 -0.00029 0.00071
O3 -0.00024 -0.00017 0.00057
O4 0.00049 -0.00009 0.00152
O5 -0.00013 0.00040 0.00264
O6 -0.00022 0.00008 0.00154
O7 -0.00053 -0.00081 0.00040
O8 0.00001 -0.00010 0.00147
O9 0.00001 0.00101 0.00187
O10 0.00022 0.00004 0.00021
O11 0.00012 0.00072 0.00047
O12 -0.00060 -0.00115 0.00134
O13 0.00009 0.00044 0.00082
O14 -0.00005 0.00006 0.00079
O15 0.00097 -0.00021 0.00115
O16 -0.00026 0.00094 0.00231
O17 -0.00060 -0.00138 0.00313
O18 -0.00023 0.00016 -0.00067
O19 -0.00011 -0.00047 -0.00169
O20 0.37588 0.21677 -0.14855
O21 0.00169 -0.01026 -0.00938
O22 0.00071 0.00129 0.00158
O23 -0.01930 -0.00895 0.01651
O24 0.00071 -0.00409 -0.00434
O25 -0.06206 0.00766 -0.00649
O26 0.00178 0.00054 -0.00238
O27 -0.00027 -0.00254 -0.00241
O28 0.00353 -0.00463 -0.00054
O29 -0.00292 -0.00406 0.00116
O30 -0.00097 -0.00054 0.00213
O31 -0.00152 0.00415 0.00019
O32 -0.01358 -0.02473 0.00924
O33 0.00120 0.00260 0.01214
O34 0.00051 0.00030 -0.00140
O35 0.00006 0.00001 0.00014
O36 -0.00028 -0.00050 -0.00118
Si1 0.00002 -0.00150 0.00054
Si2 0.00028 0.00195 -0.00482
Si3 -0.00019 -0.00065 -0.00335
Si4 -0.00012 0.00066 -0.00125
Si5 -0.00036 0.00038 -0.00249
Si6 0.00024 -0.00099 -0.00214
Si7 0.00096 0.00108 -0.00308
Si8 -0.00054 -0.00098 -0.00219
Si9 0.00217 0.00563 0.00745
Si10 0.00103 0.00129 0.00073
Si11 0.00081 -0.00912 -0.01175
Si12 -0.00683 0.01666 0.00011
Ge1 -0.00176 -0.00375 0.00149
Ge2 -0.13453 -0.04136 0.12920
Ge3 -0.14451 -0.14417 0.00366
Ge4 -0.00051 0.00366 0.00570
Sn1 0.00117 -0.00412 -0.00245
Sn2 -0.00047 0.00149 0.00056
Sn3 0.00006 0.00000 0.00150
Sn4 -0.00158 0.00118 -0.00415

O20 moved by -0.00075 0.01498 0.00000; energy -69521.220611
O1 0.00073 0.00063 0.00017
O2 -0.00025 -0.00001 -0.00085
O3 -0.00009 -0.00082 -0.00122
O4 -0.00017 0.00008 0.00034
O5 0.00013 0.00005 -0.00039
O6 0.00005 -0.00028 -0.00159
O7 -0.00112 -0.00051 -0.00117
O8 0.00063 0.00020 -0.00019
O9 0.00020 0.00043 0.00002
O10 -0.00023 0.00001 -0.00111
O11 0.00041 0.00093 -0.00092
O12 -0.00012 -0.00061 0.00003
O13 0.00004 -0.00003 -0.00035
O14 -0.00007 -0.00022 -0.00040
O15 0.00053 -0.00038 -0.00094
O16 -0.00038 -0.00065 -0.00086
O17 0.00044 0.00022 0.00106
O18 0.00018 0.00046 -0.00226
O19 -0.00067 0.00163 -0.00073
O20 -0.18801 -0.22887 0.01267
O21 0.00878 0.03541 0.02379
O22 -0.00165 -0.00070 -0.00224
O23 0.00914 -0.00229 -0.01201
O24 -0.00034 0.00617 0.00305
O25 0.00606 -0.01273 0.00639
O26 0.00015 0.00516 0.00200
O27 -0.00057 0.00320 -0.00350
O28 -0.00371 0.00847 0.00120
O29 0.00351 0.00873 0.00252
O30 0.00195 -0.00144 -0.00406
O31 0.00062 -0.00343 0.00063
O32 0.01443 0.02271 -0.01042
O33 0.00255 -0.00979 -0.00691
O34 0.00018 0.00030 -0.00064
O35 0.00146 0.00198 -0.00256
O36 -0.00249 -0.00152 0.00613
Si1 -0.00012 -0.00159 0.00367
Si2 0.00002 0.00114 -0.00148
Si3 0.00014 -0.00057 0.00005
Si4 0.00005 0.00061 0.00208
Si5 -0.00035 0.00077 0.00065
Si6 0.00033 -0.00055 0.00147
Si7 0.00067 0.00101 0.00076
Si8 -0.00087 -0.00103 0.00175
Si9 -0.00010 -0.01275 -0.02338
Si10 -0.00113 -0.00132 0.00529
Si11 0.00120 0.01174 0.01024
Si12 0.00463 -0.02493 0.00070
Ge1 0.00110 -0.00261 -0.00268
Ge2 0.01870 0.04286 -0.01891
Ge3 0.12337 0.16123 0.01213
Ge4 0.00020 -0.00951 0.00031
Sn1 0.00077 0.00306 -0.00237
Sn2 -0.00084 0.00000 0.00217
Sn3 -0.00041 0.00091 0.00286
Sn4 0.00030 -0.00097 0.00002

O20 moved by 0.00075 -0.01498 0.00000; energy -69521.220583
O1 0.00114 0.00059 0.00119
O2 -0.00062 -0.00020 0.00015
O3 -0.00018 -0.00039 -0.00006
O4 0.00036 -0.00015 0.00101
O5 -0.00005 0.00026 0.00156
O6 -0.00013 -0.00003 0.00047
O7 -0.00074 -0.00072 -0.00016
O8 0.00023 0.00000 0.00091
O9 0.00007 0.00078 0.00128
O10 0.00004 0.00006 -0.00023
O11 0.00024 0.00085 0.00000
O12 -0.00054 -0.00118 0.00092
O13 0.00009 0.00032 0.00038
O14 -0.00006 -0.00005 0.00038
O15 0.00085 -0.00041 0.00036
O16 -0.00099 0.00144 0.00148
O17 -0.00068 -0.00116 0.00253
O18 0.00004 0.00046 -0.00129
O19 0.00054 -0.00154 -0.00134
O20 0.19930 0.23639 -0.01118
O21 -0.00857 -0.03497 -0.02113
O22 -0.00038 0.00250 0.00106
O23 -0.00947 0.00236 0.01089
O24 0.00037 -0.00632 -0.00166
O25 -0.00620 0.01280 -0.00442
O26 0.00036 -0.00441 -0.00399
O27 0.00011 -0.00475 0.00039
O28 0.00579 -0.01030 -0.00008
O29 -0.00564 -0.00733 0.00018
O30 0.00014 0.00001 0.00132
O31 -0.00006 0.00408 -0.00228
O32 -0.01462 -0.02316 0.01192
O33 -0.00314 0.00947 0.01042
O34 0.00038 -0.00004 -0.00261
O35 0.00001 0.00030 0.00044
O36 0.00105 -0.00071 -0.00409
Si1 -0.00004 -0.00164 0.00166
Si2 0.00014 0.00210 -0.00390
Si3 -0.00015 -0.00071 -0.00210
Si4 -0.00005 0.00067 -0.00009
Si5 -0.00025 0.00062 -0.00121
Si6 0.00026 -0.00085 -0.00095
Si7 0.00086 0.00106 -0.00172
Si8 -0.00065 -0.00104 -0.00085
Si9 0.00041 0.01476 0.01975
Si10 0.00084 -0.00068 -0.00143
Si11 -0.00074 -0.01081 -0.00692
Si12 -0.00514 0.02401 -0.00405
Ge1 -0.00279 -0.00074 0.00489
Ge2 -0.01806 -0.04026 0.01805
Ge3 -0.13394 -0.16770 -0.01480
Ge4 0.00016 0.00937 0.00170
Sn1 0.00050 -0.00501 -0.00096
Sn2 -0.00046 0.00185 0.00112
Sn3 0.00001 -0.00005 0.00232
Sn4 0.00004 0.00019 -0.00523

O20 moved by -0.00078 -0.00143 0.01491; energy -69521.220376
O1 0.00218 0.00002 0.00378
O2 -0.00155 -0.00065 0.00270
O3 -0.00044 0.00063 0.00283
O4 0.00122 0.00006 0.00316
O5 -0.00043 0.00087 0.00648
O6 -0.00054 0.00052 0.00544
O7 0.00022 -0.00117 0.00240
O8 -0.00074 -0.00049 0.00351
O9 -0.00019 0.00174 0.00403
O10 0.00081 0.00005 0.00186
O11 -0.00028 0.00037 0.00215
O12 -0.00102 -0.00151 0.00285
O13 0.00009 0.00100 0.00235
O14 -0.00001 0.00047 0.00228
O15 0.00149 0.00017 0.00390
O16 0.00078 0.00126 0.00535
O17 -0.00171 -0.00313 0.00523
O18 -0.00103 -0.00057 0.00148
O19 0.00006 -0.00013 -0.00199
O20 0.18715 0.05123 -0.23822
O21 0.00110 -0.00179 -0.01335
O22 -0.00011 -0.00021 0.00476
O23 -0.01844 -0.01126 0.00832
O24 0.00123 -0.00430 -0.00992
O25 -0.01035 0.00685 -0.01254
O26 0.00170 0.00296 -0.00325
O27 0.00032 -0.00598 -0.00160
O28 0.00053 -0.00342 -0.00292
O29 -0.00072 -0.00099 -0.00207
O30 -0.00068 -0.00149 0.00287
O31 -0.00031 0.00594 0.00144
O32 -0.00527 -0.01152 -0.00338
O33 -0.00787 0.00052 0.03237
O34 0.00097 0.00081 0.00049
O35 -0.00062 -0.00130 0.00234
O36 0.00133 0.00187 -0.00311
Si1 0.00029 -0.00117 -0.00340
Si2 0.00067 0.00229 -0.00838
Si3 -0.00043 -0.00062 -0.00771
Si4 -0.00036 0.00067 -0.00550
Si5 -0.00058 -0.00037 -0.00665
Si6 0.00009 -0.00156 -0.00657
Si7 0.00133 0.00116 -0.00796
Si8 -0.00018 -0.00076 -0.00711
Si9 -0.00008 0.00162 0.00764
Si10 0.00012 0.00447 -0.00438
Si11 0.00218 -0.00549 -0.01313
Si12 -0.00241 0.01105 0.00886
Ge1 -0.00184 -0.00725 -0.00017
Ge2 -0.14111 -0.03249 0.18626
Ge3 -0.00053 -0.00076 0.05116
Ge4 -0.00296 0.00447 0.01130
Sn1 0.00131 -0.00978 -0.00559
Sn2 -0.00006 0.00182 -0.00164
Sn3 0.00027 -0.00032 -0.00103
Sn4 -0.00460 0.00557 -0.00804

O20 moved by 0.00078 0.00143 -0.01491; energy -69521.220292
O1 -0.00032 0.00121 -0.00246
O2 0.00069 0.00044 -0.00342
O3 0.00017 -0.00184 -0.00414
O4 -0.00103 -0.00013 -0.00183
O5 0.00052 -0.00056 -0.00537
O6 0.00046 -0.00084 -0.00661
O7 -0.00209 -0.00006 -0.00375
O8 0.00161 0.00070 -0.00281
O9 0.00045 -0.00054 -0.00275
O10 -0.00101 0.00002 -0.00321
O11 0.00094 0.00142 -0.00310
O12 0.00036 -0.00027 -0.00192
O13 0.00003 -0.00073 -0.00234
O14 -0.00012 -0.00075 -0.00231
O15 -0.00012 -0.00096 -0.00451
O16 -0.00217 -0.00049 -0.00481
O17 0.00150 0.00223 -0.00168
O18 0.00126 0.00150 -0.00507
O19 -0.00019 0.00023 -0.00010
O20 -0.20237 -0.05681 0.24951
O21 -0.00056 0.00365 0.01678
O22 -0.00194 0.00198 -0.00590
O23 0.01809 0.01115 -0.00955
O24 -0.00122 0.00421 0.01133
O25 0.01093 -0.00715 0.01479
O26 -0.00117 -0.00224 0.00119
O27 -0.00079 0.00442 -0.00156
O28 0.00147 0.00171 0.00415
O29 -0.00134 0.00248 0.00487
O30 0.00277 0.00006 -0.00565
O31 0.00085 -0.00530 -0.00308
O32 0.00499 0.01122 0.00501
O33 0.00759 -0.00083 -0.03027
O34 -0.00042 -0.00055 -0.00378
O35 0.00210 0.00359 -0.00450
O36 -0.00284 -0.00420 0.00535
Si1 -0.00045 -0.00206 0.00879
Si2 -0.00051 0.00094 0.00305
Si3 0.00042 -0.00066 0.00573
Si4 0.00037 0.00061 0.00755
Si5 -0.00002 0.00177 0.00613
Si6 0.00050 0.00017 0.00715
Si7 0.00019 0.00091 0.00706
Si8 -0.00134 -0.00131 0.00807
Si9 0.00039 0.00026 -0.01186
Si10 -0.00044 -0.00644 0.00830
Si11 -0.00168 0.00653 0.01657
Si12 0.00197 -0.01220 -0.01228
Ge1 0.00015 0.00386 0.00242
Ge2 0.15529 0.03883 -0.19726
Ge3 0.00158 0.00267 -0.05305
Ge4 0.00335 -0.00466 -0.00925
Sn1 -0.00004 0.00809 0.00230
Sn2 -0.00124 0.00003 0.00497
Sn3 -0.00067 0.00117 0.00624
Sn4 0.00507 -0.00651 0.00290

O21 moved by 0.01500 0.00000 0.00001; energy -69521.221127
O1 0.00085 0.00071 0.00052
O2 -0.00036 -0.00008 -0.00054
O3 -0.00011 -0.00069 -0.00086
O4 0.00020 -0.00028 0.00037
O5 0.00004 0.00009 0.00023
O6 -0.00001 -0.00019 -0.00092
O7 -0.00100 -0.00059 -0.00085
O8 0.00051 0.00016 0.00016
O9 0.00016 0.00051 0.00049
O10 -0.00015 0.00006 -0.00081
O11 0.00037 0.00094 -0.00064
O12 -0.00047 -0.00112 0.00052
O13 0.00003 0.00013 -0.00019
O14 -0.00007 -0.00017 -0.00015
O15 0.00067 -0.00048 -0.00056
O16 -0.00064 0.00091 0.00012
O17 -0.00004 -0.00057 0.00174
O18 0.00016 0.00050 -0.00200
O19 0.00027 -0.00010 -0.00064
O20 -0.00163 0.00834 0.00260
O21 -0.15236 0.13039 0.03039
O22 -0.00191 0.00098 -0.00133
O23 0.00059 -0.00628 -0.01012
O24 0.01717 -0.00310 0.00085
O25 0.02314 -0.02017 0.00523
O26 0.00029 0.00002 -0.00050
O27 0.00028 -0.00003 0.00150
O28 0.00817 -0.02271 -0.00977
O29 0.01200 0.02132 0.01522
O30 0.00210 -0.00025 -0.00261
O31 0.00016 -0.00171 -0.00134
O32 0.00225 -0.00289 0.00039
O33 0.00223 -0.00005 0.00348
O34 0.00020 -0.00008 -0.00158
O35 0.00079 0.00151 -0.00086
O36 -0.00807 -0.00094 -0.01142
Si1 -0.00009 -0.00166 0.00308
Si2 -0.00018 0.00189 -0.00279
Si3 0.00004 -0.00081 -0.00052
Si4 0.00003 0.00064 0.00140
Si5 -0.00005 0.00103 0.00037
Si6 0.00030 -0.00067 0.00068
Si7 0.00072 0.00105 -0.00001
Si8 -0.00082 -0.00109 0.00088
Si9 0.04410 0.01070 0.01592
Si10 -0.00074 -0.00312 0.00111
Si11 0.00155 0.00345 0.00664
Si12 -0.01808 -0.00170 0.00349
Ge1 -0.00005 -0.00051 0.00062
Ge2 -0.01123 0.00271 0.00066
Ge3 0.08357 -0.11669 -0.04673
Ge4 -0.00243 0.00233 -0.00296
Sn1 -0.00256 -0.00356 -0.00025
Sn2 -0.00062 0.00088 0.00176
Sn3 -0.00029 0.00062 0.00281
Sn4 0.00103 0.00045 -0.00228

O21 moved by -0.01500 0.00000 -0.00001; energy -69521.221123
O1 0.00102 0.00051 0.00083
O2 -0.00050 -0.00013 -0.00016
O3 -0.00015 -0.00052 -0.00041
O4 -0.00001 0.00022 0.00098
O5 0.00004 0.00023 0.00095
O6 -0.00008 -0.00012 -0.00020
O7 -0.00086 -0.00064 -0.00047
O8 0.00034 0.00004 0.00057
O9 0.00011 0.00071 0.00082
O10 -0.00003 0.00002 -0.00052
O11 0.00028 0.00085 -0.00029
O12 -0.00018 -0.00067 0.00043
O13 0.00010 0.00015 0.00023
O14 -0.00006 -0.00011 0.00013
O15 0.00071 -0.00031 -0.00002
O16 -0.00073 -0.00013 0.00048
O17 -0.00018 -0.00034 0.00183
O18 0.00006 0.00041 -0.00155
O19 -0.00039 0.00020 -0.00144
O20 0.00112 -0.00893 -0.00056
O21 0.15205 -0.13426 -0.03139
O22 -0.00011 0.00080 0.00017
O23 -0.00070 0.00655 0.00894
O24 -0.01709 0.00263 0.00065
O25 -0.02338 0.02063 -0.00336
O26 0.00023 0.00070 -0.00155
O27 -0.00075 -0.00152 -0.00464
O28 -0.00625 0.02077 0.01084
O29 -0.01410 -0.02015 -0.01271
O30 -0.00002 -0.00119 -0.00013
O31 0.00040 0.00238 -0.00029
O32 -0.00282 0.00232 0.00122
O33 -0.00283 -0.00022 -0.00032
O34 0.00036 0.00035 -0.00168
O35 0.00067 0.00077 -0.00127
O36 0.00643 -0.00135 0.01380
Si1 -0.00007 -0.00157 0.00225
Si2 0.00035 0.00133 -0.00259
Si3 -0.00005 -0.00047 -0.00153
Si4 -0.00002 0.00064 0.00059
Si5 -0.00056 0.00036 -0.00096
Si6 0.00030 -0.00073 -0.00016
Si7 0.00080 0.00102 -0.00096
Si8 -0.00070 -0.00098 0.00002
Si9 -0.04305 -0.00760 -0.01770
Si10 0.00045 0.00116 0.00277
Si11 -0.00108 -0.00248 -0.00331
Si12 0.01766 0.00066 -0.00666
Ge1 -0.00165 -0.00289 0.00159
Ge2 0.01302 0.00054 -0.00284
Ge3 -0.08339 0.12113 0.04659
Ge4 0.00283 -0.00250 0.00498
Sn1 0.00393 0.00182 -0.00305
Sn2 -0.00067 0.00097 0.00153
Sn3 -0.00010 0.00023 0.00237
Sn4 -0.00063 -0.00132 -0.00289

O21 moved by -0.00075 0.01498 0.00000; energy -69521.218692
O1 0.00116 0.00049 0.00143
O2 -0.00078 -0.00028 0.00059
O3 -0.00023 -0.00019 0.00046
O4 0.00022 -0.00026 0.00149
O5 -0.00014 0.00035 0.00252
O6 -0.00021 0.00009 0.00123
O7 -0.00058 -0.00078 0.00027
O8 0.00012 -0.00002 0.00120
O9 0.00000 0.00115 0.00197
O10 0.00017 0.00001 0.00010
O11 0.00014 0.00074 0.00037
O12 -0.00053 -0.00086 0.00154
O13 0.00014 0.00004 0.00068
O14 -0.00004 0.00001 0.00067
O15 0.00082 -0.00013 0.00099
O16 -0.00136 0.00081 0.00127
O17 0.00092 0.00105 0.00320
O18 -0.00015 0.00027 -0.00075
O19 -0.00074 0.00046 -0.00389
O20 0.01110 0.03555 0.00235
O21 0.14694 -0.47355 -0.28605
O22 0.00060 0.00065 0.00221
O23 -0.00594 0.00586 0.01706
O24 -0.00160 0.00246 -0.01316
O25 -0.02407 0.01896 -0.00755
O26 0.00205 0.00446 -0.00579
O27 0.00048 -0.00579 -0.00336
O28 -0.02415 0.04102 0.02237
O29 0.01872 0.01463 0.01769
O30 -0.00091 -0.00154 0.00197
O31 0.00072 0.00633 0.00084
O32 -0.00067 0.02137 -0.00518
O33 -0.00340 0.00346 -0.01134
O34 0.00045 0.00076 -0.00220
O35 0.00002 -0.00028 0.00016
O36 -0.00241 -0.01580 0.00894
Si1 0.00001 -0.00150 0.00073
Si2 0.00013 0.00159 -0.00533
Si3 -0.00013 -0.00046 -0.00276
Si4 -0.00011 0.00068 -0.00096
Si5 -0.00027 0.00070 -0.00285
Si6 0.00025 -0.00091 -0.00182
Si7 0.00095 0.00104 -0.00282
Si8 -0.00049 -0.00128 -0.00178
Si9 0.00801 0.11965 0.11571
Si10 0.00094 0.00330 0.00041
Si11 -0.00108 -0.00635 -0.01096
Si12 0.01143 -0.02090 0.02041
Ge1 -0.00282 -0.00757 0.00359
Ge2 -0.00825 -0.02516 0.02021
Ge3 -0.12953 0.27277 0.09546
Ge4 -0.00031 0.00317 0.01750
Sn1 0.00275 0.00667 0.00076
Sn2 -0.00032 0.00168 0.00093
Sn3 0.00016 -0.00041 0.00158
Sn4 0.00184 -0.00822 -0.00229

O21 moved by 0.00075 -0.01498 0.00000; energy -69521.218757
O1 0.00071 0.00073 -0.00007
O2 -0.00009 0.00007 -0.00128
O3 -0.00004 -0.00101 -0.00173
O4 -0.00003 0.00021 -0.00012
O5 0.00022 -0.00003 -0.00133
O6 0.00012 -0.00040 -0.00234
O7 -0.00127 -0.00045 -0.00159
O8 0.00073 0.00022 -0.00047
O9 0.00027 0.00007 -0.00066
O10 -0.00035 0.00006 -0.00142
O11 0.00051 0.00105 -0.00129
O12 -0.00012 -0.00091 -0.00059
O13 -0.00001 0.00024 -0.00064
O14 -0.00009 -0.00028 -0.00068
O15 0.00056 -0.00066 -0.00155
O16 0.00000 -0.00007 -0.00066
O17 -0.00113 -0.00195 0.00035
O18 0.00037 0.00065 -0.00279
O19 0.00060 -0.00035 0.00179
O20 -0.01123 -0.03509 -0.00007
O21 -0.13342 0.45810 0.28731
O22 -0.00261 0.00112 -0.00335
O23 0.00564 -0.00560 -0.01806
O24 0.00171 -0.00252 0.01449
O25 0.02355 -0.01876 0.00934
O26 -0.00150 -0.00370 0.00374
O27 -0.00096 0.00420 0.00016
O28 0.02666 -0.04369 -0.02191
O29 -0.02090 -0.01295 -0.01523
O30 0.00298 0.00009 -0.00468
O31 -0.00016 -0.00563 -0.00246
O32 0.00017 -0.02185 0.00677
O33 0.00281 -0.00375 0.01438
O34 0.00011 -0.00048 -0.00104
O35 0.00144 0.00255 -0.00228
O36 0.00074 0.01354 -0.00610
Si1 -0.00017 -0.00173 0.00459
Si2 0.00004 0.00161 -0.00005
Si3 0.00013 -0.00081 0.00070
Si4 0.00012 0.00060 0.00293
Si5 -0.00034 0.00068 0.00224
Si6 0.00034 -0.00049 0.00232
Si7 0.00057 0.00102 0.00184
Si8 -0.00103 -0.00079 0.00266
Si9 -0.00841 -0.12011 -0.12756
Si10 -0.00123 -0.00521 0.00346
Si11 0.00154 0.00730 0.01421
Si12 -0.01194 0.01965 -0.02368
Ge1 0.00113 0.00413 -0.00139
Ge2 0.00975 0.02842 -0.02210
Ge3 0.11708 -0.25412 -0.08783
Ge4 0.00068 -0.00339 -0.01533
Sn1 -0.00133 -0.00828 -0.00409
Sn2 -0.00097 0.00017 0.00236
Sn3 -0.00055 0.00126 0.00358
Sn4 -0.00142 0.00736 -0.00282

O21 moved by -0.00078 -0.00143 0.01491; energy -69521.219710
O1 0.00222 -0.00040 0.00403
O2 -0.00171 -0.00074 0.00314
O3 -0.00048 0.00082 0.00324
O4 0.00051 0.00108 0.00419
O5 -0.00043 0.00104 0.00746
O6 -0.00058 0.00061 0.00608
O7 0.00039 -0.00128 0.00284
O8 -0.00087 -0.00061 0.00375
O9 -0.00015 0.00219 0.00416
O10 0.00091 0.00014 0.00218
O11 -0.00032 0.00036 0.00244
O12 -0.00038 -0.00036 0.00309
O13 0.00010 0.00053 0.00280
O14 -0.00001 0.00052 0.00258
O15 0.00180 -0.00002 0.00443
O16 0.00102 -0.00204 0.00408
O17 -0.00018 0.00022 0.00350
O18 -0.00118 -0.00075 0.00174
O19 0.00066 -0.00127 -0.00054
O20 0.00970 0.01861 -0.01154
O21 0.02728 -0.23913 -0.36308
O22 0.00035 0.00228 0.00263
O23 -0.00909 0.01881 0.01715
O24 -0.00086 -0.01116 -0.01448
O25 -0.00225 0.00036 -0.01331
O26 0.00091 -0.00192 -0.00076
O27 0.00275 -0.00193 0.00688
O28 -0.01045 0.01937 -0.00416
O29 0.01629 0.01901 -0.00203
O30 -0.00005 -0.00043 0.00343
O31 0.00023 0.00497 0.00044
O32 -0.00044 0.00533 -0.00766
O33 -0.00202 -0.00350 -0.00944
O34 0.00118 0.00023 0.00154
O35 -0.00123 -0.00080 0.00359
O36 -0.01370 -0.00065 0.04893
Si1 0.00032 -0.00128 -0.00400
Si2 0.00067 -0.00038 -0.00780
Si3 -0.00017 0.00017 -0.00847
Si4 -0.00038 0.00074 -0.00641
Si5 -0.00126 -0.00100 -0.00908
Si6 0.00004 -0.00169 -0.00737
Si7 0.00142 0.00117 -0.00905
Si8 -0.00010 -0.00065 -0.00780
Si9 0.01466 0.10566 0.24366
Si10 0.00158 -0.00164 -0.00636
Si11 -0.00279 -0.00791 -0.01019
Si12 0.00422 -0.00291 0.03612
Ge1 -0.00146 -0.00184 -0.00195
Ge2 -0.00240 -0.00337 0.02093
Ge3 -0.03720 0.06114 0.06347
Ge4 -0.00695 0.00997 0.00187
Sn1 0.00906 0.01410 -0.00555
Sn2 -0.00005 0.00195 -0.00245
Sn3 0.00016 0.00031 -0.00124
Sn4 0.00071 -0.00200 -0.00168

O21 moved by 0.00078 0.00143 -0.01491; energy -69521.219579
O1 -0.00036 0.00164 -0.00269
O2 0.00086 0.00053 -0.00386
O3 0.00021 -0.00203 -0.00454
O4 -0.00031 -0.00117 -0.00287
O5 0.00051 -0.00073 -0.00633
O6 0.00050 -0.00092 -0.00724
O7 -0.00226 0.00005 -0.00419
O8 0.00173 0.00082 -0.00305
O9 0.00042 -0.00098 -0.00287
O10 -0.00111 -0.00006 -0.00352
O11 0.00098 0.00143 -0.00338
O12 -0.00028 -0.00145 -0.00215
O13 0.00002 -0.00025 -0.00279
O14 -0.00011 -0.00080 -0.00261
O15 -0.00042 -0.00078 -0.00503
O16 -0.00241 0.00288 -0.00349
O17 -0.00006 -0.00116 0.00009
O18 0.00141 0.00168 -0.00532
O19 -0.00079 0.00137 -0.00157
O20 -0.01025 -0.01946 0.01345
O21 -0.02516 0.25419 0.38514
O22 -0.00239 -0.00049 -0.00382
O23 0.00876 -0.01840 -0.01827
O24 0.00084 0.01107 0.01579
O25 0.00271 -0.00077 0.01549
O26 -0.00037 0.00261 -0.00130
O27 -0.00315 0.00040 -0.00986
O28 0.01258 -0.02149 0.00540
O29 -0.01852 -0.01774 0.00493
O30 0.00215 -0.00099 -0.00618
O31 0.00033 -0.00431 -0.00210
O32 -0.00009 -0.00609 0.00935
O33 0.00151 0.00324 0.01288
O34 -0.00063 0.00003 -0.00483
O35 0.00270 0.00309 -0.00572
O36 0.01251 -0.00170 -0.04838
Si1 -0.00048 -0.00196 0.00938
Si2 -0.00052 0.00365 0.00243
Si3 0.00016 -0.00146 0.00648
Si4 0.00038 0.00055 0.00845
Si5 0.00068 0.00241 0.00857
Si6 0.00056 0.00029 0.00793
Si7 0.00010 0.00090 0.00814
Si8 -0.00143 -0.00143 0.00875
Si9 -0.01600 -0.11706 -0.26443
Si10 -0.00187 -0.00037 0.01025
Si11 0.00325 0.00890 0.01361
Si12 -0.00479 0.00194 -0.03964
Ge1 -0.00022 -0.00153 0.00420
Ge2 0.00405 0.00701 -0.02335
Ge3 0.03677 -0.06041 -0.06649
Ge4 0.00727 -0.01009 0.00027
Sn1 -0.00786 -0.01615 0.00222
Sn2 -0.00124 -0.00010 0.00577
Sn3 -0.00055 0.00054 0.00644
Sn4 -0.00033 0.00117 -0.00356

O22 moved by 0.01500 0.00000 0.00001; energy -69521.217935
O1 0.00133 0.00042 0.00172
O2 -0.00091 -0.00043 0.00094
O3 -0.00005 -0.00043 -0.00009
O4 0.00042 0.00000 0.00153
O5 -0.00011 0.00032 0.00263
O6 -0.00020 0.00012 0.00138
O7 -0.00034 -0.00088 0.00062
O8 0.00006 -0.00007 0.00139
O9 0.00003 0.00100 0.00179
O10 -0.00007 0.00047 0.00005
O11 0.00052 0.00096 0.00016
O12 -0.00054 -0.00108 0.00134
O13 0.00008 0.00038 0.00080
O14 0.00005 0.00039 0.00090
O15 -0.00061 0.00102 0.00235
O16 -0.00030 0.00049 0.00172
O17 -0.00058 -0.00093 0.00285
O18 -0.00072 -0.00029 -0.00397
O19 0.00218 -0.00448 -0.00273
O20 -0.00198 -0.00108 0.00179
O21 -0.00066 0.00233 0.00306
O22 -0.57232 0.19605 -0.17904
O23 0.01142 0.00820 0.02120
O24 0.00103 -0.00074 -0.00152
O25 0.00097 -0.00081 0.00409
O26 -0.00226 -0.00450 -0.00210
O27 0.00680 -0.02573 -0.01514
O28 0.00105 -0.00083 0.00088
O29 -0.00093 0.00069 0.00157
O30 0.11869 0.00383 -0.00555
O31 0.02469 -0.02680 0.01014
O32 -0.00012 -0.00157 0.00151
O33 0.00026 -0.00026 0.00322
O34 -0.00187 -0.00406 -0.00743
O35 -0.00278 -0.01356 0.00551
O36 -0.00101 -0.00131 0.00195
Si1 -0.00039 -0.00237 0.00205
Si2 0.00021 0.00178 -0.00466
Si3 -0.00012 -0.00067 -0.00325
Si4 -0.00049 0.00056 -0.00220
Si5 -0.00037 0.00037 -0.00259
Si6 0.00026 -0.00145 -0.00204
Si7 0.00080 0.00165 -0.00305
Si8 -0.00058 -0.00098 -0.00203
Si9 0.00003 0.00028 -0.00362
Si10 0.12162 -0.13515 0.03222
Si11 0.28032 -0.01925 0.13369
Si12 -0.00030 0.00094 -0.00135
Ge1 0.00776 0.01722 0.00782
Ge2 -0.00046 0.00302 -0.00351
Ge3 0.00730 -0.00054 -0.01104
Ge4 -0.00592 0.00686 0.00662
Sn1 0.00062 -0.00104 -0.00303
Sn2 0.00240 0.00465 0.00199
Sn3 0.00589 -0.00261 0.00236
Sn4 0.00024 -0.00011 -0.00383

O22 moved by -0.01500 0.00000 -0.00001; energy -69521.217841
O1 0.00053 0.00081 -0.00038
O2 0.00005 0.00023 -0.00166
O3 -0.00022 -0.00078 -0.00122
O4 -0.00023 -0.00007 -0.00020
O5 0.00019 -0.00001 -0.00150
O6 0.00012 -0.00044 -0.00253
O7 -0.00152 -0.00034 -0.00197
O8 0.00081 0.00028 -0.00068
O9 0.00024 0.00021 -0.00050
O10 -0.00012 -0.00040 -0.00140
O11 0.00014 0.00082 -0.00110
O12 -0.00012 -0.00071 -0.00040
O13 0.00005 -0.00010 -0.00079
O14 -0.00018 -0.00067 -0.00092
O15 0.00199 -0.00179 -0.00294
O16 -0.00108 0.00030 -0.00114
O17 0.00036 0.00001 0.00071
O18 0.00097 0.00119 0.00035
O19 -0.00235 0.00465 0.00065
O20 0.00146 0.00036 0.00026
O21 0.00114 -0.00080 0.00008
O22 0.59526 -0.18483 0.19086
O23 -0.01137 -0.00817 -0.02293
O24 -0.00102 0.00062 0.00293
O25 -0.00085 0.00071 -0.00203
O26 0.00282 0.00526 0.00006
O27 -0.00763 0.02436 0.01210
O28 0.00099 -0.00095 0.00029
O29 -0.00116 0.00074 0.00120
O30 -0.11646 -0.00617 0.00318
O31 -0.02459 0.02815 -0.01221
O32 -0.00044 0.00094 0.00013
O33 -0.00083 0.00000 0.00004
O34 0.00245 0.00434 0.00421
O35 0.00395 0.01607 -0.00784
O36 -0.00046 -0.00097 0.00019
Si1 0.00021 -0.00088 0.00332
Si2 -0.00005 0.00145 -0.00069
Si3 0.00012 -0.00062 0.00124
Si4 0.00050 0.00072 0.00424
Si5 -0.00022 0.00103 0.00206
Si6 0.00035 0.00006 0.00260
Si7 0.00071 0.00042 0.00214
Si8 -0.00094 -0.00109 0.00298
Si9 0.00027 0.00170 -0.00026
Si10 -0.11640 0.12292 -0.02611
Si11 -0.30931 0.02118 -0.14504
Si12 -0.00017 -0.00196 -0.00203
Ge1 -0.00959 -0.02081 -0.00570
Ge2 0.00217 0.00036 0.00132
Ge3 -0.00773 0.00072 0.00904
Ge4 0.00634 -0.00715 -0.00461
Sn1 0.00067 -0.00081 -0.00027
Sn2 -0.00379 -0.00287 0.00134
Sn3 -0.00619 0.00349 0.00286
Sn4 0.00015 -0.00074 -0.00135

O22 moved by -0.00075 0.01498 0.00000; energy -69521.219788
O1 0.00100 0.00056 0.00085
O2 -0.00037 0.00007 -0.00018
O3 -0.00044 -0.00058 0.00075
O4 0.00016 -0.00001 0.00085
O5 -0.00003 0.00031 0.00112
O6 -0.00015 -0.00031 -0.00037
O7 -0.00107 0.00026 -0.00053
O8 0.00037 0.00004 0.00051
O9 0.00013 0.00065 0.00087
O10 0.00048 -0.00171 -0.00090
O11 -0.00051 -0.00093 -0.00004
O12 -0.00037 -0.00091 0.00066
O13 0.00006 0.00023 0.00016
O14 0.00023 0.00008 -0.00025
O15 -0.00380 0.00745 0.00076
O16 -0.00060 0.00036 0.00053
O17 -0.00017 -0.00049 0.00197
O18 -0.00114 -0.00192 0.00316
O19 -0.00561 0.00989 -0.00237
O20 -0.00059 -0.00196 -0.00027
O21 0.00036 0.00048 0.00290
O22 0.20933 -0.31852 0.05177
O23 0.00337 -0.00950 0.00829
O24 -0.00099 0.00326 0.00389
O25 0.00060 -0.00098 0.00212
O26 0.00413 0.01016 -0.00244
O27 -0.02202 0.04131 0.02213
O28 0.00108 -0.00034 0.00091
O29 -0.00112 0.00103 0.00198
O30 -0.00795 -0.01457 0.00026
O31 -0.03083 0.02457 -0.01578
O32 -0.00048 0.00069 0.00011
O33 -0.00012 -0.00028 0.00131
O34 -0.00044 0.01012 0.00221
O35 -0.00388 0.03158 -0.02592
O36 -0.00096 -0.00133 0.00161
Si1 0.00067 0.00317 -0.00073
Si2 0.00010 0.00161 -0.00307
Si3 -0.00003 -0.00064 -0.00139
Si4 -0.00057 -0.00035 0.00120
Si5 -0.00032 0.00055 -0.00081
Si6 0.00078 0.00047 0.00102
Si7 0.00088 0.00018 -0.00129
Si8 -0.00076 -0.00091 0.00007
Si9 0.00033 0.00051 -0.00308
Si10 -0.12275 0.21104 -0.03166
Si11 -0.01283 0.06646 -0.00988
Si12 -0.00046 -0.00311 -0.00308
Ge1 -0.00435 -0.03159 0.00141
Ge2 -0.00015 0.00268 0.00028
Ge3 0.00167 0.00453 -0.00402
Ge4 0.00604 -0.02128 -0.00374
Sn1 0.00066 -0.00065 -0.00192
Sn2 -0.00737 -0.01336 0.00740
Sn3 0.00053 -0.00760 -0.00662
Sn4 0.00028 -0.00049 -0.00271

O22 moved by 0.00075 -0.01498 0.00000; energy -69521.219676
O1 0.00087 0.00067 0.00051
O2 -0.00049 -0.00028 -0.00051
O3 0.00018 -0.00063 -0.00203
O4 0.00004 -0.00007 0.00050
O5 0.00011 0.00001 0.00005
O6 0.00007 0.00000 -0.00075
O7 -0.00079 -0.00149 -0.00079
O8 0.00049 0.00016 0.00021
O9 0.00013 0.00057 0.00043
O10 -0.00067 0.00180 -0.00043
O11 0.00118 0.00272 -0.00089
O12 -0.00029 -0.00088 0.00029
O13 0.00007 0.00005 -0.00012
O14 -0.00036 -0.00035 0.00024
O15 0.00518 -0.00825 -0.00133
O16 -0.00077 0.00043 0.00009
O17 -0.00006 -0.00043 0.00161
O18 0.00135 0.00281 -0.00673
O19 0.00551 -0.00982 0.00028
O20 0.00004 0.00120 0.00236
O21 0.00009 0.00110 0.00029
O22 -0.22966 0.33621 -0.05781
O23 -0.00319 0.00979 -0.00934
O24 0.00105 -0.00342 -0.00259
O25 -0.00045 0.00086 0.00002
O26 -0.00363 -0.00948 0.00037
O27 0.02218 -0.04374 -0.02597
O28 0.00095 -0.00143 0.00026
O29 -0.00096 0.00040 0.00078
O30 0.01067 0.01346 -0.00307
O31 0.03080 -0.02378 0.01379
O32 -0.00008 -0.00137 0.00153
O33 -0.00043 0.00001 0.00199
O34 0.00097 -0.00978 -0.00545
O35 0.00568 -0.02985 0.02436
O36 -0.00051 -0.00095 0.00055
Si1 -0.00084 -0.00642 0.00611
Si2 0.00006 0.00162 -0.00231
Si3 0.00003 -0.00064 -0.00066
Si4 0.00058 0.00163 0.00079
Si5 -0.00028 0.00084 0.00024
Si6 -0.00019 -0.00188 -0.00051
Si7 0.00064 0.00190 0.00033
Si8 -0.00076 -0.00116 0.00083
Si9 -0.00003 0.00144 -0.00084
Si10 0.13712 -0.22817 0.03959
Si11 0.01561 -0.06549 0.01440
Si12 -0.00001 0.00214 -0.00025
Ge1 0.00276 0.02827 0.00088
Ge2 0.00184 0.00076 -0.00255
Ge3 -0.00193 -0.00437 0.00175
Ge4 -0.00572 0.02112 0.00584
Sn1 0.00063 -0.00120 -0.00142
Sn2 0.00613 0.01523 -0.00413
Sn3 -0.00096 0.00849 0.01174
Sn4 0.00012 -0.00036 -0.00249

O22 moved by -0.00078 -0.00143 0.01491; energy -69521.221017
O1 0.00197 0.00010 0.00338
O2 -0.00136 -0.00047 0.00227
O3 -0.00059 0.00054 0.00310
O4 0.00090 0.00006 0.00286
O5 -0.00041 0.00083 0.00578
O6 -0.00043 0.00040 0.00460
O7 -0.00007 -0.00097 0.00178
O8 -0.00055 -0.00040 0.00303
O9 -0.00012 0.00166 0.00363
O10 0.00060 -0.00036 0.00169
O11 -0.00028 0.00056 0.00148
O12 -0.00084 -0.00134 0.00269
O13 0.00009 0.00072 0.00201
O14 0.00013 0.00025 0.00190
O15 0.00003 0.00035 0.00341
O16 0.00026 0.00068 0.00397
O17 -0.00127 -0.00161 0.00453
O18 -0.00015 0.00259 0.00460
O19 -0.00286 0.00022 -0.00696
O20 -0.00228 -0.00192 0.00612
O21 -0.00047 0.00343 0.00482
O22 -0.17077 0.06659 -0.16947
O23 0.02251 0.00942 0.01945
O24 0.00029 0.00123 -0.00023
O25 0.00133 -0.00098 0.00535
O26 0.00116 0.00040 -0.00423
O27 -0.00879 0.01811 -0.00629
O28 0.00131 -0.00060 0.00181
O29 -0.00106 0.00069 0.00263
O30 -0.00047 -0.00268 -0.02045
O31 0.01430 -0.01432 -0.00693
O32 -0.00044 -0.00192 0.00197
O33 0.00059 -0.00031 0.00600
O34 -0.00302 -0.00271 -0.01295
O35 0.00810 -0.03244 0.00800
O36 -0.00157 -0.00180 0.00349
Si1 0.00137 0.00016 -0.00391
Si2 0.00042 0.00195 -0.00779
Si3 -0.00030 -0.00060 -0.00672
Si4 -0.00055 0.00062 -0.00456
Si5 -0.00051 -0.00014 -0.00614
Si6 -0.00025 -0.00137 -0.00585
Si7 0.00148 0.00066 -0.00704
Si8 -0.00029 -0.00083 -0.00610
Si9 0.00023 -0.00016 -0.00653
Si10 0.02716 -0.04589 0.06627
Si11 0.09889 -0.00845 0.10712
Si12 -0.00060 0.00056 -0.00325
Ge1 0.00332 0.00844 0.01728
Ge2 0.00138 0.00456 -0.00755
Ge3 0.00418 -0.00168 -0.01603
Ge4 0.00139 -0.00342 0.00658
Sn1 0.00079 -0.00112 -0.00507
Sn2 0.00511 0.00906 0.00163
Sn3 0.00079 -0.00657 0.00463
Sn4 0.00023 0.00023 -0.00580

O22 moved by 0.00078 0.00143 -0.01491; energy -69521.221034
O1 -0.00010 0.00113 -0.00204
O2 0.00050 0.00026 -0.00298
O3 0.00032 -0.00175 -0.00437
O4 -0.00071 -0.00013 -0.00152
O5 0.00050 -0.00052 -0.00463
O6 0.00035 -0.00072 -0.00575
O7 -0.00179 -0.00026 -0.00312
O8 0.00141 0.00061 -0.00232
O9 0.00039 -0.00045 -0.00234
O10 -0.00079 0.00042 -0.00303
O11 0.00093 0.00122 -0.00243
O12 0.00019 -0.00045 -0.00175
O13 0.00003 -0.00044 -0.00199
O14 -0.00026 -0.00053 -0.00193
O15 0.00132 -0.00111 -0.00400
O16 -0.00164 0.00011 -0.00338
O17 0.00104 0.00069 -0.00096
O18 0.00034 -0.00161 -0.00802
O19 0.00271 -0.00009 0.00487
O20 0.00177 0.00120 -0.00414
O21 0.00095 -0.00191 -0.00166
O22 0.17213 -0.06508 0.16857
O23 -0.02313 -0.00963 -0.02120
O24 -0.00028 -0.00135 0.00166
O25 -0.00120 0.00088 -0.00327
O26 -0.00063 0.00035 0.00220
O27 0.00827 -0.01962 0.00326
O28 0.00073 -0.00117 -0.00063
O29 -0.00104 0.00074 0.00014
O30 0.00274 0.00129 0.01758
O31 -0.01396 0.01507 0.00536
O32 -0.00012 0.00129 -0.00032
O33 -0.00115 0.00004 -0.00275
O34 0.00356 0.00299 0.00967
O35 -0.00643 0.03422 -0.01005
O36 0.00009 -0.00048 -0.00135
Si1 -0.00152 -0.00335 0.00925
Si2 -0.00025 0.00128 0.00243
Si3 0.00030 -0.00068 0.00471
Si4 0.00056 0.00065 0.00658
Si5 -0.00009 0.00154 0.00559
Si6 0.00085 -0.00002 0.00640
Si7 0.00005 0.00140 0.00611
Si8 -0.00123 -0.00123 0.00703
Si9 0.00007 0.00215 0.00263
Si10 -0.02782 0.04475 -0.06346
Si11 -0.10094 0.00962 -0.10286
Si12 0.00012 -0.00158 -0.00015
Ge1 -0.00497 -0.01185 -0.01503
Ge2 0.00028 -0.00119 0.00535
Ge3 -0.00455 0.00190 0.01405
Ge4 -0.00097 0.00312 -0.00461
Sn1 0.00051 -0.00072 0.00176
Sn2 -0.00641 -0.00726 0.00171
Sn3 -0.00118 0.00735 0.00054
Sn4 0.00017 -0.00109 0.00061

O23 moved by 0.01500 0.00000 0.00001; energy -69521.221183
O1 0.00072 0.00072 0.00012
O2 -0.00022 0.00001 -0.00089
O3 -0.00012 -0.00086 -0.00117
O4 -0.00006 -0.00007 0.00020
O5 0.00012 0.00003 -0.00049
O6 0.00007 -0.00029 -0.00169
O7 -0.00115 -0.00046 -0.00122
O8 0.00064 0.00021 -0.00021
O9 0.00019 0.00037 0.00003
O10 -0.00024 -0.00005 -0.00110
O11 0.00041 0.00089 -0.00109
O12 -0.00024 -0.00083 0.00002
O13 0.00005 0.00003 -0.00041
O14 -0.00004 -0.00020 -0.00044
O15 0.00015 -0.00009 -0.00097
O16 -0.00084 0.00031 -0.00053
O17 0.00006 -0.00023 0.00123
O18 0.00007 0.00060 -0.00190
O19 0.00088 -0.00041 -0.00065
O20 0.01900 0.01009 -0.01555
O21 0.00093 -0.00505 -0.00801
O22 0.01039 0.00479 0.02350
O23 -0.14447 -0.02491 0.13425
O24 0.00051 0.00328 0.00480
O25 -0.00073 -0.00253 0.01091
O26 -0.00045 -0.00004 0.00015
O27 0.01691 -0.00170 -0.00149
O28 0.00205 -0.00186 0.00084
O29 -0.00206 0.00036 0.00158
O30 0.00901 -0.00081 -0.02538
O31 -0.00768 -0.01245 -0.00441
O32 0.00151 0.00218 0.00111
O33 0.00048 -0.00041 -0.00067
O34 -0.00053 -0.00044 -0.00267
O35 0.00248 0.00075 -0.00122
O36 -0.00041 -0.00095 -0.00060
Si1 0.00015 -0.00125 0.00361
Si2 -0.00001 0.00160 -0.00165
Si3 0.00007 -0.00068 0.00018
Si4 0.00000 0.00055 0.00214
Si5 -0.00024 0.00088 0.00096
Si6 0.00022 -0.00057 0.00161
Si7 0.00067 0.00097 0.00086
Si8 -0.00088 -0.00106 0.00183
Si9 0.00170 0.00424 0.00210
Si10 -0.01743 0.00297 0.00104
Si11 0.04161 0.01306 0.01246
Si12 -0.00034 -0.00265 -0.00559
Ge1 0.00141 0.00053 0.00023
Ge2 -0.01012 0.00498 0.00102
Ge3 0.07916 0.01224 -0.12852
Ge4 -0.00319 -0.00403 -0.00017
Sn1 -0.00005 -0.00093 -0.00107
Sn2 -0.00019 0.00063 0.00248
Sn3 -0.00053 -0.00079 0.00234
Sn4 0.00058 -0.00067 -0.00185

O23 moved by -0.01500 0.00000 -0.00001; energy -69521.221179
O1 0.00114 0.00051 0.00120
O2 -0.00063 -0.00021 0.00016
O3 -0.00015 -0.00036 -0.00014
O4 0.00024 -0.00001 0.00113
O5 -0.00004 0.00028 0.00160
O6 -0.00014 -0.00003 0.00051
O7 -0.00073 -0.00077 -0.00014
O8 0.00023 0.00000 0.00090
O9 0.00008 0.00083 0.00124
O10 0.00005 0.00013 -0.00026
O11 0.00025 0.00091 0.00013
O12 -0.00042 -0.00095 0.00090
O13 0.00008 0.00024 0.00042
O14 -0.00010 -0.00008 0.00040
O15 0.00122 -0.00071 0.00034
O16 -0.00055 0.00048 0.00109
O17 -0.00027 -0.00068 0.00232
O18 0.00016 0.00033 -0.00169
O19 -0.00097 0.00047 -0.00140
O20 -0.01923 -0.01045 0.01722
O21 -0.00037 0.00645 0.01094
O22 -0.01240 -0.00293 -0.02437
O23 0.14529 0.02655 -0.12897
O24 -0.00049 -0.00343 -0.00335
O25 0.00085 0.00245 -0.00895
O26 0.00095 0.00074 -0.00215
O27 -0.01735 -0.00008 -0.00138
O28 0.00000 0.00007 0.00034
O29 -0.00004 0.00106 0.00118
O30 -0.00682 -0.00061 0.02282
O31 0.00828 0.01282 0.00266
O32 -0.00204 -0.00277 0.00053
O33 -0.00103 0.00014 0.00388
O34 0.00108 0.00069 -0.00060
O35 -0.00100 0.00156 -0.00092
O36 -0.00105 -0.00133 0.00272
Si1 -0.00032 -0.00198 0.00179
Si2 0.00017 0.00163 -0.00367
Si3 -0.00007 -0.00060 -0.00215
Si4 0.00001 0.00073 -0.00008
Si5 -0.00036 0.00052 -0.00146
Si6 0.00038 -0.00082 -0.00102
Si7 0.00085 0.00110 -0.00174
Si8 -0.00065 -0.00101 -0.00085
Si9 -0.00140 -0.00224 -0.00594
Si10 0.01707 -0.00511 0.00279
Si11 -0.04180 -0.01358 -0.01144
Si12 -0.00014 0.00162 0.00217
Ge1 -0.00299 -0.00376 0.00194
Ge2 0.01172 -0.00159 -0.00315
Ge3 -0.08023 -0.01184 0.12223
Ge4 0.00353 0.00391 0.00211
Sn1 0.00134 -0.00092 -0.00222
Sn2 -0.00111 0.00121 0.00085
Sn3 0.00013 0.00166 0.00287
Sn4 -0.00018 -0.00020 -0.00331

O23 moved by -0.00075 0.01498 0.00000; energy -69521.220852
O1 0.00130 0.00041 0.00164
O2 -0.00079 -0.00026 0.00063
O3 -0.00025 -0.00019 0.00059
O4 0.00033 0.00003 0.00152
O5 -0.00012 0.00040 0.00252
O6 -0.00021 0.00005 0.00134
O7 -0.00058 -0.00070 0.00029
O8 0.00007 -0.00008 0.00133
O9 0.00004 0.00102 0.00175
O10 0.00025 -0.00017 0.00010
O11 0.00004 0.00054 0.00045
O12 -0.00048 -0.00098 0.00131
O13 0.00008 0.00030 0.00076
O14 -0.00002 0.00004 0.00068
O15 0.00051 0.00048 0.00125
O16 -0.00042 0.00036 0.00155
O17 -0.00036 -0.00058 0.00271
O18 -0.00043 -0.00006 -0.00033
O19 -0.00340 0.01039 -0.00553
O20 0.00757 -0.00281 -0.00912
O21 -0.00614 0.00644 0.02083
O22 0.00657 -0.00861 0.00728
O23 -0.01790 -0.19000 -0.17679
O24 0.00330 0.00871 0.00251
O25 0.00354 -0.00813 0.00039
O26 0.00435 0.00685 -0.00453
O27 -0.00393 0.00165 -0.01263
O28 0.00028 0.00246 0.00214
O29 -0.00005 0.00243 0.00277
O30 0.00071 -0.01043 -0.00130
O31 0.00030 0.04746 0.02378
O32 -0.00064 0.00374 -0.00051
O33 0.00011 -0.00053 0.00033
O34 0.00170 0.00407 0.00012
O35 0.00095 -0.00061 -0.00290
O36 -0.00184 -0.00232 0.00523
Si1 0.00006 -0.00106 0.00034
Si2 0.00019 0.00158 -0.00455
Si3 -0.00011 -0.00058 -0.00309
Si4 -0.00018 0.00057 -0.00099
Si5 -0.00040 0.00038 -0.00257
Si6 0.00031 -0.00082 -0.00183
Si7 0.00097 0.00097 -0.00291
Si8 -0.00057 -0.00098 -0.00193
Si9 -0.00211 -0.00430 -0.01169
Si10 -0.00023 0.01386 0.01259
Si11 0.01161 0.13587 0.15387
Si12 0.00127 -0.00700 -0.00382
Ge1 -0.00819 -0.02571 0.00404
Ge2 -0.00085 0.00165 0.00548
Ge3 0.00696 0.03197 -0.02049
Ge4 -0.00491 -0.01674 0.00926
Sn1 0.00146 0.00073 -0.00288
Sn2 -0.00032 -0.00029 0.00164
Sn3 0.00011 -0.00051 0.00070
Sn4 0.00050 -0.00099 -0.00330

O23 moved by 0.00075 -0.01498 0.00000; energy -69521.220858
O1 0.00057 0.00081 -0.00029
O2 -0.00008 0.00005 -0.00133
O3 -0.00001 -0.00101 -0.00187
O4 -0.00014 -0.00010 -0.00017
O5 0.00020 -0.00008 -0.00135
O6 0.00013 -0.00036 -0.00246
O7 -0.00128 -0.00053 -0.00162
O8 0.00079 0.00029 -0.00061
O9 0.00023 0.00019 -0.00045
O10 -0.00043 0.00024 -0.00143
O11 0.00061 0.00125 -0.00138
O12 -0.00018 -0.00081 -0.00036
O13 0.00005 -0.00002 -0.00072
O14 -0.00011 -0.00032 -0.00070
O15 0.00087 -0.00127 -0.00183
O16 -0.00095 0.00043 -0.00094
O17 0.00013 -0.00034 0.00087
O18 0.00064 0.00097 -0.00323
O19 0.00322 -0.01027 0.00347
O20 -0.00811 0.00199 0.01119
O21 0.00678 -0.00495 -0.01788
O22 -0.00863 0.01024 -0.00854
O23 0.01865 0.18869 0.16411
O24 -0.00335 -0.00899 -0.00126
O25 -0.00337 0.00800 0.00177
O26 -0.00379 -0.00609 0.00247
O27 0.00350 -0.00312 0.00955
O28 0.00174 -0.00425 -0.00099
O29 -0.00203 -0.00099 -0.00002
O30 0.00144 0.00892 -0.00150
O31 0.00008 -0.04567 -0.02467
O32 0.00007 -0.00446 0.00214
O33 -0.00066 0.00026 0.00297
O34 -0.00109 -0.00376 -0.00331
O35 0.00053 0.00293 0.00075
O36 0.00037 0.00005 -0.00310
Si1 -0.00022 -0.00217 0.00501
Si2 -0.00003 0.00165 -0.00083
Si3 0.00010 -0.00071 0.00105
Si4 0.00018 0.00071 0.00299
Si5 -0.00020 0.00101 0.00200
Si6 0.00029 -0.00058 0.00236
Si7 0.00055 0.00110 0.00196
Si8 -0.00095 -0.00109 0.00284
Si9 0.00241 0.00624 0.00779
Si10 -0.00008 -0.01596 -0.00868
Si11 -0.01063 -0.13309 -0.14206
Si12 -0.00175 0.00605 0.00051
Ge1 0.00639 0.02220 -0.00182
Ge2 0.00256 0.00182 -0.00773
Ge3 -0.00861 -0.03266 0.02080
Ge4 0.00536 0.01651 -0.00722
Sn1 -0.00017 -0.00259 -0.00044
Sn2 -0.00098 0.00210 0.00165
Sn3 -0.00051 0.00139 0.00447
Sn4 -0.00011 0.00015 -0.00190

O23 moved by -0.00078 -0.00143 0.01491; energy -69521.217092
O1 0.00313 -0.00052 0.00639
O2 -0.00244 -0.00107 0.00513
O3 -0.00067 0.00173 0.00573
O4 0.00178 0.00034 0.00521
O5 -0.00083 0.00146 0.01132
O6 -0.00097 0.00106 0.01038
O7 0.00110 -0.00159 0.00481
O8 -0.00163 -0.00096 0.00595
O9 -0.00039 0.00276 0.00674
O10 0.00150 -0.00007 0.00387
O11 -0.00077 0.00005 0.00457
O12 -0.00135 -0.00176 0.00496
O13 0.00009 0.00139 0.00419
O14 0.00005 0.00080 0.00410
O15 0.00177 0.00093 0.00720
O16 0.00183 0.00031 0.00775
O17 -0.00271 -0.00299 0.00720
O18 -0.00117 -0.00054 0.00398
O19 -0.00211 -0.00007 -0.00767
O20 -0.01876 -0.01282 0.00981
O21 -0.00847 0.01737 0.01890
O22 0.01966 0.01163 0.01977
O23 0.13364 -0.15202 -0.69976
O24 0.00373 0.00099 -0.01735
O25 0.01266 -0.01172 0.03529
O26 0.00490 0.00235 -0.01084
O27 -0.00077 -0.01466 -0.01703
O28 -0.00116 0.00193 -0.00033
O29 0.00154 0.00249 0.00034
O30 -0.02775 0.00057 0.04381
O31 0.00174 0.02849 -0.00532
O32 -0.00130 -0.01103 -0.00155
O33 0.00387 -0.00286 0.00995
O34 0.00044 0.00145 -0.00398
O35 -0.00422 -0.00785 0.00401
O36 -0.00192 -0.00083 0.00601
Si1 0.00028 -0.00108 -0.00869
Si2 0.00078 0.00216 -0.01292
Si3 -0.00057 -0.00058 -0.01301
Si4 -0.00066 0.00078 -0.01062
Si5 -0.00079 -0.00117 -0.01237
Si6 0.00013 -0.00200 -0.01236
Si7 0.00183 0.00113 -0.01401
Si8 0.00020 -0.00055 -0.01323
Si9 -0.00265 -0.01007 -0.01276
Si10 0.01324 0.02901 0.00866
Si11 0.01386 0.13680 0.29042
Si12 -0.00028 0.00592 0.01047
Ge1 -0.00726 -0.01266 0.01208
Ge2 -0.00862 0.02147 -0.00686
Ge3 -0.12266 -0.03100 0.29294
Ge4 -0.00290 0.00533 0.03301
Sn1 -0.00029 -0.00168 -0.00971
Sn2 0.00015 0.00532 -0.00282
Sn3 0.00190 -0.00426 -0.00293
Sn4 0.00030 0.00240 -0.00879

O23 moved by 0.00078 0.00143 -0.01491; energy -69521.217068
O1 -0.00127 0.00176 -0.00508
O2 0.00159 0.00087 -0.00587
O3 0.00041 -0.00295 -0.00705
O4 -0.00160 -0.00041 -0.00389
O5 0.00092 -0.00115 -0.01023
O6 0.00089 -0.00138 -0.01158
O7 -0.00298 0.00037 -0.00618
O8 0.00250 0.00117 -0.00526
O9 0.00066 -0.00156 -0.00548
O10 -0.00170 0.00014 -0.00523
O11 0.00144 0.00175 -0.00553
O12 0.00070 -0.00002 -0.00404
O13 0.00004 -0.00112 -0.00419
O14 -0.00018 -0.00109 -0.00415
O15 -0.00040 -0.00172 -0.00783
O16 -0.00322 0.00048 -0.00720
O17 0.00250 0.00209 -0.00366
O18 0.00141 0.00148 -0.00759
O19 0.00199 0.00016 0.00560
O20 0.01860 0.01237 -0.00774
O21 0.00934 -0.01620 -0.01618
O22 -0.02144 -0.00950 -0.02084
O23 -0.14948 0.13505 0.70482
O24 -0.00371 -0.00110 0.01892
O25 -0.01297 0.01194 -0.03437
O26 -0.00441 -0.00165 0.00885
O27 0.00023 0.01322 0.01375
O28 0.00323 -0.00376 0.00152
O29 -0.00367 -0.00108 0.00244
O30 0.02917 -0.00182 -0.04522
O31 -0.00118 -0.02831 0.00331
O32 0.00076 0.01048 0.00324
O33 -0.00449 0.00263 -0.00672
O34 0.00008 -0.00122 0.00065
O35 0.00568 0.01012 -0.00618
O36 0.00045 -0.00146 -0.00390
Si1 -0.00045 -0.00216 0.01410
Si2 -0.00062 0.00107 0.00761
Si3 0.00057 -0.00070 0.01105
Si4 0.00067 0.00051 0.01270
Si5 0.00019 0.00258 0.01189
Si6 0.00047 0.00061 0.01297
Si7 -0.00031 0.00094 0.01315
Si8 -0.00173 -0.00153 0.01422
Si9 0.00298 0.01213 0.00894
Si10 -0.01345 -0.03088 -0.00455
Si11 -0.01170 -0.12088 -0.26808
Si12 -0.00020 -0.00695 -0.01399
Ge1 0.00570 0.00945 -0.00987
Ge2 0.01048 -0.01825 0.00453
Ge3 0.13632 0.03295 -0.31981
Ge4 0.00324 -0.00566 -0.03117
Sn1 0.00160 -0.00017 0.00646
Sn2 -0.00146 -0.00345 0.00617
Sn3 -0.00229 0.00508 0.00815
Sn4 0.00008 -0.00327 0.00363

O29 moved by 0.01500 0.00000 0.00001; energy -69521.217536
O1 0.00055 0.00115 -0.00034
O2 -0.00014 0.00002 -0.00116
O3 -0.00005 -0.00091 -0.00151
O4 0.00028 -0.00095 0.00000
O5 0.00013 -0.00013 -0.00093
O6 0.00006 -0.00026 -0.00212
O7 -0.00124 -0.00047 -0.00148
O8 0.00081 0.00042 -0.00061
O9 0.00000 0.00045 0.00047
O10 -0.00035 0.00001 -0.00133
O11 0.00049 0.00104 -0.00113
O12 -0.00090 -0.00154 0.00015
O13 0.00016 -0.00026 -0.00084
O14 -0.00008 -0.00032 -0.00063
O15 0.00036 -0.00045 -0.00140
O16 -0.00088 0.00159 -0.00083
O17 0.00135 0.00059 0.00354
O18 0.00049 0.00084 -0.00259
O19 -0.00125 0.00068 -0.00422
O20 0.00165 0.00434 0.00188
O21 0.01325 0.02142 0.02188
O22 -0.00091 0.00081 -0.00060
O23 -0.00103 0.00101 0.00197
O24 0.00813 -0.00005 -0.02756
O25 -0.00206 0.00227 0.00186
O26 0.00228 0.00138 -0.00256
O27 0.00083 -0.00267 -0.00283
O28 0.11856 -0.00471 0.00505
O29 -0.63379 -0.27392 0.14261
O30 0.00084 -0.00073 -0.00129
O31 0.00026 0.00189 -0.00113
O32 0.00266 0.01825 -0.00626
O33 0.00088 0.00360 0.00506
O34 -0.00018 0.00032 -0.00308
O35 0.00088 0.00116 -0.00164
O36 0.03307 0.02289 -0.01472
Si1 -0.00018 -0.00174 0.00418
Si2 0.00037 0.00318 -0.00407
Si3 0.00000 -0.00103 0.00139
Si4 0.00009 0.00066 0.00276
Si5 -0.00010 0.00181 0.00187
Si6 0.00036 -0.00046 0.00204
Si7 0.00062 0.00102 0.00147
Si8 -0.00075 -0.00177 0.00240
Si9 0.30597 0.14080 0.02290
Si10 0.00006 -0.00017 0.00308
Si11 0.00028 -0.00113 0.00047
Si12 0.15750 0.08860 -0.14060
Ge1 -0.00004 -0.00340 0.00320
Ge2 -0.00498 -0.00930 -0.00602
Ge3 0.00855 -0.01077 -0.00742
Ge4 -0.00551 0.00201 0.00772
Sn1 -0.00500 -0.00600 0.00012
Sn2 -0.00057 0.00111 0.00277
Sn3 -0.00019 0.00008 0.00356
Sn4 -0.00160 -0.00229 -0.00346

O29 moved by -0.01500 0.00000 -0.00001; energy -69521.217682
O1 0.00131 0.00008 0.00167
O2 -0.00071 -0.00022 0.00044
O3 -0.00021 -0.00030 0.00021
O4 -0.00009 0.00087 0.00132
O5 -0.00005 0.00044 0.00206
O6 -0.00014 -0.00006 0.00095
O7 -0.00063 -0.00076 0.00013
O8 0.00005 -0.00022 0.00131
O9 0.00027 0.00076 0.00080
O10 0.00015 0.00007 -0.00002
O11 0.00017 0.00075 0.00018
O12 0.00024 -0.00026 0.00079
O13 -0.00003 0.00053 0.00085
O14 -0.00005 0.00003 0.00060
O15 0.00101 -0.00034 0.00079
O16 -0.00050 -0.00078 0.00141
O17 -0.00157 -0.00153 0.00000
O18 -0.00026 0.00008 -0.00099
O19 0.00111 -0.00057 0.00212
O20 -0.00213 -0.00501 0.00016
O21 -0.01284 -0.01958 -0.01843
O22 -0.00113 0.00096 -0.00058
O23 0.00100 -0.00087 -0.00334
O24 -0.00772 -0.00012 0.02877
O25 0.00219 -0.00237 0.00024
O26 -0.00172 -0.00063 0.00050
O27 -0.00129 0.00111 -0.00036
O28 -0.11657 0.00212 -0.00328
O29 0.60873 0.26870 -0.15417
O30 0.00125 -0.00071 -0.00147
O31 0.00030 -0.00123 -0.00052
O32 -0.00285 -0.01853 0.00789
O33 -0.00142 -0.00383 -0.00174
O34 0.00073 -0.00005 -0.00020
O35 0.00060 0.00113 -0.00052
O36 -0.03404 -0.02453 0.01647
Si1 0.00002 -0.00149 0.00120
Si2 -0.00023 0.00006 -0.00127
Si3 -0.00001 -0.00026 -0.00338
Si4 -0.00008 0.00062 -0.00071
Si5 -0.00048 -0.00040 -0.00238
Si6 0.00024 -0.00093 -0.00146
Si7 0.00090 0.00105 -0.00237
Si8 -0.00077 -0.00030 -0.00144
Si9 -0.27632 -0.12476 -0.02378
Si10 -0.00036 -0.00179 0.00085
Si11 0.00020 0.00212 0.00290
Si12 -0.16552 -0.09743 0.14818
Ge1 -0.00164 0.00001 -0.00096
Ge2 0.00658 0.01259 0.00367
Ge3 -0.00886 0.01093 0.00537
Ge4 0.00586 -0.00221 -0.00560
Sn1 0.00619 0.00407 -0.00339
Sn2 -0.00072 0.00073 0.00056
Sn3 -0.00020 0.00078 0.00164
Sn4 0.00204 0.00148 -0.00170

O29 moved by -0.00075 0.01498 0.00000; energy -69521.220718
O1 0.00068 0.00153 0.00007
O2 -0.00034 -0.00009 -0.00064
O3 -0.00010 -0.00072 -0.00093
O4 0.00036 -0.00155 0.00040
O5 0.00000 -0.00007 0.00007
O6 -0.00005 -0.00011 -0.00106
O7 -0.00103 -0.00058 -0.00095
O8 0.00059 0.00036 0.00006
O9 -0.00008 0.00068 0.00128
O10 -0.00018 0.00005 -0.00089
O11 0.00039 0.00096 -0.00069
O12 -0.00096 -0.00229 0.00074
O13 0.00044 -0.00010 -0.00049
O14 -0.00007 -0.00018 -0.00023
O15 0.00060 -0.00046 -0.00070
O16 -0.00497 0.00630 0.00125
O17 -0.00033 -0.00155 0.00459
O18 0.00025 0.00061 -0.00208
O19 0.00009 -0.00029 -0.00115
O20 0.00441 0.00764 0.00029
O21 0.02045 0.01452 0.02168
O22 -0.00105 0.00120 -0.00059
O23 -0.00031 0.00170 0.00112
O24 -0.00042 -0.00974 0.00221
O25 -0.00352 0.01012 0.00259
O26 0.00000 -0.00041 -0.00181
O27 0.00018 -0.00148 -0.00130
O28 0.00001 -0.01438 -0.00269
O29 -0.24017 -0.21931 0.09860
O30 0.00104 -0.00048 -0.00125
O31 0.00003 0.00110 -0.00157
O32 0.01692 0.04309 -0.01893
O33 -0.00124 0.00691 0.00555
O34 0.00020 0.00004 -0.00234
O35 0.00073 0.00115 -0.00111
O36 0.02771 0.01083 -0.01291
Si1 -0.00012 -0.00169 0.00320
Si2 0.00033 0.00472 -0.00537
Si3 -0.00072 -0.00125 0.00026
Si4 0.00003 0.00067 0.00163
Si5 0.00009 0.00208 0.00071
Si6 0.00031 -0.00066 0.00085
Si7 0.00071 0.00110 0.00019
Si8 -0.00057 -0.00199 0.00103
Si9 0.09482 0.09449 0.00480
Si10 -0.00004 -0.00120 0.00192
Si11 0.00027 -0.00131 0.00119
Si12 0.08371 0.10423 -0.08664
Ge1 -0.00095 -0.00133 0.00291
Ge2 -0.00517 -0.02341 -0.00733
Ge3 0.00350 -0.01630 -0.00837
Ge4 -0.00072 0.00185 0.00263
Sn1 0.00172 -0.01143 0.00160
Sn2 -0.00065 0.00109 0.00200
Sn3 -0.00018 0.00032 0.00299
Sn4 0.00336 -0.00499 -0.00639

O29 moved by 0.00075 -0.01498 0.00000; energy -69521.220690
O1 0.00118 -0.00030 0.00126
O2 -0.00052 -0.00012 -0.00008
O3 -0.00017 -0.00050 -0.00037
O4 -0.00017 0.00147 0.00094
O5 0.00008 0.00038 0.00107
O6 -0.00004 -0.00020 -0.00010
O7 -0.00084 -0.00064 -0.00040
O8 0.00028 -0.00015 0.00064
O9 0.00034 0.00053 0.00000
O10 -0.00001 0.00003 -0.00045
O11 0.00027 0.00083 -0.00025
O12 0.00030 0.00050 0.00020
O13 -0.00031 0.00037 0.00051
O14 -0.00006 -0.00010 0.00020
O15 0.00077 -0.00033 0.00009
O16 0.00359 -0.00552 -0.00067
O17 0.00011 0.00064 -0.00102
O18 -0.00002 0.00031 -0.00150
O19 -0.00023 0.00041 -0.00097
O20 -0.00500 -0.00843 0.00178
O21 -0.01963 -0.01309 -0.01822
O22 -0.00098 0.00057 -0.00059
O23 0.00028 -0.00159 -0.00248
O24 0.00059 0.00962 -0.00116
O25 0.00366 -0.01019 -0.00047
O26 0.00055 0.00116 -0.00025
O27 -0.00064 -0.00009 -0.00188
O28 0.00181 0.01281 0.00385
O29 0.23904 0.22181 -0.09946
O30 0.00104 -0.00096 -0.00151
O31 0.00053 -0.00044 -0.00006
O32 -0.01785 -0.04451 0.02122
O33 0.00067 -0.00719 -0.00230
O34 0.00036 0.00023 -0.00094
O35 0.00075 0.00113 -0.00105
O36 -0.02884 -0.01310 0.01486
Si1 -0.00005 -0.00154 0.00218
Si2 -0.00017 -0.00149 0.00002
Si3 0.00072 -0.00003 -0.00226
Si4 -0.00002 0.00062 0.00041
Si5 -0.00068 -0.00067 -0.00125
Si6 0.00029 -0.00073 -0.00029
Si7 0.00081 0.00097 -0.00110
Si8 -0.00095 -0.00009 -0.00008
Si9 -0.09226 -0.09340 -0.00875
Si10 -0.00025 -0.00076 0.00200
Si11 0.00021 0.00231 0.00217
Si12 -0.08764 -0.10483 0.08645
Ge1 -0.00073 -0.00209 -0.00067
Ge2 0.00692 0.02685 0.00516
Ge3 -0.00393 0.01656 0.00627
Ge4 0.00103 -0.00204 -0.00047
Sn1 -0.00037 0.00961 -0.00491
Sn2 -0.00064 0.00075 0.00132
Sn3 -0.00021 0.00053 0.00221
Sn4 -0.00299 0.00408 0.00118

O29 moved by -0.00078 -0.00143 0.01491; energy -69521.219859
O1 0.00189 -0.00026 0.00340
O2 -0.00152 -0.00066 0.00255
O3 -0.00043 0.00057 0.00256
O4 0.00065 0.00029 0.00280
O5 -0.00056 0.00083 0.00653
O6 -0.00047 0.00049 0.00486
O7 0.00019 -0.00117 0.00227
O8 -0.00058 -0.00046 0.00303
O9 0.00008 0.00200 0.00349
O10 0.00075 0.00015 0.00166
O11 -0.00021 0.00043 0.00188
O12 -0.00070 -0.00045 0.00403
O13 -0.00009 0.00022 0.00220
O14 -0.00003 0.00043 0.00212
O15 0.00172 -0.00014 0.00363
O16 0.00123 -0.00096 0.00316
O17 0.00181 0.00136 0.00227
O18 -0.00111 -0.00074 0.00113
O19 0.00204 -0.00127 0.00420
O20 -0.00062 -0.00025 -0.00232
O21 0.01147 0.01536 -0.00269
O22 -0.00084 0.00147 0.00072
O23 0.00028 0.00125 -0.00196
O24 -0.02480 -0.00019 0.04601
O25 -0.00182 -0.00031 -0.00531
O26 -0.00333 -0.00250 0.00297
O27 -0.00159 0.00268 0.00355
O28 -0.01012 0.00210 -0.01856
O29 0.21348 0.14830 -0.30082
O30 0.00115 -0.00061 -0.00006
O31 0.00011 -0.00141 0.00028
O32 -0.01012 -0.02676 -0.00080
O33 -0.00352 -0.00371 -0.01110
O34 0.00138 -0.00013 0.00258
O35 -0.00021 0.00039 0.00177
O36 -0.03186 -0.02374 0.00569
Si1 0.00027 -0.00130 -0.00276
Si2 -0.00147 -0.00087 -0.00788
Si3 0.00009 0.00001 -0.00677
Si4 -0.00031 0.00072 -0.00514
Si5 0.00037 0.00032 -0.00771
Si6 0.00007 -0.00155 -0.00593
Si7 0.00132 0.00118 -0.00763
Si8 -0.00026 -0.00083 -0.00630
Si9 0.00806 -0.00690 0.05838
Si10 -0.00028 -0.00273 -0.00353
Si11 -0.00008 0.00134 0.00031
Si12 -0.16563 -0.11717 0.21640
Ge1 -0.00161 0.00133 -0.00493
Ge2 0.00570 0.01149 0.01630
Ge3 0.00252 -0.00668 0.00486
Ge4 0.00538 0.00026 -0.01378
Sn1 -0.00062 0.00908 -0.00091
Sn2 -0.00051 0.00088 -0.00201
Sn3 -0.00011 0.00107 -0.00077
Sn4 0.00339 -0.00229 0.00207

O29 moved by 0.00078 0.00143 -0.01491; energy -69521.219876
O1 -0.00001 0.00148 -0.00205
O2 0.00065 0.00045 -0.00325
O3 0.00016 -0.00177 -0.00383
O4 -0.00045 -0.00036 -0.00144
O5 0.00065 -0.00051 -0.00536
O6 0.00039 -0.00080 -0.00597
O7 -0.00205 -0.00006 -0.00360
O8 0.00144 0.00066 -0.00230
O9 0.00018 -0.00078 -0.00218
O10 -0.00094 -0.00007 -0.00298
O11 0.00086 0.00136 -0.00281
O12 0.00004 -0.00134 -0.00310
O13 0.00022 0.00006 -0.00217
O14 -0.00010 -0.00070 -0.00213
O15 -0.00034 -0.00065 -0.00420
O16 -0.00260 0.00174 -0.00255
O17 -0.00205 -0.00230 0.00131
O18 0.00132 0.00165 -0.00468
O19 -0.00214 0.00136 -0.00622
O20 0.00007 -0.00053 0.00434
O21 -0.01098 -0.01384 0.00565
O22 -0.00120 0.00031 -0.00190
O23 -0.00029 -0.00113 0.00050
O24 0.02401 0.00017 -0.04318
O25 0.00198 0.00014 0.00736
O26 0.00379 0.00317 -0.00497
O27 0.00109 -0.00416 -0.00664
O28 0.01166 -0.00378 0.01949
O29 -0.19841 -0.13682 0.29384
O30 0.00095 -0.00082 -0.00271
O31 0.00045 0.00201 -0.00192
O32 0.00942 0.02571 0.00244
O33 0.00295 0.00342 0.01434
O34 -0.00081 0.00039 -0.00582
O35 0.00168 0.00189 -0.00390
O36 0.03062 0.02168 -0.00355
Si1 -0.00043 -0.00193 0.00809
Si2 0.00165 0.00411 0.00250
Si3 -0.00010 -0.00129 0.00471
Si4 0.00032 0.00057 0.00712
Si5 -0.00098 0.00106 0.00714
Si6 0.00052 0.00014 0.00644
Si7 0.00021 0.00089 0.00667
Si8 -0.00126 -0.00123 0.00719
Si9 -0.01018 0.00793 -0.06285
Si10 -0.00003 0.00072 0.00740
Si11 0.00056 -0.00031 0.00311
Si12 0.15163 0.10694 -0.21051
Ge1 -0.00008 -0.00467 0.00711
Ge2 -0.00400 -0.00803 -0.01847
Ge3 -0.00296 0.00700 -0.00674
Ge4 -0.00495 -0.00045 0.01571
Sn1 0.00197 -0.01086 -0.00244
Sn2 -0.00079 0.00096 0.00530
Sn3 -0.00028 -0.00021 0.00594
Sn4 -0.00301 0.00145 -0.00727

O31 moved by 0.01500 0.00000 0.00001; energy -69521.221094
O1 0.00096 0.00061 0.00074
O2 -0.00049 -0.00016 -0.00024
O3 -0.00017 -0.00060 -0.00065
O4 0.00012 -0.00004 0.00072
O5 0.00003 0.00016 0.00068
O6 -0.00001 -0.00010 -0.00046
O7 -0.00086 -0.00082 -0.00064
O8 0.00041 0.00010 0.00043
O9 0.00013 0.00063 0.00072
O10 -0.00004 0.00036 -0.00050
O11 0.00042 0.00133 -0.00072
O12 -0.00035 -0.00091 0.00052
O13 0.00007 0.00015 0.00006
O14 -0.00013 -0.00005 0.00011
O15 0.00176 -0.00187 0.00007
O16 -0.00067 0.00042 0.00040
O17 -0.00016 -0.00051 0.00186
O18 0.00129 0.00113 -0.00186
O19 0.00058 -0.01269 -0.00104
O20 0.00153 0.00006 0.00057
O21 0.00011 0.00121 0.00157
O22 0.02379 -0.02905 0.01223
O23 -0.00801 -0.00012 0.00037
O24 0.00180 -0.00032 -0.00029
O25 0.00010 0.00031 0.00108
O26 0.01383 0.01578 -0.00410
O27 0.00231 -0.00104 -0.00165
O28 0.00118 -0.00108 0.00041
O29 -0.00106 0.00047 0.00119
O30 0.00387 0.01685 -0.00936
O31 -0.15610 -0.03190 -0.05307
O32 0.00005 -0.00110 0.00211
O33 -0.00018 0.00001 0.00178
O34 0.00094 0.00825 0.00737
O35 0.00273 -0.00038 0.00007
O36 -0.00072 -0.00110 0.00102
Si1 0.00034 -0.00213 0.00311
Si2 0.00009 0.00164 -0.00281
Si3 -0.00001 -0.00065 -0.00116
Si4 0.00002 0.00081 0.00078
Si5 -0.00030 0.00069 -0.00041
Si6 0.00002 -0.00105 0.00014
Si7 0.00083 0.00117 -0.00057
Si8 -0.00075 -0.00105 0.00030
Si9 0.00016 0.00093 -0.00167
Si10 -0.01580 0.00305 0.00205
Si11 0.06500 -0.08449 0.02048
Si12 -0.00062 0.00146 -0.00097
Ge1 0.07670 0.11565 0.03045
Ge2 -0.00019 0.00055 -0.00301
Ge3 0.00001 -0.00012 0.00020
Ge4 -0.01092 -0.00024 -0.00412
Sn1 0.00063 -0.00101 -0.00174
Sn2 0.00160 -0.00114 -0.00050
Sn3 -0.00606 0.00233 0.00064
Sn4 0.00021 -0.00039 -0.00270

O31 moved by -0.01500 0.00000 -0.00001; energy -69521.221075
O1 0.00091 0.00062 0.00060
O2 -0.00037 -0.00005 -0.00047
O3 -0.00009 -0.00061 -0.00064
O4 0.00007 -0.00003 0.00062
O5 0.00006 0.00015 0.00047
O6 -0.00008 -0.00021 -0.00068
O7 -0.00100 -0.00041 -0.00070
O8 0.00045 0.00011 0.00029
O9 0.00014 0.00058 0.00058
O10 -0.00015 -0.00029 -0.00084
O11 0.00023 0.00046 -0.00021
O12 -0.00031 -0.00087 0.00042
O13 0.00006 0.00013 -0.00004
O14 0.00000 -0.00022 -0.00013
O15 -0.00039 0.00109 -0.00066
O16 -0.00070 0.00037 0.00020
O17 -0.00007 -0.00041 0.00171
O18 -0.00108 -0.00021 -0.00171
O19 -0.00072 0.01294 -0.00098
O20 -0.00207 -0.00081 0.00146
O21 0.00035 0.00034 0.00160
O22 -0.02549 0.03022 -0.01306
O23 0.00795 0.00041 -0.00168
O24 -0.00175 0.00021 0.00166
O25 0.00004 -0.00042 0.00103
O26 -0.01307 -0.01464 0.00189
O27 -0.00276 -0.00045 -0.00149
O28 0.00086 -0.00069 0.00076
O29 -0.00103 0.00097 0.00157
O30 -0.00164 -0.01820 0.00664
O31 0.15889 0.02908 0.05057
O32 -0.00061 0.00045 -0.00048
O33 -0.00037 -0.00028 0.00149
O34 -0.00041 -0.00785 -0.01048
O35 -0.00123 0.00265 -0.00221
O36 -0.00076 -0.00119 0.00113
Si1 -0.00050 -0.00110 0.00225
Si2 0.00007 0.00159 -0.00255
Si3 0.00000 -0.00063 -0.00086
Si4 -0.00001 0.00047 0.00124
Si5 -0.00030 0.00070 -0.00014
Si6 0.00058 -0.00035 0.00041
Si7 0.00069 0.00090 -0.00036
Si8 -0.00077 -0.00102 0.00062
Si9 0.00014 0.00103 -0.00224
Si10 0.01534 -0.00506 0.00184
Si11 -0.06639 0.08528 -0.01717
Si12 0.00014 -0.00246 -0.00239
Ge1 -0.07926 -0.11557 -0.02767
Ge2 0.00186 0.00286 0.00080
Ge3 -0.00031 0.00032 -0.00236
Ge4 0.01120 -0.00006 0.00610
Sn1 0.00066 -0.00084 -0.00158
Sn2 -0.00289 0.00297 0.00382
Sn3 0.00569 -0.00148 0.00451
Sn4 0.00018 -0.00047 -0.00249

O31 moved by -0.00075 0.01498 0.00000; energy -69521.216535
O1 0.00119 0.00048 0.00132
O2 -0.00076 -0.00030 0.00051
O3 -0.00016 -0.00064 -0.00026
O4 0.00030 0.00005 0.00121
O5 -0.00005 0.00025 0.00188
O6 -0.00009 0.00001 0.00047
O7 -0.00046 -0.00080 0.00022
O8 0.00021 0.00000 0.00098
O9 0.00008 0.00081 0.00129
O10 0.00031 0.00038 -0.00029
O11 0.00019 0.00046 -0.00043
O12 -0.00045 -0.00099 0.00096
O13 0.00006 0.00033 0.00052
O14 -0.00011 0.00050 0.00054
O15 0.00201 -0.00055 0.00180
O16 -0.00026 0.00026 0.00116
O17 -0.00048 -0.00087 0.00235
O18 -0.00236 -0.00246 -0.00132
O19 -0.01513 0.04378 -0.00081
O20 -0.00415 -0.00430 0.00611
O21 -0.00179 0.00661 0.00667
O22 -0.02961 0.02525 -0.01516
O23 -0.01211 0.04547 0.03123
O24 0.00240 0.00417 -0.00956
O25 0.00195 -0.00149 0.00640
O26 0.02446 0.02380 -0.00876
O27 -0.00301 0.02074 0.00610
O28 -0.00024 0.00008 -0.00099
O29 0.00052 0.00157 -0.00017
O30 0.01921 0.04279 -0.02177
O31 -0.03373 -0.76486 0.00779
O32 -0.00106 -0.00539 -0.00132
O33 0.00014 -0.00103 0.00394
O34 0.01365 0.01118 0.02491
O35 0.00748 0.01503 -0.00917
O36 -0.00073 -0.00040 0.00169
Si1 0.00016 -0.00102 0.00260
Si2 0.00018 0.00167 -0.00375
Si3 -0.00006 -0.00067 -0.00242
Si4 -0.00021 0.00034 -0.00084
Si5 -0.00037 0.00042 -0.00171
Si6 0.00012 -0.00139 -0.00033
Si7 0.00078 0.00151 -0.00215
Si8 -0.00068 -0.00094 -0.00101
Si9 -0.00063 -0.00378 -0.00378
Si10 -0.01425 -0.03582 0.00071
Si11 -0.08295 0.33017 -0.05661
Si12 -0.00033 0.00290 0.00690
Ge1 0.11447 0.27136 0.04997
Ge2 0.00145 0.00947 -0.00565
Ge3 0.01044 -0.00135 -0.02743
Ge4 0.00868 -0.03247 0.01559
Sn1 0.00044 -0.00140 -0.00291
Sn2 -0.00087 -0.01169 -0.00350
Sn3 -0.00374 0.01220 -0.00038
Sn4 -0.00004 0.00056 -0.00333

O31 moved by 0.00075 -0.01498 0.00000; energy -69521.216450
O1 0.00067 0.00075 0.00001
O2 -0.00009 0.00010 -0.00124
O3 -0.00011 -0.00057 -0.00104
O4 -0.00012 -0.00012 0.00012
O5 0.00014 0.00006 -0.00076
O6 0.00001 -0.00033 -0.00164
O7 -0.00141 -0.00043 -0.00157
O8 0.00065 0.00021 -0.00028
O9 0.00019 0.00040 -0.00001
O10 -0.00051 -0.00030 -0.00106
O11 0.00048 0.00134 -0.00052
O12 -0.00021 -0.00080 -0.00003
O13 0.00007 -0.00006 -0.00050
O14 -0.00003 -0.00078 -0.00057
O15 -0.00060 -0.00027 -0.00241
O16 -0.00112 0.00054 -0.00058
O17 0.00026 -0.00005 0.00121
O18 0.00261 0.00341 -0.00228
O19 0.01461 -0.04247 -0.00106
O20 0.00364 0.00363 -0.00407
O21 0.00229 -0.00510 -0.00358
O22 0.02771 -0.02331 0.01412
O23 0.01238 -0.04642 -0.03327
O24 -0.00238 -0.00432 0.01088
O25 -0.00184 0.00142 -0.00436
O26 -0.02361 -0.02302 0.00657
O27 0.00246 -0.02224 -0.00924
O28 0.00228 -0.00188 0.00216
O29 -0.00261 -0.00015 0.00292
O30 -0.01729 -0.04490 0.01962
O31 0.01134 0.77951 -0.02270
O32 0.00052 0.00472 0.00298
O33 -0.00070 0.00077 -0.00068
O34 -0.01292 -0.01103 -0.02800
O35 -0.00608 -0.01280 0.00710
O36 -0.00073 -0.00188 0.00044
Si1 -0.00033 -0.00224 0.00279
Si2 -0.00001 0.00156 -0.00158
Si3 0.00006 -0.00061 0.00042
Si4 0.00022 0.00094 0.00289
Si5 -0.00022 0.00098 0.00119
Si6 0.00048 0.00000 0.00089
Si7 0.00074 0.00056 0.00125
Si8 -0.00084 -0.00113 0.00196
Si9 0.00093 0.00577 -0.00008
Si10 0.01417 0.03382 0.00310
Si11 0.09400 -0.36388 0.06763
Si12 -0.00015 -0.00384 -0.01025
Ge1 -0.10443 -0.25357 -0.04259
Ge2 0.00024 -0.00612 0.00341
Ge3 -0.01089 0.00139 0.02558
Ge4 -0.00809 0.03234 -0.01345
Sn1 0.00086 -0.00045 -0.00039
Sn2 -0.00046 0.01363 0.00678
Sn3 0.00335 -0.01135 0.00560
Sn4 0.00043 -0.00142 -0.00185

O31 moved by -0.00078 -0.00143 0.01491; energy -69521.221547
O1 0.00181 0.00019 0.00297
O2 -0.00125 -0.00045 0.00191
O3 -0.00041 0.00035 0.00219
O4 0.00079 0.00001 0.00253
O5 -0.00034 0.00070 0.00501
O6 -0.00044 0.00031 0.00386
O7 -0.00013 -0.00081 0.00153
O8 -0.00041 -0.00032 0.00263
O9 -0.00009 0.00150 0.00320
O10 0.00064 -0.00046 0.00111
O11 -0.00034 0.00003 0.00167
O12 -0.00078 -0.00130 0.00237
O13 0.00010 0.00063 0.00170
O14 0.00006 0.00028 0.00160
O15 0.00018 0.00168 0.00331
O16 0.00002 0.00076 0.00344
O17 -0.00110 -0.00145 0.00418
O18 -0.00128 -0.00099 0.00149
O19 -0.00133 -0.00388 -0.01091
O20 -0.00097 0.00137 0.00290
O21 -0.00009 0.00181 0.00250
O22 0.01148 -0.01392 -0.00691
O23 -0.00192 0.01960 -0.00598
O24 -0.00003 -0.00175 -0.00077
O25 0.00016 0.00082 0.00240
O26 -0.01124 -0.01425 -0.00587
O27 -0.00053 -0.00877 -0.01141
O28 0.00181 -0.00164 0.00187
O29 -0.00150 -0.00012 0.00255
O30 -0.00794 -0.02642 -0.00287
O31 -0.03964 0.08953 -0.08862
O32 0.00105 -0.00186 0.00473
O33 0.00051 0.00027 0.00506
O34 0.00486 0.01265 -0.00177
O35 -0.00019 -0.00002 -0.00225
O36 -0.00140 -0.00190 0.00287
Si1 0.00018 -0.00029 -0.00272
Si2 0.00037 0.00197 -0.00709
Si3 -0.00027 -0.00063 -0.00584
Si4 -0.00044 0.00046 -0.00364
Si5 -0.00046 0.00001 -0.00527
Si6 0.00033 -0.00099 -0.00465
Si7 0.00124 0.00089 -0.00608
Si8 -0.00035 -0.00088 -0.00511
Si9 0.00040 0.00172 -0.00483
Si10 0.00740 0.00915 0.01285
Si11 0.02467 -0.08757 0.07265
Si12 -0.00102 0.00348 -0.00405
Ge1 0.01348 0.01978 0.03873
Ge2 -0.00050 -0.00034 -0.00794
Ge3 0.00158 -0.00517 -0.00417
Ge4 0.00069 0.00952 0.01046
Sn1 0.00083 -0.00113 -0.00439
Sn2 0.00092 -0.00089 0.00108
Sn3 0.00053 -0.00115 0.00123
Sn4 0.00032 -0.00011 -0.00543

O31 moved by 0.00078 0.00143 -0.01491; energy -69521.221561
O1 0.00006 0.00104 -0.00162
O2 0.00039 0.00025 -0.00263
O3 0.00014 -0.00156 -0.00347
O4 -0.00059 -0.00008 -0.00119
O5 0.00042 -0.00039 -0.00386
O6 0.00036 -0.00062 -0.00500
O7 -0.00174 -0.00041 -0.00287
O8 0.00127 0.00053 -0.00191
O9 0.00036 -0.00029 -0.00191
O10 -0.00083 0.00053 -0.00245
O11 0.00100 0.00175 -0.00261
O12 0.00012 -0.00049 -0.00143
O13 0.00003 -0.00035 -0.00168
O14 -0.00019 -0.00056 -0.00162
O15 0.00119 -0.00245 -0.00391
O16 -0.00140 0.00003 -0.00284
O17 0.00087 0.00053 -0.00061
O18 0.00149 0.00190 -0.00505
O19 0.00117 0.00405 0.00887
O20 0.00045 -0.00213 -0.00086
O21 0.00055 -0.00026 0.00068
O22 -0.01344 0.01569 0.00558
O23 0.00185 -0.01949 0.00470
O24 0.00005 0.00164 0.00218
O25 -0.00002 -0.00094 -0.00029
O26 0.01190 0.01505 0.00382
O27 0.00004 0.00725 0.00825
O28 0.00022 -0.00012 -0.00069
O29 -0.00059 0.00156 0.00021
O30 0.00993 0.02462 0.00014
O31 0.04108 -0.08673 0.08966
O32 -0.00163 0.00123 -0.00313
O33 -0.00107 -0.00054 -0.00179
O34 -0.00418 -0.01218 -0.00144
O35 0.00167 0.00234 0.00008
O36 -0.00007 -0.00039 -0.00072
Si1 -0.00034 -0.00292 0.00807
Si2 -0.00020 0.00127 0.00173
Si3 0.00027 -0.00066 0.00382
Si4 0.00045 0.00082 0.00566
Si5 -0.00013 0.00139 0.00472
Si6 0.00026 -0.00040 0.00520
Si7 0.00028 0.00118 0.00514
Si8 -0.00117 -0.00119 0.00604
Si9 -0.00010 0.00024 0.00091
Si10 -0.00766 -0.01121 -0.00895
Si11 -0.02421 0.08847 -0.07094
Si12 0.00055 -0.00453 0.00066
Ge1 -0.01624 -0.02515 -0.03749
Ge2 0.00220 0.00377 0.00574
Ge3 -0.00190 0.00542 0.00201
Ge4 -0.00030 -0.00974 -0.00845
Sn1 0.00046 -0.00071 0.00107
Sn2 -0.00222 0.00272 0.00225
Sn3 -0.00092 0.00199 0.00399
Sn4 0.00007 -0.00075 0.00024

O33 moved by 0.01500 0.00000 0.00001; energy -69521.221135
O1 0.00192 0.00262 0.00278
O2 -0.00083 -0.00036 0.00062
O3 -0.00021 -0.00027 0.00059
O4 -0.00052 -0.00486 0.00013
O5 -0.00059 -0.00004 0.00244
O6 -0.00021 0.00017 0.00199
O7 -0.00052 -0.00084 0.00036
O8 -0.00015 0.00071 0.00187
O9 0.00023 0.00066 0.00288
O10 0.00026 0.00009 0.00027
O11 0.00009 0.00071 0.00050
O12 -0.00026 -0.00591 0.00362
O13 0.00105 0.00069 0.00006
O14 -0.00006 0.00023 0.00079
O15 0.00104 -0.00025 0.00115
O16 -0.00250 0.00978 0.01187
O17 -0.00628 -0.00271 0.00314
O18 -0.00034 0.00001 -0.00063
O19 0.00022 -0.00008 -0.00023
O20 -0.00174 0.00242 -0.00660
O21 0.00279 -0.00224 -0.00037
O22 -0.00047 0.00107 0.00034
O23 0.00075 0.00049 0.00362
O24 -0.00080 0.00128 0.00096
O25 0.03000 -0.01344 0.02340
O26 0.00004 0.00025 -0.00034
O27 -0.00031 -0.00060 -0.00065
O28 -0.00114 -0.00168 -0.00292
O29 0.00011 -0.00017 -0.00191
O30 0.00059 -0.00082 -0.00031
O31 0.00038 0.00075 0.00002
O32 0.00038 0.01307 0.00673
O33 -0.15009 0.03417 -0.15944
O34 0.00062 0.00021 -0.00029
O35 0.00031 0.00066 0.00001
O36 -0.00395 0.00306 0.00304
Si1 0.00006 -0.00143 0.00052
Si2 -0.00180 0.00940 -0.00965
Si3 -0.00072 -0.00481 -0.00288
Si4 -0.00017 0.00060 -0.00117
Si5 0.00247 0.00360 -0.00238
Si6 0.00022 -0.00124 -0.00237
Si7 0.00090 0.00136 -0.00293
Si8 -0.00107 -0.00205 -0.00313
Si9 -0.00083 0.00483 0.00454
Si10 0.00012 -0.00070 0.00011
Si11 -0.00005 -0.00069 -0.00108
Si12 0.00356 -0.00879 0.00549
Ge1 -0.00126 -0.00187 -0.00088
Ge2 0.07087 0.00575 0.11073
Ge3 -0.01212 -0.00135 -0.00436
Ge4 0.00069 0.00014 -0.00095
Sn1 0.02490 -0.01756 -0.00994
Sn2 -0.00053 0.00100 0.00036
Sn3 -0.00010 0.00052 0.00132
Sn4 0.04508 -0.02559 0.01917

O33 moved by -0.01500 0.00000 -0.00001; energy -69521.221133
O1 -0.00007 -0.00141 -0.00146
O2 -0.00003 0.00015 -0.00134
O3 -0.00005 -0.00094 -0.00189
O4 0.00072 0.00480 0.00122
O5 0.00067 0.00036 -0.00130
O6 0.00013 -0.00049 -0.00315
O7 -0.00135 -0.00039 -0.00171
O8 0.00101 -0.00051 -0.00118
O9 0.00004 0.00055 -0.00160
O10 -0.00045 -0.00002 -0.00162
O11 0.00057 0.00108 -0.00145
O12 -0.00040 0.00416 -0.00269
O13 -0.00093 -0.00043 -0.00005
O14 -0.00007 -0.00051 -0.00082
O15 0.00034 -0.00055 -0.00175
O16 0.00111 -0.00906 -0.01147
O17 0.00616 0.00182 0.00042
O18 0.00057 0.00091 -0.00294
O19 -0.00035 0.00019 -0.00186
O20 0.00136 -0.00310 0.00853
O21 -0.00227 0.00376 0.00352
O22 -0.00156 0.00071 -0.00152
O23 -0.00075 -0.00035 -0.00496
O24 0.00082 -0.00143 0.00043
O25 -0.02941 0.01293 -0.02070
O26 0.00049 0.00047 -0.00170
O27 -0.00016 -0.00094 -0.00251
O28 0.00319 -0.00007 0.00411
O29 -0.00220 0.00161 0.00467
O30 0.00150 -0.00061 -0.00246
O31 0.00018 -0.00011 -0.00167
O32 -0.00098 -0.01365 -0.00500
O33 0.15153 -0.03606 0.16125
O34 -0.00007 0.00006 -0.00299
O35 0.00117 0.00163 -0.00216
O36 0.00251 -0.00529 -0.00088
Si1 -0.00023 -0.00180 0.00485
Si2 0.00199 -0.00622 0.00432
Si3 0.00073 0.00354 0.00086
Si4 0.00017 0.00069 0.00320
Si5 -0.00308 -0.00222 0.00184
Si6 0.00038 -0.00015 0.00294
Si7 0.00062 0.00070 0.00201
Si8 -0.00045 -0.00002 0.00408
Si9 0.00112 -0.00290 -0.00838
Si10 -0.00041 -0.00128 0.00381
Si11 0.00052 0.00168 0.00446
Si12 -0.00407 0.00784 -0.00888
Ge1 -0.00043 -0.00151 0.00311
Ge2 -0.06993 -0.00205 -0.10983
Ge3 0.01155 0.00147 0.00224
Ge4 -0.00032 -0.00032 0.00299
Sn1 -0.02373 0.01545 0.00634
Sn2 -0.00076 0.00085 0.00296
Sn3 -0.00029 0.00034 0.00388
Sn4 -0.04635 0.02662 -0.02614

O33 moved by -0.00075 0.01498 0.00000; energy -69521.221342
O1 0.00142 -0.00290 0.00047
O2 -0.00043 0.00003 -0.00020
O3 -0.00017 -0.00052 -0.00065
O4 0.00034 0.00809 0.00105
O5 0.00048 0.00089 0.00075
O6 -0.00003 -0.00054 -0.00087
O7 -0.00092 -0.00056 -0.00057
O8 -0.00009 -0.00133 0.00117
O9 0.00061 -0.00001 -0.00267
O10 -0.00008 -0.00001 -0.00063
O11 0.00032 0.00085 -0.00045
O12 0.00085 0.00546 -0.00232
O13 -0.00132 0.00116 0.00147
O14 -0.00005 -0.00025 0.00010
O15 0.00073 -0.00038 -0.00013
O16 0.00794 -0.01240 0.00317
O17 0.00242 0.01139 -0.01149
O18 0.00007 0.00041 -0.00173
O19 -0.00001 0.00021 -0.00063
O20 -0.00287 -0.01023 0.00089
O21 0.00017 0.00456 -0.00131
O22 -0.00118 0.00073 -0.00084
O23 -0.00031 -0.00036 -0.00373
O24 -0.00051 0.00375 0.00238
O25 -0.01616 0.00048 -0.01401
O26 0.00011 0.00053 -0.00036
O27 -0.00045 -0.00016 -0.00148
O28 -0.00306 0.00895 -0.00134
O29 0.00260 0.00798 -0.00113
O30 0.00126 -0.00079 -0.00170
O31 0.00042 -0.00060 -0.00054
O32 0.00780 0.01047 0.01462
O33 0.04306 -0.12078 -0.01646
O34 0.00033 0.00012 -0.00123
O35 0.00078 0.00125 -0.00112
O36 0.00479 0.01954 -0.00315
Si1 -0.00009 -0.00156 0.00262
Si2 -0.00063 -0.01051 0.00783
Si3 0.00009 0.00365 -0.00364
Si4 0.00004 0.00059 0.00067
Si5 -0.00250 -0.00474 -0.00042
Si6 0.00031 -0.00046 0.00027
Si7 0.00082 0.00066 -0.00066
Si8 -0.00047 0.00252 0.00144
Si9 -0.00254 -0.01790 0.00985
Si10 -0.00026 -0.00130 0.00200
Si11 0.00014 0.00212 0.00297
Si12 0.00113 -0.01885 -0.00094
Ge1 -0.00083 -0.00141 -0.00005
Ge2 0.00168 0.04488 0.01342
Ge3 0.00216 0.00147 0.00844
Ge4 0.00099 -0.00177 -0.00046
Sn1 -0.01741 0.02993 0.01098
Sn2 -0.00068 0.00079 0.00150
Sn3 -0.00024 0.00053 0.00246
Sn4 -0.03061 0.03635 -0.01361

O33 moved by 0.00075 -0.01498 0.00000; energy -69521.221335
O1 0.00043 0.00413 0.00085
O2 -0.00042 -0.00023 -0.00053
O3 -0.00009 -0.00069 -0.00066
O4 -0.00015 -0.00817 0.00027
O5 -0.00039 -0.00058 0.00036
O6 -0.00005 0.00022 -0.00032
O7 -0.00095 -0.00066 -0.00079
O8 0.00095 0.00154 -0.00048
O9 -0.00034 0.00122 0.00394
O10 -0.00011 0.00009 -0.00072
O11 0.00034 0.00094 -0.00050
O12 -0.00151 -0.00727 0.00327
O13 0.00145 -0.00089 -0.00147
O14 -0.00008 -0.00004 -0.00014
O15 0.00064 -0.00042 -0.00049
O16 -0.00931 0.01317 -0.00265
O17 -0.00271 -0.01216 0.01489
O18 0.00016 0.00052 -0.00186
O19 -0.00013 -0.00011 -0.00147
O20 0.00244 0.00959 0.00093
O21 0.00026 -0.00296 0.00456
O22 -0.00087 0.00105 -0.00036
O23 0.00031 0.00050 0.00231
O24 0.00054 -0.00389 -0.00096
O25 0.01640 -0.00047 0.01616
O26 0.00041 0.00019 -0.00168
O27 -0.00002 -0.00136 -0.00168
O28 0.00511 -0.01062 0.00260
O29 -0.00472 -0.00658 0.00393
O30 0.00084 -0.00063 -0.00108
O31 0.00014 0.00123 -0.00112
O32 -0.00819 -0.01121 -0.01279
O33 -0.04225 0.12263 0.02612
O34 0.00022 0.00014 -0.00206
O35 0.00070 0.00105 -0.00105
O36 -0.00641 -0.02229 0.00521
Si1 -0.00008 -0.00168 0.00278
Si2 0.00079 0.01378 -0.01323
Si3 -0.00010 -0.00494 0.00165
Si4 -0.00003 0.00070 0.00139
Si5 0.00192 0.00616 -0.00010
Si6 0.00028 -0.00093 0.00032
Si7 0.00070 0.00141 -0.00023
Si8 -0.00105 -0.00460 -0.00046
Si9 0.00294 0.01986 -0.01392
Si10 -0.00004 -0.00070 0.00193
Si11 0.00033 -0.00110 0.00047
Si12 -0.00173 0.01792 -0.00258
Ge1 -0.00085 -0.00195 0.00229
Ge2 -0.00098 -0.04210 -0.01808
Ge3 -0.00257 -0.00148 -0.01047
Ge4 -0.00062 0.00157 0.00248
Sn1 0.01981 -0.03386 -0.01646
Sn2 -0.00062 0.00105 0.00183
Sn3 -0.00016 0.00032 0.00275
Sn4 0.02942 -0.03641 0.00708

O33 moved by -0.00078 -0.00143 0.01491; energy -69521.219188
O1 0.00321 -0.00062 0.00492
O2 -0.00208 -0.00090 0.00416
O3 -0.00058 0.00119 0.00441
O4 0.00255 0.00049 0.00462
O5 -0.00059 0.00133 0.00928
O6 -0.00082 0.00079 0.00816
O7 0.00079 -0.00144 0.00388
O8 -0.00169 -0.00100 0.00544
O9 -0.00036 0.00220 0.00516
O10 0.00125 0.00012 0.00304
O11 -0.00056 0.00012 0.00332
O12 -0.00117 -0.00135 0.00349
O13 -0.00001 0.00214 0.00384
O14 0.00000 0.00079 0.00337
O15 0.00208 0.00027 0.00592
O16 0.00830 0.00387 0.02426
O17 0.00041 -0.00925 0.00916
O18 -0.00172 -0.00131 0.00293
O19 0.00087 -0.00020 0.00135
O20 -0.01053 -0.00881 0.03193
O21 0.00201 -0.01221 -0.01039
O22 0.00055 0.00064 0.00384
O23 -0.00232 -0.00136 0.00747
O24 -0.00092 0.00115 -0.00171
O25 0.02200 -0.01245 0.01018
O26 0.00006 0.00133 0.00110
O27 -0.00016 -0.00142 0.00150
O28 -0.00426 0.00175 -0.01035
O29 0.00195 0.00416 -0.01041
O30 -0.00039 -0.00147 0.00266
O31 0.00040 0.00270 0.00278
O32 0.00791 0.02487 0.00208
O33 -0.16023 -0.02112 -0.42836
O34 0.00160 0.00061 0.00377
O35 -0.00099 -0.00109 0.00344
O36 0.00876 0.00711 -0.01978
Si1 0.00047 -0.00098 -0.00609
Si2 0.00147 0.00084 -0.00931
Si3 -0.00055 0.00031 -0.01011
Si4 -0.00052 0.00067 -0.00864
Si5 -0.00087 -0.00144 -0.00892
Si6 -0.00002 -0.00199 -0.00970
Si7 0.00159 0.00123 -0.01152
Si8 0.00038 -0.00025 -0.01039
Si9 -0.00072 0.00194 0.02932
Si10 0.00036 0.00146 -0.00611
Si11 0.00071 -0.00167 -0.00999
Si12 0.00464 -0.01932 0.01766
Ge1 -0.00170 -0.00416 -0.00659
Ge2 0.10405 0.02072 0.29382
Ge3 0.00904 0.02466 -0.00629
Ge4 -0.00050 0.00084 -0.00168
Sn1 -0.01381 0.00944 0.03799
Sn2 -0.00010 0.00133 -0.00366
Sn3 0.00018 0.00051 -0.00279
Sn4 0.02056 -0.01577 0.03254

O33 moved by 0.00078 0.00143 -0.01491; energy -69521.219236
O1 -0.00137 0.00186 -0.00354
O2 0.00120 0.00068 -0.00483
O3 0.00031 -0.00239 -0.00565
O4 -0.00234 -0.00056 -0.00325
O5 0.00066 -0.00101 -0.00805
O6 0.00074 -0.00109 -0.00923
O7 -0.00264 0.00020 -0.00518
O8 0.00255 0.00121 -0.00472
O9 0.00062 -0.00096 -0.00382
O10 -0.00143 -0.00004 -0.00434
O11 0.00121 0.00166 -0.00423
O12 0.00052 -0.00047 -0.00250
O13 0.00011 -0.00189 -0.00380
O14 -0.00013 -0.00106 -0.00337
O15 -0.00069 -0.00106 -0.00645
O16 -0.01010 -0.00332 -0.02462
O17 -0.00072 0.00852 -0.00569
O18 0.00193 0.00221 -0.00646
O19 -0.00099 0.00030 -0.00342
O20 0.00962 0.00791 -0.02872
O21 -0.00151 0.01358 0.01340
O22 -0.00257 0.00114 -0.00497
O23 0.00225 0.00146 -0.00878
O24 0.00094 -0.00128 0.00306
O25 -0.02133 0.01204 -0.00802
O26 0.00047 -0.00059 -0.00312
O27 -0.00031 -0.00013 -0.00463
O28 0.00626 -0.00351 0.01141
O29 -0.00400 -0.00270 0.01304
O30 0.00247 0.00003 -0.00538
O31 0.00015 -0.00203 -0.00438
O32 -0.00822 -0.02509 -0.00038
O33 0.14924 0.01791 0.41119
O34 -0.00103 -0.00034 -0.00699
O35 0.00244 0.00335 -0.00554
O36 -0.01017 -0.00918 0.02178
Si1 -0.00063 -0.00225 0.01137
Si2 -0.00130 0.00244 0.00384
Si3 0.00056 -0.00161 0.00799
Si4 0.00052 0.00062 0.01057
Si5 0.00028 0.00285 0.00826
Si6 0.00061 0.00059 0.01015
Si7 -0.00006 0.00085 0.01048
Si8 -0.00191 -0.00184 0.01120
Si9 0.00098 0.00002 -0.03285
Si10 -0.00066 -0.00341 0.00993
Si11 -0.00022 0.00266 0.01324
Si12 -0.00506 0.01821 -0.02083
Ge1 0.00001 0.00074 0.00874
Ge2 -0.09114 -0.01422 -0.27437
Ge3 -0.00919 -0.02417 0.00432
Ge4 0.00085 -0.00101 0.00372
Sn1 0.01557 -0.01277 -0.04207
Sn2 -0.00119 0.00052 0.00693
Sn3 -0.00056 0.00035 0.00793
Sn4 -0.02159 0.01608 -0.03837

O35 moved by 0.01500 0.00000 0.00001; energy -69521.220986
O1 0.00051 0.00080 -0.00048
O2 -0.00006 0.00051 -0.00199
O3 -0.00001 0.00063 -0.00068
O4 -0.00034 -0.00005 -0.00047
O5 0.00012 0.00011 -0.00240
O6 -0.00016 -0.00061 -0.00195
O7 -0.00122 0.00119 -0.00384
O8 0.00078 0.00019 -0.00079
O9 0.00023 0.00027 -0.00064
O10 -0.00095 -0.00129 -0.00131
O11 0.00175 0.00155 0.00174
O12 -0.00003 -0.00064 -0.00067
O13 0.00004 -0.00027 -0.00102
O14 0.00092 -0.00307 -0.00106
O15 -0.00595 0.00175 0.00076
O16 -0.00112 0.00023 -0.00143
O17 0.00043 0.00009 0.00046
O18 0.00126 0.00205 -0.00179
O19 0.00443 -0.00296 0.00139
O20 0.00041 0.00039 -0.00023
O21 0.00030 0.00006 -0.00044
O22 -0.00427 -0.00424 0.00621
O23 0.00175 0.00035 -0.00554
O24 0.00032 -0.00114 -0.00057
O25 -0.00053 0.00036 -0.00044
O26 -0.00017 -0.00140 0.00086
O27 -0.00760 -0.00266 -0.01510
O28 0.00075 -0.00112 -0.00027
O29 -0.00091 0.00071 0.00045
O30 0.03480 0.02958 -0.02841
O31 0.00229 0.00719 -0.00101
O32 -0.00026 -0.00032 0.00016
O33 -0.00070 -0.00012 -0.00009
O34 -0.00293 0.00553 0.00814
O35 -0.17071 -0.14434 0.15376
O36 -0.00024 -0.00067 -0.00031
Si1 -0.00253 -0.00269 0.00212
Si2 -0.00009 0.00129 -0.00022
Si3 0.00015 -0.00043 0.00169
Si4 -0.00175 0.00189 0.00572
Si5 -0.00022 0.00119 0.00290
Si6 0.00182 0.00230 -0.00217
Si7 0.00173 -0.00168 0.00381
Si8 -0.00086 -0.00112 0.00300
Si9 0.00002 0.00135 0.00063
Si10 0.06524 0.04888 -0.07313
Si11 -0.01320 -0.00702 0.00876
Si12 -0.00003 -0.00003 0.00024
Ge1 -0.00509 -0.00273 -0.00944
Ge2 0.00105 0.00108 0.00134
Ge3 -0.00047 -0.00079 0.00283
Ge4 -0.00278 0.00854 0.00516
Sn1 0.00052 -0.00098 -0.00005
Sn2 0.10270 0.06765 -0.05208
Sn3 0.00079 -0.00470 -0.00098
Sn4 0.00012 -0.00062 -0.00109

O35 moved by -0.01500 0.00000 -0.00001; energy -69521.220936
O1 0.00137 0.00043 0.00184
O2 -0.00080 -0.00072 0.00131
O3 -0.00025 -0.00186 -0.00061
O4 0.00054 -0.00002 0.00183
O5 -0.00004 0.00021 0.00360
O6 0.00008 0.00031 0.00084
O7 -0.00063 -0.00244 0.00256
O8 0.00007 0.00001 0.00153
O9 0.00004 0.00095 0.00196
O10 0.00078 0.00139 -0.00004
O11 -0.00110 0.00026 -0.00268
O12 -0.00063 -0.00115 0.00163
O13 0.00009 0.00056 0.00106
O14 -0.00106 0.00283 0.00106
O15 0.00750 -0.00268 -0.00129
O16 -0.00025 0.00057 0.00206
O17 -0.00066 -0.00102 0.00313
O18 -0.00103 -0.00116 -0.00180
O19 -0.00460 0.00307 -0.00356
O20 -0.00094 -0.00113 0.00229
O21 0.00018 0.00148 0.00363
O22 0.00247 0.00571 -0.00712
O23 -0.00174 -0.00023 0.00417
O24 -0.00032 0.00104 0.00199
O25 0.00067 -0.00047 0.00255
O26 0.00072 0.00218 -0.00294
O27 0.00690 0.00121 0.01231
O28 0.00129 -0.00065 0.00147
O29 -0.00119 0.00072 0.00234
O30 -0.03233 -0.03040 0.02517
O31 -0.00168 -0.00658 -0.00066
O32 -0.00030 -0.00032 0.00149
O33 0.00015 -0.00015 0.00339
O34 0.00354 -0.00534 -0.01157
O35 0.17769 0.15146 -0.15962
O36 -0.00125 -0.00162 0.00248
Si1 0.00236 -0.00054 0.00325
Si2 0.00025 0.00195 -0.00518
Si3 -0.00016 -0.00086 -0.00376
Si4 0.00177 -0.00063 -0.00380
Si5 -0.00037 0.00019 -0.00350
Si6 -0.00121 -0.00374 0.00271
Si7 -0.00021 0.00379 -0.00481
Si8 -0.00065 -0.00094 -0.00211
Si9 0.00029 0.00063 -0.00458
Si10 -0.06713 -0.05092 0.07717
Si11 0.01340 0.00805 -0.00539
Si12 -0.00045 -0.00098 -0.00366
Ge1 0.00341 -0.00064 0.01177
Ge2 0.00064 0.00231 -0.00360
Ge3 0.00009 0.00100 -0.00493
Ge4 0.00328 -0.00896 -0.00314
Sn1 0.00078 -0.00087 -0.00329
Sn2 -0.10848 -0.07069 0.05891
Sn3 -0.00115 0.00567 0.00626
Sn4 0.00027 -0.00024 -0.00413

O35 moved by -0.00075 0.01498 0.00000; energy -69521.220262
O1 0.00050 0.00077 -0.00049
O2 0.00067 0.00076 -0.00338
O3 -0.00028 0.00129 0.00024
O4 -0.00038 -0.00003 -0.00056
O5 0.00020 0.00028 -0.00258
O6 0.00009 -0.00076 -0.00174
O7 -0.00259 0.00157 -0.00397
O8 0.00078 0.00013 -0.00080
O9 0.00023 0.00031 -0.00066
O10 -0.00051 -0.00242 0.00128
O11 0.00112 0.00027 0.00165
O12 0.00000 -0.00060 -0.00074
O13 0.00003 -0.00034 -0.00111
O14 0.00071 -0.00390 -0.00196
O15 -0.00255 0.01206 -0.00683
O16 -0.00117 0.00021 -0.00153
O17 0.00048 0.00017 0.00039
O18 0.00169 0.00586 0.00004
O19 0.00177 -0.00053 0.00418
O20 0.00083 0.00049 -0.00123
O21 0.00061 -0.00059 -0.00038
O22 -0.01576 0.03138 -0.03266
O23 -0.00050 -0.00176 -0.00970
O24 0.00018 -0.00117 0.00099
O25 -0.00068 0.00037 -0.00110
O26 -0.00034 0.00005 0.00185
O27 0.00028 -0.01532 -0.00152
O28 0.00086 -0.00107 -0.00005
O29 -0.00104 0.00073 0.00068
O30 0.02318 0.01089 -0.02046
O31 -0.00136 0.01382 -0.00076
O32 -0.00023 0.00042 0.00017
O33 -0.00074 -0.00006 -0.00053
O34 0.00451 0.02075 0.00825
O35 -0.13848 -0.27589 0.27567
O36 -0.00029 -0.00079 -0.00024
Si1 0.00017 -0.00288 -0.00213
Si2 -0.00010 0.00120 -0.00010
Si3 0.00018 -0.00031 0.00184
Si4 0.00075 0.00234 0.01035
Si5 -0.00023 0.00120 0.00317
Si6 -0.00035 0.00497 -0.00153
Si7 0.00127 -0.00299 0.00377
Si8 -0.00084 -0.00109 0.00289
Si9 0.00010 0.00163 0.00053
Si10 0.05574 0.17518 -0.18831
Si11 0.01441 -0.00869 0.01827
Si12 0.00004 -0.00096 -0.00079
Ge1 -0.00611 -0.01161 -0.01428
Ge2 0.00077 0.00040 0.00213
Ge3 -0.00161 0.00077 0.00527
Ge4 -0.00154 0.00657 -0.00362
Sn1 0.00056 -0.00083 0.00009
Sn2 0.06319 0.05589 -0.03520
Sn3 0.00159 -0.01737 -0.00181
Sn4 0.00016 -0.00076 -0.00097

O35 moved by 0.00075 -0.01498 0.00000; energy -69521.220236
O1 0.00136 0.00045 0.00184
O2 -0.00153 -0.00096 0.00269
O3 0.00001 -0.00250 -0.00151
O4 0.00057 -0.00004 0.00191
O5 -0.00012 0.00003 0.00374
O6 -0.00018 0.00044 0.00061
O7 0.00074 -0.00279 0.00263
O8 0.00008 0.00007 0.00152
O9 0.00004 0.00090 0.00196
O10 0.00033 0.00248 -0.00261
O11 -0.00047 0.00151 -0.00258
O12 -0.00066 -0.00118 0.00169
O13 0.00010 0.00062 0.00114
O14 -0.00083 0.00363 0.00193
O15 0.00386 -0.01301 0.00643
O16 -0.00021 0.00058 0.00213
O17 -0.00070 -0.00109 0.00319
O18 -0.00149 -0.00494 -0.00358
O19 -0.00195 0.00069 -0.00631
O20 -0.00135 -0.00123 0.00327
O21 -0.00013 0.00212 0.00355
O22 0.01345 -0.02907 0.03075
O23 0.00046 0.00184 0.00825
O24 -0.00017 0.00107 0.00043
O25 0.00081 -0.00048 0.00318
O26 0.00089 0.00074 -0.00392
O27 -0.00085 0.01380 -0.00117
O28 0.00118 -0.00070 0.00124
O29 -0.00105 0.00070 0.00209
O30 -0.02083 -0.01241 0.01748
O31 0.00187 -0.01317 -0.00092
O32 -0.00032 -0.00105 0.00147
O33 0.00018 -0.00021 0.00380
O34 -0.00414 -0.02094 -0.01162
O35 0.13993 0.27681 -0.26880
O36 -0.00119 -0.00150 0.00239
Si1 -0.00032 -0.00032 0.00744
Si2 0.00026 0.00204 -0.00527
Si3 -0.00019 -0.00097 -0.00387
Si4 -0.00077 -0.00109 -0.00835
Si5 -0.00036 0.00019 -0.00373
Si6 0.00094 -0.00635 0.00208
Si7 0.00026 0.00505 -0.00472
Si8 -0.00068 -0.00098 -0.00198
Si9 0.00020 0.00034 -0.00445
Si10 -0.05253 -0.17405 0.18165
Si11 -0.01378 0.00979 -0.01486
Si12 -0.00052 -0.00006 -0.00262
Ge1 0.00447 0.00811 0.01662
Ge2 0.00091 0.00299 -0.00435
Ge3 0.00122 -0.00055 -0.00730
Ge4 0.00200 -0.00700 0.00560
Sn1 0.00074 -0.00101 -0.00341
Sn2 -0.06774 -0.05540 0.04051
Sn3 -0.00200 0.01817 0.00695
Sn4 0.00023 -0.00010 -0.00422

O35 moved by -0.00078 -0.00143 0.01491; energy -69521.218512
O1 0.00232 -0.00004 0.00438
O2 -0.00211 -0.00115 0.00374
O3 -0.00020 0.00062 0.00109
O4 0.00120 0.00004 0.00369
O5 -0.00047 0.00073 0.00758
O6 -0.00016 0.00113 0.00635
O7 0.00070 -0.00313 0.00347
O8 -0.00089 -0.00048 0.00406
O9 -0.00024 0.00207 0.00468
O10 -0.00204 0.00490 0.00511
O11 0.00192 0.00401 -0.00008
O12 -0.00104 -0.00152 0.00352
O13 0.00012 0.00086 0.00280
O14 -0.00033 0.00104 0.00367
O15 0.00324 -0.01459 0.00532
O16 0.00054 0.00083 0.00536
O17 -0.00161 -0.00193 0.00555
O18 -0.00002 0.00144 -0.00592
O19 -0.00716 0.00645 -0.00910
O20 -0.00160 -0.00204 0.00451
O21 0.00039 0.00216 0.00665
O22 0.00719 -0.02625 0.00911
O23 -0.00021 -0.00158 0.00536
O24 -0.00166 0.00414 0.00597
O25 0.00145 -0.00104 0.00460
O26 0.00257 0.00567 -0.00500
O27 -0.01233 0.00757 0.04716
O28 0.00192 -0.00029 0.00321
O29 -0.00161 0.00066 0.00429
O30 -0.01838 -0.01805 0.00443
O31 0.00145 -0.00939 -0.00269
O32 -0.00034 0.00022 0.00277
O33 0.00086 -0.00012 0.00648
O34 0.00205 -0.00616 -0.02416
O35 0.17635 0.30484 -0.45901
O36 -0.00219 -0.00258 0.00496
Si1 0.00152 -0.00849 0.00514
Si2 0.00052 0.00212 -0.00970
Si3 -0.00040 -0.00065 -0.00894
Si4 0.00047 0.00203 -0.00939
Si5 -0.00056 -0.00030 -0.00834
Si6 -0.00296 -0.00617 -0.00961
Si7 0.00107 0.00350 -0.00920
Si8 -0.00009 -0.00102 -0.00850
Si9 0.00068 0.00041 -0.00917
Si10 -0.08908 -0.20276 0.35393
Si11 -0.00767 0.01140 -0.00607
Si12 -0.00096 -0.00241 -0.00810
Ge1 0.00354 -0.00160 0.02183
Ge2 0.00056 0.00298 -0.00791
Ge3 -0.00045 0.00244 -0.01062
Ge4 0.01205 -0.02774 -0.00526
Sn1 0.00102 -0.00066 -0.00618
Sn2 -0.06936 -0.04149 0.05368
Sn3 0.00005 0.00935 0.01540
Sn4 0.00040 -0.00002 -0.00690

O35 moved by 0.00078 0.00143 -0.01491; energy -69521.218400
O1 -0.00046 0.00127 -0.00306
O2 0.00126 0.00096 -0.00447
O3 -0.00007 -0.00182 -0.00239
O4 -0.00101 -0.00012 -0.00236
O5 0.00055 -0.00042 -0.00648
O6 0.00009 -0.00145 -0.00752
O7 -0.00256 0.00193 -0.00483
O8 0.00175 0.00069 -0.00337
O9 0.00051 -0.00087 -0.00341
O10 0.00180 -0.00475 -0.00633
O11 -0.00125 -0.00222 -0.00088
O12 0.00039 -0.00027 -0.00260
O13 0.00001 -0.00059 -0.00279
O14 0.00022 -0.00134 -0.00371
O15 -0.00197 0.01361 -0.00578
O16 -0.00192 -0.00004 -0.00479
O17 0.00139 0.00102 -0.00200
O18 0.00025 -0.00053 0.00234
O19 0.00709 -0.00640 0.00710
O20 0.00108 0.00132 -0.00248
O21 0.00007 -0.00063 -0.00353
O22 -0.00925 0.02835 -0.01020
O23 0.00019 0.00175 -0.00673
O24 0.00171 -0.00432 -0.00464
O25 -0.00133 0.00094 -0.00253
O26 -0.00208 -0.00500 0.00299
O27 0.01212 -0.00914 -0.05175
O28 0.00011 -0.00150 -0.00205
O29 -0.00047 0.00077 -0.00155
O30 0.02064 0.01678 -0.00705
O31 -0.00090 0.01005 0.00107
O32 -0.00022 -0.00088 -0.00114
O33 -0.00143 -0.00014 -0.00324
O34 -0.00141 0.00657 0.02099
O35 -0.18257 -0.32302 0.48436
O36 0.00073 0.00030 -0.00284
Si1 -0.00164 0.00523 0.00027
Si2 -0.00036 0.00111 0.00438
Si3 0.00039 -0.00063 0.00697
Si4 -0.00047 -0.00077 0.01145
Si5 -0.00003 0.00170 0.00784
Si6 0.00350 0.00479 0.01017
Si7 0.00046 -0.00146 0.00833
Si8 -0.00143 -0.00105 0.00947
Si9 -0.00038 0.00157 0.00531
Si10 0.09863 0.22287 -0.37686
Si11 0.00815 -0.01042 0.00937
Si12 0.00049 0.00142 0.00476
Ge1 -0.00525 -0.00178 -0.01980
Ge2 0.00113 0.00040 0.00572
Ge3 0.00010 -0.00228 0.00863
Ge4 -0.01181 0.02786 0.00727
Sn1 0.00027 -0.00119 0.00290
Sn2 0.06563 0.04110 -0.05002
Sn3 -0.00041 -0.00851 -0.01024
Sn4 -0.00001 -0.00084 0.00173

Si1 moved by 0.01500 0.00000 0.00001; energy -69521.217395
O1 0.00158 0.00034 0.00172
O2 -0.00183 0.00073 -0.00131
O3 0.04374 0.00555 0.00899
O4 0.00004 0.00011 0.00085
O5 0.00053 -0.00142 -0.00136
O6 -0.01848 -0.00269 0.01245
O7 -0.00040 0.00011 0.00044
O8 -0.00100 -0.00092 0.00090
O9 -0.00025 0.00151 0.00212
O10 0.12273 -0.13317 0.02725
O11 0.26678 0.09838 0.02914
O12 -0.00023 -0.00081 0.00063
O13 0.00014 -0.00028 0.00014
O14 -0.01537 -0.01590 0.00464
O15 -0.00085 -0.00405 -0.00209
O16 -0.00045 0.00037 0.00087
O17 -0.00030 -0.00057 0.00231
O18 0.07044 0.05777 -0.09053
O19 0.00016 0.00005 -0.00073
O20 -0.00036 -0.00041 0.00138
O21 0.00023 0.00085 0.00198
O22 -0.00132 0.00162 0.00091
O23 0.00022 0.00021 -0.00031
O24 -0.00008 0.00004 0.00139
O25 0.00019 -0.00011 0.00139
O26 0.00007 0.00030 -0.00045
O27 -0.00050 -0.00074 -0.00100
O28 0.00115 -0.00086 0.00093
O29 -0.00115 0.00068 0.00172
O30 0.00134 -0.00045 -0.00291
O31 0.00069 0.00059 -0.00051
O32 -0.00027 -0.00023 0.00111
O33 -0.00014 -0.00013 0.00218
O34 -0.00160 -0.00066 -0.00043
O35 -0.00170 0.00127 0.00040
O36 -0.00090 -0.00133 0.00148
Si1 -0.64492 -0.03677 0.04611
Si2 0.00005 0.00117 -0.00372
Si3 -0.00073 -0.00015 -0.00176
Si4 0.00722 0.00400 0.00749
Si5 -0.00027 0.00072 -0.00037
Si6 0.15494 0.02395 -0.02255
Si7 -0.00148 -0.00374 -0.00643
Si8 0.00089 -0.00071 -0.00229
Si9 0.00021 0.00105 -0.00270
Si10 0.00300 -0.00040 0.00186
Si11 -0.00195 -0.00087 0.00074
Si12 -0.00027 -0.00067 -0.00255
Ge1 -0.00151 -0.00154 -0.00021
Ge2 0.00079 0.00168 -0.00191
Ge3 -0.00015 0.00014 -0.00183
Ge4 0.00045 0.00008 0.00015
Sn1 0.00069 -0.00086 -0.00215
Sn2 -0.00430 -0.00183 -0.00200
Sn3 0.02425 0.00937 -0.00844
Sn4 0.00022 -0.00039 -0.00313

Si1 moved by -0.01500 0.00000 -0.00001; energy -69521.217258
O1 0.00027 0.00089 -0.00042
O2 0.00103 -0.00085 0.00061
O3 -0.04447 -0.00895 -0.01302
O4 0.00015 -0.00018 0.00050
O5 -0.00050 0.00179 0.00260
O6 0.01854 0.00245 -0.01387
O7 -0.00157 -0.00135 -0.00183
O8 0.00190 0.00115 -0.00021
O9 0.00054 -0.00033 -0.00086
O10 -0.11800 0.12318 -0.02635
O11 -0.29603 -0.11058 -0.03266
O12 -0.00043 -0.00098 0.00032
O13 -0.00001 0.00059 -0.00011
O14 0.01549 0.01566 -0.00459
O15 0.00227 0.00329 0.00148
O16 -0.00093 0.00042 -0.00028
O17 0.00007 -0.00036 0.00126
O18 -0.07224 -0.05722 0.08718
O19 -0.00029 0.00004 -0.00135
O20 -0.00016 -0.00032 0.00066
O21 0.00024 0.00068 0.00117
O22 -0.00071 0.00014 -0.00211
O23 -0.00025 -0.00008 -0.00108
O24 0.00010 -0.00017 0.00000
O25 -0.00006 0.00001 0.00069
O26 0.00046 0.00043 -0.00159
O27 0.00003 -0.00080 -0.00216
O28 0.00089 -0.00092 0.00025
O29 -0.00095 0.00075 0.00104
O30 0.00074 -0.00098 0.00015
O31 -0.00014 0.00005 -0.00113
O32 -0.00029 -0.00042 0.00053
O33 -0.00042 -0.00014 0.00108
O34 0.00220 0.00094 -0.00286
O35 0.00319 0.00103 -0.00255
O36 -0.00057 -0.00096 0.00066
Si1 0.67277 0.06137 -0.03797
Si2 0.00012 0.00208 -0.00164
Si3 0.00074 -0.00116 -0.00025
Si4 -0.00731 -0.00268 -0.00547
Si5 -0.00033 0.00066 -0.00022
Si6 -0.15520 -0.02701 0.02348
Si7 0.00320 0.00569 0.00541
Si8 -0.00249 -0.00135 0.00341
Si9 0.00009 0.00092 -0.00120
Si10 -0.00332 -0.00157 0.00203
Si11 0.00245 0.00188 0.00265
Si12 -0.00020 -0.00033 -0.00083
Ge1 -0.00016 -0.00185 0.00242
Ge2 0.00089 0.00170 -0.00030
Ge3 -0.00023 0.00004 -0.00020
Ge4 -0.00009 -0.00027 0.00189
Sn1 0.00060 -0.00099 -0.00116
Sn2 0.00301 0.00372 0.00537
Sn3 -0.02480 -0.00832 0.01347
Sn4 0.00018 -0.00046 -0.00206

Si1 moved by -0.00075 0.01498 0.00000; energy -69521.216990
O1 0.00262 0.00022 0.00600
O2 -0.00767 -0.01976 -0.00085
O3 0.00562 0.14107 0.14450
O4 -0.00092 -0.00036 -0.00105
O5 0.00356 -0.00739 -0.01453
O6 0.00576 0.01181 0.03477
O7 0.01300 -0.02146 0.00026
O8 -0.00214 -0.00075 0.00646
O9 -0.00202 0.00634 0.00239
O10 -0.13206 0.21969 -0.03846
O11 0.11239 0.09733 0.00369
O12 0.00067 -0.00060 -0.00131
O13 0.00000 -0.00560 -0.00023
O14 0.00441 -0.03770 0.00440
O15 0.00340 -0.01751 -0.00047
O16 -0.00036 0.00006 0.00300
O17 0.00016 0.00025 0.00159
O18 0.04902 0.16586 -0.18433
O19 0.00048 -0.00178 -0.00062
O20 -0.00038 -0.00034 0.00145
O21 0.00019 0.00088 0.00191
O22 -0.00174 0.00559 0.00151
O23 0.00034 0.00063 -0.00010
O24 0.00000 -0.00011 0.00121
O25 0.00020 -0.00008 0.00145
O26 -0.00007 -0.00013 -0.00043
O27 0.00006 -0.00077 -0.00361
O28 0.00117 -0.00089 0.00092
O29 -0.00117 0.00063 0.00167
O30 0.00258 0.00244 -0.00342
O31 -0.00025 0.00090 0.00051
O32 -0.00025 -0.00027 0.00117
O33 -0.00010 -0.00006 0.00226
O34 0.00815 -0.01153 -0.00319
O35 -0.00023 -0.00023 -0.00820
O36 -0.00106 -0.00157 0.00150
Si1 -0.02494 -0.70237 0.07317
Si2 -0.00037 -0.00089 -0.00204
Si3 0.00125 0.00393 -0.00691
Si4 0.00402 0.04757 0.00025
Si5 -0.00030 0.00705 0.00838
Si6 -0.03926 0.02653 -0.05153
Si7 -0.01370 0.06550 0.04185
Si8 0.00461 -0.00986 -0.01849
Si9 0.00021 0.00114 -0.00264
Si10 0.00029 -0.00857 0.01026
Si11 -0.00209 -0.00343 0.00014
Si12 -0.00027 -0.00054 -0.00243
Ge1 -0.00001 0.00048 -0.00198
Ge2 0.00079 0.00163 -0.00205
Ge3 -0.00005 -0.00009 -0.00189
Ge4 -0.00007 0.00164 0.00054
Sn1 0.00051 -0.00020 -0.00251
Sn2 -0.00622 0.02705 0.01284
Sn3 0.01222 0.01990 -0.01342
Sn4 0.00003 -0.00130 -0.00337

Si1 moved by 0.00075 -0.01498 0.00000; energy -69521.216989
O1 -0.00074 0.00100 -0.00465
O2 0.00684 0.01962 0.00006
O3 -0.00514 -0.13846 -0.13652
O4 0.00111 0.00029 0.00240
O5 -0.00355 0.00781 0.01573
O6 -0.00591 -0.01214 -0.03592
O7 -0.01480 0.02020 -0.00171
O8 0.00299 0.00093 -0.00575
O9 0.00229 -0.00512 -0.00107
O10 0.14728 -0.23609 0.04174
O11 -0.11330 -0.09431 -0.00488
O12 -0.00132 -0.00118 0.00226
O13 0.00013 0.00590 0.00025
O14 -0.00436 0.03720 -0.00438
O15 -0.00210 0.01671 -0.00008
O16 -0.00102 0.00073 -0.00240
O17 -0.00039 -0.00118 0.00198
O18 -0.04556 -0.16264 0.17164
O19 -0.00061 0.00190 -0.00146
O20 -0.00015 -0.00039 0.00060
O21 0.00028 0.00066 0.00125
O22 -0.00028 -0.00384 -0.00270
O23 -0.00036 -0.00050 -0.00129
O24 0.00002 -0.00002 0.00019
O25 -0.00007 -0.00003 0.00064
O26 0.00059 0.00086 -0.00160
O27 -0.00053 -0.00077 0.00047
O28 0.00087 -0.00089 0.00026
O29 -0.00093 0.00080 0.00110
O30 -0.00051 -0.00390 0.00066
O31 0.00082 -0.00024 -0.00216
O32 -0.00031 -0.00037 0.00048
O33 -0.00045 -0.00021 0.00101
O34 -0.00764 0.01190 -0.00001
O35 0.00167 0.00245 0.00610
O36 -0.00042 -0.00072 0.00065
Si1 0.00650 0.70823 -0.07320
Si2 0.00054 0.00412 -0.00334
Si3 -0.00127 -0.00520 0.00489
Si4 -0.00405 -0.04616 0.00182
Si5 -0.00030 -0.00567 -0.00894
Si6 0.04008 -0.02779 0.05227
Si7 0.01524 -0.06345 -0.04194
Si8 -0.00615 0.00783 0.01942
Si9 0.00009 0.00084 -0.00128
Si10 -0.00058 0.00666 -0.00640
Si11 0.00257 0.00444 0.00325
Si12 -0.00020 -0.00047 -0.00096
Ge1 -0.00171 -0.00389 0.00416
Ge2 0.00089 0.00176 -0.00017
Ge3 -0.00032 0.00028 -0.00015
Ge4 0.00044 -0.00183 0.00147
Sn1 0.00079 -0.00165 -0.00080
Sn2 0.00500 -0.02519 -0.00959
Sn3 -0.01236 -0.01924 0.01841
Sn4 0.00037 0.00044 -0.00183

Si1 moved by -0.00078 -0.00143 0.01491; energy -69521.216479
O1 -0.00155 0.00277 -0.00601
O2 -0.01126 -0.02316 0.00922
O3 0.00862 0.12737 0.26007
O4 -0.00173 -0.00093 -0.00463
O5 0.00361 -0.00971 -0.01355
O6 0.00036 0.00875 0.00324
O7 0.02013 -0.01964 0.01884
O8 0.00237 0.00352 -0.00694
O9 -0.00012 -0.00224 -0.00854
O10 0.03684 -0.05226 0.06768
O11 -0.00454 -0.00756 0.06140
O12 0.00065 -0.00032 -0.00530
O13 0.00035 -0.00152 -0.00416
O14 -0.00043 0.00434 0.01094
O15 0.00698 0.01603 0.03195
O16 -0.00282 -0.00021 -0.00898
O17 0.00287 0.00217 -0.00565
O18 -0.08359 -0.18650 0.34839
O19 -0.00206 0.00276 -0.00604
O20 0.00187 0.00074 -0.00492
O21 0.00066 -0.00115 -0.00533
O22 -0.00157 -0.00304 -0.00780
O23 0.00085 -0.00228 -0.01234
O24 0.00103 -0.00187 -0.00979
O25 -0.00217 0.00107 -0.00509
O26 0.00243 0.00173 -0.00660
O27 -0.00034 -0.00338 -0.00679
O28 -0.00098 -0.00137 -0.00473
O29 0.00046 0.00131 -0.00396
O30 -0.00048 -0.00377 -0.00661
O31 0.00074 0.00015 -0.00635
O32 -0.00041 -0.00142 -0.00376
O33 -0.00245 -0.00033 -0.00733
O34 -0.00731 0.01144 -0.00756
O35 0.00041 -0.00348 0.00144
O36 0.00178 0.00161 -0.00565
Si1 0.07406 0.12445 -0.76053
Si2 -0.00092 0.00249 0.01168
Si3 0.00014 -0.00307 0.01330
Si4 -0.00405 0.00446 -0.04717
Si5 0.00049 0.00456 0.01381
Si6 0.00317 -0.02473 -0.02286
Si7 -0.02147 0.07188 0.01703
Si8 0.00117 -0.00571 0.01840
Si9 -0.00065 0.00026 0.01027
Si10 -0.00038 0.00826 0.00765
Si11 0.00228 0.00504 0.01925
Si12 0.00038 0.00192 0.01142
Ge1 -0.00101 -0.00494 0.01445
Ge2 0.00179 0.00138 0.01194
Ge3 -0.00174 -0.00059 0.01321
Ge4 -0.00138 -0.00159 0.01405
Sn1 0.00001 -0.00136 0.00650
Sn2 -0.00087 -0.00349 -0.01123
Sn3 -0.01994 -0.03762 0.01447
Sn4 -0.00027 -0.00122 0.00556

Si1 moved by 0.00078 0.00143 -0.01491; energy -69521.216308
O1 0.00342 -0.00153 0.00733
O2 0.01040 0.02298 -0.00990
O3 -0.00783 -0.11470 -0.24553
O4 0.00193 0.00085 0.00597
O5 -0.00357 0.01001 0.01479
O6 -0.00040 -0.00897 -0.00413
O7 -0.02191 0.01833 -0.02014
O8 -0.00152 -0.00328 0.00760
O9 0.00038 0.00342 0.00980
O10 -0.03798 0.05333 -0.07032
O11 0.00861 0.01095 -0.06229
O12 -0.00132 -0.00148 0.00625
O13 -0.00021 0.00183 0.00419
O14 0.00036 -0.00479 -0.01081
O15 -0.00561 -0.01682 -0.03261
O16 0.00145 0.00101 0.00955
O17 -0.00309 -0.00309 0.00921
O18 0.09454 0.20872 -0.37932
O19 0.00191 -0.00264 0.00392
O20 -0.00239 -0.00147 0.00696
O21 -0.00019 0.00268 0.00848
O22 -0.00049 0.00482 0.00666
O23 -0.00088 0.00241 0.01096
O24 -0.00101 0.00174 0.01116
O25 0.00230 -0.00118 0.00716
O26 -0.00190 -0.00100 0.00454
O27 -0.00013 0.00188 0.00364
O28 0.00301 -0.00041 0.00589
O29 -0.00255 0.00012 0.00671
O30 0.00262 0.00237 0.00389
O31 -0.00018 0.00044 0.00470
O32 -0.00015 0.00077 0.00539
O33 0.00189 0.00006 0.01058
O34 0.00787 -0.01116 0.00420
O35 0.00108 0.00585 -0.00365
O36 -0.00325 -0.00389 0.00778
Si1 -0.08886 -0.16637 0.77879
Si2 0.00108 0.00078 -0.01701
Si3 -0.00017 0.00173 -0.01527
Si4 0.00405 -0.00311 0.04917
Si5 -0.00108 -0.00317 -0.01438
Si6 -0.00256 0.02330 0.02267
Si7 0.02301 -0.06921 -0.01784
Si8 -0.00264 0.00363 -0.01738
Si9 0.00095 0.00171 -0.01416
Si10 0.00006 -0.01034 -0.00374
Si11 -0.00182 -0.00399 -0.01597
Si12 -0.00085 -0.00292 -0.01477
Ge1 -0.00066 0.00159 -0.01217
Ge2 -0.00010 0.00201 -0.01414
Ge3 0.00138 0.00078 -0.01524
Ge4 0.00176 0.00137 -0.01198
Sn1 0.00128 -0.00049 -0.00980
Sn2 -0.00048 0.00533 0.01470
Sn3 0.01979 0.03882 -0.00936
Sn4 0.00066 0.00037 -0.01074

Si3 moved by 0.01500 0.00000 0.00001; energy -69521.217113
O1 0.21027 -0.14014 0.03095
O2 0.00052 0.00181 -0.00104
O3 0.00075 -0.00233 -0.00209
O4 0.00806 -0.00463 0.00434
O5 0.00140 -0.00533 -0.00654
O6 -0.01792 -0.00265 -0.01225
O7 -0.00151 -0.00021 -0.00247
O8 0.20108 0.04426 -0.15772
O9 -0.01897 -0.00936 -0.00453
O10 -0.00129 -0.00104 -0.00069
O11 0.00079 0.00076 -0.00098
O12 -0.00516 -0.00635 0.00336
O13 0.07234 0.09416 0.02022
O14 -0.00101 0.00008 -0.00065
O15 0.00033 -0.00039 -0.00106
O16 0.07792 0.00661 0.09018
O17 -0.00462 -0.00512 0.00525
O18 0.00034 0.00040 -0.00219
O19 -0.00020 0.00012 -0.00142
O20 -0.00008 -0.00021 0.00061
O21 0.00028 0.00064 0.00138
O22 -0.00114 0.00085 -0.00091
O23 0.00006 -0.00004 -0.00130
O24 0.00001 -0.00025 -0.00001
O25 -0.00005 0.00019 0.00091
O26 0.00039 0.00042 -0.00139
O27 -0.00021 -0.00088 -0.00198
O28 0.00052 -0.00148 -0.00006
O29 -0.00104 0.00001 0.00140
O30 0.00113 -0.00068 -0.00170
O31 0.00027 0.00026 -0.00111
O32 -0.00026 -0.00053 0.00035
O33 -0.00096 -0.00011 0.00105
O34 0.00011 0.00016 -0.00218
O35 0.00090 0.00134 -0.00145
O36 -0.00245 -0.00044 0.00150
Si1 -0.00082 -0.00040 0.00294
Si2 0.00738 0.00601 -0.00600
Si3 -0.68662 -0.02080 -0.00509
Si4 0.00176 -0.00055 0.00209
Si5 -0.00768 0.01683 -0.00333
Si6 0.00286 0.00170 0.00135
Si7 -0.00299 0.00073 0.00744
Si8 0.15207 0.02048 0.02402
Si9 -0.00033 0.00213 -0.00234
Si10 -0.00019 -0.00102 0.00266
Si11 0.00027 0.00064 0.00247
Si12 0.00011 0.00003 -0.00099
Ge1 -0.00079 -0.00171 0.00192
Ge2 0.00088 0.00117 -0.00037
Ge3 -0.00036 -0.00011 -0.00026
Ge4 0.00009 -0.00012 0.00188
Sn1 0.02031 -0.00849 0.01054
Sn2 -0.00067 0.00074 0.00210
Sn3 -0.00014 0.00045 0.00318
Sn4 -0.00575 0.01239 -0.00002

Si3 moved by -0.01500 0.00000 -0.00001; energy -69521.217095
O1 -0.22631 0.15740 -0.03364
O2 -0.00136 -0.00201 0.00033
O3 -0.00101 0.00112 0.00077
O4 -0.00778 0.00458 -0.00297
O5 -0.00130 0.00555 0.00762
O6 0.01801 0.00239 0.01104
O7 -0.00036 -0.00101 0.00111
O8 -0.18607 -0.03877 0.14389
O9 0.01907 0.01064 0.00581
O10 0.00110 0.00112 -0.00066
O11 -0.00013 0.00103 0.00003
O12 0.00445 0.00449 -0.00237
O13 -0.07072 -0.09401 -0.02040
O14 0.00087 -0.00036 0.00063
O15 0.00104 -0.00040 0.00045
O16 -0.08047 -0.00541 -0.08842
O17 0.00441 0.00421 -0.00167
O18 -0.00011 0.00052 -0.00139
O19 0.00007 -0.00002 -0.00067
O20 -0.00045 -0.00052 0.00143
O21 0.00019 0.00090 0.00175
O22 -0.00090 0.00092 -0.00028
O23 -0.00008 0.00016 -0.00011
O24 0.00002 0.00012 0.00139
O25 0.00019 -0.00030 0.00116
O26 0.00014 0.00031 -0.00066
O27 -0.00026 -0.00065 -0.00118
O28 0.00152 -0.00028 0.00124
O29 -0.00105 0.00145 0.00135
O30 0.00096 -0.00075 -0.00107
O31 0.00029 0.00038 -0.00054
O32 -0.00030 -0.00011 0.00129
O33 0.00049 -0.00023 0.00224
O34 0.00045 0.00011 -0.00110
O35 0.00058 0.00095 -0.00070
O36 0.00106 -0.00181 0.00062
Si1 0.00065 -0.00283 0.00244
Si2 -0.00717 -0.00280 0.00063
Si3 0.69009 -0.00320 0.02160
Si4 -0.00175 0.00182 -0.00006
Si5 0.00701 -0.01531 0.00273
Si6 -0.00226 -0.00309 -0.00079
Si7 0.00449 0.00134 -0.00831
Si8 -0.15367 -0.02139 -0.02401
Si9 0.00064 -0.00020 -0.00151
Si10 -0.00011 -0.00096 0.00126
Si11 0.00020 0.00037 0.00092
Si12 -0.00059 -0.00105 -0.00237
Ge1 -0.00089 -0.00167 0.00032
Ge2 0.00081 0.00224 -0.00182
Ge3 -0.00001 0.00030 -0.00175
Ge4 0.00028 -0.00007 0.00017
Sn1 -0.01921 0.00661 -0.01366
Sn2 -0.00062 0.00110 0.00122
Sn3 -0.00025 0.00040 0.00202
Sn4 0.00613 -0.01332 -0.00532

Si3 moved by -0.00075 0.01498 0.00000; energy -69521.216862
O1 -0.16937 0.16675 -0.03105
O2 0.00226 -0.00041 -0.00654
O3 0.00133 -0.00788 -0.00297
O4 0.02086 -0.02975 0.00952
O5 0.00290 -0.02460 -0.01820
O6 0.00403 -0.00265 0.02422
O7 -0.00193 -0.00128 -0.00515
O8 0.05635 0.06668 -0.03371
O9 0.00354 -0.02792 -0.00730
O10 0.00164 0.00073 0.00285
O11 -0.00143 0.00048 0.00262
O12 -0.01215 -0.03080 0.00850
O13 0.08800 0.32819 0.05011
O14 -0.00078 0.00800 -0.00020
O15 0.00047 0.00000 -0.00299
O16 -0.00120 0.06946 0.02998
O17 -0.00161 -0.01093 0.00189
O18 -0.00045 -0.00088 -0.00096
O19 -0.00006 0.00002 -0.00102
O20 -0.00026 -0.00031 0.00106
O21 0.00006 0.00094 0.00241
O22 -0.00104 0.00089 -0.00054
O23 -0.00005 0.00013 -0.00060
O24 -0.00008 -0.00013 0.00085
O25 -0.00016 0.00031 0.00080
O26 0.00024 0.00033 -0.00098
O27 -0.00023 -0.00072 -0.00146
O28 0.00096 -0.00186 0.00050
O29 -0.00143 0.00012 0.00195
O30 0.00106 -0.00069 -0.00129
O31 0.00027 0.00029 -0.00080
O32 -0.00011 -0.00060 0.00064
O33 -0.00442 0.00397 0.00282
O34 0.00024 0.00007 -0.00159
O35 0.00094 0.00148 -0.00102
O36 0.00059 0.00057 0.00270
Si1 0.00046 0.00289 0.00072
Si2 0.00311 0.04839 0.00603
Si3 0.03937 -0.71406 -0.00697
Si4 -0.00127 -0.00446 0.00860
Si5 -0.01032 0.12300 -0.00203
Si6 0.00142 -0.01187 -0.01495
Si7 -0.00347 0.01327 0.01759
Si8 -0.02706 0.04065 -0.04303
Si9 0.00034 0.00274 -0.00449
Si10 -0.00017 -0.00107 0.00175
Si11 0.00024 0.00050 0.00150
Si12 0.00006 0.00022 -0.00201
Ge1 -0.00084 -0.00164 0.00103
Ge2 0.00039 0.00152 -0.00067
Ge3 0.00008 -0.00042 -0.00113
Ge4 0.00020 -0.00007 0.00087
Sn1 0.00436 -0.01486 -0.00781
Sn2 -0.00040 -0.00007 0.00204
Sn3 0.00004 0.00166 0.00287
Sn4 0.00446 0.00568 0.01500

Si3 moved by 0.00075 -0.01498 0.00000; energy -69521.216730
O1 0.15880 -0.15950 0.03019
O2 -0.00315 0.00018 0.00587
O3 -0.00160 0.00670 0.00171
O4 -0.02082 0.02989 -0.00823
O5 -0.00277 0.02483 0.01939
O6 -0.00403 0.00246 -0.02541
O7 0.00008 0.00004 0.00384
O8 -0.05715 -0.06827 0.03543
O9 -0.00343 0.02939 0.00864
O10 -0.00184 -0.00065 -0.00421
O11 0.00210 0.00132 -0.00357
O12 0.01154 0.02895 -0.00751
O13 -0.09977 -0.36136 -0.05643
O14 0.00065 -0.00831 0.00016
O15 0.00091 -0.00080 0.00240
O16 -0.00115 -0.06985 -0.03205
O17 0.00141 0.01007 0.00158
O18 0.00067 0.00181 -0.00260
O19 -0.00008 0.00008 -0.00107
O20 -0.00027 -0.00042 0.00098
O21 0.00041 0.00059 0.00074
O22 -0.00100 0.00089 -0.00064
O23 0.00003 0.00000 -0.00079
O24 0.00010 0.00000 0.00054
O25 0.00030 -0.00041 0.00129
O26 0.00029 0.00040 -0.00106
O27 -0.00024 -0.00081 -0.00170
O28 0.00108 0.00007 0.00067
O29 -0.00066 0.00130 0.00081
O30 0.00103 -0.00074 -0.00148
O31 0.00029 0.00035 -0.00085
O32 -0.00045 -0.00004 0.00100
O33 0.00385 -0.00419 0.00048
O34 0.00031 0.00019 -0.00167
O35 0.00053 0.00081 -0.00113
O36 -0.00210 -0.00292 -0.00054
Si1 -0.00062 -0.00617 0.00463
Si2 -0.00283 -0.04523 -0.01129
Si3 -0.01162 0.74443 0.01544
Si4 0.00129 0.00581 -0.00659
Si5 0.00922 -0.12273 0.00119
Si6 -0.00083 0.01046 0.01555
Si7 0.00502 -0.01120 -0.01867
Si8 0.02525 -0.04325 0.04381
Si9 -0.00005 -0.00075 0.00059
Si10 -0.00014 -0.00091 0.00215
Si11 0.00023 0.00051 0.00187
Si12 -0.00053 -0.00122 -0.00136
Ge1 -0.00084 -0.00175 0.00118
Ge2 0.00129 0.00186 -0.00153
Ge3 -0.00045 0.00061 -0.00090
Ge4 0.00017 -0.00012 0.00116
Sn1 -0.00300 0.01315 0.00437
Sn2 -0.00090 0.00192 0.00128
Sn3 -0.00043 -0.00081 0.00231
Sn4 -0.00412 -0.00666 -0.01999

Si3 moved by -0.00078 -0.00143 0.01491; energy -69521.216947
O1 0.06031 -0.03107 0.07324
O2 -0.00074 -0.00347 -0.00294
O3 -0.00075 0.00229 -0.00405
O4 0.00518 0.00073 0.01611
O5 -0.00107 0.00492 0.01362
O6 0.00382 0.00583 -0.01237
O7 -0.00168 -0.00142 -0.00297
O8 -0.15875 -0.04542 0.19259
O9 0.00078 0.03434 0.02496
O10 -0.00261 0.00159 -0.00861
O11 0.00266 0.00357 -0.00765
O12 -0.00328 -0.00555 0.01690
O13 0.00678 0.00920 0.05603
O14 -0.00118 -0.00572 -0.00768
O15 -0.00148 -0.00234 -0.00913
O16 0.09643 0.03058 0.35107
O17 -0.01301 -0.01606 0.02299
O18 0.00315 0.00431 -0.00922
O19 -0.00247 0.00127 -0.00758
O20 0.00204 0.00080 -0.00543
O21 0.00076 -0.00094 -0.00611
O22 -0.00324 0.00042 -0.00645
O23 0.00116 -0.00194 -0.01283
O24 0.00114 -0.00197 -0.01107
O25 -0.00236 0.00058 -0.00588
O26 0.00250 0.00155 -0.00729
O27 0.00017 -0.00268 -0.00915
O28 -0.00215 -0.00071 -0.00510
O29 0.00137 0.00219 -0.00416
O30 0.00277 -0.00003 -0.00734
O31 0.00014 -0.00109 -0.00578
O32 -0.00052 -0.00214 -0.00397
O33 -0.00166 -0.00326 -0.00779
O34 -0.00187 -0.00033 -0.01136
O35 0.00342 0.00408 -0.00858
O36 0.00397 0.00823 -0.00840
Si1 -0.00086 -0.00800 0.01653
Si2 0.00588 -0.00355 -0.05127
Si3 0.00873 0.05210 -0.71088
Si4 0.00108 0.00877 0.01399
Si5 -0.00407 0.00347 -0.02723
Si6 0.00042 0.00014 0.02353
Si7 0.00484 0.00062 -0.00498
Si8 -0.03160 -0.06299 0.00179
Si9 -0.00129 -0.00226 0.01156
Si10 -0.00107 -0.00201 0.01551
Si11 0.00087 0.00345 0.01637
Si12 0.00035 0.00210 0.01147
Ge1 0.00026 -0.00188 0.01510
Ge2 0.00192 0.00225 0.01192
Ge3 -0.00159 -0.00103 0.01442
Ge4 -0.00133 -0.00120 0.01607
Sn1 0.01963 -0.01858 0.02037
Sn2 -0.00157 0.00126 0.01066
Sn3 -0.00079 -0.00062 0.01097
Sn4 0.00046 0.03763 0.01546

Si3 moved by 0.00078 0.00143 -0.01491; energy -69521.217083
O1 -0.05635 0.03088 -0.07038
O2 -0.00010 0.00331 0.00219
O3 0.00049 -0.00355 0.00272
O4 -0.00489 -0.00088 -0.01469
O5 0.00117 -0.00469 -0.01266
O6 -0.00382 -0.00612 0.01097
O7 -0.00020 0.00022 0.00160
O8 0.17359 0.04944 -0.20008
O9 -0.00062 -0.03307 -0.02377
O10 0.00241 -0.00155 0.00728
O11 -0.00200 -0.00180 0.00671
O12 0.00259 0.00366 -0.01585
O13 -0.00571 -0.00535 -0.05508
O14 0.00108 0.00547 0.00768
O15 0.00286 0.00156 0.00853
O16 -0.08572 -0.02450 -0.32093
O17 0.01273 0.01508 -0.01929
O18 -0.00292 -0.00340 0.00565
O19 0.00234 -0.00116 0.00551
O20 -0.00257 -0.00154 0.00750
O21 -0.00029 0.00247 0.00925
O22 0.00120 0.00136 0.00528
O23 -0.00118 0.00207 0.01145
O24 -0.00112 0.00184 0.01246
O25 0.00251 -0.00070 0.00796
O26 -0.00198 -0.00083 0.00525
O27 -0.00064 0.00115 0.00600
O28 0.00418 -0.00105 0.00628
O29 -0.00346 -0.00075 0.00692
O30 -0.00068 -0.00140 0.00459
O31 0.00042 0.00174 0.00414
O32 -0.00003 0.00151 0.00563
O33 0.00117 0.00298 0.01119
O34 0.00243 0.00060 0.00811
O35 -0.00195 -0.00180 0.00644
O36 -0.00545 -0.01045 0.01048
Si1 0.00069 0.00482 -0.01117
Si2 -0.00570 0.00681 0.04578
Si3 -0.03857 -0.06507 0.68443
Si4 -0.00108 -0.00757 -0.01195
Si5 0.00352 -0.00190 0.02671
Si6 0.00017 -0.00148 -0.02299
Si7 -0.00336 0.00144 0.00423
Si8 0.03038 0.06103 -0.00041
Si9 0.00158 0.00419 -0.01543
Si10 0.00077 0.00004 -0.01162
Si11 -0.00040 -0.00244 -0.01300
Si12 -0.00082 -0.00312 -0.01486
Ge1 -0.00195 -0.00151 -0.01290
Ge2 -0.00025 0.00115 -0.01416
Ge3 0.00122 0.00123 -0.01646
Ge4 0.00170 0.00101 -0.01404
Sn1 -0.01808 0.01674 -0.02353
Sn2 0.00028 0.00058 -0.00736
Sn3 0.00040 0.00148 -0.00579
Sn4 0.00000 -0.03816 -0.02051

Si5 moved by 0.01500 0.00000 0.00001; energy -69521.217004
O1 -0.00224 0.00336 0.00050
O2 0.00074 0.00154 0.00074
O3 0.00047 -0.00188 -0.00341
O4 0.32298 -0.01471 0.11847
O5 0.04361 0.01199 0.02302
O6 -0.00033 0.00078 -0.00057
O7 -0.00113 -0.00146 -0.00007
O8 0.00687 0.00518 -0.00120
O9 -0.01883 0.01278 0.00387
O10 -0.00016 -0.00006 -0.00098
O11 0.00035 0.00094 -0.00077
O12 0.15020 0.09118 -0.12274
O13 0.06295 -0.08312 0.00954
O14 -0.00052 -0.00035 -0.00063
O15 0.00041 -0.00054 -0.00004
O16 0.00267 0.00457 0.00621
O17 -0.01277 0.01404 -0.00699
O18 0.00033 0.00068 -0.00235
O19 -0.00014 0.00010 -0.00125
O20 -0.00020 -0.00041 0.00073
O21 0.00049 0.00081 0.00061
O22 -0.00110 0.00086 -0.00081
O23 0.00005 -0.00003 -0.00121
O24 -0.00007 -0.00006 0.00051
O25 0.00006 -0.00034 0.00077
O26 0.00032 0.00041 -0.00122
O27 -0.00024 -0.00081 -0.00185
O28 0.00097 -0.00041 0.00008
O29 -0.00086 0.00111 0.00211
O30 0.00111 -0.00070 -0.00161
O31 0.00028 0.00025 -0.00100
O32 -0.00056 -0.00051 0.00082
O33 0.00251 -0.00222 0.00099
O34 0.00020 0.00015 -0.00196
O35 0.00082 0.00121 -0.00133
O36 0.00079 -0.00171 -0.00217
Si1 -0.00005 -0.00160 0.00349
Si2 0.15554 -0.03088 0.00586
Si3 -0.00738 -0.01085 -0.00618
Si4 0.00259 0.00188 0.00138
Si5 -0.70622 -0.00118 -0.02793
Si6 0.00042 -0.00083 0.00100
Si7 -0.00074 -0.00228 -0.00503
Si8 0.00214 -0.00445 0.00080
Si9 -0.00198 -0.00146 -0.00025
Si10 -0.00019 -0.00102 0.00244
Si11 0.00026 0.00065 0.00227
Si12 0.00068 -0.00026 -0.00153
Ge1 -0.00081 -0.00169 0.00159
Ge2 0.00126 0.00207 -0.00064
Ge3 -0.00037 0.00030 -0.00032
Ge4 0.00018 -0.00018 0.00150
Sn1 0.00344 0.00899 0.00484
Sn2 -0.00074 0.00102 0.00189
Sn3 -0.00024 0.00020 0.00288
Sn4 -0.00783 -0.00106 -0.00287

Si5 moved by -0.01500 0.00000 -0.00001; energy -69521.217156
O1 0.00400 -0.00202 0.00082
O2 -0.00149 -0.00169 -0.00142
O3 -0.00069 0.00062 0.00204
O4 -0.29068 0.01169 -0.10271
O5 -0.04283 -0.01020 -0.01829
O6 0.00023 -0.00107 -0.00053
O7 -0.00079 0.00025 -0.00135
O8 -0.00591 -0.00489 0.00189
O9 0.01894 -0.01125 -0.00254
O10 -0.00002 0.00012 -0.00036
O11 0.00031 0.00084 -0.00017
O12 -0.15728 -0.10076 0.13351
O13 -0.06111 0.08243 -0.00939
O14 0.00039 0.00007 0.00061
O15 0.00096 -0.00025 -0.00054
O16 -0.00400 -0.00369 -0.00555
O17 0.01234 -0.01497 0.01049
O18 -0.00010 0.00024 -0.00123
O19 0.00001 0.00000 -0.00083
O20 -0.00032 -0.00032 0.00131
O21 -0.00002 0.00073 0.00254
O22 -0.00094 0.00091 -0.00037
O23 -0.00007 0.00017 -0.00019
O24 0.00009 -0.00007 0.00089
O25 0.00007 0.00023 0.00132
O26 0.00020 0.00032 -0.00081
O27 -0.00023 -0.00072 -0.00131
O28 0.00107 -0.00137 0.00110
O29 -0.00123 0.00032 0.00066
O30 0.00098 -0.00073 -0.00115
O31 0.00028 0.00040 -0.00064
O32 0.00000 -0.00013 0.00082
O33 -0.00304 0.00193 0.00227
O34 0.00036 0.00012 -0.00130
O35 0.00066 0.00107 -0.00081
O36 -0.00224 -0.00057 0.00431
Si1 -0.00011 -0.00162 0.00188
Si2 -0.15454 0.03308 -0.00987
Si3 0.00730 0.00946 0.00422
Si4 -0.00252 -0.00061 0.00058
Si5 0.67704 0.01349 -0.00186
Si6 0.00017 -0.00056 -0.00048
Si7 0.00210 0.00436 0.00421
Si8 -0.00353 0.00218 0.00005
Si9 0.00228 0.00343 -0.00365
Si10 -0.00011 -0.00096 0.00146
Si11 0.00021 0.00035 0.00111
Si12 -0.00115 -0.00074 -0.00185
Ge1 -0.00088 -0.00170 0.00063
Ge2 0.00043 0.00132 -0.00157
Ge3 0.00000 -0.00011 -0.00172
Ge4 0.00019 -0.00001 0.00053
Sn1 -0.00218 -0.01081 -0.00813
Sn2 -0.00055 0.00082 0.00142
Sn3 -0.00015 0.00065 0.00231
Sn4 0.00815 0.00020 -0.00234

Si5 moved by -0.00075 0.01498 0.00000; energy -69521.216514
O1 0.01387 -0.03166 0.00320
O2 0.00901 0.01085 -0.00664
O3 0.00211 -0.00775 -0.00927
O4 -0.05151 0.06735 -0.01453
O5 0.01044 0.11403 0.12976
O6 -0.00121 -0.00714 0.00475
O7 -0.00725 0.00494 -0.01368
O8 -0.02016 -0.03130 0.00902
O9 -0.00032 -0.02509 -0.00515
O10 0.00113 -0.00222 0.00035
O11 -0.00116 -0.00106 0.00000
O12 0.08709 0.11540 -0.08892
O13 -0.09371 0.39106 -0.03487
O14 0.00128 0.00292 0.00347
O15 -0.00045 0.00094 -0.00260
O16 -0.00948 -0.02510 -0.02583
O17 -0.00879 -0.01250 0.01269
O18 0.00068 0.00000 -0.00359
O19 -0.00041 0.00025 -0.00194
O20 0.00005 -0.00027 -0.00002
O21 0.00056 0.00079 -0.00007
O22 -0.00135 0.00073 -0.00146
O23 0.00017 -0.00024 -0.00258
O24 0.00014 -0.00018 -0.00062
O25 -0.00030 -0.00054 -0.00027
O26 0.00055 0.00053 -0.00185
O27 -0.00021 -0.00098 -0.00258
O28 0.00026 0.00022 0.00000
O29 0.00005 0.00213 0.00117
O30 0.00128 -0.00067 -0.00220
O31 0.00027 0.00004 -0.00154
O32 -0.00061 -0.00103 0.00043
O33 0.00248 -0.00532 -0.00085
O34 -0.00026 0.00034 -0.00293
O35 0.00124 0.00167 -0.00199
O36 0.00222 0.00473 -0.00355
Si1 -0.00005 0.00476 0.00714
Si2 0.01779 0.03199 -0.02298
Si3 0.01625 0.12415 0.01465
Si4 0.00228 -0.01051 0.00089
Si5 0.03661 -0.77408 0.00847
Si6 0.00017 0.00219 -0.00577
Si7 -0.01090 -0.00385 0.03782
Si8 -0.00087 0.04659 -0.00468
Si9 -0.00130 -0.00335 0.00138
Si10 -0.00028 -0.00103 0.00369
Si11 0.00036 0.00107 0.00385
Si12 0.00002 -0.00033 -0.00114
Ge1 -0.00070 -0.00170 0.00307
Ge2 0.00145 0.00267 0.00056
Ge3 -0.00035 0.00005 0.00145
Ge4 0.00005 -0.00038 0.00300
Sn1 0.00354 -0.00420 0.00981
Sn2 -0.00063 0.00007 0.00275
Sn3 -0.00011 0.00050 0.00434
Sn4 -0.00104 0.01951 -0.00361

Si5 moved by 0.00075 -0.01498 0.00000; energy -69521.216706
O1 -0.01206 0.03318 -0.00185
O2 -0.00982 -0.01100 0.00587
O3 -0.00235 0.00645 0.00794
O4 0.04865 -0.06605 0.01472
O5 -0.01092 -0.11364 -0.13373
O6 0.00112 0.00684 -0.00579
O7 0.00533 -0.00612 0.01220
O8 0.02092 0.03137 -0.00828
O9 0.00052 0.02615 0.00634
O10 -0.00131 0.00229 -0.00167
O11 0.00181 0.00284 -0.00092
O12 -0.09181 -0.11774 0.09387
O13 0.08325 -0.35164 0.03105
O14 -0.00140 -0.00314 -0.00347
O15 0.00181 -0.00172 0.00198
O16 0.00804 0.02574 0.02627
O17 0.00846 0.01134 -0.00907
O18 -0.00046 0.00091 0.00002
O19 0.00027 -0.00015 -0.00016
O20 -0.00058 -0.00045 0.00205
O21 -0.00009 0.00075 0.00322
O22 -0.00069 0.00105 0.00027
O23 -0.00019 0.00037 0.00118
O24 -0.00012 0.00004 0.00200
O25 0.00042 0.00044 0.00235
O26 -0.00002 0.00020 -0.00019
O27 -0.00026 -0.00056 -0.00058
O28 0.00177 -0.00201 0.00117
O29 -0.00214 -0.00070 0.00160
O30 0.00081 -0.00076 -0.00056
O31 0.00029 0.00060 -0.00011
O32 0.00005 0.00038 0.00120
O33 -0.00306 0.00507 0.00410
O34 0.00081 -0.00007 -0.00035
O35 0.00024 0.00062 -0.00016
O36 -0.00366 -0.00696 0.00570
Si1 -0.00011 -0.00796 -0.00178
Si2 -0.01757 -0.02808 0.01795
Si3 -0.01656 -0.12420 -0.01672
Si4 -0.00226 0.01171 0.00118
Si5 -0.01847 0.73381 -0.00281
Si6 0.00043 -0.00362 0.00622
Si7 0.01237 0.00607 -0.03879
Si8 -0.00058 -0.04868 0.00548
Si9 0.00160 0.00532 -0.00530
Si10 -0.00002 -0.00095 0.00023
Si11 0.00012 -0.00006 -0.00046
Si12 -0.00049 -0.00066 -0.00224
Ge1 -0.00098 -0.00169 -0.00084
Ge2 0.00024 0.00072 -0.00275
Ge3 -0.00002 0.00012 -0.00347
Ge4 0.00032 0.00019 -0.00095
Sn1 -0.00217 0.00221 -0.01311
Sn2 -0.00066 0.00177 0.00058
Sn3 -0.00027 0.00037 0.00086
Sn4 0.00143 -0.02029 -0.00150

Si5 moved by -0.00078 -0.00143 0.01491; energy -69521.216751
O1 0.00268 0.00389 0.01210
O2 0.01503 0.00948 -0.01887
O3 0.00558 -0.01707 -0.01857
O4 0.12095 -0.01678 0.10089
O5 0.01509 0.12071 0.31336
O6 -0.00320 -0.00063 0.01384
O7 -0.00901 0.00353 -0.02128
O8 -0.00126 0.00407 0.01189
O9 0.00534 0.02625 0.03891
O10 0.00050 -0.00128 -0.00228
O11 -0.00117 0.00007 -0.00263
O12 -0.15656 -0.11801 0.20410
O13 0.01337 -0.06147 0.06302
O14 0.00043 0.00928 -0.00209
O15 -0.00250 0.00021 -0.01428
O16 0.00567 0.00577 0.02052
O17 0.00784 0.01420 -0.00342
O18 0.00275 0.00156 -0.00945
O19 -0.00259 0.00134 -0.00786
O20 0.00190 0.00066 -0.00503
O21 0.00086 -0.00174 -0.00725
O22 -0.00329 0.00027 -0.00654
O23 0.00118 -0.00212 -0.01276
O24 0.00132 -0.00207 -0.01196
O25 -0.00197 0.00105 -0.00499
O26 0.00262 0.00167 -0.00754
O27 0.00018 -0.00279 -0.00929
O28 -0.00122 -0.00036 -0.00551
O29 0.00097 0.00165 -0.00586
O30 0.00276 -0.00007 -0.00732
O31 0.00015 -0.00109 -0.00588
O32 -0.00036 -0.00085 -0.00413
O33 -0.00279 0.00021 -0.00680
O34 -0.00230 -0.00004 -0.01157
O35 0.00388 0.00468 -0.00855
O36 -0.00358 -0.00363 -0.00856
Si1 -0.00017 0.00638 0.01715
Si2 -0.03335 -0.05233 -0.03038
Si3 -0.00415 -0.01378 -0.02954
Si4 0.00072 -0.01345 0.02281
Si5 0.03068 0.09210 -0.72653
Si6 0.00104 -0.00686 -0.00425
Si7 -0.01745 0.01728 0.08873
Si8 0.00461 -0.00689 -0.03128
Si9 -0.00066 -0.00043 0.01562
Si10 -0.00109 -0.00184 0.01546
Si11 0.00096 0.00353 0.01637
Si12 -0.00002 0.00126 0.01434
Ge1 0.00024 -0.00200 0.01553
Ge2 0.00164 0.00119 0.01208
Ge3 -0.00215 0.00006 0.01431
Ge4 -0.00139 -0.00127 0.01671
Sn1 0.00015 0.01152 0.00014
Sn2 -0.00104 -0.00107 0.01118
Sn3 -0.00034 0.00108 0.01230
Sn4 0.00249 -0.01504 0.00088

Si5 moved by 0.00078 0.00143 -0.01491; energy -69521.216685
O1 -0.00085 -0.00256 -0.01075
O2 -0.01602 -0.00968 0.01831
O3 -0.00578 0.01586 0.01717
O4 -0.11926 0.01687 -0.10103
O5 -0.01731 -0.13543 -0.33767
O6 0.00313 0.00029 -0.01511
O7 0.00714 -0.00469 0.01997
O8 0.00218 -0.00381 -0.01125
O9 -0.00506 -0.02505 -0.03772
O10 -0.00070 0.00133 0.00091
O11 0.00183 0.00171 0.00166
O12 0.14349 0.10671 -0.19468
O13 -0.01291 0.05906 -0.06200
O14 -0.00056 -0.00964 0.00206
O15 0.00387 -0.00101 0.01373
O16 -0.00698 -0.00492 -0.01973
O17 -0.00820 -0.01521 0.00719
O18 -0.00251 -0.00063 0.00585
O19 0.00246 -0.00124 0.00578
O20 -0.00243 -0.00140 0.00708
O21 -0.00038 0.00327 0.01038
O22 0.00126 0.00151 0.00536
O23 -0.00121 0.00224 0.01138
O24 -0.00130 0.00195 0.01335
O25 0.00212 -0.00116 0.00708
O26 -0.00210 -0.00095 0.00549
O27 -0.00066 0.00125 0.00613
O28 0.00325 -0.00139 0.00668
O29 -0.00304 -0.00020 0.00860
O30 -0.00067 -0.00137 0.00456
O31 0.00040 0.00174 0.00424
O32 -0.00020 0.00022 0.00578
O33 0.00224 -0.00049 0.01010
O34 0.00285 0.00031 0.00831
O35 -0.00240 -0.00240 0.00641
O36 0.00200 0.00126 0.01059
Si1 0.00002 -0.00962 -0.01174
Si2 0.03331 0.05542 0.02467
Si3 0.00414 0.01236 0.02746
Si4 -0.00065 0.01482 -0.02089
Si5 -0.01815 -0.06272 0.74466
Si6 -0.00046 0.00555 0.00488
Si7 0.01895 -0.01601 -0.09050
Si8 -0.00609 0.00483 0.03231
Si9 0.00095 0.00235 -0.01942
Si10 0.00079 -0.00013 -0.01156
Si11 -0.00049 -0.00252 -0.01300
Si12 -0.00046 -0.00230 -0.01770
Ge1 -0.00192 -0.00139 -0.01331
Ge2 0.00004 0.00220 -0.01433
Ge3 0.00177 0.00016 -0.01634
Ge4 0.00176 0.00108 -0.01468
Sn1 0.00122 -0.01326 -0.00360
Sn2 -0.00026 0.00293 -0.00787
Sn3 -0.00006 -0.00025 -0.00711
Sn4 -0.00208 0.01415 -0.00615

Si7 moved by 0.01500 0.00000 0.00001; energy -69521.217280
O1 -0.00004 0.00103 -0.00056
O2 0.20282 0.16086 -0.00759
O3 0.07500 -0.09782 -0.03496
O4 0.00701 0.00164 0.00598
O5 0.07180 0.00488 -0.10056
O6 -0.00173 -0.00234 -0.00397
O7 0.19267 -0.05763 0.12114
O8 0.00148 -0.00002 -0.00281
O9 -0.00201 -0.00106 -0.00358
O10 -0.00472 0.00398 0.00054
O11 0.00825 0.00533 0.00380
O12 -0.00415 -0.00205 0.00368
O13 0.00035 0.00905 0.00278
O14 -0.01777 0.01017 0.00205
O15 -0.01821 0.00306 0.01034
O16 -0.00028 0.00114 -0.00030
O17 -0.00048 -0.00167 0.00192
O18 -0.00275 -0.00092 0.00837
O19 0.00006 -0.00010 -0.00070
O20 -0.00046 -0.00047 0.00156
O21 0.00020 0.00096 0.00225
O22 -0.00098 0.00101 0.00014
O23 -0.00010 0.00027 0.00038
O24 -0.00010 0.00011 0.00166
O25 0.00027 -0.00015 0.00160
O26 0.00004 0.00024 -0.00047
O27 -0.00029 -0.00050 -0.00089
O28 0.00119 -0.00088 0.00106
O29 -0.00118 0.00065 0.00192
O30 0.00106 -0.00052 -0.00087
O31 0.00035 0.00034 -0.00034
O32 -0.00027 -0.00024 0.00124
O33 -0.00014 -0.00007 0.00247
O34 -0.00003 0.00041 -0.00048
O35 0.00171 0.00171 -0.00067
O36 -0.00084 -0.00122 0.00172
Si1 -0.00244 -0.01616 -0.02121
Si2 0.00178 0.00711 -0.00007
Si3 -0.00375 -0.00509 0.00250
Si4 0.15287 -0.01729 -0.02447
Si5 -0.00168 -0.01098 -0.01972
Si6 0.00313 -0.00075 0.00571
Si7 -0.66532 0.00272 0.04825
Si8 0.00485 0.00093 0.00420
Si9 0.00020 0.00106 -0.00317
Si10 0.00009 -0.00142 0.00083
Si11 0.00004 0.00019 0.00010
Si12 -0.00026 -0.00069 -0.00293
Ge1 -0.00103 -0.00140 -0.00009
Ge2 0.00075 0.00173 -0.00229
Ge3 -0.00004 0.00015 -0.00233
Ge4 0.00043 -0.00007 -0.00021
Sn1 0.00092 -0.00157 -0.00218
Sn2 -0.00471 0.00045 -0.00045
Sn3 0.00634 0.00170 0.00277
Sn4 0.00014 0.00016 -0.00309

Si7 moved by -0.01500 0.00000 -0.00001; energy -69521.217247
O1 0.00188 0.00022 0.00188
O2 -0.18926 -0.14567 0.00502
O3 -0.07671 0.09581 0.03337
O4 -0.00674 -0.00172 -0.00462
O5 -0.07014 -0.00458 0.10191
O6 0.00164 0.00214 0.00286
O7 -0.21101 0.06370 -0.13644
O8 -0.00059 0.00025 0.00351
O9 0.00228 0.00232 0.00475
O10 0.00461 -0.00397 -0.00189
O11 -0.00767 -0.00356 -0.00475
O12 0.00341 0.00024 -0.00268
O13 -0.00024 -0.00867 -0.00271
O14 0.01779 -0.01035 -0.00209
O15 0.01942 -0.00382 -0.01096
O16 -0.00110 -0.00034 0.00089
O17 0.00026 0.00074 0.00162
O18 0.00302 0.00184 -0.01202
O19 -0.00019 0.00020 -0.00140
O20 -0.00006 -0.00026 0.00047
O21 0.00027 0.00058 0.00090
O22 -0.00106 0.00077 -0.00132
O23 0.00008 -0.00014 -0.00178
O24 0.00012 -0.00024 -0.00028
O25 -0.00013 0.00005 0.00049
O26 0.00048 0.00048 -0.00157
O27 -0.00018 -0.00104 -0.00226
O28 0.00084 -0.00090 0.00011
O29 -0.00091 0.00078 0.00084
O30 0.00103 -0.00091 -0.00190
O31 0.00021 0.00030 -0.00130
O32 -0.00029 -0.00040 0.00040
O33 -0.00042 -0.00020 0.00079
O34 0.00059 -0.00014 -0.00279
O35 -0.00023 0.00058 -0.00148
O36 -0.00063 -0.00106 0.00042
Si1 0.00221 0.01297 0.02655
Si2 -0.00160 -0.00380 -0.00516
Si3 0.00373 0.00376 -0.00451
Si4 -0.15295 0.01979 0.02551
Si5 0.00115 0.01240 0.01913
Si6 -0.00253 -0.00073 -0.00530
Si7 0.66888 -0.02396 -0.03216
Si8 -0.00635 -0.00312 -0.00321
Si9 0.00010 0.00091 -0.00072
Si10 -0.00039 -0.00056 0.00308
Si11 0.00044 0.00081 0.00329
Si12 -0.00021 -0.00031 -0.00043
Ge1 -0.00065 -0.00199 0.00232
Ge2 0.00093 0.00166 0.00008
Ge3 -0.00033 0.00004 0.00031
Ge4 -0.00006 -0.00012 0.00225
Sn1 0.00037 -0.00028 -0.00113
Sn2 0.00339 0.00139 0.00378
Sn3 -0.00673 -0.00086 0.00242
Sn4 0.00025 -0.00102 -0.00209

Si7 moved by -0.00075 0.01498 0.00000; energy -69521.216968
O1 0.00340 -0.00401 0.00486
O2 0.15374 0.18048 -0.00714
O3 -0.09638 0.32609 0.09015
O4 -0.00071 0.00342 -0.00062
O5 0.00215 0.04951 -0.01881
O6 -0.00220 -0.01476 0.00450
O7 -0.09604 0.08229 -0.04759
O8 -0.00304 -0.00853 0.00339
O9 0.00124 0.00399 0.00971
O10 0.00930 -0.02436 -0.00533
O11 -0.01412 -0.01932 -0.01046
O12 0.00211 0.00099 -0.00016
O13 -0.00044 0.00003 -0.00396
O14 -0.00028 -0.03585 0.00654
O15 0.00280 0.00089 0.03098
O16 -0.00048 -0.00118 0.00083
O17 -0.00079 0.00031 0.00359
O18 0.01172 0.00672 -0.03430
O19 0.00011 0.00046 -0.00044
O20 -0.00029 -0.00039 0.00111
O21 0.00025 0.00077 0.00168
O22 -0.00041 0.00005 -0.00104
O23 -0.00007 -0.00001 -0.00067
O24 -0.00001 -0.00002 0.00114
O25 0.00012 -0.00012 0.00116
O26 0.00022 0.00037 -0.00078
O27 -0.00029 -0.00103 -0.00125
O28 0.00107 -0.00076 0.00078
O29 -0.00106 0.00078 0.00150
O30 0.00031 -0.00171 -0.00134
O31 0.00041 0.00080 -0.00094
O32 -0.00029 -0.00023 0.00096
O33 0.00004 -0.00050 0.00176
O34 -0.00073 0.00364 -0.00061
O35 -0.00204 -0.00303 0.00086
O36 -0.00082 -0.00120 0.00104
Si1 -0.00454 0.06306 0.08035
Si2 0.00033 -0.00741 -0.00833
Si3 -0.00014 0.01177 -0.00037
Si4 0.01334 0.04433 -0.05490
Si5 -0.00352 -0.00399 0.01667
Si6 -0.00320 0.04674 -0.00158
Si7 0.03571 -0.70223 -0.03308
Si8 0.00099 0.01166 -0.01831
Si9 0.00016 0.00082 -0.00205
Si10 -0.00005 0.00158 0.00072
Si11 0.00063 0.00082 0.00266
Si12 -0.00029 -0.00072 -0.00215
Ge1 -0.00106 -0.00256 0.00099
Ge2 0.00083 0.00171 -0.00143
Ge3 -0.00020 0.00023 -0.00122
Ge4 0.00005 0.00000 0.00041
Sn1 0.00049 -0.00020 -0.00148
Sn2 -0.00143 0.00735 -0.00687
Sn3 -0.00690 -0.01747 0.00220
Sn4 0.00029 -0.00007 -0.00335

Si7 moved by 0.00075 -0.01498 0.00000; energy -69521.216804
O1 -0.00154 0.00524 -0.00359
O2 -0.14338 -0.17426 0.00538
O3 0.10816 -0.35710 -0.10481
O4 0.00098 -0.00347 0.00208
O5 -0.00101 -0.04891 0.01612
O6 0.00221 0.01454 -0.00568
O7 0.09334 -0.08501 0.04529
O8 0.00391 0.00874 -0.00278
O9 -0.00099 -0.00292 -0.00852
O10 -0.00942 0.02423 0.00400
O11 0.01480 0.02115 0.00961
O12 -0.00283 -0.00281 0.00122
O13 0.00057 0.00044 0.00395
O14 0.00027 0.03578 -0.00650
O15 -0.00153 -0.00157 -0.03170
O16 -0.00091 0.00197 -0.00029
O17 0.00056 -0.00127 -0.00002
O18 -0.01157 -0.00583 0.03083
O19 -0.00025 -0.00035 -0.00165
O20 -0.00023 -0.00034 0.00092
O21 0.00022 0.00077 0.00148
O22 -0.00163 0.00173 -0.00013
O23 0.00005 0.00015 -0.00073
O24 0.00003 -0.00011 0.00025
O25 0.00001 0.00002 0.00093
O26 0.00031 0.00036 -0.00126
O27 -0.00018 -0.00050 -0.00191
O28 0.00097 -0.00102 0.00040
O29 -0.00104 0.00065 0.00126
O30 0.00178 0.00028 -0.00142
O31 0.00015 -0.00016 -0.00071
O32 -0.00026 -0.00041 0.00068
O33 -0.00060 0.00023 0.00150
O34 0.00127 -0.00335 -0.00266
O35 0.00352 0.00533 -0.00300
O36 -0.00065 -0.00108 0.00110
Si1 0.00479 -0.06687 -0.07567
Si2 -0.00015 0.01080 0.00297
Si3 0.00010 -0.01312 -0.00151
Si4 -0.01325 -0.04353 0.05674
Si5 0.00300 0.00508 -0.01741
Si6 0.00370 -0.04820 0.00196
Si7 -0.05830 0.72988 0.05211
Si8 -0.00253 -0.01366 0.01948
Si9 0.00014 0.00115 -0.00185
Si10 -0.00026 -0.00355 0.00317
Si11 -0.00015 0.00018 0.00071
Si12 -0.00018 -0.00028 -0.00123
Ge1 -0.00062 -0.00083 0.00123
Ge2 0.00085 0.00168 -0.00079
Ge3 -0.00017 -0.00004 -0.00081
Ge4 0.00032 -0.00019 0.00163
Sn1 0.00081 -0.00167 -0.00182
Sn2 0.00016 -0.00556 0.01020
Sn3 0.00656 0.01839 0.00305
Sn4 0.00011 -0.00076 -0.00183

Si7 moved by -0.00078 -0.00143 0.01491; energy -69521.216323
O1 0.00238 0.00145 0.00633
O2 -0.06413 -0.04203 0.07141
O3 -0.03202 0.07818 0.08693
O4 -0.01341 -0.00224 -0.01927
O5 -0.11412 -0.02666 0.41678
O6 -0.00192 0.00768 0.03461
O7 0.12593 -0.04857 0.14381
O8 -0.00486 -0.00106 0.01069
O9 -0.00223 0.01806 0.00493
O10 0.00470 -0.00306 0.00460
O11 -0.00489 -0.00432 0.00394
O12 0.00835 0.00404 -0.01796
O13 0.00108 -0.03294 -0.01054
O14 -0.00371 0.02155 0.00733
O15 -0.00268 0.00581 -0.00952
O16 -0.00314 -0.00254 -0.00390
O17 0.00460 0.00712 -0.00786
O18 0.00345 -0.00434 -0.00657
O19 -0.00297 0.00156 -0.00881
O20 0.00234 0.00101 -0.00626
O21 0.00072 -0.00154 -0.00726
O22 -0.00365 0.00003 -0.00738
O23 0.00130 -0.00230 -0.01450
O24 0.00137 -0.00238 -0.01328
O25 -0.00269 0.00138 -0.00649
O26 0.00291 0.00180 -0.00839
O27 0.00021 -0.00294 -0.01012
O28 -0.00148 -0.00141 -0.00620
O29 0.00088 0.00145 -0.00564
O30 0.00303 0.00002 -0.00800
O31 0.00016 -0.00142 -0.00662
O32 -0.00043 -0.00182 -0.00494
O33 -0.00277 -0.00044 -0.00959
O34 -0.00318 0.00055 -0.01270
O35 0.00523 0.00595 -0.00940
O36 0.00182 0.00142 -0.00757
Si1 -0.00542 0.03422 0.01791
Si2 -0.00283 -0.01686 0.01366
Si3 0.00808 0.01691 -0.00373
Si4 0.01394 -0.04449 0.00635
Si5 -0.00481 0.03978 0.09279
Si6 0.00087 -0.01028 -0.03213
Si7 0.08697 0.02889 -0.79641
Si8 0.00248 -0.02104 -0.03667
Si9 -0.00083 0.00002 0.01393
Si10 -0.00120 -0.00191 0.01684
Si11 0.00112 0.00413 0.01833
Si12 0.00045 0.00277 0.01545
Ge1 0.00036 -0.00191 0.01761
Ge2 0.00209 0.00138 0.01512
Ge3 -0.00201 -0.00104 0.01648
Ge4 -0.00152 -0.00152 0.01863
Sn1 -0.00093 0.00164 0.00758
Sn2 -0.00224 -0.00531 0.01322
Sn3 -0.00001 0.00205 0.01594
Sn4 -0.00071 -0.00445 0.00650

Si7 moved by 0.00078 0.00143 -0.01491; energy -69521.216550
O1 -0.00050 -0.00021 -0.00493
O2 0.06138 0.04042 -0.07050
O3 0.03161 -0.07933 -0.08632
O4 0.01354 0.00217 0.02049
O5 0.10103 0.02555 -0.37707
O6 0.00183 -0.00799 -0.03562
O7 -0.13595 0.04991 -0.14810
O8 0.00569 0.00126 -0.00991
O9 0.00243 -0.01673 -0.00361
O10 -0.00486 0.00304 -0.00607
O11 0.00551 0.00608 -0.00502
O12 -0.00907 -0.00584 0.01906
O13 -0.00093 0.03305 0.01050
O14 0.00364 -0.02171 -0.00744
O15 0.00391 -0.00664 0.00870
O16 0.00177 0.00332 0.00453
O17 -0.00483 -0.00802 0.01141
O18 -0.00323 0.00541 0.00289
O19 0.00284 -0.00145 0.00673
O20 -0.00287 -0.00174 0.00830
O21 -0.00024 0.00307 0.01041
O22 0.00162 0.00175 0.00620
O23 -0.00133 0.00242 0.01311
O24 -0.00134 0.00226 0.01467
O25 0.00282 -0.00148 0.00857
O26 -0.00238 -0.00107 0.00635
O27 -0.00068 0.00141 0.00695
O28 0.00352 -0.00037 0.00737
O29 -0.00297 -0.00002 0.00840
O30 -0.00093 -0.00145 0.00523
O31 0.00040 0.00206 0.00497
O32 -0.00013 0.00118 0.00658
O33 0.00221 0.00017 0.01285
O34 0.00374 -0.00029 0.00944
O35 -0.00377 -0.00368 0.00725
O36 -0.00330 -0.00371 0.00970
Si1 0.00523 -0.03779 -0.01207
Si2 0.00310 0.02004 -0.01895
Si3 -0.00803 -0.01809 0.00162
Si4 -0.01397 0.04587 -0.00377
Si5 0.00375 -0.03819 -0.09219
Si6 -0.00028 0.00889 0.03268
Si7 -0.06145 -0.02659 0.75483
Si8 -0.00399 0.01885 0.03734
Si9 0.00113 0.00195 -0.01782
Si10 0.00090 -0.00007 -0.01293
Si11 -0.00065 -0.00313 -0.01494
Si12 -0.00092 -0.00378 -0.01882
Ge1 -0.00205 -0.00148 -0.01539
Ge2 -0.00041 0.00201 -0.01733
Ge3 0.00164 0.00123 -0.01851
Ge4 0.00189 0.00134 -0.01659
Sn1 0.00223 -0.00348 -0.01089
Sn2 0.00096 0.00722 -0.00991
Sn3 -0.00036 -0.00122 -0.01075
Sn4 0.00109 0.00359 -0.01169

Si9 moved by 0.01500 0.00000 0.00001; energy -69521.217406
O1 0.00126 0.00051 0.00102
O2 -0.00056 -0.00015 0.00006
O3 -0.00017 -0.00046 -0.00020
O4 -0.00012 0.00073 0.00203
O5 0.00027 0.00034 0.00108
O6 -0.00013 -0.00007 0.00026
O7 -0.00078 -0.00069 -0.00026
O8 0.00019 0.00001 0.00095
O9 -0.00017 0.00069 0.00128
O10 0.00003 0.00005 -0.00032
O11 0.00025 0.00082 -0.00012
O12 0.00003 -0.00064 -0.00106
O13 0.00039 0.00041 0.00050
O14 -0.00006 -0.00004 0.00031
O15 0.00085 -0.00038 0.00027
O16 -0.00106 -0.00188 0.00134
O17 -0.00196 0.00005 0.00341
O18 -0.00007 0.00028 -0.00136
O19 0.00064 -0.00033 0.00034
O20 -0.00227 -0.00069 0.00065
O21 0.04347 0.01032 0.01917
O22 -0.00113 0.00106 -0.00050
O23 0.00152 -0.00211 -0.00363
O24 -0.01718 -0.00097 0.01299
O25 -0.00057 0.00102 0.00198
O26 -0.00089 -0.00067 -0.00091
O27 -0.00082 0.00027 0.00021
O28 0.12252 -0.12989 0.02361
O29 0.27492 0.10199 0.03477
O30 0.00126 -0.00060 -0.00148
O31 0.00029 -0.00045 -0.00065
O32 -0.01572 -0.01531 0.00620
O33 -0.00123 -0.00290 0.00048
O34 0.00054 0.00004 -0.00113
O35 0.00060 0.00108 -0.00056
O36 0.06439 0.05581 -0.08351
Si1 -0.00003 -0.00155 0.00189
Si2 0.00323 0.00222 -0.00268
Si3 -0.00048 -0.00048 -0.00245
Si4 -0.00003 0.00062 0.00009
Si5 -0.00241 -0.00085 -0.00132
Si6 0.00026 -0.00083 -0.00067
Si7 0.00081 0.00105 -0.00143
Si8 -0.00052 -0.00092 -0.00055
Si9 -0.64355 -0.04483 0.03324
Si10 -0.00037 -0.00169 0.00090
Si11 0.00049 0.00116 0.00225
Si12 0.15532 0.02232 -0.02536
Ge1 -0.00167 -0.00105 0.00017
Ge2 0.00947 0.00345 0.00548
Ge3 -0.00309 -0.00584 -0.01051
Ge4 0.00219 0.00064 -0.00018
Sn1 0.01927 0.01070 -0.01271
Sn2 -0.00064 0.00094 0.00108
Sn3 -0.00017 0.00055 0.00212
Sn4 -0.00662 -0.00291 -0.00656

Si9 moved by -0.01500 0.00000 -0.00001; energy -69521.217259
O1 0.00060 0.00072 0.00032
O2 -0.00030 -0.00005 -0.00077
O3 -0.00010 -0.00075 -0.00109
O4 0.00032 -0.00082 -0.00070
O5 -0.00019 -0.00003 0.00006
O6 0.00005 -0.00024 -0.00141
O7 -0.00108 -0.00054 -0.00108
O8 0.00067 0.00019 -0.00024
O9 0.00044 0.00052 0.00001
O10 -0.00022 0.00002 -0.00102
O11 0.00041 0.00097 -0.00082
O12 -0.00070 -0.00115 0.00200
O13 -0.00026 -0.00013 -0.00048
O14 -0.00007 -0.00024 -0.00034
O15 0.00052 -0.00042 -0.00087
O16 -0.00029 0.00270 -0.00077
O17 0.00175 -0.00096 0.00016
O18 0.00030 0.00064 -0.00221
O19 -0.00079 0.00044 -0.00246
O20 0.00180 0.00006 0.00140
O21 -0.04368 -0.01067 -0.01861
O22 -0.00090 0.00071 -0.00067
O23 -0.00160 0.00228 0.00231
O24 0.01735 0.00090 -0.01190
O25 0.00064 -0.00120 0.00005
O26 0.00145 0.00142 -0.00114
O27 0.00037 -0.00183 -0.00338
O28 -0.11550 0.11820 -0.02041
O29 -0.30734 -0.11501 -0.03492
O30 0.00083 -0.00083 -0.00127
O31 0.00027 0.00111 -0.00099
O32 0.01542 0.01471 -0.00446
O33 0.00070 0.00266 0.00277
O34 0.00001 0.00023 -0.00214
O35 0.00087 0.00120 -0.00159
O36 -0.06800 -0.05887 0.08644
Si1 -0.00014 -0.00168 0.00347
Si2 -0.00309 0.00102 -0.00270
Si3 0.00048 -0.00081 0.00043
Si4 0.00004 0.00066 0.00193
Si5 0.00184 0.00226 0.00080
Si6 0.00033 -0.00057 0.00123
Si7 0.00071 0.00102 0.00050
Si8 -0.00101 -0.00115 0.00149
Si9 0.67245 0.07510 -0.03466
Si10 0.00008 -0.00027 0.00301
Si11 -0.00002 -0.00018 0.00110
Si12 -0.15656 -0.02504 0.02243
Ge1 0.00000 -0.00237 0.00206
Ge2 -0.00793 -0.00001 -0.00772
Ge3 0.00301 0.00598 0.00846
Ge4 -0.00195 -0.00082 0.00240
Sn1 -0.01815 -0.01240 0.00928
Sn2 -0.00065 0.00091 0.00224
Sn3 -0.00022 0.00030 0.00308
Sn4 0.00702 0.00211 0.00144

Si9 moved by -0.00075 0.01498 0.00000; energy -69521.217182
O1 0.00165 -0.00142 0.00181
O2 -0.00055 -0.00008 0.00009
O3 -0.00019 -0.00046 -0.00028
O4 -0.00101 0.00480 0.00235
O5 0.00038 0.00071 0.00116
O6 0.00000 -0.00035 0.00010
O7 -0.00078 -0.00065 -0.00024
O8 0.00000 -0.00057 0.00106
O9 0.00049 0.00033 -0.00156
O10 0.00006 0.00004 -0.00034
O11 0.00024 0.00078 -0.00017
O12 0.00143 0.00248 -0.00163
O13 -0.00047 0.00084 0.00128
O14 -0.00005 -0.00007 0.00034
O15 0.00094 -0.00038 0.00033
O16 0.00803 -0.01325 -0.00149
O17 -0.00057 -0.00115 -0.00563
O18 -0.00018 0.00010 -0.00138
O19 0.00089 0.00012 0.00292
O20 -0.00480 -0.01430 0.00010
O21 0.00754 0.12169 0.12806
O22 -0.00172 0.00039 -0.00184
O23 0.00313 -0.00489 -0.01199
O24 0.00485 0.01509 0.03181
O25 0.01119 -0.01695 0.00080
O26 -0.00195 -0.00003 0.00429
O27 -0.00234 0.00333 -0.00199
O28 -0.12640 0.21048 -0.03027
O29 0.11587 0.09651 0.00863
O30 0.00185 -0.00090 -0.00308
O31 0.00023 -0.00441 -0.00055
O32 0.00464 -0.03429 0.00770
O33 0.00358 -0.01869 0.00107
O34 0.00056 -0.00015 0.00078
O35 0.00110 0.00181 -0.00159
O36 0.04768 0.17464 -0.19372
Si1 -0.00002 -0.00147 0.00200
Si2 0.00050 -0.00596 0.00594
Si3 0.00117 0.00114 -0.00397
Si4 -0.00002 0.00056 0.00001
Si5 -0.00263 -0.00368 -0.00217
Si6 0.00027 -0.00074 -0.00055
Si7 0.00083 0.00087 -0.00141
Si8 -0.00120 0.00150 -0.00020
Si9 -0.03551 -0.67984 0.09178
Si10 -0.00085 -0.00239 0.00281
Si11 0.00039 0.00689 0.00800
Si12 -0.03947 0.01886 -0.05824
Ge1 0.00033 0.00165 -0.00383
Ge2 0.00503 0.04628 -0.00007
Ge3 -0.01665 0.05029 0.03934
Ge4 0.00722 -0.00985 -0.01134
Sn1 0.01218 0.02471 -0.01980
Sn2 -0.00090 0.00007 0.00088
Sn3 -0.00042 0.00122 0.00191
Sn4 -0.00558 0.02872 0.01196

Si9 moved by 0.00075 -0.01498 0.00000; energy -69521.217102
O1 0.00022 0.00266 -0.00046
O2 -0.00031 -0.00013 -0.00079
O3 -0.00008 -0.00075 -0.00100
O4 0.00122 -0.00490 -0.00103
O5 -0.00030 -0.00040 -0.00001
O6 -0.00008 0.00004 -0.00122
O7 -0.00108 -0.00058 -0.00109
O8 0.00085 0.00077 -0.00033
O9 -0.00023 0.00087 0.00287
O10 -0.00024 0.00004 -0.00099
O11 0.00042 0.00101 -0.00076
O12 -0.00210 -0.00430 0.00257
O13 0.00060 -0.00054 -0.00125
O14 -0.00008 -0.00021 -0.00036
O15 0.00044 -0.00042 -0.00091
O16 -0.00946 0.01415 0.00217
O17 0.00031 0.00017 0.00924
O18 0.00040 0.00082 -0.00218
O19 -0.00101 -0.00003 -0.00499
O20 0.00432 0.01365 0.00187
O21 -0.00617 -0.11793 -0.11770
O22 -0.00032 0.00140 0.00066
O23 -0.00322 0.00511 0.01066
O24 -0.00490 -0.01523 -0.03044
O25 -0.01100 0.01681 0.00116
O26 0.00246 0.00073 -0.00633
O27 0.00187 -0.00486 -0.00112
O28 0.14346 -0.22824 0.03556
O29 -0.11971 -0.09381 -0.00613
O30 0.00024 -0.00053 0.00033
O31 0.00033 0.00506 -0.00110
O32 -0.00501 0.03344 -0.00599
O33 -0.00424 0.01839 0.00221
O34 0.00000 0.00041 -0.00404
O35 0.00037 0.00047 -0.00054
O36 -0.04576 -0.17384 0.18550
Si1 -0.00014 -0.00177 0.00334
Si2 -0.00033 0.00927 -0.01134
Si3 -0.00121 -0.00245 0.00189
Si4 0.00003 0.00072 0.00199
Si5 0.00205 0.00508 0.00164
Si6 0.00032 -0.00066 0.00108
Si7 0.00069 0.00120 0.00046
Si8 -0.00032 -0.00357 0.00110
Si9 0.01783 0.69110 -0.09713
Si10 0.00055 0.00040 0.00107
Si11 0.00007 -0.00591 -0.00463
Si12 0.03921 -0.01970 0.05501
Ge1 -0.00202 -0.00502 0.00605
Ge2 -0.00337 -0.04277 -0.00205
Ge3 0.01623 -0.05010 -0.04055
Ge4 -0.00688 0.00972 0.01335
Sn1 -0.01062 -0.02672 0.01622
Sn2 -0.00040 0.00178 0.00242
Sn3 0.00003 -0.00036 0.00327
Sn4 0.00605 -0.02960 -0.01723

Si9 moved by -0.00078 -0.00143 0.01491; energy -69521.216385
O1 -0.00143 0.00341 -0.00554
O2 0.00195 0.00106 -0.00685
O3 0.00053 -0.00325 -0.00778
O4 -0.00017 -0.00358 -0.00611
O5 0.00086 -0.00166 -0.01237
O6 0.00091 -0.00146 -0.01260
O7 -0.00340 0.00059 -0.00720
O8 0.00287 0.00164 -0.00581
O9 0.00024 -0.00246 -0.00462
O10 -0.00198 -0.00014 -0.00586
O11 0.00153 0.00194 -0.00575
O12 -0.00188 -0.00412 -0.00434
O13 0.00036 -0.00019 -0.00547
O14 -0.00015 -0.00134 -0.00479
O15 -0.00144 -0.00113 -0.00908
O16 -0.00749 0.01105 -0.00527
O17 -0.00091 -0.00490 0.00431
O18 0.00270 0.00298 -0.00832
O19 -0.00217 0.00168 -0.00652
O20 -0.00911 -0.02089 0.00830
O21 0.01445 0.11735 0.26411
O22 -0.00261 -0.00027 -0.00525
O23 0.00357 -0.00882 -0.01094
O24 -0.00034 0.00913 0.00470
O25 0.01957 -0.01661 0.02112
O26 0.00175 0.00389 -0.00751
O27 -0.00082 -0.00280 -0.01015
O28 0.03555 -0.04822 0.06500
O29 -0.00391 -0.00579 0.06135
O30 0.00206 -0.00069 -0.00661
O31 0.00057 -0.00099 -0.00389
O32 0.00027 0.00253 0.01073
O33 0.00578 0.01394 0.03430
O34 -0.00159 0.00011 -0.01002
O35 0.00330 0.00369 -0.00791
O36 -0.07916 -0.19805 0.35376
Si1 -0.00085 -0.00235 0.01490
Si2 -0.00024 0.01055 0.00298
Si3 -0.00051 -0.00335 0.01261
Si4 0.00070 0.00049 0.01475
Si5 0.00172 0.00463 0.01785
Si6 0.00078 0.00106 0.01412
Si7 -0.00048 0.00089 0.01547
Si8 -0.00185 -0.00258 0.01531
Si9 0.06736 0.14612 -0.76679
Si10 -0.00113 0.00001 0.01472
Si11 0.00143 0.00467 0.01319
Si12 -0.00029 -0.02477 -0.02561
Ge1 -0.00114 -0.00425 0.01302
Ge2 -0.00267 0.00891 -0.04303
Ge3 -0.02615 0.06212 0.01340
Ge4 0.00402 -0.00545 0.01829
Sn1 -0.01755 -0.04344 0.00984
Sn2 -0.00134 0.00041 0.00949
Sn3 -0.00054 -0.00025 0.01006
Sn4 -0.00156 -0.00105 -0.01568

Si9 moved by 0.00078 0.00143 -0.01491; energy -69521.216369
O1 0.00329 -0.00218 0.00684
O2 -0.00281 -0.00126 0.00614
O3 -0.00079 0.00204 0.00649
O4 0.00034 0.00351 0.00748
O5 -0.00078 0.00197 0.01354
O6 -0.00099 0.00115 0.01144
O7 0.00154 -0.00182 0.00586
O8 -0.00201 -0.00144 0.00650
O9 0.00003 0.00370 0.00592
O10 0.00178 0.00021 0.00452
O11 -0.00087 -0.00015 0.00480
O12 0.00126 0.00237 0.00532
O13 -0.00022 0.00041 0.00549
O14 0.00003 0.00105 0.00476
O15 0.00282 0.00034 0.00848
O16 0.00610 -0.01025 0.00578
O17 0.00071 0.00407 -0.00080
O18 -0.00248 -0.00205 0.00475
O19 0.00203 -0.00157 0.00443
O20 0.00860 0.02027 -0.00621
O21 -0.01235 -0.10255 -0.24352
O22 0.00058 0.00205 0.00409
O23 -0.00366 0.00896 0.00967
O24 0.00039 -0.00915 -0.00309
O25 -0.01936 0.01641 -0.01907
O26 -0.00124 -0.00312 0.00541
O27 0.00034 0.00123 0.00697
O28 -0.03461 0.04762 -0.06502
O29 0.00537 0.00890 -0.05847
O30 0.00002 -0.00075 0.00387
O31 -0.00001 0.00167 0.00225
O32 -0.00075 -0.00329 -0.00893
O33 -0.00637 -0.01422 -0.03112
O34 0.00215 0.00016 0.00674
O35 -0.00183 -0.00141 0.00576
O36 0.08761 0.21817 -0.37904
Si1 0.00068 -0.00089 -0.00953
Si2 0.00038 -0.00742 -0.00834
Si3 0.00051 0.00212 -0.01456
Si4 -0.00069 0.00080 -0.01272
Si5 -0.00232 -0.00319 -0.01850
Si6 -0.00018 -0.00245 -0.01356
Si7 0.00201 0.00118 -0.01641
Si8 0.00034 0.00047 -0.01435
Si9 -0.08143 -0.18363 0.77400
Si10 0.00083 -0.00196 -0.01080
Si11 -0.00096 -0.00369 -0.00986
Si12 -0.00021 0.02370 0.02151
Ge1 -0.00058 0.00081 -0.01076
Ge2 0.00431 -0.00544 0.04083
Ge3 0.02584 -0.06141 -0.01523
Ge4 -0.00357 0.00526 -0.01612
Sn1 0.01907 0.04195 -0.01324
Sn2 0.00004 0.00144 -0.00617
Sn3 0.00015 0.00109 -0.00486
Sn4 0.00192 0.00018 0.01065

Si11 moved by 0.01500 0.00000 0.00001; energy -69521.217019
O1 0.00082 0.00067 0.00037
O2 -0.00035 -0.00016 -0.00070
O3 0.00018 -0.00068 -0.00174
O4 0.00000 -0.00005 0.00040
O5 0.00012 0.00003 -0.00012
O6 -0.00011 -0.00019 -0.00094
O7 -0.00096 -0.00085 -0.00090
O8 0.00053 0.00016 0.00006
O9 0.00015 0.00050 0.00030
O10 -0.00024 0.00051 -0.00125
O11 0.00049 0.00133 0.00023
O12 -0.00027 -0.00085 0.00019
O13 0.00006 0.00005 -0.00023
O14 -0.00029 -0.00033 -0.00016
O15 0.00266 -0.00185 -0.00079
O16 -0.00077 0.00037 -0.00011
O17 0.00000 -0.00038 0.00146
O18 0.00102 -0.00025 -0.00529
O19 -0.00259 0.00340 -0.00110
O20 -0.00081 0.00061 0.00306
O21 0.00158 -0.00050 -0.00155
O22 0.30907 0.00080 0.12318
O23 0.04198 0.01426 0.01744
O24 -0.00010 0.00144 0.00081
O25 -0.00049 -0.00017 0.00120
O26 0.00694 0.00562 -0.00237
O27 -0.01818 0.01024 0.00313
O28 0.00095 -0.00112 0.00020
O29 -0.00101 0.00075 0.00107
O30 0.15907 0.08943 -0.13790
O31 0.06681 -0.08510 0.01912
O32 -0.00066 -0.00042 0.00000
O33 -0.00057 -0.00024 0.00208
O34 0.00412 0.00178 0.00364
O35 -0.01265 0.01458 -0.00846
O36 -0.00052 -0.00085 0.00038
Si1 -0.00229 -0.00407 0.00441
Si2 0.00004 0.00158 -0.00206
Si3 0.00003 -0.00063 -0.00035
Si4 0.00036 0.00095 0.00166
Si5 -0.00027 0.00082 0.00048
Si6 0.00122 -0.00040 0.00058
Si7 0.00056 0.00141 0.00047
Si8 -0.00079 -0.00109 0.00116
Si9 0.00041 0.00117 -0.00070
Si10 0.15614 -0.03308 0.00769
Si11 -0.70437 -0.01564 -0.01986
Si12 -0.00024 -0.00067 -0.00100
Ge1 -0.01246 -0.00489 -0.00585
Ge2 0.00372 0.00299 -0.00005
Ge3 -0.00154 -0.00612 -0.01148
Ge4 0.00355 -0.00336 0.00199
Sn1 0.00057 -0.00122 -0.00130
Sn2 -0.00656 -0.00058 0.00171
Sn3 0.00587 0.01056 0.01010
Sn4 0.00006 -0.00028 -0.00229

Si11 moved by -0.01500 0.00000 -0.00001; energy -69521.217142
O1 0.00104 0.00055 0.00097
O2 -0.00050 -0.00005 -0.00001
O3 -0.00044 -0.00053 0.00045
O4 0.00019 -0.00003 0.00094
O5 -0.00004 0.00028 0.00126
O6 0.00003 -0.00012 -0.00020
O7 -0.00091 -0.00038 -0.00044
O8 0.00033 0.00005 0.00065
O9 0.00011 0.00071 0.00100
O10 0.00005 -0.00043 -0.00009
O11 0.00017 0.00046 -0.00116
O12 -0.00039 -0.00094 0.00075
O13 0.00007 0.00023 0.00025
O14 0.00016 0.00005 0.00013
O15 -0.00127 0.00105 0.00019
O16 -0.00061 0.00042 0.00071
O17 -0.00023 -0.00054 0.00211
O18 -0.00078 0.00117 0.00172
O19 0.00235 -0.00317 -0.00100
O20 0.00036 -0.00130 -0.00093
O21 -0.00106 0.00201 0.00465
O22 -0.28061 -0.00022 -0.10931
O23 -0.04141 -0.01243 -0.01560
O24 0.00010 -0.00156 0.00060
O25 0.00057 0.00010 0.00079
O26 -0.00633 -0.00483 0.00032
O27 0.01755 -0.01141 -0.00622
O28 0.00109 -0.00066 0.00098
O29 -0.00109 0.00068 0.00170
O30 -0.16393 -0.09834 0.14590
O31 -0.06457 0.08520 -0.02063
O32 0.00009 -0.00021 0.00165
O33 0.00000 -0.00002 0.00121
O34 -0.00351 -0.00146 -0.00687
O35 0.01393 -0.01233 0.00626
O36 -0.00095 -0.00144 0.00176
Si1 0.00212 0.00082 0.00095
Si2 0.00012 0.00166 -0.00330
Si3 -0.00004 -0.00065 -0.00166
Si4 -0.00035 0.00033 0.00036
Si5 -0.00032 0.00057 -0.00103
Si6 -0.00062 -0.00100 -0.00004
Si7 0.00096 0.00066 -0.00140
Si8 -0.00073 -0.00098 -0.00024
Si9 -0.00010 0.00082 -0.00319
Si10 -0.15569 0.03013 -0.00236
Si11 0.67875 0.02485 -0.00735
Si12 -0.00024 -0.00033 -0.00240
Ge1 0.01059 0.00141 0.00812
Ge2 -0.00192 0.00039 -0.00223
Ge3 0.00089 0.00629 0.00948
Ge4 -0.00299 0.00296 -0.00004
Sn1 0.00072 -0.00063 -0.00201
Sn2 0.00521 0.00241 0.00161
Sn3 -0.00627 -0.00970 -0.00489
Sn4 0.00033 -0.00058 -0.00290

Si11 moved by -0.00075 0.01498 0.00000; energy -69521.216712
O1 0.00039 0.00092 -0.00072
O2 0.00007 0.00003 -0.00183
O3 0.00024 -0.00100 -0.00277
O4 -0.00032 -0.00020 -0.00048
O5 0.00028 -0.00021 -0.00221
O6 0.00015 -0.00037 -0.00296
O7 -0.00145 -0.00088 -0.00209
O8 0.00092 0.00037 -0.00098
O9 0.00024 0.00013 -0.00080
O10 -0.00094 0.00100 -0.00165
O11 0.00118 0.00263 -0.00124
O12 -0.00009 -0.00073 -0.00063
O13 0.00007 -0.00023 -0.00103
O14 -0.00025 -0.00081 -0.00088
O15 0.00199 -0.00409 -0.00335
O16 -0.00148 0.00066 -0.00147
O17 0.00052 0.00014 0.00057
O18 0.00345 0.00531 -0.00642
O19 0.00961 -0.02779 0.00091
O20 0.00937 0.01138 -0.00349
O21 0.00317 -0.00589 -0.00723
O22 -0.03760 0.06632 -0.01096
O23 0.01075 0.13356 0.13750
O24 -0.00212 -0.00677 0.00645
O25 -0.00555 0.00504 -0.01262
O26 -0.01730 -0.02527 0.00739
O27 -0.00056 -0.02170 -0.00630
O28 0.00247 -0.00343 0.00152
O29 -0.00268 -0.00119 0.00197
O30 0.08437 0.10397 -0.08987
O31 -0.09324 0.36512 -0.06574
O32 0.00170 0.00318 0.00533
O33 -0.00145 0.00143 -0.00050
O34 -0.00822 -0.01879 -0.02302
O35 -0.00618 -0.00926 0.00897
O36 -0.00027 -0.00159 -0.00084
Si1 -0.00135 -0.00551 0.00667
Si2 -0.00009 0.00158 -0.00028
Si3 0.00012 -0.00064 0.00194
Si4 0.00053 0.00137 0.00372
Si5 -0.00015 0.00127 0.00281
Si6 0.00049 -0.00053 0.00208
Si7 0.00046 0.00131 0.00316
Si8 -0.00095 -0.00126 0.00370
Si9 0.00081 0.00743 0.00285
Si10 0.01573 0.02141 -0.01932
Si11 0.02383 -0.74725 0.02739
Si12 -0.00040 0.00215 -0.00793
Ge1 0.02029 0.10897 0.01074
Ge2 0.00287 -0.01054 -0.00178
Ge3 -0.01647 -0.00685 0.03529
Ge4 0.00139 0.04519 -0.00282
Sn1 0.00102 -0.00094 0.00068
Sn2 -0.00192 0.01806 0.00218
Sn3 0.00230 -0.00472 0.01170
Sn4 0.00027 -0.00151 -0.00131

Si11 moved by 0.00075 -0.01498 0.00000; energy -69521.216884
O1 0.00147 0.00031 0.00205
O2 -0.00092 -0.00023 0.00111
O3 -0.00050 -0.00021 0.00147
O4 0.00051 0.00013 0.00181
O5 -0.00020 0.00052 0.00334
O6 -0.00023 0.00005 0.00180
O7 -0.00042 -0.00034 0.00074
O8 -0.00005 -0.00016 0.00168
O9 0.00003 0.00108 0.00208
O10 0.00074 -0.00094 0.00031
O11 -0.00052 -0.00084 0.00030
O12 -0.00056 -0.00106 0.00156
O13 0.00006 0.00050 0.00105
O14 0.00012 0.00052 0.00084
O15 -0.00063 0.00331 0.00273
O16 0.00010 0.00013 0.00205
O17 -0.00073 -0.00106 0.00299
O18 -0.00319 -0.00434 0.00285
O19 -0.00979 0.02823 -0.00291
O20 -0.00988 -0.01204 0.00553
O21 -0.00264 0.00734 0.01033
O22 0.03225 -0.06356 0.00840
O23 -0.01145 -0.13540 -0.14689
O24 0.00215 0.00666 -0.00497
O25 0.00562 -0.00510 0.01455
O26 0.01780 0.02592 -0.00944
O27 0.00000 0.02004 0.00307
O28 -0.00042 0.00165 -0.00033
O29 0.00057 0.00261 0.00081
O30 -0.08524 -0.10499 0.09013
O31 0.08319 -0.32897 0.05637
O32 -0.00225 -0.00377 -0.00367
O33 0.00088 -0.00169 0.00373
O34 0.00873 0.01897 0.01969
O35 0.00756 0.01132 -0.01106
O36 -0.00120 -0.00071 0.00298
Si1 0.00118 0.00227 -0.00132
Si2 0.00025 0.00166 -0.00506
Si3 -0.00013 -0.00064 -0.00393
Si4 -0.00052 -0.00009 -0.00166
Si5 -0.00044 0.00013 -0.00333
Si6 0.00011 -0.00085 -0.00152
Si7 0.00106 0.00075 -0.00406
Si8 -0.00057 -0.00081 -0.00274
Si9 -0.00050 -0.00541 -0.00673
Si10 -0.01595 -0.02268 0.02349
Si11 -0.00550 0.71168 -0.00965
Si12 -0.00007 -0.00320 0.00447
Ge1 -0.02214 -0.11118 -0.00876
Ge2 -0.00116 0.01384 -0.00041
Ge3 0.01602 0.00709 -0.03738
Ge4 -0.00100 -0.04547 0.00470
Sn1 0.00028 -0.00090 -0.00398
Sn2 0.00063 -0.01615 0.00121
Sn3 -0.00263 0.00542 -0.00652
Sn4 0.00013 0.00065 -0.00387

Si11 moved by -0.00078 -0.00143 0.01491; energy -69521.216919
O1 -0.00170 0.00194 -0.00621
O2 0.00183 0.00086 -0.00660
O3 0.00077 -0.00390 -0.00925
O4 -0.00192 -0.00033 -0.00480
O5 0.00113 -0.00153 -0.01235
O6 0.00115 -0.00155 -0.01408
O7 -0.00303 0.00034 -0.00681
O8 0.00295 0.00141 -0.00642
O9 0.00079 -0.00208 -0.00686
O10 -0.00213 0.00112 -0.00639
O11 0.00216 0.00198 -0.00728
O12 0.00094 0.00020 -0.00503
O13 0.00000 -0.00129 -0.00500
O14 -0.00025 -0.00055 -0.00476
O15 -0.00024 -0.00218 -0.00791
O16 -0.00322 -0.00015 -0.00892
O17 0.00285 0.00251 -0.00503
O18 -0.00255 -0.00178 -0.01085
O19 0.00040 0.00555 0.01076
O20 0.01210 0.00768 -0.01188
O21 0.00487 -0.01081 -0.01029
O22 0.12501 -0.01042 0.10490
O23 0.00738 0.12712 0.26926
O24 -0.00364 -0.00188 0.01188
O25 -0.00451 0.00183 -0.01391
O26 -0.00016 0.00482 0.00892
O27 0.00580 0.02283 0.03884
O28 0.00122 -0.00204 -0.00116
O29 -0.00210 0.00034 -0.00018
O30 -0.16685 -0.11423 0.21717
O31 0.02354 -0.08917 0.07148
O32 0.00026 0.00789 -0.00106
O33 -0.00290 0.00083 -0.00983
O34 0.00804 0.00304 0.01994
O35 0.00912 0.01816 -0.00725
O36 0.00115 -0.00010 -0.00495
Si1 -0.00081 -0.00273 0.01966
Si2 -0.00076 0.00085 0.01003
Si3 0.00074 -0.00079 0.01339
Si4 0.00061 0.00026 0.01387
Si5 0.00025 0.00281 0.01432
Si6 0.00037 -0.00019 0.01617
Si7 -0.00080 0.00189 0.01578
Si8 -0.00200 -0.00153 0.01715
Si9 0.00064 0.00668 0.00971
Si10 -0.03434 -0.05893 -0.02678
Si11 0.03938 0.10222 -0.70580
Si12 0.00047 -0.00684 -0.00465
Ge1 -0.00906 -0.01655 -0.02853
Ge2 0.00198 -0.00972 0.01757
Ge3 -0.02255 0.01790 0.06855
Ge4 0.00932 -0.00171 -0.02875
Sn1 0.00056 -0.00016 0.00724
Sn2 -0.00005 -0.01276 0.00270
Sn3 -0.00245 0.01544 0.00487
Sn4 0.00022 -0.00262 0.00543

Si11 moved by 0.00078 0.00143 -0.01491; energy -69521.216835
O1 0.00356 -0.00071 0.00754
O2 -0.00270 -0.00107 0.00590
O3 -0.00102 0.00268 0.00793
O4 0.00211 0.00026 0.00614
O5 -0.00105 0.00183 0.01349
O6 -0.00123 0.00124 0.01292
O7 0.00117 -0.00158 0.00548
O8 -0.00209 -0.00121 0.00713
O9 -0.00052 0.00329 0.00814
O10 0.00193 -0.00102 0.00504
O11 -0.00148 -0.00018 0.00631
O12 -0.00160 -0.00199 0.00597
O13 0.00013 0.00157 0.00502
O14 0.00012 0.00028 0.00474
O15 0.00163 0.00137 0.00735
O16 0.00184 0.00094 0.00951
O17 -0.00308 -0.00343 0.00860
O18 0.00268 0.00263 0.00718
O19 -0.00057 -0.00533 -0.01280
O20 -0.01272 -0.00839 0.01403
O21 -0.00433 0.01234 0.01333
O22 -0.12477 0.01238 -0.10722
O23 -0.00909 -0.14160 -0.28983
O24 0.00367 0.00170 -0.01061
O25 0.00461 -0.00187 0.01598
O26 0.00074 -0.00405 -0.01102
O27 -0.00629 -0.02432 -0.04208
O28 0.00081 0.00024 0.00231
O29 0.00001 0.00108 0.00292
O30 0.15520 0.10335 -0.21011
O31 -0.02320 0.08907 -0.07179
O32 -0.00081 -0.00860 0.00270
O33 0.00233 -0.00110 0.01312
O34 -0.00740 -0.00274 -0.02301
O35 -0.00778 -0.01597 0.00531
O36 -0.00262 -0.00217 0.00707
Si1 0.00063 -0.00055 -0.01420
Si2 0.00093 0.00239 -0.01538
Si3 -0.00075 -0.00050 -0.01540
Si4 -0.00060 0.00102 -0.01188
Si5 -0.00085 -0.00141 -0.01486
Si6 0.00022 -0.00124 -0.01561
Si7 0.00231 0.00021 -0.01670
Si8 0.00047 -0.00054 -0.01620
Si9 -0.00033 -0.00470 -0.01355
Si10 0.03380 0.05682 0.03036
Si11 -0.02539 -0.07571 0.71951
Si12 -0.00096 0.00593 0.00137
Ge1 0.00737 0.01304 0.03071
Ge2 -0.00025 0.01317 -0.01989
Ge3 0.02230 -0.01852 -0.07135
Ge4 -0.00889 0.00152 0.03086
Sn1 0.00073 -0.00170 -0.01055
Sn2 -0.00124 0.01458 0.00054
Sn3 0.00211 -0.01450 0.00017
Sn4 0.00016 0.00177 -0.01062

Ge1 moved by 0.01500 0.00000 0.00001; energy -69521.218181
O1 0.00073 0.00071 0.00014
O2 -0.00017 0.00009 -0.00097
O3 -0.00003 -0.00078 -0.00104
O4 -0.00006 -0.00006 0.00025
O5 0.00013 0.00006 -0.00040
O6 -0.00003 -0.00033 -0.00156
O7 -0.00120 -0.00035 -0.00105
O8 0.00062 0.00019 -0.00017
O9 0.00018 0.00040 0.00008
O10 -0.00054 -0.00042 -0.00134
O11 0.00034 0.00044 -0.00043
O12 -0.00023 -0.00081 0.00004
O13 0.00006 0.00003 -0.00038
O14 0.00001 -0.00047 -0.00057
O15 0.00012 -0.00068 -0.00193
O16 -0.00091 0.00037 -0.00042
O17 0.00012 -0.00021 0.00128
O18 -0.00139 0.00204 -0.00211
O19 0.15238 -0.13063 -0.00752
O20 0.00064 0.00164 0.00026
O21 0.00104 -0.00117 0.00080
O22 0.00769 -0.00222 0.00376
O23 0.00221 -0.00715 -0.00781
O24 -0.01083 -0.00229 -0.00973
O25 -0.00031 0.00018 -0.00070
O26 0.14335 0.02710 -0.14555
O27 -0.01244 -0.01031 -0.00636
O28 -0.00030 -0.00195 0.00096
O29 -0.00024 0.00065 0.00064
O30 -0.00476 -0.00708 0.00263
O31 0.07855 0.11209 0.02876
O32 -0.00131 0.00022 -0.00055
O33 -0.00070 -0.00015 0.00074
O34 0.07030 0.00516 0.10212
O35 -0.00352 -0.00438 0.00263
O36 -0.00053 -0.00119 0.00078
Si1 -0.00075 -0.00081 0.00258
Si2 0.00003 0.00156 -0.00172
Si3 0.00005 -0.00064 0.00013
Si4 0.00004 0.00020 0.00207
Si5 -0.00026 0.00084 0.00085
Si6 0.00071 -0.00007 0.00118
Si7 0.00057 0.00081 0.00074
Si8 -0.00085 -0.00105 0.00174
Si9 -0.00068 0.00212 -0.00214
Si10 0.00857 0.00363 -0.00072
Si11 -0.01131 0.02125 -0.00523
Si12 0.00258 0.00166 -0.00019
Ge1 -0.54344 -0.03416 0.00185
Ge2 0.00318 0.00077 0.00061
Ge3 -0.00533 0.00073 0.00696
Ge4 0.11830 0.02039 0.02158
Sn1 0.00074 -0.00082 -0.00092
Sn2 -0.00934 0.01431 0.00386
Sn3 0.01805 -0.00876 0.01356
Sn4 0.00015 -0.00069 -0.00206

Ge1 moved by -0.01500 0.00000 -0.00001; energy -69521.218192
O1 0.00113 0.00052 0.00120
O2 -0.00069 -0.00030 0.00026
O3 -0.00024 -0.00044 -0.00026
O4 0.00025 -0.00001 0.00108
O5 -0.00005 0.00025 0.00153
O6 -0.00005 0.00002 0.00040
O7 -0.00066 -0.00089 -0.00030
O8 0.00024 0.00002 0.00088
O9 0.00008 0.00081 0.00120
O10 0.00035 0.00050 0.00000
O11 0.00033 0.00137 -0.00053
O12 -0.00043 -0.00098 0.00089
O13 0.00007 0.00024 0.00040
O14 -0.00014 0.00019 0.00054
O15 0.00133 -0.00015 0.00139
O16 -0.00047 0.00042 0.00100
O17 -0.00034 -0.00070 0.00228
O18 0.00168 -0.00111 -0.00147
O19 -0.16281 0.14263 0.00566
O20 -0.00115 -0.00235 0.00178
O21 -0.00057 0.00270 0.00234
O22 -0.00966 0.00403 -0.00491
O23 -0.00220 0.00722 0.00637
O24 0.01099 0.00221 0.01106
O25 0.00044 -0.00028 0.00278
O26 -0.13511 -0.02375 0.13283
O27 0.01180 0.00888 0.00320
O28 0.00233 0.00017 0.00021
O29 -0.00185 0.00078 0.00212
O30 0.00682 0.00561 -0.00533
O31 -0.07741 -0.11466 -0.03115
O32 0.00075 -0.00087 0.00219
O33 0.00014 -0.00012 0.00252
O34 -0.07052 -0.00459 -0.10267
O35 0.00500 0.00667 -0.00475
O36 -0.00094 -0.00109 0.00136
Si1 0.00060 -0.00245 0.00282
Si2 0.00013 0.00167 -0.00363
Si3 -0.00005 -0.00064 -0.00213
Si4 -0.00003 0.00109 -0.00004
Si5 -0.00033 0.00056 -0.00138
Si6 -0.00012 -0.00133 -0.00062
Si7 0.00095 0.00127 -0.00165
Si8 -0.00067 -0.00102 -0.00079
Si9 0.00098 -0.00014 -0.00174
Si10 -0.00884 -0.00565 0.00457
Si11 0.01174 -0.02009 0.00856
Si12 -0.00306 -0.00266 -0.00317
Ge1 0.54448 0.01790 0.00959
Ge2 -0.00149 0.00261 -0.00282
Ge3 0.00494 -0.00056 -0.00895
Ge4 -0.11790 -0.01943 -0.02030
Sn1 0.00055 -0.00102 -0.00238
Sn2 0.00806 -0.01253 -0.00068
Sn3 -0.01862 0.00963 -0.00823
Sn4 0.00024 -0.00016 -0.00312

Ge1 moved by -0.00075 0.01498 0.00000; energy -69521.217993
O1 0.00097 0.00058 0.00079
O2 -0.00043 0.00003 -0.00027
O3 -0.00034 -0.00029 0.00037
O4 0.00010 -0.00005 0.00079
O5 -0.00003 0.00028 0.00085
O6 -0.00015 -0.00024 -0.00022
O7 -0.00116 -0.00008 -0.00096
O8 0.00037 0.00005 0.00048
O9 0.00012 0.00069 0.00085
O10 0.00001 -0.00122 -0.00061
O11 -0.00023 0.00006 0.00025
O12 -0.00034 -0.00088 0.00063
O13 0.00007 0.00012 0.00009
O14 0.00020 -0.00046 -0.00012
O15 -0.00375 0.00473 0.00133
O16 -0.00079 0.00046 0.00043
O17 0.00002 -0.00023 0.00194
O18 0.00021 0.00108 0.00041
O19 -0.15401 0.16187 0.00509
O20 0.00170 -0.00131 -0.00447
O21 0.00139 -0.00491 0.00098
O22 0.01745 -0.02780 0.00756
O23 0.00206 -0.02347 -0.01362
O24 0.00386 0.00018 0.02133
O25 -0.00010 -0.00130 -0.00174
O26 0.03694 0.04226 -0.02262
O27 0.00132 -0.02690 -0.00903
O28 0.00241 0.00020 0.00362
O29 -0.00279 0.00102 0.00437
O30 -0.00959 -0.02611 0.00521
O31 0.10624 0.25234 0.04958
O32 -0.00138 0.00737 -0.00050
O33 -0.00043 0.00012 -0.00076
O34 0.00012 0.04327 0.01394
O35 -0.00009 -0.00846 -0.00222
O36 -0.00136 -0.00246 0.00222
Si1 0.00011 0.00054 -0.00038
Si2 0.00007 0.00156 -0.00305
Si3 -0.00002 -0.00058 -0.00124
Si4 -0.00053 0.00047 0.00147
Si5 -0.00030 0.00069 -0.00064
Si6 0.00065 0.00027 -0.00016
Si7 0.00107 0.00019 -0.00081
Si8 -0.00072 -0.00101 0.00009
Si9 0.00085 0.00428 -0.00413
Si10 0.00122 0.04333 0.01371
Si11 -0.00268 0.10893 -0.00258
Si12 0.00093 -0.01275 -0.01434
Ge1 0.01354 -0.56572 -0.03587
Ge2 -0.00019 -0.00157 0.00638
Ge3 -0.00421 0.01360 0.01009
Ge4 -0.01850 0.02775 -0.04519
Sn1 0.00096 0.00027 -0.00145
Sn2 0.00572 0.00231 0.01922
Sn3 0.00289 -0.01159 -0.00460
Sn4 0.00055 -0.00151 -0.00248

Ge1 moved by 0.00075 -0.01498 0.00000; energy -69521.217966
O1 0.00089 0.00065 0.00055
O2 -0.00043 -0.00024 -0.00044
O3 0.00007 -0.00092 -0.00167
O4 0.00009 -0.00002 0.00055
O5 0.00011 0.00003 0.00030
O6 0.00006 -0.00008 -0.00092
O7 -0.00071 -0.00114 -0.00038
O8 0.00049 0.00015 0.00023
O9 0.00015 0.00052 0.00044
O10 -0.00020 0.00129 -0.00073
O11 0.00088 0.00171 -0.00119
O12 -0.00032 -0.00091 0.00031
O13 0.00006 0.00016 -0.00007
O14 -0.00033 0.00018 0.00010
O15 0.00513 -0.00548 -0.00187
O16 -0.00058 0.00032 0.00017
O17 -0.00024 -0.00069 0.00163
O18 -0.00002 -0.00021 -0.00398
O19 0.14224 -0.15447 -0.00693
O20 -0.00226 0.00056 0.00656
O21 -0.00091 0.00647 0.00220
O22 -0.01966 0.02984 -0.00881
O23 -0.00202 0.02349 0.01225
O24 -0.00376 -0.00021 -0.01997
O25 0.00024 0.00119 0.00385
O26 -0.03794 -0.04277 0.02190
O27 -0.00208 0.02561 0.00594
O28 -0.00038 -0.00196 -0.00245
O29 0.00070 0.00042 -0.00161
O30 0.01172 0.02462 -0.00792
O31 -0.11709 -0.27281 -0.05633
O32 0.00082 -0.00805 0.00212
O33 -0.00012 -0.00040 0.00404
O34 -0.00058 -0.04361 -0.01966
O35 0.00157 0.01082 -0.00002
O36 -0.00011 0.00018 -0.00008
Si1 -0.00028 -0.00376 0.00573
Si2 0.00009 0.00168 -0.00231
Si3 0.00002 -0.00070 -0.00078
Si4 0.00054 0.00081 0.00056
Si5 -0.00030 0.00071 0.00009
Si6 -0.00005 -0.00166 0.00071
Si7 0.00045 0.00187 -0.00012
Si8 -0.00080 -0.00105 0.00084
Si9 -0.00055 -0.00234 0.00022
Si10 -0.00134 -0.04543 -0.00973
Si11 0.00244 -0.10884 0.00564
Si12 -0.00141 0.01172 0.01100
Ge1 0.01118 0.57897 0.04425
Ge2 0.00189 0.00501 -0.00861
Ge3 0.00385 -0.01343 -0.01223
Ge4 0.01888 -0.02834 0.04728
Sn1 0.00033 -0.00211 -0.00186
Sn2 -0.00705 -0.00064 -0.01578
Sn3 -0.00323 0.01259 0.00970
Sn4 -0.00016 0.00066 -0.00271

Ge1 moved by -0.00078 -0.00143 0.01491; energy -69521.217886
O1 -0.00157 0.00183 -0.00595
O2 0.00199 0.00100 -0.00702
O3 0.00065 -0.00314 -0.00840
O4 -0.00188 -0.00014 -0.00475
O5 0.00112 -0.00136 -0.01236
O6 0.00100 -0.00157 -0.01325
O7 -0.00346 0.00011 -0.00730
O8 0.00284 0.00130 -0.00621
O9 0.00078 -0.00200 -0.00678
O10 -0.00283 0.00065 -0.00598
O11 0.00209 0.00337 -0.00589
O12 0.00098 0.00025 -0.00510
O13 -0.00004 -0.00125 -0.00491
O14 -0.00012 -0.00176 -0.00478
O15 -0.00056 -0.00350 -0.00967
O16 -0.00262 -0.00070 -0.00877
O17 0.00256 0.00211 -0.00516
O18 0.00501 0.00854 -0.01106
O19 0.01692 0.00111 0.04884
O20 -0.00088 -0.00415 -0.00010
O21 -0.00039 0.00386 -0.00120
O22 0.00347 0.00440 0.01500
O23 -0.00118 0.00555 0.01208
O24 0.00243 0.00673 -0.00577
O25 -0.00054 -0.00060 -0.00049
O26 -0.14005 -0.02894 0.18664
O27 0.00196 0.02348 0.02364
O28 -0.00144 0.00034 -0.00617
O29 0.00115 0.00257 -0.00460
O30 -0.00245 -0.00442 0.01434
O31 0.01449 0.01745 0.03703
O32 -0.00198 -0.00568 -0.00634
O33 -0.00222 -0.00142 -0.00598
O34 0.11148 0.01841 0.29369
O35 -0.00953 -0.01357 0.01763
O36 0.00177 0.00233 -0.00539
Si1 -0.00139 -0.00501 0.01593
Si2 -0.00073 0.00065 0.01021
Si3 0.00078 -0.00068 0.01299
Si4 0.00076 0.00115 0.01402
Si5 0.00017 0.00266 0.01434
Si6 0.00069 0.00083 0.01366
Si7 -0.00047 0.00095 0.01592
Si8 -0.00195 -0.00142 0.01656
Si9 -0.00082 -0.00434 0.00964
Si10 0.00584 -0.00417 -0.04055
Si11 -0.00577 -0.00161 -0.02664
Si12 0.00055 -0.00003 0.01818
Ge1 0.01258 0.01113 -0.58926
Ge2 0.00250 0.00956 0.00878
Ge3 0.00414 -0.00091 -0.00696
Ge4 -0.02683 -0.05649 -0.01979
Sn1 -0.00027 -0.00153 0.00592
Sn2 -0.00253 0.03459 0.02028
Sn3 0.01428 -0.01624 0.02189
Sn4 -0.00043 -0.00029 0.00536

Ge1 moved by 0.00078 0.00143 -0.01491; energy -69521.217907
O1 0.00344 -0.00060 0.00729
O2 -0.00286 -0.00121 0.00632
O3 -0.00092 0.00192 0.00709
O4 0.00208 0.00007 0.00609
O5 -0.00104 0.00167 0.01350
O6 -0.00108 0.00126 0.01210
O7 0.00160 -0.00135 0.00596
O8 -0.00198 -0.00109 0.00692
O9 -0.00051 0.00321 0.00807
O10 0.00263 -0.00057 0.00463
O11 -0.00142 -0.00157 0.00494
O12 -0.00164 -0.00204 0.00604
O13 0.00017 0.00153 0.00493
O14 0.00000 0.00149 0.00477
O15 0.00199 0.00273 0.00921
O16 0.00124 0.00149 0.00937
O17 -0.00278 -0.00304 0.00873
O18 -0.00479 -0.00757 0.00744
O19 -0.01490 -0.00282 -0.05062
O20 0.00036 0.00347 0.00211
O21 0.00087 -0.00236 0.00432
O22 -0.00541 -0.00267 -0.01607
O23 0.00118 -0.00551 -0.01361
O24 -0.00222 -0.00684 0.00690
O25 0.00066 0.00051 0.00254
O26 0.15318 0.03252 -0.19799
O27 -0.00253 -0.02491 -0.02686
O28 0.00347 -0.00215 0.00735
O29 -0.00323 -0.00116 0.00734
O30 0.00452 0.00292 -0.01699
O31 -0.01302 -0.01432 -0.03779
O32 0.00147 0.00506 0.00802
O33 0.00166 0.00116 0.00924
O34 -0.09957 -0.01512 -0.27518
O35 0.01094 0.01578 -0.01964
O36 -0.00324 -0.00462 0.00753
Si1 0.00121 0.00175 -0.01054
Si2 0.00089 0.00259 -0.01557
Si3 -0.00079 -0.00060 -0.01501
Si4 -0.00076 0.00013 -0.01202
Si5 -0.00076 -0.00126 -0.01488
Si6 -0.00009 -0.00224 -0.01311
Si7 0.00199 0.00113 -0.01684
Si8 0.00043 -0.00065 -0.01562
Si9 0.00112 0.00636 -0.01353
Si10 -0.00613 0.00222 0.04432
Si11 0.00628 0.00286 0.02996
Si12 -0.00104 -0.00087 -0.02153
Ge1 -0.04179 -0.02152 0.57733
Ge2 -0.00082 -0.00625 -0.01097
Ge3 -0.00455 0.00108 0.00506
Ge4 0.02725 0.05621 0.02211
Sn1 0.00157 -0.00032 -0.00923
Sn2 0.00135 -0.03244 -0.01677
Sn3 -0.01450 0.01713 -0.01659
Sn4 0.00082 -0.00057 -0.01055

Ge3 moved by 0.01500 0.00000 0.00001; energy -69521.218130
O1 0.00114 0.00051 0.00120
O2 -0.00070 -0.00023 0.00037
O3 -0.00021 -0.00029 0.00020
O4 0.00018 -0.00009 0.00150
O5 -0.00007 0.00033 0.00204
O6 -0.00018 0.00002 0.00079
O7 -0.00067 -0.00073 0.00005
O8 0.00015 -0.00001 0.00107
O9 0.00003 0.00102 0.00155
O10 0.00012 -0.00002 -0.00011
O11 0.00017 0.00075 0.00019
O12 -0.00039 -0.00081 0.00112
O13 0.00016 0.00014 0.00058
O14 -0.00005 -0.00003 0.00051
O15 0.00076 -0.00010 0.00071
O16 -0.00136 0.00116 0.00167
O17 0.00052 -0.00037 0.00266
O18 -0.00009 0.00031 -0.00098
O19 -0.00130 0.00023 -0.00175
O20 0.14405 0.14097 0.02083
O21 0.08358 -0.12029 -0.04349
O22 0.00651 0.00306 0.00439
O23 0.07989 0.01171 -0.12323
O24 -0.00336 -0.00528 -0.00303
O25 0.14167 -0.03531 0.12263
O26 0.00099 0.00043 -0.00414
O27 -0.00285 -0.00135 -0.00900
O28 -0.00507 0.00465 0.00199
O29 0.00762 0.00487 0.00500
O30 -0.00467 -0.00188 0.00343
O31 0.00043 0.01101 0.00197
O32 -0.01128 0.00760 0.00151
O33 -0.01221 0.00167 0.01031
O34 0.00078 0.00097 -0.00221
O35 0.00046 -0.00028 -0.00153
O36 -0.00377 -0.00307 0.01271
Si1 -0.00004 -0.00148 0.00114
Si2 0.00035 0.00137 -0.00425
Si3 -0.00017 -0.00039 -0.00239
Si4 -0.00009 0.00065 -0.00050
Si5 -0.00048 0.00053 -0.00225
Si6 0.00030 -0.00083 -0.00130
Si7 0.00091 0.00103 -0.00227
Si8 -0.00052 -0.00115 -0.00123
Si9 -0.00290 -0.01557 -0.02982
Si10 0.00192 0.00621 0.00664
Si11 -0.00093 -0.01582 -0.02247
Si12 0.00303 0.00079 0.00766
Ge1 -0.00597 -0.00599 0.00479
Ge2 0.11899 -0.01057 -0.02383
Ge3 -0.55127 0.01917 0.05719
Ge4 0.01143 0.00039 0.00372
Sn1 0.00824 0.00059 -0.00087
Sn2 -0.00075 0.00133 0.00117
Sn3 0.00026 -0.00042 0.00184
Sn4 -0.00326 -0.00109 -0.00448

Ge3 moved by -0.01500 0.00000 -0.00001; energy -69521.218130
O1 0.00073 0.00072 0.00013
O2 -0.00016 0.00003 -0.00109
O3 -0.00006 -0.00092 -0.00151
O4 0.00001 0.00002 -0.00016
O5 0.00015 -0.00002 -0.00092
O6 0.00010 -0.00033 -0.00195
O7 -0.00120 -0.00050 -0.00140
O8 0.00071 0.00022 -0.00036
O9 0.00024 0.00019 -0.00027
O10 -0.00031 0.00009 -0.00123
O11 0.00049 0.00104 -0.00113
O12 -0.00027 -0.00098 -0.00019
O13 -0.00003 0.00014 -0.00057
O14 -0.00008 -0.00026 -0.00054
O15 0.00061 -0.00069 -0.00132
O16 -0.00002 -0.00036 -0.00108
O17 -0.00073 -0.00055 0.00091
O18 0.00032 0.00062 -0.00260
O19 0.00114 -0.00011 -0.00036
O20 -0.13662 -0.13079 -0.01790
O21 -0.08337 0.11778 0.04502
O22 -0.00850 -0.00129 -0.00556
O23 -0.07950 -0.01189 0.12579
O24 0.00336 0.00532 0.00446
O25 -0.15063 0.03881 -0.13135
O26 -0.00044 0.00032 0.00210
O27 0.00240 -0.00013 0.00570
O28 0.00718 -0.00650 -0.00083
O29 -0.00976 -0.00343 -0.00223
O30 0.00669 0.00044 -0.00612
O31 0.00012 -0.01031 -0.00360
O32 0.01085 -0.00810 0.00013
O33 0.01149 -0.00189 -0.00712
O34 -0.00023 -0.00069 -0.00106
O35 0.00102 0.00256 -0.00065
O36 0.00231 0.00079 -0.01060
Si1 -0.00012 -0.00176 0.00423
Si2 -0.00019 0.00186 -0.00110
Si3 0.00017 -0.00090 0.00038
Si4 0.00010 0.00063 0.00253
Si5 -0.00011 0.00087 0.00172
Si6 0.00030 -0.00056 0.00187
Si7 0.00061 0.00104 0.00136
Si8 -0.00100 -0.00092 0.00218
Si9 0.00316 0.01758 0.02597
Si10 -0.00221 -0.00810 -0.00262
Si11 0.00147 0.01677 0.02578
Si12 -0.00351 -0.00192 -0.01120
Ge1 0.00428 0.00257 -0.00257
Ge2 -0.11729 0.01507 0.02076
Ge3 0.55187 -0.03044 -0.05064
Ge4 -0.01106 -0.00074 -0.00160
Sn1 -0.00693 -0.00243 -0.00243
Sn2 -0.00055 0.00052 0.00216
Sn3 -0.00065 0.00127 0.00335
Sn4 0.00364 0.00023 -0.00069

Ge3 moved by -0.00075 0.01498 0.00000; energy -69521.218122
O1 0.00123 0.00072 0.00134
O2 -0.00059 -0.00019 0.00008
O3 -0.00015 -0.00046 -0.00022
O4 0.00073 -0.00041 0.00066
O5 -0.00004 0.00021 0.00129
O6 -0.00011 -0.00005 0.00043
O7 -0.00074 -0.00076 -0.00020
O8 0.00025 0.00002 0.00093
O9 0.00006 0.00055 0.00123
O10 0.00002 0.00020 -0.00024
O11 0.00029 0.00093 -0.00012
O12 -0.00080 -0.00180 0.00072
O13 0.00005 0.00066 0.00028
O14 -0.00008 0.00000 0.00037
O15 0.00118 -0.00084 0.00023
O16 -0.00029 0.00205 0.00175
O17 -0.00233 -0.00352 0.00330
O18 -0.00002 0.00033 -0.00157
O19 0.00221 -0.00398 0.00327
O20 0.13619 0.16775 0.02243
O21 -0.11698 0.25483 0.07874
O22 -0.00199 0.00521 -0.00220
O23 0.00858 0.03266 -0.02408
O24 -0.00370 -0.01655 0.00457
O25 -0.06192 0.05157 -0.03380
O26 -0.00352 -0.00926 0.00256
O27 0.00229 0.00258 0.00927
O28 0.00837 -0.02212 -0.00441
O29 -0.01230 -0.01644 -0.00782
O30 0.00341 0.00139 -0.00090
O31 0.00006 -0.00152 -0.00645
O32 0.00028 -0.03300 0.00737
O33 -0.00117 0.00123 0.02573
O34 0.00048 -0.00156 -0.00085
O35 -0.00015 0.00181 0.00133
O36 0.00815 0.00616 -0.02627
Si1 -0.00004 -0.00181 0.00206
Si2 0.00024 0.00338 -0.00391
Si3 -0.00020 -0.00118 -0.00213
Si4 -0.00001 0.00067 -0.00002
Si5 -0.00009 0.00069 -0.00021
Si6 0.00021 -0.00098 -0.00085
Si7 0.00081 0.00117 -0.00149
Si8 -0.00075 -0.00093 -0.00087
Si9 -0.00541 0.05155 0.06578
Si10 0.00048 -0.01103 -0.00456
Si11 -0.00588 -0.00612 0.02007
Si12 -0.00361 0.04454 0.00029
Ge1 0.00005 0.01204 0.00133
Ge2 0.01478 0.03118 -0.05276
Ge3 0.04030 -0.54897 -0.05285
Ge4 0.00020 0.01409 -0.01978
Sn1 -0.00542 -0.01634 -0.00333
Sn2 -0.00065 0.00151 0.00044
Sn3 -0.00042 0.00130 0.00256
Sn4 -0.00154 0.00683 -0.00851

Ge3 moved by 0.00075 -0.01498 0.00000; energy -69521.218047
O1 0.00063 0.00051 -0.00001
O2 -0.00027 -0.00001 -0.00080
O3 -0.00011 -0.00075 -0.00107
O4 -0.00054 0.00033 0.00068
O5 0.00012 0.00010 -0.00016
O6 0.00003 -0.00027 -0.00158
O7 -0.00112 -0.00047 -0.00114
O8 0.00061 0.00018 -0.00023
O9 0.00021 0.00066 0.00006
O10 -0.00022 -0.00013 -0.00110
O11 0.00037 0.00086 -0.00082
O12 0.00014 0.00001 0.00022
O13 0.00009 -0.00038 -0.00026
O14 -0.00005 -0.00028 -0.00040
O15 0.00019 0.00005 -0.00083
O16 -0.00111 -0.00124 -0.00117
O17 0.00211 0.00260 0.00026
O18 0.00025 0.00060 -0.00200
O19 -0.00235 0.00409 -0.00542
O20 -0.12656 -0.16143 -0.01959
O21 0.12935 -0.27206 -0.08525
O22 0.00002 -0.00340 0.00112
O23 -0.00748 -0.03199 0.01996
O24 0.00391 0.01657 -0.00320
O25 0.06247 -0.05306 0.03603
O26 0.00406 0.01000 -0.00470
O27 -0.00279 -0.00428 -0.01254
O28 -0.00625 0.02014 0.00558
O29 0.01023 0.01793 0.01068
O30 -0.00138 -0.00283 -0.00175
O31 0.00051 0.00233 0.00476
O32 -0.00064 0.03260 -0.00568
O33 0.00051 -0.00139 -0.02258
O34 0.00007 0.00183 -0.00247
O35 0.00161 0.00045 -0.00347
O36 -0.00968 -0.00849 0.02847
Si1 -0.00013 -0.00143 0.00331
Si2 -0.00008 -0.00014 -0.00145
Si3 0.00019 -0.00010 0.00012
Si4 0.00002 0.00062 0.00205
Si5 -0.00051 0.00072 -0.00033
Si6 0.00039 -0.00041 0.00141
Si7 0.00071 0.00090 0.00057
Si8 -0.00077 -0.00114 0.00181
Si9 0.00621 -0.04990 -0.07011
Si10 -0.00078 0.00920 0.00846
Si11 0.00643 0.00680 -0.01690
Si12 0.00303 -0.04567 -0.00388
Ge1 -0.00176 -0.01548 0.00103
Ge2 -0.01323 -0.02820 0.05057
Ge3 -0.06493 0.56238 0.06275
Ge4 0.00016 -0.01421 0.02208
Sn1 0.00675 0.01453 0.00009
Sn2 -0.00064 0.00036 0.00288
Sn3 0.00003 -0.00047 0.00264
Sn4 0.00196 -0.00773 0.00333

Ge3 moved by -0.00078 -0.00143 0.01491; energy -69521.217523
O1 -0.00194 0.00211 -0.00675
O2 0.00220 0.00118 -0.00753
O3 0.00058 -0.00353 -0.00881
O4 -0.00207 -0.00055 -0.00526
O5 0.00116 -0.00152 -0.01339
O6 0.00112 -0.00175 -0.01468
O7 -0.00364 0.00071 -0.00788
O8 0.00311 0.00148 -0.00693
O9 0.00080 -0.00216 -0.00720
O10 -0.00220 -0.00003 -0.00662
O11 0.00173 0.00206 -0.00665
O12 0.00098 0.00025 -0.00533
O13 0.00003 -0.00152 -0.00543
O14 -0.00019 -0.00154 -0.00539
O15 -0.00123 -0.00159 -0.01011
O16 -0.00407 0.00076 -0.00937
O17 0.00365 0.00323 -0.00525
O18 0.00261 0.00264 -0.00937
O19 -0.00017 0.00304 0.00266
O20 -0.02684 -0.01161 0.05124
O21 -0.03911 0.07092 0.06808
O22 -0.01134 -0.00302 -0.01666
O23 -0.13720 -0.03140 0.31830
O24 -0.00059 0.00996 0.03343
O25 0.12154 -0.03213 0.15319
O26 -0.00408 0.00036 0.00878
O27 -0.00435 0.01516 -0.00006
O28 0.00625 -0.00371 0.00639
O29 -0.00684 -0.00548 0.00674
O30 0.00773 0.00103 -0.01584
O31 0.00158 -0.02649 -0.00602
O32 -0.00475 0.01663 0.01069
O33 -0.00293 0.00888 -0.00587
O34 -0.00173 -0.00131 -0.00462
O35 0.00470 0.00762 -0.01010
O36 0.00269 -0.00606 -0.00348
Si1 -0.00091 -0.00252 0.01693
Si2 -0.00082 0.00095 0.01046
Si3 0.00075 -0.00068 0.01466
Si4 0.00085 0.00054 0.01629
Si5 0.00037 0.00319 0.01544
Si6 0.00078 0.00132 0.01639
Si7 -0.00058 0.00075 0.01715
Si8 -0.00201 -0.00171 0.01819
Si9 -0.00854 0.03617 0.01090
Si10 -0.00155 -0.01279 0.01832
Si11 -0.00991 0.03773 0.07455
Si12 0.00092 -0.00859 -0.03252
Ge1 0.00730 0.00877 -0.00365
Ge2 0.01377 -0.04544 -0.01891
Ge3 0.09301 -0.00185 -0.63477
Ge4 0.00224 -0.02224 -0.03178
Sn1 0.00078 -0.00004 0.01136
Sn2 -0.00211 -0.00237 0.00940
Sn3 -0.00151 0.00285 0.01054
Sn4 -0.00003 -0.00667 0.00612

Ge3 moved by 0.00078 0.00143 -0.01491; energy -69521.217674
O1 0.00380 -0.00089 0.00808
O2 -0.00305 -0.00139 0.00681
O3 -0.00085 0.00231 0.00751
O4 0.00226 0.00048 0.00660
O5 -0.00108 0.00183 0.01452
O6 -0.00120 0.00143 0.01352
O7 0.00177 -0.00193 0.00653
O8 -0.00225 -0.00127 0.00763
O9 -0.00053 0.00337 0.00848
O10 0.00201 0.00010 0.00527
O11 -0.00107 -0.00027 0.00570
O12 -0.00163 -0.00203 0.00626
O13 0.00010 0.00180 0.00545
O14 0.00007 0.00126 0.00536
O15 0.00260 0.00079 0.00951
O16 0.00270 0.00001 0.00995
O17 -0.00388 -0.00415 0.00880
O18 -0.00239 -0.00172 0.00579
O19 0.00004 -0.00291 -0.00470
O20 0.02431 0.00900 -0.04877
O21 0.03964 -0.06961 -0.06345
O22 0.00925 0.00479 0.01536
O23 0.12353 0.02987 -0.29461
O24 0.00062 -0.01009 -0.03189
O25 -0.13050 0.03438 -0.15631
O26 0.00458 0.00037 -0.01076
O27 0.00373 -0.01654 -0.00309
O28 -0.00419 0.00185 -0.00532
O29 0.00472 0.00691 -0.00410
O30 -0.00572 -0.00246 0.01323
O31 -0.00100 0.02698 0.00433
O32 0.00426 -0.01715 -0.00910
O33 0.00212 -0.00916 0.00891
O34 0.00228 0.00158 0.00138
O35 -0.00323 -0.00531 0.00792
O36 -0.00421 0.00389 0.00555
Si1 0.00074 -0.00072 -0.01155
Si2 0.00099 0.00228 -0.01580
Si3 -0.00076 -0.00060 -0.01666
Si4 -0.00084 0.00075 -0.01426
Si5 -0.00097 -0.00179 -0.01597
Si6 -0.00018 -0.00272 -0.01583
Si7 0.00210 0.00132 -0.01806
Si8 0.00049 -0.00036 -0.01723
Si9 0.00889 -0.03456 -0.01445
Si10 0.00139 0.01079 -0.01430
Si11 0.00974 -0.03663 -0.07032
Si12 -0.00141 0.00758 0.02916
Ge1 -0.00893 -0.01210 0.00578
Ge2 -0.01185 0.04874 0.01706
Ge3 -0.06806 0.00368 0.60991
Ge4 -0.00184 0.02193 0.03353
Sn1 0.00053 -0.00180 -0.01466
Sn2 0.00080 0.00420 -0.00608
Sn3 0.00112 -0.00199 -0.00535
Sn4 0.00043 0.00586 -0.01129

Sn1 moved by 0.01500 0.00000 0.00001; energy -69521.220718
O1 -0.00556 -0.00001 0.00064
O2 -0.00067 -0.00027 0.00020
O3 -0.00023 -0.00024 -0.00013
O4 0.00532 0.00255 0.00198
O5 0.00003 0.00020 0.00249
O6 0.00048 0.00019 -0.00016
O7 -0.00072 -0.00073 -0.00011
O8 0.00316 0.00000 -0.00526
O9 0.00085 0.00194 0.00113
O10 -0.00001 0.00009 -0.00047
O11 0.00030 0.00087 -0.00026
O12 -0.00171 0.00122 0.00221
O13 -0.00606 -0.00402 -0.00196
O14 -0.00005 -0.00026 0.00021
O15 0.00082 -0.00039 0.00025
O16 0.04580 -0.01870 0.01525
O17 0.00088 0.00145 0.00146
O18 -0.00003 0.00035 -0.00144
O19 0.00009 -0.00003 -0.00060
O20 -0.00078 -0.00028 0.00172
O21 -0.00301 0.00264 0.01008
O22 -0.00105 0.00090 -0.00045
O23 -0.00070 0.00084 -0.00162
O24 0.00047 0.00029 0.00156
O25 -0.00167 -0.00202 -0.00529
O26 0.00009 0.00017 -0.00046
O27 -0.00021 -0.00044 -0.00095
O28 0.00409 -0.00746 0.00588
O29 -0.00665 0.00148 -0.00014
O30 0.00112 -0.00072 -0.00124
O31 0.00026 0.00011 -0.00066
O32 0.00198 -0.00039 0.00252
O33 0.02399 -0.01726 -0.01332
O34 0.00039 0.00011 -0.00108
O35 0.00061 0.00105 -0.00071
O36 0.10224 0.06713 -0.05261
Si1 -0.00004 -0.00175 0.00203
Si2 -0.00365 -0.00412 -0.00364
Si3 0.01978 0.00412 0.01934
Si4 -0.00002 0.00089 0.00011
Si5 0.00262 0.00364 -0.00039
Si6 0.00020 -0.00069 -0.00012
Si7 0.00104 0.00089 -0.00205
Si8 -0.00482 -0.00204 -0.00144
Si9 0.01884 0.01324 -0.01812
Si10 -0.00015 -0.00124 0.00124
Si11 0.00016 0.00087 0.00164
Si12 -0.00613 -0.00210 -0.00153
Ge1 -0.00075 -0.00137 0.00022
Ge2 -0.00796 0.00765 -0.00306
Ge3 0.00743 -0.00560 -0.00101
Ge4 0.00008 -0.00011 -0.00044
Sn1 -0.20568 -0.02369 0.05332
Sn2 -0.00063 0.00094 0.00120
Sn3 -0.00020 0.00048 0.00216
Sn4 0.01598 -0.02040 -0.00814

Sn1 moved by -0.01500 0.00000 -0.00001; energy -69521.220657
O1 0.00741 0.00121 0.00068
O2 -0.00020 0.00007 -0.00091
O3 -0.00004 -0.00097 -0.00116
O4 -0.00521 -0.00277 -0.00075
O5 0.00003 0.00013 -0.00135
O6 -0.00057 -0.00051 -0.00098
O7 -0.00114 -0.00050 -0.00123
O8 -0.00235 0.00021 0.00601
O9 -0.00056 -0.00076 0.00016
O10 -0.00018 -0.00002 -0.00087
O11 0.00035 0.00092 -0.00068
O12 0.00107 -0.00297 -0.00123
O13 0.00613 0.00434 0.00208
O14 -0.00008 -0.00002 -0.00023
O15 0.00056 -0.00040 -0.00084
O16 -0.05017 0.02159 -0.01663
O17 -0.00117 -0.00240 0.00214
O18 0.00025 0.00057 -0.00213
O19 -0.00022 0.00014 -0.00149
O20 0.00024 -0.00049 0.00040
O21 0.00349 -0.00112 -0.00695
O22 -0.00099 0.00088 -0.00072
O23 0.00067 -0.00071 0.00022
O24 -0.00045 -0.00042 -0.00017
O25 0.00188 0.00185 0.00729
O26 0.00044 0.00056 -0.00158
O27 -0.00026 -0.00109 -0.00221
O28 -0.00208 0.00573 -0.00475
O29 0.00453 -0.00005 0.00289
O30 0.00097 -0.00072 -0.00152
O31 0.00030 0.00053 -0.00098
O32 -0.00249 -0.00020 -0.00086
O33 -0.02465 0.01751 0.01696
O34 0.00017 0.00016 -0.00218
O35 0.00086 0.00124 -0.00143
O36 -0.10894 -0.07458 0.05852
Si1 -0.00012 -0.00148 0.00332
Si2 0.00366 0.00746 -0.00173
Si3 -0.01973 -0.00521 -0.02159
Si4 0.00002 0.00039 0.00190
Si5 -0.00302 -0.00239 -0.00020
Si6 0.00039 -0.00071 0.00066
Si7 0.00049 0.00118 0.00112
Si8 0.00328 -0.00003 0.00238
Si9 -0.01859 -0.01144 0.01438
Si10 -0.00015 -0.00074 0.00266
Si11 0.00031 0.00013 0.00173
Si12 0.00564 0.00104 -0.00181
Ge1 -0.00094 -0.00202 0.00199
Ge2 0.00944 -0.00428 0.00058
Ge3 -0.00773 0.00583 -0.00097
Ge4 0.00029 -0.00008 0.00248
Sn1 0.21543 0.02433 -0.05854
Sn2 -0.00067 0.00090 0.00210
Sn3 -0.00019 0.00037 0.00302
Sn4 -0.01541 0.01979 0.00302

Sn1 moved by -0.00075 0.01498 0.00000; energy -69521.221134
O1 0.00591 -0.00003 0.00609
O2 -0.00006 0.00027 -0.00104
O3 0.00005 -0.00145 -0.00099
O4 -0.00120 -0.00888 -0.00541
O5 -0.00105 -0.00036 -0.00367
O6 -0.00024 -0.00079 0.00208
O7 -0.00114 -0.00045 -0.00129
O8 -0.00118 0.00011 0.00666
O9 0.00081 -0.00650 -0.00031
O10 0.00016 -0.00002 -0.00014
O11 0.00007 0.00073 -0.00001
O12 -0.00226 -0.00662 -0.00077
O13 0.00124 0.01189 0.00088
O14 -0.00004 0.00075 0.00031
O15 0.00075 -0.00031 -0.00036
O16 -0.02316 0.02750 -0.00940
O17 -0.00448 -0.01703 0.00857
O18 0.00000 0.00022 -0.00159
O19 0.00026 -0.00028 -0.00023
O20 0.00294 0.00383 -0.00742
O21 -0.00230 0.00801 0.01693
O22 -0.00113 0.00116 -0.00077
O23 0.00002 0.00169 -0.00123
O24 -0.00031 -0.00130 0.00492
O25 -0.00695 0.00855 -0.00266
O26 -0.00030 -0.00058 -0.00027
O27 -0.00029 -0.00003 -0.00051
O28 0.00462 -0.01467 0.00735
O29 -0.00585 -0.01013 0.01018
O30 0.00123 -0.00054 -0.00140
O31 0.00020 -0.00014 -0.00109
O32 -0.00244 -0.01307 -0.00242
O33 -0.01865 0.03296 0.01679
O34 0.00035 0.00001 -0.00126
O35 0.00068 0.00124 -0.00082
O36 0.06144 0.05366 -0.02739
Si1 -0.00002 -0.00089 0.00234
Si2 -0.00245 0.02780 -0.00479
Si3 -0.00852 -0.01525 -0.02146
Si4 -0.00018 -0.00037 0.00128
Si5 0.00937 -0.00209 0.01237
Si6 0.00040 -0.00154 -0.00179
Si7 0.00011 0.00175 0.00220
Si8 -0.00099 0.00539 -0.00513
Si9 0.01072 0.02672 -0.04086
Si10 -0.00013 -0.00183 0.00138
Si11 -0.00006 0.00044 0.00244
Si12 -0.00142 0.01660 -0.01382
Ge1 -0.00075 -0.00052 0.00067
Ge2 0.01466 0.00352 0.03364
Ge3 0.00092 -0.01497 -0.00155
Ge4 0.00060 0.00051 -0.00213
Sn1 -0.00953 -0.15100 0.02702
Sn2 -0.00063 0.00078 0.00141
Sn3 -0.00020 0.00068 0.00247
Sn4 -0.01959 0.03488 -0.00398

Sn1 moved by 0.00075 -0.01498 0.00000; energy -69521.221173
O1 -0.00408 0.00133 -0.00486
O2 -0.00080 -0.00049 0.00034
O3 -0.00032 0.00025 -0.00029
O4 0.00144 0.00881 0.00685
O5 0.00115 0.00067 0.00488
O6 0.00015 0.00049 -0.00324
O7 -0.00072 -0.00078 -0.00003
O8 0.00205 0.00012 -0.00597
O9 -0.00057 0.00779 0.00167
O10 -0.00035 0.00009 -0.00120
O11 0.00059 0.00106 -0.00093
O12 0.00159 0.00481 0.00173
O13 -0.00109 -0.01172 -0.00087
O14 -0.00009 -0.00104 -0.00033
O15 0.00063 -0.00048 -0.00022
O16 0.02040 -0.02602 0.00910
O17 0.00436 0.01615 -0.00500
O18 0.00023 0.00070 -0.00197
O19 -0.00039 0.00039 -0.00185
O20 -0.00345 -0.00455 0.00946
O21 0.00277 -0.00649 -0.01374
O22 -0.00091 0.00062 -0.00040
O23 -0.00004 -0.00156 -0.00013
O24 0.00033 0.00116 -0.00354
O25 0.00707 -0.00861 0.00477
O26 0.00082 0.00130 -0.00177
O27 -0.00018 -0.00150 -0.00264
O28 -0.00256 0.01288 -0.00619
O29 0.00366 0.01150 -0.00742
O30 0.00086 -0.00089 -0.00136
O31 0.00036 0.00079 -0.00055
O32 0.00189 0.01245 0.00405
O33 0.01680 -0.03092 -0.01134
O34 0.00021 0.00026 -0.00200
O35 0.00079 0.00105 -0.00132
O36 -0.06611 -0.05745 0.03144
Si1 -0.00015 -0.00235 0.00301
Si2 0.00272 -0.02475 -0.00073
Si3 0.00851 0.01398 0.01963
Si4 0.00018 0.00166 0.00072
Si5 -0.01011 0.00363 -0.01304
Si6 0.00019 0.00015 0.00234
Si7 0.00142 0.00032 -0.00318
Si8 -0.00048 -0.00758 0.00607
Si9 -0.01055 -0.02464 0.03703
Si10 -0.00017 -0.00014 0.00251
Si11 0.00053 0.00055 0.00092
Si12 0.00095 -0.01762 0.01053
Ge1 -0.00094 -0.00287 0.00154
Ge2 -0.01296 -0.00018 -0.03569
Ge3 -0.00133 0.01516 -0.00053
Ge4 -0.00023 -0.00069 0.00417
Sn1 0.01729 0.14749 -0.03391
Sn2 -0.00067 0.00107 0.00190
Sn3 -0.00020 0.00017 0.00272
Sn4 0.01946 -0.03553 -0.00113

Sn1 moved by -0.00078 -0.00143 0.01491; energy -69521.221145
O1 -0.00274 0.00485 -0.00358
O2 0.00084 0.00023 -0.00439
O3 0.00023 -0.00197 -0.00501
O4 0.00030 -0.00811 0.00252
O5 0.00001 -0.00163 -0.00547
O6 0.00077 -0.00020 -0.00907
O7 -0.00240 -0.00001 -0.00463
O8 0.00243 0.00380 -0.00677
O9 0.00030 0.00269 0.00189
O10 -0.00143 0.00005 -0.00428
O11 0.00124 0.00171 -0.00409
O12 -0.00059 -0.00520 0.00490
O13 -0.00222 -0.00604 -0.00270
O14 -0.00016 -0.00119 -0.00337
O15 -0.00067 -0.00101 -0.00608
O16 0.01623 -0.00081 0.03072
O17 -0.00285 -0.00194 0.01256
O18 0.00184 0.00220 -0.00614
O19 -0.00140 0.00078 -0.00458
O20 0.00024 -0.00145 -0.00216
O21 0.00207 0.00247 -0.00392
O22 -0.00237 0.00055 -0.00409
O23 0.00060 -0.00132 -0.00875
O24 0.00082 0.00008 -0.00418
O25 -0.00388 -0.00166 -0.00143
O26 0.00141 0.00104 -0.00430
O27 -0.00011 -0.00156 -0.00587
O28 0.00083 0.00655 0.00020
O29 0.00145 0.00498 0.00187
O30 0.00212 -0.00034 -0.00494
O31 0.00021 -0.00088 -0.00365
O32 -0.00234 -0.00433 -0.00015
O33 -0.00846 0.01178 0.04251
O34 -0.00102 -0.00008 -0.00707
O35 0.00236 0.00296 -0.00539
O36 -0.06931 -0.05190 0.05227
Si1 -0.00059 -0.00255 0.01077
Si2 -0.00310 0.01037 -0.01444
Si3 0.01159 -0.00486 0.02186
Si4 0.00045 0.00112 0.01008
Si5 0.00503 0.01248 0.00188
Si6 0.00052 0.00047 0.01011
Si7 0.00028 0.00111 0.00857
Si8 -0.00260 -0.01014 0.01170
Si9 -0.01298 -0.02073 0.01178
Si10 -0.00073 -0.00169 0.00975
Si11 0.00062 0.00282 0.01074
Si12 0.00027 -0.00157 0.00055
Ge1 -0.00014 -0.00158 0.00881
Ge2 0.00223 0.01891 0.01609
Ge3 0.00005 0.00020 0.01194
Ge4 -0.00034 -0.00139 0.00897
Sn1 0.07199 0.04761 -0.14067
Sn2 -0.00110 0.00067 0.00680
Sn3 -0.00049 0.00009 0.00759
Sn4 -0.00532 -0.00640 -0.03624

Sn1 moved by 0.00078 0.00143 -0.01491; energy -69521.221198
O1 0.00454 -0.00362 0.00483
O2 -0.00171 -0.00044 0.00370
O3 -0.00050 0.00077 0.00374
O4 -0.00012 0.00811 -0.00125
O5 0.00007 0.00196 0.00663
O6 -0.00086 -0.00011 0.00795
O7 0.00054 -0.00122 0.00331
O8 -0.00156 -0.00365 0.00750
O9 -0.00004 -0.00151 -0.00064
O10 0.00124 0.00002 0.00296
O11 -0.00058 0.00007 0.00317
O12 -0.00006 0.00346 -0.00403
O13 0.00240 0.00633 0.00267
O14 0.00003 0.00091 0.00336
O15 0.00205 0.00023 0.00552
O16 -0.01873 0.00232 -0.03077
O17 0.00267 0.00105 -0.00908
O18 -0.00162 -0.00129 0.00260
O19 0.00127 -0.00068 0.00251
O20 -0.00078 0.00068 0.00423
O21 -0.00157 -0.00089 0.00713
O22 0.00034 0.00123 0.00292
O23 -0.00063 0.00145 0.00738
O24 -0.00081 -0.00018 0.00563
O25 0.00399 0.00159 0.00367
O26 -0.00089 -0.00032 0.00228
O27 -0.00036 0.00003 0.00274
O28 0.00123 -0.00834 0.00103
O29 -0.00358 -0.00366 0.00103
O30 -0.00003 -0.00109 0.00220
O31 0.00035 0.00152 0.00202
O32 0.00179 0.00367 0.00183
O33 0.00716 -0.01053 -0.03828
O34 0.00159 0.00035 0.00383
O35 -0.00089 -0.00068 0.00326
O36 0.06522 0.04766 -0.04983
Si1 0.00043 -0.00067 -0.00545
Si2 0.00330 -0.00721 0.00926
Si3 -0.01182 0.00379 -0.02387
Si4 -0.00045 0.00016 -0.00811
Si5 -0.00568 -0.01120 -0.00237
Si6 0.00007 -0.00187 -0.00961
Si7 0.00124 0.00095 -0.00953
Si8 0.00112 0.00819 -0.01084
Si9 0.01305 0.02254 -0.01591
Si10 0.00044 -0.00028 -0.00589
Si11 -0.00015 -0.00182 -0.00739
Si12 -0.00072 0.00055 -0.00403
Ge1 -0.00155 -0.00180 -0.00664
Ge2 -0.00059 -0.01512 -0.01814
Ge3 -0.00040 -0.00001 -0.01393
Ge4 0.00072 0.00120 -0.00698
Sn1 -0.06583 -0.04997 0.13645
Sn2 -0.00019 0.00118 -0.00351
Sn3 0.00010 0.00077 -0.00242
Sn4 0.00574 0.00542 0.03114

Sn3 moved by 0.01500 0.00000 0.00001; energy -69521.220623
O1 0.00104 0.00051 0.00097
O2 -0.00047 0.00095 -0.00040
O3 -0.00433 0.00164 0.00814
O4 0.00010 -0.00001 0.00076
O5 -0.00068 0.00112 0.00044
O6 0.00076 -0.00005 -0.00041
O7 -0.00223 -0.00242 -0.00526
O8 0.00035 -0.00003 0.00070
O9 0.00016 0.00081 0.00103
O10 0.00326 -0.00747 0.00501
O11 -0.00673 0.00287 -0.00351
O12 -0.00031 -0.00089 0.00060
O13 0.00004 0.00009 0.00012
O14 0.00181 0.00026 0.00111
O15 0.02204 -0.01688 -0.01294
O16 -0.00061 0.00039 0.00063
O17 -0.00021 -0.00053 0.00201
O18 0.11458 0.05594 -0.05362
O19 -0.00509 -0.00001 -0.00066
O20 -0.00052 -0.00059 0.00145
O21 0.00014 0.00112 0.00195
O22 0.00495 0.00185 0.00076
O23 -0.00036 0.00036 0.00142
O24 0.00039 0.00026 0.00084
O25 0.00022 -0.00014 0.00150
O26 0.00201 0.00058 -0.00578
O27 0.00060 0.00091 -0.00085
O28 0.00106 -0.00081 0.00063
O29 -0.00104 0.00073 0.00146
O30 -0.00077 0.00240 0.00208
O31 -0.00562 -0.00353 -0.00074
O32 -0.00026 -0.00056 0.00092
O33 -0.00019 -0.00017 0.00200
O34 0.04484 -0.02656 0.01837
O35 0.00168 0.00297 -0.00058
O36 -0.00081 -0.00118 0.00126
Si1 0.02438 0.01178 -0.01456
Si2 0.00010 0.00145 -0.00315
Si3 0.00005 -0.00041 -0.00157
Si4 -0.00603 0.00463 0.00117
Si5 -0.00034 0.00078 -0.00040
Si6 -0.00769 -0.00238 0.00203
Si7 0.00731 -0.00533 -0.00052
Si8 -0.00082 -0.00095 -0.00041
Si9 0.00017 0.00077 -0.00230
Si10 -0.00705 -0.00709 -0.00076
Si11 0.00641 0.00322 -0.00007
Si12 -0.00038 -0.00044 -0.00165
Ge1 0.01752 0.00239 0.01687
Ge2 0.00080 0.00205 -0.00170
Ge3 0.00027 -0.00011 -0.00233
Ge4 -0.00328 -0.00204 0.00044
Sn1 0.00064 -0.00092 -0.00194
Sn2 0.01515 -0.01775 -0.00492
Sn3 -0.21724 -0.00324 0.04721
Sn4 0.00020 -0.00037 -0.00286

Sn3 moved by -0.01500 0.00000 -0.00001; energy -69521.220579
O1 0.00082 0.00072 0.00037
O2 -0.00043 -0.00120 -0.00023
O3 0.00408 -0.00288 -0.00952
O4 0.00009 -0.00007 0.00058
O5 0.00075 -0.00082 0.00069
O6 -0.00084 -0.00025 -0.00077
O7 0.00046 0.00113 0.00391
O8 0.00052 0.00024 0.00001
O9 0.00011 0.00040 0.00025
O10 -0.00350 0.00765 -0.00643
O11 0.00739 -0.00105 0.00253
O12 -0.00035 -0.00090 0.00034
O13 0.00009 0.00019 -0.00010
O14 -0.00189 -0.00044 -0.00109
O15 -0.02070 0.01645 0.01261
O16 -0.00077 0.00040 -0.00005
O17 -0.00001 -0.00039 0.00155
O18 -0.12185 -0.06012 0.05440
O19 0.00489 0.00014 -0.00147
O20 -0.00001 -0.00014 0.00058
O21 0.00033 0.00042 0.00119
O22 -0.00712 -0.00023 -0.00206
O23 0.00031 -0.00022 -0.00282
O24 -0.00037 -0.00039 0.00053
O25 -0.00009 0.00004 0.00058
O26 -0.00150 0.00014 0.00373
O27 -0.00106 -0.00244 -0.00230
O28 0.00098 -0.00097 0.00055
O29 -0.00105 0.00070 0.00129
O30 0.00288 -0.00377 -0.00477
O31 0.00613 0.00416 -0.00084
O32 -0.00030 -0.00009 0.00072
O33 -0.00037 -0.00010 0.00126
O34 -0.04659 0.02898 -0.02353
O35 -0.00026 -0.00072 -0.00151
O36 -0.00066 -0.00111 0.00088
Si1 -0.02468 -0.01527 0.02023
Si2 0.00006 0.00179 -0.00220
Si3 -0.00006 -0.00088 -0.00044
Si4 0.00584 -0.00339 0.00052
Si5 -0.00025 0.00062 -0.00014
Si6 0.00829 0.00090 -0.00143
Si7 -0.00576 0.00749 -0.00034
Si8 -0.00071 -0.00112 0.00137
Si9 0.00013 0.00121 -0.00159
Si10 0.00659 0.00522 0.00466
Si11 -0.00575 -0.00233 0.00334
Si12 -0.00010 -0.00056 -0.00172
Ge1 -0.01913 -0.00557 -0.01479
Ge2 0.00088 0.00134 -0.00051
Ge3 -0.00064 0.00029 0.00030
Ge4 0.00364 0.00183 0.00162
Sn1 0.00065 -0.00092 -0.00136
Sn2 -0.01624 0.01978 0.00824
Sn3 0.22692 0.00663 -0.04448
Sn4 0.00020 -0.00049 -0.00232

Sn3 moved by -0.00075 0.01498 0.00000; energy -69521.221182
O1 0.00140 0.00017 0.00176
O2 0.00372 0.00425 -0.01067
O3 -0.00223 0.00845 0.01325
O4 0.00000 0.00019 0.00059
O5 0.00000 0.00236 -0.00013
O6 -0.00049 -0.00175 0.00452
O7 -0.00955 0.00723 -0.00685
O8 -0.00022 -0.00078 0.00136
O9 0.00000 0.00154 0.00186
O10 0.00335 -0.01261 0.00575
O11 -0.00276 -0.00890 0.00832
O12 -0.00016 -0.00073 0.00053
O13 0.00000 -0.00034 -0.00009
O14 -0.00253 -0.01608 -0.00522
O15 -0.01366 0.03447 0.01451
O16 -0.00058 0.00033 0.00092
O17 -0.00023 -0.00042 0.00219
O18 0.05178 0.03940 -0.02135
O19 0.00529 -0.00218 0.00482
O20 0.00017 0.00015 0.00032
O21 0.00043 -0.00007 0.00138
O22 -0.00432 -0.00738 -0.00854
O23 -0.00120 -0.00096 -0.00562
O24 -0.00025 -0.00066 0.00346
O25 -0.00007 0.00005 0.00052
O26 -0.00142 -0.00030 0.00513
O27 0.00060 -0.00856 -0.00387
O28 0.00133 -0.00094 0.00126
O29 -0.00139 0.00059 0.00199
O30 -0.00075 -0.00552 -0.00396
O31 0.00249 0.01234 -0.00116
O32 -0.00024 0.00068 0.00124
O33 -0.00019 -0.00002 0.00171
O34 -0.02897 0.03716 -0.01734
O35 -0.00444 -0.01694 0.00588
O36 -0.00092 -0.00148 0.00143
Si1 0.00754 0.01784 -0.03247
Si2 0.00012 0.00076 -0.00354
Si3 0.00002 0.00058 -0.00192
Si4 0.01311 0.00725 0.04050
Si5 -0.00052 0.00074 0.00039
Si6 0.00007 0.01924 -0.01255
Si7 0.00170 -0.01653 -0.00049
Si8 -0.00017 -0.00066 -0.00346
Si9 0.00027 0.00179 -0.00252
Si10 -0.00229 0.02825 0.00402
Si11 0.00998 -0.00413 0.01684
Si12 -0.00008 -0.00157 -0.00398
Ge1 -0.01094 -0.01443 -0.01805
Ge2 0.00058 0.00058 -0.00106
Ge3 -0.00105 0.00095 0.00150
Ge4 -0.00028 0.00720 -0.00458
Sn1 0.00070 -0.00067 -0.00196
Sn2 -0.02177 0.03617 -0.00168
Sn3 0.00877 -0.14546 0.02818
Sn4 0.00026 -0.00062 -0.00302

Sn3 moved by 0.00075 -0.01498 0.00000; energy -69521.221189
O1 0.00047 0.00106 -0.00042
O2 -0.00455 -0.00445 0.00992
O3 0.00194 -0.00967 -0.01448
O4 0.00019 -0.00026 0.00076
O5 0.00009 -0.00205 0.00130
O6 0.00041 0.00143 -0.00568
O7 0.00765 -0.00838 0.00551
O8 0.00108 0.00099 -0.00065
O9 0.00026 -0.00033 -0.00056
O10 -0.00351 0.01263 -0.00710
O11 0.00330 0.01061 -0.00925
O12 -0.00050 -0.00106 0.00042
O13 0.00013 0.00062 0.00012
O14 0.00241 0.01582 0.00519
O15 0.01390 -0.03248 -0.01275
O16 -0.00079 0.00047 -0.00032
O17 0.00000 -0.00051 0.00138
O18 -0.05345 -0.03886 0.01881
O19 -0.00548 0.00239 -0.00700
O20 -0.00070 -0.00088 0.00173
O21 0.00003 0.00161 0.00179
O22 0.00236 0.00912 0.00747
O23 0.00120 0.00109 0.00429
O24 0.00026 0.00054 -0.00208
O25 0.00020 -0.00015 0.00158
O26 0.00195 0.00104 -0.00719
O27 -0.00109 0.00710 0.00078
O28 0.00071 -0.00083 -0.00008
O29 -0.00069 0.00084 0.00077
O30 0.00283 0.00405 0.00122
O31 -0.00190 -0.01179 -0.00048
O32 -0.00032 -0.00133 0.00041
O33 -0.00036 -0.00025 0.00156
O34 0.02772 -0.03577 0.01272
O35 0.00603 0.01931 -0.00802
O36 -0.00055 -0.00080 0.00072
Si1 -0.00772 -0.02083 0.03780
Si2 0.00004 0.00248 -0.00183
Si3 -0.00003 -0.00187 -0.00010
Si4 -0.01309 -0.00597 -0.03827
Si5 -0.00007 0.00065 -0.00095
Si6 0.00051 -0.02067 0.01319
Si7 -0.00020 0.01856 -0.00049
Si8 -0.00136 -0.00140 0.00440
Si9 0.00003 0.00018 -0.00138
Si10 0.00205 -0.03044 -0.00034
Si11 -0.00962 0.00528 -0.01359
Si12 -0.00040 0.00057 0.00061
Ge1 0.00922 0.01106 0.02043
Ge2 0.00111 0.00282 -0.00117
Ge3 0.00069 -0.00076 -0.00357
Ge4 0.00069 -0.00748 0.00662
Sn1 0.00059 -0.00118 -0.00136
Sn2 0.01994 -0.03410 0.00506
Sn3 -0.00373 0.14247 -0.02526
Sn4 0.00014 -0.00023 -0.00217

Sn3 moved by -0.00078 -0.00143 0.01491; energy -69521.221264
O1 -0.00060 0.00141 -0.00330
O2 0.00081 -0.00169 -0.00436
O3 0.00189 -0.00007 -0.00641
O4 -0.00123 -0.00018 -0.00288
O5 0.00068 -0.00103 -0.00864
O6 0.00072 -0.00002 -0.00693
O7 -0.00497 -0.00267 -0.00415
O8 0.00185 0.00088 -0.00350
O9 0.00045 -0.00072 -0.00396
O10 -0.00086 0.00786 -0.00188
O11 0.00274 0.00369 0.00025
O12 0.00055 -0.00018 -0.00315
O13 0.00002 -0.00110 -0.00310
O14 -0.00206 -0.00391 -0.00185
O15 -0.00334 0.01145 0.03612
O16 -0.00203 -0.00017 -0.00529
O17 0.00163 0.00127 -0.00257
O18 -0.06633 -0.03691 0.04473
O19 -0.00290 0.00458 -0.00362
O20 0.00079 -0.00008 -0.00248
O21 0.00044 -0.00016 -0.00234
O22 -0.00129 -0.00749 0.00122
O23 -0.00013 -0.00174 -0.00606
O24 0.00074 -0.00069 -0.00581
O25 -0.00119 0.00051 -0.00244
O26 0.00187 0.00308 -0.00647
O27 -0.00007 0.00017 -0.00043
O28 -0.00024 -0.00106 -0.00276
O29 -0.00006 0.00116 -0.00194
O30 0.00044 -0.00422 0.00291
O31 -0.00151 -0.00370 -0.00260
O32 -0.00039 -0.00115 -0.00213
O33 -0.00156 -0.00035 -0.00383
O34 0.02219 -0.01041 0.03395
O35 -0.00240 -0.00175 0.01039
O36 0.00080 0.00058 -0.00304
Si1 -0.01324 -0.02069 0.01669
Si2 -0.00046 0.00091 0.00546
Si3 0.00056 -0.00046 0.00753
Si4 0.00168 0.01751 0.01706
Si5 0.00000 0.00244 0.00954
Si6 0.00053 -0.00359 0.00476
Si7 0.00047 0.00266 0.01286
Si8 -0.00131 -0.00186 0.00986
Si9 -0.00035 0.00022 0.00548
Si10 -0.00351 0.01081 -0.01001
Si11 0.00637 0.01019 0.00398
Si12 0.00005 0.00089 0.00667
Ge1 0.00981 -0.00716 0.02120
Ge2 0.00139 0.00192 0.00689
Ge3 -0.00089 -0.00006 0.00670
Ge4 -0.00145 -0.00664 0.00960
Sn1 0.00021 -0.00109 0.00335
Sn2 -0.00504 -0.00313 -0.03173
Sn3 0.05980 0.04277 -0.12987
Sn4 -0.00008 -0.00085 0.00233

Sn3 moved by 0.00078 0.00143 -0.01491; energy -69521.221189
O1 0.00248 -0.00019 0.00466
O2 -0.00168 0.00144 0.00368
O3 -0.00212 -0.00109 0.00518
O4 0.00142 0.00011 0.00423
O5 -0.00061 0.00135 0.00980
O6 -0.00081 -0.00028 0.00585
O7 0.00307 0.00148 0.00290
O8 -0.00100 -0.00067 0.00423
O9 -0.00019 0.00194 0.00527
O10 0.00069 -0.00779 0.00059
O11 -0.00210 -0.00208 -0.00102
O12 -0.00121 -0.00161 0.00410
O13 0.00011 0.00138 0.00314
O14 0.00195 0.00360 0.00188
O15 0.00420 -0.01086 -0.03596
O16 0.00065 0.00097 0.00591
O17 -0.00186 -0.00219 0.00616
O18 0.06412 0.03650 -0.04820
O19 0.00271 -0.00447 0.00147
O20 -0.00132 -0.00065 0.00453
O21 0.00003 0.00170 0.00551
O22 -0.00075 0.00935 -0.00246
O23 0.00011 0.00188 0.00469
O24 -0.00073 0.00056 0.00722
O25 0.00133 -0.00061 0.00454
O26 -0.00133 -0.00240 0.00444
O27 -0.00041 -0.00170 -0.00275
O28 0.00229 -0.00072 0.00395
O29 -0.00204 0.00027 0.00471
O30 0.00165 0.00284 -0.00572
O31 0.00210 0.00432 0.00090
O32 -0.00017 0.00051 0.00379
O33 0.00100 0.00008 0.00712
O34 -0.02304 0.01177 -0.03805
O35 0.00392 0.00408 -0.01263
O36 -0.00228 -0.00287 0.00520
Si1 0.01280 0.01732 -0.01156
Si2 0.00062 0.00232 -0.01085
Si3 -0.00056 -0.00082 -0.00959
Si4 -0.00172 -0.01586 -0.01498
Si5 -0.00060 -0.00104 -0.01012
Si6 0.00011 0.00217 -0.00431
Si7 0.00106 -0.00059 -0.01379
Si8 -0.00020 -0.00021 -0.00898
Si9 0.00065 0.00176 -0.00941
Si10 0.00324 -0.01293 0.01409
Si11 -0.00596 -0.00928 -0.00059
Si12 -0.00052 -0.00189 -0.01008
Ge1 -0.01168 0.00399 -0.01903
Ge2 0.00030 0.00147 -0.00915
Ge3 0.00052 0.00024 -0.00876
Ge4 0.00184 0.00652 -0.00760
Sn1 0.00108 -0.00075 -0.00668
Sn2 0.00378 0.00485 0.03516
Sn3 -0.05545 -0.04319 0.13491
Sn4 0.00047 -0.00001 -0.00754
```

The force constants are Φ(iα, jβ) = −ΔF(jβ)/Δu(iα), with the forces at rest taken off. In the first cell the force on O1 changes by -0.59237 eV/Å along its shift, so its spring that way is 0.59237/0.015 = 39.491 eV/Å² from this one sense. The two senses are averaged, and symmetry supplies the other atoms.

An exact Φ is symmetric, and each row sums to zero over the atoms, since moving the whole crystal costs nothing. The raw one is asymmetric by 0.0016 eV/Å² in root mean square and 0.022 at most, and its sums miss zero by up to 0.00064. Both faults were taken out. That repair, weighted by the masses and applied to a mode's eigenvector, measures the mode's noise, which is taken as no less than the root-mean-square asymmetry divided by the mode's mean mass, weighted by the squared displacements. For the lowest mode its size is 0.000176 eV/Å²/amu, which is worth 521.47 × √0.000176 = 6.9 cm⁻¹. A mode whose frequency is under its own noise can't be told from zero.

Each site's own block of Φ gives the springs that hold it when all other atoms stand still, and the frequencies at which it would rattle alone:

| Site | Atoms | Principal springs (eV/Å²) | Lone frequencies (cm⁻¹) |
| --- | --- | --- | --- |
| O1 | 2 | 5.51 9.56 57.85 | 306 403 992 |
| O2 | 2 | 5.40 13.35 54.45 | 303 476 962 |
| O3 | 2 | 5.98 12.93 57.85 | 319 469 992 |
| O4 | 2 | 6.59 14.69 51.83 | 335 500 939 |
| O5 | 2 | 5.66 11.41 63.08 | 310 440 1035 |
| O11 | 2 | 6.11 14.51 53.92 | 322 497 957 |
| O13 | 2 | 5.60 10.59 61.59 | 308 424 1023 |
| O15 | 2 | 5.05 10.08 38.06 | 293 414 804 |
| O17 | 2 | 4.10 7.46 47.22 | 264 356 896 |
| O19 | 2 | 3.29 11.87 42.09 | 236 449 846 |
| O20 | 2 | 3.18 14.62 39.20 | 233 499 816 |
| O21 | 2 | 4.73 13.39 49.49 | 284 477 917 |
| O22 | 2 | 6.65 15.59 49.57 | 336 515 918 |
| O23 | 2 | 4.80 12.93 52.35 | 286 469 943 |
| O29 | 2 | 5.98 15.03 54.79 | 319 505 965 |
| O31 | 2 | 4.13 12.33 51.76 | 265 458 938 |
| O33 | 2 | 3.36 9.85 33.73 | 239 409 757 |
| O35 | 2 | 3.83 7.01 49.02 | 255 345 913 |
| Si1 | 2 | 41.91 44.28 55.97 | 637 655 736 |
| Si3 | 2 | 45.40 46.87 49.23 | 663 674 690 |
| Si5 | 2 | 45.85 49.49 50.46 | 666 692 699 |
| Si7 | 2 | 43.60 46.51 54.25 | 650 671 725 |
| Si9 | 2 | 40.07 43.97 56.71 | 623 652 741 |
| Si11 | 2 | 45.25 47.50 49.81 | 662 678 694 |
| Ge1 | 2 | 34.86 37.20 41.88 | 361 373 396 |
| Ge3 | 2 | 34.78 35.25 45.66 | 361 363 413 |
| Sn1 | 2 | 6.42 9.65 16.90 | 121 149 197 |
| Sn3 | 2 | 6.39 10.35 16.23 | 121 154 193 |

#### The modes

Dividing Φ by the square roots of the two masses gives the dynamical matrix, whose eigenvalues are the squared frequencies. Three are the crystal's rigid translations, which leaves 165 optical modes. The matrix was first split by the point group's representations, so that each mode has a label however close two frequencies lie. By symmetry the optical modes are 84Ag, allowed in Raman spectra alone; 81Au, allowed in infrared spectra alone.

For the highest mode the eigenvalue is 5.2601 eV/Å²/amu, and 521.47 × √5.2601 = 1196.0 cm⁻¹. These are transverse frequencies, without the field of a long polar wave. The number of atoms that take part is the inverse of the sum of the squares of their shares of the kinetic energy.

| Mode | cm⁻¹ | THz | Symmetry | Allowed in | Atoms taking part | Kinetic energy and motion |
| --- | --- | --- | --- | --- | --- | --- |
| 1 | 31.3 | 0.94 | Ag | Raman | 23.9 | O 35%, Sn 29%, Ge 22% |
| 2 | 36.7 | 1.10 | Au | infrared | 33.1 | O 37%, Si 22%, Sn 21% |
| 3 | 43.2 | 1.30 | Ag | Raman | 11.6 | Sn 52%, O 27% |
| 4 | 44.5 | 1.33 | Au | infrared | 38.7 | O 44%, Si 25%, Ge 19% |
| 5 | 46.3 | 1.39 | Ag | Raman | 25.6 | O 40%, Sn 26%, Ge 17% |
| 6 | 56.8 | 1.70 | Ag | Raman | 31.9 | O 46%, Sn 23%, Si 23% |
| 7 | 59.9 | 1.80 | Ag | Raman | 34.5 | O 51%, Ge 23%, Si 19% |
| 8 | 61.6 | 1.85 | Au | infrared | 41.9 | O 63%, Si 28% |
| 9 | 66.8 | 2.00 | Au | infrared | 21.0 | O 71%, Si 18% |
| 10 | 70.5 | 2.11 | Ag | Raman | 27.7 | O 46%, Sn 22%, Si 20% |
| 11 | 72.9 | 2.19 | Au | infrared | 13.5 | Sn 50%, O 29% |
| 12 | 73.8 | 2.21 | Ag | Raman | 20.3 | O 38%, Sn 38%, Si 22% |
| 13 | 76.6 | 2.30 | Au | infrared | 18.9 | Sn 42%, O 33%, Si 16% |
| 14 | 84.9 | 2.55 | Au | infrared | 15.5 | Sn 47%, O 43% |
| 15 | 88.5 | 2.65 | Ag | Raman | 16.1 | O 42%, Sn 42% |
| 16 | 90.9 | 2.73 | Ag | Raman | 12.3 | Sn 53%, O 26% |
| 17 | 94.6 | 2.84 | Ag | Raman | 19.8 | O 42%, Sn 39% |
| 18 | 104.0 | 3.12 | Au | infrared | 23.3 | O 72%, Sn 15% |
| 19 | 107.2 | 3.21 | Ag | Raman | 29.9 | O 65% |
| 20 | 110.4 | 3.31 | Au | infrared | 25.3 | O 63%, Sn 24% |
| 21 | 116.7 | 3.50 | Au | infrared | 17.3 | Sn 42%, O 31% |
| 22 | 121.4 | 3.64 | Ag | Raman | 20.9 | O 73%, Si 16% |
| 23 | 125.4 | 3.76 | Au | infrared | 16.7 | Sn 45%, O 33% |
| 24 | 126.5 | 3.79 | Ag | Raman | 22.4 | O 55%, Sn 24% |
| 25 | 135.1 | 4.05 | Ag | Raman | 19.6 | O 68% |
| 26 | 136.8 | 4.10 | Ag | Raman | 19.9 | O 50%, Sn 32% |
| 27 | 139.3 | 4.18 | Au | infrared | 26.1 | O 63%, Sn 18% |
| 28 | 144.8 | 4.34 | Au | infrared | 15.0 | O 54%, Sn 34% |
| 29 | 145.0 | 4.35 | Ag | Raman | 32.9 | O 53%, Ge 19% |
| 30 | 147.9 | 4.43 | Au | infrared | 14.4 | O 65%, Sn 24% |
| 31 | 153.4 | 4.60 | Ag | Raman | 27.8 | O 64%, Si 17% |
| 32 | 162.6 | 4.87 | Ag | Raman | 19.1 | O 49%, Sn 35% |
| 33 | 167.3 | 5.02 | Au | infrared | 35.2 | O 62%, Si 16% |
| 34 | 168.8 | 5.06 | Ag | Raman | 27.7 | O 58%, Sn 25% |
| 35 | 170.2 | 5.10 | Au | infrared | 22.8 | O 53%, Sn 34% |
| 36 | 173.8 | 5.21 | Ag | Raman | 34.0 | O 65% |
| 37 | 175.0 | 5.25 | Au | infrared | 20.6 | O 75% |
| 38 | 182.9 | 5.48 | Ag | Raman | 31.5 | O 69%, Si 17% |
| 39 | 192.3 | 5.77 | Au | infrared | 34.9 | O 66% |
| 40 | 198.2 | 5.94 | Ag | Raman | 26.3 | O 64%, Si 22% |
| 41 | 213.0 | 6.39 | Ag | Raman | 15.2 | O 60%, Ge 20% |
| 42 | 214.2 | 6.42 | Au | infrared | 11.2 | Ge 46%, O 40% |
| 43 | 218.7 | 6.56 | Ag | Raman | 14.3 | O 53%, Ge 35% |
| 44 | 221.4 | 6.64 | Au | infrared | 21.7 | O 76% |
| 45 | 227.7 | 6.83 | Ag | Raman | 18.9 | O 65%, Ge 25% |
| 46 | 231.3 | 6.94 | Au | infrared | 17.9 | O 51%, Ge 35% |
| 47 | 239.4 | 7.18 | Au | infrared | 21.2 | O 84% |
| 48 | 244.2 | 7.32 | Ag | Raman | 31.6 | O 62%, Ge 17% |
| 49 | 244.3 | 7.32 | Au | infrared | 14.4 | O 78% |
| 50 | 247.1 | 7.41 | Ag | Raman | 29.9 | O 64%, Ge 18% |
| 51 | 259.6 | 7.78 | Au | infrared | 14.5 | O 69%, Ge 26% |
| 52 | 263.4 | 7.90 | Au | infrared | 16.5 | O 74%, Ge 18% |
| 53 | 270.4 | 8.11 | Au | infrared | 16.8 | O 66%, Ge 26% |
| 54 | 273.8 | 8.21 | Ag | Raman | 17.7 | O 74% |
| 55 | 279.7 | 8.38 | Au | infrared | 20.9 | O 76%, Si 20% |
| 56 | 281.1 | 8.43 | Ag | Raman | 22.9 | O 76%, Si 20% |
| 57 | 291.4 | 8.74 | Ag | Raman | 29.5 | O 69%, Si 25% |
| 58 | 293.4 | 8.79 | Ag | Raman | 11.1 | O 79% |
| 59 | 295.6 | 8.86 | Au | infrared | 23.4 | O 73%, Si 22% |
| 60 | 301.9 | 9.05 | Ag | Raman | 22.5 | O 78% |
| 61 | 306.7 | 9.20 | Ag | Raman | 22.1 | O 60%, Ge 30% |
| 62 | 307.0 | 9.20 | Au | infrared | 17.0 | O 75%, Ge 15% |
| 63 | 315.7 | 9.46 | Au | infrared | 17.2 | O 81%, Si 17% |
| 64 | 316.8 | 9.50 | Au | infrared | 22.5 | O 71%, Ge 17% |
| 65 | 329.3 | 9.87 | Ag | Raman | 20.2 | O 78%, Si 20% |
| 66 | 330.0 | 9.89 | Au | infrared | 15.3 | O 84% |
| 67 | 332.8 | 9.98 | Ag | Raman | 15.2 | O 87% |
| 68 | 339.1 | 10.17 | Au | infrared | 17.3 | O 83%, Si 15% |
| 69 | 339.4 | 10.18 | Ag | Raman | 18.1 | O 69%, Ge 19% |
| 70 | 345.5 | 10.36 | Au | infrared | 13.5 | O 82% |
| 71 | 361.4 | 10.83 | Ag | Raman | 23.1 | O 85% |
| 72 | 364.7 | 10.93 | Ag | Raman | 22.0 | O 85% |
| 73 | 364.8 | 10.94 | Au | infrared | 19.2 | O 89% |
| 74 | 373.4 | 11.19 | Au | infrared | 11.7 | O 79% |
| 75 | 377.8 | 11.33 | Ag | Raman | 12.4 | O 83%, Si 15% |
| 76 | 379.6 | 11.38 | Ag | Raman | 16.9 | O 90% |
| 77 | 386.0 | 11.57 | Au | infrared | 16.3 | O 76% |
| 78 | 386.0 | 11.57 | Ag | Raman | 14.6 | O 73%, Si 16% |
| 79 | 391.6 | 11.74 | Au | infrared | 26.8 | O 82%, Si 17% |
| 80 | 394.1 | 11.82 | Ag | Raman | 22.6 | O 80%, Si 18% |
| 81 | 399.3 | 11.97 | Au | infrared | 27.1 | O 78%, Si 21% |
| 82 | 402.4 | 12.06 | Ag | Raman | 25.8 | O 81%, Si 18% |
| 83 | 412.1 | 12.35 | Au | infrared | 22.7 | O 83%, Si 16% |
| 84 | 414.6 | 12.43 | Au | infrared | 15.9 | O 70%, Si 27% |
| 85 | 420.1 | 12.59 | Ag | Raman | 14.7 | O 72%, Si 23% |
| 86 | 424.8 | 12.74 | Ag | Raman | 19.7 | O 89% |
| 87 | 426.8 | 12.80 | Au | infrared | 20.1 | O 76%, Si 18% |
| 88 | 427.6 | 12.82 | Ag | Raman | 23.9 | O 77%, Si 17% |
| 89 | 437.5 | 13.12 | Au | infrared | 18.4 | O 84% |
| 90 | 441.4 | 13.23 | Ag | Raman | 27.4 | O 74%, Si 25% |
| 91 | 442.5 | 13.27 | Ag | Raman | 28.4 | O 77%, Si 18% |
| 92 | 448.7 | 13.45 | Au | infrared | 17.1 | O 69%, Si 25% |
| 93 | 455.1 | 13.64 | Au | infrared | 20.5 | O 65%, Si 33% |
| 94 | 459.2 | 13.77 | Ag | Raman | 29.7 | O 80%, Si 16% |
| 95 | 462.8 | 13.87 | Ag | Raman | 19.2 | O 72%, Si 26% |
| 96 | 466.8 | 13.99 | Au | infrared | 20.1 | O 79% |
| 97 | 467.9 | 14.03 | Ag | Raman | 23.2 | O 73%, Si 24% |
| 98 | 468.6 | 14.05 | Au | infrared | 22.0 | O 72%, Si 26% |
| 99 | 479.3 | 14.37 | Au | infrared | 19.9 | O 66%, Si 33% |
| 100 | 491.2 | 14.73 | Au | infrared | 12.5 | O 79% |
| 101 | 493.9 | 14.81 | Ag | Raman | 24.0 | O 69%, Si 28% |
| 102 | 502.2 | 15.06 | Au | infrared | 20.9 | O 65%, Si 32% |
| 103 | 507.4 | 15.21 | Ag | Raman | 23.2 | O 72%, Si 16% |
| 104 | 547.1 | 16.40 | Au | infrared | 25.9 | O 62%, Si 34% |
| 105 | 550.1 | 16.49 | Au | infrared | 24.1 | O 63%, Si 31% |
| 106 | 552.8 | 16.57 | Ag | Raman | 17.3 | O 62%, Si 36% |
| 107 | 562.6 | 16.87 | Ag | Raman | 18.2 | O 64%, Si 24% |
| 108 | 571.1 | 17.12 | Au | infrared | 16.9 | O 60%, Si 36% |
| 109 | 594.8 | 17.83 | Au | infrared | 10.3 | O 65%, Ge 28% |
| 110 | 598.3 | 17.94 | Ag | Raman | 7.4 | O 65%, Ge 32% |
| 111 | 603.8 | 18.10 | Au | infrared | 12.5 | O 59%, Si 29% |
| 112 | 631.0 | 18.92 | Ag | Raman | 22.6 | O 52%, Si 46% |
| 113 | 634.4 | 19.02 | Ag | Raman | 14.0 | O 50%, Si 33%, Ge 17% |
| 114 | 663.7 | 19.90 | Au | infrared | 8.4 | O 44%, Si 39%, Ge 17% |
| 115 | 664.9 | 19.93 | Ag | Raman | 9.0 | O 51%, Si 35% |
| 116 | 676.0 | 20.27 | Au | infrared | 15.5 | Si 54%, O 46% |
| 117 | 727.1 | 21.80 | Ag | Raman | 16.7 | Si 62%, O 38% |
| 118 | 733.3 | 21.98 | Ag | Raman | 15.1 | O 56%, Si 40% |
| 119 | 743.9 | 22.30 | Au | infrared | 12.7 | Si 48%, O 43% |
| 120 | 758.8 | 22.75 | Ag | Raman | 9.2 | Si 77%, O 23%; stretches Si–O |
| 121 | 771.4 | 23.13 | Au | infrared | 13.8 | Si 68%, O 30% |
| 122 | 779.3 | 23.36 | Ag | Raman | 12.2 | Si 77%, O 22%; stretches Si–O |
| 123 | 780.4 | 23.39 | Au | infrared | 7.9 | O 59%, Si 34% |
| 124 | 790.7 | 23.71 | Au | infrared | 10.0 | Si 70%, O 29%; stretches Si–O |
| 125 | 795.7 | 23.85 | Ag | Raman | 9.2 | O 54%, Si 40% |
| 126 | 800.3 | 23.99 | Au | infrared | 10.2 | Si 75%, O 25%; stretches Si–O |
| 127 | 802.4 | 24.06 | Ag | Raman | 15.4 | Si 64%, O 35%; stretches Si–O |
| 128 | 807.0 | 24.19 | Au | infrared | 16.4 | Si 70%, O 29%; stretches Si–O |
| 129 | 807.9 | 24.22 | Ag | Raman | 10.9 | O 49%, Si 45% |
| 130 | 814.1 | 24.41 | Ag | Raman | 13.1 | Si 75%, O 25%; stretches Si–O |
| 131 | 825.7 | 24.75 | Au | infrared | 10.2 | Si 80%, O 20%; stretches Si–O |
| 132 | 838.1 | 25.13 | Ag | Raman | 3.8 | O 88% |
| 133 | 839.8 | 25.18 | Au | infrared | 3.9 | O 89% |
| 134 | 884.9 | 26.53 | Ag | Raman | 4.5 | O 91% |
| 135 | 888.9 | 26.65 | Au | infrared | 4.7 | O 92% |
| 136 | 930.7 | 27.90 | Au | infrared | 4.8 | O 66%, Si 34%; stretches Si–O |
| 137 | 944.6 | 28.32 | Ag | Raman | 4.9 | O 63%, Si 37%; stretches Si–O |
| 138 | 964.1 | 28.90 | Ag | Raman | 5.9 | O 82%; stretches Si–O |
| 139 | 989.5 | 29.66 | Au | infrared | 7.0 | O 84%; stretches Si–O |
| 140 | 1000.7 | 30.00 | Au | infrared | 6.9 | O 82%, Si 17%; stretches Si–O |
| 141 | 1003.3 | 30.08 | Ag | Raman | 5.2 | O 78%, Si 21%; stretches Si–O |
| 142 | 1016.7 | 30.48 | Au | infrared | 6.2 | O 76%, Si 24%; stretches Si–O |
| 143 | 1017.5 | 30.50 | Ag | Raman | 5.7 | O 75%, Si 25%; stretches Si–O |
| 144 | 1024.9 | 30.73 | Ag | Raman | 7.9 | O 78%, Si 21%; stretches Si–O |
| 145 | 1027.2 | 30.79 | Au | infrared | 14.0 | O 73%, Si 27%; stretches Si–O |
| 146 | 1038.6 | 31.14 | Au | infrared | 12.9 | O 80%, Si 20%; stretches Si–O |
| 147 | 1040.2 | 31.18 | Ag | Raman | 10.6 | O 77%, Si 22%; stretches Si–O |
| 148 | 1046.1 | 31.36 | Au | infrared | 13.4 | O 75%, Si 23%; stretches Si–O |
| 149 | 1048.7 | 31.44 | Ag | Raman | 11.3 | O 76%, Si 24%; stretches Si–O |
| 150 | 1051.8 | 31.53 | Au | infrared | 14.3 | O 77%, Si 22%; stretches Si–O |
| 151 | 1057.0 | 31.69 | Ag | Raman | 11.5 | O 73%, Si 27%; stretches Si–O |
| 152 | 1061.7 | 31.83 | Au | infrared | 18.4 | O 75%, Si 25%; stretches Si–O |
| 153 | 1069.3 | 32.06 | Ag | Raman | 8.8 | O 79%, Si 19%; stretches Si–O |
| 154 | 1073.8 | 32.19 | Ag | Raman | 14.0 | O 77%, Si 23%; stretches Si–O |
| 155 | 1074.5 | 32.21 | Ag | Raman | 11.8 | O 75%, Si 24%; stretches Si–O |
| 156 | 1075.6 | 32.25 | Au | infrared | 11.9 | O 75%, Si 23%; stretches Si–O |
| 157 | 1091.5 | 32.72 | Au | infrared | 6.6 | O 78%, Si 22%; stretches Si–O |
| 158 | 1104.7 | 33.12 | Ag | Raman | 10.2 | O 72%, Si 28%; stretches Si–O |
| 159 | 1113.8 | 33.39 | Au | infrared | 13.4 | O 78%, Si 22%; stretches Si–O |
| 160 | 1130.0 | 33.88 | Au | infrared | 11.3 | O 84%, Si 16%; stretches Si–O |
| 161 | 1130.5 | 33.89 | Ag | Raman | 16.2 | O 75%, Si 25%; stretches Si–O |
| 162 | 1160.0 | 34.78 | Ag | Raman | 10.2 | O 79%, Si 21%; stretches Si–O |
| 163 | 1160.1 | 34.78 | Au | infrared | 7.1 | O 77%, Si 23%; stretches Si–O |
| 164 | 1177.5 | 35.30 | Ag | Raman | 7.9 | O 80%, Si 20%; stretches Si–O |
| 165 | 1196.0 | 35.85 | Au | infrared | 6.4 | O 73%, Si 27%; stretches Si–O |

The eigenvectors of the lowest and highest modes follow, weighted by mass and of unit length, with one partner of any degenerate set:

| Atom | 31 cm⁻¹ (Ag) | 37 cm⁻¹ (Au) | 43 cm⁻¹ (Ag) | 1178 cm⁻¹ (Ag) | 1196 cm⁻¹ (Au) |
| --- | --- | --- | --- | --- | --- |
| O1 | -0.130 0.003 0.034 | -0.122 0.021 0.047 | 0.100 0.029 -0.003 | -0.107 0.062 -0.062 | -0.054 0.022 -0.032 |
| O2 | 0.129 -0.096 0.043 | -0.123 0.052 0.018 | -0.101 0.066 -0.084 | -0.078 -0.049 0.049 | 0.059 0.032 -0.048 |
| O3 | 0.033 -0.073 0.048 | -0.095 0.043 0.020 | -0.044 0.036 -0.019 | -0.037 0.211 0.178 | 0.029 -0.163 -0.117 |
| O4 | -0.026 0.058 -0.005 | -0.100 0.033 0.035 | 0.066 -0.017 -0.023 | -0.005 -0.008 -0.007 | -0.008 0.005 0.000 |
| O5 | 0.009 0.014 -0.005 | -0.092 0.023 0.035 | -0.001 0.058 -0.003 | 0.056 -0.105 -0.458 | 0.064 -0.094 -0.498 |
| O6 | -0.009 -0.014 0.005 | -0.092 0.023 0.035 | 0.001 -0.058 0.003 | -0.056 0.105 0.458 | 0.064 -0.094 -0.498 |
| O7 | 0.130 -0.003 -0.034 | -0.122 0.021 0.047 | -0.100 -0.029 0.003 | 0.107 -0.062 0.062 | -0.054 0.022 -0.032 |
| O8 | -0.129 0.096 -0.043 | -0.123 0.052 0.018 | 0.101 -0.066 0.084 | 0.078 0.049 -0.049 | 0.059 0.032 -0.048 |
| O9 | -0.033 0.073 -0.048 | -0.095 0.043 0.020 | 0.044 -0.036 0.019 | 0.037 -0.211 -0.178 | 0.029 -0.163 -0.117 |
| O10 | 0.026 -0.058 0.005 | -0.100 0.033 0.035 | -0.066 0.017 0.023 | 0.005 0.008 0.007 | -0.008 0.005 0.000 |
| O11 | 0.027 -0.035 0.019 | -0.101 0.040 0.033 | -0.069 0.035 -0.009 | 0.031 0.023 -0.003 | -0.017 -0.010 0.012 |
| O12 | -0.027 0.035 -0.019 | -0.101 0.040 0.033 | 0.069 -0.035 0.009 | -0.031 -0.023 0.003 | -0.017 -0.010 0.012 |
| O13 | -0.044 0.030 -0.031 | -0.098 0.031 0.017 | 0.043 0.009 0.110 | 0.012 0.254 0.003 | 0.006 0.158 0.000 |
| O14 | 0.044 -0.030 0.031 | -0.098 0.031 0.017 | -0.043 -0.009 -0.110 | -0.012 -0.254 -0.003 | 0.006 0.158 0.000 |
| O15 | 0.070 -0.047 0.027 | -0.080 0.013 0.022 | -0.035 -0.064 -0.071 | 0.014 0.002 0.051 | -0.003 0.001 -0.012 |
| O16 | -0.070 0.047 -0.027 | -0.080 0.013 0.022 | 0.035 0.064 0.071 | -0.014 -0.002 -0.051 | -0.003 0.001 -0.012 |
| O17 | -0.041 0.027 -0.046 | -0.085 0.017 0.020 | 0.057 0.019 0.026 | -0.002 -0.010 -0.004 | -0.022 -0.033 0.045 |
| O18 | 0.041 -0.027 0.046 | -0.085 0.017 0.020 | -0.057 -0.019 -0.026 | 0.002 0.010 0.004 | -0.022 -0.033 0.045 |
| O19 | 0.138 -0.016 -0.031 | 0.119 -0.002 -0.044 | 0.004 -0.066 -0.057 | 0.001 -0.001 0.001 | 0.012 -0.006 0.016 |
| O20 | -0.131 0.087 -0.034 | 0.119 -0.047 -0.007 | 0.000 0.008 0.094 | 0.000 0.000 0.000 | -0.011 -0.006 0.017 |
| O21 | -0.043 0.083 -0.060 | 0.077 -0.037 -0.015 | 0.010 0.038 -0.019 | 0.000 0.002 0.003 | -0.005 0.032 0.044 |
| O22 | 0.046 -0.063 0.022 | 0.074 -0.025 -0.026 | -0.020 -0.041 0.025 | -0.001 0.002 -0.001 | 0.038 -0.015 0.024 |
| O23 | 0.014 -0.038 0.023 | 0.076 -0.013 -0.033 | 0.005 -0.085 0.030 | 0.000 -0.001 -0.002 | -0.012 0.023 0.087 |
| O24 | -0.014 0.038 -0.023 | 0.076 -0.013 -0.033 | -0.005 0.085 -0.030 | 0.000 0.001 0.002 | -0.012 0.023 0.087 |
| O25 | -0.138 0.016 0.031 | 0.119 -0.002 -0.044 | -0.004 0.066 0.057 | -0.001 0.001 -0.001 | 0.012 -0.006 0.016 |
| O26 | 0.131 -0.087 0.034 | 0.119 -0.047 -0.007 | 0.000 -0.008 -0.094 | 0.000 0.000 0.000 | -0.011 -0.006 0.017 |
| O27 | 0.043 -0.083 0.060 | 0.077 -0.037 -0.015 | -0.010 -0.038 0.019 | 0.000 -0.002 -0.003 | -0.005 0.032 0.044 |
| O28 | -0.046 0.063 -0.022 | 0.074 -0.025 -0.026 | 0.020 0.041 -0.025 | 0.001 -0.002 0.001 | 0.038 -0.015 0.024 |
| O29 | -0.045 0.044 -0.031 | 0.076 -0.028 -0.029 | 0.025 0.025 -0.016 | -0.002 -0.001 0.002 | -0.040 -0.021 0.028 |
| O30 | 0.045 -0.044 0.031 | 0.076 -0.028 -0.029 | -0.025 -0.025 0.016 | 0.002 0.001 -0.002 | -0.040 -0.021 0.028 |
| O31 | 0.065 -0.039 0.034 | 0.079 -0.019 -0.017 | 0.011 -0.059 -0.067 | 0.000 0.004 0.000 | 0.001 0.005 0.011 |
| O32 | -0.065 0.039 -0.034 | 0.079 -0.019 -0.017 | -0.011 0.059 0.067 | 0.000 -0.004 0.000 | 0.001 0.005 0.011 |
| O33 | -0.088 0.052 -0.023 | 0.056 -0.012 -0.009 | -0.031 0.066 0.096 | -0.001 0.001 0.001 | 0.008 0.005 0.031 |
| O34 | 0.088 -0.052 0.023 | 0.056 -0.012 -0.009 | 0.031 -0.066 -0.096 | 0.001 -0.001 -0.001 | 0.008 0.005 0.031 |
| O35 | 0.058 -0.035 0.058 | 0.060 -0.013 -0.016 | -0.029 -0.049 0.011 | -0.005 -0.006 0.003 | -0.015 -0.028 0.051 |
| O36 | -0.058 0.035 -0.058 | 0.060 -0.013 -0.016 | 0.029 0.049 -0.011 | 0.005 0.006 -0.003 | -0.015 -0.028 0.051 |
| Si1 | 0.041 -0.064 0.039 | -0.129 0.042 0.036 | -0.078 0.016 -0.005 | -0.021 -0.100 -0.100 | 0.024 0.070 0.021 |
| Si2 | -0.041 0.064 -0.039 | -0.129 0.042 0.036 | 0.078 -0.016 0.005 | 0.021 0.100 0.100 | 0.024 0.070 0.021 |
| Si3 | -0.122 0.056 -0.023 | -0.144 0.044 0.036 | 0.092 0.009 0.090 | -0.012 -0.152 0.068 | -0.025 -0.079 0.037 |
| Si4 | 0.122 -0.056 0.023 | -0.144 0.044 0.036 | -0.092 -0.009 -0.090 | 0.012 0.152 -0.068 | -0.025 -0.079 0.037 |
| Si5 | -0.031 0.050 -0.019 | -0.131 0.042 0.040 | 0.070 0.005 0.027 | 0.038 -0.001 0.187 | 0.029 0.014 0.171 |
| Si6 | 0.031 -0.050 0.019 | -0.131 0.042 0.040 | -0.070 -0.005 -0.027 | -0.038 0.001 -0.187 | 0.029 0.014 0.171 |
| Si7 | 0.107 -0.056 0.020 | -0.142 0.047 0.040 | -0.084 0.042 -0.031 | -0.031 -0.057 0.100 | -0.076 0.054 0.267 |
| Si8 | -0.107 0.056 -0.020 | -0.142 0.047 0.040 | 0.084 -0.042 0.031 | 0.031 0.057 -0.100 | -0.076 0.054 0.267 |
| Si9 | -0.065 0.076 -0.054 | 0.096 -0.031 -0.028 | 0.025 0.057 -0.026 | -0.001 -0.002 -0.001 | 0.012 0.022 -0.068 |
| Si10 | 0.065 -0.076 0.054 | 0.096 -0.031 -0.028 | -0.025 -0.057 0.026 | 0.001 0.002 0.001 | 0.012 0.022 -0.068 |
| Si11 | 0.059 -0.064 0.036 | 0.099 -0.030 -0.035 | -0.018 -0.069 0.013 | 0.000 -0.002 0.003 | -0.004 -0.009 -0.072 |
| Si12 | -0.059 0.064 -0.036 | 0.099 -0.030 -0.035 | 0.018 0.069 -0.013 | 0.000 0.002 -0.003 | -0.004 -0.009 -0.072 |
| Ge1 | 0.227 -0.115 0.032 | 0.209 -0.058 -0.051 | 0.031 -0.118 -0.192 | 0.000 0.000 0.000 | -0.002 -0.001 -0.021 |
| Ge2 | -0.227 0.115 -0.032 | 0.209 -0.058 -0.051 | -0.031 0.118 0.192 | 0.000 0.000 0.000 | -0.002 -0.001 -0.021 |
| Ge3 | -0.190 0.089 -0.041 | 0.208 -0.049 -0.051 | -0.003 0.020 0.073 | 0.000 -0.001 0.000 | 0.007 -0.001 -0.028 |
| Ge4 | 0.190 -0.089 0.041 | 0.208 -0.049 -0.051 | 0.003 -0.020 -0.073 | 0.000 0.001 0.000 | 0.007 -0.001 -0.028 |
| Sn1 | -0.179 0.181 -0.071 | -0.017 0.045 -0.210 | 0.101 0.328 0.249 | 0.000 -0.004 0.002 | 0.002 -0.003 -0.005 |
| Sn2 | 0.179 -0.181 0.071 | -0.017 0.045 -0.210 | -0.101 -0.328 -0.249 | 0.000 0.004 -0.002 | 0.002 -0.003 -0.005 |
| Sn3 | 0.177 -0.180 0.116 | -0.079 -0.046 0.229 | -0.056 -0.257 -0.099 | -0.001 -0.003 -0.003 | 0.002 0.004 -0.005 |
| Sn4 | -0.177 0.180 -0.116 | -0.079 -0.046 0.229 | 0.056 0.257 0.099 | 0.001 0.003 0.003 | 0.002 0.004 -0.005 |

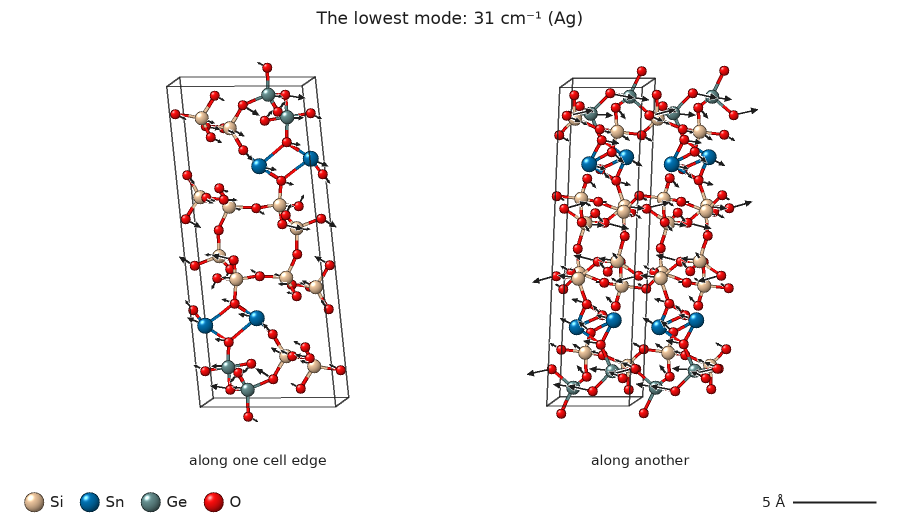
The lowest mode of ordering F1-1 (P-1), at 31 cm⁻¹ (Ag). Its kinetic energy and motion: O 35%, Sn 29%, Ge 22%. The arrows give the atoms' displacements, much enlarged and seen along two edges of the cell. Those under 15% of the largest are left out.

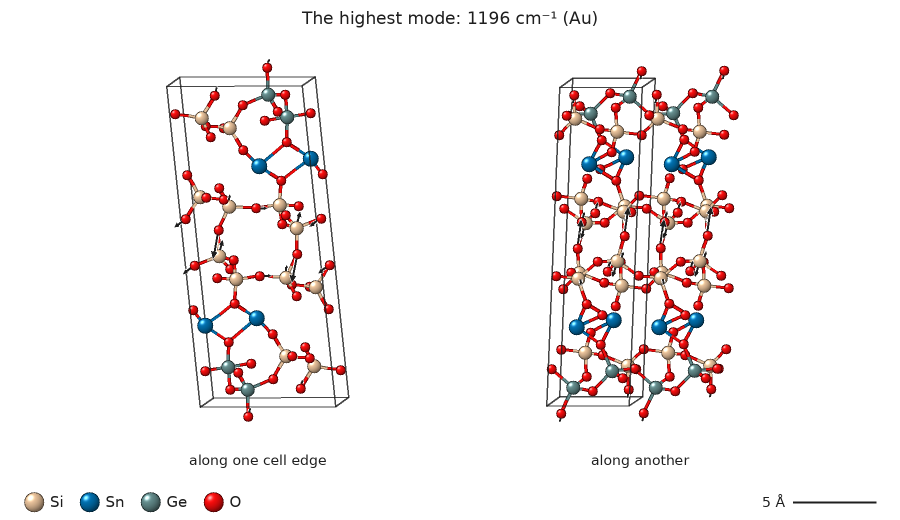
The highest mode of ordering F1-1 (P-1), at 1196 cm⁻¹ (Au). Its kinetic energy and motion: O 73%, Si 27%; stretches Si–O. The arrows give the atoms' displacements, much enlarged and seen along two edges of the cell. Those under 15% of the largest are left out.

#### Convergence and error bars

To test the settings, a mode was frozen in, by 0.03 Å for the atom that moves most, in both senses. The table has its normal coordinate Q in Å √amu, and the returned forces projected on it, in eV/(Å √amu). The frequency is 521.47 times the root of (F₋ − F₊)/2Q.

| Mode | k-mesh | Cutoff (eV) | Q | F₊ | F₋ | cm⁻¹ |
| --- | --- | --- | --- | --- | --- | --- |
| 73 cm⁻¹ (Au) | 5×3×2 | 500 | 0.83321 | -0.016362 | 0.016362 | 73.07 |
| 73 cm⁻¹ (Au) | 7×4×2 | 500 | 0.83321 | -0.016362 | 0.016362 | 73.07 |
| 73 cm⁻¹ (Au) | 5×3×2 | 650 | 0.83321 | -0.016383 | 0.016383 | 73.12 |
| 1196 cm⁻¹ (Au) | 5×3×2 | 500 | 0.23515 | -1.241815 | 1.241815 | 1198.36 |
| 1196 cm⁻¹ (Au) | 7×4×2 | 500 | 0.23515 | -1.241815 | 1.241815 | 1198.36 |
| 1196 cm⁻¹ (Au) | 5×3×2 | 650 | 0.23515 | -1.242145 | 1.242146 | 1198.52 |

So the mode at 73 cm⁻¹ (Au) moves by 0.00 for the finer mesh, 0.05 for the higher cutoff, 0.14 for freezing the mode in place of single atoms and 0.34 for the noise in the force constants, which add in quadrature to ±0.4 cm⁻¹.

So the mode at 1196 cm⁻¹ (Au) moves by 0.00 for the finer mesh, 0.16 for the higher cutoff, 2.38 for freezing the mode in place of single atoms and 0.10 for the noise in the force constants, which add in quadrature to ±2.4 cm⁻¹.

The error bars are numerical, and rounded up. They leave out the functional's own error, which is usually the larger, and all effects of temperature.

#### Against the learned potential

The search for structures calculated the same modes in its learned interatomic potential, which is neither PET-MAD nor PET-OMat, and returned the frequencies in the last column.

| Place | DFT (cm⁻¹) | Potential (cm⁻¹) |
| --- | --- | --- |
| 1 | 31 | 30 |
| 2 | 37 | 34 |
| 3 | 43 | 42 |
| 4 | 44 | 43 |
| 5 | 46 | 46 |
| 6 | 57 | 52 |
| 7 | 60 | 57 |
| 8 | 62 | 60 |
| 9 | 67 | 65 |
| 10 | 70 | 69 |
| 11 | 73 | 72 |
| 12 | 74 | 72 |
| 13 | 77 | 75 |
| 14 | 85 | 83 |
| 15 | 88 | 87 |
| 16 | 91 | 89 |
| 17 | 95 | 92 |
| 18 | 104 | 101 |
| 19 | 107 | 104 |
| 20 | 110 | 108 |
| 21 | 117 | 115 |
| 22 | 121 | 117 |
| 23 | 125 | 123 |
| 24 | 126 | 127 |
| 25 | 135 | 134 |
| 26 | 137 | 135 |
| 27 | 139 | 141 |
| 28 | 145 | 143 |
| 29 | 145 | 143 |
| 30 | 148 | 148 |
| 31 | 153 | 151 |
| 32 | 163 | 159 |
| 33 | 167 | 166 |
| 34 | 169 | 170 |
| 35 | 170 | 172 |
| 36 | 174 | 175 |
| 37 | 175 | 176 |
| 38 | 183 | 184 |
| 39 | 192 | 193 |
| 40 | 198 | 202 |
| 41 | 213 | 215 |
| 42 | 214 | 219 |
| 43 | 219 | 221 |
| 44 | 221 | 225 |
| 45 | 228 | 233 |
| 46 | 231 | 235 |
| 47 | 239 | 237 |
| 48 | 244 | 245 |
| 49 | 244 | 251 |
| 50 | 247 | 253 |
| 51 | 260 | 265 |
| 52 | 263 | 273 |
| 53 | 270 | 280 |
| 54 | 274 | 281 |
| 55 | 280 | 284 |
| 56 | 281 | 285 |
| 57 | 291 | 296 |
| 58 | 293 | 300 |
| 59 | 296 | 303 |
| 60 | 302 | 307 |
| 61 | 307 | 314 |
| 62 | 307 | 317 |
| 63 | 316 | 319 |
| 64 | 317 | 326 |
| 65 | 329 | 335 |
| 66 | 330 | 338 |
| 67 | 333 | 340 |
| 68 | 339 | 341 |
| 69 | 339 | 347 |
| 70 | 346 | 353 |
| 71 | 361 | 363 |
| 72 | 365 | 369 |
| 73 | 365 | 369 |
| 74 | 373 | 376 |
| 75 | 378 | 382 |
| 76 | 380 | 385 |
| 77 | 386 | 389 |
| 78 | 386 | 390 |
| 79 | 392 | 394 |
| 80 | 394 | 398 |
| 81 | 399 | 405 |
| 82 | 402 | 407 |
| 83 | 412 | 417 |
| 84 | 415 | 421 |
| 85 | 420 | 425 |
| 86 | 425 | 426 |
| 87 | 427 | 433 |
| 88 | 428 | 435 |
| 89 | 437 | 440 |
| 90 | 441 | 445 |
| 91 | 443 | 448 |
| 92 | 449 | 458 |
| 93 | 455 | 462 |
| 94 | 459 | 462 |
| 95 | 463 | 470 |
| 96 | 467 | 470 |
| 97 | 468 | 475 |
| 98 | 469 | 476 |
| 99 | 479 | 481 |
| 100 | 491 | 494 |
| 101 | 494 | 499 |
| 102 | 502 | 509 |
| 103 | 507 | 512 |
| 104 | 547 | 551 |
| 105 | 550 | 555 |
| 106 | 553 | 561 |
| 107 | 563 | 567 |
| 108 | 571 | 571 |
| 109 | 595 | 598 |
| 110 | 598 | 602 |
| 111 | 604 | 612 |
| 112 | 631 | 634 |
| 113 | 634 | 641 |
| 114 | 664 | 668 |
| 115 | 665 | 670 |
| 116 | 676 | 683 |
| 117 | 727 | 734 |
| 118 | 733 | 742 |
| 119 | 744 | 752 |
| 120 | 759 | 761 |
| 121 | 771 | 778 |
| 122 | 779 | 785 |
| 123 | 780 | 790 |
| 124 | 791 | 796 |
| 125 | 796 | 804 |
| 126 | 800 | 806 |
| 127 | 802 | 808 |
| 128 | 807 | 813 |
| 129 | 808 | 818 |
| 130 | 814 | 819 |
| 131 | 826 | 830 |
| 132 | 838 | 876 |
| 133 | 840 | 878 |
| 134 | 885 | 922 |
| 135 | 889 | 926 |
| 136 | 931 | 936 |
| 137 | 945 | 948 |
| 138 | 964 | 989 |
| 139 | 989 | 1017 |
| 140 | 1001 | 1026 |
| 141 | 1003 | 1028 |
| 142 | 1017 | 1038 |
| 143 | 1017 | 1041 |
| 144 | 1025 | 1045 |
| 145 | 1027 | 1048 |
| 146 | 1039 | 1057 |
| 147 | 1040 | 1057 |
| 148 | 1046 | 1067 |
| 149 | 1049 | 1067 |
| 150 | 1052 | 1069 |
| 151 | 1057 | 1074 |
| 152 | 1062 | 1084 |
| 153 | 1069 | 1093 |
| 154 | 1074 | 1096 |
| 155 | 1075 | 1100 |
| 156 | 1076 | 1104 |
| 157 | 1092 | 1117 |
| 158 | 1105 | 1128 |
| 159 | 1114 | 1137 |
| 160 | 1130 | 1152 |
| 161 | 1131 | 1157 |
| 162 | 1160 | 1186 |
| 163 | 1160 | 1188 |
| 164 | 1178 | 1208 |
| 165 | 1196 | 1227 |

Paired in order of frequency, the learned potential's 165 optical modes differ from DFT's by 12 cm⁻¹ in root mean square, and by 38 at most. Above 100 cm⁻¹ the potential is 1.2% higher at the median. Its lowest is 30 cm⁻¹ and its highest 1227. Each method is on its own relaxed cell.

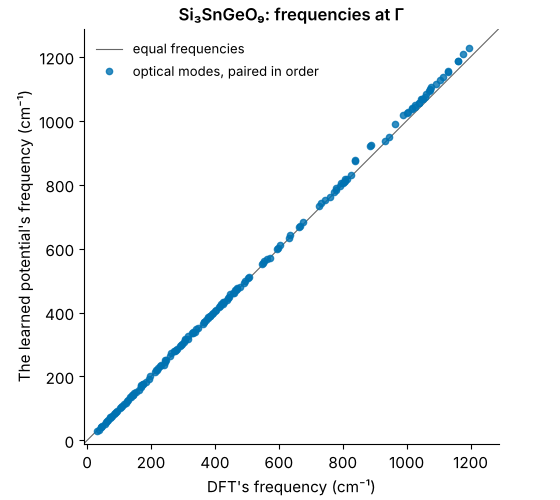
The optical frequencies at Γ of ordering F1-1 (P-1), in the learned potential against DFT, paired in order of frequency and not by symmetry. An imaginary frequency is drawn as negative.

### Ordering F1-127 (P1)

#### The relaxed cell

Frequencies are curvatures of the energy at its minimum, and a low one moves a lot with a small error in the structure. So the cell and the atoms were relaxed again with the settings that give the forces: r²SCAN+rVV10 in our DFT code, with projector-augmented waves up to 500 eV and a mesh of 5×3×2 k-points through Γ. All the runs here are without spin polarisation or spin–orbit coupling. Our DFT code's steps follow, between which the energy can also shift slightly as the basis follows the cell. The aim was forces under 0.004 eV/Å and stresses under 0.01 GPa.

| Step | Energy above the lowest (meV/atom) | Largest force component (eV/Å) | Pressure (GPa) |
| --- | --- | --- | --- |
| 1 | 0.230 | 0.1623 | -0.324 |
| 2 | 0.128 | 0.0778 | -0.165 |
| 3 | 0.067 | 0.0344 | 0.017 |
| 4 | 0.051 | 0.0274 | 0.031 |
| 5 | 0.042 | 0.0212 | 0.018 |
| 6 | 0.038 | 0.0100 | 0.004 |
| 7 | 0.037 | 0.0063 | 0.002 |
| 8 | 0.037 | 0.0030 | 0.001 |
| 9 | 0.000 | 0.0030 | -0.001 |

The volume went from 14.078 to 14.167 Å³ per atom. The total energy at rest is -1241.4479 eV per atom, which compares only with runs of the same build and settings. The space group is P1 and the point group 1. The gap on this mesh is 3.50 eV. The primitive cell that it returned, averaged over that symmetry, has these vectors, as rows in Å. They fix the Cartesian axes x, y and z of every tensor below:

```
 4.9776   0.0009   0.0026
-0.4121   8.2321   0.0033
-1.0672  -1.9026  19.3603
```

| Atom | Fractional coordinates in the primitive cell |
| --- | --- |
| O1 | 0.99569 0.80151 0.60056 |
| O2 | 0.52967 0.31921 0.44990 |
| O3 | 0.36811 0.98632 0.42057 |
| O4 | 0.50990 0.30615 0.63172 |
| O5 | 0.14586 0.17416 0.53076 |
| O6 | 0.84666 0.81686 0.46942 |
| O7 | 0.98769 0.21512 0.39346 |
| O8 | 0.49918 0.68875 0.54658 |
| O9 | 0.63241 0.00397 0.57156 |
| O10 | 0.49794 0.71062 0.36257 |
| O11 | 0.00161 0.79370 0.34326 |
| O12 | 0.02532 0.20762 0.65879 |
| O13 | 0.10155 0.47142 0.58851 |
| O14 | 0.87637 0.52463 0.40306 |
| O15 | 0.59576 0.29680 0.31484 |
| O16 | 0.39072 0.70596 0.68969 |
| O17 | 0.61278 0.04384 0.72080 |
| O18 | 0.38206 0.95199 0.28263 |
| O19 | 0.00417 0.27531 0.09979 |
| O20 | 0.52728 0.82170 0.95147 |
| O21 | 0.36507 0.48840 0.92285 |
| O22 | 0.51447 0.78000 0.13494 |
| O23 | 0.14610 0.67761 0.03258 |
| O24 | 0.83215 0.31171 0.97304 |
| O25 | 0.98478 0.71621 0.89505 |
| O26 | 0.48856 0.19303 0.05581 |
| O27 | 0.66502 0.50090 0.07931 |
| O28 | 0.48790 0.21047 0.86538 |
| O29 | 0.99198 0.29819 0.84689 |
| O30 | 0.00925 0.70574 0.15856 |
| O31 | 0.14444 0.97363 0.09677 |
| O32 | 0.87216 0.02483 0.90323 |
| O33 | 0.58951 0.79459 0.81635 |
| O34 | 0.38504 0.20615 0.18784 |
| O35 | 0.62579 0.54107 0.21578 |
| O36 | 0.37571 0.45080 0.78485 |
| Si1 | 0.31290 0.86558 0.34923 |
| Si2 | 0.74534 0.34011 0.39090 |
| Si3 | 0.19704 0.29198 0.60208 |
| Si4 | 0.80506 0.71100 0.39497 |
| Si5 | 0.74308 0.82837 0.54664 |
| Si6 | 0.30542 0.36642 0.85195 |
| Si7 | 0.70109 0.62708 0.14946 |
| Si8 | 0.25740 0.16178 0.10958 |
| Si9 | 0.74143 0.84035 0.89194 |
| Si10 | 0.20496 0.78640 0.10593 |
| Si11 | 0.79556 0.21129 0.89759 |
| Si12 | 0.74605 0.32043 0.05177 |
| Ge1 | 0.68995 0.13290 0.64877 |
| Ge2 | 0.25269 0.66625 0.60559 |
| Ge3 | 0.25986 0.17524 0.44874 |
| Ge4 | 0.25739 0.67783 0.95048 |
| Sn1 | 0.68598 0.57621 0.74634 |
| Sn2 | 0.30658 0.42816 0.25612 |
| Sn3 | 0.68936 0.08067 0.24437 |
| Sn4 | 0.29389 0.92287 0.75816 |

#### Displaced cells and force constants

Each atom that symmetry doesn't relate to an earlier one was moved by 0.015 Å, in as many directions as its site's symmetry needs, and in both senses unless symmetry turns one into the other. That takes 336 cells, where there would be 336 without symmetry. Our DFT code returned these energies in eV (at zero smearing) and forces along x, y and z in eV/Å, with the shifts in Å:

```
at rest; energy -69521.081092
O1 -0.00007 -0.00002 0.00008
O2 -0.00017 -0.00027 0.00034
O3 -0.00016 0.00044 0.00085
O4 0.00044 -0.00003 -0.00029
O5 -0.00008 0.00011 0.00022
O6 0.00006 0.00010 0.00029
O7 -0.00012 -0.00007 -0.00004
O8 0.00010 0.00024 -0.00020
O9 -0.00004 0.00061 -0.00017
O10 -0.00001 -0.00013 0.00058
O11 -0.00004 -0.00044 0.00110
O12 -0.00047 0.00021 -0.00051
O13 0.00044 0.00050 -0.00010
O14 0.00009 -0.00009 0.00036
O15 0.00012 0.00051 0.00114
O16 -0.00018 -0.00073 -0.00123
O17 0.00013 -0.00017 0.00023
O18 -0.00093 -0.00065 0.00094
O19 0.00004 -0.00008 0.00040
O20 0.00001 -0.00014 -0.00019
O21 -0.00022 -0.00027 -0.00081
O22 0.00036 0.00001 0.00049
O23 -0.00047 0.00013 0.00061
O24 0.00021 -0.00013 -0.00105
O25 0.00023 -0.00039 -0.00064
O26 -0.00016 -0.00007 -0.00036
O27 0.00008 0.00036 0.00022
O28 -0.00028 0.00025 -0.00094
O29 0.00035 0.00007 -0.00053
O30 0.00001 0.00010 0.00024
O31 -0.00015 -0.00031 0.00018
O32 0.00001 0.00041 -0.00030
O33 0.00066 -0.00140 -0.00134
O34 -0.00023 0.00071 0.00136
O35 -0.00027 -0.00052 0.00151
O36 0.00014 0.00070 -0.00144
Si1 0.00047 0.00073 -0.00184
Si2 0.00061 0.00060 -0.00024
Si3 -0.00011 -0.00069 0.00044
Si4 -0.00012 0.00001 -0.00106
Si5 0.00087 -0.00039 0.00070
Si6 -0.00015 -0.00007 0.00276
Si7 -0.00026 -0.00008 -0.00173
Si8 0.00088 0.00017 0.00063
Si9 -0.00122 -0.00004 -0.00011
Si10 -0.00003 0.00013 -0.00086
Si11 0.00004 -0.00070 0.00130
Si12 -0.00004 -0.00029 0.00099
Ge1 -0.00030 0.00006 -0.00053
Ge2 -0.00167 -0.00050 -0.00002
Ge3 -0.00009 -0.00046 -0.00016
Ge4 0.00038 0.00066 0.00001
Sn1 0.00124 0.00161 0.00217
Sn2 0.00053 -0.00056 -0.00298
Sn3 0.00040 -0.00068 -0.00171
Sn4 -0.00087 0.00093 0.00124

O1 moved by 0.01500 0.00000 0.00001; energy -69521.077395
O1 -0.49263 0.25009 -0.20458
O2 -0.00004 -0.00073 0.00037
O3 0.00024 -0.00024 0.00152
O4 0.00257 -0.00492 -0.00261
O5 0.00098 -0.00348 -0.00256
O6 0.00005 0.00298 0.01555
O7 0.00003 -0.00038 0.00018
O8 0.08107 0.01445 0.00144
O9 0.03264 -0.03260 0.00331
O10 0.00102 0.00030 0.00219
O11 -0.00108 -0.00061 0.00309
O12 -0.00271 -0.00308 -0.00231
O13 0.00273 -0.01761 -0.00224
O14 0.00000 0.00201 0.00104
O15 0.00044 0.00066 0.00213
O16 0.02608 -0.01359 0.02074
O17 0.00434 0.00160 -0.00586
O18 -0.00152 -0.00140 0.00222
O19 0.00045 -0.00028 0.00150
O20 -0.00037 -0.00029 0.00099
O21 -0.00030 -0.00001 0.00038
O22 0.00070 0.00004 0.00143
O23 -0.00059 0.00043 0.00273
O24 0.00000 0.00009 0.00100
O25 0.00075 -0.00048 0.00061
O26 -0.00055 -0.00026 0.00073
O27 -0.00003 0.00077 0.00147
O28 0.00030 0.00016 -0.00018
O29 0.00008 -0.00035 0.00028
O30 -0.00023 -0.00007 0.00125
O31 -0.00012 -0.00005 0.00102
O32 0.00000 0.00083 0.00047
O33 0.00174 -0.00097 0.00073
O34 0.00011 0.00085 0.00289
O35 -0.00068 -0.00092 0.00268
O36 -0.00038 -0.00089 -0.00019
Si1 0.00104 0.00178 -0.00387
Si2 0.00020 -0.00001 -0.00101
Si3 -0.00380 0.00976 0.00191
Si4 -0.00037 -0.00454 -0.00717
Si5 0.18091 -0.06160 0.13383
Si6 0.00007 0.00062 0.00071
Si7 -0.00010 0.00009 -0.00393
Si8 0.00073 0.00016 -0.00173
Si9 -0.00149 -0.00032 -0.00238
Si10 -0.00018 -0.00032 -0.00341
Si11 0.00008 -0.00097 -0.00065
Si12 0.00017 -0.00021 -0.00166
Ge1 -0.00080 0.01345 0.01935
Ge2 0.17465 -0.15145 0.03009
Ge3 -0.00141 0.00180 0.00020
Ge4 0.00049 0.00083 -0.00272
Sn1 -0.00408 0.00656 -0.00064
Sn2 0.00070 -0.00073 -0.00426
Sn3 0.00054 -0.00035 -0.00297
Sn4 -0.00246 -0.00661 -0.00309

O1 moved by -0.01500 0.00000 -0.00001; energy -69521.077391
O1 0.49374 -0.24172 0.21770
O2 -0.00031 0.00019 0.00030
O3 -0.00056 0.00110 0.00016
O4 -0.00173 0.00490 0.00203
O5 -0.00115 0.00370 0.00299
O6 0.00035 -0.00274 -0.01455
O7 -0.00027 0.00024 -0.00026
O8 -0.08097 -0.01452 -0.00268
O9 -0.03317 0.03467 -0.00400
O10 -0.00101 -0.00054 -0.00100
O11 0.00098 -0.00027 -0.00086
O12 0.00180 0.00349 0.00128
O13 -0.00204 0.01862 0.00199
O14 0.00017 -0.00215 -0.00031
O15 -0.00019 0.00035 0.00016
O16 -0.02595 0.01172 -0.02249
O17 -0.00408 -0.00193 0.00636
O18 -0.00035 0.00010 -0.00033
O19 -0.00037 0.00013 -0.00070
O20 0.00038 0.00002 -0.00135
O21 -0.00015 -0.00054 -0.00198
O22 0.00002 -0.00002 -0.00045
O23 -0.00036 -0.00017 -0.00149
O24 0.00042 -0.00035 -0.00309
O25 -0.00028 -0.00030 -0.00188
O26 0.00022 0.00012 -0.00144
O27 0.00019 -0.00006 -0.00102
O28 -0.00085 0.00035 -0.00169
O29 0.00062 0.00050 -0.00133
O30 0.00025 0.00027 -0.00076
O31 -0.00017 -0.00056 -0.00066
O32 0.00002 0.00000 -0.00105
O33 -0.00042 -0.00182 -0.00338
O34 -0.00057 0.00058 -0.00017
O35 0.00015 -0.00013 0.00035
O36 0.00067 0.00227 -0.00268
Si1 -0.00008 -0.00030 0.00018
Si2 0.00101 0.00120 0.00055
Si3 0.00363 -0.01117 -0.00098
Si4 0.00015 0.00445 0.00494
Si5 -0.19227 0.06570 -0.14663
Si6 -0.00037 -0.00076 0.00478
Si7 -0.00041 -0.00025 0.00046
Si8 0.00103 0.00018 0.00298
Si9 -0.00096 0.00023 0.00213
Si10 0.00012 0.00056 0.00167
Si11 0.00000 -0.00043 0.00323
Si12 -0.00025 -0.00038 0.00361
Ge1 0.00011 -0.01344 -0.02051
Ge2 -0.16614 0.13740 -0.02861
Ge3 0.00126 -0.00270 -0.00050
Ge4 0.00026 0.00048 0.00273
Sn1 0.00645 -0.00328 0.00494
Sn2 0.00036 -0.00040 -0.00171
Sn3 0.00026 -0.00100 -0.00046
Sn4 0.00079 0.00841 0.00548

O1 moved by -0.00075 0.01498 0.00001; energy -69521.079113
O1 0.26402 -0.24959 0.08070
O2 0.00035 0.00131 0.00035
O3 -0.00030 0.00077 -0.00056
O4 -0.00394 0.00881 -0.00013
O5 -0.00079 0.00978 0.00172
O6 -0.00327 -0.01143 -0.01306
O7 -0.00058 0.00073 -0.00050
O8 -0.00359 -0.01456 0.00531
O9 -0.03555 0.02656 -0.00429
O10 -0.00081 -0.00091 -0.00063
O11 0.00026 -0.00062 0.00011
O12 0.00160 0.01055 -0.00012
O13 -0.01439 0.04327 -0.00234
O14 0.00050 -0.00151 0.00078
O15 -0.00004 0.00065 0.00092
O16 -0.01235 -0.00156 -0.01468
O17 -0.00305 -0.00096 0.00570
O18 -0.00055 -0.00027 0.00004
O19 -0.00016 0.00003 -0.00011
O20 0.00015 -0.00015 -0.00072
O21 -0.00015 -0.00044 -0.00173
O22 0.00020 -0.00002 0.00004
O23 -0.00041 -0.00004 -0.00041
O24 0.00036 -0.00015 -0.00200
O25 0.00010 -0.00081 -0.00120
O26 0.00002 0.00004 -0.00086
O27 0.00012 0.00017 -0.00037
O28 -0.00060 0.00107 -0.00119
O29 0.00078 0.00104 -0.00126
O30 0.00012 0.00016 -0.00023
O31 -0.00016 -0.00044 -0.00021
O32 -0.00016 0.00031 -0.00046
O33 0.00225 -0.00432 -0.00263
O34 -0.00042 0.00070 0.00066
O35 -0.00009 -0.00037 0.00099
O36 0.00189 0.00279 -0.00330
Si1 0.00028 0.00097 -0.00014
Si2 0.00090 -0.00044 -0.00083
Si3 0.00463 -0.02784 0.00331
Si4 -0.00071 0.00371 0.00126
Si5 -0.05149 0.07170 -0.04033
Si6 -0.00016 -0.00190 0.00509
Si7 -0.00033 -0.00012 -0.00072
Si8 0.00095 0.00016 0.00173
Si9 -0.00092 0.00043 0.00050
Si10 0.00005 0.00037 0.00036
Si11 -0.00025 -0.00118 0.00208
Si12 -0.00013 -0.00038 0.00221
Ge1 0.00211 -0.01893 -0.01895
Ge2 -0.14662 0.14962 -0.00671
Ge3 0.00022 -0.00472 0.00213
Ge4 0.00029 0.00091 0.00139
Sn1 0.00153 -0.00066 0.00637
Sn2 0.00045 -0.00048 -0.00247
Sn3 0.00031 -0.00099 -0.00108
Sn4 -0.00251 0.00920 0.00050

O1 moved by 0.00075 -0.01498 -0.00001; energy -69521.079070
O1 -0.27609 0.25759 -0.08191
O2 -0.00068 -0.00184 0.00030
O3 -0.00001 0.00006 0.00223
O4 0.00487 -0.00893 -0.00043
O5 0.00066 -0.00964 -0.00141
O6 0.00352 0.01155 0.01404
O7 0.00033 -0.00087 0.00040
O8 0.00438 0.01526 -0.00579
O9 0.03477 -0.02500 0.00369
O10 0.00083 0.00066 0.00184
O11 -0.00037 -0.00027 0.00214
O12 -0.00257 -0.01014 -0.00086
O13 0.01568 -0.04352 0.00204
O14 -0.00033 0.00140 -0.00005
O15 0.00028 0.00037 0.00136
O16 0.01229 0.00009 0.01250
O17 0.00329 0.00059 -0.00522
O18 -0.00131 -0.00104 0.00186
O19 0.00024 -0.00019 0.00092
O20 -0.00014 -0.00013 0.00036
O21 -0.00029 -0.00011 0.00013
O22 0.00052 0.00005 0.00094
O23 -0.00054 0.00031 0.00166
O24 0.00006 -0.00011 -0.00008
O25 0.00037 0.00003 -0.00007
O26 -0.00035 -0.00018 0.00015
O27 0.00003 0.00055 0.00082
O28 0.00005 -0.00057 -0.00068
O29 -0.00008 -0.00090 0.00022
O30 -0.00009 0.00004 0.00072
O31 -0.00014 -0.00017 0.00058
O32 0.00018 0.00052 -0.00012
O33 -0.00094 0.00154 -0.00002
O34 -0.00004 0.00072 0.00207
O35 -0.00045 -0.00068 0.00204
O36 -0.00161 -0.00140 0.00043
Si1 0.00068 0.00054 -0.00356
Si2 0.00031 0.00160 0.00038
Si3 -0.00492 0.02663 -0.00243
Si4 0.00048 -0.00385 -0.00358
Si5 0.05299 -0.07366 0.04175
Si6 -0.00013 0.00178 0.00038
Si7 -0.00018 -0.00004 -0.00277
Si8 0.00081 0.00018 -0.00049
Si9 -0.00153 -0.00052 -0.00074
Si10 -0.00011 -0.00012 -0.00210
Si11 0.00033 -0.00022 0.00048
Si12 0.00005 -0.00021 -0.00027
Ge1 -0.00267 0.01916 0.01795
Ge2 0.15469 -0.15667 0.00786
Ge3 -0.00042 0.00385 -0.00232
Ge4 0.00047 0.00040 -0.00140
Sn1 0.00095 0.00386 -0.00205
Sn2 0.00062 -0.00065 -0.00350
Sn3 0.00049 -0.00036 -0.00235
Sn4 0.00079 -0.00735 0.00196

O1 moved by -0.00082 -0.00146 0.01491; energy -69521.079381
O1 -0.20040 0.07837 -0.23194
O2 0.00061 0.00007 -0.00080
O3 0.00029 -0.00288 0.00091
O4 -0.00068 -0.00220 -0.00581
O5 0.00025 -0.00523 -0.00770
O6 0.01865 -0.00170 0.05095
O7 0.00006 -0.00031 -0.00005
O8 0.01143 0.00730 -0.01575
O9 0.01130 -0.01231 -0.01584
O10 0.00383 0.00098 0.00646
O11 -0.00321 -0.00140 0.00651
O12 -0.00024 0.00124 -0.00619
O13 0.00263 -0.00566 -0.00970
O14 0.00008 0.00630 0.00286
O15 0.00101 0.00121 0.00359
O16 0.02236 -0.01325 0.00987
O17 0.00263 0.00477 -0.00637
O18 -0.00250 -0.00300 0.00436
O19 0.00121 -0.00066 0.00354
O20 -0.00102 -0.00061 0.00299
O21 -0.00037 0.00064 0.00242
O22 0.00132 0.00007 0.00315
O23 -0.00079 0.00098 0.00656
O24 -0.00035 0.00055 0.00489
O25 0.00160 -0.00100 0.00275
O26 -0.00128 -0.00062 0.00274
O27 -0.00024 0.00156 0.00378
O28 0.00096 0.00064 0.00147
O29 -0.00037 -0.00068 0.00183
O30 -0.00067 -0.00040 0.00309
O31 -0.00007 0.00040 0.00256
O32 -0.00012 0.00126 0.00199
O33 0.00335 -0.00199 0.00281
O34 0.00066 0.00118 0.00573
O35 -0.00144 -0.00162 0.00487
O36 -0.00264 -0.00213 0.00154
Si1 0.00174 0.00552 -0.00722
Si2 -0.00134 -0.00332 -0.00200
Si3 -0.00043 0.00453 0.01171
Si4 0.00084 -0.01332 -0.02156
Si5 0.12286 -0.03281 0.16795
Si6 0.00009 0.00068 -0.00273
Si7 0.00019 0.00042 -0.00801
Si8 0.00045 0.00016 -0.00609
Si9 -0.00164 -0.00032 -0.00666
Si10 -0.00044 -0.00107 -0.00803
Si11 -0.00012 -0.00176 -0.00493
Si12 0.00057 -0.00009 -0.00658
Ge1 0.00105 0.00144 0.01978
Ge2 0.01140 -0.01722 0.04853
Ge3 -0.00100 0.00414 0.00471
Ge4 0.00072 0.00116 -0.00755
Sn1 0.00140 0.00753 -0.00088
Sn2 0.00109 -0.00129 -0.00666
Sn3 0.00081 0.00028 -0.00515
Sn4 -0.00614 -0.00454 -0.00269

O1 moved by 0.00082 0.00146 -0.01491; energy -69521.079348
O1 0.21280 -0.08294 0.23852
O2 -0.00097 -0.00061 0.00152
O3 -0.00062 0.00380 0.00082
O4 0.00152 0.00217 0.00520
O5 -0.00042 0.00551 0.00823
O6 -0.01912 0.00212 -0.05188
O7 -0.00030 0.00018 -0.00001
O8 -0.01133 -0.00694 0.01556
O9 -0.01145 0.01356 0.01561
O10 -0.00390 -0.00126 -0.00536
O11 0.00317 0.00053 -0.00435
O12 -0.00068 -0.00078 0.00515
O13 -0.00186 0.00699 0.00942
O14 0.00010 -0.00655 -0.00214
O15 -0.00077 -0.00020 -0.00129
O16 -0.02233 0.01159 -0.01212
O17 -0.00236 -0.00509 0.00680
O18 0.00065 0.00172 -0.00249
O19 -0.00114 0.00050 -0.00275
O20 0.00104 0.00034 -0.00337
O21 -0.00007 -0.00120 -0.00404
O22 -0.00061 -0.00005 -0.00218
O23 -0.00016 -0.00073 -0.00534
O24 0.00078 -0.00081 -0.00701
O25 -0.00114 0.00022 -0.00403
O26 0.00095 0.00048 -0.00347
O27 0.00040 -0.00085 -0.00336
O28 -0.00151 -0.00013 -0.00335
O29 0.00106 0.00082 -0.00289
O30 0.00070 0.00061 -0.00261
O31 -0.00023 -0.00101 -0.00221
O32 0.00013 -0.00043 -0.00258
O33 -0.00202 -0.00083 -0.00550
O34 -0.00113 0.00025 -0.00302
O35 0.00091 0.00057 -0.00186
O36 0.00291 0.00351 -0.00443
Si1 -0.00080 -0.00412 0.00354
Si2 0.00258 0.00456 0.00148
Si3 0.00027 -0.00606 -0.01083
Si4 -0.00111 0.01349 0.01957
Si5 -0.13167 0.03478 -0.17180
Si6 -0.00039 -0.00081 0.00826
Si7 -0.00071 -0.00059 0.00457
Si8 0.00131 0.00018 0.00737
Si9 -0.00080 0.00023 0.00645
Si10 0.00038 0.00133 0.00633
Si11 0.00020 0.00036 0.00754
Si12 -0.00065 -0.00049 0.00856
Ge1 -0.00168 -0.00131 -0.02077
Ge2 -0.01623 0.01774 -0.04880
Ge3 0.00084 -0.00511 -0.00514
Ge4 0.00003 0.00015 0.00759
Sn1 0.00111 -0.00432 0.00526
Sn2 -0.00003 0.00017 0.00070
Sn3 -0.00001 -0.00165 0.00174
Sn4 0.00434 0.00640 0.00520

O2 moved by 0.01500 0.00000 0.00001; energy -69521.077744
O1 0.00006 0.00051 0.00093
O2 -0.44629 -0.22871 0.20260
O3 -0.00040 0.01524 0.01279
O4 -0.00125 -0.00069 -0.00231
O5 0.01679 0.00716 -0.01679
O6 -0.00091 0.00416 0.00593
O7 0.08092 -0.01408 -0.00355
O8 -0.00134 0.00003 0.00103
O9 -0.00021 0.00256 0.00064
O10 -0.00334 0.00446 0.00171
O11 0.00255 0.00516 0.00142
O12 0.00117 0.00016 -0.00441
O13 0.00202 -0.00322 -0.00081
O14 0.01867 0.03350 -0.01521
O15 -0.00268 -0.00220 -0.00958
O16 -0.00039 -0.00088 -0.00146
O17 0.00081 0.00075 -0.00081
O18 -0.00146 -0.00119 0.00328
O19 -0.00038 0.00009 -0.00067
O20 0.00035 0.00001 -0.00123
O21 -0.00017 -0.00065 -0.00198
O22 -0.00004 0.00012 -0.00036
O23 -0.00036 -0.00016 -0.00133
O24 0.00042 -0.00036 -0.00311
O25 -0.00016 -0.00018 -0.00165
O26 0.00023 0.00011 -0.00145
O27 0.00020 -0.00003 -0.00102
O28 -0.00058 0.00020 -0.00181
O29 0.00056 0.00021 -0.00143
O30 0.00032 0.00040 -0.00068
O31 -0.00019 -0.00062 -0.00061
O32 0.00001 0.00024 -0.00107
O33 0.00030 -0.00148 -0.00280
O34 -0.00063 0.00012 -0.00062
O35 0.00023 0.00042 0.00008
O36 0.00044 0.00097 -0.00253
Si1 -0.00169 -0.00513 -0.01275
Si2 0.17379 0.05542 -0.15359
Si3 0.00037 0.00924 0.01396
Si4 0.00655 -0.01992 -0.00382
Si5 0.00224 -0.00377 -0.00449
Si6 -0.00022 -0.00014 0.00484
Si7 -0.00048 -0.00055 0.00050
Si8 0.00108 0.00024 0.00293
Si9 -0.00104 -0.00008 0.00203
Si10 0.00008 0.00049 0.00135
Si11 0.00009 -0.00041 0.00365
Si12 -0.00027 -0.00034 0.00358
Ge1 -0.00171 -0.00192 0.00094
Ge2 -0.00105 0.00118 -0.00040
Ge3 0.15466 0.14028 -0.01615
Ge4 0.00020 0.00058 0.00249
Sn1 0.00103 0.00196 0.00324
Sn2 0.00201 -0.00178 -0.00135
Sn3 0.00013 0.00221 -0.00044
Sn4 -0.00102 0.00033 0.00232

O2 moved by -0.01500 0.00000 -0.00001; energy -69521.077747
O1 -0.00021 -0.00054 -0.00077
O2 0.44624 0.23722 -0.18819
O3 0.00026 -0.01430 -0.01103
O4 0.00215 0.00063 0.00174
O5 -0.01727 -0.00731 0.01778
O6 0.00103 -0.00393 -0.00538
O7 -0.08108 0.01339 0.00251
O8 0.00156 0.00045 -0.00144
O9 0.00012 -0.00135 -0.00098
O10 0.00328 -0.00469 -0.00057
O11 -0.00258 -0.00598 0.00076
O12 -0.00213 0.00026 0.00344
O13 -0.00113 0.00427 0.00065
O14 -0.01831 -0.03302 0.01551
O15 0.00264 0.00326 0.01234
O16 0.00004 -0.00058 -0.00099
O17 -0.00056 -0.00110 0.00129
O18 -0.00037 -0.00008 -0.00142
O19 0.00046 -0.00025 0.00148
O20 -0.00033 -0.00029 0.00087
O21 -0.00028 0.00011 0.00038
O22 0.00076 -0.00009 0.00135
O23 -0.00059 0.00042 0.00258
O24 0.00001 0.00010 0.00103
O25 0.00063 -0.00059 0.00038
O26 -0.00056 -0.00026 0.00074
O27 -0.00005 0.00074 0.00147
O28 0.00003 0.00031 -0.00005
O29 0.00014 -0.00007 0.00038
O30 -0.00030 -0.00020 0.00117
O31 -0.00010 0.00001 0.00098
O32 0.00001 0.00059 0.00049
O33 0.00102 -0.00132 0.00014
O34 0.00017 0.00131 0.00336
O35 -0.00077 -0.00148 0.00296
O36 -0.00016 0.00042 -0.00034
Si1 0.00262 0.00654 0.00900
Si2 -0.16251 -0.05045 0.13971
Si3 -0.00062 -0.01068 -0.01325
Si4 -0.00672 0.01984 0.00176
Si5 -0.00047 0.00300 0.00591
Si6 -0.00008 0.00001 0.00064
Si7 -0.00003 0.00038 -0.00398
Si8 0.00068 0.00010 -0.00170
Si9 -0.00141 0.00000 -0.00228
Si10 -0.00014 -0.00025 -0.00309
Si11 -0.00001 -0.00099 -0.00109
Si12 0.00019 -0.00024 -0.00165
Ge1 0.00113 0.00206 -0.00202
Ge2 -0.00232 -0.00223 0.00035
Ge3 -0.16501 -0.15373 0.01598
Ge4 0.00056 0.00073 -0.00250
Sn1 0.00145 0.00125 0.00108
Sn2 -0.00102 0.00070 -0.00464
Sn3 0.00069 -0.00365 -0.00299
Sn4 -0.00072 0.00153 0.00014

O2 moved by -0.00075 0.01498 0.00001; energy -69521.079398
O1 -0.00053 0.00150 0.00051
O2 -0.20466 -0.23499 0.03708
O3 0.01014 0.03453 0.02094
O4 -0.00013 -0.00174 -0.00178
O5 0.00817 -0.00317 -0.01166
O6 -0.00038 0.00628 0.00306
O7 -0.00207 -0.01470 0.00606
O8 -0.00016 0.00426 0.00277
O9 -0.00034 0.00422 -0.00172
O10 -0.00491 0.00962 0.00083
O11 0.00489 0.00830 0.00210
O12 0.00029 -0.00030 -0.00323
O13 0.00083 -0.00331 0.00126
O14 0.02510 0.02898 -0.01667
O15 0.00364 -0.01436 -0.00624
O16 -0.00026 -0.00056 -0.00022
O17 0.00076 0.00050 -0.00084
O18 -0.00256 -0.00054 0.00572
O19 -0.00011 -0.00009 -0.00002
O20 0.00015 -0.00007 -0.00060
O21 -0.00020 -0.00044 -0.00128
O22 0.00011 0.00015 0.00021
O23 -0.00042 0.00003 -0.00016
O24 0.00030 -0.00023 -0.00191
O25 0.00008 -0.00029 -0.00104
O26 -0.00001 0.00000 -0.00081
O27 0.00014 0.00021 -0.00035
O28 -0.00038 0.00021 -0.00131
O29 0.00042 0.00009 -0.00091
O30 0.00023 0.00040 -0.00016
O31 -0.00018 -0.00045 -0.00011
O32 0.00001 0.00036 -0.00062
O33 0.00049 -0.00132 -0.00188
O34 0.00031 -0.00045 0.00043
O35 0.00021 0.00001 0.00084
O36 0.00017 0.00065 -0.00184
Si1 -0.00001 -0.01434 -0.02271
Si2 0.02378 0.06181 -0.02566
Si3 0.00119 0.01033 0.00871
Si4 0.00448 -0.02712 0.00068
Si5 0.00080 -0.00899 -0.00074
Si6 -0.00016 -0.00002 0.00359
Si7 -0.00033 -0.00062 -0.00057
Si8 0.00103 0.00026 0.00148
Si9 -0.00116 -0.00008 0.00076
Si10 -0.00006 0.00016 -0.00011
Si11 0.00007 -0.00057 0.00230
Si12 -0.00014 -0.00026 0.00207
Ge1 -0.00129 -0.00041 0.00262
Ge2 0.00030 -0.00140 -0.00393
Ge3 0.13109 0.15283 0.00281
Ge4 0.00030 0.00062 0.00101
Sn1 0.00106 0.00204 0.00234
Sn2 0.00013 -0.00032 0.00003
Sn3 0.00084 0.00274 -0.00274
Sn4 -0.00102 0.00006 0.00163

O2 moved by 0.00075 -0.01498 -0.00001; energy -69521.079374
O1 0.00040 -0.00154 -0.00034
O2 0.21569 0.24154 -0.03785
O3 -0.01080 -0.03476 -0.01969
O4 0.00101 0.00169 0.00121
O5 -0.00861 0.00335 0.01239
O6 0.00051 -0.00610 -0.00251
O7 0.00144 0.01477 -0.00622
O8 0.00036 -0.00377 -0.00313
O9 0.00027 -0.00301 0.00142
O10 0.00493 -0.00994 0.00027
O11 -0.00501 -0.00922 0.00004
O12 -0.00123 0.00073 0.00224
O13 0.00005 0.00432 -0.00146
O14 -0.02439 -0.02891 0.01715
O15 -0.00350 0.01534 0.00894
O16 -0.00010 -0.00090 -0.00222
O17 -0.00052 -0.00086 0.00133
O18 0.00075 -0.00070 -0.00395
O19 0.00019 -0.00006 0.00083
O20 -0.00013 -0.00020 0.00024
O21 -0.00024 -0.00011 -0.00032
O22 0.00062 -0.00013 0.00078
O23 -0.00053 0.00024 0.00141
O24 0.00012 -0.00003 -0.00017
O25 0.00039 -0.00049 -0.00023
O26 -0.00032 -0.00015 0.00010
O27 0.00001 0.00050 0.00080
O28 -0.00017 0.00030 -0.00056
O29 0.00028 0.00005 -0.00014
O30 -0.00021 -0.00020 0.00066
O31 -0.00012 -0.00015 0.00048
O32 0.00000 0.00047 0.00004
O33 0.00083 -0.00148 -0.00078
O34 -0.00076 0.00188 0.00232
O35 -0.00075 -0.00108 0.00220
O36 0.00012 0.00074 -0.00103
Si1 0.00097 0.01584 0.01932
Si2 -0.02355 -0.06161 0.02650
Si3 -0.00142 -0.01177 -0.00790
Si4 -0.00476 0.02726 -0.00277
Si5 0.00093 0.00824 0.00213
Si6 -0.00013 -0.00012 0.00190
Si7 -0.00017 0.00046 -0.00291
Si8 0.00073 0.00008 -0.00025
Si9 -0.00129 0.00000 -0.00101
Si10 -0.00001 0.00009 -0.00163
Si11 0.00001 -0.00083 0.00026
Si12 0.00006 -0.00032 -0.00013
Ge1 0.00070 0.00051 -0.00374
Ge2 -0.00363 0.00042 0.00388
Ge3 -0.14098 -0.15912 -0.00294
Ge4 0.00045 0.00069 -0.00101
Sn1 0.00142 0.00118 0.00198
Sn2 0.00086 -0.00072 -0.00602
Sn3 -0.00006 -0.00423 -0.00071
Sn4 -0.00072 0.00180 0.00083

O2 moved by -0.00082 -0.00146 0.01491; energy -69521.078794
O1 0.00000 -0.00017 -0.00117
O2 0.23257 0.08127 -0.28556
O3 0.00015 -0.00639 -0.01633
O4 0.00159 -0.00081 0.00564
O5 -0.01904 -0.01025 0.01131
O6 0.00177 -0.00411 -0.01193
O7 -0.01983 0.00803 -0.01507
O8 0.00164 0.00271 -0.00218
O9 0.00071 -0.00447 -0.00051
O10 0.00009 -0.00356 -0.00338
O11 -0.00034 -0.00291 -0.00262
O12 -0.00219 -0.00090 0.00449
O13 -0.00015 0.00617 0.00230
O14 -0.01184 -0.01739 -0.00259
O15 -0.01502 0.00184 0.05119
O16 0.00055 0.00003 0.00119
O17 -0.00146 -0.00248 0.00351
O18 0.00163 0.00260 -0.00398
O19 0.00138 -0.00070 0.00381
O20 -0.00107 -0.00061 0.00316
O21 -0.00041 0.00091 0.00293
O22 0.00165 0.00012 0.00330
O23 -0.00081 0.00108 0.00679
O24 -0.00042 0.00058 0.00547
O25 0.00148 -0.00102 0.00259
O26 -0.00141 -0.00071 0.00308
O27 -0.00029 0.00155 0.00397
O28 0.00072 0.00043 0.00186
O29 -0.00033 -0.00041 0.00227
O30 -0.00085 -0.00060 0.00299
O31 -0.00008 0.00070 0.00275
O32 0.00001 0.00100 0.00218
O33 0.00173 -0.00104 0.00337
O34 0.00131 0.00179 0.00691
O35 -0.00201 -0.00365 0.00543
O36 -0.00104 -0.00045 0.00211
Si1 0.00028 0.00283 0.01060
Si2 -0.15094 -0.04393 0.21536
Si3 0.00136 -0.00761 -0.01652
Si4 -0.00281 0.01405 0.01131
Si5 -0.00311 0.00365 0.01201
Si6 0.00017 0.00032 -0.00385
Si7 0.00051 0.00082 -0.00812
Si8 0.00035 0.00012 -0.00669
Si9 -0.00184 0.00005 -0.00696
Si10 -0.00057 -0.00128 -0.00791
Si11 -0.00016 -0.00165 -0.00612
Si12 0.00064 0.00004 -0.00724
Ge1 0.00020 0.00576 -0.00749
Ge2 -0.00239 -0.00607 -0.00192
Ge3 -0.01015 -0.01373 0.05294
Ge4 0.00094 0.00088 -0.00791
Sn1 0.00167 0.00092 -0.00187
Sn2 -0.00522 0.00618 -0.00979
Sn3 0.00090 -0.01143 -0.00670
Sn4 -0.00024 0.00190 -0.00238

O2 moved by 0.00082 0.00146 -0.01491; energy -69521.078713
O1 -0.00015 0.00014 0.00132
O2 -0.25046 -0.08741 0.29873
O3 -0.00039 0.00762 0.01825
O4 -0.00073 0.00073 -0.00619
O5 0.01852 0.01020 -0.01068
O6 -0.00164 0.00435 0.01251
O7 0.01987 -0.00830 0.01519
O8 -0.00142 -0.00223 0.00176
O9 -0.00079 0.00566 0.00017
O10 -0.00013 0.00337 0.00459
O11 0.00030 0.00207 0.00488
O12 0.00126 0.00133 -0.00551
O13 0.00101 -0.00516 -0.00251
O14 0.01227 0.01746 0.00336
O15 0.01577 -0.00087 -0.05059
O16 -0.00092 -0.00150 -0.00367
O17 0.00171 0.00213 -0.00305
O18 -0.00353 -0.00394 0.00596
O19 -0.00131 0.00055 -0.00303
O20 0.00109 0.00034 -0.00354
O21 -0.00003 -0.00146 -0.00456
O22 -0.00095 -0.00010 -0.00234
O23 -0.00014 -0.00082 -0.00559
O24 0.00085 -0.00084 -0.00760
O25 -0.00102 0.00024 -0.00389
O26 0.00109 0.00057 -0.00382
O27 0.00045 -0.00084 -0.00355
O28 -0.00127 0.00008 -0.00375
O29 0.00103 0.00056 -0.00333
O30 0.00088 0.00081 -0.00252
O31 -0.00022 -0.00131 -0.00240
O32 0.00000 -0.00018 -0.00277
O33 -0.00043 -0.00176 -0.00607
O34 -0.00180 -0.00038 -0.00424
O35 0.00149 0.00264 -0.00242
O36 0.00133 0.00185 -0.00500
Si1 0.00068 -0.00147 -0.01461
Si2 0.16762 0.04911 -0.22706
Si3 -0.00153 0.00625 0.01742
Si4 0.00259 -0.01413 -0.01346
Si5 0.00486 -0.00441 -0.01057
Si6 -0.00047 -0.00045 0.00938
Si7 -0.00102 -0.00099 0.00468
Si8 0.00141 0.00022 0.00799
Si9 -0.00061 -0.00013 0.00677
Si10 0.00051 0.00154 0.00622
Si11 0.00024 0.00025 0.00874
Si12 -0.00072 -0.00062 0.00924
Ge1 -0.00082 -0.00562 0.00644
Ge2 -0.00095 0.00506 0.00192
Ge3 0.01124 0.01428 -0.05342
Ge4 -0.00020 0.00043 0.00796
Sn1 0.00080 0.00229 0.00622
Sn2 0.00637 -0.00738 0.00387
Sn3 -0.00010 0.01024 0.00331
Sn4 -0.00151 -0.00004 0.00487

O3 moved by 0.01500 0.00000 0.00001; energy -69521.080125
O1 0.00033 -0.00014 0.00056
O2 -0.00050 0.01029 0.00162
O3 -0.12902 0.11178 0.01577
O4 -0.00047 -0.00003 -0.00110
O5 -0.00043 -0.00702 -0.01029
O6 0.01181 -0.00291 0.00080
O7 0.02048 -0.02018 0.00381
O8 -0.00006 -0.00014 0.00023
O9 0.00048 0.00139 0.00286
O10 0.00540 -0.02094 -0.00928
O11 0.01508 0.02194 0.01550
O12 0.00044 0.00072 -0.00178
O13 0.00043 -0.00152 -0.00067
O14 0.00323 -0.00164 -0.00047
O15 0.00252 0.00106 0.00205
O16 -0.00027 -0.00095 -0.00124
O17 0.00014 0.00009 0.00043
O18 -0.00934 -0.00098 -0.01049
O19 -0.00005 0.00001 0.00025
O20 0.00007 -0.00012 -0.00037
O21 -0.00021 -0.00034 -0.00101
O22 0.00047 -0.00022 0.00023
O23 -0.00048 0.00005 0.00030
O24 0.00025 -0.00016 -0.00139
O25 0.00017 -0.00036 -0.00081
O26 -0.00008 -0.00001 -0.00057
O27 0.00010 0.00028 0.00007
O28 -0.00033 0.00027 -0.00108
O29 0.00039 0.00011 -0.00069
O30 -0.00016 -0.00013 0.00028
O31 -0.00019 -0.00033 -0.00004
O32 0.00001 0.00039 -0.00042
O33 0.00063 -0.00147 -0.00160
O34 -0.00011 0.00107 0.00109
O35 -0.00009 -0.00048 0.00150
O36 0.00019 0.00074 -0.00166
Si1 0.04491 0.01394 0.02089
Si2 -0.01287 0.00157 0.00182
Si3 0.00107 0.00202 0.00521
Si4 -0.01817 -0.00195 0.00538
Si5 -0.00113 0.00122 -0.00221
Si6 -0.00015 -0.00011 0.00315
Si7 -0.00049 0.00012 -0.00190
Si8 0.00095 0.00000 0.00114
Si9 -0.00119 -0.00004 0.00025
Si10 0.00019 0.00051 -0.00021
Si11 0.00004 -0.00067 0.00168
Si12 -0.00009 -0.00037 0.00139
Ge1 -0.00081 -0.00192 -0.00127
Ge2 -0.00096 0.00060 -0.00044
Ge3 0.06878 -0.10592 -0.03890
Ge4 0.00035 0.00066 0.00044
Sn1 0.00116 0.00177 0.00239
Sn2 0.00135 0.00009 -0.00249
Sn3 -0.00292 -0.00254 -0.00008
Sn4 -0.00083 0.00090 0.00136

O3 moved by -0.01500 0.00000 -0.00001; energy -69521.080139
O1 -0.00047 0.00011 -0.00038
O2 0.00015 -0.01067 -0.00093
O3 0.12686 -0.11464 -0.01736
O4 0.00135 -0.00003 0.00053
O5 0.00022 0.00736 0.01093
O6 -0.01162 0.00287 -0.00017
O7 -0.02102 0.02058 -0.00406
O8 0.00026 0.00062 -0.00063
O9 -0.00056 -0.00019 -0.00317
O10 -0.00553 0.02055 0.01036
O11 -0.01522 -0.02314 -0.01358
O12 -0.00138 -0.00030 0.00079
O13 0.00044 0.00254 0.00047
O14 -0.00308 0.00153 0.00117
O15 -0.00231 -0.00004 0.00015
O16 -0.00010 -0.00052 -0.00121
O17 0.00011 -0.00044 0.00005
O18 0.00732 -0.00030 0.01259
O19 0.00013 -0.00017 0.00056
O20 -0.00005 -0.00016 0.00001
O21 -0.00023 -0.00021 -0.00059
O22 0.00025 0.00025 0.00076
O23 -0.00047 0.00021 0.00094
O24 0.00017 -0.00010 -0.00069
O25 0.00030 -0.00041 -0.00046
O26 -0.00026 -0.00013 -0.00015
O27 0.00006 0.00044 0.00037
O28 -0.00022 0.00024 -0.00079
O29 0.00030 0.00003 -0.00036
O30 0.00019 0.00033 0.00021
O31 -0.00011 -0.00028 0.00041
O32 0.00001 0.00044 -0.00016
O33 0.00069 -0.00133 -0.00106
O34 -0.00035 0.00034 0.00163
O35 -0.00044 -0.00055 0.00152
O36 0.00009 0.00065 -0.00122
Si1 -0.04309 -0.01137 -0.02249
Si2 0.01420 -0.00050 -0.00225
Si3 -0.00128 -0.00343 -0.00437
Si4 0.01799 0.00196 -0.00732
Si5 0.00291 -0.00198 0.00358
Si6 -0.00014 -0.00002 0.00234
Si7 -0.00002 -0.00030 -0.00157
Si8 0.00081 0.00034 0.00010
Si9 -0.00126 -0.00005 -0.00050
Si10 -0.00026 -0.00027 -0.00154
Si11 0.00005 -0.00073 0.00088
Si12 0.00002 -0.00022 0.00056
Ge1 0.00022 0.00204 0.00018
Ge2 -0.00239 -0.00160 0.00040
Ge3 -0.06758 0.10750 0.03969
Ge4 0.00041 0.00065 -0.00044
Sn1 0.00132 0.00145 0.00194
Sn2 -0.00029 -0.00123 -0.00344
Sn3 0.00380 0.00128 -0.00331
Sn4 -0.00092 0.00097 0.00110

O3 moved by -0.00075 0.01498 0.00001; energy -69521.077201
O1 -0.00076 0.00031 -0.00331
O2 0.01485 0.03518 -0.00241
O3 0.12600 -0.51700 -0.30297
O4 0.00221 0.00003 0.00298
O5 -0.00653 0.00801 0.02224
O6 -0.00097 0.00326 -0.01430
O7 -0.02500 0.02087 -0.00970
O8 0.00211 0.00378 -0.00467
O9 0.00093 -0.00514 -0.00253
O10 -0.02442 0.04450 0.02306
O11 0.02078 0.01399 0.01756
O12 -0.00239 -0.00091 0.00353
O13 0.00065 0.00688 0.00179
O14 0.00059 0.02418 -0.00607
O15 -0.00305 0.00362 -0.01298
O16 0.00007 -0.00005 -0.00154
O17 -0.00063 -0.00151 0.00138
O18 -0.00282 -0.01544 0.00943
O19 0.00036 -0.00028 0.00138
O20 -0.00037 -0.00032 0.00098
O21 -0.00029 0.00016 0.00052
O22 0.00053 -0.00016 0.00149
O23 -0.00063 0.00045 0.00288
O24 -0.00002 0.00015 0.00115
O25 0.00066 -0.00060 0.00048
O26 -0.00055 -0.00024 0.00071
O27 -0.00008 0.00096 0.00177
O28 0.00005 0.00028 0.00001
O29 0.00012 -0.00009 0.00046
O30 -0.00021 0.00017 0.00155
O31 -0.00008 -0.00033 0.00105
O32 0.00001 0.00058 0.00054
O33 0.00095 -0.00122 0.00028
O34 -0.00070 0.00094 0.00276
O35 0.00076 0.00111 0.00308
O36 -0.00017 0.00044 -0.00019
Si1 0.01221 0.12801 0.12528
Si2 -0.00845 -0.02575 0.02549
Si3 -0.00195 -0.00834 -0.01370
Si4 0.01189 -0.02295 0.02065
Si5 -0.00114 0.00301 0.01788
Si6 -0.00006 0.00005 0.00039
Si7 -0.00015 -0.00017 -0.00475
Si8 0.00071 0.00039 -0.00165
Si9 -0.00144 0.00002 -0.00246
Si10 -0.00009 -0.00011 -0.00401
Si11 -0.00001 -0.00098 -0.00125
Si12 0.00029 -0.00047 -0.00175
Ge1 0.00079 0.00471 -0.00263
Ge2 -0.00342 -0.00661 0.00238
Ge3 -0.11724 0.30044 0.10107
Ge4 0.00059 0.00071 -0.00278
Sn1 0.00158 0.00083 0.00089
Sn2 0.00191 -0.00845 -0.00248
Sn3 0.00260 0.00739 0.00079
Sn4 -0.00059 0.00172 0.00025

O3 moved by 0.00075 -0.01498 -0.00001; energy -69521.077290
O1 0.00061 -0.00034 0.00346
O2 -0.01469 -0.03456 0.00323
O3 -0.11373 0.49793 0.30272
O4 -0.00131 -0.00009 -0.00352
O5 0.00608 -0.00765 -0.02129
O6 0.00117 -0.00300 0.01480
O7 0.02406 -0.02061 0.00931
O8 -0.00188 -0.00327 0.00427
O9 -0.00102 0.00630 0.00215
O10 0.02486 -0.04571 -0.02264
O11 -0.02094 -0.01459 -0.01565
O12 0.00142 0.00132 -0.00448
O13 0.00023 -0.00582 -0.00197
O14 -0.00035 -0.02416 0.00673
O15 0.00326 -0.00264 0.01503
O16 -0.00043 -0.00140 -0.00090
O17 0.00088 0.00114 -0.00090
O18 0.00076 0.01419 -0.00681
O19 -0.00027 0.00011 -0.00056
O20 0.00039 0.00004 -0.00133
O21 -0.00015 -0.00070 -0.00211
O22 0.00018 0.00020 -0.00049
O23 -0.00032 -0.00018 -0.00161
O24 0.00044 -0.00040 -0.00321
O25 -0.00019 -0.00018 -0.00174
O26 0.00021 0.00009 -0.00141
O27 0.00023 -0.00024 -0.00131
O28 -0.00060 0.00022 -0.00187
O29 0.00058 0.00023 -0.00150
O30 0.00025 0.00005 -0.00105
O31 -0.00022 -0.00028 -0.00067
O32 0.00000 0.00025 -0.00112
O33 0.00037 -0.00158 -0.00293
O34 0.00026 0.00043 -0.00003
O35 -0.00128 -0.00212 -0.00008
O36 0.00045 0.00095 -0.00267
Si1 -0.01227 -0.12944 -0.13764
Si2 0.00951 0.02682 -0.02558
Si3 0.00172 0.00689 0.01443
Si4 -0.01218 0.02270 -0.02264
Si5 0.00286 -0.00381 -0.01635
Si6 -0.00023 -0.00018 0.00507
Si7 -0.00036 -0.00004 0.00128
Si8 0.00106 -0.00003 0.00287
Si9 -0.00101 -0.00010 0.00219
Si10 0.00002 0.00034 0.00222
Si11 0.00009 -0.00043 0.00379
Si12 -0.00037 -0.00011 0.00367
Ge1 -0.00138 -0.00453 0.00153
Ge2 0.00008 0.00556 -0.00243
Ge3 0.10575 -0.27954 -0.09100
Ge4 0.00016 0.00060 0.00275
Sn1 0.00090 0.00238 0.00342
Sn2 -0.00084 0.00733 -0.00338
Sn3 -0.00167 -0.00850 -0.00422
Sn4 -0.00116 0.00015 0.00220

O3 moved by -0.00082 -0.00146 0.01491; energy -69521.078521
O1 0.00065 -0.00140 0.00033
O2 0.01021 0.01643 -0.01410
O3 0.01347 -0.25001 -0.36673
O4 0.00209 0.00135 0.00323
O5 -0.00983 0.02151 0.02315
O6 0.00054 -0.00897 -0.01551
O7 -0.00398 0.00212 -0.01471
O8 0.00089 -0.00157 -0.00050
O9 0.00269 -0.00084 0.00700
O10 -0.01023 0.01973 -0.00446
O11 0.01671 0.01730 -0.00300
O12 -0.00150 -0.00003 0.00464
O13 0.00027 0.00583 0.00156
O14 0.00030 0.00680 -0.00804
O15 -0.00202 -0.00316 -0.01063
O16 0.00073 -0.00048 0.00190
O17 -0.00189 -0.00202 0.00440
O18 -0.01358 0.00148 0.04934
O19 0.00139 -0.00117 0.00384
O20 -0.00116 -0.00066 0.00343
O21 -0.00043 0.00103 0.00313
O22 0.00075 0.00131 0.00417
O23 -0.00076 0.00126 0.00740
O24 -0.00043 0.00062 0.00574
O25 0.00158 -0.00109 0.00284
O26 -0.00150 -0.00081 0.00314
O27 -0.00021 0.00195 0.00382
O28 0.00076 0.00052 0.00204
O29 -0.00033 -0.00039 0.00240
O30 0.00001 0.00082 0.00313
O31 -0.00010 0.00014 0.00316
O32 0.00000 0.00099 0.00235
O33 0.00198 -0.00124 0.00366
O34 0.00172 -0.00207 0.00544
O35 -0.00035 0.00014 0.00316
O36 -0.00111 -0.00054 0.00218
Si1 0.01944 0.11284 0.24765
Si2 -0.00208 -0.00538 0.02222
Si3 -0.00331 -0.00939 -0.01263
Si4 0.00406 -0.00428 0.03510
Si5 -0.00466 0.00829 0.00420
Si6 0.00017 0.00017 -0.00412
Si7 0.00036 -0.00222 -0.00685
Si8 0.00064 0.00110 -0.00716
Si9 -0.00184 0.00013 -0.00747
Si10 -0.00124 -0.00211 -0.01026
Si11 -0.00020 -0.00170 -0.00652
Si12 0.00070 0.00019 -0.00743
Ge1 0.00127 0.00000 -0.00889
Ge2 -0.00261 -0.00111 -0.00312
Ge3 -0.03036 0.06190 0.06278
Ge4 0.00100 0.00085 -0.00854
Sn1 0.00155 0.00149 -0.00187
Sn2 0.00077 -0.00160 -0.00183
Sn3 0.00925 0.01392 -0.00522
Sn4 -0.00022 0.00203 -0.00293

O3 moved by 0.00082 0.00146 -0.01491; energy -69521.078413
O1 -0.00079 0.00136 -0.00018
O2 -0.01062 -0.01712 0.01469
O3 -0.01177 0.26493 0.38688
O4 -0.00122 -0.00141 -0.00383
O5 0.00936 -0.02097 -0.02238
O6 -0.00043 0.00921 0.01603
O7 0.00404 -0.00255 0.01473
O8 -0.00067 0.00202 0.00008
O9 -0.00271 0.00205 -0.00721
O10 0.01030 -0.02031 0.00570
O11 -0.01691 -0.01832 0.00537
O12 0.00058 0.00046 -0.00565
O13 0.00061 -0.00481 -0.00178
O14 -0.00012 -0.00710 0.00882
O15 0.00231 0.00420 0.01310
O16 -0.00110 -0.00099 -0.00438
O17 0.00215 0.00167 -0.00393
O18 0.01199 -0.00289 -0.04911
O19 -0.00131 0.00103 -0.00306
O20 0.00119 0.00039 -0.00381
O21 -0.00001 -0.00158 -0.00476
O22 -0.00002 -0.00131 -0.00322
O23 -0.00019 -0.00100 -0.00620
O24 0.00086 -0.00087 -0.00786
O25 -0.00112 0.00032 -0.00413
O26 0.00118 0.00068 -0.00388
O27 0.00037 -0.00124 -0.00339
O28 -0.00131 -0.00001 -0.00393
O29 0.00103 0.00054 -0.00347
O30 0.00001 -0.00063 -0.00265
O31 -0.00020 -0.00075 -0.00282
O32 0.00001 -0.00017 -0.00295
O33 -0.00067 -0.00157 -0.00636
O34 -0.00220 0.00355 -0.00273
O35 -0.00019 -0.00120 -0.00012
O36 0.00140 0.00194 -0.00508
Si1 -0.02063 -0.12502 -0.26758
Si2 0.00328 0.00679 -0.02295
Si3 0.00309 0.00800 0.01356
Si4 -0.00439 0.00434 -0.03734
Si5 0.00638 -0.00903 -0.00270
Si6 -0.00047 -0.00031 0.00965
Si7 -0.00088 0.00209 0.00339
Si8 0.00112 -0.00077 0.00846
Si9 -0.00060 -0.00021 0.00728
Si10 0.00119 0.00238 0.00859
Si11 0.00028 0.00031 0.00913
Si12 -0.00078 -0.00078 0.00943
Ge1 -0.00187 0.00009 0.00783
Ge2 -0.00073 0.00013 0.00312
Ge3 0.03033 -0.06257 -0.06422
Ge4 -0.00026 0.00046 0.00859
Sn1 0.00093 0.00173 0.00623
Sn2 0.00029 0.00048 -0.00419
Sn3 -0.00855 -0.01548 0.00178
Sn4 -0.00153 -0.00016 0.00542

O4 moved by 0.01500 0.00000 0.00001; energy -69521.077206
O1 0.00206 -0.00429 -0.00133
O2 -0.00187 -0.00093 0.00135
O3 -0.00107 0.00215 0.00262
O4 -0.51381 0.12905 -0.16030
O5 0.01172 0.00835 0.02012
O6 0.00110 -0.00087 -0.00199
O7 0.00100 -0.00098 0.00283
O8 -0.00207 -0.00452 -0.00121
O9 0.00596 -0.01876 -0.01030
O10 -0.00002 0.00000 0.00091
O11 0.00008 -0.00042 0.00138
O12 0.09855 0.01422 -0.00899
O13 0.02865 -0.02360 0.00909
O14 0.00022 -0.00131 0.00093
O15 0.00075 0.00039 0.00282
O16 -0.00216 -0.00501 -0.00739
O17 -0.00200 -0.01075 0.00646
O18 -0.00122 -0.00083 0.00189
O19 0.00042 -0.00026 0.00142
O20 -0.00038 -0.00039 0.00111
O21 -0.00014 -0.00015 -0.00035
O22 0.00068 0.00005 0.00136
O23 -0.00056 0.00035 0.00255
O24 0.00003 0.00014 0.00083
O25 0.00083 -0.00067 0.00064
O26 -0.00052 -0.00023 0.00064
O27 -0.00003 0.00072 0.00134
O28 -0.00027 0.00075 -0.00026
O29 0.00052 0.00022 0.00003
O30 -0.00021 -0.00008 0.00114
O31 -0.00013 -0.00005 0.00097
O32 0.00010 0.00091 0.00057
O33 -0.00045 -0.00044 0.00138
O34 0.00014 0.00081 0.00277
O35 -0.00074 -0.00100 0.00258
O36 -0.00054 0.00018 -0.00354
Si1 0.00036 -0.00002 -0.00373
Si2 -0.00065 0.00198 -0.00259
Si3 0.28756 -0.00478 0.12149
Si4 -0.00022 0.00116 -0.00069
Si5 -0.00453 0.00718 0.00482
Si6 -0.00047 -0.00096 0.00226
Si7 -0.00010 0.00011 -0.00371
Si8 0.00075 0.00013 -0.00157
Si9 -0.00186 -0.00015 -0.00319
Si10 -0.00017 -0.00029 -0.00318
Si11 0.00001 -0.00149 -0.00094
Si12 0.00015 -0.00023 -0.00143
Ge1 0.07157 -0.10730 0.02742
Ge2 0.00521 0.01819 0.00688
Ge3 0.00641 -0.00085 -0.01049
Ge4 0.00040 0.00130 -0.00245
Sn1 0.00773 -0.00027 0.00269
Sn2 0.00062 -0.00030 -0.00426
Sn3 0.00040 -0.00078 -0.00306
Sn4 0.00222 0.00460 0.00166

O4 moved by -0.01500 0.00000 -0.00001; energy -69521.077046
O1 -0.00224 0.00432 0.00150
O2 0.00154 0.00039 -0.00067
O3 0.00076 -0.00129 -0.00095
O4 0.54390 -0.12146 0.17197
O5 -0.01184 -0.00825 -0.01997
O6 -0.00098 0.00110 0.00257
O7 -0.00126 0.00085 -0.00294
O8 0.00232 0.00503 0.00083
O9 -0.00629 0.02007 0.00998
O10 0.00000 -0.00026 0.00025
O11 -0.00015 -0.00046 0.00082
O12 -0.09958 -0.01460 0.00842
O13 -0.02837 0.02534 -0.00971
O14 -0.00005 0.00114 -0.00021
O15 -0.00052 0.00062 -0.00055
O16 0.00183 0.00358 0.00500
O17 0.00210 0.01050 -0.00609
O18 -0.00063 -0.00045 -0.00002
O19 -0.00035 0.00011 -0.00064
O20 0.00041 0.00012 -0.00149
O21 -0.00031 -0.00041 -0.00129
O22 0.00003 -0.00003 -0.00040
O23 -0.00038 -0.00009 -0.00134
O24 0.00040 -0.00040 -0.00295
O25 -0.00037 -0.00011 -0.00193
O26 0.00020 0.00009 -0.00138
O27 0.00018 -0.00002 -0.00092
O28 -0.00028 -0.00024 -0.00163
O29 0.00017 -0.00007 -0.00109
O30 0.00024 0.00028 -0.00067
O31 -0.00017 -0.00056 -0.00062
O32 -0.00009 -0.00009 -0.00117
O33 0.00176 -0.00234 -0.00407
O34 -0.00060 0.00062 -0.00007
O35 0.00021 -0.00004 0.00043
O36 0.00085 0.00120 0.00061
Si1 0.00059 0.00147 0.00007
Si2 0.00189 -0.00077 0.00214
Si3 -0.31828 0.00253 -0.13423
Si4 -0.00002 -0.00115 -0.00143
Si5 0.00632 -0.00805 -0.00344
Si6 0.00016 0.00082 0.00327
Si7 -0.00041 -0.00028 0.00027
Si8 0.00102 0.00021 0.00286
Si9 -0.00059 0.00007 0.00300
Si10 0.00011 0.00054 0.00149
Si11 0.00008 0.00010 0.00355
Si12 -0.00023 -0.00036 0.00343
Ge1 -0.06970 0.10087 -0.02676
Ge2 -0.00869 -0.01944 -0.00702
Ge3 -0.00662 -0.00007 0.01022
Ge4 0.00035 0.00001 0.00250
Sn1 -0.00519 0.00353 0.00167
Sn2 0.00044 -0.00083 -0.00169
Sn3 0.00041 -0.00058 -0.00034
Sn4 -0.00406 -0.00280 0.00082

O4 moved by -0.00075 0.01498 0.00001; energy -69521.078896
O1 -0.00506 0.00880 -0.00147
O2 -0.00076 -0.00200 -0.00066
O3 -0.00013 0.00043 0.00217
O4 0.14449 -0.28345 0.04764
O5 0.00512 -0.00880 0.01058
O6 -0.00088 0.00349 0.00298
O7 0.00061 -0.00114 0.00114
O8 0.00359 0.01054 -0.00153
O9 -0.01411 0.03341 0.01452
O10 0.00001 0.00038 0.00081
O11 -0.00001 -0.00015 0.00150
O12 -0.00013 -0.01068 0.00052
O13 -0.03026 0.02039 -0.01244
O14 -0.00008 0.00064 -0.00016
O15 0.00035 0.00033 0.00092
O16 -0.00066 0.00840 0.00303
O17 0.00362 0.01999 -0.01781
O18 -0.00112 -0.00076 0.00143
O19 0.00010 -0.00013 0.00055
O20 0.00009 -0.00002 0.00001
O21 -0.00042 -0.00039 0.00037
O22 0.00042 0.00004 0.00067
O23 -0.00051 0.00024 0.00114
O24 0.00012 -0.00030 -0.00094
O25 0.00017 0.00060 -0.00016
O26 -0.00021 -0.00012 -0.00023
O27 0.00008 0.00037 0.00042
O28 0.00028 -0.00139 -0.00126
O29 -0.00045 -0.00160 -0.00019
O30 -0.00003 0.00009 0.00044
O31 -0.00015 -0.00020 0.00032
O32 0.00032 0.00073 -0.00068
O33 -0.00397 0.00658 -0.00024
O34 -0.00014 0.00068 0.00158
O35 -0.00033 -0.00057 0.00169
O36 -0.00146 -0.00226 0.00261
Si1 0.00056 0.00007 -0.00293
Si2 -0.00049 0.00168 0.00101
Si3 0.00108 0.06780 -0.00545
Si4 -0.00025 -0.00199 -0.00205
Si5 0.00627 -0.02151 -0.00191
Si6 0.00049 0.00447 -0.00023
Si7 -0.00023 -0.00007 -0.00210
Si8 0.00085 0.00015 0.00029
Si9 -0.00174 -0.00127 0.00014
Si10 -0.00007 -0.00005 -0.00140
Si11 0.00051 0.00045 0.00219
Si12 -0.00006 -0.00015 0.00067
Ge1 -0.10074 0.19180 -0.03551
Ge2 -0.00374 -0.02808 -0.00054
Ge3 0.00225 0.00375 -0.00375
Ge4 0.00033 0.00012 -0.00081
Sn1 0.00318 -0.00618 -0.00770
Sn2 0.00059 -0.00057 -0.00309
Sn3 0.00042 -0.00047 -0.00197
Sn4 -0.00770 -0.01212 0.00592

O4 moved by 0.00075 -0.01498 -0.00001; energy -69521.078822
O1 0.00496 -0.00888 0.00164
O2 0.00039 0.00143 0.00140
O3 -0.00021 0.00049 -0.00044
O4 -0.15873 0.29772 -0.05339
O5 -0.00508 0.00922 -0.00988
O6 0.00104 -0.00331 -0.00251
O7 -0.00083 0.00099 -0.00117
O8 -0.00341 -0.01012 0.00111
O9 0.01446 -0.03306 -0.01543
O10 -0.00003 -0.00063 0.00034
O11 -0.00005 -0.00072 0.00070
O12 -0.00005 0.01145 -0.00154
O13 0.03061 -0.01931 0.01196
O14 0.00025 -0.00086 0.00088
O15 -0.00010 0.00068 0.00140
O16 0.00026 -0.00982 -0.00547
O17 -0.00324 -0.02078 0.01875
O18 -0.00074 -0.00053 0.00046
O19 -0.00002 -0.00003 0.00026
O20 -0.00007 -0.00025 -0.00037
O21 -0.00002 -0.00015 -0.00198
O22 0.00030 -0.00002 0.00031
O23 -0.00044 0.00002 0.00011
O24 0.00030 0.00005 -0.00114
O25 0.00030 -0.00138 -0.00110
O26 -0.00012 -0.00003 -0.00048
O27 0.00007 0.00034 0.00003
O28 -0.00083 0.00191 -0.00060
O29 0.00115 0.00175 -0.00086
O30 0.00005 0.00011 0.00006
O31 -0.00015 -0.00041 0.00005
O32 -0.00030 0.00010 0.00011
O33 0.00529 -0.00940 -0.00242
O34 -0.00032 0.00075 0.00115
O35 -0.00021 -0.00048 0.00135
O36 0.00174 0.00363 -0.00550
Si1 0.00038 0.00136 -0.00077
Si2 0.00172 -0.00042 -0.00153
Si3 0.00146 -0.06898 0.00760
Si4 0.00000 0.00204 -0.00002
Si5 -0.00461 0.02082 0.00337
Si6 -0.00079 -0.00463 0.00575
Si7 -0.00028 -0.00010 -0.00138
Si8 0.00091 0.00019 0.00095
Si9 -0.00070 0.00119 -0.00039
Si10 0.00000 0.00030 -0.00034
Si11 -0.00043 -0.00186 0.00036
Si12 -0.00002 -0.00043 0.00126
Ge1 0.11145 -0.20564 0.03864
Ge2 0.00050 0.02720 0.00059
Ge3 -0.00234 -0.00470 0.00322
Ge4 0.00042 0.00120 0.00081
Sn1 -0.00074 0.00942 0.01197
Sn2 0.00047 -0.00055 -0.00288
Sn3 0.00039 -0.00089 -0.00146
Sn4 0.00601 0.01399 -0.00348

O4 moved by -0.00082 -0.00146 0.01491; energy -69521.080068
O1 -0.00202 -0.00058 -0.00531
O2 -0.00203 -0.00165 0.00601
O3 -0.00092 0.00352 0.00441
O4 -0.14685 0.06295 -0.13902
O5 0.02313 0.01005 0.01879
O6 0.00045 0.00074 -0.00126
O7 0.00137 -0.00123 0.00437
O8 0.00078 -0.00078 -0.00336
O9 -0.00474 0.01009 -0.00765
O10 0.00020 0.00021 0.00176
O11 0.00005 -0.00046 0.00230
O12 -0.00697 -0.00323 -0.01611
O13 0.01372 -0.01314 -0.00721
O14 -0.00016 -0.00206 0.00159
O15 0.00110 0.00039 0.00586
O16 -0.00306 -0.00384 -0.01200
O17 0.00086 -0.02063 0.00621
O18 -0.00175 -0.00126 0.00340
O19 0.00103 -0.00058 0.00303
O20 -0.00079 -0.00043 0.00243
O21 -0.00048 0.00062 0.00271
O22 0.00117 0.00012 0.00267
O23 -0.00077 0.00090 0.00545
O24 -0.00024 0.00039 0.00388
O25 0.00109 -0.00073 0.00172
O26 -0.00109 -0.00055 0.00222
O27 -0.00018 0.00133 0.00314
O28 0.00034 -0.00003 0.00125
O29 -0.00022 -0.00029 0.00131
O30 -0.00054 -0.00033 0.00252
O31 -0.00010 0.00031 0.00215
O32 0.00018 0.00083 0.00153
O33 -0.00020 -0.00062 0.00261
O34 0.00068 0.00097 0.00497
O35 -0.00143 -0.00170 0.00424
O36 -0.00059 0.00219 0.00437
Si1 0.00047 -0.00062 -0.00666
Si2 0.00122 0.00373 -0.00733
Si3 0.08265 -0.00399 0.09371
Si4 -0.00042 0.00133 -0.00215
Si5 0.00170 -0.00121 0.00625
Si6 0.00103 0.00175 -0.00336
Si7 0.00014 0.00033 -0.00678
Si8 0.00054 0.00017 -0.00495
Si9 -0.00204 -0.00011 -0.00553
Si10 -0.00040 -0.00092 -0.00667
Si11 -0.00037 -0.00141 -0.00448
Si12 0.00044 -0.00006 -0.00530
Ge1 0.02981 -0.05077 0.05038
Ge2 0.00124 0.01053 0.01593
Ge3 0.00331 -0.00250 -0.01636
Ge4 0.00100 0.00050 -0.00619
Sn1 0.00312 -0.00469 0.00408
Sn2 0.00067 0.00003 -0.00626
Sn3 0.00051 -0.00091 -0.00507
Sn4 0.00435 0.00731 0.00173

O4 moved by 0.00082 0.00146 -0.01491; energy -69521.080078
O1 0.00187 0.00056 0.00547
O2 0.00169 0.00111 -0.00537
O3 0.00060 -0.00266 -0.00272
O4 0.14929 -0.06291 0.13830
O5 -0.02381 -0.01013 -0.01862
O6 -0.00033 -0.00052 0.00186
O7 -0.00161 0.00109 -0.00446
O8 -0.00058 0.00127 0.00296
O9 0.00462 -0.00885 0.00737
O10 -0.00021 -0.00046 -0.00059
O11 -0.00012 -0.00043 -0.00009
O12 0.00634 0.00369 0.01500
O13 -0.01299 0.01418 0.00709
O14 0.00034 0.00190 -0.00086
O15 -0.00086 0.00063 -0.00359
O16 0.00268 0.00237 0.00951
O17 -0.00050 0.01996 -0.00566
O18 -0.00010 -0.00004 -0.00152
O19 -0.00095 0.00042 -0.00223
O20 0.00081 0.00016 -0.00280
O21 0.00003 -0.00117 -0.00431
O22 -0.00045 -0.00010 -0.00170
O23 -0.00018 -0.00064 -0.00422
O24 0.00066 -0.00064 -0.00598
O25 -0.00063 -0.00004 -0.00300
O26 0.00077 0.00041 -0.00295
O27 0.00033 -0.00062 -0.00271
O28 -0.00089 0.00052 -0.00313
O29 0.00091 0.00043 -0.00237
O30 0.00057 0.00053 -0.00204
O31 -0.00020 -0.00092 -0.00179
O32 -0.00016 0.00000 -0.00212
O33 0.00148 -0.00215 -0.00529
O34 -0.00114 0.00045 -0.00225
O35 0.00089 0.00066 -0.00122
O36 0.00083 -0.00074 -0.00713
Si1 0.00048 0.00208 0.00298
Si2 -0.00002 -0.00254 0.00687
Si3 -0.08414 0.00266 -0.09166
Si4 0.00017 -0.00132 0.00000
Si5 0.00008 0.00034 -0.00489
Si6 -0.00132 -0.00185 0.00885
Si7 -0.00066 -0.00050 0.00333
Si8 0.00122 0.00017 0.00622
Si9 -0.00041 0.00002 0.00532
Si10 0.00034 0.00117 0.00495
Si11 0.00045 0.00002 0.00707
Si12 -0.00052 -0.00052 0.00727
Ge1 -0.03043 0.05126 -0.05253
Ge2 -0.00453 -0.01149 -0.01593
Ge3 -0.00346 0.00161 0.01609
Ge4 -0.00025 0.00080 0.00621
Sn1 -0.00062 0.00784 0.00027
Sn2 0.00039 -0.00116 0.00030
Sn3 0.00029 -0.00045 0.00165
Sn4 -0.00609 -0.00547 0.00077

O5 moved by 0.01500 0.00000 0.00001; energy -69521.080139
O1 0.00101 -0.00071 0.00042
O2 0.01698 0.00914 -0.01690
O3 -0.00046 -0.00594 -0.00953
O4 0.01225 0.00572 0.02473
O5 -0.12671 -0.02769 0.11596
O6 0.00049 0.00188 0.00330
O7 0.00040 -0.00354 0.01138
O8 -0.00068 -0.00009 0.00083
O9 0.01398 -0.00081 -0.00053
O10 0.00089 -0.00116 0.00069
O11 -0.00101 -0.00088 0.00119
O12 0.00299 0.00087 -0.02277
O13 -0.00709 -0.01369 -0.00483
O14 0.00211 0.00155 0.00038
O15 0.00144 0.00007 -0.00091
O16 -0.00111 -0.00143 -0.00268
O17 0.00108 -0.00083 0.00042
O18 -0.00055 -0.00042 -0.00074
O19 -0.00011 0.00001 0.00001
O20 0.00014 -0.00007 -0.00055
O21 -0.00022 -0.00045 -0.00116
O22 0.00026 -0.00002 0.00013
O23 -0.00044 0.00002 -0.00010
O24 0.00030 -0.00022 -0.00186
O25 0.00009 -0.00024 -0.00099
O26 -0.00001 0.00001 -0.00076
O27 0.00012 0.00019 -0.00022
O28 -0.00040 0.00015 -0.00125
O29 0.00042 0.00004 -0.00099
O30 0.00008 0.00012 -0.00009
O31 -0.00016 -0.00038 -0.00013
O32 0.00006 0.00040 -0.00061
O33 -0.00002 -0.00092 -0.00176
O34 -0.00032 0.00066 0.00076
O35 -0.00020 -0.00040 0.00113
O36 -0.00005 0.00068 -0.00146
Si1 0.00188 0.00366 0.00195
Si2 -0.01147 0.00415 0.00307
Si3 0.04107 0.01569 0.01899
Si4 -0.00040 -0.00140 -0.00444
Si5 -0.00140 -0.00233 -0.00040
Si6 0.00007 0.00033 0.00344
Si7 -0.00034 -0.00007 -0.00100
Si8 0.00094 0.00013 0.00149
Si9 -0.00125 -0.00015 0.00064
Si10 0.00005 0.00030 0.00005
Si11 -0.00003 -0.00062 0.00225
Si12 -0.00014 -0.00031 0.00195
Ge1 -0.01601 0.00469 -0.00066
Ge2 0.00045 0.00195 -0.00043
Ge3 0.06893 0.01250 -0.11823
Ge4 0.00031 0.00061 0.00091
Sn1 0.00142 0.00008 0.00159
Sn2 0.00090 -0.00064 -0.00241
Sn3 -0.00030 -0.00085 -0.00131
Sn4 -0.00022 0.00066 0.00207

O5 moved by -0.01500 0.00000 -0.00001; energy -69521.080133
O1 -0.00111 0.00063 -0.00022
O2 -0.01708 -0.00937 0.01720
O3 0.00019 0.00668 0.01103
O4 -0.01131 -0.00567 -0.02495
O5 0.12819 0.02940 -0.11019
O6 -0.00036 -0.00168 -0.00268
O7 -0.00064 0.00343 -0.01160
O8 0.00086 0.00053 -0.00120
O9 -0.01404 0.00180 0.00041
O10 -0.00090 0.00090 0.00047
O11 0.00093 -0.00001 0.00101
O12 -0.00381 -0.00045 0.02188
O13 0.00802 0.01446 0.00451
O14 -0.00191 -0.00169 0.00034
O15 -0.00119 0.00094 0.00315
O16 0.00073 -0.00006 0.00022
O17 -0.00082 0.00050 0.00005
O18 -0.00129 -0.00087 0.00259
O19 0.00018 -0.00016 0.00077
O20 -0.00012 -0.00020 0.00016
O21 -0.00022 -0.00011 -0.00047
O22 0.00045 0.00004 0.00082
O23 -0.00051 0.00024 0.00130
O24 0.00013 -0.00004 -0.00028
O25 0.00037 -0.00053 -0.00031
O26 -0.00031 -0.00014 0.00002
O27 0.00004 0.00052 0.00064
O28 -0.00016 0.00036 -0.00064
O29 0.00028 0.00011 -0.00008
O30 -0.00005 0.00008 0.00056
O31 -0.00014 -0.00024 0.00047
O32 -0.00004 0.00042 0.00001
O33 0.00133 -0.00188 -0.00094
O34 -0.00015 0.00076 0.00193
O35 -0.00033 -0.00064 0.00188
O36 0.00034 0.00072 -0.00144
Si1 -0.00094 -0.00220 -0.00559
Si2 0.01260 -0.00295 -0.00345
Si3 -0.04213 -0.01859 -0.02046
Si4 0.00016 0.00140 0.00228
Si5 0.00312 0.00161 0.00173
Si6 -0.00037 -0.00046 0.00210
Si7 -0.00018 -0.00010 -0.00242
Si8 0.00082 0.00021 -0.00018
Si9 -0.00120 0.00007 -0.00082
Si10 -0.00011 -0.00004 -0.00173
Si11 0.00011 -0.00077 0.00038
Si12 0.00005 -0.00028 0.00006
Ge1 0.01535 -0.00468 -0.00050
Ge2 -0.00370 -0.00280 0.00036
Ge3 -0.07042 -0.01327 0.11507
Ge4 0.00044 0.00070 -0.00084
Sn1 0.00105 0.00314 0.00276
Sn2 0.00016 -0.00049 -0.00352
Sn3 0.00109 -0.00050 -0.00208
Sn4 -0.00152 0.00119 0.00042

O5 moved by -0.00075 0.01498 0.00001; energy -69521.079699
O1 -0.00373 0.00957 -0.00459
O2 0.00619 -0.00367 -0.00895
O3 -0.00725 0.00819 0.02294
O4 0.00815 -0.00898 0.00819
O5 -0.02184 -0.18727 -0.17285
O6 0.00218 0.00583 -0.00041
O7 0.00265 -0.00771 -0.00205
O8 0.00420 0.00702 -0.00331
O9 -0.00305 0.00409 -0.01002
O10 -0.00103 0.00341 0.00181
O11 0.00121 0.00141 0.00239
O12 0.00102 -0.00939 -0.00322
O13 -0.00124 0.04667 0.02625
O14 -0.00022 0.00317 -0.00083
O15 0.00026 0.00020 -0.00032
O16 0.00140 0.00333 0.00127
O17 0.00057 -0.00121 -0.00122
O18 -0.00212 -0.00169 0.00537
O19 0.00042 -0.00030 0.00141
O20 -0.00032 -0.00027 0.00085
O21 -0.00030 0.00007 0.00043
O22 0.00061 0.00012 0.00139
O23 -0.00058 0.00043 0.00254
O24 0.00001 0.00007 0.00089
O25 0.00061 -0.00048 0.00036
O26 -0.00053 -0.00026 0.00064
O27 -0.00002 0.00077 0.00135
O28 0.00008 0.00010 -0.00015
O29 0.00005 -0.00026 0.00036
O30 -0.00015 0.00005 0.00115
O31 -0.00013 -0.00011 0.00097
O32 0.00004 0.00062 0.00041
O33 0.00058 -0.00060 0.00035
O34 0.00011 0.00058 0.00270
O35 -0.00051 -0.00064 0.00244
O36 -0.00046 0.00003 0.00002
Si1 -0.00188 -0.00534 -0.01186
Si2 -0.00058 -0.00011 0.00498
Si3 0.01508 0.13265 0.15450
Si4 0.00097 -0.00595 -0.00181
Si5 -0.00236 -0.01500 0.00811
Si6 0.00000 0.00051 0.00041
Si7 -0.00012 -0.00014 -0.00364
Si8 0.00076 0.00025 -0.00156
Si9 -0.00149 -0.00014 -0.00215
Si10 -0.00021 -0.00033 -0.00330
Si11 0.00004 -0.00085 -0.00081
Si12 0.00016 -0.00021 -0.00146
Ge1 -0.00091 0.01317 0.00969
Ge2 -0.00844 -0.02423 0.00260
Ge3 0.00868 0.03176 -0.02425
Ge4 0.00056 0.00066 -0.00245
Sn1 0.00148 0.00095 0.00008
Sn2 0.00079 -0.00107 -0.00364
Sn3 0.00126 0.00107 -0.00295
Sn4 -0.00067 -0.00053 0.00095

O5 moved by 0.00075 -0.01498 -0.00001; energy -69521.079700
O1 0.00355 -0.00957 0.00477
O2 -0.00655 0.00305 0.00966
O3 0.00711 -0.00738 -0.02148
O4 -0.00727 0.00877 -0.00884
O5 0.02210 0.18650 0.16221
O6 -0.00208 -0.00568 0.00089
O7 -0.00285 0.00753 0.00202
O8 -0.00396 -0.00651 0.00290
O9 0.00302 -0.00282 0.00974
O10 0.00101 -0.00368 -0.00067
O11 -0.00128 -0.00229 -0.00020
O12 -0.00190 0.00974 0.00214
O13 0.00188 -0.04452 -0.02566
O14 0.00039 -0.00341 0.00154
O15 0.00000 0.00081 0.00264
O16 -0.00172 -0.00476 -0.00365
O17 -0.00030 0.00089 0.00168
O18 0.00026 0.00041 -0.00350
O19 -0.00034 0.00015 -0.00060
O20 0.00033 -0.00001 -0.00122
O21 -0.00015 -0.00062 -0.00204
O22 0.00011 -0.00009 -0.00042
O23 -0.00037 -0.00017 -0.00131
O24 0.00041 -0.00032 -0.00298
O25 -0.00014 -0.00030 -0.00163
O26 0.00020 0.00012 -0.00136
O27 0.00017 -0.00005 -0.00091
O28 -0.00063 0.00041 -0.00172
O29 0.00065 0.00041 -0.00141
O30 0.00017 0.00015 -0.00067
O31 -0.00017 -0.00050 -0.00061
O32 -0.00003 0.00022 -0.00099
O33 0.00074 -0.00220 -0.00301
O34 -0.00057 0.00084 0.00003
O35 -0.00003 -0.00041 0.00059
O36 0.00074 0.00135 -0.00290
Si1 0.00282 0.00676 0.00818
Si2 0.00181 0.00140 -0.00548
Si3 -0.01459 -0.13268 -0.14554
Si4 -0.00123 0.00602 -0.00023
Si5 0.00416 0.01416 -0.00669
Si6 -0.00029 -0.00064 0.00508
Si7 -0.00040 -0.00002 0.00017
Si8 0.00100 0.00009 0.00281
Si9 -0.00096 0.00005 0.00191
Si10 0.00015 0.00058 0.00157
Si11 0.00004 -0.00055 0.00339
Si12 -0.00024 -0.00038 0.00341
Ge1 0.00029 -0.01315 -0.01075
Ge2 0.00501 0.02310 -0.00264
Ge3 -0.01000 -0.03366 0.02638
Ge4 0.00019 0.00065 0.00246
Sn1 0.00100 0.00229 0.00424
Sn2 0.00027 -0.00005 -0.00233
Sn3 -0.00047 -0.00244 -0.00048
Sn4 -0.00107 0.00236 0.00151

O5 moved by -0.00082 -0.00146 0.01491; energy -69521.075655
O1 -0.00253 0.00050 -0.00745
O2 -0.01879 -0.01316 0.01104
O3 -0.00978 0.02093 0.02328
O4 0.01898 0.01182 0.01829
O5 0.11471 -0.14976 -0.73646
O6 0.00379 -0.00006 -0.02030
O7 0.01623 -0.01441 0.03271
O8 0.00506 0.00228 -0.01003
O9 0.00075 -0.01351 -0.01533
O10 -0.00243 0.00342 -0.00025
O11 0.00276 0.00174 0.00041
O12 -0.02522 -0.00044 0.04973
O13 0.00115 0.03001 -0.00339
O14 -0.00099 -0.01165 -0.00185
O15 0.00570 -0.00240 0.01119
O16 0.00026 0.00054 -0.00309
O17 -0.00448 -0.00733 0.00462
O18 -0.00234 -0.00051 0.00679
O19 0.00229 -0.00122 0.00632
O20 -0.00183 -0.00095 0.00551
O21 -0.00052 0.00184 0.00566
O22 0.00214 0.00039 0.00532
O23 -0.00107 0.00178 0.01126
O24 -0.00089 0.00107 0.01018
O25 0.00232 -0.00147 0.00483
O26 -0.00226 -0.00114 0.00540
O27 -0.00049 0.00252 0.00661
O28 0.00137 0.00042 0.00379
O29 -0.00082 -0.00068 0.00457
O30 -0.00117 -0.00082 0.00521
O31 -0.00006 0.00107 0.00456
O32 0.00001 0.00126 0.00391
O33 0.00232 -0.00072 0.00661
O34 0.00219 0.00077 0.00923
O35 -0.00307 -0.00330 0.00732
O36 -0.00103 -0.00028 0.00446
Si1 -0.00286 -0.01128 -0.01480
Si2 -0.01078 0.02184 -0.00718
Si3 0.02093 0.14031 0.30147
Si4 -0.00005 0.00547 0.01329
Si5 -0.00372 0.00537 0.03222
Si6 0.00005 0.00029 -0.00895
Si7 0.00061 0.00072 -0.01262
Si8 0.00018 0.00017 -0.01184
Si9 -0.00223 0.00019 -0.01174
Si10 -0.00089 -0.00227 -0.01366
Si11 -0.00009 -0.00207 -0.01162
Si12 0.00104 0.00025 -0.01307
Ge1 0.01318 0.02626 0.00425
Ge2 -0.00767 -0.01200 0.01058
Ge3 -0.11482 -0.03642 0.31369
Ge4 0.00139 0.00093 -0.01354
Sn1 0.00311 -0.00233 -0.00354
Sn2 0.00091 0.00217 -0.00988
Sn3 -0.00012 -0.00162 -0.01008
Sn4 -0.00044 0.00545 -0.00363

O5 moved by 0.00082 0.00146 -0.01491; energy -69521.075594
O1 0.00239 -0.00054 0.00763
O2 0.01885 0.01294 -0.01039
O3 0.00989 -0.02055 -0.02212
O4 -0.01793 -0.01157 -0.01888
O5 -0.13069 0.13202 0.74527
O6 -0.00368 0.00030 0.02108
O7 -0.01700 0.01466 -0.03391
O8 -0.00489 -0.00183 0.00969
O9 -0.00090 0.01485 0.01489
O10 0.00245 -0.00374 0.00142
O11 -0.00286 -0.00266 0.00181
O12 0.02371 0.00097 -0.04923
O13 -0.00024 -0.02945 0.00280
O14 0.00117 0.01157 0.00262
O15 -0.00553 0.00346 -0.00896
O16 -0.00066 -0.00205 0.00055
O17 0.00472 0.00697 -0.00417
O18 0.00049 -0.00078 -0.00495
O19 -0.00222 0.00107 -0.00556
O20 0.00186 0.00068 -0.00591
O21 0.00008 -0.00240 -0.00732
O22 -0.00144 -0.00037 -0.00438
O23 0.00012 -0.00153 -0.01010
O24 0.00132 -0.00134 -0.01235
O25 -0.00187 0.00070 -0.00615
O26 0.00194 0.00101 -0.00616
O27 0.00065 -0.00182 -0.00621
O28 -0.00194 0.00008 -0.00569
O29 0.00152 0.00084 -0.00565
O30 0.00121 0.00102 -0.00475
O31 -0.00024 -0.00169 -0.00423
O32 0.00001 -0.00044 -0.00452
O33 -0.00102 -0.00209 -0.00934
O34 -0.00267 0.00066 -0.00656
O35 0.00256 0.00227 -0.00433
O36 0.00133 0.00169 -0.00739
Si1 0.00383 0.01281 0.01121
Si2 0.01220 -0.02082 0.00662
Si3 -0.01873 -0.12648 -0.28072
Si4 -0.00021 -0.00547 -0.01557
Si5 0.00547 -0.00626 -0.03106
Si6 -0.00036 -0.00043 0.01453
Si7 -0.00113 -0.00089 0.00923
Si8 0.00158 0.00017 0.01319
Si9 -0.00020 -0.00028 0.01159
Si10 0.00084 0.00254 0.01202
Si11 0.00018 0.00068 0.01429
Si12 -0.00113 -0.00083 0.01512
Ge1 -0.01368 -0.02609 -0.00512
Ge2 0.00446 0.01120 -0.01062
Ge3 0.12790 0.03794 -0.34164
Ge4 -0.00064 0.00038 0.01365
Sn1 -0.00063 0.00553 0.00792
Sn2 0.00014 -0.00331 0.00396
Sn3 0.00093 0.00027 0.00673
Sn4 -0.00133 -0.00356 0.00615

O6 moved by 0.01500 0.00000 0.00001; energy -69521.079967
O1 -0.00025 -0.00343 0.01877
O2 -0.00112 -0.00075 0.00194
O3 0.01155 0.00004 0.00183
O4 0.00147 -0.00094 0.00007
O5 0.00035 0.00227 0.00419
O6 -0.15024 -0.01705 0.13530
O7 0.00083 -0.00078 0.00062
O8 0.02561 0.01704 -0.02676
O9 0.00071 -0.00894 -0.01463
O10 0.01091 0.00198 0.02412
O11 0.00730 0.00145 -0.02344
O12 -0.00161 -0.00032 -0.00020
O13 0.00248 0.00252 0.00050
O14 -0.00781 -0.01361 -0.00491
O15 -0.00075 -0.00043 0.00020
O16 0.00114 -0.00113 -0.00455
O17 0.00067 0.00015 -0.00173
O18 0.00101 -0.00087 0.00070
O19 -0.00024 0.00012 -0.00032
O20 0.00026 -0.00002 -0.00093
O21 -0.00018 -0.00055 -0.00160
O22 0.00014 -0.00008 -0.00010
O23 -0.00038 -0.00008 -0.00080
O24 0.00034 -0.00029 -0.00245
O25 -0.00004 -0.00023 -0.00133
O26 0.00010 0.00007 -0.00106
O27 0.00012 0.00004 -0.00053
O28 -0.00047 0.00017 -0.00158
O29 0.00047 0.00013 -0.00110
O30 0.00016 0.00012 -0.00060
O31 -0.00012 -0.00040 -0.00039
O32 0.00000 0.00029 -0.00085
O33 0.00040 -0.00146 -0.00244
O34 -0.00088 0.00106 0.00049
O35 -0.00032 -0.00037 0.00115
O36 0.00034 0.00098 -0.00215
Si1 -0.01769 0.00388 -0.00237
Si2 0.00281 0.00434 -0.00143
Si3 -0.00049 -0.00256 -0.00364
Si4 0.04305 0.01172 0.01499
Si5 0.08772 0.00305 -0.12195
Si6 -0.00025 -0.00004 0.00409
Si7 -0.00006 0.00025 -0.00038
Si8 0.00089 0.00008 0.00214
Si9 -0.00108 -0.00012 0.00140
Si10 -0.00006 0.00035 0.00091
Si11 0.00012 -0.00045 0.00292
Si12 -0.00018 -0.00036 0.00272
Ge1 0.00112 0.00356 0.00354
Ge2 -0.01693 0.00284 0.00124
Ge3 -0.00252 -0.00322 -0.00272
Ge4 0.00023 0.00060 0.00175
Sn1 0.00178 0.00130 0.00316
Sn2 0.00035 -0.00167 -0.00303
Sn3 0.00099 -0.00119 -0.00076
Sn4 -0.00175 0.00094 0.00200

O6 moved by -0.01500 0.00000 -0.00001; energy -69521.079972
O1 0.00005 0.00342 -0.01859
O2 0.00080 0.00024 -0.00128
O3 -0.01188 0.00102 -0.00033
O4 -0.00060 0.00087 -0.00065
O5 -0.00050 -0.00203 -0.00377
O6 0.14911 0.01595 -0.14079
O7 -0.00111 0.00069 -0.00072
O8 -0.02572 -0.01702 0.02695
O9 -0.00080 0.01029 0.01445
O10 -0.01098 -0.00232 -0.02330
O11 -0.00747 -0.00232 0.02544
O12 0.00068 0.00074 -0.00081
O13 -0.00163 -0.00154 -0.00070
O14 0.00794 0.01362 0.00574
O15 0.00100 0.00146 0.00209
O16 -0.00152 -0.00032 0.00214
O17 -0.00042 -0.00050 0.00221
O18 -0.00287 -0.00044 0.00116
O19 0.00032 -0.00027 0.00113
O20 -0.00024 -0.00025 0.00057
O21 -0.00027 0.00000 0.00000
O22 0.00058 0.00010 0.00108
O23 -0.00057 0.00035 0.00204
O24 0.00008 0.00003 0.00036
O25 0.00051 -0.00054 0.00006
O26 -0.00043 -0.00021 0.00035
O27 0.00004 0.00068 0.00098
O28 -0.00008 0.00034 -0.00029
O29 0.00023 0.00002 0.00006
O30 -0.00014 0.00008 0.00109
O31 -0.00018 -0.00021 0.00075
O32 0.00001 0.00054 0.00027
O33 0.00092 -0.00134 -0.00022
O34 0.00042 0.00037 0.00224
O35 -0.00022 -0.00068 0.00188
O36 -0.00006 0.00041 -0.00073
Si1 0.01869 -0.00232 -0.00121
Si2 -0.00165 -0.00329 0.00100
Si3 0.00028 0.00121 0.00453
Si4 -0.04276 -0.01034 -0.01461
Si5 -0.08474 -0.00380 0.12673
Si6 -0.00005 -0.00009 0.00140
Si7 -0.00046 -0.00041 -0.00310
Si8 0.00087 0.00026 -0.00089
Si9 -0.00137 0.00004 -0.00164
Si10 0.00000 -0.00010 -0.00264
Si11 -0.00004 -0.00095 -0.00035
Si12 0.00010 -0.00023 -0.00078
Ge1 -0.00172 -0.00344 -0.00462
Ge2 0.01371 -0.00389 -0.00135
Ge3 0.00236 0.00221 0.00244
Ge4 0.00052 0.00071 -0.00175
Sn1 0.00069 0.00192 0.00116
Sn2 0.00072 0.00054 -0.00294
Sn3 -0.00019 -0.00016 -0.00266
Sn4 0.00001 0.00091 0.00046

O6 moved by -0.00075 0.01498 0.00001; energy -69521.079810
O1 0.00279 -0.01116 -0.00378
O2 0.00390 0.00614 -0.00313
O3 -0.00365 0.00343 -0.00826
O4 -0.00060 0.00337 0.00061
O5 0.00169 0.00588 0.00056
O6 -0.00916 -0.17160 -0.16442
O7 -0.00360 0.00905 -0.00330
O8 0.01616 -0.00115 -0.01598
O9 -0.01035 0.01023 0.02761
O10 0.00669 -0.01071 0.00717
O11 0.00179 -0.01080 -0.00210
O12 0.00071 0.00208 0.00047
O13 -0.00002 0.00480 -0.00165
O14 -0.00009 0.04100 0.02709
O15 0.00180 0.00506 0.00328
O16 0.00009 -0.00115 -0.00391
O17 -0.00136 -0.00139 0.00464
O18 -0.00039 -0.00188 -0.00094
O19 0.00032 -0.00013 0.00120
O20 -0.00025 -0.00026 0.00061
O21 -0.00026 0.00004 0.00007
O22 0.00067 -0.00019 0.00113
O23 -0.00057 0.00034 0.00209
O24 0.00006 0.00007 0.00055
O25 0.00052 -0.00059 0.00011
O26 -0.00045 -0.00019 0.00045
O27 -0.00004 0.00068 0.00126
O28 -0.00013 0.00040 -0.00020
O29 0.00026 0.00008 0.00014
O30 -0.00027 -0.00025 0.00100
O31 -0.00010 -0.00012 0.00075
O32 0.00001 0.00051 0.00033
O33 0.00094 -0.00167 -0.00036
O34 -0.00045 0.00155 0.00267
O35 -0.00080 -0.00111 0.00284
O36 0.00004 0.00077 -0.00079
Si1 -0.00096 0.01311 0.00789
Si2 -0.00609 -0.02406 0.00226
Si3 0.00156 -0.00741 -0.00041
Si4 0.00612 0.11469 0.13290
Si5 0.00023 0.04586 -0.00798
Si6 -0.00008 -0.00025 0.00131
Si7 -0.00006 0.00053 -0.00374
Si8 0.00071 0.00007 -0.00102
Si9 -0.00134 0.00008 -0.00177
Si10 -0.00009 -0.00003 -0.00256
Si11 -0.00006 -0.00100 -0.00065
Si12 0.00014 -0.00035 -0.00103
Ge1 -0.00261 -0.00647 -0.01020
Ge2 -0.00401 -0.00160 0.00696
Ge3 -0.00299 -0.01566 0.00636
Ge4 0.00052 0.00073 -0.00187
Sn1 0.00163 0.00092 0.00189
Sn2 0.00072 -0.00130 -0.00485
Sn3 0.00060 -0.00213 -0.00171
Sn4 0.00015 0.00313 0.00040

O6 moved by 0.00075 -0.01498 -0.00001; energy -69521.079806
O1 -0.00296 0.01119 0.00380
O2 -0.00428 -0.00670 0.00384
O3 0.00328 -0.00258 0.00987
O4 0.00148 -0.00342 -0.00117
O5 -0.00182 -0.00559 -0.00001
O6 0.00847 0.17196 0.17425
O7 0.00338 -0.00921 0.00321
O8 -0.01599 0.00174 0.01556
O9 0.01008 -0.00895 -0.02765
O10 -0.00669 0.01057 -0.00593
O11 -0.00193 0.00997 0.00437
O12 -0.00165 -0.00165 -0.00147
O13 0.00090 -0.00372 0.00146
O14 0.00043 -0.04220 -0.02721
O15 -0.00160 -0.00409 -0.00107
O16 -0.00046 -0.00031 0.00140
O17 0.00161 0.00103 -0.00415
O18 -0.00148 0.00056 0.00282
O19 -0.00025 -0.00002 -0.00042
O20 0.00028 -0.00001 -0.00099
O21 -0.00018 -0.00059 -0.00169
O22 0.00005 0.00022 -0.00017
O23 -0.00038 -0.00008 -0.00089
O24 0.00036 -0.00033 -0.00267
O25 -0.00006 -0.00019 -0.00140
O26 0.00012 0.00005 -0.00119
O27 0.00019 0.00003 -0.00084
O28 -0.00043 0.00010 -0.00169
O29 0.00044 0.00007 -0.00120
O30 0.00030 0.00045 -0.00053
O31 -0.00020 -0.00049 -0.00040
O32 0.00001 0.00032 -0.00093
O33 0.00037 -0.00113 -0.00234
O34 -0.00002 -0.00013 0.00003
O35 0.00028 0.00008 0.00016
O36 0.00025 0.00063 -0.00211
Si1 0.00194 -0.01151 -0.01153
Si2 0.00742 0.02541 -0.00271
Si3 -0.00177 0.00597 0.00120
Si4 -0.00665 -0.11479 -0.14091
Si5 0.00280 -0.04625 0.00651
Si6 -0.00022 0.00011 0.00422
Si7 -0.00046 -0.00071 0.00031
Si8 0.00105 0.00027 0.00232
Si9 -0.00110 -0.00017 0.00158
Si10 0.00003 0.00029 0.00087
Si11 0.00015 -0.00039 0.00327
Si12 -0.00023 -0.00024 0.00303
Ge1 0.00201 0.00663 0.00914
Ge2 0.00066 0.00050 -0.00695
Ge3 0.00276 0.01473 -0.00672
Ge4 0.00023 0.00058 0.00192
Sn1 0.00085 0.00228 0.00246
Sn2 0.00034 0.00015 -0.00108
Sn3 0.00021 0.00080 -0.00168
Sn4 -0.00189 -0.00125 0.00210

O6 moved by -0.00082 -0.00146 0.01491; energy -69521.074888
O1 0.01480 -0.01162 0.05101
O2 0.00512 0.00220 -0.01103
O3 0.00000 -0.01431 -0.01541
O4 -0.00180 0.00233 -0.00184
O5 0.00270 -0.00109 -0.02069
O6 0.15635 -0.13575 -0.83979
O7 -0.00295 0.00215 -0.00756
O8 -0.02915 -0.01767 0.01584
O9 -0.01411 0.02386 0.02422
O10 0.02233 0.00728 0.02412
O11 -0.02862 -0.00422 0.04619
O12 0.00227 0.00221 -0.00200
O13 -0.00021 -0.01154 -0.00270
O14 0.00118 0.03583 0.00185
O15 0.00066 0.00276 -0.00112
O16 0.00390 -0.00325 0.00922
O17 -0.00167 -0.00007 0.00596
O18 -0.00644 -0.01027 0.00631
O19 0.00229 -0.00120 0.00650
O20 -0.00202 -0.00107 0.00602
O21 -0.00056 0.00186 0.00585
O22 0.00220 -0.00004 0.00564
O23 -0.00117 0.00184 0.01223
O24 -0.00091 0.00124 0.01079
O25 0.00263 -0.00166 0.00542
O26 -0.00235 -0.00114 0.00571
O27 -0.00054 0.00285 0.00733
O28 0.00160 0.00091 0.00421
O29 -0.00082 -0.00074 0.00437
O30 -0.00134 -0.00080 0.00614
O31 0.00001 0.00086 0.00482
O32 -0.00005 0.00160 0.00429
O33 0.00356 -0.00156 0.00725
O34 0.00117 0.00191 0.00988
O35 -0.00174 -0.00167 0.00803
O36 -0.00264 -0.00222 0.00458
Si1 0.01581 0.03362 0.00533
Si2 -0.00677 -0.01597 0.01158
Si3 -0.00019 0.00680 0.01471
Si4 0.00991 0.11035 0.29775
Si5 -0.12999 -0.02053 0.38744
Si6 0.00048 0.00034 -0.00863
Si7 0.00032 0.00062 -0.01451
Si8 0.00005 0.00028 -0.01240
Si9 -0.00228 0.00018 -0.01285
Si10 -0.00062 -0.00190 -0.01511
Si11 -0.00046 -0.00271 -0.01207
Si12 0.00123 -0.00008 -0.01392
Ge1 -0.00249 -0.01252 -0.01190
Ge2 -0.01116 0.02162 -0.00811
Ge3 -0.00261 0.00548 0.03401
Ge4 0.00138 0.00127 -0.01464
Sn1 0.00111 0.00463 -0.00508
Sn2 0.00268 -0.00541 -0.00904
Sn3 0.00106 0.00405 -0.00659
Sn4 -0.00113 0.00008 -0.00759

O6 moved by 0.00082 0.00146 -0.01491; energy -69521.074943
O1 -0.01454 0.01130 -0.04947
O2 -0.00544 -0.00272 0.01170
O3 -0.00027 0.01511 0.01727
O4 0.00265 -0.00236 0.00123
O5 -0.00287 0.00126 0.02099
O6 -0.13898 0.15159 0.83019
O7 0.00270 -0.00228 0.00748
O8 0.02904 0.01795 -0.01629
O9 0.01369 -0.02236 -0.02427
O10 -0.02262 -0.00788 -0.02310
O11 0.02926 0.00329 -0.04539
O12 -0.00318 -0.00176 0.00097
O13 0.00109 0.01247 0.00245
O14 -0.00103 -0.03574 -0.00074
O15 -0.00038 -0.00170 0.00348
O16 -0.00422 0.00176 -0.01167
O17 0.00192 -0.00027 -0.00548
O18 0.00461 0.00901 -0.00441
O19 -0.00220 0.00104 -0.00569
O20 0.00204 0.00080 -0.00637
O21 0.00012 -0.00240 -0.00745
O22 -0.00147 0.00006 -0.00465
O23 0.00022 -0.00157 -0.01098
O24 0.00133 -0.00149 -0.01286
O25 -0.00216 0.00088 -0.00669
O26 0.00201 0.00100 -0.00642
O27 0.00069 -0.00213 -0.00688
O28 -0.00215 -0.00041 -0.00607
O29 0.00152 0.00089 -0.00541
O30 0.00136 0.00100 -0.00565
O31 -0.00030 -0.00147 -0.00445
O32 0.00006 -0.00077 -0.00487
O33 -0.00223 -0.00124 -0.00991
O34 -0.00163 -0.00048 -0.00714
O35 0.00119 0.00061 -0.00498
O36 0.00292 0.00361 -0.00745
Si1 -0.01506 -0.03234 -0.00926
Si2 0.00789 0.01699 -0.01208
Si3 -0.00001 -0.00816 -0.01370
Si4 -0.01181 -0.12516 -0.32388
Si5 0.11632 0.01946 -0.35234
Si6 -0.00078 -0.00047 0.01411
Si7 -0.00083 -0.00078 0.01102
Si8 0.00170 0.00006 0.01363
Si9 -0.00017 -0.00027 0.01260
Si10 0.00055 0.00214 0.01336
Si11 0.00054 0.00130 0.01463
Si12 -0.00131 -0.00051 0.01585
Ge1 0.00187 0.01257 0.01079
Ge2 0.00763 -0.02248 0.00823
Ge3 0.00246 -0.00628 -0.03421
Ge4 -0.00063 0.00004 0.01463
Sn1 0.00138 -0.00139 0.00941
Sn2 -0.00163 0.00433 0.00305
Sn3 -0.00024 -0.00545 0.00314
Sn4 -0.00064 0.00177 0.01003

O7 moved by 0.01500 0.00000 0.00001; energy -69521.077326
O1 0.00008 -0.00046 0.00023
O2 0.08081 0.00235 -0.01458
O3 0.02079 -0.02345 -0.00431
O4 0.00156 0.00074 0.00134
O5 0.00035 0.00286 0.01723
O6 0.00104 -0.00334 -0.00285
O7 -0.50117 0.26773 -0.18551
O8 0.00030 -0.00034 -0.00039
O9 0.00034 -0.00023 0.00037
O10 0.00262 -0.00627 -0.00272
O11 -0.00251 -0.00418 -0.00129
O12 -0.00177 0.00020 0.00210
O13 0.00028 0.00286 0.00030
O14 0.00215 -0.01920 -0.00317
O15 0.03956 -0.01877 0.03081
O16 0.00011 -0.00061 -0.00030
O17 -0.00056 -0.00095 0.00150
O18 0.00318 0.00134 -0.00589
O19 0.00061 -0.00021 0.00184
O20 -0.00038 -0.00031 0.00104
O21 -0.00029 0.00015 0.00056
O22 0.00094 -0.00011 0.00139
O23 -0.00061 0.00046 0.00284
O24 -0.00002 0.00013 0.00142
O25 0.00070 -0.00063 0.00055
O26 -0.00063 -0.00029 0.00094
O27 -0.00006 0.00070 0.00158
O28 0.00009 0.00033 0.00011
O29 0.00010 -0.00010 0.00052
O30 -0.00029 -0.00040 0.00121
O31 -0.00013 0.00021 0.00107
O32 0.00001 0.00065 0.00063
O33 0.00110 -0.00132 0.00040
O34 0.00085 0.00101 0.00358
O35 -0.00064 -0.00218 0.00287
O36 -0.00028 0.00028 -0.00017
Si1 0.00142 0.01251 0.01955
Si2 0.19922 -0.14566 0.02886
Si3 -0.00064 -0.00754 -0.00620
Si4 -0.00313 0.01118 0.00156
Si5 -0.00021 0.00190 0.00168
Si6 -0.00004 0.00005 0.00033
Si7 0.00006 0.00066 -0.00399
Si8 0.00071 -0.00017 -0.00209
Si9 -0.00145 -0.00001 -0.00265
Si10 -0.00012 -0.00031 -0.00316
Si11 -0.00003 -0.00107 -0.00150
Si12 0.00012 -0.00010 -0.00217
Ge1 0.00051 0.00119 -0.00271
Ge2 -0.00217 -0.00089 -0.00059
Ge3 0.16259 -0.06956 0.13377
Ge4 0.00058 0.00076 -0.00289
Sn1 0.00140 0.00146 0.00077
Sn2 -0.00533 0.00487 -0.00630
Sn3 -0.00104 -0.00925 -0.00737
Sn4 -0.00069 0.00135 -0.00016

O7 moved by -0.01500 0.00000 -0.00001; energy -69521.077307
O1 -0.00022 0.00043 -0.00006
O2 -0.08120 -0.00226 0.01602
O3 -0.02072 0.02359 0.00610
O4 -0.00070 -0.00082 -0.00193
O5 -0.00068 -0.00268 -0.01683
O6 -0.00090 0.00354 0.00341
O7 0.50555 -0.27896 0.17498
O8 -0.00009 0.00082 0.00000
O9 -0.00042 0.00145 -0.00069
O10 -0.00258 0.00594 0.00388
O11 0.00239 0.00328 0.00350
O12 0.00085 0.00022 -0.00313
O13 0.00059 -0.00187 -0.00050
O14 -0.00168 0.01865 0.00390
O15 -0.03993 0.02036 -0.02936
O16 -0.00048 -0.00085 -0.00216
O17 0.00082 0.00061 -0.00104
O18 -0.00502 -0.00266 0.00772
O19 -0.00054 0.00006 -0.00105
O20 0.00041 0.00004 -0.00142
O21 -0.00016 -0.00070 -0.00218
O22 -0.00022 0.00014 -0.00042
O23 -0.00034 -0.00020 -0.00163
O24 0.00044 -0.00039 -0.00354
O25 -0.00023 -0.00015 -0.00184
O26 0.00030 0.00015 -0.00167
O27 0.00021 0.00001 -0.00116
O28 -0.00065 0.00017 -0.00199
O29 0.00060 0.00024 -0.00158
O30 0.00031 0.00061 -0.00074
O31 -0.00017 -0.00082 -0.00072
O32 0.00001 0.00018 -0.00122
O33 0.00021 -0.00149 -0.00308
O34 -0.00131 0.00040 -0.00089
O35 0.00010 0.00115 0.00013
O36 0.00056 0.00111 -0.00273
Si1 -0.00040 -0.01092 -0.02312
Si2 -0.21344 0.16278 -0.03058
Si3 0.00042 0.00624 0.00713
Si4 0.00285 -0.01106 -0.00372
Si5 0.00194 -0.00269 -0.00028
Si6 -0.00026 -0.00018 0.00519
Si7 -0.00058 -0.00083 0.00054
Si8 0.00105 0.00051 0.00337
Si9 -0.00100 -0.00007 0.00244
Si10 0.00006 0.00056 0.00146
Si11 0.00011 -0.00032 0.00410
Si12 -0.00020 -0.00048 0.00415
Ge1 -0.00111 -0.00109 0.00165
Ge2 -0.00115 -0.00010 0.00055
Ge3 -0.15184 0.06360 -0.12254
Ge4 0.00017 0.00055 0.00293
Sn1 0.00108 0.00176 0.00357
Sn2 0.00649 -0.00607 0.00040
Sn3 0.00173 0.00796 0.00402
Sn4 -0.00106 0.00051 0.00264

O7 moved by -0.00075 0.01498 0.00001; energy -69521.078888
O1 -0.00038 0.00079 -0.00010
O2 -0.01801 -0.01591 0.00708
O3 -0.02130 0.02117 0.00434
O4 -0.00054 -0.00118 -0.00171
O5 -0.00360 -0.00777 -0.01627
O6 -0.00073 0.00940 0.00359
O7 0.30460 -0.28054 0.07920
O8 0.00027 0.00169 0.00031
O9 -0.00031 0.00154 -0.00131
O10 -0.00616 0.01170 0.00127
O11 0.00329 0.01067 0.00194
O12 0.00036 0.00000 -0.00234
O13 0.00094 -0.00169 0.00060
O14 -0.02198 0.05982 0.00042
O15 -0.01959 -0.00102 -0.01483
O16 -0.00031 -0.00063 -0.00138
O17 0.00065 0.00037 -0.00074
O18 -0.00402 -0.00091 0.00706
O19 -0.00009 -0.00052 -0.00022
O20 0.00024 -0.00001 -0.00087
O21 -0.00019 -0.00052 -0.00159
O22 -0.00003 0.00106 0.00003
O23 -0.00034 0.00004 -0.00068
O24 0.00036 -0.00033 -0.00245
O25 -0.00003 -0.00024 -0.00131
O26 0.00004 -0.00009 -0.00103
O27 0.00022 0.00002 -0.00107
O28 -0.00047 0.00019 -0.00153
O29 0.00048 0.00015 -0.00112
O30 0.00054 0.00139 -0.00080
O31 -0.00034 -0.00039 -0.00015
O32 0.00001 0.00028 -0.00081
O33 0.00040 -0.00140 -0.00229
O34 0.00195 -0.00299 -0.00015
O35 0.00181 0.00175 -0.00099
O36 0.00035 0.00087 -0.00214
Si1 0.00077 -0.01899 -0.02230
Si2 -0.16463 0.17937 -0.00790
Si3 -0.00048 0.00590 0.00450
Si4 0.00304 -0.03239 -0.00026
Si5 0.00153 -0.00478 0.00115
Si6 -0.00020 -0.00008 0.00411
Si7 -0.00032 -0.00233 0.00141
Si8 0.00117 0.00065 0.00151
Si9 -0.00110 -0.00008 0.00130
Si10 -0.00031 -0.00043 0.00043
Si11 0.00009 -0.00046 0.00287
Si12 -0.00023 0.00017 0.00284
Ge1 -0.00079 -0.00025 0.00145
Ge2 -0.00131 -0.00133 -0.00105
Ge3 -0.05378 0.05913 -0.04426
Ge4 0.00026 0.00054 0.00166
Sn1 0.00112 0.00178 0.00286
Sn2 0.00015 -0.00197 0.00182
Sn3 -0.00204 0.00833 -0.00211
Sn4 -0.00101 0.00046 0.00201

O7 moved by 0.00075 -0.01498 -0.00001; energy -69521.078940
O1 0.00025 -0.00082 0.00029
O2 0.01752 0.01516 -0.00631
O3 0.02150 -0.02063 -0.00250
O4 0.00139 0.00111 0.00110
O5 0.00339 0.00808 0.01652
O6 0.00084 -0.00913 -0.00288
O7 -0.29134 0.27111 -0.07866
O8 -0.00009 -0.00123 -0.00066
O9 0.00022 -0.00028 0.00101
O10 0.00607 -0.01191 -0.00015
O11 -0.00332 -0.01154 0.00023
O12 -0.00126 0.00043 0.00129
O13 -0.00006 0.00264 -0.00081
O14 0.02150 -0.05847 0.00041
O15 0.01964 0.00190 0.01704
O16 -0.00006 -0.00084 -0.00108
O17 -0.00039 -0.00070 0.00120
O18 0.00220 -0.00035 -0.00523
O19 0.00017 0.00036 0.00101
O20 -0.00022 -0.00026 0.00049
O21 -0.00025 -0.00003 -0.00003
O22 0.00075 -0.00104 0.00094
O23 -0.00061 0.00022 0.00189
O24 0.00007 0.00007 0.00033
O25 0.00049 -0.00054 0.00002
O26 -0.00037 -0.00005 0.00030
O27 -0.00006 0.00068 0.00150
O28 -0.00008 0.00032 -0.00036
O29 0.00022 0.00000 0.00005
O30 -0.00051 -0.00119 0.00127
O31 0.00004 -0.00022 0.00050
O32 0.00000 0.00054 0.00021
O33 0.00091 -0.00140 -0.00040
O34 -0.00240 0.00439 0.00284
O35 -0.00235 -0.00279 0.00399
O36 -0.00006 0.00052 -0.00076
Si1 0.00011 0.02039 0.01864
Si2 0.15216 -0.17073 0.00637
Si3 0.00026 -0.00714 -0.00347
Si4 -0.00323 0.03229 -0.00187
Si5 0.00025 0.00397 0.00011
Si6 -0.00009 -0.00005 0.00142
Si7 -0.00019 0.00215 -0.00484
Si8 0.00060 -0.00031 -0.00023
Si9 -0.00135 0.00000 -0.00150
Si10 0.00025 0.00068 -0.00212
Si11 -0.00001 -0.00093 -0.00026
Si12 0.00014 -0.00075 -0.00085
Ge1 0.00017 0.00032 -0.00250
Ge2 -0.00202 0.00037 0.00098
Ge3 0.05441 -0.05916 0.04427
Ge4 0.00049 0.00077 -0.00161
Sn1 0.00136 0.00144 0.00149
Sn2 0.00089 0.00089 -0.00777
Sn3 0.00282 -0.00971 -0.00131
Sn4 -0.00074 0.00139 0.00047

O7 moved by -0.00082 -0.00146 0.01491; energy -69521.079587
O1 0.00017 -0.00051 0.00003
O2 -0.00609 0.00715 -0.01420
O3 0.00470 -0.00955 -0.01464
O4 0.00335 0.00134 0.00447
O5 0.01182 -0.00084 0.03515
O6 0.00076 -0.00382 -0.00769
O7 -0.18333 0.08257 -0.20446
O8 0.00085 0.00060 -0.00114
O9 0.00049 -0.00234 0.00012
O10 -0.00126 -0.00238 -0.00544
O11 0.00048 0.00021 -0.00473
O12 -0.00333 -0.00038 0.00496
O13 0.00033 0.00589 0.00202
O14 0.00266 -0.00419 -0.01273
O15 0.03094 -0.01452 0.01285
O16 0.00061 -0.00017 0.00129
O17 -0.00145 -0.00214 0.00327
O18 0.00163 0.00446 -0.00676
O19 0.00141 -0.00069 0.00397
O20 -0.00100 -0.00058 0.00297
O21 -0.00040 0.00083 0.00270
O22 0.00156 0.00030 0.00294
O23 -0.00079 0.00102 0.00639
O24 -0.00036 0.00052 0.00518
O25 0.00141 -0.00099 0.00241
O26 -0.00131 -0.00066 0.00283
O27 -0.00019 0.00136 0.00359
O28 0.00067 0.00044 0.00172
O29 -0.00029 -0.00038 0.00212
O30 -0.00076 -0.00081 0.00282
O31 -0.00019 0.00070 0.00254
O32 0.00001 0.00099 0.00205
O33 0.00173 -0.00111 0.00312
O34 0.00250 -0.00008 0.00528
O35 -0.00339 -0.00338 0.00464
O36 -0.00097 -0.00040 0.00186
Si1 0.00190 0.00210 0.01891
Si2 0.01537 -0.01843 0.06471
Si3 -0.00015 -0.01380 -0.01657
Si4 -0.00042 0.00341 0.01018
Si5 -0.00051 0.00352 0.00576
Si6 0.00014 0.00026 -0.00345
Si7 0.00012 0.00095 -0.00740
Si8 0.00067 -0.00024 -0.00638
Si9 -0.00180 0.00003 -0.00660
Si10 -0.00043 -0.00125 -0.00731
Si11 -0.00015 -0.00162 -0.00576
Si12 0.00037 0.00022 -0.00689
Ge1 0.00103 0.00390 -0.00608
Ge2 -0.00321 -0.00367 -0.00215
Ge3 0.12544 -0.03665 0.13932
Ge4 0.00090 0.00089 -0.00744
Sn1 0.00164 0.00117 -0.00153
Sn2 0.00152 0.00530 -0.00570
Sn3 -0.00504 -0.00634 -0.00487
Sn4 -0.00038 0.00182 -0.00229

O7 moved by 0.00082 0.00146 -0.01491; energy -69521.079608
O1 -0.00031 0.00047 0.00011
O2 0.00610 -0.00754 0.01470
O3 -0.00485 0.01023 0.01624
O4 -0.00243 -0.00137 -0.00501
O5 -0.01160 0.00087 -0.03362
O6 -0.00062 0.00398 0.00816
O7 0.17276 -0.07812 0.20027
O8 -0.00063 -0.00013 0.00072
O9 -0.00056 0.00352 -0.00048
O10 0.00128 0.00207 0.00661
O11 -0.00058 -0.00112 0.00695
O12 0.00235 0.00080 -0.00591
O13 0.00054 -0.00482 -0.00223
O14 -0.00232 0.00358 0.01349
O15 -0.03115 0.01572 -0.01070
O16 -0.00097 -0.00129 -0.00376
O17 0.00170 0.00177 -0.00280
O18 -0.00350 -0.00576 0.00866
O19 -0.00133 0.00054 -0.00316
O20 0.00102 0.00031 -0.00333
O21 -0.00005 -0.00138 -0.00430
O22 -0.00085 -0.00029 -0.00196
O23 -0.00016 -0.00076 -0.00515
O24 0.00078 -0.00077 -0.00726
O25 -0.00094 0.00021 -0.00368
O26 0.00097 0.00052 -0.00354
O27 0.00034 -0.00065 -0.00314
O28 -0.00122 0.00007 -0.00358
O29 0.00099 0.00052 -0.00317
O30 0.00079 0.00101 -0.00232
O31 -0.00011 -0.00130 -0.00218
O32 0.00001 -0.00016 -0.00263
O33 -0.00042 -0.00169 -0.00578
O34 -0.00299 0.00153 -0.00255
O35 0.00287 0.00234 -0.00161
O36 0.00125 0.00180 -0.00473
Si1 -0.00093 -0.00061 -0.02260
Si2 -0.01236 0.01800 -0.06490
Si3 -0.00006 0.01227 0.01731
Si4 0.00014 -0.00318 -0.01226
Si5 0.00224 -0.00425 -0.00425
Si6 -0.00044 -0.00039 0.00894
Si7 -0.00063 -0.00111 0.00392
Si8 0.00109 0.00058 0.00763
Si9 -0.00065 -0.00012 0.00635
Si10 0.00037 0.00150 0.00557
Si11 0.00023 0.00022 0.00832
Si12 -0.00046 -0.00081 0.00883
Ge1 -0.00162 -0.00374 0.00500
Ge2 -0.00014 0.00265 0.00215
Ge3 -0.11766 0.03327 -0.13645
Ge4 -0.00015 0.00043 0.00744
Sn1 0.00084 0.00204 0.00586
Sn2 -0.00050 -0.00641 -0.00031
Sn3 0.00588 0.00493 0.00137
Sn4 -0.00137 0.00005 0.00476

O8 moved by 0.01500 0.00000 0.00001; energy -69521.077641
O1 0.08098 0.00041 0.01640
O2 -0.00163 -0.00060 0.00178
O3 -0.00032 0.00242 0.00183
O4 -0.00173 0.00334 0.00061
O5 -0.00085 0.00414 0.00558
O6 0.02587 0.01777 -0.02617
O7 0.00008 0.00012 0.00074
O8 -0.46037 -0.25724 0.17527
O9 -0.00190 0.01368 0.01004
O10 -0.00213 -0.00055 -0.00170
O11 0.00218 -0.00012 -0.00289
O12 0.00075 0.00495 -0.00048
O13 0.01327 0.02540 -0.00784
O14 0.00103 -0.00448 -0.00104
O15 -0.00017 0.00016 0.00074
O16 -0.00112 -0.00329 -0.01505
O17 -0.00078 -0.00095 0.00248
O18 -0.00017 0.00053 -0.00035
O19 -0.00040 0.00014 -0.00078
O20 0.00041 0.00004 -0.00142
O21 -0.00014 -0.00066 -0.00212
O22 0.00000 -0.00001 -0.00051
O23 -0.00034 -0.00020 -0.00160
O24 0.00043 -0.00038 -0.00330
O25 -0.00023 -0.00019 -0.00177
O26 0.00025 0.00014 -0.00152
O27 0.00020 -0.00011 -0.00113
O28 -0.00074 0.00027 -0.00189
O29 0.00066 0.00032 -0.00145
O30 0.00027 0.00028 -0.00085
O31 -0.00018 -0.00055 -0.00071
O32 -0.00001 0.00011 -0.00116
O33 0.00003 -0.00197 -0.00359
O34 -0.00056 0.00054 -0.00027
O35 0.00011 -0.00018 0.00026
O36 0.00060 0.00177 -0.00290
Si1 -0.00092 -0.00187 -0.00047
Si2 0.00159 0.00338 -0.00053
Si3 0.00755 -0.01804 -0.00164
Si4 0.00015 0.00945 0.01550
Si5 0.18297 0.15956 -0.02222
Si6 -0.00035 -0.00041 0.00510
Si7 -0.00040 -0.00024 0.00065
Si8 0.00104 0.00016 0.00314
Si9 -0.00091 -0.00004 0.00234
Si10 0.00011 0.00056 0.00184
Si11 0.00010 -0.00036 0.00368
Si12 -0.00027 -0.00036 0.00383
Ge1 -0.00203 -0.00518 -0.00906
Ge2 0.15400 0.04841 -0.13695
Ge3 0.00088 -0.00393 -0.00541
Ge4 0.00015 0.00056 0.00283
Sn1 0.00373 -0.00027 0.00393
Sn2 0.00027 -0.00011 -0.00174
Sn3 0.00024 -0.00127 -0.00050
Sn4 -0.00122 0.00495 0.00246

O8 moved by -0.01500 0.00000 -0.00001; energy -69521.077642
O1 -0.08105 0.00029 -0.01544
O2 0.00127 0.00006 -0.00107
O3 0.00001 -0.00154 -0.00012
O4 0.00266 -0.00345 -0.00118
O5 0.00071 -0.00395 -0.00513
O6 -0.02545 -0.01700 0.02614
O7 -0.00032 -0.00026 -0.00082
O8 0.45987 0.24662 -0.18784
O9 0.00155 -0.01291 -0.01057
O10 0.00209 0.00029 0.00286
O11 -0.00223 -0.00076 0.00506
O12 -0.00173 -0.00460 -0.00051
O13 -0.01272 -0.02511 0.00791
O14 -0.00087 0.00427 0.00174
O15 0.00041 0.00085 0.00154
O16 0.00092 0.00182 0.01256
O17 0.00103 0.00060 -0.00202
O18 -0.00168 -0.00181 0.00222
O19 0.00047 -0.00030 0.00156
O20 -0.00039 -0.00031 0.00103
O21 -0.00030 0.00010 0.00050
O22 0.00071 0.00003 0.00147
O23 -0.00061 0.00046 0.00281
O24 0.00000 0.00012 0.00117
O25 0.00070 -0.00059 0.00048
O26 -0.00058 -0.00028 0.00079
O27 -0.00004 0.00081 0.00155
O28 0.00019 0.00023 0.00000
O29 0.00004 -0.00017 0.00039
O30 -0.00024 -0.00008 0.00132
O31 -0.00012 -0.00006 0.00106
O32 0.00003 0.00072 0.00057
O33 0.00128 -0.00083 0.00089
O34 0.00010 0.00088 0.00297
O35 -0.00064 -0.00086 0.00275
O36 -0.00031 -0.00037 0.00001
Si1 0.00185 0.00330 -0.00322
Si2 -0.00034 -0.00214 0.00007
Si3 -0.00786 0.01681 0.00245
Si4 -0.00034 -0.00938 -0.01750
Si5 -0.17016 -0.14595 0.02319
Si6 0.00005 0.00028 0.00043
Si7 -0.00011 0.00007 -0.00409
Si8 0.00073 0.00018 -0.00185
Si9 -0.00153 -0.00005 -0.00254
Si10 -0.00017 -0.00030 -0.00353
Si11 -0.00001 -0.00103 -0.00107
Si12 0.00019 -0.00023 -0.00183
Ge1 0.00145 0.00536 0.00813
Ge2 -0.16760 -0.05296 0.14911
Ge3 -0.00108 0.00301 0.00508
Ge4 0.00060 0.00075 -0.00278
Sn1 -0.00121 0.00346 0.00043
Sn2 0.00079 -0.00102 -0.00421
Sn3 0.00056 -0.00009 -0.00290
Sn4 -0.00054 -0.00305 0.00001

O8 moved by -0.00075 0.01498 0.00001; energy -69521.079101
O1 0.01037 -0.01431 0.00586
O2 -0.00030 0.00374 0.00311
O3 -0.00053 0.00384 -0.00070
O4 -0.00424 0.00990 -0.00061
O5 -0.00035 0.00666 0.00265
O6 0.01591 -0.00137 -0.01551
O7 -0.00071 0.00136 0.00039
O8 -0.23542 -0.27929 0.03238
O9 0.01586 0.05386 0.02409
O10 -0.00085 -0.00162 -0.00104
O11 0.00089 -0.00079 -0.00168
O12 0.00411 0.00874 0.00023
O13 0.01505 0.02477 -0.01126
O14 0.00028 -0.00407 0.00109
O15 -0.00003 0.00062 0.00212
O16 0.00286 -0.01059 -0.01138
O17 -0.00220 -0.00076 0.00540
O18 -0.00021 0.00015 -0.00048
O19 -0.00016 0.00004 -0.00013
O20 0.00019 -0.00006 -0.00077
O21 -0.00017 -0.00041 -0.00146
O22 0.00021 -0.00003 0.00002
O23 -0.00041 -0.00002 -0.00043
O24 0.00032 -0.00022 -0.00205
O25 0.00002 -0.00040 -0.00119
O26 0.00003 0.00003 -0.00088
O27 0.00013 0.00014 -0.00039
O28 -0.00061 0.00040 -0.00126
O29 0.00060 0.00039 -0.00098
O30 0.00011 0.00014 -0.00027
O31 -0.00016 -0.00041 -0.00024
O32 -0.00001 0.00023 -0.00064
O33 0.00095 -0.00258 -0.00256
O34 -0.00043 0.00075 0.00065
O35 -0.00018 -0.00051 0.00100
O36 0.00079 0.00159 -0.00227
Si1 -0.00049 0.00027 0.00133
Si2 0.00262 0.00038 -0.00380
Si3 0.00586 -0.02687 0.00343
Si4 0.00109 0.01052 0.00886
Si5 0.14879 0.19497 -0.00056
Si6 -0.00021 -0.00066 0.00407
Si7 -0.00031 -0.00007 -0.00067
Si8 0.00094 0.00014 0.00178
Si9 -0.00101 0.00009 0.00094
Si10 0.00004 0.00034 0.00044
Si11 -0.00003 -0.00067 0.00219
Si12 -0.00014 -0.00034 0.00226
Ge1 0.00004 -0.01621 -0.02298
Ge2 0.01917 0.04241 -0.02035
Ge3 -0.00019 -0.00969 -0.00122
Ge4 0.00028 0.00063 0.00135
Sn1 0.00146 0.00089 0.00523
Sn2 0.00034 -0.00013 -0.00270
Sn3 0.00022 -0.00156 -0.00117
Sn4 -0.00017 0.00561 0.00079

O8 moved by 0.00075 -0.01498 -0.00001; energy -69521.079141
O1 -0.01046 0.01407 -0.00565
O2 -0.00003 -0.00430 -0.00247
O3 0.00021 -0.00297 0.00236
O4 0.00508 -0.00993 0.00008
O5 0.00020 -0.00643 -0.00223
O6 -0.01552 0.00155 0.01590
O7 0.00046 -0.00149 -0.00048
O8 0.22145 0.26977 -0.03129
O9 -0.01546 -0.05116 -0.02392
O10 0.00083 0.00135 0.00221
O11 -0.00096 -0.00010 0.00387
O12 -0.00499 -0.00829 -0.00117
O13 -0.01458 -0.02399 0.01120
O14 -0.00010 0.00389 -0.00036
O15 0.00027 0.00040 0.00015
O16 -0.00319 0.00919 0.00865
O17 0.00240 0.00035 -0.00484
O18 -0.00164 -0.00144 0.00235
O19 0.00023 -0.00019 0.00092
O20 -0.00016 -0.00021 0.00039
O21 -0.00027 -0.00014 -0.00016
O22 0.00050 0.00005 0.00095
O23 -0.00053 0.00028 0.00163
O24 0.00011 -0.00003 -0.00007
O25 0.00044 -0.00037 -0.00010
O26 -0.00035 -0.00017 0.00015
O27 0.00003 0.00057 0.00081
O28 0.00005 0.00011 -0.00062
O29 0.00010 -0.00024 -0.00008
O30 -0.00008 0.00007 0.00074
O31 -0.00014 -0.00020 0.00059
O32 0.00002 0.00060 0.00005
O33 0.00035 -0.00023 -0.00014
O34 -0.00004 0.00067 0.00205
O35 -0.00034 -0.00053 0.00201
O36 -0.00049 -0.00018 -0.00063
Si1 0.00143 0.00121 -0.00499
Si2 -0.00140 0.00079 0.00335
Si3 -0.00603 0.02544 -0.00256
Si4 -0.00132 -0.01048 -0.01097
Si5 -0.13450 -0.18759 0.00156
Si6 -0.00009 0.00052 0.00146
Si7 -0.00020 -0.00010 -0.00277
Si8 0.00082 0.00020 -0.00049
Si9 -0.00143 -0.00018 -0.00114
Si10 -0.00010 -0.00009 -0.00213
Si11 0.00012 -0.00073 0.00042
Si12 0.00006 -0.00025 -0.00027
Ge1 -0.00063 0.01632 0.02165
Ge2 -0.02142 -0.04267 0.01903
Ge3 0.00003 0.00876 0.00095
Ge4 0.00047 0.00068 -0.00130
Sn1 0.00107 0.00225 -0.00088
Sn2 0.00072 -0.00100 -0.00325
Sn3 0.00058 0.00020 -0.00223
Sn4 -0.00155 -0.00364 0.00171

O8 moved by -0.00082 -0.00146 0.01491; energy -69521.079102
O1 -0.00416 0.00707 -0.01654
O2 0.00116 0.00235 -0.00162
O3 0.00031 -0.00443 0.00024
O4 0.00002 -0.00260 -0.00368
O5 0.00101 -0.00383 -0.01045
O6 -0.02942 -0.01765 0.01618
O7 -0.00027 0.00025 -0.00102
O8 0.23748 0.08522 -0.24678
O9 0.00162 -0.00196 -0.01955
O10 0.00138 -0.00114 0.00578
O11 -0.00206 -0.00173 0.00599
O12 -0.00037 -0.00133 -0.00393
O13 -0.00462 -0.01135 -0.00475
O14 -0.00007 0.00574 0.00292
O15 0.00086 0.00141 0.00342
O16 -0.00940 -0.00008 0.03024
O17 0.00242 0.00277 -0.00342
O18 -0.00234 -0.00308 0.00429
O19 0.00119 -0.00064 0.00348
O20 -0.00102 -0.00061 0.00298
O21 -0.00042 0.00072 0.00252
O22 0.00130 0.00005 0.00308
O23 -0.00081 0.00098 0.00636
O24 -0.00034 0.00054 0.00481
O25 0.00146 -0.00095 0.00236
O26 -0.00126 -0.00061 0.00268
O27 -0.00024 0.00155 0.00372
O28 0.00091 0.00046 0.00159
O29 -0.00038 -0.00049 0.00182
O30 -0.00066 -0.00040 0.00302
O31 -0.00007 0.00036 0.00250
O32 0.00001 0.00118 0.00199
O33 0.00229 -0.00049 0.00377
O34 0.00059 0.00123 0.00563
O35 -0.00142 -0.00158 0.00484
O36 -0.00148 -0.00211 0.00195
Si1 0.00109 0.00658 -0.00794
Si2 -0.00039 -0.00541 -0.00198
Si3 -0.00252 0.01032 0.01075
Si4 0.00122 -0.00644 -0.01935
Si5 -0.02129 -0.02201 0.06998
Si6 0.00034 0.00055 -0.00298
Si7 0.00020 0.00044 -0.00791
Si8 0.00046 0.00017 -0.00593
Si9 -0.00190 -0.00001 -0.00649
Si10 -0.00043 -0.00102 -0.00783
Si11 -0.00020 -0.00169 -0.00501
Si12 0.00057 -0.00012 -0.00645
Ge1 -0.00101 0.00061 0.00905
Ge2 -0.16499 -0.03883 0.18107
Ge3 -0.00305 0.00307 0.01033
Ge4 0.00091 0.00098 -0.00732
Sn1 -0.00353 0.00744 -0.00356
Sn2 0.00108 -0.00141 -0.00670
Sn3 0.00089 0.00024 -0.00497
Sn4 -0.00063 -0.00831 -0.00318

O8 moved by 0.00082 0.00146 -0.01491; energy -69521.079155
O1 0.00344 -0.00696 0.01647
O2 -0.00150 -0.00290 0.00232
O3 -0.00063 0.00532 0.00146
O4 0.00088 0.00247 0.00306
O5 -0.00116 0.00400 0.01087
O6 0.03009 0.01821 -0.01585
O7 0.00003 -0.00039 0.00095
O8 -0.22310 -0.08013 0.23834
O9 -0.00183 0.00268 0.01892
O10 -0.00138 0.00090 -0.00462
O11 0.00198 0.00084 -0.00376
O12 -0.00059 0.00170 0.00288
O13 0.00522 0.01200 0.00453
O14 0.00025 -0.00590 -0.00219
O15 -0.00062 -0.00040 -0.00111
O16 0.00868 -0.00134 -0.03151
O17 -0.00212 -0.00307 0.00380
O18 0.00047 0.00178 -0.00239
O19 -0.00110 0.00048 -0.00266
O20 0.00104 0.00034 -0.00333
O21 -0.00003 -0.00127 -0.00411
O22 -0.00057 -0.00003 -0.00210
O23 -0.00014 -0.00072 -0.00511
O24 0.00076 -0.00080 -0.00689
O25 -0.00099 0.00017 -0.00362
O26 0.00092 0.00047 -0.00339
O27 0.00039 -0.00083 -0.00327
O28 -0.00145 0.00004 -0.00346
O29 0.00107 0.00063 -0.00286
O30 0.00068 0.00060 -0.00252
O31 -0.00023 -0.00097 -0.00213
O32 0.00001 -0.00035 -0.00257
O33 -0.00096 -0.00229 -0.00640
O34 -0.00105 0.00020 -0.00290
O35 0.00088 0.00053 -0.00180
O36 0.00176 0.00347 -0.00482
Si1 -0.00013 -0.00513 0.00423
Si2 0.00161 0.00661 0.00148
Si3 0.00227 -0.01156 -0.00984
Si4 -0.00147 0.00642 0.01712
Si5 0.02179 0.01970 -0.06802
Si6 -0.00063 -0.00067 0.00847
Si7 -0.00071 -0.00060 0.00443
Si8 0.00130 0.00017 0.00716
Si9 -0.00055 -0.00008 0.00624
Si10 0.00037 0.00126 0.00608
Si11 0.00028 0.00029 0.00757
Si12 -0.00064 -0.00047 0.00838
Ge1 0.00039 -0.00038 -0.00979
Ge2 0.14961 0.03501 -0.17409
Ge3 0.00287 -0.00398 -0.01067
Ge4 -0.00015 0.00033 0.00731
Sn1 0.00593 -0.00414 0.00785
Sn2 -0.00002 0.00029 0.00073
Sn3 -0.00009 -0.00160 0.00154
Sn4 -0.00110 0.01000 0.00564

O9 moved by 0.01500 0.00000 0.00001; energy -69521.079998
O1 0.03304 -0.03397 0.01016
O2 -0.00033 -0.00058 0.00105
O3 0.00036 0.00143 0.00369
O4 0.00657 -0.01392 -0.00600
O5 0.01390 -0.00209 0.00151
O6 0.00082 -0.01012 -0.01471
O7 0.00025 -0.00031 0.00048
O8 -0.00157 0.01590 0.00297
O9 -0.14557 0.14454 0.02371
O10 -0.00122 0.00000 -0.00066
O11 0.00111 0.00021 -0.00033
O12 0.00635 0.01087 0.00543
O13 0.00337 -0.00452 0.00011
O14 0.00001 -0.00290 -0.00065
O15 -0.00003 0.00019 0.00109
O16 0.00263 -0.00042 0.00141
O17 -0.00261 0.00017 -0.00929
O18 -0.00078 -0.00014 0.00090
O19 -0.00010 -0.00002 0.00003
O20 0.00015 -0.00006 -0.00057
O21 -0.00021 -0.00044 -0.00113
O22 0.00024 0.00003 0.00018
O23 -0.00043 0.00004 -0.00005
O24 0.00025 -0.00024 -0.00177
O25 0.00008 -0.00023 -0.00094
O26 -0.00003 -0.00001 -0.00073
O27 0.00012 0.00020 -0.00021
O28 -0.00017 -0.00006 -0.00139
O29 0.00021 -0.00016 -0.00067
O30 0.00010 0.00017 -0.00010
O31 -0.00016 -0.00037 -0.00010
O32 -0.00002 0.00040 -0.00065
O33 0.00069 -0.00083 -0.00178
O34 -0.00030 0.00061 0.00083
O35 -0.00015 -0.00042 0.00109
O36 0.00022 0.00057 -0.00145
Si1 -0.00008 -0.00162 -0.00221
Si2 0.00157 0.00231 -0.00074
Si3 -0.01424 -0.00063 0.00324
Si4 0.00071 0.00278 0.00582
Si5 0.09284 -0.12070 -0.04258
Si6 -0.00034 0.00035 0.00290
Si7 -0.00030 -0.00016 -0.00096
Si8 0.00093 0.00017 0.00142
Si9 -0.00112 -0.00027 0.00079
Si10 0.00000 0.00023 -0.00004
Si11 0.00027 -0.00029 0.00241
Si12 -0.00012 -0.00029 0.00189
Ge1 0.02505 0.01158 0.01959
Ge2 -0.01811 0.00176 -0.00031
Ge3 -0.00217 0.00110 -0.00418
Ge4 0.00029 0.00057 0.00083
Sn1 0.00159 0.00259 0.00239
Sn2 0.00041 -0.00031 -0.00255
Sn3 0.00040 -0.00081 -0.00140
Sn4 -0.00439 -0.00190 0.00225

O9 moved by -0.01500 0.00000 -0.00001; energy -69521.079994
O1 -0.03277 0.03315 -0.00975
O2 0.00000 0.00005 -0.00038
O3 -0.00068 -0.00056 -0.00201
O4 -0.00567 0.01404 0.00550
O5 -0.01411 0.00259 -0.00121
O6 -0.00069 0.01023 0.01514
O7 -0.00050 0.00018 -0.00058
O8 0.00187 -0.01531 -0.00335
O9 0.14664 -0.13818 -0.02074
O10 0.00120 -0.00026 0.00182
O11 -0.00118 -0.00109 0.00253
O12 -0.00727 -0.01029 -0.00627
O13 -0.00247 0.00549 -0.00031
O14 0.00017 0.00273 0.00138
O15 0.00026 0.00082 0.00119
O16 -0.00296 -0.00105 -0.00383
O17 0.00297 -0.00052 0.00970
O18 -0.00107 -0.00115 0.00097
O19 0.00017 -0.00014 0.00076
O20 -0.00012 -0.00021 0.00019
O21 -0.00024 -0.00011 -0.00049
O22 0.00047 0.00000 0.00078
O23 -0.00052 0.00022 0.00127
O24 0.00017 -0.00002 -0.00035
O25 0.00038 -0.00054 -0.00034
O26 -0.00029 -0.00013 0.00000
O27 0.00004 0.00050 0.00064
O28 -0.00038 0.00056 -0.00049
O29 0.00048 0.00030 -0.00039
O30 -0.00007 0.00003 0.00058
O31 -0.00014 -0.00024 0.00045
O32 0.00004 0.00043 0.00006
O33 0.00062 -0.00196 -0.00090
O34 -0.00016 0.00082 0.00187
O35 -0.00038 -0.00063 0.00192
O36 0.00006 0.00081 -0.00143
Si1 0.00103 0.00307 -0.00146
Si2 -0.00034 -0.00111 0.00028
Si3 0.01400 -0.00081 -0.00245
Si4 -0.00097 -0.00277 -0.00795
Si5 -0.09193 0.11594 0.04234
Si6 0.00004 -0.00047 0.00261
Si7 -0.00021 -0.00001 -0.00249
Si8 0.00083 0.00017 -0.00014
Si9 -0.00133 0.00018 -0.00100
Si10 -0.00007 0.00002 -0.00167
Si11 -0.00018 -0.00110 0.00020
Si12 0.00004 -0.00030 0.00009
Ge1 -0.02635 -0.01240 -0.02249
Ge2 0.01461 -0.00269 0.00034
Ge3 0.00197 -0.00202 0.00393
Ge4 0.00046 0.00074 -0.00080
Sn1 0.00089 0.00063 0.00193
Sn2 0.00065 -0.00082 -0.00341
Sn3 0.00040 -0.00055 -0.00201
Sn4 0.00259 0.00370 0.00020

O9 moved by -0.00075 0.01498 0.00001; energy -69521.077264
O1 -0.03501 0.02567 -0.01280
O2 0.00179 0.00345 -0.00431
O3 0.00062 -0.00527 -0.00123
O4 -0.01946 0.03334 0.01185
O5 -0.00211 0.00359 -0.01385
O6 -0.00949 0.00970 0.02451
O7 -0.00098 0.00081 -0.00297
O8 0.01328 0.05191 0.00311
O9 0.14143 -0.50032 -0.26761
O10 0.00208 -0.00047 0.00421
O11 -0.00223 -0.00178 0.00500
O12 0.01504 0.01195 0.00751
O13 -0.00140 0.02369 -0.00660
O14 0.00060 0.00704 0.00278
O15 0.00036 0.00136 0.00081
O16 -0.00288 0.00149 -0.01569
O17 -0.00464 -0.01231 0.01264
O18 -0.00180 -0.00229 0.00251
O19 0.00052 -0.00031 0.00170
O20 -0.00039 -0.00031 0.00101
O21 -0.00030 0.00034 0.00079
O22 0.00074 0.00000 0.00156
O23 -0.00062 0.00051 0.00297
O24 -0.00004 0.00016 0.00155
O25 0.00059 -0.00070 0.00041
O26 -0.00063 -0.00031 0.00093
O27 -0.00006 0.00089 0.00173
O28 -0.00022 0.00034 0.00026
O29 0.00023 0.00023 0.00070
O30 -0.00027 -0.00010 0.00143
O31 -0.00011 -0.00007 0.00114
O32 0.00005 0.00035 0.00068
O33 0.00038 -0.00183 -0.00001
O34 0.00003 0.00100 0.00316
O35 -0.00065 -0.00084 0.00294
O36 0.00116 0.00244 -0.00009
Si1 0.00156 0.00568 -0.00408
Si2 -0.00136 -0.00624 0.00196
Si3 0.01456 -0.02049 0.02208
Si4 -0.00117 -0.00687 -0.01763
Si5 -0.11342 0.30179 0.08825
Si6 -0.00005 -0.00047 -0.00012
Si7 -0.00009 0.00011 -0.00440
Si8 0.00070 0.00021 -0.00211
Si9 -0.00141 0.00031 -0.00266
Si10 -0.00018 -0.00030 -0.00377
Si11 -0.00009 -0.00102 -0.00218
Si12 0.00024 -0.00026 -0.00221
Ge1 0.00896 0.09665 0.11434
Ge2 -0.01076 -0.02909 0.02668
Ge3 -0.00072 0.00264 0.01700
Ge4 0.00069 0.00056 -0.00294
Sn1 0.00298 -0.00563 0.00292
Sn2 0.00092 -0.00150 -0.00441
Sn3 0.00073 0.00019 -0.00280
Sn4 0.00233 0.01037 0.00336

O9 moved by 0.00075 -0.01498 -0.00001; energy -69521.077120
O1 0.03546 -0.02589 0.01318
O2 -0.00215 -0.00401 0.00499
O3 -0.00092 0.00618 0.00298
O4 0.01997 -0.03259 -0.01196
O5 0.00188 -0.00342 0.01428
O6 0.00984 -0.00953 -0.02418
O7 0.00074 -0.00095 0.00289
O8 -0.01344 -0.05290 -0.00381
O9 -0.15641 0.52601 0.27218
O10 -0.00212 0.00022 -0.00308
O11 0.00218 0.00092 -0.00283
O12 -0.01587 -0.01168 -0.00830
O13 0.00222 -0.02280 0.00643
O14 -0.00043 -0.00725 -0.00208
O15 -0.00012 -0.00035 0.00146
O16 0.00253 -0.00289 0.01341
O17 0.00508 0.01193 -0.01255
O18 -0.00005 0.00101 -0.00064
O19 -0.00045 0.00016 -0.00092
O20 0.00042 0.00004 -0.00140
O21 -0.00014 -0.00090 -0.00242
O22 -0.00003 0.00002 -0.00061
O23 -0.00032 -0.00025 -0.00178
O24 0.00047 -0.00042 -0.00369
O25 -0.00013 -0.00006 -0.00171
O26 0.00031 0.00017 -0.00167
O27 0.00022 -0.00019 -0.00131
O28 -0.00033 0.00015 -0.00216
O29 0.00046 -0.00009 -0.00177
O30 0.00030 0.00031 -0.00097
O31 -0.00019 -0.00055 -0.00080
O32 -0.00003 0.00048 -0.00129
O33 0.00091 -0.00093 -0.00268
O34 -0.00050 0.00042 -0.00047
O35 0.00013 -0.00020 0.00007
O36 -0.00088 -0.00107 -0.00278
Si1 -0.00062 -0.00428 0.00042
Si2 0.00258 0.00748 -0.00240
Si3 -0.01466 0.01930 -0.02129
Si4 0.00093 0.00692 0.01562
Si5 0.12908 -0.32806 -0.09820
Si6 -0.00025 0.00038 0.00563
Si7 -0.00043 -0.00028 0.00098
Si8 0.00106 0.00013 0.00342
Si9 -0.00104 -0.00041 0.00248
Si10 0.00012 0.00056 0.00210
Si11 0.00019 -0.00035 0.00483
Si12 -0.00032 -0.00033 0.00423
Ge1 -0.00901 -0.09448 -0.10875
Ge2 0.00764 0.02809 -0.02702
Ge3 0.00056 -0.00350 -0.01738
Ge4 0.00006 0.00075 0.00300
Sn1 -0.00051 0.00883 0.00133
Sn2 0.00014 0.00038 -0.00152
Sn3 0.00007 -0.00155 -0.00060
Sn4 -0.00418 -0.00870 -0.00086

O9 moved by -0.00082 -0.00146 0.01491; energy -69521.078786
O1 0.00487 -0.00414 -0.01524
O2 0.00044 -0.00213 0.00031
O3 0.00270 -0.00124 0.00788
O4 -0.00815 0.01218 -0.00779
O5 -0.00117 -0.00996 -0.01458
O6 -0.01333 0.02632 0.02473
O7 0.00047 -0.00127 0.00044
O8 0.00919 0.01877 -0.01692
O9 0.01562 -0.23062 -0.33325
O10 0.00172 0.00110 0.00423
O11 -0.00118 -0.00064 0.00577
O12 0.01295 0.01315 -0.00659
O13 -0.00014 0.00383 -0.00762
O14 0.00001 0.00548 0.00268
O15 0.00113 0.00084 0.00435
O16 -0.00131 -0.00444 -0.01048
O17 -0.01101 -0.00190 0.03026
O18 -0.00283 -0.00254 0.00545
O19 0.00132 -0.00073 0.00383
O20 -0.00113 -0.00070 0.00313
O21 -0.00037 0.00113 0.00257
O22 0.00137 0.00014 0.00333
O23 -0.00083 0.00107 0.00681
O24 -0.00033 0.00071 0.00561
O25 0.00145 -0.00144 0.00241
O26 -0.00139 -0.00068 0.00303
O27 -0.00027 0.00170 0.00404
O28 0.00006 0.00155 0.00255
O29 0.00029 0.00057 0.00196
O30 -0.00069 -0.00040 0.00324
O31 -0.00007 0.00039 0.00275
O32 -0.00002 0.00071 0.00246
O33 0.00250 -0.00393 0.00243
O34 0.00086 0.00103 0.00604
O35 -0.00155 -0.00174 0.00502
O36 -0.00006 0.00125 0.00026
Si1 0.00187 0.00058 -0.01014
Si2 -0.00049 -0.00047 -0.00334
Si3 0.00468 -0.00060 0.03488
Si4 -0.00256 -0.00743 -0.01571
Si5 -0.03244 0.05738 0.08110
Si6 0.00034 -0.00203 -0.00212
Si7 0.00022 0.00033 -0.00835
Si8 0.00045 0.00024 -0.00666
Si9 -0.00159 0.00091 -0.00719
Si10 -0.00050 -0.00113 -0.00845
Si11 -0.00087 -0.00242 -0.00723
Si12 0.00065 -0.00012 -0.00732
Ge1 0.01835 0.11088 0.22426
Ge2 -0.00491 -0.00352 0.01923
Ge3 -0.00556 0.00931 0.00144
Ge4 0.00100 0.00106 -0.00775
Sn1 0.00164 0.00094 0.00277
Sn2 0.00097 -0.00081 -0.00684
Sn3 0.00091 0.00035 -0.00570
Sn4 0.00673 0.01312 -0.00196

O9 moved by 0.00082 0.00146 -0.01491; energy -69521.078862
O1 -0.00537 0.00446 0.01520
O2 -0.00080 0.00161 0.00038
O3 -0.00308 0.00212 -0.00631
O4 0.00888 -0.01183 0.00715
O5 0.00102 0.01014 0.01504
O6 0.01381 -0.02654 -0.02445
O7 -0.00071 0.00114 -0.00050
O8 -0.00890 -0.01792 0.01669
O9 -0.01730 0.22039 0.31780
O10 -0.00173 -0.00136 -0.00305
O11 0.00110 -0.00025 -0.00355
O12 -0.01361 -0.01249 0.00554
O13 0.00099 -0.00267 0.00735
O14 0.00017 -0.00567 -0.00195
O15 -0.00088 0.00018 -0.00204
O16 0.00090 0.00294 0.00784
O17 0.01099 0.00151 -0.02863
O18 0.00097 0.00124 -0.00357
O19 -0.00124 0.00057 -0.00302
O20 0.00114 0.00042 -0.00349
O21 -0.00007 -0.00168 -0.00417
O22 -0.00065 -0.00011 -0.00235
O23 -0.00012 -0.00080 -0.00556
O24 0.00076 -0.00096 -0.00769
O25 -0.00098 0.00065 -0.00368
O26 0.00106 0.00054 -0.00374
O27 0.00043 -0.00098 -0.00359
O28 -0.00062 -0.00102 -0.00440
O29 0.00042 -0.00042 -0.00301
O30 0.00071 0.00060 -0.00275
O31 -0.00022 -0.00100 -0.00238
O32 0.00003 0.00012 -0.00303
O33 -0.00118 0.00108 -0.00510
O34 -0.00132 0.00040 -0.00330
O35 0.00101 0.00069 -0.00199
O36 0.00036 0.00017 -0.00316
Si1 -0.00093 0.00090 0.00644
Si2 0.00171 0.00166 0.00283
Si3 -0.00480 -0.00085 -0.03379
Si4 0.00232 0.00744 0.01351
Si5 0.03405 -0.05823 -0.07848
Si6 -0.00063 0.00187 0.00763
Si7 -0.00074 -0.00050 0.00487
Si8 0.00131 0.00010 0.00789
Si9 -0.00086 -0.00098 0.00694
Si10 0.00043 0.00138 0.00670
Si11 0.00094 0.00100 0.00977
Si12 -0.00073 -0.00046 0.00926
Ge1 -0.01727 -0.10004 -0.21230
Ge2 0.00160 0.00228 -0.01895
Ge3 0.00542 -0.01026 -0.00182
Ge4 -0.00025 0.00026 0.00774
Sn1 0.00085 0.00226 0.00162
Sn2 0.00009 -0.00032 0.00087
Sn3 -0.00011 -0.00171 0.00227
Sn4 -0.00835 -0.01106 0.00445

O10 moved by 0.01500 0.00000 0.00001; energy -69521.076658
O1 0.00095 -0.00079 0.00397
O2 -0.00350 -0.00538 -0.00023
O3 0.00549 -0.02403 -0.01164
O4 0.00043 -0.00001 -0.00008
O5 0.00082 -0.00087 -0.00229
O6 0.01098 0.00738 0.02441
O7 0.00250 -0.00610 -0.00177
O8 -0.00202 -0.00071 0.00099
O9 -0.00126 0.00266 0.00172
O10 -0.59554 0.19656 -0.18980
O11 0.11782 0.00539 -0.00424
O12 -0.00031 0.00021 -0.00040
O13 0.00062 -0.00083 0.00043
O14 0.02522 -0.03136 0.01010
O15 -0.00241 -0.00403 -0.00496
O16 0.00031 -0.00083 0.00043
O17 -0.00019 -0.00032 0.00111
O18 -0.00446 -0.01518 0.00738
O19 0.00065 -0.00039 0.00171
O20 -0.00031 -0.00026 0.00083
O21 -0.00028 0.00006 0.00029
O22 0.00034 0.00056 0.00118
O23 -0.00058 0.00047 0.00243
O24 0.00004 0.00000 0.00095
O25 0.00062 -0.00058 0.00035
O26 -0.00065 -0.00043 0.00096
O27 0.00020 0.00048 0.00063
O28 0.00004 0.00033 -0.00007
O29 0.00014 -0.00008 0.00030
O30 0.00025 0.00029 0.00086
O31 -0.00003 0.00029 0.00112
O32 0.00001 0.00062 0.00047
O33 0.00108 -0.00135 0.00010
O34 -0.00149 0.00199 0.00429
O35 -0.00105 -0.00142 -0.00121
O36 -0.00030 0.00022 -0.00041
Si1 0.11483 -0.12404 0.02753
Si2 0.00990 0.02188 0.00673
Si3 -0.00019 0.00077 0.00104
Si4 0.31080 -0.02860 0.14300
Si5 0.00885 -0.00127 -0.01156
Si6 -0.00004 0.00006 0.00082
Si7 -0.00067 -0.00111 -0.00202
Si8 0.00032 0.00011 -0.00269
Si9 -0.00141 -0.00005 -0.00222
Si10 -0.00012 -0.00082 -0.00320
Si11 -0.00003 -0.00102 -0.00097
Si12 0.00000 0.00045 -0.00152
Ge1 -0.00039 -0.00081 -0.00215
Ge2 -0.00281 0.00101 -0.00244
Ge3 -0.00500 0.00714 0.00517
Ge4 0.00054 0.00072 -0.00235
Sn1 0.00125 0.00193 0.00091
Sn2 0.00717 -0.00252 -0.00255
Sn3 0.00370 0.00279 -0.00131
Sn4 -0.00083 0.00082 -0.00011

O10 moved by -0.01500 0.00000 -0.00001; energy -69521.076786
O1 -0.00108 0.00075 -0.00378
O2 0.00311 0.00480 0.00092
O3 -0.00545 0.02470 0.01320
O4 0.00045 -0.00005 -0.00050
O5 -0.00096 0.00108 0.00271
O6 -0.01090 -0.00709 -0.02348
O7 -0.00270 0.00588 0.00168
O8 0.00220 0.00118 -0.00138
O9 0.00116 -0.00143 -0.00203
O10 0.56991 -0.20510 0.17817
O11 -0.11800 -0.00532 0.00607
O12 -0.00063 0.00022 -0.00062
O13 0.00026 0.00182 -0.00063
O14 -0.02456 0.03039 -0.00900
O15 0.00262 0.00501 0.00719
O16 -0.00067 -0.00063 -0.00287
O17 0.00044 -0.00003 -0.00063
O18 0.00292 0.01366 -0.00533
O19 -0.00057 0.00023 -0.00090
O20 0.00033 -0.00001 -0.00119
O21 -0.00016 -0.00061 -0.00189
O22 0.00038 -0.00053 -0.00020
O23 -0.00037 -0.00021 -0.00119
O24 0.00038 -0.00026 -0.00304
O25 -0.00015 -0.00020 -0.00162
O26 0.00032 0.00029 -0.00167
O27 -0.00004 0.00024 -0.00018
O28 -0.00059 0.00018 -0.00180
O29 0.00056 0.00023 -0.00136
O30 -0.00023 -0.00009 -0.00038
O31 -0.00027 -0.00090 -0.00075
O32 0.00001 0.00021 -0.00106
O33 0.00024 -0.00145 -0.00277
O34 0.00102 -0.00059 -0.00157
O35 0.00048 0.00039 0.00428
O36 0.00058 0.00117 -0.00247
Si1 -0.11903 0.13552 -0.03341
Si2 -0.00853 -0.02043 -0.00710
Si3 -0.00002 -0.00213 -0.00017
Si4 -0.28139 0.02688 -0.13057
Si5 -0.00705 0.00049 0.01290
Si6 -0.00025 -0.00019 0.00467
Si7 0.00018 0.00096 -0.00145
Si8 0.00144 0.00023 0.00394
Si9 -0.00104 -0.00004 0.00198
Si10 0.00005 0.00106 0.00147
Si11 0.00011 -0.00038 0.00355
Si12 -0.00008 -0.00104 0.00347
Ge1 -0.00021 0.00092 0.00107
Ge2 -0.00053 -0.00200 0.00238
Ge3 0.00480 -0.00795 -0.00545
Ge4 0.00021 0.00059 0.00236
Sn1 0.00123 0.00129 0.00342
Sn2 -0.00618 0.00135 -0.00345
Sn3 -0.00280 -0.00410 -0.00211
Sn4 -0.00091 0.00104 0.00258

O10 moved by -0.00075 0.01498 0.00001; energy -69521.078431
O1 0.00029 -0.00073 0.00093
O2 0.00458 0.01003 -0.00186
O3 -0.02149 0.04621 0.02512
O4 0.00057 0.00048 0.00010
O5 -0.00117 0.00367 0.00429
O6 0.00157 -0.01085 0.00559
O7 -0.00638 0.01175 -0.00140
O8 -0.00019 -0.00120 -0.00148
O9 0.00016 0.00014 0.00093
O10 0.23885 -0.34617 0.06429
O11 -0.00907 -0.01435 0.00251
O12 -0.00059 0.00042 0.00018
O13 0.00025 0.00174 -0.00064
O14 -0.03120 0.02774 -0.01241
O15 0.00003 0.00978 0.00474
O16 -0.00006 -0.00083 -0.00153
O17 -0.00011 -0.00037 0.00069
O18 -0.00513 0.02996 -0.02423
O19 -0.00011 0.00088 0.00063
O20 -0.00004 -0.00018 -0.00005
O21 -0.00021 -0.00025 -0.00058
O22 0.00098 -0.00193 0.00020
O23 -0.00058 -0.00004 0.00076
O24 0.00013 0.00002 -0.00047
O25 0.00030 -0.00044 -0.00048
O26 -0.00009 0.00010 -0.00014
O27 -0.00025 0.00030 0.00167
O28 -0.00021 0.00029 -0.00075
O29 0.00031 0.00006 -0.00034
O30 -0.00096 -0.00195 0.00058
O31 0.00022 0.00005 -0.00014
O32 0.00000 0.00051 -0.00015
O33 0.00074 -0.00144 -0.00111
O34 -0.00540 0.00960 0.00277
O35 -0.00175 -0.00305 0.00671
O36 0.00009 0.00067 -0.00125
Si1 -0.13754 0.23344 -0.04139
Si2 -0.00477 -0.03003 -0.00059
Si3 -0.00033 -0.00335 -0.00132
Si4 -0.02255 0.06731 -0.01690
Si5 0.00221 0.00324 -0.00091
Si6 -0.00013 -0.00007 0.00236
Si7 0.00063 0.00524 -0.00543
Si8 0.00019 -0.00105 0.00072
Si9 -0.00127 -0.00005 -0.00046
Si10 0.00045 0.00140 0.00019
Si11 0.00003 -0.00085 0.00073
Si12 0.00006 -0.00113 0.00008
Ge1 -0.00009 -0.00021 -0.00162
Ge2 -0.00266 0.00015 0.00144
Ge3 0.00475 -0.02346 -0.00515
Ge4 0.00037 0.00081 -0.00034
Sn1 0.00131 0.00153 0.00205
Sn2 0.00275 -0.00990 -0.01233
Sn3 -0.00666 -0.01485 0.00417
Sn4 -0.00083 0.00121 0.00102

O10 moved by 0.00075 -0.01498 -0.00001; energy -69521.078523
O1 -0.00045 0.00072 -0.00084
O2 -0.00489 -0.01051 0.00258
O3 0.02055 -0.04436 -0.02274
O4 0.00031 -0.00054 -0.00067
O5 0.00098 -0.00341 -0.00373
O6 -0.00165 0.01093 -0.00543
O7 0.00609 -0.01184 0.00132
O8 0.00044 0.00171 0.00103
O9 -0.00022 0.00102 -0.00131
O10 -0.22063 0.32914 -0.05809
O11 0.00833 0.01312 -0.00024
O12 -0.00035 0.00000 -0.00118
O13 0.00062 -0.00070 0.00044
O14 0.03203 -0.02812 0.01345
O15 0.00023 -0.00879 -0.00247
O16 -0.00031 -0.00063 -0.00097
O17 0.00036 0.00002 -0.00023
O18 0.00297 -0.03071 0.02553
O19 0.00018 -0.00103 0.00015
O20 0.00007 -0.00009 -0.00034
O21 -0.00023 -0.00031 -0.00105
O22 -0.00026 0.00194 0.00075
O23 -0.00036 0.00030 0.00044
O24 0.00029 -0.00028 -0.00166
O25 0.00016 -0.00033 -0.00081
O26 -0.00023 -0.00024 -0.00060
O27 0.00040 0.00040 -0.00125
O28 -0.00034 0.00022 -0.00114
O29 0.00039 0.00009 -0.00073
O30 0.00098 0.00215 -0.00011
O31 -0.00051 -0.00067 0.00048
O32 0.00001 0.00032 -0.00045
O33 0.00056 -0.00137 -0.00159
O34 0.00495 -0.00817 -0.00008
O35 0.00124 0.00204 -0.00369
O36 0.00020 0.00073 -0.00165
Si1 0.12367 -0.21622 0.03343
Si2 0.00592 0.03113 0.00006
Si3 0.00012 0.00193 0.00214
Si4 0.02019 -0.06705 0.01374
Si5 -0.00060 -0.00399 0.00258
Si6 -0.00017 -0.00006 0.00318
Si7 -0.00114 -0.00539 0.00196
Si8 0.00157 0.00139 0.00058
Si9 -0.00117 -0.00003 0.00027
Si10 -0.00050 -0.00113 -0.00187
Si11 0.00006 -0.00054 0.00189
Si12 -0.00014 0.00053 0.00193
Ge1 -0.00051 0.00036 0.00057
Ge2 -0.00067 -0.00120 -0.00142
Ge3 -0.00489 0.02248 0.00476
Ge4 0.00038 0.00050 0.00040
Sn1 0.00117 0.00168 0.00231
Sn2 -0.00166 0.00875 0.00646
Sn3 0.00740 0.01348 -0.00755
Sn4 -0.00092 0.00066 0.00148

O10 moved by -0.00082 -0.00146 0.01491; energy -69521.079865
O1 0.00142 -0.00105 0.00566
O2 0.00070 -0.00065 -0.00330
O3 -0.00817 0.01969 -0.00425
O4 0.00075 0.00017 0.00087
O5 0.00009 0.00105 -0.00075
O6 0.02312 0.00857 0.02421
O7 -0.00294 -0.00033 -0.00596
O8 -0.00201 -0.00130 0.00478
O9 -0.00123 0.00411 0.00354
O10 -0.17177 0.07279 -0.16750
O11 -0.00189 -0.00209 -0.01840
O12 -0.00039 0.00011 0.00070
O13 0.00038 -0.00123 0.00108
O14 0.01271 -0.01468 -0.00783
O15 -0.00350 -0.00304 -0.01058
O16 0.00066 -0.00082 0.00312
O17 -0.00083 -0.00080 0.00262
O18 0.00610 -0.03350 0.00957
O19 0.00094 -0.00049 0.00292
O20 -0.00087 -0.00054 0.00253
O21 -0.00037 0.00067 0.00217
O22 0.00105 -0.00027 0.00290
O23 -0.00073 0.00086 0.00562
O24 -0.00032 0.00051 0.00419
O25 0.00127 -0.00092 0.00200
O26 -0.00111 -0.00047 0.00235
O27 -0.00036 0.00145 0.00392
O28 0.00055 0.00047 0.00132
O29 -0.00019 -0.00031 0.00167
O30 -0.00058 -0.00015 0.00229
O31 0.00006 0.00020 0.00220
O32 0.00000 0.00093 0.00171
O33 0.00173 -0.00125 0.00249
O34 -0.00086 0.00133 0.00551
O35 -0.00081 0.00160 0.00747
O36 -0.00098 -0.00049 0.00132
Si1 0.02955 -0.04923 0.06485
Si2 0.00510 0.01154 0.01602
Si3 -0.00058 0.00051 -0.00094
Si4 0.09822 -0.01195 0.10165
Si5 0.00680 -0.00251 -0.01669
Si6 0.00013 0.00019 -0.00242
Si7 0.00122 0.00160 -0.00822
Si8 0.00022 0.00017 -0.00522
Si9 -0.00171 0.00004 -0.00568
Si10 -0.00076 -0.00092 -0.00721
Si11 -0.00015 -0.00153 -0.00463
Si12 0.00071 -0.00052 -0.00563
Ge1 -0.00018 -0.00133 -0.00514
Ge2 -0.00132 0.00254 -0.00703
Ge3 0.00133 -0.00311 0.00554
Ge4 0.00081 0.00091 -0.00642
Sn1 0.00124 0.00226 -0.00118
Sn2 0.00188 -0.00663 -0.00023
Sn3 0.00648 0.00707 -0.00141
Sn4 -0.00063 0.00078 -0.00222

O10 moved by 0.00082 0.00146 -0.01491; energy -69521.079848
O1 -0.00156 0.00102 -0.00547
O2 -0.00104 0.00008 0.00398
O3 0.00790 -0.01885 0.00581
O4 0.00012 -0.00023 -0.00146
O5 -0.00023 -0.00084 0.00114
O6 -0.02236 -0.00807 -0.02319
O7 0.00271 0.00017 0.00588
O8 0.00221 0.00177 -0.00513
O9 0.00114 -0.00287 -0.00387
O10 0.16862 -0.07275 0.16835
O11 0.00163 0.00117 0.02073
O12 -0.00054 0.00032 -0.00173
O13 0.00049 0.00221 -0.00129
O14 -0.01237 0.01445 0.00845
O15 0.00376 0.00405 0.01289
O16 -0.00103 -0.00064 -0.00557
O17 0.00108 0.00045 -0.00215
O18 -0.00815 0.03274 -0.00780
O19 -0.00086 0.00033 -0.00212
O20 0.00089 0.00027 -0.00291
O21 -0.00008 -0.00122 -0.00379
O22 -0.00034 0.00030 -0.00193
O23 -0.00022 -0.00060 -0.00440
O24 0.00074 -0.00077 -0.00629
O25 -0.00080 0.00014 -0.00328
O26 0.00078 0.00032 -0.00307
O27 0.00052 -0.00074 -0.00350
O28 -0.00110 0.00004 -0.00320
O29 0.00088 0.00046 -0.00273
O30 0.00061 0.00036 -0.00181
O31 -0.00036 -0.00081 -0.00184
O32 0.00002 -0.00010 -0.00230
O33 -0.00042 -0.00156 -0.00517
O34 0.00042 0.00006 -0.00280
O35 0.00033 -0.00271 -0.00459
O36 0.00127 0.00189 -0.00421
Si1 -0.02829 0.04988 -0.06741
Si2 -0.00392 -0.01035 -0.01653
Si3 0.00037 -0.00187 0.00185
Si4 -0.09614 0.01176 -0.10471
Si5 -0.00503 0.00171 0.01802
Si6 -0.00042 -0.00032 0.00793
Si7 -0.00175 -0.00181 0.00479
Si8 0.00154 0.00018 0.00648
Si9 -0.00074 -0.00013 0.00546
Si10 0.00070 0.00116 0.00549
Si11 0.00024 0.00013 0.00722
Si12 -0.00080 -0.00006 0.00760
Ge1 -0.00043 0.00144 0.00407
Ge2 -0.00200 -0.00351 0.00697
Ge3 -0.00154 0.00232 -0.00579
Ge4 -0.00006 0.00040 0.00645
Sn1 0.00124 0.00096 0.00552
Sn2 -0.00084 0.00558 -0.00571
Sn3 -0.00568 -0.00839 -0.00204
Sn4 -0.00112 0.00107 0.00469

O11 moved by 0.01500 0.00000 0.00001; energy -69521.076387
O1 -0.00110 0.00025 -0.00316
O2 0.00242 0.00485 0.00066
O3 0.01498 0.02225 0.02089
O4 0.00055 0.00000 -0.00020
O5 -0.00105 0.00132 0.00312
O6 0.00766 0.00232 -0.02829
O7 -0.00258 0.00313 0.00067
O8 0.00233 0.00129 -0.00201
O9 0.00111 -0.00156 -0.00147
O10 0.11786 -0.00337 0.00529
O11 -0.63148 -0.27983 0.13967
O12 -0.00068 0.00019 -0.00032
O13 0.00037 0.00205 -0.00034
O14 0.00298 0.01994 -0.00557
O15 0.00142 0.00447 0.00431
O16 -0.00052 -0.00061 -0.00261
O17 0.00028 -0.00018 -0.00026
O18 0.03297 0.02181 -0.01461
O19 -0.00028 0.00043 -0.00043
O20 0.00023 -0.00006 -0.00088
O21 -0.00018 -0.00051 -0.00153
O22 0.00061 -0.00094 -0.00012
O23 -0.00042 -0.00017 -0.00065
O24 0.00031 -0.00020 -0.00234
O25 -0.00003 -0.00026 -0.00131
O26 0.00018 0.00022 -0.00118
O27 -0.00009 0.00019 0.00018
O28 -0.00049 0.00020 -0.00151
O29 0.00049 0.00018 -0.00107
O30 -0.00064 -0.00063 -0.00019
O31 -0.00005 -0.00058 -0.00061
O32 0.00001 0.00029 -0.00081
O33 0.00036 -0.00143 -0.00232
O34 -0.00038 0.00212 0.00048
O35 0.00120 0.00059 0.00350
O36 0.00046 0.00104 -0.00213
Si1 0.30861 0.13521 0.01578
Si2 -0.00501 -0.01134 -0.00444
Si3 -0.00006 -0.00237 -0.00097
Si4 0.15207 0.09504 -0.13244
Si5 -0.00451 0.00229 0.00922
Si6 -0.00022 -0.00015 0.00403
Si7 0.00027 0.00166 -0.00343
Si8 0.00085 -0.00032 0.00266
Si9 -0.00110 -0.00005 0.00132
Si10 0.00010 0.00122 0.00126
Si11 0.00009 -0.00051 0.00277
Si12 -0.00004 -0.00097 0.00256
Ge1 -0.00016 0.00089 0.00031
Ge2 -0.00113 -0.00211 0.00216
Ge3 0.00768 -0.01249 -0.00632
Ge4 0.00026 0.00065 0.00162
Sn1 0.00127 0.00130 0.00304
Sn2 -0.00101 -0.00280 -0.00385
Sn3 -0.00588 -0.00509 -0.00030
Sn4 -0.00086 0.00112 0.00219

O11 moved by -0.01500 0.00000 -0.00001; energy -69521.076509
O1 0.00095 -0.00028 0.00331
O2 -0.00271 -0.00533 0.00003
O3 -0.01531 -0.02104 -0.01887
O4 0.00032 -0.00006 -0.00039
O5 0.00089 -0.00108 -0.00266
O6 -0.00712 -0.00216 0.02864
O7 0.00233 -0.00325 -0.00074
O8 -0.00209 -0.00079 0.00160
O9 -0.00118 0.00275 0.00111
O10 -0.11795 0.00225 -0.00359
O11 0.60724 0.27321 -0.15012
O12 -0.00026 0.00023 -0.00070
O13 0.00051 -0.00103 0.00013
O14 -0.00244 -0.01971 0.00629
O15 -0.00116 -0.00340 -0.00197
O16 0.00015 -0.00086 0.00013
O17 -0.00002 -0.00017 0.00072
O18 -0.03431 -0.02249 0.01609
O19 0.00036 -0.00058 0.00122
O20 -0.00020 -0.00021 0.00050
O21 -0.00026 -0.00004 -0.00009
O22 0.00011 0.00095 0.00107
O23 -0.00053 0.00042 0.00185
O24 0.00011 -0.00006 0.00021
O25 0.00049 -0.00051 0.00002
O26 -0.00050 -0.00036 0.00044
O27 0.00025 0.00051 0.00024
O28 -0.00007 0.00031 -0.00038
O29 0.00021 -0.00003 0.00001
O30 0.00066 0.00083 0.00068
O31 -0.00025 -0.00003 0.00096
O32 0.00001 0.00054 0.00021
O33 0.00095 -0.00137 -0.00038
O34 -0.00008 -0.00068 0.00222
O35 -0.00172 -0.00165 -0.00050
O36 -0.00016 0.00036 -0.00077
Si1 -0.27754 -0.12012 -0.01725
Si2 0.00615 0.01240 0.00386
Si3 -0.00015 0.00098 0.00184
Si4 -0.15946 -0.10329 0.14047
Si5 0.00623 -0.00306 -0.00771
Si6 -0.00008 0.00001 0.00150
Si7 -0.00081 -0.00183 -0.00002
Si8 0.00091 0.00066 -0.00136
Si9 -0.00134 -0.00004 -0.00152
Si10 -0.00015 -0.00095 -0.00294
Si11 -0.00001 -0.00088 -0.00015
Si12 -0.00004 0.00039 -0.00056
Ge1 -0.00044 -0.00076 -0.00136
Ge2 -0.00220 0.00110 -0.00216
Ge3 -0.00778 0.01152 0.00597
Ge4 0.00049 0.00066 -0.00157
Sn1 0.00121 0.00192 0.00132
Sn2 0.00211 0.00172 -0.00209
Sn3 0.00657 0.00365 -0.00307
Sn4 -0.00088 0.00074 0.00031

O11 moved by -0.00075 0.01498 0.00001; energy -69521.079432
O1 -0.00019 -0.00021 -0.00077
O2 0.00523 0.00848 -0.00097
O3 0.02176 0.01471 0.02065
O4 0.00045 0.00025 -0.00028
O5 -0.00047 0.00188 0.00246
O6 0.00164 -0.01027 -0.00312
O7 -0.00372 0.01069 0.00147
O8 0.00032 -0.00013 -0.00142
O9 0.00056 -0.00061 -0.00040
O10 -0.00067 -0.01334 -0.00232
O11 -0.24361 -0.23308 0.10858
O12 -0.00053 0.00039 -0.00037
O13 0.00023 0.00156 -0.00076
O14 0.01791 0.04805 -0.01723
O15 -0.00031 0.00849 0.00617
O16 -0.00032 -0.00079 -0.00217
O17 0.00017 -0.00016 0.00003
O18 0.02615 0.00931 -0.01192
O19 -0.00037 0.00096 -0.00043
O20 0.00013 -0.00012 -0.00061
O21 -0.00019 -0.00041 -0.00122
O22 0.00062 -0.00174 0.00016
O23 -0.00052 -0.00017 -0.00007
O24 0.00023 -0.00009 -0.00182
O25 0.00009 -0.00033 -0.00103
O26 0.00009 0.00026 -0.00086
O27 -0.00016 0.00047 0.00088
O28 -0.00041 0.00024 -0.00128
O29 0.00044 0.00015 -0.00086
O30 -0.00066 -0.00142 0.00053
O31 0.00024 -0.00072 -0.00051
O32 0.00000 0.00035 -0.00061
O33 0.00050 -0.00146 -0.00194
O34 -0.00491 0.00682 0.00175
O35 -0.00001 -0.00119 0.00476
O36 0.00033 0.00092 -0.00187
Si1 0.09032 0.09221 0.00135
Si2 -0.00543 -0.02759 -0.00658
Si3 -0.00003 -0.00261 -0.00034
Si4 0.08900 0.11860 -0.09078
Si5 -0.00043 0.00147 0.00426
Si6 -0.00019 -0.00015 0.00352
Si7 0.00006 0.00325 -0.00475
Si8 0.00025 -0.00044 0.00258
Si9 -0.00115 -0.00002 0.00077
Si10 0.00040 0.00187 0.00035
Si11 0.00006 -0.00061 0.00219
Si12 0.00017 -0.00145 0.00188
Ge1 -0.00019 0.00012 -0.00034
Ge2 -0.00181 -0.00057 0.00220
Ge3 0.00284 -0.01790 -0.00741
Ge4 0.00031 0.00072 0.00094
Sn1 0.00126 0.00144 0.00274
Sn2 0.00317 -0.00627 -0.00757
Sn3 0.00227 -0.01091 0.00064
Sn4 -0.00089 0.00111 0.00178

O11 moved by 0.00075 -0.01498 -0.00001; energy -69521.079435
O1 0.00004 0.00019 0.00090
O2 -0.00564 -0.00908 0.00168
O3 -0.02173 -0.01395 -0.01867
O4 0.00043 -0.00032 -0.00030
O5 0.00031 -0.00166 -0.00199
O6 -0.00137 0.01054 0.00336
O7 0.00350 -0.01082 -0.00152
O8 -0.00009 0.00064 0.00100
O9 -0.00063 0.00180 0.00005
O10 0.00042 0.01331 0.00348
O11 0.24620 0.23434 -0.11095
O12 -0.00041 0.00003 -0.00064
O13 0.00066 -0.00054 0.00056
O14 -0.01817 -0.04916 0.01859
O15 0.00054 -0.00750 -0.00391
O16 -0.00004 -0.00067 -0.00031
O17 0.00008 -0.00019 0.00043
O18 -0.02771 -0.01062 0.01362
O19 0.00045 -0.00112 0.00121
O20 -0.00010 -0.00015 0.00023
O21 -0.00025 -0.00014 -0.00040
O22 0.00009 0.00176 0.00080
O23 -0.00043 0.00043 0.00128
O24 0.00019 -0.00017 -0.00030
O25 0.00038 -0.00044 -0.00025
O26 -0.00041 -0.00040 0.00013
O27 0.00032 0.00024 -0.00046
O28 -0.00014 0.00027 -0.00060
O29 0.00026 0.00000 -0.00021
O30 0.00069 0.00162 -0.00004
O31 -0.00053 0.00010 0.00086
O32 0.00001 0.00048 0.00002
O33 0.00081 -0.00135 -0.00075
O34 0.00443 -0.00538 0.00094
O35 -0.00052 0.00016 -0.00175
O36 -0.00005 0.00048 -0.00103
Si1 -0.08755 -0.09171 -0.00517
Si2 0.00673 0.02888 0.00616
Si3 -0.00018 0.00122 0.00119
Si4 -0.09383 -0.11907 0.09290
Si5 0.00213 -0.00224 -0.00272
Si6 -0.00010 0.00002 0.00200
Si7 -0.00058 -0.00343 0.00130
Si8 0.00151 0.00079 -0.00129
Si9 -0.00129 -0.00007 -0.00097
Si10 -0.00046 -0.00161 -0.00206
Si11 0.00002 -0.00078 0.00042
Si12 -0.00025 0.00086 0.00011
Ge1 -0.00041 0.00002 -0.00072
Ge2 -0.00152 -0.00046 -0.00221
Ge3 -0.00307 0.01705 0.00703
Ge4 0.00044 0.00059 -0.00090
Sn1 0.00121 0.00177 0.00161
Sn2 -0.00213 0.00510 0.00160
Sn3 -0.00139 0.00957 -0.00405
Sn4 -0.00086 0.00075 0.00071

O11 moved by -0.00082 -0.00146 0.01491; energy -69521.078781
O1 0.00198 -0.00093 0.00584
O2 -0.00054 -0.00041 -0.00319
O3 0.01126 0.01498 -0.00405
O4 0.00070 0.00035 0.00095
O5 0.00011 0.00116 -0.00078
O6 -0.02526 -0.00349 0.04707
O7 -0.00198 -0.00061 -0.00614
O8 -0.00403 -0.00277 0.00442
O9 -0.00161 0.00471 0.00492
O10 -0.01235 0.00251 -0.01927
O11 0.21306 0.16069 -0.28551
O12 -0.00034 0.00019 0.00078
O13 0.00038 -0.00117 0.00106
O14 -0.00884 -0.02613 -0.00345
O15 -0.00312 -0.00401 -0.01192
O16 0.00077 -0.00085 0.00304
O17 -0.00093 -0.00088 0.00290
O18 -0.03184 -0.02167 0.00529
O19 0.00101 -0.00106 0.00310
O20 -0.00095 -0.00058 0.00269
O21 -0.00040 0.00076 0.00231
O22 0.00093 0.00049 0.00261
O23 -0.00091 0.00098 0.00628
O24 -0.00028 0.00047 0.00424
O25 0.00133 -0.00095 0.00215
O26 -0.00115 -0.00063 0.00225
O27 0.00003 0.00169 0.00298
O28 0.00056 0.00049 0.00140
O29 -0.00019 -0.00031 0.00174
O30 -0.00041 0.00066 0.00403
O31 -0.00036 -0.00018 0.00241
O32 0.00000 0.00089 0.00178
O33 0.00178 -0.00127 0.00265
O34 0.00258 -0.00167 0.00417
O35 0.00188 0.00164 0.00190
O36 -0.00101 -0.00051 0.00141
Si1 0.00026 -0.01185 0.05818
Si2 0.00544 0.01170 0.01677
Si3 -0.00054 0.00021 -0.00101
Si4 -0.15486 -0.12287 0.20519
Si5 0.00631 -0.00184 -0.01677
Si6 0.00013 0.00015 -0.00260
Si7 -0.00184 -0.00285 -0.00677
Si8 0.00103 0.00086 -0.00514
Si9 -0.00172 0.00010 -0.00594
Si10 0.00051 -0.00058 -0.00836
Si11 -0.00016 -0.00151 -0.00476
Si12 0.00049 0.00001 -0.00558
Ge1 -0.00027 -0.00164 -0.00570
Ge2 -0.00217 0.00244 -0.00653
Ge3 0.00276 -0.00692 0.00562
Ge4 0.00089 0.00084 -0.00681
Sn1 0.00126 0.00223 -0.00126
Sn2 0.00251 -0.00123 0.00225
Sn3 -0.00129 0.00928 -0.00049
Sn4 -0.00059 0.00091 -0.00235

O11 moved by 0.00082 0.00146 -0.01491; energy -69521.078799
O1 -0.00209 0.00089 -0.00560
O2 0.00018 -0.00017 0.00386
O3 -0.01158 -0.01413 0.00555
O4 0.00016 -0.00041 -0.00154
O5 -0.00025 -0.00094 0.00114
O6 0.02454 0.00365 -0.04500
O7 0.00177 0.00041 0.00604
O8 0.00417 0.00320 -0.00477
O9 0.00150 -0.00343 -0.00520
O10 0.01183 -0.00267 0.02017
O11 -0.19708 -0.15121 0.27894
O12 -0.00059 0.00024 -0.00180
O13 0.00050 0.00214 -0.00127
O14 0.00890 0.02561 0.00413
O15 0.00335 0.00500 0.01419
O16 -0.00113 -0.00062 -0.00547
O17 0.00118 0.00053 -0.00242
O18 0.03026 0.02061 -0.00344
O19 -0.00092 0.00090 -0.00229
O20 0.00096 0.00030 -0.00305
O21 -0.00005 -0.00131 -0.00391
O22 -0.00021 -0.00046 -0.00162
O23 -0.00004 -0.00072 -0.00503
O24 0.00070 -0.00072 -0.00632
O25 -0.00085 0.00017 -0.00342
O26 0.00082 0.00049 -0.00296
O27 0.00012 -0.00098 -0.00253
O28 -0.00111 0.00002 -0.00326
O29 0.00089 0.00046 -0.00279
O30 0.00044 -0.00046 -0.00358
O31 0.00007 -0.00042 -0.00204
O32 0.00002 -0.00005 -0.00236
O33 -0.00047 -0.00153 -0.00531
O34 -0.00304 0.00310 -0.00144
O35 -0.00243 -0.00270 0.00114
O36 0.00129 0.00189 -0.00429
Si1 -0.00172 0.01244 -0.06221
Si2 -0.00421 -0.01043 -0.01723
Si3 0.00033 -0.00156 0.00193
Si4 0.14217 0.11339 -0.19918
Si5 -0.00450 0.00103 0.01803
Si6 -0.00042 -0.00028 0.00809
Si7 0.00134 0.00269 0.00329
Si8 0.00073 -0.00052 0.00637
Si9 -0.00072 -0.00018 0.00569
Si10 -0.00059 0.00082 0.00661
Si11 0.00024 0.00011 0.00733
Si12 -0.00057 -0.00059 0.00752
Ge1 -0.00033 0.00173 0.00461
Ge2 -0.00117 -0.00339 0.00645
Ge3 -0.00299 0.00614 -0.00579
Ge4 -0.00014 0.00047 0.00680
Sn1 0.00122 0.00100 0.00558
Sn2 -0.00146 0.00011 -0.00822
Sn3 0.00215 -0.01058 -0.00296
Sn4 -0.00116 0.00094 0.00480

O12 moved by 0.01500 0.00000 0.00001; energy -69521.077283
O1 -0.00231 0.00195 0.00037
O2 0.00146 0.00056 -0.00120
O3 0.00074 -0.00140 -0.00032
O4 0.09959 0.00547 -0.00138
O5 0.00314 0.00176 -0.02386
O6 -0.00107 0.00122 0.00306
O7 -0.00143 0.00068 -0.00288
O8 0.00132 0.00482 0.00043
O9 0.00671 0.01622 0.01490
O10 0.00015 -0.00024 0.00065
O11 -0.00025 -0.00051 0.00121
O12 -0.50391 -0.23274 0.13193
O13 0.00060 0.01218 -0.00450
O14 0.00010 0.00140 0.00024
O15 -0.00036 0.00070 -0.00020
O16 0.00049 0.00247 0.00133
O17 0.02735 0.01565 -0.01180
O18 -0.00082 -0.00066 0.00048
O19 -0.00020 0.00003 -0.00025
O20 0.00030 0.00009 -0.00096
O21 -0.00039 -0.00040 -0.00072
O22 0.00016 -0.00001 -0.00004
O23 -0.00043 0.00002 -0.00053
O24 0.00032 -0.00037 -0.00227
O25 -0.00005 0.00015 -0.00140
O26 0.00006 0.00002 -0.00100
O27 0.00015 0.00012 -0.00047
O28 -0.00006 -0.00062 -0.00143
O29 -0.00015 -0.00055 -0.00093
O30 0.00015 0.00022 -0.00030
O31 -0.00016 -0.00045 -0.00031
O32 0.00017 0.00013 -0.00105
O33 0.00045 -0.00015 -0.00215
O34 -0.00048 0.00067 0.00048
O35 0.00005 -0.00020 0.00086
O36 0.00172 0.00210 0.00078
Si1 0.00066 0.00152 -0.00088
Si2 0.00135 -0.00119 0.00160
Si3 0.12870 0.08796 -0.13053
Si4 -0.00007 -0.00131 -0.00257
Si5 0.00942 -0.01178 -0.00413
Si6 0.00050 0.00167 0.00107
Si7 -0.00035 -0.00021 -0.00053
Si8 0.00096 0.00019 0.00202
Si9 -0.00125 -0.00051 0.00179
Si10 0.00005 0.00036 0.00054
Si11 0.00002 0.00025 0.00306
Si12 -0.00017 -0.00030 0.00251
Ge1 0.24277 0.10494 0.02467
Ge2 -0.00566 -0.00862 -0.00321
Ge3 -0.00471 0.00160 0.00620
Ge4 0.00042 0.00001 0.00144
Sn1 -0.00058 -0.00111 0.00119
Sn2 0.00050 -0.00085 -0.00216
Sn3 0.00046 -0.00048 -0.00081
Sn4 -0.00614 -0.00244 0.00199

O12 moved by -0.01500 0.00000 -0.00001; energy -69521.077187
O1 0.00220 -0.00200 -0.00021
O2 -0.00184 -0.00112 0.00192
O3 -0.00108 0.00232 0.00204
O4 -0.09853 -0.00438 0.00014
O5 -0.00366 -0.00152 0.02461
O6 0.00122 -0.00103 -0.00252
O7 0.00120 -0.00082 0.00283
O8 -0.00116 -0.00442 -0.00083
O9 -0.00690 -0.01541 -0.01569
O10 -0.00017 -0.00002 0.00051
O11 0.00018 -0.00037 0.00100
O12 0.52483 0.23814 -0.12171
O13 -0.00003 -0.01163 0.00439
O14 0.00008 -0.00160 0.00049
O15 0.00061 0.00032 0.00251
O16 -0.00088 -0.00399 -0.00385
O17 -0.02770 -0.01660 0.01276
O18 -0.00104 -0.00063 0.00141
O19 0.00029 -0.00019 0.00106
O20 -0.00028 -0.00036 0.00060
O21 -0.00006 -0.00014 -0.00088
O22 0.00056 0.00004 0.00103
O23 -0.00052 0.00025 0.00178
O24 0.00010 0.00011 0.00019
O25 0.00052 -0.00093 0.00012
O26 -0.00039 -0.00017 0.00029
O27 0.00001 0.00060 0.00092
O28 -0.00050 0.00114 -0.00043
O29 0.00085 0.00070 -0.00012
O30 -0.00013 -0.00002 0.00079
O31 -0.00013 -0.00016 0.00068
O32 -0.00016 0.00070 0.00047
O33 0.00085 -0.00266 -0.00051
O34 0.00002 0.00076 0.00225
O35 -0.00058 -0.00085 0.00218
O36 -0.00145 -0.00069 -0.00365
Si1 0.00028 -0.00008 -0.00283
Si2 -0.00014 0.00241 -0.00211
Si3 -0.12527 -0.08328 0.12344
Si4 -0.00017 0.00135 0.00046
Si5 -0.00778 0.01112 0.00557
Si6 -0.00078 -0.00181 0.00443
Si7 -0.00016 0.00004 -0.00295
Si8 0.00080 0.00015 -0.00078
Si9 -0.00120 0.00043 -0.00205
Si10 -0.00012 -0.00011 -0.00228
Si11 0.00005 -0.00166 -0.00051
Si12 0.00009 -0.00029 -0.00057
Ge1 -0.26773 -0.11570 -0.02879
Ge2 0.00243 0.00778 0.00332
Ge3 0.00457 -0.00254 -0.00662
Ge4 0.00033 0.00131 -0.00144
Sn1 0.00304 0.00429 0.00313
Sn2 0.00056 -0.00027 -0.00381
Sn3 0.00034 -0.00088 -0.00262
Sn4 0.00453 0.00438 0.00046

O12 moved by -0.00075 0.01498 0.00001; energy -69521.079613
O1 -0.00325 0.01004 0.00188
O2 -0.00032 -0.00085 -0.00074
O3 0.00030 -0.00054 0.00060
O4 0.00998 -0.01072 -0.00398
O5 0.00033 -0.00953 0.00005
O6 -0.00041 0.00189 0.00228
O7 -0.00006 -0.00033 -0.00049
O8 0.00483 0.00879 -0.00064
O9 0.01008 0.01219 0.01365
O10 -0.00002 0.00009 0.00049
O11 -0.00004 -0.00025 0.00109
O12 -0.21139 -0.20856 0.12475
O13 0.01411 0.04430 -0.02005
O14 -0.00011 0.00078 -0.00030
O15 -0.00003 0.00041 0.00014
O16 -0.00095 0.00642 0.00398
O17 0.01918 0.00821 -0.00953
O18 -0.00087 -0.00058 0.00069
O19 -0.00012 -0.00002 -0.00004
O20 0.00027 0.00013 -0.00071
O21 -0.00043 -0.00021 -0.00012
O22 0.00021 0.00001 0.00011
O23 -0.00047 0.00011 -0.00018
O24 0.00021 -0.00043 -0.00185
O25 -0.00016 0.00077 -0.00137
O26 -0.00002 -0.00003 -0.00081
O27 0.00013 0.00019 -0.00025
O28 -0.00006 -0.00149 -0.00127
O29 -0.00028 -0.00130 -0.00023
O30 0.00012 0.00019 -0.00014
O31 -0.00016 -0.00039 -0.00017
O32 0.00047 -0.00003 -0.00112
O33 -0.00403 0.00433 -0.00117
O34 -0.00037 0.00063 0.00072
O35 -0.00006 -0.00029 0.00104
O36 0.00078 0.00008 0.00196
Si1 0.00057 0.00065 -0.00144
Si2 0.00046 0.00069 0.00192
Si3 0.08268 0.11984 -0.10633
Si4 -0.00003 -0.00164 -0.00153
Si5 0.00476 -0.01621 -0.00491
Si6 0.00021 0.00331 -0.00022
Si7 -0.00032 -0.00020 -0.00088
Si8 0.00094 0.00021 0.00162
Si9 -0.00184 -0.00073 0.00194
Si10 0.00002 0.00025 0.00012
Si11 0.00041 0.00102 0.00246
Si12 -0.00014 -0.00023 0.00202
Ge1 0.07673 0.06824 0.00327
Ge2 -0.00732 -0.02633 -0.00751
Ge3 -0.00085 0.00123 0.00280
Ge4 0.00057 -0.00039 0.00095
Sn1 0.00333 -0.00356 -0.00229
Sn2 0.00052 -0.00068 -0.00236
Sn3 0.00039 -0.00053 -0.00115
Sn4 0.00152 -0.00898 0.00326

O12 moved by 0.00075 -0.01498 -0.00001; energy -69521.079618
O1 0.00308 -0.01012 -0.00176
O2 -0.00006 0.00028 0.00145
O3 -0.00063 0.00145 0.00112
O4 -0.00889 0.01046 0.00336
O5 -0.00064 0.00970 0.00079
O6 0.00054 -0.00167 -0.00174
O7 -0.00017 0.00018 0.00045
O8 -0.00457 -0.00825 0.00022
O9 -0.01036 -0.01091 -0.01417
O10 0.00000 -0.00034 0.00066
O11 -0.00002 -0.00062 0.00111
O12 0.20707 0.20660 -0.12051
O13 -0.01297 -0.04253 0.01920
O14 0.00028 -0.00097 0.00102
O15 0.00027 0.00060 0.00216
O16 0.00059 -0.00787 -0.00642
O17 -0.01917 -0.00859 0.01015
O18 -0.00099 -0.00072 0.00120
O19 0.00020 -0.00014 0.00085
O20 -0.00025 -0.00041 0.00035
O21 -0.00001 -0.00034 -0.00149
O22 0.00051 0.00001 0.00086
O23 -0.00048 0.00015 0.00142
O24 0.00021 0.00017 -0.00024
O25 0.00063 -0.00155 0.00010
O26 -0.00031 -0.00011 0.00009
O27 0.00002 0.00053 0.00069
O28 -0.00049 0.00201 -0.00060
O29 0.00098 0.00144 -0.00083
O30 -0.00009 0.00001 0.00063
O31 -0.00013 -0.00021 0.00054
O32 -0.00045 0.00087 0.00053
O33 0.00537 -0.00715 -0.00149
O34 -0.00009 0.00079 0.00200
O35 -0.00048 -0.00075 0.00199
O36 -0.00049 0.00130 -0.00483
Si1 0.00037 0.00078 -0.00226
Si2 0.00075 0.00056 -0.00241
Si3 -0.07843 -0.12037 0.10218
Si4 -0.00022 0.00167 -0.00056
Si5 -0.00295 0.01534 0.00637
Si6 -0.00050 -0.00343 0.00573
Si7 -0.00019 0.00004 -0.00259
Si8 0.00082 0.00013 -0.00037
Si9 -0.00060 0.00064 -0.00218
Si10 -0.00009 0.00000 -0.00185
Si11 -0.00033 -0.00243 0.00012
Si12 0.00006 -0.00035 -0.00007
Ge1 -0.07831 -0.06706 -0.00417
Ge2 0.00390 0.02528 0.00743
Ge3 0.00073 -0.00215 -0.00325
Ge4 0.00018 0.00171 -0.00094
Sn1 -0.00084 0.00681 0.00663
Sn2 0.00054 -0.00044 -0.00361
Sn3 0.00041 -0.00083 -0.00228
Sn4 -0.00334 0.01082 -0.00078

O12 moved by -0.00082 -0.00146 0.01491; energy -69521.078694
O1 -0.00142 -0.00081 -0.00584
O2 -0.00412 -0.00316 0.00501
O3 -0.00152 0.00453 0.00636
O4 -0.01479 0.00128 -0.01575
O5 -0.02217 -0.00284 0.04881
O6 0.00047 0.00085 -0.00141
O7 0.00252 -0.00175 0.00555
O8 -0.00041 -0.00015 -0.00352
O9 0.00436 0.00675 -0.00729
O10 0.00010 0.00053 0.00187
O11 0.00016 -0.00031 0.00242
O12 0.16890 0.15702 -0.29426
O13 -0.00732 -0.02588 -0.00168
O14 -0.00012 -0.00212 0.00153
O15 0.00146 0.00027 0.00571
O16 -0.00261 -0.00513 -0.01363
O17 -0.02322 -0.01608 0.00430
O18 -0.00189 -0.00135 0.00384
O19 0.00113 -0.00062 0.00330
O20 -0.00090 -0.00059 0.00242
O21 -0.00018 0.00093 0.00194
O22 0.00122 0.00014 0.00283
O23 -0.00075 0.00092 0.00572
O24 -0.00045 0.00051 0.00474
O25 0.00117 -0.00144 0.00188
O26 -0.00121 -0.00060 0.00248
O27 -0.00022 0.00147 0.00339
O28 0.00026 0.00073 0.00108
O29 -0.00001 0.00048 0.00282
O30 -0.00057 -0.00035 0.00269
O31 -0.00009 0.00030 0.00230
O32 -0.00030 0.00049 0.00191
O33 0.00380 -0.00401 0.00151
O34 0.00077 0.00095 0.00527
O35 -0.00151 -0.00176 0.00444
O36 0.00259 0.00330 -0.00066
Si1 0.00026 -0.00119 -0.00760
Si2 -0.00046 0.00397 -0.00665
Si3 -0.12930 -0.12274 0.21912
Si4 -0.00040 0.00100 -0.00205
Si5 0.00255 -0.00446 0.00626
Si6 -0.00172 -0.00256 -0.00241
Si7 0.00017 0.00032 -0.00717
Si8 0.00052 0.00022 -0.00545
Si9 -0.00113 0.00066 -0.00575
Si10 -0.00043 -0.00094 -0.00707
Si11 0.00071 -0.00117 -0.00581
Si12 0.00055 -0.00013 -0.00600
Ge1 0.01597 -0.00686 0.04601
Ge2 0.00285 0.01051 0.01751
Ge3 0.00489 -0.00073 -0.01649
Ge4 0.00083 0.00091 -0.00640
Sn1 0.00328 0.00076 0.00732
Sn2 0.00073 0.00002 -0.00645
Sn3 0.00052 -0.00076 -0.00536
Sn4 -0.00352 0.01068 0.00235

O12 moved by 0.00082 0.00146 -0.01491; energy -69521.078641
O1 0.00126 0.00084 0.00604
O2 0.00385 0.00267 -0.00439
O3 0.00123 -0.00373 -0.00474
O4 0.01616 -0.00140 0.01539
O5 0.02275 0.00307 -0.04994
O6 -0.00037 -0.00063 0.00206
O7 -0.00281 0.00164 -0.00571
O8 0.00063 0.00067 0.00315
O9 -0.00446 -0.00542 0.00715
O10 -0.00010 -0.00080 -0.00071
O11 -0.00024 -0.00057 -0.00021
O12 -0.18597 -0.16875 0.30487
O13 0.00827 0.02722 0.00152
O14 0.00030 0.00199 -0.00081
O15 -0.00123 0.00075 -0.00346
O16 0.00225 0.00368 0.01120
O17 0.02325 0.01556 -0.00378
O18 0.00004 0.00006 -0.00198
O19 -0.00106 0.00047 -0.00252
O20 0.00093 0.00032 -0.00281
O21 -0.00026 -0.00149 -0.00357
O22 -0.00051 -0.00011 -0.00188
O23 -0.00019 -0.00066 -0.00453
O24 0.00088 -0.00077 -0.00687
O25 -0.00071 0.00067 -0.00318
O26 0.00089 0.00047 -0.00323
O27 0.00038 -0.00077 -0.00298
O28 -0.00082 -0.00023 -0.00298
O29 0.00071 -0.00033 -0.00387
O30 0.00060 0.00055 -0.00222
O31 -0.00020 -0.00091 -0.00196
O32 0.00031 0.00033 -0.00252
O33 -0.00248 0.00120 -0.00420
O34 -0.00124 0.00048 -0.00258
O35 0.00098 0.00072 -0.00144
O36 -0.00230 -0.00189 -0.00225
Si1 0.00069 0.00268 0.00396
Si2 0.00169 -0.00283 0.00623
Si3 0.14190 0.13269 -0.22939
Si4 0.00015 -0.00101 -0.00013
Si5 -0.00073 0.00355 -0.00500
Si6 0.00141 0.00242 0.00797
Si7 -0.00068 -0.00049 0.00375
Si8 0.00124 0.00012 0.00676
Si9 -0.00131 -0.00075 0.00557
Si10 0.00037 0.00120 0.00539
Si11 -0.00062 -0.00021 0.00844
Si12 -0.00063 -0.00046 0.00802
Ge1 -0.01435 0.00769 -0.04648
Ge2 -0.00619 -0.01156 -0.01758
Ge3 -0.00511 -0.00018 0.01630
Ge4 -0.00009 0.00041 0.00647
Sn1 -0.00079 0.00246 -0.00297
Sn2 0.00033 -0.00115 0.00052
Sn3 0.00029 -0.00060 0.00197
Sn4 0.00172 -0.00888 0.00017

O13 moved by 0.01500 0.00000 0.00001; energy -69521.079874
O1 0.00231 -0.01486 0.00103
O2 0.00139 0.00019 -0.00010
O3 -0.00017 0.00066 0.00071
O4 0.02918 -0.02942 0.01204
O5 -0.00767 -0.00174 0.00034
O6 0.00213 -0.00025 -0.00030
O7 -0.00027 0.00042 -0.00010
O8 0.01321 0.01593 -0.00299
O9 0.00290 -0.00105 -0.00074
O10 0.00018 -0.00030 0.00052
O11 -0.00010 -0.00066 0.00102
O12 -0.00009 0.01384 -0.00699
O13 -0.16231 0.00258 -0.05230
O14 0.00046 -0.00058 0.00136
O15 0.00020 0.00069 0.00130
O16 -0.00122 0.00652 0.00628
O17 0.00077 -0.00218 0.00181
O18 -0.00092 -0.00064 0.00091
O19 0.00007 -0.00009 0.00049
O20 -0.00005 -0.00018 -0.00007
O21 -0.00025 -0.00022 -0.00077
O22 0.00039 0.00000 0.00055
O23 -0.00049 0.00015 0.00074
O24 0.00023 -0.00007 -0.00086
O25 0.00028 -0.00061 -0.00067
O26 -0.00020 -0.00008 -0.00026
O27 0.00007 0.00040 0.00032
O28 -0.00022 0.00060 -0.00072
O29 0.00047 0.00049 -0.00068
O30 -0.00001 0.00008 0.00031
O31 -0.00014 -0.00029 0.00025
O32 -0.00006 0.00044 -0.00013
O33 0.00165 -0.00282 -0.00114
O34 -0.00021 0.00074 0.00149
O35 -0.00031 -0.00058 0.00162
O36 0.00118 0.00151 -0.00158
Si1 0.00053 0.00084 -0.00162
Si2 -0.00026 -0.00055 -0.00174
Si3 0.07544 -0.10709 0.02024
Si4 -0.00053 0.00152 -0.00079
Si5 -0.01188 0.00014 -0.00456
Si6 0.00016 -0.00067 0.00313
Si7 -0.00024 -0.00006 -0.00191
Si8 0.00087 0.00017 0.00043
Si9 -0.00121 0.00022 -0.00035
Si10 -0.00004 0.00011 -0.00103
Si11 -0.00019 -0.00102 0.00100
Si12 -0.00002 -0.00031 0.00075
Ge1 -0.01220 0.00555 -0.00036
Ge2 0.06873 0.11163 0.02721
Ge3 -0.00023 -0.00075 0.00199
Ge4 0.00046 0.00074 -0.00012
Sn1 -0.00393 0.00268 0.00060
Sn2 0.00055 -0.00055 -0.00312
Sn3 0.00039 -0.00074 -0.00180
Sn4 0.00126 -0.00047 -0.00061

O13 moved by -0.01500 0.00000 -0.00001; energy -69521.079849
O1 -0.00246 0.01499 -0.00080
O2 -0.00176 -0.00075 0.00079
O3 -0.00016 0.00024 0.00100
O4 -0.02784 0.02869 -0.01227
O5 0.00746 0.00210 0.00015
O6 -0.00198 0.00047 0.00085
O7 0.00004 -0.00056 0.00003
O8 -0.01278 -0.01504 0.00245
O9 -0.00295 0.00228 0.00041
O10 -0.00019 0.00005 0.00064
O11 0.00003 -0.00022 0.00119
O12 -0.00072 -0.01330 0.00600
O13 0.16564 -0.00245 0.05118
O14 -0.00028 0.00039 -0.00064
O15 0.00004 0.00032 0.00098
O16 0.00080 -0.00790 -0.00864
O17 -0.00050 0.00180 -0.00133
O18 -0.00093 -0.00065 0.00097
O19 0.00001 -0.00007 0.00030
O20 0.00007 -0.00009 -0.00030
O21 -0.00020 -0.00033 -0.00084
O22 0.00033 0.00002 0.00042
O23 -0.00046 0.00011 0.00048
O24 0.00019 -0.00019 -0.00124
O25 0.00019 -0.00016 -0.00061
O26 -0.00013 -0.00006 -0.00046
O27 0.00009 0.00031 0.00011
O28 -0.00033 -0.00009 -0.00115
O29 0.00022 -0.00034 -0.00037
O30 0.00003 0.00012 0.00017
O31 -0.00015 -0.00032 0.00011
O32 0.00008 0.00039 -0.00046
O33 -0.00035 0.00003 -0.00154
O34 -0.00025 0.00068 0.00123
O35 -0.00022 -0.00047 0.00141
O36 -0.00090 -0.00012 -0.00130
Si1 0.00042 0.00060 -0.00207
Si2 0.00147 0.00177 0.00127
Si3 -0.07742 0.10389 -0.01914
Si4 0.00028 -0.00150 -0.00130
Si5 0.01353 -0.00101 0.00591
Si6 -0.00045 0.00054 0.00238
Si7 -0.00027 -0.00011 -0.00155
Si8 0.00089 0.00017 0.00083
Si9 -0.00124 -0.00031 0.00012
Si10 -0.00002 0.00014 -0.00068
Si11 0.00028 -0.00038 0.00159
Si12 -0.00006 -0.00028 0.00122
Ge1 0.01146 -0.00541 -0.00071
Ge2 -0.07331 -0.11009 -0.02687
Ge3 0.00012 -0.00016 -0.00241
Ge4 0.00028 0.00058 0.00015
Sn1 0.00644 0.00051 0.00371
Sn2 0.00051 -0.00057 -0.00284
Sn3 0.00041 -0.00061 -0.00162
Sn4 -0.00300 0.00233 0.00309

O13 moved by -0.00075 0.01498 0.00001; energy -69521.075275
O1 -0.01853 0.04385 -0.00309
O2 -0.00399 -0.00427 0.00546
O3 -0.00218 0.00667 0.00667
O4 -0.02539 0.02017 -0.01411
O5 -0.01361 0.04457 0.03339
O6 0.00199 0.00448 -0.01125
O7 0.00223 -0.00212 0.00526
O8 0.02485 0.02514 -0.00797
O9 -0.00524 0.02371 0.00511
O10 -0.00134 0.00103 -0.00111
O11 0.00150 0.00069 -0.00037
O12 0.01138 0.04320 -0.02159
O13 -0.00118 -0.77535 -0.00662
O14 -0.00073 -0.00518 -0.00146
O15 0.00071 -0.00046 0.00362
O16 0.01339 0.01251 0.02840
O17 0.00651 0.01177 -0.00665
O18 -0.00098 0.00005 0.00175
O19 0.00030 -0.00021 0.00107
O20 -0.00028 -0.00028 0.00071
O21 -0.00026 -0.00028 -0.00039
O22 0.00057 0.00010 0.00106
O23 -0.00053 0.00028 0.00189
O24 0.00014 0.00002 0.00004
O25 0.00069 -0.00045 0.00022
O26 -0.00039 -0.00018 0.00028
O27 0.00002 0.00056 0.00090
O28 0.00023 0.00052 -0.00049
O29 0.00014 -0.00036 -0.00041
O30 -0.00012 0.00000 0.00079
O31 -0.00014 -0.00010 0.00070
O32 0.00001 0.00099 0.00022
O33 0.00159 -0.00075 0.00089
O34 0.00017 0.00059 0.00225
O35 -0.00066 -0.00095 0.00211
O36 -0.00242 -0.00260 -0.00088
Si1 -0.00033 -0.00430 -0.00407
Si2 0.00086 0.00844 -0.00459
Si3 -0.10240 0.32736 -0.04880
Si4 -0.00021 0.00270 0.00839
Si5 0.01239 -0.03220 0.01896
Si6 0.00010 0.00060 0.00247
Si7 -0.00015 0.00000 -0.00287
Si8 0.00081 0.00013 -0.00081
Si9 -0.00161 -0.00036 -0.00174
Si10 -0.00015 -0.00021 -0.00236
Si11 -0.00011 -0.00124 0.00064
Si12 0.00005 -0.00019 -0.00052
Ge1 -0.01310 -0.03350 0.00040
Ge2 0.10813 0.28597 0.04980
Ge3 0.00920 -0.00064 -0.02741
Ge4 0.00040 0.00106 -0.00167
Sn1 -0.00252 0.01282 -0.00146
Sn2 0.00038 0.00039 -0.00380
Sn3 0.00026 -0.00114 -0.00300
Sn4 -0.00048 -0.01303 -0.00393

O13 moved by 0.00075 -0.01498 -0.00001; energy -69521.075200
O1 0.01792 -0.04262 0.00337
O2 0.00366 0.00379 -0.00477
O3 0.00189 -0.00581 -0.00505
O4 0.02632 -0.01999 0.01360
O5 0.01381 -0.04540 -0.03365
O6 -0.00187 -0.00429 0.01175
O7 -0.00250 0.00202 -0.00537
O8 -0.02429 -0.02459 0.00742
O9 0.00507 -0.02244 -0.00543
O10 0.00133 -0.00130 0.00226
O11 -0.00158 -0.00158 0.00256
O12 -0.01238 -0.04346 0.02118
O13 -0.02296 0.78716 -0.00592
O14 0.00091 0.00498 0.00221
O15 -0.00047 0.00148 -0.00134
O16 -0.01356 -0.01407 -0.03064
O17 -0.00632 -0.01215 0.00717
O18 -0.00087 -0.00133 0.00011
O19 -0.00022 0.00006 -0.00028
O20 0.00030 0.00001 -0.00109
O21 -0.00019 -0.00027 -0.00124
O22 0.00014 -0.00008 -0.00010
O23 -0.00041 -0.00003 -0.00069
O24 0.00029 -0.00028 -0.00216
O25 -0.00023 -0.00033 -0.00152
O26 0.00006 0.00004 -0.00101
O27 0.00013 0.00015 -0.00047
O28 -0.00079 -0.00001 -0.00139
O29 0.00057 0.00051 -0.00065
O30 0.00015 0.00020 -0.00032
O31 -0.00015 -0.00051 -0.00035
O32 0.00001 -0.00016 -0.00082
O33 -0.00025 -0.00209 -0.00358
O34 -0.00064 0.00083 0.00045
O35 0.00013 -0.00009 0.00090
O36 0.00272 0.00402 -0.00203
Si1 0.00128 0.00576 0.00043
Si2 0.00037 -0.00727 0.00409
Si3 0.11522 -0.36210 0.05620
Si4 -0.00004 -0.00263 -0.01047
Si5 -0.01041 0.03146 -0.01744
Si6 -0.00040 -0.00075 0.00307
Si7 -0.00037 -0.00017 -0.00056
Si8 0.00095 0.00021 0.00211
Si9 -0.00083 0.00028 0.00154
Si10 0.00009 0.00047 0.00067
Si11 0.00019 -0.00015 0.00197
Si12 -0.00014 -0.00040 0.00252
Ge1 0.01271 0.03356 -0.00155
Ge2 -0.10019 -0.26413 -0.04429
Ge3 -0.00943 -0.00044 0.02725
Ge4 0.00034 0.00026 0.00173
Sn1 0.00500 -0.00960 0.00583
Sn2 0.00067 -0.00152 -0.00215
Sn3 0.00054 -0.00022 -0.00040
Sn4 -0.00130 0.01497 0.00638

O13 moved by -0.00082 -0.00146 0.01491; energy -69521.080433
O1 -0.00054 -0.00560 -0.00953
O2 -0.00062 0.00139 0.00236
O3 -0.00054 0.00166 0.00212
O4 0.01062 -0.01191 -0.00752
O5 -0.00295 0.02138 -0.00385
O6 0.00035 -0.00181 -0.00123
O7 0.00006 0.00082 0.00167
O8 -0.01083 -0.01464 -0.00548
O9 0.00050 -0.00801 -0.00876
O10 0.00064 -0.00074 0.00191
O11 -0.00042 -0.00121 0.00234
O12 -0.00610 -0.02475 -0.00180
O13 -0.04168 0.07452 -0.08277
O14 0.00116 -0.00141 0.00351
O15 0.00098 0.00098 0.00472
O16 0.00460 0.01314 0.00003
O17 -0.00016 -0.00050 -0.00109
O18 -0.00160 -0.00138 0.00280
O19 0.00088 -0.00049 0.00264
O20 -0.00070 -0.00042 0.00205
O21 -0.00039 0.00051 0.00187
O22 0.00105 0.00007 0.00235
O23 -0.00072 0.00077 0.00475
O24 -0.00022 0.00030 0.00321
O25 0.00102 -0.00062 0.00148
O26 -0.00096 -0.00047 0.00184
O27 -0.00015 0.00119 0.00273
O28 0.00045 -0.00007 0.00080
O29 -0.00031 -0.00062 0.00145
O30 -0.00048 -0.00029 0.00220
O31 -0.00010 0.00021 0.00185
O32 0.00008 0.00081 0.00124
O33 0.00056 0.00016 0.00225
O34 0.00046 0.00104 0.00445
O35 -0.00125 -0.00152 0.00390
O36 -0.00094 -0.00076 0.00161
Si1 0.00066 0.00137 -0.00501
Si2 -0.00052 -0.00098 -0.00703
Si3 0.02678 -0.07983 0.06723
Si4 -0.00090 0.00358 -0.00351
Si5 0.00069 0.01000 0.00799
Si6 0.00010 0.00106 -0.00234
Si7 0.00009 0.00033 -0.00611
Si8 0.00058 0.00016 -0.00412
Si9 -0.00180 -0.00020 -0.00452
Si10 -0.00034 -0.00074 -0.00583
Si11 0.00006 -0.00105 -0.00340
Si12 0.00038 -0.00012 -0.00439
Ge1 0.00642 0.00923 0.00973
Ge2 0.01061 0.02216 0.03875
Ge3 0.00175 -0.00586 -0.00471
Ge4 0.00079 0.00066 -0.00529
Sn1 0.00144 0.00076 0.00060
Sn2 0.00074 -0.00033 -0.00587
Sn3 0.00053 -0.00086 -0.00440
Sn4 0.00019 -0.00110 0.00014

O13 moved by 0.00082 0.00146 -0.01491; energy -69521.080427
O1 0.00037 0.00564 0.00974
O2 0.00027 -0.00197 -0.00167
O3 0.00021 -0.00077 -0.00040
O4 -0.00972 0.01189 0.00678
O5 0.00276 -0.02123 0.00439
O6 -0.00022 0.00204 0.00183
O7 -0.00029 -0.00097 -0.00173
O8 0.01117 0.01520 0.00510
O9 -0.00059 0.00924 0.00842
O10 -0.00066 0.00049 -0.00075
O11 0.00035 0.00033 -0.00013
O12 0.00509 0.02483 0.00082
O13 0.04360 -0.07196 0.08519
O14 -0.00101 0.00125 -0.00281
O15 -0.00073 0.00003 -0.00243
O16 -0.00485 -0.01438 -0.00241
O17 0.00042 0.00018 0.00153
O18 -0.00026 0.00009 -0.00092
O19 -0.00080 0.00033 -0.00184
O20 0.00072 0.00015 -0.00243
O21 -0.00005 -0.00106 -0.00347
O22 -0.00034 -0.00005 -0.00138
O23 -0.00023 -0.00051 -0.00353
O24 0.00065 -0.00056 -0.00531
O25 -0.00056 -0.00015 -0.00277
O26 0.00063 0.00033 -0.00257
O27 0.00030 -0.00048 -0.00230
O28 -0.00101 0.00057 -0.00267
O29 0.00100 0.00076 -0.00250
O30 0.00050 0.00049 -0.00172
O31 -0.00020 -0.00082 -0.00150
O32 -0.00007 0.00002 -0.00183
O33 0.00074 -0.00294 -0.00493
O34 -0.00092 0.00038 -0.00174
O35 0.00072 0.00048 -0.00088
O36 0.00122 0.00214 -0.00448
Si1 0.00028 0.00007 0.00132
Si2 0.00175 0.00222 0.00657
Si3 -0.02721 0.07899 -0.06799
Si4 0.00066 -0.00360 0.00138
Si5 0.00107 -0.01080 -0.00663
Si6 -0.00040 -0.00117 0.00784
Si7 -0.00060 -0.00050 0.00266
Si8 0.00118 0.00018 0.00538
Si9 -0.00064 0.00011 0.00431
Si10 0.00027 0.00099 0.00411
Si11 0.00002 -0.00034 0.00599
Si12 -0.00046 -0.00047 0.00636
Ge1 -0.00698 -0.00920 -0.01079
Ge2 -0.01494 -0.02524 -0.03979
Ge3 -0.00187 0.00501 0.00427
Ge4 -0.00004 0.00065 0.00531
Sn1 0.00104 0.00245 0.00376
Sn2 0.00032 -0.00079 -0.00008
Sn3 0.00027 -0.00050 0.00098
Sn4 -0.00194 0.00294 0.00235

O14 moved by 0.01500 0.00000 0.00001; energy -69521.079866
O1 -0.00016 0.00040 0.00010
O2 0.01822 0.02516 -0.00812
O3 0.00298 0.00106 0.00128
O4 0.00058 -0.00019 -0.00055
O5 0.00192 -0.00010 -0.00078
O6 -0.00778 -0.00057 0.00087
O7 0.00177 -0.02176 0.00041
O8 0.00106 0.00049 -0.00027
O9 -0.00012 0.00112 -0.00021
O10 0.02470 -0.03021 0.01142
O11 0.00262 0.01775 -0.00592
O12 -0.00046 0.00002 -0.00074
O13 0.00081 -0.00030 0.00094
O14 -0.16399 -0.02948 -0.03134
O15 0.00023 0.01520 0.01457
O16 -0.00010 -0.00061 -0.00105
O17 0.00016 -0.00010 0.00016
O18 0.00106 -0.00181 0.00201
O19 0.00008 -0.00028 0.00037
O20 0.00000 -0.00013 -0.00014
O21 -0.00022 -0.00026 -0.00078
O22 0.00042 0.00038 0.00066
O23 -0.00043 0.00018 0.00067
O24 0.00020 -0.00013 -0.00102
O25 0.00024 -0.00039 -0.00061
O26 -0.00021 -0.00011 -0.00031
O27 0.00004 0.00037 0.00018
O28 -0.00026 0.00025 -0.00092
O29 0.00034 0.00006 -0.00051
O30 0.00014 0.00059 -0.00003
O31 -0.00023 -0.00027 0.00027
O32 0.00001 0.00042 -0.00027
O33 0.00067 -0.00138 -0.00128
O34 0.00091 -0.00095 0.00142
O35 0.00104 0.00021 0.00133
O36 0.00011 0.00066 -0.00141
Si1 -0.01497 0.00403 -0.00219
Si2 0.08411 0.11184 0.02141
Si3 -0.00058 0.00108 0.00132
Si4 0.06570 -0.08828 0.00865
Si5 0.00090 -0.00107 0.00156
Si6 -0.00014 -0.00005 0.00270
Si7 0.00018 -0.00068 -0.00120
Si8 0.00095 0.00040 0.00057
Si9 -0.00123 -0.00005 -0.00019
Si10 -0.00033 -0.00021 -0.00097
Si11 0.00004 -0.00069 0.00125
Si12 0.00002 -0.00019 0.00097
Ge1 -0.00027 -0.00008 -0.00014
Ge2 -0.00247 -0.00134 -0.00175
Ge3 -0.01538 -0.00113 -0.00536
Ge4 0.00038 0.00064 -0.00007
Sn1 0.00124 0.00167 0.00210
Sn2 -0.00631 0.00131 -0.00596
Sn3 0.00271 -0.00330 -0.00430
Sn4 -0.00089 0.00083 0.00119

O14 moved by -0.01500 0.00000 -0.00001; energy -69521.079877
O1 0.00001 -0.00042 0.00005
O2 -0.01876 -0.02624 0.00906
O3 -0.00333 -0.00020 0.00040
O4 0.00030 0.00012 -0.00003
O5 -0.00209 0.00031 0.00123
O6 0.00798 0.00068 -0.00037
O7 -0.00206 0.02156 -0.00054
O8 -0.00083 0.00001 -0.00011
O9 0.00005 0.00009 -0.00014
O10 -0.02509 0.03061 -0.01057
O11 -0.00280 -0.01865 0.00807
O12 -0.00048 0.00040 -0.00028
O13 0.00007 0.00131 -0.00113
O14 0.16133 0.03167 0.03251
O15 0.00012 -0.01431 -0.01243
O16 -0.00027 -0.00085 -0.00141
O17 0.00009 -0.00025 0.00030
O18 -0.00294 0.00054 -0.00014
O19 0.00000 0.00013 0.00042
O20 0.00002 -0.00014 -0.00023
O21 -0.00022 -0.00029 -0.00084
O22 0.00030 -0.00036 0.00031
O23 -0.00052 0.00008 0.00056
O24 0.00022 -0.00013 -0.00109
O25 0.00022 -0.00039 -0.00068
O26 -0.00012 -0.00003 -0.00042
O27 0.00012 0.00034 0.00025
O28 -0.00029 0.00026 -0.00096
O29 0.00036 0.00009 -0.00055
O30 -0.00011 -0.00038 0.00051
O31 -0.00007 -0.00034 0.00008
O32 0.00001 0.00041 -0.00032
O33 0.00065 -0.00142 -0.00140
O34 -0.00136 0.00235 0.00129
O35 -0.00155 -0.00125 0.00169
O36 0.00017 0.00074 -0.00148
Si1 0.01606 -0.00259 -0.00149
Si2 -0.08144 -0.11306 -0.02214
Si3 0.00037 -0.00246 -0.00046
Si4 -0.06413 0.08851 -0.01072
Si5 0.00079 0.00027 -0.00005
Si6 -0.00015 -0.00008 0.00282
Si7 -0.00070 0.00050 -0.00226
Si8 0.00081 -0.00005 0.00070
Si9 -0.00122 -0.00004 -0.00003
Si10 0.00027 0.00046 -0.00074
Si11 0.00004 -0.00070 0.00135
Si12 -0.00011 -0.00040 0.00100
Ge1 -0.00033 0.00021 -0.00092
Ge2 -0.00085 0.00032 0.00171
Ge3 0.01531 0.00026 0.00511
Ge4 0.00037 0.00068 0.00010
Sn1 0.00124 0.00155 0.00224
Sn2 0.00732 -0.00240 0.00004
Sn3 -0.00191 0.00194 0.00086
Sn4 -0.00085 0.00103 0.00129

O14 moved by -0.00075 0.01498 0.00001; energy -69521.074404
O1 0.00202 -0.00141 0.00655
O2 0.03198 0.02907 -0.01187
O3 -0.00187 0.02447 0.01008
O4 -0.00079 0.00067 -0.00226
O5 0.00145 0.00351 -0.01093
O6 -0.01332 0.04147 0.03986
O7 -0.01893 0.05844 0.00062
O8 -0.00433 -0.00401 0.00501
O9 -0.00287 0.00760 0.00601
O10 -0.03219 0.02772 -0.01378
O11 0.01974 0.04867 -0.01888
O12 0.00103 0.00118 -0.00238
O13 -0.00007 -0.00455 -0.00203
O14 -0.00973 -0.89493 -0.01196
O15 0.01885 0.02015 0.03341
O16 0.00016 -0.00156 0.00100
O17 0.00006 0.00046 0.00097
O18 0.00639 0.01372 -0.00730
O19 0.00048 -0.00018 0.00125
O20 -0.00016 -0.00020 0.00037
O21 -0.00024 -0.00012 -0.00024
O22 0.00079 0.00032 0.00085
O23 -0.00049 0.00030 0.00147
O24 0.00011 -0.00005 0.00014
O25 0.00046 -0.00051 -0.00009
O26 -0.00046 -0.00024 0.00043
O27 0.00006 0.00028 0.00054
O28 -0.00009 0.00036 -0.00043
O29 0.00024 0.00001 -0.00009
O30 -0.00017 -0.00044 0.00022
O31 -0.00016 0.00034 0.00065
O32 0.00000 0.00057 0.00016
O33 0.00105 -0.00152 -0.00055
O34 0.00074 0.00098 0.00325
O35 -0.00320 -0.00402 0.00197
O36 -0.00019 0.00030 -0.00095
Si1 -0.01591 -0.03600 -0.00288
Si2 0.09724 0.31698 0.03790
Si3 -0.00012 0.00309 0.00968
Si4 -0.09344 0.38193 -0.03658
Si5 0.01232 -0.00110 -0.02993
Si6 -0.00007 -0.00005 0.00181
Si7 0.00000 0.00073 -0.00174
Si8 0.00067 -0.00021 -0.00104
Si9 -0.00132 -0.00006 -0.00131
Si10 -0.00026 -0.00054 -0.00125
Si11 -0.00003 -0.00095 -0.00001
Si12 -0.00005 0.00017 -0.00057
Ge1 -0.00100 -0.00498 -0.00191
Ge2 -0.00126 0.00708 -0.00448
Ge3 0.00912 -0.03367 0.01563
Ge4 0.00044 0.00074 -0.00125
Sn1 0.00100 0.00254 0.00148
Sn2 -0.00302 0.01196 -0.00696
Sn3 0.00029 -0.01501 -0.00770
Sn4 -0.00095 0.00048 0.00010

O14 moved by 0.00075 -0.01498 -0.00001; energy -69521.074448
O1 -0.00213 0.00135 -0.00633
O2 -0.03260 -0.02956 0.01263
O3 0.00164 -0.02362 -0.00839
O4 0.00166 -0.00072 0.00169
O5 -0.00159 -0.00326 0.01146
O6 0.01315 -0.04041 -0.03857
O7 0.01910 -0.06011 -0.00086
O8 0.00451 0.00442 -0.00540
O9 0.00276 -0.00636 -0.00627
O10 0.03195 -0.02808 0.01481
O11 -0.01960 -0.04870 0.02050
O12 -0.00197 -0.00074 0.00138
O13 0.00093 0.00557 0.00180
O14 0.03481 0.88772 0.02253
O15 -0.01880 -0.01889 -0.03122
O16 -0.00052 0.00009 -0.00346
O17 0.00018 -0.00081 -0.00048
O18 -0.00816 -0.01496 0.00910
O19 -0.00040 0.00003 -0.00044
O20 0.00018 -0.00007 -0.00074
O21 -0.00020 -0.00043 -0.00136
O22 -0.00006 -0.00030 0.00013
O23 -0.00046 -0.00004 -0.00023
O24 0.00031 -0.00021 -0.00222
O25 0.00001 -0.00027 -0.00118
O26 0.00013 0.00010 -0.00115
O27 0.00009 0.00044 -0.00009
O28 -0.00046 0.00015 -0.00144
O29 0.00045 0.00014 -0.00096
O30 0.00019 0.00063 0.00027
O31 -0.00014 -0.00095 -0.00029
O32 0.00002 0.00026 -0.00074
O33 0.00027 -0.00128 -0.00212
O34 -0.00125 0.00050 -0.00052
O35 0.00264 0.00294 0.00109
O36 0.00048 0.00109 -0.00193
Si1 0.01661 0.03747 -0.00072
Si2 -0.10932 -0.34641 -0.04377
Si3 -0.00008 -0.00455 -0.00884
Si4 0.08228 -0.34455 0.03034
Si5 -0.01049 0.00046 0.03114
Si6 -0.00022 -0.00008 0.00369
Si7 -0.00050 -0.00086 -0.00175
Si8 0.00109 0.00054 0.00229
Si9 -0.00113 -0.00003 0.00107
Si10 0.00020 0.00080 -0.00048
Si11 0.00011 -0.00045 0.00258
Si12 -0.00003 -0.00076 0.00251
Ge1 0.00040 0.00507 0.00081
Ge2 -0.00208 -0.00803 0.00449
Ge3 -0.00956 0.03264 -0.01608
Ge4 0.00031 0.00057 0.00126
Sn1 0.00148 0.00068 0.00285
Sn2 0.00408 -0.01310 0.00097
Sn3 0.00056 0.01355 0.00433
Sn4 -0.00079 0.00139 0.00236

O14 moved by -0.00082 -0.00146 0.01491; energy -69521.080347
O1 0.00040 0.00055 0.00202
O2 -0.01977 -0.02231 -0.00351
O3 -0.00099 -0.00835 -0.00919
O4 0.00111 -0.00058 0.00112
O5 -0.00032 -0.00139 -0.00100
O6 -0.00346 0.02300 0.00002
O7 -0.00190 -0.00469 -0.01349
O8 -0.00091 0.00130 0.00185
O9 -0.00077 0.00226 0.00172
O10 0.01111 -0.01344 -0.00745
O11 -0.00795 -0.02422 -0.00246
O12 -0.00074 -0.00054 0.00078
O13 0.00147 -0.00074 0.00307
O14 -0.02034 0.06955 -0.09489
O15 0.00928 0.02327 0.00467
O16 0.00058 -0.00034 0.00226
O17 -0.00068 -0.00091 0.00219
O18 -0.00113 -0.00055 -0.00112
O19 0.00086 -0.00029 0.00271
O20 -0.00076 -0.00049 0.00219
O21 -0.00035 0.00055 0.00182
O22 0.00120 -0.00050 0.00241
O23 -0.00075 0.00075 0.00503
O24 -0.00024 0.00042 0.00355
O25 0.00113 -0.00084 0.00167
O26 -0.00100 -0.00043 0.00200
O27 -0.00025 0.00131 0.00323
O28 0.00044 0.00041 0.00104
O29 -0.00013 -0.00028 0.00141
O30 -0.00078 -0.00080 0.00251
O31 -0.00001 0.00021 0.00188
O32 0.00000 0.00086 0.00145
O33 0.00152 -0.00118 0.00202
O34 -0.00065 0.00277 0.00514
O35 -0.00155 -0.00226 0.00520
O36 -0.00083 -0.00034 0.00103
Si1 0.00784 0.00928 0.00972
Si2 0.00897 0.01018 0.05327
Si3 -0.00094 0.00248 -0.00215
Si4 0.01548 -0.06570 0.06246
Si5 0.00330 -0.00389 -0.00554
Si6 0.00009 0.00020 -0.00183
Si7 0.00025 0.00149 -0.00748
Si8 0.00039 -0.00005 -0.00425
Si9 -0.00166 0.00002 -0.00497
Si10 -0.00021 -0.00042 -0.00600
Si11 -0.00012 -0.00142 -0.00390
Si12 0.00050 -0.00041 -0.00485
Ge1 -0.00013 0.00041 -0.00396
Ge2 -0.00250 -0.00190 -0.00674
Ge3 0.00260 0.00951 0.00878
Ge4 0.00077 0.00087 -0.00561
Sn1 0.00132 0.00195 -0.00084
Sn2 -0.00016 -0.00145 -0.00450
Sn3 0.00196 -0.00371 -0.00288
Sn4 -0.00059 0.00082 -0.00164

O14 moved by 0.00082 0.00146 -0.01491; energy -69521.080345
O1 -0.00055 -0.00057 -0.00187
O2 0.01927 0.02167 0.00416
O3 0.00067 0.00923 0.01088
O4 -0.00024 0.00051 -0.00171
O5 0.00017 0.00160 0.00140
O6 0.00361 -0.02256 0.00050
O7 0.00163 0.00464 0.01336
O8 0.00111 -0.00080 -0.00223
O9 0.00069 -0.00104 -0.00207
O10 -0.01119 0.01316 0.00874
O11 0.00799 0.02369 0.00464
O12 -0.00019 0.00096 -0.00180
O13 -0.00057 0.00173 -0.00325
O14 0.01923 -0.07080 0.09369
O15 -0.00922 -0.02255 -0.00246
O16 -0.00094 -0.00112 -0.00472
O17 0.00094 0.00056 -0.00172
O18 -0.00073 -0.00076 0.00301
O19 -0.00078 0.00014 -0.00191
O20 0.00078 0.00022 -0.00256
O21 -0.00009 -0.00110 -0.00343
O22 -0.00049 0.00053 -0.00144
O23 -0.00019 -0.00048 -0.00380
O24 0.00067 -0.00067 -0.00566
O25 -0.00067 0.00007 -0.00295
O26 0.00067 0.00029 -0.00273
O27 0.00041 -0.00060 -0.00280
O28 -0.00100 0.00009 -0.00291
O29 0.00083 0.00043 -0.00247
O30 0.00081 0.00101 -0.00203
O31 -0.00029 -0.00082 -0.00152
O32 0.00001 -0.00003 -0.00204
O33 -0.00021 -0.00162 -0.00470
O34 0.00020 -0.00137 -0.00243
O35 0.00103 0.00122 -0.00219
O36 0.00112 0.00173 -0.00391
Si1 -0.00695 -0.00778 -0.01340
Si2 -0.00665 -0.00639 -0.05308
Si3 0.00072 -0.00381 0.00304
Si4 -0.01519 0.06398 -0.06322
Si5 -0.00159 0.00305 0.00702
Si6 -0.00039 -0.00034 0.00734
Si7 -0.00077 -0.00168 0.00404
Si8 0.00137 0.00039 0.00551
Si9 -0.00079 -0.00011 0.00474
Si10 0.00015 0.00066 0.00428
Si11 0.00020 0.00002 0.00648
Si12 -0.00058 -0.00017 0.00682
Ge1 -0.00047 -0.00029 0.00290
Ge2 -0.00083 0.00088 0.00668
Ge3 -0.00277 -0.01047 -0.00903
Ge4 -0.00002 0.00044 0.00563
Sn1 0.00116 0.00127 0.00517
Sn2 0.00121 0.00036 -0.00151
Sn3 -0.00116 0.00235 -0.00057
Sn4 -0.00115 0.00103 0.00412

O15 moved by 0.01500 0.00000 0.00001; energy -69521.079761
O1 0.00024 -0.00016 0.00098
O2 -0.00273 0.00317 -0.01508
O3 0.00228 -0.00260 -0.00151
O4 0.00107 0.00023 0.00075
O5 0.00125 0.00031 0.00600
O6 -0.00081 0.00176 0.00093
O7 0.03989 -0.01796 0.03210
O8 -0.00019 0.00007 0.00051
O9 -0.00019 0.00084 0.00086
O10 -0.00251 -0.00033 -0.00323
O11 0.00126 -0.00080 -0.00212
O12 -0.00096 0.00004 0.00080
O13 0.00052 0.00110 0.00082
O14 0.00008 0.01880 0.01157
O15 -0.17720 0.01855 -0.17890
O16 0.00016 -0.00061 0.00018
O17 -0.00038 -0.00066 0.00134
O18 -0.00363 0.00445 0.00262
O19 0.00100 0.00189 0.00270
O20 -0.00037 -0.00035 0.00087
O21 -0.00026 0.00004 0.00051
O22 -0.00022 -0.00483 -0.00001
O23 -0.00105 0.00002 0.00253
O24 -0.00001 0.00019 0.00171
O25 0.00068 -0.00063 0.00045
O26 -0.00074 0.00047 0.00129
O27 0.00016 0.00033 0.00251
O28 0.00011 0.00036 0.00010
O29 0.00008 -0.00009 0.00050
O30 0.00002 -0.00496 0.00330
O31 0.00079 0.00045 0.00031
O32 0.00000 0.00077 0.00057
O33 0.00109 -0.00131 0.00027
O34 -0.00203 0.00997 0.01243
O35 -0.00641 -0.00295 0.00290
O36 -0.00032 0.00021 -0.00020
Si1 -0.00090 0.00417 0.00544
Si2 0.09629 0.01129 0.12206
Si3 -0.00052 -0.00232 -0.00292
Si4 0.00402 -0.00966 0.00566
Si5 0.00142 -0.00011 -0.00137
Si6 -0.00002 0.00009 0.00043
Si7 -0.00195 0.00791 -0.00886
Si8 0.00018 -0.00409 -0.00153
Si9 -0.00149 -0.00008 -0.00239
Si10 0.00259 0.00275 -0.00306
Si11 -0.00003 -0.00126 -0.00157
Si12 -0.00033 -0.00110 -0.00290
Ge1 0.00001 0.00037 -0.00258
Ge2 -0.00206 -0.00075 -0.00214
Ge3 -0.01615 -0.00001 -0.00240
Ge4 0.00052 0.00104 -0.00255
Sn1 0.00132 0.00170 0.00076
Sn2 0.04323 -0.02145 0.01696
Sn3 0.02393 -0.01526 -0.00820
Sn4 -0.00071 0.00105 -0.00016

O15 moved by -0.01500 0.00000 -0.00001; energy -69521.079748
O1 -0.00039 0.00013 -0.00082
O2 0.00259 -0.00370 0.01546
O3 -0.00255 0.00348 0.00320
O4 -0.00020 -0.00029 -0.00134
O5 -0.00137 -0.00007 -0.00550
O6 0.00094 -0.00156 -0.00035
O7 -0.03959 0.01739 -0.03131
O8 0.00040 0.00040 -0.00091
O9 0.00011 0.00037 -0.00120
O10 0.00251 0.00010 0.00442
O11 -0.00133 -0.00008 0.00433
O12 0.00002 0.00039 -0.00182
O13 0.00036 -0.00010 -0.00103
O14 -0.00003 -0.01894 -0.01077
O15 0.17917 -0.01944 0.17842
O16 -0.00053 -0.00085 -0.00266
O17 0.00064 0.00032 -0.00089
O18 0.00179 -0.00571 -0.00071
O19 -0.00093 -0.00206 -0.00192
O20 0.00039 0.00008 -0.00125
O21 -0.00018 -0.00060 -0.00214
O22 0.00094 0.00488 0.00098
O23 0.00011 0.00024 -0.00133
O24 0.00044 -0.00045 -0.00384
O25 -0.00022 -0.00014 -0.00174
O26 0.00042 -0.00061 -0.00204
O27 0.00000 0.00038 -0.00209
O28 -0.00066 0.00015 -0.00199
O29 0.00061 0.00024 -0.00157
O30 0.00001 0.00521 -0.00284
O31 -0.00109 -0.00107 0.00005
O32 0.00002 0.00006 -0.00117
O33 0.00022 -0.00150 -0.00297
O34 0.00157 -0.00861 -0.00988
O35 0.00599 0.00195 0.00011
O36 0.00061 0.00119 -0.00270
Si1 0.00184 -0.00276 -0.00908
Si2 -0.09548 -0.00939 -0.11830
Si3 0.00031 0.00093 0.00381
Si4 -0.00431 0.00978 -0.00781
Si5 0.00033 -0.00066 0.00278
Si6 -0.00028 -0.00023 0.00511
Si7 0.00146 -0.00813 0.00545
Si8 0.00159 0.00445 0.00279
Si9 -0.00095 -0.00001 0.00219
Si10 -0.00267 -0.00251 0.00136
Si11 0.00011 -0.00013 0.00419
Si12 0.00025 0.00052 0.00491
Ge1 -0.00061 -0.00026 0.00154
Ge2 -0.00128 -0.00024 0.00214
Ge3 0.01572 -0.00101 0.00200
Ge4 0.00023 0.00027 0.00261
Sn1 0.00116 0.00152 0.00360
Sn2 -0.04390 0.02211 -0.02461
Sn3 -0.02326 0.01372 0.00452
Sn4 -0.00104 0.00081 0.00265

O15 moved by -0.00075 0.01498 0.00001; energy -69521.080085
O1 0.00007 0.00014 0.00076
O2 -0.00272 -0.01540 0.00067
O3 0.00025 0.00379 -0.00234
O4 0.00029 -0.00023 -0.00050
O5 -0.00057 -0.00022 -0.00309
O6 -0.00084 0.00455 0.00290
O7 -0.02160 -0.00152 -0.01811
O8 -0.00023 0.00033 0.00067
O9 -0.00035 0.00144 0.00018
O10 -0.00439 0.00898 -0.00211
O11 0.00382 0.00776 -0.00222
O12 -0.00025 0.00014 -0.00082
O13 0.00062 -0.00050 0.00024
O14 0.01498 0.01923 0.02583
O15 0.02859 -0.13313 -0.03701
O16 -0.00010 -0.00073 -0.00065
O17 0.00012 -0.00011 0.00032
O18 0.00517 0.01799 -0.00401
O19 0.00057 -0.00364 0.00011
O20 -0.00002 -0.00002 0.00012
O21 -0.00027 -0.00014 -0.00069
O22 0.00075 0.00859 0.00109
O23 -0.00003 0.00091 0.00107
O24 0.00021 -0.00046 -0.00119
O25 0.00029 -0.00036 -0.00042
O26 -0.00076 -0.00150 0.00048
O27 0.00057 -0.00007 -0.00303
O28 -0.00023 0.00022 -0.00081
O29 0.00032 0.00002 -0.00043
O30 0.00129 0.00673 -0.00224
O31 -0.00155 0.00048 0.00174
O32 0.00003 0.00031 -0.00011
O33 0.00074 -0.00138 -0.00100
O34 0.00886 -0.01250 0.00383
O35 0.00229 0.01170 -0.01203
O36 0.00006 0.00059 -0.00128
Si1 -0.00274 -0.01834 0.01048
Si2 0.00567 0.06833 0.02390
Si3 -0.00023 0.00106 0.00175
Si4 0.00301 -0.02317 0.00024
Si5 0.00185 -0.00202 -0.00175
Si6 -0.00014 -0.00001 0.00247
Si7 -0.00132 -0.01303 0.00915
Si8 0.00085 0.00471 -0.00213
Si9 -0.00120 -0.00006 -0.00069
Si10 -0.00225 -0.00530 -0.00153
Si11 0.00004 -0.00049 0.00109
Si12 0.00031 0.00312 0.00185
Ge1 -0.00041 -0.00030 -0.00065
Ge2 -0.00162 -0.00016 -0.00151
Ge3 0.00314 0.00062 0.00891
Ge4 0.00046 0.00023 -0.00051
Sn1 0.00120 0.00173 0.00189
Sn2 -0.02518 0.03251 -0.00998
Sn3 -0.01655 0.02776 0.01017
Sn4 -0.00088 0.00080 0.00094

O15 moved by 0.00075 -0.01498 -0.00001; energy -69521.080058
O1 -0.00021 -0.00017 -0.00061
O2 0.00247 0.01493 -0.00038
O3 -0.00061 -0.00282 0.00415
O4 0.00058 0.00016 -0.00011
O5 0.00043 0.00046 0.00348
O6 0.00097 -0.00434 -0.00229
O7 0.02141 0.00159 0.01807
O8 0.00043 0.00013 -0.00106
O9 0.00027 -0.00022 -0.00052
O10 0.00439 -0.00917 0.00335
O11 -0.00392 -0.00867 0.00448
O12 -0.00068 0.00029 -0.00022
O13 0.00026 0.00148 -0.00046
O14 -0.01446 -0.01940 -0.02471
O15 -0.02714 0.13648 0.04552
O16 -0.00027 -0.00074 -0.00184
O17 0.00014 -0.00022 0.00012
O18 -0.00718 -0.01970 0.00583
O19 -0.00050 0.00350 0.00066
O20 0.00005 -0.00025 -0.00052
O21 -0.00018 -0.00041 -0.00095
O22 -0.00005 -0.00859 -0.00014
O23 -0.00092 -0.00066 0.00012
O24 0.00022 0.00020 -0.00096
O25 0.00017 -0.00041 -0.00088
O26 0.00043 0.00137 -0.00123
O27 -0.00041 0.00077 0.00344
O28 -0.00033 0.00029 -0.00108
O29 0.00038 0.00013 -0.00065
O30 -0.00126 -0.00655 0.00272
O31 0.00126 -0.00110 -0.00141
O32 -0.00001 0.00051 -0.00049
O33 0.00057 -0.00143 -0.00172
O34 -0.00930 0.01394 -0.00115
O35 -0.00289 -0.01260 0.01488
O36 0.00024 0.00081 -0.00163
Si1 0.00377 0.01980 -0.01437
Si2 -0.00547 -0.06809 -0.02689
Si3 0.00001 -0.00242 -0.00080
Si4 -0.00334 0.02325 -0.00248
Si5 -0.00010 0.00123 0.00314
Si6 -0.00016 -0.00013 0.00308
Si7 0.00080 0.01292 -0.01265
Si8 0.00090 -0.00439 0.00341
Si9 -0.00124 -0.00003 0.00052
Si10 0.00221 0.00559 -0.00015
Si11 0.00004 -0.00090 0.00155
Si12 -0.00040 -0.00372 0.00018
Ge1 -0.00020 0.00040 -0.00037
Ge2 -0.00170 -0.00081 0.00151
Ge3 -0.00336 -0.00179 -0.00921
Ge4 0.00029 0.00108 0.00059
Sn1 0.00128 0.00149 0.00248
Sn2 0.02485 -0.03292 0.00284
Sn3 0.01834 -0.03122 -0.01573
Sn4 -0.00087 0.00106 0.00156

O15 moved by -0.00082 -0.00146 0.01491; energy -69521.077617
O1 0.00087 -0.00020 0.00244
O2 -0.01084 -0.00715 0.05153
O3 0.00061 -0.01366 -0.01194
O4 0.00209 -0.00019 0.00449
O5 -0.00215 -0.00145 0.01004
O6 -0.00073 0.00168 -0.00218
O7 0.02972 -0.01329 0.01185
O8 -0.00024 0.00120 0.00202
O9 -0.00005 0.00018 0.00291
O10 -0.00548 0.00229 -0.01072
O11 0.00265 0.00396 -0.01080
O12 -0.00181 -0.00085 0.00387
O13 0.00057 0.00305 0.00365
O14 0.01214 0.02983 0.00470
O15 -0.17574 -0.03958 -0.48485
O16 0.00106 -0.00009 0.00414
O17 -0.00179 -0.00225 0.00451
O18 0.00902 0.00784 -0.01946
O19 0.00226 -0.00133 0.00472
O20 -0.00147 -0.00077 0.00442
O21 -0.00048 0.00134 0.00425
O22 0.00296 0.00072 0.00468
O23 -0.00084 0.00157 0.00908
O24 -0.00069 0.00079 0.00776
O25 0.00196 -0.00125 0.00381
O26 -0.00228 -0.00118 0.00478
O27 -0.00043 0.00189 0.00480
O28 0.00110 0.00054 0.00289
O29 -0.00057 -0.00060 0.00325
O30 -0.00099 -0.00028 0.00342
O31 -0.00016 0.00183 0.00407
O32 0.00001 0.00123 0.00310
O33 0.00229 -0.00100 0.00515
O34 0.00880 0.00389 0.02413
O35 0.00030 -0.00931 0.00868
O36 -0.00162 -0.00111 0.00333
Si1 -0.00031 0.00179 0.03080
Si2 0.10922 0.02910 0.32847
Si3 0.00003 -0.00327 -0.01219
Si4 0.00470 -0.02083 0.01693
Si5 0.00000 0.00021 -0.00153
Si6 0.00030 0.00043 -0.00614
Si7 0.00141 -0.00079 -0.00858
Si8 0.00011 0.00103 -0.00903
Si9 -0.00205 0.00007 -0.00955
Si10 -0.00102 -0.00242 -0.00970
Si11 -0.00025 -0.00200 -0.00878
Si12 0.00117 0.00060 -0.01001
Ge1 0.00026 0.00256 -0.00891
Ge2 -0.00224 -0.00317 -0.00803
Ge3 0.01181 0.02842 -0.00579
Ge4 0.00116 0.00094 -0.01086
Sn1 0.00155 0.00168 -0.00344
Sn2 0.01743 -0.01263 0.03139
Sn3 -0.01311 0.00854 0.03659
Sn4 -0.00019 0.00145 -0.00414

O15 moved by 0.00082 0.00146 -0.01491; energy -69521.077700
O1 -0.00101 0.00016 -0.00227
O2 0.01017 0.00653 -0.04918
O3 -0.00093 0.01439 0.01350
O4 -0.00121 0.00012 -0.00503
O5 0.00195 0.00165 -0.00954
O6 0.00086 -0.00148 0.00270
O7 -0.02952 0.01303 -0.01192
O8 0.00045 -0.00071 -0.00240
O9 -0.00003 0.00102 -0.00323
O10 0.00544 -0.00253 0.01179
O11 -0.00269 -0.00483 0.01291
O12 0.00087 0.00126 -0.00485
O13 0.00030 -0.00202 -0.00383
O14 -0.01178 -0.02978 -0.00408
O15 0.16338 0.03596 0.46274
O16 -0.00142 -0.00137 -0.00656
O17 0.00203 0.00189 -0.00401
O18 -0.01082 -0.00896 0.02124
O19 -0.00221 0.00120 -0.00390
O20 0.00148 0.00049 -0.00475
O21 0.00004 -0.00187 -0.00582
O22 -0.00223 -0.00069 -0.00369
O23 -0.00011 -0.00130 -0.00778
O24 0.00111 -0.00103 -0.00980
O25 -0.00148 0.00047 -0.00506
O26 0.00195 0.00105 -0.00551
O27 0.00058 -0.00115 -0.00432
O28 -0.00164 -0.00003 -0.00474
O29 0.00126 0.00074 -0.00428
O30 0.00102 0.00045 -0.00289
O31 -0.00016 -0.00248 -0.00370
O32 0.00001 -0.00040 -0.00367
O33 -0.00097 -0.00180 -0.00779
O34 -0.00968 -0.00269 -0.02235
O35 -0.00091 0.00846 -0.00576
O36 0.00189 0.00249 -0.00618
Si1 0.00122 -0.00035 -0.03417
Si2 -0.09451 -0.02314 -0.30360
Si3 -0.00023 0.00188 0.01295
Si4 -0.00493 0.02082 -0.01892
Si5 0.00173 -0.00098 0.00295
Si6 -0.00060 -0.00056 0.01158
Si7 -0.00192 0.00067 0.00503
Si8 0.00167 -0.00070 0.01023
Si9 -0.00040 -0.00016 0.00926
Si10 0.00096 0.00270 0.00789
Si11 0.00033 0.00060 0.01130
Si12 -0.00126 -0.00121 0.01188
Ge1 -0.00085 -0.00242 0.00777
Ge2 -0.00109 0.00214 0.00794
Ge3 -0.01173 -0.02905 0.00558
Ge4 -0.00040 0.00038 0.01080
Sn1 0.00093 0.00154 0.00774
Sn2 -0.01766 0.01251 -0.03798
Sn3 0.01429 -0.01129 -0.04079
Sn4 -0.00155 0.00042 0.00658

O16 moved by 0.01500 0.00000 0.00001; energy -69521.080057
O1 0.02577 -0.01091 0.02263
O2 -0.00039 -0.00036 0.00106
O3 -0.00025 0.00068 0.00179
O4 -0.00157 -0.00060 -0.00337
O5 -0.00100 0.00164 0.00078
O6 0.00137 0.00044 0.00447
O7 0.00017 -0.00018 0.00077
O8 -0.00101 0.00319 -0.00900
O9 0.00274 -0.00197 -0.00138
O10 0.00048 0.00002 0.00148
O11 -0.00038 -0.00060 0.00203
O12 0.00022 -0.00052 -0.00299
O13 -0.00054 0.01394 0.00589
O14 0.00017 0.00026 0.00117
O15 0.00047 0.00061 0.00243
O16 -0.13812 0.03250 -0.14529
O17 -0.00263 0.00523 0.00266
O18 -0.00131 -0.00106 0.00193
O19 0.00038 -0.00026 0.00126
O20 -0.00031 0.00046 0.00125
O21 -0.00011 -0.00060 0.00113
O22 0.00069 0.00006 0.00136
O23 -0.00054 0.00044 0.00292
O24 -0.00038 -0.00044 0.00025
O25 0.00127 0.00196 0.00207
O26 -0.00048 -0.00027 0.00045
O27 0.00002 0.00058 0.00128
O28 -0.00140 -0.00487 -0.00195
O29 0.00019 -0.00465 0.00207
O30 -0.00023 -0.00006 0.00117
O31 -0.00013 0.00009 0.00090
O32 0.00126 0.00116 -0.00078
O33 -0.00133 0.00753 0.00893
O34 0.00007 0.00084 0.00263
O35 -0.00068 -0.00095 0.00255
O36 -0.00630 -0.00240 0.00025
Si1 0.00066 0.00095 -0.00361
Si2 0.00022 0.00044 -0.00214
Si3 0.00463 -0.00846 0.00660
Si4 -0.00035 -0.00076 -0.00367
Si5 -0.01216 -0.00149 -0.00382
Si6 -0.00158 0.00839 -0.00386
Si7 -0.00009 0.00015 -0.00367
Si8 0.00071 0.00006 -0.00126
Si9 -0.00212 -0.00456 -0.00132
Si10 -0.00017 -0.00051 -0.00333
Si11 0.00265 0.00207 -0.00008
Si12 0.00002 0.00007 -0.00096
Ge1 -0.00196 0.00352 0.00516
Ge2 0.05936 0.00033 0.09541
Ge3 0.00036 -0.00034 -0.00226
Ge4 -0.00016 0.00007 -0.00336
Sn1 0.05024 -0.02449 0.02381
Sn2 0.00064 -0.00050 -0.00415
Sn3 0.00049 -0.00062 -0.00286
Sn4 0.02242 -0.01522 -0.00545

O16 moved by -0.01500 0.00000 -0.00001; energy -69521.080076
O1 -0.02626 0.01119 -0.02305
O2 0.00004 -0.00018 -0.00037
O3 -0.00008 0.00020 -0.00009
O4 0.00243 0.00051 0.00276
O5 0.00084 -0.00140 -0.00034
O6 -0.00128 -0.00024 -0.00392
O7 -0.00041 0.00004 -0.00084
O8 0.00104 -0.00276 0.00868
O9 -0.00286 0.00318 0.00104
O10 -0.00049 -0.00028 -0.00031
O11 0.00030 -0.00028 0.00018
O12 -0.00115 0.00094 0.00197
O13 0.00148 -0.01297 -0.00616
O14 0.00000 -0.00044 -0.00044
O15 -0.00022 0.00041 -0.00013
O16 0.13503 -0.03225 0.14288
O17 0.00285 -0.00561 -0.00222
O18 -0.00055 -0.00024 -0.00004
O19 -0.00030 0.00011 -0.00045
O20 0.00033 -0.00073 -0.00160
O21 -0.00033 0.00005 -0.00273
O22 0.00003 -0.00004 -0.00038
O23 -0.00041 -0.00017 -0.00167
O24 0.00080 0.00018 -0.00234
O25 -0.00079 -0.00273 -0.00334
O26 0.00014 0.00013 -0.00116
O27 0.00013 0.00014 -0.00084
O28 0.00084 0.00535 0.00007
O29 0.00050 0.00476 -0.00311
O30 0.00026 0.00026 -0.00068
O31 -0.00017 -0.00070 -0.00054
O32 -0.00123 -0.00032 0.00019
O33 0.00264 -0.01026 -0.01142
O34 -0.00053 0.00059 0.00010
O35 0.00015 -0.00010 0.00048
O36 0.00647 0.00373 -0.00311
Si1 0.00029 0.00051 -0.00009
Si2 0.00100 0.00076 0.00164
Si3 -0.00479 0.00700 -0.00569
Si4 0.00011 0.00079 0.00152
Si5 0.01410 0.00081 0.00531
Si6 0.00126 -0.00846 0.00933
Si7 -0.00042 -0.00032 0.00019
Si8 0.00105 0.00028 0.00250
Si9 -0.00035 0.00446 0.00110
Si10 0.00011 0.00076 0.00158
Si11 -0.00256 -0.00346 0.00266
Si12 -0.00010 -0.00065 0.00291
Ge1 0.00138 -0.00335 -0.00626
Ge2 -0.06155 -0.00153 -0.09718
Ge3 -0.00053 -0.00059 0.00193
Ge4 0.00091 0.00124 0.00335
Sn1 -0.04585 0.02576 -0.01766
Sn2 0.00042 -0.00062 -0.00182
Sn3 0.00031 -0.00074 -0.00057
Sn4 -0.02402 0.01727 0.00816

O16 moved by -0.00075 0.01498 0.00001; energy -69521.080151
O1 -0.01402 -0.00098 -0.01440
O2 -0.00031 -0.00010 0.00109
O3 -0.00037 0.00109 0.00111
O4 -0.00375 0.00885 -0.00266
O5 -0.00072 0.00405 0.00184
O6 -0.00042 -0.00037 -0.00247
O7 -0.00002 0.00005 0.00050
O8 -0.00246 -0.00998 -0.00013
O9 0.00016 0.00288 -0.00363
O10 -0.00013 -0.00024 0.00044
O11 0.00010 -0.00049 0.00096
O12 0.00274 0.00757 -0.00394
O13 0.00759 0.01353 0.01504
O14 0.00021 -0.00091 0.00065
O15 0.00023 0.00051 0.00174
O16 0.03837 -0.12338 -0.03505
O17 0.00729 0.01966 -0.00288
O18 -0.00095 -0.00062 0.00105
O19 0.00013 -0.00007 0.00071
O20 -0.00054 -0.00135 0.00064
O21 0.00012 -0.00026 -0.00377
O22 0.00040 -0.00003 0.00061
O23 -0.00050 -0.00007 0.00042
O24 0.00059 0.00071 -0.00020
O25 0.00043 -0.00419 -0.00176
O26 -0.00025 0.00000 -0.00001
O27 0.00000 0.00056 0.00041
O28 0.00068 0.00878 0.00015
O29 0.00175 0.00621 -0.00272
O30 0.00000 0.00004 0.00035
O31 -0.00013 -0.00044 0.00039
O32 -0.00178 0.00083 0.00175
O33 0.00949 -0.01384 0.00093
O34 -0.00015 0.00074 0.00173
O35 -0.00036 -0.00062 0.00171
O36 0.00279 0.01340 -0.01449
Si1 0.00040 0.00048 -0.00206
Si2 0.00060 0.00091 -0.00159
Si3 0.00308 -0.01973 0.00247
Si4 -0.00025 0.00128 -0.00009
Si5 0.00400 0.00210 0.00832
Si6 -0.00129 -0.01320 0.01311
Si7 -0.00025 -0.00006 -0.00207
Si8 0.00089 0.00020 -0.00005
Si9 -0.00113 0.00496 -0.00267
Si10 -0.00003 0.00038 -0.00106
Si11 -0.00208 -0.00582 0.00014
Si12 0.00013 -0.00070 0.00019
Ge1 -0.00324 -0.01747 0.01181
Ge2 -0.00141 0.04430 0.02017
Ge3 0.00062 -0.00204 -0.00203
Ge4 0.00096 0.00335 0.00090
Sn1 -0.02642 0.03398 -0.00360
Sn2 0.00052 -0.00048 -0.00330
Sn3 0.00038 -0.00078 -0.00203
Sn4 -0.02170 0.03683 0.01733

O16 moved by 0.00075 -0.01498 -0.00001; energy -69521.080184
O1 0.01382 0.00082 0.01451
O2 -0.00003 -0.00044 -0.00040
O3 0.00005 -0.00022 0.00059
O4 0.00463 -0.00900 0.00200
O5 0.00056 -0.00382 -0.00143
O6 0.00052 0.00055 0.00310
O7 -0.00022 -0.00018 -0.00058
O8 0.00255 0.01036 -0.00005
O9 -0.00020 -0.00177 0.00320
O10 0.00012 -0.00001 0.00074
O11 -0.00018 -0.00039 0.00127
O12 -0.00365 -0.00712 0.00288
O13 -0.00690 -0.01243 -0.01548
O14 -0.00003 0.00075 0.00009
O15 0.00002 0.00051 0.00057
O16 -0.03994 0.11951 0.02623
O17 -0.00685 -0.01958 0.00345
O18 -0.00092 -0.00068 0.00085
O19 -0.00004 -0.00009 0.00011
O20 0.00055 0.00106 -0.00098
O21 -0.00057 -0.00028 0.00218
O22 0.00033 0.00005 0.00037
O23 -0.00045 0.00034 0.00084
O24 -0.00016 -0.00096 -0.00187
O25 0.00005 0.00339 0.00050
O26 -0.00008 -0.00014 -0.00069
O27 0.00015 0.00015 0.00004
O28 -0.00122 -0.00825 -0.00201
O29 -0.00105 -0.00604 0.00165
O30 0.00003 0.00015 0.00015
O31 -0.00016 -0.00016 -0.00001
O32 0.00179 0.00001 -0.00232
O33 -0.00818 0.01103 -0.00354
O34 -0.00031 0.00069 0.00101
O35 -0.00018 -0.00043 0.00133
O36 -0.00243 -0.01214 0.01176
Si1 0.00055 0.00099 -0.00165
Si2 0.00062 0.00028 0.00108
Si3 -0.00317 0.01828 -0.00145
Si4 0.00001 -0.00127 -0.00211
Si5 -0.00221 -0.00264 -0.00693
Si6 0.00100 0.01301 -0.00754
Si7 -0.00026 -0.00011 -0.00143
Si8 0.00087 0.00014 0.00128
Si9 -0.00131 -0.00503 0.00243
Si10 -0.00004 -0.00014 -0.00070
Si11 0.00215 0.00439 0.00242
Si12 -0.00021 0.00011 0.00173
Ge1 0.00255 0.01759 -0.01271
Ge2 -0.00109 -0.04463 -0.01773
Ge3 -0.00080 0.00113 0.00171
Ge4 -0.00021 -0.00202 -0.00092
Sn1 0.03037 -0.03144 0.00912
Sn2 0.00054 -0.00065 -0.00269
Sn3 0.00042 -0.00058 -0.00141
Sn4 0.01882 -0.03268 -0.01257

O16 moved by -0.00082 -0.00146 0.01491; energy -69521.077981
O1 0.02092 -0.01156 0.01098
O2 -0.00038 0.00070 0.00273
O3 -0.00015 0.00004 0.00386
O4 -0.00517 0.00304 -0.01053
O5 -0.00139 0.00201 -0.00162
O6 -0.00326 -0.00266 0.01024
O7 0.00077 -0.00018 0.00242
O8 -0.01308 -0.00951 0.02882
O9 0.00237 -0.01371 -0.01013
O10 0.00160 -0.00032 0.00493
O11 -0.00139 -0.00142 0.00513
O12 0.00174 0.00483 -0.01171
O13 0.00707 0.02792 0.00255
O14 0.00024 0.00219 0.00399
O15 0.00149 0.00116 0.00647
O16 -0.13419 -0.02675 -0.42278
O17 0.00943 0.00702 -0.01826
O18 -0.00258 -0.00271 0.00522
O19 0.00162 -0.00084 0.00461
O20 -0.00180 -0.00101 0.00485
O21 -0.00052 0.00099 0.00325
O22 0.00164 0.00011 0.00401
O23 -0.00098 0.00125 0.00830
O24 -0.00047 0.00089 0.00693
O25 0.00233 -0.00142 0.00294
O26 -0.00165 -0.00079 0.00379
O27 -0.00035 0.00196 0.00493
O28 0.00230 0.00083 0.00285
O29 -0.00053 -0.00021 0.00216
O30 -0.00089 -0.00060 0.00395
O31 -0.00005 0.00062 0.00335
O32 0.00009 0.00220 0.00321
O33 0.01067 0.00315 0.02364
O34 0.00106 0.00128 0.00718
O35 -0.00199 -0.00221 0.00597
O36 0.00087 -0.00783 0.00525
Si1 0.00099 0.00309 -0.00967
Si2 -0.00035 -0.00182 -0.00788
Si3 0.00712 -0.02075 0.01843
Si4 0.00020 -0.00189 -0.01361
Si5 0.00983 0.02693 -0.00499
Si6 0.00105 -0.00082 -0.00357
Si7 0.00037 0.00063 -0.00998
Si8 0.00033 0.00015 -0.00835
Si9 -0.00274 0.00084 -0.00798
Si10 -0.00059 -0.00143 -0.01025
Si11 -0.00041 -0.00253 -0.00650
Si12 0.00078 -0.00006 -0.00913
Ge1 -0.00120 0.00209 0.02804
Ge2 0.07988 0.01653 0.28579
Ge3 -0.00066 -0.00003 -0.00351
Ge4 0.00154 0.00148 -0.00971
Sn1 0.02189 -0.01301 0.03527
Sn2 0.00102 -0.00064 -0.00815
Sn3 0.00083 -0.00026 -0.00663
Sn4 -0.01526 0.01306 0.03890

O16 moved by 0.00082 0.00146 -0.01491; energy -69521.077905
O1 -0.02166 0.01185 -0.01103
O2 0.00004 -0.00125 -0.00206
O3 -0.00017 0.00085 -0.00220
O4 0.00608 -0.00313 0.01006
O5 0.00125 -0.00179 0.00210
O6 0.00346 0.00292 -0.00978
O7 -0.00102 0.00004 -0.00252
O8 0.01378 0.01019 -0.03038
O9 -0.00249 0.01512 0.00991
O10 -0.00164 0.00007 -0.00382
O11 0.00133 0.00054 -0.00296
O12 -0.00270 -0.00443 0.01082
O13 -0.00644 -0.02742 -0.00284
O14 -0.00007 -0.00239 -0.00330
O15 -0.00126 -0.00015 -0.00424
O16 0.14336 0.02839 0.44316
O17 -0.00926 -0.00758 0.01886
O18 0.00074 0.00144 -0.00339
O19 -0.00155 0.00070 -0.00386
O20 0.00182 0.00074 -0.00522
O21 0.00008 -0.00157 -0.00492
O22 -0.00094 -0.00009 -0.00307
O23 0.00003 -0.00100 -0.00715
O24 0.00091 -0.00116 -0.00912
O25 -0.00184 0.00062 -0.00426
O26 0.00134 0.00066 -0.00456
O27 0.00051 -0.00126 -0.00455
O28 -0.00288 -0.00033 -0.00476
O29 0.00122 0.00039 -0.00327
O30 0.00092 0.00080 -0.00351
O31 -0.00025 -0.00124 -0.00303
O32 -0.00005 -0.00133 -0.00382
O33 -0.00895 -0.00570 -0.02535
O34 -0.00153 0.00014 -0.00453
O35 0.00147 0.00118 -0.00299
O36 -0.00048 0.00907 -0.00807
Si1 -0.00005 -0.00166 0.00607
Si2 0.00158 0.00305 0.00749
Si3 -0.00741 0.01950 -0.01776
Si4 -0.00045 0.00193 0.01163
Si5 -0.00828 -0.02807 0.00636
Si6 -0.00135 0.00064 0.00919
Si7 -0.00089 -0.00080 0.00661
Si8 0.00144 0.00019 0.00971
Si9 0.00026 -0.00092 0.00785
Si10 0.00053 0.00170 0.00863
Si11 0.00049 0.00112 0.00920
Si12 -0.00087 -0.00053 0.01121
Ge1 0.00065 -0.00197 -0.02947
Ge2 -0.09356 -0.02087 -0.30945
Ge3 0.00050 -0.00090 0.00320
Ge4 -0.00078 -0.00015 0.00984
Sn1 -0.01813 0.01525 -0.03042
Sn2 0.00003 -0.00048 0.00224
Sn3 -0.00003 -0.00110 0.00327
Sn4 0.01315 -0.00977 -0.03574

O17 moved by 0.01500 0.00000 0.00001; energy -69521.079869
O1 0.00412 -0.00297 0.00249
O2 0.00051 0.00040 -0.00114
O3 -0.00014 -0.00031 -0.00125
O4 -0.00152 0.00316 0.00069
O5 0.00089 0.00059 -0.00431
O6 0.00060 -0.00133 -0.00161
O7 -0.00081 0.00041 -0.00161
O8 -0.00079 -0.00209 0.00180
O9 -0.00291 -0.00433 -0.01176
O10 -0.00032 -0.00038 -0.00041
O11 0.00011 -0.00039 0.00006
O12 0.02727 0.02104 -0.02053
O13 0.00109 0.00694 0.00026
O14 0.00012 -0.00014 -0.00045
O15 -0.00038 0.00047 -0.00079
O16 -0.00290 0.00616 0.00863
O17 -0.16214 -0.13352 0.14372
O18 -0.00039 -0.00015 -0.00055
O19 -0.00041 0.00012 -0.00083
O20 0.00050 0.00030 -0.00184
O21 -0.00001 0.00068 -0.00081
O22 -0.00010 -0.00001 -0.00072
O23 -0.00043 -0.00007 -0.00227
O24 0.00009 -0.00067 -0.00266
O25 -0.00012 0.00162 -0.00361
O26 0.00021 0.00004 -0.00159
O27 0.00019 -0.00002 -0.00116
O28 -0.00097 -0.00142 -0.00212
O29 0.00171 0.00059 0.00180
O30 0.00035 0.00035 -0.00101
O31 -0.00019 -0.00073 -0.00090
O32 0.00121 -0.00240 -0.00176
O33 -0.00511 0.00144 -0.00106
O34 -0.00068 0.00055 -0.00049
O35 0.00031 0.00007 0.00010
O36 0.00143 0.00209 -0.00127
Si1 0.00035 0.00106 0.00101
Si2 0.00088 0.00003 0.00249
Si3 -0.00584 -0.00864 0.00859
Si4 0.00008 0.00048 0.00130
Si5 -0.00249 0.00942 0.00376
Si6 -0.00274 -0.00046 0.00187
Si7 -0.00047 -0.00044 0.00088
Si8 0.00106 0.00037 0.00349
Si9 -0.00283 0.00079 0.00463
Si10 0.00015 0.00075 0.00244
Si11 0.00176 0.00258 -0.00077
Si12 -0.00020 -0.00038 0.00373
Ge1 0.04311 0.04643 -0.07279
Ge2 -0.00556 -0.00189 -0.01180
Ge3 -0.00031 -0.00124 0.00395
Ge4 0.00121 -0.00171 0.00408
Sn1 0.00206 -0.00317 -0.00157
Sn2 0.00040 -0.00070 -0.00134
Sn3 0.00028 -0.00075 -0.00002
Sn4 0.10869 0.06136 -0.04495

O17 moved by -0.01500 0.00000 -0.00001; energy -69521.079832
O1 -0.00430 0.00295 -0.00240
O2 -0.00086 -0.00095 0.00184
O3 -0.00018 0.00120 0.00296
O4 0.00259 -0.00349 -0.00110
O5 -0.00101 -0.00037 0.00474
O6 -0.00049 0.00158 0.00222
O7 0.00057 -0.00055 0.00154
O8 0.00102 0.00261 -0.00221
O9 0.00265 0.00566 0.01163
O10 0.00031 0.00012 0.00159
O11 -0.00019 -0.00050 0.00216
O12 -0.02778 -0.02012 0.01915
O13 -0.00017 -0.00597 -0.00049
O14 0.00005 -0.00003 0.00119
O15 0.00063 0.00054 0.00311
O16 0.00259 -0.00771 -0.01123
O17 0.16903 0.13811 -0.14686
O18 -0.00148 -0.00115 0.00245
O19 0.00050 -0.00028 0.00165
O20 -0.00048 -0.00057 0.00149
O21 -0.00043 -0.00124 -0.00081
O22 0.00082 0.00004 0.00171
O23 -0.00051 0.00033 0.00354
O24 0.00033 0.00042 0.00058
O25 0.00061 -0.00242 0.00237
O26 -0.00054 -0.00018 0.00088
O27 -0.00004 0.00073 0.00162
O28 0.00045 0.00196 0.00025
O29 -0.00102 -0.00043 -0.00285
O30 -0.00033 -0.00015 0.00150
O31 -0.00011 0.00012 0.00128
O32 -0.00120 0.00326 0.00118
O33 0.00661 -0.00441 -0.00152
O34 0.00022 0.00088 0.00323
O35 -0.00085 -0.00112 0.00294
O36 -0.00114 -0.00072 -0.00164
Si1 0.00060 0.00039 -0.00473
Si2 0.00035 0.00118 -0.00300
Si3 0.00536 0.00723 -0.00770
Si4 -0.00033 -0.00046 -0.00347
Si5 0.00435 -0.01043 -0.00237
Si6 0.00243 0.00033 0.00366
Si7 -0.00004 0.00028 -0.00438
Si8 0.00069 -0.00003 -0.00226
Si9 0.00038 -0.00091 -0.00495
Si10 -0.00021 -0.00050 -0.00420
Si11 -0.00168 -0.00400 0.00338
Si12 0.00012 -0.00020 -0.00179
Ge1 -0.04506 -0.04626 0.07175
Ge2 0.00221 0.00091 0.01187
Ge3 0.00013 0.00032 -0.00431
Ge4 -0.00047 0.00305 -0.00411
Sn1 0.00044 0.00649 0.00600
Sn2 0.00066 -0.00042 -0.00465
Sn3 0.00052 -0.00061 -0.00341
Sn4 -0.11633 -0.06449 0.05100

O17 moved by -0.00075 0.01498 0.00001; energy -69521.079588
O1 0.00146 -0.00053 0.00493
O2 0.00072 0.00042 -0.00178
O3 0.00011 -0.00084 -0.00102
O4 -0.01016 0.01987 -0.01960
O5 -0.00079 -0.00101 -0.00691
O6 0.00035 -0.00100 0.00039
O7 -0.00086 0.00041 -0.00192
O8 -0.00062 -0.00022 0.00253
O9 0.00041 -0.01121 -0.00238
O10 -0.00014 -0.00032 -0.00002
O11 -0.00005 -0.00043 0.00045
O12 0.01441 0.00839 -0.01371
O13 -0.00161 0.01205 0.00057
O14 0.00016 0.00056 -0.00027
O15 -0.00034 0.00054 -0.00087
O16 0.00525 0.01862 0.00782
O17 -0.12720 -0.20706 0.22481
O18 -0.00052 -0.00033 -0.00027
O19 -0.00033 0.00005 -0.00060
O20 0.00086 0.00038 -0.00294
O21 -0.00017 0.00133 0.00014
O22 -0.00006 0.00001 -0.00060
O23 -0.00040 0.00010 -0.00196
O24 0.00035 -0.00068 -0.00201
O25 -0.00128 0.00170 -0.00327
O26 0.00012 -0.00006 -0.00136
O27 0.00016 0.00011 -0.00092
O28 -0.00093 -0.00221 0.00131
O29 0.00132 -0.00035 0.00164
O30 0.00033 0.00035 -0.00087
O31 -0.00019 -0.00074 -0.00081
O32 0.00076 -0.00290 -0.00225
O33 -0.00165 0.01031 -0.00855
O34 -0.00064 0.00056 -0.00024
O35 0.00026 0.00004 0.00027
O36 0.00167 0.00623 0.00015
Si1 0.00045 0.00133 0.00051
Si2 0.00060 -0.00055 0.00277
Si3 0.01345 -0.00841 0.01442
Si4 0.00011 -0.00035 -0.00017
Si5 -0.00154 0.00652 -0.00317
Si6 0.00004 -0.00123 -0.00190
Si7 -0.00044 -0.00049 0.00054
Si8 0.00106 0.00048 0.00312
Si9 0.00017 0.00117 0.00817
Si10 0.00011 0.00067 0.00215
Si11 -0.00062 0.00459 -0.00062
Si12 -0.00012 -0.00035 0.00305
Ge1 0.05073 0.12821 -0.16385
Ge2 -0.00555 -0.00962 -0.01501
Ge3 -0.00094 0.00006 0.00555
Ge4 0.00068 -0.00264 0.00362
Sn1 0.00279 -0.01438 -0.00109
Sn2 0.00045 -0.00081 -0.00151
Sn3 0.00033 -0.00060 -0.00018
Sn4 0.05747 0.04426 -0.02628

O17 moved by 0.00075 -0.01498 -0.00001; energy -69521.079595
O1 -0.00163 0.00054 -0.00479
O2 -0.00106 -0.00097 0.00246
O3 -0.00042 0.00171 0.00271
O4 0.01084 -0.01951 0.01855
O5 0.00063 0.00120 0.00729
O6 -0.00024 0.00124 0.00020
O7 0.00062 -0.00054 0.00183
O8 0.00084 0.00074 -0.00293
O9 -0.00055 0.01248 0.00220
O10 0.00012 0.00007 0.00119
O11 -0.00003 -0.00046 0.00176
O12 -0.01505 -0.00796 0.01252
O13 0.00244 -0.01102 -0.00081
O14 0.00002 -0.00072 0.00099
O15 0.00058 0.00048 0.00315
O16 -0.00584 -0.02046 -0.01035
O17 0.12755 0.20632 -0.21790
O18 -0.00134 -0.00096 0.00215
O19 0.00041 -0.00021 0.00140
O20 -0.00084 -0.00065 0.00257
O21 -0.00027 -0.00188 -0.00174
O22 0.00078 0.00001 0.00158
O23 -0.00055 0.00016 0.00319
O24 0.00008 0.00042 -0.00009
O25 0.00175 -0.00246 0.00199
O26 -0.00045 -0.00008 0.00063
O27 -0.00001 0.00060 0.00135
O28 0.00039 0.00267 -0.00320
O29 -0.00063 0.00048 -0.00267
O30 -0.00030 -0.00014 0.00135
O31 -0.00010 0.00013 0.00117
O32 -0.00074 0.00372 0.00165
O33 0.00286 -0.01325 0.00605
O34 0.00017 0.00086 0.00296
O35 -0.00079 -0.00108 0.00275
O36 -0.00140 -0.00482 -0.00299
Si1 0.00050 0.00012 -0.00419
Si2 0.00062 0.00175 -0.00323
Si3 -0.01354 0.00708 -0.01349
Si4 -0.00035 0.00036 -0.00197
Si5 0.00334 -0.00747 0.00456
Si6 -0.00034 0.00114 0.00734
Si7 -0.00007 0.00032 -0.00400
Si8 0.00070 -0.00014 -0.00185
Si9 -0.00264 -0.00129 -0.00837
Si10 -0.00017 -0.00042 -0.00386
Si11 0.00071 -0.00595 0.00321
Si12 0.00003 -0.00023 -0.00108
Ge1 -0.04877 -0.12686 0.15543
Ge2 0.00224 0.00853 0.01504
Ge3 0.00075 -0.00096 -0.00584
Ge4 0.00007 0.00394 -0.00359
Sn1 -0.00032 0.01752 0.00536
Sn2 0.00061 -0.00032 -0.00445
Sn3 0.00047 -0.00075 -0.00323
Sn4 -0.06170 -0.04301 0.03005

O17 moved by -0.00082 -0.00146 0.01491; energy -69521.077922
O1 -0.00650 0.00531 -0.00691
O2 -0.00134 -0.00151 0.00373
O3 0.00000 0.00175 0.00542
O4 0.00776 -0.01978 0.00599
O5 0.00012 -0.00122 0.00544
O6 -0.00194 0.00454 0.00638
O7 0.00125 -0.00104 0.00324
O8 0.00245 0.00559 -0.00354
O9 -0.00928 0.01398 0.03028
O10 0.00088 0.00040 0.00317
O11 -0.00053 -0.00067 0.00382
O12 -0.01552 -0.01207 0.00431
O13 0.00215 -0.00778 -0.00207
O14 0.00001 0.00056 0.00249
O15 0.00130 0.00066 0.00577
O16 0.00192 -0.00598 -0.02133
O17 0.16357 0.24767 -0.38807
O18 -0.00227 -0.00195 0.00454
O19 0.00129 -0.00068 0.00377
O20 -0.00138 -0.00082 0.00344
O21 -0.00027 0.00111 0.00071
O22 0.00136 0.00011 0.00324
O23 -0.00078 0.00090 0.00650
O24 0.00005 0.00108 0.00533
O25 0.00150 -0.00280 0.00237
O26 -0.00134 -0.00061 0.00298
O27 -0.00028 0.00167 0.00389
O28 -0.00298 0.00560 0.00583
O29 0.00209 0.00310 -0.00012
O30 -0.00068 -0.00044 0.00312
O31 -0.00007 0.00035 0.00271
O32 -0.00017 0.00100 0.00335
O33 0.00187 -0.01518 0.00484
O34 0.00086 0.00107 0.00597
O35 -0.00164 -0.00188 0.00496
O36 0.00001 0.00209 -0.00558
Si1 0.00087 0.00030 -0.00869
Si2 0.00014 0.00150 -0.00674
Si3 -0.00916 0.00786 -0.00711
Si4 -0.00069 -0.00148 -0.00783
Si5 0.01178 -0.02683 -0.00391
Si6 0.00129 -0.00723 0.00572
Si7 0.00023 0.00042 -0.00814
Si8 0.00047 0.00018 -0.00657
Si9 -0.00123 0.00201 -0.00903
Si10 -0.00048 -0.00100 -0.00816
Si11 -0.00320 -0.00577 -0.00829
Si12 0.00065 -0.00028 -0.00714
Ge1 -0.08465 -0.17354 0.30852
Ge2 0.00112 -0.00009 0.01910
Ge3 -0.00031 0.00144 -0.00884
Ge4 0.00089 0.00246 -0.00732
Sn1 0.00168 0.00906 0.01400
Sn2 0.00084 -0.00033 -0.00701
Sn3 0.00070 -0.00041 -0.00578
Sn4 -0.06438 -0.03242 0.04323

O17 moved by 0.00082 0.00146 -0.01491; energy -69521.077788
O1 0.00644 -0.00541 0.00716
O2 0.00100 0.00098 -0.00307
O3 -0.00032 -0.00087 -0.00377
O4 -0.00702 0.02023 -0.00667
O5 -0.00027 0.00148 -0.00502
O6 0.00211 -0.00440 -0.00589
O7 -0.00150 0.00092 -0.00335
O8 -0.00228 -0.00520 0.00319
O9 0.00940 -0.01304 -0.03178
O10 -0.00091 -0.00066 -0.00204
O11 0.00046 -0.00021 -0.00165
O12 0.01504 0.01279 -0.00532
O13 -0.00130 0.00885 0.00189
O14 0.00016 -0.00075 -0.00178
O15 -0.00106 0.00035 -0.00353
O16 -0.00220 0.00471 0.01907
O17 -0.17038 -0.26461 0.41204
O18 0.00043 0.00067 -0.00269
O19 -0.00122 0.00053 -0.00300
O20 0.00141 0.00057 -0.00384
O21 -0.00018 -0.00165 -0.00234
O22 -0.00066 -0.00009 -0.00230
O23 -0.00016 -0.00065 -0.00534
O24 0.00039 -0.00135 -0.00748
O25 -0.00104 0.00206 -0.00369
O26 0.00102 0.00047 -0.00374
O27 0.00044 -0.00097 -0.00349
O28 0.00236 -0.00500 -0.00755
O29 -0.00138 -0.00296 -0.00096
O30 0.00071 0.00065 -0.00267
O31 -0.00023 -0.00097 -0.00237
O32 0.00022 -0.00020 -0.00396
O33 -0.00070 0.01219 -0.00737
O34 -0.00134 0.00036 -0.00330
O35 0.00112 0.00084 -0.00197
O36 0.00028 -0.00070 0.00269
Si1 0.00007 0.00115 0.00508
Si2 0.00109 -0.00030 0.00633
Si3 0.00901 -0.00929 0.00797
Si4 0.00045 0.00152 0.00577
Si5 -0.01019 0.02642 0.00530
Si6 -0.00155 0.00710 -0.00016
Si7 -0.00074 -0.00060 0.00474
Si8 0.00129 0.00016 0.00790
Si9 -0.00124 -0.00212 0.00889
Si10 0.00042 0.00127 0.00651
Si11 0.00323 0.00441 0.01093
Si12 -0.00074 -0.00031 0.00918
Ge1 0.09267 0.19105 -0.33212
Ge2 -0.00450 -0.00091 -0.01940
Ge3 0.00015 -0.00240 0.00859
Ge4 -0.00013 -0.00117 0.00742
Sn1 0.00082 -0.00590 -0.00974
Sn2 0.00022 -0.00080 0.00109
Sn3 0.00010 -0.00095 0.00240
Sn4 0.06067 0.03272 -0.04077

O18 moved by 0.01500 0.00000 0.00001; energy -69521.079705
O1 -0.00066 0.00034 -0.00151
O2 -0.00073 -0.00198 0.00276
O3 -0.00838 -0.00181 -0.01287
O4 0.00014 -0.00024 -0.00116
O5 0.00030 -0.00108 -0.00132
O6 0.00199 0.00076 -0.00511
O7 0.00400 -0.00298 0.00252
O8 0.00086 0.00100 -0.00151
O9 0.00010 -0.00026 -0.00217
O10 -0.00382 -0.00421 0.00699
O11 0.03341 0.02792 -0.02522
O12 -0.00036 0.00028 -0.00147
O13 0.00044 0.00044 -0.00079
O14 0.00206 0.00731 0.00102
O15 -0.00262 0.00660 0.01165
O16 -0.00056 -0.00077 -0.00294
O17 0.00068 0.00027 -0.00106
O18 -0.18515 -0.14682 0.15612
O19 -0.00032 0.00177 -0.00281
O20 0.00030 -0.00011 -0.00135
O21 -0.00018 -0.00055 -0.00207
O22 -0.00039 -0.00155 -0.00045
O23 -0.00068 -0.00037 -0.00063
O24 0.00033 -0.00016 -0.00406
O25 -0.00018 -0.00020 -0.00175
O26 0.00027 0.00055 -0.00206
O27 0.00024 0.00165 0.00024
O28 -0.00072 0.00019 -0.00210
O29 0.00066 0.00030 -0.00165
O30 0.00176 0.00101 0.00290
O31 0.00081 -0.00338 -0.00088
O32 -0.00001 0.00003 -0.00132
O33 0.00017 -0.00150 -0.00313
O34 -0.00674 0.00297 0.00207
O35 0.00109 0.00127 0.00153
O36 0.00066 0.00126 -0.00276
Si1 0.06883 0.04959 -0.07771
Si2 -0.00434 -0.00108 -0.01189
Si3 0.00017 -0.00017 0.00248
Si4 -0.01288 -0.00895 0.00526
Si5 0.00030 -0.00094 0.00487
Si6 -0.00030 -0.00035 0.00520
Si7 -0.00317 -0.00119 -0.00244
Si8 -0.00073 0.00145 0.00564
Si9 -0.00099 0.00014 0.00249
Si10 0.00192 0.00332 -0.00370
Si11 0.00011 -0.00020 0.00449
Si12 0.00091 -0.00310 0.00525
Ge1 -0.00045 0.00042 0.00203
Ge2 -0.00151 -0.00108 0.00255
Ge3 -0.00256 0.00899 0.00387
Ge4 0.00030 0.00058 0.00251
Sn1 0.00119 0.00143 0.00371
Sn2 0.00165 -0.00601 -0.00654
Sn3 0.11386 0.06837 -0.05458
Sn4 -0.00105 0.00085 0.00283

O18 moved by -0.01500 0.00000 -0.00001; energy -69521.079764
O1 0.00051 -0.00037 0.00165
O2 0.00036 0.00139 -0.00203
O3 0.00828 0.00259 0.01416
O4 0.00073 0.00017 0.00056
O5 -0.00044 0.00126 0.00172
O6 -0.00189 -0.00054 0.00567
O7 -0.00419 0.00283 -0.00251
O8 -0.00065 -0.00051 0.00109
O9 -0.00019 0.00147 0.00180
O10 0.00356 0.00428 -0.00610
O11 -0.03388 -0.02940 0.02794
O12 -0.00057 0.00015 0.00043
O13 0.00044 0.00055 0.00057
O14 -0.00194 -0.00745 -0.00025
O15 0.00281 -0.00549 -0.00918
O16 0.00019 -0.00070 0.00044
O17 -0.00041 -0.00061 0.00151
O18 0.17692 0.14050 -0.15057
O19 0.00038 -0.00189 0.00355
O20 -0.00027 -0.00016 0.00096
O21 -0.00026 0.00000 0.00043
O22 0.00108 0.00154 0.00142
O23 -0.00026 0.00062 0.00182
O24 0.00009 -0.00010 0.00190
O25 0.00064 -0.00057 0.00044
O26 -0.00058 -0.00068 0.00130
O27 -0.00009 -0.00093 0.00020
O28 0.00016 0.00032 0.00021
O29 0.00004 -0.00014 0.00057
O30 -0.00173 -0.00083 -0.00243
O31 -0.00110 0.00272 0.00121
O32 0.00002 0.00079 0.00071
O33 0.00113 -0.00130 0.00041
O34 0.00610 -0.00139 0.00057
O35 -0.00162 -0.00229 0.00151
O36 -0.00036 0.00015 -0.00015
Si1 -0.06636 -0.04813 0.07396
Si2 0.00555 0.00226 0.01127
Si3 -0.00037 -0.00120 -0.00156
Si4 0.01293 0.00895 -0.00738
Si5 0.00145 0.00015 -0.00341
Si6 0.00000 0.00022 0.00036
Si7 0.00267 0.00102 -0.00103
Si8 0.00248 -0.00109 -0.00426
Si9 -0.00145 -0.00023 -0.00266
Si10 -0.00200 -0.00302 0.00198
Si11 -0.00002 -0.00118 -0.00184
Si12 -0.00098 0.00247 -0.00321
Ge1 -0.00015 -0.00030 -0.00305
Ge2 -0.00183 0.00007 -0.00253
Ge3 0.00227 -0.00965 -0.00417
Ge4 0.00045 0.00073 -0.00243
Sn1 0.00129 0.00179 0.00066
Sn2 -0.00062 0.00476 0.00048
Sn3 -0.10761 -0.06464 0.04767
Sn4 -0.00070 0.00101 -0.00033

O18 moved by -0.00075 0.01498 0.00001; energy -69521.079186
O1 -0.00079 0.00032 -0.00222
O2 -0.00071 -0.00016 0.00350
O3 -0.00004 -0.01429 0.00204
O4 0.00026 -0.00015 -0.00088
O5 0.00014 -0.00088 0.00033
O6 -0.00023 -0.00113 -0.00923
O7 0.00168 -0.00013 0.00508
O8 0.00123 0.00106 -0.00242
O9 0.00046 -0.00097 -0.00210
O10 -0.01408 0.02943 -0.03054
O11 0.02029 0.00926 -0.01641
O12 -0.00049 0.00028 -0.00116
O13 0.00044 0.00119 -0.00074
O14 -0.00117 0.01382 0.00179
O15 0.00543 0.01949 0.01127
O16 -0.00057 -0.00072 -0.00325
O17 0.00060 0.00015 -0.00096
O18 -0.13532 -0.26047 0.25577
O19 -0.00170 0.00207 -0.00277
O20 0.00026 -0.00019 -0.00128
O21 -0.00019 -0.00049 -0.00200
O22 -0.00020 -0.00243 0.00261
O23 -0.00040 -0.00049 -0.00028
O24 0.00042 0.00002 -0.00409
O25 -0.00016 -0.00024 -0.00169
O26 0.00098 0.00079 -0.00347
O27 -0.00003 0.00239 0.00115
O28 -0.00073 0.00021 -0.00213
O29 0.00068 0.00032 -0.00166
O30 0.00124 -0.00032 0.00276
O31 0.00051 -0.00419 -0.00177
O32 -0.00002 -0.00002 -0.00135
O33 0.00016 -0.00152 -0.00311
O34 -0.00310 0.01414 -0.00655
O35 0.00141 0.00482 0.00314
O36 0.00068 0.00130 -0.00276
Si1 0.05172 0.16773 -0.17629
Si2 -0.00495 -0.00956 -0.01599
Si3 0.00021 -0.00114 0.00130
Si4 0.01381 -0.01048 0.01377
Si5 -0.00084 0.00052 0.00750
Si6 -0.00030 -0.00044 0.00518
Si7 -0.00029 -0.00176 -0.00625
Si8 0.00209 0.00196 0.01029
Si9 -0.00097 0.00026 0.00248
Si10 -0.00054 0.00612 -0.00323
Si11 0.00009 -0.00022 0.00460
Si12 0.00035 -0.00434 0.00504
Ge1 -0.00038 0.00070 0.00176
Ge2 -0.00177 -0.00171 0.00327
Ge3 -0.00157 0.00562 -0.00534
Ge4 0.00033 0.00063 0.00222
Sn1 0.00123 0.00131 0.00374
Sn2 0.00256 -0.01874 -0.00740
Sn3 0.06331 0.05027 -0.03409
Sn4 -0.00102 0.00100 0.00288

O18 moved by 0.00075 -0.01498 -0.00001; energy -69521.079197
O1 0.00064 -0.00034 0.00238
O2 0.00034 -0.00043 -0.00278
O3 -0.00019 0.01514 -0.00080
O4 0.00061 0.00008 0.00029
O5 -0.00028 0.00107 0.00007
O6 0.00038 0.00139 0.00987
O7 -0.00189 -0.00006 -0.00512
O8 -0.00103 -0.00057 0.00203
O9 -0.00054 0.00219 0.00175
O10 0.01434 -0.03022 0.03245
O11 -0.02059 -0.01003 0.01882
O12 -0.00044 0.00015 0.00014
O13 0.00044 -0.00020 0.00053
O14 0.00139 -0.01401 -0.00103
O15 -0.00497 -0.01809 -0.00888
O16 0.00021 -0.00075 0.00078
O17 -0.00034 -0.00049 0.00141
O18 0.13359 0.26047 -0.26260
O19 0.00177 -0.00223 0.00357
O20 -0.00024 -0.00008 0.00090
O21 -0.00025 -0.00006 0.00038
O22 0.00091 0.00247 -0.00165
O23 -0.00055 0.00075 0.00149
O24 0.00000 -0.00028 0.00197
O25 0.00062 -0.00053 0.00040
O26 -0.00130 -0.00093 0.00273
O27 0.00019 -0.00168 -0.00073
O28 0.00018 0.00030 0.00025
O29 0.00002 -0.00017 0.00060
O30 -0.00121 0.00054 -0.00230
O31 -0.00081 0.00358 0.00213
O32 0.00004 0.00085 0.00076
O33 0.00115 -0.00129 0.00042
O34 0.00272 -0.01254 0.00904
O35 -0.00192 -0.00587 -0.00014
O36 -0.00039 0.00009 -0.00014
Si1 -0.05410 -0.16888 0.18247
Si2 0.00614 0.01086 0.01540
Si3 -0.00041 -0.00022 -0.00040
Si4 -0.01421 0.01042 -0.01592
Si5 0.00260 -0.00133 -0.00611
Si6 0.00001 0.00030 0.00035
Si7 -0.00023 0.00157 0.00284
Si8 -0.00030 -0.00159 -0.00900
Si9 -0.00148 -0.00035 -0.00269
Si10 0.00048 -0.00588 0.00152
Si11 -0.00001 -0.00118 -0.00199
Si12 -0.00044 0.00376 -0.00305
Ge1 -0.00023 -0.00058 -0.00281
Ge2 -0.00156 0.00071 -0.00330
Ge3 0.00132 -0.00629 0.00506
Ge4 0.00042 0.00069 -0.00217
Sn1 0.00125 0.00191 0.00061
Sn2 -0.00149 0.01766 0.00149
Sn3 -0.05960 -0.05063 0.02911
Sn4 -0.00073 0.00086 -0.00040

O18 moved by -0.00082 -0.00146 0.01491; energy -69521.077229
O1 0.00130 -0.00091 0.00382
O2 0.00227 0.00478 -0.00448
O3 -0.01129 0.00953 0.05159
O4 0.00142 0.00052 0.00239
O5 -0.00179 0.00463 0.00654
O6 -0.00025 -0.00171 0.00669
O7 -0.00733 0.00592 -0.00824
O8 -0.00133 -0.00137 0.00323
O9 -0.00014 0.00238 0.00482
O10 0.00794 -0.02740 0.00987
O11 -0.01939 -0.01665 0.00655
O12 -0.00094 -0.00008 0.00248
O13 0.00041 0.00126 0.00194
O14 0.00117 -0.01001 -0.00263
O15 0.00139 -0.00656 -0.02125
O16 0.00086 -0.00058 0.00346
O17 -0.00145 -0.00151 0.00385
O18 0.17985 0.30960 -0.48421
O19 0.00169 -0.00259 0.00429
O20 -0.00114 -0.00058 0.00352
O21 -0.00044 0.00102 0.00313
O22 -0.00195 0.00520 0.00638
O23 -0.00041 0.00164 0.00718
O24 -0.00039 0.00041 0.00580
O25 0.00159 -0.00105 0.00290
O26 -0.00187 -0.00112 0.00371
O27 0.00002 0.00165 0.00193
O28 0.00081 0.00050 0.00210
O29 -0.00037 -0.00045 0.00243
O30 0.00198 0.00373 0.00096
O31 -0.00036 0.00071 0.00410
O32 0.00001 0.00102 0.00243
O33 0.00204 -0.00117 0.00383
O34 0.00202 -0.01412 0.00748
O35 -0.00034 0.00038 -0.00287
O36 -0.00127 -0.00077 0.00227
Si1 -0.09933 -0.21678 0.37978
Si2 0.00587 0.00224 0.02173
Si3 -0.00098 -0.00274 -0.00632
Si4 -0.00777 0.01179 -0.00758
Si5 0.00130 0.00131 -0.00881
Si6 0.00020 0.00030 -0.00419
Si7 0.00121 -0.00721 0.00116
Si8 0.00110 0.00197 -0.00971
Si9 -0.00184 0.00004 -0.00770
Si10 -0.00350 -0.00606 -0.01149
Si11 -0.00020 -0.00166 -0.00664
Si12 0.00043 0.00211 -0.00746
Ge1 0.00024 -0.00050 -0.00771
Ge2 -0.00190 0.00062 -0.00703
Ge3 0.01042 -0.02978 -0.00616
Ge4 0.00099 0.00069 -0.00864
Sn1 0.00139 0.00198 -0.00221
Sn2 0.00000 0.00907 0.00990
Sn3 -0.06156 -0.03489 0.04433
Sn4 -0.00037 0.00128 -0.00322

O18 moved by 0.00082 0.00146 -0.01491; energy -69521.077351
O1 -0.00144 0.00088 -0.00364
O2 -0.00257 -0.00526 0.00512
O3 0.01072 -0.00858 -0.04841
O4 -0.00055 -0.00058 -0.00295
O5 0.00161 -0.00435 -0.00603
O6 0.00038 0.00189 -0.00615
O7 0.00702 -0.00599 0.00808
O8 0.00153 0.00183 -0.00361
O9 0.00006 -0.00116 -0.00512
O10 -0.00792 0.02680 -0.00877
O11 0.01912 0.01560 -0.00445
O12 0.00000 0.00050 -0.00347
O13 0.00047 -0.00024 -0.00214
O14 -0.00099 0.00980 0.00332
O15 -0.00124 0.00744 0.02342
O16 -0.00122 -0.00088 -0.00589
O17 0.00169 0.00115 -0.00335
O18 -0.17346 -0.29039 0.45780
O19 -0.00161 0.00241 -0.00346
O20 0.00116 0.00031 -0.00387
O21 0.00000 -0.00156 -0.00472
O22 0.00273 -0.00526 -0.00554
O23 -0.00055 -0.00137 -0.00592
O24 0.00082 -0.00067 -0.00786
O25 -0.00112 0.00027 -0.00416
O26 0.00154 0.00097 -0.00441
O27 0.00014 -0.00096 -0.00148
O28 -0.00136 0.00001 -0.00396
O29 0.00106 0.00059 -0.00347
O30 -0.00197 -0.00353 -0.00045
O31 0.00004 -0.00129 -0.00373
O32 0.00000 -0.00018 -0.00301
O33 -0.00072 -0.00163 -0.00648
O34 -0.00235 0.01575 -0.00491
O35 -0.00019 -0.00142 0.00590
O36 0.00155 0.00215 -0.00513
Si1 0.09024 0.19656 -0.35619
Si2 -0.00460 -0.00105 -0.02199
Si3 0.00076 0.00133 0.00715
Si4 0.00752 -0.01173 0.00553
Si5 0.00043 -0.00206 0.01018
Si6 -0.00050 -0.00043 0.00967
Si7 -0.00176 0.00706 -0.00467
Si8 0.00067 -0.00162 0.01092
Si9 -0.00061 -0.00013 0.00744
Si10 0.00350 0.00630 0.00976
Si11 0.00028 0.00025 0.00918
Si12 -0.00051 -0.00267 0.00937
Ge1 -0.00083 0.00061 0.00659
Ge2 -0.00144 -0.00161 0.00696
Ge3 -0.01048 0.02852 0.00586
Ge4 -0.00023 0.00062 0.00862
Sn1 0.00109 0.00124 0.00653
Sn2 0.00103 -0.01016 -0.01582
Sn3 0.06444 0.03529 -0.04783
Sn4 -0.00137 0.00059 0.00567

O19 moved by 0.01500 0.00000 0.00001; energy -69521.076660
O1 0.00034 -0.00020 0.00127
O2 -0.00060 -0.00044 0.00166
O3 -0.00026 0.00075 0.00224
O4 0.00082 0.00005 0.00074
O5 -0.00022 0.00049 0.00253
O6 -0.00021 0.00038 0.00257
O7 0.00045 -0.00017 0.00137
O8 -0.00034 0.00002 0.00091
O9 -0.00018 0.00109 0.00117
O10 0.00061 -0.00024 0.00152
O11 -0.00036 -0.00087 0.00202
O12 -0.00071 0.00004 0.00057
O13 0.00047 0.00076 0.00078
O14 0.00013 0.00035 0.00124
O15 0.00108 0.00110 0.00352
O16 0.00016 -0.00063 0.00040
O17 -0.00033 -0.00057 0.00144
O18 -0.00127 -0.00241 0.00242
O19 -0.59151 0.30242 -0.22143
O20 0.00033 -0.00051 -0.00044
O21 0.00022 -0.00133 -0.00042
O22 0.00365 -0.00632 -0.00242
O23 -0.00010 -0.00367 -0.00284
O24 0.00201 0.00063 0.02040
O25 0.00035 -0.00069 -0.00053
O26 0.10680 0.00786 -0.00752
O27 0.02778 -0.03369 -0.00148
O28 0.00120 0.00077 0.00119
O29 -0.00106 -0.00023 0.00194
O30 -0.00280 -0.00395 -0.00225
O31 0.00369 -0.02458 -0.00189
O32 -0.00021 0.00319 0.00066
O33 0.00104 -0.00120 -0.00033
O34 0.03453 -0.01557 0.03120
O35 0.00388 0.00129 -0.00539
O36 -0.00055 -0.00023 0.00000
Si1 0.00078 0.00147 -0.00421
Si2 0.00031 0.00031 -0.00283
Si3 -0.00029 -0.00123 -0.00222
Si4 -0.00014 -0.00030 -0.00336
Si5 0.00125 -0.00035 -0.00206
Si6 0.00055 0.00149 0.00060
Si7 -0.00005 0.01358 0.02069
Si8 0.23285 -0.16203 0.05490
Si9 -0.00188 -0.00112 -0.00079
Si10 -0.00276 0.01303 0.00182
Si11 0.00009 -0.00660 -0.00728
Si12 0.18883 -0.08235 0.12800
Ge1 -0.00015 0.00018 -0.00290
Ge2 -0.00179 -0.00049 -0.00252
Ge3 0.00004 -0.00027 -0.00323
Ge4 -0.00073 0.00321 0.00129
Sn1 0.00134 0.00206 0.00075
Sn2 -0.00059 -0.00925 -0.00804
Sn3 -0.00587 0.00426 -0.00522
Sn4 -0.00062 0.00071 -0.00017

O19 moved by -0.01500 0.00000 -0.00001; energy -69521.076673
O1 -0.00048 0.00016 -0.00110
O2 0.00025 -0.00010 -0.00097
O3 -0.00007 0.00013 -0.00054
O4 0.00005 -0.00011 -0.00132
O5 0.00007 -0.00026 -0.00208
O6 0.00034 -0.00016 -0.00198
O7 -0.00070 0.00003 -0.00144
O8 0.00054 0.00046 -0.00130
O9 0.00009 0.00013 -0.00150
O10 -0.00062 -0.00002 -0.00035
O11 0.00029 -0.00001 0.00019
O12 -0.00022 0.00039 -0.00158
O13 0.00041 0.00024 -0.00098
O14 0.00005 -0.00053 -0.00051
O15 -0.00085 -0.00007 -0.00121
O16 -0.00052 -0.00083 -0.00285
O17 0.00058 0.00022 -0.00096
O18 -0.00057 0.00110 -0.00053
O19 0.58868 -0.29345 0.23265
O20 -0.00031 0.00023 0.00006
O21 -0.00066 0.00077 -0.00120
O22 -0.00299 0.00641 0.00339
O23 -0.00085 0.00393 0.00406
O24 -0.00127 -0.00087 -0.02219
O25 0.00011 -0.00009 -0.00075
O26 -0.10717 -0.00862 0.00594
O27 -0.02793 0.03521 0.00171
O28 -0.00173 -0.00025 -0.00303
O29 0.00174 0.00037 -0.00298
O30 0.00286 0.00416 0.00273
O31 -0.00428 0.02421 0.00223
O32 0.00022 -0.00234 -0.00125
O33 0.00028 -0.00160 -0.00235
O34 -0.03452 0.01655 -0.02772
O35 -0.00441 -0.00231 0.00845
O36 0.00084 0.00162 -0.00288
Si1 0.00018 -0.00001 0.00052
Si2 0.00090 0.00090 0.00235
Si3 0.00008 -0.00016 0.00308
Si4 -0.00010 0.00032 0.00122
Si5 0.00050 -0.00043 0.00345
Si6 -0.00084 -0.00160 0.00491
Si7 -0.00053 -0.01385 -0.02427
Si8 -0.21295 0.14597 -0.04992
Si9 -0.00058 0.00103 0.00058
Si10 0.00271 -0.01284 -0.00350
Si11 0.00002 0.00511 0.00979
Si12 -0.20425 0.08917 -0.14001
Ge1 -0.00045 -0.00006 0.00182
Ge2 -0.00154 -0.00051 0.00248
Ge3 -0.00021 -0.00065 0.00290
Ge4 0.00150 -0.00188 -0.00126
Sn1 0.00113 0.00116 0.00359
Sn2 0.00175 0.00806 0.00202
Sn3 0.00657 -0.00555 0.00175
Sn4 -0.00113 0.00115 0.00264

O19 moved by -0.00075 0.01498 0.00001; energy -69521.078830
O1 -0.00030 0.00009 -0.00056
O2 0.00001 -0.00027 -0.00034
O3 -0.00007 0.00023 -0.00034
O4 0.00023 -0.00009 -0.00085
O5 0.00001 -0.00012 -0.00106
O6 0.00027 0.00005 -0.00093
O7 -0.00028 -0.00051 -0.00077
O8 0.00034 0.00037 -0.00078
O9 0.00003 0.00035 -0.00090
O10 -0.00035 0.00082 0.00021
O11 0.00049 0.00065 0.00021
O12 -0.00034 0.00029 -0.00109
O13 0.00043 0.00035 -0.00057
O14 -0.00012 -0.00022 0.00009
O15 0.00205 -0.00299 -0.00047
O16 -0.00038 -0.00074 -0.00209
O17 0.00035 -0.00001 -0.00040
O18 0.00092 0.00169 -0.00132
O19 0.32133 -0.28452 0.11667
O20 0.00026 0.00131 0.00035
O21 -0.00047 0.00074 -0.00190
O22 -0.00619 0.01218 0.00120
O23 -0.00068 0.00944 0.00354
O24 -0.00517 -0.01063 -0.02036
O25 -0.00014 0.00041 -0.00079
O26 -0.01285 -0.01855 0.00501
O27 -0.03553 0.03126 0.00111
O28 -0.00151 -0.00059 -0.00283
O29 0.00101 0.00002 -0.00205
O30 0.00368 0.01034 0.00123
O31 -0.02326 0.05889 -0.00264
O32 0.00053 -0.00191 -0.00009
O33 0.00047 -0.00132 -0.00149
O34 -0.01652 -0.00278 -0.01383
O35 -0.00342 -0.00078 0.00795
O36 0.00065 0.00131 -0.00256
Si1 0.00042 -0.00140 0.00106
Si2 0.00094 0.00111 0.00069
Si3 0.00000 -0.00037 0.00189
Si4 -0.00041 -0.00047 0.00008
Si5 0.00068 -0.00046 0.00218
Si6 -0.00045 -0.00053 0.00474
Si7 0.00053 -0.02150 -0.02404
Si8 -0.15248 0.15846 -0.02221
Si9 -0.00072 -0.00046 -0.00105
Si10 0.00234 -0.03254 -0.00033
Si11 -0.00099 0.00471 0.00632
Si12 -0.07293 0.08547 -0.05366
Ge1 -0.00038 0.00003 0.00074
Ge2 -0.00160 -0.00052 0.00132
Ge3 -0.00019 -0.00019 0.00162
Ge4 0.00087 -0.00430 0.00058
Sn1 0.00113 0.00114 0.00295
Sn2 -0.00128 0.00763 -0.00397
Sn3 0.00009 -0.00169 0.00263
Sn4 -0.00103 0.00113 0.00190

O19 moved by 0.00075 -0.01498 -0.00001; energy -69521.078793
O1 0.00016 -0.00013 0.00073
O2 -0.00037 -0.00027 0.00103
O3 -0.00025 0.00065 0.00204
O4 0.00064 0.00003 0.00028
O5 -0.00017 0.00035 0.00151
O6 -0.00014 0.00016 0.00152
O7 0.00004 0.00037 0.00070
O8 -0.00014 0.00010 0.00040
O9 -0.00011 0.00087 0.00058
O10 0.00033 -0.00108 0.00096
O11 -0.00056 -0.00153 0.00200
O12 -0.00059 0.00014 0.00009
O13 0.00045 0.00065 0.00037
O14 0.00029 0.00005 0.00065
O15 -0.00181 0.00401 0.00277
O16 0.00002 -0.00072 -0.00036
O17 -0.00010 -0.00034 0.00088
O18 -0.00277 -0.00297 0.00321
O19 -0.33217 0.29166 -0.11685
O20 -0.00022 -0.00157 -0.00075
O21 0.00004 -0.00133 0.00025
O22 0.00699 -0.01221 -0.00019
O23 -0.00027 -0.00925 -0.00245
O24 0.00570 0.01018 0.01856
O25 0.00060 -0.00118 -0.00051
O26 0.01282 0.01862 -0.00577
O27 0.03488 -0.03004 -0.00089
O28 0.00098 0.00110 0.00099
O29 -0.00034 0.00012 0.00103
O30 -0.00369 -0.01017 -0.00072
O31 0.02374 -0.06105 0.00298
O32 -0.00051 0.00280 -0.00049
O33 0.00084 -0.00148 -0.00120
O34 0.01615 0.00437 0.01657
O35 0.00287 -0.00030 -0.00489
O36 -0.00037 0.00007 -0.00032
Si1 0.00053 0.00285 -0.00476
Si2 0.00028 0.00009 -0.00118
Si3 -0.00021 -0.00102 -0.00104
Si4 0.00017 0.00049 -0.00222
Si5 0.00107 -0.00032 -0.00081
Si6 0.00016 0.00045 0.00076
Si7 -0.00101 0.02138 0.02054
Si8 0.16662 -0.16362 0.02570
Si9 -0.00174 0.00032 0.00086
Si10 -0.00242 0.03294 -0.00137
Si11 0.00109 -0.00625 -0.00393
Si12 0.07087 -0.08692 0.05438
Ge1 -0.00022 0.00009 -0.00183
Ge2 -0.00174 -0.00048 -0.00137
Ge3 0.00002 -0.00074 -0.00196
Ge4 -0.00015 0.00565 -0.00041
Sn1 0.00134 0.00208 0.00138
Sn2 0.00234 -0.00871 -0.00199
Sn3 0.00073 0.00029 -0.00604
Sn4 -0.00072 0.00073 0.00057

O19 moved by -0.00082 -0.00146 0.01491; energy -69521.079410
O1 0.00102 -0.00048 0.00323
O2 -0.00123 -0.00074 0.00364
O3 -0.00032 0.00140 0.00441
O4 0.00146 0.00016 0.00241
O5 -0.00045 0.00109 0.00622
O6 -0.00067 0.00086 0.00640
O7 0.00129 -0.00056 0.00354
O8 -0.00106 -0.00034 0.00274
O9 -0.00041 0.00189 0.00336
O10 0.00128 0.00009 0.00319
O11 -0.00089 -0.00138 0.00370
O12 -0.00111 -0.00026 0.00231
O13 0.00053 0.00117 0.00220
O14 0.00008 0.00074 0.00273
O15 0.00218 0.00065 0.00558
O16 0.00066 -0.00040 0.00307
O17 -0.00110 -0.00123 0.00344
O18 -0.00426 -0.00409 0.00445
O19 -0.21687 0.11304 -0.22615
O20 0.00093 0.00046 -0.00130
O21 0.00036 -0.00372 -0.00073
O22 -0.00049 -0.00225 -0.00512
O23 -0.00036 -0.00438 -0.00772
O24 0.02021 -0.00602 0.04937
O25 0.00041 -0.00052 -0.00059
O26 0.00140 0.00680 -0.01879
O27 0.00849 -0.01194 -0.01768
O28 0.00360 0.00114 0.00522
O29 -0.00281 -0.00114 0.00498
O30 0.00036 0.00035 -0.00563
O31 0.00390 -0.00793 -0.01297
O32 -0.00001 0.00691 0.00267
O33 0.00166 -0.00067 0.00138
O34 0.03289 -0.01371 0.01665
O35 0.00236 0.00426 -0.00594
O36 -0.00152 -0.00175 0.00214
Si1 0.00074 0.00190 -0.00807
Si2 0.00015 0.00023 -0.00706
Si3 -0.00059 -0.00206 -0.00648
Si4 -0.00029 -0.00097 -0.00769
Si5 0.00188 -0.00033 -0.00662
Si6 0.00111 0.00498 -0.00291
Si7 0.00053 0.00194 0.01886
Si8 0.03136 -0.03192 0.06963
Si9 -0.00325 -0.00446 -0.00235
Si10 0.00006 0.00530 0.01072
Si11 0.00124 -0.01329 -0.02081
Si12 0.11957 -0.04432 0.14908
Ge1 0.00012 0.00040 -0.00677
Ge2 -0.00200 -0.00047 -0.00662
Ge3 0.00024 0.00002 -0.00808
Ge4 -0.00080 0.00493 0.00534
Sn1 0.00153 0.00268 -0.00150
Sn2 -0.00379 -0.00730 -0.00706
Sn3 0.00089 0.00496 -0.00542
Sn4 -0.00019 0.00027 -0.00258

O19 moved by 0.00082 0.00146 -0.01491; energy -69521.079375
O1 -0.00116 0.00045 -0.00307
O2 0.00089 0.00020 -0.00296
O3 0.00000 -0.00052 -0.00273
O4 -0.00059 -0.00023 -0.00299
O5 0.00030 -0.00087 -0.00579
O6 0.00080 -0.00065 -0.00583
O7 -0.00154 0.00043 -0.00362
O8 0.00127 0.00082 -0.00314
O9 0.00033 -0.00067 -0.00370
O10 -0.00130 -0.00034 -0.00203
O11 0.00082 0.00050 -0.00150
O12 0.00018 0.00069 -0.00333
O13 0.00035 -0.00017 -0.00241
O14 0.00010 -0.00092 -0.00201
O15 -0.00192 0.00035 -0.00330
O16 -0.00103 -0.00107 -0.00554
O17 0.00135 0.00088 -0.00298
O18 0.00238 0.00279 -0.00257
O19 0.22733 -0.11776 0.23164
O20 -0.00092 -0.00073 0.00096
O21 -0.00081 0.00321 -0.00085
O22 0.00117 0.00231 0.00606
O23 -0.00060 0.00468 0.00903
O24 -0.02046 0.00609 -0.05294
O25 0.00006 -0.00026 -0.00067
O26 -0.00191 -0.00702 0.01828
O27 -0.00832 0.01261 0.01821
O28 -0.00421 -0.00066 -0.00715
O29 0.00355 0.00129 -0.00607
O30 -0.00032 -0.00011 0.00608
O31 -0.00433 0.00773 0.01320
O32 0.00003 -0.00614 -0.00326
O33 -0.00035 -0.00214 -0.00405
O34 -0.03278 0.01492 -0.01369
O35 -0.00287 -0.00526 0.00890
O36 0.00181 0.00316 -0.00503
Si1 0.00020 -0.00045 0.00440
Si2 0.00108 0.00097 0.00660
Si3 0.00038 0.00068 0.00736
Si4 0.00005 0.00099 0.00558
Si5 -0.00013 -0.00045 0.00803
Si6 -0.00141 -0.00516 0.00841
Si7 -0.00105 -0.00211 -0.02218
Si8 -0.03088 0.03339 -0.06913
Si9 0.00083 0.00441 0.00208
Si10 -0.00011 -0.00524 -0.01244
Si11 -0.00118 0.01204 0.02354
Si12 -0.12830 0.04677 -0.15017
Ge1 -0.00072 -0.00028 0.00571
Ge2 -0.00133 -0.00053 0.00660
Ge3 -0.00041 -0.00094 0.00777
Ge4 0.00156 -0.00366 -0.00542
Sn1 0.00095 0.00053 0.00584
Sn2 0.00479 0.00619 0.00115
Sn3 -0.00005 -0.00631 0.00205
Sn4 -0.00156 0.00160 0.00506

O20 moved by 0.01500 0.00000 0.00001; energy -69521.077755
O1 -0.00044 0.00011 -0.00095
O2 0.00016 -0.00012 -0.00070
O3 -0.00010 0.00006 -0.00036
O4 0.00004 0.00003 -0.00110
O5 0.00006 -0.00020 -0.00165
O6 0.00031 -0.00015 -0.00175
O7 -0.00051 0.00014 -0.00105
O8 0.00050 0.00043 -0.00118
O9 0.00009 0.00022 -0.00133
O10 -0.00033 -0.00020 -0.00032
O11 0.00018 -0.00031 0.00017
O12 -0.00018 0.00048 -0.00138
O13 0.00038 0.00021 -0.00084
O14 0.00008 -0.00025 -0.00043
O15 -0.00026 0.00045 -0.00035
O16 -0.00049 -0.00129 -0.00311
O17 0.00061 0.00070 -0.00105
O18 -0.00065 -0.00038 -0.00017
O19 0.00035 0.00018 0.00137
O20 -0.44496 -0.22600 0.20425
O21 -0.00033 0.01441 0.01097
O22 -0.00150 -0.00034 -0.00149
O23 0.01592 0.00770 -0.01701
O24 -0.00073 0.00384 0.00461
O25 0.08058 -0.01429 -0.00414
O26 -0.00156 -0.00028 0.00090
O27 0.00014 0.00249 0.00110
O28 -0.00360 0.00480 0.00019
O29 0.00295 0.00572 -0.00021
O30 0.00193 0.00032 -0.00367
O31 0.00092 -0.00441 -0.00103
O32 0.01864 0.03397 -0.01648
O33 -0.00242 -0.00417 -0.01154
O34 -0.00047 0.00042 0.00104
O35 0.00047 0.00056 0.00032
O36 -0.00036 0.00020 0.00086
Si1 0.00040 0.00066 0.00030
Si2 0.00080 0.00055 0.00194
Si3 0.00002 -0.00027 0.00248
Si4 -0.00006 0.00031 0.00133
Si5 0.00053 -0.00040 0.00310
Si6 -0.00255 -0.00600 -0.00798
Si7 -0.00180 -0.00256 -0.00042
Si8 0.00148 0.00256 0.00033
Si9 0.17082 0.05245 -0.15403
Si10 0.00125 0.00933 0.01329
Si11 0.00708 -0.02066 -0.00177
Si12 0.00118 -0.00373 -0.00446
Ge1 -0.00050 -0.00031 0.00154
Ge2 -0.00150 -0.00045 0.00213
Ge3 -0.00026 -0.00055 0.00231
Ge4 0.15559 0.14134 -0.01627
Sn1 0.00103 0.00429 0.00337
Sn2 0.00041 -0.00116 -0.00183
Sn3 0.00020 -0.00032 -0.00066
Sn4 0.00042 -0.00016 0.00280

O20 moved by -0.01500 0.00000 -0.00001; energy -69521.077752
O1 0.00031 -0.00014 0.00113
O2 -0.00052 -0.00043 0.00140
O3 -0.00022 0.00082 0.00207
O4 0.00084 -0.00009 0.00054
O5 -0.00021 0.00043 0.00211
O6 -0.00019 0.00036 0.00235
O7 0.00028 -0.00028 0.00099
O8 -0.00030 0.00004 0.00081
O9 -0.00018 0.00101 0.00101
O10 0.00031 -0.00006 0.00150
O11 -0.00025 -0.00057 0.00204
O12 -0.00076 -0.00006 0.00037
O13 0.00050 0.00079 0.00064
O14 0.00010 0.00008 0.00116
O15 0.00050 0.00056 0.00266
O16 0.00014 -0.00017 0.00067
O17 -0.00036 -0.00106 0.00153
O18 -0.00121 -0.00092 0.00206
O19 -0.00028 -0.00033 -0.00058
O20 0.44551 0.23504 -0.19097
O21 0.00006 -0.01491 -0.01252
O22 0.00224 0.00037 0.00247
O23 -0.01719 -0.00783 0.01879
O24 0.00114 -0.00408 -0.00674
O25 -0.08003 0.01296 0.00191
O26 0.00124 0.00014 -0.00164
O27 0.00001 -0.00179 -0.00068
O28 0.00300 -0.00426 -0.00209
O29 -0.00221 -0.00551 -0.00087
O30 -0.00193 -0.00013 0.00420
O31 -0.00121 0.00384 0.00143
O32 -0.01843 -0.03248 0.01545
O33 0.00346 0.00142 0.00934
O34 0.00001 0.00101 0.00168
O35 -0.00101 -0.00161 0.00271
O36 0.00067 0.00121 -0.00376
Si1 0.00055 0.00080 -0.00401
Si2 0.00042 0.00065 -0.00244
Si3 -0.00023 -0.00112 -0.00164
Si4 -0.00018 -0.00029 -0.00349
Si5 0.00122 -0.00037 -0.00174
Si6 0.00223 0.00583 0.01343
Si7 0.00130 0.00242 -0.00305
Si8 0.00024 -0.00228 0.00093
Si9 -0.16344 -0.04903 0.14045
Si10 -0.00136 -0.00913 -0.01516
Si11 -0.00692 0.01916 0.00442
Si12 -0.00124 0.00315 0.00646
Ge1 -0.00010 0.00043 -0.00264
Ge2 -0.00183 -0.00054 -0.00220
Ge3 0.00009 -0.00038 -0.00267
Ge4 -0.16502 -0.15256 0.01647
Sn1 0.00147 -0.00116 0.00096
Sn2 0.00065 0.00004 -0.00415
Sn3 0.00060 -0.00104 -0.00277
Sn4 -0.00224 0.00207 -0.00035

O20 moved by -0.00075 0.01498 0.00001; energy -69521.079409
O1 -0.00020 -0.00004 -0.00034
O2 -0.00004 -0.00021 -0.00006
O3 -0.00014 0.00028 0.00037
O4 0.00021 0.00007 -0.00054
O5 -0.00002 0.00000 -0.00050
O6 0.00017 0.00000 -0.00054
O7 -0.00027 0.00003 -0.00042
O8 0.00026 0.00031 -0.00060
O9 0.00003 0.00046 -0.00067
O10 -0.00011 -0.00018 0.00021
O11 0.00003 -0.00043 0.00072
O12 -0.00026 0.00048 -0.00087
O13 0.00040 0.00037 -0.00036
O14 0.00009 -0.00014 0.00005
O15 -0.00008 0.00061 0.00060
O16 0.00043 -0.00188 -0.00208
O17 0.00053 0.00030 -0.00032
O18 -0.00092 -0.00072 0.00055
O19 -0.00034 0.00133 0.00108
O20 -0.20204 -0.23359 0.03477
O21 0.01034 0.03374 0.01909
O22 -0.00033 -0.00135 -0.00123
O23 0.00767 -0.00308 -0.01147
O24 -0.00023 0.00603 0.00179
O25 -0.00205 -0.01489 0.00556
O26 -0.00040 0.00346 0.00251
O27 -0.00013 0.00388 -0.00082
O28 -0.00516 0.01025 -0.00078
O29 0.00536 0.00890 0.00045
O30 0.00090 -0.00020 -0.00256
O31 -0.00012 -0.00444 0.00118
O32 0.02532 0.02914 -0.01792
O33 0.00393 -0.01648 -0.00765
O34 -0.00032 0.00084 0.00245
O35 0.00042 0.00028 0.00032
O36 -0.00146 0.00094 0.00326
Si1 0.00046 0.00079 -0.00101
Si2 0.00067 0.00055 0.00062
Si3 -0.00012 -0.00061 0.00112
Si4 -0.00010 0.00014 -0.00006
Si5 0.00074 -0.00037 0.00167
Si6 -0.00089 -0.01549 -0.01790
Si7 -0.00131 -0.00113 0.00119
Si8 0.00283 -0.00004 -0.00326
Si9 0.01965 0.06076 -0.02325
Si10 0.00169 0.01067 0.00810
Si11 0.00473 -0.02799 0.00285
Si12 -0.00042 -0.00900 -0.00104
Ge1 -0.00037 -0.00041 0.00047
Ge2 -0.00155 -0.00040 0.00075
Ge3 -0.00016 -0.00050 0.00080
Ge4 0.13176 0.15447 0.00264
Sn1 0.00170 0.00478 0.00107
Sn2 0.00040 -0.00144 -0.00256
Sn3 0.00024 -0.00026 -0.00161
Sn4 -0.00141 0.00138 0.00422

O20 moved by 0.00075 -0.01498 -0.00001; energy -69521.079381
O1 0.00007 0.00001 0.00052
O2 -0.00031 -0.00034 0.00076
O3 -0.00018 0.00060 0.00133
O4 0.00067 -0.00013 -0.00003
O5 -0.00013 0.00023 0.00096
O6 -0.00004 0.00021 0.00114
O7 0.00003 -0.00017 0.00036
O8 -0.00006 0.00016 0.00022
O9 -0.00011 0.00076 0.00036
O10 0.00010 -0.00008 0.00096
O11 -0.00011 -0.00045 0.00150
O12 -0.00068 -0.00006 -0.00013
O13 0.00048 0.00064 0.00017
O14 0.00008 -0.00003 0.00069
O15 0.00032 0.00040 0.00171
O16 -0.00079 0.00042 -0.00035
O17 -0.00029 -0.00068 0.00080
O18 -0.00094 -0.00058 0.00134
O19 0.00043 -0.00149 -0.00027
O20 0.21353 0.24033 -0.03673
O21 -0.01113 -0.03540 -0.02114
O22 0.00106 0.00138 0.00221
O23 -0.00891 0.00329 0.01298
O24 0.00066 -0.00632 -0.00391
O25 0.00213 0.01432 -0.00692
O26 0.00007 -0.00360 -0.00320
O27 0.00030 -0.00318 0.00128
O28 0.00465 -0.00980 -0.00116
O29 -0.00471 -0.00879 -0.00158
O30 -0.00087 0.00040 0.00307
O31 -0.00018 0.00384 -0.00082
O32 -0.02477 -0.02807 0.01707
O33 -0.00272 0.01365 0.00538
O34 -0.00014 0.00059 0.00028
O35 -0.00096 -0.00133 0.00272
O36 0.00179 0.00051 -0.00626
Si1 0.00049 0.00066 -0.00270
Si2 0.00054 0.00065 -0.00112
Si3 -0.00010 -0.00077 -0.00027
Si4 -0.00015 -0.00012 -0.00210
Si5 0.00101 -0.00041 -0.00030
Si6 0.00061 0.01541 0.02371
Si7 0.00081 0.00095 -0.00469
Si8 -0.00106 0.00039 0.00450
Si9 -0.02319 -0.06180 0.02446
Si10 -0.00177 -0.01047 -0.00987
Si11 -0.00469 0.02671 -0.00022
Si12 0.00032 0.00844 0.00299
Ge1 -0.00023 0.00053 -0.00157
Ge2 -0.00179 -0.00059 -0.00082
Ge3 -0.00001 -0.00042 -0.00115
Ge4 -0.14072 -0.15850 -0.00241
Sn1 0.00076 -0.00169 0.00324
Sn2 0.00067 0.00032 -0.00342
Sn3 0.00056 -0.00110 -0.00182
Sn4 -0.00040 0.00057 -0.00177

O20 moved by -0.00082 -0.00146 0.01491; energy -69521.078753
O1 0.00112 -0.00050 0.00338
O2 -0.00125 -0.00076 0.00369
O3 -0.00035 0.00161 0.00468
O4 0.00177 0.00021 0.00249
O5 -0.00045 0.00115 0.00618
O6 -0.00071 0.00088 0.00671
O7 0.00114 -0.00070 0.00321
O8 -0.00115 -0.00042 0.00292
O9 -0.00044 0.00183 0.00335
O10 0.00102 0.00008 0.00346
O11 -0.00074 -0.00090 0.00397
O12 -0.00128 -0.00040 0.00210
O13 0.00056 0.00143 0.00230
O14 0.00013 0.00048 0.00287
O15 0.00121 0.00087 0.00596
O16 0.00118 0.00028 0.00415
O17 -0.00160 -0.00309 0.00363
O18 -0.00209 -0.00179 0.00456
O19 -0.00019 0.00031 -0.00082
O20 0.23458 0.07964 -0.29053
O21 -0.00001 -0.00743 -0.01803
O22 0.00168 -0.00128 0.00611
O23 -0.01951 -0.01092 0.01234
O24 0.00174 -0.00415 -0.01326
O25 -0.01928 0.00758 -0.01573
O26 0.00122 0.00237 -0.00206
O27 0.00060 -0.00461 -0.00039
O28 -0.00015 -0.00318 -0.00484
O29 -0.00004 -0.00242 -0.00424
O30 -0.00194 -0.00135 0.00552
O31 -0.00059 0.00572 0.00321
O32 -0.01227 -0.01706 -0.00304
O33 -0.01424 0.00079 0.04902
O34 0.00057 0.00175 0.00406
O35 -0.00185 -0.00315 0.00519
O36 0.00269 0.00385 -0.00641
Si1 0.00082 0.00112 -0.00862
Si2 -0.00002 0.00072 -0.00719
Si3 -0.00069 -0.00224 -0.00609
Si4 -0.00036 -0.00096 -0.00858
Si5 0.00191 -0.00020 -0.00691
Si6 -0.00020 0.00224 0.01525
Si7 0.00023 0.00643 -0.00848
Si8 0.00013 -0.00635 -0.00197
Si9 -0.15309 -0.04261 0.21861
Si10 0.00095 -0.00616 -0.01903
Si11 -0.00296 0.01322 0.01386
Si12 -0.00344 0.00330 0.01221
Ge1 0.00035 0.00061 -0.00647
Ge2 -0.00208 -0.00047 -0.00692
Ge3 0.00046 -0.00019 -0.00807
Ge4 -0.01017 -0.01262 0.05355
Sn1 0.00162 -0.00896 -0.00274
Sn2 0.00102 0.00039 -0.00677
Sn3 0.00093 -0.00143 -0.00573
Sn4 -0.00652 0.00746 -0.00559

O20 moved by 0.00082 0.00146 -0.01491; energy -69521.078686
O1 -0.00127 0.00047 -0.00322
O2 0.00091 0.00022 -0.00301
O3 0.00003 -0.00074 -0.00300
O4 -0.00091 -0.00027 -0.00308
O5 0.00030 -0.00093 -0.00576
O6 0.00084 -0.00068 -0.00616
O7 -0.00139 0.00057 -0.00330
O8 0.00136 0.00090 -0.00333
O9 0.00036 -0.00061 -0.00369
O10 -0.00104 -0.00033 -0.00231
O11 0.00067 0.00002 -0.00178
O12 0.00035 0.00083 -0.00312
O13 0.00032 -0.00043 -0.00251
O14 0.00005 -0.00066 -0.00215
O15 -0.00097 0.00014 -0.00369
O16 -0.00156 -0.00176 -0.00664
O17 0.00185 0.00276 -0.00318
O18 0.00024 0.00051 -0.00270
O19 0.00026 -0.00046 0.00161
O20 -0.25226 -0.08530 0.30306
O21 -0.00035 0.00724 0.01665
O22 -0.00098 0.00129 -0.00512
O23 0.01818 0.01090 -0.01093
O24 -0.00132 0.00392 0.01116
O25 0.02003 -0.00850 0.01465
O26 -0.00154 -0.00251 0.00131
O27 -0.00044 0.00530 0.00081
O28 -0.00044 0.00374 0.00301
O29 0.00077 0.00261 0.00324
O30 0.00197 0.00155 -0.00505
O31 0.00028 -0.00633 -0.00285
O32 0.01255 0.01815 0.00248
O33 0.01605 -0.00367 -0.05341
O34 -0.00104 -0.00032 -0.00137
O35 0.00132 0.00211 -0.00218
O36 -0.00245 -0.00250 0.00363
Si1 0.00013 0.00033 0.00497
Si2 0.00124 0.00048 0.00675
Si3 0.00048 0.00087 0.00698
Si4 0.00011 0.00099 0.00648
Si5 -0.00017 -0.00058 0.00833
Si6 -0.00009 -0.00247 -0.01007
Si7 -0.00076 -0.00658 0.00504
Si8 0.00162 0.00667 0.00328
Si9 0.16626 0.04632 -0.23042
Si10 -0.00097 0.00644 0.01735
Si11 0.00307 -0.01472 -0.01130
Si12 0.00337 -0.00387 -0.01020
Ge1 -0.00096 -0.00049 0.00542
Ge2 -0.00125 -0.00053 0.00691
Ge3 -0.00063 -0.00073 0.00778
Ge4 0.01218 0.01541 -0.05371
Sn1 0.00085 0.01234 0.00710
Sn2 0.00004 -0.00151 0.00083
Sn3 -0.00012 0.00007 0.00233
Sn4 0.00486 -0.00567 0.00811

O21 moved by 0.01500 0.00000 0.00001; energy -69521.080122
O1 -0.00014 0.00005 -0.00006
O2 -0.00012 -0.00025 0.00016
O3 -0.00015 0.00037 0.00064
O4 0.00052 -0.00022 -0.00055
O5 -0.00008 0.00004 -0.00008
O6 0.00011 0.00007 -0.00004
O7 -0.00018 -0.00004 -0.00021
O8 0.00018 0.00029 -0.00037
O9 -0.00003 0.00053 -0.00032
O10 -0.00006 -0.00012 0.00044
O11 0.00001 -0.00041 0.00094
O12 -0.00063 0.00000 -0.00049
O13 0.00041 0.00047 -0.00027
O14 0.00008 -0.00011 0.00023
O15 0.00008 0.00046 0.00088
O16 -0.00007 -0.00039 -0.00149
O17 0.00034 -0.00011 0.00020
O18 -0.00089 -0.00061 0.00073
O19 0.00048 -0.00031 0.00099
O20 -0.00018 0.01070 0.00102
O21 -0.12938 0.10860 0.00888
O22 -0.00061 0.00018 -0.00026
O23 -0.00121 -0.00679 -0.01000
O24 0.01071 -0.00375 -0.00024
O25 0.02089 -0.02051 0.00346
O26 -0.00047 -0.00046 0.00014
O27 0.00068 0.00101 0.00256
O28 0.00446 -0.02007 -0.01050
O29 0.01670 0.02294 0.01413
O30 0.00093 0.00068 -0.00092
O31 -0.00028 -0.00245 -0.00046
O32 0.00319 -0.00094 -0.00129
O33 0.00305 -0.00077 -0.00067
O34 -0.00031 0.00047 0.00140
O35 -0.00022 -0.00017 0.00164
O36 -0.00836 0.00026 -0.01259
Si1 0.00047 0.00069 -0.00145
Si2 0.00064 0.00060 0.00013
Si3 0.00008 -0.00039 0.00099
Si4 -0.00012 0.00004 -0.00067
Si5 0.00080 -0.00044 0.00107
Si6 0.04524 0.01546 0.02886
Si7 -0.00076 -0.00215 -0.00262
Si8 0.00151 0.00145 0.00013
Si9 -0.01489 0.00066 0.00217
Si10 0.00133 0.00241 0.00397
Si11 -0.01797 -0.00274 0.00848
Si12 -0.00165 0.00109 -0.00194
Ge1 -0.00051 0.00025 -0.00070
Ge2 -0.00160 -0.00063 0.00046
Ge3 -0.00011 -0.00046 0.00026
Ge4 0.06931 -0.10480 -0.03801
Sn1 -0.00208 -0.00005 0.00389
Sn2 0.00057 -0.00064 -0.00285
Sn3 0.00033 -0.00051 -0.00152
Sn4 -0.00002 0.00150 0.00170

O21 moved by -0.01500 0.00000 -0.00001; energy -69521.080138
O1 0.00001 -0.00008 0.00023
O2 -0.00023 -0.00029 0.00053
O3 -0.00017 0.00051 0.00107
O4 0.00035 0.00017 -0.00001
O5 -0.00007 0.00019 0.00054
O6 0.00002 0.00014 0.00063
O7 -0.00005 -0.00010 0.00014
O8 0.00002 0.00019 -0.00001
O9 -0.00006 0.00069 -0.00001
O10 0.00005 -0.00013 0.00073
O11 -0.00008 -0.00047 0.00128
O12 -0.00030 0.00043 -0.00052
O13 0.00046 0.00054 0.00008
O14 0.00009 -0.00007 0.00050
O15 0.00017 0.00056 0.00142
O16 -0.00029 -0.00109 -0.00096
O17 -0.00008 -0.00023 0.00026
O18 -0.00097 -0.00068 0.00116
O19 -0.00039 0.00016 -0.00018
O20 0.00020 -0.01081 -0.00139
O21 0.12702 -0.11281 -0.01359
O22 0.00133 -0.00016 0.00125
O23 0.00021 0.00717 0.01142
O24 -0.01022 0.00326 -0.00181
O25 -0.02072 0.02026 -0.00492
O26 0.00013 0.00031 -0.00087
O27 -0.00053 -0.00031 -0.00210
O28 -0.00514 0.02045 0.00855
O29 -0.01610 -0.02315 -0.01550
O30 -0.00091 -0.00048 0.00142
O31 -0.00002 0.00186 0.00083
O32 -0.00320 0.00183 0.00068
O33 -0.00177 -0.00203 -0.00210
O34 -0.00015 0.00095 0.00132
O35 -0.00032 -0.00088 0.00139
O36 0.00849 0.00116 0.00993
Si1 0.00048 0.00076 -0.00225
Si2 0.00058 0.00061 -0.00062
Si3 -0.00029 -0.00100 -0.00016
Si4 -0.00012 -0.00002 -0.00148
Si5 0.00095 -0.00034 0.00030
Si6 -0.04458 -0.01452 -0.02138
Si7 0.00025 0.00200 -0.00086
Si8 0.00024 -0.00112 0.00113
Si9 0.01254 -0.00088 -0.00235
Si10 -0.00138 -0.00218 -0.00572
Si11 0.01813 0.00134 -0.00573
Si12 0.00159 -0.00166 0.00389
Ge1 -0.00009 -0.00015 -0.00039
Ge2 -0.00173 -0.00036 -0.00051
Ge3 -0.00005 -0.00047 -0.00060
Ge4 -0.06717 0.10857 0.03911
Sn1 0.00464 0.00336 0.00047
Sn2 0.00050 -0.00048 -0.00312
Sn3 0.00047 -0.00085 -0.00191
Sn4 -0.00172 0.00035 0.00080

O21 moved by -0.00075 0.01498 0.00001; energy -69521.077156
O1 0.00020 -0.00018 0.00102
O2 -0.00056 -0.00046 0.00152
O3 -0.00023 0.00088 0.00222
O4 0.00056 -0.00013 0.00063
O5 -0.00025 0.00046 0.00241
O6 -0.00022 0.00041 0.00248
O7 0.00031 -0.00029 0.00109
O8 -0.00029 0.00008 0.00079
O9 -0.00020 0.00123 0.00131
O10 0.00033 -0.00008 0.00157
O11 -0.00028 -0.00059 0.00213
O12 -0.00059 0.00029 0.00072
O13 0.00049 0.00050 0.00070
O14 0.00010 0.00007 0.00122
O15 0.00045 0.00066 0.00282
O16 -0.00050 -0.00078 0.00006
O17 0.00108 0.00149 0.00183
O18 -0.00121 -0.00088 0.00223
O19 -0.00103 0.00093 -0.00308
O20 0.01492 0.03522 -0.00328
O21 0.12354 -0.52234 -0.30299
O22 0.00231 -0.00042 0.00376
O23 -0.00678 0.00781 0.02325
O24 -0.00166 0.00343 -0.01557
O25 -0.02488 0.02058 -0.01080
O26 0.00184 0.00330 -0.00474
O27 0.00078 -0.00531 -0.00252
O28 -0.02422 0.04557 0.02146
O29 0.02155 0.01425 0.01580
O30 -0.00210 -0.00137 0.00431
O31 0.00032 0.00648 0.00236
O32 0.00033 0.02482 -0.00660
O33 -0.00252 0.00150 -0.01546
O34 -0.00003 0.00156 0.00098
O35 -0.00107 -0.00212 0.00280
O36 -0.00193 -0.01398 0.00784
Si1 0.00057 0.00083 -0.00428
Si2 0.00039 0.00068 -0.00265
Si3 -0.00021 -0.00099 -0.00249
Si4 -0.00018 -0.00028 -0.00368
Si5 0.00136 -0.00061 -0.00187
Si6 0.01373 0.12876 0.12947
Si7 0.00088 0.00540 -0.00345
Si8 -0.00065 -0.00677 0.00285
Si9 -0.01005 -0.02616 0.02583
Si10 -0.00241 -0.00680 -0.01582
Si11 0.01272 -0.02423 0.02242
Si12 -0.00168 0.00260 0.01816
Ge1 -0.00019 -0.00003 -0.00346
Ge2 -0.00180 -0.00031 -0.00222
Ge3 0.00012 -0.00039 -0.00296
Ge4 -0.11660 0.30366 0.10038
Sn1 0.00345 0.00995 0.00439
Sn2 0.00075 0.00027 -0.00403
Sn3 0.00073 -0.00149 -0.00293
Sn4 0.00050 -0.00667 0.00205

O21 moved by 0.00075 -0.01498 -0.00001; energy -69521.077268
O1 -0.00034 0.00014 -0.00084
O2 0.00021 -0.00009 -0.00081
O3 -0.00009 0.00001 -0.00050
O4 0.00031 0.00008 -0.00118
O5 0.00010 -0.00022 -0.00193
O6 0.00034 -0.00020 -0.00187
O7 -0.00055 0.00015 -0.00115
O8 0.00048 0.00040 -0.00116
O9 0.00012 0.00000 -0.00163
O10 -0.00034 -0.00017 -0.00039
O11 0.00020 -0.00029 0.00009
O12 -0.00034 0.00015 -0.00171
O13 0.00038 0.00051 -0.00089
O14 0.00007 -0.00024 -0.00048
O15 -0.00020 0.00036 -0.00050
O16 0.00016 -0.00073 -0.00250
O17 -0.00082 -0.00181 -0.00138
O18 -0.00065 -0.00042 -0.00032
O19 0.00110 -0.00107 0.00387
O20 -0.01439 -0.03433 0.00303
O21 -0.11121 0.50172 0.29969
O22 -0.00156 0.00043 -0.00274
O23 0.00553 -0.00742 -0.02151
O24 0.00217 -0.00364 0.01340
O25 0.02465 -0.02097 0.00920
O26 -0.00215 -0.00341 0.00400
O27 -0.00063 0.00598 0.00290
O28 0.02411 -0.04604 -0.02408
O29 -0.02094 -0.01382 -0.01714
O30 0.00210 0.00154 -0.00377
O31 -0.00061 -0.00703 -0.00197
O32 -0.00025 -0.02380 0.00595
O33 0.00379 -0.00434 0.01254
O34 -0.00043 -0.00013 0.00175
O35 0.00052 0.00105 0.00024
O36 0.00202 0.01542 -0.00999
Si1 0.00038 0.00062 0.00056
Si2 0.00082 0.00053 0.00213
Si3 -0.00001 -0.00041 0.00329
Si4 -0.00006 0.00030 0.00150
Si5 0.00040 -0.00016 0.00322
Si6 -0.01520 -0.13194 -0.13279
Si7 -0.00139 -0.00550 -0.00004
Si8 0.00241 0.00705 -0.00160
Si9 0.00743 0.02595 -0.02567
Si10 0.00233 0.00699 0.01396
Si11 -0.01268 0.02256 -0.01970
Si12 0.00158 -0.00321 -0.01606
Ge1 -0.00040 0.00010 0.00237
Ge2 -0.00153 -0.00068 0.00214
Ge3 -0.00029 -0.00054 0.00259
Ge4 0.10602 -0.28022 -0.09009
Sn1 -0.00084 -0.00649 -0.00007
Sn2 0.00031 -0.00139 -0.00195
Sn3 0.00008 0.00013 -0.00052
Sn4 -0.00223 0.00853 0.00052

O21 moved by -0.00082 -0.00146 0.01491; energy -69521.078551
O1 0.00107 -0.00087 0.00321
O2 -0.00131 -0.00079 0.00386
O3 -0.00037 0.00169 0.00478
O4 0.00089 0.00118 0.00328
O5 -0.00041 0.00129 0.00661
O6 -0.00071 0.00091 0.00678
O7 0.00120 -0.00076 0.00336
O8 -0.00117 -0.00046 0.00289
O9 -0.00035 0.00213 0.00320
O10 0.00104 0.00015 0.00356
O11 -0.00073 -0.00087 0.00403
O12 -0.00037 0.00090 0.00220
O13 0.00047 0.00093 0.00254
O14 0.00012 0.00045 0.00296
O15 0.00141 0.00068 0.00612
O16 0.00176 -0.00359 0.00257
O17 0.00002 0.00058 0.00171
O18 -0.00214 -0.00187 0.00455
O19 0.00051 -0.00121 0.00067
O20 0.01024 0.01635 -0.01467
O21 0.00849 -0.24891 -0.36140
O22 0.00216 0.00102 0.00432
O23 -0.01034 0.02196 0.02446
O24 0.00129 -0.00879 -0.01678
O25 -0.00348 0.00168 -0.01538
O26 0.00048 -0.00167 -0.00037
O27 0.00224 -0.00179 0.00538
O28 -0.00993 0.01983 -0.00612
O29 0.01704 0.01743 -0.00502
O30 -0.00140 -0.00055 0.00567
O31 0.00000 0.00546 0.00253
O32 0.00025 0.00726 -0.00850
O33 -0.00152 -0.00519 -0.01275
O34 0.00074 0.00121 0.00474
O35 -0.00230 -0.00256 0.00597
O36 -0.01232 0.00345 0.04683
Si1 0.00080 0.00098 -0.00871
Si2 -0.00001 0.00079 -0.00750
Si3 -0.00124 -0.00276 -0.00791
Si4 -0.00039 -0.00098 -0.00875
Si5 0.00201 -0.00017 -0.00692
Si6 0.02154 0.11211 0.24867
Si7 0.00144 0.00088 -0.01024
Si8 -0.00005 -0.00131 -0.00306
Si9 -0.00375 -0.00580 0.02217
Si10 -0.00370 -0.00796 -0.01572
Si11 0.00427 -0.00537 0.03656
Si12 -0.00475 0.00830 0.00449
Ge1 0.00023 -0.00204 -0.00552
Ge2 -0.00185 0.00037 -0.00727
Ge3 0.00050 -0.00023 -0.00846
Ge4 -0.02886 0.06109 0.06236
Sn1 0.01009 0.01593 -0.00160
Sn2 0.00101 0.00044 -0.00723
Sn3 0.00080 -0.00090 -0.00569
Sn4 -0.00065 -0.00005 0.00252

O21 moved by 0.00082 0.00146 -0.01491; energy -69521.078493
O1 -0.00122 0.00084 -0.00305
O2 0.00097 0.00025 -0.00319
O3 0.00005 -0.00082 -0.00310
O4 -0.00001 -0.00126 -0.00388
O5 0.00026 -0.00107 -0.00619
O6 0.00084 -0.00070 -0.00622
O7 -0.00145 0.00062 -0.00345
O8 0.00138 0.00094 -0.00329
O9 0.00026 -0.00092 -0.00354
O10 -0.00106 -0.00041 -0.00240
O11 0.00066 -0.00001 -0.00183
O12 -0.00057 -0.00049 -0.00322
O13 0.00041 0.00008 -0.00275
O14 0.00006 -0.00063 -0.00225
O15 -0.00117 0.00033 -0.00385
O16 -0.00213 0.00217 -0.00503
O17 0.00023 -0.00095 -0.00122
O18 0.00029 0.00058 -0.00269
O19 -0.00043 0.00105 0.00011
O20 -0.01027 -0.01677 0.01421
O21 -0.00666 0.26237 0.37765
O22 -0.00145 -0.00099 -0.00336
O23 0.00906 -0.02136 -0.02290
O24 -0.00089 0.00855 0.01463
O25 0.00425 -0.00274 0.01421
O26 -0.00080 0.00151 -0.00038
O27 -0.00204 0.00249 -0.00488
O28 0.00945 -0.01964 0.00432
O29 -0.01646 -0.01740 0.00413
O30 0.00143 0.00076 -0.00518
O31 -0.00029 -0.00605 -0.00219
O32 -0.00022 -0.00656 0.00797
O33 0.00289 0.00241 0.01024
O34 -0.00120 0.00021 -0.00205
O35 0.00177 0.00152 -0.00296
O36 0.01286 -0.00219 -0.05136
Si1 0.00014 0.00047 0.00505
Si2 0.00123 0.00041 0.00706
Si3 0.00105 0.00139 0.00882
Si4 0.00014 0.00100 0.00665
Si5 -0.00027 -0.00062 0.00834
Si6 -0.02424 -0.12573 -0.25885
Si7 -0.00195 -0.00107 0.00678
Si8 0.00181 0.00166 0.00437
Si9 0.00127 0.00591 -0.02265
Si10 0.00363 0.00820 0.01405
Si11 -0.00427 0.00400 -0.03408
Si12 0.00464 -0.00884 -0.00243
Ge1 -0.00084 0.00220 0.00445
Ge2 -0.00148 -0.00138 0.00726
Ge3 -0.00068 -0.00070 0.00817
Ge4 0.02980 -0.05965 -0.06345
Sn1 -0.00772 -0.01290 0.00592
Sn2 0.00004 -0.00156 0.00128
Sn3 0.00000 -0.00046 0.00229
Sn4 -0.00109 0.00192 -0.00010

O22 moved by 0.01500 0.00000 0.00001; energy -69521.076597
O1 0.00027 -0.00015 0.00105
O2 -0.00057 -0.00055 0.00160
O3 -0.00005 0.00062 0.00125
O4 0.00076 0.00005 0.00054
O5 -0.00017 0.00036 0.00203
O6 -0.00015 0.00040 0.00214
O7 0.00046 -0.00043 0.00117
O8 -0.00025 0.00008 0.00071
O9 -0.00015 0.00098 0.00087
O10 -0.00003 0.00049 0.00133
O11 0.00021 -0.00017 0.00172
O12 -0.00067 0.00006 0.00033
O13 0.00047 0.00072 0.00062
O14 0.00015 0.00034 0.00125
O15 -0.00046 0.00089 0.00375
O16 0.00015 -0.00068 0.00008
O17 -0.00034 -0.00062 0.00118
O18 -0.00164 -0.00124 -0.00153
O19 0.00333 -0.00646 -0.00088
O20 -0.00185 -0.00092 0.00097
O21 -0.00119 0.00161 0.00113
O22 -0.59515 0.22148 -0.17645
O23 0.01404 0.00710 0.02461
O24 0.00122 -0.00123 -0.00394
O25 0.00151 -0.00142 0.00256
O26 -0.00332 -0.00536 -0.00125
O27 0.00695 -0.02630 -0.01195
O28 -0.00037 0.00043 -0.00070
O29 0.00054 0.00015 -0.00033
O30 0.11964 0.00447 -0.00236
O31 0.02374 -0.03134 0.00840
O32 0.00012 -0.00095 0.00012
O33 0.00133 -0.00156 0.00037
O34 -0.00252 -0.00382 -0.00466
O35 -0.00463 -0.01504 0.00889
O36 -0.00015 0.00054 -0.00050
Si1 0.00008 -0.00058 -0.00215
Si2 0.00007 0.00066 -0.00323
Si3 -0.00026 -0.00112 -0.00166
Si4 -0.00019 -0.00079 -0.00343
Si5 0.00118 -0.00039 -0.00151
Si6 -0.00031 -0.00099 0.00085
Si7 0.12271 -0.13921 0.03071
Si8 0.00874 0.02118 0.00803
Si9 -0.00252 0.00161 -0.00243
Si10 0.29859 -0.03636 0.12372
Si11 -0.00006 0.00045 0.00211
Si12 -0.00479 0.00886 0.00678
Ge1 -0.00017 0.00018 -0.00237
Ge2 -0.00176 -0.00052 -0.00206
Ge3 -0.00006 0.00020 -0.00251
Ge4 0.00738 0.00027 -0.01128
Sn1 0.00119 0.00152 0.00081
Sn2 0.00380 0.00306 -0.00324
Sn3 0.00593 -0.00180 -0.00123
Sn4 -0.00075 0.00123 -0.00002

O22 moved by -0.01500 0.00000 -0.00001; energy -69521.076449
O1 -0.00041 0.00012 -0.00090
O2 0.00023 0.00000 -0.00092
O3 -0.00027 0.00025 0.00043
O4 0.00011 -0.00011 -0.00114
O5 0.00003 -0.00013 -0.00161
O6 0.00028 -0.00019 -0.00159
O7 -0.00071 0.00030 -0.00126
O8 0.00046 0.00040 -0.00111
O9 0.00007 0.00023 -0.00122
O10 0.00001 -0.00075 -0.00018
O11 -0.00028 -0.00072 0.00049
O12 -0.00026 0.00037 -0.00135
O13 0.00041 0.00028 -0.00083
O14 0.00003 -0.00052 -0.00054
O15 0.00071 0.00014 -0.00149
O16 -0.00052 -0.00078 -0.00256
O17 0.00059 0.00027 -0.00072
O18 -0.00017 -0.00006 0.00337
O19 -0.00331 0.00640 0.00169
O20 0.00189 0.00066 -0.00135
O21 0.00076 -0.00218 -0.00277
O22 0.62340 -0.21419 0.18923
O23 -0.01499 -0.00695 -0.02382
O24 -0.00080 0.00098 0.00186
O25 -0.00106 0.00066 -0.00388
O26 0.00304 0.00526 0.00053
O27 -0.00715 0.02716 0.01249
O28 -0.00019 0.00008 -0.00118
O29 0.00016 0.00000 -0.00073
O30 -0.11940 -0.00516 0.00334
O31 -0.02449 0.03154 -0.00838
O32 -0.00011 0.00179 -0.00072
O33 -0.00002 -0.00124 -0.00307
O34 0.00208 0.00530 0.00744
O35 0.00379 0.01426 -0.00609
O36 0.00044 0.00085 -0.00240
Si1 0.00085 0.00202 -0.00151
Si2 0.00116 0.00055 0.00279
Si3 0.00005 -0.00026 0.00256
Si4 -0.00004 0.00082 0.00133
Si5 0.00057 -0.00039 0.00294
Si6 0.00001 0.00086 0.00468
Si7 -0.11773 0.12865 -0.03170
Si8 -0.00711 -0.02111 -0.00687
Si9 0.00010 -0.00171 0.00223
Si10 -0.33059 0.03970 -0.13929
Si11 0.00015 -0.00186 0.00048
Si12 0.00472 -0.00957 -0.00486
Ge1 -0.00043 -0.00006 0.00132
Ge2 -0.00157 -0.00048 0.00205
Ge3 -0.00011 -0.00113 0.00222
Ge4 -0.00670 0.00105 0.01137
Sn1 0.00129 0.00170 0.00354
Sn2 -0.00285 -0.00424 -0.00271
Sn3 -0.00510 0.00049 -0.00216
Sn4 -0.00100 0.00063 0.00251

O22 moved by -0.00075 0.01498 0.00001; energy -69521.078515
O1 -0.00005 -0.00004 0.00010
O2 -0.00005 -0.00011 0.00042
O3 -0.00040 0.00024 0.00212
O4 0.00046 0.00000 -0.00021
O5 -0.00011 0.00021 0.00053
O6 -0.00001 -0.00012 0.00013
O7 -0.00027 0.00099 0.00031
O8 0.00010 0.00021 -0.00020
O9 -0.00002 0.00058 -0.00008
O10 0.00054 -0.00206 0.00011
O11 -0.00099 -0.00225 0.00133
O12 -0.00048 0.00022 -0.00042
O13 0.00043 0.00058 -0.00007
O14 0.00046 0.00022 -0.00014
O15 -0.00471 0.00883 0.00229
O16 -0.00014 -0.00078 -0.00118
O17 0.00012 -0.00016 0.00029
O18 -0.00244 -0.00316 0.00599
O19 -0.00647 0.01210 -0.00102
O20 -0.00027 -0.00150 -0.00167
O21 -0.00002 -0.00076 0.00010
O22 0.23926 -0.32917 0.07109
O23 0.00135 -0.01150 0.00645
O24 -0.00080 0.00335 0.00273
O25 0.00073 -0.00118 -0.00004
O26 0.00455 0.01051 -0.00175
O27 -0.02101 0.04327 0.02056
O28 -0.00016 0.00068 -0.00062
O29 0.00028 0.00028 -0.00007
O30 -0.01122 -0.01483 0.00127
O31 -0.03293 0.03005 -0.01209
O32 -0.00013 0.00151 -0.00067
O33 0.00081 -0.00152 -0.00187
O34 0.00021 0.00942 0.00557
O35 -0.00447 0.02932 -0.02441
O36 -0.00003 0.00056 -0.00106
Si1 0.00129 0.00598 -0.00524
Si2 0.00001 -0.00072 0.00025
Si3 -0.00012 -0.00084 0.00018
Si4 0.00036 0.00129 0.00023
Si5 0.00082 -0.00025 0.00069
Si6 -0.00002 -0.00039 0.00193
Si7 -0.12655 0.21937 -0.04052
Si8 -0.00439 -0.03107 -0.00186
Si9 -0.00235 0.00041 0.00151
Si10 -0.03145 0.06736 -0.01956
Si11 0.00002 -0.00284 -0.00027
Si12 0.00421 -0.02449 -0.00457
Ge1 -0.00029 0.00005 -0.00068
Ge2 -0.00168 -0.00051 -0.00008
Ge3 -0.00010 -0.00113 -0.00076
Ge4 0.00182 0.00482 -0.00111
Sn1 0.00126 0.00186 0.00208
Sn2 -0.00704 -0.01394 0.00326
Sn3 0.00289 -0.00982 -0.01056
Sn4 -0.00081 0.00085 0.00128

O22 moved by 0.00075 -0.01498 -0.00001; energy -69521.078426
O1 -0.00008 0.00001 0.00008
O2 -0.00030 -0.00044 0.00028
O3 0.00008 0.00064 -0.00042
O4 0.00042 -0.00006 -0.00036
O5 -0.00005 0.00002 -0.00006
O6 0.00014 0.00033 0.00047
O7 0.00004 -0.00113 -0.00036
O8 0.00010 0.00027 -0.00018
O9 -0.00006 0.00064 -0.00023
O10 -0.00055 0.00181 0.00107
O11 0.00092 0.00137 0.00088
O12 -0.00045 0.00020 -0.00058
O13 0.00045 0.00043 -0.00013
O14 -0.00028 -0.00039 0.00088
O15 0.00494 -0.00782 0.00003
O16 -0.00021 -0.00069 -0.00126
O17 0.00013 -0.00020 0.00019
O18 0.00057 0.00183 -0.00411
O19 0.00658 -0.01230 0.00181
O20 0.00026 0.00119 0.00135
O21 -0.00045 0.00026 -0.00167
O22 -0.25675 0.34603 -0.07539
O23 -0.00204 0.01187 -0.00483
O24 0.00125 -0.00364 -0.00494
O25 -0.00024 0.00038 -0.00117
O26 -0.00491 -0.01070 0.00100
O27 0.02183 -0.04349 -0.02073
O28 -0.00040 -0.00016 -0.00126
O29 0.00043 -0.00013 -0.00099
O30 0.01191 0.01539 -0.00084
O31 0.03194 -0.03040 0.01212
O32 0.00015 -0.00073 0.00008
O33 0.00051 -0.00129 -0.00078
O34 -0.00068 -0.00801 -0.00286
O35 0.00425 -0.03091 0.02806
O36 0.00031 0.00084 -0.00181
Si1 -0.00034 -0.00454 0.00157
Si2 0.00121 0.00192 -0.00076
Si3 -0.00009 -0.00055 0.00066
Si4 -0.00062 -0.00129 -0.00239
Si5 0.00093 -0.00053 0.00067
Si6 -0.00028 0.00023 0.00355
Si7 0.14102 -0.23515 0.04163
Si8 0.00619 0.03150 0.00318
Si9 -0.00010 -0.00044 -0.00178
Si10 0.03329 -0.06760 0.01869
Si11 0.00007 0.00147 0.00292
Si12 -0.00433 0.02399 0.00664
Ge1 -0.00031 0.00007 -0.00042
Ge2 -0.00165 -0.00049 0.00002
Ge3 -0.00008 0.00021 0.00040
Ge4 -0.00097 -0.00352 0.00088
Sn1 0.00121 0.00136 0.00223
Sn2 0.00816 0.01283 -0.00925
Sn3 -0.00211 0.00847 0.00705
Sn4 -0.00094 0.00102 0.00117

O22 moved by -0.00082 -0.00146 0.01491; energy -69521.079917
O1 0.00084 -0.00041 0.00270
O2 -0.00101 -0.00060 0.00300
O3 -0.00041 0.00141 0.00448
O4 0.00128 0.00018 0.00191
O5 -0.00041 0.00097 0.00500
O6 -0.00051 0.00072 0.00537
O7 0.00075 -0.00056 0.00231
O8 -0.00086 -0.00026 0.00223
O9 -0.00033 0.00165 0.00269
O10 0.00063 -0.00022 0.00301
O11 -0.00055 -0.00063 0.00309
O12 -0.00099 -0.00018 0.00172
O13 0.00051 0.00106 0.00177
O14 0.00022 0.00022 0.00233
O15 0.00012 0.00027 0.00509
O16 0.00066 -0.00057 0.00229
O17 -0.00105 -0.00130 0.00277
O18 -0.00169 0.00173 0.00677
O19 -0.00242 -0.00033 -0.00509
O20 -0.00182 -0.00177 0.00520
O21 -0.00094 0.00285 0.00311
O22 -0.16791 0.08374 -0.15914
O23 0.02468 0.00732 0.02179
O24 0.00046 0.00076 -0.00230
O25 0.00188 -0.00171 0.00412
O26 0.00080 -0.00033 -0.00409
O27 -0.00755 0.01779 -0.00668
O28 -0.00007 0.00066 0.00031
O29 0.00045 0.00010 0.00077
O30 -0.00205 -0.00198 -0.01906
O31 0.01174 -0.01506 -0.00864
O32 -0.00025 -0.00144 0.00097
O33 0.00176 -0.00153 0.00344
O34 -0.00341 -0.00327 -0.00971
O35 0.00699 -0.03448 0.01131
O36 -0.00076 0.00004 0.00118
Si1 0.00169 0.00203 -0.00822
Si2 -0.00009 0.00079 -0.00578
Si3 -0.00053 -0.00183 -0.00508
Si4 -0.00066 -0.00081 -0.00734
Si5 0.00168 -0.00030 -0.00536
Si6 -0.00016 -0.00155 -0.00239
Si7 0.03267 -0.05294 0.06685
Si8 0.00472 0.01090 0.01687
Si9 -0.00094 0.00310 -0.00730
Si10 0.09066 -0.01411 0.09638
Si11 -0.00026 0.00035 0.00004
Si12 0.00086 -0.00333 0.00626
Ge1 0.00006 0.00030 -0.00547
Ge2 -0.00192 -0.00045 -0.00545
Ge3 0.00058 -0.00059 -0.00648
Ge4 0.00414 -0.00063 -0.01698
Sn1 0.00126 0.00151 -0.00133
Sn2 0.00673 0.00712 -0.00375
Sn3 0.00135 -0.00594 0.00063
Sn4 -0.00061 0.00154 -0.00212

O22 moved by 0.00082 0.00146 -0.01491; energy -69521.079904
O1 -0.00098 0.00038 -0.00253
O2 0.00067 0.00006 -0.00232
O3 0.00008 -0.00054 -0.00278
O4 -0.00041 -0.00025 -0.00249
O5 0.00026 -0.00074 -0.00456
O6 0.00064 -0.00051 -0.00480
O7 -0.00100 0.00043 -0.00240
O8 0.00107 0.00074 -0.00263
O9 0.00025 -0.00044 -0.00303
O10 -0.00064 -0.00004 -0.00185
O11 0.00048 -0.00026 -0.00089
O12 0.00005 0.00060 -0.00274
O13 0.00037 -0.00006 -0.00198
O14 -0.00005 -0.00040 -0.00161
O15 0.00010 0.00077 -0.00280
O16 -0.00103 -0.00090 -0.00475
O17 0.00131 0.00095 -0.00230
O18 -0.00021 -0.00297 -0.00477
O19 0.00248 0.00019 0.00588
O20 0.00184 0.00150 -0.00561
O21 0.00050 -0.00341 -0.00472
O22 0.17062 -0.08384 0.16006
O23 -0.02627 -0.00734 -0.02094
O24 -0.00004 -0.00100 0.00024
O25 -0.00142 0.00094 -0.00541
O26 -0.00113 0.00022 0.00337
O27 0.00767 -0.01704 0.00723
O28 -0.00048 -0.00015 -0.00218
O29 0.00024 0.00005 -0.00182
O30 0.00221 0.00221 0.01941
O31 -0.01218 0.01451 0.00910
O32 0.00027 0.00229 -0.00155
O33 -0.00045 -0.00127 -0.00614
O34 0.00292 0.00470 0.01240
O35 -0.00732 0.03287 -0.00815
O36 0.00105 0.00136 -0.00407
Si1 -0.00073 -0.00054 0.00453
Si2 0.00131 0.00041 0.00532
Si3 0.00032 0.00045 0.00596
Si4 0.00042 0.00083 0.00523
Si5 0.00007 -0.00048 0.00676
Si6 -0.00013 0.00143 0.00790
Si7 -0.03339 0.05342 -0.07158
Si8 -0.00292 -0.01053 -0.01556
Si9 -0.00152 -0.00321 0.00710
Si10 -0.09201 0.01458 -0.09679
Si11 0.00034 -0.00176 0.00252
Si12 -0.00091 0.00262 -0.00436
Ge1 -0.00066 -0.00018 0.00441
Ge2 -0.00141 -0.00055 0.00542
Ge3 -0.00075 -0.00035 0.00616
Ge4 -0.00339 0.00197 0.01707
Sn1 0.00122 0.00171 0.00567
Sn2 -0.00567 -0.00828 -0.00218
Sn3 -0.00054 0.00453 -0.00406
Sn4 -0.00113 0.00031 0.00460

O23 moved by 0.01500 0.00000 0.00001; energy -69521.080133
O1 -0.00019 0.00004 -0.00024
O2 -0.00006 -0.00021 0.00001
O3 -0.00017 0.00028 0.00054
O4 0.00035 -0.00007 -0.00060
O5 -0.00004 0.00001 -0.00040
O6 0.00016 0.00001 -0.00042
O7 -0.00026 0.00007 -0.00036
O8 0.00024 0.00031 -0.00052
O9 0.00000 0.00046 -0.00054
O10 -0.00011 -0.00024 0.00030
O11 0.00002 -0.00049 0.00066
O12 -0.00042 0.00022 -0.00079
O13 0.00042 0.00044 -0.00036
O14 0.00013 -0.00010 0.00008
O15 -0.00046 0.00093 0.00078
O16 -0.00025 -0.00076 -0.00175
O17 0.00017 -0.00010 -0.00008
O18 -0.00114 -0.00058 0.00100
O19 0.00043 -0.00028 0.00053
O20 0.01669 0.00915 -0.01753
O21 -0.00091 -0.00653 -0.01129
O22 0.01492 0.00247 0.02738
O23 -0.12698 -0.03438 0.10814
O24 0.00061 0.00146 0.00162
O25 0.00100 -0.00384 0.01097
O26 -0.00062 -0.00006 0.00060
O27 0.01110 0.00222 -0.00165
O28 0.00056 -0.00076 -0.00088
O29 -0.00062 -0.00035 -0.00048
O30 0.00547 0.00173 -0.02297
O31 -0.00848 -0.01003 -0.00365
O32 0.00206 0.00180 -0.00034
O33 0.00201 -0.00189 -0.00330
O34 -0.00085 -0.00001 0.00028
O35 0.00138 -0.00162 0.00154
O36 0.00053 0.00094 -0.00314
Si1 0.00073 0.00112 -0.00128
Si2 0.00059 0.00050 0.00046
Si3 -0.00003 -0.00053 0.00119
Si4 -0.00021 0.00009 -0.00019
Si5 0.00074 -0.00039 0.00150
Si6 0.00131 0.00280 0.00646
Si7 -0.01796 0.00606 -0.00130
Si8 0.00173 0.00215 0.00030
Si9 -0.01344 0.00389 0.00312
Si10 0.04338 0.01804 0.02666
Si11 -0.00029 -0.00194 -0.00180
Si12 -0.00149 -0.00287 -0.00040
Ge1 -0.00037 0.00010 0.00008
Ge2 -0.00162 -0.00054 0.00070
Ge3 -0.00013 -0.00052 0.00063
Ge4 0.06855 0.01230 -0.11912
Sn1 0.00054 0.00139 0.00252
Sn2 0.00126 -0.00082 -0.00235
Sn3 0.00048 -0.00195 -0.00206
Sn4 -0.00050 0.00090 0.00174

O23 moved by -0.01500 0.00000 -0.00001; energy -69521.080137
O1 0.00004 -0.00007 0.00039
O2 -0.00029 -0.00033 0.00065
O3 -0.00015 0.00059 0.00113
O4 0.00052 0.00000 0.00000
O5 -0.00011 0.00021 0.00080
O6 -0.00003 0.00019 0.00096
O7 0.00001 -0.00020 0.00026
O8 -0.00003 0.00017 0.00011
O9 -0.00008 0.00075 0.00019
O10 0.00009 -0.00001 0.00084
O11 -0.00009 -0.00039 0.00153
O12 -0.00051 0.00021 -0.00024
O13 0.00045 0.00056 0.00014
O14 0.00004 -0.00008 0.00063
O15 0.00070 0.00009 0.00148
O16 -0.00012 -0.00071 -0.00074
O17 0.00009 -0.00024 0.00052
O18 -0.00071 -0.00070 0.00086
O19 -0.00031 0.00009 0.00030
O20 -0.01642 -0.00911 0.01677
O21 0.00052 0.00584 0.00949
O22 -0.01411 -0.00236 -0.02599
O23 0.12814 0.03589 -0.10186
O24 -0.00019 -0.00172 -0.00367
O25 -0.00054 0.00309 -0.01241
O26 0.00026 -0.00011 -0.00129
O27 -0.01099 -0.00168 0.00229
O28 -0.00111 0.00126 -0.00100
O29 0.00131 0.00049 -0.00058
O30 -0.00535 -0.00154 0.02359
O31 0.00820 0.00915 0.00389
O32 -0.00202 -0.00093 -0.00026
O33 -0.00069 -0.00091 0.00057
O34 0.00037 0.00141 0.00243
O35 -0.00190 0.00059 0.00149
O36 -0.00024 0.00046 0.00023
Si1 0.00022 0.00033 -0.00236
Si2 0.00064 0.00070 -0.00089
Si3 -0.00018 -0.00084 -0.00028
Si4 -0.00004 -0.00006 -0.00189
Si5 0.00100 -0.00039 -0.00006
Si6 -0.00162 -0.00292 -0.00091
Si7 0.01735 -0.00635 -0.00224
Si8 0.00011 -0.00164 0.00092
Si9 0.01092 -0.00398 -0.00324
Si10 -0.04449 -0.01904 -0.03060
Si11 0.00037 0.00052 0.00436
Si12 0.00138 0.00233 0.00229
Ge1 -0.00024 0.00002 -0.00112
Ge2 -0.00171 -0.00046 -0.00070
Ge3 -0.00004 -0.00041 -0.00091
Ge4 -0.06923 -0.01084 0.11644
Sn1 0.00194 0.00183 0.00185
Sn2 -0.00020 -0.00031 -0.00359
Sn3 0.00031 0.00059 -0.00134
Sn4 -0.00125 0.00096 0.00076

O23 moved by -0.00075 0.01498 0.00001; energy -69521.079878
O1 0.00024 -0.00018 0.00096
O2 -0.00047 -0.00039 0.00129
O3 -0.00024 0.00076 0.00203
O4 0.00066 0.00009 0.00053
O5 -0.00019 0.00042 0.00194
O6 -0.00016 0.00031 0.00205
O7 0.00022 -0.00015 0.00088
O8 -0.00023 0.00006 0.00064
O9 -0.00014 0.00099 0.00083
O10 0.00034 -0.00027 0.00134
O11 -0.00034 -0.00075 0.00194
O12 -0.00058 0.00018 0.00030
O13 0.00046 0.00066 0.00057
O14 0.00013 0.00008 0.00102
O15 0.00004 0.00127 0.00268
O16 0.00013 -0.00092 -0.00007
O17 -0.00008 -0.00022 0.00102
O18 -0.00142 -0.00130 0.00236
O19 -0.00379 0.00911 -0.00347
O20 0.00694 -0.00342 -0.01013
O21 -0.00709 0.00726 0.02170
O22 0.00663 -0.01151 0.00573
O23 -0.02883 -0.16358 -0.15954
O24 0.00185 0.00508 -0.00179
O25 0.00285 -0.00782 -0.00299
O26 0.00416 0.00700 -0.00389
O27 0.00028 0.00286 -0.00930
O28 -0.00130 0.00382 0.00027
O29 0.00164 0.00195 0.00079
O30 0.00141 -0.01009 -0.00238
O31 0.00093 0.04433 0.02794
O32 -0.00030 0.00389 -0.00146
O33 0.00072 -0.00175 -0.00300
O34 0.00150 0.00575 0.00418
O35 0.00024 -0.00176 -0.00032
O36 -0.00108 -0.00032 0.00305
Si1 0.00064 0.00129 -0.00409
Si2 0.00037 0.00053 -0.00212
Si3 -0.00028 -0.00113 -0.00165
Si4 -0.00014 -0.00013 -0.00303
Si5 0.00117 -0.00036 -0.00139
Si6 -0.00262 -0.00627 -0.00730
Si7 -0.00085 0.01242 0.00844
Si8 -0.00475 -0.02567 0.00347
Si9 -0.00231 -0.00099 0.00542
Si10 0.01645 0.11797 0.14087
Si11 0.00121 -0.00689 0.00037
Si12 -0.00247 -0.01472 0.00823
Ge1 -0.00019 -0.00005 -0.00223
Ge2 -0.00175 -0.00042 -0.00193
Ge3 0.00008 -0.00046 -0.00243
Ge4 0.00772 0.03290 -0.02313
Sn1 0.00210 0.00344 0.00098
Sn2 0.00063 -0.00207 -0.00320
Sn3 0.00043 -0.00124 -0.00370
Sn4 -0.00059 0.00041 0.00072

O23 moved by 0.00075 -0.01498 -0.00001; energy -69521.079872
O1 -0.00038 0.00015 -0.00079
O2 0.00012 -0.00015 -0.00060
O3 -0.00008 0.00012 -0.00033
O4 0.00021 -0.00016 -0.00111
O5 0.00004 -0.00019 -0.00149
O6 0.00028 -0.00010 -0.00147
O7 -0.00046 0.00002 -0.00096
O8 0.00044 0.00041 -0.00103
O9 0.00006 0.00022 -0.00116
O10 -0.00035 0.00002 -0.00017
O11 0.00026 -0.00013 0.00027
O12 -0.00035 0.00024 -0.00131
O13 0.00042 0.00034 -0.00077
O14 0.00004 -0.00026 -0.00029
O15 0.00020 -0.00025 -0.00039
O16 -0.00049 -0.00054 -0.00238
O17 0.00033 -0.00013 -0.00055
O18 -0.00045 -0.00001 -0.00048
O19 0.00383 -0.00923 0.00428
O20 -0.00691 0.00308 0.00977
O21 0.00682 -0.00789 -0.02355
O22 -0.00597 0.01141 -0.00489
O23 0.02830 0.16403 0.15148
O24 -0.00145 -0.00538 -0.00038
O25 -0.00235 0.00701 0.00174
O26 -0.00446 -0.00711 0.00315
O27 -0.00012 -0.00210 0.00981
O28 0.00074 -0.00332 -0.00216
O29 -0.00094 -0.00180 -0.00187
O30 -0.00133 0.01023 0.00280
O31 -0.00132 -0.04391 -0.02673
O32 0.00031 -0.00311 0.00086
O33 0.00061 -0.00106 0.00035
O34 -0.00192 -0.00427 -0.00138
O35 -0.00075 0.00076 0.00333
O36 0.00137 0.00173 -0.00596
Si1 0.00031 0.00017 0.00040
Si2 0.00085 0.00067 0.00164
Si3 0.00007 -0.00026 0.00251
Si4 -0.00011 0.00015 0.00090
Si5 0.00058 -0.00042 0.00278
Si6 0.00231 0.00611 0.01281
Si7 0.00031 -0.01275 -0.01191
Si8 0.00643 0.02586 -0.00223
Si9 -0.00013 0.00098 -0.00567
Si10 -0.01584 -0.11748 -0.13629
Si11 -0.00113 0.00554 0.00229
Si12 0.00243 0.01409 -0.00626
Ge1 -0.00041 0.00017 0.00116
Ge2 -0.00158 -0.00058 0.00189
Ge3 -0.00025 -0.00046 0.00210
Ge4 -0.00814 -0.03252 0.02569
Sn1 0.00037 -0.00024 0.00335
Sn2 0.00043 0.00091 -0.00278
Sn3 0.00036 -0.00009 0.00026
Sn4 -0.00115 0.00146 0.00175

O23 moved by -0.00082 -0.00146 0.01491; energy -69521.075389
O1 0.00200 -0.00092 0.00598
O2 -0.00209 -0.00114 0.00625
O3 -0.00047 0.00263 0.00773
O4 0.00235 0.00057 0.00464
O5 -0.00077 0.00196 0.01089
O6 -0.00133 0.00150 0.01179
O7 0.00207 -0.00123 0.00565
O8 -0.00206 -0.00088 0.00523
O9 -0.00069 0.00291 0.00612
O10 0.00176 0.00014 0.00564
O11 -0.00125 -0.00114 0.00655
O12 -0.00160 -0.00064 0.00439
O13 0.00056 0.00178 0.00411
O14 0.00013 0.00074 0.00480
O15 0.00207 0.00097 0.00958
O16 0.00206 -0.00081 0.00651
O17 -0.00274 -0.00288 0.00566
O18 -0.00208 -0.00152 0.00717
O19 -0.00303 0.00184 -0.00751
O20 -0.01924 -0.01326 0.01117
O21 -0.00994 0.02083 0.02257
O22 0.02306 0.00795 0.02177
O23 0.10641 -0.13987 -0.77239
O24 0.00331 -0.00056 -0.02224
O25 0.01671 -0.01444 0.03214
O26 0.00492 0.00222 -0.01091
O27 -0.00113 -0.01474 -0.01511
O28 -0.00266 0.00391 -0.00164
O29 0.00320 0.00233 -0.00108
O30 -0.02680 -0.00370 0.04964
O31 0.00176 0.03276 -0.00071
O32 -0.00104 -0.01113 -0.00218
O33 0.00639 -0.00419 0.00907
O34 0.00032 0.00245 -0.00044
O35 -0.00562 -0.00961 0.00688
O36 -0.00142 0.00071 0.00474
Si1 0.00071 0.00100 -0.01424
Si2 -0.00045 0.00095 -0.01249
Si3 -0.00109 -0.00332 -0.01184
Si4 -0.00032 -0.00148 -0.01471
Si5 0.00267 -0.00016 -0.01283
Si6 -0.00368 -0.01230 -0.01079
Si7 0.01355 0.03244 0.00517
Si8 -0.00486 -0.01471 0.01136
Si9 -0.01265 0.02066 -0.00813
Si10 0.02980 0.13112 0.31798
Si11 0.00002 0.00461 0.01580
Si12 -0.00335 0.00606 0.03410
Ge1 0.00048 0.00051 -0.01128
Ge2 -0.00220 -0.00040 -0.01221
Ge3 0.00094 -0.00010 -0.01420
Ge4 -0.11604 -0.03449 0.32400
Sn1 0.00058 0.00086 -0.00652
Sn2 0.00084 0.00425 -0.00843
Sn3 0.00218 -0.00470 -0.00720
Sn4 -0.00022 0.00368 -0.00597

O23 moved by 0.00082 0.00146 -0.01491; energy -69521.075324
O1 -0.00215 0.00090 -0.00584
O2 0.00175 0.00061 -0.00559
O3 0.00016 -0.00176 -0.00607
O4 -0.00148 -0.00063 -0.00524
O5 0.00062 -0.00175 -0.01050
O6 0.00147 -0.00129 -0.01128
O7 -0.00232 0.00110 -0.00576
O8 0.00228 0.00137 -0.00565
O9 0.00061 -0.00170 -0.00648
O10 -0.00178 -0.00040 -0.00451
O11 0.00119 0.00027 -0.00437
O12 0.00068 0.00107 -0.00543
O13 0.00031 -0.00078 -0.00434
O14 0.00004 -0.00092 -0.00410
O15 -0.00184 0.00004 -0.00734
O16 -0.00244 -0.00065 -0.00900
O17 0.00301 0.00254 -0.00522
O18 0.00024 0.00025 -0.00533
O19 0.00312 -0.00201 0.00833
O20 0.01967 0.01330 -0.01156
O21 0.00993 -0.02187 -0.02469
O22 -0.02209 -0.00762 -0.02073
O23 -0.12425 0.12253 0.78016
O24 -0.00289 0.00033 0.02032
O25 -0.01677 0.01403 -0.03452
O26 -0.00529 -0.00238 0.01023
O27 0.00125 0.01554 0.01545
O28 0.00214 -0.00346 -0.00022
O29 -0.00253 -0.00221 0.00004
O30 0.02619 0.00397 -0.04766
O31 -0.00204 -0.03374 0.00069
O32 0.00106 0.01205 0.00163
O33 -0.00515 0.00142 -0.01180
O34 -0.00081 -0.00108 0.00308
O35 0.00507 0.00856 -0.00389
O36 0.00171 0.00068 -0.00767
Si1 0.00023 0.00044 0.01062
Si2 0.00168 0.00026 0.01208
Si3 0.00089 0.00195 0.01278
Si4 0.00007 0.00151 0.01265
Si5 -0.00094 -0.00062 0.01430
Si6 0.00341 0.01225 0.01638
Si7 -0.01395 -0.03253 -0.00840
Si8 0.00672 0.01527 -0.01008
Si9 0.01040 -0.02091 0.00782
Si10 -0.02650 -0.11599 -0.29724
Si11 0.00006 -0.00603 -0.01337
Si12 0.00328 -0.00676 -0.03232
Ge1 -0.00108 -0.00039 0.01026
Ge2 -0.00113 -0.00060 0.01224
Ge3 -0.00111 -0.00083 0.01396
Ge4 0.13012 0.03821 -0.35249
Sn1 0.00191 0.00236 0.01092
Sn2 0.00019 -0.00535 0.00252
Sn3 -0.00137 0.00332 0.00383
Sn4 -0.00154 -0.00185 0.00848

O24 moved by 0.01500 0.00000 0.00001; energy -69521.080098
O1 -0.00028 0.00012 -0.00048
O2 0.00003 -0.00017 -0.00027
O3 -0.00012 0.00022 0.00018
O4 0.00025 -0.00013 -0.00076
O5 0.00001 -0.00008 -0.00090
O6 0.00019 -0.00004 -0.00083
O7 -0.00035 0.00007 -0.00061
O8 0.00032 0.00036 -0.00072
O9 0.00000 0.00036 -0.00073
O10 -0.00018 -0.00022 0.00004
O11 0.00006 -0.00041 0.00062
O12 -0.00036 0.00022 -0.00117
O13 0.00046 0.00043 -0.00054
O14 0.00008 -0.00018 -0.00010
O15 -0.00010 0.00049 0.00023
O16 -0.00077 -0.00038 -0.00191
O17 0.00001 -0.00005 0.00008
O18 -0.00081 -0.00043 0.00037
O19 0.00164 -0.00545 0.02047
O20 -0.00091 -0.00061 0.00124
O21 0.01023 -0.00159 0.00064
O22 0.00137 -0.00097 0.00070
O23 -0.00007 0.00181 0.00390
O24 -0.13295 -0.01263 0.11853
O25 0.00124 -0.00119 -0.00005
O26 0.02358 0.01564 -0.02813
O27 -0.00106 -0.00884 -0.01386
O28 0.01097 0.00176 0.02354
O29 0.00744 0.00240 -0.02429
O30 -0.00118 -0.00068 0.00025
O31 0.00211 0.00144 0.00046
O32 -0.00789 -0.01314 -0.00610
O33 -0.00024 -0.00236 -0.00225
O34 0.00182 0.00027 -0.00194
O35 0.00036 -0.00036 -0.00054
O36 0.00199 0.00025 -0.00142
Si1 0.00039 0.00077 -0.00073
Si2 0.00073 0.00053 0.00103
Si3 -0.00011 -0.00049 0.00176
Si4 -0.00004 0.00022 0.00029
Si5 0.00070 -0.00042 0.00202
Si6 -0.01833 0.00355 0.00195
Si7 0.00026 0.00375 0.00240
Si8 -0.01622 0.00251 0.00391
Si9 0.00105 0.00369 -0.00134
Si10 -0.00035 -0.00122 -0.00437
Si11 0.04225 0.00877 0.01303
Si12 0.07523 0.00505 -0.10569
Ge1 -0.00011 0.00039 0.00053
Ge2 -0.00167 -0.00059 0.00117
Ge3 -0.00020 -0.00052 0.00126
Ge4 -0.00210 -0.00139 -0.00187
Sn1 0.00194 0.00117 0.00301
Sn2 -0.00019 -0.00059 -0.00225
Sn3 0.00093 -0.00093 -0.00082
Sn4 -0.00106 -0.00018 0.00111

O24 moved by -0.01500 0.00000 -0.00001; energy -69521.080100
O1 0.00014 -0.00015 0.00065
O2 -0.00038 -0.00037 0.00096
O3 -0.00020 0.00066 0.00152
O4 0.00062 0.00007 0.00018
O5 -0.00016 0.00031 0.00135
O6 -0.00006 0.00025 0.00142
O7 0.00011 -0.00020 0.00053
O8 -0.00011 0.00012 0.00033
O9 -0.00008 0.00086 0.00040
O10 0.00016 -0.00004 0.00113
O11 -0.00014 -0.00047 0.00159
O12 -0.00058 0.00021 0.00016
O13 0.00042 0.00058 0.00034
O14 0.00010 0.00001 0.00083
O15 0.00035 0.00053 0.00207
O16 0.00041 -0.00108 -0.00054
O17 0.00024 -0.00030 0.00040
O18 -0.00105 -0.00086 0.00152
O19 -0.00164 0.00531 -0.01962
O20 0.00096 0.00036 -0.00163
O21 -0.01070 0.00121 -0.00242
O22 -0.00065 0.00098 0.00028
O23 -0.00088 -0.00153 -0.00268
O24 0.13186 0.01109 -0.12521
O25 -0.00081 0.00046 -0.00125
O26 -0.02419 -0.01618 0.02800
O27 0.00125 0.00963 0.01440
O28 -0.01159 -0.00134 -0.02577
O29 -0.00682 -0.00224 0.02302
O30 0.00120 0.00088 0.00024
O31 -0.00243 -0.00207 -0.00009
O32 0.00785 0.01412 0.00560
O33 0.00156 -0.00042 -0.00043
O34 -0.00231 0.00117 0.00469
O35 -0.00090 -0.00069 0.00356
O36 -0.00171 0.00114 -0.00148
Si1 0.00056 0.00069 -0.00296
Si2 0.00049 0.00067 -0.00151
Si3 -0.00010 -0.00090 -0.00090
Si4 -0.00020 -0.00020 -0.00242
Si5 0.00105 -0.00036 -0.00063
Si6 0.01807 -0.00359 0.00366
Si7 -0.00075 -0.00389 -0.00585
Si8 0.01811 -0.00222 -0.00271
Si9 -0.00356 -0.00391 0.00116
Si10 0.00028 0.00149 0.00265
Si11 -0.04177 -0.00882 -0.00778
Si12 -0.07371 -0.00561 0.10942
Ge1 -0.00049 -0.00027 -0.00161
Ge2 -0.00166 -0.00041 -0.00121
Ge3 0.00003 -0.00041 -0.00159
Ge4 0.00286 0.00262 0.00192
Sn1 0.00053 0.00204 0.00133
Sn2 0.00125 -0.00054 -0.00372
Sn3 -0.00013 -0.00043 -0.00261
Sn4 -0.00069 0.00204 0.00137

O24 moved by -0.00075 0.01498 0.00001; energy -69521.079867
O1 0.00016 -0.00003 0.00080
O2 -0.00041 -0.00039 0.00106
O3 -0.00019 0.00072 0.00165
O4 0.00071 -0.00019 0.00025
O5 -0.00017 0.00031 0.00149
O6 -0.00010 0.00030 0.00172
O7 0.00014 -0.00027 0.00063
O8 -0.00016 0.00013 0.00048
O9 -0.00015 0.00091 0.00072
O10 0.00013 0.00003 0.00127
O11 -0.00011 -0.00041 0.00172
O12 -0.00071 -0.00010 0.00013
O13 0.00050 0.00066 0.00037
O14 0.00009 -0.00001 0.00094
O15 0.00045 0.00020 0.00209
O16 -0.00047 0.00007 -0.00011
O17 -0.00041 -0.00075 0.00137
O18 -0.00096 -0.00051 0.00152
O19 0.00070 -0.01013 -0.00770
O20 0.00400 0.00626 -0.00347
O21 -0.00427 0.00314 -0.00950
O22 -0.00079 0.00350 0.00164
O23 0.00111 0.00538 0.00065
O24 -0.00524 -0.16369 -0.15453
O25 -0.00324 0.00837 -0.00376
O26 0.01311 -0.00320 -0.01495
O27 -0.00930 0.01087 0.03053
O28 0.00619 -0.01068 0.00549
O29 0.00295 -0.00994 -0.00545
O30 0.00149 0.00223 0.00164
O31 -0.00036 0.00399 -0.00094
O32 -0.00114 0.03960 0.02740
O33 0.00236 0.00305 0.00081
O34 -0.00040 0.00064 -0.00149
O35 -0.00190 -0.00155 0.00664
O36 0.00089 -0.00033 -0.00340
Si1 0.00053 0.00051 -0.00316
Si2 0.00050 0.00073 -0.00177
Si3 -0.00018 -0.00088 -0.00097
Si4 -0.00023 -0.00028 -0.00286
Si5 0.00112 -0.00046 -0.00099
Si6 -0.00236 0.01148 0.01219
Si7 -0.00176 -0.00759 -0.01232
Si8 -0.00037 -0.00292 0.00626
Si9 -0.00783 -0.02432 0.00214
Si10 0.00091 -0.00640 -0.00195
Si11 0.00456 0.10725 0.13251
Si12 0.00159 0.04876 -0.01358
Ge1 -0.00011 0.00060 -0.00222
Ge2 -0.00179 -0.00060 -0.00141
Ge3 0.00004 -0.00038 -0.00184
Ge4 -0.00208 -0.01440 0.00620
Sn1 0.00138 0.00011 0.00225
Sn2 0.00154 0.00161 -0.00384
Sn3 0.00070 -0.00132 -0.00180
Sn4 -0.00062 0.00032 -0.00054

O24 moved by 0.00075 -0.01498 -0.00001; energy -69521.079874
O1 -0.00030 0.00000 -0.00065
O2 0.00007 -0.00015 -0.00039
O3 -0.00013 0.00015 0.00003
O4 0.00016 0.00012 -0.00084
O5 0.00002 -0.00009 -0.00107
O6 0.00023 -0.00009 -0.00117
O7 -0.00039 0.00013 -0.00072
O8 0.00037 0.00035 -0.00088
O9 0.00007 0.00031 -0.00107
O10 -0.00015 -0.00028 -0.00012
O11 0.00004 -0.00047 0.00047
O12 -0.00022 0.00053 -0.00115
O13 0.00038 0.00034 -0.00058
O14 0.00009 -0.00017 -0.00022
O15 -0.00021 0.00082 0.00018
O16 0.00010 -0.00154 -0.00237
O17 0.00067 0.00042 -0.00092
O18 -0.00089 -0.00078 0.00035
O19 -0.00066 0.01008 0.00839
O20 -0.00401 -0.00655 0.00312
O21 0.00376 -0.00371 0.00781
O22 0.00152 -0.00348 -0.00065
O23 -0.00203 -0.00507 0.00067
O24 0.00489 0.16287 0.16084
O25 0.00372 -0.00917 0.00247
O26 -0.01347 0.00319 0.01421
O27 0.00929 -0.01010 -0.02976
O28 -0.00673 0.01130 -0.00729
O29 -0.00232 0.01013 0.00446
O30 -0.00147 -0.00203 -0.00114
O31 0.00007 -0.00452 0.00132
O32 0.00135 -0.03972 -0.02885
O33 -0.00109 -0.00589 -0.00357
O34 -0.00008 0.00079 0.00415
O35 0.00137 0.00049 -0.00361
O36 -0.00062 0.00169 0.00051
Si1 0.00041 0.00094 -0.00050
Si2 0.00072 0.00047 0.00132
Si3 -0.00003 -0.00049 0.00186
Si4 -0.00002 0.00031 0.00076
Si5 0.00062 -0.00032 0.00241
Si6 0.00210 -0.01147 -0.00663
Si7 0.00125 0.00747 0.00888
Si8 0.00213 0.00314 -0.00494
Si9 0.00549 0.02438 -0.00234
Si10 -0.00098 0.00660 0.00015
Si11 -0.00465 -0.10825 -0.13497
Si12 -0.00060 -0.04882 0.01264
Ge1 -0.00049 -0.00049 0.00117
Ge2 -0.00154 -0.00040 0.00140
Ge3 -0.00021 -0.00055 0.00155
Ge4 0.00277 0.01571 -0.00621
Sn1 0.00110 0.00314 0.00212
Sn2 -0.00047 -0.00272 -0.00210
Sn3 0.00010 -0.00005 -0.00160
Sn4 -0.00113 0.00151 0.00305

O24 moved by -0.00082 -0.00146 0.01491; energy -69521.074565
O1 0.00195 -0.00088 0.00603
O2 -0.00223 -0.00124 0.00664
O3 -0.00051 0.00258 0.00781
O4 0.00230 0.00018 0.00475
O5 -0.00086 0.00199 0.01158
O6 -0.00133 0.00162 0.01213
O7 0.00233 -0.00132 0.00616
O8 -0.00211 -0.00086 0.00540
O9 -0.00074 0.00317 0.00665
O10 0.00197 0.00055 0.00597
O11 -0.00130 -0.00127 0.00621
O12 -0.00168 -0.00063 0.00513
O13 0.00062 0.00160 0.00426
O14 0.00012 0.00109 0.00506
O15 0.00286 0.00056 0.01005
O16 0.00117 0.00006 0.00690
O17 -0.00143 -0.00117 0.00636
O18 -0.00390 -0.00385 0.00728
O19 0.02127 -0.01730 0.05115
O20 0.00533 0.00240 -0.01155
O21 0.00037 -0.01493 -0.01705
O22 -0.00249 0.00342 -0.00072
O23 0.00198 -0.00107 -0.02084
O24 0.13803 -0.12589 -0.88197
O25 -0.00258 0.00205 -0.00801
O26 -0.02917 -0.01854 0.01857
O27 -0.01379 0.02793 0.03106
O28 0.02289 0.00689 0.02417
O29 -0.02813 -0.00536 0.04393
O30 0.00344 0.00278 -0.00068
O31 -0.00090 -0.01378 -0.00217
O32 0.00045 0.03764 0.00290
O33 0.00147 0.00081 -0.00317
O34 0.00533 -0.00203 0.01403
O35 -0.00234 -0.00020 0.00872
O36 -0.00555 -0.00904 0.00416
Si1 0.00116 0.00128 -0.01377
Si2 -0.00050 0.00082 -0.01336
Si3 -0.00085 -0.00300 -0.01289
Si4 -0.00070 -0.00205 -0.01480
Si5 0.00286 -0.00045 -0.01333
Si6 0.01518 0.03319 0.00976
Si7 -0.00222 -0.01506 -0.01619
Si8 -0.01080 0.02520 -0.00963
Si9 -0.00891 -0.01741 0.01142
Si10 0.00067 0.00746 0.01442
Si11 0.00681 0.10830 0.31649
Si12 -0.11626 -0.02653 0.40146
Ge1 0.00023 0.00051 -0.01291
Ge2 -0.00229 -0.00034 -0.01249
Ge3 0.00088 0.00023 -0.01501
Ge4 -0.00216 0.00648 0.03360
Sn1 0.00159 0.00657 -0.00306
Sn2 0.00048 -0.00185 -0.01223
Sn3 0.00063 0.00232 -0.00959
Sn4 0.00138 -0.00364 -0.00479

O24 moved by 0.00082 0.00146 -0.01491; energy -69521.074661
O1 -0.00209 0.00085 -0.00584
O2 0.00188 0.00069 -0.00594
O3 0.00019 -0.00169 -0.00610
O4 -0.00142 -0.00024 -0.00531
O5 0.00071 -0.00176 -0.01111
O6 0.00146 -0.00141 -0.01152
O7 -0.00257 0.00118 -0.00623
O8 0.00231 0.00133 -0.00578
O9 0.00066 -0.00194 -0.00697
O10 -0.00198 -0.00081 -0.00479
O11 0.00123 0.00038 -0.00399
O12 0.00074 0.00105 -0.00613
O13 0.00026 -0.00059 -0.00446
O14 0.00006 -0.00126 -0.00432
O15 -0.00260 0.00045 -0.00774
O16 -0.00153 -0.00152 -0.00933
O17 0.00167 0.00081 -0.00586
O18 0.00204 0.00254 -0.00539
O19 -0.02069 0.01674 -0.04907
O20 -0.00528 -0.00265 0.01116
O21 -0.00076 0.01430 0.01559
O22 0.00317 -0.00335 0.00167
O23 -0.00295 0.00127 0.02192
O24 -0.12239 0.14207 0.86929
O25 0.00305 -0.00282 0.00673
O26 0.02852 0.01819 -0.01929
O27 0.01359 -0.02685 -0.03020
O28 -0.02375 -0.00672 -0.02621
O29 0.02952 0.00550 -0.04634
O30 -0.00338 -0.00255 0.00115
O31 0.00060 0.01309 0.00248
O32 -0.00046 -0.03658 -0.00310
O33 -0.00012 -0.00357 0.00056
O34 -0.00573 0.00342 -0.01129
O35 0.00181 -0.00084 -0.00567
O36 0.00587 0.01047 -0.00703
Si1 -0.00021 0.00017 0.01006
Si2 0.00172 0.00038 0.01285
Si3 0.00064 0.00161 0.01373
Si4 0.00045 0.00206 0.01264
Si5 -0.00111 -0.00033 0.01469
Si6 -0.01569 -0.03349 -0.00452
Si7 0.00168 0.01481 0.01268
Si8 0.01234 -0.02471 0.01102
Si9 0.00636 0.01714 -0.01168
Si10 -0.00071 -0.00718 -0.01598
Si11 -0.00803 -0.12456 -0.34015
Si12 0.10241 0.02492 -0.36327
Ge1 -0.00083 -0.00038 0.01180
Ge2 -0.00105 -0.00066 0.01242
Ge3 -0.00104 -0.00116 0.01465
Ge4 0.00292 -0.00504 -0.03346
Sn1 0.00091 -0.00339 0.00737
Sn2 0.00057 0.00072 0.00623
Sn3 0.00018 -0.00366 0.00615
Sn4 -0.00313 0.00554 0.00724

O25 moved by 0.01500 0.00000 0.00001; energy -69521.077314
O1 0.00044 -0.00012 0.00148
O2 -0.00056 -0.00045 0.00156
O3 -0.00023 0.00086 0.00224
O4 0.00104 -0.00006 0.00060
O5 -0.00022 0.00048 0.00235
O6 -0.00021 0.00038 0.00270
O7 0.00034 -0.00031 0.00115
O8 -0.00036 0.00000 0.00098
O9 -0.00019 0.00096 0.00109
O10 0.00037 -0.00004 0.00165
O11 -0.00029 -0.00060 0.00217
O12 -0.00075 -0.00020 0.00038
O13 0.00048 0.00096 0.00074
O14 0.00010 0.00013 0.00129
O15 0.00057 0.00059 0.00290
O16 0.00086 -0.00050 0.00093
O17 -0.00024 -0.00170 0.00133
O18 -0.00134 -0.00106 0.00224
O19 0.00016 -0.00044 0.00055
O20 0.08030 0.00212 -0.01499
O21 0.02078 -0.02440 -0.00584
O22 0.00164 0.00056 0.00227
O23 0.00021 0.00274 0.01775
O24 0.00124 -0.00357 -0.00418
O25 -0.50312 0.26597 -0.18870
O26 0.00000 -0.00058 -0.00047
O27 0.00034 -0.00061 0.00067
O28 0.00233 -0.00592 -0.00419
O29 -0.00227 -0.00369 -0.00289
O30 -0.00136 -0.00008 0.00281
O31 -0.00016 0.00220 0.00083
O32 0.00237 -0.01904 -0.00390
O33 0.04063 -0.02010 0.02805
O34 0.00009 0.00090 0.00238
O35 -0.00099 -0.00142 0.00294
O36 0.00425 0.00261 -0.00836
Si1 0.00059 0.00084 -0.00431
Si2 0.00038 0.00064 -0.00279
Si3 -0.00023 -0.00123 -0.00168
Si4 -0.00021 -0.00037 -0.00387
Si5 0.00116 -0.00024 -0.00218
Si6 0.00117 0.01199 0.02417
Si7 0.00059 0.00145 -0.00394
Si8 0.00038 -0.00054 -0.00017
Si9 0.19887 -0.14608 0.03029
Si10 -0.00081 -0.00632 -0.00799
Si11 -0.00330 0.01052 0.00409
Si12 -0.00096 0.00201 0.00199
Ge1 -0.00002 0.00060 -0.00253
Ge2 -0.00180 -0.00076 -0.00258
Ge3 0.00011 -0.00035 -0.00303
Ge4 0.16368 -0.06709 0.13482
Sn1 -0.00032 -0.00684 -0.00330
Sn2 0.00067 -0.00015 -0.00444
Sn3 0.00058 -0.00086 -0.00309
Sn4 -0.00678 0.00616 -0.00199

O25 moved by -0.01500 0.00000 -0.00001; energy -69521.077283
O1 -0.00058 0.00009 -0.00132
O2 0.00022 -0.00009 -0.00088
O3 -0.00009 0.00002 -0.00055
O4 -0.00017 0.00001 -0.00119
O5 0.00007 -0.00025 -0.00192
O6 0.00034 -0.00017 -0.00214
O7 -0.00059 0.00017 -0.00123
O8 0.00057 0.00047 -0.00138
O9 0.00011 0.00025 -0.00142
O10 -0.00039 -0.00022 -0.00049
O11 0.00022 -0.00028 0.00003
O12 -0.00019 0.00063 -0.00140
O13 0.00039 0.00004 -0.00095
O14 0.00008 -0.00031 -0.00057
O15 -0.00033 0.00043 -0.00062
O16 -0.00121 -0.00098 -0.00342
O17 0.00048 0.00137 -0.00088
O18 -0.00051 -0.00023 -0.00036
O19 -0.00008 0.00029 0.00025
O20 -0.08032 -0.00175 0.01536
O21 -0.02084 0.02310 0.00433
O22 -0.00094 -0.00055 -0.00131
O23 -0.00133 -0.00252 -0.01657
O24 -0.00081 0.00330 0.00206
O25 0.50836 -0.27799 0.17707
O26 -0.00032 0.00044 -0.00025
O27 -0.00018 0.00133 -0.00024
O28 -0.00284 0.00635 0.00232
O29 0.00292 0.00382 0.00184
O30 0.00140 0.00029 -0.00234
O31 -0.00014 -0.00282 -0.00047
O32 -0.00206 0.01950 0.00331
O33 -0.03994 0.01787 -0.03157
O34 -0.00055 0.00052 0.00034
O35 0.00046 0.00038 0.00008
O36 -0.00395 -0.00124 0.00543
Si1 0.00036 0.00061 0.00064
Si2 0.00084 0.00056 0.00233
Si3 0.00002 -0.00015 0.00256
Si4 -0.00004 0.00039 0.00176
Si5 0.00058 -0.00054 0.00359
Si6 -0.00140 -0.01198 -0.01854
Si7 -0.00111 -0.00164 0.00049
Si8 0.00139 0.00088 0.00143
Si9 -0.21697 0.16196 -0.03193
Si10 0.00074 0.00665 0.00633
Si11 0.00335 -0.01182 -0.00152
Si12 0.00086 -0.00261 -0.00002
Ge1 -0.00059 -0.00049 0.00147
Ge2 -0.00153 -0.00024 0.00256
Ge3 -0.00028 -0.00058 0.00273
Ge4 -0.15195 0.06349 -0.12318
Sn1 0.00269 0.01012 0.00770
Sn2 0.00039 -0.00098 -0.00151
Sn3 0.00022 -0.00050 -0.00032
Sn4 0.00514 -0.00438 0.00453

O25 moved by -0.00075 0.01498 0.00001; energy -69521.078898
O1 -0.00019 -0.00044 -0.00065
O2 0.00005 -0.00015 -0.00033
O3 -0.00013 0.00020 0.00004
O4 0.00013 0.00094 -0.00061
O5 0.00008 0.00001 -0.00098
O6 0.00023 -0.00010 -0.00112
O7 -0.00039 0.00008 -0.00070
O8 0.00033 0.00025 -0.00081
O9 0.00012 0.00028 -0.00131
O10 -0.00022 -0.00020 -0.00003
O11 0.00010 -0.00037 0.00050
O12 0.00009 0.00142 -0.00147
O13 0.00021 0.00040 -0.00040
O14 0.00009 -0.00022 -0.00016
O15 -0.00015 0.00051 0.00017
O16 0.00212 -0.00443 -0.00260
O17 0.00216 0.00209 -0.00194
O18 -0.00072 -0.00047 0.00023
O19 -0.00026 0.00072 0.00033
O20 -0.01768 -0.01563 0.00644
O21 -0.02137 0.02050 0.00256
O22 -0.00075 -0.00085 -0.00109
O23 -0.00399 -0.00754 -0.01557
O24 -0.00067 0.00880 0.00242
O25 0.30371 -0.27888 0.07895
O26 0.00004 0.00125 0.00006
O27 -0.00017 0.00145 -0.00074
O28 -0.00642 0.01207 -0.00024
O29 0.00375 0.01156 0.00035
O30 0.00082 0.00004 -0.00155
O31 0.00016 -0.00267 0.00051
O32 -0.02268 0.06057 -0.00038
O33 -0.01846 -0.00340 -0.01651
O34 -0.00038 0.00077 0.00114
O35 0.00028 0.00010 0.00041
O36 -0.00301 0.00048 0.00472
Si1 0.00041 0.00071 -0.00045
Si2 0.00074 0.00056 0.00118
Si3 -0.00033 -0.00103 0.00166
Si4 -0.00007 0.00026 0.00055
Si5 0.00065 -0.00004 0.00239
Si6 0.00005 -0.01996 -0.01758
Si7 -0.00077 -0.00070 0.00030
Si8 0.00125 -0.00026 -0.00018
Si9 -0.16673 0.17766 -0.00889
Si10 -0.00012 0.00608 0.00357
Si11 0.00358 -0.03296 0.00161
Si12 0.00058 -0.00463 0.00103
Ge1 -0.00036 -0.00203 0.00224
Ge2 -0.00144 0.00004 0.00079
Ge3 -0.00018 -0.00059 0.00145
Ge4 -0.05211 0.05930 -0.04336
Sn1 -0.00114 0.01025 0.00135
Sn2 0.00041 -0.00101 -0.00215
Sn3 0.00028 -0.00051 -0.00103
Sn4 -0.00152 -0.00029 0.00588

O25 moved by 0.00075 -0.01498 -0.00001; energy -69521.078960
O1 0.00004 0.00041 0.00081
O2 -0.00040 -0.00039 0.00101
O3 -0.00019 0.00067 0.00164
O4 0.00074 -0.00100 0.00002
O5 -0.00023 0.00021 0.00140
O6 -0.00010 0.00031 0.00168
O7 0.00014 -0.00022 0.00061
O8 -0.00012 0.00023 0.00041
O9 -0.00020 0.00093 0.00096
O10 0.00020 -0.00006 0.00118
O11 -0.00017 -0.00051 0.00170
O12 -0.00102 -0.00099 0.00045
O13 0.00067 0.00060 0.00019
O14 0.00009 0.00004 0.00087
O15 0.00039 0.00050 0.00210
O16 -0.00247 0.00295 0.00012
O17 -0.00191 -0.00244 0.00240
O18 -0.00113 -0.00082 0.00164
O19 0.00035 -0.00087 0.00049
O20 0.01756 0.01515 -0.00672
O21 0.02144 -0.02138 -0.00402
O22 0.00145 0.00087 0.00203
O23 0.00298 0.00789 0.01660
O24 0.00108 -0.00900 -0.00439
O25 -0.28974 0.26893 -0.07941
O26 -0.00039 -0.00140 -0.00075
O27 0.00032 -0.00069 0.00120
O28 0.00580 -0.01151 -0.00167
O29 -0.00301 -0.01140 -0.00145
O30 -0.00077 0.00017 0.00200
O31 -0.00046 0.00200 -0.00016
O32 0.02202 -0.05820 -0.00012
O33 0.01959 0.00046 0.01375
O34 -0.00008 0.00065 0.00158
O35 -0.00080 -0.00113 0.00260
O36 0.00333 0.00095 -0.00766
Si1 0.00053 0.00075 -0.00321
Si2 0.00048 0.00064 -0.00164
Si3 0.00011 -0.00035 -0.00076
Si4 -0.00018 -0.00024 -0.00265
Si5 0.00109 -0.00074 -0.00097
Si6 -0.00042 0.01978 0.02311
Si7 0.00025 0.00048 -0.00374
Si8 0.00052 0.00064 0.00142
Si9 0.15070 -0.17049 0.00751
Si10 0.00005 -0.00569 -0.00512
Si11 -0.00345 0.03144 0.00096
Si12 -0.00064 0.00401 0.00080
Ge1 -0.00024 0.00215 -0.00329
Ge2 -0.00189 -0.00104 -0.00080
Ge3 0.00001 -0.00034 -0.00175
Ge4 0.05355 -0.05708 0.04363
Sn1 0.00359 -0.00706 0.00299
Sn2 0.00065 -0.00013 -0.00380
Sn3 0.00052 -0.00084 -0.00238
Sn4 -0.00025 0.00220 -0.00340

O25 moved by -0.00082 -0.00146 0.01491; energy -69521.079577
O1 0.00115 -0.00047 0.00349
O2 -0.00118 -0.00073 0.00348
O3 -0.00034 0.00153 0.00443
O4 0.00170 0.00040 0.00217
O5 -0.00042 0.00107 0.00579
O6 -0.00063 0.00083 0.00638
O7 0.00106 -0.00067 0.00301
O8 -0.00102 -0.00035 0.00267
O9 -0.00035 0.00166 0.00301
O10 0.00097 0.00009 0.00330
O11 -0.00070 -0.00086 0.00381
O12 -0.00126 -0.00065 0.00196
O13 0.00043 0.00135 0.00209
O14 0.00012 0.00046 0.00272
O15 0.00121 0.00078 0.00566
O16 0.00220 -0.00136 0.00244
O17 -0.00302 -0.00307 0.00298
O18 -0.00201 -0.00174 0.00430
O19 0.00017 -0.00027 0.00042
O20 -0.00588 0.00739 -0.01478
O21 0.00488 -0.01074 -0.01639
O22 0.00361 0.00079 0.00557
O23 0.01161 -0.00116 0.03550
O24 0.00085 -0.00389 -0.00889
O25 -0.18535 0.08222 -0.20544
O26 0.00051 0.00033 -0.00105
O27 0.00033 -0.00268 0.00053
O28 -0.00143 -0.00203 -0.00685
O29 0.00075 0.00074 -0.00635
O30 -0.00291 -0.00082 0.00567
O31 0.00001 0.00541 0.00274
O32 0.00278 -0.00408 -0.01340
O33 0.03132 -0.01590 0.00997
O34 0.00063 0.00146 0.00410
O35 -0.00191 -0.00280 0.00499
O36 0.00274 0.00567 -0.00930
Si1 0.00078 0.00106 -0.00817
Si2 0.00002 0.00071 -0.00678
Si3 -0.00057 -0.00212 -0.00555
Si4 -0.00034 -0.00093 -0.00815
Si5 0.00164 -0.00010 -0.00654
Si6 0.00149 0.00166 0.02380
Si7 0.00111 0.00465 -0.00735
Si8 -0.00062 -0.00366 -0.00206
Si9 0.01519 -0.02015 0.06509
Si10 -0.00044 -0.01217 -0.01873
Si11 -0.00041 0.00258 0.01224
Si12 -0.00124 0.00355 0.00585
Ge1 -0.00002 0.00085 -0.00588
Ge2 -0.00177 -0.00079 -0.00651
Ge3 0.00043 -0.00019 -0.00757
Ge4 0.12611 -0.03453 0.13979
Sn1 -0.00419 -0.00398 -0.00071
Sn2 0.00091 0.00033 -0.00666
Sn3 0.00087 -0.00120 -0.00537
Sn4 0.00044 0.00652 -0.00142

O25 moved by 0.00082 0.00146 -0.01491; energy -69521.079616
O1 -0.00129 0.00043 -0.00331
O2 0.00083 0.00018 -0.00278
O3 0.00002 -0.00065 -0.00273
O4 -0.00083 -0.00047 -0.00275
O5 0.00027 -0.00084 -0.00533
O6 0.00076 -0.00061 -0.00579
O7 -0.00130 0.00054 -0.00308
O8 0.00122 0.00083 -0.00305
O9 0.00026 -0.00044 -0.00333
O10 -0.00098 -0.00034 -0.00213
O11 0.00062 -0.00002 -0.00159
O12 0.00033 0.00107 -0.00296
O13 0.00045 -0.00034 -0.00229
O14 0.00005 -0.00063 -0.00199
O15 -0.00096 0.00023 -0.00336
O16 -0.00259 -0.00007 -0.00487
O17 0.00328 0.00272 -0.00250
O18 0.00016 0.00044 -0.00241
O19 -0.00010 0.00011 0.00036
O20 0.00626 -0.00751 0.01422
O21 -0.00517 0.00999 0.01469
O22 -0.00284 -0.00075 -0.00455
O23 -0.01218 0.00122 -0.03319
O24 -0.00041 0.00358 0.00668
O25 0.17545 -0.07850 0.19996
O26 -0.00083 -0.00047 0.00029
O27 -0.00017 0.00334 -0.00013
O28 0.00091 0.00248 0.00499
O29 -0.00008 -0.00063 0.00531
O30 0.00289 0.00102 -0.00513
O31 -0.00030 -0.00595 -0.00238
O32 -0.00260 0.00448 0.01285
O33 -0.03045 0.01326 -0.01278
O34 -0.00109 -0.00003 -0.00139
O35 0.00137 0.00174 -0.00195
O36 -0.00246 -0.00429 0.00644
Si1 0.00017 0.00039 0.00447
Si2 0.00120 0.00049 0.00629
Si3 0.00036 0.00073 0.00639
Si4 0.00009 0.00095 0.00601
Si5 0.00011 -0.00068 0.00791
Si6 -0.00176 -0.00176 -0.01830
Si7 -0.00161 -0.00477 0.00388
Si8 0.00236 0.00396 0.00337
Si9 -0.01587 0.01844 -0.06497
Si10 0.00037 0.01228 0.01688
Si11 0.00046 -0.00378 -0.00960
Si12 0.00115 -0.00408 -0.00377
Ge1 -0.00058 -0.00072 0.00478
Ge2 -0.00156 -0.00021 0.00646
Ge3 -0.00059 -0.00073 0.00722
Ge4 -0.11736 0.03345 -0.13652
Sn1 0.00671 0.00714 0.00497
Sn2 0.00015 -0.00145 0.00069
Sn3 -0.00007 -0.00016 0.00195
Sn4 -0.00223 -0.00463 0.00384

O26 moved by 0.01500 0.00000 0.00001; energy -69521.077050
O1 -0.00046 0.00015 -0.00105
O2 0.00023 -0.00010 -0.00088
O3 -0.00007 0.00006 -0.00054
O4 0.00008 -0.00010 -0.00126
O5 0.00007 -0.00025 -0.00193
O6 0.00033 -0.00017 -0.00193
O7 -0.00059 0.00012 -0.00120
O8 0.00052 0.00045 -0.00125
O9 0.00009 0.00014 -0.00144
O10 -0.00050 -0.00009 -0.00040
O11 0.00030 -0.00017 0.00015
O12 -0.00024 0.00037 -0.00154
O13 0.00041 0.00027 -0.00093
O14 0.00005 -0.00039 -0.00051
O15 -0.00046 -0.00012 -0.00108
O16 -0.00049 -0.00083 -0.00277
O17 0.00051 0.00013 -0.00091
O18 -0.00050 0.00052 -0.00065
O19 0.10702 -0.00725 0.00769
O20 -0.00139 -0.00043 0.00110
O21 -0.00052 0.00171 0.00002
O22 -0.00280 0.00457 0.00173
O23 -0.00092 0.00441 0.00615
O24 0.02423 0.01463 -0.02764
O25 0.00039 -0.00017 0.00006
O26 -0.53918 -0.28176 0.20918
O27 0.00041 0.01978 0.01224
O28 -0.00235 -0.00020 -0.00322
O29 0.00260 0.00048 -0.00465
O30 0.00260 0.00576 0.00102
O31 0.01696 0.03280 -0.01257
O32 0.00088 -0.00395 -0.00163
O33 0.00035 -0.00169 -0.00180
O34 -0.00131 -0.00117 -0.01562
O35 -0.00141 -0.00121 0.00456
O36 0.00095 0.00187 -0.00278
Si1 0.00025 0.00028 0.00062
Si2 0.00091 0.00063 0.00223
Si3 0.00006 -0.00022 0.00293
Si4 -0.00005 0.00033 0.00136
Si5 0.00051 -0.00040 0.00334
Si6 -0.00165 -0.00258 0.00423
Si7 -0.00135 -0.00725 -0.01346
Si8 0.18164 0.06487 -0.14112
Si9 -0.00034 0.00246 -0.00032
Si10 0.00570 -0.01992 -0.00397
Si11 0.00056 0.00875 0.01795
Si12 0.20533 0.16524 -0.03408
Ge1 -0.00043 -0.00003 0.00173
Ge2 -0.00155 -0.00052 0.00235
Ge3 -0.00030 -0.00056 0.00268
Ge4 0.00153 -0.00285 -0.00507
Sn1 0.00114 0.00096 0.00342
Sn2 0.00040 0.00355 -0.00132
Sn3 0.00305 -0.00228 0.00031
Sn4 -0.00116 0.00133 0.00246

O26 moved by -0.01500 0.00000 -0.00001; energy -69521.077063
O1 0.00031 -0.00018 0.00120
O2 -0.00057 -0.00045 0.00155
O3 -0.00025 0.00081 0.00221
O4 0.00079 0.00003 0.00067
O5 -0.00022 0.00047 0.00235
O6 -0.00020 0.00038 0.00248
O7 0.00034 -0.00025 0.00111
O8 -0.00031 0.00003 0.00085
O9 -0.00017 0.00107 0.00110
O10 0.00047 -0.00017 0.00155
O11 -0.00037 -0.00071 0.00205
O12 -0.00069 0.00006 0.00051
O13 0.00047 0.00073 0.00072
O14 0.00013 0.00021 0.00123
O15 0.00070 0.00113 0.00335
O16 0.00013 -0.00064 0.00029
O17 -0.00025 -0.00048 0.00136
O18 -0.00135 -0.00180 0.00251
O19 -0.10694 0.00776 -0.00595
O20 0.00140 0.00017 -0.00145
O21 0.00008 -0.00225 -0.00162
O22 0.00356 -0.00458 -0.00075
O23 -0.00003 -0.00417 -0.00491
O24 -0.02353 -0.01439 0.02492
O25 0.00008 -0.00061 -0.00135
O26 0.53721 0.27109 -0.22303
O27 -0.00058 -0.01939 -0.01196
O28 0.00177 0.00069 0.00134
O29 -0.00188 -0.00033 0.00355
O30 -0.00262 -0.00564 -0.00053
O31 -0.01742 -0.03407 0.01328
O32 -0.00087 0.00474 0.00101
O33 0.00096 -0.00111 -0.00089
O34 0.00120 0.00256 0.01795
O35 0.00087 0.00016 -0.00154
O36 -0.00065 -0.00046 -0.00012
Si1 0.00070 0.00117 -0.00428
Si2 0.00032 0.00057 -0.00268
Si3 -0.00027 -0.00116 -0.00204
Si4 -0.00019 -0.00031 -0.00346
Si5 0.00123 -0.00037 -0.00192
Si6 0.00133 0.00243 0.00129
Si7 0.00084 0.00714 0.01012
Si8 -0.19296 -0.06993 0.15677
Si9 -0.00207 -0.00251 0.00010
Si10 -0.00583 0.02030 0.00222
Si11 -0.00043 -0.01007 -0.01520
Si12 -0.19081 -0.15018 0.03444
Ge1 -0.00017 0.00015 -0.00278
Ge2 -0.00178 -0.00047 -0.00236
Ge3 0.00012 -0.00037 -0.00297
Ge4 -0.00081 0.00415 0.00509
Sn1 0.00134 0.00225 0.00093
Sn2 0.00064 -0.00461 -0.00463
Sn3 -0.00219 0.00089 -0.00369
Sn4 -0.00058 0.00053 0.00003

O26 moved by -0.00075 0.01498 0.00001; energy -69521.079121
O1 -0.00024 0.00007 -0.00042
O2 -0.00001 -0.00019 -0.00023
O3 -0.00010 0.00030 0.00015
O4 0.00029 -0.00008 -0.00074
O5 -0.00001 -0.00006 -0.00078
O6 0.00019 0.00000 -0.00069
O7 -0.00032 -0.00011 -0.00059
O8 0.00029 0.00034 -0.00067
O9 0.00001 0.00039 -0.00074
O10 -0.00034 0.00002 0.00022
O11 0.00024 -0.00011 0.00064
O12 -0.00038 0.00025 -0.00099
O13 0.00043 0.00041 -0.00048
O14 0.00005 -0.00025 0.00002
O15 0.00068 -0.00087 0.00002
O16 -0.00037 -0.00067 -0.00189
O17 0.00022 -0.00017 -0.00025
O18 -0.00033 0.00020 0.00008
O19 0.00297 -0.01798 0.00566
O20 -0.00012 0.00339 0.00251
O21 -0.00059 0.00295 -0.00216
O22 -0.00480 0.01014 0.00089
O23 -0.00043 0.00697 0.00333
O24 0.01501 -0.00329 -0.01762
O25 -0.00029 0.00090 -0.00018
O26 -0.25516 -0.27700 0.06367
O27 0.01975 0.05240 0.02368
O28 -0.00117 -0.00108 -0.00260
O29 0.00132 -0.00011 -0.00334
O30 0.00566 0.01019 0.00202
O31 0.02487 0.03208 -0.01557
O32 0.00024 -0.00359 0.00014
O33 0.00049 -0.00131 -0.00042
O34 0.00405 -0.01414 -0.00854
O35 -0.00266 -0.00064 0.00764
O36 0.00086 0.00148 -0.00282
Si1 0.00038 0.00006 -0.00043
Si2 0.00082 0.00073 0.00079
Si3 -0.00003 -0.00046 0.00162
Si4 -0.00017 0.00001 -0.00015
Si5 0.00071 -0.00041 0.00188
Si6 -0.00114 -0.00066 0.00571
Si7 0.00093 -0.01896 -0.02636
Si8 0.03467 0.06781 -0.03365
Si9 0.00076 0.00002 -0.00351
Si10 0.00458 -0.02957 0.00076
Si11 0.00130 0.00915 0.01132
Si12 0.14693 0.17533 -0.01037
Ge1 -0.00035 0.00009 0.00049
Ge2 -0.00162 -0.00053 0.00106
Ge3 -0.00017 -0.00047 0.00117
Ge4 0.00021 -0.00814 -0.00136
Sn1 0.00109 0.00075 0.00273
Sn2 0.00154 0.00382 -0.00399
Sn3 0.00031 -0.00077 0.00184
Sn4 -0.00107 0.00134 0.00152

O26 moved by 0.00075 -0.01498 -0.00001; energy -69521.079158
O1 0.00010 -0.00010 0.00057
O2 -0.00034 -0.00035 0.00090
O3 -0.00022 0.00058 0.00153
O4 0.00058 0.00002 0.00015
O5 -0.00014 0.00028 0.00120
O6 -0.00006 0.00020 0.00124
O7 0.00007 -0.00002 0.00050
O8 -0.00008 0.00014 0.00026
O9 -0.00009 0.00082 0.00040
O10 0.00032 -0.00028 0.00093
O11 -0.00031 -0.00077 0.00156
O12 -0.00055 0.00018 -0.00004
O13 0.00045 0.00060 0.00027
O14 0.00013 0.00007 0.00069
O15 -0.00045 0.00188 0.00225
O16 0.00000 -0.00080 -0.00058
O17 0.00004 -0.00018 0.00070
O18 -0.00152 -0.00146 0.00178
O19 -0.00278 0.01761 -0.00487
O20 0.00016 -0.00368 -0.00293
O21 0.00014 -0.00352 0.00051
O22 0.00549 -0.01008 0.00013
O23 -0.00051 -0.00670 -0.00212
O24 -0.01437 0.00296 0.01537
O25 0.00075 -0.00167 -0.00112
O26 0.24266 0.26917 -0.06268
O27 -0.01894 -0.05025 -0.02277
O28 0.00061 0.00158 0.00073
O29 -0.00063 0.00025 0.00228
O30 -0.00559 -0.00996 -0.00145
O31 -0.02577 -0.03305 0.01621
O32 -0.00022 0.00443 -0.00073
O33 0.00082 -0.00149 -0.00229
O34 -0.00441 0.01568 0.01085
O35 0.00208 -0.00047 -0.00451
O36 -0.00057 -0.00009 -0.00008
Si1 0.00056 0.00139 -0.00323
Si2 0.00040 0.00047 -0.00124
Si3 -0.00018 -0.00092 -0.00072
Si4 -0.00007 0.00001 -0.00195
Si5 0.00103 -0.00037 -0.00045
Si6 0.00084 0.00055 -0.00017
Si7 -0.00142 0.01876 0.02260
Si8 -0.03234 -0.06643 0.03411
Si9 -0.00322 -0.00014 0.00333
Si10 -0.00463 0.02979 -0.00250
Si11 -0.00121 -0.01056 -0.00874
Si12 -0.13600 -0.17018 0.01132
Ge1 -0.00026 0.00003 -0.00153
Ge2 -0.00171 -0.00047 -0.00106
Ge3 0.00000 -0.00046 -0.00146
Ge4 0.00056 0.00946 0.00144
Sn1 0.00138 0.00247 0.00163
Sn2 -0.00047 -0.00481 -0.00193
Sn3 0.00056 -0.00067 -0.00524
Sn4 -0.00068 0.00052 0.00097

O26 moved by -0.00082 -0.00146 0.01491; energy -69521.078737
O1 0.00105 -0.00049 0.00332
O2 -0.00130 -0.00080 0.00381
O3 -0.00038 0.00152 0.00460
O4 0.00148 0.00015 0.00247
O5 -0.00048 0.00113 0.00631
O6 -0.00067 0.00091 0.00662
O7 0.00122 -0.00067 0.00328
O8 -0.00109 -0.00036 0.00283
O9 -0.00042 0.00194 0.00346
O10 0.00136 0.00015 0.00349
O11 -0.00089 -0.00103 0.00371
O12 -0.00113 -0.00028 0.00238
O13 0.00054 0.00117 0.00226
O14 0.00015 0.00073 0.00290
O15 0.00176 0.00161 0.00673
O16 0.00065 -0.00035 0.00319
O17 -0.00113 -0.00125 0.00354
O18 -0.00268 -0.00398 0.00478
O19 -0.01349 0.00718 -0.01906
O20 0.00137 0.00244 -0.00185
O21 0.00033 -0.00502 -0.00111
O22 0.00019 -0.00269 -0.00357
O23 0.00049 -0.00426 -0.01084
O24 -0.03024 -0.01640 0.01782
O25 0.00017 -0.00014 -0.00136
O26 0.27907 0.11965 -0.29040
O27 0.00063 -0.00534 -0.02075
O28 0.00142 -0.00060 0.00438
O29 -0.00198 -0.00137 0.00510
O30 -0.00017 -0.00210 -0.00397
O31 -0.01103 -0.01740 -0.00469
O32 -0.00012 0.00663 0.00259
O33 0.00157 -0.00053 0.00141
O34 -0.01877 0.00016 0.05232
O35 0.00263 0.00289 -0.00362
O36 -0.00149 -0.00189 0.00227
Si1 0.00107 0.00145 -0.00827
Si2 -0.00013 0.00063 -0.00732
Si3 -0.00061 -0.00206 -0.00663
Si4 -0.00047 -0.00110 -0.00806
Si5 0.00191 -0.00035 -0.00685
Si6 0.00087 0.00584 -0.00390
Si7 -0.00143 0.00147 0.01089
Si8 -0.16988 -0.05714 0.20531
Si9 -0.00228 -0.00599 -0.00255
Si10 -0.00191 0.01349 0.01142
Si11 0.00088 -0.00820 -0.01957
Si12 -0.02880 -0.03074 0.07431
Ge1 0.00013 0.00042 -0.00696
Ge2 -0.00201 -0.00045 -0.00680
Ge3 0.00046 -0.00006 -0.00821
Ge4 -0.00288 0.00440 0.01012
Sn1 0.00160 0.00270 -0.00153
Sn2 0.00055 -0.01164 -0.00821
Sn3 -0.00548 0.00587 -0.00883
Sn4 -0.00018 0.00018 -0.00277

O26 moved by 0.00082 0.00146 -0.01491; energy -69521.078804
O1 -0.00118 0.00045 -0.00315
O2 0.00095 0.00026 -0.00312
O3 0.00006 -0.00064 -0.00290
O4 -0.00060 -0.00022 -0.00304
O5 0.00033 -0.00090 -0.00585
O6 0.00080 -0.00070 -0.00603
O7 -0.00146 0.00053 -0.00335
O8 0.00130 0.00083 -0.00322
O9 0.00034 -0.00071 -0.00379
O10 -0.00137 -0.00041 -0.00232
O11 0.00081 0.00014 -0.00150
O12 0.00019 0.00071 -0.00338
O13 0.00034 -0.00017 -0.00246
O14 0.00003 -0.00091 -0.00216
O15 -0.00150 -0.00058 -0.00441
O16 -0.00101 -0.00111 -0.00564
O17 0.00138 0.00089 -0.00307
O18 0.00083 0.00266 -0.00289
O19 0.01319 -0.00726 0.01960
O20 -0.00135 -0.00272 0.00150
O21 -0.00078 0.00450 -0.00049
O22 0.00056 0.00266 0.00450
O23 -0.00145 0.00449 0.01208
O24 0.03127 0.01654 -0.02021
O25 0.00030 -0.00064 0.00009
O26 -0.26347 -0.11420 0.27969
O27 -0.00063 0.00556 0.02096
O28 -0.00196 0.00112 -0.00626
O29 0.00267 0.00152 -0.00616
O30 0.00017 0.00226 0.00439
O31 0.01053 0.01661 0.00495
O32 0.00014 -0.00580 -0.00317
O33 -0.00025 -0.00227 -0.00407
O34 0.01766 0.00127 -0.04790
O35 -0.00310 -0.00388 0.00652
O36 0.00177 0.00329 -0.00515
Si1 -0.00012 0.00001 0.00458
Si2 0.00135 0.00057 0.00683
Si3 0.00039 0.00068 0.00748
Si4 0.00022 0.00111 0.00592
Si5 -0.00017 -0.00043 0.00823
Si6 -0.00115 -0.00599 0.00940
Si7 0.00089 -0.00150 -0.01399
Si8 0.15745 0.05314 -0.19571
Si9 -0.00016 0.00592 0.00230
Si10 0.00184 -0.01317 -0.01312
Si11 -0.00081 0.00678 0.02212
Si12 0.02784 0.02910 -0.07167
Ge1 -0.00073 -0.00030 0.00587
Ge2 -0.00133 -0.00054 0.00675
Ge3 -0.00063 -0.00086 0.00787
Ge4 0.00363 -0.00309 -0.01016
Sn1 0.00087 0.00051 0.00586
Sn2 0.00050 0.01035 0.00224
Sn3 0.00619 -0.00716 0.00538
Sn4 -0.00156 0.00168 0.00523

O27 moved by 0.01500 0.00000 0.00001; energy -69521.080097
O1 -0.00018 0.00002 -0.00024
O2 -0.00005 -0.00020 -0.00002
O3 -0.00014 0.00029 0.00054
O4 0.00033 -0.00003 -0.00055
O5 -0.00003 0.00002 -0.00036
O6 0.00011 -0.00001 -0.00035
O7 -0.00026 0.00007 -0.00030
O8 0.00022 0.00029 -0.00050
O9 0.00000 0.00047 -0.00053
O10 0.00011 -0.00045 0.00011
O11 -0.00020 -0.00069 0.00103
O12 -0.00040 0.00027 -0.00080
O13 0.00043 0.00044 -0.00034
O14 0.00005 -0.00010 0.00003
O15 0.00020 0.00101 0.00069
O16 -0.00024 -0.00081 -0.00168
O17 0.00024 -0.00008 -0.00012
O18 -0.00076 -0.00075 0.00088
O19 0.02806 -0.03430 0.00714
O20 0.00009 -0.00034 0.00032
O21 0.00039 0.00045 0.00144
O22 0.00745 -0.02096 -0.00880
O23 0.01058 0.00100 0.00005
O24 -0.00096 -0.00950 -0.01585
O25 0.00049 -0.00062 -0.00041
O26 0.00038 0.01932 0.00219
O27 -0.13249 0.11738 0.03821
O28 -0.00144 0.00043 -0.00213
O29 0.00138 0.00070 -0.00173
O30 0.01154 0.02078 0.01322
O31 0.00399 -0.00376 0.00008
O32 0.00003 -0.00201 -0.00129
O33 0.00049 -0.00167 -0.00144
O34 0.00243 0.00131 0.00310
O35 -0.00722 -0.00098 -0.01303
O36 0.00026 0.00115 -0.00146
Si1 0.00021 0.00110 -0.00177
Si2 0.00072 0.00036 0.00059
Si3 -0.00007 -0.00058 0.00112
Si4 0.00016 0.00043 0.00001
Si5 0.00076 -0.00037 0.00146
Si6 -0.00061 -0.00221 0.00230
Si7 0.04335 0.00432 0.00511
Si8 -0.01827 0.00273 0.00086
Si9 -0.00026 0.00144 -0.00050
Si10 -0.01827 -0.00110 0.00240
Si11 0.00044 0.00138 0.00743
Si12 0.07362 -0.09654 -0.03618
Ge1 -0.00034 0.00000 0.00013
Ge2 -0.00163 -0.00050 0.00066
Ge3 -0.00017 -0.00054 0.00058
Ge4 -0.00214 0.00227 -0.00245
Sn1 0.00127 0.00151 0.00247
Sn2 -0.00370 -0.00306 -0.00147
Sn3 0.00109 0.00008 -0.00143
Sn4 -0.00099 0.00113 0.00163

O27 moved by -0.01500 0.00000 -0.00001; energy -69521.080088
O1 0.00003 -0.00006 0.00040
O2 -0.00030 -0.00034 0.00069
O3 -0.00018 0.00059 0.00115
O4 0.00054 -0.00003 -0.00003
O5 -0.00012 0.00020 0.00078
O6 0.00002 0.00021 0.00090
O7 0.00001 -0.00020 0.00021
O8 -0.00001 0.00019 0.00010
O9 -0.00008 0.00074 0.00019
O10 -0.00013 0.00019 0.00104
O11 0.00013 -0.00019 0.00118
O12 -0.00054 0.00015 -0.00022
O13 0.00045 0.00056 0.00012
O14 0.00013 -0.00007 0.00069
O15 0.00003 0.00002 0.00159
O16 -0.00013 -0.00066 -0.00080
O17 0.00002 -0.00026 0.00058
O18 -0.00109 -0.00055 0.00100
O19 -0.02766 0.03340 -0.00618
O20 -0.00005 0.00008 -0.00070
O21 -0.00083 -0.00101 -0.00308
O22 -0.00665 0.02117 0.00988
O23 -0.01151 -0.00050 0.00110
O24 0.00135 0.00918 0.01363
O25 -0.00003 -0.00015 -0.00089
O26 -0.00062 -0.01950 -0.00293
O27 0.13401 -0.11368 -0.03487
O28 0.00089 0.00007 0.00024
O29 -0.00069 -0.00055 0.00067
O30 -0.01145 -0.02029 -0.01248
O31 -0.00426 0.00312 0.00029
O32 -0.00001 0.00285 0.00070
O33 0.00082 -0.00113 -0.00125
O34 -0.00287 0.00012 -0.00033
O35 0.00687 -0.00010 0.01591
O36 0.00003 0.00025 -0.00144
Si1 0.00074 0.00036 -0.00190
Si2 0.00050 0.00083 -0.00104
Si3 -0.00014 -0.00080 -0.00023
Si4 -0.00040 -0.00041 -0.00210
Si5 0.00098 -0.00041 -0.00004
Si6 0.00032 0.00209 0.00323
Si7 -0.04417 -0.00578 -0.01083
Si8 0.01989 -0.00231 0.00044
Si9 -0.00218 -0.00154 0.00030
Si10 0.01818 0.00131 -0.00426
Si11 -0.00037 -0.00278 -0.00486
Si12 -0.07529 0.09450 0.03742
Ge1 -0.00026 0.00011 -0.00118
Ge2 -0.00170 -0.00050 -0.00067
Ge3 0.00000 -0.00038 -0.00087
Ge4 0.00288 -0.00098 0.00256
Sn1 0.00121 0.00171 0.00189
Sn2 0.00469 0.00186 -0.00451
Sn3 -0.00029 -0.00144 -0.00201
Sn4 -0.00075 0.00073 0.00086

O27 moved by -0.00075 0.01498 0.00001; energy -69521.076701
O1 0.00034 -0.00019 0.00131
O2 -0.00056 -0.00044 0.00152
O3 -0.00024 0.00104 0.00251
O4 0.00081 0.00000 0.00072
O5 -0.00024 0.00052 0.00245
O6 -0.00026 0.00041 0.00282
O7 0.00023 -0.00038 0.00096
O8 -0.00036 0.00000 0.00096
O9 -0.00019 0.00114 0.00124
O10 0.00011 -0.00017 0.00169
O11 -0.00019 -0.00033 0.00244
O12 -0.00071 0.00003 0.00060
O13 0.00048 0.00071 0.00077
O14 0.00011 -0.00017 0.00133
O15 0.00008 0.00009 0.00265
O16 0.00004 -0.00051 0.00043
O17 -0.00025 -0.00044 0.00153
O18 0.00035 0.00145 0.00254
O19 -0.03540 0.03033 -0.01124
O20 0.00214 0.00350 -0.00471
O21 0.00042 -0.00591 -0.00356
O22 -0.02698 0.04356 0.02147
O23 0.00092 0.00263 -0.01421
O24 -0.00887 0.01033 0.02753
O25 -0.00074 0.00064 -0.00363
O26 0.01912 0.05059 0.00013
O27 0.11642 -0.57632 -0.32585
O28 0.00205 -0.00024 0.00288
O29 -0.00208 -0.00151 0.00357
O30 0.02142 0.01749 0.01739
O31 -0.00035 0.02711 -0.00690
O32 0.00045 0.00792 0.00239
O33 0.00090 -0.00053 -0.00165
O34 -0.00313 0.00259 -0.01393
O35 -0.00347 -0.01545 0.01277
O36 -0.00072 -0.00099 0.00000
Si1 0.00051 0.00043 -0.00500
Si2 0.00041 0.00094 -0.00272
Si3 -0.00028 -0.00115 -0.00220
Si4 -0.00013 -0.00023 -0.00448
Si5 0.00129 -0.00041 -0.00221
Si6 0.00108 0.00544 0.00091
Si7 0.00223 0.13833 0.13491
Si8 -0.00738 -0.02921 0.03100
Si9 -0.00314 -0.00708 0.00211
Si10 0.01331 -0.02399 0.02271
Si11 -0.00094 -0.00754 -0.01652
Si12 -0.09203 0.32069 0.10265
Ge1 -0.00015 0.00019 -0.00303
Ge2 -0.00180 -0.00045 -0.00255
Ge3 0.00024 -0.00058 -0.00304
Ge4 -0.00064 0.00318 0.01709
Sn1 0.00148 0.00251 0.00110
Sn2 0.00301 0.00852 -0.00121
Sn3 0.00176 -0.00812 -0.00026
Sn4 -0.00045 0.00002 -0.00014

O27 moved by 0.00075 -0.01498 -0.00001; energy -69521.076560
O1 -0.00049 0.00016 -0.00116
O2 0.00022 -0.00010 -0.00085
O3 -0.00008 -0.00017 -0.00083
O4 0.00006 -0.00007 -0.00132
O5 0.00009 -0.00030 -0.00204
O6 0.00039 -0.00021 -0.00228
O7 -0.00048 0.00026 -0.00106
O8 0.00057 0.00048 -0.00137
O9 0.00011 0.00006 -0.00159
O10 -0.00012 -0.00011 -0.00056
O11 0.00011 -0.00057 -0.00025
O12 -0.00022 0.00040 -0.00163
O13 0.00040 0.00029 -0.00099
O14 0.00007 -0.00001 -0.00062
O15 0.00013 0.00099 -0.00037
O16 -0.00041 -0.00095 -0.00292
O17 0.00051 0.00010 -0.00108
O18 -0.00221 -0.00276 -0.00064
O19 0.03620 -0.03091 0.01222
O20 -0.00214 -0.00380 0.00434
O21 -0.00085 0.00539 0.00199
O22 0.02718 -0.04263 -0.01980
O23 -0.00189 -0.00245 0.01546
O24 0.00950 -0.01064 -0.02997
O25 0.00122 -0.00143 0.00235
O26 -0.01996 -0.05210 -0.00109
O27 -0.12862 0.60256 0.33002
O28 -0.00262 0.00075 -0.00480
O29 0.00280 0.00168 -0.00467
O30 -0.02126 -0.01750 -0.01655
O31 -0.00001 -0.02788 0.00731
O32 -0.00043 -0.00713 -0.00301
O33 0.00040 -0.00228 -0.00105
O34 0.00268 -0.00109 0.01686
O35 0.00320 0.01429 -0.01048
O36 0.00101 0.00240 -0.00290
Si1 0.00044 0.00107 0.00132
Si2 0.00081 0.00024 0.00230
Si3 0.00007 -0.00023 0.00311
Si4 -0.00010 0.00027 0.00242
Si5 0.00045 -0.00036 0.00366
Si6 -0.00139 -0.00563 0.00462
Si7 -0.00237 -0.13446 -0.12863
Si8 0.00930 0.02961 -0.03010
Si9 0.00070 0.00704 -0.00230
Si10 -0.01326 0.02448 -0.02446
Si11 0.00103 0.00619 0.01923
Si12 0.10358 -0.34957 -0.11394
Ge1 -0.00045 -0.00007 0.00200
Ge2 -0.00153 -0.00055 0.00256
Ge3 -0.00042 -0.00035 0.00277
Ge4 0.00141 -0.00182 -0.01715
Sn1 0.00099 0.00071 0.00326
Sn2 -0.00209 -0.00986 -0.00472
Sn3 -0.00096 0.00673 -0.00325
Sn4 -0.00130 0.00185 0.00264

O27 moved by -0.00082 -0.00146 0.01491; energy -69521.078353
O1 0.00113 -0.00053 0.00357
O2 -0.00139 -0.00090 0.00388
O3 -0.00030 0.00192 0.00445
O4 0.00153 0.00022 0.00264
O5 -0.00049 0.00118 0.00654
O6 -0.00066 0.00109 0.00725
O7 0.00121 -0.00126 0.00320
O8 -0.00119 -0.00041 0.00307
O9 -0.00045 0.00206 0.00366
O10 0.00037 0.00138 0.00439
O11 -0.00004 0.00023 0.00379
O12 -0.00114 -0.00028 0.00251
O13 0.00054 0.00117 0.00242
O14 0.00005 0.00023 0.00334
O15 0.00241 -0.00261 0.00540
O16 0.00085 -0.00051 0.00346
O17 -0.00123 -0.00136 0.00363
O18 -0.00104 0.00010 0.00258
O19 0.00010 0.00008 -0.01686
O20 0.00068 -0.00147 -0.00042
O21 0.00198 -0.00235 0.00431
O22 -0.00959 0.01711 -0.00670
O23 -0.00321 -0.00976 -0.01422
O24 -0.01272 0.02841 0.02954
O25 0.00077 -0.00141 -0.00009
O26 0.00998 0.01764 -0.01836
O27 0.03227 -0.27997 -0.39609
O28 0.00190 0.00123 0.00334
O29 -0.00122 -0.00054 0.00461
O30 0.01648 0.01910 -0.00343
O31 -0.00006 0.00542 -0.00800
O32 -0.00018 0.00690 0.00277
O33 0.00183 -0.00096 0.00212
O34 -0.00177 -0.00326 -0.01001
O35 -0.01636 0.00317 0.05133
O36 -0.00184 -0.00141 0.00314
Si1 0.00096 -0.00163 -0.00696
Si2 0.00020 0.00167 -0.00793
Si3 -0.00066 -0.00211 -0.00698
Si4 -0.00112 -0.00193 -0.01023
Si5 0.00202 -0.00040 -0.00746
Si6 0.00129 0.00084 -0.00553
Si7 0.00462 0.12930 0.25609
Si8 -0.00242 -0.00549 0.02185
Si9 -0.00276 -0.00202 -0.00343
Si10 0.00335 -0.00283 0.03498
Si11 -0.00210 -0.00826 -0.01607
Si12 -0.02858 0.06795 0.08823
Ge1 0.00015 0.00032 -0.00722
Ge2 -0.00200 -0.00040 -0.00730
Ge3 0.00055 0.00008 -0.00834
Ge4 -0.00410 0.00969 0.00210
Sn1 0.00161 0.00276 -0.00209
Sn2 0.00934 0.01313 -0.00708
Sn3 0.00070 -0.00099 -0.00052
Sn4 -0.00026 0.00067 -0.00285

O27 moved by 0.00082 0.00146 -0.01491; energy -69521.078428
O1 -0.00127 0.00050 -0.00340
O2 0.00104 0.00035 -0.00319
O3 -0.00002 -0.00103 -0.00275
O4 -0.00065 -0.00028 -0.00321
O5 0.00034 -0.00095 -0.00608
O6 0.00079 -0.00088 -0.00665
O7 -0.00145 0.00112 -0.00328
O8 0.00139 0.00088 -0.00346
O9 0.00037 -0.00083 -0.00398
O10 -0.00040 -0.00161 -0.00320
O11 -0.00002 -0.00110 -0.00158
O12 0.00020 0.00070 -0.00351
O13 0.00034 -0.00017 -0.00261
O14 0.00012 -0.00041 -0.00260
O15 -0.00215 0.00357 -0.00311
O16 -0.00121 -0.00095 -0.00591
O17 0.00148 0.00100 -0.00316
O18 -0.00081 -0.00137 -0.00072
O19 -0.00042 0.00018 0.01752
O20 -0.00066 0.00122 0.00006
O21 -0.00245 0.00180 -0.00598
O22 0.01024 -0.01684 0.00755
O23 0.00228 0.01001 0.01548
O24 0.01349 -0.02921 -0.03207
O25 -0.00030 0.00064 -0.00117
O26 -0.01020 -0.01744 0.01778
O27 -0.03287 0.26701 0.37896
O28 -0.00245 -0.00073 -0.00520
O29 0.00191 0.00069 -0.00567
O30 -0.01628 -0.01870 0.00379
O31 -0.00025 -0.00586 0.00830
O32 0.00020 -0.00610 -0.00336
O33 -0.00052 -0.00184 -0.00478
O34 0.00126 0.00465 0.01253
O35 0.01543 -0.00407 -0.04661
O36 0.00213 0.00280 -0.00602
Si1 -0.00001 0.00304 0.00329
Si2 0.00102 -0.00045 0.00744
Si3 0.00045 0.00073 0.00783
Si4 0.00086 0.00193 0.00807
Si5 -0.00027 -0.00038 0.00883
Si6 -0.00159 -0.00095 0.01103
Si7 -0.00441 -0.11578 -0.24427
Si8 0.00421 0.00560 -0.02024
Si9 0.00031 0.00193 0.00318
Si10 -0.00337 0.00301 -0.03658
Si11 0.00219 0.00686 0.01861
Si12 0.02856 -0.06930 -0.08516
Ge1 -0.00075 -0.00020 0.00613
Ge2 -0.00133 -0.00060 0.00724
Ge3 -0.00072 -0.00100 0.00800
Ge4 0.00488 -0.00842 -0.00215
Sn1 0.00087 0.00045 0.00642
Sn2 -0.00816 -0.01406 0.00114
Sn3 0.00011 -0.00038 -0.00283
Sn4 -0.00148 0.00120 0.00531

O28 moved by 0.01500 0.00000 0.00001; energy -69521.076698
O1 0.00050 -0.00031 0.00133
O2 -0.00048 -0.00039 0.00132
O3 -0.00022 0.00076 0.00192
O4 0.00044 0.00052 0.00039
O5 -0.00020 0.00047 0.00192
O6 -0.00013 0.00024 0.00219
O7 0.00025 -0.00025 0.00092
O8 -0.00037 -0.00011 0.00094
O9 0.00006 0.00067 0.00019
O10 0.00031 -0.00005 0.00144
O11 -0.00025 -0.00059 0.00192
O12 -0.00025 0.00044 0.00007
O13 0.00050 0.00101 0.00069
O14 0.00010 0.00010 0.00111
O15 0.00051 0.00057 0.00255
O16 -0.00131 0.00016 0.00141
O17 -0.00060 -0.00087 -0.00253
O18 -0.00137 -0.00113 0.00196
O19 0.00151 -0.00125 0.00431
O20 -0.00331 -0.00523 -0.00072
O21 0.00476 -0.02432 -0.01271
O22 0.00027 0.00013 0.00070
O23 0.00037 -0.00086 -0.00187
O24 0.01146 0.00693 0.02392
O25 0.00284 -0.00642 -0.00227
O26 -0.00224 -0.00107 0.00113
O27 -0.00109 0.00265 0.00258
O28 -0.58993 0.19495 -0.18997
O29 0.11598 0.00553 -0.00602
O30 0.00023 0.00018 0.00040
O31 -0.00002 -0.00171 0.00063
O32 0.02584 -0.03053 0.00889
O33 -0.00180 -0.00588 -0.00718
O34 0.00037 0.00061 0.00314
O35 -0.00059 -0.00065 0.00252
O36 -0.00374 -0.01390 0.00517
Si1 0.00058 0.00087 -0.00375
Si2 0.00043 0.00060 -0.00230
Si3 -0.00015 -0.00158 -0.00161
Si4 -0.00020 -0.00030 -0.00327
Si5 0.00097 0.00030 -0.00156
Si6 0.11247 -0.12338 0.03213
Si7 -0.00033 -0.00116 -0.00364
Si8 -0.00040 0.00193 -0.00186
Si9 0.00794 0.02113 0.00655
Si10 0.00002 0.00145 -0.00019
Si11 0.30991 -0.02864 0.14377
Si12 0.00707 -0.00085 -0.01193
Ge1 -0.00069 -0.00094 -0.00091
Ge2 -0.00209 -0.00051 -0.00301
Ge3 0.00007 -0.00040 -0.00243
Ge4 -0.00445 0.00828 0.00512
Sn1 0.00446 0.00508 0.00237
Sn2 0.00056 -0.00070 -0.00433
Sn3 0.00047 -0.00039 -0.00297
Sn4 0.00499 -0.00117 0.00142

O28 moved by -0.01500 0.00000 -0.00001; energy -69521.076836
O1 -0.00064 0.00028 -0.00116
O2 0.00013 -0.00015 -0.00063
O3 -0.00010 0.00012 -0.00022
O4 0.00043 -0.00059 -0.00096
O5 0.00005 -0.00024 -0.00147
O6 0.00026 -0.00003 -0.00160
O7 -0.00049 0.00011 -0.00099
O8 0.00057 0.00059 -0.00132
O9 -0.00014 0.00055 -0.00051
O10 -0.00032 -0.00021 -0.00027
O11 0.00017 -0.00030 0.00029
O12 -0.00069 -0.00001 -0.00109
O13 0.00038 -0.00001 -0.00089
O14 0.00008 -0.00028 -0.00038
O15 -0.00026 0.00044 -0.00026
O16 0.00094 -0.00164 -0.00386
O17 0.00082 0.00053 0.00305
O18 -0.00049 -0.00017 -0.00008
O19 -0.00142 0.00110 -0.00349
O20 0.00328 0.00492 0.00035
O21 -0.00485 0.02354 0.01096
O22 0.00045 -0.00011 0.00027
O23 -0.00131 0.00110 0.00306
O24 -0.01109 -0.00711 -0.02566
O25 -0.00232 0.00555 0.00098
O26 0.00189 0.00092 -0.00185
O27 0.00124 -0.00192 -0.00212
O28 0.56347 -0.20259 0.17536
O29 -0.11539 -0.00441 0.00462
O30 -0.00020 0.00002 0.00008
O31 -0.00027 0.00109 -0.00027
O32 -0.02532 0.03054 -0.00912
O33 0.00308 0.00304 0.00444
O34 -0.00083 0.00082 -0.00041
O35 0.00006 -0.00039 0.00051
O36 0.00433 0.01506 -0.00787
Si1 0.00037 0.00059 0.00005
Si2 0.00079 0.00060 0.00181
Si3 -0.00007 0.00019 0.00247
Si4 -0.00005 0.00032 0.00113
Si5 0.00078 -0.00108 0.00294
Si6 -0.11765 0.13308 -0.02878
Si7 -0.00018 0.00099 0.00017
Si8 0.00215 -0.00158 0.00311
Si9 -0.01023 -0.02096 -0.00668
Si10 -0.00008 -0.00119 -0.00152
Si11 -0.28016 0.02561 -0.12674
Si12 -0.00711 0.00026 0.01384
Ge1 0.00011 0.00108 -0.00018
Ge2 -0.00125 -0.00049 0.00296
Ge3 -0.00024 -0.00053 0.00209
Ge4 0.00517 -0.00685 -0.00506
Sn1 -0.00188 -0.00181 0.00197
Sn2 0.00050 -0.00042 -0.00164
Sn3 0.00034 -0.00097 -0.00045
Sn4 -0.00680 0.00299 0.00102

O28 moved by -0.00075 0.01498 0.00001; energy -69521.078407
O1 -0.00020 0.00081 0.00047
O2 -0.00021 -0.00031 0.00046
O3 -0.00015 0.00045 0.00105
O4 0.00093 -0.00169 -0.00074
O5 -0.00017 -0.00006 0.00027
O6 -0.00001 0.00024 0.00085
O7 -0.00006 -0.00012 0.00009
O8 0.00015 0.00040 -0.00003
O9 -0.00035 0.00069 0.00110
O10 0.00005 -0.00009 0.00076
O11 -0.00008 -0.00045 0.00129
O12 -0.00136 -0.00159 -0.00028
O13 0.00078 0.00075 -0.00042
O14 0.00008 0.00001 0.00049
O15 0.00020 0.00047 0.00136
O16 -0.00523 0.00749 -0.00026
O17 -0.00152 -0.00264 0.00536
O18 -0.00097 -0.00066 0.00112
O19 0.00046 -0.00083 0.00101
O20 0.00472 0.01040 -0.00237
O21 -0.02103 0.04621 0.02325
O22 0.00054 0.00043 0.00094
O23 -0.00154 0.00371 0.00479
O24 0.00109 -0.01145 0.00335
O25 -0.00605 0.01142 -0.00204
O26 -0.00049 -0.00136 -0.00149
O27 0.00033 -0.00027 0.00103
O28 0.23626 -0.34999 0.06285
O29 -0.00821 -0.01319 0.00089
O30 -0.00015 0.00023 0.00095
O31 -0.00021 0.00104 -0.00018
O32 -0.03125 0.02792 -0.01219
O33 0.00067 0.00771 0.00231
O34 -0.00008 0.00064 0.00106
O35 -0.00050 -0.00074 0.00197
O36 -0.00361 0.03130 -0.02691
Si1 0.00049 0.00072 -0.00221
Si2 0.00057 0.00059 -0.00054
Si3 0.00024 0.00026 0.00128
Si4 -0.00014 -0.00015 -0.00159
Si5 0.00096 -0.00107 -0.00001
Si6 -0.13794 0.23634 -0.03771
Si7 -0.00001 -0.00016 -0.00276
Si8 -0.00010 0.00051 0.00211
Si9 -0.00646 -0.03074 -0.00065
Si10 -0.00040 -0.00237 -0.00285
Si11 -0.02093 0.06685 -0.01422
Si12 0.00107 0.00320 0.00018
Ge1 0.00053 0.00490 -0.00341
Ge2 -0.00214 -0.00168 0.00035
Ge3 -0.00011 -0.00030 -0.00045
Ge4 0.00520 -0.02260 -0.00485
Sn1 -0.00596 -0.01206 0.00822
Sn2 0.00057 -0.00031 -0.00319
Sn3 0.00047 -0.00076 -0.00180
Sn4 0.00124 -0.00805 -0.00807

O28 moved by 0.00075 -0.01498 -0.00001; energy -69521.078490
O1 0.00005 -0.00084 -0.00033
O2 -0.00013 -0.00023 0.00021
O3 -0.00018 0.00042 0.00062
O4 -0.00006 0.00161 0.00014
O5 0.00002 0.00029 0.00014
O6 0.00014 -0.00003 -0.00031
O7 -0.00019 -0.00002 -0.00019
O8 0.00007 0.00008 -0.00037
O9 0.00027 0.00053 -0.00144
O10 -0.00007 -0.00016 0.00039
O11 0.00001 -0.00043 0.00091
O12 0.00042 0.00202 -0.00074
O13 0.00009 0.00024 0.00020
O14 0.00009 -0.00019 0.00022
O15 0.00003 0.00054 0.00091
O16 0.00487 -0.00895 -0.00223
O17 0.00179 0.00234 -0.00489
O18 -0.00088 -0.00062 0.00075
O19 -0.00041 0.00070 -0.00030
O20 -0.00466 -0.01061 0.00202
O21 0.01998 -0.04576 -0.02417
O22 0.00018 -0.00041 0.00004
O23 0.00056 -0.00342 -0.00345
O24 -0.00090 0.01108 -0.00589
O25 0.00647 -0.01215 0.00075
O26 0.00020 0.00125 0.00070
O27 -0.00015 0.00092 -0.00064
O28 -0.21851 0.33325 -0.05957
O29 0.00823 0.01299 -0.00189
O30 0.00017 -0.00004 -0.00046
O31 -0.00009 -0.00161 0.00054
O32 0.03192 -0.02728 0.01188
O33 0.00066 -0.01054 -0.00501
O34 -0.00039 0.00079 0.00162
O35 -0.00003 -0.00031 0.00104
O36 0.00360 -0.02936 0.02345
Si1 0.00045 0.00073 -0.00144
Si2 0.00066 0.00062 0.00010
Si3 -0.00045 -0.00162 -0.00038
Si4 -0.00011 0.00018 -0.00050
Si5 0.00078 0.00028 0.00144
Si6 0.12275 -0.22028 0.03885
Si7 -0.00050 0.00003 -0.00067
Si8 0.00186 -0.00024 -0.00078
Si9 0.00394 0.03055 0.00038
Si10 0.00033 0.00259 0.00108
Si11 0.01891 -0.06803 0.01577
Si12 -0.00127 -0.00376 0.00209
Ge1 -0.00113 -0.00476 0.00233
Ge2 -0.00119 0.00068 -0.00034
Ge3 -0.00006 -0.00063 0.00016
Ge4 -0.00442 0.02386 0.00480
Sn1 0.00838 0.01526 -0.00385
Sn2 0.00049 -0.00081 -0.00275
Sn3 0.00033 -0.00061 -0.00160
Sn4 -0.00296 0.00989 0.01063

O28 moved by -0.00082 -0.00146 0.01491; energy -69521.079835
O1 0.00065 -0.00030 0.00240
O2 -0.00103 -0.00068 0.00299
O3 -0.00030 0.00135 0.00383
O4 0.00107 -0.00020 0.00191
O5 -0.00037 0.00087 0.00491
O6 -0.00056 0.00079 0.00529
O7 0.00089 -0.00058 0.00255
O8 -0.00081 -0.00013 0.00216
O9 -0.00047 0.00178 0.00325
O10 0.00082 0.00010 0.00285
O11 -0.00058 -0.00080 0.00330
O12 -0.00089 0.00002 0.00141
O13 0.00061 0.00090 0.00167
O14 0.00011 0.00039 0.00233
O15 0.00113 0.00069 0.00493
O16 -0.00061 -0.00058 0.00237
O17 -0.00083 0.00226 0.00667
O18 -0.00205 -0.00186 0.00370
O19 0.00201 -0.00173 0.00624
O20 0.00089 -0.00063 -0.00378
O21 -0.00794 0.01881 -0.00605
O22 0.00058 0.00030 0.00172
O23 -0.00036 0.00104 -0.00026
O24 0.02426 0.00827 0.02455
O25 -0.00254 -0.00064 -0.00645
O26 -0.00228 -0.00166 0.00469
O27 -0.00106 0.00405 0.00457
O28 -0.17082 0.07375 -0.16993
O29 -0.00135 -0.00157 -0.01997
O30 0.00010 0.00006 0.00160
O31 -0.00028 -0.00218 0.00150
O32 0.01189 -0.01326 -0.00896
O33 -0.00283 -0.00502 -0.01265
O34 0.00079 0.00067 0.00602
O35 -0.00125 -0.00117 0.00422
O36 0.00686 -0.03252 0.00782
Si1 0.00076 0.00100 -0.00701
Si2 0.00013 0.00070 -0.00573
Si3 -0.00078 -0.00175 -0.00531
Si4 -0.00034 -0.00082 -0.00688
Si5 0.00194 -0.00076 -0.00525
Si6 0.02897 -0.05116 0.06947
Si7 -0.00008 -0.00166 -0.00690
Si8 0.00087 0.00352 -0.00680
Si9 0.00296 0.01061 0.01572
Si10 -0.00032 0.00127 -0.00247
Si11 0.09729 -0.01260 0.10331
Si12 0.00527 -0.00174 -0.01768
Ge1 0.00099 0.00152 -0.00656
Ge2 -0.00216 -0.00049 -0.00525
Ge3 0.00031 -0.00018 -0.00640
Ge4 0.00200 -0.00178 0.00557
Sn1 0.00732 0.00941 0.00226
Sn2 0.00071 -0.00076 -0.00648
Sn3 0.00054 -0.00011 -0.00508
Sn4 0.00017 -0.00483 0.00406

O28 moved by 0.00082 0.00146 -0.01491; energy -69521.079863
O1 -0.00079 0.00026 -0.00223
O2 0.00068 0.00014 -0.00230
O3 -0.00002 -0.00047 -0.00214
O4 -0.00020 0.00014 -0.00249
O5 0.00022 -0.00064 -0.00447
O6 0.00069 -0.00058 -0.00472
O7 -0.00114 0.00045 -0.00263
O8 0.00102 0.00060 -0.00255
O9 0.00039 -0.00056 -0.00359
O10 -0.00084 -0.00036 -0.00168
O11 0.00051 -0.00008 -0.00109
O12 -0.00004 0.00042 -0.00242
O13 0.00026 0.00010 -0.00187
O14 0.00007 -0.00057 -0.00161
O15 -0.00089 0.00032 -0.00264
O16 0.00027 -0.00091 -0.00483
O17 0.00113 -0.00268 -0.00635
O18 0.00019 0.00056 -0.00183
O19 -0.00192 0.00157 -0.00541
O20 -0.00086 0.00033 0.00341
O21 0.00755 -0.01942 0.00430
O22 0.00013 -0.00027 -0.00075
O23 -0.00058 -0.00080 0.00143
O24 -0.02317 -0.00824 -0.02616
O25 0.00302 -0.00015 0.00517
O26 0.00195 0.00152 -0.00539
O27 0.00121 -0.00332 -0.00413
O28 0.16721 -0.07298 0.16780
O29 0.00186 0.00167 0.01903
O30 -0.00007 0.00014 -0.00113
O31 -0.00002 0.00154 -0.00115
O32 -0.01173 0.01406 0.00826
O33 0.00416 0.00221 0.00999
O34 -0.00125 0.00075 -0.00330
O35 0.00072 0.00013 -0.00120
O36 -0.00677 0.03447 -0.01083
Si1 0.00019 0.00045 0.00333
Si2 0.00109 0.00050 0.00526
Si3 0.00058 0.00036 0.00618
Si4 0.00010 0.00084 0.00476
Si5 -0.00019 -0.00001 0.00665
Si6 -0.02899 0.05024 -0.06282
Si7 -0.00043 0.00148 0.00345
Si8 0.00090 -0.00316 0.00805
Si9 -0.00546 -0.01071 -0.01598
Si10 0.00026 -0.00100 0.00079
Si11 -0.09496 0.01100 -0.10167
Si12 -0.00533 0.00113 0.01958
Ge1 -0.00160 -0.00144 0.00551
Ge2 -0.00117 -0.00050 0.00521
Ge3 -0.00048 -0.00075 0.00608
Ge4 -0.00129 0.00323 -0.00548
Sn1 -0.00485 -0.00615 0.00205
Sn2 0.00035 -0.00036 0.00052
Sn3 0.00026 -0.00124 0.00166
Sn4 -0.00193 0.00675 -0.00157

O29 moved by 0.01500 0.00000 0.00001; energy -69521.076411
O1 -0.00034 0.00040 -0.00062
O2 0.00004 -0.00019 -0.00033
O3 -0.00012 0.00021 0.00013
O4 0.00061 -0.00083 -0.00094
O5 -0.00001 -0.00018 -0.00099
O6 0.00019 0.00002 -0.00090
O7 -0.00037 0.00005 -0.00069
O8 0.00041 0.00051 -0.00088
O9 -0.00017 0.00049 -0.00025
O10 -0.00022 -0.00018 0.00002
O11 0.00010 -0.00034 0.00057
O12 -0.00097 -0.00044 -0.00095
O13 0.00056 0.00029 -0.00078
O14 0.00008 -0.00020 -0.00013
O15 -0.00015 0.00047 0.00020
O16 -0.00033 0.00067 -0.00199
O17 0.00150 0.00087 0.00215
O18 -0.00062 -0.00030 0.00027
O19 -0.00137 0.00053 -0.00282
O20 0.00261 0.00507 0.00006
O21 0.01618 0.02200 0.01930
O22 0.00055 -0.00006 0.00059
O23 -0.00145 0.00138 0.00358
O24 0.00755 0.00286 -0.02945
O25 -0.00238 0.00288 -0.00005
O26 0.00209 0.00103 -0.00249
O27 0.00112 -0.00205 -0.00155
O28 0.11537 -0.00263 0.00382
O29 -0.62873 -0.27578 0.13587
O30 -0.00026 -0.00001 0.00041
O31 -0.00015 0.00135 0.00000
O32 0.00253 0.02060 -0.00583
O33 0.00189 0.00252 0.00157
O34 -0.00066 0.00086 -0.00015
O35 -0.00011 -0.00055 0.00093
O36 0.03470 0.02252 -0.01751
Si1 0.00040 0.00064 -0.00059
Si2 0.00073 0.00059 0.00115
Si3 -0.00004 0.00019 0.00225
Si4 -0.00007 0.00019 0.00035
Si5 0.00081 -0.00092 0.00210
Si6 0.30901 0.12798 0.01703
Si7 -0.00013 0.00097 -0.00066
Si8 0.00147 -0.00174 0.00290
Si9 -0.00678 -0.01188 -0.00401
Si10 -0.00013 -0.00147 -0.00242
Si11 0.14934 0.09595 -0.12489
Si12 -0.00442 0.00229 0.01028
Ge1 0.00017 0.00168 -0.00199
Ge2 -0.00172 -0.00100 0.00183
Ge3 -0.00020 -0.00047 0.00139
Ge4 0.00820 -0.01181 -0.00601
Sn1 -0.00515 -0.00256 0.00356
Sn2 0.00054 -0.00035 -0.00204
Sn3 0.00039 -0.00097 -0.00083
Sn4 -0.00209 -0.00111 0.00041

O29 moved by -0.01500 0.00000 -0.00001; energy -69521.076526
O1 0.00020 -0.00043 0.00077
O2 -0.00038 -0.00035 0.00100
O3 -0.00021 0.00066 0.00155
O4 0.00026 0.00076 0.00034
O5 -0.00014 0.00041 0.00141
O6 -0.00006 0.00019 0.00145
O7 0.00013 -0.00018 0.00060
O8 -0.00020 -0.00003 0.00048
O9 0.00009 0.00073 -0.00009
O10 0.00020 -0.00007 0.00113
O11 -0.00017 -0.00054 0.00162
O12 0.00003 0.00086 -0.00006
O13 0.00031 0.00071 0.00057
O14 0.00010 0.00002 0.00085
O15 0.00038 0.00055 0.00207
O16 -0.00003 -0.00212 -0.00049
O17 -0.00124 -0.00123 -0.00170
O18 -0.00123 -0.00099 0.00160
O19 0.00143 -0.00068 0.00360
O20 -0.00254 -0.00527 -0.00043
O21 -0.01660 -0.02219 -0.02056
O22 0.00017 0.00008 0.00038
O23 0.00049 -0.00110 -0.00233
O24 -0.00672 -0.00314 0.02713
O25 0.00282 -0.00364 -0.00123
O26 -0.00238 -0.00115 0.00173
O27 -0.00095 0.00273 0.00195
O28 -0.11599 0.00225 -0.00519
O29 0.60449 0.27086 -0.14877
O30 0.00028 0.00021 0.00007
O31 -0.00014 -0.00194 0.00035
O32 -0.00214 -0.01934 0.00522
O33 -0.00056 -0.00526 -0.00419
O34 0.00019 0.00057 0.00284
O35 -0.00042 -0.00049 0.00208
O36 -0.03388 -0.02053 0.01420
Si1 0.00055 0.00081 -0.00307
Si2 0.00050 0.00061 -0.00160
Si3 -0.00016 -0.00156 -0.00135
Si4 -0.00018 -0.00016 -0.00245
Si5 0.00094 0.00014 -0.00068
Si6 -0.27860 -0.11501 -0.00969
Si7 -0.00038 -0.00113 -0.00277
Si8 0.00029 0.00206 -0.00160
Si9 0.00425 0.01165 0.00368
Si10 0.00007 0.00171 0.00070
Si11 -0.15624 -0.10578 0.13722
Si12 0.00433 -0.00286 -0.00819
Ge1 -0.00079 -0.00156 0.00093
Ge2 -0.00161 0.00000 -0.00184
Ge3 0.00003 -0.00045 -0.00168
Ge4 -0.00738 0.01306 0.00601
Sn1 0.00751 0.00570 0.00081
Sn2 0.00052 -0.00078 -0.00390
Sn3 0.00041 -0.00039 -0.00257
Sn4 0.00038 0.00301 0.00208

O29 moved by -0.00075 0.01498 0.00001; energy -69521.079412
O1 -0.00049 0.00092 -0.00057
O2 -0.00004 -0.00025 -0.00011
O3 -0.00012 0.00029 0.00040
O4 0.00057 -0.00166 -0.00078
O5 -0.00012 -0.00021 -0.00052
O6 0.00012 0.00011 -0.00047
O7 -0.00028 -0.00001 -0.00046
O8 0.00033 0.00055 -0.00068
O9 -0.00026 0.00076 0.00034
O10 -0.00015 -0.00015 0.00021
O11 0.00006 -0.00036 0.00075
O12 -0.00107 -0.00116 -0.00025
O13 0.00085 0.00009 -0.00078
O14 0.00008 -0.00015 0.00002
O15 -0.00004 0.00045 0.00050
O16 -0.00488 0.00509 -0.00118
O17 0.00057 -0.00061 0.00317
O18 -0.00072 -0.00041 0.00048
O19 -0.00020 -0.00016 -0.00070
O20 0.00546 0.00870 -0.00151
O21 0.02214 0.01374 0.01860
O22 0.00043 0.00022 0.00053
O23 -0.00085 0.00192 0.00292
O24 0.00223 -0.01016 -0.00608
O25 -0.00338 0.01075 0.00093
O26 0.00014 -0.00027 -0.00172
O27 0.00066 -0.00110 -0.00044
O28 -0.00122 -0.01236 -0.00379
O29 -0.23968 -0.23593 0.11056
O30 -0.00009 0.00021 0.00036
O31 -0.00026 0.00089 -0.00037
O32 0.01754 0.05071 -0.01742
O33 0.00049 0.00634 0.00378
O34 -0.00041 0.00066 0.00029
O35 -0.00020 -0.00051 0.00122
O36 0.02652 0.00955 -0.01413
Si1 0.00043 0.00063 -0.00101
Si2 0.00069 0.00062 0.00070
Si3 0.00023 0.00081 0.00145
Si4 -0.00009 0.00009 -0.00013
Si5 0.00100 -0.00133 0.00163
Si6 0.08377 0.08776 0.00431
Si7 -0.00015 0.00017 -0.00136
Si8 0.00078 -0.00022 0.00296
Si9 -0.00721 -0.02852 -0.00652
Si10 -0.00007 -0.00171 -0.00177
Si11 0.09150 0.12301 -0.08921
Si12 -0.00120 0.00149 0.00539
Ge1 -0.00001 0.00309 -0.00309
Ge2 -0.00218 -0.00120 0.00207
Ge3 -0.00017 -0.00040 0.00085
Ge4 0.00303 -0.01689 -0.00722
Sn1 0.00342 -0.00807 0.00467
Sn2 0.00052 -0.00037 -0.00239
Sn3 0.00040 -0.00084 -0.00108
Sn4 0.00160 -0.00464 -0.00336

O29 moved by 0.00075 -0.01498 -0.00001; energy -69521.079397
O1 0.00034 -0.00095 0.00073
O2 -0.00030 -0.00029 0.00078
O3 -0.00020 0.00059 0.00129
O4 0.00029 0.00159 0.00019
O5 -0.00003 0.00043 0.00095
O6 0.00001 0.00010 0.00103
O7 0.00003 -0.00013 0.00038
O8 -0.00013 -0.00007 0.00028
O9 0.00018 0.00045 -0.00067
O10 0.00013 -0.00011 0.00095
O11 -0.00013 -0.00052 0.00145
O12 0.00014 0.00158 -0.00076
O13 0.00003 0.00090 0.00057
O14 0.00010 -0.00003 0.00070
O15 0.00027 0.00057 0.00178
O16 0.00450 -0.00655 -0.00130
O17 -0.00032 0.00028 -0.00271
O18 -0.00113 -0.00088 0.00139
O19 0.00026 0.00002 0.00146
O20 -0.00550 -0.00904 0.00116
O21 -0.02224 -0.01442 -0.01994
O22 0.00029 -0.00020 0.00044
O23 -0.00010 -0.00167 -0.00167
O24 -0.00168 0.00998 0.00366
O25 0.00387 -0.01151 -0.00218
O26 -0.00044 0.00016 0.00096
O27 -0.00049 0.00178 0.00085
O28 0.00042 0.01308 0.00191
O29 0.24404 0.23879 -0.11657
O30 0.00011 -0.00001 0.00012
O31 -0.00003 -0.00148 0.00073
O32 -0.01797 -0.05091 0.01747
O33 0.00080 -0.00917 -0.00650
O34 -0.00006 0.00076 0.00240
O35 -0.00033 -0.00053 0.00179
O36 -0.02596 -0.00820 0.01108
Si1 0.00052 0.00082 -0.00266
Si2 0.00054 0.00058 -0.00116
Si3 -0.00044 -0.00218 -0.00057
Si4 -0.00015 -0.00007 -0.00197
Si5 0.00074 0.00054 -0.00022
Si6 -0.08270 -0.08891 0.00101
Si7 -0.00036 -0.00032 -0.00208
Si8 0.00098 0.00053 -0.00167
Si9 0.00484 0.02852 0.00635
Si10 0.00001 0.00196 0.00003
Si11 -0.09649 -0.12533 0.09644
Si12 0.00109 -0.00206 -0.00329
Ge1 -0.00060 -0.00298 0.00202
Ge2 -0.00115 0.00020 -0.00209
Ge3 0.00000 -0.00053 -0.00115
Ge4 -0.00235 0.01829 0.00719
Sn1 -0.00086 0.01132 -0.00033
Sn2 0.00053 -0.00075 -0.00356
Sn3 0.00040 -0.00052 -0.00233
Sn4 -0.00336 0.00646 0.00584

O29 moved by -0.00082 -0.00146 0.01491; energy -69521.078828
O1 0.00078 -0.00083 0.00253
O2 -0.00110 -0.00071 0.00314
O3 -0.00034 0.00144 0.00396
O4 0.00097 0.00054 0.00171
O5 -0.00053 0.00102 0.00554
O6 -0.00053 0.00075 0.00536
O7 0.00095 -0.00061 0.00270
O8 -0.00086 -0.00031 0.00214
O9 -0.00015 0.00182 0.00239
O10 0.00084 0.00011 0.00293
O11 -0.00059 -0.00081 0.00337
O12 -0.00078 0.00066 0.00284
O13 0.00024 0.00066 0.00199
O14 0.00011 0.00036 0.00242
O15 0.00118 0.00067 0.00511
O16 0.00285 -0.00343 0.00147
O17 0.00230 0.00206 0.00061
O18 -0.00207 -0.00188 0.00381
O19 0.00261 -0.00153 0.00625
O20 -0.00035 -0.00030 -0.00370
O21 0.01135 0.01414 -0.00605
O22 0.00053 0.00046 0.00182
O23 -0.00032 0.00120 -0.00025
O24 -0.02436 -0.00551 0.04508
O25 -0.00159 -0.00092 -0.00672
O26 -0.00444 -0.00314 0.00504
O27 -0.00124 0.00471 0.00588
O28 -0.01262 0.00281 -0.02073
O29 0.21004 0.16496 -0.27710
O30 0.00016 0.00015 0.00171
O31 -0.00027 -0.00208 0.00148
O32 -0.00839 -0.02572 -0.00477
O33 -0.00247 -0.00607 -0.01417
O34 0.00090 0.00065 0.00602
O35 -0.00136 -0.00124 0.00452
O36 -0.03087 -0.01959 0.00319
Si1 0.00076 0.00098 -0.00721
Si2 0.00011 0.00074 -0.00601
Si3 0.00022 -0.00153 -0.00620
Si4 -0.00035 -0.00079 -0.00705
Si5 0.00171 -0.00025 -0.00530
Si6 -0.00349 -0.01372 0.06295
Si7 -0.00011 -0.00196 -0.00749
Si8 0.00027 0.00347 -0.00640
Si9 0.00354 0.01092 0.01657
Si10 -0.00030 0.00097 -0.00260
Si11 -0.14871 -0.12438 0.19969
Si12 0.00390 -0.00155 -0.01808
Ge1 -0.00171 -0.00245 -0.00563
Ge2 -0.00148 0.00020 -0.00555
Ge3 0.00040 -0.00025 -0.00679
Ge4 0.00327 -0.00582 0.00568
Sn1 -0.00085 0.01150 0.00324
Sn2 0.00074 -0.00066 -0.00663
Sn3 0.00055 -0.00013 -0.00518
Sn4 0.00094 0.00021 0.00649

O29 moved by 0.00082 0.00146 -0.01491; energy -69521.078894
O1 -0.00092 0.00080 -0.00235
O2 0.00075 0.00016 -0.00244
O3 0.00001 -0.00055 -0.00226
O4 -0.00010 -0.00060 -0.00228
O5 0.00038 -0.00079 -0.00508
O6 0.00065 -0.00053 -0.00477
O7 -0.00119 0.00047 -0.00277
O8 0.00106 0.00078 -0.00252
O9 0.00007 -0.00060 -0.00271
O10 -0.00086 -0.00037 -0.00176
O11 0.00052 -0.00008 -0.00116
O12 -0.00015 -0.00024 -0.00387
O13 0.00064 0.00034 -0.00218
O14 0.00007 -0.00053 -0.00168
O15 -0.00094 0.00034 -0.00280
O16 -0.00322 0.00197 -0.00392
O17 -0.00207 -0.00243 -0.00012
O18 0.00021 0.00058 -0.00192
O19 -0.00249 0.00136 -0.00538
O20 0.00036 -0.00001 0.00331
O21 -0.01179 -0.01473 0.00425
O22 0.00017 -0.00044 -0.00086
O23 -0.00061 -0.00095 0.00140
O24 0.02395 0.00513 -0.04573
O25 0.00208 0.00008 0.00542
O26 0.00404 0.00295 -0.00570
O27 0.00138 -0.00393 -0.00539
O28 0.01157 -0.00222 0.01861
O29 -0.19400 -0.15455 0.26797
O30 -0.00013 0.00005 -0.00124
O31 -0.00003 0.00143 -0.00113
O32 0.00831 0.02624 0.00410
O33 0.00378 0.00325 0.01148
O34 -0.00135 0.00077 -0.00328
O35 0.00083 0.00020 -0.00149
O36 0.03144 0.02121 -0.00611
Si1 0.00019 0.00047 0.00351
Si2 0.00111 0.00046 0.00551
Si3 -0.00044 0.00013 0.00705
Si4 0.00010 0.00081 0.00490
Si5 0.00004 -0.00053 0.00667
Si6 0.00082 0.01281 -0.05770
Si7 -0.00040 0.00176 0.00401
Si8 0.00148 -0.00308 0.00763
Si9 -0.00599 -0.01095 -0.01679
Si10 0.00024 -0.00069 0.00094
Si11 0.13698 0.11356 -0.18964
Si12 -0.00394 0.00094 0.01988
Ge1 0.00113 0.00258 0.00455
Ge2 -0.00186 -0.00120 0.00549
Ge3 -0.00057 -0.00067 0.00644
Ge4 -0.00257 0.00728 -0.00551
Sn1 0.00339 -0.00823 0.00105
Sn2 0.00032 -0.00047 0.00065
Sn3 0.00025 -0.00122 0.00175
Sn4 -0.00270 0.00165 -0.00403

O30 moved by 0.01500 0.00000 0.00001; energy -69521.076667
O1 -0.00031 0.00008 -0.00061
O2 0.00013 -0.00003 -0.00048
O3 -0.00034 0.00020 0.00082
O4 0.00021 -0.00009 -0.00086
O5 -0.00001 -0.00004 -0.00098
O6 0.00021 -0.00017 -0.00108
O7 -0.00042 0.00044 -0.00078
O8 0.00035 0.00035 -0.00084
O9 0.00004 0.00034 -0.00088
O10 0.00023 -0.00108 -0.00009
O11 -0.00068 -0.00115 0.00057
O12 -0.00033 0.00032 -0.00107
O13 0.00042 0.00037 -0.00060
O14 0.00022 -0.00026 -0.00044
O15 0.00013 0.00178 0.00027
O16 -0.00043 -0.00076 -0.00215
O17 0.00046 0.00016 -0.00041
O18 0.00081 0.00067 0.00317
O19 -0.00279 0.00346 0.00092
O20 0.00192 0.00083 -0.00193
O21 0.00069 -0.00231 -0.00236
O22 0.11985 -0.00519 0.00403
O23 0.00474 0.00180 -0.02543
O24 -0.00098 0.00129 0.00244
O25 -0.00114 0.00034 -0.00355
O26 0.00243 0.00567 0.00017
O27 0.01160 0.02216 0.01937
O28 -0.00006 0.00011 -0.00085
O29 0.00008 -0.00004 -0.00040
O30 -0.58643 -0.27125 0.14061
O31 0.00246 0.01851 -0.00589
O32 0.00002 0.00204 -0.00042
O33 0.00014 -0.00121 -0.00280
O34 0.00103 0.00473 0.00433
O35 0.03360 0.02147 -0.01318
O36 0.00028 0.00069 -0.00201
Si1 0.00111 0.00269 -0.00354
Si2 0.00063 0.00002 0.00169
Si3 0.00000 -0.00043 0.00185
Si4 -0.00009 0.00093 0.00113
Si5 0.00065 -0.00036 0.00228
Si6 0.00008 0.00090 0.00393
Si7 0.26192 0.12345 0.02225
Si8 -0.00365 -0.01162 -0.00372
Si9 -0.00050 -0.00188 0.00195
Si10 0.15739 0.10138 -0.14106
Si11 0.00009 -0.00212 -0.00051
Si12 0.00750 -0.01373 -0.00543
Ge1 -0.00039 -0.00002 0.00072
Ge2 -0.00160 -0.00049 0.00143
Ge3 -0.00008 -0.00106 0.00136
Ge4 -0.00403 0.00268 0.00697
Sn1 0.00131 0.00178 0.00316
Sn2 -0.00625 -0.00417 -0.00105
Sn3 -0.00130 -0.00282 -0.00212
Sn4 -0.00093 0.00062 0.00214

O30 moved by -0.01500 0.00000 -0.00001; energy -69521.076556
O1 0.00017 -0.00011 0.00078
O2 -0.00049 -0.00051 0.00117
O3 0.00001 0.00068 0.00089
O4 0.00066 0.00002 0.00029
O5 -0.00014 0.00027 0.00144
O6 -0.00009 0.00038 0.00167
O7 0.00018 -0.00058 0.00071
O8 -0.00015 0.00013 0.00046
O9 -0.00013 0.00089 0.00056
O10 -0.00025 0.00083 0.00127
O11 0.00061 0.00027 0.00163
O12 -0.00061 0.00010 0.00007
O13 0.00046 0.00064 0.00041
O14 -0.00004 0.00009 0.00118
O15 0.00011 -0.00077 0.00203
O16 0.00007 -0.00071 -0.00030
O17 -0.00022 -0.00051 0.00089
O18 -0.00268 -0.00195 -0.00126
O19 0.00288 -0.00363 -0.00014
O20 -0.00194 -0.00113 0.00159
O21 -0.00115 0.00179 0.00079
O22 -0.11918 0.00601 -0.00373
O23 -0.00609 -0.00151 0.02692
O24 0.00141 -0.00155 -0.00457
O25 0.00161 -0.00112 0.00229
O26 -0.00279 -0.00586 -0.00090
O27 -0.01137 -0.02173 -0.01919
O28 -0.00049 0.00040 -0.00102
O29 0.00062 0.00019 -0.00065
O30 0.60864 0.27776 -0.12632
O31 -0.00310 -0.01945 0.00624
O32 0.00000 -0.00123 -0.00016
O33 0.00118 -0.00159 0.00014
O34 -0.00151 -0.00336 -0.00168
O35 -0.03465 -0.02314 0.01658
O36 0.00000 0.00070 -0.00086
Si1 -0.00013 -0.00124 -0.00015
Si2 0.00059 0.00119 -0.00219
Si3 -0.00022 -0.00096 -0.00100
Si4 -0.00018 -0.00092 -0.00329
Si5 0.00110 -0.00042 -0.00091
Si6 -0.00039 -0.00104 0.00155
Si7 -0.29031 -0.13754 -0.02910
Si8 0.00545 0.01208 0.00510
Si9 -0.00195 0.00181 -0.00220
Si10 -0.15057 -0.09319 0.12925
Si11 -0.00001 0.00073 0.00311
Si12 -0.00761 0.01319 0.00745
Ge1 -0.00021 0.00014 -0.00181
Ge2 -0.00173 -0.00050 -0.00148
Ge3 -0.00008 0.00013 -0.00170
Ge4 0.00479 -0.00136 -0.00705
Sn1 0.00116 0.00144 0.00117
Sn2 0.00744 0.00311 -0.00495
Sn3 0.00206 0.00142 -0.00131
Sn4 -0.00081 0.00125 0.00032

O30 moved by -0.00075 0.01498 0.00001; energy -69521.079430
O1 -0.00023 0.00003 -0.00039
O2 0.00011 0.00003 -0.00027
O3 -0.00038 0.00050 0.00157
O4 0.00027 -0.00005 -0.00070
O5 -0.00006 0.00007 -0.00064
O6 0.00007 -0.00023 -0.00057
O7 -0.00061 0.00117 -0.00082
O8 0.00027 0.00028 -0.00065
O9 0.00002 0.00042 -0.00064
O10 0.00017 -0.00212 0.00018
O11 -0.00073 -0.00197 0.00149
O12 -0.00036 0.00030 -0.00091
O13 0.00042 0.00041 -0.00047
O14 0.00057 -0.00059 -0.00053
O15 -0.00495 0.00682 0.00118
O16 -0.00033 -0.00079 -0.00190
O17 0.00036 0.00006 -0.00023
O18 -0.00010 -0.00111 0.00449
O19 -0.00389 0.00980 0.00135
O20 0.00012 -0.00049 -0.00155
O21 0.00031 -0.00158 -0.00148
O22 -0.00066 -0.01470 -0.00301
O23 0.00081 -0.01006 -0.00263
O24 -0.00050 0.00190 0.00159
O25 0.00013 -0.00051 -0.00142
O26 0.00543 0.01003 -0.00127
O27 0.01982 0.01780 0.02103
O28 -0.00021 0.00040 -0.00096
O29 0.00026 0.00018 -0.00048
O30 -0.24471 -0.23442 0.10369
O31 0.01758 0.04622 -0.01757
O32 -0.00013 0.00150 -0.00082
O33 0.00046 -0.00145 -0.00248
O34 -0.00068 0.00899 0.00713
O35 0.02682 0.00939 -0.01038
O36 0.00022 0.00075 -0.00177
Si1 0.00078 0.00437 -0.00517
Si2 0.00005 -0.00013 0.00207
Si3 -0.00003 -0.00053 0.00145
Si4 0.00032 0.00192 0.00019
Si5 0.00071 -0.00030 0.00175
Si6 0.00000 0.00012 0.00334
Si7 0.09204 0.09846 0.00560
Si8 -0.00425 -0.02886 -0.00663
Si9 -0.00142 -0.00034 0.00222
Si10 0.08852 0.11429 -0.09261
Si11 0.00012 -0.00239 0.00034
Si12 0.00419 -0.01932 -0.00568
Ge1 -0.00037 -0.00004 0.00035
Ge2 -0.00162 -0.00046 0.00102
Ge3 0.00010 -0.00162 0.00086
Ge4 -0.00057 0.00225 0.00404
Sn1 0.00125 0.00176 0.00282
Sn2 0.00268 -0.01033 -0.00078
Sn3 0.00273 -0.00663 -0.00627
Sn4 -0.00090 0.00077 0.00192

O30 moved by 0.00075 -0.01498 -0.00001; energy -69521.079434
O1 0.00009 -0.00007 0.00056
O2 -0.00046 -0.00058 0.00097
O3 0.00006 0.00038 0.00012
O4 0.00060 -0.00001 0.00013
O5 -0.00009 0.00016 0.00109
O6 0.00005 0.00044 0.00116
O7 0.00037 -0.00131 0.00075
O8 -0.00006 0.00020 0.00027
O9 -0.00011 0.00080 0.00032
O10 -0.00018 0.00187 0.00099
O11 0.00066 0.00108 0.00071
O12 -0.00058 0.00012 -0.00010
O13 0.00046 0.00059 0.00028
O14 -0.00039 0.00042 0.00126
O15 0.00521 -0.00582 0.00112
O16 -0.00003 -0.00067 -0.00055
O17 -0.00011 -0.00042 0.00071
O18 -0.00176 -0.00020 -0.00260
O19 0.00393 -0.00994 -0.00059
O20 -0.00013 0.00019 0.00121
O21 -0.00076 0.00106 -0.00011
O22 0.00166 0.01448 0.00399
O23 -0.00190 0.01026 0.00423
O24 0.00093 -0.00214 -0.00374
O25 0.00036 -0.00028 0.00017
O26 -0.00570 -0.01011 0.00052
O27 -0.02004 -0.01704 -0.02094
O28 -0.00035 0.00011 -0.00092
O29 0.00045 -0.00003 -0.00058
O30 0.24326 0.23313 -0.09875
O31 -0.01744 -0.04600 0.01732
O32 0.00014 -0.00069 0.00022
O33 0.00086 -0.00136 -0.00018
O34 0.00023 -0.00754 -0.00439
O35 -0.02767 -0.01043 0.01357
O36 0.00006 0.00065 -0.00110
Si1 0.00018 -0.00292 0.00149
Si2 0.00117 0.00133 -0.00257
Si3 -0.00018 -0.00085 -0.00060
Si4 -0.00058 -0.00191 -0.00232
Si5 0.00104 -0.00048 -0.00037
Si6 -0.00030 -0.00027 0.00215
Si7 -0.09519 -0.09799 -0.00906
Si8 0.00596 0.02911 0.00786
Si9 -0.00103 0.00029 -0.00246
Si10 -0.08434 -0.11367 0.08691
Si11 -0.00003 0.00100 0.00228
Si12 -0.00423 0.01866 0.00771
Ge1 -0.00023 0.00015 -0.00144
Ge2 -0.00171 -0.00054 -0.00107
Ge3 -0.00027 0.00070 -0.00120
Ge4 0.00136 -0.00093 -0.00415
Sn1 0.00122 0.00146 0.00151
Sn2 -0.00170 0.00918 -0.00518
Sn3 -0.00191 0.00531 0.00286
Sn4 -0.00084 0.00110 0.00054

O30 moved by -0.00082 -0.00146 0.01491; energy -69521.078769
O1 0.00095 -0.00045 0.00302
O2 -0.00114 -0.00077 0.00310
O3 -0.00009 0.00174 0.00379
O4 0.00136 0.00021 0.00213
O5 -0.00041 0.00101 0.00541
O6 -0.00079 0.00087 0.00636
O7 0.00091 -0.00120 0.00260
O8 -0.00100 -0.00033 0.00254
O9 -0.00039 0.00181 0.00300
O10 0.00058 0.00049 0.00277
O11 -0.00036 0.00001 0.00491
O12 -0.00103 -0.00021 0.00194
O13 0.00051 0.00107 0.00198
O14 -0.00024 -0.00007 0.00274
O15 0.00367 -0.00250 0.00428
O16 0.00076 -0.00058 0.00268
O17 -0.00116 -0.00138 0.00302
O18 0.00155 0.00198 0.00156
O19 -0.00189 -0.00038 -0.00562
O20 -0.00399 -0.00313 0.00480
O21 -0.00148 0.00390 0.00507
O22 -0.00921 0.00264 -0.01857
O23 -0.02370 -0.00273 0.04872
O24 0.00035 0.00098 -0.00225
O25 0.00286 -0.00205 0.00495
O26 -0.00008 0.00039 -0.00426
O27 0.01020 0.01489 -0.00407
O28 -0.00013 0.00096 0.00051
O29 0.00053 0.00020 0.00096
O30 0.18428 0.14168 -0.28602
O31 -0.00819 -0.02451 -0.00376
O32 -0.00025 -0.00148 0.00102
O33 0.00208 -0.00162 0.00350
O34 -0.00295 -0.00447 -0.01182
O35 -0.03026 -0.02051 0.00437
O36 -0.00093 -0.00009 0.00169
Si1 -0.00132 -0.00210 -0.00723
Si2 0.00067 0.00143 -0.00623
Si3 -0.00058 -0.00189 -0.00562
Si4 0.00066 -0.00052 -0.00876
Si5 0.00185 -0.00038 -0.00616
Si6 -0.00036 -0.00204 -0.00344
Si7 0.01187 -0.00815 0.06142
Si8 0.00441 0.01156 0.01895
Si9 -0.00221 0.00322 -0.00701
Si10 -0.14274 -0.11161 0.19936
Si11 -0.00024 0.00006 -0.00010
Si12 0.00325 -0.00721 0.00645
Ge1 0.00009 0.00030 -0.00599
Ge2 -0.00194 -0.00041 -0.00608
Ge3 0.00040 -0.00015 -0.00688
Ge4 0.00470 0.00069 -0.01683
Sn1 0.00127 0.00165 -0.00171
Sn2 -0.00215 0.00893 -0.00207
Sn3 0.00199 -0.00130 0.00328
Sn4 -0.00055 0.00155 -0.00242

O30 moved by 0.00082 0.00146 -0.01491; energy -69521.078708
O1 -0.00110 0.00042 -0.00288
O2 0.00080 0.00023 -0.00244
O3 -0.00023 -0.00087 -0.00212
O4 -0.00050 -0.00027 -0.00273
O5 0.00026 -0.00079 -0.00500
O6 0.00092 -0.00067 -0.00582
O7 -0.00116 0.00107 -0.00270
O8 0.00121 0.00081 -0.00294
O9 0.00031 -0.00060 -0.00335
O10 -0.00060 -0.00075 -0.00163
O11 0.00029 -0.00089 -0.00269
O12 0.00010 0.00064 -0.00297
O13 0.00036 -0.00007 -0.00220
O14 0.00041 -0.00011 -0.00203
O15 -0.00343 0.00352 -0.00201
O16 -0.00113 -0.00088 -0.00516
O17 0.00142 0.00104 -0.00257
O18 -0.00338 -0.00325 0.00030
O19 0.00194 0.00028 0.00645
O20 0.00409 0.00292 -0.00523
O21 0.00107 -0.00452 -0.00676
O22 0.01046 -0.00272 0.01981
O23 0.02354 0.00299 -0.04909
O24 0.00005 -0.00122 0.00024
O25 -0.00244 0.00130 -0.00631
O26 -0.00023 -0.00048 0.00356
O27 -0.01007 -0.01413 0.00470
O28 -0.00041 -0.00046 -0.00238
O29 0.00015 -0.00006 -0.00201
O30 -0.20043 -0.15187 0.29551
O31 0.00801 0.02422 0.00414
O32 0.00027 0.00236 -0.00161
O33 -0.00078 -0.00118 -0.00622
O34 0.00249 0.00592 0.01455
O35 0.02950 0.01926 -0.00136
O36 0.00122 0.00149 -0.00460
Si1 0.00225 0.00354 0.00358
Si2 0.00056 -0.00023 0.00580
Si3 0.00037 0.00052 0.00652
Si4 -0.00089 0.00056 0.00668
Si5 -0.00011 -0.00040 0.00759
Si6 0.00007 0.00194 0.00898
Si7 -0.01007 0.00888 -0.06423
Si8 -0.00265 -0.01129 -0.01770
Si9 -0.00022 -0.00336 0.00684
Si10 0.15531 0.12143 -0.20958
Si11 0.00032 -0.00149 0.00263
Si12 -0.00327 0.00645 -0.00464
Ge1 -0.00069 -0.00018 0.00495
Ge2 -0.00139 -0.00059 0.00608
Ge3 -0.00057 -0.00078 0.00660
Ge4 -0.00399 0.00064 0.01698
Sn1 0.00120 0.00157 0.00608
Sn2 0.00313 -0.01012 -0.00384
Sn3 -0.00118 -0.00006 -0.00668
Sn4 -0.00120 0.00031 0.00492

O31 moved by 0.01500 0.00000 0.00001; energy -69521.080050
O1 -0.00005 -0.00002 0.00016
O2 -0.00022 -0.00031 0.00041
O3 -0.00020 0.00051 0.00090
O4 0.00046 -0.00003 -0.00024
O5 -0.00009 0.00014 0.00031
O6 0.00009 0.00016 0.00045
O7 -0.00010 -0.00025 -0.00010
O8 0.00007 0.00023 -0.00012
O9 -0.00005 0.00065 -0.00009
O10 0.00011 0.00024 0.00084
O11 0.00007 -0.00005 0.00093
O12 -0.00048 0.00020 -0.00045
O13 0.00044 0.00051 -0.00005
O14 0.00001 -0.00010 0.00050
O15 0.00105 -0.00084 0.00106
O16 -0.00016 -0.00072 -0.00113
O17 0.00008 -0.00022 0.00031
O18 0.00002 0.00006 0.00086
O19 0.00405 -0.02334 0.00248
O20 0.00107 -0.00007 -0.00056
O21 -0.00035 0.00019 -0.00061
O22 0.02465 -0.03159 0.01092
O23 -0.00884 0.00092 0.00217
O24 0.00249 -0.00023 -0.00170
O25 0.00023 -0.00008 -0.00045
O26 0.01711 0.02641 -0.00780
O27 0.00422 0.00040 0.00054
O28 -0.00015 0.00020 -0.00107
O29 0.00035 -0.00004 -0.00066
O30 0.00284 0.01777 -0.00600
O31 -0.13817 -0.02151 -0.03054
O32 0.00035 -0.00014 0.00039
O33 0.00076 -0.00129 -0.00121
O34 -0.00297 0.01459 0.01395
O35 0.00177 -0.00189 0.00268
O36 0.00015 0.00074 -0.00144
Si1 0.00086 0.00019 -0.00152
Si2 0.00069 0.00087 -0.00031
Si3 -0.00012 -0.00070 0.00031
Si4 -0.00040 -0.00025 -0.00131
Si5 0.00090 -0.00041 0.00051
Si6 -0.00012 -0.00021 0.00289
Si7 -0.01576 0.00333 -0.00262
Si8 0.07034 0.09606 0.01880
Si9 -0.00216 -0.00068 -0.00134
Si10 0.05710 -0.07805 0.00821
Si11 -0.00037 0.00049 0.00190
Si12 -0.01770 -0.00150 -0.00391
Ge1 -0.00029 0.00007 -0.00067
Ge2 -0.00167 -0.00049 -0.00018
Ge3 0.00000 -0.00043 -0.00026
Ge4 0.00103 0.00058 0.00040
Sn1 0.00121 0.00156 0.00207
Sn2 0.00240 -0.00303 -0.00523
Sn3 -0.00570 0.00047 -0.00454
Sn4 -0.00085 0.00097 0.00113

O31 moved by -0.01500 0.00000 -0.00001; energy -69521.080039
O1 -0.00010 -0.00001 0.00000
O2 -0.00013 -0.00024 0.00028
O3 -0.00012 0.00037 0.00079
O4 0.00041 -0.00003 -0.00035
O5 -0.00006 0.00009 0.00013
O6 0.00004 0.00005 0.00012
O7 -0.00014 0.00012 0.00002
O8 0.00013 0.00025 -0.00027
O9 -0.00003 0.00057 -0.00024
O10 -0.00013 -0.00050 0.00032
O11 -0.00014 -0.00083 0.00127
O12 -0.00045 0.00023 -0.00056
O13 0.00044 0.00050 -0.00015
O14 0.00017 -0.00007 0.00023
O15 -0.00083 0.00188 0.00123
O16 -0.00020 -0.00075 -0.00133
O17 0.00017 -0.00013 0.00016
O18 -0.00189 -0.00136 0.00101
O19 -0.00392 0.02330 -0.00164
O20 -0.00106 -0.00023 0.00018
O21 -0.00010 -0.00073 -0.00098
O22 -0.02358 0.03095 -0.00966
O23 0.00784 -0.00055 -0.00089
O24 -0.00205 -0.00002 -0.00041
O25 0.00025 -0.00070 -0.00082
O26 -0.01727 -0.02602 0.00687
O27 -0.00403 0.00032 -0.00010
O28 -0.00040 0.00031 -0.00081
O29 0.00035 0.00019 -0.00040
O30 -0.00272 -0.01757 0.00654
O31 0.14095 0.01942 0.03082
O32 -0.00033 0.00097 -0.00099
O33 0.00056 -0.00151 -0.00148
O34 0.00236 -0.01311 -0.01116
O35 -0.00228 0.00082 0.00036
O36 0.00014 0.00066 -0.00144
Si1 0.00008 0.00127 -0.00216
Si2 0.00053 0.00033 -0.00016
Si3 -0.00009 -0.00068 0.00056
Si4 0.00016 0.00028 -0.00081
Si5 0.00084 -0.00037 0.00089
Si6 -0.00017 0.00007 0.00261
Si7 0.01512 -0.00347 -0.00085
Si8 -0.07026 -0.09489 -0.01753
Si9 -0.00030 0.00061 0.00113
Si10 -0.05891 0.07884 -0.01003
Si11 0.00045 -0.00190 0.00070
Si12 0.01750 0.00086 0.00581
Ge1 -0.00031 0.00005 -0.00040
Ge2 -0.00166 -0.00050 0.00014
Ge3 -0.00017 -0.00050 -0.00006
Ge4 -0.00023 0.00076 -0.00047
Sn1 0.00126 0.00166 0.00227
Sn2 -0.00135 0.00191 -0.00071
Sn3 0.00656 -0.00187 0.00109
Sn4 -0.00090 0.00089 0.00135

O31 moved by -0.00075 0.01498 0.00001; energy -69521.074219
O1 0.00018 -0.00013 0.00078
O2 -0.00049 -0.00043 0.00131
O3 -0.00019 0.00041 0.00128
O4 0.00069 0.00008 0.00034
O5 -0.00015 0.00030 0.00161
O6 -0.00003 0.00028 0.00146
O7 0.00039 -0.00012 0.00099
O8 -0.00014 0.00012 0.00044
O9 -0.00011 0.00084 0.00055
O10 0.00058 0.00024 0.00114
O11 -0.00031 -0.00088 0.00117
O12 -0.00061 0.00012 0.00008
O13 0.00045 0.00071 0.00043
O14 0.00012 0.00056 0.00094
O15 0.00085 0.00138 0.00344
O16 0.00021 -0.00085 -0.00029
O17 -0.00030 -0.00062 0.00082
O18 -0.00401 -0.00470 0.00136
O19 -0.02481 0.06060 -0.00312
O20 -0.00415 -0.00445 0.00524
O21 -0.00236 0.00634 0.00547
O22 -0.03211 0.03025 -0.01374
O23 -0.00957 0.04326 0.03736
O24 0.00185 0.00421 -0.01405
O25 0.00272 -0.00259 0.00496
O26 0.03253 0.03287 -0.01193
O27 -0.00362 0.02769 0.00837
O28 -0.00168 0.00150 -0.00276
O29 0.00199 0.00134 -0.00208
O30 0.01874 0.04591 -0.01801
O31 -0.02447 -0.91773 -0.02359
O32 -0.00079 -0.00490 -0.00203
O33 0.00131 -0.00235 0.00131
O34 0.01821 0.02416 0.03869
O35 0.00714 0.01410 -0.00698
O36 0.00007 0.00141 -0.00054
Si1 0.00074 0.00140 -0.00206
Si2 0.00024 0.00023 -0.00212
Si3 -0.00024 -0.00108 -0.00111
Si4 -0.00036 -0.00063 -0.00177
Si5 0.00105 -0.00032 -0.00083
Si6 -0.00103 -0.00547 0.00034
Si7 -0.01368 -0.03855 -0.00195
Si8 0.09522 0.35910 0.04606
Si9 -0.00098 0.00790 -0.00463
Si10 -0.07449 0.35326 -0.03588
Si11 -0.00014 0.00216 0.01147
Si12 0.01033 -0.03582 0.02076
Ge1 -0.00020 0.00010 -0.00175
Ge2 -0.00173 -0.00052 -0.00152
Ge3 -0.00011 0.00002 -0.00205
Ge4 0.00989 0.00087 -0.02883
Sn1 0.00108 0.00114 0.00077
Sn2 0.00081 -0.01622 -0.00875
Sn3 -0.00360 0.01159 -0.00687
Sn4 -0.00098 0.00192 0.00031

O31 moved by 0.00075 -0.01498 -0.00001; energy -69521.074194
O1 -0.00033 0.00010 -0.00063
O2 0.00014 -0.00011 -0.00064
O3 -0.00013 0.00046 0.00040
O4 0.00018 -0.00015 -0.00093
O5 0.00000 -0.00008 -0.00118
O6 0.00016 -0.00007 -0.00090
O7 -0.00063 -0.00002 -0.00108
O8 0.00035 0.00035 -0.00084
O9 0.00003 0.00037 -0.00089
O10 -0.00060 -0.00049 0.00001
O11 0.00025 0.00001 0.00103
O12 -0.00032 0.00031 -0.00110
O13 0.00043 0.00030 -0.00065
O14 0.00005 -0.00073 -0.00022
O15 -0.00057 -0.00042 -0.00116
O16 -0.00058 -0.00061 -0.00218
O17 0.00055 0.00028 -0.00037
O18 0.00217 0.00344 0.00048
O19 0.02436 -0.05923 0.00398
O20 0.00420 0.00425 -0.00560
O21 0.00194 -0.00691 -0.00715
O22 0.03309 -0.03018 0.01485
O23 0.00882 -0.04393 -0.03685
O24 -0.00144 -0.00450 0.01185
O25 -0.00229 0.00186 -0.00628
O26 -0.03253 -0.03297 0.01112
O27 0.00368 -0.02693 -0.00793
O28 0.00112 -0.00101 0.00087
O29 -0.00129 -0.00120 0.00100
O30 -0.01890 -0.04644 0.01902
O31 0.00219 0.92285 0.01296
O32 0.00082 0.00570 0.00146
O33 0.00000 -0.00045 -0.00399
O34 -0.01846 -0.02292 -0.03581
O35 -0.00775 -0.01520 0.01008
O36 0.00022 -0.00001 -0.00237
Si1 0.00019 0.00002 -0.00158
Si2 0.00098 0.00098 0.00167
Si3 0.00003 -0.00030 0.00200
Si4 0.00011 0.00065 -0.00034
Si5 0.00069 -0.00046 0.00225
Si6 0.00074 0.00535 0.00522
Si7 0.01338 0.03836 -0.00157
Si8 -0.08179 -0.32572 -0.03883
Si9 -0.00145 -0.00802 0.00437
Si10 0.08414 -0.39157 0.03896
Si11 0.00021 -0.00348 -0.00883
Si12 -0.01014 0.03531 -0.01864
Ge1 -0.00040 0.00002 0.00069
Ge2 -0.00160 -0.00048 0.00150
Ge3 -0.00007 -0.00094 0.00175
Ge4 -0.00920 0.00027 0.02901
Sn1 0.00139 0.00207 0.00359
Sn2 0.00021 0.01519 0.00275
Sn3 0.00440 -0.01292 0.00349
Sn4 -0.00076 -0.00006 0.00217

O31 moved by -0.00082 -0.00146 0.01491; energy -69521.080355
O1 0.00074 -0.00036 0.00241
O2 -0.00093 -0.00058 0.00274
O3 -0.00038 0.00128 0.00386
O4 0.00120 0.00013 0.00167
O5 -0.00037 0.00086 0.00453
O6 -0.00050 0.00063 0.00481
O7 0.00071 -0.00033 0.00224
O8 -0.00075 -0.00020 0.00196
O9 -0.00031 0.00154 0.00240
O10 0.00086 -0.00045 0.00255
O11 -0.00080 -0.00115 0.00322
O12 -0.00094 -0.00016 0.00150
O13 0.00050 0.00101 0.00157
O14 0.00018 0.00032 0.00205
O15 0.00011 0.00208 0.00497
O16 0.00049 -0.00049 0.00192
O17 -0.00091 -0.00117 0.00255
O18 -0.00172 -0.00229 0.00457
O19 0.00018 -0.00749 -0.01283
O20 -0.00087 0.00121 0.00235
O21 -0.00065 0.00117 0.00111
O22 0.01047 -0.01268 -0.00835
O23 -0.00285 0.02273 -0.00133
O24 0.00019 -0.00165 -0.00214
O25 0.00064 0.00017 0.00143
O26 -0.01715 -0.02125 -0.00590
O27 0.00009 -0.00940 -0.00946
O28 0.00030 -0.00020 0.00057
O29 0.00001 -0.00059 0.00087
O30 -0.00807 -0.02330 -0.00358
O31 -0.02045 0.07174 -0.09289
O32 0.00080 -0.00066 0.00247
O33 0.00160 -0.00103 0.00254
O34 0.00850 0.02637 0.00731
O35 -0.00025 -0.00017 -0.00078
O36 -0.00064 -0.00012 0.00071
Si1 0.00095 0.00208 -0.00751
Si2 0.00001 0.00049 -0.00501
Si3 -0.00048 -0.00171 -0.00452
Si4 -0.00020 -0.00042 -0.00616
Si5 0.00160 -0.00031 -0.00468
Si6 -0.00001 0.00036 -0.00105
Si7 0.00654 0.00849 0.01024
Si8 0.00649 0.01067 0.05638
Si9 -0.00199 -0.00101 -0.00700
Si10 0.01430 -0.06912 0.06265
Si11 -0.00061 0.00218 -0.00151
Si12 0.00214 0.00989 0.00770
Ge1 0.00002 0.00033 -0.00500
Ge2 -0.00191 -0.00047 -0.00484
Ge3 0.00036 -0.00047 -0.00587
Ge4 0.00230 -0.00398 -0.00646
Sn1 0.00130 0.00155 -0.00078
Sn2 0.00167 -0.00393 -0.00463
Sn3 -0.00098 -0.00137 -0.00371
Sn4 -0.00056 0.00122 -0.00184

O31 moved by 0.00082 0.00146 -0.01491; energy -69521.080339
O1 -0.00088 0.00033 -0.00224
O2 0.00059 0.00004 -0.00206
O3 0.00006 -0.00040 -0.00217
O4 -0.00033 -0.00019 -0.00225
O5 0.00022 -0.00064 -0.00409
O6 0.00062 -0.00042 -0.00425
O7 -0.00096 0.00020 -0.00232
O8 0.00096 0.00068 -0.00236
O9 0.00023 -0.00032 -0.00273
O10 -0.00087 0.00019 -0.00139
O11 0.00072 0.00026 -0.00101
O12 0.00001 0.00058 -0.00252
O13 0.00037 -0.00001 -0.00178
O14 -0.00001 -0.00050 -0.00133
O15 0.00011 -0.00105 -0.00269
O16 -0.00086 -0.00098 -0.00439
O17 0.00117 0.00082 -0.00208
O18 -0.00013 0.00099 -0.00267
O19 -0.00007 0.00723 0.01369
O20 0.00089 -0.00151 -0.00274
O21 0.00020 -0.00172 -0.00270
O22 -0.00971 0.01273 0.00919
O23 0.00187 -0.02268 0.00261
O24 0.00023 0.00141 0.00009
O25 -0.00016 -0.00096 -0.00271
O26 0.01694 0.02121 0.00525
O27 0.00007 0.01009 0.00988
O28 -0.00085 0.00072 -0.00244
O29 0.00068 0.00075 -0.00193
O30 0.00798 0.02315 0.00409
O31 0.02116 -0.07112 0.09533
O32 -0.00080 0.00151 -0.00308
O33 -0.00029 -0.00178 -0.00524
O34 -0.00881 -0.02460 -0.00449
O35 -0.00028 -0.00085 0.00378
O36 0.00093 0.00151 -0.00359
Si1 0.00001 -0.00062 0.00382
Si2 0.00121 0.00071 0.00455
Si3 0.00027 0.00033 0.00540
Si4 -0.00005 0.00044 0.00405
Si5 0.00015 -0.00047 0.00609
Si6 -0.00029 -0.00050 0.00655
Si7 -0.00699 -0.00870 -0.01369
Si8 -0.00560 -0.01292 -0.05587
Si9 -0.00045 0.00094 0.00682
Si10 -0.01477 0.07089 -0.06584
Si11 0.00070 -0.00362 0.00408
Si12 -0.00224 -0.01044 -0.00583
Ge1 -0.00062 -0.00021 0.00394
Ge2 -0.00143 -0.00053 0.00482
Ge3 -0.00053 -0.00047 0.00556
Ge4 -0.00153 0.00539 0.00642
Sn1 0.00118 0.00167 0.00512
Sn2 -0.00062 0.00281 -0.00130
Sn3 0.00179 -0.00002 0.00033
Sn4 -0.00118 0.00064 0.00432

O32 moved by 0.01500 0.00000 0.00001; energy -69521.079833
O1 -0.00008 -0.00019 -0.00006
O2 -0.00017 -0.00027 0.00035
O3 -0.00016 0.00044 0.00084
O4 0.00053 0.00028 -0.00009
O5 -0.00003 0.00015 0.00023
O6 0.00006 0.00010 0.00023
O7 -0.00012 -0.00006 -0.00004
O8 0.00008 0.00022 -0.00020
O9 -0.00007 0.00065 -0.00019
O10 -0.00001 -0.00013 0.00057
O11 -0.00004 -0.00045 0.00109
O12 -0.00030 0.00068 -0.00076
O13 0.00037 0.00050 -0.00003
O14 0.00009 -0.00010 0.00036
O15 0.00011 0.00053 0.00115
O16 0.00107 -0.00247 -0.00126
O17 0.00134 0.00064 0.00019
O18 -0.00094 -0.00068 0.00094
O19 -0.00018 0.00044 0.00041
O20 0.01845 0.02560 -0.00897
O21 0.00295 0.00016 -0.00035
O22 0.00047 -0.00013 0.00022
O23 0.00156 -0.00008 -0.00035
O24 -0.00762 -0.00180 -0.00121
O25 0.00243 -0.02268 -0.00003
O26 0.00072 0.00021 -0.00041
O27 0.00010 0.00079 0.00006
O28 0.02511 -0.02976 0.00922
O29 0.00262 0.01795 -0.00708
O30 0.00002 -0.00004 -0.00003
O31 0.00019 -0.00109 0.00093
O32 -0.16833 -0.02384 -0.02705
O33 0.00085 0.01334 0.01181
O34 -0.00017 0.00084 0.00151
O35 -0.00021 -0.00042 0.00137
O36 0.00191 -0.00059 -0.00020
Si1 0.00048 0.00074 -0.00183
Si2 0.00062 0.00060 -0.00024
Si3 -0.00036 -0.00092 0.00039
Si4 -0.00012 0.00003 -0.00102
Si5 0.00096 -0.00037 0.00078
Si6 -0.01512 0.00359 0.00223
Si7 -0.00023 -0.00023 -0.00128
Si8 0.00023 -0.00048 -0.00083
Si9 0.08278 0.11257 0.02035
Si10 -0.00037 0.00174 0.00009
Si11 0.06902 -0.09417 0.00837
Si12 -0.00024 -0.00122 0.00237
Ge1 0.00010 -0.00052 -0.00006
Ge2 -0.00160 -0.00025 0.00002
Ge3 -0.00008 -0.00049 -0.00017
Ge4 -0.01522 0.00017 -0.00545
Sn1 0.00361 -0.00093 -0.00052
Sn2 0.00050 -0.00068 -0.00298
Sn3 0.00039 -0.00063 -0.00175
Sn4 -0.00795 0.00266 -0.00163

O32 moved by -0.01500 0.00000 -0.00001; energy -69521.079847
O1 -0.00006 0.00015 0.00022
O2 -0.00017 -0.00028 0.00033
O3 -0.00016 0.00043 0.00085
O4 0.00034 -0.00034 -0.00050
O5 -0.00012 0.00007 0.00021
O6 0.00007 0.00011 0.00034
O7 -0.00012 -0.00007 -0.00004
O8 0.00012 0.00026 -0.00020
O9 -0.00001 0.00057 -0.00014
O10 -0.00001 -0.00012 0.00059
O11 -0.00004 -0.00043 0.00111
O12 -0.00063 -0.00025 -0.00026
O13 0.00051 0.00051 -0.00018
O14 0.00009 -0.00008 0.00037
O15 0.00013 0.00049 0.00114
O16 -0.00142 0.00098 -0.00121
O17 -0.00107 -0.00098 0.00029
O18 -0.00091 -0.00062 0.00094
O19 0.00025 -0.00058 0.00037
O20 -0.01862 -0.02641 0.00887
O21 -0.00343 -0.00073 -0.00127
O22 0.00024 0.00014 0.00075
O23 -0.00252 0.00033 0.00158
O24 0.00812 0.00145 -0.00096
O25 -0.00200 0.02183 -0.00130
O26 -0.00103 -0.00034 -0.00031
O27 0.00006 -0.00010 0.00035
O28 -0.02605 0.03094 -0.01140
O29 -0.00204 -0.01784 0.00597
O30 0.00000 0.00024 0.00051
O31 -0.00049 0.00048 -0.00057
O32 0.16549 0.02662 0.02691
O33 0.00057 -0.01627 -0.01463
O34 -0.00030 0.00059 0.00120
O35 -0.00032 -0.00062 0.00164
O36 -0.00165 0.00201 -0.00270
Si1 0.00047 0.00071 -0.00185
Si2 0.00061 0.00060 -0.00023
Si3 0.00015 -0.00046 0.00048
Si4 -0.00012 -0.00001 -0.00110
Si5 0.00079 -0.00041 0.00062
Si6 0.01496 -0.00374 0.00328
Si7 -0.00029 0.00007 -0.00217
Si8 0.00154 0.00081 0.00209
Si9 -0.08375 -0.11509 -0.02082
Si10 0.00030 -0.00148 -0.00181
Si11 -0.06714 0.09341 -0.00577
Si12 0.00011 0.00060 -0.00028
Ge1 -0.00070 0.00064 -0.00101
Ge2 -0.00173 -0.00075 -0.00005
Ge3 -0.00009 -0.00044 -0.00014
Ge4 0.01607 0.00120 0.00554
Sn1 -0.00113 0.00415 0.00484
Sn2 0.00056 -0.00045 -0.00297
Sn3 0.00041 -0.00073 -0.00167
Sn4 0.00614 -0.00076 0.00414

O32 moved by -0.00075 0.01498 0.00001; energy -69521.074384
O1 0.00035 -0.00009 0.00096
O2 -0.00035 -0.00034 0.00092
O3 -0.00019 0.00060 0.00145
O4 0.00093 0.00029 0.00018
O5 -0.00009 0.00031 0.00110
O6 -0.00006 0.00020 0.00149
O7 0.00011 -0.00019 0.00054
O8 -0.00021 0.00004 0.00054
O9 -0.00006 0.00054 0.00013
O10 0.00020 -0.00002 0.00112
O11 -0.00016 -0.00051 0.00157
O12 -0.00076 -0.00028 -0.00047
O13 0.00047 0.00108 0.00035
O14 0.00009 0.00007 0.00083
O15 0.00048 0.00042 0.00198
O16 0.00047 -0.00017 0.00064
O17 -0.00277 -0.00369 0.00036
O18 -0.00131 -0.00110 0.00148
O19 0.00282 -0.00234 0.00691
O20 0.03213 0.02886 -0.01259
O21 -0.00173 0.02392 0.00842
O22 -0.00101 0.00108 -0.00134
O23 0.00079 0.00372 -0.01052
O24 -0.01319 0.03931 0.03970
O25 -0.01893 0.05837 -0.00037
O26 -0.00457 -0.00434 0.00523
O27 -0.00237 0.00775 0.00739
O28 -0.03216 0.02779 -0.01436
O29 0.02029 0.05146 -0.02042
O30 0.00165 0.00129 -0.00146
O31 -0.00073 -0.00558 -0.00151
O32 -0.00380 -0.89778 -0.02279
O33 0.01959 0.01868 0.03035
O34 0.00029 -0.00020 0.00390
O35 -0.00039 0.00027 0.00244
O36 0.00758 0.01490 -0.00987
Si1 0.00056 0.00077 -0.00287
Si2 0.00051 0.00058 -0.00150
Si3 -0.00031 -0.00136 0.00000
Si4 -0.00020 -0.00025 -0.00241
Si5 0.00090 0.00005 -0.00076
Si6 -0.01754 -0.03693 0.00231
Si7 -0.00082 -0.00582 -0.00389
Si8 0.00100 0.00829 -0.00399
Si9 0.09697 0.32089 0.03526
Si10 0.00018 0.00368 0.00852
Si11 -0.09955 0.37904 -0.02286
Si12 0.00928 -0.00006 -0.03080
Ge1 -0.00013 0.00064 -0.00041
Ge2 -0.00186 -0.00081 -0.00159
Ge3 -0.00002 -0.00037 -0.00149
Ge4 0.00985 -0.03217 0.01547
Sn1 0.00124 -0.01274 -0.00348
Sn2 0.00049 -0.00108 -0.00418
Sn3 0.00025 0.00025 -0.00254
Sn4 -0.00424 0.01309 -0.00305

O32 moved by 0.00075 -0.01498 -0.00001; energy -69521.074409
O1 -0.00049 0.00006 -0.00079
O2 0.00000 -0.00020 -0.00023
O3 -0.00013 0.00028 0.00025
O4 -0.00006 -0.00036 -0.00076
O5 -0.00006 -0.00008 -0.00065
O6 0.00018 0.00002 -0.00090
O7 -0.00035 0.00005 -0.00061
O8 0.00041 0.00044 -0.00093
O9 -0.00003 0.00068 -0.00045
O10 -0.00021 -0.00023 0.00005
O11 0.00008 -0.00037 0.00065
O12 -0.00018 0.00070 -0.00054
O13 0.00042 -0.00007 -0.00056
O14 0.00009 -0.00025 -0.00010
O15 -0.00023 0.00059 0.00032
O16 -0.00088 -0.00124 -0.00309
O17 0.00300 0.00330 0.00014
O18 -0.00055 -0.00020 0.00041
O19 -0.00272 0.00215 -0.00607
O20 -0.03237 -0.02906 0.01230
O21 0.00138 -0.02450 -0.01003
O22 0.00173 -0.00104 0.00233
O23 -0.00174 -0.00344 0.01183
O24 0.01331 -0.03880 -0.04108
O25 0.01982 -0.06070 -0.00105
O26 0.00421 0.00414 -0.00595
O27 0.00250 -0.00701 -0.00688
O28 0.03138 -0.02739 0.01237
O29 -0.01937 -0.05036 0.01877
O30 -0.00162 -0.00108 0.00196
O31 0.00042 0.00499 0.00185
O32 0.02961 0.89232 0.03037
O33 -0.01848 -0.02126 -0.03313
O34 -0.00075 0.00162 -0.00118
O35 -0.00014 -0.00131 0.00060
O36 -0.00720 -0.01345 0.00690
Si1 0.00039 0.00068 -0.00083
Si2 0.00071 0.00062 0.00101
Si3 0.00009 -0.00002 0.00086
Si4 -0.00005 0.00027 0.00027
Si5 0.00085 -0.00083 0.00214
Si6 0.01698 0.03682 0.00327
Si7 0.00030 0.00564 0.00039
Si8 0.00075 -0.00791 0.00529
Si9 -0.11286 -0.35200 -0.04059
Si10 -0.00024 -0.00349 -0.01026
Si11 0.08798 -0.34342 0.02263
Si12 -0.00931 -0.00039 0.03259
Ge1 -0.00046 -0.00049 -0.00069
Ge2 -0.00147 -0.00020 0.00154
Ge3 -0.00015 -0.00056 0.00115
Ge4 -0.00937 0.03337 -0.01558
Sn1 0.00129 0.01587 0.00787
Sn2 0.00057 -0.00004 -0.00179
Sn3 0.00055 -0.00160 -0.00089
Sn4 0.00250 -0.01125 0.00550

O32 moved by -0.00082 -0.00146 0.01491; energy -69521.080371
O1 0.00064 -0.00013 0.00232
O2 -0.00093 -0.00063 0.00268
O3 -0.00029 0.00124 0.00351
O4 0.00124 -0.00043 0.00149
O5 -0.00038 0.00077 0.00440
O6 -0.00048 0.00069 0.00478
O7 0.00077 -0.00052 0.00225
O8 -0.00073 -0.00013 0.00193
O9 -0.00039 0.00158 0.00262
O10 0.00073 0.00005 0.00259
O11 -0.00053 -0.00078 0.00307
O12 -0.00121 -0.00062 0.00159
O13 0.00061 0.00097 0.00144
O14 0.00011 0.00034 0.00211
O15 0.00095 0.00075 0.00452
O16 -0.00080 0.00131 0.00228
O17 -0.00112 -0.00189 0.00359
O18 -0.00190 -0.00170 0.00344
O19 0.00073 0.00037 0.00280
O20 -0.02018 -0.02278 -0.00388
O21 -0.00123 -0.00896 -0.01064
O22 0.00090 -0.00045 0.00192
O23 -0.00076 -0.00137 -0.00028
O24 -0.00384 0.02398 0.00039
O25 -0.00159 -0.00515 -0.01409
O26 -0.00110 0.00071 0.00194
O27 -0.00068 0.00224 0.00279
O28 0.01024 -0.01218 -0.00943
O29 -0.00717 -0.02343 -0.00470
O30 -0.00028 -0.00053 0.00168
O31 0.00058 -0.00146 0.00295
O32 -0.01590 0.06125 -0.09156
O33 0.00964 0.02109 0.00169
O34 0.00063 0.00116 0.00510
O35 -0.00111 -0.00132 0.00378
O36 0.00014 0.00106 -0.00376
Si1 0.00073 0.00102 -0.00649
Si2 0.00017 0.00067 -0.00510
Si3 -0.00035 -0.00138 -0.00427
Si4 -0.00031 -0.00072 -0.00626
Si5 0.00166 -0.00057 -0.00463
Si6 0.00723 0.00793 0.01419
Si7 -0.00008 0.00013 -0.00565
Si8 0.00002 -0.00071 -0.00632
Si9 0.00596 0.00631 0.05250
Si10 -0.00058 0.00285 -0.00384
Si11 0.01364 -0.05614 0.06214
Si12 0.00229 -0.00345 -0.00697
Ge1 0.00019 0.00145 -0.00582
Ge2 -0.00207 -0.00072 -0.00452
Ge3 0.00028 -0.00021 -0.00569
Ge4 0.00328 0.01072 0.00876
Sn1 0.00259 -0.00132 0.00124
Sn2 0.00072 -0.00068 -0.00594
Sn3 0.00058 -0.00042 -0.00475
Sn4 -0.00130 0.00011 0.00011

O32 moved by 0.00082 0.00146 -0.01491; energy -69521.080388
O1 -0.00078 0.00009 -0.00215
O2 0.00059 0.00009 -0.00200
O3 -0.00003 -0.00036 -0.00182
O4 -0.00037 0.00037 -0.00207
O5 0.00023 -0.00054 -0.00396
O6 0.00061 -0.00048 -0.00421
O7 -0.00102 0.00038 -0.00233
O8 0.00093 0.00061 -0.00232
O9 0.00031 -0.00036 -0.00296
O10 -0.00075 -0.00031 -0.00143
O11 0.00046 -0.00011 -0.00086
O12 0.00027 0.00106 -0.00261
O13 0.00027 0.00003 -0.00165
O14 0.00006 -0.00052 -0.00138
O15 -0.00071 0.00027 -0.00223
O16 0.00045 -0.00280 -0.00473
O17 0.00138 0.00156 -0.00315
O18 0.00004 0.00041 -0.00156
O19 -0.00066 -0.00051 -0.00202
O20 0.02004 0.02239 0.00347
O21 0.00079 0.00841 0.00903
O22 -0.00019 0.00046 -0.00096
O23 -0.00019 0.00162 0.00146
O24 0.00427 -0.02396 -0.00253
O25 0.00204 0.00445 0.01276
O26 0.00077 -0.00082 -0.00266
O27 0.00084 -0.00153 -0.00237
O28 -0.01083 0.01264 0.00768
O29 0.00796 0.02390 0.00363
O30 0.00030 0.00073 -0.00121
O31 -0.00086 0.00083 -0.00258
O32 0.01443 -0.06113 0.08933
O33 -0.00850 -0.02417 -0.00444
O34 -0.00109 0.00027 -0.00238
O35 0.00059 0.00027 -0.00076
O36 0.00013 0.00030 0.00090
Si1 0.00022 0.00043 0.00281
Si2 0.00105 0.00053 0.00463
Si3 0.00014 -0.00001 0.00514
Si4 0.00006 0.00074 0.00414
Si5 0.00008 -0.00020 0.00603
Si6 -0.00757 -0.00801 -0.00868
Si7 -0.00044 -0.00029 0.00220
Si8 0.00174 0.00103 0.00756
Si9 -0.00728 -0.00374 -0.05216
Si10 0.00051 -0.00255 0.00214
Si11 -0.01285 0.05258 -0.05840
Si12 -0.00240 0.00280 0.00902
Ge1 -0.00080 -0.00135 0.00476
Ge2 -0.00126 -0.00028 0.00448
Ge3 -0.00045 -0.00071 0.00537
Ge4 -0.00253 -0.00944 -0.00866
Sn1 -0.00011 0.00453 0.00307
Sn2 0.00033 -0.00044 -0.00002
Sn3 0.00022 -0.00094 0.00133
Sn4 -0.00046 0.00178 0.00232

O33 moved by 0.01500 0.00000 0.00001; energy -69521.079752
O1 0.00100 0.00162 0.00299
O2 -0.00053 -0.00046 0.00139
O3 -0.00019 0.00072 0.00220
O4 -0.00066 -0.00471 -0.00165
O5 -0.00075 0.00000 0.00185
O6 -0.00019 0.00038 0.00320
O7 0.00032 -0.00030 0.00104
O8 -0.00052 0.00051 0.00142
O9 -0.00001 0.00035 0.00166
O10 0.00041 -0.00002 0.00169
O11 -0.00033 -0.00061 0.00220
O12 -0.00066 -0.00448 0.00217
O13 0.00144 0.00147 -0.00004
O14 0.00010 0.00030 0.00127
O15 0.00055 0.00062 0.00281
O16 -0.00216 0.00798 0.00934
O17 -0.00569 -0.00271 0.00095
O18 -0.00141 -0.00116 0.00224
O19 0.00042 -0.00025 0.00141
O20 -0.00283 0.00305 -0.01540
O21 0.00221 -0.00332 -0.00320
O22 0.00103 0.00020 0.00165
O23 0.00089 0.00025 0.00654
O24 -0.00069 0.00155 -0.00013
O25 0.04079 -0.01765 0.03143
O26 -0.00047 -0.00025 0.00051
O27 -0.00009 0.00060 0.00141
O28 -0.00271 0.00016 -0.00460
O29 0.00158 -0.00002 -0.00361
O30 -0.00051 -0.00012 0.00163
O31 -0.00005 0.00036 0.00120
O32 0.00008 0.01951 0.01076
O33 -0.17885 0.01183 -0.18429
O34 0.00017 0.00089 0.00294
O35 -0.00081 -0.00109 0.00282
O36 -0.00219 0.00622 -0.00019
Si1 0.00062 0.00094 -0.00428
Si2 0.00034 0.00052 -0.00259
Si3 0.00248 0.00086 -0.00138
Si4 -0.00020 -0.00061 -0.00409
Si5 0.00054 -0.00052 -0.00298
Si6 -0.00164 0.00299 0.01015
Si7 0.00010 0.00037 -0.00402
Si8 0.00047 -0.00012 -0.00176
Si9 0.09650 0.01259 0.12437
Si10 -0.00047 -0.00144 -0.00457
Si11 0.00442 -0.01031 0.00754
Si12 0.00039 0.00005 -0.00144
Ge1 -0.00180 0.00815 -0.00660
Ge2 -0.00224 -0.00477 -0.00210
Ge3 0.00000 -0.00006 -0.00262
Ge4 -0.01556 0.00122 -0.00216
Sn1 0.02406 -0.01126 -0.00228
Sn2 0.00066 -0.00046 -0.00448
Sn3 0.00053 -0.00062 -0.00317
Sn4 0.04213 -0.01893 0.02086

O33 moved by -0.01500 0.00000 -0.00001; energy -69521.079724
O1 -0.00116 -0.00167 -0.00285
O2 0.00019 -0.00008 -0.00071
O3 -0.00013 0.00015 -0.00052
O4 0.00154 0.00467 0.00108
O5 0.00061 0.00023 -0.00143
O6 0.00033 -0.00017 -0.00266
O7 -0.00057 0.00017 -0.00113
O8 0.00074 -0.00003 -0.00183
O9 -0.00007 0.00087 -0.00200
O10 -0.00043 -0.00024 -0.00054
O11 0.00026 -0.00027 0.00000
O12 -0.00027 0.00495 -0.00320
O13 -0.00057 -0.00048 -0.00017
O14 0.00008 -0.00048 -0.00056
O15 -0.00032 0.00040 -0.00054
O16 0.00182 -0.00951 -0.01193
O17 0.00603 0.00240 -0.00049
O18 -0.00044 -0.00012 -0.00038
O19 -0.00034 0.00009 -0.00063
O20 0.00305 -0.00332 0.01471
O21 -0.00261 0.00277 0.00159
O22 -0.00032 -0.00017 -0.00069
O23 -0.00180 0.00001 -0.00526
O24 0.00112 -0.00182 -0.00197
O25 -0.03978 0.01646 -0.03183
O26 0.00014 0.00011 -0.00125
O27 0.00024 0.00011 -0.00099
O28 0.00217 0.00038 0.00274
O29 -0.00088 0.00016 0.00257
O30 0.00054 0.00033 -0.00116
O31 -0.00025 -0.00097 -0.00085
O32 -0.00020 -0.01865 -0.01128
O33 0.18189 -0.01666 0.17865
O34 -0.00063 0.00053 -0.00025
O35 0.00029 0.00005 0.00019
O36 0.00250 -0.00480 -0.00267
Si1 0.00033 0.00051 0.00062
Si2 0.00089 0.00069 0.00214
Si3 -0.00271 -0.00225 0.00227
Si4 -0.00005 0.00064 0.00200
Si5 0.00120 -0.00026 0.00441
Si6 0.00133 -0.00316 -0.00461
Si7 -0.00061 -0.00054 0.00059
Si8 0.00129 0.00047 0.00306
Si9 -0.09924 -0.01187 -0.12012
Si10 0.00040 0.00168 0.00288
Si11 -0.00438 0.00901 -0.00499
Si12 -0.00047 -0.00063 0.00342
Ge1 0.00123 -0.00809 0.00557
Ge2 -0.00108 0.00379 0.00205
Ge3 -0.00017 -0.00087 0.00233
Ge4 0.01605 0.00000 0.00211
Sn1 -0.02169 0.01427 0.00634
Sn2 0.00040 -0.00066 -0.00147
Sn3 0.00027 -0.00074 -0.00022
Sn4 -0.04575 0.02260 -0.02013

O33 moved by -0.00075 0.01498 0.00001; energy -69521.080081
O1 0.00030 -0.00300 -0.00092
O2 -0.00023 -0.00019 0.00064
O3 -0.00022 0.00060 0.00095
O4 0.00143 0.00823 0.00137
O5 0.00044 0.00094 0.00091
O6 0.00002 -0.00018 -0.00007
O7 -0.00006 -0.00005 0.00019
O8 -0.00043 -0.00097 0.00047
O9 0.00053 0.00020 -0.00279
O10 0.00002 -0.00017 0.00067
O11 -0.00005 -0.00049 0.00116
O12 0.00080 0.00624 -0.00262
O13 -0.00103 0.00105 0.00143
O14 0.00010 -0.00023 0.00052
O15 0.00019 0.00053 0.00146
O16 0.00882 -0.01315 0.00201
O17 0.00332 0.01195 -0.01230
O18 -0.00100 -0.00074 0.00108
O19 0.00022 0.00002 0.00110
O20 -0.00259 -0.01548 0.00097
O21 0.00027 0.00287 -0.00413
O22 0.00016 -0.00012 0.00027
O23 -0.00102 -0.00023 -0.00259
O24 -0.00072 0.00421 0.00150
O25 -0.02070 -0.00231 -0.01819
O26 -0.00044 0.00001 0.00045
O27 -0.00018 0.00121 0.00066
O28 -0.00461 0.00919 -0.00373
O29 0.00416 0.00802 -0.00405
O30 0.00024 0.00008 -0.00005
O31 -0.00004 -0.00130 0.00041
O32 0.01495 0.02019 0.02495
O33 0.02447 -0.13190 -0.04354
O34 -0.00014 0.00070 0.00192
O35 -0.00027 -0.00044 0.00160
O36 0.00604 0.01911 -0.00608
Si1 0.00047 0.00076 -0.00208
Si2 0.00062 0.00063 -0.00078
Si3 -0.00194 -0.00477 -0.00004
Si4 -0.00012 0.00028 -0.00114
Si5 0.00130 0.00222 0.00144
Si6 -0.00341 -0.01836 0.01516
Si7 -0.00037 -0.00052 -0.00189
Si8 0.00089 0.00063 -0.00075
Si9 0.00563 0.06823 0.02829
Si10 -0.00003 0.00170 0.00045
Si11 0.00358 -0.02380 0.00269
Si12 0.00076 -0.00179 -0.00155
Ge1 -0.00165 -0.01225 0.00866
Ge2 -0.00190 0.00409 -0.00283
Ge3 0.00008 -0.00090 -0.00077
Ge4 0.00359 0.00232 0.00909
Sn1 -0.01487 0.02693 0.01047
Sn2 0.00052 -0.00068 -0.00324
Sn3 0.00038 -0.00059 -0.00198
Sn4 -0.02626 0.03146 -0.00484

O33 moved by 0.00075 -0.01498 -0.00001; energy -69521.080112
O1 -0.00045 0.00299 0.00106
O2 -0.00011 -0.00035 0.00002
O3 -0.00010 0.00027 0.00072
O4 -0.00057 -0.00831 -0.00199
O5 -0.00059 -0.00072 -0.00051
O6 0.00011 0.00039 0.00060
O7 -0.00019 -0.00008 -0.00029
O8 0.00064 0.00146 -0.00088
O9 -0.00060 0.00101 0.00243
O10 -0.00004 -0.00009 0.00047
O11 -0.00002 -0.00039 0.00102
O12 -0.00173 -0.00584 0.00161
O13 0.00191 -0.00005 -0.00165
O14 0.00007 0.00005 0.00019
O15 0.00005 0.00048 0.00080
O16 -0.00915 0.01171 -0.00447
O17 -0.00312 -0.01216 0.01261
O18 -0.00085 -0.00055 0.00078
O19 -0.00014 -0.00017 -0.00031
O20 0.00270 0.01526 -0.00176
O21 -0.00076 -0.00333 0.00263
O22 0.00054 0.00015 0.00068
O23 0.00009 0.00051 0.00376
O24 0.00114 -0.00446 -0.00357
O25 0.02120 0.00174 0.01693
O26 0.00011 -0.00016 -0.00118
O27 0.00034 -0.00049 -0.00024
O28 0.00407 -0.00863 0.00193
O29 -0.00349 -0.00789 0.00304
O30 -0.00020 0.00013 0.00051
O31 -0.00025 0.00066 -0.00008
O32 -0.01458 -0.01934 -0.02514
O33 -0.02200 0.13155 0.04671
O34 -0.00033 0.00072 0.00076
O35 -0.00025 -0.00058 0.00140
O36 -0.00592 -0.01814 0.00315
Si1 0.00047 0.00069 -0.00155
Si2 0.00060 0.00058 0.00036
Si3 0.00175 0.00342 0.00095
Si4 -0.00012 -0.00025 -0.00093
Si5 0.00044 -0.00301 0.00001
Si6 0.00319 0.01822 -0.00987
Si7 -0.00015 0.00032 -0.00152
Si8 0.00087 -0.00027 0.00205
Si9 -0.00904 -0.06937 -0.03091
Si10 -0.00004 -0.00143 -0.00208
Si11 -0.00358 0.02247 -0.00021
Si12 -0.00083 0.00120 0.00352
Ge1 0.00104 0.01243 -0.00976
Ge2 -0.00145 -0.00511 0.00280
Ge3 -0.00025 -0.00003 0.00051
Ge4 -0.00288 -0.00126 -0.00904
Sn1 0.01830 -0.02574 -0.00812
Sn2 0.00054 -0.00045 -0.00269
Sn3 0.00042 -0.00077 -0.00141
Sn4 0.02318 -0.02898 0.00622

O33 moved by -0.00082 -0.00146 0.01491; energy -69521.077626
O1 0.00186 -0.00100 0.00417
O2 -0.00161 -0.00090 0.00485
O3 -0.00042 0.00200 0.00593
O4 0.00312 0.00066 0.00386
O5 -0.00050 0.00169 0.00820
O6 -0.00102 0.00105 0.00878
O7 0.00158 -0.00091 0.00435
O8 -0.00203 -0.00098 0.00447
O9 -0.00054 0.00199 0.00388
O10 0.00139 0.00018 0.00446
O11 -0.00098 -0.00107 0.00491
O12 -0.00139 0.00001 0.00238
O13 0.00070 0.00260 0.00356
O14 0.00014 0.00069 0.00375
O15 0.00170 0.00093 0.00764
O16 0.00895 0.00258 0.02265
O17 0.00034 -0.00837 0.00676
O18 -0.00266 -0.00246 0.00574
O19 0.00100 -0.00017 0.00303
O20 -0.01011 -0.00587 0.05137
O21 0.00030 -0.01436 -0.01322
O22 0.00205 -0.00045 0.00529
O23 -0.00245 -0.00163 0.01076
O24 -0.00055 0.00148 -0.00309
O25 0.02971 -0.01281 0.01086
O26 -0.00057 0.00084 0.00232
O27 0.00002 -0.00006 0.00352
O28 -0.00548 0.00275 -0.01179
O29 0.00278 0.00457 -0.01220
O30 -0.00145 -0.00111 0.00486
O31 -0.00004 0.00241 0.00426
O32 0.01177 0.02968 0.00349
O33 -0.17743 -0.04571 -0.48199
O34 0.00115 0.00158 0.00714
O35 -0.00221 -0.00283 0.00631
O36 0.00987 0.00886 -0.02159
Si1 0.00095 0.00127 -0.01080
Si2 -0.00023 0.00072 -0.00964
Si3 -0.00100 -0.00359 -0.00738
Si4 -0.00046 -0.00129 -0.01110
Si5 0.00253 0.00051 -0.00923
Si6 -0.00086 0.00116 0.03509
Si7 0.00035 0.00288 -0.01048
Si8 0.00022 -0.00277 -0.00811
Si9 0.10904 0.03230 0.32667
Si10 0.00008 -0.00219 -0.01441
Si11 0.00492 -0.02112 0.01805
Si12 -0.00100 0.00028 -0.00207
Ge1 0.00107 -0.00116 -0.00673
Ge2 -0.00257 0.00057 -0.00932
Ge3 0.00066 -0.00014 -0.01079
Ge4 0.01263 0.02923 -0.00605
Sn1 -0.01181 0.00936 0.03764
Sn2 0.00104 -0.00010 -0.00849
Sn3 0.00087 -0.00074 -0.00730
Sn4 0.01658 -0.01108 0.03481

O33 moved by 0.00082 0.00146 -0.01491; energy -69521.077776
O1 -0.00203 0.00100 -0.00398
O2 0.00125 0.00035 -0.00413
O3 0.00010 -0.00111 -0.00420
O4 -0.00222 -0.00071 -0.00441
O5 0.00035 -0.00146 -0.00769
O6 0.00115 -0.00083 -0.00815
O7 -0.00181 0.00077 -0.00440
O8 0.00225 0.00146 -0.00488
O9 0.00045 -0.00074 -0.00416
O10 -0.00140 -0.00044 -0.00327
O11 0.00090 0.00019 -0.00268
O12 0.00046 0.00039 -0.00335
O13 0.00015 -0.00165 -0.00377
O14 0.00003 -0.00086 -0.00300
O15 -0.00145 0.00008 -0.00530
O16 -0.00973 -0.00426 -0.02609
O17 -0.00017 0.00819 -0.00639
O18 0.00079 0.00116 -0.00383
O19 -0.00092 0.00002 -0.00223
O20 0.00983 0.00556 -0.05006
O21 -0.00074 0.01366 0.01148
O22 -0.00132 0.00046 -0.00428
O23 0.00146 0.00185 -0.00947
O24 0.00097 -0.00175 0.00093
O25 -0.02881 0.01191 -0.01214
O26 0.00025 -0.00097 -0.00303
O27 0.00014 0.00075 -0.00307
O28 0.00491 -0.00223 0.00983
O29 -0.00206 -0.00441 0.01105
O30 0.00146 0.00130 -0.00435
O31 -0.00026 -0.00299 -0.00388
O32 -0.01158 -0.02864 -0.00420
O33 0.16610 0.03784 0.45534
O34 -0.00160 -0.00015 -0.00438
O35 0.00166 0.00177 -0.00325
O36 -0.00953 -0.00729 0.01860
Si1 0.00000 0.00019 0.00706
Si2 0.00144 0.00048 0.00911
Si3 0.00078 0.00224 0.00816
Si4 0.00021 0.00130 0.00891
Si5 -0.00080 -0.00131 0.01055
Si6 0.00053 -0.00130 -0.02928
Si7 -0.00086 -0.00302 0.00696
Si8 0.00154 0.00307 0.00932
Si9 -0.09793 -0.02727 -0.30207
Si10 -0.00013 0.00243 0.01259
Si11 -0.00482 0.01969 -0.01532
Si12 0.00090 -0.00086 0.00406
Ge1 -0.00167 0.00133 0.00557
Ge2 -0.00073 -0.00159 0.00922
Ge3 -0.00082 -0.00078 0.01039
Ge4 -0.01163 -0.02762 0.00619
Sn1 0.01463 -0.00743 -0.03400
Sn2 0.00002 -0.00102 0.00250
Sn3 -0.00007 -0.00062 0.00385
Sn4 -0.01961 0.01390 -0.03292

O34 moved by 0.01500 0.00000 0.00001; energy -69521.079898
O1 0.00027 -0.00019 0.00100
O2 -0.00058 0.00024 0.00195
O3 -0.00004 -0.00004 0.00279
O4 0.00081 0.00007 0.00066
O5 -0.00017 0.00045 0.00271
O6 -0.00059 -0.00014 0.00165
O7 0.00096 0.00217 0.00302
O8 -0.00023 0.00003 0.00060
O9 -0.00011 0.00087 0.00097
O10 -0.00126 -0.00538 -0.00064
O11 -0.00019 -0.00515 0.00347
O12 -0.00072 0.00006 0.00048
O13 0.00046 0.00091 0.00064
O14 0.00123 0.00097 0.00011
O15 -0.00169 0.00954 0.01132
O16 0.00012 -0.00064 0.00011
O17 -0.00033 -0.00061 0.00128
O18 -0.00741 -0.00392 0.00248
O19 0.03436 -0.01458 0.03349
O20 -0.00023 -0.00023 0.00061
O21 -0.00030 -0.00008 0.00019
O22 -0.00195 0.00033 -0.00282
O23 -0.00109 0.00182 0.00131
O24 0.00225 -0.00019 0.00461
O25 0.00056 -0.00052 0.00023
O26 -0.00154 0.00410 -0.01821
O27 0.00271 -0.00244 -0.00145
O28 0.00033 0.00043 0.00015
O29 -0.00008 -0.00013 0.00057
O30 0.00129 -0.00029 -0.00248
O31 -0.00274 0.01797 0.01053
O32 0.00007 0.00094 0.00064
O33 0.00106 -0.00128 0.00009
O34 -0.15938 0.01875 -0.15425
O35 -0.00274 0.00607 0.00344
O36 -0.00030 0.00021 -0.00032
Si1 -0.00085 0.00955 -0.00846
Si2 -0.00022 -0.00397 -0.00199
Si3 -0.00026 -0.00144 -0.00212
Si4 0.00252 0.00232 -0.00241
Si5 0.00104 -0.00005 -0.00128
Si6 0.00008 0.00026 0.00078
Si7 -0.00177 0.00288 0.00465
Si8 0.08308 0.00479 0.09984
Si9 -0.00165 -0.00031 -0.00216
Si10 0.00319 -0.00871 0.00535
Si11 -0.00016 -0.00179 -0.00202
Si12 -0.01821 0.00135 -0.00304
Ge1 -0.00014 0.00024 -0.00259
Ge2 -0.00182 -0.00059 -0.00199
Ge3 -0.00073 -0.00076 -0.00391
Ge4 0.00081 0.00083 -0.00219
Sn1 0.00130 0.00172 0.00087
Sn2 0.02297 -0.01429 -0.00748
Sn3 0.04871 -0.02318 0.01927
Sn4 -0.00071 0.00100 -0.00005

O34 moved by -0.01500 0.00000 -0.00001; energy -69521.079919
O1 -0.00041 0.00015 -0.00082
O2 0.00023 -0.00078 -0.00124
O3 -0.00028 0.00091 -0.00108
O4 0.00007 -0.00014 -0.00123
O5 0.00001 -0.00022 -0.00224
O6 0.00071 0.00035 -0.00105
O7 -0.00119 -0.00229 -0.00307
O8 0.00043 0.00045 -0.00098
O9 0.00003 0.00035 -0.00128
O10 0.00125 0.00510 0.00180
O11 0.00011 0.00422 -0.00125
O12 -0.00022 0.00037 -0.00148
O13 0.00042 0.00010 -0.00083
O14 -0.00104 -0.00114 0.00063
O15 0.00192 -0.00846 -0.00887
O16 -0.00048 -0.00083 -0.00255
O17 0.00057 0.00025 -0.00080
O18 0.00543 0.00255 -0.00057
O19 -0.03469 0.01473 -0.03354
O20 0.00025 -0.00003 -0.00097
O21 -0.00015 -0.00047 -0.00179
O22 0.00265 -0.00033 0.00375
O23 0.00013 -0.00154 -0.00009
O24 -0.00187 -0.00008 -0.00674
O25 -0.00009 -0.00025 -0.00150
O26 0.00096 -0.00425 0.01771
O27 -0.00259 0.00313 0.00187
O28 -0.00088 0.00007 -0.00201
O29 0.00077 0.00027 -0.00161
O30 -0.00126 0.00049 0.00294
O31 0.00260 -0.01852 -0.01020
O32 -0.00005 -0.00011 -0.00121
O33 0.00026 -0.00152 -0.00275
O34 0.15607 -0.01546 0.15748
O35 0.00219 -0.00712 -0.00046
O36 0.00058 0.00118 -0.00255
Si1 0.00178 -0.00803 0.00473
Si2 0.00143 0.00515 0.00152
Si3 0.00005 0.00005 0.00296
Si4 -0.00275 -0.00228 0.00026
Si5 0.00071 -0.00072 0.00265
Si6 -0.00037 -0.00039 0.00470
Si7 0.00126 -0.00300 -0.00811
Si8 -0.08022 -0.00486 -0.10064
Si9 -0.00080 0.00021 0.00191
Si10 -0.00320 0.00883 -0.00700
Si11 0.00025 0.00040 0.00458
Si12 0.01838 -0.00181 0.00508
Ge1 -0.00046 -0.00013 0.00149
Ge2 -0.00151 -0.00041 0.00193
Ge3 0.00056 -0.00017 0.00355
Ge4 -0.00006 0.00047 0.00219
Sn1 0.00118 0.00150 0.00345
Sn2 -0.02178 0.01325 0.00173
Sn3 -0.04584 0.01993 -0.02089
Sn4 -0.00104 0.00086 0.00251

O34 moved by -0.00075 0.01498 0.00001; energy -69521.080045
O1 0.00005 -0.00001 0.00052
O2 -0.00075 -0.00150 0.00122
O3 0.00020 0.00075 -0.00202
O4 0.00052 -0.00007 -0.00007
O5 -0.00012 -0.00003 0.00016
O6 0.00044 0.00098 0.00154
O7 0.00013 -0.00386 -0.00133
O8 -0.00005 0.00028 0.00029
O9 -0.00014 0.00088 0.00013
O10 0.00135 0.00910 0.00225
O11 0.00137 0.00598 -0.00073
O12 -0.00050 0.00014 -0.00032
O13 0.00047 0.00037 0.00019
O14 -0.00162 0.00002 0.00239
O15 0.00949 -0.01271 0.00323
O16 -0.00007 -0.00070 -0.00070
O17 -0.00002 -0.00032 0.00053
O18 0.00162 0.01290 -0.01262
O19 -0.01771 -0.00384 -0.01698
O20 -0.00027 -0.00002 0.00081
O21 -0.00046 0.00054 -0.00027
O22 -0.00409 0.00848 -0.00281
O23 -0.00116 0.00502 0.00278
O24 -0.00035 -0.00024 -0.00406
O25 0.00041 -0.00032 0.00009
O26 -0.00203 -0.01534 -0.00138
O27 0.00056 0.00230 -0.00352
O28 -0.00040 0.00016 -0.00103
O29 0.00051 0.00004 -0.00063
O30 0.00401 0.00861 -0.00383
O31 0.01363 0.02300 0.02817
O32 0.00013 -0.00050 0.00003
O33 0.00082 -0.00140 -0.00051
O34 0.02422 -0.13965 -0.05274
O35 0.00744 0.01888 -0.00397
O36 0.00008 0.00069 -0.00120
Si1 -0.00087 -0.01366 0.00868
Si2 0.00056 0.00582 -0.00286
Si3 -0.00014 -0.00044 0.00004
Si4 -0.00244 -0.00482 -0.00283
Si5 0.00116 -0.00085 -0.00039
Si6 -0.00023 -0.00042 0.00226
Si7 -0.00404 -0.01798 0.01257
Si8 0.00392 0.07041 0.03237
Si9 -0.00120 0.00040 -0.00180
Si10 0.00361 -0.02469 0.00227
Si11 -0.00013 0.00065 0.00237
Si12 0.00397 0.00080 0.00816
Ge1 -0.00028 0.00008 -0.00107
Ge2 -0.00164 -0.00047 -0.00096
Ge3 0.00062 0.00206 0.00067
Ge4 0.00116 -0.00103 -0.00263
Sn1 0.00121 0.00152 0.00169
Sn2 -0.01837 0.03380 0.01208
Sn3 -0.02369 0.02919 -0.00500
Sn4 -0.00086 0.00104 0.00076

O34 moved by 0.00075 -0.01498 -0.00001; energy -69521.080037
O1 -0.00019 -0.00002 -0.00034
O2 0.00040 0.00095 -0.00051
O3 -0.00052 0.00014 0.00373
O4 0.00036 0.00001 -0.00050
O5 -0.00003 0.00026 0.00032
O6 -0.00031 -0.00076 -0.00093
O7 -0.00037 0.00371 0.00127
O8 0.00025 0.00019 -0.00066
O9 0.00006 0.00035 -0.00044
O10 -0.00135 -0.00932 -0.00105
O11 -0.00145 -0.00683 0.00293
O12 -0.00044 0.00029 -0.00068
O13 0.00041 0.00064 -0.00038
O14 0.00179 -0.00019 -0.00164
O15 -0.00926 0.01370 -0.00090
O16 -0.00029 -0.00076 -0.00173
O17 0.00026 -0.00004 -0.00004
O18 -0.00338 -0.01433 0.01466
O19 0.01778 0.00345 0.01776
O20 0.00030 -0.00025 -0.00118
O21 0.00002 -0.00111 -0.00133
O22 0.00479 -0.00847 0.00372
O23 0.00020 -0.00476 -0.00159
O24 0.00075 -0.00005 0.00204
O25 0.00006 -0.00046 -0.00136
O26 0.00157 0.01509 0.00106
O27 -0.00036 -0.00171 0.00385
O28 -0.00014 0.00034 -0.00081
O29 0.00018 0.00010 -0.00040
O30 -0.00395 -0.00837 0.00425
O31 -0.01428 -0.02366 -0.02831
O32 -0.00011 0.00135 -0.00060
O33 0.00050 -0.00140 -0.00214
O34 -0.02570 0.13828 0.04925
O35 -0.00776 -0.01948 0.00702
O36 0.00020 0.00069 -0.00167
Si1 0.00183 0.01503 -0.01230
Si2 0.00068 -0.00460 0.00238
Si3 -0.00007 -0.00095 0.00078
Si4 0.00217 0.00481 0.00066
Si5 0.00059 0.00007 0.00174
Si6 -0.00006 0.00031 0.00320
Si7 0.00345 0.01781 -0.01579
Si8 -0.00135 -0.06903 -0.02857
Si9 -0.00125 -0.00051 0.00154
Si10 -0.00360 0.02488 -0.00387
Si11 0.00021 -0.00207 0.00013
Si12 -0.00397 -0.00110 -0.00621
Ge1 -0.00032 0.00004 -0.00004
Ge2 -0.00169 -0.00053 0.00087
Ge3 -0.00079 -0.00297 -0.00104
Ge4 -0.00041 0.00235 0.00266
Sn1 0.00127 0.00170 0.00262
Sn2 0.01844 -0.03251 -0.01575
Sn3 0.02579 -0.03112 0.00262
Sn4 -0.00088 0.00082 0.00169

O34 moved by -0.00082 -0.00146 0.01491; energy -69521.077584
O1 0.00141 -0.00063 0.00436
O2 -0.00208 -0.00122 0.00553
O3 -0.00047 0.00179 0.00519
O4 0.00181 0.00024 0.00333
O5 -0.00065 0.00140 0.00803
O6 -0.00080 0.00129 0.00863
O7 0.00202 -0.00122 0.00378
O8 -0.00147 -0.00053 0.00379
O9 -0.00054 0.00234 0.00454
O10 0.00283 0.00084 0.00494
O11 -0.00103 -0.00042 0.00391
O12 -0.00133 -0.00045 0.00321
O13 0.00056 0.00138 0.00300
O14 0.00026 0.00174 0.00415
O15 0.01060 0.00440 0.02495
O16 0.00104 -0.00032 0.00458
O17 -0.00167 -0.00181 0.00449
O18 0.00001 -0.00959 0.00770
O19 0.02872 -0.01244 0.01546
O20 -0.00027 0.00091 0.00246
O21 -0.00016 -0.00074 0.00243
O22 -0.00506 0.00304 -0.00995
O23 -0.00144 0.00227 -0.00117
O24 -0.00313 -0.00307 0.01104
O25 0.00121 -0.00055 0.00201
O26 -0.01638 -0.00926 0.04818
O27 0.00158 -0.01482 -0.01193
O28 0.00146 0.00006 0.00372
O29 -0.00112 -0.00103 0.00385
O30 0.00253 0.00517 -0.01159
O31 0.01101 0.03384 0.00711
O32 0.00015 0.00299 0.00360
O33 0.00219 -0.00076 0.00438
O34 -0.14250 -0.04256 -0.47957
O35 0.00958 0.00675 -0.01875
O36 -0.00167 -0.00151 0.00316
Si1 0.00188 -0.00050 -0.00845
Si2 -0.00089 0.00168 -0.00909
Si3 -0.00077 -0.00246 -0.00873
Si4 -0.00087 -0.00207 -0.00951
Si5 0.00225 -0.00037 -0.00923
Si6 0.00044 0.00245 -0.00564
Si7 -0.00164 0.00128 0.02900
Si8 0.08204 0.02578 0.32125
Si9 -0.00220 -0.00261 -0.00826
Si10 0.00499 -0.02260 0.01758
Si11 0.00032 -0.00299 -0.01253
Si12 0.01183 0.03133 -0.00471
Ge1 0.00028 0.00053 -0.00880
Ge2 -0.00210 -0.00045 -0.00896
Ge3 0.00104 0.00047 -0.01041
Ge4 -0.00036 0.00116 -0.00355
Sn1 0.00152 0.00222 -0.00311
Sn2 -0.01246 0.01098 0.03408
Sn3 0.01771 -0.01227 0.03070
Sn4 -0.00020 0.00092 -0.00417

O34 moved by 0.00082 0.00146 -0.01491; energy -69521.077412
O1 -0.00156 0.00061 -0.00424
O2 0.00173 0.00068 -0.00484
O3 0.00015 -0.00094 -0.00355
O4 -0.00095 -0.00031 -0.00394
O5 0.00051 -0.00119 -0.00766
O6 0.00094 -0.00109 -0.00814
O7 -0.00224 0.00106 -0.00391
O8 0.00169 0.00101 -0.00422
O9 0.00047 -0.00114 -0.00491
O10 -0.00287 -0.00111 -0.00381
O11 0.00096 -0.00044 -0.00175
O12 0.00040 0.00088 -0.00425
O13 0.00031 -0.00039 -0.00324
O14 -0.00006 -0.00188 -0.00343
O15 -0.00994 -0.00315 -0.02173
O16 -0.00141 -0.00115 -0.00709
O17 0.00194 0.00148 -0.00406
O18 -0.00176 0.00813 -0.00575
O19 -0.02916 0.01243 -0.01482
O20 0.00029 -0.00120 -0.00285
O21 -0.00029 0.00020 -0.00407
O22 0.00581 -0.00305 0.01102
O23 0.00049 -0.00200 0.00244
O24 0.00362 0.00286 -0.01325
O25 -0.00075 -0.00022 -0.00331
O26 0.01654 0.00927 -0.05051
O27 -0.00144 0.01570 0.01250
O28 -0.00203 0.00045 -0.00565
O29 0.00183 0.00119 -0.00495
O30 -0.00253 -0.00499 0.01218
O31 -0.01152 -0.03479 -0.00671
O32 -0.00013 -0.00219 -0.00423
O33 -0.00089 -0.00205 -0.00711
O34 0.15317 0.04904 0.51038
O35 -0.01018 -0.00799 0.02190
O36 0.00198 0.00293 -0.00608
Si1 -0.00093 0.00191 0.00487
Si2 0.00208 -0.00047 0.00870
Si3 0.00057 0.00110 0.00968
Si4 0.00063 0.00207 0.00749
Si5 -0.00051 -0.00041 0.01072
Si6 -0.00075 -0.00261 0.01122
Si7 0.00118 -0.00144 -0.03280
Si8 -0.09240 -0.03068 -0.34851
Si9 -0.00024 0.00255 0.00810
Si10 -0.00509 0.02293 -0.01945
Si11 -0.00025 0.00161 0.01525
Si12 -0.01216 -0.03228 0.00661
Ge1 -0.00088 -0.00041 0.00780
Ge2 -0.00123 -0.00055 0.00901
Ge3 -0.00120 -0.00138 0.01019
Ge4 0.00113 0.00014 0.00358
Sn1 0.00096 0.00099 0.00750
Sn2 0.01325 -0.01077 -0.03937
Sn3 -0.01572 0.01008 -0.03362
Sn4 -0.00155 0.00094 0.00670

O35 moved by 0.01500 0.00000 0.00001; energy -69521.079657
O1 -0.00048 0.00014 -0.00109
O2 0.00032 0.00023 -0.00132
O3 0.00001 0.00147 0.00087
O4 -0.00003 -0.00012 -0.00148
O5 -0.00001 -0.00012 -0.00260
O6 0.00001 -0.00044 -0.00122
O7 -0.00048 0.00198 -0.00298
O8 0.00048 0.00034 -0.00131
O9 0.00008 0.00023 -0.00147
O10 -0.00076 -0.00165 -0.00018
O11 0.00142 -0.00010 0.00339
O12 -0.00015 0.00044 -0.00171
O13 0.00039 0.00011 -0.00112
O14 0.00138 -0.00293 -0.00113
O15 -0.00599 0.00270 0.00168
O16 -0.00059 -0.00084 -0.00299
O17 0.00070 0.00037 -0.00105
O18 0.00043 0.00108 0.00110
O19 0.00415 -0.00300 0.00292
O20 0.00075 0.00058 -0.00165
O21 -0.00017 -0.00106 -0.00292
O22 -0.00372 -0.00476 0.00715
O23 0.00118 0.00070 -0.00461
O24 0.00083 -0.00171 -0.00323
O25 -0.00048 0.00011 -0.00227
O26 -0.00129 -0.00247 0.00220
O27 -0.00711 -0.00326 -0.01631
O28 -0.00060 0.00001 -0.00196
O29 0.00050 0.00014 -0.00160
O30 0.03434 0.02942 -0.02535
O31 0.00190 0.00723 0.00102
O32 0.00006 0.00030 -0.00115
O33 0.00011 -0.00143 -0.00330
O34 -0.00267 0.00813 0.01179
O35 -0.18984 -0.14105 0.16515
O36 0.00071 0.00121 -0.00296
Si1 -0.00195 0.00020 -0.00286
Si2 -0.00106 0.00129 0.00450
Si3 0.00009 -0.00002 0.00353
Si4 0.00134 0.00336 -0.00332
Si5 0.00061 -0.00041 0.00321
Si6 -0.00026 0.00026 0.00565
Si7 0.07065 0.05230 -0.08414
Si8 -0.00359 -0.00160 -0.01240
Si9 -0.00088 -0.00058 0.00265
Si10 -0.01256 -0.00840 0.00585
Si11 0.00023 -0.00017 0.00381
Si12 -0.00295 0.01102 0.00504
Ge1 -0.00049 -0.00021 0.00197
Ge2 -0.00152 -0.00033 0.00270
Ge3 0.00078 -0.00295 0.00392
Ge4 0.00002 -0.00020 0.00420
Sn1 0.00117 0.00149 0.00389
Sn2 0.11452 0.05756 -0.05455
Sn3 0.00154 -0.00538 -0.00483
Sn4 -0.00105 0.00078 0.00288

O35 moved by -0.01500 0.00000 -0.00001; energy -69521.079629
O1 0.00035 -0.00018 0.00128
O2 -0.00068 -0.00078 0.00204
O3 -0.00033 -0.00060 0.00082
O4 0.00091 0.00006 0.00092
O5 -0.00014 0.00035 0.00309
O6 0.00011 0.00065 0.00183
O7 0.00025 -0.00215 0.00296
O8 -0.00028 0.00014 0.00094
O9 -0.00016 0.00100 0.00117
O10 0.00077 0.00142 0.00134
O11 -0.00150 -0.00076 -0.00118
O12 -0.00079 -0.00002 0.00072
O13 0.00049 0.00090 0.00094
O14 -0.00121 0.00279 0.00188
O15 0.00641 -0.00186 0.00070
O16 0.00023 -0.00062 0.00056
O17 -0.00046 -0.00073 0.00155
O18 -0.00229 -0.00240 0.00076
O19 -0.00413 0.00288 -0.00221
O20 -0.00073 -0.00086 0.00131
O21 -0.00027 0.00052 0.00133
O22 0.00471 0.00441 -0.00587
O23 -0.00210 -0.00045 0.00585
O24 -0.00043 0.00150 0.00118
O25 0.00096 -0.00090 0.00101
O26 0.00099 0.00239 -0.00296
O27 0.00698 0.00410 0.01712
O28 0.00005 0.00051 0.00011
O29 0.00019 0.00000 0.00057
O30 -0.03392 -0.02858 0.02534
O31 -0.00214 -0.00789 -0.00071
O32 -0.00005 0.00054 0.00058
O33 0.00121 -0.00137 0.00066
O34 0.00226 -0.00683 -0.00927
O35 0.19667 0.14463 -0.16586
O36 -0.00043 0.00017 0.00010
Si1 0.00289 0.00125 -0.00079
Si2 0.00229 -0.00011 -0.00508
Si3 -0.00031 -0.00138 -0.00271
Si4 -0.00158 -0.00339 0.00121
Si5 0.00115 -0.00036 -0.00186
Si6 -0.00003 -0.00039 -0.00020
Si7 -0.07259 -0.05220 0.08027
Si8 0.00535 0.00196 0.01384
Si9 -0.00156 0.00050 -0.00292
Si10 0.01217 0.00870 -0.00756
Si11 -0.00015 -0.00124 -0.00128
Si12 0.00298 -0.01192 -0.00310
Ge1 -0.00010 0.00033 -0.00309
Ge2 -0.00181 -0.00068 -0.00278
Ge3 -0.00096 0.00207 -0.00431
Ge4 0.00073 0.00153 -0.00425
Sn1 0.00131 0.00173 0.00042
Sn2 -0.11988 -0.06362 0.05258
Sn3 -0.00072 0.00415 0.00151
Sn4 -0.00069 0.00109 -0.00044

O35 moved by -0.00075 0.01498 0.00001; energy -69521.079269
O1 -0.00044 0.00011 -0.00096
O2 0.00075 0.00030 -0.00261
O3 -0.00014 0.00201 0.00169
O4 -0.00002 -0.00009 -0.00144
O5 0.00004 0.00002 -0.00243
O6 0.00022 -0.00045 -0.00082
O7 -0.00176 0.00202 -0.00264
O8 0.00042 0.00026 -0.00118
O9 0.00006 0.00032 -0.00134
O10 -0.00087 -0.00265 0.00249
O11 0.00101 -0.00109 0.00318
O12 -0.00016 0.00045 -0.00165
O13 0.00039 0.00009 -0.00110
O14 0.00076 -0.00339 -0.00161
O15 -0.00206 0.01234 -0.00665
O16 -0.00058 -0.00084 -0.00288
O17 0.00069 0.00039 -0.00097
O18 0.00077 0.00470 0.00248
O19 0.00161 -0.00004 0.00512
O20 0.00106 0.00068 -0.00262
O21 0.00014 -0.00181 -0.00288
O22 -0.01419 0.02989 -0.03199
O23 -0.00167 -0.00123 -0.00848
O24 0.00034 -0.00104 -0.00069
O25 -0.00063 0.00016 -0.00283
O26 -0.00078 -0.00004 0.00285
O27 -0.00007 -0.01432 0.00344
O28 -0.00039 0.00005 -0.00156
O29 0.00031 0.00008 -0.00119
O30 0.02071 0.00965 -0.01627
O31 -0.00163 0.01390 0.00181
O32 0.00011 0.00122 -0.00096
O33 0.00012 -0.00136 -0.00358
O34 0.00635 0.01964 0.01046
O35 -0.13378 -0.24991 0.25817
O36 0.00059 0.00103 -0.00275
Si1 0.00063 -0.00023 -0.00622
Si2 0.00239 0.00184 0.00850
Si3 0.00006 -0.00007 0.00343
Si4 -0.00071 0.00527 -0.00283
Si5 0.00068 -0.00041 0.00279
Si6 -0.00014 0.00065 0.00529
Si7 0.05676 0.16775 -0.18358
Si8 -0.00369 -0.01046 -0.01578
Si9 -0.00122 -0.00137 0.00327
Si10 0.01524 -0.01063 0.01328
Si11 0.00024 -0.00118 0.00202
Si12 -0.00126 0.00543 -0.00379
Ge1 -0.00048 -0.00026 0.00181
Ge2 -0.00151 -0.00023 0.00253
Ge3 0.00012 -0.00381 0.00359
Ge4 -0.00076 0.00132 0.00681
Sn1 0.00121 0.00166 0.00385
Sn2 0.05376 0.04067 -0.03054
Sn3 0.00241 -0.01763 -0.00485
Sn4 -0.00101 0.00064 0.00283

O35 moved by 0.00075 -0.01498 -0.00001; energy -69521.079293
O1 0.00030 -0.00014 0.00113
O2 -0.00110 -0.00084 0.00331
O3 -0.00019 -0.00113 0.00002
O4 0.00089 0.00003 0.00087
O5 -0.00019 0.00021 0.00288
O6 -0.00010 0.00066 0.00140
O7 0.00152 -0.00215 0.00256
O8 -0.00022 0.00021 0.00079
O9 -0.00014 0.00090 0.00101
O10 0.00086 0.00237 -0.00132
O11 -0.00109 0.00019 -0.00095
O12 -0.00078 -0.00002 0.00064
O13 0.00049 0.00092 0.00090
O14 -0.00057 0.00321 0.00233
O15 0.00221 -0.01148 0.00915
O16 0.00022 -0.00062 0.00042
O17 -0.00044 -0.00074 0.00144
O18 -0.00264 -0.00599 -0.00057
O19 -0.00157 -0.00005 -0.00436
O20 -0.00104 -0.00096 0.00224
O21 -0.00058 0.00125 0.00127
O22 0.01464 -0.02933 0.03220
O23 0.00069 0.00145 0.00964
O24 0.00007 0.00082 -0.00137
O25 0.00110 -0.00093 0.00155
O26 0.00048 -0.00004 -0.00360
O27 0.00012 0.01509 -0.00257
O28 -0.00016 0.00046 -0.00031
O29 0.00039 0.00007 0.00014
O30 -0.02043 -0.00951 0.01654
O31 0.00129 -0.01450 -0.00149
O32 -0.00009 -0.00038 0.00038
O33 0.00120 -0.00144 0.00090
O34 -0.00707 -0.01862 -0.00784
O35 0.13224 0.24700 -0.24633
O36 -0.00031 0.00036 -0.00013
Si1 0.00032 0.00171 0.00249
Si2 -0.00119 -0.00067 -0.00898
Si3 -0.00027 -0.00131 -0.00257
Si4 0.00047 -0.00522 0.00070
Si5 0.00107 -0.00037 -0.00140
Si6 -0.00016 -0.00078 0.00020
Si7 -0.05379 -0.16550 0.17057
Si8 0.00547 0.01071 0.01717
Si9 -0.00123 0.00128 -0.00349
Si10 -0.01515 0.01095 -0.01496
Si11 -0.00016 -0.00024 0.00054
Si12 0.00124 -0.00630 0.00573
Ge1 -0.00012 0.00038 -0.00289
Ge2 -0.00182 -0.00077 -0.00257
Ge3 -0.00028 0.00287 -0.00392
Ge4 0.00150 0.00002 -0.00677
Sn1 0.00127 0.00156 0.00048
Sn2 -0.05482 -0.04214 0.02577
Sn3 -0.00162 0.01624 0.00138
Sn4 -0.00074 0.00122 -0.00036

O35 moved by -0.00082 -0.00146 0.01491; energy -69521.077402
O1 0.00114 -0.00050 0.00363
O2 -0.00173 -0.00111 0.00449
O3 -0.00019 0.00180 0.00255
O4 0.00157 0.00020 0.00269
O5 -0.00047 0.00103 0.00653
O6 -0.00031 0.00150 0.00708
O7 0.00142 -0.00279 0.00334
O8 -0.00119 -0.00034 0.00315
O9 -0.00047 0.00206 0.00364
O10 -0.00265 0.00529 0.00689
O11 0.00177 0.00294 0.00157
O12 -0.00117 -0.00033 0.00252
O13 0.00055 0.00117 0.00250
O14 -0.00022 0.00082 0.00436
O15 0.00201 -0.01422 0.00796
O16 0.00091 -0.00048 0.00358
O17 -0.00138 -0.00156 0.00368
O18 -0.00117 0.00036 -0.00345
O19 -0.00720 0.00611 -0.00738
O20 -0.00132 -0.00151 0.00363
O21 -0.00014 0.00120 0.00411
O22 0.00944 -0.02815 0.01087
O23 -0.00043 -0.00158 0.00703
O24 -0.00187 0.00502 0.00658
O25 0.00178 -0.00149 0.00311
O26 0.00298 0.00623 -0.00510
O27 -0.01373 0.01277 0.04941
O28 0.00075 0.00080 0.00199
O29 -0.00023 -0.00024 0.00253
O30 -0.01874 -0.01514 0.00423
O31 0.00103 -0.01056 -0.00306
O32 -0.00014 0.00125 0.00216
O33 0.00204 -0.00124 0.00385
O34 0.00126 -0.00689 -0.02086
O35 0.18474 0.28192 -0.45393
O36 -0.00138 -0.00076 0.00255
Si1 0.00188 -0.00682 0.00127
Si2 0.00033 0.00276 -0.01060
Si3 -0.00066 -0.00205 -0.00705
Si4 -0.00334 -0.00583 -0.01135
Si5 0.00203 -0.00055 -0.00752
Si6 0.00026 -0.00045 -0.00483
Si7 -0.09459 -0.19282 0.34849
Si8 0.00513 0.00159 0.02395
Si9 -0.00184 0.00087 -0.00743
Si10 -0.00963 0.01177 -0.00706
Si11 -0.00046 -0.00238 -0.00648
Si12 0.01022 -0.03299 -0.00596
Ge1 0.00017 0.00042 -0.00725
Ge2 -0.00199 -0.00048 -0.00751
Ge3 0.00045 0.00177 -0.00828
Ge4 0.00048 0.00269 -0.00996
Sn1 0.00142 0.00201 -0.00239
Sn2 -0.06660 -0.03283 0.04450
Sn3 -0.00013 0.00849 0.01023
Sn4 -0.00040 0.00124 -0.00319

O35 moved by 0.00082 0.00146 -0.01491; energy -69521.077205
O1 -0.00129 0.00047 -0.00348
O2 0.00139 0.00058 -0.00383
O3 -0.00014 -0.00091 -0.00087
O4 -0.00071 -0.00027 -0.00329
O5 0.00032 -0.00081 -0.00613
O6 0.00045 -0.00130 -0.00655
O7 -0.00167 0.00268 -0.00345
O8 0.00140 0.00082 -0.00357
O9 0.00039 -0.00085 -0.00399
O10 0.00256 -0.00546 -0.00558
O11 -0.00183 -0.00382 0.00061
O12 0.00024 0.00076 -0.00355
O13 0.00033 -0.00018 -0.00272
O14 0.00043 -0.00102 -0.00365
O15 -0.00192 0.01502 -0.00551
O16 -0.00128 -0.00099 -0.00607
O17 0.00164 0.00122 -0.00323
O18 -0.00069 -0.00166 0.00531
O19 0.00735 -0.00634 0.00826
O20 0.00135 0.00125 -0.00401
O21 -0.00031 -0.00175 -0.00575
O22 -0.00877 0.02855 -0.00985
O23 -0.00051 0.00187 -0.00578
O24 0.00232 -0.00534 -0.00876
O25 -0.00132 0.00072 -0.00441
O26 -0.00335 -0.00645 0.00443
O27 0.01423 -0.01220 -0.05048
O28 -0.00131 -0.00030 -0.00389
O29 0.00093 0.00039 -0.00361
O30 0.01892 0.01550 -0.00361
O31 -0.00133 0.00998 0.00346
O32 0.00016 -0.00043 -0.00277
O33 -0.00074 -0.00156 -0.00656
O34 -0.00163 0.00846 0.02368
O35 -0.19392 -0.30302 0.48458
O36 0.00168 0.00217 -0.00546
Si1 -0.00089 0.00826 -0.00490
Si2 0.00087 -0.00157 0.01018
Si3 0.00046 0.00068 0.00797
Si4 0.00303 0.00587 0.00925
Si5 -0.00029 -0.00023 0.00897
Si6 -0.00057 0.00032 0.01039
Si7 0.10477 0.21385 -0.37870
Si8 -0.00341 -0.00125 -0.02291
Si9 -0.00060 -0.00096 0.00725
Si10 0.00959 -0.01155 0.00527
Si11 0.00055 0.00101 0.00913
Si12 -0.01040 0.03280 0.00792
Ge1 -0.00077 -0.00031 0.00622
Ge2 -0.00134 -0.00052 0.00752
Ge3 -0.00061 -0.00272 0.00802
Ge4 0.00028 -0.00141 0.01003
Sn1 0.00106 0.00120 0.00676
Sn2 0.06529 0.03000 -0.05025
Sn3 0.00096 -0.00989 -0.01368
Sn4 -0.00135 0.00062 0.00569

O36 moved by 0.01500 0.00000 0.00001; energy -69521.079701
O1 -0.00060 0.00173 -0.00259
O2 0.00013 -0.00023 -0.00084
O3 -0.00011 0.00013 -0.00046
O4 -0.00027 -0.00168 -0.00120
O5 -0.00027 -0.00050 -0.00105
O6 0.00026 0.00001 -0.00253
O7 -0.00055 0.00012 -0.00117
O8 0.00056 0.00091 -0.00175
O9 0.00003 0.00164 -0.00028
O10 -0.00045 -0.00020 -0.00059
O11 0.00028 -0.00023 -0.00002
O12 0.00112 0.00092 0.00211
O13 0.00149 -0.00204 -0.00139
O14 0.00006 -0.00043 -0.00066
O15 -0.00035 0.00040 -0.00068
O16 -0.00666 0.00163 -0.00072
O17 0.00141 0.00144 0.00033
O18 -0.00041 -0.00008 -0.00041
O19 -0.00066 0.00040 -0.00128
O20 -0.00052 -0.00181 0.00223
O21 -0.00853 -0.00272 -0.01436
O22 0.00006 -0.00018 -0.00047
O23 -0.00008 -0.00109 -0.00109
O24 0.00205 0.00072 -0.00662
O25 0.00436 -0.00337 0.00195
O26 0.00064 0.00069 -0.00190
O27 0.00019 -0.00051 -0.00188
O28 -0.00443 -0.00340 0.00517
O29 0.03444 0.02778 -0.02698
O30 0.00016 0.00019 -0.00083
O31 -0.00014 -0.00038 -0.00063
O32 0.00176 0.00792 0.00056
O33 -0.00172 0.00451 0.00895
O34 -0.00068 0.00063 -0.00053
O35 0.00031 -0.00004 0.00004
O36 -0.18671 -0.14362 0.15529
Si1 0.00032 0.00045 0.00066
Si2 0.00085 0.00075 0.00242
Si3 0.00145 0.00267 -0.00176
Si4 -0.00004 0.00047 0.00207
Si5 0.00152 -0.00264 0.00451
Si6 0.06869 0.04795 -0.07405
Si7 -0.00045 0.00022 0.00109
Si8 0.00109 -0.00042 0.00347
Si9 -0.00621 -0.00177 -0.01177
Si10 0.00022 0.00064 0.00151
Si11 -0.01224 -0.01028 0.00730
Si12 -0.00044 -0.00091 0.00555
Ge1 -0.00283 -0.00045 -0.00126
Ge2 -0.00316 -0.00014 0.00508
Ge3 -0.00020 -0.00052 0.00244
Ge4 -0.00208 0.01022 0.00400
Sn1 0.11680 0.07000 -0.05117
Sn2 0.00039 -0.00062 -0.00132
Sn3 0.00030 -0.00082 -0.00013
Sn4 -0.00014 -0.00404 -0.00236

O36 moved by -0.01500 0.00000 -0.00001; energy -69521.079730
O1 0.00044 -0.00173 0.00271
O2 -0.00047 -0.00031 0.00150
O3 -0.00021 0.00074 0.00212
O4 0.00112 0.00159 0.00061
O5 0.00012 0.00072 0.00146
O6 -0.00013 0.00020 0.00305
O7 0.00029 -0.00025 0.00107
O8 -0.00035 -0.00042 0.00133
O9 -0.00012 -0.00041 -0.00006
O10 0.00043 -0.00006 0.00173
O11 -0.00034 -0.00065 0.00221
O12 -0.00205 -0.00051 -0.00313
O13 -0.00060 0.00300 0.00116
O14 0.00012 0.00025 0.00137
O15 0.00058 0.00062 0.00293
O16 0.00612 -0.00294 -0.00182
O17 -0.00116 -0.00177 0.00015
O18 -0.00143 -0.00120 0.00226
O19 0.00073 -0.00054 0.00205
O20 0.00051 0.00150 -0.00256
O21 0.00831 0.00207 0.01233
O22 0.00065 0.00019 0.00142
O23 -0.00085 0.00131 0.00226
O24 -0.00166 -0.00097 0.00450
O25 -0.00384 0.00257 -0.00315
O26 -0.00096 -0.00082 0.00115
O27 -0.00004 0.00121 0.00227
O28 0.00363 0.00424 -0.00734
O29 -0.03415 -0.02822 0.02645
O30 -0.00013 0.00001 0.00129
O31 -0.00015 -0.00023 0.00097
O32 -0.00179 -0.00705 -0.00111
O33 0.00298 -0.00722 -0.01145
O34 0.00021 0.00079 0.00320
O35 -0.00083 -0.00100 0.00295
O36 0.18040 0.14004 -0.15449
Si1 0.00062 0.00100 -0.00429
Si2 0.00038 0.00045 -0.00284
Si3 -0.00166 -0.00401 0.00263
Si4 -0.00020 -0.00044 -0.00413
Si5 0.00023 0.00182 -0.00304
Si6 -0.06750 -0.04815 0.07960
Si7 -0.00007 -0.00038 -0.00450
Si8 0.00067 0.00076 -0.00215
Si9 0.00376 0.00166 0.01140
Si10 -0.00028 -0.00038 -0.00317
Si11 0.01263 0.00886 -0.00470
Si12 0.00036 0.00031 -0.00351
Ge1 0.00224 0.00057 0.00017
Ge2 -0.00019 -0.00084 -0.00500
Ge3 0.00002 -0.00040 -0.00270
Ge4 0.00270 -0.00863 -0.00395
Sn1 -0.10862 -0.06168 0.05191
Sn2 0.00066 -0.00051 -0.00461
Sn3 0.00050 -0.00054 -0.00326
Sn4 -0.00164 0.00578 0.00474

O36 moved by -0.00075 0.01498 0.00001; energy -69521.079272
O1 -0.00162 0.00191 -0.00251
O2 0.00009 -0.00030 -0.00074
O3 -0.00012 0.00020 -0.00036
O4 -0.00004 -0.00291 0.00090
O5 -0.00009 -0.00052 -0.00078
O6 0.00034 0.00019 -0.00248
O7 -0.00052 0.00008 -0.00110
O8 0.00115 0.00114 -0.00278
O9 -0.00016 0.00231 0.00054
O10 -0.00046 -0.00018 -0.00059
O11 0.00029 -0.00022 -0.00001
O12 0.00085 -0.00035 0.00199
O13 0.00120 -0.00264 -0.00177
O14 0.00005 -0.00047 -0.00067
O15 -0.00035 0.00038 -0.00062
O16 -0.00288 0.01185 -0.00878
O17 0.00148 0.00534 0.00224
O18 -0.00040 -0.00004 -0.00037
O19 -0.00085 0.00047 -0.00198
O20 -0.00048 0.00011 0.00289
O21 -0.00021 -0.01490 0.00102
O22 0.00022 -0.00013 -0.00016
O23 -0.00025 -0.00084 0.00061
O24 -0.00031 -0.00118 -0.01067
O25 0.00197 -0.00040 0.00434
O26 0.00096 0.00074 -0.00274
O27 0.00052 -0.00127 -0.00193
O28 -0.01439 0.02979 -0.03243
O29 0.02002 0.00869 -0.01744
O30 0.00000 0.00015 -0.00050
O31 -0.00011 0.00041 -0.00053
O32 -0.00136 0.01414 0.00138
O33 0.00638 0.01740 0.00847
O34 -0.00069 0.00070 -0.00081
O35 0.00023 -0.00019 0.00017
O36 -0.13229 -0.25015 0.24799
Si1 0.00032 0.00038 0.00058
Si2 0.00087 0.00086 0.00234
Si3 -0.00047 0.00445 -0.00133
Si4 -0.00006 0.00045 0.00209
Si5 0.00111 -0.00376 0.00429
Si6 0.05026 0.16152 -0.16788
Si7 -0.00037 0.00059 0.00081
Si8 0.00087 -0.00115 0.00412
Si9 -0.00672 -0.01017 -0.01556
Si10 0.00020 -0.00029 0.00020
Si11 0.01439 -0.01138 0.01554
Si12 -0.00138 0.00045 0.00823
Ge1 -0.00017 -0.00068 -0.00553
Ge2 -0.00055 0.00046 0.00874
Ge3 -0.00018 -0.00049 0.00213
Ge4 -0.00105 0.00636 -0.00510
Sn1 0.06307 0.05076 -0.02932
Sn2 0.00042 -0.00047 -0.00131
Sn3 0.00033 -0.00093 -0.00013
Sn4 0.00094 -0.01625 -0.00271

O36 moved by 0.00075 -0.01498 -0.00001; energy -69521.079246
O1 0.00147 -0.00195 0.00267
O2 -0.00043 -0.00024 0.00142
O3 -0.00021 0.00068 0.00205
O4 0.00091 0.00287 -0.00149
O5 -0.00006 0.00075 0.00121
O6 -0.00021 0.00002 0.00304
O7 0.00027 -0.00021 0.00101
O8 -0.00094 -0.00067 0.00237
O9 0.00008 -0.00109 -0.00089
O10 0.00044 -0.00008 0.00175
O11 -0.00036 -0.00067 0.00221
O12 -0.00178 0.00080 -0.00302
O13 -0.00033 0.00365 0.00157
O14 0.00013 0.00029 0.00139
O15 0.00059 0.00063 0.00289
O16 0.00260 -0.01315 0.00611
O17 -0.00120 -0.00569 -0.00180
O18 -0.00145 -0.00125 0.00224
O19 0.00093 -0.00062 0.00277
O20 0.00047 -0.00044 -0.00323
O21 -0.00014 0.01431 -0.00309
O22 0.00050 0.00015 0.00112
O23 -0.00068 0.00107 0.00057
O24 0.00075 0.00097 0.00863
O25 -0.00146 -0.00043 -0.00558
O26 -0.00129 -0.00088 0.00202
O27 -0.00037 0.00199 0.00236
O28 0.01411 -0.02982 0.03130
O29 -0.01953 -0.00842 0.01657
O30 0.00003 0.00005 0.00097
O31 -0.00019 -0.00103 0.00088
O32 0.00143 -0.01332 -0.00193
O33 -0.00485 -0.01980 -0.01105
O34 0.00023 0.00073 0.00352
O35 -0.00075 -0.00085 0.00284
O36 0.13270 0.25260 -0.25915
Si1 0.00063 0.00108 -0.00424
Si2 0.00035 0.00034 -0.00280
Si3 0.00026 -0.00585 0.00221
Si4 -0.00018 -0.00042 -0.00419
Si5 0.00063 0.00298 -0.00287
Si6 -0.05376 -0.16387 0.18272
Si7 -0.00015 -0.00076 -0.00425
Si8 0.00089 0.00149 -0.00285
Si9 0.00424 0.01017 0.01521
Si10 -0.00026 0.00057 -0.00188
Si11 -0.01446 0.00990 -0.01298
Si12 0.00131 -0.00106 -0.00627
Ge1 -0.00044 0.00077 0.00450
Ge2 -0.00276 -0.00142 -0.00876
Ge3 0.00001 -0.00044 -0.00243
Ge4 0.00173 -0.00479 0.00516
Sn1 -0.05785 -0.04670 0.03217
Sn2 0.00063 -0.00066 -0.00464
Sn3 0.00047 -0.00042 -0.00328
Sn4 -0.00267 0.01815 0.00524

O36 moved by -0.00082 -0.00146 0.01491; energy -69521.077181
O1 0.00135 -0.00211 0.00338
O2 -0.00131 -0.00073 0.00398
O3 -0.00039 0.00171 0.00479
O4 -0.00151 0.00425 0.00560
O5 -0.00008 0.00167 0.00648
O6 -0.00068 0.00072 0.00678
O7 0.00122 -0.00072 0.00345
O8 -0.00148 -0.00078 0.00337
O9 -0.00004 0.00171 0.00161
O10 0.00109 0.00013 0.00362
O11 -0.00077 -0.00093 0.00406
O12 0.00150 0.00371 0.00036
O13 0.00015 0.00153 0.00324
O14 0.00013 0.00046 0.00305
O15 0.00144 0.00076 0.00628
O16 0.00220 -0.01497 0.00487
O17 0.00010 0.00076 -0.00394
O18 -0.00231 -0.00211 0.00465
O19 0.00160 -0.00120 0.00430
O20 0.00241 0.00482 -0.00507
O21 -0.01105 0.00963 0.04983
O22 0.00134 0.00046 0.00333
O23 -0.00221 0.00472 0.00729
O24 0.00018 -0.00204 0.00562
O25 -0.00706 0.00564 -0.00900
O26 -0.00165 -0.00163 0.00347
O27 0.00001 0.00201 0.00529
O28 0.00785 -0.02734 0.00903
O29 -0.01950 -0.01586 0.00515
O30 -0.00057 -0.00027 0.00347
O31 -0.00016 0.00055 0.00254
O32 0.00128 -0.00968 -0.00360
O33 0.00145 -0.00816 -0.02344
O34 0.00094 0.00101 0.00640
O35 -0.00187 -0.00197 0.00553
O36 0.18250 0.30426 -0.48863
Si1 0.00084 0.00111 -0.00880
Si2 -0.00001 0.00072 -0.00776
Si3 -0.00313 -0.00599 -0.00880
Si4 -0.00039 -0.00092 -0.00885
Si5 0.00180 0.00147 -0.00703
Si6 -0.10106 -0.21265 0.38508
Si7 0.00038 -0.00039 -0.00940
Si8 0.00051 0.00120 -0.00696
Si9 0.00405 0.00181 0.02202
Si10 -0.00089 -0.00181 -0.00845
Si11 -0.00807 0.01158 -0.00507
Si12 0.00010 0.00160 -0.00916
Ge1 0.00086 -0.00668 0.00160
Ge2 -0.00164 0.00131 -0.01004
Ge3 0.00050 -0.00041 -0.00862
Ge4 0.01090 -0.02887 -0.00564
Sn1 -0.06107 -0.03210 0.04840
Sn2 0.00090 -0.00029 -0.00751
Sn3 0.00069 -0.00042 -0.00608
Sn4 -0.00137 0.00972 0.01397

O36 moved by 0.00082 0.00146 -0.01491; energy -69521.077380
O1 -0.00149 0.00206 -0.00319
O2 0.00095 0.00018 -0.00328
O3 0.00007 -0.00082 -0.00307
O4 0.00244 -0.00437 -0.00632
O5 -0.00008 -0.00144 -0.00601
O6 0.00081 -0.00051 -0.00617
O7 -0.00145 0.00058 -0.00351
O8 0.00168 0.00125 -0.00375
O9 -0.00003 -0.00050 -0.00194
O10 -0.00110 -0.00039 -0.00244
O11 0.00069 0.00005 -0.00183
O12 -0.00246 -0.00329 -0.00135
O13 0.00070 -0.00051 -0.00342
O14 0.00005 -0.00063 -0.00231
O15 -0.00119 0.00026 -0.00397
O16 -0.00243 0.01370 -0.00747
O17 0.00015 -0.00111 0.00442
O18 0.00045 0.00081 -0.00275
O19 -0.00151 0.00104 -0.00349
O20 -0.00235 -0.00503 0.00465
O21 0.01038 -0.01009 -0.04995
O22 -0.00061 -0.00043 -0.00234
O23 0.00123 -0.00440 -0.00600
O24 0.00024 0.00175 -0.00775
O25 0.00746 -0.00635 0.00763
O26 0.00131 0.00148 -0.00418
O27 0.00015 -0.00130 -0.00482
O28 -0.00837 0.02749 -0.01095
O29 0.01998 0.01582 -0.00630
O30 0.00059 0.00047 -0.00296
O31 -0.00014 -0.00114 -0.00217
O32 -0.00126 0.01047 0.00297
O33 -0.00023 0.00522 0.02064
O34 -0.00140 0.00042 -0.00366
O35 0.00133 0.00091 -0.00248
O36 -0.17381 -0.28271 0.45710
Si1 0.00011 0.00034 0.00508
Si2 0.00122 0.00048 0.00724
Si3 0.00298 0.00459 0.00966
Si4 0.00014 0.00093 0.00668
Si5 -0.00005 -0.00223 0.00837
Si6 0.09049 0.19119 -0.35189
Si7 -0.00088 0.00023 0.00590
Si8 0.00125 -0.00086 0.00819
Si9 -0.00645 -0.00191 -0.02202
Si10 0.00082 0.00204 0.00668
Si11 0.00815 -0.01294 0.00772
Si12 -0.00020 -0.00216 0.01110
Ge1 -0.00150 0.00681 -0.00272
Ge2 -0.00167 -0.00228 0.00995
Ge3 -0.00067 -0.00052 0.00826
Ge4 -0.01004 0.02985 0.00569
Sn1 0.06568 0.03706 -0.04417
Sn2 0.00016 -0.00084 0.00153
Sn3 0.00012 -0.00094 0.00264
Sn4 -0.00041 -0.00782 -0.01146

Si1 moved by 0.01500 0.00000 0.00001; energy -69521.076230
O1 0.00048 -0.00018 0.00136
O2 -0.00231 -0.00084 -0.00003
O3 0.04341 0.01398 0.02369
O4 0.00032 0.00005 -0.00029
O5 0.00131 -0.00215 -0.00326
O6 -0.01805 -0.00222 0.01446
O7 0.00076 0.00028 0.00146
O8 -0.00127 -0.00078 0.00023
O9 -0.00058 0.00166 0.00130
O10 0.11921 -0.12975 0.02494
O11 0.27745 0.09650 0.02746
O12 -0.00028 0.00032 -0.00070
O13 0.00049 -0.00029 0.00001
O14 -0.01530 -0.01713 0.00532
O15 -0.00123 -0.00280 -0.00002
O16 0.00000 -0.00079 -0.00071
O17 0.00000 -0.00021 0.00062
O18 0.06562 0.05532 -0.08454
O19 0.00034 -0.00012 0.00068
O20 -0.00006 -0.00015 0.00015
O21 -0.00023 -0.00019 -0.00047
O22 -0.00002 0.00080 0.00175
O23 -0.00022 0.00031 0.00088
O24 0.00012 -0.00007 -0.00037
O25 0.00034 -0.00044 -0.00034
O26 -0.00039 -0.00017 0.00021
O27 -0.00019 0.00037 0.00069
O28 -0.00017 0.00028 -0.00065
O29 0.00028 0.00002 -0.00025
O30 0.00063 0.00043 -0.00149
O31 0.00024 -0.00001 0.00070
O32 0.00001 0.00049 -0.00003
O33 0.00080 -0.00140 -0.00086
O34 -0.00153 -0.00069 0.00254
O35 -0.00268 -0.00048 0.00278
O36 -0.00001 0.00054 -0.00111
Si1 -0.64379 -0.04297 0.03325
Si2 0.00884 0.00430 0.00523
Si3 0.00012 0.00000 0.00106
Si4 0.15344 0.02574 -0.02390
Si5 0.00315 -0.00042 -0.00218
Si6 -0.00011 -0.00002 0.00213
Si7 0.00292 0.00070 -0.00120
Si8 0.00032 0.00041 -0.00073
Si9 -0.00127 -0.00006 -0.00082
Si10 -0.00222 -0.00162 -0.00190
Si11 0.00001 -0.00080 0.00052
Si12 0.00018 -0.00012 0.00015
Ge1 -0.00046 -0.00057 -0.00129
Ge2 -0.00233 0.00016 -0.00092
Ge3 -0.00384 -0.00437 -0.00743
Ge4 0.00039 0.00066 -0.00073
Sn1 0.00124 0.00173 0.00177
Sn2 -0.00453 -0.00388 -0.00742
Sn3 0.02147 0.00973 -0.01244
Sn4 -0.00084 0.00092 0.00077

Si1 moved by -0.01500 0.00000 -0.00001; energy -69521.076066
O1 -0.00063 0.00016 -0.00123
O2 0.00202 0.00039 0.00071
O3 -0.04458 -0.01506 -0.02457
O4 0.00056 -0.00011 -0.00028
O5 -0.00152 0.00242 0.00379
O6 0.01834 0.00250 -0.01415
O7 -0.00108 -0.00045 -0.00159
O8 0.00151 0.00128 -0.00064
O9 0.00052 -0.00047 -0.00166
O10 -0.11465 0.11981 -0.02175
O11 -0.30870 -0.11139 -0.02732
O12 -0.00066 0.00010 -0.00030
O13 0.00039 0.00132 -0.00021
O14 0.01573 0.01701 -0.00452
O15 0.00151 0.00385 0.00229
O16 -0.00037 -0.00067 -0.00176
O17 0.00025 -0.00014 -0.00016
O18 -0.06958 -0.05727 0.08706
O19 -0.00026 -0.00004 0.00012
O20 0.00009 -0.00012 -0.00052
O21 -0.00022 -0.00036 -0.00115
O22 0.00075 -0.00079 -0.00080
O23 -0.00073 -0.00005 0.00034
O24 0.00030 -0.00018 -0.00174
O25 0.00012 -0.00033 -0.00095
O26 0.00006 0.00003 -0.00094
O27 0.00035 0.00034 -0.00026
O28 -0.00038 0.00023 -0.00123
O29 0.00042 0.00013 -0.00081
O30 -0.00062 -0.00024 0.00198
O31 -0.00054 -0.00060 -0.00034
O32 0.00001 0.00033 -0.00056
O33 0.00051 -0.00141 -0.00182
O34 0.00110 0.00214 0.00015
O35 0.00217 -0.00055 0.00024
O36 0.00029 0.00086 -0.00178
Si1 0.67481 0.07191 -0.03517
Si2 -0.00774 -0.00308 -0.00570
Si3 -0.00034 -0.00141 -0.00023
Si4 -0.15454 -0.02737 0.02222
Si5 -0.00151 -0.00035 0.00378
Si6 -0.00019 -0.00011 0.00338
Si7 -0.00345 -0.00086 -0.00228
Si8 0.00145 -0.00008 0.00200
Si9 -0.00117 -0.00002 0.00060
Si10 0.00218 0.00189 0.00021
Si11 0.00007 -0.00059 0.00208
Si12 -0.00027 -0.00046 0.00182
Ge1 -0.00014 0.00071 0.00023
Ge2 -0.00099 -0.00118 0.00090
Ge3 0.00390 0.00339 0.00706
Ge4 0.00036 0.00065 0.00076
Sn1 0.00124 0.00148 0.00258
Sn2 0.00560 0.00280 0.00154
Sn3 -0.02084 -0.01091 0.00889
Sn4 -0.00090 0.00094 0.00171

Si1 moved by -0.00075 0.01498 0.00001; energy -69521.075959
O1 0.00094 0.00025 0.00494
O2 -0.00587 -0.01559 0.00066
O3 0.01079 0.13040 0.13651
O4 -0.00030 -0.00071 -0.00175
O5 0.00276 -0.00563 -0.01210
O6 0.00401 0.01266 0.03411
O7 0.01156 -0.01921 -0.00004
O8 -0.00242 -0.00032 0.00546
O9 -0.00235 0.00542 -0.00004
O10 -0.12801 0.21616 -0.03394
O11 0.11196 0.09340 0.00413
O12 0.00032 0.00019 -0.00239
O13 0.00056 -0.00448 0.00006
O14 0.00426 -0.03592 0.00531
O15 0.00361 -0.01822 0.00063
O16 0.00003 -0.00098 0.00112
O17 0.00047 0.00045 -0.00013
O18 0.04617 0.16858 -0.18743
O19 0.00077 -0.00216 0.00140
O20 -0.00005 -0.00008 0.00019
O21 -0.00026 -0.00018 -0.00055
O22 -0.00092 0.00515 0.00214
O23 -0.00009 0.00070 0.00096
O24 0.00025 -0.00034 -0.00054
O25 0.00034 -0.00040 -0.00032
O26 -0.00060 -0.00075 0.00025
O27 0.00046 0.00005 -0.00215
O28 -0.00014 0.00026 -0.00067
O29 0.00026 -0.00002 -0.00030
O30 0.00194 0.00381 -0.00203
O31 -0.00071 0.00035 0.00154
O32 0.00002 0.00046 -0.00001
O33 0.00086 -0.00136 -0.00080
O34 0.00859 -0.01307 -0.00076
O35 -0.00068 -0.00155 -0.00623
O36 -0.00012 0.00034 -0.00112
Si1 -0.03291 -0.68573 0.08207
Si2 0.00494 0.04551 -0.00036
Si3 -0.00002 0.00592 0.00734
Si4 -0.03949 0.02348 -0.05407
Si5 0.00816 -0.00985 -0.01561
Si6 -0.00010 0.00007 0.00223
Si7 0.00012 -0.00777 0.00756
Si8 0.00209 0.00221 -0.00223
Si9 -0.00126 -0.00012 -0.00090
Si10 -0.00245 -0.00469 -0.00280
Si11 0.00002 -0.00070 0.00065
Si12 -0.00049 0.00227 0.00057
Ge1 -0.00087 -0.00158 0.00063
Ge2 -0.00042 0.00300 -0.00545
Ge3 -0.01278 0.05467 0.04046
Ge4 0.00042 0.00044 -0.00072
Sn1 0.00101 0.00236 0.00153
Sn2 -0.00572 0.02952 0.01129
Sn3 0.01242 0.02323 -0.01881
Sn4 -0.00107 0.00007 0.00054

Si1 moved by 0.00075 -0.01498 -0.00001; energy -69521.075885
O1 -0.00107 -0.00029 -0.00477
O2 0.00558 0.01514 -0.00004
O3 -0.00995 -0.12687 -0.12692
O4 0.00117 0.00066 0.00118
O5 -0.00298 0.00595 0.01261
O6 -0.00395 -0.01248 -0.03354
O7 -0.01178 0.01906 -0.00017
O8 0.00262 0.00077 -0.00586
O9 0.00227 -0.00420 -0.00026
O10 0.14319 -0.23301 0.03948
O11 -0.11329 -0.09289 -0.00212
O12 -0.00126 0.00024 0.00139
O13 0.00032 0.00549 -0.00026
O14 -0.00391 0.03552 -0.00453
O15 -0.00346 0.01923 0.00167
O16 -0.00039 -0.00049 -0.00357
O17 -0.00022 -0.00080 0.00061
O18 -0.04482 -0.16728 0.17965
O19 -0.00068 0.00201 -0.00060
O20 0.00007 -0.00020 -0.00056
O21 -0.00019 -0.00037 -0.00105
O22 0.00165 -0.00516 -0.00118
O23 -0.00086 -0.00044 0.00027
O24 0.00017 0.00009 -0.00154
O25 0.00013 -0.00038 -0.00096
O26 0.00026 0.00061 -0.00095
O27 -0.00031 0.00065 0.00260
O28 -0.00041 0.00025 -0.00120
O29 0.00043 0.00017 -0.00075
O30 -0.00193 -0.00364 0.00252
O31 0.00042 -0.00094 -0.00118
O32 0.00000 0.00037 -0.00058
O33 0.00045 -0.00144 -0.00187
O34 -0.00910 0.01460 0.00356
O35 0.00012 0.00045 0.00930
O36 0.00041 0.00105 -0.00175
Si1 0.01512 0.69706 -0.08901
Si2 -0.00375 -0.04420 -0.00001
Si3 -0.00020 -0.00733 -0.00648
Si4 0.03948 -0.02331 0.05214
Si5 -0.00644 0.00912 0.01700
Si6 -0.00020 -0.00020 0.00327
Si7 -0.00062 0.00768 -0.01106
Si8 -0.00036 -0.00189 0.00344
Si9 -0.00119 0.00003 0.00066
Si10 0.00240 0.00495 0.00110
Si11 0.00006 -0.00070 0.00192
Si12 0.00042 -0.00285 0.00137
Ge1 0.00028 0.00169 -0.00173
Ge2 -0.00292 -0.00399 0.00542
Ge3 0.01260 -0.05556 -0.03994
Ge4 0.00033 0.00087 0.00073
Sn1 0.00147 0.00086 0.00280
Sn2 0.00687 -0.03066 -0.01732
Sn3 -0.01134 -0.02477 0.01516
Sn4 -0.00068 0.00180 0.00192

Si1 moved by -0.00082 -0.00146 0.01491; energy -69521.075190
O1 -0.00222 0.00158 -0.00581
O2 -0.01028 -0.02014 0.01025
O3 0.01870 0.12566 0.26669
O4 -0.00136 -0.00114 -0.00518
O5 0.00328 -0.00896 -0.01206
O6 0.00019 0.00869 0.00446
O7 0.01991 -0.01757 0.01988
O8 0.00180 0.00359 -0.00650
O9 -0.00016 -0.00220 -0.00882
O10 0.03597 -0.04973 0.06645
O11 -0.01041 -0.01089 0.06063
O12 0.00041 0.00067 -0.00599
O13 0.00065 -0.00117 -0.00349
O14 0.00030 0.00325 0.01110
O15 0.00704 0.01524 0.03537
O16 -0.00196 -0.00099 -0.00950
O17 0.00296 0.00225 -0.00624
O18 -0.08001 -0.19210 0.35599
O19 -0.00240 0.00291 -0.00583
O20 0.00217 0.00081 -0.00683
O21 0.00018 -0.00267 -0.00795
O22 0.00018 -0.00394 -0.00647
O23 0.00001 -0.00214 -0.01204
O24 0.00133 -0.00138 -0.01313
O25 -0.00224 0.00087 -0.00703
O26 0.00233 0.00152 -0.00661
O27 0.00013 -0.00274 -0.00501
O28 -0.00218 -0.00022 -0.00631
O29 0.00159 0.00097 -0.00578
O30 -0.00187 -0.00365 -0.00524
O31 0.00021 -0.00064 -0.00566
O32 0.00002 -0.00061 -0.00509
O33 -0.00180 -0.00178 -0.01053
O34 -0.00758 0.01227 -0.00458
O35 -0.00109 -0.00477 0.00476
O36 0.00264 0.00327 -0.00805
Si1 0.06913 0.13934 -0.76977
Si2 -0.00467 0.00586 -0.04561
Si3 0.00131 0.00375 0.01282
Si4 -0.00040 -0.02404 -0.02368
Si5 0.00304 -0.00461 0.01682
Si6 -0.00076 -0.00059 0.01515
Si7 -0.00013 0.00961 0.00328
Si8 0.00040 -0.00292 0.01461
Si9 -0.00010 -0.00035 0.01334
Si10 0.00217 0.00497 0.01847
Si11 0.00049 0.00105 0.01525
Si12 -0.00125 -0.00201 0.01581
Ge1 -0.00130 0.00104 0.01245
Ge2 -0.00182 -0.00279 0.01253
Ge3 -0.02151 0.06194 0.01306
Ge4 -0.00081 0.00042 0.01569
Sn1 0.00098 0.00098 0.00995
Sn2 -0.00027 -0.00405 -0.01715
Sn3 -0.01917 -0.04194 0.00797
Sn4 -0.00179 0.00024 0.00914

Si1 moved by 0.00082 0.00146 -0.01491; energy -69521.075162
O1 0.00207 -0.00160 0.00596
O2 0.00996 0.01969 -0.00952
O3 -0.01689 -0.11125 -0.24821
O4 0.00224 0.00107 0.00461
O5 -0.00350 0.00919 0.01263
O6 -0.00004 -0.00839 -0.00364
O7 -0.02009 0.01736 -0.01998
O8 -0.00160 -0.00307 0.00605
O9 0.00006 0.00338 0.00845
O10 -0.03701 0.05060 -0.06652
O11 0.01385 0.01163 -0.05850
O12 -0.00136 -0.00025 0.00499
O13 0.00023 0.00220 0.00329
O14 -0.00005 -0.00358 -0.01023
O15 -0.00682 -0.01423 -0.03314
O16 0.00159 -0.00047 0.00702
O17 -0.00270 -0.00260 0.00671
O18 0.08832 0.21280 -0.38199
O19 0.00247 -0.00306 0.00659
O20 -0.00214 -0.00108 0.00645
O21 -0.00063 0.00212 0.00633
O22 0.00051 0.00397 0.00747
O23 -0.00097 0.00240 0.01329
O24 -0.00090 0.00112 0.01101
O25 0.00271 -0.00164 0.00574
O26 -0.00266 -0.00166 0.00586
O27 0.00003 0.00349 0.00544
O28 0.00163 0.00073 0.00442
O29 -0.00090 -0.00082 0.00471
O30 0.00195 0.00390 0.00577
O31 -0.00050 -0.00003 0.00601
O32 0.00000 0.00143 0.00450
O33 0.00311 -0.00102 0.00784
O34 0.00710 -0.01083 0.00720
O35 0.00059 0.00382 -0.00181
O36 -0.00236 -0.00187 0.00516
Si1 -0.08337 -0.17707 0.77858
Si2 0.00587 -0.00457 0.04516
Si3 -0.00152 -0.00516 -0.01199
Si4 0.00014 0.02402 0.02083
Si5 -0.00124 0.00383 -0.01532
Si6 0.00046 0.00046 -0.00964
Si7 -0.00042 -0.00990 -0.00671
Si8 0.00137 0.00331 -0.01326
Si9 -0.00234 0.00027 -0.01355
Si10 -0.00223 -0.00467 -0.02030
Si11 -0.00041 -0.00244 -0.01264
Si12 0.00117 0.00139 -0.01381
Ge1 0.00071 -0.00089 -0.01351
Ge2 -0.00154 0.00174 -0.01252
Ge3 0.02143 -0.06237 -0.01323
Ge4 0.00156 0.00090 -0.01567
Sn1 0.00150 0.00223 -0.00560
Sn2 0.00128 0.00292 0.01136
Sn3 0.02021 0.04093 -0.01146
Sn4 0.00004 0.00162 -0.00665

Si2 moved by 0.01500 0.00000 0.00001; energy -69521.076081
O1 -0.00047 0.00026 -0.00188
O2 0.16291 0.03019 -0.14077
O3 -0.01360 -0.00931 -0.00355
O4 -0.00084 -0.00120 0.00015
O5 -0.01218 -0.00170 -0.01213
O6 0.00229 -0.00650 -0.00759
O7 0.21406 -0.15617 0.01134
O8 0.00106 0.00229 -0.00095
O9 0.00091 -0.00132 -0.00140
O10 0.00918 -0.00505 0.00514
O11 -0.00560 -0.00679 0.00500
O12 0.00028 0.00011 -0.00155
O13 -0.00043 0.00071 -0.00128
O14 0.08227 0.10814 0.02359
O15 0.09621 0.01051 0.10813
O16 -0.00057 -0.00076 -0.00222
O17 0.00039 -0.00017 -0.00023
O18 -0.00589 -0.00646 0.00536
O19 -0.00026 0.00025 -0.00005
O20 0.00020 -0.00006 -0.00080
O21 -0.00019 -0.00049 -0.00145
O22 -0.00019 -0.00062 -0.00032
O23 -0.00050 -0.00011 -0.00048
O24 0.00033 -0.00023 -0.00217
O25 0.00000 -0.00027 -0.00123
O26 0.00013 0.00016 -0.00107
O27 0.00019 0.00016 -0.00021
O28 -0.00046 0.00020 -0.00144
O29 0.00046 0.00016 -0.00102
O30 0.00003 -0.00047 0.00025
O31 -0.00007 -0.00067 -0.00046
O32 0.00001 0.00031 -0.00075
O33 0.00038 -0.00140 -0.00220
O34 -0.00110 0.00064 -0.00022
O35 -0.00198 0.00118 0.00132
O36 0.00038 0.00097 -0.00202
Si1 0.00874 0.00553 -0.00621
Si2 -0.66953 -0.00890 -0.01960
Si3 0.00278 0.00217 0.00215
Si4 -0.01016 0.02087 -0.00542
Si5 -0.00390 -0.00037 0.00906
Si6 -0.00019 -0.00010 0.00388
Si7 -0.00098 0.00094 -0.00194
Si8 0.00093 -0.00034 0.00184
Si9 -0.00113 -0.00006 0.00115
Si10 0.00050 0.00089 0.00021
Si11 0.00008 -0.00054 0.00260
Si12 -0.00026 -0.00058 0.00237
Ge1 -0.00117 0.00132 -0.00038
Ge2 0.00038 -0.00145 0.00165
Ge3 0.13178 0.01741 0.02061
Ge4 0.00027 0.00064 0.00145
Sn1 0.00122 0.00135 0.00281
Sn2 0.02195 -0.01084 0.00907
Sn3 -0.00787 0.01465 0.00178
Sn4 -0.00084 0.00096 0.00207

Si2 moved by -0.01500 0.00000 -0.00001; energy -69521.076087
O1 0.00033 -0.00030 0.00206
O2 -0.17339 -0.03424 0.15466
O3 0.01346 0.01001 0.00522
O4 0.00171 0.00114 -0.00072
O5 0.01187 0.00188 0.01267
O6 -0.00219 0.00679 0.00822
O7 -0.19861 0.14045 -0.01029
O8 -0.00087 -0.00183 0.00056
O9 -0.00100 0.00254 0.00109
O10 -0.00927 0.00474 -0.00401
O11 0.00557 0.00597 -0.00286
O12 -0.00121 0.00032 0.00055
O13 0.00131 0.00030 0.00107
O14 -0.08327 -0.10665 -0.02243
O15 -0.09557 -0.01022 -0.10944
O16 0.00021 -0.00071 -0.00023
O17 -0.00014 -0.00018 0.00071
O18 0.00403 0.00516 -0.00351
O19 0.00033 -0.00039 0.00086
O20 -0.00018 -0.00021 0.00044
O21 -0.00026 -0.00006 -0.00016
O22 0.00090 0.00063 0.00129
O23 -0.00045 0.00037 0.00173
O24 0.00009 -0.00002 0.00009
O25 0.00047 -0.00051 -0.00004
O26 -0.00046 -0.00030 0.00035
O27 -0.00003 0.00055 0.00065
O28 -0.00009 0.00031 -0.00043
O29 0.00023 -0.00001 -0.00003
O30 -0.00001 0.00065 0.00025
O31 -0.00023 0.00006 0.00081
O32 0.00000 0.00052 0.00016
O33 0.00094 -0.00140 -0.00047
O34 0.00055 0.00084 0.00289
O35 0.00137 -0.00224 0.00172
O36 -0.00010 0.00042 -0.00086
Si1 -0.00784 -0.00402 0.00259
Si2 0.66592 0.02955 0.00718
Si3 -0.00299 -0.00357 -0.00131
Si4 0.00998 -0.02092 0.00336
Si5 0.00567 -0.00039 -0.00770
Si6 -0.00010 -0.00003 0.00161
Si7 0.00046 -0.00107 -0.00157
Si8 0.00082 0.00067 -0.00059
Si9 -0.00132 -0.00002 -0.00139
Si10 -0.00055 -0.00062 -0.00195
Si11 0.00000 -0.00086 -0.00003
Si12 0.00017 -0.00001 -0.00043
Ge1 0.00057 -0.00120 -0.00072
Ge2 -0.00372 0.00047 -0.00169
Ge3 -0.13190 -0.01959 -0.02009
Ge4 0.00048 0.00067 -0.00145
Sn1 0.00126 0.00187 0.00152
Sn2 -0.02072 0.00974 -0.01523
Sn3 0.00866 -0.01594 -0.00507
Sn4 -0.00091 0.00090 0.00040

Si2 moved by -0.00075 0.01498 0.00001; energy -69521.075657
O1 -0.00066 -0.00107 -0.00393
O2 0.04517 0.06330 -0.03037
O3 0.00168 -0.02543 -0.00759
O4 0.00187 0.00114 0.00303
O5 0.00402 -0.00044 0.02243
O6 0.00375 -0.02406 -0.01810
O7 -0.15764 0.17079 -0.01052
O8 0.00283 0.00008 -0.00608
O9 0.00163 -0.00608 -0.00177
O10 0.02075 -0.02953 0.00966
O11 -0.01164 -0.02893 0.00852
O12 -0.00231 0.00019 0.00286
O13 -0.00068 0.00830 -0.00094
O14 0.11510 0.34738 0.04970
O15 0.00628 0.06927 0.03065
O16 -0.00033 -0.00042 -0.00362
O17 -0.00046 -0.00136 0.00101
O18 -0.00236 -0.01069 0.00132
O19 -0.00024 0.00040 0.00008
O20 -0.00005 -0.00019 -0.00005
O21 -0.00023 -0.00019 -0.00058
O22 0.00044 -0.00127 0.00059
O23 -0.00057 0.00007 0.00100
O24 0.00013 0.00000 -0.00077
O25 0.00028 -0.00043 -0.00051
O26 -0.00014 0.00005 -0.00028
O27 -0.00016 0.00070 0.00132
O28 -0.00027 0.00024 -0.00082
O29 0.00033 0.00009 -0.00036
O30 -0.00057 -0.00062 0.00096
O31 0.00012 -0.00065 0.00008
O32 0.00001 0.00040 -0.00020
O33 0.00058 -0.00138 -0.00118
O34 -0.00475 0.00567 0.00273
O35 0.00054 0.00071 0.00385
O36 0.00028 0.00095 -0.00126
Si1 0.00367 0.04557 0.00819
Si2 -0.00076 -0.73052 -0.02858
Si3 0.00105 -0.01276 -0.01316
Si4 -0.00849 0.12187 -0.00294
Si5 -0.00471 0.01147 0.01707
Si6 -0.00016 -0.00012 0.00235
Si7 0.00009 0.00202 -0.00500
Si8 0.00034 0.00009 0.00106
Si9 -0.00125 0.00002 -0.00038
Si10 0.00025 0.00107 -0.00140
Si11 0.00005 -0.00072 0.00092
Si12 0.00030 -0.00116 0.00063
Ge1 0.00040 0.00390 -0.00280
Ge2 -0.00276 -0.00448 0.00758
Ge3 -0.02229 0.03433 -0.04383
Ge4 0.00041 0.00069 -0.00038
Sn1 0.00160 0.00055 0.00228
Sn2 0.00357 -0.01528 -0.01006
Sn3 0.00658 0.00438 0.01614
Sn4 -0.00061 0.00210 0.00147

Si2 moved by 0.00075 -0.01498 -0.00001; energy -69521.075768
O1 0.00050 0.00105 0.00406
O2 -0.04356 -0.06220 0.02962
O3 -0.00176 0.02603 0.00921
O4 -0.00100 -0.00121 -0.00360
O5 -0.00425 0.00056 -0.02194
O6 -0.00367 0.02434 0.01862
O7 0.17095 -0.17871 0.01122
O8 -0.00259 0.00042 0.00564
O9 -0.00170 0.00727 0.00140
O10 -0.02060 0.02904 -0.00843
O11 0.01152 0.02811 -0.00637
O12 0.00136 0.00023 -0.00387
O13 0.00156 -0.00727 0.00076
O14 -0.10156 -0.31652 -0.04348
O15 -0.00480 -0.06715 -0.02571
O16 -0.00004 -0.00104 0.00115
O17 0.00072 0.00100 -0.00054
O18 0.00049 0.00933 0.00065
O19 0.00032 -0.00056 0.00072
O20 0.00007 -0.00008 -0.00033
O21 -0.00022 -0.00036 -0.00103
O22 0.00027 0.00130 0.00038
O23 -0.00038 0.00020 0.00023
O24 0.00029 -0.00026 -0.00133
O25 0.00018 -0.00034 -0.00077
O26 -0.00018 -0.00019 -0.00044
O27 0.00032 0.00001 -0.00089
O28 -0.00028 0.00027 -0.00106
O29 0.00036 0.00006 -0.00069
O30 0.00060 0.00083 -0.00049
O31 -0.00041 0.00004 0.00028
O32 0.00001 0.00043 -0.00039
O33 0.00073 -0.00142 -0.00150
O34 0.00428 -0.00429 -0.00006
O35 -0.00103 -0.00170 -0.00084
O36 0.00001 0.00045 -0.00162
Si1 -0.00285 -0.04402 -0.01196
Si2 -0.02892 0.70456 0.02048
Si3 -0.00125 0.01140 0.01399
Si4 0.00881 -0.12071 0.00107
Si5 0.00642 -0.01224 -0.01553
Si6 -0.00013 -0.00001 0.00315
Si7 -0.00060 -0.00219 0.00154
Si8 0.00142 0.00025 0.00020
Si9 -0.00120 -0.00010 0.00016
Si10 -0.00032 -0.00082 -0.00032
Si11 0.00004 -0.00068 0.00167
Si12 -0.00038 0.00058 0.00134
Ge1 -0.00100 -0.00375 0.00175
Ge2 -0.00059 0.00342 -0.00759
Ge3 0.02225 -0.03482 0.04356
Ge4 0.00034 0.00062 0.00041
Sn1 0.00088 0.00266 0.00206
Sn2 -0.00258 0.01401 0.00420
Sn3 -0.00573 -0.00559 -0.01974
Sn4 -0.00113 -0.00024 0.00101

Si2 moved by -0.00082 -0.00146 0.01491; energy -69521.075975
O1 -0.00076 -0.00058 -0.00123
O2 -0.16819 -0.04364 0.22795
O3 0.00254 0.02898 0.02717
O4 -0.00197 0.00109 -0.00776
O5 0.00340 0.00562 -0.00725
O6 -0.00167 0.00532 0.01464
O7 0.03166 -0.01292 0.06580
O8 -0.00052 -0.00346 -0.00166
O9 -0.00078 0.00354 -0.00282
O10 0.00423 0.00308 0.01603
O11 -0.00268 -0.00378 0.01622
O12 0.00151 0.00248 -0.00688
O13 -0.00091 -0.00467 -0.00728
O14 0.00560 0.00094 0.05250
O15 0.10643 0.02205 0.30469
O16 -0.00202 -0.00219 -0.00886
O17 0.00289 0.00306 -0.00589
O18 -0.01197 -0.01549 0.02021
O19 -0.00249 0.00067 -0.00644
O20 0.00219 0.00084 -0.00692
O21 0.00015 -0.00262 -0.00828
O22 -0.00260 0.00052 -0.00515
O23 0.00021 -0.00168 -0.01178
O24 0.00148 -0.00160 -0.01419
O25 -0.00230 0.00089 -0.00717
O26 0.00226 0.00104 -0.00716
O27 0.00090 -0.00212 -0.00774
O28 -0.00230 -0.00016 -0.00657
O29 0.00171 0.00107 -0.00610
O30 0.00200 0.00260 -0.00550
O31 -0.00025 -0.00214 -0.00475
O32 0.00001 -0.00083 -0.00527
O33 -0.00166 -0.00208 -0.01088
O34 -0.00151 -0.00245 -0.00801
O35 0.00452 0.00816 -0.00792
O36 0.00274 0.00335 -0.00852
Si1 0.00510 -0.00384 -0.04757
Si2 0.04301 0.05241 -0.67669
Si3 0.00063 0.00019 0.02103
Si4 -0.00365 -0.00129 -0.02817
Si5 0.00569 -0.00082 -0.00619
Si6 -0.00082 -0.00084 0.01589
Si7 -0.00188 -0.00370 0.01193
Si8 0.00173 0.00079 0.01413
Si9 0.00002 -0.00021 0.01368
Si10 0.00088 0.00228 0.01295
Si11 0.00047 0.00129 0.01615
Si12 -0.00135 -0.00052 0.01768
Ge1 -0.00112 -0.00543 0.01176
Ge2 -0.00062 0.00732 0.01067
Ge3 -0.03435 -0.05940 -0.01467
Ge4 -0.00075 0.00011 0.01594
Sn1 0.00072 0.00173 0.01050
Sn2 0.01743 -0.01881 0.01747
Sn3 -0.00107 0.03566 0.01732
Sn4 -0.00195 0.00018 0.00899

Si2 moved by 0.00082 0.00146 -0.01491; energy -69521.075919
O1 0.00063 0.00053 0.00144
O2 0.15232 0.03924 -0.21536
O3 -0.00275 -0.02820 -0.02540
O4 0.00285 -0.00112 0.00717
O5 -0.00371 -0.00543 0.00800
O6 0.00176 -0.00502 -0.01390
O7 -0.03479 0.01485 -0.06680
O8 0.00072 0.00389 0.00130
O9 0.00068 -0.00229 0.00252
O10 -0.00436 -0.00326 -0.01497
O11 0.00264 0.00299 -0.01412
O12 -0.00245 -0.00203 0.00589
O13 0.00174 0.00565 0.00704
O14 -0.00659 -0.00461 -0.05257
O15 -0.11996 -0.02578 -0.32819
O16 0.00165 0.00071 0.00641
O17 -0.00264 -0.00341 0.00637
O18 0.01019 0.01426 -0.01847
O19 0.00256 -0.00081 0.00724
O20 -0.00216 -0.00111 0.00655
O21 -0.00060 0.00207 0.00667
O22 0.00333 -0.00052 0.00613
O23 -0.00116 0.00194 0.01301
O24 -0.00106 0.00135 0.01209
O25 0.00277 -0.00167 0.00588
O26 -0.00259 -0.00118 0.00643
O27 -0.00075 0.00283 0.00819
O28 0.00175 0.00066 0.00469
O29 -0.00102 -0.00092 0.00504
O30 -0.00198 -0.00242 0.00598
O31 -0.00005 0.00152 0.00510
O32 0.00001 0.00166 0.00468
O33 0.00298 -0.00072 0.00820
O34 0.00099 0.00389 0.01059
O35 -0.00505 -0.00927 0.01101
O36 -0.00245 -0.00195 0.00563
Si1 -0.00418 0.00526 0.04403
Si2 -0.00773 -0.04063 0.69228
Si3 -0.00084 -0.00169 -0.02019
Si4 0.00337 0.00110 0.02607
Si5 -0.00389 0.00006 0.00743
Si6 0.00052 0.00070 -0.01038
Si7 0.00139 0.00357 -0.01544
Si8 0.00004 -0.00045 -0.01284
Si9 -0.00246 0.00013 -0.01390
Si10 -0.00095 -0.00201 -0.01466
Si11 -0.00039 -0.00269 -0.01356
Si12 0.00127 -0.00008 -0.01572
Ge1 0.00053 0.00550 -0.01284
Ge2 -0.00271 -0.00824 -0.01073
Ge3 0.03398 0.05846 0.01406
Ge4 0.00150 0.00120 -0.01592
Sn1 0.00176 0.00149 -0.00616
Sn2 -0.01663 0.01768 -0.02354
Sn3 0.00178 -0.03738 -0.02090
Sn4 0.00020 0.00169 -0.00651

Si3 moved by 0.01500 0.00000 0.00001; energy -69521.076042
O1 -0.00384 0.00464 -0.00002
O2 0.00037 0.00109 0.00198
O3 0.00105 -0.00137 -0.00253
O4 0.31916 0.01535 0.10890
O5 0.04195 0.01795 0.02588
O6 -0.00034 0.00176 0.00036
O7 -0.00069 -0.00044 -0.00021
O8 0.00785 0.00660 -0.00156
O9 -0.01424 0.01466 0.00520
O10 -0.00009 -0.00036 0.00008
O11 0.00000 -0.00037 0.00067
O12 0.12505 0.08440 -0.11730
O13 0.07765 -0.10375 0.02091
O14 -0.00039 -0.00012 -0.00050
O15 -0.00031 0.00037 0.00124
O16 0.00455 0.00266 0.00670
O17 -0.00552 0.01306 -0.00793
O18 -0.00066 -0.00032 0.00010
O19 -0.00015 0.00002 -0.00010
O20 0.00014 -0.00014 -0.00077
O21 -0.00003 -0.00037 -0.00196
O22 0.00020 -0.00001 0.00004
O23 -0.00040 -0.00004 -0.00041
O24 0.00020 -0.00021 -0.00182
O25 0.00010 -0.00061 -0.00114
O26 0.00000 0.00002 -0.00085
O27 0.00012 0.00018 -0.00036
O28 -0.00031 0.00060 -0.00160
O29 0.00041 0.00041 -0.00016
O30 0.00012 0.00018 -0.00023
O31 -0.00016 -0.00044 -0.00021
O32 -0.00025 0.00020 -0.00058
O33 0.00326 -0.00312 -0.00227
O34 -0.00039 0.00067 0.00066
O35 -0.00006 -0.00034 0.00097
O36 0.00171 0.00042 -0.00447
Si1 0.00071 0.00084 -0.00038
Si2 0.00355 0.00188 0.00077
Si3 -0.67852 -0.00898 -0.03567
Si4 -0.00003 -0.00032 -0.00017
Si5 0.00560 -0.00690 0.00125
Si6 -0.00192 -0.00220 0.00428
Si7 -0.00034 -0.00017 -0.00071
Si8 0.00095 0.00018 0.00172
Si9 -0.00074 0.00022 0.00104
Si10 0.00004 0.00036 0.00035
Si11 0.00077 -0.00032 0.00223
Si12 -0.00011 -0.00037 0.00215
Ge1 0.13441 -0.03349 0.00502
Ge2 -0.01479 -0.01053 -0.00866
Ge3 -0.00244 -0.00519 -0.00820
Ge4 0.00018 0.00085 0.00137
Sn1 0.00397 0.01288 0.01029
Sn2 0.00038 -0.00045 -0.00242
Sn3 0.00033 -0.00094 -0.00111
Sn4 -0.00809 -0.00061 0.00013

Si3 moved by -0.01500 0.00000 -0.00001; energy -69521.076202
O1 0.00358 -0.00454 0.00017
O2 -0.00063 -0.00159 -0.00123
O3 -0.00131 0.00220 0.00415
O4 -0.28671 -0.01452 -0.09580
O5 -0.04125 -0.01608 -0.02222
O6 0.00044 -0.00153 0.00024
O7 0.00038 0.00034 0.00004
O8 -0.00755 -0.00607 0.00116
O9 0.01400 -0.01320 -0.00556
O10 0.00008 0.00009 0.00108
O11 -0.00008 -0.00052 0.00153
O12 -0.12891 -0.08969 0.12412
O13 -0.07521 0.10598 -0.02128
O14 0.00055 -0.00005 0.00123
O15 0.00053 0.00065 0.00106
O16 -0.00487 -0.00407 -0.00911
O17 0.00566 -0.01342 0.00837
O18 -0.00120 -0.00097 0.00177
O19 0.00022 -0.00017 0.00089
O20 -0.00012 -0.00013 0.00039
O21 -0.00041 -0.00018 0.00035
O22 0.00051 0.00003 0.00093
O23 -0.00055 0.00030 0.00162
O24 0.00022 -0.00005 -0.00029
O25 0.00036 -0.00016 -0.00014
O26 -0.00033 -0.00016 0.00013
O27 0.00004 0.00053 0.00079
O28 -0.00024 -0.00009 -0.00028
O29 0.00029 -0.00027 -0.00089
O30 -0.00010 0.00002 0.00071
O31 -0.00014 -0.00017 0.00057
O32 0.00027 0.00063 -0.00001
O33 -0.00193 0.00031 -0.00041
O34 -0.00008 0.00076 0.00205
O35 -0.00047 -0.00070 0.00205
O36 -0.00141 0.00098 0.00157
Si1 0.00025 0.00063 -0.00328
Si2 -0.00223 -0.00069 -0.00130
Si3 0.64696 0.01047 0.01078
Si4 -0.00021 0.00034 -0.00197
Si5 -0.00369 0.00594 0.00009
Si6 0.00162 0.00206 0.00124
Si7 -0.00018 0.00000 -0.00274
Si8 0.00081 0.00016 -0.00045
Si9 -0.00170 -0.00031 -0.00125
Si10 -0.00011 -0.00010 -0.00206
Si11 -0.00069 -0.00108 0.00036
Si12 0.00002 -0.00022 -0.00018
Ge1 -0.13434 0.03241 -0.00481
Ge2 0.01129 0.00945 0.00864
Ge3 0.00204 0.00426 0.00793
Ge4 0.00057 0.00046 -0.00134
Sn1 -0.00150 -0.00964 -0.00591
Sn2 0.00067 -0.00067 -0.00354
Sn3 0.00048 -0.00042 -0.00230
Sn4 0.00627 0.00246 0.00235

Si3 moved by -0.00075 0.01498 0.00001; energy -69521.075450
O1 0.01054 -0.02679 0.00339
O2 0.00977 0.01125 -0.00503
O3 0.00254 -0.00700 -0.00835
O4 -0.02008 0.06773 -0.00287
O5 0.01444 0.13201 0.14331
O6 -0.00181 -0.00676 0.00709
O7 -0.00701 0.00617 -0.01298
O8 -0.01770 -0.02715 0.00725
O9 0.00072 -0.02003 -0.00229
O10 0.00145 -0.00269 0.00163
O11 -0.00172 -0.00245 0.00173
O12 0.07666 0.11978 -0.10328
O13 -0.11552 0.36225 -0.05685
O14 0.00188 0.00385 0.00405
O15 -0.00149 0.00218 -0.00140
O16 -0.00814 -0.02033 -0.02422
O17 -0.00759 -0.00909 0.00806
O18 -0.00042 -0.00110 -0.00108
O19 -0.00049 0.00022 -0.00097
O20 0.00043 -0.00003 -0.00169
O21 0.00008 -0.00055 -0.00285
O22 -0.00006 -0.00015 -0.00068
O23 -0.00032 -0.00029 -0.00203
O24 0.00042 -0.00031 -0.00336
O25 -0.00031 -0.00074 -0.00212
O26 0.00030 0.00018 -0.00167
O27 0.00018 -0.00009 -0.00123
O28 -0.00116 0.00113 -0.00193
O29 0.00122 0.00159 -0.00118
O30 0.00028 0.00027 -0.00092
O31 -0.00016 -0.00069 -0.00087
O32 -0.00021 -0.00026 -0.00105
O33 0.00207 -0.00532 -0.00455
O34 -0.00097 0.00093 -0.00043
O35 0.00041 0.00013 0.00026
O36 0.00341 0.00605 -0.00591
Si1 0.00117 0.00740 0.00327
Si2 0.00335 -0.01145 -0.00033
Si3 0.03458 -0.75669 0.02183
Si4 -0.00039 0.00244 -0.00844
Si5 0.00055 0.04355 -0.00567
Si6 -0.00149 -0.00386 0.00652
Si7 -0.00046 -0.00019 0.00071
Si8 0.00103 0.00020 0.00356
Si9 -0.00049 0.00075 0.00244
Si10 0.00020 0.00081 0.00226
Si11 0.00027 -0.00054 0.00300
Si12 -0.00023 -0.00053 0.00413
Ge1 0.01618 0.01762 -0.02194
Ge2 0.01434 0.11018 0.01197
Ge3 -0.01371 -0.00786 0.03501
Ge4 0.00013 0.00079 0.00352
Sn1 0.00446 -0.00279 0.01212
Sn2 0.00051 -0.00166 -0.00158
Sn3 0.00063 -0.00059 0.00062
Sn4 -0.00229 0.01853 0.00205

Si3 moved by 0.00075 -0.01498 -0.00001; energy -69521.075644
O1 -0.01075 0.02709 -0.00318
O2 -0.01009 -0.01173 0.00570
O3 -0.00280 0.00778 0.00998
O4 0.01743 -0.06720 0.00095
O5 -0.01547 -0.13333 -0.15048
O6 0.00193 0.00698 -0.00641
O7 0.00670 -0.00624 0.01276
O8 0.01788 0.02754 -0.00765
O9 -0.00089 0.02113 0.00186
O10 -0.00145 0.00242 -0.00046
O11 0.00163 0.00156 0.00049
O12 -0.08161 -0.12029 0.10709
O13 0.10335 -0.32716 0.05006
O14 -0.00170 -0.00397 -0.00331
O15 0.00172 -0.00116 0.00365
O16 0.00774 0.01877 0.02167
O17 0.00770 0.00851 -0.00751
O18 -0.00143 -0.00020 0.00296
O19 0.00056 -0.00037 0.00175
O20 -0.00041 -0.00024 0.00131
O21 -0.00052 0.00000 0.00123
O22 0.00078 0.00017 0.00165
O23 -0.00063 0.00055 0.00324
O24 0.00001 0.00005 0.00123
O25 0.00077 -0.00003 0.00083
O26 -0.00063 -0.00032 0.00094
O27 -0.00003 0.00080 0.00165
O28 0.00061 -0.00063 0.00005
O29 -0.00052 -0.00145 0.00013
O30 -0.00025 -0.00007 0.00140
O31 -0.00014 0.00008 0.00122
O32 0.00023 0.00108 0.00045
O33 -0.00078 0.00253 0.00185
O34 0.00050 0.00049 0.00313
O35 -0.00093 -0.00117 0.00275
O36 -0.00310 -0.00461 0.00302
Si1 -0.00021 -0.00591 -0.00694
Si2 -0.00210 0.01257 -0.00011
Si3 -0.01297 0.72161 -0.01021
Si4 0.00014 -0.00245 0.00623
Si5 0.00125 -0.04439 0.00694
Si6 0.00119 0.00372 -0.00101
Si7 -0.00006 0.00002 -0.00415
Si8 0.00073 0.00015 -0.00227
Si9 -0.00195 -0.00084 -0.00263
Si10 -0.00026 -0.00055 -0.00395
Si11 -0.00018 -0.00084 -0.00039
Si12 0.00015 -0.00005 -0.00213
Ge1 -0.01661 -0.01699 0.02126
Ge2 -0.01795 -0.10999 -0.01216
Ge3 0.01346 0.00700 -0.03535
Ge4 0.00062 0.00052 -0.00347
Sn1 -0.00191 0.00587 -0.00777
Sn2 0.00055 0.00053 -0.00436
Sn3 0.00017 -0.00076 -0.00402
Sn4 0.00054 -0.01660 0.00050

Si3 moved by -0.00082 -0.00146 0.01491; energy -69521.075715
O1 0.00051 0.00533 0.01141
O2 0.01232 0.00750 -0.01452
O3 0.00431 -0.01249 -0.01230
O4 0.11144 -0.00759 0.09270
O5 0.01422 0.12898 0.28133
O6 -0.00379 -0.00035 0.01345
O7 -0.00605 0.00302 -0.01573
O8 -0.00062 0.00544 0.00959
O9 0.00351 0.02350 0.03628
O10 0.00046 -0.00156 -0.00103
O11 -0.00127 -0.00109 -0.00058
O12 -0.14865 -0.13277 0.22934
O13 0.02611 -0.07877 0.06816
O14 0.00083 0.00876 -0.00158
O15 -0.00304 0.00146 -0.01124
O16 0.00645 0.00324 0.01929
O17 0.00920 0.01412 -0.00562
O18 0.00102 0.00034 -0.00536
O19 -0.00252 0.00122 -0.00638
O20 0.00201 0.00065 -0.00634
O21 0.00032 -0.00309 -0.00917
O22 -0.00169 -0.00032 -0.00504
O23 0.00024 -0.00185 -0.01154
O24 0.00152 -0.00144 -0.01416
O25 -0.00181 0.00076 -0.00644
O26 0.00226 0.00119 -0.00700
O27 0.00074 -0.00219 -0.00723
O28 -0.00221 0.00089 -0.00659
O29 0.00206 0.00101 -0.00692
O30 0.00140 0.00117 -0.00550
O31 -0.00027 -0.00182 -0.00482
O32 0.00000 0.00007 -0.00495
O33 -0.00144 -0.00151 -0.00888
O34 -0.00267 0.00020 -0.00782
O35 0.00276 0.00255 -0.00536
O36 -0.00250 -0.00171 -0.01042
Si1 0.00103 0.00697 0.01072
Si2 0.00191 -0.01169 0.01905
Si3 0.02204 0.10132 -0.70977
Si4 0.00059 -0.00588 -0.00554
Si5 0.01010 -0.00716 -0.02669
Si6 -0.00083 -0.00108 0.01914
Si7 -0.00127 -0.00106 0.01102
Si8 0.00172 0.00009 0.01489
Si9 -0.00041 -0.00058 0.01226
Si10 0.00093 0.00276 0.01378
Si11 0.00017 0.00004 0.01668
Si12 -0.00133 -0.00085 0.01724
Ge1 -0.03349 -0.04740 -0.03211
Ge2 -0.00792 -0.01543 -0.02944
Ge3 -0.01883 0.01743 0.07387
Ge4 -0.00105 0.00119 0.01544
Sn1 0.00066 0.01418 0.00416
Sn2 0.00022 -0.00257 0.00534
Sn3 0.00035 0.00014 0.00714
Sn4 0.00022 -0.01325 0.00379

Si3 moved by 0.00082 0.00146 -0.01491; energy -69521.075670
O1 -0.00071 -0.00524 -0.01123
O2 -0.01274 -0.00800 0.01531
O3 -0.00456 0.01335 0.01387
O4 -0.10968 0.00776 -0.09481
O5 -0.01681 -0.14361 -0.30096
O6 0.00393 0.00053 -0.01299
O7 0.00578 -0.00309 0.01563
O8 0.00089 -0.00490 -0.01005
O9 -0.00362 -0.02226 -0.03674
O10 -0.00048 0.00129 0.00217
O11 0.00120 0.00020 0.00276
O12 0.13475 0.12160 -0.21860
O13 -0.02520 0.07834 -0.06708
O14 -0.00065 -0.00901 0.00231
O15 0.00328 -0.00045 0.01357
O16 -0.00674 -0.00468 -0.02157
O17 -0.00915 -0.01460 0.00631
O18 -0.00287 -0.00161 0.00721
O19 0.00260 -0.00137 0.00717
O20 -0.00199 -0.00093 0.00598
O21 -0.00075 0.00253 0.00752
O22 0.00240 0.00034 0.00601
O23 -0.00119 0.00211 0.01277
O24 -0.00110 0.00119 0.01204
O25 0.00228 -0.00154 0.00517
O26 -0.00258 -0.00133 0.00627
O27 -0.00059 0.00290 0.00766
O28 0.00165 -0.00035 0.00471
O29 -0.00135 -0.00085 0.00584
O30 -0.00138 -0.00097 0.00599
O31 -0.00003 0.00121 0.00517
O32 0.00001 0.00078 0.00436
O33 0.00277 -0.00132 0.00623
O34 0.00220 0.00122 0.01053
O35 -0.00329 -0.00359 0.00839
O36 0.00269 0.00303 0.00742
Si1 -0.00008 -0.00552 -0.01435
Si2 -0.00064 0.01297 -0.01962
Si3 -0.00759 -0.07412 0.72036
Si4 -0.00085 0.00599 0.00351
Si5 -0.00829 0.00635 0.02817
Si6 0.00052 0.00089 -0.01351
Si7 0.00076 0.00090 -0.01448
Si8 0.00004 0.00024 -0.01362
Si9 -0.00204 0.00050 -0.01251
Si10 -0.00100 -0.00251 -0.01549
Si11 -0.00010 -0.00147 -0.01408
Si12 0.00125 0.00026 -0.01527
Ge1 0.03271 0.04737 0.03075
Ge2 0.00459 0.01432 0.02938
Ge3 0.01871 -0.01915 -0.07499
Ge4 0.00179 0.00016 -0.01542
Sn1 0.00189 -0.01085 0.00006
Sn2 0.00083 0.00145 -0.01131
Sn3 0.00045 -0.00152 -0.01056
Sn4 -0.00195 0.01510 -0.00138

Si4 moved by 0.01500 0.00000 0.00001; energy -69521.076009
O1 -0.00032 -0.00063 0.00102
O2 0.00641 0.00465 -0.00150
O3 -0.01817 0.01142 0.00519
O4 0.00034 -0.00016 -0.00061
O5 -0.00035 0.00119 0.00038
O6 0.04271 0.00798 0.01283
O7 -0.00306 0.00286 -0.00018
O8 0.00031 0.00144 0.00125
O9 0.00078 -0.00039 -0.00266
O10 0.28074 -0.00579 0.10692
O11 0.15897 0.10293 -0.13486
O12 -0.00042 0.00031 -0.00077
O13 0.00004 0.00040 -0.00093
O14 0.06415 -0.08423 0.01104
O15 0.00426 0.00385 0.00653
O16 -0.00041 -0.00088 -0.00094
O17 0.00034 0.00007 -0.00031
O18 -0.01373 0.01276 -0.00613
O19 0.00002 -0.00037 0.00019
O20 0.00007 -0.00011 -0.00042
O21 -0.00022 -0.00034 -0.00108
O22 0.00028 0.00050 -0.00002
O23 -0.00056 0.00011 0.00040
O24 0.00029 -0.00023 -0.00164
O25 0.00015 -0.00034 -0.00086
O26 -0.00009 -0.00012 -0.00071
O27 0.00035 0.00035 -0.00077
O28 -0.00035 0.00023 -0.00117
O29 0.00040 0.00010 -0.00076
O30 0.00006 0.00055 0.00106
O31 -0.00043 -0.00056 0.00006
O32 0.00001 0.00034 -0.00049
O33 0.00058 -0.00141 -0.00169
O34 0.00240 -0.00146 0.00053
O35 0.00119 -0.00104 -0.00167
O36 0.00022 0.00076 -0.00171
Si1 0.15405 -0.03061 0.00255
Si2 -0.00940 -0.00849 -0.00527
Si3 -0.00001 -0.00095 0.00115
Si4 -0.67319 -0.01824 0.00587
Si5 0.00014 -0.00453 -0.00672
Si6 -0.00018 -0.00009 0.00326
Si7 -0.00244 -0.00265 -0.00029
Si8 0.00134 0.00051 0.00128
Si9 -0.00118 -0.00003 0.00040
Si10 0.00090 0.00046 -0.00066
Si11 0.00006 -0.00059 0.00194
Si12 -0.00023 0.00003 0.00180
Ge1 -0.00015 0.00007 0.00028
Ge2 0.00087 0.00087 0.00097
Ge3 0.00316 -0.00301 0.00067
Ge4 0.00037 0.00059 0.00056
Sn1 0.00114 0.00173 0.00242
Sn2 0.00504 0.01075 0.00501
Sn3 -0.00628 -0.00129 -0.00224
Sn4 -0.00096 0.00068 0.00151

Si4 moved by -0.01500 0.00000 -0.00001; energy -69521.075879
O1 0.00021 0.00058 -0.00076
O2 -0.00685 -0.00525 0.00222
O3 0.01800 -0.01089 -0.00356
O4 0.00053 0.00010 0.00002
O5 0.00022 -0.00098 0.00002
O6 -0.04309 -0.00927 -0.01574
O7 0.00291 -0.00310 0.00011
O8 -0.00021 -0.00101 -0.00170
O9 -0.00092 0.00164 0.00239
O10 -0.31147 0.00756 -0.12057
O11 -0.15255 -0.09588 0.12710
O12 -0.00051 0.00012 -0.00025
O13 0.00085 0.00060 0.00072
O14 -0.06566 0.08471 -0.01043
O15 -0.00407 -0.00291 -0.00429
O16 0.00006 -0.00059 -0.00153
O17 -0.00008 -0.00042 0.00078
O18 0.01208 -0.01403 0.00805
O19 0.00006 0.00022 0.00060
O20 -0.00005 -0.00016 0.00005
O21 -0.00022 -0.00021 -0.00053
O22 0.00043 -0.00048 0.00099
O23 -0.00039 0.00015 0.00082
O24 0.00013 -0.00003 -0.00046
O25 0.00032 -0.00044 -0.00042
O26 -0.00023 -0.00002 -0.00001
O27 -0.00020 0.00036 0.00120
O28 -0.00020 0.00027 -0.00071
O29 0.00030 0.00004 -0.00030
O30 -0.00003 -0.00035 -0.00059
O31 0.00013 -0.00005 0.00030
O32 0.00001 0.00049 -0.00010
O33 0.00074 -0.00140 -0.00100
O34 -0.00288 0.00290 0.00219
O35 -0.00174 -0.00001 0.00470
O36 0.00006 0.00063 -0.00118
Si1 -0.15392 0.03308 -0.00760
Si2 0.01073 0.00981 0.00473
Si3 -0.00019 -0.00043 -0.00025
Si4 0.69980 0.00843 0.02177
Si5 0.00183 0.00375 0.00801
Si6 -0.00012 -0.00004 0.00225
Si7 0.00194 0.00250 -0.00317
Si8 0.00042 -0.00017 -0.00001
Si9 -0.00127 -0.00005 -0.00062
Si10 -0.00096 -0.00021 -0.00105
Si11 0.00002 -0.00081 0.00066
Si12 0.00015 -0.00061 0.00017
Ge1 -0.00045 0.00003 -0.00136
Ge2 -0.00429 -0.00186 -0.00094
Ge3 -0.00347 0.00227 -0.00092
Ge4 0.00038 0.00072 -0.00052
Sn1 0.00133 0.00149 0.00193
Sn2 -0.00396 -0.01189 -0.01101
Sn3 0.00714 -0.00006 -0.00117
Sn4 -0.00078 0.00119 0.00097

Si4 moved by -0.00075 0.01498 0.00001; energy -69521.075586
O1 -0.00452 0.00356 -0.01326
O2 -0.02030 -0.02862 0.01072
O3 -0.00115 -0.02297 -0.00600
O4 0.00159 -0.00198 0.00092
O5 -0.00146 -0.00601 0.00500
O6 0.00911 0.11505 0.13250
O7 0.01116 -0.03215 0.00075
O8 0.00948 0.01113 -0.00513
O9 0.00268 -0.00606 -0.00802
O10 -0.04084 0.06541 -0.01140
O11 0.09323 0.11866 -0.09535
O12 -0.00179 -0.00151 0.00026
O13 0.00196 0.00322 0.00389
O14 -0.08625 0.34385 -0.03298
O15 -0.00974 -0.02328 -0.02284
O16 -0.00094 0.00051 -0.00308
O17 0.00059 -0.00051 -0.00126
O18 -0.00917 -0.01209 0.01152
O19 -0.00026 -0.00056 -0.00064
O20 0.00031 0.00001 -0.00112
O21 -0.00019 -0.00056 -0.00182
O22 -0.00044 0.00124 -0.00023
O23 -0.00040 0.00000 -0.00089
O24 0.00042 -0.00041 -0.00310
O25 -0.00014 -0.00016 -0.00157
O26 0.00015 -0.00005 -0.00143
O27 0.00048 0.00013 -0.00167
O28 -0.00058 0.00008 -0.00179
O29 0.00052 0.00016 -0.00130
O30 0.00094 0.00204 -0.00011
O31 -0.00040 -0.00094 -0.00033
O32 0.00003 0.00016 -0.00104
O33 0.00004 -0.00117 -0.00264
O34 0.00195 -0.00389 -0.00101
O35 0.00302 0.00489 -0.00350
O36 0.00059 0.00115 -0.00229
Si1 0.01926 0.02668 -0.02254
Si2 0.02209 0.12275 0.01202
Si3 -0.00044 0.00177 -0.00530
Si4 0.01159 -0.72772 0.00599
Si5 -0.01452 -0.00384 0.03882
Si6 -0.00025 -0.00004 0.00445
Si7 -0.00184 -0.00476 0.00197
Si8 0.00142 0.00107 0.00242
Si9 -0.00107 -0.00007 0.00189
Si10 0.00029 0.00012 -0.00009
Si11 0.00015 -0.00026 0.00354
Si12 -0.00029 0.00013 0.00373
Ge1 -0.00003 0.00581 0.00301
Ge2 0.00027 -0.01127 -0.00067
Ge3 0.00046 0.04567 -0.00334
Ge4 0.00027 0.00044 0.00221
Sn1 0.00135 0.00074 0.00309
Sn2 0.00321 -0.00445 0.00770
Sn3 -0.00084 0.01800 -0.00156
Sn4 -0.00074 0.00091 0.00293

Si4 moved by 0.00075 -0.01498 -0.00001; energy -69521.075380
O1 0.00442 -0.00362 0.01358
O2 0.02008 0.02825 -0.01007
O3 0.00093 0.02396 0.00779
O4 -0.00073 0.00192 -0.00152
O5 0.00131 0.00622 -0.00465
O6 -0.00847 -0.11467 -0.12651
O7 -0.01137 0.03172 -0.00088
O8 -0.00931 -0.01071 0.00477
O9 -0.00280 0.00736 0.00771
O10 0.04397 -0.06686 0.01381
O11 -0.08912 -0.11898 0.09344
O12 0.00087 0.00194 -0.00129
O13 -0.00109 -0.00228 -0.00412
O14 0.09731 -0.38226 0.03787
O15 0.01005 0.02444 0.02527
O16 0.00059 -0.00198 0.00065
O17 -0.00033 0.00017 0.00172
O18 0.00742 0.01103 -0.00969
O19 0.00035 0.00040 0.00145
O20 -0.00029 -0.00028 0.00076
O21 -0.00025 0.00001 0.00021
O22 0.00116 -0.00121 0.00121
O23 -0.00055 0.00027 0.00212
O24 0.00000 0.00015 0.00101
O25 0.00061 -0.00062 0.00030
O26 -0.00048 -0.00009 0.00072
O27 -0.00033 0.00058 0.00211
O28 0.00003 0.00043 -0.00008
O29 0.00017 -0.00001 0.00025
O30 -0.00091 -0.00184 0.00058
O31 0.00010 0.00034 0.00069
O32 -0.00001 0.00067 0.00046
O33 0.00128 -0.00164 -0.00004
O34 -0.00239 0.00529 0.00374
O35 -0.00358 -0.00599 0.00652
O36 -0.00031 0.00024 -0.00059
Si1 -0.01838 -0.02592 0.01852
Si2 -0.02059 -0.12282 -0.01240
Si3 0.00022 -0.00311 0.00626
Si4 -0.03108 0.76809 -0.01494
Si5 0.01633 0.00291 -0.03737
Si6 -0.00004 -0.00009 0.00105
Si7 0.00134 0.00460 -0.00541
Si8 0.00034 -0.00073 -0.00118
Si9 -0.00138 -0.00002 -0.00213
Si10 -0.00036 0.00012 -0.00163
Si11 -0.00006 -0.00114 -0.00096
Si12 0.00021 -0.00070 -0.00177
Ge1 -0.00058 -0.00572 -0.00407
Ge2 -0.00362 0.01036 0.00059
Ge3 -0.00070 -0.04655 0.00315
Ge4 0.00048 0.00087 -0.00220
Sn1 0.00112 0.00249 0.00124
Sn2 -0.00223 0.00348 -0.01366
Sn3 0.00164 -0.01942 -0.00193
Sn4 -0.00101 0.00095 -0.00046

Si4 moved by -0.00082 -0.00146 0.01491; energy -69521.075543
O1 -0.00561 0.00175 -0.01935
O2 -0.00140 0.00377 0.01186
O3 0.00731 0.02390 0.04003
O4 0.00070 -0.00081 -0.00153
O5 -0.00328 -0.00030 0.01395
O6 0.01205 0.13276 0.32402
O7 0.00159 0.00376 0.01133
O8 0.01566 0.00979 -0.01616
O9 0.00646 -0.01487 -0.01503
O10 0.12112 -0.01477 0.10549
O11 -0.14765 -0.11144 0.19891
O12 -0.00185 -0.00018 -0.00165
O13 0.00056 0.00967 -0.00195
O14 0.01462 -0.06199 0.06281
O15 0.00748 0.00429 0.02154
O16 -0.00267 0.00003 -0.01376
O17 0.00244 0.00085 -0.00614
O18 0.00700 0.01482 -0.00450
O19 -0.00221 0.00102 -0.00615
O20 0.00238 0.00098 -0.00737
O21 0.00018 -0.00280 -0.00862
O22 -0.00192 0.00103 -0.00571
O23 0.00037 -0.00177 -0.01304
O24 0.00154 -0.00182 -0.01463
O25 -0.00252 0.00104 -0.00763
O26 0.00220 0.00095 -0.00700
O27 0.00107 -0.00299 -0.00895
O28 -0.00242 -0.00038 -0.00685
O29 0.00172 0.00105 -0.00624
O30 0.00211 0.00124 -0.00723
O31 -0.00035 -0.00096 -0.00496
O32 0.00005 -0.00089 -0.00554
O33 -0.00230 -0.00168 -0.01139
O34 -0.00193 -0.00050 -0.00713
O35 -0.00287 -0.00285 -0.00836
O36 0.00318 0.00393 -0.00862
Si1 -0.03335 -0.05385 -0.02879
Si2 -0.00521 -0.01298 -0.02869
Si3 0.00082 -0.00821 -0.00427
Si4 0.02535 0.07012 -0.73753
Si5 -0.02428 0.01848 0.08508
Si6 -0.00087 -0.00064 0.01618
Si7 -0.00141 -0.00149 0.01637
Si8 0.00162 -0.00016 0.01447
Si9 0.00004 -0.00035 0.01452
Si10 0.00057 0.00143 0.01614
Si11 0.00058 0.00149 0.01666
Si12 -0.00179 0.00043 0.01805
Ge1 0.00010 0.00709 0.01135
Ge2 -0.00105 -0.01318 0.02045
Ge3 0.00544 -0.00432 -0.03245
Ge4 -0.00084 -0.00001 0.01705
Sn1 0.00144 -0.00073 0.01095
Sn2 -0.00010 0.01343 -0.00059
Sn3 0.00148 -0.01394 -0.00001
Sn4 -0.00138 0.00171 0.01062

Si4 moved by 0.00082 0.00146 -0.01491; energy -69521.075643
O1 0.00549 -0.00186 0.01951
O2 0.00100 -0.00435 -0.01111
O3 -0.00762 -0.02303 -0.03823
O4 0.00018 0.00077 0.00097
O5 0.00311 0.00055 -0.01339
O6 -0.01021 -0.11778 -0.29912
O7 -0.00181 -0.00399 -0.01145
O8 -0.01529 -0.00931 0.01561
O9 -0.00661 0.01608 0.01479
O10 -0.12316 0.01436 -0.10308
O11 0.16022 0.12031 -0.20531
O12 0.00091 0.00061 0.00066
O13 0.00030 -0.00860 0.00175
O14 -0.01474 0.06430 -0.06313
O15 -0.00732 -0.00333 -0.01944
O16 0.00231 -0.00150 0.01127
O17 -0.00220 -0.00122 0.00664
O18 -0.00872 -0.01602 0.00618
O19 0.00228 -0.00117 0.00694
O20 -0.00236 -0.00126 0.00700
O21 -0.00063 0.00225 0.00701
O22 0.00264 -0.00104 0.00669
O23 -0.00133 0.00202 0.01428
O24 -0.00112 0.00157 0.01253
O25 0.00298 -0.00182 0.00635
O26 -0.00252 -0.00108 0.00626
O27 -0.00093 0.00371 0.00941
O28 0.00187 0.00088 0.00497
O29 -0.00103 -0.00091 0.00518
O30 -0.00211 -0.00105 0.00773
O31 0.00006 0.00033 0.00531
O32 -0.00003 0.00172 0.00495
O33 0.00361 -0.00113 0.00871
O34 0.00146 0.00194 0.00981
O35 0.00244 0.00189 0.01150
O36 -0.00289 -0.00254 0.00573
Si1 0.03450 0.05544 0.02545
Si2 0.00645 0.01435 0.02825
Si3 -0.00102 0.00674 0.00506
Si4 -0.03787 -0.09787 0.71829
Si5 0.02598 -0.01846 -0.08287
Si6 0.00058 0.00051 -0.01068
Si7 0.00092 0.00138 -0.01994
Si8 0.00015 0.00050 -0.01317
Si9 -0.00248 0.00026 -0.01475
Si10 -0.00063 -0.00114 -0.01786
Si11 -0.00050 -0.00289 -0.01407
Si12 0.00171 -0.00105 -0.01608
Ge1 -0.00071 -0.00696 -0.01246
Ge2 -0.00235 0.01211 -0.02037
Ge3 -0.00565 0.00338 0.03204
Ge4 0.00159 0.00132 -0.01703
Sn1 0.00105 0.00393 -0.00661
Sn2 0.00108 -0.01465 -0.00521
Sn3 -0.00069 0.01260 -0.00332
Sn4 -0.00036 0.00018 -0.00814

Si5 moved by 0.01500 0.00000 0.00001; energy -69521.076194
O1 0.19318 -0.04545 0.14132
O2 0.00117 -0.00028 -0.00358
O3 -0.00218 -0.00168 -0.00496
O4 -0.00503 0.00518 0.00074
O5 -0.00233 -0.00334 -0.00487
O6 0.08581 0.00322 -0.11946
O7 -0.00118 0.00051 -0.00141
O8 0.17106 0.14393 0.00280
O9 0.09265 -0.11419 -0.03932
O10 0.00790 0.00168 0.00713
O11 -0.00536 -0.00199 0.00605
O12 0.00816 0.00450 0.00204
O13 -0.01235 0.01120 0.00006
O14 0.00015 0.01127 0.00393
O15 0.00066 0.00151 0.00041
O16 -0.01323 0.00169 0.00746
O17 -0.00331 -0.00280 0.01087
O18 -0.00151 -0.00239 0.00119
O19 0.00041 -0.00025 0.00141
O20 -0.00034 -0.00029 0.00083
O21 -0.00030 0.00020 0.00038
O22 0.00066 -0.00003 0.00131
O23 -0.00060 0.00042 0.00245
O24 0.00003 0.00011 0.00097
O25 0.00053 -0.00060 0.00013
O26 -0.00053 -0.00025 0.00065
O27 -0.00003 0.00077 0.00141
O28 -0.00018 0.00035 0.00015
O29 0.00028 0.00020 0.00032
O30 -0.00022 -0.00007 0.00119
O31 -0.00012 -0.00012 0.00093
O32 0.00010 0.00045 0.00051
O33 0.00033 -0.00099 0.00036
O34 -0.00007 0.00100 0.00279
O35 -0.00054 -0.00073 0.00264
O36 0.00079 0.00097 -0.00045
Si1 0.00279 0.00810 0.00111
Si2 -0.00417 -0.00518 0.00374
Si3 0.00455 -0.00074 0.01001
Si4 -0.00099 -0.01546 -0.02787
Si5 -0.65419 0.02816 0.04366
Si6 0.00012 -0.00043 0.00077
Si7 -0.00015 0.00009 -0.00387
Si8 0.00074 0.00018 -0.00151
Si9 -0.00149 0.00030 -0.00212
Si10 -0.00012 -0.00017 -0.00313
Si11 -0.00018 -0.00104 -0.00135
Si12 0.00018 -0.00028 -0.00151
Ge1 -0.00496 -0.01387 -0.02603
Ge2 0.12961 -0.01760 -0.01859
Ge3 0.00750 0.00158 0.00516
Ge4 0.00066 0.00062 -0.00230
Sn1 -0.00204 0.00075 0.00006
Sn2 0.00101 -0.00159 -0.00400
Sn3 0.00040 0.00002 -0.00246
Sn4 0.00628 0.00284 0.00191

Si5 moved by -0.01500 0.00000 -0.00001; energy -69521.076177
O1 -0.17999 0.04076 -0.12725
O2 -0.00154 -0.00029 0.00427
O3 0.00185 0.00250 0.00678
O4 0.00581 -0.00516 -0.00132
O5 0.00219 0.00341 0.00526
O6 -0.08664 -0.00295 0.11740
O7 0.00097 -0.00067 0.00135
O8 -0.18204 -0.15751 -0.00294
O9 -0.09212 0.11871 0.04021
O10 -0.00798 -0.00193 -0.00598
O11 0.00537 0.00112 -0.00391
O12 -0.00903 -0.00407 -0.00306
O13 0.01307 -0.01036 -0.00028
O14 0.00004 -0.01153 -0.00324
O15 -0.00042 -0.00050 0.00189
O16 0.01305 -0.00321 -0.00980
O17 0.00354 0.00244 -0.01034
O18 -0.00036 0.00111 0.00073
O19 -0.00033 0.00009 -0.00060
O20 0.00036 0.00002 -0.00119
O21 -0.00015 -0.00075 -0.00198
O22 0.00006 0.00005 -0.00033
O23 -0.00035 -0.00016 -0.00121
O24 0.00039 -0.00036 -0.00305
O25 -0.00006 -0.00018 -0.00140
O26 0.00020 0.00011 -0.00136
O27 0.00018 -0.00006 -0.00096
O28 -0.00037 0.00016 -0.00202
O29 0.00041 -0.00006 -0.00137
O30 0.00024 0.00027 -0.00070
O31 -0.00018 -0.00049 -0.00056
O32 -0.00008 0.00038 -0.00109
O33 0.00099 -0.00182 -0.00303
O34 -0.00039 0.00042 -0.00006
O35 0.00000 -0.00031 0.00039
O36 -0.00051 0.00042 -0.00243
Si1 -0.00186 -0.00673 -0.00492
Si2 0.00540 0.00643 -0.00422
Si3 -0.00474 -0.00051 -0.00896
Si4 0.00068 0.01546 0.02574
Si5 0.65413 -0.01217 -0.05620
Si6 -0.00041 0.00030 0.00472
Si7 -0.00036 -0.00026 0.00039
Si8 0.00102 0.00016 0.00275
Si9 -0.00096 -0.00039 0.00187
Si10 0.00006 0.00042 0.00139
Si11 0.00027 -0.00036 0.00392
Si12 -0.00026 -0.00031 0.00346
Ge1 0.00438 0.01399 0.02500
Ge2 -0.13290 0.01542 0.01960
Ge3 -0.00768 -0.00236 -0.00553
Ge4 0.00009 0.00069 0.00230
Sn1 0.00453 0.00248 0.00426
Sn2 0.00005 0.00047 -0.00197
Sn3 0.00041 -0.00138 -0.00097
Sn4 -0.00803 -0.00098 0.00055

Si5 moved by -0.00075 0.01498 0.00001; energy -69521.075944
O1 -0.07325 0.07249 -0.03725
O2 -0.00363 -0.00906 0.00360
O3 0.00155 0.00411 0.01034
O4 0.00828 -0.02095 -0.00275
O5 -0.00199 -0.01447 0.00478
O6 -0.00155 0.04614 -0.00720
O7 0.00223 -0.00436 0.00368
O8 0.13760 0.18729 0.00677
O9 -0.13018 0.32854 0.08963
O10 -0.00133 0.00334 -0.00163
O11 0.00295 0.00164 -0.00031
O12 -0.01232 -0.01635 -0.00692
O13 0.00155 -0.03197 0.00722
O14 -0.00058 -0.00157 -0.00341
O15 0.00037 -0.00116 0.00167
O16 -0.00065 0.00140 0.02620
O17 0.01025 0.00747 -0.02577
O18 -0.00144 0.00036 0.00267
O19 0.00006 -0.00013 0.00041
O20 0.00001 -0.00011 -0.00005
O21 -0.00027 -0.00053 -0.00067
O22 0.00035 0.00016 0.00054
O23 -0.00047 0.00014 0.00075
O24 0.00019 -0.00021 -0.00122
O25 0.00037 -0.00002 -0.00034
O26 -0.00016 -0.00008 -0.00038
O27 0.00010 0.00031 0.00014
O28 0.00041 -0.00039 -0.00139
O29 -0.00018 -0.00089 -0.00056
O30 0.00006 0.00020 0.00022
O31 -0.00017 -0.00025 0.00022
O32 0.00003 0.00086 -0.00048
O33 0.00056 0.00118 -0.00026
O34 0.00010 0.00026 0.00128
O35 -0.00028 -0.00053 0.00128
O36 -0.00212 -0.00280 -0.00010
Si1 0.00032 -0.00922 -0.00717
Si2 0.00088 0.01279 0.00021
Si3 -0.00672 0.04301 -0.00280
Si4 -0.00426 -0.00263 0.01839
Si5 0.06867 -0.68701 -0.06520
Si6 -0.00006 0.00202 0.00199
Si7 -0.00026 -0.00029 -0.00149
Si8 0.00091 0.00018 0.00057
Si9 -0.00147 -0.00081 -0.00007
Si10 -0.00009 -0.00004 -0.00100
Si11 0.00040 -0.00032 0.00251
Si12 -0.00009 -0.00017 0.00108
Ge1 -0.00321 0.05396 0.06703
Ge2 0.01519 0.03205 -0.05548
Ge3 0.00044 0.01309 -0.01927
Ge4 0.00028 0.00069 -0.00027
Sn1 -0.00063 0.00853 -0.00430
Sn2 0.00030 0.00040 -0.00257
Sn3 0.00040 -0.00037 -0.00240
Sn4 -0.00743 -0.01591 -0.00048

Si5 moved by 0.00075 -0.01498 -0.00001; energy -69521.076064
O1 0.07228 -0.07082 0.03722
O2 0.00327 0.00852 -0.00281
O3 -0.00184 -0.00309 -0.00853
O4 -0.00749 0.02113 0.00215
O5 0.00172 0.01455 -0.00434
O6 0.00034 -0.04601 0.01137
O7 -0.00246 0.00422 -0.00370
O8 -0.14974 -0.19546 -0.00694
O9 0.11605 -0.30112 -0.07862
O10 0.00124 -0.00362 0.00268
O11 -0.00294 -0.00249 0.00240
O12 0.01140 0.01677 0.00585
O13 -0.00086 0.03271 -0.00748
O14 0.00076 0.00122 0.00416
O15 -0.00012 0.00217 0.00068
O16 0.00038 -0.00296 -0.02853
O17 -0.00995 -0.00780 0.02625
O18 -0.00041 -0.00162 -0.00079
O19 0.00002 -0.00002 0.00040
O20 0.00001 -0.00017 -0.00032
O21 -0.00018 -0.00002 -0.00095
O22 0.00037 -0.00013 0.00043
O23 -0.00048 0.00012 0.00048
O24 0.00023 -0.00005 -0.00088
O25 0.00010 -0.00076 -0.00094
O26 -0.00017 -0.00006 -0.00034
O27 0.00005 0.00040 0.00030
O28 -0.00096 0.00091 -0.00048
O29 0.00088 0.00104 -0.00050
O30 -0.00003 0.00000 0.00027
O31 -0.00013 -0.00036 0.00014
O32 -0.00001 -0.00002 -0.00011
O33 0.00078 -0.00400 -0.00241
O34 -0.00056 0.00117 0.00144
O35 -0.00026 -0.00052 0.00174
O36 0.00240 0.00419 -0.00278
Si1 0.00061 0.01051 0.00347
Si2 0.00038 -0.01152 -0.00083
Si3 0.00659 -0.04430 0.00388
Si4 0.00395 0.00297 -0.02032
Si5 -0.03769 0.66627 0.05085
Si6 -0.00023 -0.00216 0.00353
Si7 -0.00025 0.00012 -0.00197
Si8 0.00085 0.00016 0.00069
Si9 -0.00098 0.00073 -0.00016
Si10 0.00002 0.00029 -0.00072
Si11 -0.00032 -0.00108 0.00008
Si12 0.00000 -0.00042 0.00088
Ge1 0.00218 -0.05344 -0.06746
Ge2 -0.01851 -0.03266 0.05553
Ge3 -0.00062 -0.01406 0.01870
Ge4 0.00047 0.00063 0.00029
Sn1 0.00309 -0.00527 0.00863
Sn2 0.00076 -0.00149 -0.00340
Sn3 0.00039 -0.00101 -0.00103
Sn4 0.00563 0.01773 0.00289

Si5 moved by -0.00082 -0.00146 0.01491; energy -69521.075539
O1 0.14029 -0.03969 0.17273
O2 -0.00507 -0.00110 0.01107
O3 -0.00303 0.01702 0.00522
O4 0.00408 -0.00066 0.00549
O5 -0.00084 0.00901 0.03230
O6 -0.12128 -0.01798 0.35281
O7 0.00068 0.00087 0.00477
O8 -0.04585 -0.02866 0.06587
O9 -0.03563 0.06701 0.07944
O10 -0.01247 -0.00291 -0.01779
O11 0.00844 0.00336 -0.01569
O12 -0.00461 -0.00427 0.00480
O13 -0.00417 0.02080 0.00797
O14 0.00095 -0.03090 -0.00868
O15 -0.00200 -0.00192 -0.00148
O16 -0.00378 0.00627 -0.00950
O17 0.00240 -0.00451 -0.00261
O18 0.00327 0.00633 -0.00781
O19 -0.00272 0.00129 -0.00700
O20 0.00244 0.00098 -0.00763
O21 0.00017 -0.00279 -0.00874
O22 -0.00187 -0.00010 -0.00575
O23 0.00031 -0.00192 -0.01323
O24 0.00155 -0.00175 -0.01525
O25 -0.00266 0.00112 -0.00795
O26 0.00247 0.00123 -0.00769
O27 0.00084 -0.00254 -0.00823
O28 -0.00258 -0.00052 -0.00711
O29 0.00179 0.00115 -0.00638
O30 0.00161 0.00124 -0.00648
O31 -0.00034 -0.00186 -0.00542
O32 0.00008 -0.00107 -0.00578
O33 -0.00298 -0.00114 -0.01157
O34 -0.00222 -0.00041 -0.00891
O35 0.00227 0.00170 -0.00642
O36 0.00408 0.00478 -0.00875
Si1 -0.00267 -0.01511 0.01275
Si2 0.00917 0.01636 -0.00519
Si3 0.00086 -0.01118 -0.02780
Si4 -0.00676 0.03857 0.08537
Si5 0.07047 0.01013 -0.73534
Si6 -0.00089 -0.00069 0.01635
Si7 -0.00129 -0.00118 0.01316
Si8 0.00188 0.00011 0.01642
Si9 0.00004 -0.00020 0.01521
Si10 0.00091 0.00285 0.01598
Si11 0.00064 0.00171 0.01722
Si12 -0.00152 -0.00069 0.01888
Ge1 -0.00737 0.03394 0.01155
Ge2 0.01321 -0.04835 -0.00443
Ge3 0.00192 -0.02025 -0.03521
Ge4 -0.00080 -0.00011 0.01756
Sn1 0.00077 -0.00446 0.01173
Sn2 -0.00107 0.00244 0.00528
Sn3 -0.00084 -0.00425 0.00593
Sn4 -0.00028 0.00289 0.01394

Si5 moved by 0.00082 0.00146 -0.01491; energy -69521.075346
O1 -0.13009 0.03713 -0.16697
O2 0.00476 0.00056 -0.01045
O3 0.00282 -0.01630 -0.00354
O4 -0.00323 0.00069 -0.00598
O5 0.00068 -0.00881 -0.03201
O6 0.13684 0.01849 -0.38668
O7 -0.00093 -0.00103 -0.00490
O8 0.04845 0.03113 -0.06753
O9 0.03586 -0.06625 -0.08160
O10 0.01252 0.00266 0.01908
O11 -0.00847 -0.00422 0.01775
O12 0.00373 0.00471 -0.00572
O13 0.00497 -0.01992 -0.00813
O14 -0.00079 0.03087 0.00944
O15 0.00224 0.00295 0.00374
O16 0.00363 -0.00773 0.00729
O17 -0.00214 0.00405 0.00317
O18 -0.00513 -0.00765 0.00972
O19 0.00280 -0.00145 0.00781
O20 -0.00242 -0.00125 0.00727
O21 -0.00062 0.00224 0.00714
O22 0.00259 0.00012 0.00674
O23 -0.00126 0.00218 0.01447
O24 -0.00113 0.00150 0.01316
O25 0.00313 -0.00190 0.00667
O26 -0.00280 -0.00138 0.00697
O27 -0.00068 0.00326 0.00867
O28 0.00203 0.00102 0.00524
O29 -0.00109 -0.00101 0.00534
O30 -0.00158 -0.00104 0.00698
O31 0.00004 0.00126 0.00578
O32 -0.00006 0.00190 0.00520
O33 0.00429 -0.00165 0.00891
O34 0.00176 0.00184 0.01164
O35 -0.00280 -0.00275 0.00945
O36 -0.00379 -0.00338 0.00588
Si1 0.00351 0.01661 -0.01653
Si2 -0.00800 -0.01524 0.00481
Si3 -0.00107 0.00981 0.02870
Si4 0.00708 -0.03883 -0.08856
Si5 -0.09787 -0.01026 0.76981
Si6 0.00059 0.00056 -0.01087
Si7 0.00078 0.00102 -0.01664
Si8 -0.00012 0.00023 -0.01518
Si9 -0.00249 0.00011 -0.01545
Si10 -0.00098 -0.00260 -0.01773
Si11 -0.00055 -0.00311 -0.01466
Si12 0.00144 0.00010 -0.01694
Ge1 0.00677 -0.03342 -0.01292
Ge2 -0.01665 0.04734 0.00403
Ge3 -0.00211 0.01947 0.03516
Ge4 0.00156 0.00143 -0.01757
Sn1 0.00170 0.00763 -0.00740
Sn2 0.00212 -0.00357 -0.01125
Sn3 0.00166 0.00291 -0.00936
Sn4 -0.00147 -0.00103 -0.01147

Si6 moved by 0.01500 0.00000 0.00001; energy -69521.076220
O1 0.00015 -0.00002 0.00034
O2 -0.00024 -0.00029 0.00066
O3 -0.00017 0.00052 0.00117
O4 0.00012 0.00059 0.00093
O5 0.00014 0.00027 0.00045
O6 -0.00003 0.00017 0.00091
O7 -0.00002 -0.00012 0.00025
O8 -0.00009 0.00017 0.00027
O9 -0.00023 0.00070 0.00032
O10 0.00010 -0.00010 0.00086
O11 -0.00011 -0.00049 0.00137
O12 0.00017 0.00060 -0.00201
O13 0.00074 0.00077 0.00019
O14 0.00009 -0.00001 0.00061
O15 0.00025 0.00052 0.00160
O16 -0.00159 -0.00193 -0.00024
O17 -0.00245 -0.00011 0.00153
O18 -0.00107 -0.00081 0.00126
O19 0.00072 -0.00034 0.00166
O20 -0.00235 -0.00097 -0.00046
O21 0.04421 0.01556 0.02524
O22 0.00020 0.00013 0.00047
O23 0.00097 -0.00224 -0.00307
O24 -0.01791 -0.00324 0.01305
O25 0.00149 -0.00012 0.00108
O26 -0.00164 -0.00113 0.00046
O27 -0.00038 0.00155 0.00174
O28 0.11693 -0.12910 0.02337
O29 0.27825 0.09161 0.02234
O30 0.00024 0.00026 0.00005
O31 -0.00012 -0.00118 0.00024
O32 -0.01490 -0.01759 0.00458
O33 -0.00080 -0.00476 -0.00244
O34 -0.00001 0.00064 0.00195
O35 -0.00038 -0.00052 0.00192
O36 0.06720 0.05583 -0.08803
Si1 0.00052 0.00078 -0.00244
Si2 0.00057 0.00058 -0.00091
Si3 -0.00186 -0.00211 -0.00046
Si4 -0.00015 -0.00009 -0.00179
Si5 0.00114 -0.00029 -0.00001
Si6 -0.64438 -0.03988 0.03829
Si7 -0.00040 -0.00082 -0.00257
Si8 0.00026 0.00099 -0.00032
Si9 0.00736 0.00393 0.00506
Si10 0.00029 0.00078 -0.00010
Si11 0.15286 0.02611 -0.02091
Si12 0.00177 -0.00047 -0.00257
Ge1 0.00257 0.00067 0.00010
Ge2 -0.00221 -0.00037 -0.00113
Ge3 -0.00008 -0.00045 -0.00085
Ge4 -0.00413 -0.00254 -0.00711
Sn1 0.02314 0.01151 -0.00847
Sn2 0.00055 -0.00061 -0.00344
Sn3 0.00041 -0.00056 -0.00211
Sn4 -0.00570 -0.00199 -0.00283

Si6 moved by -0.01500 0.00000 -0.00001; energy -69521.076069
O1 -0.00029 -0.00001 -0.00017
O2 -0.00010 -0.00025 0.00003
O3 -0.00016 0.00036 0.00052
O4 0.00076 -0.00066 -0.00153
O5 -0.00030 -0.00004 -0.00001
O6 0.00016 0.00004 -0.00034
O7 -0.00023 -0.00002 -0.00033
O8 0.00030 0.00031 -0.00067
O9 0.00015 0.00051 -0.00065
O10 -0.00011 -0.00015 0.00030
O11 0.00003 -0.00039 0.00084
O12 -0.00112 -0.00018 0.00100
O13 0.00013 0.00024 -0.00039
O14 0.00008 -0.00016 0.00011
O15 -0.00001 0.00049 0.00069
O16 0.00125 0.00049 -0.00225
O17 0.00272 -0.00022 -0.00106
O18 -0.00078 -0.00048 0.00061
O19 -0.00066 0.00020 -0.00090
O20 0.00244 0.00080 0.00008
O21 -0.04561 -0.01802 -0.02930
O22 0.00052 -0.00011 0.00051
O23 -0.00197 0.00255 0.00439
O24 0.01850 0.00305 -0.01541
O25 -0.00111 -0.00069 -0.00241
O26 0.00135 0.00101 -0.00120
O27 0.00055 -0.00087 -0.00133
O28 -0.11319 0.12012 -0.02326
O29 -0.30937 -0.10493 -0.02506
O30 -0.00023 -0.00006 0.00044
O31 -0.00017 0.00060 0.00012
O32 0.01517 0.01850 -0.00512
O33 0.00215 0.00199 -0.00026
O34 -0.00046 0.00079 0.00075
O35 -0.00015 -0.00053 0.00110
O36 -0.06899 -0.05502 0.08568
Si1 0.00043 0.00068 -0.00123
Si2 0.00066 0.00062 0.00044
Si3 0.00167 0.00074 0.00135
Si4 -0.00009 0.00012 -0.00033
Si5 0.00061 -0.00049 0.00141
Si6 0.67518 0.06633 -0.03138
Si7 -0.00011 0.00067 -0.00088
Si8 0.00151 -0.00068 0.00160
Si9 -0.00993 -0.00399 -0.00527
Si10 -0.00036 -0.00056 -0.00165
Si11 -0.15366 -0.02914 0.02395
Si12 -0.00194 -0.00011 0.00473
Ge1 -0.00318 -0.00054 -0.00120
Ge2 -0.00111 -0.00063 0.00110
Ge3 -0.00009 -0.00048 0.00054
Ge4 0.00511 0.00379 0.00709
Sn1 -0.02084 -0.00812 0.01266
Sn2 0.00051 -0.00051 -0.00252
Sn3 0.00039 -0.00080 -0.00130
Sn4 0.00397 0.00389 0.00537

Si6 moved by -0.00075 0.01498 0.00001; energy -69521.075986
O1 0.00061 -0.00182 0.00068
O2 -0.00025 -0.00022 0.00071
O3 -0.00021 0.00055 0.00108
O4 -0.00043 0.00443 0.00184
O5 0.00031 0.00070 0.00065
O6 0.00009 -0.00008 0.00065
O7 -0.00002 -0.00007 0.00028
O8 -0.00023 -0.00036 0.00032
O9 0.00038 0.00019 -0.00217
O10 0.00011 -0.00012 0.00083
O11 -0.00011 -0.00053 0.00130
O12 0.00124 0.00364 -0.00250
O13 -0.00018 0.00114 0.00103
O14 0.00010 -0.00007 0.00063
O15 0.00028 0.00057 0.00164
O16 0.00828 -0.01331 -0.00276
O17 -0.00015 -0.00141 -0.00715
O18 -0.00121 -0.00102 0.00124
O19 0.00155 -0.00048 0.00548
O20 -0.00575 -0.01580 0.00029
O21 0.01309 0.13139 0.13507
O22 -0.00056 -0.00035 -0.00110
O23 0.00228 -0.00575 -0.01194
O24 0.00462 0.01165 0.03309
O25 0.01217 -0.01969 -0.00030
O26 -0.00260 -0.00076 0.00533
O27 -0.00205 0.00572 0.00146
O28 -0.12661 0.21986 -0.03614
O29 0.10639 0.09030 0.00085
O30 0.00097 0.00034 -0.00167
O31 -0.00029 -0.00567 0.00007
O32 0.00452 -0.03549 0.00409
O33 0.00376 -0.01937 -0.00163
O34 0.00008 0.00036 0.00386
O35 0.00006 0.00021 0.00119
O36 0.04633 0.16412 -0.18531
Si1 0.00052 0.00086 -0.00232
Si2 0.00058 0.00055 -0.00099
Si3 -0.00213 -0.00451 -0.00099
Si4 -0.00015 0.00004 -0.00160
Si5 0.00049 0.00168 0.00029
Si6 -0.02946 -0.68119 0.08414
Si7 -0.00083 -0.00241 -0.00090
Si8 0.00189 0.00454 -0.00481
Si9 0.00291 0.04509 -0.00042
Si10 0.00045 0.00642 0.00673
Si11 -0.04125 0.02298 -0.05025
Si12 0.00598 -0.00916 -0.01680
Ge1 -0.00006 -0.00727 0.00755
Ge2 -0.00075 0.00153 -0.00298
Ge3 0.00000 -0.00069 -0.00090
Ge4 -0.01193 0.05699 0.04006
Sn1 0.01323 0.02385 -0.01505
Sn2 0.00037 -0.00143 -0.00364
Sn3 0.00024 0.00004 -0.00240
Sn4 -0.00671 0.02929 0.01433

Si6 moved by 0.00075 -0.01498 -0.00001; energy -69521.075931
O1 -0.00074 0.00179 -0.00051
O2 -0.00010 -0.00032 -0.00002
O3 -0.00012 0.00033 0.00062
O4 0.00132 -0.00451 -0.00244
O5 -0.00046 -0.00047 -0.00020
O6 0.00004 0.00029 -0.00006
O7 -0.00023 -0.00006 -0.00036
O8 0.00043 0.00084 -0.00070
O9 -0.00046 0.00102 0.00184
O10 -0.00012 -0.00013 0.00034
O11 0.00004 -0.00035 0.00091
O12 -0.00218 -0.00324 0.00149
O13 0.00106 -0.00012 -0.00123
O14 0.00007 -0.00010 0.00011
O15 -0.00003 0.00044 0.00066
O16 -0.00869 0.01194 0.00038
O17 0.00037 0.00101 0.00766
O18 -0.00065 -0.00027 0.00065
O19 -0.00146 0.00032 -0.00467
O20 0.00582 0.01562 -0.00073
O21 -0.01222 -0.12912 -0.12863
O22 0.00128 0.00038 0.00208
O23 -0.00330 0.00610 0.01324
O24 -0.00428 -0.01194 -0.03519
O25 -0.01167 0.01889 -0.00111
O26 0.00226 0.00060 -0.00605
O27 0.00221 -0.00501 -0.00100
O28 0.14132 -0.23640 0.03873
O29 -0.10648 -0.08869 -0.00207
O30 -0.00095 -0.00013 0.00217
O31 -0.00001 0.00507 0.00029
O32 -0.00431 0.03609 -0.00464
O33 -0.00254 0.01655 -0.00102
O34 -0.00054 0.00106 -0.00114
O35 -0.00060 -0.00126 0.00184
O36 -0.04298 -0.16053 0.17331
Si1 0.00043 0.00059 -0.00137
Si2 0.00064 0.00065 0.00050
Si3 0.00194 0.00313 0.00188
Si4 -0.00010 -0.00003 -0.00054
Si5 0.00125 -0.00245 0.00109
Si6 0.00985 0.69152 -0.08275
Si7 0.00032 0.00223 -0.00259
Si8 -0.00014 -0.00419 0.00608
Si9 -0.00539 -0.04506 0.00029
Si10 -0.00052 -0.00619 -0.00846
Si11 0.04158 -0.02423 0.05304
Si12 -0.00609 0.00863 0.01877
Ge1 -0.00054 0.00745 -0.00866
Ge2 -0.00261 -0.00255 0.00290
Ge3 -0.00017 -0.00023 0.00057
Ge4 0.01268 -0.05562 -0.03918
Sn1 -0.01049 -0.02081 0.01916
Sn2 0.00069 0.00031 -0.00233
Sn3 0.00056 -0.00140 -0.00103
Sn4 0.00503 -0.02743 -0.01191

Si6 moved by -0.00082 -0.00146 0.01491; energy -69521.075290
O1 -0.00218 0.00241 -0.00540
O2 0.00193 0.00067 -0.00612
O3 0.00025 -0.00188 -0.00629
O4 0.00003 -0.00350 -0.00698
O5 0.00054 -0.00224 -0.01176
O6 0.00142 -0.00126 -0.01123
O7 -0.00255 0.00116 -0.00630
O8 0.00247 0.00172 -0.00575
O9 0.00008 -0.00219 -0.00515
O10 -0.00194 -0.00063 -0.00479
O11 0.00123 0.00039 -0.00413
O12 -0.00231 -0.00317 -0.00578
O13 0.00085 0.00012 -0.00533
O14 0.00003 -0.00103 -0.00436
O15 -0.00223 0.00009 -0.00796
O16 -0.00749 0.01053 -0.00695
O17 -0.00057 -0.00466 0.00329
O18 0.00152 0.00193 -0.00566
O19 -0.00229 0.00186 -0.00578
O20 -0.00991 -0.01974 0.00979
O21 0.02191 0.12440 0.26086
O22 -0.00144 -0.00087 -0.00469
O23 0.00280 -0.00896 -0.01222
O24 0.00002 0.00827 0.00289
O25 0.02024 -0.01775 0.01954
O26 0.00163 0.00308 -0.00727
O27 -0.00015 -0.00212 -0.00851
O28 0.03565 -0.05058 0.06493
O29 -0.01261 -0.01147 0.05912
O30 0.00109 0.00072 -0.00563
O31 0.00001 -0.00213 -0.00384
O32 -0.00002 0.00440 0.01042
O33 0.00774 0.01335 0.03257
O34 -0.00222 0.00019 -0.00752
O35 0.00262 0.00209 -0.00567
O36 -0.07975 -0.18632 0.35388
Si1 -0.00016 0.00015 0.01056
Si2 0.00174 0.00026 0.01305
Si3 0.00170 0.00360 0.01737
Si4 0.00038 0.00173 0.01267
Si5 -0.00107 -0.00148 0.01422
Si6 0.06847 0.13605 -0.76129
Si7 -0.00144 0.00042 0.01208
Si8 0.00098 -0.00187 0.01418
Si9 -0.00670 0.00458 -0.04559
Si10 0.00138 0.00430 0.01300
Si11 0.00061 -0.02463 -0.02064
Si12 0.00222 -0.00483 0.01758
Ge1 -0.00019 0.00900 0.00520
Ge2 -0.00208 -0.00339 0.01328
Ge3 -0.00121 -0.00076 0.01508
Ge4 -0.02089 0.06318 0.01254
Sn1 -0.01849 -0.03881 0.01241
Sn2 -0.00015 -0.00112 0.00505
Sn3 -0.00010 -0.00112 0.00604
Sn4 -0.00141 -0.00214 -0.01299

Si6 moved by 0.00082 0.00146 -0.01491; energy -69521.075116
O1 0.00202 -0.00243 0.00553
O2 -0.00228 -0.00122 0.00681
O3 -0.00057 0.00276 0.00797
O4 0.00082 0.00344 0.00643
O5 -0.00070 0.00246 0.01221
O6 -0.00128 0.00147 0.01178
O7 0.00231 -0.00129 0.00621
O8 -0.00226 -0.00124 0.00533
O9 -0.00016 0.00344 0.00481
O10 0.00192 0.00037 0.00595
O11 -0.00130 -0.00127 0.00633
O12 0.00143 0.00363 0.00482
O13 0.00002 0.00083 0.00512
O14 0.00015 0.00085 0.00508
O15 0.00246 0.00093 0.01024
O16 0.00712 -0.01197 0.00440
O17 0.00085 0.00440 -0.00288
O18 -0.00337 -0.00322 0.00753
O19 0.00237 -0.00200 0.00656
O20 0.00996 0.01956 -0.01012
O21 -0.01994 -0.11160 -0.24627
O22 0.00216 0.00088 0.00567
O23 -0.00381 0.00922 0.01357
O24 0.00043 -0.00844 -0.00475
O25 -0.01971 0.01690 -0.02084
O26 -0.00196 -0.00319 0.00649
O27 0.00029 0.00280 0.00890
O28 -0.03720 0.05219 -0.06805
O29 0.01679 0.01317 -0.06033
O30 -0.00107 -0.00052 0.00613
O31 -0.00030 0.00155 0.00421
O32 0.00011 -0.00373 -0.01087
O33 -0.00645 -0.01616 -0.03532
O34 0.00175 0.00124 0.01022
O35 -0.00315 -0.00313 0.00868
O36 0.09044 0.20936 -0.38507
Si1 0.00111 0.00130 -0.01422
Si2 -0.00051 0.00095 -0.01351
Si3 -0.00191 -0.00494 -0.01659
Si4 -0.00062 -0.00170 -0.01477
Si5 0.00282 0.00067 -0.01278
Si6 -0.08447 -0.17476 0.78041
Si7 0.00092 -0.00055 -0.01552
Si8 0.00075 0.00216 -0.01286
Si9 0.00423 -0.00458 0.04539
Si10 -0.00145 -0.00407 -0.01476
Si11 -0.00055 0.02319 0.02250
Si12 -0.00225 0.00424 -0.01550
Ge1 -0.00045 -0.00897 -0.00626
Ge2 -0.00125 0.00244 -0.01324
Ge3 0.00104 -0.00016 -0.01540
Ge4 0.02174 -0.06137 -0.01237
Sn1 0.02122 0.04238 -0.00815
Sn2 0.00121 0.00000 -0.01099
Sn3 0.00091 -0.00024 -0.00945
Sn4 -0.00039 0.00399 0.01563

Si7 moved by 0.01500 0.00000 0.00001; energy -69521.076124
O1 0.00009 -0.00008 0.00054
O2 -0.00040 -0.00036 0.00109
O3 -0.00040 0.00053 0.00147
O4 0.00059 0.00000 0.00012
O5 -0.00015 0.00025 0.00110
O6 0.00026 0.00031 0.00089
O7 0.00020 -0.00011 0.00034
O8 -0.00004 0.00018 0.00024
O9 -0.00008 0.00078 0.00033
O10 -0.00044 0.00074 0.00214
O11 0.00051 -0.00009 -0.00044
O12 -0.00056 0.00014 -0.00010
O13 0.00045 0.00061 0.00025
O14 0.00053 0.00018 0.00092
O15 -0.00161 -0.00064 0.00262
O16 -0.00002 -0.00072 -0.00059
O17 -0.00009 -0.00037 0.00069
O18 -0.00386 -0.00083 0.00226
O19 0.00034 0.00070 0.00132
O20 -0.00155 -0.00128 0.00012
O21 -0.00073 0.00085 0.00099
O22 0.11812 -0.12279 0.02672
O23 -0.01821 -0.00137 0.01350
O24 0.00075 -0.00164 -0.00319
O25 0.00109 -0.00086 0.00074
O26 -0.00130 0.00099 -0.00148
O27 0.04400 0.00600 0.00911
O28 -0.00036 0.00049 -0.00075
O29 0.00048 0.00019 -0.00037
O30 0.29053 0.11501 0.03878
O31 -0.01571 -0.01464 0.00469
O32 0.00004 -0.00016 -0.00017
O33 0.00101 -0.00149 -0.00073
O34 -0.00176 -0.00312 -0.00049
O35 0.07238 0.05852 -0.08881
O36 -0.00005 0.00058 -0.00084
Si1 0.00367 0.00126 -0.00145
Si2 -0.00011 0.00091 -0.00188
Si3 -0.00018 -0.00089 -0.00060
Si4 -0.00232 -0.00169 -0.00253
Si5 0.00098 -0.00039 -0.00033
Si6 -0.00029 -0.00065 0.00151
Si7 -0.66679 -0.06635 0.03754
Si8 0.00765 0.00319 0.00731
Si9 -0.00218 0.00062 -0.00094
Si10 0.15429 0.02477 -0.02547
Si11 0.00007 -0.00063 0.00141
Si12 -0.00164 -0.00542 -0.00455
Ge1 -0.00023 0.00011 -0.00143
Ge2 -0.00170 -0.00052 -0.00102
Ge3 0.00018 -0.00026 -0.00131
Ge4 0.00260 0.00125 -0.00165
Sn1 0.00124 0.00166 0.00151
Sn2 0.02476 0.00890 -0.01409
Sn3 -0.00322 -0.00340 -0.00568
Sn4 -0.00080 0.00103 0.00066

Si7 moved by -0.01500 0.00000 -0.00001; energy -69521.076265
O1 -0.00023 0.00005 -0.00037
O2 0.00005 -0.00018 -0.00040
O3 0.00007 0.00035 0.00023
O4 0.00028 -0.00007 -0.00070
O5 0.00000 -0.00002 -0.00066
O6 -0.00013 -0.00010 -0.00032
O7 -0.00044 -0.00001 -0.00043
O8 0.00025 0.00030 -0.00063
O9 0.00000 0.00044 -0.00066
O10 0.00041 -0.00099 -0.00096
O11 -0.00057 -0.00079 0.00264
O12 -0.00037 0.00029 -0.00092
O13 0.00042 0.00039 -0.00046
O14 -0.00035 -0.00036 -0.00020
O15 0.00181 0.00164 -0.00030
O16 -0.00034 -0.00075 -0.00187
O17 0.00034 0.00002 -0.00022
O18 0.00198 -0.00047 -0.00037
O19 -0.00016 -0.00084 -0.00047
O20 0.00154 0.00099 -0.00048
O21 0.00027 -0.00137 -0.00258
O22 -0.12231 0.13284 -0.02802
O23 0.01711 0.00155 -0.01197
O24 -0.00027 0.00133 0.00099
O25 -0.00060 0.00008 -0.00199
O26 0.00091 -0.00122 0.00075
O27 -0.04351 -0.00314 -0.00597
O28 -0.00020 0.00002 -0.00114
O29 0.00022 -0.00004 -0.00069
O30 -0.26170 -0.10054 -0.03502
O31 0.01517 0.01402 -0.00442
O32 -0.00002 0.00096 -0.00043
O33 0.00031 -0.00131 -0.00195
O34 0.00126 0.00452 0.00323
O35 -0.07087 -0.05922 0.09168
O36 0.00033 0.00082 -0.00205
Si1 -0.00270 0.00019 -0.00221
Si2 0.00132 0.00029 0.00141
Si3 -0.00003 -0.00049 0.00147
Si4 0.00206 0.00171 0.00038
Si5 0.00077 -0.00039 0.00172
Si6 -0.00001 0.00050 0.00400
Si7 0.63946 0.03815 -0.04451
Si8 -0.00580 -0.00290 -0.00605
Si9 -0.00028 -0.00068 0.00071
Si10 -0.15352 -0.02284 0.02338
Si11 0.00002 -0.00075 0.00123
Si12 0.00135 0.00494 0.00661
Ge1 -0.00037 0.00000 0.00036
Ge2 -0.00163 -0.00048 0.00098
Ge3 -0.00034 -0.00067 0.00099
Ge4 -0.00175 0.00006 0.00151
Sn1 0.00124 0.00156 0.00283
Sn2 -0.02354 -0.01021 0.00829
Sn3 0.00402 0.00200 0.00220
Sn4 -0.00095 0.00083 0.00181

Si7 moved by -0.00075 0.01498 0.00001; energy -69521.075773
O1 0.00009 -0.00004 0.00057
O2 -0.00063 -0.00083 0.00112
O3 0.00006 0.00038 -0.00136
O4 0.00062 -0.00001 0.00011
O5 -0.00006 0.00004 0.00097
O6 0.00039 0.00073 0.00103
O7 0.00060 -0.00227 0.00079
O8 -0.00005 0.00025 0.00029
O9 -0.00012 0.00079 0.00024
O10 -0.00103 0.00510 0.00268
O11 0.00168 0.00298 -0.00118
O12 -0.00058 0.00009 -0.00015
O13 0.00047 0.00058 0.00030
O14 -0.00053 0.00065 0.00197
O15 0.00824 -0.01206 -0.00050
O16 0.00004 -0.00070 -0.00054
O17 -0.00022 -0.00059 0.00066
O18 -0.00187 -0.00232 -0.00655
O19 0.01371 -0.02086 0.00117
O20 -0.00240 -0.00123 0.00608
O21 -0.00227 0.00501 0.00047
O22 -0.14722 0.23517 -0.04243
O23 0.00661 0.01309 0.03425
O24 0.00405 -0.00744 -0.01650
O25 0.00173 -0.00088 0.00405
O26 -0.00731 -0.01939 -0.00105
O27 0.00255 0.13492 0.13217
O28 -0.00135 0.00009 -0.00260
O29 0.00139 0.00037 -0.00233
O30 0.11734 0.09893 0.00750
O31 0.00394 -0.03776 0.00500
O32 -0.00014 -0.00530 -0.00066
O33 0.00109 -0.00179 0.00157
O34 0.00282 -0.01683 0.00123
O35 0.04674 0.16456 -0.17378
O36 0.00046 0.00140 -0.00171
Si1 0.00108 -0.00702 0.00726
Si2 0.00167 0.00276 -0.00351
Si3 -0.00018 -0.00079 -0.00050
Si4 -0.00259 -0.00471 -0.00304
Si5 0.00105 -0.00059 -0.00035
Si6 -0.00089 -0.00239 0.00305
Si7 -0.01056 -0.71223 0.07757
Si8 0.00488 0.04675 0.00002
Si9 0.00009 0.00462 -0.00587
Si10 -0.03894 0.02786 -0.05250
Si11 -0.00006 0.00537 0.01034
Si12 -0.01479 0.06328 0.04300
Ge1 -0.00023 0.00019 -0.00131
Ge2 -0.00169 -0.00058 -0.00113
Ge3 -0.00043 0.00181 -0.00087
Ge4 0.00580 -0.00829 -0.01697
Sn1 0.00100 0.00072 0.00123
Sn2 0.01252 0.01992 -0.01935
Sn3 -0.00557 0.02671 0.00968
Sn4 -0.00102 0.00177 0.00036

Si7 moved by 0.00075 -0.01498 -0.00001; energy -69521.075826
O1 -0.00023 0.00001 -0.00041
O2 0.00028 0.00029 -0.00045
O3 -0.00038 0.00050 0.00303
O4 0.00025 -0.00005 -0.00070
O5 -0.00009 0.00018 -0.00055
O6 -0.00025 -0.00052 -0.00046
O7 -0.00086 0.00213 -0.00088
O8 0.00025 0.00023 -0.00069
O9 0.00003 0.00043 -0.00058
O10 0.00100 -0.00533 -0.00150
O11 -0.00174 -0.00384 0.00338
O12 -0.00035 0.00033 -0.00087
O13 0.00041 0.00042 -0.00051
O14 0.00070 -0.00085 -0.00124
O15 -0.00795 0.01297 0.00271
O16 -0.00041 -0.00077 -0.00193
O17 0.00048 0.00024 -0.00020
O18 0.00004 0.00109 0.00838
O19 -0.01369 0.02075 -0.00026
O20 0.00243 0.00099 -0.00645
O21 0.00183 -0.00557 -0.00212
O22 0.13259 -0.21874 0.03871
O23 -0.00751 -0.01282 -0.03300
O24 -0.00356 0.00708 0.01434
O25 -0.00127 0.00011 -0.00534
O26 0.00695 0.01918 0.00041
O27 -0.00299 -0.13792 -0.14080
O28 0.00079 0.00041 0.00072
O29 -0.00069 -0.00022 0.00126
O30 -0.11528 -0.09979 -0.00669
O31 -0.00440 0.03738 -0.00468
O32 0.00016 0.00612 0.00007
O33 0.00022 -0.00101 -0.00426
O34 -0.00321 0.01827 0.00144
O35 -0.05060 -0.16802 0.18609
O36 -0.00017 0.00000 -0.00119
Si1 -0.00014 0.00840 -0.01089
Si2 -0.00042 -0.00153 0.00308
Si3 -0.00003 -0.00059 0.00138
Si4 0.00233 0.00473 0.00090
Si5 0.00070 -0.00019 0.00176
Si6 0.00059 0.00227 0.00248
Si7 0.02771 0.70283 -0.07606
Si8 -0.00308 -0.04654 0.00119
Si9 -0.00252 -0.00472 0.00565
Si10 0.03867 -0.02772 0.05059
Si11 0.00015 -0.00675 -0.00773
Si12 0.01471 -0.06384 -0.04186
Ge1 -0.00037 -0.00008 0.00026
Ge2 -0.00164 -0.00042 0.00111
Ge3 0.00025 -0.00273 0.00057
Ge4 -0.00503 0.00955 0.01700
Sn1 0.00148 0.00249 0.00311
Sn2 -0.01171 -0.02084 0.01360
Sn3 0.00630 -0.02807 -0.01304
Sn4 -0.00073 0.00009 0.00213

Si7 moved by -0.00082 -0.00146 0.01491; energy -69521.075158
O1 -0.00227 0.00091 -0.00631
O2 0.00211 0.00107 -0.00592
O3 -0.00033 -0.00259 -0.00440
O4 -0.00157 -0.00049 -0.00556
O5 0.00064 -0.00175 -0.01096
O6 0.00138 -0.00191 -0.01272
O7 -0.00245 0.00315 -0.00562
O8 0.00248 0.00141 -0.00620
O9 0.00074 -0.00205 -0.00706
O10 -0.00015 -0.00438 -0.00661
O11 -0.00196 -0.00391 -0.00403
O12 0.00076 0.00114 -0.00587
O13 0.00026 -0.00067 -0.00467
O14 0.00065 -0.00011 -0.00555
O15 -0.00767 0.01228 -0.00490
O16 -0.00212 -0.00115 -0.00977
O17 0.00279 0.00227 -0.00590
O18 -0.00137 -0.00507 0.00406
O19 0.02098 -0.01912 0.01994
O20 0.00165 0.00302 -0.00719
O21 -0.00086 -0.00258 -0.00975
O22 0.03825 -0.05429 0.07053
O23 0.00032 0.00905 0.00425
O24 0.00394 -0.00966 -0.01470
O25 -0.00216 0.00159 -0.00673
O26 -0.01112 -0.02322 0.00910
O27 0.00458 0.11140 0.24204
O28 -0.00206 -0.00088 -0.00619
O29 0.00129 0.00046 -0.00602
O30 -0.00407 -0.00831 0.06233
O31 -0.00055 0.00407 0.01125
O32 0.00046 -0.00111 -0.00438
O33 -0.00169 -0.00165 -0.01053
O34 0.00589 0.01707 0.03418
O35 -0.09673 -0.21174 0.37954
O36 0.00290 0.00330 -0.00869
Si1 0.00077 0.01079 0.00318
Si2 0.00035 -0.00292 0.01350
Si3 0.00091 0.00179 0.01363
Si4 0.00167 0.00429 0.01787
Si5 -0.00128 -0.00024 0.01566
Si6 -0.00092 0.00097 0.01662
Si7 0.08922 0.17041 -0.77590
Si8 -0.00354 0.00425 -0.04740
Si9 -0.00074 -0.00211 0.01308
Si10 0.00230 -0.02353 -0.02516
Si11 0.00071 0.00296 0.01495
Si12 -0.02220 0.06957 0.01845
Ge1 -0.00113 -0.00046 0.01143
Ge2 -0.00108 -0.00069 0.01325
Ge3 -0.00118 -0.00206 0.01413
Ge4 0.00296 -0.00480 0.01808
Sn1 0.00088 0.00081 0.01027
Sn2 -0.01914 -0.03938 0.00908
Sn3 0.00021 -0.00557 -0.01477
Sn4 -0.00170 0.00039 0.00908

Si7 moved by 0.00082 0.00146 -0.01491; energy -69521.075295
O1 0.00213 -0.00094 0.00648
O2 -0.00246 -0.00161 0.00663
O3 0.00000 0.00343 0.00609
O4 0.00244 0.00043 0.00499
O5 -0.00079 0.00197 0.01143
O6 -0.00125 0.00212 0.01328
O7 0.00222 -0.00329 0.00557
O8 -0.00228 -0.00093 0.00580
O9 -0.00082 0.00327 0.00673
O10 0.00016 0.00412 0.00774
O11 0.00183 0.00299 0.00619
O12 -0.00169 -0.00072 0.00486
O13 0.00062 0.00167 0.00447
O14 -0.00048 -0.00001 0.00628
O15 0.00792 -0.01128 0.00729
O16 0.00176 -0.00032 0.00732
O17 -0.00254 -0.00262 0.00637
O18 -0.00051 0.00369 -0.00211
O19 -0.02098 0.01904 -0.01918
O20 -0.00162 -0.00332 0.00686
O21 0.00042 0.00206 0.00817
O22 -0.03663 0.05336 -0.06826
O23 -0.00133 -0.00889 -0.00327
O24 -0.00347 0.00941 0.01249
O25 0.00263 -0.00237 0.00546
O26 0.01080 0.02304 -0.00986
O27 -0.00521 -0.12440 -0.25745
O28 0.00150 0.00139 0.00430
O29 -0.00059 -0.00030 0.00496
O30 0.00074 0.00689 -0.06202
O31 0.00019 -0.00451 -0.01105
O32 -0.00045 0.00191 0.00378
O33 0.00301 -0.00115 0.00787
O34 -0.00634 -0.01564 -0.03141
O35 0.08537 0.18919 -0.34918
O36 -0.00262 -0.00190 0.00581
Si1 0.00021 -0.00923 -0.00688
Si2 0.00085 0.00407 -0.01404
Si3 -0.00112 -0.00318 -0.01278
Si4 -0.00191 -0.00431 -0.01989
Si5 0.00302 -0.00053 -0.01426
Si6 0.00062 -0.00114 -0.01113
Si7 -0.07526 -0.13187 0.75972
Si8 0.00531 -0.00398 0.04868
Si9 -0.00168 0.00207 -0.01334
Si10 -0.00237 0.02382 0.02419
Si11 -0.00062 -0.00436 -0.01232
Si12 0.02209 -0.07074 -0.01662
Ge1 0.00053 0.00059 -0.01251
Ge2 -0.00226 -0.00031 -0.01330
Ge3 0.00100 0.00117 -0.01448
Ge4 -0.00226 0.00614 -0.01815
Sn1 0.00160 0.00240 -0.00594
Sn2 0.01997 0.03791 -0.01497
Sn3 0.00064 0.00422 0.01120
Sn4 -0.00004 0.00148 -0.00661

Si8 moved by 0.01500 0.00000 0.00001; energy -69521.075961
O1 -0.00022 0.00005 -0.00036
O2 0.00003 -0.00011 -0.00017
O3 -0.00009 0.00027 0.00058
O4 0.00030 -0.00007 -0.00065
O5 -0.00002 -0.00001 -0.00051
O6 0.00008 -0.00007 -0.00057
O7 -0.00029 0.00020 -0.00024
O8 0.00026 0.00031 -0.00061
O9 0.00001 0.00043 -0.00062
O10 -0.00057 -0.00084 -0.00019
O11 -0.00006 -0.00106 0.00118
O12 -0.00039 0.00028 -0.00087
O13 0.00043 0.00043 -0.00042
O14 0.00016 -0.00029 -0.00015
O15 -0.00054 0.00042 0.00033
O16 -0.00035 -0.00073 -0.00181
O17 0.00032 0.00002 -0.00016
O18 -0.00249 0.00049 0.00117
O19 0.21369 -0.14068 0.02763
O20 0.00064 0.00185 -0.00071
O21 0.00041 -0.00178 -0.00187
O22 0.00833 -0.00489 0.00431
O23 0.00035 -0.00547 -0.00575
O24 -0.01685 -0.00220 -0.01387
O25 -0.00028 -0.00004 -0.00214
O26 0.19377 0.04565 -0.15754
O27 -0.01908 -0.00890 -0.00508
O28 -0.00155 -0.00079 -0.00114
O29 0.00094 0.00000 -0.00112
O30 -0.00457 -0.00528 0.00306
O31 0.07088 0.09168 0.01912
O32 -0.00065 0.00051 -0.00119
O33 0.00025 -0.00141 -0.00204
O34 0.08086 0.00766 0.09500
O35 -0.00474 -0.00534 0.00511
O36 0.00036 0.00070 -0.00181
Si1 -0.00009 0.00190 -0.00221
Si2 0.00067 0.00007 0.00058
Si3 -0.00004 -0.00053 0.00132
Si4 0.00033 0.00057 -0.00023
Si5 0.00073 -0.00037 0.00171
Si6 -0.00078 0.00092 0.00295
Si7 0.00649 0.00424 -0.00541
Si8 -0.68421 -0.02024 -0.00421
Si9 0.00071 -0.00082 0.00097
Si10 -0.00621 0.01696 -0.00441
Si11 0.00222 0.00161 0.00306
Si12 0.15216 0.01967 0.02577
Ge1 -0.00035 0.00003 0.00025
Ge2 -0.00163 -0.00051 0.00090
Ge3 -0.00025 -0.00068 0.00079
Ge4 -0.00354 0.00042 0.00717
Sn1 0.00132 0.00162 0.00280
Sn2 -0.00565 0.01242 -0.00018
Sn3 0.01973 -0.00901 0.01076
Sn4 -0.00095 0.00075 0.00171

Si8 moved by -0.01500 0.00000 -0.00001; energy -69521.075910
O1 0.00008 -0.00008 0.00051
O2 -0.00038 -0.00043 0.00085
O3 -0.00023 0.00061 0.00109
O4 0.00057 0.00000 0.00006
O5 -0.00013 0.00023 0.00093
O6 0.00005 0.00028 0.00113
O7 0.00005 -0.00035 0.00015
O8 -0.00005 0.00017 0.00021
O9 -0.00009 0.00078 0.00028
O10 0.00055 0.00059 0.00135
O11 -0.00001 0.00021 0.00101
O12 -0.00055 0.00015 -0.00016
O13 0.00045 0.00058 0.00021
O14 0.00001 0.00012 0.00088
O15 0.00087 0.00054 0.00199
O16 -0.00002 -0.00074 -0.00066
O17 -0.00006 -0.00036 0.00061
O18 0.00072 -0.00175 0.00070
O19 -0.23213 0.15672 -0.03056
O20 -0.00060 -0.00211 0.00033
O21 -0.00085 0.00122 0.00024
O22 -0.00753 0.00493 -0.00331
O23 -0.00128 0.00564 0.00691
O24 0.01745 0.00200 0.01172
O25 0.00074 -0.00073 0.00085
O26 -0.18083 -0.04045 0.14261
O27 0.01907 0.00968 0.00550
O28 0.00100 0.00130 -0.00075
O29 -0.00024 0.00015 0.00005
O30 0.00454 0.00542 -0.00253
O31 -0.06971 -0.09231 -0.01895
O32 0.00066 0.00032 0.00060
O33 0.00106 -0.00139 -0.00065
O34 -0.08245 -0.00578 -0.09082
O35 0.00422 0.00430 -0.00207
O36 -0.00007 0.00070 -0.00108
Si1 0.00105 -0.00049 -0.00142
Si2 0.00056 0.00115 -0.00103
Si3 -0.00017 -0.00084 -0.00043
Si4 -0.00059 -0.00056 -0.00188
Si5 0.00102 -0.00041 -0.00030
Si6 0.00048 -0.00105 0.00258
Si7 -0.00697 -0.00442 0.00194
Si8 0.69096 -0.00249 0.02301
Si9 -0.00315 0.00073 -0.00118
Si10 0.00609 -0.01661 0.00265
Si11 -0.00213 -0.00301 -0.00046
Si12 -0.15238 -0.01908 -0.02471
Ge1 -0.00025 0.00008 -0.00130
Ge2 -0.00170 -0.00049 -0.00091
Ge3 0.00009 -0.00024 -0.00109
Ge4 0.00427 0.00089 -0.00709
Sn1 0.00116 0.00160 0.00156
Sn2 0.00671 -0.01363 -0.00593
Sn3 -0.01912 0.00763 -0.01399
Sn4 -0.00080 0.00111 0.00078

Si8 moved by -0.00075 0.01498 0.00001; energy -69521.075719
O1 -0.00007 -0.00003 0.00009
O2 -0.00011 -0.00019 0.00032
O3 -0.00033 0.00065 0.00181
O4 0.00040 -0.00006 -0.00028
O5 -0.00012 0.00019 0.00026
O6 -0.00003 0.00001 0.00042
O7 -0.00045 0.00039 -0.00042
O8 0.00009 0.00021 -0.00018
O9 -0.00004 0.00066 -0.00007
O10 -0.00004 -0.00132 0.00049
O11 -0.00052 -0.00105 0.00170
O12 -0.00045 0.00025 -0.00044
O13 0.00044 0.00047 -0.00010
O14 0.00031 -0.00044 0.00014
O15 -0.00411 0.00487 0.00227
O16 -0.00028 -0.00071 -0.00123
O17 0.00032 0.00014 0.00030
O18 0.00040 0.00111 0.00298
O19 -0.17091 0.16356 -0.02823
O20 0.00238 -0.00034 -0.00656
O21 0.00104 -0.00703 -0.00283
O22 0.02101 -0.02987 0.00924
O23 0.00141 -0.02530 -0.01654
O24 0.00346 -0.00289 0.02448
O25 -0.00045 -0.00089 -0.00447
O26 0.05693 0.06737 -0.03708
O27 0.00349 -0.02832 -0.00779
O28 0.00153 0.00078 0.00256
O29 -0.00157 -0.00039 0.00263
O30 -0.01158 -0.02925 0.00805
O31 0.08596 0.32551 0.04754
O32 -0.00061 0.00846 -0.00038
O33 0.00038 -0.00097 -0.00421
O34 0.00001 0.06974 0.03092
O35 -0.00181 -0.01094 0.00157
O36 -0.00046 -0.00065 -0.00056
Si1 0.00075 0.00274 -0.00473
Si2 0.00011 0.00052 0.00032
Si3 -0.00009 -0.00067 0.00033
Si4 0.00020 0.00090 -0.00131
Si5 0.00089 -0.00038 0.00060
Si6 0.00072 0.00427 0.00120
Si7 0.00250 0.04646 0.00739
Si8 0.03990 -0.71040 -0.00222
Si9 -0.00256 -0.00520 0.00744
Si10 -0.00849 0.12241 -0.00420
Si11 0.00135 -0.01154 -0.01460
Si12 -0.02477 0.04275 -0.04301
Ge1 -0.00032 0.00000 -0.00071
Ge2 -0.00167 -0.00045 -0.00003
Ge3 0.00021 -0.00118 -0.00022
Ge4 -0.00394 0.01339 0.01664
Sn1 0.00154 0.00284 0.00258
Sn2 0.00496 0.00532 0.01475
Sn3 0.00372 -0.01528 -0.00820
Sn4 -0.00059 -0.00020 0.00158

Si8 moved by 0.00075 -0.01498 -0.00001; energy -69521.075562
O1 -0.00007 0.00000 0.00007
O2 -0.00024 -0.00035 0.00036
O3 0.00001 0.00023 -0.00012
O4 0.00047 -0.00001 -0.00030
O5 -0.00003 0.00003 0.00018
O6 0.00015 0.00020 0.00015
O7 0.00021 -0.00051 0.00033
O8 0.00012 0.00027 -0.00021
O9 -0.00004 0.00056 -0.00026
O10 0.00003 0.00105 0.00067
O11 0.00045 0.00016 0.00050
O12 -0.00049 0.00018 -0.00058
O13 0.00044 0.00054 -0.00010
O14 -0.00013 0.00027 0.00058
O15 0.00436 -0.00381 0.00007
O16 -0.00008 -0.00075 -0.00124
O17 -0.00006 -0.00049 0.00016
O18 -0.00230 -0.00246 -0.00110
O19 0.15875 -0.15798 0.02710
O20 -0.00239 0.00004 0.00623
O21 -0.00148 0.00650 0.00125
O22 -0.02044 0.03010 -0.00833
O23 -0.00231 0.02547 0.01779
O24 -0.00295 0.00275 -0.02663
O25 0.00092 0.00011 0.00322
O26 -0.05873 -0.06931 0.03724
O27 -0.00348 0.02929 0.00828
O28 -0.00209 -0.00026 -0.00445
O29 0.00228 0.00055 -0.00370
O30 0.01164 0.02939 -0.00752
O31 -0.09800 -0.35967 -0.05319
O32 0.00062 -0.00766 -0.00023
O33 0.00093 -0.00184 0.00154
O34 -0.00148 -0.06951 -0.03089
O35 0.00130 0.00995 0.00135
O36 0.00074 0.00205 -0.00232
Si1 0.00019 -0.00127 0.00105
Si2 0.00112 0.00068 -0.00078
Si3 -0.00012 -0.00071 0.00055
Si4 -0.00044 -0.00088 -0.00080
Si5 0.00085 -0.00040 0.00081
Si6 -0.00102 -0.00444 0.00430
Si7 -0.00290 -0.04669 -0.01074
Si8 -0.01087 0.74283 0.01351
Si9 0.00013 0.00518 -0.00768
Si10 0.00793 -0.12328 0.00222
Si11 -0.00127 0.01013 0.01725
Si12 0.02440 -0.04387 0.04483
Ge1 -0.00028 0.00012 -0.00035
Ge2 -0.00166 -0.00055 0.00000
Ge3 -0.00038 0.00026 -0.00010
Ge4 0.00471 -0.01208 -0.01674
Sn1 0.00094 0.00038 0.00176
Sn2 -0.00397 -0.00657 -0.02052
Sn3 -0.00285 0.01406 0.00467
Sn4 -0.00116 0.00207 0.00090

Si8 moved by -0.00082 -0.00146 0.01491; energy -69521.075779
O1 -0.00240 0.00097 -0.00665
O2 0.00211 0.00069 -0.00674
O3 0.00037 -0.00179 -0.00724
O4 -0.00175 -0.00047 -0.00602
O5 0.00076 -0.00202 -0.01242
O6 0.00158 -0.00145 -0.01276
O7 -0.00278 0.00060 -0.00707
O8 0.00258 0.00149 -0.00646
O9 0.00074 -0.00210 -0.00765
O10 -0.00327 -0.00006 -0.00541
O11 0.00202 0.00169 -0.00441
O12 0.00092 0.00126 -0.00642
O13 0.00024 -0.00095 -0.00499
O14 0.00000 -0.00170 -0.00463
O15 -0.00153 -0.00278 -0.00887
O16 -0.00203 -0.00148 -0.01040
O17 0.00296 0.00241 -0.00656
O18 0.00395 0.00899 -0.00838
O19 0.05600 -0.02894 0.07226
O20 -0.00055 -0.00409 -0.00257
O21 -0.00087 0.00264 -0.00409
O22 0.00530 0.00105 0.01585
O23 -0.00101 0.00571 0.01356
O24 0.00427 0.00602 -0.01250
O25 -0.00047 -0.00119 -0.00303
O26 -0.15792 -0.04846 0.19610
O27 0.00101 0.03416 0.02532
O28 -0.00285 0.00156 -0.00869
O29 0.00274 0.00253 -0.00746
O30 -0.00299 -0.00420 0.01672
O31 0.00517 0.00556 0.05591
O32 -0.00132 -0.00505 -0.00770
O33 -0.00168 -0.00295 -0.01002
O34 0.10065 0.03140 0.35119
O35 -0.01293 -0.01630 0.02239
O36 0.00298 0.00444 -0.00858
Si1 -0.00089 -0.00245 0.01207
Si2 0.00185 0.00112 0.01325
Si3 0.00096 0.00224 0.01500
Si4 0.00045 0.00170 0.01295
Si5 -0.00125 -0.00056 0.01631
Si6 -0.00116 -0.00600 0.01583
Si7 0.00575 -0.00511 -0.05015
Si8 0.01073 0.05755 -0.71068
Si9 0.00037 0.00778 0.01182
Si10 -0.00424 0.00073 -0.02818
Si11 0.00046 0.00015 0.02451
Si12 -0.03286 -0.06254 -0.00001
Ge1 -0.00123 -0.00072 0.01261
Ge2 -0.00096 -0.00057 0.01403
Ge3 -0.00110 -0.00100 0.01667
Ge4 0.00467 0.00054 -0.00407
Sn1 0.00071 0.00060 0.01032
Sn2 0.00039 0.03738 0.01602
Sn3 0.01934 -0.01928 0.02027
Sn4 -0.00201 0.00123 0.00987

Si8 moved by 0.00082 0.00146 -0.01491; energy -69521.075863
O1 0.00226 -0.00100 0.00682
O2 -0.00246 -0.00123 0.00744
O3 -0.00069 0.00266 0.00892
O4 0.00263 0.00040 0.00544
O5 -0.00091 0.00224 0.01287
O6 -0.00146 0.00167 0.01334
O7 0.00255 -0.00075 0.00699
O8 -0.00238 -0.00102 0.00607
O9 -0.00082 0.00331 0.00732
O10 0.00324 -0.00019 0.00657
O11 -0.00208 -0.00256 0.00661
O12 -0.00185 -0.00084 0.00541
O13 0.00063 0.00195 0.00478
O14 0.00018 0.00153 0.00536
O15 0.00184 0.00378 0.01130
O16 0.00166 0.00002 0.00795
O17 -0.00271 -0.00276 0.00704
O18 -0.00582 -0.01022 0.01020
O19 -0.05362 0.02724 -0.07001
O20 0.00059 0.00386 0.00216
O21 0.00044 -0.00324 0.00244
O22 -0.00449 -0.00111 -0.01480
O23 0.00008 -0.00554 -0.01251
O24 -0.00374 -0.00626 0.01013
O25 0.00092 0.00043 0.00172
O26 0.17192 0.05252 -0.20569
O27 -0.00096 -0.03338 -0.02497
O28 0.00229 -0.00109 0.00683
O29 -0.00205 -0.00241 0.00640
O30 0.00298 0.00431 -0.01613
O31 -0.00452 -0.00257 -0.05469
O32 0.00137 0.00591 0.00714
O33 0.00299 0.00016 0.00733
O34 -0.08874 -0.02472 -0.31937
O35 0.01233 0.01519 -0.01924
O36 -0.00270 -0.00305 0.00569
Si1 0.00182 0.00387 -0.01571
Si2 -0.00064 0.00008 -0.01375
Si3 -0.00117 -0.00362 -0.01413
Si4 -0.00069 -0.00169 -0.01508
Si5 0.00299 -0.00022 -0.01492
Si6 0.00086 0.00592 -0.01031
Si7 -0.00625 0.00497 0.04657
Si8 -0.03967 -0.06916 0.68877
Si9 -0.00283 -0.00795 -0.01202
Si10 0.00423 -0.00030 0.02647
Si11 -0.00039 -0.00148 -0.02193
Si12 0.03308 0.06206 0.00241
Ge1 0.00063 0.00084 -0.01369
Ge2 -0.00237 -0.00043 -0.01407
Ge3 0.00093 0.00009 -0.01699
Ge4 -0.00396 0.00076 0.00426
Sn1 0.00177 0.00262 -0.00598
Sn2 0.00075 -0.03818 -0.02182
Sn3 -0.01827 0.01792 -0.02354
Sn4 0.00026 0.00063 -0.00740

Si9 moved by 0.01500 0.00000 0.00001; energy -69521.076026
O1 -0.00034 0.00028 -0.00032
O2 0.00001 -0.00020 -0.00026
O3 -0.00013 0.00023 0.00021
O4 -0.00020 -0.00059 -0.00120
O5 -0.00010 -0.00016 -0.00083
O6 0.00021 0.00000 -0.00078
O7 -0.00035 0.00005 -0.00062
O8 0.00042 0.00046 -0.00084
O9 0.00006 0.00043 -0.00054
O10 -0.00019 -0.00018 0.00008
O11 0.00008 -0.00037 0.00062
O12 -0.00050 -0.00042 -0.00047
O13 0.00045 0.00011 -0.00073
O14 0.00008 -0.00018 -0.00008
O15 -0.00015 0.00051 0.00030
O16 -0.00111 -0.00066 -0.00281
O17 -0.00151 0.00115 0.00028
O18 -0.00070 -0.00038 0.00036
O19 -0.00060 0.00040 -0.00164
O20 0.16220 0.02815 -0.14200
O21 -0.01384 -0.00979 -0.00501
O22 -0.00095 -0.00118 0.00059
O23 -0.01272 -0.00159 -0.01177
O24 0.00251 -0.00664 -0.00922
O25 0.21612 -0.15676 0.01257
O26 0.00070 0.00195 -0.00118
O27 0.00104 -0.00152 -0.00145
O28 0.00878 -0.00454 0.00333
O29 -0.00515 -0.00622 0.00332
O30 0.00074 -0.00006 -0.00073
O31 -0.00108 -0.00012 -0.00064
O32 0.08268 0.11031 0.02191
O33 0.09868 0.01042 0.10744
O34 -0.00066 0.00071 0.00035
O35 0.00007 -0.00050 0.00091
O36 -0.00485 -0.00506 0.00299
Si1 0.00043 0.00069 -0.00072
Si2 0.00071 0.00058 0.00101
Si3 0.00038 0.00007 0.00135
Si4 -0.00008 0.00017 0.00022
Si5 0.00060 -0.00065 0.00193
Si6 0.00848 0.00457 -0.00181
Si7 -0.00120 0.00117 -0.00119
Si8 0.00280 -0.00107 0.00224
Si9 -0.67504 -0.01052 -0.02127
Si10 0.00271 0.00315 0.00091
Si11 -0.01064 0.01942 -0.00217
Si12 -0.00417 -0.00072 0.00950
Ge1 -0.00096 0.00131 -0.00085
Ge2 -0.00164 -0.00103 0.00114
Ge3 -0.00019 -0.00048 0.00125
Ge4 0.13246 0.01871 0.02049
Sn1 -0.00701 0.01696 0.00591
Sn2 0.00056 -0.00055 -0.00214
Sn3 0.00037 -0.00090 -0.00106
Sn4 0.02173 -0.00893 0.01314

Si9 moved by -0.01500 0.00000 -0.00001; energy -69521.076089
O1 0.00020 -0.00031 0.00050
O2 -0.00036 -0.00035 0.00095
O3 -0.00020 0.00065 0.00150
O4 0.00107 0.00051 0.00062
O5 -0.00005 0.00038 0.00128
O6 -0.00008 0.00022 0.00137
O7 0.00011 -0.00018 0.00055
O8 -0.00021 0.00002 0.00045
O9 -0.00014 0.00079 0.00022
O10 0.00018 -0.00007 0.00109
O11 -0.00016 -0.00052 0.00160
O12 -0.00044 0.00082 -0.00052
O13 0.00043 0.00089 0.00052
O14 0.00009 0.00001 0.00082
O15 0.00039 0.00050 0.00200
O16 0.00066 -0.00075 0.00030
O17 0.00169 -0.00152 0.00020
O18 -0.00116 -0.00092 0.00153
O19 0.00069 -0.00056 0.00245
O20 -0.17207 -0.03168 0.15477
O21 0.01358 0.00906 0.00338
O22 0.00167 0.00120 0.00039
O23 0.01161 0.00180 0.01310
O24 -0.00211 0.00646 0.00717
O25 -0.19973 0.14035 -0.01255
O26 -0.00104 -0.00211 0.00046
O27 -0.00089 0.00223 0.00190
O28 -0.00940 0.00498 -0.00523
O29 0.00589 0.00643 -0.00444
O30 -0.00071 0.00026 0.00123
O31 0.00078 -0.00049 0.00099
O32 -0.08385 -0.10780 -0.02209
O33 -0.09708 -0.01405 -0.11398
O34 0.00020 0.00071 0.00237
O35 -0.00061 -0.00055 0.00213
O36 0.00513 0.00644 -0.00591
Si1 0.00052 0.00076 -0.00298
Si2 0.00051 0.00062 -0.00150
Si3 -0.00059 -0.00144 -0.00050
Si4 -0.00017 -0.00015 -0.00237
Si5 0.00114 -0.00013 -0.00055
Si6 -0.00883 -0.00463 0.00738
Si7 0.00069 -0.00134 -0.00229
Si8 -0.00105 0.00142 -0.00097
Si9 0.66744 0.02977 0.00924
Si10 -0.00277 -0.00291 -0.00265
Si11 0.01081 -0.02089 0.00482
Si12 0.00411 0.00015 -0.00757
Ge1 0.00035 -0.00115 -0.00027
Ge2 -0.00169 0.00002 -0.00119
Ge3 0.00002 -0.00044 -0.00158
Ge4 -0.13165 -0.01864 -0.01961
Sn1 0.00948 -0.01368 -0.00144
Sn2 0.00050 -0.00057 -0.00383
Sn3 0.00043 -0.00046 -0.00237
Sn4 -0.02332 0.01081 -0.01087

Si9 moved by -0.00075 0.01498 0.00001; energy -69521.075631
O1 -0.00033 0.00043 -0.00015
O2 -0.00022 -0.00032 0.00045
O3 -0.00016 0.00051 0.00105
O4 0.00036 -0.00123 -0.00044
O5 -0.00018 0.00003 0.00049
O6 -0.00002 0.00023 0.00056
O7 -0.00008 -0.00011 0.00006
O8 0.00010 0.00036 -0.00012
O9 -0.00027 0.00096 0.00082
O10 0.00000 -0.00014 0.00069
O11 -0.00004 -0.00042 0.00127
O12 -0.00093 -0.00046 0.00010
O13 0.00070 0.00021 -0.00025
O14 0.00009 -0.00010 0.00045
O15 0.00010 0.00049 0.00129
O16 -0.00464 0.00401 -0.00007
O17 0.00108 0.00106 0.00247
O18 -0.00075 -0.00035 0.00109
O19 -0.00101 -0.00053 -0.00408
O20 0.04326 0.06299 -0.02904
O21 0.00136 -0.02595 -0.00902
O22 0.00208 0.00057 0.00380
O23 0.00402 -0.00063 0.02229
O24 0.00388 -0.02393 -0.02019
O25 -0.15720 0.16962 -0.01232
O26 0.00229 0.00005 -0.00617
O27 0.00153 -0.00655 -0.00231
O28 0.02038 -0.02923 0.00785
O29 -0.01115 -0.02869 0.00674
O30 -0.00187 -0.00031 0.00346
O31 -0.00074 0.00762 -0.00001
O32 0.11644 0.35282 0.04622
O33 0.00859 0.06800 0.03185
O34 -0.00047 0.00116 -0.00117
O35 -0.00082 -0.00188 0.00229
O36 -0.00134 -0.00931 -0.00084
Si1 0.00046 0.00066 -0.00221
Si2 0.00059 0.00066 -0.00046
Si3 0.00014 0.00008 -0.00006
Si4 -0.00012 -0.00002 -0.00143
Si5 0.00123 -0.00113 0.00043
Si6 0.00330 0.04502 0.01219
Si7 0.00044 0.00457 -0.00334
Si8 0.00000 -0.00503 0.00791
Si9 -0.00339 -0.73368 -0.03114
Si10 0.00046 -0.01080 -0.01447
Si11 -0.00944 0.12080 0.00081
Si12 -0.00482 0.01082 0.01896
Ge1 0.00011 0.00214 -0.00341
Ge2 -0.00216 -0.00074 0.00043
Ge3 -0.00007 -0.00041 -0.00047
Ge4 -0.02197 0.03373 -0.04342
Sn1 0.00722 0.00744 0.02000
Sn2 0.00075 0.00061 -0.00275
Sn3 0.00067 -0.00169 -0.00146
Sn4 0.00266 -0.01402 -0.00523

Si9 moved by 0.00075 -0.01498 -0.00001; energy -69521.075762
O1 0.00019 -0.00046 0.00031
O2 -0.00012 -0.00022 0.00023
O3 -0.00016 0.00037 0.00064
O4 0.00051 0.00118 -0.00014
O5 0.00003 0.00020 -0.00005
O6 0.00015 -0.00002 0.00001
O7 -0.00016 -0.00002 -0.00014
O8 0.00011 0.00012 -0.00028
O9 0.00019 0.00025 -0.00115
O10 -0.00001 -0.00012 0.00047
O11 -0.00003 -0.00046 0.00094
O12 0.00000 0.00089 -0.00112
O13 0.00018 0.00079 0.00004
O14 0.00009 -0.00008 0.00028
O15 0.00015 0.00053 0.00099
O16 0.00428 -0.00552 -0.00243
O17 -0.00079 -0.00136 -0.00200
O18 -0.00110 -0.00094 0.00079
O19 0.00107 0.00039 0.00484
O20 -0.04118 -0.06165 0.02711
O21 -0.00157 0.02512 0.00734
O22 -0.00136 -0.00056 -0.00281
O23 -0.00504 0.00078 -0.02101
O24 -0.00351 0.02372 0.01803
O25 0.17113 -0.17799 0.01193
O26 -0.00259 -0.00016 0.00541
O27 -0.00137 0.00723 0.00271
O28 -0.02075 0.02949 -0.00966
O29 0.01180 0.02891 -0.00785
O30 0.00189 0.00050 -0.00297
O31 0.00045 -0.00820 0.00039
O32 -0.10292 -0.32055 -0.04161
O33 -0.00607 -0.06960 -0.03202
O34 0.00000 0.00027 0.00387
O35 0.00029 0.00083 0.00072
O36 0.00160 0.01064 -0.00195
Si1 0.00049 0.00080 -0.00147
Si2 0.00063 0.00054 -0.00001
Si3 -0.00035 -0.00147 0.00092
Si4 -0.00013 0.00004 -0.00069
Si5 0.00052 0.00035 0.00097
Si6 -0.00372 -0.04505 -0.00677
Si7 -0.00095 -0.00470 -0.00010
Si8 0.00175 0.00531 -0.00663
Si9 -0.03004 0.70578 0.02374
Si10 -0.00051 0.01108 0.01271
Si11 0.01009 -0.12106 0.00203
Si12 0.00471 -0.01140 -0.01684
Ge1 -0.00070 -0.00203 0.00234
Ge2 -0.00117 -0.00025 -0.00048
Ge3 -0.00010 -0.00051 0.00015
Ge4 0.02284 -0.03197 0.04349
Sn1 -0.00469 -0.00408 -0.01586
Sn2 0.00030 -0.00173 -0.00320
Sn3 0.00013 0.00033 -0.00195
Sn4 -0.00448 0.01574 0.00781

Si9 moved by -0.00082 -0.00146 0.01491; energy -69521.075975
O1 -0.00227 0.00044 -0.00650
O2 0.00197 0.00072 -0.00628
O3 0.00022 -0.00185 -0.00672
O4 -0.00259 0.00023 -0.00580
O5 0.00067 -0.00184 -0.01156
O6 0.00158 -0.00148 -0.01247
O7 -0.00264 0.00120 -0.00651
O8 0.00251 0.00137 -0.00629
O9 0.00086 -0.00192 -0.00750
O10 -0.00208 -0.00059 -0.00513
O11 0.00137 0.00049 -0.00453
O12 0.00149 0.00246 -0.00591
O13 0.00018 -0.00110 -0.00464
O14 0.00001 -0.00127 -0.00459
O15 -0.00213 -0.00020 -0.00842
O16 -0.00091 -0.00379 -0.00955
O17 0.00490 0.00806 -0.00782
O18 0.00161 0.00201 -0.00620
O19 -0.00049 -0.00106 -0.00137
O20 -0.16841 -0.04104 0.23095
O21 0.00274 0.02846 0.02535
O22 -0.00204 0.00157 -0.00702
O23 0.00289 0.00596 -0.00785
O24 -0.00155 0.00480 0.01309
O25 0.03331 -0.01413 0.06540
O26 -0.00067 -0.00363 -0.00250
O27 -0.00052 0.00334 -0.00253
O28 0.00368 0.00325 0.01410
O29 -0.00201 -0.00329 0.01429
O30 0.00222 0.00259 -0.00658
O31 -0.00127 -0.00563 -0.00719
O32 0.00416 -0.00211 0.05101
O33 0.10868 0.02408 0.30087
O34 -0.00220 -0.00110 -0.00680
O35 0.00254 0.00311 -0.00537
O36 -0.01090 -0.01385 0.01799
Si1 -0.00024 -0.00009 0.01146
Si2 0.00186 0.00039 0.01355
Si3 0.00097 0.00177 0.01312
Si4 0.00037 0.00202 0.01376
Si5 -0.00114 -0.00037 0.01586
Si6 0.00414 -0.00484 -0.04305
Si7 -0.00109 -0.00641 0.01099
Si8 0.00191 0.00836 0.01254
Si9 0.03973 0.04918 -0.67767
Si10 0.00052 0.00109 0.02120
Si11 -0.00286 -0.00141 -0.02499
Si12 0.00427 -0.00031 -0.00487
Ge1 -0.00170 -0.00267 0.01189
Ge2 -0.00106 0.00000 0.01235
Ge3 -0.00114 -0.00109 0.01551
Ge4 -0.03424 -0.05880 -0.01406
Sn1 0.00001 0.03704 0.02015
Sn2 -0.00027 -0.00128 0.00497
Sn3 -0.00035 -0.00034 0.00660
Sn4 0.01542 -0.01649 0.02130

Si9 moved by 0.00082 0.00146 -0.01491; energy -69521.075916
O1 0.00212 -0.00046 0.00667
O2 -0.00231 -0.00126 0.00697
O3 -0.00054 0.00273 0.00841
O4 0.00347 -0.00030 0.00523
O5 -0.00082 0.00206 0.01201
O6 -0.00145 0.00170 0.01305
O7 0.00239 -0.00133 0.00642
O8 -0.00230 -0.00089 0.00589
O9 -0.00095 0.00315 0.00718
O10 0.00207 0.00033 0.00629
O11 -0.00144 -0.00137 0.00674
O12 -0.00243 -0.00205 0.00490
O13 0.00069 0.00209 0.00443
O14 0.00016 0.00109 0.00532
O15 0.00238 0.00122 0.01071
O16 0.00050 0.00234 0.00697
O17 -0.00464 -0.00849 0.00836
O18 -0.00346 -0.00330 0.00808
O19 0.00059 0.00088 0.00221
O20 0.15275 0.03710 -0.21905
O21 -0.00307 -0.02911 -0.02688
O22 0.00277 -0.00151 0.00798
O23 -0.00400 -0.00574 0.00939
O24 0.00195 -0.00497 -0.01502
O25 -0.03570 0.01539 -0.06765
O26 0.00033 0.00345 0.00181
O27 0.00067 -0.00259 0.00300
O28 -0.00434 -0.00267 -0.01607
O29 0.00274 0.00353 -0.01546
O30 -0.00220 -0.00237 0.00708
O31 0.00094 0.00501 0.00752
O32 -0.00533 -0.00063 -0.05230
O33 -0.12122 -0.03200 -0.32880
O34 0.00174 0.00251 0.00952
O35 -0.00307 -0.00415 0.00840
O36 0.01126 0.01531 -0.02102
Si1 0.00118 0.00154 -0.01514
Si2 -0.00064 0.00081 -0.01403
Si3 -0.00119 -0.00314 -0.01226
Si4 -0.00062 -0.00200 -0.01588
Si5 0.00288 -0.00043 -0.01447
Si6 -0.00446 0.00467 0.04869
Si7 0.00059 0.00621 -0.01445
Si8 -0.00015 -0.00795 -0.01129
Si9 -0.00788 -0.03839 0.69248
Si10 -0.00059 -0.00093 -0.02295
Si11 0.00291 -0.00020 0.02759
Si12 -0.00432 -0.00025 0.00669
Ge1 0.00112 0.00282 -0.01300
Ge2 -0.00226 -0.00100 -0.01237
Ge3 0.00097 0.00017 -0.01583
Ge4 0.03479 0.06009 0.01379
Sn1 0.00239 -0.03418 -0.01596
Sn2 0.00132 0.00016 -0.01094
Sn3 0.00115 -0.00101 -0.01002
Sn4 -0.01742 0.01834 -0.01893

Si10 moved by 0.01500 0.00000 0.00001; energy -69521.075796
O1 -0.00022 0.00006 -0.00034
O2 -0.00006 -0.00029 -0.00020
O3 0.00007 0.00040 -0.00038
O4 0.00029 -0.00007 -0.00068
O5 0.00000 -0.00006 -0.00067
O6 0.00004 0.00004 -0.00032
O7 -0.00021 -0.00035 -0.00048
O8 0.00025 0.00032 -0.00059
O9 -0.00001 0.00045 -0.00065
O10 -0.00009 0.00034 -0.00012
O11 0.00009 0.00000 0.00171
O12 -0.00038 0.00027 -0.00091
O13 0.00043 0.00038 -0.00043
O14 -0.00022 -0.00033 0.00014
O15 0.00276 -0.00160 0.00007
O16 -0.00032 -0.00073 -0.00181
O17 0.00031 -0.00002 -0.00020
O18 0.00104 -0.00105 -0.00252
O19 -0.00275 0.00222 0.00055
O20 0.00137 0.00169 0.00105
O21 0.00117 -0.00261 -0.00469
O22 0.33151 -0.01849 0.11541
O23 0.04397 0.01926 0.03489
O24 -0.00012 0.00081 -0.00025
O25 -0.00057 -0.00049 -0.00116
O26 0.00565 0.00486 -0.00145
O27 -0.01823 0.01291 0.00385
O28 -0.00022 -0.00012 -0.00126
O29 0.00025 0.00002 -0.00081
O30 0.15086 0.09061 -0.12690
O31 0.05870 -0.07731 0.01062
O32 -0.00033 0.00062 -0.00084
O33 0.00021 -0.00141 -0.00126
O34 0.00299 0.00452 0.00701
O35 -0.01272 0.01408 -0.00744
O36 0.00040 0.00094 -0.00227
Si1 -0.00173 -0.00182 0.00002
Si2 0.00114 0.00092 0.00076
Si3 -0.00003 -0.00046 0.00144
Si4 0.00081 0.00038 -0.00036
Si5 0.00078 -0.00045 0.00165
Si6 0.00018 0.00045 0.00426
Si7 0.15405 -0.03178 0.00668
Si8 -0.00530 -0.00840 -0.00479
Si9 0.00156 0.00056 0.00064
Si10 -0.71129 -0.01054 -0.03144
Si11 0.00012 -0.00096 0.00143
Si12 0.00237 -0.00377 0.00001
Ge1 -0.00036 0.00002 0.00032
Ge2 -0.00162 -0.00049 0.00089
Ge3 -0.00029 -0.00021 0.00110
Ge4 -0.00253 -0.00382 -0.00619
Sn1 0.00119 0.00136 0.00275
Sn2 -0.00730 -0.00139 -0.00296
Sn3 0.00337 0.00956 0.00537
Sn4 -0.00102 0.00097 0.00172

Si10 moved by -0.01500 0.00000 -0.00001; energy -69521.075947
O1 0.00008 -0.00009 0.00050
O2 -0.00029 -0.00025 0.00088
O3 -0.00039 0.00048 0.00207
O4 0.00058 0.00001 0.00010
O5 -0.00015 0.00029 0.00111
O6 0.00009 0.00017 0.00089
O7 -0.00003 0.00021 0.00040
O8 -0.00004 0.00016 0.00019
O9 -0.00008 0.00076 0.00032
O10 0.00008 -0.00060 0.00128
O11 -0.00016 -0.00088 0.00050
O12 -0.00055 0.00015 -0.00011
O13 0.00045 0.00062 0.00022
O14 0.00039 0.00015 0.00058
O15 -0.00250 0.00260 0.00220
O16 -0.00004 -0.00073 -0.00065
O17 -0.00006 -0.00032 0.00066
O18 -0.00288 -0.00024 0.00440
O19 0.00272 -0.00227 0.00023
O20 -0.00126 -0.00192 -0.00137
O21 -0.00155 0.00201 0.00301
O22 -0.29770 0.01510 -0.10034
O23 -0.04389 -0.01761 -0.03046
O24 0.00052 -0.00105 -0.00181
O25 0.00098 -0.00025 -0.00021
O26 -0.00587 -0.00492 0.00070
O27 0.01823 -0.01188 -0.00337
O28 -0.00033 0.00061 -0.00062
O29 0.00044 0.00012 -0.00024
O30 -0.15708 -0.09804 0.13727
O31 -0.05730 0.07525 -0.01007
O32 0.00034 0.00022 0.00025
O33 0.00109 -0.00138 -0.00141
O34 -0.00340 -0.00301 -0.00423
O35 0.01200 -0.01513 0.01039
O36 -0.00011 0.00046 -0.00062
Si1 0.00267 0.00326 -0.00369
Si2 0.00009 0.00029 -0.00122
Si3 -0.00018 -0.00092 -0.00057
Si4 -0.00105 -0.00036 -0.00176
Si5 0.00096 -0.00033 -0.00025
Si6 -0.00047 -0.00057 0.00127
Si7 -0.15374 0.03056 -0.00883
Si8 0.00699 0.00862 0.00611
Si9 -0.00392 -0.00066 -0.00092
Si10 0.68122 0.02263 0.00109
Si11 -0.00004 -0.00044 0.00113
Si12 -0.00234 0.00298 0.00188
Ge1 -0.00024 0.00010 -0.00139
Ge2 -0.00171 -0.00050 -0.00092
Ge3 0.00012 -0.00071 -0.00142
Ge4 0.00308 0.00514 0.00625
Sn1 0.00128 0.00186 0.00160
Sn2 0.00829 0.00025 -0.00301
Sn3 -0.00261 -0.01089 -0.00876
Sn4 -0.00073 0.00089 0.00076

Si10 moved by -0.00075 0.01498 0.00001; energy -69521.075326
O1 -0.00051 0.00020 -0.00112
O2 0.00019 -0.00021 -0.00104
O3 0.00022 0.00023 -0.00135
O4 0.00003 -0.00023 -0.00137
O5 0.00009 -0.00032 -0.00220
O6 0.00029 -0.00004 -0.00173
O7 -0.00056 -0.00062 -0.00149
O8 0.00053 0.00047 -0.00128
O9 0.00006 0.00019 -0.00145
O10 -0.00095 0.00106 -0.00037
O11 0.00104 0.00133 0.00060
O12 -0.00024 0.00035 -0.00155
O13 0.00043 0.00016 -0.00100
O14 -0.00023 -0.00077 -0.00026
O15 0.00260 -0.00469 -0.00177
O16 -0.00082 -0.00050 -0.00280
O17 0.00075 0.00040 -0.00080
O18 0.00216 0.00557 -0.00433
O19 0.01308 -0.03215 0.00327
O20 0.00919 0.01084 -0.00501
O21 0.00204 -0.00700 -0.00931
O22 -0.05473 0.06715 -0.01547
O23 0.01536 0.11768 0.13293
O24 -0.00113 -0.00674 0.00561
O25 -0.00623 0.00522 -0.01280
O26 -0.02057 -0.03107 0.00899
O27 -0.00024 -0.02461 -0.00538
O28 0.00105 -0.00215 0.00007
O29 -0.00124 -0.00185 0.00005
O30 0.08749 0.11403 -0.09112
O31 -0.08644 0.39173 -0.04135
O32 0.00163 0.00410 0.00291
O33 -0.00089 0.00009 -0.00363
O34 -0.00916 -0.02477 -0.02483
O35 -0.00824 -0.01258 0.01213
O36 0.00064 0.00028 -0.00336
Si1 -0.00118 -0.00406 0.00233
Si2 0.00134 0.00156 0.00203
Si3 0.00012 -0.00001 0.00313
Si4 0.00017 0.00002 0.00023
Si5 0.00058 -0.00057 0.00337
Si6 0.00051 0.00627 0.00756
Si7 0.01584 0.03078 -0.02161
Si8 0.01779 0.12489 0.01442
Si9 0.00168 -0.01092 0.00000
Si10 0.02737 -0.77586 0.01850
Si11 -0.00018 0.00157 -0.00567
Si12 -0.00009 0.04604 -0.00556
Ge1 -0.00046 0.00004 0.00164
Ge2 -0.00156 -0.00050 0.00252
Ge3 -0.00029 -0.00021 0.00321
Ge4 -0.01188 -0.00668 0.03192
Sn1 0.00148 0.00166 0.00435
Sn2 -0.00071 0.01915 -0.00331
Sn3 0.00373 -0.00390 0.01002
Sn4 -0.00095 -0.00008 0.00254

Si10 moved by 0.00075 -0.01498 -0.00001; energy -69521.075534
O1 0.00036 -0.00023 0.00127
O2 -0.00053 -0.00033 0.00171
O3 -0.00054 0.00065 0.00304
O4 0.00084 0.00016 0.00078
O5 -0.00024 0.00055 0.00262
O6 -0.00016 0.00025 0.00228
O7 0.00031 0.00049 0.00140
O8 -0.00032 0.00001 0.00088
O9 -0.00014 0.00102 0.00111
O10 0.00093 -0.00133 0.00152
O11 -0.00111 -0.00221 0.00161
O12 -0.00069 0.00008 0.00052
O13 0.00045 0.00084 0.00079
O14 0.00041 0.00058 0.00098
O15 -0.00239 0.00572 0.00403
O16 0.00045 -0.00096 0.00032
O17 -0.00049 -0.00074 0.00126
O18 -0.00398 -0.00680 0.00620
O19 -0.01305 0.03227 -0.00244
O20 -0.00913 -0.01105 0.00461
O21 -0.00243 0.00635 0.00764
O22 0.05243 -0.06569 0.01534
O23 -0.01714 -0.11778 -0.13742
O24 0.00155 0.00650 -0.00760
O25 0.00663 -0.00594 0.01137
O26 0.02017 0.03081 -0.00968
O27 0.00033 0.02518 0.00573
O28 -0.00158 0.00264 -0.00192
O29 0.00192 0.00198 -0.00109
O30 -0.09129 -0.11421 0.09548
O31 0.07650 -0.35289 0.03688
O32 -0.00161 -0.00321 -0.00348
O33 0.00219 -0.00289 0.00091
O34 0.00864 0.02604 0.02740
O35 0.00761 0.01131 -0.00906
O36 -0.00036 0.00111 0.00047
Si1 0.00212 0.00551 -0.00602
Si2 -0.00011 -0.00036 -0.00247
Si3 -0.00033 -0.00137 -0.00224
Si4 -0.00041 0.00002 -0.00234
Si5 0.00116 -0.00021 -0.00195
Si6 -0.00079 -0.00636 -0.00203
Si7 -0.01631 -0.03027 0.01846
Si8 -0.01629 -0.12332 -0.01328
Si9 -0.00410 0.01074 -0.00018
Si10 -0.00966 0.73439 -0.01228
Si11 0.00026 -0.00300 0.00816
Si12 0.00007 -0.04666 0.00739
Ge1 -0.00014 0.00008 -0.00269
Ge2 -0.00177 -0.00050 -0.00253
Ge3 0.00012 -0.00073 -0.00350
Ge4 0.01256 0.00809 -0.03191
Sn1 0.00100 0.00157 0.00001
Sn2 0.00176 -0.02020 -0.00257
Sn3 -0.00285 0.00240 -0.01342
Sn4 -0.00080 0.00193 -0.00005

Si10 moved by -0.00082 -0.00146 0.01491; energy -69521.075694
O1 -0.00254 0.00106 -0.00699
O2 0.00199 0.00059 -0.00635
O3 0.00046 -0.00261 -0.00858
O4 -0.00184 -0.00065 -0.00617
O5 0.00079 -0.00221 -0.01252
O6 0.00182 -0.00149 -0.01379
O7 -0.00236 0.00115 -0.00632
O8 0.00273 0.00163 -0.00674
O9 0.00076 -0.00222 -0.00783
O10 -0.00224 0.00066 -0.00568
O11 0.00195 0.00068 -0.00614
O12 0.00091 0.00125 -0.00643
O13 0.00027 -0.00098 -0.00512
O14 0.00003 -0.00038 -0.00475
O15 -0.00247 0.00034 -0.00749
O16 -0.00255 -0.00105 -0.01065
O17 0.00335 0.00292 -0.00649
O18 -0.00422 -0.00377 -0.00944
O19 0.00154 0.00363 0.01191
O20 0.01314 0.00836 -0.01619
O21 0.00434 -0.01407 -0.01586
O22 0.11774 -0.01794 0.09729
O23 0.02197 0.11960 0.29696
O24 -0.00313 -0.00077 0.01309
O25 -0.00622 0.00308 -0.01726
O26 -0.00157 0.00415 0.01101
O27 0.00449 0.02567 0.03878
O28 0.00025 -0.00143 -0.00281
O29 -0.00104 -0.00071 -0.00253
O30 -0.15879 -0.11776 0.20939
O31 0.01346 -0.06995 0.06508
O32 0.00081 0.00940 -0.00259
O33 -0.00287 -0.00047 -0.01471
O34 0.00661 0.00635 0.02286
O35 0.00784 0.01411 -0.00328
O36 0.00242 0.00188 -0.00855
Si1 -0.00031 -0.00069 0.01684
Si2 0.00157 0.00000 0.01329
Si3 0.00106 0.00238 0.01513
Si4 -0.00003 0.00074 0.01587
Si5 -0.00135 -0.00063 0.01710
Si6 0.00053 0.00688 0.01690
Si7 -0.03537 -0.05377 -0.03158
Si8 -0.00391 -0.01487 -0.02827
Si9 0.00012 -0.01243 0.02064
Si10 0.03177 0.10317 -0.70953
Si11 0.00087 -0.00640 -0.00323
Si12 0.00578 -0.00614 -0.03048
Ge1 -0.00126 -0.00052 0.01260
Ge2 -0.00099 -0.00070 0.01457
Ge3 -0.00164 0.00011 0.01659
Ge4 -0.01736 0.01608 0.07714
Sn1 0.00137 0.00215 0.01184
Sn2 0.00264 -0.01482 -0.00023
Sn3 0.00015 0.01264 -0.00054
Sn4 -0.00150 -0.00122 0.01026

Si10 moved by 0.00082 0.00146 -0.01491; energy -69521.075661
O1 0.00240 -0.00109 0.00715
O2 -0.00234 -0.00114 0.00704
O3 -0.00077 0.00347 0.01023
O4 0.00271 0.00059 0.00558
O5 -0.00095 0.00243 0.01295
O6 -0.00169 0.00170 0.01434
O7 0.00213 -0.00130 0.00625
O8 -0.00252 -0.00115 0.00634
O9 -0.00084 0.00344 0.00749
O10 0.00221 -0.00088 0.00683
O11 -0.00200 -0.00154 0.00832
O12 -0.00184 -0.00082 0.00542
O13 0.00061 0.00198 0.00491
O14 0.00015 0.00022 0.00548
O15 0.00272 0.00066 0.00981
O16 0.00218 -0.00041 0.00819
O17 -0.00310 -0.00327 0.00695
O18 0.00225 0.00238 0.01117
O19 -0.00150 -0.00368 -0.01110
O20 -0.01320 -0.00860 0.01594
O21 -0.00471 0.01349 0.01413
O22 -0.11604 0.01814 -0.09797
O23 -0.02625 -0.13391 -0.31845
O24 0.00356 0.00048 -0.01530
O25 0.00665 -0.00379 0.01595
O26 0.00130 -0.00423 -0.01179
O27 -0.00431 -0.02496 -0.03844
O28 -0.00081 0.00191 0.00091
O29 0.00174 0.00085 0.00145
O30 0.14595 0.10820 -0.19987
O31 -0.01358 0.06704 -0.06359
O32 -0.00080 -0.00864 0.00200
O33 0.00417 -0.00234 0.01206
O34 -0.00700 -0.00487 -0.01995
O35 -0.00851 -0.01525 0.00650
O36 -0.00212 -0.00048 0.00563
Si1 0.00123 0.00207 -0.02039
Si2 -0.00036 0.00121 -0.01379
Si3 -0.00127 -0.00375 -0.01425
Si4 -0.00022 -0.00076 -0.01797
Si5 0.00309 -0.00015 -0.01568
Si6 -0.00082 -0.00701 -0.01133
Si7 0.03464 0.05345 0.02777
Si8 0.00567 0.01509 0.02949
Si9 -0.00251 0.01241 -0.02095
Si10 -0.01657 -0.07558 0.72332
Si11 -0.00079 0.00508 0.00591
Si12 -0.00583 0.00556 0.03253
Ge1 0.00065 0.00064 -0.01366
Ge2 -0.00234 -0.00030 -0.01459
Ge3 0.00146 -0.00100 -0.01690
Ge4 0.01810 -0.01552 -0.07794
Sn1 0.00111 0.00104 -0.00749
Sn2 -0.00156 0.01366 -0.00581
Sn3 0.00074 -0.01388 -0.00303
Sn4 -0.00025 0.00309 -0.00778

Si11 moved by 0.01500 0.00000 0.00001; energy -69521.076027
O1 -0.00003 -0.00030 -0.00011
O2 -0.00012 -0.00024 0.00014
O3 -0.00016 0.00039 0.00059
O4 0.00040 0.00044 -0.00066
O5 -0.00014 0.00011 0.00008
O6 0.00015 0.00000 -0.00023
O7 -0.00020 -0.00002 -0.00023
O8 0.00016 0.00017 -0.00044
O9 0.00019 0.00048 -0.00108
O10 -0.00008 -0.00015 0.00038
O11 0.00001 -0.00042 0.00090
O12 -0.00048 0.00058 0.00019
O13 0.00020 0.00034 -0.00012
O14 0.00009 -0.00016 0.00019
O15 0.00005 0.00050 0.00084
O16 0.00241 -0.00272 -0.00173
O17 0.00184 -0.00075 -0.00296
O18 -0.00086 -0.00059 0.00070
O19 0.00010 -0.00113 0.00155
O20 0.00696 0.00491 -0.00231
O21 -0.01820 0.01137 0.00364
O22 0.00025 -0.00002 0.00017
O23 -0.00080 0.00128 0.00068
O24 0.04202 0.00593 0.00771
O25 -0.00304 0.00291 -0.00092
O26 0.00029 0.00120 0.00061
O27 0.00046 -0.00060 -0.00199
O28 0.27940 -0.00406 0.10448
O29 0.15629 0.10594 -0.13051
O30 0.00007 0.00018 -0.00003
O31 -0.00055 -0.00050 -0.00052
O32 0.06724 -0.08969 0.00791
O33 0.00503 0.00236 0.00416
O34 -0.00043 0.00053 0.00160
O35 -0.00008 -0.00031 0.00103
O36 -0.01219 0.01453 -0.00891
Si1 0.00045 0.00070 -0.00138
Si2 0.00065 0.00061 0.00021
Si3 0.00062 -0.00043 0.00065
Si4 -0.00010 0.00012 -0.00050
Si5 0.00065 -0.00004 0.00133
Si6 0.15269 -0.03336 0.00777
Si7 -0.00023 -0.00019 -0.00107
Si8 0.00302 0.00158 0.00136
Si9 -0.01189 -0.01028 -0.00466
Si10 0.00005 -0.00009 -0.00003
Si11 -0.67095 -0.01358 0.00937
Si12 0.00000 -0.00347 -0.00572
Ge1 -0.00225 -0.00225 0.00055
Ge2 -0.00130 -0.00014 0.00033
Ge3 -0.00008 -0.00053 0.00031
Ge4 0.00408 -0.00235 0.00103
Sn1 -0.00576 0.00093 0.00144
Sn2 0.00047 -0.00076 -0.00274
Sn3 0.00032 -0.00057 -0.00149
Sn4 0.00333 0.01161 0.00846

Si11 moved by -0.01500 0.00000 -0.00001; energy -69521.075891
O1 -0.00011 0.00027 0.00027
O2 -0.00023 -0.00030 0.00054
O3 -0.00016 0.00049 0.00110
O4 0.00047 -0.00050 0.00008
O5 -0.00001 0.00011 0.00036
O6 -0.00002 0.00021 0.00080
O7 -0.00005 -0.00011 0.00015
O8 0.00005 0.00031 0.00005
O9 -0.00027 0.00074 0.00075
O10 0.00006 -0.00011 0.00079
O11 -0.00009 -0.00047 0.00131
O12 -0.00045 -0.00016 -0.00121
O13 0.00067 0.00066 -0.00009
O14 0.00009 -0.00002 0.00053
O15 0.00019 0.00051 0.00145
O16 -0.00279 0.00127 -0.00072
O17 -0.00160 0.00040 0.00344
O18 -0.00100 -0.00070 0.00118
O19 0.00004 0.00095 -0.00067
O20 -0.00703 -0.00523 0.00197
O21 0.01791 -0.01228 -0.00532
O22 0.00046 0.00005 0.00079
O23 -0.00013 -0.00103 0.00051
O24 -0.04200 -0.00766 -0.01350
O25 0.00360 -0.00379 -0.00035
O26 -0.00072 -0.00138 -0.00137
O27 -0.00036 0.00136 0.00250
O28 -0.31068 0.00649 -0.12104
O29 -0.14927 -0.09772 0.11990
O30 -0.00004 0.00003 0.00051
O31 0.00026 -0.00012 0.00087
O32 -0.06890 0.09072 -0.00857
O33 -0.00376 -0.00524 -0.00688
O34 -0.00002 0.00089 0.00110
O35 -0.00045 -0.00073 0.00200
O36 0.01268 -0.01312 0.00607
Si1 0.00050 0.00075 -0.00230
Si2 0.00057 0.00060 -0.00068
Si3 -0.00084 -0.00095 0.00023
Si4 -0.00014 -0.00010 -0.00162
Si5 0.00110 -0.00074 0.00007
Si6 -0.15382 0.03427 -0.00362
Si7 -0.00029 0.00000 -0.00240
Si8 -0.00133 -0.00123 -0.00003
Si9 0.00955 0.01031 0.00438
Si10 -0.00010 0.00034 -0.00166
Si11 0.69799 0.00275 0.02255
Si12 0.00010 0.00287 0.00758
Ge1 0.00166 0.00238 -0.00162
Ge2 -0.00204 -0.00086 -0.00037
Ge3 -0.00010 -0.00039 -0.00062
Ge4 -0.00347 0.00385 -0.00093
Sn1 0.00830 0.00229 0.00291
Sn2 0.00059 -0.00037 -0.00322
Sn3 0.00048 -0.00079 -0.00192
Sn4 -0.00506 -0.00977 -0.00602

Si11 moved by -0.00075 0.01498 0.00001; energy -69521.075596
O1 -0.00034 -0.00050 -0.00103
O2 0.00011 -0.00013 -0.00057
O3 -0.00013 0.00017 -0.00018
O4 -0.00035 0.00106 -0.00093
O5 0.00000 -0.00004 -0.00117
O6 0.00031 -0.00018 -0.00172
O7 -0.00049 0.00015 -0.00096
O8 0.00043 0.00029 -0.00115
O9 0.00035 0.00030 -0.00185
O10 -0.00032 -0.00030 -0.00028
O11 0.00015 -0.00035 0.00032
O12 0.00049 0.00197 -0.00080
O13 0.00013 -0.00005 -0.00053
O14 0.00009 -0.00034 -0.00037
O15 -0.00044 0.00068 -0.00016
O16 0.00246 -0.00561 -0.00337
O17 0.00331 0.00526 -0.00401
O18 -0.00044 -0.00014 0.00007
O19 -0.00578 0.00515 -0.01213
O20 -0.02016 -0.02865 0.01007
O21 -0.00129 -0.02430 -0.00810
O22 0.00151 -0.00208 0.00140
O23 -0.00169 -0.00622 0.00523
O24 0.00702 0.10753 0.12873
O25 0.01159 -0.03236 0.00007
O26 0.00919 0.01017 -0.00638
O27 0.00212 -0.00632 -0.00781
O28 -0.04044 0.06601 -0.01276
O29 0.09574 0.12472 -0.09770
O30 -0.00141 -0.00166 0.00077
O31 0.00106 0.00255 0.00347
O32 -0.09151 0.34253 -0.02415
O33 -0.00916 -0.02513 -0.02489
O34 -0.00131 0.00202 -0.00089
O35 0.00026 -0.00097 -0.00019
O36 -0.00874 -0.01099 0.00960
Si1 0.00037 0.00072 -0.00012
Si2 0.00077 0.00059 0.00175
Si3 0.00024 -0.00054 0.00123
Si4 -0.00001 0.00045 0.00116
Si5 0.00054 -0.00004 0.00311
Si6 0.01974 0.02626 -0.01778
Si7 -0.00021 0.00597 0.00252
Si8 0.00307 -0.01058 0.00048
Si9 0.01957 0.12177 0.01260
Si10 -0.00029 0.00243 -0.00641
Si11 0.01623 -0.72544 0.00371
Si12 -0.01188 -0.00422 0.03753
Ge1 -0.00180 -0.00406 0.00230
Ge2 -0.00119 0.00039 0.00147
Ge3 -0.00017 -0.00069 0.00198
Ge4 0.00074 0.04710 -0.00273
Sn1 -0.00006 0.02035 0.00152
Sn2 0.00059 -0.00044 -0.00127
Sn3 0.00043 -0.00155 -0.00068
Sn4 0.00098 -0.00270 0.01200

Si11 moved by 0.00075 -0.01498 -0.00001; energy -69521.075413
O1 0.00020 0.00046 0.00121
O2 -0.00046 -0.00042 0.00126
O3 -0.00019 0.00071 0.00187
O4 0.00123 -0.00112 0.00035
O5 -0.00015 0.00027 0.00161
O6 -0.00018 0.00039 0.00230
O7 0.00025 -0.00028 0.00088
O8 -0.00023 0.00019 0.00077
O9 -0.00043 0.00092 0.00152
O10 0.00031 0.00004 0.00145
O11 -0.00022 -0.00053 0.00189
O12 -0.00142 -0.00154 -0.00022
O13 0.00075 0.00106 0.00033
O14 0.00008 0.00016 0.00110
O15 0.00068 0.00033 0.00246
O16 -0.00280 0.00413 0.00093
O17 -0.00309 -0.00566 0.00448
O18 -0.00142 -0.00115 0.00182
O19 0.00591 -0.00535 0.01307
O20 0.02031 0.02857 -0.01048
O21 0.00096 0.02386 0.00658
O22 -0.00081 0.00211 -0.00045
O23 0.00074 0.00646 -0.00410
O24 -0.00620 -0.10817 -0.12633
O25 -0.01108 0.03127 -0.00137
O26 -0.00957 -0.01037 0.00572
O27 -0.00200 0.00712 0.00828
O28 0.04303 -0.06668 0.01211
O29 -0.09032 -0.12352 0.09212
O30 0.00145 0.00187 -0.00031
O31 -0.00136 -0.00323 -0.00313
O32 0.10316 -0.37959 0.02639
O33 0.01053 0.02246 0.02236
O34 0.00086 -0.00060 0.00363
O35 -0.00079 -0.00006 0.00321
O36 0.00913 0.01262 -0.01255
Si1 0.00058 0.00073 -0.00357
Si2 0.00045 0.00061 -0.00223
Si3 -0.00045 -0.00086 -0.00036
Si4 -0.00023 -0.00043 -0.00330
Si5 0.00121 -0.00073 -0.00172
Si6 -0.02011 -0.02707 0.02292
Si7 -0.00031 -0.00617 -0.00598
Si8 -0.00133 0.01101 0.00074
Si9 -0.02171 -0.12313 -0.01280
Si10 0.00023 -0.00213 0.00479
Si11 -0.03659 0.76410 -0.00520
Si12 0.01185 0.00348 -0.03554
Ge1 0.00121 0.00418 -0.00335
Ge2 -0.00214 -0.00138 -0.00152
Ge3 0.00000 -0.00023 -0.00231
Ge4 -0.00008 -0.04573 0.00289
Sn1 0.00254 -0.01720 0.00274
Sn2 0.00046 -0.00069 -0.00470
Sn3 0.00037 0.00020 -0.00275
Sn4 -0.00281 0.00472 -0.00953

Si11 moved by -0.00082 -0.00146 0.01491; energy -69521.075526
O1 -0.00198 0.00076 -0.00608
O2 0.00215 0.00085 -0.00675
O3 0.00024 -0.00201 -0.00708
O4 -0.00171 0.00062 -0.00602
O5 0.00086 -0.00191 -0.01274
O6 0.00167 -0.00172 -0.01293
O7 -0.00286 0.00133 -0.00700
O8 0.00244 0.00124 -0.00616
O9 0.00101 -0.00277 -0.00871
O10 -0.00222 -0.00080 -0.00544
O11 0.00140 0.00050 -0.00468
O12 0.00121 0.00127 -0.00742
O13 0.00019 -0.00012 -0.00484
O14 0.00004 -0.00135 -0.00487
O15 -0.00268 0.00012 -0.00895
O16 -0.00196 -0.00133 -0.00905
O17 -0.00229 -0.00263 -0.00902
O18 0.00217 0.00274 -0.00636
O19 -0.00786 0.00412 -0.02064
O20 -0.00154 0.00370 0.01152
O21 0.00801 0.02266 0.03750
O22 0.00106 -0.00132 -0.00092
O23 -0.00341 -0.00042 0.01452
O24 0.00791 0.12998 0.34116
O25 0.00212 0.00293 0.01041
O26 0.01544 0.00966 -0.01878
O27 0.00594 -0.01640 -0.01753
O28 0.11937 -0.01426 0.10328
O29 -0.14222 -0.11233 0.19004
O30 -0.00165 -0.00078 -0.00135
O31 0.00035 0.00960 -0.00187
O32 0.01221 -0.05022 0.05974
O33 0.00753 0.00242 0.01774
O34 -0.00339 0.00156 -0.01243
O35 0.00220 0.00037 -0.00586
O36 0.00779 0.01556 -0.00683
Si1 -0.00030 0.00005 0.01180
Si2 0.00189 0.00029 0.01444
Si3 0.00074 0.00102 0.01594
Si4 0.00049 0.00223 0.01431
Si5 -0.00170 0.00061 0.01632
Si6 -0.03341 -0.05308 -0.02336
Si7 -0.00018 0.00832 0.01231
Si8 0.00225 -0.01467 0.02243
Si9 -0.00606 -0.01208 -0.02761
Si10 0.00014 -0.00700 -0.00564
Si11 0.02681 0.06269 -0.74348
Si12 -0.02102 0.01665 0.09107
Ge1 -0.00139 -0.00111 0.01655
Ge2 -0.00114 -0.00082 0.01289
Ge3 -0.00120 -0.00122 0.01662
Ge4 0.00510 -0.00329 -0.03189
Sn1 0.00275 -0.01175 0.00445
Sn2 0.00018 0.00046 0.00668
Sn3 0.00019 -0.00288 0.00736
Sn4 -0.00170 0.01394 0.00317

Si11 moved by 0.00082 0.00146 -0.01491; energy -69521.075570
O1 0.00182 -0.00078 0.00623
O2 -0.00250 -0.00140 0.00744
O3 -0.00056 0.00289 0.00878
O4 0.00259 -0.00071 0.00545
O5 -0.00101 0.00213 0.01319
O6 -0.00154 0.00194 0.01350
O7 0.00262 -0.00147 0.00691
O8 -0.00223 -0.00076 0.00575
O9 -0.00110 0.00401 0.00841
O10 0.00220 0.00054 0.00660
O11 -0.00147 -0.00138 0.00689
O12 -0.00216 -0.00086 0.00643
O13 0.00069 0.00110 0.00463
O14 0.00014 0.00117 0.00560
O15 0.00292 0.00089 0.01123
O16 0.00159 -0.00011 0.00656
O17 0.00265 0.00237 0.00962
O18 -0.00403 -0.00403 0.00824
O19 0.00795 -0.00435 0.02140
O20 0.00151 -0.00402 -0.01182
O21 -0.00843 -0.02322 -0.03900
O22 -0.00034 0.00136 0.00192
O23 0.00245 0.00070 -0.01318
O24 -0.00613 -0.11544 -0.31668
O25 -0.00163 -0.00381 -0.01173
O26 -0.01564 -0.00981 0.01791
O27 -0.00585 0.01712 0.01807
O28 -0.12187 0.01460 -0.10388
O29 0.15490 0.12214 -0.19898
O30 0.00167 0.00099 0.00186
O31 -0.00065 -0.01013 0.00223
O32 -0.01266 0.05399 -0.06116
O33 -0.00630 -0.00528 -0.02062
O34 0.00292 -0.00013 0.01511
O35 -0.00274 -0.00143 0.00891
O36 -0.00736 -0.01408 0.00374
Si1 0.00124 0.00140 -0.01548
Si2 -0.00067 0.00091 -0.01491
Si3 -0.00095 -0.00237 -0.01509
Si4 -0.00074 -0.00221 -0.01644
Si5 0.00346 -0.00142 -0.01493
Si6 0.03331 0.05309 0.02925
Si7 -0.00034 -0.00848 -0.01582
Si8 -0.00054 0.01491 -0.02106
Si9 0.00362 0.01217 0.02745
Si10 -0.00020 0.00717 0.00383
Si11 -0.03788 -0.09224 0.72565
Si12 0.02091 -0.01645 -0.08825
Ge1 0.00082 0.00128 -0.01773
Ge2 -0.00219 -0.00019 -0.01289
Ge3 0.00103 0.00030 -0.01694
Ge4 -0.00439 0.00458 0.03183
Sn1 -0.00029 0.01499 -0.00002
Sn2 0.00088 -0.00156 -0.01264
Sn3 0.00063 0.00151 -0.01077
Sn4 -0.00012 -0.01218 -0.00054

Si12 moved by 0.01500 0.00000 0.00001; energy -69521.076083
O1 0.00013 -0.00009 0.00070
O2 -0.00040 -0.00038 0.00100
O3 -0.00022 0.00077 0.00162
O4 0.00062 -0.00004 0.00020
O5 -0.00017 0.00031 0.00132
O6 -0.00007 0.00028 0.00157
O7 0.00004 -0.00024 0.00037
O8 -0.00013 0.00012 0.00039
O9 -0.00012 0.00088 0.00055
O10 0.00003 -0.00003 0.00135
O11 -0.00003 -0.00023 0.00165
O12 -0.00060 0.00011 0.00007
O13 0.00046 0.00060 0.00033
O14 0.00015 -0.00009 0.00091
O15 -0.00018 0.00085 0.00238
O16 -0.00012 -0.00056 -0.00038
O17 -0.00003 -0.00026 0.00091
O18 0.00002 -0.00020 0.00151
O19 0.20437 -0.06605 0.13689
O20 0.00121 -0.00046 -0.00357
O21 -0.00185 -0.00200 -0.00572
O22 -0.00443 0.00407 0.00151
O23 -0.00190 -0.00245 -0.00305
O24 0.07398 0.00476 -0.10650
O25 -0.00066 0.00017 -0.00183
O26 0.19044 0.14387 -0.00228
O27 0.07524 -0.09317 -0.03346
O28 0.00677 0.00178 0.00491
O29 -0.00398 -0.00128 0.00300
O30 0.00759 0.00470 0.00439
O31 -0.01783 0.00901 0.00234
O32 -0.00015 0.00964 0.00294
O33 0.00108 -0.00059 -0.00219
O34 -0.01845 0.00376 0.01273
O35 -0.00325 -0.00193 0.01162
O36 -0.00026 -0.00066 -0.00144
Si1 0.00070 0.00028 -0.00309
Si2 0.00040 0.00093 -0.00153
Si3 -0.00017 -0.00088 -0.00088
Si4 -0.00031 -0.00025 -0.00285
Si5 0.00109 -0.00042 -0.00078
Si6 0.00169 0.00602 0.00566
Si7 -0.00170 -0.01491 -0.02552
Si8 0.15320 -0.01744 -0.02534
Si9 -0.00535 -0.00499 0.00348
Si10 0.00232 0.00021 0.00517
Si11 -0.00004 -0.01256 -0.02091
Si12 -0.66805 0.02560 0.03496
Ge1 -0.00025 0.00015 -0.00185
Ge2 -0.00173 -0.00049 -0.00129
Ge3 0.00013 -0.00048 -0.00159
Ge4 0.00664 0.00239 0.00396
Sn1 0.00118 0.00218 0.00176
Sn2 0.00708 0.00063 -0.00288
Sn3 -0.00365 -0.00103 -0.00385
Sn4 -0.00048 0.00011 0.00065

Si12 moved by -0.01500 0.00000 -0.00001; energy -69521.076088
O1 -0.00027 0.00006 -0.00053
O2 0.00005 -0.00016 -0.00031
O3 -0.00011 0.00012 0.00008
O4 0.00025 -0.00002 -0.00078
O5 0.00002 -0.00008 -0.00087
O6 0.00020 -0.00007 -0.00098
O7 -0.00028 0.00011 -0.00044
O8 0.00033 0.00035 -0.00077
O9 0.00004 0.00033 -0.00088
O10 -0.00005 -0.00023 -0.00018
O11 -0.00004 -0.00065 0.00056
O12 -0.00034 0.00032 -0.00108
O13 0.00042 0.00041 -0.00053
O14 0.00002 -0.00008 -0.00018
O15 0.00042 0.00016 -0.00009
O16 -0.00024 -0.00091 -0.00207
O17 0.00028 -0.00009 -0.00044
O18 -0.00188 -0.00109 0.00037
O19 -0.18870 0.05859 -0.12235
O20 -0.00121 0.00016 0.00320
O21 0.00140 0.00141 0.00423
O22 0.00507 -0.00399 -0.00054
O23 0.00096 0.00259 0.00424
O24 -0.07496 -0.00498 0.10350
O25 0.00115 -0.00096 0.00056
O26 -0.20567 -0.15949 0.00312
O27 -0.07366 0.09459 0.03416
O28 -0.00739 -0.00127 -0.00682
O29 0.00476 0.00145 -0.00412
O30 -0.00749 -0.00448 -0.00390
O31 0.01739 -0.00973 -0.00197
O32 0.00019 -0.00891 -0.00357
O33 0.00023 -0.00222 -0.00049
O34 0.01816 -0.00236 -0.01000
O35 0.00268 0.00088 -0.00851
O36 0.00054 0.00207 -0.00142
Si1 0.00025 0.00117 -0.00060
Si2 0.00082 0.00027 0.00105
Si3 -0.00004 -0.00050 0.00174
Si4 0.00006 0.00027 0.00072
Si5 0.00066 -0.00036 0.00216
Si6 -0.00201 -0.00623 -0.00026
Si7 0.00127 0.01469 0.02209
Si8 -0.15141 0.01655 0.02758
Si9 0.00292 0.00495 -0.00372
Si10 -0.00238 0.00013 -0.00674
Si11 0.00005 0.01114 0.02352
Si12 0.66720 -0.00269 -0.04875
Ge1 -0.00035 -0.00004 0.00077
Ge2 -0.00160 -0.00051 0.00125
Ge3 -0.00030 -0.00044 0.00126
Ge4 -0.00589 -0.00096 -0.00399
Sn1 0.00130 0.00104 0.00257
Sn2 -0.00602 -0.00174 -0.00307
Sn3 0.00448 -0.00032 0.00042
Sn4 -0.00127 0.00176 0.00182

Si12 moved by -0.00075 0.01498 0.00001; energy -69521.075710
O1 0.00000 -0.00009 0.00025
O2 -0.00021 -0.00024 0.00064
O3 -0.00023 0.00023 0.00126
O4 0.00049 0.00011 -0.00007
O5 -0.00009 0.00019 0.00071
O6 0.00000 0.00004 0.00042
O7 0.00006 0.00041 0.00051
O8 0.00005 0.00020 -0.00006
O9 -0.00003 0.00063 -0.00003
O10 0.00074 -0.00092 0.00027
O11 -0.00072 -0.00164 0.00121
O12 -0.00047 0.00028 -0.00037
O13 0.00042 0.00060 0.00006
O14 0.00019 0.00038 0.00026
O15 -0.00067 0.00386 0.00228
O16 0.00017 -0.00113 -0.00106
O17 0.00004 -0.00024 0.00020
O18 -0.00376 -0.00487 0.00274
O19 -0.09476 0.08566 -0.04785
O20 -0.00349 -0.00901 0.00258
O21 0.00124 0.00286 0.00848
O22 0.00978 -0.02387 -0.00439
O23 -0.00306 -0.01433 0.00570
O24 0.00121 0.04856 -0.01451
O25 0.00259 -0.00463 0.00300
O26 0.14185 0.16995 -0.00346
O27 -0.10524 0.35002 0.10504
O28 -0.00123 0.00362 -0.00244
O29 0.00318 0.00207 -0.00170
O30 -0.01381 -0.01981 -0.00955
O31 -0.00050 -0.03649 0.00669
O32 -0.00089 -0.00004 -0.00363
O33 0.00098 -0.00293 -0.00082
O34 0.00230 0.00152 0.03300
O35 0.01139 0.00601 -0.03084
O36 -0.00045 0.00151 0.00048
Si1 0.00064 0.00332 -0.00322
Si2 0.00034 -0.00030 -0.00049
Si3 -0.00018 -0.00092 -0.00008
Si4 0.00021 0.00045 -0.00016
Si5 0.00088 -0.00026 0.00040
Si6 -0.00043 -0.00936 -0.00284
Si7 -0.00561 0.06423 0.07625
Si8 0.01262 0.04555 -0.05515
Si9 -0.00144 0.01134 0.00068
Si10 -0.00349 0.04633 -0.00261
Si11 -0.00317 -0.00396 0.01860
Si12 0.05950 -0.71977 -0.05453
Ge1 -0.00029 -0.00012 -0.00069
Ge2 -0.00166 -0.00048 -0.00042
Ge3 -0.00019 -0.00048 -0.00093
Ge4 0.00163 0.01461 -0.01862
Sn1 0.00129 0.00199 0.00130
Sn2 -0.00618 -0.01853 -0.00391
Sn3 -0.00052 0.00615 -0.01001
Sn4 -0.00105 0.00175 0.00142

Si12 moved by 0.00075 -0.01498 -0.00001; energy -69521.075851
O1 -0.00015 0.00006 -0.00008
O2 -0.00013 -0.00030 0.00005
O3 -0.00009 0.00064 0.00042
O4 0.00038 -0.00017 -0.00051
O5 -0.00006 0.00004 -0.00027
O6 0.00012 0.00017 0.00015
O7 -0.00030 -0.00055 -0.00059
O8 0.00016 0.00028 -0.00033
O9 -0.00005 0.00059 -0.00030
O10 -0.00075 0.00067 0.00089
O11 0.00064 0.00076 0.00099
O12 -0.00047 0.00015 -0.00065
O13 0.00046 0.00041 -0.00026
O14 -0.00001 -0.00055 0.00047
O15 0.00093 -0.00286 0.00001
O16 -0.00053 -0.00034 -0.00140
O17 0.00020 -0.00012 0.00026
O18 0.00189 0.00356 -0.00087
O19 0.09586 -0.08438 0.04979
O20 0.00350 0.00874 -0.00285
O21 -0.00166 -0.00327 -0.00998
O22 -0.00913 0.02410 0.00535
O23 0.00200 0.01449 -0.00444
O24 -0.00190 -0.04906 0.01611
O25 -0.00212 0.00384 -0.00422
O26 -0.15310 -0.17614 0.00356
O27 0.09364 -0.32009 -0.09114
O28 0.00060 -0.00313 0.00044
O29 -0.00241 -0.00188 0.00052
O30 0.01382 0.01997 0.00994
O31 0.00009 0.03568 -0.00640
O32 0.00091 0.00068 0.00306
O33 0.00034 0.00012 -0.00180
O34 -0.00265 -0.00021 -0.03016
O35 -0.01185 -0.00702 0.03377
O36 0.00074 -0.00008 -0.00337
Si1 0.00031 -0.00187 -0.00045
Si2 0.00089 0.00150 0.00001
Si3 -0.00004 -0.00046 0.00095
Si4 -0.00045 -0.00043 -0.00196
Si5 0.00087 -0.00052 0.00100
Si6 0.00011 0.00907 0.00833
Si7 0.00469 -0.06383 -0.07903
Si8 -0.01093 -0.04472 0.05659
Si9 -0.00098 -0.01136 -0.00104
Si10 0.00351 -0.04602 0.00107
Si11 0.00318 0.00285 -0.01581
Si12 -0.03622 0.69385 0.03660
Ge1 -0.00031 0.00024 -0.00038
Ge2 -0.00167 -0.00052 0.00039
Ge3 0.00002 -0.00045 0.00061
Ge4 -0.00088 -0.01335 0.01841
Sn1 0.00119 0.00121 0.00303
Sn2 0.00718 0.01734 -0.00211
Sn3 0.00130 -0.00745 0.00658
Sn4 -0.00070 0.00013 0.00105

Si12 moved by -0.00082 -0.00146 0.01491; energy -69521.075470
O1 -0.00270 0.00110 -0.00757
O2 0.00245 0.00096 -0.00770
O3 0.00027 -0.00223 -0.00791
O4 -0.00199 -0.00045 -0.00680
O5 0.00088 -0.00228 -0.01417
O6 0.00183 -0.00182 -0.01478
O7 -0.00329 0.00158 -0.00799
O8 0.00294 0.00165 -0.00737
O9 0.00086 -0.00256 -0.00877
O10 -0.00256 -0.00110 -0.00629
O11 0.00159 0.00062 -0.00531
O12 0.00107 0.00133 -0.00737
O13 0.00021 -0.00104 -0.00569
O14 0.00006 -0.00166 -0.00564
O15 -0.00366 0.00081 -0.01014
O16 -0.00213 -0.00156 -0.01165
O17 0.00289 0.00203 -0.00759
O18 0.00351 0.00399 -0.00704
O19 0.13483 -0.05325 0.15141
O20 -0.00513 -0.00153 0.01040
O21 -0.00312 0.01634 0.00354
O22 0.00548 -0.00313 0.00607
O23 -0.00150 0.00881 0.03411
O24 -0.10481 -0.02322 0.36285
O25 0.00105 0.00015 0.00393
O26 -0.05944 -0.03779 0.06926
O27 -0.03125 0.07897 0.08683
O28 -0.01338 -0.00176 -0.02058
O29 0.00955 0.00476 -0.01871
O30 -0.00547 -0.00520 0.00552
O31 -0.00394 0.02196 0.00785
O32 0.00143 -0.03149 -0.01115
O33 -0.00181 -0.00394 -0.00481
O34 -0.00334 0.00741 -0.00750
O35 0.00283 -0.00568 -0.00304
O36 0.00473 0.00814 -0.01078
Si1 -0.00039 0.00005 0.01309
Si2 0.00203 0.00038 0.01662
Si3 0.00105 0.00251 0.01719
Si4 0.00065 0.00275 0.01634
Si5 -0.00162 -0.00044 0.01859
Si6 -0.00391 -0.01739 0.01767
Si7 -0.00522 0.03664 0.01322
Si8 0.01576 -0.04572 0.00340
Si9 0.00750 0.01734 -0.00388
Si10 -0.00074 -0.01086 -0.03323
Si11 -0.00606 0.03623 0.09322
Si12 0.06494 0.02529 -0.74280
Ge1 -0.00128 -0.00070 0.01473
Ge2 -0.00086 -0.00064 0.01601
Ge3 -0.00128 -0.00144 0.01873
Ge4 0.00333 -0.01861 -0.03469
Sn1 0.00029 -0.00230 0.01063
Sn2 0.00054 0.00152 0.01048
Sn3 -0.00084 -0.00734 0.00921
Sn4 -0.00282 0.00379 0.01007

Si12 moved by 0.00082 0.00146 -0.01491; energy -69521.075241
O1 0.00256 -0.00114 0.00774
O2 -0.00279 -0.00150 0.00839
O3 -0.00059 0.00311 0.00961
O4 0.00286 0.00039 0.00623
O5 -0.00103 0.00250 0.01462
O6 -0.00170 0.00204 0.01536
O7 0.00304 -0.00171 0.00790
O8 -0.00273 -0.00117 0.00697
O9 -0.00095 0.00378 0.00844
O10 0.00255 0.00084 0.00745
O11 -0.00166 -0.00150 0.00752
O12 -0.00201 -0.00091 0.00636
O13 0.00067 0.00204 0.00548
O14 0.00011 0.00149 0.00637
O15 0.00390 0.00022 0.01243
O16 0.00177 0.00010 0.00920
O17 -0.00264 -0.00238 0.00807
O18 -0.00535 -0.00527 0.00892
O19 -0.12634 0.05031 -0.14734
O20 0.00519 0.00126 -0.01084
O21 0.00277 -0.01703 -0.00517
O22 -0.00480 0.00324 -0.00498
O23 0.00054 -0.00856 -0.03301
O24 0.11903 0.02404 -0.40202
O25 -0.00059 -0.00093 -0.00527
O26 0.06111 0.03913 -0.07152
O27 0.03150 -0.07812 -0.08820
O28 0.01288 0.00225 0.01882
O29 -0.00880 -0.00459 0.01750
O30 0.00553 0.00542 -0.00491
O31 0.00358 -0.02269 -0.00741
O32 -0.00143 0.03247 0.01061
O33 0.00313 0.00114 0.00210
O34 0.00303 -0.00594 0.01043
O35 -0.00335 0.00449 0.00617
O36 -0.00445 -0.00676 0.00791
Si1 0.00134 0.00140 -0.01678
Si2 -0.00081 0.00082 -0.01709
Si3 -0.00127 -0.00389 -0.01632
Si4 -0.00090 -0.00273 -0.01847
Si5 0.00336 -0.00034 -0.01719
Si6 0.00352 0.01731 -0.01224
Si7 0.00472 -0.03647 -0.01714
Si8 -0.01396 0.04596 -0.00269
Si9 -0.01000 -0.01752 0.00375
Si10 0.00069 0.01113 0.03151
Si11 0.00665 -0.03781 -0.09174
Si12 -0.09003 -0.02580 0.78335
Ge1 0.00068 0.00082 -0.01580
Ge2 -0.00247 -0.00036 -0.01605
Ge3 0.00111 0.00051 -0.01906
Ge4 -0.00260 0.02003 0.03496
Sn1 0.00220 0.00553 -0.00629
Sn2 0.00050 -0.00262 -0.01644
Sn3 0.00164 0.00591 -0.01262
Sn4 0.00107 -0.00193 -0.00758

Ge1 moved by 0.01500 0.00000 0.00001; energy -69521.077126
O1 -0.00046 0.00237 0.00171
O2 -0.00161 -0.00134 0.00067
O3 -0.00069 0.00151 0.00250
O4 0.07015 -0.09953 0.02308
O5 -0.01584 -0.00131 0.01289
O6 0.00152 -0.00217 -0.00209
O7 0.00070 -0.00051 0.00131
O8 -0.00166 0.00042 -0.00097
O9 0.02595 0.01165 0.02128
O10 -0.00010 0.00008 0.00071
O11 0.00011 -0.00032 0.00115
O12 0.26726 0.09624 0.03914
O13 -0.01151 -0.01306 0.00465
O14 0.00012 -0.00080 0.00046
O15 0.00044 0.00042 0.00171
O16 -0.00187 -0.00372 -0.00251
O17 0.04518 0.05200 -0.08147
O18 -0.00108 -0.00073 0.00146
O19 0.00019 -0.00015 0.00082
O20 -0.00019 -0.00021 0.00045
O21 -0.00043 -0.00018 -0.00027
O22 0.00049 0.00003 0.00085
O23 -0.00054 0.00024 0.00140
O24 0.00041 0.00007 -0.00050
O25 0.00052 -0.00043 -0.00035
O26 -0.00029 -0.00012 0.00006
O27 0.00004 0.00050 0.00067
O28 -0.00069 0.00107 0.00043
O29 0.00084 0.00039 -0.00191
O30 -0.00008 0.00003 0.00061
O31 -0.00014 -0.00020 0.00051
O32 0.00041 0.00060 0.00024
O33 -0.00088 -0.00282 -0.00018
O34 -0.00007 0.00074 0.00195
O35 -0.00046 -0.00071 0.00195
O36 -0.00240 0.00070 -0.00039
Si1 0.00031 0.00014 -0.00291
Si2 -0.00026 0.00127 -0.00104
Si3 0.13469 0.02320 -0.02335
Si4 0.00003 0.00030 -0.00059
Si5 -0.00395 -0.00320 -0.00689
Si6 0.00274 0.00033 0.00310
Si7 -0.00019 -0.00001 -0.00254
Si8 0.00084 0.00015 -0.00030
Si9 -0.00188 0.00033 -0.00152
Si10 -0.00009 -0.00003 -0.00183
Si11 -0.00192 -0.00230 -0.00008
Si12 0.00001 -0.00028 0.00001
Ge1 -0.53296 -0.06952 0.01845
Ge2 0.00772 0.00116 0.00668
Ge3 0.00212 -0.00008 -0.00190
Ge4 0.00064 0.00082 -0.00097
Sn1 -0.00278 -0.00124 -0.00207
Sn2 0.00058 -0.00046 -0.00349
Sn3 0.00041 -0.00066 -0.00229
Sn4 0.02062 0.00937 -0.00847

Ge1 moved by -0.01500 0.00000 -0.00001; energy -69521.077266
O1 0.00043 -0.00235 -0.00147
O2 0.00123 0.00079 0.00002
O3 0.00035 -0.00061 -0.00080
O4 -0.07112 0.10561 -0.02524
O5 0.01553 0.00145 -0.01215
O6 -0.00133 0.00233 0.00259
O7 -0.00092 0.00037 -0.00136
O8 0.00183 -0.00004 0.00057
O9 -0.02544 -0.00902 -0.01963
O10 0.00008 -0.00033 0.00044
O11 -0.00017 -0.00056 0.00105
O12 -0.24322 -0.08487 -0.03739
O13 0.01215 0.01398 -0.00489
O14 0.00006 0.00060 0.00026
O15 -0.00019 0.00059 0.00058
O16 0.00146 0.00224 0.00008
O17 -0.04300 -0.05194 0.08135
O18 -0.00078 -0.00056 0.00042
O19 -0.00011 0.00000 -0.00002
O20 0.00021 -0.00006 -0.00082
O21 -0.00001 -0.00037 -0.00134
O22 0.00023 0.00000 0.00012
O23 -0.00041 0.00002 -0.00018
O24 0.00002 -0.00032 -0.00161
O25 -0.00005 -0.00034 -0.00093
O26 -0.00004 -0.00002 -0.00078
O27 0.00011 0.00021 -0.00024
O28 0.00012 -0.00055 -0.00229
O29 -0.00013 -0.00025 0.00084
O30 0.00010 0.00017 -0.00014
O31 -0.00016 -0.00041 -0.00016
O32 -0.00039 0.00022 -0.00083
O33 0.00215 0.00002 -0.00248
O34 -0.00039 0.00069 0.00077
O35 -0.00007 -0.00033 0.00107
O36 0.00267 0.00068 -0.00249
Si1 0.00063 0.00130 -0.00077
Si2 0.00147 -0.00004 0.00057
Si3 -0.13408 -0.02309 0.02395
Si4 -0.00027 -0.00027 -0.00149
Si5 0.00542 0.00257 0.00840
Si6 -0.00302 -0.00045 0.00243
Si7 -0.00032 -0.00016 -0.00091
Si8 0.00093 0.00019 0.00157
Si9 -0.00058 -0.00041 0.00131
Si10 0.00003 0.00029 0.00012
Si11 0.00199 0.00090 0.00266
Si12 -0.00010 -0.00031 0.00196
Ge1 0.50620 0.04967 -0.02224
Ge2 -0.01092 -0.00221 -0.00671
Ge3 -0.00219 -0.00085 0.00143
Ge4 0.00012 0.00049 0.00100
Sn1 0.00525 0.00440 0.00633
Sn2 0.00048 -0.00066 -0.00247
Sn3 0.00039 -0.00069 -0.00113
Sn4 -0.02221 -0.00770 0.01108

Ge1 moved by -0.00075 0.01498 0.00001; energy -69521.076918
O1 0.01334 -0.01848 0.00039
O2 -0.00208 -0.00076 0.00588
O3 -0.00211 0.00490 0.00103
O4 -0.11310 0.20592 -0.04171
O5 0.00541 0.01359 0.02747
O6 0.00353 -0.00620 -0.01265
O7 0.00096 -0.00027 0.00376
O8 -0.00509 -0.01635 -0.00153
O9 0.01024 0.09539 0.11185
O10 -0.00087 -0.00047 -0.00090
O11 0.00078 -0.00036 -0.00055
O12 0.09717 0.06818 0.00364
O13 0.00638 -0.03198 0.00593
O14 -0.00005 -0.00509 0.00021
O15 0.00041 0.00018 0.00359
O16 0.00338 -0.01791 -0.00063
O17 0.04307 0.12653 -0.15969
O18 -0.00056 0.00002 0.00043
O19 0.00015 -0.00009 0.00072
O20 -0.00035 -0.00062 0.00025
O21 -0.00001 -0.00033 -0.00297
O22 0.00047 0.00001 0.00071
O23 -0.00043 0.00001 0.00100
O24 0.00053 0.00042 -0.00057
O25 0.00076 -0.00245 -0.00005
O26 -0.00024 -0.00004 -0.00003
O27 0.00003 0.00047 0.00046
O28 -0.00128 0.00500 0.00090
O29 0.00195 0.00318 -0.00259
O30 -0.00006 0.00001 0.00044
O31 -0.00014 -0.00027 0.00043
O32 -0.00059 0.00093 0.00110
O33 0.00887 -0.01331 -0.00341
O34 -0.00006 0.00074 0.00180
O35 -0.00052 -0.00084 0.00180
O36 -0.00022 -0.00002 -0.00840
Si1 -0.00016 -0.00090 -0.00099
Si2 0.00192 0.00445 -0.00522
Si3 -0.03970 0.01372 -0.04632
Si4 -0.00011 0.00577 0.00655
Si5 -0.01288 0.05282 0.03899
Si6 0.00030 -0.00745 0.01110
Si7 -0.00021 0.00005 -0.00218
Si8 0.00086 0.00011 -0.00009
Si9 0.00005 0.00209 -0.00249
Si10 -0.00006 0.00012 -0.00138
Si11 -0.00218 -0.00485 -0.00038
Si12 0.00005 -0.00047 0.00028
Ge1 -0.02628 -0.56043 0.08299
Ge2 0.00068 0.04479 -0.00035
Ge3 0.00491 -0.00963 -0.01381
Ge4 0.00003 0.00263 -0.00024
Sn1 -0.00493 0.02801 0.01516
Sn2 0.00036 0.00018 -0.00358
Sn3 0.00017 -0.00153 -0.00235
Sn4 0.00752 0.02090 -0.01375

Ge1 moved by 0.00075 -0.01498 -0.00001; energy -69521.076972
O1 -0.01359 0.01852 -0.00009
O2 0.00175 0.00025 -0.00520
O3 0.00179 -0.00403 0.00062
O4 0.10212 -0.19137 0.03678
O5 -0.00549 -0.01333 -0.02705
O6 -0.00334 0.00632 0.01320
O7 -0.00122 0.00014 -0.00386
O8 0.00526 0.01675 0.00122
O9 -0.01102 -0.09589 -0.11828
O10 0.00085 0.00020 0.00206
O11 -0.00086 -0.00053 0.00274
O12 -0.09733 -0.06909 -0.00447
O13 -0.00575 0.03319 -0.00619
O14 0.00023 0.00491 0.00052
O15 -0.00018 0.00084 -0.00132
O16 -0.00366 0.01650 -0.00184
O17 -0.04521 -0.12798 0.16729
O18 -0.00129 -0.00131 0.00143
O19 -0.00007 -0.00006 0.00007
O20 0.00037 0.00035 -0.00065
O21 -0.00043 -0.00021 0.00134
O22 0.00024 0.00002 0.00025
O23 -0.00052 0.00025 0.00020
O24 -0.00011 -0.00068 -0.00155
O25 -0.00030 0.00167 -0.00125
O26 -0.00008 -0.00010 -0.00070
O27 0.00013 0.00023 -0.00004
O28 0.00071 -0.00447 -0.00277
O29 -0.00124 -0.00301 0.00154
O30 0.00009 0.00020 0.00003
O31 -0.00016 -0.00034 -0.00008
O32 0.00061 -0.00012 -0.00170
O33 -0.00751 0.01041 0.00066
O34 -0.00041 0.00068 0.00090
O35 -0.00001 -0.00019 0.00121
O36 0.00054 0.00148 0.00547
Si1 0.00110 0.00237 -0.00265
Si2 -0.00069 -0.00326 0.00477
Si3 0.03952 -0.01531 0.04713
Si4 -0.00013 -0.00573 -0.00867
Si5 0.01456 -0.05350 -0.03837
Si6 -0.00061 0.00725 -0.00555
Si7 -0.00031 -0.00022 -0.00125
Si8 0.00090 0.00023 0.00138
Si9 -0.00247 -0.00216 0.00233
Si10 0.00000 0.00014 -0.00031
Si11 0.00225 0.00346 0.00296
Si12 -0.00013 -0.00012 0.00172
Ge1 0.04017 0.55014 -0.08028
Ge2 -0.00397 -0.04598 0.00021
Ge3 -0.00507 0.00866 0.01354
Ge4 0.00072 -0.00133 0.00030
Sn1 0.00732 -0.02482 -0.01077
Sn2 0.00070 -0.00130 -0.00237
Sn3 0.00063 0.00017 -0.00105
Sn4 -0.00945 -0.01888 0.01641

Ge1 moved by -0.00082 -0.00146 0.01491; energy -69521.076083
O1 0.01840 -0.01569 0.01962
O2 0.00158 0.00307 -0.00676
O3 -0.00065 -0.00215 -0.00787
O4 0.03382 -0.04894 0.05205
O5 0.00022 0.00899 0.00239
O6 0.00373 -0.00857 -0.01041
O7 -0.00244 0.00184 -0.00597
O8 -0.00782 -0.02081 0.00669
O9 0.01737 0.09721 0.21105
O10 -0.00152 -0.00127 -0.00410
O11 0.00071 -0.00022 -0.00383
O12 -0.00004 -0.00745 0.04493
O13 0.00068 0.00552 0.00931
O14 0.00048 -0.00091 -0.00317
O15 -0.00197 0.00031 -0.00760
O16 0.00524 0.01362 0.02914
O17 -0.08322 -0.18715 0.33277
O18 0.00157 0.00170 -0.00582
O19 -0.00232 0.00109 -0.00592
O20 0.00214 0.00104 -0.00598
O21 -0.00038 -0.00320 -0.00591
O22 -0.00149 -0.00021 -0.00462
O23 0.00013 -0.00152 -0.01037
O24 0.00124 -0.00182 -0.01360
O25 -0.00181 0.00247 -0.00588
O26 0.00210 0.00105 -0.00660
O27 0.00074 -0.00214 -0.00672
O28 -0.00050 -0.00313 -0.00755
O29 -0.00131 -0.00288 -0.00570
O30 0.00128 0.00107 -0.00511
O31 -0.00028 -0.00153 -0.00447
O32 0.00051 0.00054 -0.00571
O33 -0.00610 0.00871 -0.00678
O34 -0.00228 0.00009 -0.00720
O35 0.00229 0.00199 -0.00490
O36 -0.00040 -0.00430 0.00083
Si1 -0.00022 0.00203 0.01119
Si2 0.00071 -0.00205 0.01237
Si3 0.00066 -0.02469 -0.02648
Si4 0.00068 0.00300 0.01050
Si5 -0.02294 0.06007 0.01461
Si6 0.00029 0.00878 0.00848
Si7 -0.00116 -0.00093 0.01020
Si8 0.00165 0.00003 0.01394
Si9 -0.00161 -0.00318 0.01233
Si10 0.00082 0.00232 0.01264
Si11 0.00144 0.00264 0.01908
Si12 -0.00137 -0.00050 0.01629
Ge1 0.06111 0.15555 -0.65536
Ge2 -0.00462 0.00378 -0.04200
Ge3 0.00273 -0.00529 0.01852
Ge4 -0.00072 -0.00047 0.01361
Sn1 -0.00055 -0.00026 -0.01114
Sn2 -0.00001 -0.00107 0.00449
Sn3 -0.00015 -0.00117 0.00588
Sn4 -0.01645 -0.03502 0.01061

Ge1 moved by 0.00082 0.00146 -0.01491; energy -69521.076166
O1 -0.01862 0.01573 -0.01947
O2 -0.00192 -0.00365 0.00749
O3 0.00033 0.00306 0.00958
O4 -0.03253 0.04862 -0.05163
O5 -0.00041 -0.00888 -0.00215
O6 -0.00355 0.00876 0.01087
O7 0.00220 -0.00198 0.00589
O8 0.00804 0.02125 -0.00711
O9 -0.01908 -0.10692 -0.22489
O10 0.00149 0.00102 0.00525
O11 -0.00077 -0.00066 0.00602
O12 -0.00357 0.00675 -0.04612
O13 0.00012 -0.00441 -0.00967
O14 -0.00032 0.00070 0.00388
O15 0.00221 0.00070 0.00990
O16 -0.00558 -0.01503 -0.03149
O17 0.07483 0.16947 -0.30971
O18 -0.00343 -0.00299 0.00769
O19 0.00240 -0.00125 0.00671
O20 -0.00212 -0.00131 0.00563
O21 -0.00007 0.00261 0.00429
O22 0.00221 0.00024 0.00559
O23 -0.00108 0.00178 0.01160
O24 -0.00082 0.00157 0.01147
O25 0.00229 -0.00325 0.00463
O26 -0.00242 -0.00119 0.00587
O27 -0.00059 0.00284 0.00715
O28 -0.00003 0.00363 0.00564
O29 0.00196 0.00299 0.00459
O30 -0.00126 -0.00087 0.00559
O31 -0.00002 0.00092 0.00482
O32 -0.00050 0.00034 0.00512
O33 0.00741 -0.01151 0.00418
O34 0.00182 0.00133 0.00991
O35 -0.00282 -0.00303 0.00792
O36 0.00065 0.00560 -0.00365
Si1 0.00116 -0.00061 -0.01488
Si2 0.00054 0.00330 -0.01287
Si3 -0.00085 0.02338 0.02806
Si4 -0.00092 -0.00296 -0.01256
Si5 0.02458 -0.06116 -0.01332
Si6 -0.00056 -0.00880 -0.00298
Si7 0.00064 0.00076 -0.01366
Si8 0.00011 0.00031 -0.01267
Si9 -0.00085 0.00304 -0.01261
Si10 -0.00088 -0.00207 -0.01436
Si11 -0.00136 -0.00407 -0.01638
Si12 0.00128 -0.00008 -0.01431
Ge1 -0.04881 -0.12521 0.64424
Ge2 0.00129 -0.00483 0.04193
Ge3 -0.00295 0.00437 -0.01896
Ge4 0.00146 0.00181 -0.01360
Sn1 0.00308 0.00346 0.01530
Sn2 0.00107 -0.00005 -0.01045
Sn3 0.00096 -0.00019 -0.00930
Sn4 0.01455 0.03659 -0.00805

Ge2 moved by 0.01500 0.00000 0.00001; energy -69521.076829
O1 0.16431 -0.13600 0.00868
O2 0.00047 0.00173 -0.00015
O3 0.00056 -0.00127 -0.00024
O4 0.00743 -0.00180 0.00284
O5 0.00202 -0.00655 -0.00644
O6 -0.01517 -0.00296 -0.01033
O7 -0.00064 0.00026 -0.00159
O8 0.16608 0.03043 -0.15270
O9 -0.01649 -0.00939 -0.00534
O10 -0.00115 -0.00119 0.00075
O11 0.00050 -0.00056 0.00061
O12 -0.00453 -0.00564 0.00329
O13 0.07194 0.10711 0.02701
O14 -0.00073 0.00028 -0.00049
O15 -0.00027 0.00053 0.00054
O16 0.05968 0.00221 0.09033
O17 -0.00376 -0.00428 0.00246
O18 -0.00076 -0.00074 0.00070
O19 -0.00009 -0.00001 0.00005
O20 0.00018 -0.00001 -0.00059
O21 -0.00016 -0.00041 -0.00101
O22 0.00026 -0.00001 0.00022
O23 -0.00043 0.00005 0.00006
O24 0.00021 -0.00026 -0.00170
O25 0.00010 -0.00017 -0.00074
O26 -0.00005 -0.00002 -0.00070
O27 0.00011 0.00022 -0.00014
O28 -0.00070 -0.00024 -0.00151
O29 0.00030 -0.00044 -0.00040
O30 0.00008 0.00015 -0.00004
O31 -0.00015 -0.00037 -0.00007
O32 0.00007 0.00022 -0.00072
O33 0.00011 -0.00168 -0.00231
O34 -0.00039 0.00073 0.00090
O35 -0.00012 -0.00036 0.00120
O36 -0.00130 0.00174 -0.00142
Si1 -0.00020 0.00194 -0.00188
Si2 0.00267 -0.00038 0.00084
Si3 -0.01320 0.01495 -0.00509
Si4 0.00246 0.00209 -0.00005
Si5 0.13211 0.02352 0.02486
Si6 -0.00069 0.00082 0.00242
Si7 -0.00029 -0.00011 -0.00112
Si8 0.00091 0.00016 0.00136
Si9 -0.00120 -0.00054 0.00046
Si10 0.00001 0.00024 -0.00015
Si11 0.00041 -0.00021 0.00190
Si12 -0.00011 -0.00030 0.00181
Ge1 0.00905 0.00285 -0.00275
Ge2 -0.56634 -0.02189 0.00549
Ge3 -0.00442 -0.00052 0.00731
Ge4 0.00021 0.00050 0.00072
Sn1 0.01814 -0.00587 0.01335
Sn2 0.00049 -0.00078 -0.00266
Sn3 0.00049 -0.00062 -0.00120
Sn4 -0.00803 0.01282 0.00338

Ge2 moved by -0.01500 0.00000 -0.00001; energy -69521.076870
O1 -0.17647 0.14866 -0.01004
O2 -0.00080 -0.00226 0.00083
O3 -0.00087 0.00215 0.00191
O4 -0.00648 0.00177 -0.00340
O5 -0.00214 0.00670 0.00683
O6 0.01545 0.00323 0.01088
O7 0.00039 -0.00039 0.00150
O8 -0.15551 -0.02651 0.14042
O9 0.01623 0.01064 0.00497
O10 0.00113 0.00093 0.00041
O11 -0.00057 -0.00032 0.00158
O12 0.00357 0.00601 -0.00424
O13 -0.07010 -0.10837 -0.02777
O14 0.00089 -0.00046 0.00121
O15 0.00051 0.00049 0.00174
O16 -0.06123 -0.00350 -0.09143
O17 0.00402 0.00393 -0.00198
O18 -0.00109 -0.00055 0.00117
O19 0.00017 -0.00014 0.00074
O20 -0.00015 -0.00026 0.00021
O21 -0.00029 -0.00015 -0.00062
O22 0.00045 0.00003 0.00075
O23 -0.00052 0.00021 0.00115
O24 0.00022 0.00000 -0.00042
O25 0.00037 -0.00061 -0.00055
O26 -0.00028 -0.00012 -0.00003
O27 0.00005 0.00048 0.00056
O28 0.00015 0.00076 -0.00037
O29 0.00040 0.00060 -0.00067
O30 -0.00005 0.00005 0.00051
O31 -0.00015 -0.00024 0.00043
O32 -0.00006 0.00061 0.00013
O33 0.00127 -0.00117 -0.00033
O34 -0.00008 0.00070 0.00180
O35 -0.00041 -0.00068 0.00182
O36 0.00166 -0.00033 -0.00148
Si1 0.00115 -0.00049 -0.00178
Si2 -0.00143 0.00158 -0.00131
Si3 0.01289 -0.01613 0.00592
Si4 -0.00270 -0.00207 -0.00206
Si5 -0.13034 -0.02329 -0.02423
Si6 0.00041 -0.00098 0.00313
Si7 -0.00022 -0.00005 -0.00232
Si8 0.00085 0.00017 -0.00008
Si9 -0.00125 0.00046 -0.00067
Si10 -0.00007 0.00002 -0.00155
Si11 -0.00033 -0.00120 0.00070
Si12 0.00003 -0.00029 0.00018
Ge1 -0.00961 -0.00276 0.00166
Ge2 0.56487 0.00573 0.00782
Ge3 0.00422 -0.00041 -0.00759
Ge4 0.00054 0.00081 -0.00067
Sn1 -0.01586 0.00909 -0.00886
Sn2 0.00056 -0.00035 -0.00329
Sn3 0.00031 -0.00074 -0.00220
Sn4 0.00630 -0.01104 -0.00105

Ge2 moved by -0.00075 0.01498 0.00001; energy -69521.076741
O1 -0.15852 0.15621 -0.01207
O2 0.00149 -0.00121 -0.00519
O3 0.00090 -0.00549 -0.00024
O4 0.01879 -0.02651 0.00900
O5 0.00224 -0.02315 -0.01328
O6 0.00422 -0.00057 0.02306
O7 -0.00049 -0.00096 -0.00324
O8 0.04179 0.04323 -0.02204
O9 0.00287 -0.02723 -0.00547
O10 0.00155 0.00068 0.00376
O11 -0.00166 -0.00057 0.00395
O12 -0.00843 -0.02574 0.00740
O13 0.10223 0.26429 0.05338
O14 -0.00071 0.00739 -0.00031
O15 -0.00012 0.00082 -0.00148
O16 -0.00270 0.04330 0.01626
O17 -0.00107 -0.00909 -0.00047
O18 -0.00151 -0.00188 0.00191
O19 0.00005 -0.00010 0.00044
O20 0.00005 -0.00004 -0.00012
O21 -0.00036 -0.00009 0.00009
O22 0.00035 0.00000 0.00055
O23 -0.00052 0.00022 0.00074
O24 0.00012 -0.00023 -0.00088
O25 -0.00002 0.00013 -0.00089
O26 -0.00019 -0.00010 -0.00031
O27 0.00008 0.00041 0.00034
O28 -0.00026 -0.00091 -0.00102
O29 -0.00015 -0.00063 0.00007
O30 0.00002 0.00014 0.00035
O31 -0.00014 -0.00033 0.00021
O32 0.00026 0.00013 -0.00051
O33 -0.00360 0.00302 0.00001
O34 -0.00032 0.00074 0.00142
O35 -0.00010 -0.00025 0.00158
O36 0.00055 0.00158 0.00047
Si1 0.00118 0.00417 -0.00373
Si2 -0.00044 -0.00331 0.00708
Si3 -0.00977 0.10764 -0.00420
Si4 0.00112 -0.01085 -0.01477
Si5 -0.02220 0.02973 -0.04641
Si6 0.00000 0.00195 0.00006
Si7 -0.00027 -0.00016 -0.00195
Si8 0.00087 0.00022 0.00054
Si9 -0.00175 -0.00029 0.00032
Si10 -0.00003 0.00012 -0.00108
Si11 0.00038 0.00018 0.00107
Si12 -0.00002 -0.00027 0.00081
Ge1 0.00098 0.04533 0.00849
Ge2 0.02562 -0.57620 -0.02517
Ge3 -0.00376 0.01254 0.01264
Ge4 0.00062 0.00001 -0.00017
Sn1 0.00486 -0.01040 -0.00491
Sn2 0.00080 -0.00161 -0.00271
Sn3 0.00070 0.00049 -0.00139
Sn4 0.00443 0.00350 0.01800

Ge2 moved by 0.00075 -0.01498 -0.00001; energy -69521.076663
O1 0.14693 -0.14986 0.01120
O2 -0.00186 0.00064 0.00592
O3 -0.00122 0.00639 0.00196
O4 -0.01811 0.02673 -0.00967
O5 -0.00232 0.02327 0.01374
O6 -0.00401 0.00089 -0.02251
O7 0.00025 0.00082 0.00318
O8 -0.04318 -0.04407 0.02289
O9 -0.00322 0.02870 0.00517
O10 -0.00157 -0.00092 -0.00261
O11 0.00160 -0.00030 -0.00175
O12 0.00755 0.02612 -0.00836
O13 -0.11230 -0.28610 -0.05903
O14 0.00087 -0.00760 0.00102
O15 0.00036 0.00019 0.00377
O16 0.00146 -0.04543 -0.02122
O17 0.00134 0.00880 0.00086
O18 -0.00034 0.00059 -0.00003
O19 0.00002 -0.00005 0.00035
O20 -0.00003 -0.00023 -0.00025
O21 -0.00008 -0.00046 -0.00170
O22 0.00037 0.00002 0.00042
O23 -0.00043 0.00005 0.00048
O24 0.00030 -0.00003 -0.00123
O25 0.00049 -0.00090 -0.00039
O26 -0.00013 -0.00004 -0.00042
O27 0.00008 0.00030 0.00009
O28 -0.00029 0.00141 -0.00086
O29 0.00084 0.00077 -0.00113
O30 0.00001 0.00006 0.00013
O31 -0.00015 -0.00028 0.00014
O32 -0.00024 0.00070 -0.00008
O33 0.00491 -0.00577 -0.00265
O34 -0.00014 0.00069 0.00129
O35 -0.00043 -0.00080 0.00144
O36 -0.00030 -0.00023 -0.00335
Si1 -0.00023 -0.00276 0.00004
Si2 0.00168 0.00458 -0.00757
Si3 0.00892 -0.10999 0.00474
Si4 -0.00137 0.01085 0.01270
Si5 0.02388 -0.03098 0.04785
Si6 -0.00031 -0.00206 0.00545
Si7 -0.00024 0.00000 -0.00150
Si8 0.00089 0.00012 0.00073
Si9 -0.00070 0.00020 -0.00053
Si10 -0.00003 0.00013 -0.00063
Si11 -0.00029 -0.00157 0.00153
Si12 -0.00006 -0.00031 0.00116
Ge1 -0.00143 -0.04532 -0.00946
Ge2 -0.00326 0.59466 0.03307
Ge3 0.00361 -0.01347 -0.01306
Ge4 0.00013 0.00130 0.00020
Sn1 -0.00233 0.01376 0.00915
Sn2 0.00025 0.00049 -0.00324
Sn3 0.00010 -0.00185 -0.00203
Sn4 -0.00621 -0.00181 -0.01542

Ge2 moved by -0.00082 -0.00146 0.01491; energy -69521.076603
O1 0.03482 -0.01311 0.05078
O2 -0.00074 -0.00418 -0.00143
O3 -0.00072 0.00347 -0.00191
O4 0.00516 0.00243 0.01495
O5 -0.00081 0.00532 0.01270
O6 0.00194 0.00736 -0.00885
O7 -0.00063 -0.00103 -0.00193
O8 -0.14974 -0.03117 0.17412
O9 0.00025 0.03065 0.02230
O10 -0.00249 0.00115 -0.00674
O11 0.00224 0.00187 -0.00530
O12 -0.00270 -0.00454 0.01517
O13 0.01298 0.01654 0.03869
O14 -0.00148 -0.00537 -0.00676
O15 -0.00195 -0.00113 -0.00683
O16 0.09733 0.01999 0.30862
O17 -0.01132 -0.01464 0.01731
O18 0.00165 0.00287 -0.00567
O19 -0.00244 0.00114 -0.00621
O20 0.00215 0.00074 -0.00687
O21 0.00028 -0.00243 -0.00834
O22 -0.00168 -0.00014 -0.00506
O23 0.00023 -0.00173 -0.01173
O24 0.00141 -0.00145 -0.01355
O25 -0.00228 0.00021 -0.00717
O26 0.00218 0.00111 -0.00688
O27 0.00074 -0.00215 -0.00725
O28 -0.00322 0.00060 -0.00627
O29 0.00223 0.00234 -0.00581
O30 0.00146 0.00121 -0.00564
O31 -0.00031 -0.00181 -0.00480
O32 0.00002 -0.00109 -0.00490
O33 -0.00093 -0.00471 -0.01101
O34 -0.00216 -0.00029 -0.00781
O35 0.00244 0.00212 -0.00558
O36 0.00520 0.00953 -0.01050
Si1 -0.00046 -0.00512 0.01028
Si2 0.00224 0.00863 0.01054
Si3 -0.00698 -0.00055 -0.02756
Si4 0.00053 0.00039 0.02063
Si5 -0.02361 -0.06097 -0.00677
Si6 -0.00125 -0.00332 0.01596
Si7 -0.00126 -0.00124 0.01136
Si8 0.00177 0.00019 0.01470
Si9 -0.00003 0.00052 0.01227
Si10 0.00086 0.00267 0.01400
Si11 0.00033 0.00068 0.01434
Si12 -0.00131 -0.00077 0.01687
Ge1 0.00571 -0.00446 -0.04293
Ge2 0.01665 0.02514 -0.60193
Ge3 0.00401 -0.00047 -0.00517
Ge4 -0.00068 0.00033 0.01587
Sn1 0.01642 -0.01551 0.02217
Sn2 -0.00032 -0.00012 0.00525
Sn3 -0.00037 -0.00139 0.00583
Sn4 -0.00133 0.03569 0.02045

Ge2 moved by 0.00082 0.00146 -0.01491; energy -69521.076681
O1 -0.03294 0.01144 -0.04978
O2 0.00040 0.00368 0.00208
O3 0.00041 -0.00264 0.00357
O4 -0.00420 -0.00254 -0.01544
O5 0.00068 -0.00518 -0.01241
O6 -0.00166 -0.00712 0.00917
O7 0.00037 0.00091 0.00182
O8 0.16217 0.03435 -0.18199
O9 -0.00042 -0.02939 -0.02275
O10 0.00247 -0.00143 0.00791
O11 -0.00231 -0.00277 0.00749
O12 0.00176 0.00490 -0.01608
O13 -0.01128 -0.01294 -0.03801
O14 0.00169 0.00523 0.00751
O15 0.00220 0.00215 0.00911
O16 -0.08725 -0.01815 -0.28730
O17 0.01151 0.01422 -0.01672
O18 -0.00350 -0.00417 0.00754
O19 0.00252 -0.00129 0.00701
O20 -0.00213 -0.00101 0.00651
O21 -0.00072 0.00188 0.00672
O22 0.00239 0.00016 0.00604
O23 -0.00118 0.00199 0.01297
O24 -0.00099 0.00119 0.01145
O25 0.00276 -0.00100 0.00589
O26 -0.00251 -0.00125 0.00615
O27 -0.00059 0.00286 0.00769
O28 0.00265 -0.00008 0.00439
O29 -0.00152 -0.00218 0.00475
O30 -0.00143 -0.00101 0.00613
O31 0.00001 0.00120 0.00516
O32 0.00000 0.00194 0.00432
O33 0.00229 0.00192 0.00847
O34 0.00170 0.00172 0.01053
O35 -0.00297 -0.00316 0.00860
O36 -0.00492 -0.00809 0.00756
Si1 0.00141 0.00662 -0.01396
Si2 -0.00103 -0.00751 -0.01099
Si3 0.00681 -0.00060 0.02841
Si4 -0.00079 -0.00031 -0.02275
Si5 0.02547 0.06011 0.00854
Si6 0.00094 0.00316 -0.01042
Si7 0.00074 0.00108 -0.01482
Si8 -0.00001 0.00015 -0.01344
Si9 -0.00243 -0.00060 -0.01252
Si10 -0.00092 -0.00242 -0.01573
Si11 -0.00024 -0.00209 -0.01175
Si12 0.00122 0.00018 -0.01490
Ge1 -0.00630 0.00459 0.04175
Ge2 -0.04602 -0.03346 0.58331
Ge3 -0.00422 -0.00047 0.00500
Ge4 0.00144 0.00100 -0.01585
Sn1 -0.01378 0.01876 -0.01769
Sn2 0.00138 -0.00101 -0.01121
Sn3 0.00117 0.00004 -0.00925
Sn4 -0.00031 -0.03357 -0.01779

Ge3 moved by 0.01500 0.00000 0.00001; energy -69521.076898
O1 -0.00142 0.00025 -0.00090
O2 0.16480 0.15009 0.01252
O3 0.06745 -0.10860 -0.03688
O4 0.00697 0.00259 0.00373
O5 0.07013 0.01286 -0.11519
O6 -0.00238 -0.00284 -0.00266
O7 0.15156 -0.04403 0.12093
O8 0.00109 0.00019 -0.00312
O9 -0.00210 -0.00009 -0.00594
O10 -0.00487 0.00441 0.00220
O11 0.00766 0.00290 0.00476
O12 -0.00514 -0.00082 0.00420
O13 0.00025 0.00984 0.00263
O14 -0.01520 0.00853 0.00306
O15 -0.01591 0.00298 0.01235
O16 0.00026 0.00000 -0.00172
O17 -0.00009 -0.00103 -0.00011
O18 -0.00333 -0.00222 0.01113
O19 0.00016 -0.00017 0.00072
O20 -0.00016 -0.00022 0.00034
O21 -0.00025 -0.00008 -0.00020
O22 0.00038 0.00000 0.00115
O23 -0.00052 0.00029 0.00164
O24 0.00010 -0.00001 -0.00009
O25 0.00042 -0.00047 -0.00013
O26 -0.00037 -0.00016 0.00016
O27 -0.00001 0.00068 0.00088
O28 -0.00012 0.00023 -0.00054
O29 0.00023 -0.00002 -0.00006
O30 0.00001 0.00029 0.00074
O31 -0.00006 -0.00032 0.00063
O32 0.00001 0.00048 0.00007
O33 0.00074 -0.00123 -0.00059
O34 -0.00088 0.00139 0.00251
O35 0.00061 -0.00028 0.00211
O36 0.00004 0.00060 -0.00088
Si1 -0.00341 -0.01210 -0.02488
Si2 0.13250 -0.01457 -0.02931
Si3 -0.00231 -0.01440 -0.01993
Si4 0.00319 0.00072 0.00470
Si5 0.00847 0.00045 0.00324
Si6 -0.00015 0.00002 0.00165
Si7 0.00000 -0.00041 -0.00283
Si8 0.00071 0.00046 -0.00035
Si9 -0.00132 -0.00003 -0.00116
Si10 -0.00024 -0.00009 -0.00243
Si11 0.00005 -0.00078 0.00018
Si12 0.00018 -0.00039 -0.00019
Ge1 0.00186 0.00518 0.00301
Ge2 -0.00599 -0.00441 0.00350
Ge3 -0.55892 0.00207 0.05034
Ge4 0.00047 0.00066 -0.00126
Sn1 0.00160 0.00099 0.00165
Sn2 -0.00363 -0.00114 -0.00497
Sn3 0.00786 0.00047 -0.00124
Sn4 -0.00100 0.00130 0.00088

Ge3 moved by -0.01500 0.00000 -0.00001; energy -69521.076897
O1 0.00125 -0.00027 0.00104
O2 -0.15483 -0.13844 -0.01193
O3 -0.06891 0.10727 0.03780
O4 -0.00604 -0.00265 -0.00430
O5 -0.06922 -0.01291 0.11811
O6 0.00250 0.00316 0.00326
O7 -0.16285 0.04881 -0.13218
O8 -0.00086 0.00031 0.00273
O9 0.00204 0.00137 0.00548
O10 0.00492 -0.00473 -0.00106
O11 -0.00779 -0.00378 -0.00255
O12 0.00414 0.00123 -0.00513
O13 0.00061 -0.00877 -0.00282
O14 0.01550 -0.00864 -0.00236
O15 0.01598 -0.00193 -0.01006
O16 -0.00063 -0.00146 -0.00074
O17 0.00035 0.00068 0.00055
O18 0.00151 0.00093 -0.00931
O19 -0.00009 0.00002 0.00008
O20 0.00018 -0.00006 -0.00072
O21 -0.00019 -0.00048 -0.00142
O22 0.00033 0.00002 -0.00018
O23 -0.00043 -0.00003 -0.00043
O24 0.00033 -0.00025 -0.00202
O25 0.00004 -0.00030 -0.00115
O26 0.00004 0.00002 -0.00089
O27 0.00017 0.00003 -0.00045
O28 -0.00043 0.00027 -0.00134
O29 0.00046 0.00016 -0.00100
O30 0.00001 -0.00009 -0.00026
O31 -0.00023 -0.00029 -0.00027
O32 0.00001 0.00035 -0.00066
O33 0.00057 -0.00157 -0.00210
O34 0.00041 0.00004 0.00020
O35 -0.00113 -0.00076 0.00091
O36 0.00025 0.00079 -0.00202
Si1 0.00431 0.01362 0.02125
Si2 -0.13125 0.01683 0.02803
Si3 0.00216 0.01298 0.02070
Si4 -0.00344 -0.00078 -0.00694
Si5 -0.00672 -0.00135 -0.00178
Si6 -0.00015 -0.00015 0.00388
Si7 -0.00052 0.00024 -0.00061
Si8 0.00105 -0.00012 0.00163
Si9 -0.00112 -0.00006 0.00095
Si10 0.00017 0.00034 0.00073
Si11 0.00003 -0.00061 0.00242
Si12 -0.00026 -0.00020 0.00218
Ge1 -0.00245 -0.00500 -0.00397
Ge2 0.00265 0.00338 -0.00353
Ge3 0.55957 -0.01880 -0.04018
Ge4 0.00028 0.00065 0.00130
Sn1 0.00088 0.00222 0.00269
Sn2 0.00467 0.00001 -0.00097
Sn3 -0.00706 -0.00184 -0.00218
Sn4 -0.00075 0.00056 0.00160

Ge3 moved by -0.00075 0.01498 0.00001; energy -69521.076716
O1 0.00224 -0.00420 0.00447
O2 0.14346 0.15870 0.00981
O3 -0.10486 0.27941 0.08230
O4 -0.00026 0.00406 -0.00212
O5 0.00976 0.03315 -0.02857
O6 -0.00247 -0.01502 0.00469
O7 -0.07447 0.05739 -0.03979
O8 -0.00341 -0.00916 0.00233
O9 0.00160 0.00372 0.01029
O10 0.00782 -0.02306 -0.00404
O11 -0.01240 -0.01865 -0.00803
O12 0.00181 0.00205 -0.00068
O13 0.00015 -0.00001 -0.00575
O14 0.00024 -0.03361 0.00699
O15 0.00135 0.00167 0.02956
O16 -0.00009 -0.00235 -0.00094
O17 -0.00065 0.00033 0.00218
O18 0.00849 0.00585 -0.02769
O19 0.00022 0.00021 0.00089
O20 -0.00007 -0.00018 0.00004
O21 -0.00022 -0.00021 -0.00060
O22 0.00102 -0.00063 0.00030
O23 -0.00053 0.00012 0.00092
O24 0.00016 -0.00005 -0.00041
O25 0.00034 -0.00050 -0.00041
O26 -0.00025 -0.00007 0.00000
O27 0.00000 0.00022 0.00070
O28 -0.00022 0.00042 -0.00066
O29 0.00035 0.00014 -0.00034
O30 -0.00058 -0.00110 0.00038
O31 -0.00012 0.00018 0.00020
O32 -0.00002 0.00050 -0.00006
O33 0.00106 -0.00183 -0.00109
O34 -0.00050 0.00319 0.00245
O35 -0.00281 -0.00399 0.00325
O36 0.00009 0.00068 -0.00143
Si1 -0.00303 0.05606 0.06675
Si2 0.01248 0.03667 -0.05353
Si3 -0.00469 -0.00781 0.01873
Si4 -0.00299 0.04591 -0.00095
Si5 0.00247 0.01327 -0.01784
Si6 -0.00013 -0.00030 0.00250
Si7 -0.00006 0.00221 -0.00305
Si8 0.00067 -0.00057 0.00007
Si9 -0.00123 0.00000 -0.00067
Si10 0.00023 0.00041 -0.00017
Si11 -0.00003 -0.00093 0.00058
Si12 -0.00007 -0.00031 0.00007
Ge1 -0.00002 -0.00925 -0.00644
Ge2 -0.00152 0.01268 0.00115
Ge3 0.02751 -0.57920 -0.03523
Ge4 0.00039 0.00078 -0.00050
Sn1 0.00105 0.00232 0.00237
Sn2 -0.00043 0.00654 -0.01034
Sn3 -0.00605 -0.01745 -0.00308
Sn4 -0.00078 0.00158 0.00040

Ge3 moved by 0.00075 -0.01498 -0.00001; energy -69521.076635
O1 -0.00239 0.00417 -0.00436
O2 -0.13403 -0.15351 -0.00912
O3 0.11565 -0.30069 -0.09104
O4 0.00118 -0.00409 0.00164
O5 -0.00893 -0.03228 0.02616
O6 0.00272 0.01533 -0.00414
O7 0.07399 -0.05888 0.03931
O8 0.00363 0.00964 -0.00282
O9 -0.00170 -0.00265 -0.01074
O10 -0.00776 0.02259 0.00518
O11 0.01235 0.01783 0.01033
O12 -0.00280 -0.00165 -0.00022
O13 0.00072 0.00117 0.00550
O14 0.00010 0.03364 -0.00623
O15 -0.00121 -0.00053 -0.02738
O16 -0.00028 0.00089 -0.00157
O17 0.00089 -0.00070 -0.00171
O18 -0.01041 -0.00717 0.02965
O19 -0.00014 -0.00037 -0.00010
O20 0.00009 -0.00009 -0.00042
O21 -0.00023 -0.00034 -0.00102
O22 -0.00030 0.00064 0.00067
O23 -0.00042 0.00014 0.00030
O24 0.00026 -0.00020 -0.00170
O25 0.00013 -0.00027 -0.00088
O26 -0.00008 -0.00007 -0.00073
O27 0.00015 0.00049 -0.00027
O28 -0.00033 0.00009 -0.00122
O29 0.00035 0.00000 -0.00072
O30 0.00061 0.00130 0.00010
O31 -0.00018 -0.00079 0.00015
O32 0.00003 0.00033 -0.00054
O33 0.00025 -0.00097 -0.00160
O34 0.00002 -0.00175 0.00025
O35 0.00228 0.00296 -0.00023
O36 0.00020 0.00073 -0.00146
Si1 0.00443 -0.05504 -0.07087
Si2 -0.01135 -0.03592 0.05306
Si3 0.00456 0.00614 -0.01809
Si4 0.00263 -0.04597 -0.00134
Si5 -0.00073 -0.01400 0.01945
Si6 -0.00017 0.00016 0.00302
Si7 -0.00045 -0.00238 -0.00041
Si8 0.00109 0.00091 0.00121
Si9 -0.00121 -0.00009 0.00046
Si10 -0.00029 -0.00015 -0.00154
Si11 0.00011 -0.00047 0.00202
Si12 -0.00001 -0.00028 0.00191
Ge1 -0.00058 0.00951 0.00536
Ge2 -0.00184 -0.01373 -0.00105
Ge3 -0.04985 0.59623 0.04907
Ge4 0.00036 0.00053 0.00054
Sn1 0.00144 0.00087 0.00198
Sn2 0.00151 -0.00772 0.00440
Sn3 0.00690 0.01615 -0.00027
Sn4 -0.00097 0.00030 0.00209

Ge3 moved by -0.00082 -0.00146 0.01491; energy -69521.076248
O1 0.00013 0.00262 0.00489
O2 -0.04020 -0.02291 0.05161
O3 -0.03261 0.07202 0.06595
O4 -0.01019 -0.00456 -0.01760
O5 -0.12788 -0.03616 0.34201
O6 -0.00213 0.00813 0.03470
O7 0.12099 -0.03956 0.13569
O8 -0.00484 -0.00018 0.00984
O9 -0.00417 0.01732 0.00222
O10 0.00481 -0.00288 0.00638
O11 -0.00541 -0.00636 0.00635
O12 0.00594 0.00343 -0.01639
O13 0.00268 -0.02716 -0.00677
O14 -0.00419 0.01826 0.00966
O15 -0.00136 0.00914 -0.00736
O16 -0.00230 -0.00258 -0.00488
O17 0.00432 0.00571 -0.00785
O18 0.00228 -0.00610 -0.00320
O19 -0.00303 0.00153 -0.00761
O20 0.00251 0.00097 -0.00792
O21 0.00022 -0.00303 -0.00943
O22 -0.00206 -0.00061 -0.00606
O23 0.00031 -0.00209 -0.01374
O24 0.00165 -0.00175 -0.01609
O25 -0.00265 0.00108 -0.00811
O26 0.00267 0.00139 -0.00818
O27 0.00082 -0.00250 -0.00829
O28 -0.00254 -0.00018 -0.00740
O29 0.00189 0.00115 -0.00700
O30 0.00160 0.00131 -0.00635
O31 -0.00025 -0.00224 -0.00576
O32 0.00000 -0.00091 -0.00600
O33 -0.00184 -0.00212 -0.01221
O34 -0.00386 0.00109 -0.00926
O35 0.00402 0.00374 -0.00624
O36 0.00272 0.00310 -0.00955
Si1 -0.00614 0.03553 0.00966
Si2 0.01192 -0.04450 -0.01049
Si3 -0.00787 0.03540 0.07769
Si4 0.00076 -0.00770 -0.03393
Si5 0.00561 -0.02044 -0.03448
Si6 -0.00085 -0.00082 0.01798
Si7 -0.00144 -0.00107 0.01264
Si8 0.00184 0.00021 0.01763
Si9 0.00018 -0.00029 0.01573
Si10 0.00120 0.00350 0.01633
Si11 0.00050 0.00148 0.01845
Si12 -0.00148 -0.00113 0.01989
Ge1 -0.00206 -0.01305 0.01718
Ge2 0.00600 0.01163 -0.00376
Ge3 0.08683 0.01801 -0.64836
Ge4 -0.00095 0.00015 0.01832
Sn1 -0.00004 0.00384 0.01101
Sn2 -0.00015 -0.00766 0.00717
Sn3 0.00050 0.00117 0.01177
Sn4 -0.00239 -0.00237 0.00952

Ge3 moved by 0.00082 0.00146 -0.01491; energy -69521.076397
O1 -0.00027 -0.00262 -0.00468
O2 0.03795 0.02073 -0.05009
O3 0.03219 -0.07102 -0.06266
O4 0.01101 0.00450 0.01688
O5 0.11483 0.03410 -0.31372
O6 0.00225 -0.00792 -0.03399
O7 -0.12922 0.04179 -0.13935
O8 0.00502 0.00066 -0.01017
O9 0.00397 -0.01596 -0.00253
O10 -0.00480 0.00253 -0.00533
O11 0.00531 0.00546 -0.00427
O12 -0.00692 -0.00301 0.01555
O13 -0.00178 0.02800 0.00651
O14 0.00441 -0.01832 -0.00902
O15 0.00136 -0.00817 0.00942
O16 0.00194 0.00112 0.00244
O17 -0.00407 -0.00605 0.00831
O18 -0.00416 0.00494 0.00497
O19 0.00311 -0.00169 0.00840
O20 -0.00249 -0.00124 0.00755
O21 -0.00066 0.00248 0.00781
O22 0.00278 0.00064 0.00703
O23 -0.00126 0.00235 0.01496
O24 -0.00122 0.00150 0.01398
O25 0.00311 -0.00186 0.00682
O26 -0.00299 -0.00153 0.00744
O27 -0.00066 0.00321 0.00871
O28 0.00198 0.00068 0.00552
O29 -0.00119 -0.00100 0.00594
O30 -0.00157 -0.00111 0.00683
O31 -0.00005 0.00163 0.00612
O32 0.00002 0.00174 0.00541
O33 0.00315 -0.00068 0.00952
O34 0.00341 0.00032 0.01197
O35 -0.00456 -0.00479 0.00925
O36 -0.00243 -0.00171 0.00666
Si1 0.00710 -0.03440 -0.01293
Si2 -0.01050 0.04564 0.01051
Si3 0.00708 -0.03674 -0.07591
Si4 -0.00101 0.00773 0.03183
Si5 -0.00384 0.01955 0.03562
Si6 0.00055 0.00069 -0.01246
Si7 0.00093 0.00090 -0.01608
Si8 -0.00008 0.00013 -0.01636
Si9 -0.00263 0.00021 -0.01595
Si10 -0.00126 -0.00325 -0.01803
Si11 -0.00042 -0.00288 -0.01586
Si12 0.00140 0.00055 -0.01791
Ge1 0.00158 0.01312 -0.01816
Ge2 -0.00929 -0.01257 0.00364
Ge3 -0.06351 -0.01721 0.62014
Ge4 0.00170 0.00116 -0.01828
Sn1 0.00251 -0.00062 -0.00666
Sn2 0.00120 0.00661 -0.01312
Sn3 0.00033 -0.00255 -0.01519
Sn4 0.00063 0.00423 -0.00704

Ge4 moved by 0.01500 0.00000 0.00001; energy -69521.076906
O1 0.00004 -0.00010 0.00042
O2 -0.00035 -0.00036 0.00089
O3 -0.00019 0.00065 0.00149
O4 0.00046 -0.00008 0.00033
O5 -0.00014 0.00029 0.00124
O6 -0.00008 0.00024 0.00129
O7 0.00008 -0.00017 0.00049
O8 -0.00012 0.00014 0.00031
O9 -0.00013 0.00092 0.00048
O10 0.00015 -0.00013 0.00102
O11 -0.00015 -0.00051 0.00161
O12 -0.00042 0.00041 -0.00003
O13 0.00053 0.00053 0.00032
O14 0.00009 -0.00003 0.00076
O15 0.00027 0.00060 0.00194
O16 -0.00072 -0.00017 -0.00004
O17 0.00097 0.00017 0.00082
O18 -0.00100 -0.00070 0.00154
O19 -0.00109 0.00038 -0.00081
O20 0.16546 0.15046 0.01154
O21 0.06743 -0.10911 -0.03747
O22 0.00742 0.00176 0.00483
O23 0.06900 0.01143 -0.11680
O24 -0.00227 -0.00263 -0.00397
O25 0.15247 -0.04311 0.12064
O26 0.00102 -0.00018 -0.00358
O27 -0.00243 -0.00076 -0.00460
O28 -0.00505 0.00479 0.00090
O29 0.00810 0.00315 0.00315
O30 -0.00443 -0.00110 0.00428
O31 0.00047 0.00930 0.00309
O32 -0.01558 0.00929 0.00263
O33 -0.01524 0.00107 0.01025
O34 0.00020 0.00152 0.00071
O35 -0.00061 -0.00167 0.00146
O36 -0.00223 -0.00082 0.00877
Si1 0.00049 0.00078 -0.00301
Si2 0.00051 0.00064 -0.00136
Si3 -0.00029 -0.00095 -0.00102
Si4 -0.00013 -0.00009 -0.00228
Si5 0.00116 -0.00047 -0.00046
Si6 -0.00478 -0.01254 -0.02014
Si7 0.00192 0.00546 0.00163
Si8 -0.00303 -0.00437 0.00431
Si9 0.13089 -0.01534 -0.02955
Si10 -0.00281 -0.01224 -0.02006
Si11 0.00381 -0.00013 0.00626
Si12 0.00622 0.00121 0.00447
Ge1 -0.00004 -0.00027 -0.00164
Ge2 -0.00183 -0.00026 -0.00106
Ge3 0.00001 -0.00045 -0.00147
Ge4 -0.55842 0.00176 0.04927
Sn1 0.00863 0.00277 0.00246
Sn2 0.00045 -0.00004 -0.00341
Sn3 0.00067 -0.00131 -0.00214
Sn4 -0.00533 0.00032 -0.00069

Ge4 moved by -0.01500 0.00000 -0.00001; energy -69521.076891
O1 -0.00019 0.00007 -0.00026
O2 0.00001 -0.00019 -0.00021
O3 -0.00013 0.00023 0.00019
O4 0.00041 0.00001 -0.00092
O5 -0.00001 -0.00007 -0.00081
O6 0.00021 -0.00003 -0.00073
O7 -0.00032 0.00004 -0.00057
O8 0.00033 0.00034 -0.00071
O9 0.00005 0.00030 -0.00082
O10 -0.00017 -0.00013 0.00013
O11 0.00008 -0.00037 0.00060
O12 -0.00051 0.00002 -0.00099
O13 0.00035 0.00047 -0.00053
O14 0.00008 -0.00015 -0.00004
O15 -0.00003 0.00042 0.00034
O16 0.00036 -0.00129 -0.00242
O17 -0.00071 -0.00052 -0.00036
O18 -0.00085 -0.00059 0.00034
O19 0.00114 -0.00052 0.00159
O20 -0.15511 -0.13854 -0.01204
O21 -0.06904 0.10640 0.03513
O22 -0.00664 -0.00174 -0.00385
O23 -0.06877 -0.01143 0.12031
O24 0.00268 0.00247 0.00188
O25 -0.16312 0.04714 -0.13317
O26 -0.00132 0.00006 0.00286
O27 0.00260 0.00152 0.00493
O28 0.00457 -0.00435 -0.00279
O29 -0.00746 -0.00300 -0.00420
O30 0.00439 0.00128 -0.00373
O31 -0.00078 -0.00984 -0.00271
O32 0.01572 -0.00840 -0.00325
O33 0.01638 -0.00383 -0.01291
O34 -0.00066 -0.00009 0.00200
O35 0.00009 0.00062 0.00153
O36 0.00255 0.00222 -0.01172
Si1 0.00046 0.00068 -0.00066
Si2 0.00071 0.00057 0.00089
Si3 0.00008 -0.00044 0.00190
Si4 -0.00012 0.00012 0.00017
Si5 0.00059 -0.00031 0.00187
Si6 0.00444 0.01248 0.02570
Si7 -0.00242 -0.00557 -0.00498
Si8 0.00478 0.00467 -0.00304
Si9 -0.13329 0.01632 0.02850
Si10 0.00279 0.01247 0.01826
Si11 -0.00373 -0.00134 -0.00378
Si12 -0.00630 -0.00191 -0.00245
Ge1 -0.00056 0.00039 0.00058
Ge2 -0.00150 -0.00074 0.00103
Ge3 -0.00018 -0.00048 0.00116
Ge4 0.55995 -0.01622 -0.03853
Sn1 -0.00615 0.00044 0.00188
Sn2 0.00061 -0.00109 -0.00254
Sn3 0.00013 -0.00005 -0.00128
Sn4 0.00356 0.00153 0.00318

Ge4 moved by -0.00075 0.01498 0.00001; energy -69521.076724
O1 0.00009 0.00025 0.00060
O2 -0.00024 -0.00031 0.00053
O3 -0.00015 0.00048 0.00101
O4 0.00107 -0.00054 -0.00049
O5 -0.00011 0.00010 0.00043
O6 0.00002 0.00017 0.00085
O7 -0.00003 -0.00017 0.00016
O8 0.00002 0.00022 0.00009
O9 -0.00012 0.00049 0.00018
O10 0.00005 0.00003 0.00083
O11 -0.00004 -0.00037 0.00127
O12 -0.00112 -0.00088 -0.00042
O13 0.00052 0.00090 -0.00008
O14 0.00007 -0.00001 0.00057
O15 0.00049 0.00010 0.00136
O16 -0.00075 0.00190 -0.00025
O17 -0.00229 -0.00360 0.00156
O18 -0.00100 -0.00067 0.00093
O19 0.00264 -0.00495 0.00441
O20 0.14355 0.15932 0.00933
O21 -0.10490 0.28050 0.07897
O22 -0.00036 0.00408 -0.00061
O23 0.00809 0.03316 -0.02740
O24 -0.00162 -0.01511 0.00329
O25 -0.07279 0.05610 -0.03940
O26 -0.00372 -0.00904 0.00244
O27 0.00181 0.00293 0.00985
O28 0.00756 -0.02293 -0.00538
O29 -0.01244 -0.01826 -0.00972
O30 0.00222 0.00184 0.00039
O31 -0.00026 -0.00041 -0.00467
O32 0.00036 -0.03272 0.00646
O33 0.00199 0.00035 0.02681
O34 -0.00008 -0.00101 0.00172
O35 -0.00111 0.00013 0.00358
O36 0.00966 0.00682 -0.03031
Si1 0.00048 0.00051 -0.00203
Si2 0.00060 0.00064 -0.00072
Si3 0.00010 -0.00053 0.00106
Si4 -0.00018 -0.00020 -0.00168
Si5 0.00082 -0.00036 0.00000
Si6 -0.00290 0.05647 0.07161
Si7 0.00024 -0.00917 -0.00822
Si8 0.00083 0.01309 0.00164
Si9 0.01081 0.03431 -0.05406
Si10 -0.00434 -0.00698 0.01491
Si11 -0.00331 0.04549 0.00137
Si12 0.00133 0.01372 -0.01704
Ge1 -0.00015 0.00207 -0.00141
Ge2 -0.00181 -0.00116 -0.00036
Ge3 -0.00008 -0.00034 -0.00057
Ge4 0.02646 -0.57924 -0.03303
Sn1 -0.00524 -0.01503 0.00140
Sn2 0.00064 -0.00002 -0.00382
Sn3 0.00026 0.00003 -0.00152
Sn4 -0.00166 0.00781 -0.00641

Ge4 moved by 0.00075 -0.01498 -0.00001; energy -69521.076608
O1 -0.00024 -0.00028 -0.00044
O2 -0.00011 -0.00024 0.00015
O3 -0.00017 0.00040 0.00068
O4 -0.00021 0.00047 -0.00010
O5 -0.00004 0.00012 0.00000
O6 0.00011 0.00004 -0.00028
O7 -0.00022 0.00003 -0.00024
O8 0.00019 0.00026 -0.00049
O9 0.00004 0.00072 -0.00052
O10 -0.00006 -0.00029 0.00033
O11 -0.00003 -0.00051 0.00094
O12 0.00018 0.00130 -0.00059
O13 0.00036 0.00010 -0.00013
O14 0.00011 -0.00017 0.00016
O15 -0.00025 0.00092 0.00092
O16 0.00036 -0.00335 -0.00222
O17 0.00255 0.00326 -0.00109
O18 -0.00085 -0.00061 0.00094
O19 -0.00257 0.00481 -0.00367
O20 -0.13377 -0.15388 -0.00971
O21 0.11557 -0.30349 -0.09090
O22 0.00114 -0.00404 0.00168
O23 -0.00805 -0.03227 0.02563
O24 0.00214 0.01495 -0.00541
O25 0.07314 -0.05826 0.03782
O26 0.00340 0.00891 -0.00326
O27 -0.00167 -0.00235 -0.00952
O28 -0.00805 0.02322 0.00349
O29 0.01317 0.01847 0.00876
O30 -0.00225 -0.00167 0.00020
O31 -0.00003 -0.00003 0.00500
O32 -0.00018 0.03376 -0.00702
O33 -0.00078 -0.00303 -0.02960
O34 -0.00039 0.00243 0.00094
O35 0.00058 -0.00120 -0.00056
O36 -0.00944 -0.00545 0.02751
Si1 0.00047 0.00094 -0.00164
Si2 0.00062 0.00057 0.00025
Si3 -0.00031 -0.00085 -0.00019
Si4 -0.00006 0.00023 -0.00043
Si5 0.00092 -0.00042 0.00141
Si6 0.00306 -0.05705 -0.06656
Si7 -0.00075 0.00916 0.00477
Si8 0.00090 -0.01282 -0.00024
Si9 -0.01334 -0.03486 0.05385
Si10 0.00435 0.00698 -0.01684
Si11 0.00328 -0.04697 0.00106
Si12 -0.00142 -0.01426 0.01923
Ge1 -0.00045 -0.00195 0.00034
Ge2 -0.00152 0.00017 0.00034
Ge3 -0.00009 -0.00059 0.00026
Ge4 -0.04800 0.59884 0.04710
Sn1 0.00777 0.01831 0.00301
Sn2 0.00042 -0.00108 -0.00213
Sn3 0.00055 -0.00141 -0.00189
Sn4 -0.00007 -0.00600 0.00891

Ge4 moved by -0.00082 -0.00146 0.01491; energy -69521.076172
O1 -0.00280 0.00122 -0.00759
O2 0.00233 0.00087 -0.00740
O3 0.00028 -0.00230 -0.00802
O4 -0.00208 -0.00090 -0.00674
O5 0.00081 -0.00229 -0.01365
O6 0.00183 -0.00170 -0.01455
O7 -0.00303 0.00143 -0.00755
O8 0.00292 0.00171 -0.00728
O9 0.00078 -0.00231 -0.00823
O10 -0.00236 -0.00063 -0.00608
O11 0.00156 0.00056 -0.00556
O12 0.00103 0.00132 -0.00680
O13 0.00029 -0.00124 -0.00560
O14 0.00000 -0.00135 -0.00543
O15 -0.00248 -0.00013 -0.00997
O16 -0.00342 -0.00029 -0.01128
O17 0.00438 0.00393 -0.00671
O18 0.00154 0.00167 -0.00737
O19 0.00112 0.00093 0.00560
O20 -0.04034 -0.02319 0.05151
O21 -0.03197 0.07041 0.06378
O22 -0.01127 -0.00203 -0.01753
O23 -0.12926 -0.03520 0.35346
O24 -0.00136 0.00756 0.03279
O25 0.12200 -0.03908 0.13534
O26 -0.00495 -0.00084 0.00929
O27 -0.00247 0.01713 0.00322
O28 0.00431 -0.00236 0.00469
O29 -0.00485 -0.00579 0.00463
O30 0.00700 0.00443 -0.01601
O31 0.00028 -0.02969 -0.00879
O32 -0.00453 0.01836 0.00873
O33 -0.00079 0.00719 -0.01026
O34 -0.00245 -0.00192 -0.00258
O35 0.00404 0.00646 -0.00778
O36 0.00330 -0.00466 -0.00521
Si1 -0.00028 -0.00002 0.01382
Si2 0.00205 0.00027 0.01586
Si3 0.00122 0.00284 0.01632
Si4 0.00041 0.00225 0.01636
Si5 -0.00144 -0.00079 0.01824
Si6 -0.00665 0.03403 0.01348
Si7 -0.00194 -0.01653 0.01511
Si8 0.00822 0.01618 -0.00183
Si9 0.00976 -0.04475 -0.00983
Si10 -0.00596 0.03297 0.07948
Si11 0.00112 -0.00798 -0.03109
Si12 0.00344 -0.02002 -0.03397
Ge1 -0.00132 -0.00045 0.01314
Ge2 -0.00096 -0.00061 0.01596
Ge3 -0.00137 -0.00106 0.01814
Ge4 0.08615 0.02131 -0.65835
Sn1 0.00163 0.00356 0.01564
Sn2 -0.00069 -0.00397 0.00575
Sn3 -0.00094 0.00174 0.00691
Sn4 -0.00186 -0.00627 0.01179

Ge4 moved by 0.00082 0.00146 -0.01491; energy -69521.076325
O1 0.00266 -0.00125 0.00775
O2 -0.00267 -0.00141 0.00808
O3 -0.00060 0.00318 0.00971
O4 0.00296 0.00085 0.00615
O5 -0.00096 0.00251 0.01409
O6 -0.00169 0.00191 0.01511
O7 0.00278 -0.00157 0.00746
O8 -0.00271 -0.00123 0.00688
O9 -0.00087 0.00353 0.00789
O10 0.00234 0.00037 0.00724
O11 -0.00163 -0.00144 0.00776
O12 -0.00196 -0.00090 0.00578
O13 0.00058 0.00224 0.00539
O14 0.00017 0.00117 0.00616
O15 0.00273 0.00114 0.01225
O16 0.00307 -0.00119 0.00882
O17 -0.00413 -0.00429 0.00717
O18 -0.00340 -0.00296 0.00924
O19 -0.00103 -0.00107 -0.00475
O20 0.03847 0.02129 -0.05102
O21 0.03139 -0.07071 -0.06377
O22 0.01192 0.00207 0.01837
O23 0.11537 0.03320 -0.32353
O24 0.00178 -0.00782 -0.03476
O25 -0.12957 0.04062 -0.14026
O26 0.00460 0.00069 -0.00995
O27 0.00255 -0.01630 -0.00276
O28 -0.00484 0.00277 -0.00668
O29 0.00552 0.00593 -0.00581
O30 -0.00704 -0.00423 0.01666
O31 -0.00055 0.02892 0.00909
O32 0.00459 -0.01742 -0.00941
O33 0.00185 -0.01003 0.00736
O34 0.00198 0.00333 0.00532
O35 -0.00458 -0.00749 0.01078
O36 -0.00303 0.00618 0.00222
Si1 0.00122 0.00147 -0.01749
Si2 -0.00083 0.00094 -0.01632
Si3 -0.00144 -0.00423 -0.01544
Si4 -0.00066 -0.00223 -0.01848
Si5 0.00318 0.00001 -0.01683
Si6 0.00635 -0.03448 -0.00756
Si7 0.00156 0.01630 -0.01849
Si8 -0.00641 -0.01575 0.00301
Si9 -0.01201 0.04460 0.01011
Si10 0.00532 -0.03270 -0.08029
Si11 -0.00105 0.00660 0.03370
Si12 -0.00350 0.01933 0.03570
Ge1 0.00072 0.00056 -0.01420
Ge2 -0.00238 -0.00039 -0.01599
Ge3 0.00120 0.00014 -0.01845
Ge4 -0.06178 -0.01836 0.62962
Sn1 0.00088 -0.00036 -0.01129
Sn2 0.00173 0.00284 -0.01170
Sn3 0.00174 -0.00309 -0.01033
Sn4 0.00011 0.00821 -0.00932

Sn1 moved by 0.01500 0.00000 0.00001; energy -69521.079491
O1 -0.00536 0.00002 -0.00008
O2 -0.00039 -0.00046 0.00074
O3 -0.00024 0.00077 0.00118
O4 0.00685 0.00217 0.00211
O5 0.00010 0.00036 0.00213
O6 0.00061 0.00052 0.00021
O7 0.00004 -0.00018 0.00036
O8 0.00256 0.00056 -0.00478
O9 0.00032 0.00237 0.00042
O10 0.00000 -0.00006 0.00059
O11 0.00000 -0.00041 0.00112
O12 -0.00228 0.00222 0.00167
O13 -0.00477 -0.00352 -0.00055
O14 0.00009 -0.00033 0.00041
O15 0.00020 0.00047 0.00145
O16 0.04657 -0.02567 0.01805
O17 0.00090 0.00140 0.00090
O18 -0.00098 -0.00066 0.00108
O19 0.00014 -0.00018 0.00068
O20 -0.00022 0.00031 0.00027
O21 -0.00358 0.00170 0.00813
O22 0.00030 0.00003 0.00050
O23 -0.00118 0.00096 -0.00003
O24 0.00092 0.00005 -0.00067
O25 -0.00122 -0.00287 -0.00649
O26 -0.00026 -0.00022 -0.00002
O27 0.00011 0.00060 0.00061
O28 0.00287 -0.00673 0.00464
O29 -0.00599 0.00191 -0.00284
O30 0.00009 0.00012 0.00028
O31 -0.00017 -0.00046 0.00022
O32 0.00240 0.00054 0.00121
O33 0.02348 -0.01660 -0.01469
O34 -0.00017 0.00069 0.00164
O35 -0.00033 -0.00055 0.00168
O36 0.10960 0.06425 -0.05059
Si1 0.00047 0.00050 -0.00212
Si2 0.00059 0.00096 -0.00071
Si3 0.00274 0.00259 0.00026
Si4 -0.00022 0.00012 -0.00085
Si5 -0.00242 -0.00242 -0.00014
Si6 0.02180 0.01280 -0.01463
Si7 -0.00026 -0.00033 -0.00210
Si8 0.00096 0.00047 0.00015
Si9 -0.00958 0.00550 -0.00136
Si10 -0.00007 0.00037 -0.00070
Si11 -0.00699 -0.00238 0.00229
Si12 -0.00010 -0.00025 0.00004
Ge1 -0.00439 -0.00621 -0.00322
Ge2 0.01535 0.00403 0.01648
Ge3 0.00027 -0.00064 -0.00143
Ge4 0.00779 -0.00546 0.00023
Sn1 -0.21316 -0.01403 0.04616
Sn2 0.00053 -0.00053 -0.00318
Sn3 0.00039 -0.00067 -0.00192
Sn4 0.01529 -0.01756 -0.00480

Sn1 moved by -0.01500 0.00000 -0.00001; energy -69521.079407
O1 0.00516 -0.00004 0.00020
O2 0.00004 -0.00008 -0.00007
O3 -0.00008 0.00010 0.00050
O4 -0.00606 -0.00239 -0.00282
O5 -0.00028 -0.00013 -0.00170
O6 -0.00048 -0.00032 0.00035
O7 -0.00028 0.00005 -0.00044
O8 -0.00239 -0.00009 0.00440
O9 -0.00038 -0.00116 -0.00076
O10 -0.00002 -0.00020 0.00057
O11 -0.00007 -0.00047 0.00108
O12 0.00135 -0.00175 -0.00262
O13 0.00560 0.00452 0.00041
O14 0.00009 0.00015 0.00031
O15 0.00004 0.00054 0.00083
O16 -0.04952 0.02641 -0.02245
O17 -0.00071 -0.00178 -0.00038
O18 -0.00088 -0.00063 0.00080
O19 -0.00007 0.00002 0.00011
O20 0.00023 -0.00061 -0.00056
O21 0.00315 -0.00227 -0.00981
O22 0.00041 -0.00001 0.00047
O23 0.00022 -0.00070 0.00123
O24 -0.00049 -0.00030 -0.00146
O25 0.00179 0.00201 0.00514
O26 -0.00006 0.00008 -0.00071
O27 0.00005 0.00011 -0.00018
O28 -0.00346 0.00732 -0.00658
O29 0.00667 -0.00174 0.00176
O30 -0.00006 0.00008 0.00020
O31 -0.00012 -0.00015 0.00013
O32 -0.00234 0.00036 -0.00177
O33 -0.02228 0.01428 0.01237
O34 -0.00029 0.00074 0.00107
O35 -0.00019 -0.00049 0.00133
O36 -0.11582 -0.06822 0.05156
Si1 0.00048 0.00095 -0.00155
Si2 0.00063 0.00024 0.00025
Si3 -0.00275 -0.00408 0.00053
Si4 -0.00003 -0.00010 -0.00126
Si5 0.00415 0.00164 0.00156
Si6 -0.02219 -0.01317 0.02037
Si7 -0.00026 0.00016 -0.00134
Si8 0.00080 -0.00014 0.00113
Si9 0.00690 -0.00562 0.00083
Si10 0.00001 -0.00011 -0.00101
Si11 0.00707 0.00092 0.00034
Si12 0.00002 -0.00034 0.00195
Ge1 0.00364 0.00643 0.00213
Ge2 -0.01863 -0.00485 -0.01667
Ge3 -0.00044 -0.00029 0.00112
Ge4 -0.00699 0.00683 -0.00014
Sn1 0.22503 0.01993 -0.04378
Sn2 0.00053 -0.00060 -0.00277
Sn3 0.00041 -0.00069 -0.00149
Sn4 -0.01685 0.01962 0.00731

Sn1 moved by -0.00075 0.01498 0.00001; energy -69521.080034
O1 0.00507 -0.00199 0.00607
O2 0.00019 0.00018 -0.00030
O3 0.00001 -0.00034 0.00064
O4 -0.00175 -0.00805 -0.00755
O5 -0.00160 -0.00065 -0.00396
O6 -0.00027 -0.00060 0.00322
O7 -0.00028 0.00010 -0.00049
O8 -0.00188 -0.00055 0.00566
O9 0.00091 -0.00663 -0.00149
O10 0.00031 -0.00019 0.00124
O11 -0.00035 -0.00062 0.00168
O12 -0.00307 -0.00522 -0.00213
O13 0.00179 0.01193 0.00024
O14 0.00015 0.00086 0.00079
O15 0.00020 0.00063 0.00122
O16 -0.02851 0.03250 -0.01531
O17 -0.00469 -0.01643 0.00588
O18 -0.00110 -0.00096 0.00127
O19 0.00049 -0.00052 0.00145
O20 0.00276 0.00322 -0.01044
O21 -0.00177 0.00774 0.01396
O22 0.00027 0.00026 0.00040
O23 -0.00066 0.00192 0.00006
O24 -0.00026 -0.00168 0.00375
O25 -0.00818 0.00800 -0.00559
O26 -0.00080 -0.00096 0.00060
O27 -0.00003 0.00123 0.00144
O28 0.00302 -0.01290 0.00546
O29 -0.00352 -0.00996 0.00831
O30 0.00018 0.00026 0.00031
O31 -0.00020 -0.00076 0.00007
O32 -0.00264 -0.01402 -0.00488
O33 -0.01382 0.02619 0.01064
O34 -0.00013 0.00063 0.00196
O35 -0.00038 -0.00047 0.00191
O36 0.05885 0.04891 -0.02419
Si1 0.00060 0.00149 -0.00238
Si2 0.00036 -0.00048 -0.00021
Si3 0.01094 -0.00457 0.01323
Si4 0.00001 -0.00086 -0.00348
Si5 0.00020 0.00653 -0.00469
Si6 0.00852 0.02220 -0.03438
Si7 -0.00020 -0.00095 -0.00260
Si8 0.00089 0.00138 -0.00023
Si9 0.01449 0.00618 0.03733
Si10 -0.00028 0.00014 -0.00032
Si11 -0.00029 0.01811 -0.01034
Si12 0.00053 0.00013 -0.00282
Ge1 -0.00288 0.02657 0.00006
Ge2 -0.00998 -0.01317 -0.01961
Ge3 -0.00072 0.00024 0.00217
Ge4 0.00116 -0.01566 0.00039
Sn1 -0.00163 -0.14338 0.03229
Sn2 0.00059 -0.00075 -0.00339
Sn3 0.00044 -0.00042 -0.00198
Sn4 -0.02105 0.03621 -0.00089

Sn1 moved by 0.00075 -0.01498 -0.00001; energy -69521.080001
O1 -0.00527 0.00204 -0.00600
O2 -0.00054 -0.00073 0.00100
O3 -0.00033 0.00123 0.00106
O4 0.00268 0.00797 0.00706
O5 0.00147 0.00087 0.00445
O6 0.00040 0.00083 -0.00266
O7 0.00004 -0.00024 0.00042
O8 0.00210 0.00104 -0.00607
O9 -0.00101 0.00791 0.00120
O10 -0.00032 -0.00006 -0.00008
O11 0.00028 -0.00026 0.00052
O12 0.00214 0.00562 0.00114
O13 -0.00089 -0.01101 -0.00045
O14 0.00003 -0.00104 -0.00007
O15 0.00004 0.00038 0.00108
O16 0.02645 -0.03302 0.01167
O17 0.00504 0.01612 -0.00540
O18 -0.00075 -0.00034 0.00062
O19 -0.00041 0.00037 -0.00065
O20 -0.00272 -0.00348 0.01004
O21 0.00132 -0.00832 -0.01553
O22 0.00044 -0.00023 0.00058
O23 -0.00029 -0.00165 0.00119
O24 0.00069 0.00142 -0.00587
O25 0.00861 -0.00871 0.00433
O26 0.00047 0.00082 -0.00132
O27 0.00018 -0.00053 -0.00100
O28 -0.00355 0.01338 -0.00735
O29 0.00411 0.01003 -0.00935
O30 -0.00016 -0.00006 0.00018
O31 -0.00010 0.00016 0.00029
O32 0.00267 0.01486 0.00427
O33 0.01402 -0.02676 -0.01129
O34 -0.00034 0.00080 0.00076
O35 -0.00015 -0.00057 0.00112
O36 -0.06128 -0.04850 0.02272
Si1 0.00035 -0.00004 -0.00131
Si2 0.00087 0.00170 -0.00027
Si3 -0.01128 0.00330 -0.01245
Si4 -0.00025 0.00089 0.00137
Si5 0.00159 -0.00739 0.00611
Si6 -0.00890 -0.02216 0.03990
Si7 -0.00031 0.00079 -0.00087
Si8 0.00087 -0.00105 0.00149
Si9 -0.01690 -0.00630 -0.03734
Si10 0.00021 0.00010 -0.00141
Si11 0.00037 -0.01953 0.01302
Si12 -0.00062 -0.00071 0.00480
Ge1 0.00236 -0.02662 -0.00131
Ge2 0.00662 0.01218 0.01974
Ge3 0.00055 -0.00117 -0.00252
Ge4 -0.00044 0.01695 -0.00041
Sn1 0.01023 0.14416 -0.03055
Sn2 0.00047 -0.00037 -0.00257
Sn3 0.00037 -0.00093 -0.00144
Sn4 0.01878 -0.03413 0.00343

Sn1 moved by -0.00082 -0.00146 0.01491; energy -69521.080099
O1 -0.00306 0.00423 -0.00337
O2 0.00088 -0.00007 -0.00357
O3 0.00005 -0.00075 -0.00331
O4 0.00077 -0.00911 0.00121
O5 -0.00051 -0.00192 -0.00544
O6 0.00106 -0.00008 -0.00720
O7 -0.00150 0.00054 -0.00372
O8 0.00190 0.00340 -0.00579
O9 0.00007 0.00201 0.00058
O10 -0.00128 -0.00032 -0.00291
O11 0.00085 0.00018 -0.00226
O12 -0.00107 -0.00384 0.00414
O13 -0.00091 -0.00409 -0.00216
O14 0.00001 -0.00085 -0.00275
O15 -0.00130 0.00014 -0.00457
O16 0.01958 -0.00723 0.03199
O17 -0.00319 -0.00206 0.01093
O18 0.00061 0.00102 -0.00322
O19 -0.00142 0.00068 -0.00339
O20 0.00096 -0.00153 -0.00415
O21 0.00185 0.00115 -0.00620
O22 -0.00098 -0.00015 -0.00309
O23 -0.00008 -0.00126 -0.00810
O24 0.00105 0.00013 -0.00667
O25 -0.00434 -0.00212 -0.00299
O26 0.00114 0.00063 -0.00403
O27 0.00038 -0.00080 -0.00426
O28 -0.00057 0.00797 -0.00116
O29 0.00245 0.00342 0.00025
O30 0.00098 0.00079 -0.00353
O31 -0.00023 -0.00166 -0.00290
O32 -0.00252 -0.00398 -0.00155
O33 -0.00395 0.00662 0.03531
O34 -0.00152 0.00019 -0.00413
O35 0.00148 0.00124 -0.00284
O36 -0.06479 -0.04192 0.04412
Si1 0.00006 0.00001 0.00591
Si2 0.00128 0.00082 0.00815
Si3 0.00665 0.00975 0.00270
Si4 0.00011 0.00102 0.00803
Si5 -0.00094 -0.00745 0.01007
Si6 -0.01294 -0.02064 0.01527
Si7 -0.00092 -0.00096 0.00634
Si8 0.00149 0.00047 0.00896
Si9 0.00134 0.01722 0.01638
Si10 0.00056 0.00229 0.00898
Si11 -0.00022 -0.00309 0.00446
Si12 -0.00049 -0.00122 0.00974
Ge1 -0.00395 0.01048 -0.01256
Ge2 0.00905 -0.00587 0.02081
Ge3 -0.00057 -0.00036 0.00850
Ge4 0.00014 0.00183 0.01338
Sn1 0.06191 0.04973 -0.12695
Sn2 0.00011 -0.00084 0.00202
Sn3 0.00004 -0.00086 0.00319
Sn4 -0.00552 -0.00298 -0.03263

Sn1 moved by 0.00082 0.00146 -0.01491; energy -69521.080044
O1 0.00286 -0.00426 0.00345
O2 -0.00123 -0.00047 0.00427
O3 -0.00038 0.00163 0.00501
O4 0.00009 0.00913 -0.00187
O5 0.00037 0.00216 0.00590
O6 -0.00093 0.00029 0.00779
O7 0.00126 -0.00067 0.00365
O8 -0.00168 -0.00297 0.00541
O9 -0.00016 -0.00080 -0.00094
O10 0.00127 0.00006 0.00409
O11 -0.00092 -0.00107 0.00448
O12 0.00014 0.00431 -0.00522
O13 0.00182 0.00508 0.00190
O14 0.00016 0.00067 0.00349
O15 0.00154 0.00088 0.00688
O16 -0.02122 0.00669 -0.03516
O17 0.00349 0.00175 -0.01054
O18 -0.00247 -0.00232 0.00511
O19 0.00150 -0.00084 0.00421
O20 -0.00094 0.00122 0.00381
O21 -0.00226 -0.00165 0.00464
O22 0.00170 0.00018 0.00407
O23 -0.00087 0.00151 0.00934
O24 -0.00063 -0.00037 0.00463
O25 0.00476 0.00139 0.00184
O26 -0.00147 -0.00078 0.00333
O27 -0.00022 0.00152 0.00471
O28 0.00005 -0.00747 -0.00066
O29 -0.00178 -0.00342 -0.00115
O30 -0.00096 -0.00059 0.00403
O31 -0.00006 0.00104 0.00327
O32 0.00256 0.00477 0.00099
O33 0.00467 -0.00805 -0.03710
O34 0.00106 0.00123 0.00687
O35 -0.00201 -0.00228 0.00587
O36 0.06281 0.04183 -0.04697
Si1 0.00089 0.00144 -0.00961
Si2 -0.00005 0.00038 -0.00866
Si3 -0.00695 -0.01122 -0.00181
Si4 -0.00035 -0.00100 -0.01018
Si5 0.00271 0.00675 -0.00870
Si6 0.01240 0.02036 -0.01003
Si7 0.00041 0.00079 -0.00982
Si8 0.00027 -0.00012 -0.00772
Si9 -0.00385 -0.01692 -0.01651
Si10 -0.00062 -0.00204 -0.01072
Si11 0.00034 0.00168 -0.00197
Si12 0.00042 0.00063 -0.00782
Ge1 0.00340 -0.01047 0.01166
Ge2 -0.01260 0.00509 -0.02087
Ge3 0.00039 -0.00058 -0.00884
Ge4 0.00062 -0.00051 -0.01333
Sn1 -0.05486 -0.04753 0.13090
Sn2 0.00095 -0.00028 -0.00800
Sn3 0.00077 -0.00050 -0.00662
Sn4 0.00380 0.00471 0.03520

Sn2 moved by 0.01500 0.00000 0.00001; energy -69521.079419
O1 0.00010 -0.00009 0.00065
O2 0.00136 -0.00055 -0.00544
O3 0.00065 0.00186 0.00128
O4 0.00053 0.00004 -0.00014
O5 0.00029 0.00040 0.00066
O6 -0.00011 0.00027 0.00247
O7 -0.00601 -0.00073 0.00060
O8 -0.00016 0.00004 0.00032
O9 -0.00016 0.00099 0.00031
O10 0.00672 0.00249 0.00264
O11 -0.00161 0.00210 0.00324
O12 -0.00049 0.00020 -0.00031
O13 0.00046 0.00036 0.00009
O14 -0.00670 -0.00399 -0.00113
O15 0.04489 -0.02340 0.01991
O16 -0.00007 -0.00074 -0.00073
O17 0.00000 -0.00026 0.00053
O18 0.00024 0.00144 0.00068
O19 -0.00119 -0.00192 -0.00416
O20 -0.00011 -0.00028 0.00029
O21 -0.00019 -0.00005 -0.00030
O22 0.00370 -0.00748 0.00621
O23 0.00025 0.00026 0.00100
O24 -0.00050 0.00085 -0.00104
O25 0.00037 -0.00050 -0.00026
O26 -0.00026 0.00095 -0.00029
O27 -0.00413 0.00271 0.00906
O28 -0.00024 0.00030 -0.00075
O29 0.00036 0.00007 -0.00032
O30 -0.00683 0.00194 -0.00259
O31 0.00170 0.00004 0.00145
O32 -0.00002 0.00037 -0.00011
O33 0.00079 -0.00141 -0.00082
O34 0.02217 -0.01676 -0.01215
O35 0.12057 0.06235 -0.05464
O36 0.00001 0.00058 -0.00109
Si1 -0.00451 -0.00587 -0.00355
Si2 0.02190 0.00461 0.01857
Si3 -0.00025 -0.00072 0.00012
Si4 0.00428 0.00304 -0.00107
Si5 0.00135 -0.00059 -0.00089
Si6 -0.00013 -0.00023 0.00206
Si7 0.02396 0.01338 -0.01891
Si8 -0.00520 0.00436 0.00070
Si9 -0.00119 0.00019 -0.00089
Si10 -0.00783 -0.00146 0.00064
Si11 -0.00002 -0.00064 0.00095
Si12 0.00649 -0.00670 0.00072
Ge1 -0.00025 -0.00011 -0.00109
Ge2 -0.00170 -0.00022 -0.00085
Ge3 -0.00423 -0.00163 -0.00119
Ge4 0.00030 0.00076 -0.00120
Sn1 0.00124 0.00167 0.00175
Sn2 -0.22520 -0.01223 0.04630
Sn3 0.01548 -0.02102 -0.00812
Sn4 -0.00085 0.00095 0.00082

Sn2 moved by -0.01500 0.00000 -0.00001; energy -69521.079453
O1 -0.00024 0.00006 -0.00048
O2 -0.00167 0.00002 0.00611
O3 -0.00099 -0.00097 0.00042
O4 0.00034 -0.00010 -0.00044
O5 -0.00044 -0.00017 -0.00021
O6 0.00027 -0.00008 -0.00189
O7 0.00581 0.00061 -0.00065
O8 0.00036 0.00044 -0.00071
O9 0.00008 0.00023 -0.00064
O10 -0.00662 -0.00257 -0.00133
O11 0.00152 -0.00304 -0.00109
O12 -0.00044 0.00023 -0.00070
O13 0.00042 0.00065 -0.00030
O14 0.00693 0.00380 0.00176
O15 -0.04224 0.02236 -0.01576
O16 -0.00029 -0.00073 -0.00173
O17 0.00025 -0.00009 -0.00006
O18 -0.00203 -0.00271 0.00116
O19 0.00117 0.00182 0.00497
O20 0.00013 0.00000 -0.00066
O21 -0.00026 -0.00049 -0.00131
O22 -0.00295 0.00741 -0.00517
O23 -0.00120 -0.00001 0.00025
O24 0.00093 -0.00109 -0.00105
O25 0.00009 -0.00027 -0.00102
O26 -0.00003 -0.00105 -0.00052
O27 0.00427 -0.00197 -0.00855
O28 -0.00031 0.00021 -0.00112
O29 0.00034 0.00008 -0.00074
O30 0.00686 -0.00176 0.00311
O31 -0.00204 -0.00074 -0.00114
O32 0.00004 0.00046 -0.00048
O33 0.00053 -0.00140 -0.00185
O34 -0.02259 0.01780 0.01459
O35 -0.11384 -0.05822 0.05337
O36 0.00028 0.00081 -0.00179
Si1 0.00563 0.00721 -0.00012
Si2 -0.02076 -0.00365 -0.01888
Si3 0.00004 -0.00067 0.00074
Si4 -0.00474 -0.00286 -0.00097
Si5 0.00039 -0.00018 0.00229
Si6 -0.00017 0.00009 0.00345
Si7 -0.02434 -0.01330 0.01517
Si8 0.00715 -0.00398 0.00089
Si9 -0.00125 -0.00027 0.00066
Si10 0.00776 0.00179 -0.00241
Si11 0.00010 -0.00076 0.00164
Si12 -0.00661 0.00602 0.00119
Ge1 -0.00035 0.00023 0.00002
Ge2 -0.00163 -0.00077 0.00081
Ge3 0.00407 0.00073 0.00085
Ge4 0.00045 0.00055 0.00121
Sn1 0.00124 0.00155 0.00258
Sn2 0.21639 0.00836 -0.04978
Sn3 -0.01490 0.01949 0.00467
Sn4 -0.00090 0.00091 0.00165

Sn2 moved by -0.00075 0.01498 0.00001; energy -69521.080014
O1 -0.00024 0.00007 -0.00069
O2 -0.00149 -0.00013 0.00740
O3 0.00047 -0.00753 -0.00099
O4 0.00069 -0.00003 0.00031
O5 -0.00016 -0.00042 0.00290
O6 -0.00104 -0.00068 -0.00489
O7 0.00566 -0.00124 0.00605
O8 0.00057 0.00071 -0.00102
O9 0.00022 -0.00034 -0.00052
O10 -0.00230 -0.00966 -0.00674
O11 -0.00221 -0.00636 -0.00038
O12 -0.00076 0.00008 0.00004
O13 0.00045 0.00147 0.00021
O14 0.00227 0.01278 0.00087
O15 -0.02296 0.03277 -0.00985
O16 -0.00013 -0.00064 -0.00133
O17 -0.00001 -0.00042 0.00042
O18 -0.00642 -0.01926 0.00851
O19 -0.00853 0.00772 -0.00588
O20 -0.00058 -0.00104 0.00062
O21 -0.00031 0.00054 0.00024
O22 0.00382 -0.01280 0.00685
O23 -0.00077 -0.00138 0.00526
O24 0.00022 0.00198 -0.00215
O25 0.00064 -0.00080 0.00021
O26 0.00391 0.00440 -0.01073
O27 -0.00217 0.00931 0.01416
O28 -0.00042 0.00050 -0.00114
O29 0.00056 0.00027 -0.00061
O30 -0.00323 -0.00989 0.00878
O31 -0.00271 -0.01617 -0.00496
O32 -0.00010 -0.00011 -0.00049
O33 0.00075 -0.00152 -0.00091
O34 -0.01454 0.03270 0.01423
O35 0.05537 0.04114 -0.02021
O36 0.00010 0.00080 -0.00118
Si1 -0.00266 0.03109 -0.00240
Si2 -0.01071 -0.01476 -0.02165
Si3 0.00001 -0.00178 -0.00167
Si4 0.01103 -0.00362 0.01340
Si5 -0.00019 0.00051 0.00386
Si6 -0.00020 -0.00093 0.00215
Si7 0.00811 0.01999 -0.03712
Si8 0.01417 0.00656 0.03988
Si9 -0.00121 0.00112 -0.00067
Si10 -0.00045 0.01986 -0.01341
Si11 -0.00015 -0.00058 0.00234
Si12 0.00083 -0.01784 0.00142
Ge1 -0.00020 0.00082 -0.00093
Ge2 -0.00188 -0.00158 0.00037
Ge3 -0.00048 0.00675 -0.00661
Ge4 0.00091 0.00121 -0.00326
Sn1 0.00128 0.00142 0.00190
Sn2 -0.00138 -0.14270 0.02330
Sn3 -0.02060 0.03644 -0.00438
Sn4 -0.00084 0.00120 0.00111

Sn2 moved by 0.00075 -0.01498 -0.00001; energy -69521.080013
O1 0.00010 -0.00010 0.00084
O2 0.00114 -0.00043 -0.00669
O3 -0.00077 0.00832 0.00261
O4 0.00018 -0.00003 -0.00089
O5 0.00002 0.00064 -0.00245
O6 0.00115 0.00090 0.00539
O7 -0.00585 0.00101 -0.00602
O8 -0.00036 -0.00023 0.00061
O9 -0.00030 0.00155 0.00018
O10 0.00222 0.00943 0.00779
O11 0.00215 0.00550 0.00257
O12 -0.00018 0.00035 -0.00106
O13 0.00043 -0.00046 -0.00042
O14 -0.00212 -0.01285 -0.00013
O15 0.02487 -0.03278 0.01335
O16 -0.00024 -0.00082 -0.00114
O17 0.00026 0.00007 0.00005
O18 0.00445 0.01790 -0.00663
O19 0.00865 -0.00794 0.00666
O20 0.00060 0.00076 -0.00099
O21 -0.00014 -0.00109 -0.00186
O22 -0.00314 0.01286 -0.00587
O23 -0.00018 0.00165 -0.00402
O24 0.00020 -0.00224 0.00002
O25 -0.00017 0.00003 -0.00150
O26 -0.00426 -0.00455 0.01004
O27 0.00234 -0.00858 -0.01379
O28 -0.00013 0.00001 -0.00075
O29 0.00013 -0.00012 -0.00045
O30 0.00337 0.01018 -0.00830
O31 0.00240 0.01554 0.00533
O32 0.00012 0.00094 -0.00011
O33 0.00056 -0.00129 -0.00177
O34 0.01525 -0.03396 -0.01390
O35 -0.05382 -0.04169 0.02210
O36 0.00019 0.00060 -0.00171
Si1 0.00351 -0.02942 -0.00108
Si2 0.01195 0.01595 0.02099
Si3 -0.00022 0.00039 0.00253
Si4 -0.01113 0.00348 -0.01540
Si5 0.00192 -0.00129 -0.00241
Si6 -0.00010 0.00080 0.00337
Si7 -0.00859 -0.02040 0.03369
Si8 -0.01242 -0.00620 -0.03881
Si9 -0.00123 -0.00120 0.00046
Si10 0.00040 -0.01958 0.01160
Si11 0.00023 -0.00081 0.00027
Si12 -0.00089 0.01729 0.00060
Ge1 -0.00040 -0.00069 -0.00013
Ge2 -0.00145 0.00057 -0.00039
Ge3 0.00026 -0.00757 0.00629
Ge4 -0.00016 0.00010 0.00329
Sn1 0.00120 0.00180 0.00245
Sn2 -0.00307 0.14509 -0.02670
Sn3 0.02194 -0.03803 0.00090
Sn4 -0.00090 0.00067 0.00138

Sn2 moved by -0.00082 -0.00146 0.01491; energy -69521.079996
O1 -0.00133 0.00043 -0.00359
O2 0.00150 0.00285 -0.00645
O3 0.00020 0.00160 0.00227
O4 -0.00087 -0.00020 -0.00374
O5 0.00047 -0.00048 -0.00703
O6 0.00014 -0.00171 -0.00558
O7 -0.00363 0.00469 -0.00305
O8 0.00130 0.00054 -0.00377
O9 0.00037 -0.00074 -0.00414
O10 0.00027 -0.00871 0.00306
O11 -0.00061 -0.00465 0.00588
O12 0.00038 0.00089 -0.00395
O13 0.00030 -0.00041 -0.00314
O14 -0.00273 -0.00520 -0.00163
O15 0.02116 -0.00718 0.03693
O16 -0.00135 -0.00110 -0.00656
O17 0.00180 0.00141 -0.00362
O18 -0.00398 -0.00358 0.01248
O19 -0.00403 -0.00198 -0.00327
O20 0.00124 0.00045 -0.00399
O21 -0.00008 -0.00140 -0.00530
O22 -0.00046 0.00793 -0.00069
O23 0.00014 0.00008 -0.00535
O24 0.00099 -0.00122 -0.01023
O25 -0.00127 0.00041 -0.00444
O26 0.00110 -0.00149 -0.00459
O27 0.00204 0.00114 -0.00556
O28 -0.00160 -0.00006 -0.00454
O29 0.00126 0.00068 -0.00407
O30 0.00269 0.00334 0.00071
O31 -0.00226 -0.00460 -0.00178
O32 0.00002 -0.00072 -0.00337
O33 -0.00086 -0.00174 -0.00704
O34 -0.00443 0.01134 0.03817
O35 -0.06456 -0.03815 0.04816
O36 0.00180 0.00243 -0.00576
Si1 -0.00339 0.01223 -0.01489
Si2 0.01260 -0.00476 0.02127
Si3 0.00045 0.00082 0.00917
Si4 0.00651 0.01126 0.00135
Si5 -0.00007 -0.00010 0.00875
Si6 -0.00061 -0.00065 0.01080
Si7 -0.01350 -0.01975 0.01262
Si8 0.00281 0.01679 0.01757
Si9 -0.00039 0.00009 0.00804
Si10 0.00047 -0.00206 0.00308
Si11 0.00030 0.00100 0.01108
Si12 -0.00043 0.00091 0.01434
Ge1 -0.00083 -0.00064 0.00694
Ge2 -0.00133 -0.00013 0.00829
Ge3 -0.00181 -0.00858 0.00987
Ge4 -0.00011 -0.00027 0.00905
Sn1 0.00103 0.00120 0.00719
Sn2 0.05903 0.04204 -0.13654
Sn3 -0.00440 -0.00503 -0.03558
Sn4 -0.00144 0.00068 0.00619

Sn2 moved by 0.00082 0.00146 -0.01491; energy -69521.080083
O1 0.00119 -0.00046 0.00374
O2 -0.00185 -0.00334 0.00712
O3 -0.00052 -0.00071 -0.00054
O4 0.00174 0.00014 0.00314
O5 -0.00061 0.00070 0.00745
O6 -0.00002 0.00191 0.00614
O7 0.00345 -0.00482 0.00305
O8 -0.00110 -0.00007 0.00336
O9 -0.00045 0.00195 0.00379
O10 -0.00027 0.00838 -0.00182
O11 0.00053 0.00371 -0.00362
O12 -0.00132 -0.00046 0.00293
O13 0.00058 0.00141 0.00292
O14 0.00285 0.00502 0.00242
O15 -0.01958 0.00721 -0.03381
O16 0.00098 -0.00037 0.00407
O17 -0.00154 -0.00175 0.00407
O18 0.00208 0.00224 -0.01050
O19 0.00415 0.00179 0.00397
O20 -0.00121 -0.00071 0.00360
O21 -0.00036 0.00084 0.00366
O22 0.00115 -0.00789 0.00161
O23 -0.00108 0.00016 0.00651
O24 -0.00056 0.00096 0.00810
O25 0.00173 -0.00118 0.00313
O26 -0.00141 0.00139 0.00384
O27 -0.00192 -0.00048 0.00593
O28 0.00104 0.00056 0.00264
O29 -0.00056 -0.00053 0.00300
O30 -0.00264 -0.00297 -0.00039
O31 0.00195 0.00401 0.00209
O32 0.00000 0.00155 0.00277
O33 0.00216 -0.00107 0.00433
O34 0.00453 -0.01137 -0.03630
O35 0.06651 0.03853 -0.04527
O36 -0.00150 -0.00103 0.00285
Si1 0.00430 -0.01066 0.01103
Si2 -0.01119 0.00573 -0.02172
Si3 -0.00065 -0.00220 -0.00826
Si4 -0.00669 -0.01112 -0.00350
Si5 0.00181 -0.00067 -0.00732
Si6 0.00031 0.00052 -0.00526
Si7 0.01326 0.01970 -0.01583
Si8 -0.00101 -0.01683 -0.01638
Si9 -0.00206 -0.00018 -0.00822
Si10 -0.00058 0.00233 -0.00470
Si11 -0.00021 -0.00240 -0.00845
Si12 0.00034 -0.00149 -0.01236
Ge1 0.00022 0.00075 -0.00797
Ge2 -0.00200 -0.00086 -0.00828
Ge3 0.00161 0.00755 -0.01013
Ge4 0.00085 0.00159 -0.00897
Sn1 0.00145 0.00201 -0.00283
Sn2 -0.06271 -0.04199 0.13085
Sn3 0.00516 0.00381 0.03205
Sn4 -0.00031 0.00118 -0.00369

Sn3 moved by 0.01500 0.00000 0.00001; energy -69521.079500
O1 0.00006 -0.00010 0.00049
O2 -0.00046 0.00015 0.00091
O3 -0.00352 0.00240 0.00978
O4 0.00043 -0.00002 -0.00018
O5 -0.00077 0.00094 -0.00027
O6 0.00066 0.00033 0.00098
O7 -0.00145 -0.00260 -0.00589
O8 -0.00005 0.00006 0.00027
O9 -0.00004 0.00094 0.00038
O10 0.00322 -0.00697 0.00618
O11 -0.00627 0.00108 -0.00083
O12 -0.00040 0.00021 -0.00039
O13 0.00043 0.00036 0.00001
O14 0.00242 -0.00008 0.00207
O15 0.02367 -0.01550 -0.01274
O16 -0.00010 -0.00075 -0.00080
O17 0.00001 -0.00025 0.00051
O18 0.10669 0.06380 -0.04790
O19 -0.00619 -0.00072 0.00045
O20 -0.00019 -0.00030 0.00031
O21 -0.00029 0.00005 -0.00038
O22 0.00584 0.00271 0.00196
O23 -0.00040 0.00017 0.00240
O24 0.00075 0.00020 -0.00077
O25 0.00042 -0.00050 -0.00017
O26 0.00244 -0.00006 -0.00608
O27 0.00078 0.00174 0.00069
O28 -0.00021 0.00032 -0.00079
O29 0.00034 0.00007 -0.00038
O30 -0.00166 0.00236 0.00199
O31 -0.00631 -0.00460 -0.00193
O32 0.00000 0.00026 -0.00013
O33 0.00078 -0.00142 -0.00087
O34 0.04565 -0.02063 0.01762
O35 0.00083 0.00154 0.00125
O36 0.00004 0.00062 -0.00117
Si1 0.02159 0.01358 -0.01912
Si2 -0.00777 0.00635 -0.00170
Si3 -0.00018 -0.00046 0.00041
Si4 -0.00684 -0.00159 -0.00048
Si5 0.00087 -0.00039 -0.00055
Si6 -0.00014 -0.00022 0.00224
Si7 -0.00396 -0.00614 -0.00276
Si8 0.02033 0.00452 0.02096
Si9 -0.00125 0.00023 -0.00084
Si10 0.00306 0.00350 -0.00068
Si11 -0.00004 -0.00067 0.00108
Si12 -0.00412 -0.00141 -0.00058
Ge1 -0.00029 -0.00017 -0.00111
Ge2 -0.00158 -0.00020 -0.00075
Ge3 0.00741 -0.00655 -0.00023
Ge4 0.00064 0.00052 -0.00133
Sn1 0.00123 0.00164 0.00181
Sn2 0.01582 -0.02099 -0.00896
Sn3 -0.21107 -0.01831 0.04514
Sn4 -0.00085 0.00097 0.00088

Sn3 moved by -0.01500 0.00000 -0.00001; energy -69521.079442
O1 -0.00021 0.00007 -0.00033
O2 0.00009 -0.00072 -0.00014
O3 0.00321 -0.00154 -0.00815
O4 0.00044 -0.00005 -0.00040
O5 0.00062 -0.00072 0.00071
O6 -0.00053 -0.00012 -0.00042
O7 0.00131 0.00239 0.00575
O8 0.00026 0.00042 -0.00066
O9 -0.00004 0.00028 -0.00071
O10 -0.00327 0.00678 -0.00507
O11 0.00617 -0.00196 0.00302
O12 -0.00053 0.00022 -0.00063
O13 0.00045 0.00065 -0.00022
O14 -0.00220 -0.00003 -0.00131
O15 -0.02353 0.01701 0.01537
O16 -0.00027 -0.00072 -0.00166
O17 0.00025 -0.00010 -0.00005
O18 -0.11478 -0.07046 0.05353
O19 0.00625 0.00054 0.00032
O20 0.00021 0.00003 -0.00069
O21 -0.00015 -0.00060 -0.00124
O22 -0.00520 -0.00284 -0.00110
O23 -0.00057 0.00010 -0.00118
O24 -0.00032 -0.00046 -0.00134
O25 0.00005 -0.00028 -0.00111
O26 -0.00281 -0.00008 0.00538
O27 -0.00060 -0.00105 -0.00026
O28 -0.00034 0.00018 -0.00109
O29 0.00036 0.00008 -0.00068
O30 0.00170 -0.00211 -0.00146
O31 0.00595 0.00402 0.00238
O32 0.00002 0.00057 -0.00046
O33 0.00053 -0.00138 -0.00182
O34 -0.04891 0.02421 -0.01688
O35 -0.00142 -0.00260 0.00181
O36 0.00025 0.00078 -0.00172
Si1 -0.02072 -0.01234 0.01564
Si2 0.00876 -0.00517 0.00092
Si3 -0.00003 -0.00092 0.00047
Si4 0.00659 0.00155 -0.00161
Si5 0.00088 -0.00040 0.00196
Si6 -0.00016 0.00009 0.00328
Si7 0.00329 0.00607 -0.00071
Si8 -0.01851 -0.00397 -0.01988
Si9 -0.00119 -0.00031 0.00062
Si10 -0.00292 -0.00340 -0.00110
Si11 0.00012 -0.00072 0.00152
Si12 0.00401 0.00082 0.00257
Ge1 -0.00031 0.00029 0.00004
Ge2 -0.00175 -0.00080 0.00072
Ge3 -0.00752 0.00568 -0.00003
Ge4 0.00011 0.00079 0.00136
Sn1 0.00125 0.00157 0.00253
Sn2 -0.01456 0.02006 0.00305
Sn3 0.22113 0.01968 -0.05044
Sn4 -0.00090 0.00089 0.00160

Sn3 moved by -0.00075 0.01498 0.00001; energy -69521.079974
O1 0.00025 -0.00031 0.00102
O2 0.00278 0.00335 -0.01007
O3 -0.00191 0.00817 0.01585
O4 0.00033 0.00017 -0.00051
O5 -0.00022 0.00182 -0.00054
O6 -0.00048 -0.00140 0.00484
O7 -0.00866 0.00868 -0.00503
O8 -0.00048 -0.00066 0.00058
O9 -0.00017 0.00146 0.00092
O10 0.00328 -0.01379 0.00688
O11 -0.00414 -0.01101 0.00992
O12 -0.00027 0.00038 -0.00056
O13 0.00038 0.00005 -0.00034
O14 -0.00263 -0.01449 -0.00434
O15 -0.01614 0.03126 0.01498
O16 -0.00013 -0.00083 -0.00083
O17 0.00006 -0.00010 0.00049
O18 0.05847 0.04920 -0.02209
O19 0.00522 -0.00075 0.00619
O20 0.00038 0.00030 -0.00090
O21 -0.00005 -0.00109 -0.00112
O22 -0.00103 -0.00933 -0.00577
O23 -0.00174 -0.00051 -0.00361
O24 -0.00007 -0.00079 0.00185
O25 0.00005 -0.00023 -0.00118
O26 -0.00187 -0.00019 0.00636
O27 0.00079 -0.00706 -0.00077
O28 0.00001 0.00019 -0.00037
O29 0.00006 -0.00010 -0.00003
O30 -0.00202 -0.00610 -0.00117
O31 0.00133 0.01217 0.00088
O32 0.00006 0.00135 0.00005
O33 0.00071 -0.00131 -0.00141
O34 -0.02489 0.03133 -0.00958
O35 -0.00503 -0.01778 0.00882
O36 0.00001 0.00044 -0.00123
Si1 0.00968 0.02468 -0.03961
Si2 0.01629 0.00603 0.03804
Si3 -0.00036 -0.00063 0.00126
Si4 -0.00040 0.01876 -0.01258
Si5 0.00157 -0.00003 -0.00275
Si6 -0.00003 0.00067 0.00242
Si7 -0.00272 0.02739 -0.00416
Si8 -0.00839 -0.01511 -0.02091
Si9 -0.00144 -0.00107 0.00015
Si10 0.00996 -0.00260 0.01270
Si11 0.00016 -0.00157 -0.00097
Si12 -0.00017 0.00649 -0.00493
Ge1 -0.00029 -0.00078 -0.00108
Ge2 -0.00161 0.00066 -0.00058
Ge3 0.00069 -0.01691 0.00012
Ge4 -0.00026 0.00135 0.00252
Sn1 0.00125 0.00186 0.00203
Sn2 -0.02074 0.03680 -0.00466
Sn3 -0.00458 -0.14924 0.02381
Sn4 -0.00083 0.00076 0.00097

Sn3 moved by 0.00075 -0.01498 -0.00001; energy -69521.080008
O1 -0.00039 0.00028 -0.00085
O2 -0.00311 -0.00388 0.01073
O3 0.00159 -0.00732 -0.01413
O4 0.00054 -0.00023 -0.00006
O5 0.00007 -0.00159 0.00100
O6 0.00061 0.00161 -0.00428
O7 0.00839 -0.00875 0.00498
O8 0.00069 0.00114 -0.00097
O9 0.00009 -0.00024 -0.00125
O10 -0.00327 0.01351 -0.00573
O11 0.00397 0.01006 -0.00771
O12 -0.00066 0.00005 -0.00044
O13 0.00050 0.00096 0.00014
O14 0.00282 0.01433 0.00505
O15 0.01521 -0.02790 -0.01048
O16 -0.00023 -0.00063 -0.00162
O17 0.00019 -0.00025 -0.00002
O18 -0.06319 -0.05163 0.02546
O19 -0.00519 0.00068 -0.00551
O20 -0.00036 -0.00059 0.00054
O21 -0.00040 0.00055 -0.00048
O22 0.00181 0.00935 0.00684
O23 0.00081 0.00077 0.00490
O24 0.00049 0.00054 -0.00397
O25 0.00043 -0.00055 -0.00009
O26 0.00156 0.00007 -0.00711
O27 -0.00066 0.00785 0.00126
O28 -0.00056 0.00032 -0.00151
O29 0.00064 0.00025 -0.00103
O30 0.00203 0.00628 0.00167
O31 -0.00161 -0.01289 -0.00053
O32 -0.00005 -0.00052 -0.00064
O33 0.00061 -0.00150 -0.00127
O34 0.02286 -0.02907 0.01124
O35 0.00460 0.01679 -0.00580
O36 0.00027 0.00095 -0.00165
Si1 -0.00884 -0.02307 0.03597
Si2 -0.01505 -0.00487 -0.03832
Si3 0.00015 -0.00076 -0.00040
Si4 0.00015 -0.01877 0.01055
Si5 0.00017 -0.00075 0.00416
Si6 -0.00027 -0.00081 0.00308
Si7 0.00232 -0.02775 0.00054
Si8 0.01014 0.01547 0.02238
Si9 -0.00101 0.00100 -0.00038
Si10 -0.01017 0.00301 -0.01454
Si11 -0.00007 0.00017 0.00357
Si12 0.00013 -0.00719 0.00692
Ge1 -0.00031 0.00090 0.00000
Ge2 -0.00172 -0.00166 0.00054
Ge3 -0.00089 0.01597 -0.00048
Ge4 0.00102 -0.00004 -0.00254
Sn1 0.00123 0.00135 0.00230
Sn2 0.02126 -0.03770 -0.00123
Sn3 0.01161 0.14559 -0.03023
Sn4 -0.00092 0.00110 0.00150

Sn3 moved by -0.00082 -0.00146 0.01491; energy -69521.080023
O1 -0.00135 0.00059 -0.00348
O2 0.00082 -0.00162 -0.00369
O3 0.00184 0.00217 -0.00428
O4 -0.00090 -0.00037 -0.00373
O5 0.00037 -0.00131 -0.00817
O6 0.00103 0.00029 -0.00498
O7 -0.00489 -0.00142 -0.00263
O8 0.00136 0.00093 -0.00342
O9 0.00028 -0.00056 -0.00437
O10 -0.00011 0.00746 0.00057
O11 0.00209 0.00283 0.00198
O12 0.00041 0.00081 -0.00405
O13 0.00036 -0.00075 -0.00290
O14 -0.00234 -0.00481 -0.00116
O15 -0.00642 0.01187 0.04080
O16 -0.00133 -0.00108 -0.00633
O17 0.00182 0.00143 -0.00364
O18 -0.06539 -0.04433 0.04624
O19 -0.00359 0.00417 -0.00374
O20 0.00103 -0.00001 -0.00410
O21 -0.00004 -0.00140 -0.00489
O22 0.00062 -0.00795 0.00249
O23 -0.00070 -0.00179 -0.00481
O24 0.00109 -0.00014 -0.00917
O25 -0.00113 0.00020 -0.00429
O26 0.00185 0.00354 -0.00731
O27 0.00025 0.00249 0.00159
O28 -0.00155 0.00010 -0.00445
O29 0.00124 0.00075 -0.00393
O30 -0.00009 -0.00397 0.00475
O31 -0.00270 -0.00656 -0.00248
O32 -0.00004 -0.00049 -0.00346
O33 -0.00082 -0.00176 -0.00704
O34 0.01859 -0.00329 0.03398
O35 -0.00300 -0.00220 0.01223
O36 0.00172 0.00237 -0.00559
Si1 -0.01241 -0.01989 0.01017
Si2 0.00294 0.01794 0.01724
Si3 0.00051 0.00163 0.00946
Si4 -0.00021 -0.00157 0.00162
Si5 0.00007 -0.00115 0.00862
Si6 -0.00057 -0.00083 0.01046
Si7 -0.00369 0.00866 -0.01346
Si8 0.01281 -0.00428 0.02354
Si9 -0.00056 0.00031 0.00826
Si10 0.00580 0.01215 0.00064
Si11 0.00024 0.00042 0.01069
Si12 -0.00189 -0.00920 0.01161
Ge1 -0.00088 -0.00052 0.00703
Ge2 -0.00118 -0.00029 0.00766
Ge3 -0.00015 0.00013 0.01320
Ge4 -0.00001 0.00075 0.00845
Sn1 0.00102 0.00130 0.00706
Sn2 -0.00464 -0.00598 -0.03686
Sn3 0.06387 0.04365 -0.13405
Sn4 -0.00144 0.00060 0.00613

Sn3 moved by 0.00082 0.00146 -0.01491; energy -69521.080075
O1 0.00122 -0.00062 0.00366
O2 -0.00118 0.00103 0.00440
O3 -0.00212 -0.00123 0.00604
O4 0.00178 0.00031 0.00316
O5 -0.00052 0.00154 0.00863
O6 -0.00091 -0.00006 0.00562
O7 0.00460 0.00135 0.00269
O8 -0.00116 -0.00045 0.00305
O9 -0.00036 0.00179 0.00405
O10 0.00012 -0.00773 0.00065
O11 -0.00220 -0.00385 0.00038
O12 -0.00135 -0.00038 0.00305
O13 0.00052 0.00175 0.00271
O14 0.00253 0.00460 0.00192
O15 0.00603 -0.00936 -0.03754
O16 0.00097 -0.00038 0.00390
O17 -0.00158 -0.00178 0.00412
O18 0.06130 0.04154 -0.04433
O19 0.00361 -0.00432 0.00445
O20 -0.00101 -0.00026 0.00374
O21 -0.00040 0.00085 0.00329
O22 0.00008 0.00804 -0.00159
O23 -0.00024 0.00206 0.00604
O24 -0.00068 -0.00012 0.00709
O25 0.00160 -0.00098 0.00302
O26 -0.00216 -0.00374 0.00660
O27 -0.00010 -0.00180 -0.00119
O28 0.00101 0.00041 0.00259
O29 -0.00055 -0.00061 0.00288
O30 0.00012 0.00421 -0.00433
O31 0.00245 0.00597 0.00279
O32 0.00005 0.00132 0.00288
O33 0.00213 -0.00104 0.00438
O34 -0.02029 0.00555 -0.03197
O35 0.00250 0.00119 -0.00930
O36 -0.00144 -0.00099 0.00272
Si1 0.01312 0.02120 -0.01413
Si2 -0.00176 -0.01634 -0.01759
Si3 -0.00072 -0.00301 -0.00861
Si4 0.00000 0.00160 -0.00385
Si5 0.00169 0.00036 -0.00727
Si6 0.00027 0.00070 -0.00498
Si7 0.00321 -0.00890 0.01018
Si8 -0.01127 0.00483 -0.02228
Si9 -0.00189 -0.00040 -0.00852
Si10 -0.00592 -0.01201 -0.00230
Si11 -0.00016 -0.00182 -0.00814
Si12 0.00185 0.00873 -0.00969
Ge1 0.00028 0.00064 -0.00813
Ge2 -0.00215 -0.00071 -0.00773
Ge3 -0.00002 -0.00106 -0.01349
Ge4 0.00076 0.00056 -0.00844
Sn1 0.00145 0.00192 -0.00274
Sn2 0.00574 0.00472 0.03099
Sn3 -0.05858 -0.04608 0.13016
Sn4 -0.00031 0.00126 -0.00367

Sn4 moved by 0.01500 0.00000 0.00001; energy -69521.079431
O1 -0.00174 -0.00173 -0.00543
O2 -0.00033 -0.00043 0.00096
O3 -0.00012 0.00073 0.00153
O4 0.00360 -0.00677 0.00450
O5 0.00058 0.00034 0.00073
O6 -0.00081 0.00109 0.00008
O7 0.00006 -0.00020 0.00045
O8 -0.00022 0.00093 0.00004
O9 -0.00354 0.00370 0.00755
O10 0.00003 -0.00008 0.00083
O11 -0.00003 -0.00046 0.00138
O12 -0.00577 0.00239 -0.00321
O13 0.00254 0.00097 0.00112
O14 0.00007 -0.00017 0.00063
O15 0.00028 0.00051 0.00183
O16 0.02307 -0.02006 -0.01626
O17 0.11603 0.06781 -0.05199
O18 -0.00110 -0.00080 0.00141
O19 0.00029 -0.00022 0.00108
O20 0.00137 -0.00056 -0.00590
O21 0.00062 0.00114 -0.00040
O22 0.00048 0.00008 0.00076
O23 -0.00010 0.00043 0.00133
O24 0.00004 0.00010 0.00122
O25 -0.00571 -0.00131 0.00029
O26 -0.00045 -0.00028 0.00029
O27 -0.00004 0.00078 0.00086
O28 0.00567 0.00272 0.00074
O29 -0.00090 0.00247 0.00145
O30 -0.00005 0.00007 0.00056
O31 -0.00013 -0.00041 0.00048
O32 -0.00701 -0.00332 -0.00152
O33 0.04587 -0.02500 0.01807
O34 -0.00007 0.00073 0.00204
O35 -0.00045 -0.00067 0.00196
O36 0.00093 0.00255 -0.00172
Si1 0.00050 0.00053 -0.00277
Si2 0.00065 0.00087 -0.00128
Si3 -0.00730 -0.00243 0.00094
Si4 -0.00021 0.00014 -0.00155
Si5 0.00800 -0.00660 0.00107
Si6 -0.00491 -0.00622 0.00137
Si7 -0.00018 -0.00022 -0.00257
Si8 0.00081 0.00045 -0.00048
Si9 0.02126 0.00451 0.01823
Si10 -0.00017 0.00004 -0.00149
Si11 0.00414 0.00150 0.00098
Si12 0.00035 -0.00044 -0.00095
Ge1 0.02119 0.00973 -0.01413
Ge2 -0.00874 0.00449 -0.00029
Ge3 -0.00021 -0.00037 -0.00167
Ge4 -0.00406 -0.00036 -0.00133
Sn1 0.01722 -0.01762 -0.00356
Sn2 0.00055 -0.00053 -0.00354
Sn3 0.00043 -0.00063 -0.00227
Sn4 -0.22228 -0.01392 0.04753

Sn4 moved by -0.01500 0.00000 -0.00001; energy -69521.079505
O1 0.00152 0.00174 0.00564
O2 -0.00002 -0.00011 -0.00027
O3 -0.00021 0.00015 0.00016
O4 -0.00268 0.00664 -0.00503
O5 -0.00073 -0.00012 -0.00028
O6 0.00095 -0.00087 0.00049
O7 -0.00031 0.00006 -0.00054
O8 0.00046 -0.00041 -0.00052
O9 0.00344 -0.00246 -0.00784
O10 -0.00005 -0.00017 0.00033
O11 -0.00005 -0.00043 0.00082
O12 0.00490 -0.00194 0.00222
O13 -0.00171 -0.00005 -0.00136
O14 0.00011 -0.00001 0.00009
O15 -0.00004 0.00051 0.00045
O16 -0.02337 0.01812 0.01347
O17 -0.10900 -0.06289 0.04865
O18 -0.00075 -0.00049 0.00046
O19 -0.00021 0.00007 -0.00029
O20 -0.00131 0.00030 0.00550
O21 -0.00108 -0.00168 -0.00121
O22 0.00023 -0.00006 0.00021
O23 -0.00085 -0.00017 -0.00010
O24 0.00041 -0.00038 -0.00333
O25 0.00621 0.00055 -0.00155
O26 0.00013 0.00014 -0.00102
O27 0.00020 -0.00007 -0.00043
O28 -0.00611 -0.00206 -0.00249
O29 0.00158 -0.00236 -0.00256
O30 0.00007 0.00013 -0.00008
O31 -0.00017 -0.00019 -0.00012
O32 0.00708 0.00413 0.00083
O33 -0.04202 0.02014 -0.01882
O34 -0.00040 0.00070 0.00067
O35 -0.00008 -0.00038 0.00105
O36 -0.00058 -0.00113 -0.00121
Si1 0.00045 0.00092 -0.00091
Si2 0.00058 0.00034 0.00082
Si3 0.00707 0.00111 -0.00010
Si4 -0.00003 -0.00012 -0.00056
Si5 -0.00631 0.00576 0.00029
Si6 0.00476 0.00599 0.00415
Si7 -0.00033 0.00005 -0.00088
Si8 0.00095 -0.00011 0.00175
Si9 -0.02378 -0.00486 -0.01825
Si10 0.00011 0.00021 -0.00022
Si11 -0.00426 -0.00273 0.00169
Si12 -0.00044 -0.00014 0.00293
Ge1 -0.02165 -0.00940 0.01283
Ge2 0.00558 -0.00546 0.00052
Ge3 0.00003 -0.00055 0.00135
Ge4 0.00483 0.00169 0.00134
Sn1 -0.01492 0.02064 0.00785
Sn2 0.00050 -0.00060 -0.00241
Sn3 0.00037 -0.00073 -0.00115
Sn4 0.21091 0.01304 -0.04301

Sn4 moved by -0.00075 0.01498 0.00001; energy -69521.080059
O1 -0.00748 0.00795 -0.00479
O2 -0.00077 -0.00117 0.00116
O3 -0.00020 0.00121 0.00198
O4 0.00396 -0.01255 0.00483
O5 -0.00038 -0.00135 0.00457
O6 0.00012 0.00225 -0.00035
O7 0.00029 -0.00050 0.00080
O8 0.00411 0.00503 -0.00872
O9 -0.00267 0.00985 0.01234
O10 -0.00012 0.00014 0.00044
O11 0.00015 -0.00025 0.00110
O12 -0.00355 -0.00993 0.00828
O13 -0.00108 -0.01361 -0.00365
O14 -0.00001 -0.00055 0.00019
O15 0.00023 0.00039 0.00162
O16 -0.01694 0.03290 0.01230
O17 0.05848 0.04370 -0.02251
O18 -0.00100 -0.00057 0.00126
O19 -0.00019 0.00012 -0.00030
O20 -0.00117 0.00023 0.00668
O21 0.00032 -0.00796 -0.00256
O22 0.00065 -0.00006 0.00110
O23 -0.00052 -0.00042 0.00331
O24 -0.00089 -0.00079 -0.00594
O25 0.00581 -0.00137 0.00516
O26 0.00026 0.00038 -0.00109
O27 0.00029 -0.00058 -0.00017
O28 -0.00268 -0.00893 -0.00790
O29 -0.00164 -0.00569 -0.00203
O30 -0.00030 -0.00008 0.00081
O31 -0.00011 0.00069 0.00055
O32 0.00205 0.01291 0.00023
O33 -0.02146 0.02845 -0.01251
O34 -0.00017 0.00082 0.00132
O35 -0.00041 -0.00081 0.00175
O36 -0.00486 -0.01688 0.00541
Si1 0.00046 -0.00013 -0.00256
Si2 0.00064 0.00176 -0.00082
Si3 -0.00126 0.01690 -0.01224
Si4 -0.00037 -0.00003 -0.00027
Si5 0.00243 -0.01679 0.00114
Si6 -0.00290 0.02856 0.00244
Si7 -0.00016 0.00078 -0.00214
Si8 0.00071 -0.00100 0.00088
Si9 -0.01218 -0.01565 -0.02067
Si10 0.00002 -0.00087 -0.00309
Si11 0.01058 -0.00406 0.01478
Si12 -0.00089 0.00048 0.00402
Ge1 0.00719 0.01982 -0.03338
Ge2 0.01058 0.00252 0.03570
Ge3 0.00029 0.00019 -0.00331
Ge4 -0.00003 0.00763 -0.00655
Sn1 -0.01789 0.03670 0.00088
Sn2 0.00055 -0.00030 -0.00317
Sn3 0.00044 -0.00085 -0.00202
Sn4 -0.00635 -0.13865 0.02570

Sn4 moved by 0.00075 -0.01498 -0.00001; energy -69521.080013
O1 0.00736 -0.00803 0.00493
O2 0.00042 0.00062 -0.00048
O3 -0.00012 -0.00033 -0.00030
O4 -0.00312 0.01253 -0.00542
O5 0.00022 0.00159 -0.00412
O6 0.00000 -0.00204 0.00090
O7 -0.00053 0.00037 -0.00089
O8 -0.00392 -0.00456 0.00834
O9 0.00260 -0.00863 -0.01273
O10 0.00010 -0.00040 0.00072
O11 -0.00022 -0.00063 0.00110
O12 0.00274 0.01043 -0.00929
O13 0.00193 0.01458 0.00345
O14 0.00019 0.00036 0.00053
O15 0.00001 0.00063 0.00066
O16 0.01789 -0.03690 -0.01707
O17 -0.05585 -0.04332 0.02178
O18 -0.00086 -0.00072 0.00061
O19 0.00027 -0.00027 0.00109
O20 0.00119 -0.00051 -0.00703
O21 -0.00075 0.00733 0.00088
O22 0.00007 0.00008 -0.00013
O23 -0.00042 0.00066 -0.00207
O24 0.00130 0.00053 0.00377
O25 -0.00530 0.00050 -0.00633
O26 -0.00058 -0.00051 0.00036
O27 -0.00013 0.00127 0.00059
O28 0.00206 0.00945 0.00591
O29 0.00235 0.00586 0.00095
O30 0.00032 0.00028 -0.00033
O31 -0.00018 -0.00130 -0.00020
O32 -0.00206 -0.01197 -0.00081
O33 0.02438 -0.03217 0.01096
O34 -0.00029 0.00060 0.00139
O35 -0.00012 -0.00023 0.00126
O36 0.00502 0.01821 -0.00829
Si1 0.00049 0.00158 -0.00111
Si2 0.00058 -0.00056 0.00035
Si3 0.00108 -0.01826 0.01304
Si4 0.00013 0.00005 -0.00183
Si5 -0.00067 0.01603 0.00030
Si6 0.00251 -0.02848 0.00325
Si7 -0.00035 -0.00094 -0.00131
Si8 0.00105 0.00132 0.00041
Si9 0.00975 0.01555 0.02026
Si10 -0.00008 0.00112 0.00136
Si11 -0.01035 0.00251 -0.01206
Si12 0.00080 -0.00107 -0.00200
Ge1 -0.00774 -0.01987 0.03230
Ge2 -0.01393 -0.00348 -0.03591
Ge3 -0.00046 -0.00112 0.00300
Ge4 0.00073 -0.00621 0.00658
Sn1 0.02088 -0.03369 0.00338
Sn2 0.00051 -0.00083 -0.00279
Sn3 0.00036 -0.00051 -0.00139
Sn4 -0.00125 0.14347 -0.02054

Sn4 moved by -0.00082 -0.00146 0.01491; energy -69521.080094
O1 -0.00349 -0.00164 -0.00344
O2 0.00099 0.00028 -0.00331
O3 -0.00002 -0.00062 -0.00358
O4 0.00031 0.00630 -0.00014
O5 0.00074 0.00000 -0.00513
O6 0.00088 -0.00097 -0.00851
O7 -0.00157 0.00068 -0.00370
O8 0.00096 -0.00065 -0.00378
O9 0.00144 0.00164 -0.00482
O10 -0.00134 -0.00046 -0.00299
O11 0.00088 0.00012 -0.00239
O12 0.00094 0.00320 0.00006
O13 -0.00139 -0.00336 -0.00157
O14 0.00005 -0.00117 -0.00263
O15 -0.00130 0.00014 -0.00444
O16 -0.00633 0.01076 0.03617
O17 -0.05879 -0.03812 0.04182
O18 0.00067 0.00107 -0.00332
O19 -0.00135 0.00050 -0.00342
O20 0.00161 0.00294 -0.00699
O21 0.00013 0.00118 0.00077
O22 -0.00093 0.00001 -0.00303
O23 0.00000 -0.00032 -0.00696
O24 0.00020 -0.00188 -0.00692
O25 -0.00316 0.00421 -0.00359
O26 0.00102 0.00023 -0.00424
O27 0.00045 -0.00094 -0.00399
O28 -0.00019 -0.00832 0.00159
O29 -0.00022 -0.00415 0.00429
O30 0.00095 0.00086 -0.00339
O31 -0.00026 -0.00133 -0.00307
O32 -0.00267 -0.00498 -0.00194
O33 0.02127 -0.00798 0.03365
O34 -0.00152 0.00017 -0.00426
O35 0.00142 0.00119 -0.00274
O36 -0.00298 -0.00186 0.01006
Si1 0.00001 0.00011 0.00611
Si2 0.00143 0.00074 0.00773
Si3 -0.00068 -0.00158 0.00428
Si4 0.00017 0.00170 0.00847
Si5 0.00095 -0.00006 0.01321
Si6 -0.00369 0.01042 -0.01049
Si7 -0.00085 -0.00107 0.00611
Si8 0.00136 0.00063 0.00940
Si9 0.01052 -0.00481 0.02100
Si10 0.00045 0.00154 0.00859
Si11 0.00599 0.01063 0.00333
Si12 -0.00057 -0.00021 0.00964
Ge1 -0.01191 -0.01788 0.01086
Ge2 -0.00023 0.01546 0.01732
Ge3 -0.00048 -0.00139 0.00845
Ge4 -0.00126 -0.00774 0.01046
Sn1 -0.00384 -0.00307 -0.03191
Sn2 0.00011 -0.00075 0.00199
Sn3 0.00003 -0.00095 0.00322
Sn4 0.05511 0.04152 -0.12790

Sn4 moved by 0.00082 0.00146 -0.01491; energy -69521.080057
O1 0.00338 0.00158 0.00349
O2 -0.00133 -0.00082 0.00397
O3 -0.00029 0.00149 0.00525
O4 0.00054 -0.00634 -0.00049
O5 -0.00088 0.00021 0.00551
O6 -0.00075 0.00117 0.00905
O7 0.00132 -0.00081 0.00359
O8 -0.00073 0.00116 0.00335
O9 -0.00154 -0.00048 0.00442
O10 0.00132 0.00020 0.00413
O11 -0.00095 -0.00100 0.00458
O12 -0.00183 -0.00263 -0.00121
O13 0.00225 0.00439 0.00132
O14 0.00013 0.00099 0.00335
O15 0.00153 0.00087 0.00669
O16 0.00662 -0.01371 -0.03949
O17 0.06112 0.03902 -0.04129
O18 -0.00251 -0.00236 0.00518
O19 0.00143 -0.00066 0.00420
O20 -0.00159 -0.00315 0.00660
O21 -0.00057 -0.00172 -0.00234
O22 0.00164 0.00002 0.00398
O23 -0.00094 0.00058 0.00815
O24 0.00022 0.00160 0.00480
O25 0.00369 -0.00499 0.00239
O26 -0.00134 -0.00038 0.00350
O27 -0.00030 0.00165 0.00440
O28 -0.00035 0.00875 -0.00339
O29 0.00090 0.00425 -0.00528
O30 -0.00092 -0.00065 0.00385
O31 -0.00004 0.00071 0.00340
O32 0.00263 0.00580 0.00141
O33 -0.01864 0.00425 -0.03555
O34 0.00105 0.00125 0.00694
O35 -0.00194 -0.00223 0.00574
O36 0.00322 0.00321 -0.01286
Si1 0.00094 0.00135 -0.00975
Si2 -0.00021 0.00046 -0.00816
Si3 0.00045 0.00022 -0.00332
Si4 -0.00041 -0.00168 -0.01055
Si5 0.00077 -0.00071 -0.01182
Si6 0.00335 -0.01044 0.01581
Si7 0.00033 0.00090 -0.00953
Si8 0.00041 -0.00028 -0.00808
Si9 -0.01279 0.00450 -0.02121
Si10 -0.00051 -0.00128 -0.01026
Si11 -0.00585 -0.01190 -0.00077
Si12 0.00049 -0.00037 -0.00763
Ge1 0.01153 0.01813 -0.01172
Ge2 -0.00306 -0.01682 -0.01749
Ge3 0.00030 0.00047 -0.00871
Ge4 0.00199 0.00894 -0.01037
Sn1 0.00629 0.00641 0.03614
Sn2 0.00095 -0.00038 -0.00792
Sn3 0.00077 -0.00041 -0.00661
Sn4 -0.06128 -0.03831 0.13060
```

The force constants are Φ(iα, jβ) = −ΔF(jβ)/Δu(iα), with the forces at rest taken off. In the first cell the force on O1 changes by -0.49262 eV/Å along its shift, so its spring that way is 0.49262/0.015 = 32.841 eV/Å² from this one sense. The two senses are averaged, and symmetry supplies the other atoms.

An exact Φ is symmetric, and each row sums to zero over the atoms, since moving the whole crystal costs nothing. The raw one is asymmetric by 0.0016 eV/Å² in root mean square and 0.022 at most, and its sums miss zero by up to 0.0005. Both faults were taken out. That repair, weighted by the masses and applied to a mode's eigenvector, measures the mode's noise, which is taken as no less than the root-mean-square asymmetry divided by the mode's mean mass, weighted by the squared displacements. For the lowest mode its size is 0.000182 eV/Å²/amu, which is worth 521.47 × √0.000182 = 7.0 cm⁻¹. A mode whose frequency is under its own noise can't be told from zero.

Each site's own block of Φ gives the springs that hold it when all other atoms stand still, and the frequencies at which it would rattle alone:

| Site | Atoms | Principal springs (eV/Å²) | Lone frequencies (cm⁻¹) |
| --- | --- | --- | --- |
| O1 | 1 | 4.35 11.46 49.26 | 272 441 915 |
| O2 | 1 | 4.25 14.78 45.98 | 269 501 884 |
| O3 | 1 | 4.55 12.95 51.71 | 278 469 938 |
| O4 | 1 | 5.51 15.70 42.65 | 306 517 851 |
| O5 | 1 | 4.69 12.48 54.24 | 282 461 960 |
| O6 | 1 | 5.67 11.84 60.56 | 310 449 1015 |
| O7 | 1 | 4.36 10.61 49.86 | 272 425 921 |
| O8 | 1 | 4.18 14.10 46.90 | 267 489 893 |
| O9 | 1 | 4.45 13.46 49.13 | 275 478 914 |
| O10 | 1 | 6.66 15.43 50.22 | 336 512 924 |
| O11 | 1 | 6.04 14.31 55.10 | 320 493 968 |
| O12 | 1 | 4.82 15.23 47.67 | 286 509 900 |
| O13 | 1 | 4.10 12.67 52.14 | 264 464 941 |
| O14 | 1 | 5.69 11.60 59.72 | 311 444 1007 |
| O15 | 1 | 4.84 10.36 38.37 | 287 420 808 |
| O16 | 1 | 3.43 9.81 33.68 | 241 408 757 |
| O17 | 1 | 2.46 6.23 41.41 | 205 325 839 |
| O18 | 1 | 3.92 7.56 47.74 | 258 359 901 |
| O19 | 1 | 5.53 9.76 57.79 | 306 407 991 |
| O20 | 1 | 4.24 15.01 45.92 | 268 505 883 |
| O21 | 1 | 4.50 13.04 51.53 | 276 471 936 |
| O22 | 1 | 6.52 14.42 52.44 | 333 495 944 |
| O23 | 1 | 4.36 12.05 55.81 | 272 453 974 |
| O24 | 1 | 5.87 10.72 62.46 | 316 427 1030 |
| O25 | 1 | 4.35 10.59 49.96 | 272 424 922 |
| O26 | 1 | 5.44 13.56 53.88 | 304 480 957 |
| O27 | 1 | 6.12 12.61 57.11 | 322 463 985 |
| O28 | 1 | 6.73 15.66 49.85 | 338 516 920 |
| O29 | 1 | 6.10 13.95 54.78 | 322 487 965 |
| O30 | 1 | 6.05 15.13 53.50 | 321 507 954 |
| O31 | 1 | 5.46 10.33 61.57 | 305 419 1023 |
| O32 | 1 | 5.72 11.63 59.95 | 312 445 1009 |
| O33 | 1 | 4.85 10.02 38.35 | 287 413 807 |
| O34 | 1 | 5.04 10.41 38.44 | 293 421 808 |
| O35 | 1 | 4.10 7.39 47.63 | 264 354 900 |
| O36 | 1 | 3.93 7.65 47.36 | 258 360 897 |
| Si1 | 1 | 40.73 44.34 56.46 | 628 655 739 |
| Si2 | 1 | 44.02 45.16 49.43 | 653 661 692 |
| Si3 | 1 | 43.50 48.11 49.90 | 649 683 695 |
| Si4 | 1 | 45.47 48.69 50.36 | 664 687 698 |
| Si5 | 1 | 42.25 43.34 53.78 | 640 648 722 |
| Si6 | 1 | 40.88 44.09 56.03 | 629 653 737 |
| Si7 | 1 | 41.49 44.15 56.15 | 634 654 737 |
| Si8 | 1 | 45.34 47.12 48.96 | 663 675 688 |
| Si9 | 1 | 44.18 45.08 49.80 | 654 661 694 |
| Si10 | 1 | 45.49 48.49 50.93 | 664 685 702 |
| Si11 | 1 | 45.51 49.23 49.90 | 664 690 695 |
| Si12 | 1 | 43.49 45.74 53.73 | 649 666 721 |
| Ge1 | 1 | 31.25 36.40 47.22 | 342 369 420 |
| Ge2 | 1 | 36.92 38.25 41.61 | 372 378 395 |
| Ge3 | 1 | 35.83 38.06 45.23 | 366 378 412 |
| Ge4 | 1 | 36.01 38.30 45.54 | 367 379 413 |
| Sn1 | 1 | 6.17 10.00 16.36 | 119 151 194 |
| Sn2 | 1 | 6.55 10.05 16.38 | 122 152 194 |
| Sn3 | 1 | 6.53 9.87 16.40 | 122 150 194 |
| Sn4 | 1 | 6.53 9.68 16.02 | 122 149 192 |

#### The modes

Dividing Φ by the square roots of the two masses gives the dynamical matrix, whose eigenvalues are the squared frequencies. Three are the crystal's rigid translations, which leaves 165 optical modes. The matrix was first split by the point group's representations, so that each mode has a label however close two frequencies lie. By symmetry the optical modes are 165A, allowed in both Raman and infrared spectra.

For the highest mode the eigenvalue is 5.1261 eV/Å²/amu, and 521.47 × √5.1261 = 1180.7 cm⁻¹. These are transverse frequencies, without the field of a long polar wave. The number of atoms that take part is the inverse of the sum of the squares of their shares of the kinetic energy.

| Mode | cm⁻¹ | THz | Symmetry | Allowed in | Atoms taking part | Kinetic energy and motion |
| --- | --- | --- | --- | --- | --- | --- |
| 1 | 31.2 | 0.94 | A | Raman and infrared | 24.4 | O 36%, Sn 30%, Ge 19% |
| 2 | 38.0 | 1.14 | A | Raman and infrared | 30.0 | O 36%, Ge 22%, Si 21% |
| 3 | 42.4 | 1.27 | A | Raman and infrared | 17.4 | Sn 41%, O 32% |
| 4 | 44.5 | 1.33 | A | Raman and infrared | 22.5 | O 38%, Sn 27%, Ge 20% |
| 5 | 47.4 | 1.42 | A | Raman and infrared | 28.0 | O 43%, Sn 21%, Si 20% |
| 6 | 52.6 | 1.58 | A | Raman and infrared | 26.0 | O 46%, Ge 24%, Si 16% |
| 7 | 55.4 | 1.66 | A | Raman and infrared | 32.5 | O 54%, Si 25% |
| 8 | 59.8 | 1.79 | A | Raman and infrared | 26.5 | O 57%, Si 19%, Ge 18% |
| 9 | 65.1 | 1.95 | A | Raman and infrared | 27.8 | O 58%, Si 17% |
| 10 | 68.7 | 2.06 | A | Raman and infrared | 32.9 | O 55%, Si 22%, Sn 17% |
| 11 | 71.4 | 2.14 | A | Raman and infrared | 15.1 | Sn 44%, O 35% |
| 12 | 74.6 | 2.24 | A | Raman and infrared | 13.6 | Sn 43%, O 33%, Si 16% |
| 13 | 76.3 | 2.29 | A | Raman and infrared | 22.4 | O 36%, Sn 34%, Si 16% |
| 14 | 84.4 | 2.53 | A | Raman and infrared | 14.6 | Sn 48%, O 43% |
| 15 | 88.9 | 2.67 | A | Raman and infrared | 11.6 | Sn 55%, O 26% |
| 16 | 91.3 | 2.74 | A | Raman and infrared | 20.3 | O 47%, Sn 36% |
| 17 | 93.5 | 2.80 | A | Raman and infrared | 19.3 | O 44%, Sn 38% |
| 18 | 101.7 | 3.05 | A | Raman and infrared | 16.1 | O 65%, Sn 20% |
| 19 | 107.5 | 3.22 | A | Raman and infrared | 21.6 | O 58%, Sn 22% |
| 20 | 111.0 | 3.33 | A | Raman and infrared | 21.1 | O 58%, Sn 28% |
| 21 | 117.3 | 3.52 | A | Raman and infrared | 16.3 | Sn 36%, O 34%, Ge 19% |
| 22 | 121.8 | 3.65 | A | Raman and infrared | 19.9 | O 50%, Sn 26% |
| 23 | 123.2 | 3.69 | A | Raman and infrared | 17.7 | O 69%, Si 16% |
| 24 | 124.5 | 3.73 | A | Raman and infrared | 18.7 | Sn 40%, O 36% |
| 25 | 133.4 | 4.00 | A | Raman and infrared | 14.1 | O 49%, Sn 32% |
| 26 | 136.8 | 4.10 | A | Raman and infrared | 26.2 | O 55%, Sn 24% |
| 27 | 141.3 | 4.24 | A | Raman and infrared | 20.9 | O 54%, Sn 21% |
| 28 | 145.4 | 4.36 | A | Raman and infrared | 13.5 | O 63%, Sn 23% |
| 29 | 148.5 | 4.45 | A | Raman and infrared | 15.5 | O 65%, Sn 22% |
| 30 | 151.7 | 4.55 | A | Raman and infrared | 27.7 | O 52%, Sn 22% |
| 31 | 158.2 | 4.74 | A | Raman and infrared | 30.3 | O 62%, Si 17% |
| 32 | 160.9 | 4.82 | A | Raman and infrared | 31.9 | O 70% |
| 33 | 164.4 | 4.93 | A | Raman and infrared | 24.1 | O 60%, Sn 21% |
| 34 | 167.8 | 5.03 | A | Raman and infrared | 19.3 | O 50%, Sn 31% |
| 35 | 168.3 | 5.05 | A | Raman and infrared | 21.4 | O 67%, Sn 16% |
| 36 | 170.9 | 5.12 | A | Raman and infrared | 26.1 | O 69% |
| 37 | 173.8 | 5.21 | A | Raman and infrared | 9.1 | Sn 46%, O 42% |
| 38 | 182.6 | 5.47 | A | Raman and infrared | 27.0 | O 69%, Si 16% |
| 39 | 192.5 | 5.77 | A | Raman and infrared | 32.1 | O 64%, Si 15% |
| 40 | 199.4 | 5.98 | A | Raman and infrared | 27.7 | O 62%, Si 15% |
| 41 | 206.9 | 6.20 | A | Raman and infrared | 17.1 | O 57%, Ge 29% |
| 42 | 216.9 | 6.50 | A | Raman and infrared | 22.5 | O 64%, Ge 17% |
| 43 | 225.3 | 6.76 | A | Raman and infrared | 25.1 | O 75% |
| 44 | 227.3 | 6.81 | A | Raman and infrared | 19.2 | O 71% |
| 45 | 230.8 | 6.92 | A | Raman and infrared | 13.0 | O 82% |
| 46 | 233.8 | 7.01 | A | Raman and infrared | 24.7 | O 80% |
| 47 | 238.2 | 7.14 | A | Raman and infrared | 15.9 | O 64%, Ge 20% |
| 48 | 242.9 | 7.28 | A | Raman and infrared | 24.4 | O 69%, Ge 16% |
| 49 | 249.3 | 7.47 | A | Raman and infrared | 20.9 | O 59%, Ge 25% |
| 50 | 255.7 | 7.67 | A | Raman and infrared | 24.4 | O 59%, Ge 18%, Si 17% |
| 51 | 260.0 | 7.80 | A | Raman and infrared | 18.5 | O 73% |
| 52 | 263.6 | 7.90 | A | Raman and infrared | 24.9 | O 63%, Si 21% |
| 53 | 266.0 | 7.98 | A | Raman and infrared | 27.7 | O 73%, Si 17% |
| 54 | 270.4 | 8.11 | A | Raman and infrared | 17.7 | O 65%, Ge 16%, Si 15% |
| 55 | 281.6 | 8.44 | A | Raman and infrared | 24.8 | O 73% |
| 56 | 284.6 | 8.53 | A | Raman and infrared | 26.6 | O 76%, Si 17% |
| 57 | 291.8 | 8.75 | A | Raman and infrared | 16.9 | O 76%, Si 17% |
| 58 | 293.8 | 8.81 | A | Raman and infrared | 13.3 | O 78% |
| 59 | 297.4 | 8.92 | A | Raman and infrared | 18.7 | O 79% |
| 60 | 308.7 | 9.26 | A | Raman and infrared | 13.7 | O 80%, Si 18% |
| 61 | 310.6 | 9.31 | A | Raman and infrared | 11.9 | O 81% |
| 62 | 314.1 | 9.42 | A | Raman and infrared | 14.4 | O 81% |
| 63 | 319.9 | 9.59 | A | Raman and infrared | 14.2 | O 84% |
| 64 | 326.5 | 9.79 | A | Raman and infrared | 17.7 | O 79% |
| 65 | 330.9 | 9.92 | A | Raman and infrared | 16.2 | O 82%, Si 16% |
| 66 | 334.5 | 10.03 | A | Raman and infrared | 11.5 | O 85% |
| 67 | 336.0 | 10.07 | A | Raman and infrared | 22.2 | O 80% |
| 68 | 342.9 | 10.28 | A | Raman and infrared | 22.2 | O 81% |
| 69 | 346.9 | 10.40 | A | Raman and infrared | 16.6 | O 77% |
| 70 | 355.4 | 10.66 | A | Raman and infrared | 14.5 | O 88% |
| 71 | 360.1 | 10.79 | A | Raman and infrared | 15.7 | O 83% |
| 72 | 365.6 | 10.96 | A | Raman and infrared | 16.6 | O 90% |
| 73 | 367.9 | 11.03 | A | Raman and infrared | 15.7 | O 72%, Si 15% |
| 74 | 369.3 | 11.07 | A | Raman and infrared | 24.3 | O 83% |
| 75 | 372.0 | 11.15 | A | Raman and infrared | 18.9 | O 80% |
| 76 | 378.7 | 11.35 | A | Raman and infrared | 30.8 | O 82% |
| 77 | 380.8 | 11.42 | A | Raman and infrared | 30.0 | O 78% |
| 78 | 384.3 | 11.52 | A | Raman and infrared | 14.2 | O 80%, Si 17% |
| 79 | 390.9 | 11.72 | A | Raman and infrared | 10.1 | O 77%, Si 16% |
| 80 | 395.3 | 11.85 | A | Raman and infrared | 10.1 | O 76% |
| 81 | 404.2 | 12.12 | A | Raman and infrared | 28.3 | O 73%, Si 19% |
| 82 | 407.3 | 12.21 | A | Raman and infrared | 27.0 | O 75%, Si 15% |
| 83 | 411.6 | 12.34 | A | Raman and infrared | 17.0 | O 74%, Si 21% |
| 84 | 416.4 | 12.48 | A | Raman and infrared | 20.4 | O 73%, Si 16% |
| 85 | 418.0 | 12.53 | A | Raman and infrared | 23.6 | O 77%, Si 18% |
| 86 | 422.7 | 12.67 | A | Raman and infrared | 15.9 | O 70%, Si 20% |
| 87 | 423.1 | 12.69 | A | Raman and infrared | 24.1 | O 72%, Si 24% |
| 88 | 426.9 | 12.80 | A | Raman and infrared | 26.6 | O 73%, Si 24% |
| 89 | 429.4 | 12.87 | A | Raman and infrared | 23.7 | O 77%, Si 18% |
| 90 | 431.5 | 12.94 | A | Raman and infrared | 18.4 | O 75%, Si 23% |
| 91 | 435.7 | 13.06 | A | Raman and infrared | 21.7 | O 77%, Si 18% |
| 92 | 438.0 | 13.13 | A | Raman and infrared | 10.7 | O 78%, Si 17% |
| 93 | 442.0 | 13.25 | A | Raman and infrared | 26.5 | O 78%, Si 20% |
| 94 | 443.3 | 13.29 | A | Raman and infrared | 9.9 | O 83% |
| 95 | 454.6 | 13.63 | A | Raman and infrared | 24.4 | O 70%, Si 23% |
| 96 | 457.9 | 13.73 | A | Raman and infrared | 26.6 | O 67%, Si 29% |
| 97 | 467.9 | 14.03 | A | Raman and infrared | 8.3 | O 71%, Si 28% |
| 98 | 473.2 | 14.18 | A | Raman and infrared | 17.8 | O 67%, Si 30% |
| 99 | 475.1 | 14.24 | A | Raman and infrared | 10.1 | O 77%, Si 15% |
| 100 | 482.6 | 14.47 | A | Raman and infrared | 14.9 | O 68%, Si 27% |
| 101 | 495.9 | 14.87 | A | Raman and infrared | 16.0 | O 68%, Si 29% |
| 102 | 497.4 | 14.91 | A | Raman and infrared | 13.1 | O 67%, Si 30% |
| 103 | 512.7 | 15.37 | A | Raman and infrared | 7.2 | O 77%, Ge 16% |
| 104 | 540.0 | 16.19 | A | Raman and infrared | 8.1 | O 65%, Si 31% |
| 105 | 542.6 | 16.27 | A | Raman and infrared | 9.2 | O 65%, Si 31% |
| 106 | 552.7 | 16.57 | A | Raman and infrared | 11.6 | O 61%, Si 36% |
| 107 | 557.7 | 16.72 | A | Raman and infrared | 11.9 | O 60%, Si 34% |
| 108 | 583.1 | 17.48 | A | Raman and infrared | 11.9 | O 59%, Si 32% |
| 109 | 589.4 | 17.67 | A | Raman and infrared | 14.3 | O 57%, Si 32% |
| 110 | 626.8 | 18.79 | A | Raman and infrared | 7.1 | O 57%, Si 37% |
| 111 | 647.7 | 19.42 | A | Raman and infrared | 13.0 | O 49%, Si 45% |
| 112 | 649.3 | 19.46 | A | Raman and infrared | 6.6 | O 53%, Si 32%, Ge 16% |
| 113 | 655.7 | 19.66 | A | Raman and infrared | 12.1 | O 49%, Si 39% |
| 114 | 670.2 | 20.09 | A | Raman and infrared | 20.1 | O 47%, Si 39% |
| 115 | 672.5 | 20.16 | A | Raman and infrared | 16.6 | O 49%, Si 37% |
| 116 | 680.3 | 20.40 | A | Raman and infrared | 12.3 | O 50%, Si 35% |
| 117 | 685.8 | 20.56 | A | Raman and infrared | 6.0 | O 49%, Si 34%, Ge 16% |
| 118 | 688.0 | 20.63 | A | Raman and infrared | 8.4 | O 54%, Si 30%, Ge 16% |
| 119 | 697.8 | 20.92 | A | Raman and infrared | 11.2 | O 54%, Si 29%, Ge 17% |
| 120 | 733.9 | 22.00 | A | Raman and infrared | 7.8 | Si 58%, O 39% |
| 121 | 750.6 | 22.50 | A | Raman and infrared | 10.5 | Si 64%, O 34% |
| 122 | 752.2 | 22.55 | A | Raman and infrared | 10.4 | Si 63%, O 35% |
| 123 | 775.1 | 23.24 | A | Raman and infrared | 8.6 | Si 72%, O 27%; stretches Si–O |
| 124 | 778.0 | 23.32 | A | Raman and infrared | 8.9 | Si 65%, O 33% |
| 125 | 785.4 | 23.55 | A | Raman and infrared | 9.5 | Si 65%, O 32% |
| 126 | 790.7 | 23.70 | A | Raman and infrared | 3.2 | O 67%, Si 24% |
| 127 | 799.0 | 23.95 | A | Raman and infrared | 11.9 | Si 72%, O 27%; stretches Si–O |
| 128 | 802.2 | 24.05 | A | Raman and infrared | 8.8 | Si 71%, O 28%; stretches Si–O |
| 129 | 803.8 | 24.10 | A | Raman and infrared | 12.4 | Si 74%, O 25%; stretches Si–O |
| 130 | 809.9 | 24.28 | A | Raman and infrared | 7.0 | Si 73%, O 26%; stretches Si–O |
| 131 | 883.9 | 26.50 | A | Raman and infrared | 2.0 | O 84% |
| 132 | 925.1 | 27.73 | A | Raman and infrared | 6.6 | O 67%, Si 32%; stretches Si–O |
| 133 | 938.7 | 28.14 | A | Raman and infrared | 4.0 | O 69%, Si 30%; stretches Si–O |
| 134 | 940.5 | 28.20 | A | Raman and infrared | 5.9 | O 69%, Si 30%; stretches Si–O |
| 135 | 948.4 | 28.43 | A | Raman and infrared | 5.5 | O 66%, Si 33%; stretches Si–O |
| 136 | 958.3 | 28.73 | A | Raman and infrared | 5.3 | O 75%, Si 23%; stretches Si–O |
| 137 | 959.5 | 28.77 | A | Raman and infrared | 5.7 | O 75%, Si 23%; stretches Si–O |
| 138 | 963.0 | 28.87 | A | Raman and infrared | 2.7 | O 75%, Si 23%; stretches Si–O |
| 139 | 979.0 | 29.35 | A | Raman and infrared | 5.3 | O 75%, Si 24%; stretches Si–O |
| 140 | 982.7 | 29.46 | A | Raman and infrared | 11.1 | O 78%, Si 20%; stretches Si–O |
| 141 | 984.3 | 29.51 | A | Raman and infrared | 7.1 | O 77%, Si 21%; stretches Si–O |
| 142 | 990.4 | 29.69 | A | Raman and infrared | 7.0 | O 78%, Si 20%; stretches Si–O |
| 143 | 1003.1 | 30.07 | A | Raman and infrared | 9.1 | O 80%, Si 17%; stretches Si–O |
| 144 | 1012.4 | 30.35 | A | Raman and infrared | 7.9 | O 79%, Si 20%; stretches Si–O |
| 145 | 1012.9 | 30.37 | A | Raman and infrared | 11.1 | O 81%, Si 18%; stretches Si–O |
| 146 | 1016.4 | 30.47 | A | Raman and infrared | 11.0 | O 83%, Si 15%; stretches Si–O |
| 147 | 1019.8 | 30.57 | A | Raman and infrared | 4.4 | O 77%, Si 23%; stretches Si–O |
| 148 | 1023.0 | 30.67 | A | Raman and infrared | 13.1 | O 85%; stretches Si–O |
| 149 | 1035.1 | 31.03 | A | Raman and infrared | 11.2 | O 78%, Si 22%; stretches Si–O |
| 150 | 1037.1 | 31.09 | A | Raman and infrared | 5.3 | O 77%, Si 23%; stretches Si–O |
| 151 | 1048.0 | 31.42 | A | Raman and infrared | 11.8 | O 77%, Si 23%; stretches Si–O |
| 152 | 1050.6 | 31.50 | A | Raman and infrared | 17.4 | O 78%, Si 22%; stretches Si–O |
| 153 | 1060.1 | 31.78 | A | Raman and infrared | 9.2 | O 74%, Si 26%; stretches Si–O |
| 154 | 1072.8 | 32.16 | A | Raman and infrared | 5.9 | O 74%, Si 25%; stretches Si–O |
| 155 | 1083.7 | 32.49 | A | Raman and infrared | 17.2 | O 78%, Si 22%; stretches Si–O |
| 156 | 1090.0 | 32.68 | A | Raman and infrared | 12.6 | O 78%, Si 21%; stretches Si–O |
| 157 | 1095.4 | 32.84 | A | Raman and infrared | 12.4 | O 78%, Si 22%; stretches Si–O |
| 158 | 1102.9 | 33.06 | A | Raman and infrared | 16.2 | O 75%, Si 24%; stretches Si–O |
| 159 | 1110.4 | 33.29 | A | Raman and infrared | 10.6 | O 77%, Si 23%; stretches Si–O |
| 160 | 1118.7 | 33.54 | A | Raman and infrared | 12.1 | O 75%, Si 25%; stretches Si–O |
| 161 | 1136.1 | 34.06 | A | Raman and infrared | 8.4 | O 76%, Si 24%; stretches Si–O |
| 162 | 1148.8 | 34.44 | A | Raman and infrared | 10.1 | O 79%, Si 21%; stretches Si–O |
| 163 | 1155.0 | 34.62 | A | Raman and infrared | 10.1 | O 78%, Si 22%; stretches Si–O |
| 164 | 1161.5 | 34.82 | A | Raman and infrared | 8.5 | O 78%, Si 22%; stretches Si–O |
| 165 | 1180.7 | 35.40 | A | Raman and infrared | 5.4 | O 74%, Si 26%; stretches Si–O |

The eigenvectors of the lowest and highest modes follow, weighted by mass and of unit length, with one partner of any degenerate set:

| Atom | 31 cm⁻¹ (A) | 38 cm⁻¹ (A) | 42 cm⁻¹ (A) | 1162 cm⁻¹ (A) | 1181 cm⁻¹ (A) |
| --- | --- | --- | --- | --- | --- |
| O1 | -0.143 0.019 0.046 | -0.125 0.026 0.051 | 0.046 0.053 -0.032 | -0.008 0.000 -0.005 | 0.020 -0.004 0.017 |
| O2 | 0.142 -0.096 0.040 | -0.096 0.059 0.012 | 0.068 0.055 0.069 | 0.014 0.008 -0.016 | -0.040 -0.021 0.043 |
| O3 | 0.038 -0.078 0.050 | -0.064 0.050 0.018 | 0.064 0.081 -0.027 | 0.007 -0.059 -0.051 | -0.009 0.084 0.087 |
| O4 | -0.048 0.071 -0.012 | -0.093 0.043 0.034 | -0.049 0.043 0.029 | -0.009 0.005 -0.003 | 0.028 -0.011 0.016 |
| O5 | -0.002 0.033 -0.015 | -0.072 0.029 0.030 | 0.035 -0.011 0.004 | 0.003 -0.007 -0.030 | -0.012 0.029 0.120 |
| O6 | 0.001 -0.033 0.018 | -0.070 0.024 0.035 | 0.048 0.101 -0.019 | 0.055 -0.064 -0.293 | -0.073 0.087 0.409 |
| O7 | 0.143 -0.005 -0.033 | -0.095 0.024 0.040 | 0.066 0.099 0.024 | -0.013 0.005 -0.008 | 0.036 -0.019 0.027 |
| O8 | -0.140 0.107 -0.032 | -0.125 0.074 0.012 | 0.046 0.065 -0.039 | 0.006 0.002 -0.008 | -0.014 -0.006 0.019 |
| O9 | -0.029 0.097 -0.069 | -0.075 0.066 0.000 | 0.029 0.065 -0.024 | 0.009 -0.026 -0.014 | -0.014 0.050 0.038 |
| O10 | 0.032 -0.062 0.016 | -0.067 0.038 0.028 | 0.054 0.070 -0.012 | 0.022 -0.014 0.008 | 0.022 -0.004 0.016 |
| O11 | 0.031 -0.035 0.027 | -0.069 0.046 0.033 | 0.058 0.067 -0.013 | -0.056 -0.033 0.020 | 0.005 0.003 0.006 |
| O12 | -0.048 0.056 -0.028 | -0.097 0.060 0.026 | -0.060 0.097 -0.008 | 0.008 0.006 -0.003 | -0.024 -0.018 0.020 |
| O13 | -0.062 0.043 -0.043 | -0.089 0.040 -0.004 | 0.012 0.040 -0.130 | -0.001 -0.003 -0.003 | 0.001 0.006 0.010 |
| O14 | 0.057 -0.034 0.025 | -0.067 0.035 0.014 | 0.040 0.082 0.030 | 0.012 0.202 0.004 | -0.008 -0.109 0.008 |
| O15 | 0.080 -0.059 0.027 | -0.055 0.026 0.014 | 0.014 0.066 0.065 | -0.003 0.004 -0.007 | 0.017 0.001 0.049 |
| O16 | -0.090 0.044 -0.017 | -0.070 -0.007 0.016 | -0.003 -0.077 -0.048 | 0.001 -0.001 0.002 | 0.001 0.005 0.014 |
| O17 | -0.055 0.030 -0.066 | -0.059 0.001 -0.002 | -0.045 -0.022 -0.046 | -0.002 -0.002 0.006 | 0.002 0.001 0.004 |
| O18 | 0.049 -0.038 0.047 | -0.054 0.025 0.018 | 0.064 0.057 -0.025 | -0.022 -0.041 0.044 | -0.005 -0.004 0.018 |
| O19 | 0.132 -0.022 -0.031 | 0.085 -0.021 -0.026 | 0.014 -0.008 0.025 | 0.133 -0.068 0.081 | -0.044 0.019 -0.026 |
| O20 | -0.126 0.084 -0.041 | 0.140 -0.088 -0.016 | -0.087 -0.069 -0.070 | 0.011 0.006 -0.006 | 0.034 0.018 -0.038 |
| O21 | -0.019 0.064 -0.039 | 0.085 -0.076 -0.003 | -0.086 -0.103 0.052 | 0.001 -0.027 -0.037 | 0.008 -0.088 -0.083 |
| O22 | 0.041 -0.068 0.013 | 0.082 -0.025 -0.036 | 0.026 -0.027 -0.029 | 0.028 -0.006 0.013 | -0.070 0.039 -0.029 |
| O23 | 0.007 -0.034 0.016 | 0.078 -0.014 -0.039 | -0.053 0.025 0.008 | -0.018 0.055 0.164 | 0.012 -0.029 -0.141 |
| O24 | 0.018 0.013 -0.004 | 0.082 -0.045 -0.024 | -0.021 -0.091 0.014 | 0.053 -0.079 -0.373 | 0.090 -0.112 -0.593 |
| O25 | -0.127 -0.013 0.033 | 0.139 -0.035 -0.059 | -0.085 -0.120 -0.018 | -0.017 0.014 -0.009 | -0.029 0.014 -0.021 |
| O26 | 0.131 -0.100 0.035 | 0.086 -0.040 -0.012 | 0.015 -0.058 0.057 | -0.095 -0.056 0.066 | 0.048 0.026 -0.038 |
| O27 | 0.046 -0.082 0.057 | 0.075 -0.034 -0.029 | 0.001 -0.044 0.013 | -0.066 0.337 0.265 | 0.016 -0.083 -0.065 |
| O28 | -0.009 0.049 -0.006 | 0.093 -0.058 -0.025 | -0.043 -0.081 0.026 | -0.032 0.009 -0.017 | 0.004 -0.008 -0.001 |
| O29 | -0.008 0.019 -0.014 | 0.094 -0.062 -0.023 | -0.044 -0.098 0.006 | 0.020 0.012 -0.013 | -0.043 -0.025 0.015 |
| O30 | 0.043 -0.047 0.029 | 0.084 -0.040 -0.037 | 0.026 -0.046 0.017 | 0.003 0.011 0.015 | 0.062 0.038 -0.028 |
| O31 | 0.059 -0.045 0.032 | 0.074 -0.026 -0.009 | -0.003 -0.010 0.104 | -0.015 -0.446 0.001 | -0.004 -0.100 -0.014 |
| O32 | -0.035 0.017 -0.018 | 0.097 -0.052 -0.008 | -0.041 -0.097 -0.005 | 0.004 -0.015 -0.005 | 0.012 0.195 0.001 |
| O33 | -0.062 0.052 -0.029 | 0.090 -0.032 -0.021 | -0.014 -0.062 -0.063 | -0.002 0.000 -0.009 | -0.009 0.002 -0.027 |
| O34 | 0.082 -0.055 0.023 | 0.055 -0.006 -0.012 | 0.004 0.054 0.056 | 0.026 0.014 0.092 | -0.003 -0.007 -0.021 |
| O35 | 0.053 -0.037 0.054 | 0.064 -0.014 -0.027 | 0.014 0.009 0.021 | 0.002 0.008 0.012 | 0.004 0.013 -0.020 |
| O36 | -0.028 0.025 -0.035 | 0.080 -0.039 -0.005 | -0.051 -0.059 0.051 | 0.000 0.000 -0.007 | -0.011 -0.023 0.020 |
| Si1 | 0.049 -0.072 0.044 | -0.086 0.051 0.033 | 0.075 0.095 -0.025 | 0.033 0.074 -0.003 | -0.012 -0.036 -0.067 |
| Si2 | 0.139 -0.066 0.019 | -0.107 0.052 0.030 | 0.062 0.102 0.066 | -0.029 -0.088 0.006 | 0.012 0.059 -0.062 |
| Si3 | -0.056 0.072 -0.033 | -0.120 0.057 0.029 | -0.042 0.054 -0.030 | 0.003 0.002 0.018 | -0.008 -0.014 -0.077 |
| Si4 | 0.041 -0.057 0.028 | -0.090 0.048 0.037 | 0.069 0.107 -0.011 | 0.024 -0.014 0.092 | -0.022 -0.023 -0.163 |
| Si5 | -0.113 0.066 -0.019 | -0.132 0.062 0.032 | 0.055 0.096 -0.031 | -0.048 0.014 0.133 | 0.063 -0.022 -0.192 |
| Si6 | -0.020 0.053 -0.029 | 0.120 -0.075 -0.020 | -0.068 -0.115 0.046 | 0.004 0.010 0.032 | 0.032 0.073 0.035 |
| Si7 | 0.061 -0.078 0.050 | 0.103 -0.035 -0.043 | 0.023 -0.030 0.001 | -0.014 -0.111 -0.147 | -0.011 -0.032 0.048 |
| Si8 | 0.133 -0.073 0.020 | 0.104 -0.036 -0.021 | 0.009 -0.011 0.085 | 0.018 0.216 -0.100 | 0.007 0.034 0.051 |
| Si9 | -0.115 0.046 -0.019 | 0.158 -0.076 -0.039 | -0.076 -0.115 -0.054 | 0.004 -0.009 0.014 | -0.030 -0.095 0.040 |
| Si10 | 0.052 -0.068 0.029 | 0.107 -0.035 -0.043 | 0.013 -0.019 0.029 | -0.051 0.128 -0.116 | 0.010 0.038 0.100 |
| Si11 | -0.011 0.036 -0.013 | 0.122 -0.072 -0.026 | -0.053 -0.125 0.020 | 0.007 0.064 0.171 | 0.028 0.025 0.203 |
| Si12 | 0.116 -0.067 0.023 | 0.107 -0.046 -0.032 | 0.003 -0.064 0.033 | -0.006 -0.119 0.024 | -0.081 0.016 0.283 |
| Ge1 | -0.102 0.135 -0.091 | -0.187 0.085 0.035 | -0.080 0.083 -0.009 | 0.000 -0.002 -0.001 | 0.001 0.004 -0.013 |
| Ge2 | -0.231 0.118 -0.022 | -0.230 0.092 0.049 | 0.062 0.051 -0.150 | -0.001 0.003 0.003 | 0.000 -0.003 -0.015 |
| Ge3 | 0.199 -0.089 0.035 | -0.172 0.087 0.058 | 0.127 0.131 0.038 | -0.006 0.012 0.015 | 0.011 -0.009 -0.046 |
| Ge4 | -0.166 0.063 -0.026 | 0.240 -0.118 -0.062 | -0.165 -0.161 -0.019 | 0.011 0.001 -0.025 | -0.012 0.012 0.046 |
| Sn1 | -0.165 0.179 -0.106 | 0.039 -0.035 -0.255 | -0.113 -0.346 -0.064 | 0.000 0.001 0.000 | 0.001 0.003 0.000 |
| Sn2 | 0.184 -0.200 0.094 | 0.040 0.070 -0.187 | 0.011 0.177 0.145 | 0.000 -0.009 -0.005 | -0.001 0.002 -0.002 |
| Sn3 | 0.186 -0.198 0.089 | -0.015 0.003 0.191 | 0.133 0.325 0.098 | 0.001 0.008 -0.004 | 0.000 0.000 -0.002 |
| Sn4 | -0.164 0.184 -0.066 | 0.017 -0.084 0.231 | -0.045 -0.243 -0.157 | 0.000 0.000 -0.001 | 0.001 -0.004 0.000 |

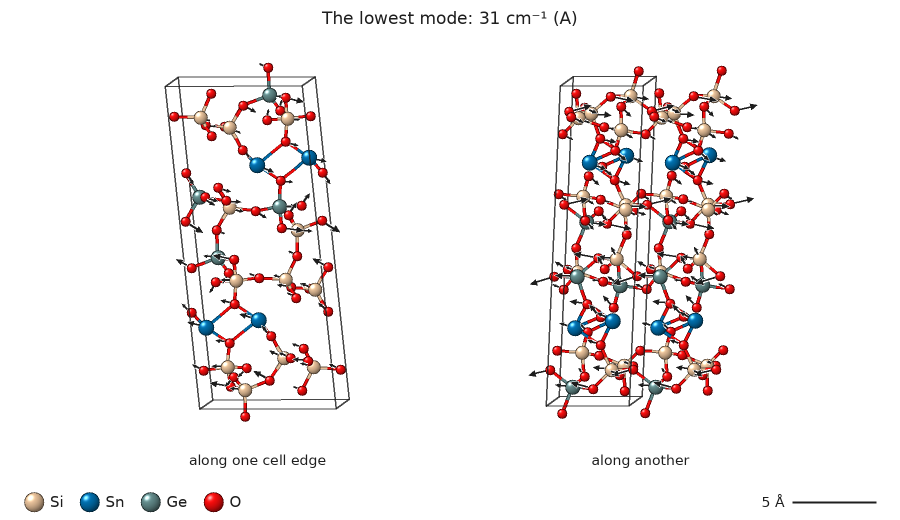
The lowest mode of ordering F1-127 (P1), at 31 cm⁻¹ (A). Its kinetic energy and motion: O 36%, Sn 30%, Ge 19%. The arrows give the atoms' displacements, much enlarged and seen along two edges of the cell. Those under 15% of the largest are left out.

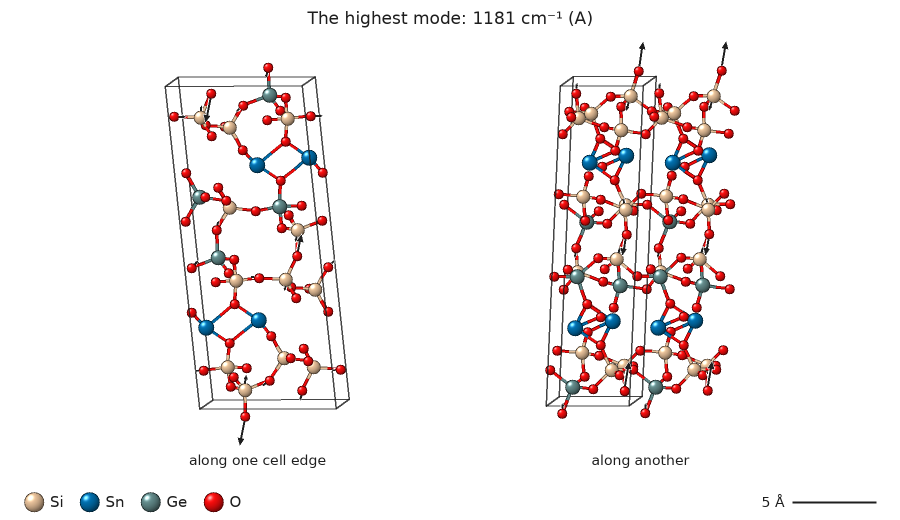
The highest mode of ordering F1-127 (P1), at 1181 cm⁻¹ (A). Its kinetic energy and motion: O 74%, Si 26%; stretches Si–O. The arrows give the atoms' displacements, much enlarged and seen along two edges of the cell. Those under 15% of the largest are left out.

#### Convergence and error bars

To test the settings, a mode was frozen in, by 0.03 Å for the atom that moves most, in both senses. The table has its normal coordinate Q in Å √amu, and the returned forces projected on it, in eV/(Å √amu). The frequency is 521.47 times the root of (F₋ − F₊)/2Q.

| Mode | k-mesh | Cutoff (eV) | Q | F₊ | F₋ | cm⁻¹ |
| --- | --- | --- | --- | --- | --- | --- |
| 71 cm⁻¹ (A) | 5×3×2 | 500 | 0.64654 | -0.012185 | 0.012196 | 71.61 |
| 71 cm⁻¹ (A) | 7×4×2 | 500 | 0.64654 | -0.012185 | 0.012196 | 71.61 |
| 71 cm⁻¹ (A) | 5×3×2 | 650 | 0.64654 | -0.012258 | 0.012186 | 71.70 |
| 1181 cm⁻¹ (A) | 5×3×2 | 500 | 0.19670 | -1.004645 | 1.018495 | 1182.56 |
| 1181 cm⁻¹ (A) | 7×4×2 | 500 | 0.19670 | -1.004644 | 1.018495 | 1182.56 |
| 1181 cm⁻¹ (A) | 5×3×2 | 650 | 0.19670 | -1.004793 | 1.018826 | 1182.70 |

So the mode at 71 cm⁻¹ (A) moves by 0.00 for the finer mesh, 0.09 for the higher cutoff, 0.16 for freezing the mode in place of single atoms and 0.40 for the noise in the force constants, which add in quadrature to ±0.5 cm⁻¹.

So the mode at 1181 cm⁻¹ (A) moves by 0.00 for the finer mesh, 0.14 for the higher cutoff, 1.90 for freezing the mode in place of single atoms and 0.10 for the noise in the force constants, which add in quadrature to ±2.0 cm⁻¹.

The error bars are numerical, and rounded up. They leave out the functional's own error, which is usually the larger, and all effects of temperature.

#### Against the learned potential

The search kept no frequencies for this cell, so they can't be compared.

```
Our DFT code, r²SCAN+rVV10, a relaxation of the cell and the atoms: 56 atoms (P1 at rest), 5×3×2 k-points, 500 eV, 9 s on one NVIDIA H100 GPU
Our DFT code, r²SCAN+rVV10, the forces and stress at rest: 56 atoms (P1 at rest), 5×3×2 k-points, 500 eV, 4 s on one NVIDIA H100 GPU
Our DFT code, r²SCAN+rVV10, the forces of a displaced cell: 56 atoms (P1 at rest), 5×3×2 k-points, 500 eV, 4 s (median of 336 runs) on one NVIDIA H100 GPU
Our DFT code, r²SCAN+rVV10, the forces of a frozen mode: 56 atoms (P1 at rest), 5×3×2 k-points, 500 eV, 4 s (median of 4 runs) on one NVIDIA H100 GPU
Our DFT code, r²SCAN+rVV10, the forces of a frozen mode: 56 atoms (P1 at rest), 7×4×2 k-points, 500 eV, 5 s (median of 4 runs) on one NVIDIA H100 GPU
Our DFT code, r²SCAN+rVV10, the forces of a frozen mode: 56 atoms (P1 at rest), 5×3×2 k-points, 650 eV, 5 s (median of 4 runs) on one NVIDIA H100 GPU
Our DFT code, r²SCAN+rVV10, a relaxation of the cell and the atoms: 56 atoms (P-1 at rest), 5×3×2 k-points, 500 eV, 7 s on one NVIDIA H100 GPU
Our DFT code, r²SCAN+rVV10, the forces and stress at rest: 56 atoms (P-1 at rest), 5×3×2 k-points, 500 eV, 4 s on one NVIDIA H100 GPU
Our DFT code, r²SCAN+rVV10, the forces of a displaced cell: 56 atoms (P-1 at rest), 5×3×2 k-points, 500 eV, 4 s (median of 168 runs) on one NVIDIA H100 GPU
Our DFT code, r²SCAN+rVV10, the forces of a frozen mode: 56 atoms (P-1 at rest), 5×3×2 k-points, 500 eV, 4 s (median of 4 runs) on one NVIDIA H100 GPU
Our DFT code, r²SCAN+rVV10, the forces of a frozen mode: 56 atoms (P-1 at rest), 7×4×2 k-points, 500 eV, 5 s (median of 4 runs) on one NVIDIA H100 GPU
Our DFT code, r²SCAN+rVV10, the forces of a frozen mode: 56 atoms (P-1 at rest), 5×3×2 k-points, 650 eV, 5 s (median of 4 runs) on one NVIDIA H100 GPU
Our DFT code, r²SCAN+rVV10, a relaxation of the cell and the atoms: 56 atoms (P1 at rest), 5×3×2 k-points, 500 eV, 29 s on one NVIDIA GB200 GPU
Our DFT code, r²SCAN+rVV10, the forces and stress at rest: 56 atoms (P1 at rest), 5×3×2 k-points, 500 eV, 4 s on one NVIDIA GB200 GPU
Our DFT code, r²SCAN+rVV10, the forces of a displaced cell: 56 atoms (P1 at rest), 5×3×2 k-points, 500 eV, 4 s (median of 336 runs) on one NVIDIA GB200 GPU
Our DFT code, r²SCAN+rVV10, the forces of a frozen mode: 56 atoms (P1 at rest), 5×3×2 k-points, 500 eV, 4 s (median of 4 runs) on one NVIDIA GB200 GPU
Our DFT code, r²SCAN+rVV10, the forces of a frozen mode: 56 atoms (P1 at rest), 7×4×2 k-points, 500 eV, 6 s (median of 4 runs) on one NVIDIA GB200 GPU
Our DFT code, r²SCAN+rVV10, the forces of a frozen mode: 56 atoms (P1 at rest), 5×3×2 k-points, 650 eV, 6 s (median of 4 runs) on one NVIDIA GB200 GPU
```

### Limits

Only Γ was calculated, so these modes say nothing of distortions that enlarge the cell. They are harmonic, at 0 K.
